# Simulated properties of La2CeZn3Pb3Br21, polymorph F1 (part 2 of 3)

The nominal charges in La2CeZn3Pb3Br21 are La +3, Ce +3, Zn +2, Pb +2 and Br -1. A structure search gave the polymorphs and their orderings their names. “The learned potential” is the interatomic potential of that search. Our DFT code, like VASP, is a plane-wave DFT code. These logs supplement a report on the compound, whose other calculations supply the inputs that aren't derived here.

F1-1, one ordering of polymorph F1, as relaxed in r²SCAN+rVV10 with no U, in fractional coordinates:
P1; a 10.506, b 12.203, c 15.747, α 67.8, β 77.7, γ 89.7
La 0.227 0.320 0.831
La 0.491 0.997 0.844
La 0.894 0.654 0.498
La 0.158 0.330 0.510
Ce 0.560 0.986 0.164
Ce 0.825 0.662 0.177
Zn 0.804 0.802 0.703
Zn 0.307 0.673 0.791
Zn 0.137 0.468 0.037
Zn 0.640 0.339 0.125
Zn 0.471 0.135 0.369
Zn 0.974 0.006 0.459
Pb 0.391 0.680 0.493
Pb 0.322 0.619 0.200
Pb 0.724 0.346 0.828
Pb 0.655 0.285 0.533
Pb 0.055 0.014 0.161
Pb 0.987 0.952 0.868
Br 0.769 0.082 0.795
Br 0.857 0.717 0.975
Br 0.611 0.777 0.820
Br 0.508 0.842 0.041
Br 0.007 0.882 0.710
Br 0.865 0.604 0.708
Br 0.946 0.245 0.900
Br 0.096 0.544 0.874
Br 0.493 0.269 0.741
Br 0.564 0.721 0.275
Br 0.695 0.459 0.961
Br 0.599 0.490 0.193
Br 0.362 0.792 0.628
Br 0.201 0.492 0.645
Br 0.100 0.748 0.130
Br 0.192 0.384 0.307
Br 0.944 0.445 0.153
Br 0.840 0.510 0.372
Br 0.340 0.549 0.042
Br 0.198 0.271 0.041
Br 0.281 0.915 0.231
Br 0.429 0.210 0.207
Br 0.824 0.934 0.076
Br 0.896 0.387 0.609
Br 0.029 0.126 0.295
Br 0.932 0.156 0.526
Br 0.437 0.502 0.820
Br 0.535 0.157 0.980
Br 0.436 0.416 0.461
Br 0.525 0.050 0.640
Br 0.279 0.111 0.486
Br 0.174 0.175 0.708
Br 0.674 0.215 0.375
Br 0.532 0.937 0.373
Br 0.613 0.579 0.566
Br 0.763 0.877 0.541
Br 0.159 0.603 0.407
Br 0.229 0.053 0.944
Br 0.104 0.836 0.487
Br 0.264 0.823 0.860
Br 0.769 0.168 0.154
Br 0.867 0.827 0.313
La has 8 Br at 2.94–3.51 Å; Ce has 7 or 8 Br at 2.91–3.29 Å; Zn has 4 Br at 2.36–2.51 Å; Pb has 6 or 7 Br at 2.88–3.45 Å (uncounted ones from 3.46).
By those neighbours, the La polyhedra share edges with one another and form isolated groups; the Ce polyhedra share edges with one another and form isolated groups; the Zn polyhedra share corners with one another and form isolated groups; the Pb polyhedra share edges with one another and form isolated groups. All the bonds between cations and anions together form a three-dimensional network.

A calculation below may use another cell or other axes, or relax the structure again.

## The vibrations under pressure: polymorph F1 of La2CeZn3Pb3Br21

The state of this polymorph that was run is F1-1.

The modes are from r²SCAN+rVV10 with a Hubbard U of 3.99 eV on Ce, in our DFT code. The log of the vibrations tells of the spins and the U.

Pressure shortens bonds and usually raises their frequencies, and a mode that falls instead may point to a coming distortion. The elastic constants and the atoms' shifts under strain, from strained cells, gave the cell and the atoms for a small pressure of each sign. Each of those cells then had its force constants calculated as the relaxed one had, by displacements of 0.015 Å in r²SCAN+rVV10 with a Hubbard U of 3.99 eV on Ce, in our DFT code.

### The squeezed cell

Its vectors, as rows in Å, are:

```
10.4481   0.0046  -0.0199
 0.0651  12.1590  -0.0002
 3.3187   5.9203  14.1193
```

It returned this stress in GPa, positive in tension:

```
-0.3181  -0.0018   0.0006
-0.0018  -0.3162  -0.0020
 0.0006  -0.0020  -0.3136
```

So its pressure is +0.3158 GPa from the relaxed cell's 0.0001, at a volume -1.20% from it. The largest force left on an atom is 4.1 meV/Å. Its displaced cells returned these forces in eV/Å, with the shifts in Å:

```
at rest
Zn1 -0.00176 -0.00076 -0.00042
Zn2 0.00198 -0.00062 -0.00138
Zn3 -0.00046 -0.00172 -0.00098
Zn4 0.00184 -0.00006 0.00137
Zn5 -0.00241 -0.00110 -0.00161
Zn6 0.00051 0.00088 0.00020
Br1 0.00029 -0.00050 0.00023
Br2 0.00001 0.00032 0.00028
Br3 0.00171 -0.00020 -0.00129
Br4 0.00039 -0.00016 -0.00092
Br5 0.00124 -0.00067 0.00006
Br6 0.00006 0.00110 -0.00115
Br7 0.00018 0.00104 -0.00008
Br8 -0.00071 0.00111 0.00157
Br9 -0.00047 0.00087 0.00170
Br10 -0.00049 0.00095 0.00030
Br11 0.00025 -0.00167 0.00017
Br12 0.00314 -0.00265 -0.00050
Br13 -0.00077 -0.00116 0.00083
Br14 0.00108 -0.00013 0.00074
Br15 -0.00175 0.00048 0.00012
Br16 0.00034 0.00068 0.00065
Br17 -0.00245 0.00008 -0.00030
Br18 0.00006 0.00023 -0.00118
Br19 -0.00111 0.00035 0.00061
Br20 -0.00116 0.00121 -0.00028
Br21 -0.00072 0.00088 -0.00014
Br22 0.00078 0.00103 0.00322
Br23 0.00137 0.00175 0.00002
Br24 0.00132 0.00027 -0.00172
Br25 -0.00005 -0.00199 -0.00016
Br26 0.00195 -0.00133 -0.00047
Br27 -0.00347 0.00103 -0.00111
Br28 0.00129 0.00040 -0.00084
Br29 -0.00020 -0.00072 0.00021
Br30 0.00026 0.00113 0.00039
Br31 -0.00119 0.00009 -0.00115
Br32 -0.00028 0.00029 -0.00078
Br33 0.00074 0.00092 -0.00092
Br34 -0.00075 0.00225 -0.00024
Br35 -0.00049 0.00015 -0.00035
Br36 0.00202 0.00089 0.00112
Br37 -0.00072 0.00057 0.00100
Br38 0.00034 0.00069 -0.00004
Br39 -0.00145 0.00119 -0.00063
Br40 -0.00085 -0.00100 -0.00019
Br41 -0.00003 0.00289 -0.00095
Br42 0.00038 -0.00009 -0.00027
La1 0.00111 -0.00178 -0.00013
La2 -0.00100 0.00131 0.00092
La3 0.00072 -0.00197 0.00003
La4 -0.00095 0.00073 0.00039
Ce1 0.00045 -0.00313 0.00024
Ce2 0.00098 0.00172 0.00009
Pb1 0.00097 -0.00085 0.00047
Pb2 0.00030 -0.00070 -0.00034
Pb3 0.00056 -0.00150 0.00207
Pb4 -0.00212 -0.00086 0.00053
Pb5 0.00134 -0.00195 0.00090
Pb6 -0.00217 -0.00018 0.00009

Zn1 moved by 0.01500 0.00001 -0.00003
Zn1 -0.13176 -0.01050 0.03004
Zn2 0.00584 -0.00048 -0.00146
Zn3 0.00048 -0.00145 -0.00014
Zn4 0.00186 -0.00009 0.00135
Zn5 -0.00148 -0.00147 -0.00184
Zn6 -0.00624 -0.00150 -0.00124
Br1 0.00332 -0.00006 0.00003
Br2 0.00052 0.00077 -0.00188
Br3 0.04323 -0.00436 -0.04673
Br4 0.00068 0.00094 0.00114
Br5 0.07285 0.02737 -0.00563
Br6 0.00497 -0.01217 -0.00031
Br7 0.00005 0.00078 -0.00002
Br8 -0.00136 0.00104 0.00134
Br9 -0.00050 0.00166 0.00166
Br10 -0.00027 0.00093 0.00030
Br11 0.00018 -0.00188 -0.00009
Br12 0.00328 -0.00258 -0.00063
Br13 -0.00165 -0.00116 0.00088
Br14 0.00095 -0.00048 0.00097
Br15 -0.00203 0.00047 -0.00001
Br16 0.00025 0.00051 0.00119
Br17 -0.00264 0.00020 -0.00042
Br18 0.00020 0.00041 -0.00164
Br19 -0.00167 0.00031 0.00060
Br20 -0.00132 0.00128 -0.00061
Br21 -0.00091 0.00100 -0.00002
Br22 0.00071 0.00110 0.00326
Br23 0.00244 0.00128 -0.00185
Br24 0.00133 0.00099 -0.00105
Br25 0.00052 -0.00188 -0.00084
Br26 0.00305 -0.00091 0.00014
Br27 -0.00447 0.00028 -0.00093
Br28 0.00180 0.00112 -0.00180
Br29 -0.00062 -0.00080 0.00028
Br30 0.00021 0.00311 -0.00089
Br31 -0.00174 0.00027 -0.00084
Br32 -0.00093 -0.00115 -0.00060
Br33 0.00047 0.00105 -0.00107
Br34 -0.00091 0.00225 -0.00030
Br35 -0.00035 -0.00022 -0.00037
Br36 0.01557 0.00090 0.01460
Br37 -0.00075 0.00058 0.00115
Br38 -0.00137 0.00056 0.00017
Br39 0.00049 0.00082 -0.00010
Br40 -0.00401 -0.00096 -0.00034
Br41 0.00006 0.00275 -0.00097
Br42 0.00050 -0.00072 -0.00119
La1 0.00279 -0.00100 0.00008
La2 0.00308 -0.00891 -0.00069
La3 -0.00249 0.00084 -0.00251
La4 -0.00069 0.00137 -0.00110
Ce1 -0.00029 -0.00366 0.00059
Ce2 0.00125 0.00179 0.00180
Pb1 0.00176 -0.00056 0.00029
Pb2 0.00075 -0.00050 -0.00121
Pb3 -0.00128 -0.00300 0.00453
Pb4 -0.00354 -0.00242 0.00155
Pb5 0.00136 -0.00175 0.00176
Pb6 -0.00152 0.00789 0.01161

Zn1 moved by -0.01500 -0.00001 0.00003
Zn1 0.12543 0.00573 -0.03343
Zn2 -0.00188 -0.00075 -0.00128
Zn3 -0.00139 -0.00199 -0.00181
Zn4 0.00182 -0.00003 0.00139
Zn5 -0.00333 -0.00074 -0.00137
Zn6 0.00726 0.00327 0.00164
Br1 -0.00274 -0.00094 0.00043
Br2 -0.00050 -0.00013 0.00243
Br3 -0.04151 0.00456 0.04677
Br4 0.00009 -0.00126 -0.00298
Br5 -0.06569 -0.02607 0.00593
Br6 -0.00510 0.01441 -0.00201
Br7 0.00032 0.00130 -0.00015
Br8 -0.00008 0.00117 0.00179
Br9 -0.00044 0.00007 0.00173
Br10 -0.00071 0.00098 0.00031
Br11 0.00032 -0.00147 0.00043
Br12 0.00299 -0.00272 -0.00036
Br13 0.00011 -0.00115 0.00078
Br14 0.00121 0.00023 0.00050
Br15 -0.00147 0.00049 0.00025
Br16 0.00042 0.00086 0.00010
Br17 -0.00227 -0.00003 -0.00017
Br18 -0.00008 0.00006 -0.00072
Br19 -0.00055 0.00039 0.00062
Br20 -0.00099 0.00114 0.00006
Br21 -0.00055 0.00075 -0.00026
Br22 0.00085 0.00097 0.00317
Br23 0.00031 0.00222 0.00188
Br24 0.00130 -0.00045 -0.00240
Br25 -0.00063 -0.00210 0.00052
Br26 0.00084 -0.00175 -0.00108
Br27 -0.00247 0.00179 -0.00129
Br28 0.00079 -0.00032 0.00011
Br29 0.00022 -0.00064 0.00014
Br30 0.00030 -0.00086 0.00167
Br31 -0.00063 -0.00010 -0.00145
Br32 0.00037 0.00172 -0.00096
Br33 0.00100 0.00080 -0.00077
Br34 -0.00059 0.00224 -0.00019
Br35 -0.00064 0.00051 -0.00033
Br36 -0.01144 0.00082 -0.01264
Br37 -0.00068 0.00055 0.00084
Br38 0.00205 0.00082 -0.00025
Br39 -0.00338 0.00156 -0.00116
Br40 0.00231 -0.00104 -0.00004
Br41 -0.00013 0.00303 -0.00093
Br42 0.00026 0.00055 0.00066
La1 -0.00058 -0.00256 -0.00034
La2 -0.00507 0.01150 0.00254
La3 0.00394 -0.00478 0.00259
La4 -0.00120 0.00008 0.00189
Ce1 0.00120 -0.00260 -0.00010
Ce2 0.00073 0.00163 -0.00161
Pb1 0.00018 -0.00115 0.00065
Pb2 -0.00014 -0.00091 0.00053
Pb3 0.00240 0.00001 -0.00040
Pb4 -0.00068 0.00070 -0.00049
Pb5 0.00132 -0.00215 0.00005
Pb6 -0.00280 -0.00825 -0.01143

Zn1 moved by 0.00008 0.01500 0.00000
Zn1 -0.01173 -0.06832 -0.01236
Zn2 0.00150 -0.00342 -0.00135
Zn3 -0.00083 -0.00207 -0.00172
Zn4 0.00171 -0.00002 -0.00007
Zn5 -0.00213 -0.00146 -0.00221
Zn6 0.00043 -0.00069 -0.00231
Br1 0.00130 -0.00305 -0.00028
Br2 0.00004 0.00044 -0.00152
Br3 -0.00528 0.00233 0.00591
Br4 0.00027 -0.00044 -0.00165
Br5 0.02833 0.01000 -0.00280
Br6 -0.01554 0.04044 -0.00549
Br7 0.00139 0.00008 0.00030
Br8 -0.00063 0.00158 0.00174
Br9 -0.00069 -0.00012 0.00157
Br10 -0.00042 0.00091 0.00003
Br11 0.00025 -0.00174 0.00152
Br12 0.00321 -0.00219 -0.00030
Br13 -0.00108 -0.00012 0.00172
Br14 0.00210 -0.00068 0.00073
Br15 -0.00189 0.00048 -0.00009
Br16 0.00030 0.00052 0.00057
Br17 -0.00249 0.00033 -0.00033
Br18 -0.00043 -0.00045 -0.00185
Br19 -0.00078 0.00050 0.00047
Br20 -0.00107 0.00118 -0.00008
Br21 -0.00070 0.00082 -0.00024
Br22 0.00073 0.00099 0.00359
Br23 0.00185 0.00136 -0.00100
Br24 0.00176 -0.00298 -0.00328
Br25 -0.00002 -0.00179 -0.00028
Br26 0.00170 -0.00240 -0.00018
Br27 -0.00377 0.00161 -0.00116
Br28 0.00025 -0.00137 0.00124
Br29 -0.00002 -0.00116 0.00021
Br30 0.00050 -0.00019 0.00118
Br31 -0.00133 0.00011 -0.00085
Br32 -0.00050 -0.00084 -0.00043
Br33 0.00066 0.00094 -0.00087
Br34 -0.00068 0.00256 -0.00022
Br35 -0.00267 0.00018 -0.00116
Br36 0.00379 0.00531 0.00478
Br37 0.00006 0.00005 0.00041
Br38 0.00019 -0.00026 -0.00024
Br39 -0.00109 0.00306 -0.00119
Br40 -0.00131 -0.00086 -0.00053
Br41 0.00009 0.00257 -0.00074
Br42 -0.00003 0.00071 -0.00139
La1 0.00022 -0.00026 -0.00086
La2 -0.00346 0.00511 0.00335
La3 0.00249 -0.00069 0.01324
La4 -0.00138 0.00337 0.00061
Ce1 -0.00001 -0.00234 0.00006
Ce2 0.00104 0.00158 0.00192
Pb1 0.00133 -0.00240 0.00097
Pb2 0.00038 -0.00063 0.00045
Pb3 0.00487 0.00817 -0.00481
Pb4 -0.00181 0.00185 -0.00046
Pb5 0.00127 -0.00169 0.00133
Pb6 -0.00027 0.00545 0.00640

Zn1 moved by -0.00008 -0.01500 0.00000
Zn1 0.00578 0.07093 0.01149
Zn2 0.00246 0.00219 -0.00141
Zn3 -0.00009 -0.00137 -0.00023
Zn4 0.00198 -0.00010 0.00282
Zn5 -0.00268 -0.00075 -0.00100
Zn6 0.00055 0.00239 0.00271
Br1 -0.00072 0.00203 0.00072
Br2 -0.00001 0.00021 0.00207
Br3 0.00904 -0.00291 -0.00890
Br4 0.00051 0.00012 -0.00018
Br5 -0.02512 -0.01133 0.00296
Br6 0.01688 -0.04216 0.00336
Br7 -0.00102 0.00200 -0.00047
Br8 -0.00081 0.00063 0.00139
Br9 -0.00024 0.00186 0.00182
Br10 -0.00056 0.00100 0.00058
Br11 0.00025 -0.00160 -0.00119
Br12 0.00306 -0.00312 -0.00070
Br13 -0.00047 -0.00219 -0.00006
Br14 0.00005 0.00043 0.00074
Br15 -0.00161 0.00048 0.00033
Br16 0.00037 0.00084 0.00072
Br17 -0.00241 -0.00016 -0.00027
Br18 0.00055 0.00092 -0.00050
Br19 -0.00145 0.00019 0.00075
Br20 -0.00124 0.00124 -0.00048
Br21 -0.00075 0.00094 -0.00004
Br22 0.00082 0.00108 0.00284
Br23 0.00089 0.00215 0.00104
Br24 0.00087 0.00350 -0.00018
Br25 -0.00008 -0.00218 -0.00005
Br26 0.00218 -0.00026 -0.00077
Br27 -0.00317 0.00045 -0.00106
Br28 0.00234 0.00217 -0.00293
Br29 -0.00038 -0.00028 0.00022
Br30 0.00003 0.00246 -0.00041
Br31 -0.00104 0.00007 -0.00144
Br32 -0.00006 0.00143 -0.00113
Br33 0.00081 0.00091 -0.00098
Br34 -0.00082 0.00193 -0.00026
Br35 0.00170 0.00011 0.00047
Br36 0.00039 -0.00348 -0.00226
Br37 -0.00150 0.00108 0.00158
Br38 0.00050 0.00164 0.00015
Br39 -0.00179 -0.00070 -0.00006
Br40 -0.00040 -0.00113 0.00015
Br41 -0.00016 0.00322 -0.00116
Br42 0.00079 -0.00089 0.00085
La1 0.00199 -0.00330 0.00060
La2 0.00144 -0.00254 -0.00148
La3 -0.00104 -0.00324 -0.01323
La4 -0.00051 -0.00191 0.00017
Ce1 0.00091 -0.00392 0.00043
Ce2 0.00093 0.00185 -0.00174
Pb1 0.00060 0.00070 -0.00003
Pb2 0.00023 -0.00077 -0.00113
Pb3 -0.00375 -0.01118 0.00895
Pb4 -0.00243 -0.00357 0.00152
Pb5 0.00140 -0.00221 0.00048
Pb6 -0.00402 -0.00586 -0.00624

Zn1 moved by 0.00318 0.00567 0.01352
Zn1 -0.00237 -0.03973 -0.07816
Zn2 0.00052 -0.00301 -0.00312
Zn3 -0.00062 -0.00234 -0.00058
Zn4 0.00173 -0.00059 0.00237
Zn5 -0.00136 -0.00198 -0.00138
Zn6 -0.00996 -0.00594 0.00537
Br1 0.00085 -0.00295 0.00033
Br2 -0.00040 -0.00038 -0.00259
Br3 -0.03169 0.00313 0.03408
Br4 0.00021 -0.00062 -0.00267
Br5 0.02540 0.00928 -0.00030
Br6 -0.00480 0.01322 0.00139
Br7 0.00049 0.00057 0.00009
Br8 -0.00071 0.00153 0.00148
Br9 -0.00056 0.00013 0.00251
Br10 -0.00042 0.00065 -0.00033
Br11 0.00028 -0.00154 0.00013
Br12 0.00326 -0.00240 -0.00080
Br13 -0.00104 -0.00039 0.00292
Br14 0.00136 -0.00066 0.00171
Br15 -0.00194 0.00012 -0.00044
Br16 0.00053 0.00088 -0.00002
Br17 -0.00243 0.00034 -0.00072
Br18 -0.00050 -0.00039 -0.00224
Br19 -0.00092 0.00022 0.00006
Br20 -0.00110 0.00170 -0.00094
Br21 -0.00053 0.00074 -0.00066
Br22 0.00073 0.00123 0.00272
Br23 0.00159 0.00113 -0.00129
Br24 0.00136 -0.00035 -0.00099
Br25 0.00068 -0.00198 -0.00255
Br26 0.00330 0.00126 -0.00005
Br27 -0.00330 0.00188 -0.00106
Br28 0.00073 -0.00040 -0.00059
Br29 -0.00031 -0.00096 0.00022
Br30 0.00011 0.00060 0.00339
Br31 -0.00143 0.00042 -0.00087
Br32 -0.00052 -0.00084 0.00034
Br33 0.00031 0.00142 -0.00083
Br34 -0.00133 0.00230 -0.00131
Br35 -0.00200 -0.00107 -0.00025
Br36 0.02545 0.00072 0.03286
Br37 0.00024 -0.00028 0.00034
Br38 0.00069 -0.00025 -0.00074
Br39 0.00197 -0.00004 -0.00092
Br40 0.00100 -0.00126 -0.00023
Br41 -0.00021 0.00315 -0.00123
Br42 0.00031 -0.00071 -0.00319
La1 0.00069 -0.00134 -0.00082
La2 -0.00483 0.01010 0.00102
La3 -0.00219 0.00897 0.00414
La4 -0.00213 0.00124 -0.00057
Ce1 0.00028 -0.00214 0.00275
Ce2 0.00158 0.00268 0.00460
Pb1 0.00137 -0.00054 -0.00016
Pb2 0.00002 -0.00068 0.00172
Pb3 0.00244 0.00214 -0.00118
Pb4 -0.00126 -0.00040 -0.00104
Pb5 0.00097 -0.00129 0.00387
Pb6 0.00038 0.00569 0.00440

Zn1 moved by -0.00318 -0.00567 -0.01352
Zn1 0.00132 0.03805 0.07981
Zn2 0.00344 0.00177 0.00038
Zn3 -0.00030 -0.00110 -0.00138
Zn4 0.00196 0.00046 0.00037
Zn5 -0.00345 -0.00023 -0.00184
Zn6 0.01101 0.00773 -0.00502
Br1 -0.00027 0.00193 0.00013
Br2 0.00043 0.00101 0.00312
Br3 0.03360 -0.00347 -0.03589
Br4 0.00057 0.00031 0.00085
Br5 -0.02263 -0.01060 0.00015
Br6 0.00497 -0.01101 -0.00351
Br7 -0.00012 0.00152 -0.00025
Br8 -0.00072 0.00068 0.00165
Br9 -0.00037 0.00161 0.00089
Br10 -0.00057 0.00126 0.00094
Br11 0.00022 -0.00181 0.00022
Br12 0.00302 -0.00289 -0.00020
Br13 -0.00051 -0.00193 -0.00126
Br14 0.00080 0.00041 -0.00025
Br15 -0.00157 0.00083 0.00068
Br16 0.00014 0.00049 0.00131
Br17 -0.00248 -0.00016 0.00012
Br18 0.00062 0.00086 -0.00012
Br19 -0.00131 0.00047 0.00117
Br20 -0.00122 0.00072 0.00039
Br21 -0.00093 0.00102 0.00038
Br22 0.00083 0.00083 0.00372
Br23 0.00115 0.00238 0.00132
Br24 0.00127 0.00088 -0.00247
Br25 -0.00079 -0.00199 0.00222
Br26 0.00059 -0.00394 -0.00090
Br27 -0.00364 0.00018 -0.00115
Br28 0.00186 0.00120 -0.00109
Br29 -0.00009 -0.00047 0.00020
Br30 0.00041 0.00167 -0.00262
Br31 -0.00094 -0.00025 -0.00143
Br32 -0.00003 0.00141 -0.00190
Br33 0.00116 0.00042 -0.00102
Br34 -0.00017 0.00220 0.00083
Br35 0.00102 0.00137 -0.00045
Br36 -0.02279 0.00112 -0.03371
Br37 -0.00167 0.00141 0.00165
Br38 -0.00001 0.00163 0.00065
Br39 -0.00488 0.00243 -0.00034
Br40 -0.00269 -0.00074 -0.00015
Br41 0.00014 0.00264 -0.00066
Br42 0.00045 0.00054 0.00265
La1 0.00153 -0.00222 0.00056
La2 0.00283 -0.00751 0.00082
La3 0.00364 -0.01296 -0.00408
La4 0.00024 0.00021 0.00136
Ce1 0.00065 -0.00412 -0.00228
Ce2 0.00040 0.00071 -0.00439
Pb1 0.00056 -0.00118 0.00111
Pb2 0.00059 -0.00072 -0.00240
Pb3 -0.00131 -0.00511 0.00529
Pb4 -0.00297 -0.00133 0.00212
Pb5 0.00171 -0.00260 -0.00206
Pb6 -0.00467 -0.00603 -0.00425

Zn2 moved by 0.01500 0.00001 -0.00003
Zn1 0.00211 -0.00128 -0.00276
Zn2 -0.04654 0.02041 0.01103
Zn3 -0.00722 -0.00175 -0.01102
Zn4 0.00215 0.00004 0.00174
Zn5 -0.00239 -0.00123 -0.00169
Zn6 0.00081 0.00109 0.00004
Br1 0.00005 -0.00086 0.00023
Br2 -0.00030 0.00097 0.00032
Br3 -0.00052 -0.00229 -0.00002
Br4 0.00041 -0.00013 -0.00143
Br5 -0.00053 -0.00056 0.00035
Br6 -0.00064 0.00122 -0.00114
Br7 -0.00112 -0.00013 -0.00066
Br8 0.02921 0.00901 -0.00526
Br9 -0.00070 0.00286 0.00210
Br10 -0.00068 0.00101 0.00042
Br11 -0.00031 -0.00197 -0.00040
Br12 0.00296 -0.00271 -0.00048
Br13 -0.00052 0.00076 -0.00269
Br14 0.00168 -0.00069 0.00031
Br15 -0.00155 0.00057 0.00011
Br16 0.00042 0.00075 0.00057
Br17 -0.00323 0.00106 0.00169
Br18 0.00003 0.00031 -0.00048
Br19 0.00075 0.00073 0.00124
Br20 0.00034 -0.00117 0.00038
Br21 -0.00054 0.00081 -0.00015
Br22 0.00072 0.00100 0.00321
Br23 0.00123 0.00193 0.00009
Br24 0.00111 0.00033 -0.00149
Br25 -0.00009 -0.00200 0.00001
Br26 0.00177 -0.00119 -0.00052
Br27 0.02390 -0.02166 0.00457
Br28 0.00102 0.00072 -0.00151
Br29 0.00011 -0.00074 0.00020
Br30 0.00026 0.00111 0.00095
Br31 -0.00113 0.00000 -0.00106
Br32 -0.00010 0.00040 -0.00073
Br33 0.00082 0.00110 -0.00065
Br34 -0.00077 0.00230 -0.00077
Br35 -0.00078 -0.00006 0.00022
Br36 0.00164 0.00088 0.00140
Br37 -0.00074 0.00061 0.00095
Br38 0.00059 0.00059 -0.00039
Br39 -0.00118 0.00115 -0.00050
Br40 0.00454 -0.00824 -0.00375
Br41 -0.00025 0.00291 -0.00103
Br42 0.00033 -0.00015 0.00009
La1 -0.01032 0.00044 0.00237
La2 -0.00365 0.00293 0.00272
La3 0.00155 -0.00196 -0.00024
La4 -0.00084 0.00101 0.00053
Ce1 0.00083 -0.00303 0.00096
Ce2 0.00142 0.00052 -0.00076
Pb1 0.00062 -0.00084 0.00054
Pb2 0.00028 -0.00061 -0.00012
Pb3 0.00586 -0.00257 0.00278
Pb4 -0.00164 -0.00087 -0.00071
Pb5 0.00159 -0.00149 0.00049
Pb6 -0.00283 -0.00134 -0.00021

Zn2 moved by -0.01500 -0.00001 0.00003
Zn1 -0.00560 -0.00028 0.00187
Zn2 0.05128 -0.01861 -0.01576
Zn3 0.00633 -0.00168 0.00909
Zn4 0.00154 -0.00017 0.00100
Zn5 -0.00242 -0.00099 -0.00152
Zn6 0.00021 0.00067 0.00035
Br1 0.00053 -0.00016 0.00023
Br2 0.00033 -0.00033 0.00022
Br3 0.00388 0.00182 -0.00255
Br4 0.00037 -0.00019 -0.00041
Br5 0.00302 -0.00079 -0.00024
Br6 0.00075 0.00099 -0.00116
Br7 0.00150 0.00221 0.00050
Br8 -0.03220 -0.00788 0.00949
Br9 -0.00023 -0.00115 0.00129
Br10 -0.00030 0.00090 0.00018
Br11 0.00082 -0.00138 0.00075
Br12 0.00331 -0.00258 -0.00052
Br13 -0.00107 -0.00322 0.00505
Br14 0.00047 0.00044 0.00116
Br15 -0.00196 0.00039 0.00014
Br16 0.00025 0.00062 0.00072
Br17 -0.00167 -0.00089 -0.00229
Br18 0.00009 0.00016 -0.00188
Br19 -0.00297 -0.00004 -0.00001
Br20 -0.00266 0.00361 -0.00094
Br21 -0.00091 0.00094 -0.00013
Br22 0.00083 0.00106 0.00322
Br23 0.00151 0.00157 -0.00006
Br24 0.00152 0.00022 -0.00196
Br25 -0.00002 -0.00197 -0.00033
Br26 0.00212 -0.00148 -0.00043
Br27 -0.03011 0.02216 -0.00644
Br28 0.00157 0.00007 -0.00018
Br29 -0.00051 -0.00070 0.00023
Br30 0.00026 0.00115 -0.00017
Br31 -0.00124 0.00018 -0.00123
Br32 -0.00046 0.00018 -0.00083
Br33 0.00066 0.00075 -0.00120
Br34 -0.00072 0.00220 0.00027
Br35 -0.00020 0.00035 -0.00092
Br36 0.00240 0.00089 0.00086
Br37 -0.00070 0.00052 0.00104
Br38 0.00009 0.00081 0.00031
Br39 -0.00172 0.00124 -0.00076
Br40 -0.00611 0.00593 0.00318
Br41 0.00018 0.00287 -0.00087
Br42 0.00043 -0.00003 -0.00062
La1 0.01256 -0.00396 -0.00264
La2 0.00157 -0.00026 -0.00087
La3 -0.00010 -0.00200 0.00029
La4 -0.00104 0.00045 0.00024
Ce1 0.00010 -0.00322 -0.00047
Ce2 0.00056 0.00289 0.00096
Pb1 0.00132 -0.00083 0.00043
Pb2 0.00033 -0.00080 -0.00056
Pb3 -0.00480 -0.00041 0.00137
Pb4 -0.00260 -0.00085 0.00178
Pb5 0.00110 -0.00241 0.00131
Pb6 -0.00146 0.00099 0.00042

Zn2 moved by 0.00008 0.01500 0.00000
Zn1 -0.00161 -0.00357 -0.00194
Zn2 0.02068 -0.10903 0.01224
Zn3 -0.00290 -0.00327 -0.00741
Zn4 0.00205 0.00009 -0.00025
Zn5 -0.00244 -0.00107 -0.00220
Zn6 0.00061 0.00103 -0.00047
Br1 0.00121 -0.00236 0.00108
Br2 0.00035 0.00119 -0.00089
Br3 0.00012 0.00058 0.00002
Br4 -0.00026 -0.00064 -0.00243
Br5 0.00209 0.00010 0.00027
Br6 -0.00005 0.00238 -0.00171
Br7 0.00046 -0.00021 0.00058
Br8 0.01575 0.00815 -0.00277
Br9 0.00075 -0.00235 0.00139
Br10 -0.00062 0.00105 0.00046
Br11 0.00070 -0.00189 0.00150
Br12 0.00310 -0.00203 -0.00027
Br13 0.00069 0.00557 -0.01884
Br14 0.00051 -0.00077 -0.00201
Br15 -0.00161 0.00067 -0.00067
Br16 0.00042 0.00084 0.00063
Br17 -0.00317 0.00116 0.00103
Br18 -0.00002 0.00013 -0.00111
Br19 -0.00016 0.00176 0.00126
Br20 -0.00123 -0.00070 0.00171
Br21 -0.00059 0.00071 -0.00014
Br22 0.00077 0.00093 0.00360
Br23 0.00154 0.00144 -0.00065
Br24 0.00122 -0.00006 -0.00219
Br25 -0.00009 -0.00215 0.00008
Br26 0.00187 -0.00160 -0.00032
Br27 -0.03506 0.03506 -0.00934
Br28 0.00123 -0.00085 -0.00021
Br29 0.00006 -0.00058 0.00004
Br30 -0.00043 -0.00041 0.00223
Br31 -0.00124 0.00014 -0.00107
Br32 -0.00057 -0.00151 -0.00063
Br33 0.00069 0.00084 -0.00075
Br34 -0.00065 0.00241 0.00012
Br35 -0.00068 0.00053 -0.00119
Br36 0.00204 0.00130 0.00162
Br37 -0.00042 0.00074 0.00068
Br38 0.00137 -0.00403 -0.00019
Br39 -0.00118 0.00154 -0.00051
Br40 -0.00664 0.04435 0.02490
Br41 -0.00005 0.00234 -0.00066
Br42 0.00027 -0.00017 -0.00027
La1 0.00666 0.01299 -0.00136
La2 0.00756 0.01091 -0.00027
La3 0.00030 -0.00271 0.00108
La4 -0.00092 0.00217 0.00072
Ce1 0.00041 -0.00175 -0.00015
Ce2 0.00074 0.00035 0.00100
Pb1 0.00063 -0.00551 0.00092
Pb2 0.00060 -0.00207 -0.00014
Pb3 -0.00431 0.00270 0.00233
Pb4 -0.00184 0.00105 0.00012
Pb5 0.00151 -0.00010 0.00072
Pb6 -0.01021 0.00420 0.00063

Zn2 moved by -0.00008 -0.01500 0.00000
Zn1 -0.00191 0.00204 0.00110
Zn2 -0.01802 0.10675 -0.01817
Zn3 0.00198 -0.00017 0.00544
Zn4 0.00163 -0.00022 0.00299
Zn5 -0.00238 -0.00114 -0.00101
Zn6 0.00041 0.00072 0.00086
Br1 -0.00063 0.00135 -0.00062
Br2 -0.00031 -0.00054 0.00144
Br3 0.00330 -0.00098 -0.00260
Br4 0.00104 0.00031 0.00059
Br5 0.00041 -0.00143 -0.00015
Br6 0.00017 -0.00018 -0.00060
Br7 -0.00009 0.00228 -0.00075
Br8 -0.01761 -0.00594 0.00614
Br9 -0.00169 0.00407 0.00200
Br10 -0.00037 0.00086 0.00015
Br11 -0.00020 -0.00146 -0.00116
Br12 0.00318 -0.00326 -0.00073
Br13 -0.00224 -0.00829 0.02087
Br14 0.00166 0.00053 0.00350
Br15 -0.00190 0.00029 0.00091
Br16 0.00025 0.00053 0.00067
Br17 -0.00174 -0.00098 -0.00162
Br18 0.00014 0.00033 -0.00125
Br19 -0.00206 -0.00106 -0.00004
Br20 -0.00108 0.00312 -0.00226
Br21 -0.00086 0.00104 -0.00014
Br22 0.00078 0.00114 0.00284
Br23 0.00119 0.00208 0.00068
Br24 0.00142 0.00060 -0.00126
Br25 -0.00002 -0.00182 -0.00041
Br26 0.00202 -0.00106 -0.00063
Br27 0.03029 -0.03522 0.00772
Br28 0.00136 0.00165 -0.00148
Br29 -0.00047 -0.00086 0.00038
Br30 0.00094 0.00266 -0.00145
Br31 -0.00113 0.00004 -0.00123
Br32 0.00002 0.00208 -0.00093
Br33 0.00079 0.00101 -0.00110
Br34 -0.00084 0.00209 -0.00061
Br35 -0.00031 -0.00024 0.00049
Br36 0.00201 0.00048 0.00063
Br37 -0.00101 0.00040 0.00132
Br38 -0.00068 0.00544 0.00011
Br39 -0.00172 0.00084 -0.00075
Br40 0.00453 -0.04269 -0.02337
Br41 -0.00002 0.00344 -0.00124
Br42 0.00049 0.00000 -0.00026
La1 -0.00445 -0.01662 0.00116
La2 -0.00956 -0.00825 0.00212
La3 0.00115 -0.00122 -0.00102
La4 -0.00097 -0.00073 0.00005
Ce1 0.00052 -0.00451 0.00062
Ce2 0.00125 0.00303 -0.00082
Pb1 0.00131 0.00383 0.00001
Pb2 0.00002 0.00066 -0.00054
Pb3 0.00540 -0.00570 0.00181
Pb4 -0.00239 -0.00277 0.00094
Pb5 0.00117 -0.00379 0.00108
Pb6 0.00587 -0.00455 -0.00044

Zn2 moved by 0.00318 0.00567 0.01352
Zn1 -0.00097 -0.00190 -0.00322
Zn2 0.01101 -0.02560 -0.09177
Zn3 -0.00414 -0.00459 0.00093
Zn4 0.00185 -0.00059 0.00178
Zn5 -0.00244 -0.00241 -0.00028
Zn6 0.00095 -0.00049 0.00086
Br1 0.00100 -0.00147 0.00116
Br2 0.00028 0.00047 -0.00069
Br3 0.00031 0.00054 0.00085
Br4 -0.00022 -0.00067 -0.00240
Br5 0.00131 0.00000 0.00121
Br6 -0.00002 0.00138 -0.00015
Br7 0.00042 0.00107 0.00014
Br8 -0.00416 -0.00013 0.00796
Br9 -0.00047 0.00111 0.00259
Br10 0.00012 0.00037 -0.00160
Br11 0.00054 -0.00148 0.00039
Br12 0.00296 -0.00258 -0.00073
Br13 -0.00108 -0.02214 0.06019
Br14 0.00057 -0.00262 0.00191
Br15 -0.00135 0.00035 -0.00060
Br16 0.00046 0.00095 -0.00083
Br17 -0.00206 0.00024 -0.00031
Br18 -0.00011 0.00005 -0.00198
Br19 -0.00098 -0.00056 -0.00157
Br20 -0.00091 0.00142 -0.00022
Br21 -0.00107 0.00080 -0.00053
Br22 0.00072 0.00127 0.00247
Br23 0.00168 0.00145 -0.00080
Br24 0.00111 -0.00006 -0.00132
Br25 -0.00014 -0.00211 -0.00113
Br26 0.00188 -0.00117 -0.00048
Br27 -0.00435 0.00341 -0.00200
Br28 0.00101 0.00000 -0.00117
Br29 -0.00003 -0.00183 0.00028
Br30 0.00013 0.00105 0.00271
Br31 -0.00147 0.00098 -0.00131
Br32 -0.00007 -0.00083 0.00077
Br33 0.00102 0.00117 -0.00091
Br34 -0.00073 0.00284 -0.00299
Br35 0.00188 -0.00081 -0.00052
Br36 0.00188 0.00126 0.00191
Br37 -0.00136 -0.00022 0.00005
Br38 0.00102 -0.00213 -0.00070
Br39 -0.00268 0.00163 -0.00081
Br40 -0.00403 0.03136 0.01755
Br41 0.00007 0.00305 -0.00122
Br42 0.00044 0.00004 -0.00144
La1 0.00078 0.00086 -0.00424
La2 0.00564 0.00707 -0.00122
La3 0.00026 -0.00148 0.00058
La4 0.00001 0.00159 0.00043
Ce1 0.00080 -0.00241 0.00316
Ce2 0.00009 0.00208 0.00247
Pb1 0.00153 0.00939 0.01046
Pb2 0.00080 0.00086 0.00359
Pb3 0.00035 -0.00059 0.00132
Pb4 -0.00235 -0.00004 -0.00036
Pb5 0.00109 -0.00145 0.00293
Pb6 -0.00877 0.00221 -0.00113

Zn2 moved by -0.00318 -0.00567 -0.01352
Zn1 -0.00254 0.00037 0.00238
Zn2 -0.00683 0.02037 0.09281
Zn3 0.00315 0.00110 -0.00288
Zn4 0.00184 0.00045 0.00096
Zn5 -0.00237 0.00019 -0.00292
Zn6 0.00006 0.00224 -0.00046
Br1 -0.00042 0.00047 -0.00070
Br2 -0.00024 0.00018 0.00125
Br3 0.00311 -0.00094 -0.00343
Br4 0.00100 0.00034 0.00058
Br5 0.00117 -0.00134 -0.00109
Br6 0.00013 0.00081 -0.00216
Br7 -0.00005 0.00101 -0.00030
Br8 0.00298 0.00243 -0.00502
Br9 -0.00047 0.00062 0.00080
Br10 -0.00111 0.00153 0.00221
Br11 -0.00004 -0.00186 -0.00004
Br12 0.00331 -0.00272 -0.00027
Br13 -0.00024 0.02112 -0.06254
Br14 0.00159 0.00238 -0.00044
Br15 -0.00215 0.00060 0.00084
Br16 0.00022 0.00042 0.00210
Br17 -0.00284 -0.00007 -0.00029
Br18 0.00024 0.00042 -0.00037
Br19 -0.00122 0.00124 0.00275
Br20 -0.00139 0.00101 -0.00032
Br21 -0.00038 0.00095 0.00026
Br22 0.00083 0.00079 0.00397
Br23 0.00106 0.00205 0.00083
Br24 0.00153 0.00061 -0.00213
Br25 0.00003 -0.00186 0.00081
Br26 0.00202 -0.00150 -0.00047
Br27 -0.00294 -0.00093 -0.00029
Br28 0.00158 0.00080 -0.00051
Br29 -0.00038 0.00039 0.00015
Br30 0.00038 0.00121 -0.00194
Br31 -0.00090 -0.00080 -0.00098
Br32 -0.00049 0.00141 -0.00234
Br33 0.00045 0.00068 -0.00094
Br34 -0.00076 0.00165 0.00248
Br35 -0.00287 0.00110 -0.00018
Br36 0.00216 0.00051 0.00034
Br37 -0.00007 0.00135 0.00194
Br38 -0.00033 0.00353 0.00062
Br39 -0.00021 0.00074 -0.00045
Br40 0.00203 -0.03124 -0.01742
Br41 -0.00014 0.00273 -0.00068
Br42 0.00032 -0.00022 0.00091
La1 0.00145 -0.00440 0.00402
La2 -0.00766 -0.00445 0.00306
La3 0.00119 -0.00245 -0.00051
La4 -0.00190 -0.00015 0.00035
Ce1 0.00012 -0.00384 -0.00268
Ce2 0.00188 0.00134 -0.00229
Pb1 0.00041 -0.01104 -0.00956
Pb2 -0.00018 -0.00222 -0.00423
Pb3 0.00075 -0.00240 0.00282
Pb4 -0.00188 -0.00169 0.00143
Pb5 0.00159 -0.00244 -0.00113
Pb6 0.00444 -0.00258 0.00132

Zn3 moved by 0.01500 0.00001 -0.00003
Zn1 -0.00083 -0.00114 -0.00066
Zn2 -0.00478 -0.00301 -0.00283
Zn3 -0.13019 -0.01151 0.02957
Zn4 0.00570 0.00010 0.00130
Zn5 -0.00148 -0.00083 -0.00078
Zn6 0.00053 0.00085 0.00017
Br1 -0.00014 -0.00058 0.00030
Br2 -0.00003 0.00229 -0.00098
Br3 0.00115 -0.00002 -0.00098
Br4 -0.00026 -0.00159 -0.00075
Br5 0.00097 -0.00054 -0.00009
Br6 -0.00011 0.00111 -0.00121
Br7 0.00033 0.00068 -0.00010
Br8 0.01279 0.00111 0.01489
Br9 -0.00050 0.00088 0.00185
Br10 -0.00222 0.00082 0.00050
Br11 -0.00062 -0.00167 0.00022
Br12 -0.00001 -0.00256 -0.00064
Br13 -0.00020 -0.00104 0.00015
Br14 0.00120 -0.00076 -0.00018
Br15 0.00124 0.00097 -0.00008
Br16 0.00086 0.00112 -0.00155
Br17 0.03872 -0.00404 -0.04547
Br18 0.00035 0.00135 0.00092
Br19 0.07055 0.02827 -0.00534
Br20 0.00376 -0.01205 0.00059
Br21 -0.00087 0.00062 -0.00008
Br22 0.00014 0.00097 0.00300
Br23 0.00131 0.00257 -0.00003
Br24 0.00153 0.00024 -0.00172
Br25 -0.00013 -0.00218 -0.00041
Br26 0.00209 -0.00126 -0.00060
Br27 -0.00152 0.00066 -0.00058
Br28 0.00117 0.00004 -0.00061
Br29 -0.00049 -0.00073 0.00008
Br30 0.00017 0.00095 0.00093
Br31 -0.00137 0.00020 -0.00127
Br32 -0.00013 0.00046 -0.00123
Br33 0.00018 0.00088 -0.00093
Br34 -0.00091 0.00232 -0.00057
Br35 -0.00068 0.00026 -0.00023
Br36 0.00195 0.00095 0.00117
Br37 0.00037 0.00009 -0.00092
Br38 0.00036 0.00141 0.00062
Br39 -0.00135 0.00105 -0.00065
Br40 0.00026 -0.00059 0.00042
Br41 -0.00103 0.00216 -0.00077
Br42 0.00089 0.00063 -0.00122
La1 -0.00211 0.00104 -0.00265
La2 -0.00075 0.00197 -0.00058
La3 -0.00001 -0.00250 0.00039
La4 -0.00072 0.00082 0.00209
Ce1 0.00218 -0.00238 0.00045
Ce2 0.00505 -0.00853 -0.00149
Pb1 0.00100 -0.00065 0.00131
Pb2 0.00104 0.00737 0.01123
Pb3 0.00135 -0.00121 0.00188
Pb4 -0.00167 -0.00066 -0.00033
Pb5 -0.00050 -0.00345 0.00337
Pb6 -0.00359 -0.00173 0.00111

Zn3 moved by -0.01500 -0.00001 0.00003
Zn1 -0.00269 -0.00039 -0.00017
Zn2 0.00874 0.00178 0.00009
Zn3 0.12643 0.00483 -0.03404
Zn4 -0.00202 -0.00021 0.00146
Zn5 -0.00333 -0.00137 -0.00242
Zn6 0.00049 0.00091 0.00022
Br1 0.00072 -0.00042 0.00016
Br2 0.00006 -0.00166 0.00154
Br3 0.00227 -0.00039 -0.00161
Br4 0.00104 0.00128 -0.00108
Br5 0.00152 -0.00079 0.00021
Br6 0.00022 0.00108 -0.00110
Br7 0.00003 0.00141 -0.00006
Br8 -0.01415 0.00106 -0.01204
Br9 -0.00043 0.00085 0.00155
Br10 0.00124 0.00107 0.00010
Br11 0.00113 -0.00167 0.00013
Br12 0.00627 -0.00275 -0.00035
Br13 -0.00135 -0.00127 0.00152
Br14 0.00097 0.00051 0.00165
Br15 -0.00474 -0.00002 0.00032
Br16 -0.00019 0.00025 0.00283
Br17 -0.04531 0.00480 0.04748
Br18 -0.00022 -0.00089 -0.00328
Br19 -0.06809 -0.02496 0.00673
Br20 -0.00631 0.01452 -0.00116
Br21 -0.00058 0.00113 -0.00020
Br22 0.00140 0.00109 0.00343
Br23 0.00144 0.00093 0.00007
Br24 0.00110 0.00031 -0.00172
Br25 0.00002 -0.00179 0.00009
Br26 0.00180 -0.00140 -0.00035
Br27 -0.00541 0.00140 -0.00163
Br28 0.00142 0.00077 -0.00108
Br29 0.00009 -0.00070 0.00034
Br30 0.00035 0.00131 -0.00015
Br31 -0.00100 -0.00002 -0.00102
Br32 -0.00042 0.00011 -0.00033
Br33 0.00129 0.00096 -0.00092
Br34 -0.00059 0.00218 0.00008
Br35 -0.00031 0.00003 -0.00047
Br36 0.00209 0.00082 0.00108
Br37 -0.00180 0.00104 0.00291
Br38 0.00032 -0.00003 -0.00071
Br39 -0.00154 0.00133 -0.00061
Br40 -0.00195 -0.00142 -0.00080
Br41 0.00097 0.00363 -0.00113
Br42 -0.00014 -0.00082 0.00069
La1 0.00431 -0.00459 0.00242
La2 -0.00125 0.00065 0.00241
La3 0.00146 -0.00144 -0.00033
La4 -0.00117 0.00063 -0.00131
Ce1 -0.00129 -0.00388 0.00003
Ce2 -0.00310 0.01196 0.00170
Pb1 0.00093 -0.00106 -0.00037
Pb2 -0.00040 -0.00877 -0.01190
Pb3 -0.00023 -0.00179 0.00225
Pb4 -0.00256 -0.00107 0.00140
Pb5 0.00319 -0.00044 -0.00157
Pb6 -0.00074 0.00137 -0.00094

Zn3 moved by 0.00008 0.01500 0.00000
Zn1 -0.00148 -0.00112 -0.00103
Zn2 0.00188 -0.00221 -0.00387
Zn3 -0.01048 -0.06930 -0.01267
Zn4 0.00133 -0.00285 0.00140
Zn5 -0.00277 -0.00145 -0.00235
Zn6 0.00038 0.00092 -0.00124
Br1 0.00047 -0.00094 0.00023
Br2 0.00026 -0.00101 0.00106
Br3 0.00156 -0.00018 -0.00100
Br4 0.00017 -0.00129 -0.00057
Br5 0.00116 -0.00065 0.00011
Br6 0.00012 0.00141 -0.00114
Br7 -0.00200 0.00107 -0.00089
Br8 0.00107 0.00557 0.00526
Br9 0.00032 0.00035 0.00112
Br10 -0.00064 -0.00001 0.00010
Br11 -0.00006 -0.00063 0.00106
Br12 0.00270 -0.00252 -0.00082
Br13 -0.00074 -0.00096 0.00071
Br14 0.00067 0.00065 -0.00039
Br15 -0.00074 -0.00206 -0.00040
Br16 0.00037 0.00082 -0.00116
Br17 -0.00929 0.00281 0.00671
Br18 -0.00005 -0.00003 -0.00189
Br19 0.02581 0.01089 -0.00236
Br20 -0.01672 0.04060 -0.00470
Br21 0.00048 -0.00006 0.00023
Br22 0.00085 0.00150 0.00339
Br23 0.00117 0.00077 -0.00011
Br24 0.00137 0.00022 -0.00199
Br25 -0.00006 -0.00206 0.00118
Br26 0.00202 -0.00086 -0.00027
Br27 -0.00311 0.00291 -0.00167
Br28 0.00229 -0.00015 -0.00083
Br29 -0.00034 -0.00072 0.00000
Br30 0.00022 0.00097 0.00032
Br31 -0.00122 0.00034 -0.00118
Br32 -0.00078 -0.00042 -0.00145
Br33 0.00107 0.00108 -0.00106
Br34 -0.00066 0.00222 -0.00004
Br35 -0.00048 0.00009 -0.00045
Br36 0.00198 0.00084 0.00150
Br37 -0.00024 0.00018 -0.00005
Br38 0.00079 -0.00257 -0.00158
Br39 -0.00132 0.00087 -0.00042
Br40 -0.00109 -0.00206 0.00011
Br41 -0.00032 0.00346 -0.00100
Br42 -0.00069 -0.00187 0.00185
La1 0.00288 -0.00044 0.01309
La2 -0.00143 0.00396 0.00113
La3 0.00029 -0.00118 -0.00015
La4 -0.00089 0.00059 0.00221
Ce1 -0.00044 -0.00163 -0.00047
Ce2 -0.00150 0.00541 0.00255
Pb1 0.00091 -0.00059 0.00091
Pb2 0.00223 0.00492 0.00599
Pb3 0.00092 -0.00306 0.00254
Pb4 -0.00203 -0.00080 0.00132
Pb5 0.00568 0.00769 -0.00599
Pb6 -0.00186 0.00254 -0.00092

Zn3 moved by -0.00008 -0.01500 0.00000
Zn1 -0.00204 -0.00041 0.00020
Zn2 0.00204 0.00091 0.00114
Zn3 0.00714 0.06999 0.01068
Zn4 0.00236 0.00274 0.00134
Zn5 -0.00204 -0.00075 -0.00086
Zn6 0.00064 0.00083 0.00164
Br1 0.00012 -0.00006 0.00023
Br2 -0.00022 0.00165 -0.00051
Br3 0.00186 -0.00022 -0.00159
Br4 0.00061 0.00097 -0.00127
Br5 0.00132 -0.00068 0.00001
Br6 -0.00001 0.00078 -0.00117
Br7 0.00238 0.00102 0.00073
Br8 -0.00236 -0.00329 -0.00186
Br9 -0.00125 0.00138 0.00228
Br10 -0.00033 0.00191 0.00050
Br11 0.00056 -0.00272 -0.00072
Br12 0.00356 -0.00278 -0.00017
Br13 -0.00080 -0.00135 0.00095
Br14 0.00149 -0.00091 0.00186
Br15 -0.00276 0.00300 0.00062
Br16 0.00031 0.00055 0.00245
Br17 0.00473 -0.00281 -0.00770
Br18 0.00018 0.00051 -0.00046
Br19 -0.02731 -0.01020 0.00362
Br20 0.01563 -0.04209 0.00432
Br21 -0.00193 0.00181 -0.00051
Br22 0.00069 0.00056 0.00304
Br23 0.00158 0.00273 0.00014
Br24 0.00126 0.00032 -0.00145
Br25 -0.00005 -0.00190 -0.00152
Br26 0.00187 -0.00181 -0.00068
Br27 -0.00382 -0.00086 -0.00054
Br28 0.00029 0.00096 -0.00086
Br29 -0.00006 -0.00072 0.00043
Br30 0.00029 0.00129 0.00046
Br31 -0.00115 -0.00016 -0.00112
Br32 0.00022 0.00100 -0.00010
Br33 0.00040 0.00076 -0.00079
Br34 -0.00083 0.00228 -0.00045
Br35 -0.00051 0.00020 -0.00025
Br36 0.00207 0.00093 0.00074
Br37 -0.00120 0.00096 0.00204
Br38 -0.00010 0.00394 0.00149
Br39 -0.00157 0.00152 -0.00085
Br40 -0.00061 0.00006 -0.00048
Br41 0.00026 0.00232 -0.00089
Br42 0.00145 0.00169 -0.00239
La1 -0.00067 -0.00310 -0.01339
La2 -0.00055 -0.00134 0.00070
La3 0.00116 -0.00276 0.00022
La4 -0.00100 0.00087 -0.00144
Ce1 0.00134 -0.00463 0.00096
Ce2 0.00343 -0.00202 -0.00234
Pb1 0.00102 -0.00113 0.00004
Pb2 -0.00157 -0.00636 -0.00669
Pb3 0.00018 0.00007 0.00159
Pb4 -0.00220 -0.00093 -0.00025
Pb5 -0.00299 -0.01159 0.00779
Pb6 -0.00248 -0.00290 0.00108

Zn3 moved by 0.00318 0.00567 0.01352
Zn1 -0.00070 -0.00165 -0.00019
Zn2 -0.00850 -0.00744 0.00379
Zn3 -0.00096 -0.04047 -0.07815
Zn4 0.00034 -0.00245 -0.00037
Zn5 -0.00256 -0.00173 -0.00121
Zn6 0.00039 0.00035 0.00120
Br1 0.00018 -0.00075 0.00025
Br2 -0.00013 -0.00024 0.00327
Br3 0.00145 0.00014 -0.00101
Br4 0.00015 -0.00128 0.00021
Br5 0.00081 -0.00016 0.00016
Br6 -0.00055 0.00115 -0.00223
Br7 -0.00132 -0.00017 0.00003
Br8 0.02264 0.00095 0.03306
Br9 0.00049 0.00003 0.00106
Br10 -0.00013 -0.00001 -0.00038
Br11 -0.00001 -0.00089 0.00226
Br12 0.00504 -0.00294 -0.00053
Br13 -0.00003 -0.00116 -0.00157
Br14 0.00100 -0.00076 -0.00217
Br15 -0.00119 -0.00197 0.00021
Br16 -0.00011 -0.00004 -0.00225
Br17 -0.03559 0.00339 0.03483
Br18 -0.00011 -0.00023 -0.00291
Br19 0.02273 0.01010 0.00019
Br20 -0.00600 0.01338 0.00227
Br21 -0.00040 0.00040 0.00003
Br22 0.00078 0.00145 0.00313
Br23 0.00132 0.00101 0.00083
Br24 0.00140 -0.00004 -0.00236
Br25 -0.00002 -0.00186 -0.00021
Br26 0.00207 -0.00108 -0.00077
Br27 -0.00004 -0.00020 -0.00138
Br28 0.00157 -0.00014 0.00014
Br29 -0.00039 -0.00107 -0.00034
Br30 0.00046 0.00132 -0.00028
Br31 -0.00116 0.00034 -0.00156
Br32 -0.00084 -0.00035 -0.00183
Br33 0.00093 0.00080 -0.00148
Br34 -0.00069 0.00273 -0.00089
Br35 -0.00031 0.00001 -0.00088
Br36 0.00197 0.00109 0.00063
Br37 -0.00049 -0.00007 -0.00032
Br38 0.00039 0.00006 0.00070
Br39 -0.00162 0.00145 -0.00091
Br40 0.00050 0.00160 0.00024
Br41 0.00014 0.00373 -0.00090
Br42 -0.00020 -0.00090 0.00000
La1 -0.00179 0.00918 0.00396
La2 -0.00219 0.00183 -0.00006
La3 0.00055 -0.00099 0.00257
La4 -0.00037 0.00174 0.00489
Ce1 0.00000 -0.00266 -0.00043
Ce2 -0.00288 0.01055 0.00019
Pb1 0.00061 -0.00018 0.00343
Pb2 0.00288 0.00518 0.00392
Pb3 0.00096 -0.00118 0.00140
Pb4 -0.00239 -0.00084 0.00259
Pb5 0.00324 0.00168 -0.00236
Pb6 -0.00129 0.00029 -0.00152

Zn3 moved by -0.00318 -0.00567 -0.01352
Zn1 -0.00281 0.00012 -0.00064
Zn2 0.01250 0.00623 -0.00659
Zn3 0.00251 0.03689 0.07866
Zn4 0.00335 0.00233 0.00311
Zn5 -0.00224 -0.00048 -0.00200
Zn6 0.00062 0.00140 -0.00080
Br1 0.00040 -0.00026 0.00022
Br2 0.00017 0.00089 -0.00271
Br3 0.00197 -0.00054 -0.00158
Br4 0.00063 0.00096 -0.00204
Br5 0.00167 -0.00117 -0.00004
Br6 0.00066 0.00105 -0.00008
Br7 0.00169 0.00227 -0.00020
Br8 -0.02546 0.00133 -0.03301
Br9 -0.00142 0.00171 0.00234
Br10 -0.00086 0.00191 0.00099
Br11 0.00051 -0.00245 -0.00192
Br12 0.00123 -0.00236 -0.00047
Br13 -0.00152 -0.00115 0.00323
Br14 0.00116 0.00050 0.00363
Br15 -0.00231 0.00291 0.00003
Br16 0.00077 0.00139 0.00352
Br17 0.02919 -0.00315 -0.03466
Br18 0.00024 0.00070 0.00056
Br19 -0.02468 -0.00941 0.00076
Br20 0.00374 -0.01095 -0.00263
Br21 -0.00104 0.00135 -0.00031
Br22 0.00077 0.00061 0.00330
Br23 0.00143 0.00250 -0.00080
Br24 0.00124 0.00058 -0.00109
Br25 -0.00008 -0.00211 -0.00011
Br26 0.00182 -0.00158 -0.00018
Br27 -0.00691 0.00227 -0.00084
Br28 0.00102 0.00094 -0.00183
Br29 -0.00002 -0.00036 0.00077
Br30 0.00006 0.00094 0.00105
Br31 -0.00121 -0.00016 -0.00073
Br32 0.00028 0.00093 0.00026
Br33 0.00054 0.00105 -0.00037
Br34 -0.00081 0.00177 0.00041
Br35 -0.00068 0.00028 0.00018
Br36 0.00207 0.00069 0.00162
Br37 -0.00094 0.00120 0.00231
Br38 0.00030 0.00130 -0.00079
Br39 -0.00127 0.00094 -0.00035
Br40 -0.00220 -0.00362 -0.00063
Br41 -0.00021 0.00206 -0.00099
Br42 0.00095 0.00072 -0.00053
La1 0.00401 -0.01278 -0.00421
La2 0.00020 0.00079 0.00189
La3 0.00090 -0.00295 -0.00251
La4 -0.00151 -0.00028 -0.00409
Ce1 0.00091 -0.00359 0.00091
Ce2 0.00485 -0.00716 0.00001
Pb1 0.00132 -0.00153 -0.00249
Pb2 -0.00222 -0.00655 -0.00463
Pb3 0.00016 -0.00183 0.00274
Pb4 -0.00184 -0.00089 -0.00152
Pb5 -0.00054 -0.00555 0.00414
Pb6 -0.00305 -0.00066 0.00171

Zn4 moved by 0.01500 0.00001 -0.00003
Zn1 -0.00174 -0.00089 -0.00049
Zn2 0.00229 -0.00041 -0.00154
Zn3 0.00341 -0.00227 -0.00336
Zn4 -0.04616 0.02064 0.01343
Zn5 -0.00916 -0.00111 -0.01163
Zn6 0.00081 0.00097 0.00056
Br1 0.00060 -0.00053 0.00022
Br2 0.00002 0.00030 0.00085
Br3 0.00176 -0.00029 -0.00121
Br4 0.00056 -0.00006 -0.00088
Br5 0.00132 -0.00049 0.00033
Br6 0.00003 0.00116 -0.00170
Br7 -0.00009 0.00084 0.00049
Br8 -0.00110 0.00111 0.00186
Br9 -0.00050 0.00091 0.00165
Br10 -0.00023 0.00085 -0.00003
Br11 0.00048 0.00009 -0.00291
Br12 0.00870 -0.00975 -0.00404
Br13 -0.00081 -0.00117 0.00100
Br14 0.00104 -0.00018 0.00109
Br15 -0.00196 0.00009 0.00012
Br16 0.00002 0.00133 0.00069
Br17 -0.00473 -0.00202 0.00099
Br18 0.00009 0.00025 -0.00170
Br19 -0.00288 0.00044 0.00090
Br20 -0.00184 0.00135 -0.00026
Br21 -0.00200 -0.00037 -0.00070
Br22 0.03062 0.00902 -0.00351
Br23 0.00115 0.00378 0.00041
Br24 0.00113 0.00033 -0.00161
Br25 -0.00061 -0.00227 -0.00073
Br26 0.00178 -0.00140 -0.00046
Br27 -0.00321 0.00099 -0.00097
Br28 0.00188 -0.00014 -0.00127
Br29 0.00001 -0.00062 0.00020
Br30 0.00034 0.00120 0.00030
Br31 -0.00196 0.00108 0.00084
Br32 -0.00031 0.00036 -0.00009
Br33 0.00260 0.00130 -0.00032
Br34 0.00076 -0.00011 0.00039
Br35 -0.00032 0.00008 -0.00036
Br36 0.00197 0.00086 0.00112
Br37 -0.00086 0.00075 0.00107
Br38 0.00013 0.00075 0.00019
Br39 -0.00167 0.00121 -0.00071
Br40 -0.00102 -0.00087 -0.00023
Br41 0.02682 -0.01973 0.00452
Br42 0.00011 0.00024 -0.00093
La1 0.00193 -0.00177 -0.00040
La2 -0.00088 0.00159 0.00107
La3 0.00110 -0.00187 0.00073
La4 -0.00051 -0.00049 -0.00046
Ce1 -0.01097 -0.00075 0.00275
Ce2 -0.00173 0.00332 0.00192
Pb1 0.00121 -0.00040 0.00006
Pb2 -0.00037 -0.00183 -0.00063
Pb3 0.00021 -0.00144 0.00218
Pb4 -0.00214 -0.00076 0.00077
Pb5 0.00660 -0.00300 0.00158
Pb6 -0.00170 -0.00019 -0.00115

Zn4 moved by -0.01500 -0.00001 0.00003
Zn1 -0.00178 -0.00064 -0.00033
Zn2 0.00168 -0.00084 -0.00122
Zn3 -0.00430 -0.00120 0.00134
Zn4 0.05066 -0.01774 -0.01264
Zn5 0.00438 -0.00109 0.00844
Zn6 0.00021 0.00078 -0.00017
Br1 -0.00001 -0.00048 0.00025
Br2 0.00001 0.00034 -0.00029
Br3 0.00166 -0.00011 -0.00138
Br4 0.00021 -0.00026 -0.00096
Br5 0.00116 -0.00084 -0.00021
Br6 0.00008 0.00103 -0.00062
Br7 0.00047 0.00125 -0.00065
Br8 -0.00033 0.00111 0.00129
Br9 -0.00044 0.00082 0.00175
Br10 -0.00076 0.00108 0.00065
Br11 -0.00001 -0.00359 0.00395
Br12 -0.00231 0.00415 0.00286
Br13 -0.00074 -0.00114 0.00066
Br14 0.00112 -0.00008 0.00039
Br15 -0.00155 0.00085 0.00013
Br16 0.00065 0.00003 0.00059
Br17 -0.00024 0.00212 -0.00157
Br18 0.00003 0.00021 -0.00067
Br19 0.00066 0.00023 0.00032
Br20 -0.00047 0.00110 -0.00029
Br21 0.00056 0.00211 0.00043
Br22 -0.03062 -0.00805 0.01103
Br23 0.00159 -0.00028 -0.00039
Br24 0.00151 0.00021 -0.00185
Br25 0.00050 -0.00170 0.00041
Br26 0.00211 -0.00127 -0.00049
Br27 -0.00373 0.00107 -0.00124
Br28 0.00070 0.00094 -0.00042
Br29 -0.00041 -0.00081 0.00023
Br30 0.00018 0.00106 0.00047
Br31 -0.00041 -0.00090 -0.00314
Br32 -0.00024 0.00022 -0.00147
Br33 -0.00112 0.00054 -0.00154
Br34 -0.00226 0.00463 -0.00089
Br35 -0.00067 0.00021 -0.00034
Br36 0.00208 0.00091 0.00113
Br37 -0.00057 0.00038 0.00092
Br38 0.00055 0.00064 -0.00028
Br39 -0.00123 0.00117 -0.00056
Br40 -0.00067 -0.00114 -0.00015
Br41 -0.02618 0.02399 -0.00609
Br42 0.00065 -0.00042 0.00040
La1 0.00028 -0.00180 0.00013
La2 -0.00110 0.00103 0.00077
La3 0.00035 -0.00206 -0.00067
La4 -0.00138 0.00194 0.00125
Ce1 0.01191 -0.00548 -0.00227
Ce2 0.00363 0.00012 -0.00173
Pb1 0.00072 -0.00131 0.00087
Pb2 0.00103 0.00045 -0.00002
Pb3 0.00090 -0.00153 0.00199
Pb4 -0.00209 -0.00097 0.00030
Pb5 -0.00397 -0.00088 0.00023
Pb6 -0.00265 -0.00017 0.00133

Zn4 moved by 0.00008 0.01500 0.00000
Zn1 -0.00179 -0.00072 -0.00101
Zn2 0.00208 -0.00047 -0.00204
Zn3 -0.00029 -0.00452 -0.00251
Zn4 0.02023 -0.10928 0.01502
Zn5 -0.00484 -0.00262 -0.00810
Zn6 0.00072 0.00103 -0.00141
Br1 0.00055 -0.00037 0.00007
Br2 -0.00069 -0.00124 0.00211
Br3 0.00166 -0.00016 -0.00122
Br4 0.00009 -0.00192 -0.00078
Br5 0.00119 -0.00075 0.00023
Br6 0.00015 0.00124 -0.00079
Br7 -0.00001 0.00143 -0.00093
Br8 -0.00070 0.00152 0.00207
Br9 -0.00016 0.00104 0.00139
Br10 0.00058 -0.00382 0.00013
Br11 0.00160 0.00505 -0.01954
Br12 -0.00248 0.04293 0.02462
Br13 -0.00081 -0.00132 0.00107
Br14 0.00097 -0.00022 0.00072
Br15 -0.00087 -0.00137 0.00094
Br16 0.00068 0.00154 -0.00054
Br17 -0.00405 0.00081 0.00103
Br18 -0.00060 -0.00025 -0.00266
Br19 -0.00028 0.00111 0.00083
Br20 -0.00127 0.00250 -0.00083
Br21 -0.00042 -0.00036 0.00051
Br22 0.01748 0.00827 -0.00123
Br23 0.00266 -0.00150 -0.00029
Br24 0.00120 0.00035 -0.00155
Br25 0.00038 -0.00220 0.00116
Br26 0.00191 -0.00072 -0.00024
Br27 -0.00320 0.00138 -0.00099
Br28 0.00071 -0.00022 -0.00354
Br29 -0.00005 -0.00053 -0.00061
Br30 0.00034 0.00129 0.00037
Br31 -0.00191 0.00117 0.00019
Br32 -0.00037 0.00018 -0.00071
Br33 0.00169 0.00235 -0.00027
Br34 -0.00083 0.00029 0.00173
Br35 -0.00036 -0.00002 -0.00035
Br36 0.00202 0.00078 0.00151
Br37 -0.00053 0.00024 0.00031
Br38 0.00025 0.00036 -0.00051
Br39 -0.00147 0.00064 -0.00034
Br40 -0.00092 -0.00127 -0.00003
Br41 -0.03136 0.03755 -0.00907
Br42 0.00032 -0.00137 0.00037
La1 0.00067 -0.00252 0.00093
La2 -0.00097 0.00273 0.00126
La3 0.00066 -0.00057 -0.00037
La4 -0.00120 -0.00061 0.00132
Ce1 0.00592 0.01147 -0.00087
Ce2 0.00939 0.01137 -0.00113
Pb1 0.00114 0.00101 0.00029
Pb2 -0.00774 0.00370 0.00020
Pb3 0.00024 -0.00617 0.00252
Pb4 -0.00181 -0.00224 0.00072
Pb5 -0.00360 0.00224 0.00117
Pb6 -0.00190 0.00175 -0.00032

Zn4 moved by -0.00008 -0.01500 0.00000
Zn1 -0.00172 -0.00081 0.00018
Zn2 0.00188 -0.00078 -0.00071
Zn3 -0.00063 0.00108 0.00055
Zn4 -0.01784 0.10814 -0.01545
Zn5 0.00002 0.00042 0.00487
Zn6 0.00030 0.00072 0.00181
Br1 0.00003 -0.00064 0.00040
Br2 0.00071 0.00187 -0.00154
Br3 0.00176 -0.00024 -0.00137
Br4 0.00069 0.00160 -0.00106
Br5 0.00129 -0.00058 -0.00011
Br6 -0.00003 0.00095 -0.00153
Br7 0.00037 0.00065 0.00077
Br8 -0.00073 0.00069 0.00107
Br9 -0.00077 0.00069 0.00201
Br10 -0.00155 0.00574 0.00048
Br11 -0.00110 -0.00881 0.02025
Br12 0.00834 -0.04456 -0.02370
Br13 -0.00074 -0.00099 0.00059
Br14 0.00119 -0.00004 0.00075
Br15 -0.00263 0.00232 -0.00070
Br16 0.00000 -0.00018 0.00182
Br17 -0.00086 -0.00065 -0.00162
Br18 0.00073 0.00072 0.00031
Br19 -0.00194 -0.00041 0.00039
Br20 -0.00104 -0.00007 0.00027
Br21 -0.00101 0.00210 -0.00079
Br22 -0.01638 -0.00623 0.00791
Br23 0.00011 0.00497 0.00032
Br24 0.00143 0.00019 -0.00189
Br25 -0.00049 -0.00178 -0.00148
Br26 0.00198 -0.00194 -0.00071
Br27 -0.00375 0.00068 -0.00123
Br28 0.00188 0.00103 0.00187
Br29 -0.00035 -0.00091 0.00102
Br30 0.00017 0.00098 0.00041
Br31 -0.00047 -0.00099 -0.00248
Br32 -0.00019 0.00039 -0.00085
Br33 -0.00022 -0.00049 -0.00158
Br34 -0.00066 0.00420 -0.00222
Br35 -0.00063 0.00031 -0.00035
Br36 0.00203 0.00099 0.00074
Br37 -0.00090 0.00089 0.00168
Br38 0.00044 0.00102 0.00043
Br39 -0.00143 0.00174 -0.00092
Br40 -0.00077 -0.00073 -0.00035
Br41 0.03348 -0.03404 0.00776
Br42 0.00044 0.00118 -0.00091
La1 0.00155 -0.00103 -0.00119
La2 -0.00102 -0.00012 0.00056
La3 0.00079 -0.00336 0.00043
La4 -0.00069 0.00206 -0.00054
Ce1 -0.00504 -0.01779 0.00143
Ce2 -0.00744 -0.00785 0.00133
Pb1 0.00079 -0.00272 0.00065
Pb2 0.00835 -0.00508 -0.00087
Pb3 0.00088 0.00320 0.00161
Pb4 -0.00242 0.00051 0.00034
Pb5 0.00626 -0.00614 0.00063
Pb6 -0.00245 -0.00211 0.00049

Zn4 moved by 0.00318 0.00567 0.01352
Zn1 -0.00178 -0.00208 0.00090
Zn2 0.00242 -0.00198 -0.00072
Zn3 0.00034 -0.00286 -0.00378
Zn4 0.01054 -0.02539 -0.08867
Zn5 -0.00613 -0.00403 0.00025
Zn6 0.00052 0.00035 0.00060
Br1 0.00046 -0.00160 0.00030
Br2 -0.00014 0.00020 0.00260
Br3 0.00142 0.00069 -0.00146
Br4 0.00058 -0.00127 0.00062
Br5 0.00153 -0.00042 0.00008
Br6 0.00009 0.00172 -0.00393
Br7 0.00255 0.00009 -0.00025
Br8 -0.00086 0.00148 0.00234
Br9 -0.00112 0.00008 0.00076
Br10 0.00021 -0.00195 -0.00036
Br11 0.00020 -0.02275 0.05949
Br12 0.00008 0.02974 0.01720
Br13 -0.00085 -0.00128 -0.00014
Br14 0.00115 -0.00001 -0.00043
Br15 -0.00108 -0.00048 0.00103
Br16 0.00060 0.00082 -0.00032
Br17 -0.00385 0.00081 0.00186
Br18 -0.00055 -0.00028 -0.00261
Br19 -0.00105 0.00101 0.00176
Br20 -0.00123 0.00150 0.00072
Br21 -0.00047 0.00091 0.00009
Br22 -0.00237 -0.00009 0.00941
Br23 0.00140 0.00202 0.00088
Br24 0.00193 -0.00030 -0.00363
Br25 0.00023 -0.00179 0.00005
Br26 0.00176 -0.00126 -0.00070
Br27 -0.00471 0.00147 -0.00130
Br28 0.00079 -0.00206 0.00036
Br29 0.00021 -0.00085 -0.00051
Br30 0.00038 0.00140 -0.00109
Br31 -0.00078 0.00025 -0.00116
Br32 -0.00045 0.00009 -0.00158
Br33 0.00088 0.00001 -0.00314
Br34 -0.00051 0.00243 -0.00016
Br35 -0.00086 0.00007 -0.00075
Br36 0.00196 0.00113 0.00037
Br37 -0.00041 0.00026 0.00018
Br38 0.00014 0.00036 0.00036
Br39 -0.00134 0.00135 -0.00089
Br40 -0.00092 -0.00083 -0.00020
Br41 -0.00115 0.00561 -0.00189
Br42 0.00010 -0.00050 -0.00058
La1 0.00062 -0.00129 0.00042
La2 -0.00005 0.00216 0.00097
La3 0.00106 -0.00127 0.00294
La4 -0.00184 0.00110 0.00279
Ce1 0.00014 -0.00043 -0.00384
Ce2 0.00756 0.00747 -0.00203
Pb1 0.00073 -0.00033 0.00250
Pb2 -0.00630 0.00169 -0.00157
Pb3 0.00115 0.00879 0.01207
Pb4 -0.00160 0.00072 0.00447
Pb5 0.00108 -0.00101 0.00014
Pb6 -0.00240 0.00066 -0.00082

Zn4 moved by -0.00318 -0.00567 -0.01352
Zn1 -0.00173 0.00055 -0.00172
Zn2 0.00154 0.00074 -0.00203
Zn3 -0.00126 -0.00058 0.00183
Zn4 -0.00662 0.02128 0.09520
Zn5 0.00125 0.00176 -0.00347
Zn6 0.00050 0.00140 -0.00021
Br1 0.00012 0.00059 0.00016
Br2 0.00016 0.00044 -0.00204
Br3 0.00200 -0.00109 -0.00113
Br4 0.00019 0.00096 -0.00246
Br5 0.00096 -0.00091 0.00004
Br6 0.00002 0.00047 0.00160
Br7 -0.00219 0.00200 0.00009
Br8 -0.00058 0.00073 0.00079
Br9 0.00019 0.00165 0.00263
Br10 -0.00120 0.00388 0.00097
Br11 0.00051 0.02069 -0.06316
Br12 0.00589 -0.03293 -0.01769
Br13 -0.00069 -0.00103 0.00180
Br14 0.00102 -0.00025 0.00190
Br15 -0.00242 0.00144 -0.00079
Br16 0.00007 0.00055 0.00162
Br17 -0.00105 -0.00063 -0.00244
Br18 0.00067 0.00074 0.00026
Br19 -0.00117 -0.00032 -0.00054
Br20 -0.00108 0.00092 -0.00127
Br21 -0.00097 0.00084 -0.00037
Br22 0.00417 0.00224 -0.00317
Br23 0.00136 0.00148 -0.00085
Br24 0.00070 0.00084 0.00019
Br25 -0.00034 -0.00218 -0.00037
Br26 0.00213 -0.00140 -0.00024
Br27 -0.00223 0.00058 -0.00092
Br28 0.00179 0.00287 -0.00204
Br29 -0.00060 -0.00059 0.00094
Br30 0.00014 0.00087 0.00185
Br31 -0.00158 -0.00007 -0.00114
Br32 -0.00010 0.00048 0.00002
Br33 0.00061 0.00182 0.00124
Br34 -0.00098 0.00207 -0.00032
Br35 -0.00013 0.00023 0.00005
Br36 0.00208 0.00064 0.00187
Br37 -0.00102 0.00087 0.00182
Br38 0.00055 0.00102 -0.00045
Br39 -0.00155 0.00103 -0.00037
Br40 -0.00078 -0.00117 -0.00018
Br41 0.00073 0.00060 -0.00007
Br42 0.00066 0.00033 0.00004
La1 0.00159 -0.00226 -0.00067
La2 -0.00194 0.00045 0.00087
La3 0.00040 -0.00267 -0.00287
La4 -0.00006 0.00036 -0.00202
Ce1 0.00078 -0.00580 0.00437
Ce2 -0.00561 -0.00403 0.00223
Pb1 0.00120 -0.00137 -0.00156
Pb2 0.00692 -0.00310 0.00090
Pb3 -0.00003 -0.01173 -0.00798
Pb4 -0.00262 -0.00241 -0.00336
Pb5 0.00158 -0.00287 0.00166
Pb6 -0.00194 -0.00103 0.00100

Zn5 moved by 0.01500 0.00001 -0.00003
Zn1 -0.00083 -0.00049 0.00042
Zn2 0.00200 -0.00065 -0.00141
Zn3 0.00047 -0.00209 -0.00122
Zn4 -0.00491 -0.00244 -0.00014
Zn5 -0.13175 -0.01060 0.02896
Zn6 0.00434 0.00100 0.00013
Br1 0.00001 -0.00052 0.00010
Br2 -0.00007 0.00014 0.00082
Br3 0.00153 -0.00009 -0.00142
Br4 0.00054 0.00002 -0.00137
Br5 0.00070 -0.00071 0.00005
Br6 -0.00010 0.00117 -0.00148
Br7 0.00000 0.00116 0.00004
Br8 -0.00078 0.00117 0.00161
Br9 0.00060 0.00041 -0.00018
Br10 -0.00048 0.00169 0.00098
Br11 0.00083 -0.00156 -0.00052
Br12 0.00425 -0.00225 0.00011
Br13 -0.00085 -0.00136 0.00058
Br14 0.00159 0.00059 -0.00021
Br15 -0.00217 0.00039 0.00020
Br16 0.00028 0.00266 -0.00063
Br17 -0.00301 0.00027 0.00001
Br18 -0.00057 -0.00118 -0.00099
Br19 -0.00138 0.00047 0.00046
Br20 -0.00132 0.00122 -0.00033
Br21 -0.00057 0.00050 -0.00015
Br22 0.01428 0.00109 0.01669
Br23 0.00136 0.00177 0.00016
Br24 -0.00040 0.00014 -0.00152
Br25 -0.00093 -0.00198 -0.00011
Br26 -0.00120 -0.00129 -0.00063
Br27 -0.00337 0.00089 -0.00112
Br28 0.00141 -0.00024 -0.00175
Br29 0.00281 -0.00027 0.00001
Br30 0.00080 0.00158 -0.00179
Br31 0.04002 -0.00416 -0.04646
Br32 0.00001 0.00139 0.00129
Br33 0.07196 0.02885 -0.00673
Br34 0.00421 -0.01115 0.00052
Br35 -0.00063 -0.00011 -0.00029
Br36 0.00138 0.00082 0.00090
Br37 -0.00075 0.00136 0.00096
Br38 0.00055 0.00066 -0.00004
Br39 -0.00245 0.00045 -0.00045
Br40 -0.00070 -0.00093 -0.00031
Br41 0.00195 0.00252 -0.00044
Br42 0.00025 -0.00045 -0.00003
La1 0.00038 -0.00231 0.00023
La2 -0.00078 0.00140 0.00260
La3 0.00241 -0.00120 0.00024
La4 0.00313 -0.00948 -0.00121
Ce1 -0.00281 -0.00030 -0.00226
Ce2 0.00123 0.00235 -0.00140
Pb1 -0.00086 -0.00234 0.00293
Pb2 -0.00113 -0.00226 0.00068
Pb3 0.00059 -0.00130 0.00291
Pb4 -0.00144 0.00722 0.01206
Pb5 0.00213 -0.00166 0.00070
Pb6 -0.00173 0.00002 -0.00077

Zn5 moved by -0.01500 -0.00001 0.00003
Zn1 -0.00268 -0.00103 -0.00125
Zn2 0.00196 -0.00059 -0.00134
Zn3 -0.00139 -0.00135 -0.00074
Zn4 0.00860 0.00233 0.00289
Zn5 0.12412 0.00515 -0.03470
Zn6 -0.00333 0.00076 0.00028
Br1 0.00057 -0.00049 0.00036
Br2 0.00010 0.00050 -0.00027
Br3 0.00189 -0.00031 -0.00117
Br4 0.00023 -0.00034 -0.00046
Br5 0.00179 -0.00063 0.00007
Br6 0.00022 0.00102 -0.00083
Br7 0.00037 0.00093 -0.00021
Br8 -0.00065 0.00104 0.00152
Br9 -0.00153 0.00132 0.00358
Br10 -0.00051 0.00021 -0.00038
Br11 -0.00032 -0.00179 0.00087
Br12 0.00202 -0.00305 -0.00111
Br13 -0.00070 -0.00095 0.00108
Br14 0.00057 -0.00085 0.00168
Br15 -0.00133 0.00056 0.00005
Br16 0.00039 -0.00130 0.00192
Br17 -0.00190 -0.00010 -0.00061
Br18 0.00070 0.00166 -0.00137
Br19 -0.00084 0.00022 0.00076
Br20 -0.00099 0.00120 -0.00022
Br21 -0.00089 0.00126 -0.00012
Br22 -0.01265 0.00092 -0.01054
Br23 0.00138 0.00175 -0.00013
Br24 0.00303 0.00041 -0.00193
Br25 0.00083 -0.00199 -0.00021
Br26 0.00508 -0.00137 -0.00032
Br27 -0.00357 0.00117 -0.00109
Br28 0.00118 0.00104 0.00006
Br29 -0.00321 -0.00116 0.00041
Br30 -0.00028 0.00068 0.00256
Br31 -0.04406 0.00495 0.04677
Br32 -0.00056 -0.00081 -0.00285
Br33 -0.06585 -0.02438 0.00506
Br34 -0.00595 0.01569 -0.00102
Br35 -0.00036 0.00040 -0.00041
Br36 0.00266 0.00095 0.00135
Br37 -0.00069 -0.00023 0.00103
Br38 0.00013 0.00072 -0.00004
Br39 -0.00044 0.00194 -0.00081
Br40 -0.00099 -0.00107 -0.00007
Br41 -0.00201 0.00327 -0.00146
Br42 0.00051 0.00028 -0.00051
La1 0.00184 -0.00124 -0.00049
La2 -0.00121 0.00121 -0.00077
La3 -0.00096 -0.00275 -0.00018
La4 -0.00503 0.01091 0.00202
Ce1 0.00372 -0.00595 0.00277
Ce2 0.00075 0.00105 0.00158
Pb1 0.00281 0.00064 -0.00199
Pb2 0.00174 0.00086 -0.00136
Pb3 0.00053 -0.00171 0.00122
Pb4 -0.00277 -0.00894 -0.01099
Pb5 0.00056 -0.00224 0.00110
Pb6 -0.00262 -0.00039 0.00094

Zn5 moved by 0.00008 0.01500 0.00000
Zn1 -0.00212 -0.00111 -0.00114
Zn2 0.00186 -0.00059 -0.00279
Zn3 -0.00019 -0.00208 -0.00159
Zn4 0.00178 -0.00162 -0.00120
Zn5 -0.01214 -0.06894 -0.01393
Zn6 0.00004 -0.00190 0.00023
Br1 0.00016 -0.00051 0.00002
Br2 -0.00003 0.00016 0.00022
Br3 0.00168 0.00004 -0.00133
Br4 -0.00012 -0.00087 -0.00159
Br5 0.00157 -0.00051 -0.00008
Br6 0.00014 0.00108 -0.00096
Br7 0.00021 0.00099 -0.00019
Br8 -0.00076 0.00107 0.00194
Br9 0.00000 0.00048 0.00067
Br10 -0.00005 -0.00236 -0.00128
Br11 0.00028 -0.00147 0.00005
Br12 0.00291 -0.00375 -0.00021
Br13 -0.00078 -0.00122 0.00216
Br14 0.00001 -0.00189 0.00281
Br15 -0.00157 0.00005 0.00012
Br16 0.00057 -0.00065 0.00143
Br17 -0.00260 0.00010 -0.00001
Br18 -0.00015 -0.00089 -0.00082
Br19 -0.00119 0.00036 0.00067
Br20 -0.00109 0.00153 -0.00026
Br21 -0.00289 0.00091 -0.00094
Br22 0.00255 0.00545 0.00689
Br23 0.00215 0.00125 -0.00055
Br24 0.00116 -0.00068 -0.00192
Br25 -0.00037 -0.00094 0.00073
Br26 0.00150 -0.00119 -0.00081
Br27 -0.00335 0.00071 -0.00090
Br28 0.00089 0.00123 -0.00200
Br29 0.00081 -0.00327 -0.00028
Br30 0.00029 0.00126 -0.00143
Br31 -0.00835 0.00270 0.00625
Br32 -0.00040 0.00001 -0.00152
Br33 0.02777 0.01157 -0.00385
Br34 -0.01641 0.04179 -0.00429
Br35 0.00071 -0.00080 0.00004
Br36 0.00210 0.00135 0.00129
Br37 -0.00093 -0.00042 0.00088
Br38 0.00040 0.00064 -0.00032
Br39 -0.00174 0.00178 -0.00068
Br40 -0.00077 -0.00054 0.00001
Br41 0.00031 0.00478 -0.00151
Br42 0.00141 -0.00063 -0.00026
La1 0.00068 -0.00100 -0.00030
La2 -0.00093 0.00118 0.00277
La3 -0.00016 -0.00047 -0.00071
La4 -0.00339 0.00456 0.00281
Ce1 0.00228 -0.00180 0.01351
Ce2 0.00052 0.00434 0.00029
Pb1 0.00526 0.00878 -0.00641
Pb2 0.00064 0.00203 -0.00134
Pb3 0.00048 -0.00125 0.00252
Pb4 -0.00022 0.00481 0.00685
Pb5 0.00169 -0.00352 0.00137
Pb6 -0.00209 -0.00011 0.00087

Zn5 moved by -0.00008 -0.01500 0.00000
Zn1 -0.00140 -0.00041 0.00032
Zn2 0.00210 -0.00066 0.00005
Zn3 -0.00073 -0.00137 -0.00037
Zn4 0.00187 0.00145 0.00396
Zn5 0.00489 0.07087 0.01071
Zn6 0.00098 0.00367 0.00016
Br1 0.00043 -0.00050 0.00045
Br2 0.00006 0.00049 0.00034
Br3 0.00175 -0.00045 -0.00126
Br4 0.00090 0.00055 -0.00024
Br5 0.00092 -0.00082 0.00019
Br6 -0.00003 0.00112 -0.00135
Br7 0.00016 0.00110 0.00002
Br8 -0.00067 0.00115 0.00119
Br9 -0.00094 0.00126 0.00274
Br10 -0.00093 0.00424 0.00188
Br11 0.00023 -0.00187 0.00029
Br12 0.00336 -0.00154 -0.00078
Br13 -0.00077 -0.00109 -0.00051
Br14 0.00215 0.00163 -0.00134
Br15 -0.00193 0.00091 0.00012
Br16 0.00011 0.00201 -0.00015
Br17 -0.00230 0.00007 -0.00059
Br18 0.00028 0.00136 -0.00154
Br19 -0.00103 0.00034 0.00056
Br20 -0.00122 0.00089 -0.00029
Br21 0.00146 0.00084 0.00068
Br22 -0.00086 -0.00331 -0.00018
Br23 0.00059 0.00225 0.00058
Br24 0.00148 0.00123 -0.00153
Br25 0.00026 -0.00304 -0.00106
Br26 0.00238 -0.00146 -0.00014
Br27 -0.00359 0.00135 -0.00132
Br28 0.00171 -0.00043 0.00031
Br29 -0.00121 0.00183 0.00068
Br30 0.00023 0.00100 0.00221
Br31 0.00632 -0.00270 -0.00895
Br32 -0.00016 0.00057 -0.00004
Br33 -0.02557 -0.00972 0.00205
Br34 0.01613 -0.04121 0.00395
Br35 -0.00170 0.00109 -0.00074
Br36 0.00194 0.00042 0.00096
Br37 -0.00050 0.00155 0.00111
Br38 0.00029 0.00074 0.00024
Br39 -0.00115 0.00060 -0.00058
Br40 -0.00092 -0.00147 -0.00039
Br41 -0.00036 0.00099 -0.00038
Br42 -0.00066 0.00046 -0.00027
La1 0.00153 -0.00256 0.00004
La2 -0.00106 0.00144 -0.00094
La3 0.00160 -0.00348 0.00077
La4 0.00147 -0.00315 -0.00200
Ce1 -0.00138 -0.00445 -0.01307
Ce2 0.00146 -0.00092 -0.00011
Pb1 -0.00331 -0.01049 0.00735
Pb2 -0.00003 -0.00343 0.00065
Pb3 0.00063 -0.00175 0.00162
Pb4 -0.00396 -0.00657 -0.00580
Pb5 0.00098 -0.00036 0.00043
Pb6 -0.00225 -0.00026 -0.00070

Zn5 moved by 0.00318 0.00567 0.01352
Zn1 -0.00191 -0.00139 -0.00001
Zn2 0.00187 -0.00115 -0.00036
Zn3 0.00058 -0.00261 -0.00075
Zn4 -0.00860 -0.00692 0.00647
Zn5 -0.00269 -0.04047 -0.07981
Zn6 -0.00094 -0.00149 -0.00153
Br1 0.00010 -0.00086 -0.00033
Br2 0.00021 0.00051 -0.00037
Br3 0.00174 0.00005 -0.00171
Br4 -0.00017 -0.00080 -0.00197
Br5 0.00143 -0.00079 -0.00049
Br6 0.00012 0.00158 -0.00181
Br7 0.00038 0.00091 -0.00061
Br8 -0.00076 0.00131 0.00107
Br9 -0.00025 0.00023 0.00040
Br10 -0.00043 0.00036 0.00101
Br11 0.00099 -0.00167 -0.00223
Br12 0.00449 -0.00011 -0.00008
Br13 -0.00074 -0.00102 0.00077
Br14 0.00050 -0.00094 0.00100
Br15 -0.00184 0.00023 0.00014
Br16 0.00019 0.00013 0.00366
Br17 -0.00270 0.00042 -0.00002
Br18 -0.00017 -0.00088 -0.00005
Br19 -0.00153 0.00083 0.00071
Br20 -0.00175 0.00127 -0.00135
Br21 -0.00222 -0.00036 -0.00003
Br22 0.02423 0.00094 0.03512
Br23 0.00235 0.00089 -0.00062
Br24 0.00166 -0.00067 -0.00241
Br25 -0.00032 -0.00120 0.00192
Br26 0.00379 -0.00158 -0.00050
Br27 -0.00365 0.00129 -0.00139
Br28 0.00120 -0.00022 -0.00373
Br29 0.00035 -0.00318 0.00033
Br30 -0.00017 0.00041 -0.00250
Br31 -0.03462 0.00351 0.03445
Br32 -0.00045 -0.00018 -0.00255
Br33 0.02467 0.01076 -0.00133
Br34 -0.00571 0.01472 0.00242
Br35 -0.00018 -0.00032 -0.00017
Br36 0.00203 0.00130 0.00103
Br37 -0.00081 -0.00018 0.00181
Br38 0.00042 0.00038 -0.00068
Br39 -0.00127 0.00205 -0.00058
Br40 -0.00072 -0.00076 -0.00049
Br41 0.00343 0.00168 -0.00122
Br42 0.00067 -0.00063 0.00072
La1 0.00093 -0.00079 0.00240
La2 -0.00041 0.00232 0.00544
La3 0.00030 -0.00153 -0.00068
La4 -0.00479 0.00958 0.00049
Ce1 -0.00251 0.00777 0.00446
Ce2 -0.00022 0.00226 -0.00088
Pb1 0.00286 0.00279 -0.00284
Pb2 0.00118 -0.00019 -0.00194
Pb3 0.00021 -0.00084 0.00503
Pb4 0.00044 0.00504 0.00480
Pb5 0.00170 -0.00164 0.00022
Pb6 -0.00246 -0.00015 0.00215

Zn5 moved by -0.00318 -0.00567 -0.01352
Zn1 -0.00160 -0.00014 -0.00082
Zn2 0.00209 -0.00010 -0.00239
Zn3 -0.00150 -0.00083 -0.00120
Zn4 0.01233 0.00683 -0.00378
Zn5 0.00037 0.03812 0.07907
Zn6 0.00196 0.00325 0.00193
Br1 0.00048 -0.00015 0.00079
Br2 -0.00018 0.00014 0.00092
Br3 0.00168 -0.00045 -0.00088
Br4 0.00094 0.00048 0.00013
Br5 0.00105 -0.00054 0.00061
Br6 0.00000 0.00061 -0.00049
Br7 -0.00001 0.00118 0.00045
Br8 -0.00067 0.00091 0.00207
Br9 -0.00068 0.00150 0.00300
Br10 -0.00056 0.00154 -0.00042
Br11 -0.00048 -0.00167 0.00258
Br12 0.00178 -0.00520 -0.00092
Br13 -0.00081 -0.00129 0.00089
Br14 0.00166 0.00068 0.00047
Br15 -0.00167 0.00073 0.00011
Br16 0.00048 0.00124 -0.00237
Br17 -0.00220 -0.00024 -0.00057
Br18 0.00029 0.00135 -0.00231
Br19 -0.00069 -0.00014 0.00051
Br20 -0.00056 0.00115 0.00079
Br21 0.00077 0.00212 -0.00024
Br22 -0.02408 0.00121 -0.03178
Br23 0.00037 0.00262 0.00065
Br24 0.00096 0.00122 -0.00103
Br25 0.00021 -0.00277 -0.00225
Br26 0.00011 -0.00108 -0.00045
Br27 -0.00329 0.00077 -0.00082
Br28 0.00139 0.00102 0.00203
Br29 -0.00075 0.00173 0.00010
Br30 0.00068 0.00183 0.00325
Br31 0.03073 -0.00326 -0.03595
Br32 -0.00010 0.00076 0.00100
Br33 -0.02292 -0.00890 -0.00079
Br34 0.00427 -0.01023 -0.00271
Br35 -0.00080 0.00062 -0.00053
Br36 0.00202 0.00047 0.00122
Br37 -0.00063 0.00131 0.00018
Br38 0.00027 0.00100 0.00060
Br39 -0.00162 0.00034 -0.00068
Br40 -0.00097 -0.00124 0.00011
Br41 -0.00352 0.00411 -0.00067
Br42 0.00010 0.00046 -0.00126
La1 0.00128 -0.00277 -0.00266
La2 -0.00158 0.00030 -0.00358
La3 0.00115 -0.00240 0.00074
La4 0.00289 -0.00815 0.00030
Ce1 0.00345 -0.01408 -0.00399
Ce2 0.00221 0.00111 0.00107
Pb1 -0.00092 -0.00448 0.00375
Pb2 -0.00056 -0.00122 0.00127
Pb3 0.00090 -0.00217 -0.00089
Pb4 -0.00462 -0.00673 -0.00376
Pb5 0.00098 -0.00226 0.00159
Pb6 -0.00188 -0.00022 -0.00198

Zn6 moved by 0.01500 0.00001 -0.00003
Zn1 -0.00851 -0.00078 -0.01045
Zn2 0.00228 -0.00052 -0.00100
Zn3 -0.00044 -0.00185 -0.00106
Zn4 0.00215 0.00015 0.00122
Zn5 0.00144 -0.00162 -0.00393
Zn6 -0.04834 0.02201 0.01241
Br1 0.00050 -0.00041 0.00022
Br2 0.00009 0.00039 0.00020
Br3 0.00093 0.00079 0.00071
Br4 0.00035 -0.00009 -0.00022
Br5 0.00310 -0.00028 0.00068
Br6 0.00155 -0.00129 -0.00050
Br7 0.00036 0.00098 -0.00009
Br8 -0.00077 0.00108 0.00156
Br9 -0.00062 0.00105 0.00178
Br10 -0.00069 0.00100 0.00054
Br11 0.00022 -0.00169 0.00034
Br12 0.00296 -0.00251 -0.00054
Br13 -0.00134 -0.00145 0.00026
Br14 0.00079 0.00021 0.00006
Br15 -0.00144 0.00045 0.00010
Br16 0.00034 0.00067 0.00121
Br17 -0.00240 0.00000 -0.00022
Br18 0.00024 0.00034 -0.00113
Br19 -0.00103 0.00052 0.00089
Br20 -0.00118 0.00127 -0.00081
Br21 -0.00102 0.00067 0.00043
Br22 0.00039 0.00103 0.00350
Br23 0.00134 0.00180 -0.00003
Br24 0.00156 0.00016 -0.00207
Br25 0.00017 -0.00013 -0.00348
Br26 0.00732 -0.00849 -0.00397
Br27 -0.00369 0.00105 -0.00118
Br28 0.00125 0.00035 -0.00049
Br29 -0.00043 -0.00107 0.00021
Br30 -0.00006 0.00179 0.00043
Br31 -0.00339 -0.00198 0.00012
Br32 -0.00026 0.00032 -0.00129
Br33 -0.00102 0.00103 -0.00064
Br34 -0.00143 0.00236 -0.00023
Br35 -0.00180 -0.00104 -0.00094
Br36 0.03209 0.00888 -0.00577
Br37 -0.00095 0.00255 0.00140
Br38 0.00015 0.00075 0.00008
Br39 0.02620 -0.02170 0.00509
Br40 -0.00101 -0.00107 -0.00018
Br41 0.00022 0.00285 -0.00082
Br42 0.00099 -0.00066 -0.00069
La1 0.00148 -0.00168 0.00058
La2 -0.00056 0.00009 0.00006
La3 -0.01075 0.00021 0.00252
La4 -0.00356 0.00234 0.00218
Ce1 0.00128 -0.00311 -0.00002
Ce2 0.00109 0.00201 0.00025
Pb1 0.00627 -0.00193 0.00116
Pb2 0.00078 -0.00072 -0.00159
Pb3 0.00080 -0.00104 0.00167
Pb4 -0.00280 -0.00202 0.00023
Pb5 0.00099 -0.00192 0.00099
Pb6 -0.00220 -0.00009 0.00030

Zn6 moved by -0.01500 -0.00001 0.00003
Zn1 0.00502 -0.00074 0.00964
Zn2 0.00168 -0.00073 -0.00175
Zn3 -0.00048 -0.00160 -0.00089
Zn4 0.00155 -0.00027 0.00151
Zn5 -0.00622 -0.00063 0.00066
Zn6 0.05013 -0.01719 -0.01400
Br1 0.00008 -0.00060 0.00025
Br2 -0.00006 0.00025 0.00035
Br3 0.00249 -0.00119 -0.00330
Br4 0.00042 -0.00023 -0.00161
Br5 -0.00061 -0.00105 -0.00056
Br6 -0.00144 0.00350 -0.00181
Br7 0.00000 0.00111 -0.00007
Br8 -0.00066 0.00113 0.00157
Br9 -0.00032 0.00068 0.00162
Br10 -0.00028 0.00090 0.00007
Br11 0.00029 -0.00166 0.00001
Br12 0.00331 -0.00280 -0.00045
Br13 -0.00020 -0.00086 0.00141
Br14 0.00137 -0.00047 0.00141
Br15 -0.00206 0.00050 0.00014
Br16 0.00033 0.00070 0.00008
Br17 -0.00250 0.00018 -0.00038
Br18 -0.00012 0.00013 -0.00124
Br19 -0.00119 0.00017 0.00033
Br20 -0.00113 0.00115 0.00025
Br21 -0.00042 0.00108 -0.00070
Br22 0.00116 0.00104 0.00296
Br23 0.00140 0.00170 0.00006
Br24 0.00107 0.00041 -0.00137
Br25 -0.00032 -0.00400 0.00385
Br26 -0.00331 0.00552 0.00284
Br27 -0.00325 0.00101 -0.00103
Br28 0.00134 0.00045 -0.00120
Br29 0.00003 -0.00038 0.00021
Br30 0.00057 0.00046 0.00033
Br31 0.00096 0.00208 -0.00239
Br32 -0.00030 0.00025 -0.00027
Br33 0.00250 0.00080 -0.00121
Br34 -0.00007 0.00216 -0.00025
Br35 0.00082 0.00133 0.00024
Br36 -0.02960 -0.00819 0.00912
Br37 -0.00048 -0.00143 0.00059
Br38 0.00054 0.00063 -0.00017
Br39 -0.02835 0.02251 -0.00601
Br40 -0.00068 -0.00094 -0.00021
Br41 -0.00029 0.00294 -0.00108
Br42 -0.00024 0.00048 0.00015
La1 0.00073 -0.00186 -0.00083
La2 -0.00144 0.00253 0.00179
La3 0.01222 -0.00412 -0.00247
La4 0.00158 -0.00084 -0.00139
Ce1 -0.00038 -0.00316 0.00050
Ce2 0.00088 0.00143 -0.00006
Pb1 -0.00439 0.00024 -0.00021
Pb2 -0.00018 -0.00068 0.00092
Pb3 0.00031 -0.00197 0.00247
Pb4 -0.00138 0.00032 0.00086
Pb5 0.00169 -0.00193 0.00085
Pb6 -0.00215 -0.00028 -0.00012

Zn6 moved by 0.00008 0.01500 0.00000
Zn1 -0.00419 -0.00229 -0.00686
Zn2 0.00219 -0.00047 -0.00300
Zn3 -0.00049 -0.00168 -0.00157
Zn4 0.00194 0.00009 0.00070
Zn5 -0.00227 -0.00390 -0.00311
Zn6 0.01929 -0.10796 0.01426
Br1 0.00043 -0.00031 -0.00058
Br2 0.00010 0.00048 0.00027
Br3 0.00099 0.00088 0.00004
Br4 0.00030 -0.00027 -0.00084
Br5 0.00219 0.00074 0.00071
Br6 -0.00001 -0.00083 0.00083
Br7 0.00032 0.00088 -0.00008
Br8 -0.00072 0.00100 0.00195
Br9 -0.00029 0.00055 0.00103
Br10 -0.00059 0.00062 -0.00016
Br11 0.00022 -0.00184 0.00042
Br12 0.00307 -0.00292 -0.00034
Br13 -0.00033 -0.00138 0.00216
Br14 0.00103 -0.00140 0.00136
Br15 -0.00149 0.00061 -0.00004
Br16 -0.00035 -0.00085 0.00249
Br17 -0.00250 0.00013 -0.00022
Br18 -0.00023 -0.00153 -0.00102
Br19 -0.00116 0.00026 0.00078
Br20 -0.00106 0.00136 0.00009
Br21 -0.00091 0.00126 -0.00096
Br22 0.00079 0.00144 0.00371
Br23 0.00167 0.00193 -0.00031
Br24 0.00234 -0.00447 -0.00187
Br25 0.00136 0.00492 -0.02026
Br26 -0.00373 0.04409 0.02474
Br27 -0.00349 0.00047 -0.00082
Br28 0.00119 0.00032 -0.00086
Br29 0.00072 -0.00259 0.00106
Br30 0.00060 0.00201 -0.00079
Br31 -0.00277 0.00088 0.00016
Br32 -0.00094 -0.00019 -0.00229
Br33 0.00158 0.00169 -0.00070
Br34 -0.00085 0.00351 -0.00078
Br35 -0.00024 -0.00109 0.00031
Br36 0.01859 0.00797 -0.00329
Br37 0.00050 -0.00263 0.00069
Br38 0.00022 0.00077 0.00013
Br39 -0.03331 0.03538 -0.00889
Br40 -0.00088 -0.00039 0.00004
Br41 0.00023 0.00325 -0.00083
Br42 -0.00019 -0.00073 -0.00305
La1 0.00105 -0.00038 -0.00051
La2 -0.00125 -0.00003 0.00184
La3 0.00626 0.01281 -0.00122
La4 0.00762 0.01030 -0.00081
Ce1 0.00002 -0.00385 0.00128
Ce2 0.00102 0.00315 0.00044
Pb1 -0.00386 0.00334 0.00077
Pb2 0.00058 0.00121 -0.00075
Pb3 0.00072 0.00035 0.00189
Pb4 -0.01016 0.00353 0.00103
Pb5 0.00098 -0.00665 0.00136
Pb6 -0.00187 -0.00155 0.00029

Zn6 moved by -0.00008 -0.01500 0.00000
Zn1 0.00067 0.00077 0.00601
Zn2 0.00177 -0.00078 0.00025
Zn3 -0.00043 -0.00177 -0.00038
Zn4 0.00174 -0.00022 0.00204
Zn5 -0.00255 0.00168 -0.00011
Zn6 -0.01959 0.10866 -0.01703
Br1 0.00015 -0.00069 0.00103
Br2 -0.00007 0.00016 0.00029
Br3 0.00243 -0.00128 -0.00263
Br4 0.00047 -0.00005 -0.00099
Br5 0.00030 -0.00207 -0.00060
Br6 0.00013 0.00302 -0.00314
Br7 0.00005 0.00121 -0.00008
Br8 -0.00071 0.00121 0.00118
Br9 -0.00064 0.00118 0.00236
Br10 -0.00040 0.00129 0.00077
Br11 0.00029 -0.00151 -0.00007
Br12 0.00321 -0.00238 -0.00066
Br13 -0.00123 -0.00093 -0.00050
Br14 0.00114 0.00114 0.00011
Br15 -0.00202 0.00035 0.00029
Br16 0.00101 0.00220 -0.00119
Br17 -0.00240 0.00005 -0.00038
Br18 0.00036 0.00199 -0.00134
Br19 -0.00106 0.00043 0.00044
Br20 -0.00125 0.00106 -0.00065
Br21 -0.00055 0.00049 0.00069
Br22 0.00076 0.00063 0.00273
Br23 0.00106 0.00158 0.00035
Br24 0.00029 0.00504 -0.00157
Br25 -0.00147 -0.00930 0.02029
Br26 0.00721 -0.04308 -0.02377
Br27 -0.00345 0.00159 -0.00140
Br28 0.00140 0.00048 -0.00083
Br29 -0.00112 0.00115 -0.00064
Br30 -0.00008 0.00025 0.00157
Br31 0.00039 -0.00070 -0.00245
Br32 0.00038 0.00076 0.00073
Br33 -0.00010 0.00016 -0.00114
Br34 -0.00064 0.00099 0.00030
Br35 -0.00075 0.00137 -0.00101
Br36 -0.01497 -0.00620 0.00578
Br37 -0.00194 0.00374 0.00130
Br38 0.00047 0.00061 -0.00021
Br39 0.03259 -0.03521 0.00822
Br40 -0.00081 -0.00161 -0.00042
Br41 -0.00031 0.00254 -0.00106
Br42 0.00096 0.00057 0.00253
La1 0.00116 -0.00317 0.00025
La2 -0.00075 0.00264 0.00000
La3 -0.00482 -0.01682 0.00134
La4 -0.00952 -0.00881 0.00161
Ce1 0.00090 -0.00241 -0.00080
Ce2 0.00096 0.00023 -0.00026
Pb1 0.00577 -0.00505 0.00017
Pb2 0.00003 -0.00261 0.00007
Pb3 0.00039 -0.00335 0.00224
Pb4 0.00593 -0.00524 0.00005
Pb5 0.00171 0.00279 0.00044
Pb6 -0.00247 0.00118 -0.00011

Zn6 moved by 0.00318 0.00567 0.01352
Zn1 -0.00542 -0.00363 0.00149
Zn2 0.00199 -0.00115 -0.00097
Zn3 -0.00049 -0.00303 0.00033
Zn4 0.00228 -0.00141 0.00202
Zn5 -0.00162 -0.00223 -0.00439
Zn6 0.00933 -0.02386 -0.09021
Br1 0.00069 -0.00063 -0.00049
Br2 0.00013 0.00059 -0.00117
Br3 0.00211 -0.00005 -0.00130
Br4 0.00022 -0.00035 -0.00172
Br5 0.00138 -0.00156 -0.00211
Br6 0.00030 0.00130 -0.00110
Br7 -0.00018 0.00096 -0.00048
Br8 -0.00077 0.00135 0.00081
Br9 -0.00017 0.00056 0.00089
Br10 -0.00070 0.00063 0.00070
Br11 0.00017 -0.00180 -0.00080
Br12 0.00306 -0.00249 -0.00051
Br13 -0.00048 -0.00097 0.00105
Br14 0.00079 -0.00054 0.00042
Br15 -0.00158 -0.00060 0.00018
Br16 0.00021 0.00061 0.00297
Br17 -0.00274 0.00096 -0.00045
Br18 0.00026 -0.00087 0.00037
Br19 -0.00082 0.00059 0.00063
Br20 -0.00112 0.00183 -0.00305
Br21 0.00163 -0.00006 -0.00031
Br22 0.00063 0.00141 0.00399
Br23 0.00072 0.00097 -0.00092
Br24 0.00199 -0.00257 -0.00238
Br25 -0.00028 -0.02322 0.05918
Br26 -0.00114 0.03106 0.01736
Br27 -0.00337 0.00119 -0.00137
Br28 0.00135 0.00053 -0.00200
Br29 0.00051 -0.00169 0.00115
Br30 0.00053 0.00127 -0.00058
Br31 -0.00258 0.00084 0.00099
Br32 -0.00089 -0.00022 -0.00226
Br33 0.00081 0.00159 0.00023
Br34 -0.00082 0.00252 0.00075
Br35 -0.00027 0.00018 -0.00012
Br36 -0.00140 -0.00037 0.00749
Br37 -0.00071 0.00081 0.00189
Br38 0.00097 0.00012 -0.00197
Br39 -0.00235 0.00359 -0.00151
Br40 -0.00103 -0.00093 -0.00042
Br41 -0.00126 0.00333 -0.00113
Br42 -0.00013 -0.00261 0.00094
La1 0.00144 -0.00107 0.00278
La2 -0.00188 0.00168 0.00332
La3 0.00038 0.00070 -0.00413
La4 0.00572 0.00647 -0.00178
Ce1 -0.00003 -0.00267 0.00078
Ce2 0.00195 0.00258 0.00015
Pb1 0.00078 0.00006 -0.00029
Pb2 0.00008 0.00011 -0.00123
Pb3 0.00032 -0.00100 0.00410
Pb4 -0.00874 0.00154 -0.00076
Pb5 0.00191 0.00827 0.01093
Pb6 -0.00168 0.00137 0.00399

Zn6 moved by -0.00318 -0.00567 -0.01352
Zn1 0.00183 0.00205 -0.00232
Zn2 0.00198 -0.00011 -0.00179
Zn3 -0.00043 -0.00042 -0.00228
Zn4 0.00141 0.00129 0.00072
Zn5 -0.00319 0.00002 0.00117
Zn6 -0.00809 0.02161 0.09436
Br1 -0.00010 -0.00038 0.00096
Br2 -0.00010 0.00006 0.00171
Br3 0.00132 -0.00035 -0.00129
Br4 0.00056 0.00003 -0.00012
Br5 0.00113 0.00022 0.00218
Br6 -0.00018 0.00090 -0.00120
Br7 0.00054 0.00112 0.00032
Br8 -0.00066 0.00086 0.00232
Br9 -0.00077 0.00117 0.00251
Br10 -0.00028 0.00127 -0.00009
Br11 0.00034 -0.00155 0.00114
Br12 0.00321 -0.00281 -0.00049
Br13 -0.00107 -0.00134 0.00062
Br14 0.00137 0.00029 0.00105
Br15 -0.00193 0.00156 0.00006
Br16 0.00046 0.00075 -0.00169
Br17 -0.00217 -0.00079 -0.00015
Br18 -0.00014 0.00134 -0.00273
Br19 -0.00140 0.00010 0.00059
Br20 -0.00119 0.00059 0.00247
Br21 -0.00309 0.00181 0.00004
Br22 0.00091 0.00065 0.00244
Br23 0.00202 0.00253 0.00095
Br24 0.00064 0.00315 -0.00107
Br25 0.00039 0.02055 -0.06351
Br26 0.00474 -0.03159 -0.01780
Br27 -0.00357 0.00087 -0.00085
Br28 0.00124 0.00027 0.00031
Br29 -0.00092 0.00026 -0.00072
Br30 -0.00001 0.00099 0.00137
Br31 0.00021 -0.00066 -0.00328
Br32 0.00034 0.00079 0.00070
Br33 0.00067 0.00025 -0.00208
Br34 -0.00067 0.00197 -0.00123
Br35 -0.00072 0.00011 -0.00057
Br36 0.00569 0.00222 -0.00543
Br37 -0.00072 0.00032 0.00009
Br38 -0.00029 0.00126 0.00188
Br39 -0.00090 -0.00078 0.00018
Br40 -0.00067 -0.00107 0.00004
Br41 0.00119 0.00246 -0.00076
Br42 0.00088 0.00246 -0.00147
La1 0.00077 -0.00248 -0.00304
La2 -0.00011 0.00094 -0.00150
La3 0.00108 -0.00462 0.00423
La4 -0.00763 -0.00501 0.00257
Ce1 0.00094 -0.00358 -0.00030
Ce2 0.00003 0.00081 0.00004
Pb1 0.00113 -0.00176 0.00124
Pb2 0.00053 -0.00152 0.00056
Pb3 0.00079 -0.00200 0.00004
Pb4 0.00452 -0.00326 0.00183
Pb5 0.00078 -0.01211 -0.00917
Pb6 -0.00266 -0.00169 -0.00378

Br1 moved by 0.01500 0.00001 -0.00003
Zn1 0.00127 0.00023 -0.00092
Zn2 0.00174 0.00032 -0.00091
Zn3 -0.00089 -0.00154 -0.00107
Zn4 0.00215 0.00020 0.00139
Zn5 -0.00269 -0.00124 -0.00169
Zn6 0.00072 0.00101 0.00052
Br1 -0.08163 -0.00144 0.00315
Br2 -0.00245 -0.00218 0.00373
Br3 0.00110 0.00338 -0.00064
Br4 -0.00012 0.00072 -0.00482
Br5 0.00191 -0.00500 -0.00196
Br6 -0.00028 0.00063 -0.00087
Br7 0.00449 0.00629 0.00170
Br8 -0.00023 0.00131 0.00143
Br9 0.00715 -0.00527 0.00264
Br10 -0.00086 0.00114 0.00017
Br11 0.00009 -0.00207 -0.00026
Br12 0.00288 -0.00292 -0.00035
Br13 -0.00061 -0.00125 0.00058
Br14 0.00131 0.00000 0.00066
Br15 -0.00123 0.00045 0.00031
Br16 0.00050 0.00089 0.00032
Br17 -0.00227 -0.00017 -0.00018
Br18 -0.00010 -0.00016 -0.00045
Br19 -0.00093 0.00035 0.00076
Br20 -0.00086 0.00111 -0.00026
Br21 -0.00035 0.00081 -0.00026
Br22 0.00065 0.00091 0.00304
Br23 0.00077 0.00216 0.00151
Br24 0.00094 0.00126 -0.00269
Br25 -0.00007 -0.00203 -0.00028
Br26 0.00184 -0.00143 -0.00137
Br27 -0.00299 0.00059 -0.00117
Br28 0.00230 -0.00257 -0.00509
Br29 0.00032 -0.00079 0.00024
Br30 0.00321 0.00185 0.00589
Br31 -0.00081 -0.00007 -0.00117
Br32 0.00172 0.00173 -0.00204
Br33 0.00088 0.00109 -0.00042
Br34 -0.00074 0.00232 -0.00036
Br35 -0.00063 -0.00006 -0.00017
Br36 0.00163 0.00079 0.00104
Br37 -0.00058 0.00055 0.00091
Br38 0.00666 0.00034 -0.00181
Br39 -0.00152 0.00101 -0.00082
Br40 0.00839 -0.00054 -0.00139
Br41 -0.00036 0.00298 -0.00092
Br42 0.00048 -0.00005 -0.00006
La1 -0.00308 -0.00168 0.00137
La2 0.03256 0.00696 -0.00599
La3 0.00110 -0.00196 -0.00004
La4 -0.00133 0.00050 0.00175
Ce1 0.00219 -0.00344 0.00163
Ce2 0.00106 0.00167 -0.00263
Pb1 0.00064 -0.00071 0.00053
Pb2 -0.00056 -0.00136 0.00019
Pb3 0.00448 -0.00091 0.00229
Pb4 -0.00094 0.00088 -0.00258
Pb5 0.00073 -0.00221 0.00082
Pb6 0.01128 -0.00336 0.00704

Br1 moved by -0.01500 -0.00001 0.00003
Zn1 -0.00478 -0.00176 0.00010
Zn2 0.00221 -0.00152 -0.00182
Zn3 -0.00003 -0.00190 -0.00089
Zn4 0.00154 -0.00033 0.00137
Zn5 -0.00212 -0.00097 -0.00152
Zn6 0.00030 0.00072 -0.00014
Br1 0.08380 0.00161 -0.00400
Br2 0.00243 0.00279 -0.00313
Br3 0.00237 -0.00380 -0.00196
Br4 0.00092 -0.00104 0.00303
Br5 0.00057 0.00360 0.00203
Br6 0.00039 0.00153 -0.00142
Br7 -0.00411 -0.00411 -0.00182
Br8 -0.00120 0.00089 0.00170
Br9 -0.00827 0.00717 0.00071
Br10 -0.00014 0.00077 0.00044
Br11 0.00041 -0.00132 0.00054
Br12 0.00339 -0.00239 -0.00065
Br13 -0.00093 -0.00107 0.00107
Br14 0.00085 -0.00025 0.00081
Br15 -0.00227 0.00051 -0.00006
Br16 0.00017 0.00047 0.00098
Br17 -0.00264 0.00035 -0.00042
Br18 0.00023 0.00063 -0.00190
Br19 -0.00129 0.00034 0.00047
Br20 -0.00145 0.00132 -0.00029
Br21 -0.00111 0.00094 -0.00002
Br22 0.00091 0.00116 0.00339
Br23 0.00195 0.00137 -0.00147
Br24 0.00166 -0.00075 -0.00071
Br25 -0.00004 -0.00194 -0.00004
Br26 0.00204 -0.00122 0.00044
Br27 -0.00393 0.00146 -0.00105
Br28 0.00032 0.00340 0.00341
Br29 -0.00072 -0.00065 0.00018
Br30 -0.00273 0.00040 -0.00522
Br31 -0.00156 0.00025 -0.00113
Br32 -0.00221 -0.00113 0.00044
Br33 0.00060 0.00076 -0.00143
Br34 -0.00076 0.00218 -0.00013
Br35 -0.00035 0.00036 -0.00053
Br36 0.00241 0.00098 0.00121
Br37 -0.00086 0.00058 0.00109
Br38 -0.00601 0.00110 0.00175
Br39 -0.00138 0.00137 -0.00044
Br40 -0.01008 -0.00157 0.00099
Br41 0.00028 0.00281 -0.00098
Br42 0.00028 -0.00012 -0.00046
La1 0.00532 -0.00190 -0.00164
La2 -0.03724 -0.00513 0.00859
La3 0.00034 -0.00196 0.00008
La4 -0.00052 0.00094 -0.00097
Ce1 -0.00126 -0.00284 -0.00114
Ce2 0.00093 0.00171 0.00278
Pb1 0.00129 -0.00099 0.00042
Pb2 0.00116 -0.00004 -0.00089
Pb3 -0.00337 -0.00187 0.00192
Pb4 -0.00334 -0.00263 0.00363
Pb5 0.00196 -0.00169 0.00096
Pb6 -0.01434 0.00241 -0.00629

Br1 moved by 0.00008 0.01500 0.00000
Zn1 -0.00130 -0.00332 -0.00217
Zn2 0.00163 -0.00249 -0.00159
Zn3 -0.00054 -0.00216 -0.00105
Zn4 0.00182 0.00008 0.00008
Zn5 -0.00242 -0.00111 -0.00200
Zn6 0.00060 0.00106 -0.00005
Br1 -0.00175 -0.03199 0.00455
Br2 -0.00002 0.00082 -0.00093
Br3 0.00412 0.00493 -0.00099
Br4 0.00055 -0.00019 -0.00245
Br5 -0.00162 0.00323 0.00160
Br6 0.00036 0.00344 -0.00229
Br7 0.00597 0.00522 0.00205
Br8 -0.00068 0.00161 0.00151
Br9 -0.00482 0.00222 0.00176
Br10 -0.00048 0.00088 0.00018
Br11 0.00055 0.00010 0.00365
Br12 0.00317 -0.00205 -0.00016
Br13 -0.00085 -0.00074 0.00121
Br14 0.00110 -0.00003 0.00052
Br15 -0.00181 0.00050 -0.00004
Br16 0.00038 0.00081 0.00042
Br17 -0.00250 0.00035 -0.00039
Br18 -0.00009 0.00022 -0.00146
Br19 -0.00107 0.00044 0.00052
Br20 -0.00099 0.00128 -0.00002
Br21 -0.00081 0.00073 -0.00013
Br22 0.00084 0.00104 0.00359
Br23 0.00164 0.00145 -0.00033
Br24 0.00248 0.00376 -0.00565
Br25 -0.00006 -0.00209 -0.00022
Br26 0.00181 -0.00167 0.00006
Br27 -0.00392 0.00211 -0.00122
Br28 -0.00134 0.00167 0.00354
Br29 -0.00022 -0.00070 0.00018
Br30 0.00119 0.00058 0.00216
Br31 -0.00116 0.00005 -0.00105
Br32 -0.00016 -0.00040 -0.00030
Br33 0.00069 0.00081 -0.00093
Br34 -0.00073 0.00225 -0.00011
Br35 -0.00074 0.00022 -0.00041
Br36 0.00191 0.00115 0.00145
Br37 -0.00049 0.00060 0.00071
Br38 0.00042 -0.00146 -0.00080
Br39 -0.00135 0.00148 -0.00060
Br40 -0.00219 0.00062 0.00027
Br41 0.00005 0.00262 -0.00078
Br42 0.00033 -0.00002 -0.00054
La1 0.00014 -0.00141 -0.00020
La2 0.00971 0.00904 -0.00249
La3 0.00104 -0.00296 0.00091
La4 -0.00157 0.00146 0.00075
Ce1 0.00011 -0.00164 -0.00074
Ce2 0.00088 0.00156 0.00142
Pb1 0.00099 -0.00136 0.00045
Pb2 0.00032 -0.00116 0.00029
Pb3 -0.00039 -0.00557 -0.00006
Pb4 -0.00136 0.00013 0.00123
Pb5 0.00123 -0.00141 0.00119
Pb6 -0.00861 0.00545 -0.00410

Br1 moved by -0.00008 -0.01500 0.00000
Zn1 -0.00221 0.00175 0.00133
Zn2 0.00234 0.00121 -0.00116
Zn3 -0.00038 -0.00128 -0.00091
Zn4 0.00187 -0.00019 0.00262
Zn5 -0.00239 -0.00110 -0.00122
Zn6 0.00041 0.00068 0.00044
Br1 0.00214 0.03056 -0.00421
Br2 0.00007 -0.00017 0.00148
Br3 -0.00080 -0.00547 -0.00157
Br4 0.00022 -0.00013 0.00060
Br5 0.00421 -0.00463 -0.00153
Br6 -0.00023 -0.00119 -0.00005
Br7 -0.00547 -0.00304 -0.00216
Br8 -0.00075 0.00061 0.00162
Br9 0.00381 -0.00047 0.00163
Br10 -0.00050 0.00103 0.00042
Br11 -0.00003 -0.00339 -0.00319
Br12 0.00310 -0.00324 -0.00082
Br13 -0.00070 -0.00157 0.00045
Br14 0.00106 -0.00023 0.00095
Br15 -0.00169 0.00046 0.00028
Br16 0.00029 0.00056 0.00087
Br17 -0.00241 -0.00018 -0.00021
Br18 0.00021 0.00024 -0.00089
Br19 -0.00115 0.00025 0.00070
Br20 -0.00132 0.00114 -0.00053
Br21 -0.00064 0.00102 -0.00014
Br22 0.00071 0.00102 0.00285
Br23 0.00111 0.00206 0.00035
Br24 0.00019 -0.00313 0.00210
Br25 -0.00004 -0.00188 -0.00010
Br26 0.00208 -0.00099 -0.00100
Br27 -0.00304 -0.00004 -0.00099
Br28 0.00389 -0.00088 -0.00517
Br29 -0.00017 -0.00074 0.00025
Br30 -0.00066 0.00169 -0.00136
Br31 -0.00121 0.00013 -0.00124
Br32 -0.00040 0.00096 -0.00126
Br33 0.00078 0.00104 -0.00092
Br34 -0.00076 0.00225 -0.00038
Br35 -0.00026 0.00007 -0.00029
Br36 0.00213 0.00063 0.00080
Br37 -0.00094 0.00054 0.00128
Br38 0.00027 0.00282 0.00071
Br39 -0.00154 0.00091 -0.00066
Br40 0.00050 -0.00258 -0.00064
Br41 -0.00011 0.00316 -0.00112
Br42 0.00043 -0.00015 -0.00001
La1 0.00206 -0.00212 -0.00006
La2 -0.01176 -0.00630 0.00433
La3 0.00042 -0.00098 -0.00083
La4 -0.00033 0.00001 0.00003
Ce1 0.00079 -0.00460 0.00123
Ce2 0.00109 0.00185 -0.00123
Pb1 0.00094 -0.00035 0.00049
Pb2 0.00029 -0.00025 -0.00096
Pb3 0.00144 0.00276 0.00415
Pb4 -0.00287 -0.00183 -0.00018
Pb5 0.00144 -0.00248 0.00062
Pb6 0.00450 -0.00581 0.00438

Br1 moved by 0.00318 0.00567 0.01352
Zn1 -0.00113 -0.00196 -0.00086
Zn2 0.00179 -0.00037 -0.00075
Zn3 -0.00052 -0.00185 -0.00102
Zn4 0.00188 -0.00010 0.00103
Zn5 -0.00259 -0.00133 -0.00222
Zn6 0.00057 0.00026 -0.00024
Br1 -0.01480 -0.00879 -0.02031
Br2 -0.00057 -0.00024 0.00094
Br3 0.00289 0.00217 -0.00176
Br4 -0.00042 -0.00046 -0.00092
Br5 -0.00134 0.00116 0.00004
Br6 0.00014 0.00177 -0.00158
Br7 0.00513 0.00580 0.00144
Br8 -0.00059 0.00118 0.00141
Br9 0.00194 -0.00109 0.00117
Br10 -0.00060 0.00087 0.00052
Br11 0.00031 -0.00136 0.00073
Br12 0.00309 -0.00263 -0.00036
Br13 -0.00079 -0.00108 0.00068
Br14 0.00106 -0.00011 0.00054
Br15 -0.00164 0.00044 0.00022
Br16 0.00023 0.00050 0.00107
Br17 -0.00244 0.00008 -0.00023
Br18 0.00005 0.00001 -0.00064
Br19 -0.00105 0.00036 0.00071
Br20 -0.00114 0.00133 -0.00023
Br21 -0.00081 0.00081 0.00005
Br22 0.00084 0.00114 0.00362
Br23 0.00193 0.00165 0.00141
Br24 0.00068 -0.00163 -0.00028
Br25 -0.00005 -0.00174 0.00040
Br26 0.00088 -0.00059 0.00251
Br27 -0.00344 0.00115 -0.00120
Br28 -0.00190 0.00335 0.00320
Br29 0.00006 -0.00087 0.00033
Br30 0.00380 0.00184 0.00264
Br31 -0.00115 0.00012 -0.00091
Br32 -0.00028 0.00054 -0.00137
Br33 0.00091 0.00113 -0.00055
Br34 -0.00073 0.00234 0.00006
Br35 -0.00044 0.00009 -0.00029
Br36 0.00192 0.00096 0.00113
Br37 -0.00080 0.00053 0.00121
Br38 0.00200 0.00053 -0.00056
Br39 -0.00148 0.00125 -0.00061
Br40 0.00152 -0.00195 -0.00061
Br41 -0.00003 0.00300 -0.00087
Br42 0.00049 -0.00017 0.00027
La1 -0.00061 -0.00151 0.00143
La2 -0.00248 0.00170 0.00394
La3 0.00067 -0.00165 -0.00033
La4 -0.00043 0.00106 0.00028
Ce1 0.00058 -0.00288 -0.00135
Ce2 0.00083 0.00210 -0.00099
Pb1 0.00094 -0.00080 0.00020
Pb2 0.00039 -0.00038 -0.00088
Pb3 0.00073 -0.00063 0.00378
Pb4 -0.00253 0.00048 -0.00160
Pb5 0.00112 -0.00223 0.00038
Pb6 0.00738 -0.00329 0.00617

Br1 moved by -0.00318 -0.00567 -0.01352
Zn1 -0.00239 0.00044 0.00002
Zn2 0.00216 -0.00089 -0.00201
Zn3 -0.00040 -0.00159 -0.00093
Zn4 0.00180 -0.00002 0.00171
Zn5 -0.00222 -0.00088 -0.00099
Zn6 0.00044 0.00151 0.00063
Br1 0.01500 0.00762 0.02091
Br2 0.00060 0.00089 -0.00039
Br3 0.00052 -0.00258 -0.00080
Br4 0.00119 0.00014 -0.00092
Br5 0.00385 -0.00253 0.00007
Br6 -0.00003 0.00042 -0.00072
Br7 -0.00464 -0.00358 -0.00157
Br8 -0.00084 0.00103 0.00172
Br9 -0.00287 0.00282 0.00224
Br10 -0.00038 0.00103 0.00009
Br11 0.00019 -0.00199 -0.00039
Br12 0.00318 -0.00268 -0.00064
Br13 -0.00076 -0.00123 0.00098
Br14 0.00111 -0.00014 0.00093
Br15 -0.00186 0.00051 0.00002
Br16 0.00044 0.00088 0.00022
Br17 -0.00246 0.00009 -0.00037
Br18 0.00008 0.00046 -0.00172
Br19 -0.00117 0.00033 0.00051
Br20 -0.00117 0.00109 -0.00032
Br21 -0.00063 0.00095 -0.00032
Br22 0.00072 0.00092 0.00281
Br23 0.00084 0.00185 -0.00132
Br24 0.00196 0.00220 -0.00317
Br25 -0.00006 -0.00224 -0.00074
Br26 0.00305 -0.00210 -0.00359
Br27 -0.00350 0.00091 -0.00101
Br28 0.00439 -0.00248 -0.00482
Br29 -0.00046 -0.00056 0.00010
Br30 -0.00338 0.00039 -0.00190
Br31 -0.00122 0.00006 -0.00139
Br32 -0.00028 0.00003 -0.00019
Br33 0.00056 0.00072 -0.00130
Br34 -0.00076 0.00216 -0.00055
Br35 -0.00055 0.00020 -0.00041
Br36 0.00212 0.00081 0.00113
Br37 -0.00063 0.00060 0.00078
Br38 -0.00131 0.00084 0.00046
Br39 -0.00141 0.00113 -0.00065
Br40 -0.00320 -0.00003 0.00023
Br41 -0.00004 0.00279 -0.00103
Br42 0.00027 -0.00001 -0.00081
La1 0.00281 -0.00203 -0.00169
La2 0.00073 0.00096 -0.00220
La3 0.00078 -0.00229 0.00039
La4 -0.00147 0.00039 0.00050
Ce1 0.00033 -0.00337 0.00185
Ce2 0.00114 0.00134 0.00118
Pb1 0.00099 -0.00091 0.00075
Pb2 0.00021 -0.00103 0.00021
Pb3 0.00037 -0.00229 0.00034
Pb4 -0.00170 -0.00221 0.00268
Pb5 0.00155 -0.00166 0.00144
Pb6 -0.01161 0.00282 -0.00608

Br2 moved by 0.01500 0.00001 -0.00003
Zn1 -0.00125 -0.00073 -0.00100
Zn2 0.00168 -0.00029 -0.00115
Zn3 -0.00049 -0.00149 -0.00124
Zn4 0.00185 -0.00075 0.00149
Zn5 -0.00250 -0.00114 -0.00135
Zn6 0.00059 0.00096 0.00027
Br1 -0.00217 -0.00052 0.00017
Br2 -0.02360 -0.01625 -0.00148
Br3 0.00564 -0.00021 0.00159
Br4 0.00290 -0.00172 -0.00099
Br5 0.00066 -0.00112 -0.00070
Br6 0.00001 0.00104 -0.00107
Br7 -0.00014 0.00143 -0.00007
Br8 0.00135 -0.00225 0.00011
Br9 -0.00027 0.00091 0.00170
Br10 -0.00064 0.00105 0.00015
Br11 0.00155 0.00176 0.00085
Br12 0.00438 -0.00149 -0.00253
Br13 -0.00073 -0.00119 0.00074
Br14 0.00112 0.00010 0.00049
Br15 0.00147 0.00147 0.00320
Br16 0.00038 0.00071 0.00036
Br17 -0.00229 -0.00191 0.00222
Br18 0.00020 0.00034 -0.00168
Br19 -0.00109 0.00031 0.00064
Br20 -0.00116 0.00130 -0.00013
Br21 -0.00047 0.00101 -0.00029
Br22 0.00087 0.00118 0.00306
Br23 -0.00036 0.00082 -0.00035
Br24 0.00113 0.00037 -0.00164
Br25 -0.00005 -0.00203 -0.00019
Br26 0.00185 -0.00139 -0.00055
Br27 -0.00329 0.00111 -0.00112
Br28 0.00135 0.00044 -0.00062
Br29 -0.00004 -0.00067 0.00004
Br30 0.00030 0.00108 0.00041
Br31 -0.00108 -0.00001 -0.00128
Br32 0.00082 0.00194 -0.00314
Br33 0.00067 0.00092 -0.00109
Br34 -0.00072 0.00227 -0.00038
Br35 -0.00045 0.00015 -0.00036
Br36 0.00196 0.00085 0.00118
Br37 -0.00070 0.00061 0.00096
Br38 0.00076 0.00067 0.00019
Br39 -0.00148 0.00117 -0.00065
Br40 0.00058 -0.00063 -0.00080
Br41 -0.00007 0.00290 -0.00097
Br42 0.00028 -0.00009 -0.00027
La1 0.00064 -0.00223 -0.00054
La2 -0.00178 0.00212 -0.00028
La3 0.00084 -0.00200 0.00002
La4 -0.00061 0.00059 0.00155
Ce1 0.00038 -0.00253 0.00080
Ce2 0.00472 0.00410 0.00875
Pb1 0.00078 -0.00093 0.00076
Pb2 -0.00139 -0.00030 0.00001
Pb3 0.00088 -0.00218 0.00139
Pb4 -0.00214 -0.00088 0.00083
Pb5 0.00177 -0.00226 0.00082
Pb6 0.00663 0.01355 -0.00682

Br2 moved by -0.01500 -0.00001 0.00003
Zn1 -0.00228 -0.00079 0.00018
Zn2 0.00229 -0.00095 -0.00160
Zn3 -0.00041 -0.00196 -0.00073
Zn4 0.00183 0.00063 0.00124
Zn5 -0.00232 -0.00107 -0.00186
Zn6 0.00043 0.00079 0.00012
Br1 0.00273 -0.00047 0.00029
Br2 0.02398 0.01695 0.00247
Br3 -0.00234 -0.00020 -0.00429
Br4 -0.00221 0.00146 -0.00082
Br5 0.00183 -0.00021 0.00082
Br6 0.00010 0.00115 -0.00124
Br7 0.00051 0.00066 -0.00009
Br8 -0.00275 0.00438 0.00299
Br9 -0.00067 0.00083 0.00169
Br10 -0.00037 0.00087 0.00046
Br11 -0.00105 -0.00517 -0.00051
Br12 0.00189 -0.00381 0.00156
Br13 -0.00081 -0.00113 0.00092
Br14 0.00105 -0.00036 0.00098
Br15 -0.00492 -0.00047 -0.00286
Br16 0.00029 0.00066 0.00093
Br17 -0.00264 0.00209 -0.00279
Br18 -0.00010 0.00014 -0.00071
Br19 -0.00113 0.00039 0.00058
Br20 -0.00116 0.00113 -0.00042
Br21 -0.00099 0.00075 0.00002
Br22 0.00069 0.00089 0.00338
Br23 0.00309 0.00263 0.00036
Br24 0.00150 0.00018 -0.00181
Br25 -0.00006 -0.00195 -0.00013
Br26 0.00204 -0.00127 -0.00040
Br27 -0.00366 0.00095 -0.00110
Br28 0.00124 0.00035 -0.00107
Br29 -0.00037 -0.00076 0.00039
Br30 0.00022 0.00119 0.00036
Br31 -0.00129 0.00019 -0.00101
Br32 -0.00138 -0.00138 0.00159
Br33 0.00081 0.00093 -0.00076
Br34 -0.00078 0.00222 -0.00010
Br35 -0.00053 0.00014 -0.00034
Br36 0.00209 0.00092 0.00106
Br37 -0.00073 0.00052 0.00103
Br38 -0.00009 0.00070 -0.00027
Br39 -0.00141 0.00121 -0.00061
Br40 -0.00222 -0.00136 0.00039
Br41 0.00000 0.00288 -0.00092
Br42 0.00048 -0.00007 -0.00026
La1 0.00157 -0.00132 0.00028
La2 -0.00020 0.00048 0.00211
La3 0.00061 -0.00193 0.00006
La4 -0.00128 0.00086 -0.00077
Ce1 0.00055 -0.00374 -0.00035
Ce2 -0.00282 -0.00085 -0.00878
Pb1 0.00115 -0.00077 0.00019
Pb2 0.00200 -0.00109 -0.00069
Pb3 0.00023 -0.00082 0.00276
Pb4 -0.00210 -0.00085 0.00025
Pb5 0.00093 -0.00163 0.00099
Pb6 -0.01106 -0.01374 0.00685

Br2 moved by 0.00008 0.01500 0.00000
Zn1 -0.00131 -0.00065 -0.00133
Zn2 0.00263 0.00023 -0.00172
Zn3 0.00151 -0.00306 -0.00151
Zn4 0.00183 -0.00162 0.00188
Zn5 -0.00259 -0.00126 -0.00129
Zn6 0.00058 0.00104 0.00041
Br1 -0.00222 0.00000 -0.00003
Br2 -0.01708 -0.06674 -0.00021
Br3 0.00248 -0.00088 -0.00080
Br4 -0.00052 -0.00012 -0.00058
Br5 0.00037 -0.00203 0.00013
Br6 -0.00003 0.00100 -0.00111
Br7 -0.00012 0.00190 -0.00019
Br8 -0.00414 0.00512 0.00384
Br9 -0.00026 0.00110 0.00170
Br10 -0.00019 0.00051 0.00024
Br11 0.00311 0.00446 0.00126
Br12 0.00458 -0.00166 -0.00244
Br13 -0.00078 -0.00118 0.00097
Br14 0.00115 0.00047 0.00066
Br15 -0.00095 -0.00008 0.00106
Br16 0.00028 0.00057 -0.00008
Br17 -0.00586 0.00450 -0.00580
Br18 0.00023 0.00009 -0.00083
Br19 -0.00139 0.00019 0.00056
Br20 -0.00128 0.00199 -0.00012
Br21 -0.00063 0.00072 0.00002
Br22 0.00080 0.00135 0.00303
Br23 0.00089 0.01397 0.00774
Br24 0.00108 0.00051 -0.00163
Br25 -0.00007 -0.00176 -0.00011
Br26 0.00182 -0.00152 -0.00058
Br27 -0.00375 0.00137 -0.00105
Br28 0.00145 0.00080 -0.00081
Br29 0.00001 -0.00060 -0.00010
Br30 0.00029 0.00102 0.00028
Br31 -0.00101 -0.00006 -0.00140
Br32 0.00196 0.00425 -0.00608
Br33 0.00073 0.00091 -0.00112
Br34 -0.00071 0.00232 -0.00021
Br35 -0.00047 0.00016 -0.00037
Br36 0.00195 0.00084 0.00118
Br37 -0.00068 0.00065 0.00080
Br38 0.00177 0.00154 0.00041
Br39 -0.00151 0.00121 -0.00068
Br40 -0.00032 -0.00219 -0.00027
Br41 -0.00042 0.00413 -0.00105
Br42 0.00032 -0.00049 -0.00031
La1 0.00056 -0.00483 -0.00105
La2 -0.00104 0.00277 0.00062
La3 0.00080 -0.00206 0.00006
La4 -0.00024 0.00036 0.00310
Ce1 0.00219 -0.00352 -0.00058
Ce2 0.00334 0.01114 0.01739
Pb1 0.00083 -0.00099 0.00063
Pb2 -0.00035 0.00011 0.00006
Pb3 0.00112 -0.00324 0.00101
Pb4 -0.00213 -0.00084 0.00110
Pb5 0.00043 -0.00261 0.00002
Pb6 0.01098 0.03067 -0.01470

Br2 moved by -0.00008 -0.01500 0.00000
Zn1 -0.00220 -0.00088 0.00051
Zn2 0.00133 -0.00149 -0.00102
Zn3 -0.00244 -0.00039 -0.00045
Zn4 0.00186 0.00149 0.00084
Zn5 -0.00223 -0.00094 -0.00192
Zn6 0.00044 0.00072 -0.00001
Br1 0.00278 -0.00100 0.00049
Br2 0.01634 0.06629 0.00152
Br3 0.00096 0.00049 -0.00177
Br4 0.00131 -0.00022 -0.00124
Br5 0.00211 0.00069 0.00000
Br6 0.00014 0.00119 -0.00120
Br7 0.00049 0.00019 0.00003
Br8 0.00282 -0.00301 -0.00078
Br9 -0.00067 0.00063 0.00169
Br10 -0.00075 0.00137 0.00035
Br11 -0.00274 -0.00803 -0.00094
Br12 0.00168 -0.00363 0.00148
Br13 -0.00077 -0.00114 0.00068
Br14 0.00101 -0.00072 0.00080
Br15 -0.00258 0.00101 -0.00082
Br16 0.00040 0.00080 0.00136
Br17 0.00103 -0.00438 0.00533
Br18 -0.00012 0.00040 -0.00159
Br19 -0.00082 0.00051 0.00067
Br20 -0.00103 0.00043 -0.00042
Br21 -0.00081 0.00103 -0.00029
Br22 0.00075 0.00071 0.00340
Br23 0.00185 -0.01005 -0.00744
Br24 0.00155 0.00004 -0.00183
Br25 -0.00004 -0.00222 -0.00021
Br26 0.00207 -0.00114 -0.00037
Br27 -0.00318 0.00069 -0.00116
Br28 0.00113 -0.00001 -0.00087
Br29 -0.00041 -0.00084 0.00052
Br30 0.00023 0.00125 0.00050
Br31 -0.00135 0.00024 -0.00090
Br32 -0.00249 -0.00363 0.00446
Br33 0.00074 0.00093 -0.00073
Br34 -0.00078 0.00218 -0.00028
Br35 -0.00052 0.00013 -0.00033
Br36 0.00210 0.00093 0.00107
Br37 -0.00075 0.00048 0.00119
Br38 -0.00107 -0.00016 -0.00048
Br39 -0.00139 0.00117 -0.00058
Br40 -0.00137 0.00018 -0.00011
Br41 0.00035 0.00166 -0.00085
Br42 0.00043 0.00030 -0.00024
La1 0.00165 0.00127 0.00079
La2 -0.00096 -0.00014 0.00119
La3 0.00065 -0.00187 0.00003
La4 -0.00164 0.00109 -0.00228
Ce1 -0.00128 -0.00270 0.00108
Ce2 -0.00138 -0.00789 -0.01715
Pb1 0.00110 -0.00072 0.00033
Pb2 0.00096 -0.00154 -0.00073
Pb3 -0.00001 0.00025 0.00315
Pb4 -0.00211 -0.00090 -0.00002
Pb5 0.00224 -0.00126 0.00177
Pb6 -0.01459 -0.02984 0.01382

Br2 moved by 0.00318 0.00567 0.01352
Zn1 -0.00343 -0.00232 -0.00262
Zn2 0.00221 -0.00128 -0.00201
Zn3 -0.00086 -0.00147 0.00175
Zn4 0.00236 0.00086 0.00312
Zn5 -0.00200 -0.00122 -0.00217
Zn6 0.00048 0.00094 -0.00113
Br1 0.00195 -0.00143 0.00053
Br2 -0.01331 -0.02935 -0.06638
Br3 0.00631 -0.00033 0.00150
Br4 -0.00046 0.00027 -0.00242
Br5 0.00059 -0.00178 0.00679
Br6 0.00010 0.00170 -0.00072
Br7 0.00034 0.00059 -0.00021
Br8 -0.00335 0.00425 0.00202
Br9 -0.00062 0.00072 0.00200
Br10 -0.00293 0.00245 0.00134
Br11 0.00170 0.00096 -0.00102
Br12 0.00107 -0.00521 0.00023
Br13 -0.00078 -0.00067 0.00178
Br14 0.00102 -0.00050 0.00162
Br15 0.00433 0.00204 0.00162
Br16 0.00036 0.00056 0.00148
Br17 0.00070 -0.00487 0.00109
Br18 0.00188 -0.00189 0.00601
Br19 -0.00124 -0.00008 -0.00009
Br20 -0.00102 0.00119 -0.00123
Br21 -0.00053 0.00103 -0.00016
Br22 0.00057 0.00083 0.00330
Br23 0.00081 0.01322 0.00293
Br24 0.00150 0.00012 -0.00075
Br25 -0.00004 -0.00180 0.00045
Br26 0.00214 -0.00166 -0.00010
Br27 -0.00385 0.00128 -0.00114
Br28 0.00106 0.00063 -0.00192
Br29 -0.00039 -0.00085 0.00063
Br30 0.00001 0.00041 0.00156
Br31 -0.00144 0.00020 -0.00075
Br32 -0.00119 -0.00165 0.00216
Br33 0.00071 0.00101 -0.00052
Br34 -0.00083 0.00241 0.00020
Br35 -0.00065 0.00024 0.00003
Br36 0.00212 0.00117 0.00202
Br37 -0.00046 0.00058 0.00150
Br38 -0.00079 -0.00014 -0.00094
Br39 -0.00129 0.00159 -0.00022
Br40 -0.00174 -0.00092 0.00013
Br41 -0.00049 0.00371 -0.00108
Br42 0.00111 0.00099 0.00072
La1 0.00163 -0.00159 0.00034
La2 -0.00171 0.00257 0.00193
La3 -0.00008 -0.00339 -0.00288
La4 -0.00153 0.00141 -0.00241
Ce1 0.00218 -0.00423 0.00096
Ce2 0.00571 0.01495 0.04282
Pb1 0.00137 -0.00142 -0.00145
Pb2 -0.00046 0.00032 -0.00019
Pb3 0.00038 -0.00121 0.00219
Pb4 -0.00133 0.00061 -0.00181
Pb5 0.00010 -0.00358 0.00170
Pb6 0.00197 0.00902 -0.00214

Br2 moved by -0.00318 -0.00567 -0.01352
Zn1 -0.00009 0.00080 0.00178
Zn2 0.00176 0.00002 -0.00075
Zn3 -0.00006 -0.00198 -0.00367
Zn4 0.00133 -0.00096 -0.00036
Zn5 -0.00281 -0.00098 -0.00104
Zn6 0.00053 0.00081 0.00152
Br1 -0.00132 0.00041 -0.00006
Br2 0.01311 0.02945 0.06410
Br3 -0.00303 -0.00006 -0.00414
Br4 0.00125 -0.00060 0.00056
Br5 0.00196 0.00051 -0.00686
Br6 0.00001 0.00050 -0.00158
Br7 0.00003 0.00148 0.00004
Br8 0.00196 -0.00208 0.00110
Br9 -0.00032 0.00101 0.00140
Br10 0.00192 -0.00055 -0.00074
Br11 -0.00121 -0.00434 0.00137
Br12 0.00515 -0.00015 -0.00120
Br13 -0.00076 -0.00164 -0.00011
Br14 0.00114 0.00024 -0.00013
Br15 -0.00771 -0.00107 -0.00137
Br16 0.00031 0.00081 -0.00018
Br17 -0.00554 0.00494 -0.00167
Br18 -0.00171 0.00233 -0.00820
Br19 -0.00098 0.00077 0.00130
Br20 -0.00129 0.00122 0.00067
Br21 -0.00089 0.00072 -0.00012
Br22 0.00098 0.00122 0.00313
Br23 0.00197 -0.00952 -0.00286
Br24 0.00114 0.00042 -0.00268
Br25 -0.00007 -0.00217 -0.00077
Br26 0.00176 -0.00100 -0.00085
Br27 -0.00309 0.00077 -0.00108
Br28 0.00152 0.00017 0.00022
Br29 -0.00002 -0.00058 -0.00020
Br30 0.00051 0.00185 -0.00077
Br31 -0.00094 -0.00002 -0.00154
Br32 0.00060 0.00215 -0.00362
Br33 0.00076 0.00083 -0.00132
Br34 -0.00067 0.00209 -0.00069
Br35 -0.00035 0.00006 -0.00072
Br36 0.00193 0.00061 0.00023
Br37 -0.00096 0.00055 0.00050
Br38 0.00146 0.00150 0.00085
Br39 -0.00160 0.00079 -0.00104
Br40 0.00002 -0.00107 -0.00050
Br41 0.00042 0.00208 -0.00082
Br42 -0.00035 -0.00115 -0.00126
La1 0.00060 -0.00193 -0.00058
La2 -0.00029 0.00003 -0.00011
La3 0.00151 -0.00057 0.00291
La4 -0.00039 0.00006 0.00313
Ce1 -0.00133 -0.00200 -0.00040
Ce2 -0.00355 -0.01087 -0.03979
Pb1 0.00056 -0.00030 0.00238
Pb2 0.00106 -0.00172 -0.00048
Pb3 0.00073 -0.00177 0.00194
Pb4 -0.00288 -0.00231 0.00284
Pb5 0.00256 -0.00032 0.00013
Pb6 -0.00635 -0.00945 0.00217

Br3 moved by 0.01500 0.00001 -0.00003
Zn1 0.04149 -0.00850 -0.04493
Zn2 -0.00022 -0.00220 -0.00175
Zn3 -0.00102 -0.00187 -0.00107
Zn4 0.00189 -0.00011 0.00106
Zn5 -0.00259 -0.00114 -0.00152
Zn6 -0.00027 0.00016 0.00112
Br1 -0.00035 0.00197 0.00066
Br2 0.00406 0.00106 0.00427
Br3 -0.07492 0.02196 0.05108
Br4 -0.00030 -0.00137 -0.00358
Br5 0.00992 0.00183 -0.00205
Br6 0.00304 -0.00519 -0.00467
Br7 0.00059 0.00106 -0.00004
Br8 -0.00042 0.00135 0.00148
Br9 -0.00038 -0.00049 0.00264
Br10 -0.00069 0.00101 0.00009
Br11 0.00052 -0.00256 0.00121
Br12 0.00302 -0.00260 -0.00045
Br13 0.00003 -0.00080 0.00198
Br14 0.00142 -0.00023 0.00093
Br15 -0.00137 0.00050 0.00006
Br16 0.00044 0.00085 0.00026
Br17 -0.00224 -0.00007 -0.00032
Br18 -0.00014 -0.00017 -0.00092
Br19 -0.00035 0.00061 -0.00008
Br20 -0.00105 0.00124 -0.00039
Br21 -0.00050 0.00079 -0.00032
Br22 0.00077 0.00096 0.00314
Br23 0.00107 0.00187 0.00013
Br24 0.00123 -0.00041 -0.00197
Br25 0.00002 -0.00204 -0.00066
Br26 0.00189 -0.00093 -0.00055
Br27 -0.00203 0.00424 -0.00134
Br28 0.00075 -0.00035 -0.00082
Br29 -0.00002 -0.00076 0.00020
Br30 0.00040 -0.00215 0.00510
Br31 -0.00098 0.00009 -0.00124
Br32 -0.00003 0.00055 -0.00058
Br33 0.00076 0.00102 -0.00073
Br34 -0.00078 0.00226 -0.00044
Br35 -0.00102 -0.00008 -0.00033
Br36 0.00332 0.00034 -0.00191
Br37 -0.00040 0.00038 0.00075
Br38 0.00163 0.00030 -0.00051
Br39 -0.00110 0.00107 -0.00076
Br40 0.01086 -0.00415 -0.00229
Br41 -0.00009 0.00275 -0.00088
Br42 0.00037 -0.00010 -0.00098
La1 -0.00016 -0.00155 -0.00041
La2 0.00445 -0.00376 -0.00141
La3 0.00104 -0.00067 0.00221
La4 -0.00152 0.00066 0.00070
Ce1 0.00101 -0.00240 0.00107
Ce2 0.00111 0.00163 -0.00064
Pb1 0.00091 -0.00112 0.00040
Pb2 -0.00006 -0.00096 0.00063
Pb3 0.00178 -0.00042 0.00073
Pb4 -0.00080 0.00021 -0.00065
Pb5 0.00100 -0.00183 0.00161
Pb6 -0.00498 -0.00178 -0.00232

Br3 moved by -0.01500 -0.00001 0.00003
Zn1 -0.04327 0.00632 0.04139
Zn2 0.00419 0.00096 -0.00100
Zn3 0.00010 -0.00157 -0.00088
Zn4 0.00179 -0.00001 0.00168
Zn5 -0.00223 -0.00107 -0.00169
Zn6 0.00130 0.00160 -0.00073
Br1 0.00092 -0.00295 -0.00021
Br2 -0.00392 -0.00041 -0.00359
Br3 0.07668 -0.02189 -0.05111
Br4 0.00109 0.00103 0.00172
Br5 -0.00725 -0.00311 0.00210
Br6 -0.00289 0.00730 0.00232
Br7 -0.00023 0.00103 -0.00012
Br8 -0.00101 0.00086 0.00165
Br9 -0.00055 0.00222 0.00075
Br10 -0.00028 0.00089 0.00051
Br11 -0.00002 -0.00080 -0.00086
Br12 0.00325 -0.00271 -0.00055
Br13 -0.00160 -0.00152 -0.00035
Br14 0.00075 -0.00003 0.00054
Br15 -0.00213 0.00045 0.00018
Br16 0.00023 0.00052 0.00103
Br17 -0.00266 0.00023 -0.00027
Br18 0.00027 0.00064 -0.00143
Br19 -0.00189 0.00008 0.00133
Br20 -0.00126 0.00117 -0.00016
Br21 -0.00094 0.00096 0.00004
Br22 0.00079 0.00110 0.00329
Br23 0.00168 0.00163 -0.00009
Br24 0.00140 0.00096 -0.00148
Br25 -0.00013 -0.00194 0.00034
Br26 0.00199 -0.00174 -0.00040
Br27 -0.00491 -0.00226 -0.00087
Br28 0.00184 0.00115 -0.00087
Br29 -0.00038 -0.00067 0.00022
Br30 0.00013 0.00443 -0.00434
Br31 -0.00139 0.00009 -0.00105
Br32 -0.00052 0.00002 -0.00098
Br33 0.00071 0.00083 -0.00112
Br34 -0.00071 0.00223 -0.00005
Br35 0.00004 0.00038 -0.00037
Br36 0.00072 0.00143 0.00420
Br37 -0.00103 0.00075 0.00125
Br38 -0.00093 0.00107 0.00042
Br39 -0.00180 0.00131 -0.00050
Br40 -0.01297 0.00231 0.00200
Br41 0.00003 0.00303 -0.00102
Br42 0.00039 -0.00008 0.00044
La1 0.00238 -0.00200 0.00015
La2 -0.00650 0.00652 0.00331
La3 0.00041 -0.00329 -0.00215
La4 -0.00037 0.00079 0.00007
Ce1 -0.00011 -0.00385 -0.00057
Ce2 0.00086 0.00181 0.00082
Pb1 0.00102 -0.00059 0.00055
Pb2 0.00067 -0.00045 -0.00131
Pb3 -0.00068 -0.00259 0.00341
Pb4 -0.00343 -0.00193 0.00172
Pb5 0.00168 -0.00207 0.00019
Pb6 0.00069 0.00139 0.00250

Br3 moved by 0.00008 0.01500 0.00000
Zn1 -0.00605 0.00189 0.00301
Zn2 -0.00010 0.00016 -0.00040
Zn3 -0.00028 -0.00171 -0.00066
Zn4 0.00176 -0.00002 0.00235
Zn5 -0.00230 -0.00086 -0.00146
Zn6 0.00150 0.00196 -0.00032
Br1 0.00392 0.00476 -0.00015
Br2 0.00001 -0.00036 0.00041
Br3 0.02376 -0.05356 -0.00934
Br4 0.00048 0.00114 0.00401
Br5 0.00156 -0.00153 0.00000
Br6 -0.00461 0.00976 0.00296
Br7 0.00015 0.00148 -0.00018
Br8 -0.00071 0.00099 0.00134
Br9 -0.00078 0.00332 0.00054
Br10 -0.00042 0.00089 0.00065
Br11 -0.00051 0.00089 -0.00171
Br12 0.00319 -0.00284 -0.00058
Br13 -0.00022 -0.00092 0.00133
Br14 0.00078 0.00019 0.00070
Br15 -0.00191 0.00044 0.00021
Br16 0.00023 0.00053 0.00086
Br17 -0.00245 0.00003 -0.00034
Br18 0.00030 0.00067 -0.00135
Br19 -0.00104 0.00039 0.00036
Br20 -0.00118 0.00145 -0.00037
Br21 -0.00092 0.00099 0.00009
Br22 0.00082 0.00112 0.00318
Br23 0.00155 0.00170 0.00012
Br24 0.00142 0.00135 -0.00153
Br25 -0.00014 -0.00195 0.00033
Br26 0.00198 -0.00168 -0.00048
Br27 -0.00025 0.00642 -0.00158
Br28 0.00195 0.00146 -0.00057
Br29 -0.00046 -0.00045 0.00015
Br30 -0.00167 0.00539 -0.00632
Br31 -0.00133 0.00003 -0.00122
Br32 -0.00038 0.00048 -0.00096
Br33 0.00070 0.00079 -0.00123
Br34 -0.00071 0.00215 0.00003
Br35 -0.00012 0.00036 -0.00034
Br36 0.00076 0.00025 0.00381
Br37 -0.00094 0.00083 0.00123
Br38 -0.00223 0.00197 0.00130
Br39 -0.00171 0.00110 -0.00047
Br40 -0.00343 -0.00279 -0.00015
Br41 -0.00010 0.00332 -0.00117
Br42 0.00042 -0.00013 0.00050
La1 0.00105 -0.00390 0.00033
La2 -0.00908 0.02719 0.00232
La3 0.00050 -0.00331 -0.00289
La4 -0.00053 0.00028 0.00037
Ce1 -0.00011 -0.00387 -0.00080
Ce2 0.00092 0.00187 0.00010
Pb1 0.00097 -0.00123 -0.00025
Pb2 0.00068 -0.00005 -0.00098
Pb3 -0.00028 -0.00536 0.00289
Pb4 -0.00332 -0.00251 0.00216
Pb5 0.00165 -0.00230 0.00001
Pb6 -0.00277 0.00131 0.00008

Br3 moved by -0.00008 -0.01500 0.00000
Zn1 0.00240 -0.00331 -0.00373
Zn2 0.00404 -0.00140 -0.00234
Zn3 -0.00064 -0.00174 -0.00130
Zn4 0.00193 -0.00010 0.00038
Zn5 -0.00251 -0.00135 -0.00175
Zn6 -0.00047 -0.00018 0.00069
Br1 -0.00325 -0.00562 0.00060
Br2 -0.00002 0.00099 0.00010
Br3 -0.01929 0.05160 0.00632
Br4 0.00029 -0.00144 -0.00575
Br5 0.00083 0.00017 0.00013
Br6 0.00479 -0.00764 -0.00533
Br7 0.00022 0.00061 0.00001
Br8 -0.00072 0.00122 0.00179
Br9 -0.00016 -0.00156 0.00284
Br10 -0.00055 0.00101 -0.00004
Br11 0.00105 -0.00431 0.00213
Br12 0.00308 -0.00246 -0.00041
Br13 -0.00132 -0.00139 0.00033
Br14 0.00139 -0.00045 0.00076
Br15 -0.00159 0.00051 0.00004
Br16 0.00044 0.00083 0.00043
Br17 -0.00245 0.00014 -0.00026
Br18 -0.00017 -0.00020 -0.00102
Br19 -0.00118 0.00030 0.00087
Br20 -0.00113 0.00098 -0.00018
Br21 -0.00053 0.00076 -0.00036
Br22 0.00073 0.00094 0.00326
Br23 0.00120 0.00180 -0.00009
Br24 0.00121 -0.00080 -0.00192
Br25 0.00004 -0.00202 -0.00064
Br26 0.00190 -0.00100 -0.00047
Br27 -0.00680 -0.00452 -0.00063
Br28 0.00064 -0.00065 -0.00111
Br29 0.00006 -0.00098 0.00027
Br30 0.00214 -0.00309 0.00698
Br31 -0.00104 0.00015 -0.00108
Br32 -0.00018 0.00008 -0.00061
Br33 0.00078 0.00105 -0.00062
Br34 -0.00078 0.00235 -0.00051
Br35 -0.00087 -0.00006 -0.00036
Br36 0.00326 0.00154 -0.00149
Br37 -0.00049 0.00030 0.00077
Br38 0.00286 -0.00057 -0.00135
Br39 -0.00119 0.00129 -0.00079
Br40 0.00171 0.00075 -0.00025
Br41 0.00003 0.00246 -0.00073
Br42 0.00034 -0.00004 -0.00103
La1 0.00117 0.00033 -0.00058
La2 0.00634 -0.02304 -0.00026
La3 0.00095 -0.00066 0.00295
La4 -0.00135 0.00117 0.00041
Ce1 0.00100 -0.00238 0.00128
Ce2 0.00105 0.00157 0.00010
Pb1 0.00096 -0.00049 0.00119
Pb2 -0.00006 -0.00134 0.00029
Pb3 0.00138 0.00233 0.00126
Pb4 -0.00092 0.00078 -0.00108
Pb5 0.00103 -0.00159 0.00177
Pb6 -0.00155 -0.00163 0.00013

Br3 moved by 0.00318 0.00567 0.01352
Zn1 -0.03569 0.00552 0.03338
Zn2 0.00186 0.00050 0.00029
Zn3 -0.00022 -0.00148 -0.00076
Zn4 0.00189 0.00001 0.00147
Zn5 -0.00252 -0.00105 -0.00191
Zn6 0.00251 0.00232 -0.00074
Br1 0.00211 0.00224 -0.00055
Br2 0.00357 0.00064 0.00321
Br3 0.03907 -0.02277 -0.05867
Br4 0.00010 0.00347 0.00566
Br5 0.00007 -0.00085 -0.00003
Br6 -0.00330 0.00651 0.00087
Br7 0.00016 0.00125 -0.00020
Br8 -0.00079 0.00092 0.00141
Br9 -0.00063 0.00259 0.00057
Br10 -0.00047 0.00094 0.00073
Br11 0.00054 -0.00222 0.00034
Br12 0.00313 -0.00281 -0.00054
Br13 -0.00008 -0.00084 0.00120
Br14 0.00082 0.00011 0.00050
Br15 -0.00175 0.00056 0.00035
Br16 0.00020 0.00044 0.00118
Br17 -0.00249 -0.00003 -0.00020
Br18 0.00019 0.00030 -0.00068
Br19 -0.00169 0.00011 0.00120
Br20 -0.00119 0.00122 -0.00024
Br21 -0.00104 0.00109 0.00020
Br22 0.00079 0.00110 0.00342
Br23 0.00156 0.00180 0.00015
Br24 0.00130 0.00089 -0.00178
Br25 -0.00025 -0.00192 0.00068
Br26 0.00175 -0.00180 -0.00047
Br27 -0.00204 0.00356 -0.00157
Br28 0.00168 0.00102 -0.00091
Br29 -0.00015 -0.00071 0.00027
Br30 0.00171 -0.00281 0.00160
Br31 -0.00122 0.00004 -0.00107
Br32 -0.00032 0.00043 -0.00121
Br33 0.00080 0.00088 -0.00092
Br34 -0.00067 0.00225 0.00019
Br35 -0.00015 0.00036 -0.00042
Br36 -0.00079 0.00154 0.00962
Br37 -0.00097 0.00080 0.00130
Br38 -0.00101 0.00148 0.00070
Br39 -0.00198 0.00139 -0.00052
Br40 -0.00340 -0.00165 -0.00093
Br41 0.00006 0.00303 -0.00093
Br42 0.00041 0.00008 0.00085
La1 0.00130 -0.00274 0.00044
La2 -0.00273 0.00604 0.00418
La3 0.00101 -0.00408 -0.00184
La4 -0.00066 0.00068 0.00029
Ce1 -0.00019 -0.00425 -0.00110
Ce2 0.00084 0.00153 -0.00138
Pb1 0.00097 -0.00124 -0.00009
Pb2 0.00072 -0.00003 -0.00154
Pb3 -0.00012 -0.00359 0.00319
Pb4 -0.00199 -0.00055 0.00076
Pb5 0.00166 -0.00234 -0.00015
Pb6 -0.00229 0.00009 0.00114

Br3 moved by -0.00318 -0.00567 -0.01352
Zn1 0.03385 -0.00715 -0.03505
Zn2 0.00206 -0.00177 -0.00304
Zn3 -0.00069 -0.00196 -0.00119
Zn4 0.00179 -0.00014 0.00127
Zn5 -0.00229 -0.00116 -0.00130
Zn6 -0.00151 -0.00058 0.00112
Br1 -0.00152 -0.00323 0.00100
Br2 -0.00343 0.00000 -0.00260
Br3 -0.03726 0.02237 0.05693
Br4 0.00065 -0.00366 -0.00730
Br5 0.00236 -0.00051 0.00015
Br6 0.00347 -0.00437 -0.00318
Br7 0.00021 0.00083 0.00003
Br8 -0.00064 0.00129 0.00172
Br9 -0.00030 -0.00084 0.00282
Br10 -0.00052 0.00097 -0.00012
Br11 -0.00003 -0.00113 0.00000
Br12 0.00314 -0.00249 -0.00046
Br13 -0.00150 -0.00147 0.00044
Br14 0.00134 -0.00037 0.00097
Br15 -0.00176 0.00040 -0.00010
Br16 0.00047 0.00093 0.00012
Br17 -0.00241 0.00020 -0.00040
Br18 -0.00007 0.00017 -0.00167
Br19 -0.00055 0.00058 0.00003
Br20 -0.00112 0.00120 -0.00031
Br21 -0.00042 0.00067 -0.00048
Br22 0.00076 0.00097 0.00302
Br23 0.00117 0.00171 -0.00013
Br24 0.00133 -0.00035 -0.00166
Br25 0.00014 -0.00205 -0.00101
Br26 0.00214 -0.00086 -0.00048
Br27 -0.00491 -0.00152 -0.00064
Br28 0.00091 -0.00022 -0.00079
Br29 -0.00025 -0.00073 0.00016
Br30 -0.00121 0.00511 -0.00084
Br31 -0.00115 0.00014 -0.00122
Br32 -0.00024 0.00014 -0.00035
Br33 0.00067 0.00097 -0.00093
Br34 -0.00083 0.00224 -0.00067
Br35 -0.00084 -0.00006 -0.00027
Br36 0.00487 0.00022 -0.00755
Br37 -0.00046 0.00033 0.00069
Br38 0.00170 -0.00010 -0.00079
Br39 -0.00091 0.00099 -0.00074
Br40 0.00174 -0.00038 0.00052
Br41 -0.00013 0.00275 -0.00096
Br42 0.00035 -0.00025 -0.00138
La1 0.00091 -0.00081 -0.00070
La2 0.00067 -0.00337 -0.00233
La3 0.00044 0.00015 0.00190
La4 -0.00123 0.00077 0.00048
Ce1 0.00111 -0.00203 0.00158
Ce2 0.00115 0.00186 0.00157
Pb1 0.00096 -0.00047 0.00103
Pb2 -0.00011 -0.00137 0.00085
Pb3 0.00123 0.00059 0.00095
Pb4 -0.00224 -0.00117 0.00030
Pb5 0.00102 -0.00155 0.00196
Pb6 -0.00205 -0.00045 -0.00095

Br4 moved by 0.01500 0.00001 -0.00003
Zn1 -0.00146 -0.00088 -0.00063
Zn2 0.00200 -0.00127 -0.00178
Zn3 -0.00112 -0.00193 -0.00100
Zn4 0.00202 -0.00036 0.00167
Zn5 -0.00225 -0.00161 -0.00204
Zn6 0.00047 0.00079 0.00005
Br1 -0.00023 -0.00033 -0.00062
Br2 0.00261 -0.00063 -0.00090
Br3 0.00101 -0.00010 -0.00147
Br4 -0.02549 -0.00357 -0.00963
Br5 0.00119 -0.00074 -0.00008
Br6 0.00004 0.00123 -0.00115
Br7 0.00053 0.00105 -0.00019
Br8 -0.00056 0.00118 0.00149
Br9 -0.00047 0.00005 0.00196
Br10 0.00055 0.00053 0.00647
Br11 0.00025 -0.00165 -0.00007
Br12 0.00298 -0.00322 -0.00023
Br13 -0.00076 -0.00090 0.00132
Br14 0.00097 -0.00033 0.00103
Br15 0.00014 0.00056 -0.00034
Br16 0.00145 0.00294 -0.00158
Br17 -0.00220 -0.00004 -0.00036
Br18 0.00021 0.00009 -0.00086
Br19 -0.00017 0.00145 0.00055
Br20 -0.00109 0.00151 -0.00049
Br21 0.00004 -0.00164 -0.00268
Br22 0.00048 0.00166 0.00342
Br23 0.01140 0.00506 0.00133
Br24 0.00144 0.00022 -0.00182
Br25 -0.00001 -0.00172 0.00022
Br26 0.00205 -0.00120 -0.00052
Br27 -0.00353 0.00105 -0.00111
Br28 -0.00007 0.00147 -0.00212
Br29 -0.00038 -0.00087 0.00030
Br30 0.00039 0.00129 0.00222
Br31 -0.00140 0.00033 -0.00106
Br32 -0.00013 0.00038 -0.00085
Br33 0.00085 0.00108 -0.00060
Br34 -0.00078 0.00240 0.00086
Br35 -0.00041 0.00009 -0.00022
Br36 0.00201 0.00095 0.00124
Br37 -0.00036 0.00028 0.00036
Br38 0.00278 -0.00146 0.00098
Br39 -0.00140 0.00118 -0.00067
Br40 0.00028 -0.00020 0.00047
Br41 0.00048 0.00357 -0.00111
Br42 0.00060 -0.00014 -0.00010
La1 0.00083 -0.00095 -0.00033
La2 0.00422 -0.00104 0.01032
La3 0.00031 -0.00182 -0.00018
La4 -0.00075 0.00090 0.00147
Ce1 0.00332 -0.00354 -0.00046
Ce2 -0.00189 0.00343 -0.00109
Pb1 0.00159 -0.00084 -0.00072
Pb2 0.00305 0.00127 -0.00338
Pb3 0.00043 -0.00169 0.00263
Pb4 -0.00189 -0.00051 -0.00004
Pb5 -0.00047 -0.00242 0.00067
Pb6 -0.00372 -0.00036 0.00147

Br4 moved by -0.01500 -0.00001 0.00003
Zn1 -0.00205 -0.00064 -0.00021
Zn2 0.00196 0.00002 -0.00097
Zn3 0.00019 -0.00151 -0.00095
Zn4 0.00167 0.00024 0.00107
Zn5 -0.00256 -0.00060 -0.00116
Zn6 0.00055 0.00096 0.00034
Br1 0.00080 -0.00067 0.00107
Br2 -0.00248 0.00123 0.00142
Br3 0.00240 -0.00028 -0.00109
Br4 0.02593 0.00325 0.00759
Br5 0.00130 -0.00059 0.00019
Br6 0.00007 0.00096 -0.00115
Br7 -0.00017 0.00104 0.00003
Br8 -0.00087 0.00103 0.00164
Br9 -0.00046 0.00168 0.00144
Br10 -0.00155 0.00139 -0.00581
Br11 0.00026 -0.00170 0.00041
Br12 0.00329 -0.00210 -0.00077
Br13 -0.00079 -0.00142 0.00034
Br14 0.00119 0.00008 0.00044
Br15 -0.00369 0.00038 0.00062
Br16 -0.00078 -0.00158 0.00287
Br17 -0.00270 0.00021 -0.00024
Br18 -0.00009 0.00038 -0.00150
Br19 -0.00206 -0.00079 0.00067
Br20 -0.00122 0.00091 -0.00006
Br21 -0.00146 0.00340 0.00242
Br22 0.00107 0.00040 0.00301
Br23 -0.00832 -0.00142 -0.00124
Br24 0.00119 0.00032 -0.00162
Br25 -0.00010 -0.00225 -0.00053
Br26 0.00184 -0.00147 -0.00043
Br27 -0.00341 0.00101 -0.00111
Br28 0.00265 -0.00074 0.00047
Br29 -0.00002 -0.00056 0.00013
Br30 0.00012 0.00098 -0.00142
Br31 -0.00097 -0.00016 -0.00124
Br32 -0.00042 0.00020 -0.00071
Br33 0.00062 0.00076 -0.00124
Br34 -0.00072 0.00210 -0.00134
Br35 -0.00058 0.00020 -0.00047
Br36 0.00203 0.00083 0.00101
Br37 -0.00108 0.00085 0.00164
Br38 -0.00215 0.00289 -0.00111
Br39 -0.00149 0.00121 -0.00060
Br40 -0.00199 -0.00181 -0.00088
Br41 -0.00054 0.00221 -0.00078
Br42 0.00016 -0.00004 -0.00044
La1 0.00137 -0.00260 0.00008
La2 -0.00608 0.00363 -0.00852
La3 0.00114 -0.00212 0.00023
La4 -0.00114 0.00055 -0.00070
Ce1 -0.00243 -0.00266 0.00098
Ce2 0.00383 0.00002 0.00125
Pb1 0.00034 -0.00087 0.00166
Pb2 -0.00244 -0.00276 0.00281
Pb3 0.00070 -0.00131 0.00150
Pb4 -0.00234 -0.00121 0.00110
Pb5 0.00310 -0.00148 0.00111
Pb6 -0.00062 -0.00001 -0.00128

Br4 moved by 0.00008 0.01500 0.00000
Zn1 -0.00066 -0.00105 -0.00108
Zn2 0.00201 -0.00111 -0.00175
Zn3 -0.00189 -0.00284 -0.00141
Zn4 0.00194 -0.00182 0.00085
Zn5 -0.00223 -0.00182 -0.00207
Zn6 0.00058 0.00077 0.00001
Br1 0.00115 -0.00055 -0.00029
Br2 -0.00154 0.00038 0.00110
Br3 0.00052 0.00110 0.00237
Br4 -0.00320 -0.04143 0.00872
Br5 0.00115 -0.00081 -0.00002
Br6 0.00002 0.00186 -0.00145
Br7 0.00053 0.00108 -0.00016
Br8 -0.00069 0.00138 0.00182
Br9 -0.00056 0.00074 0.00143
Br10 -0.00063 -0.00102 -0.00056
Br11 0.00049 -0.00104 0.00036
Br12 0.00248 -0.00111 -0.00083
Br13 -0.00079 -0.00114 0.00097
Br14 0.00092 -0.00013 0.00046
Br15 -0.00033 -0.00018 0.00036
Br16 0.00200 0.00467 -0.00356
Br17 -0.00219 0.00028 -0.00029
Br18 0.00015 0.00024 -0.00143
Br19 0.00152 0.00296 0.00079
Br20 -0.00108 0.00220 -0.00023
Br21 -0.00399 0.00215 0.00323
Br22 0.00062 0.00209 0.00357
Br23 0.00567 0.00151 0.00038
Br24 0.00168 0.00024 -0.00226
Br25 -0.00006 -0.00159 0.00027
Br26 0.00217 -0.00114 -0.00062
Br27 -0.00364 0.00152 -0.00109
Br28 0.00247 0.01397 -0.00708
Br29 -0.00060 -0.00073 0.00006
Br30 0.00036 0.00100 -0.00176
Br31 -0.00159 0.00053 -0.00116
Br32 -0.00043 0.00029 -0.00122
Br33 0.00079 0.00115 -0.00105
Br34 -0.00077 0.00225 0.00174
Br35 -0.00047 0.00017 -0.00043
Br36 0.00193 0.00095 0.00152
Br37 0.00004 0.00001 -0.00054
Br38 -0.00111 0.00160 -0.00064
Br39 -0.00151 0.00106 -0.00053
Br40 -0.00050 -0.00121 0.00034
Br41 0.00103 0.00426 -0.00125
Br42 0.00038 -0.00033 0.00000
La1 0.00133 -0.00266 0.00040
La2 -0.00392 0.00897 -0.00892
La3 0.00026 -0.00160 0.00031
La4 -0.00064 0.00077 0.00307
Ce1 0.00238 0.00750 0.00240
Ce2 0.00146 0.00258 0.00067
Pb1 0.00128 -0.00015 0.00040
Pb2 0.00003 -0.00152 -0.00037
Pb3 -0.00110 -0.00300 0.00446
Pb4 -0.00226 -0.00139 0.00119
Pb5 0.00167 -0.00219 0.00059
Pb6 -0.00264 0.00133 0.00017

Br4 moved by -0.00008 -0.01500 0.00000
Zn1 -0.00286 -0.00048 0.00023
Zn2 0.00195 -0.00015 -0.00101
Zn3 0.00099 -0.00059 -0.00053
Zn4 0.00175 0.00171 0.00189
Zn5 -0.00258 -0.00040 -0.00115
Zn6 0.00044 0.00099 0.00037
Br1 -0.00060 -0.00047 0.00076
Br2 0.00159 0.00027 -0.00056
Br3 0.00292 -0.00150 -0.00501
Br4 0.00383 0.04037 -0.01096
Br5 0.00133 -0.00052 0.00014
Br6 0.00009 0.00034 -0.00086
Br7 -0.00016 0.00101 -0.00001
Br8 -0.00074 0.00083 0.00131
Br9 -0.00037 0.00096 0.00198
Br10 -0.00036 0.00292 0.00113
Br11 0.00002 -0.00230 -0.00003
Br12 0.00381 -0.00422 -0.00014
Br13 -0.00075 -0.00117 0.00070
Br14 0.00125 -0.00013 0.00102
Br15 -0.00318 0.00114 -0.00012
Br16 -0.00135 -0.00334 0.00489
Br17 -0.00272 -0.00010 -0.00031
Br18 -0.00003 0.00023 -0.00093
Br19 -0.00383 -0.00237 0.00043
Br20 -0.00124 0.00021 -0.00032
Br21 0.00251 -0.00040 -0.00347
Br22 0.00093 -0.00002 0.00286
Br23 -0.00291 0.00198 -0.00035
Br24 0.00095 0.00031 -0.00119
Br25 -0.00005 -0.00239 -0.00060
Br26 0.00171 -0.00153 -0.00033
Br27 -0.00330 0.00054 -0.00112
Br28 0.00014 -0.01274 0.00521
Br29 0.00020 -0.00070 0.00037
Br30 0.00015 0.00127 0.00258
Br31 -0.00078 -0.00036 -0.00113
Br32 -0.00012 0.00028 -0.00034
Br33 0.00069 0.00070 -0.00079
Br34 -0.00073 0.00225 -0.00219
Br35 -0.00052 0.00012 -0.00027
Br36 0.00212 0.00083 0.00073
Br37 -0.00149 0.00112 0.00255
Br38 0.00180 -0.00023 0.00054
Br39 -0.00138 0.00132 -0.00074
Br40 -0.00118 -0.00077 -0.00073
Br41 -0.00109 0.00153 -0.00066
Br42 0.00038 0.00015 -0.00054
La1 0.00087 -0.00087 -0.00065
La2 0.00191 -0.00647 0.01064
La3 0.00120 -0.00234 -0.00025
La4 -0.00125 0.00068 -0.00233
Ce1 -0.00117 -0.01311 -0.00140
Ce2 0.00051 0.00083 -0.00048
Pb1 0.00065 -0.00156 0.00054
Pb2 0.00052 0.00008 -0.00018
Pb3 0.00220 0.00001 -0.00029
Pb4 -0.00197 -0.00033 -0.00014
Pb5 0.00101 -0.00169 0.00123
Pb6 -0.00169 -0.00171 0.00001

Br4 moved by 0.00318 0.00567 0.01352
Zn1 0.00056 -0.00157 -0.00262
Zn2 0.00154 -0.00229 -0.00241
Zn3 -0.00100 -0.00188 -0.00019
Zn4 0.00196 -0.00068 0.00272
Zn5 -0.00272 -0.00209 -0.00257
Zn6 0.00115 0.00088 -0.00087
Br1 -0.00300 -0.00183 0.00125
Br2 -0.00014 0.00045 -0.00124
Br3 -0.00124 0.00465 0.00515
Br4 -0.01418 -0.00798 -0.06104
Br5 0.00097 -0.00064 0.00017
Br6 -0.00023 0.00192 -0.00060
Br7 0.00032 0.00094 -0.00030
Br8 -0.00049 0.00147 0.00119
Br9 -0.00018 -0.00229 0.00280
Br10 0.00392 -0.00035 0.01282
Br11 0.00024 -0.00187 -0.00090
Br12 0.00344 -0.00321 -0.00074
Br13 -0.00066 -0.00038 0.00234
Br14 0.00101 -0.00055 0.00193
Br15 -0.00192 0.00068 -0.00040
Br16 -0.00095 -0.00215 0.00405
Br17 -0.00212 -0.00002 -0.00072
Br18 0.00007 -0.00019 -0.00035
Br19 0.00008 0.00131 -0.00055
Br20 -0.00100 0.00161 -0.00101
Br21 -0.00616 0.00448 0.00421
Br22 0.00051 0.00227 0.00340
Br23 0.00731 0.00262 -0.00094
Br24 0.00108 0.00013 -0.00124
Br25 -0.00034 -0.00182 0.00037
Br26 0.00159 -0.00137 -0.00008
Br27 -0.00330 0.00105 -0.00120
Br28 0.00045 0.00100 -0.00538
Br29 0.00025 -0.00102 0.00067
Br30 -0.00012 0.00141 0.00679
Br31 -0.00116 0.00016 -0.00063
Br32 -0.00001 0.00006 -0.00007
Br33 0.00114 0.00140 -0.00001
Br34 -0.00076 0.00245 0.00205
Br35 -0.00022 -0.00006 0.00018
Br36 0.00160 0.00111 0.00239
Br37 -0.00113 0.00073 0.00204
Br38 0.00311 -0.00142 -0.00108
Br39 -0.00179 0.00130 -0.00027
Br40 0.00157 0.00124 0.00079
Br41 0.00140 0.00478 -0.00158
Br42 0.00062 -0.00009 0.00005
La1 0.00006 -0.00059 -0.00010
La2 0.00700 -0.00372 0.02121
La3 0.00112 -0.00221 -0.00175
La4 -0.00106 0.00080 -0.00259
Ce1 0.00158 0.00076 0.00737
Ce2 -0.00132 0.00359 0.00113
Pb1 0.00152 -0.00124 -0.00288
Pb2 0.00113 0.00113 0.00365
Pb3 0.00064 -0.00074 0.00312
Pb4 -0.00147 0.00085 -0.00233
Pb5 0.00202 -0.00277 0.00283
Pb6 -0.00230 -0.00023 0.00198

Br4 moved by -0.00318 -0.00567 -0.01352
Zn1 -0.00411 0.00004 0.00180
Zn2 0.00243 0.00106 -0.00034
Zn3 0.00006 -0.00157 -0.00177
Zn4 0.00173 0.00053 0.00002
Zn5 -0.00209 -0.00013 -0.00064
Zn6 -0.00014 0.00087 0.00127
Br1 0.00363 0.00084 -0.00079
Br2 0.00013 0.00020 0.00182
Br3 0.00473 -0.00520 -0.00794
Br4 0.01504 0.00652 0.05972
Br5 0.00152 -0.00069 -0.00005
Br6 0.00035 0.00026 -0.00171
Br7 0.00005 0.00115 0.00013
Br8 -0.00094 0.00074 0.00195
Br9 -0.00076 0.00409 0.00058
Br10 -0.00474 0.00221 -0.01183
Br11 0.00026 -0.00148 0.00125
Br12 0.00282 -0.00208 -0.00025
Br13 -0.00089 -0.00193 -0.00068
Br14 0.00115 0.00029 -0.00046
Br15 -0.00155 0.00027 0.00063
Br16 0.00164 0.00356 -0.00280
Br17 -0.00278 0.00019 0.00012
Br18 0.00006 0.00066 -0.00202
Br19 -0.00229 -0.00062 0.00178
Br20 -0.00131 0.00082 0.00047
Br21 0.00461 -0.00266 -0.00441
Br22 0.00103 -0.00019 0.00303
Br23 -0.00452 0.00087 0.00095
Br24 0.00155 0.00041 -0.00221
Br25 0.00023 -0.00215 -0.00069
Br26 0.00231 -0.00129 -0.00088
Br27 -0.00364 0.00101 -0.00102
Br28 0.00213 -0.00027 0.00372
Br29 -0.00066 -0.00042 -0.00025
Br30 0.00064 0.00085 -0.00608
Br31 -0.00122 0.00002 -0.00167
Br32 -0.00055 0.00051 -0.00149
Br33 0.00033 0.00045 -0.00185
Br34 -0.00074 0.00204 -0.00253
Br35 -0.00076 0.00035 -0.00088
Br36 0.00245 0.00066 -0.00015
Br37 -0.00030 0.00040 -0.00008
Br38 -0.00244 0.00280 0.00102
Br39 -0.00110 0.00108 -0.00100
Br40 -0.00331 -0.00327 -0.00119
Br41 -0.00144 0.00103 -0.00033
Br42 0.00013 -0.00009 -0.00060
La1 0.00217 -0.00297 -0.00017
La2 -0.00944 0.00687 -0.02081
La3 0.00032 -0.00172 0.00183
La4 -0.00082 0.00064 0.00340
Ce1 -0.00038 -0.00617 -0.00627
Ce2 0.00329 -0.00012 -0.00091
Pb1 0.00043 -0.00047 0.00382
Pb2 -0.00064 -0.00270 -0.00415
Pb3 0.00047 -0.00227 0.00099
Pb4 -0.00277 -0.00259 0.00343
Pb5 0.00066 -0.00111 -0.00101
Pb6 -0.00204 -0.00012 -0.00183

Br5 moved by 0.01500 0.00001 -0.00003
Zn1 0.06522 0.02434 -0.00117
Zn2 0.00020 0.00023 -0.00124
Zn3 -0.00073 -0.00180 -0.00136
Zn4 0.00192 -0.00011 0.00169
Zn5 -0.00296 -0.00077 -0.00140
Zn6 0.00236 0.00181 -0.00049
Br1 0.00095 -0.00340 -0.00157
Br2 -0.00057 -0.00055 -0.00001
Br3 0.01021 0.00010 -0.00467
Br4 0.00034 -0.00025 -0.00117
Br5 -0.09209 -0.03375 -0.00058
Br6 0.00225 0.00945 -0.00086
Br7 -0.00042 0.00156 -0.00027
Br8 -0.00022 0.00062 0.00200
Br9 -0.00004 0.00079 0.00161
Br10 -0.00061 0.00091 0.00048
Br11 0.00020 -0.00175 -0.00018
Br12 0.00308 -0.00280 -0.00049
Br13 0.00174 -0.00259 -0.00066
Br14 0.00100 0.00025 0.00038
Br15 -0.00162 0.00043 0.00030
Br16 0.00027 0.00068 0.00064
Br17 -0.00243 0.00004 -0.00022
Br18 0.00018 0.00028 -0.00079
Br19 -0.00089 0.00033 0.00072
Br20 -0.00111 0.00115 -0.00005
Br21 -0.00069 0.00082 -0.00003
Br22 0.00080 0.00102 0.00312
Br23 -0.00002 0.00232 0.00272
Br24 0.00107 0.00099 -0.00145
Br25 -0.00015 -0.00191 0.00034
Br26 0.00213 -0.00397 0.00192
Br27 -0.00301 0.00120 -0.00117
Br28 0.00159 0.00067 -0.00155
Br29 -0.00003 -0.00068 0.00022
Br30 0.00028 0.00085 0.00037
Br31 -0.00045 0.00014 -0.00195
Br32 0.00068 0.00299 -0.00083
Br33 0.00095 0.00094 -0.00086
Br34 -0.00055 0.00222 -0.00001
Br35 0.00004 0.00024 -0.00033
Br36 0.00531 0.00354 0.00606
Br37 -0.00098 0.00076 0.00112
Br38 0.00144 0.00119 -0.00007
Br39 -0.00231 0.00118 -0.00063
Br40 0.00533 -0.00041 0.00227
Br41 -0.00013 0.00310 -0.00098
Br42 0.00047 -0.00009 0.00071
La1 0.00044 -0.00263 -0.00013
La2 -0.00367 0.00323 0.00190
La3 0.00120 -0.00347 -0.00189
La4 0.00012 0.00021 0.00144
Ce1 0.00139 -0.00352 -0.00006
Ce2 0.00081 0.00223 -0.00109
Pb1 0.00083 -0.00065 0.00078
Pb2 0.00016 -0.00063 -0.00049
Pb3 0.00029 -0.00251 0.00366
Pb4 -0.00242 -0.00071 0.00042
Pb5 0.00119 -0.00227 0.00000
Pb6 0.00164 -0.00163 -0.00416

Br5 moved by -0.01500 -0.00001 0.00003
Zn1 -0.07334 -0.02845 0.00018
Zn2 0.00375 -0.00146 -0.00151
Zn3 -0.00019 -0.00164 -0.00060
Zn4 0.00176 -0.00001 0.00105
Zn5 -0.00186 -0.00143 -0.00180
Zn6 -0.00134 -0.00007 0.00088
Br1 -0.00038 0.00244 0.00205
Br2 0.00060 0.00119 0.00054
Br3 -0.00696 -0.00053 0.00217
Br4 0.00044 -0.00007 -0.00066
Br5 0.09912 0.03519 0.00096
Br6 -0.00214 -0.00731 -0.00144
Br7 0.00079 0.00052 0.00010
Br8 -0.00121 0.00158 0.00115
Br9 -0.00089 0.00094 0.00179
Br10 -0.00036 0.00099 0.00012
Br11 0.00030 -0.00160 0.00052
Br12 0.00319 -0.00250 -0.00050
Br13 -0.00319 0.00021 0.00226
Br14 0.00116 -0.00051 0.00109
Br15 -0.00189 0.00053 -0.00006
Br16 0.00040 0.00069 0.00065
Br17 -0.00248 0.00013 -0.00038
Br18 -0.00005 0.00019 -0.00158
Br19 -0.00133 0.00036 0.00050
Br20 -0.00120 0.00127 -0.00049
Br21 -0.00075 0.00093 -0.00025
Br22 0.00075 0.00104 0.00331
Br23 0.00279 0.00118 -0.00271
Br24 0.00156 -0.00045 -0.00200
Br25 0.00004 -0.00207 -0.00067
Br26 0.00178 0.00132 -0.00288
Br27 -0.00393 0.00085 -0.00105
Br28 0.00099 0.00013 -0.00014
Br29 -0.00037 -0.00076 0.00021
Br30 0.00024 0.00142 0.00041
Br31 -0.00191 0.00004 -0.00037
Br32 -0.00123 -0.00237 -0.00072
Br33 0.00052 0.00091 -0.00099
Br34 -0.00094 0.00227 -0.00048
Br35 -0.00103 0.00005 -0.00037
Br36 -0.00134 -0.00182 -0.00391
Br37 -0.00046 0.00037 0.00088
Br38 -0.00079 0.00017 -0.00001
Br39 -0.00058 0.00121 -0.00062
Br40 -0.00685 -0.00156 -0.00254
Br41 0.00006 0.00269 -0.00092
Br42 0.00029 -0.00009 -0.00126
La1 0.00178 -0.00091 -0.00015
La2 0.00166 -0.00065 -0.00007
La3 0.00025 -0.00047 0.00195
La4 -0.00200 0.00124 -0.00066
Ce1 -0.00051 -0.00273 0.00056
Ce2 0.00116 0.00121 0.00129
Pb1 0.00111 -0.00105 0.00018
Pb2 0.00045 -0.00078 -0.00019
Pb3 0.00081 -0.00049 0.00048
Pb4 -0.00181 -0.00101 0.00064
Pb5 0.00149 -0.00162 0.00181
Pb6 -0.00593 0.00116 0.00423

Br5 moved by 0.00008 0.01500 0.00000
Zn1 0.02485 0.00990 -0.00010
Zn2 0.00209 0.00014 -0.00097
Zn3 -0.00034 -0.00170 -0.00046
Zn4 0.00202 -0.00015 0.00164
Zn5 -0.00245 -0.00095 -0.00181
Zn6 0.00090 0.00228 -0.00149
Br1 -0.00405 0.00348 0.00165
Br2 -0.00045 -0.00105 -0.00033
Br3 0.00426 -0.00106 -0.00173
Br4 0.00031 -0.00031 -0.00081
Br5 -0.03331 -0.05535 -0.02285
Br6 0.00533 0.01651 -0.00093
Br7 -0.00034 0.00193 -0.00041
Br8 -0.00122 0.00180 0.00080
Br9 -0.00039 0.00114 0.00151
Br10 -0.00069 0.00089 0.00069
Br11 0.00017 -0.00161 -0.00001
Br12 0.00308 -0.00279 -0.00050
Br13 -0.00176 -0.00097 0.00098
Br14 0.00095 0.00018 0.00037
Br15 -0.00159 0.00036 0.00036
Br16 0.00032 0.00067 0.00076
Br17 -0.00236 -0.00004 -0.00032
Br18 0.00022 0.00045 -0.00079
Br19 -0.00109 0.00029 0.00061
Br20 -0.00125 0.00160 -0.00031
Br21 -0.00079 0.00080 0.00014
Br22 0.00075 0.00108 0.00332
Br23 -0.00071 0.00253 0.00387
Br24 0.00104 0.00142 -0.00134
Br25 -0.00008 -0.00189 0.00050
Br26 -0.00024 0.00141 -0.00436
Br27 -0.00336 0.00130 -0.00117
Br28 0.00176 0.00117 -0.00147
Br29 -0.00020 -0.00062 0.00019
Br30 0.00022 0.00097 -0.00001
Br31 -0.00094 0.00013 -0.00146
Br32 0.00089 0.00302 -0.00112
Br33 0.00072 0.00087 -0.00088
Br34 -0.00065 0.00223 0.00016
Br35 0.00009 0.00031 -0.00025
Br36 0.00399 0.00164 0.00370
Br37 -0.00104 0.00100 0.00121
Br38 0.00255 0.00213 -0.00003
Br39 -0.00177 0.00368 0.00360
Br40 0.00062 -0.00182 -0.00004
Br41 -0.00015 0.00318 -0.00096
Br42 0.00062 -0.00020 0.00093
La1 0.00097 -0.00360 0.00035
La2 -0.00083 0.00316 0.00147
La3 0.00026 -0.00362 -0.00295
La4 -0.00054 0.00029 0.00094
Ce1 0.00175 -0.00374 -0.00061
Ce2 0.00087 0.00257 -0.00114
Pb1 0.00100 -0.00106 0.00023
Pb2 0.00023 -0.00047 -0.00073
Pb3 -0.00023 -0.00498 0.00464
Pb4 -0.00207 -0.00113 0.00072
Pb5 0.00098 -0.00255 -0.00037
Pb6 0.00103 0.01516 0.01739

Br5 moved by -0.00008 -0.01500 0.00000
Zn1 -0.02927 -0.01143 -0.00077
Zn2 0.00188 -0.00140 -0.00177
Zn3 -0.00058 -0.00174 -0.00150
Zn4 0.00167 0.00003 0.00110
Zn5 -0.00236 -0.00126 -0.00141
Zn6 0.00012 -0.00054 0.00185
Br1 0.00454 -0.00440 -0.00114
Br2 0.00047 0.00168 0.00085
Br3 -0.00078 0.00067 -0.00089
Br4 0.00046 -0.00002 -0.00102
Br5 0.03664 0.05375 0.02237
Br6 -0.00536 -0.01465 -0.00138
Br7 0.00071 0.00016 0.00025
Br8 -0.00020 0.00038 0.00236
Br9 -0.00054 0.00059 0.00188
Br10 -0.00030 0.00102 -0.00007
Br11 0.00033 -0.00174 0.00036
Br12 0.00319 -0.00251 -0.00050
Br13 0.00022 -0.00133 0.00068
Br14 0.00121 -0.00043 0.00110
Br15 -0.00192 0.00059 -0.00011
Br16 0.00035 0.00070 0.00053
Br17 -0.00255 0.00022 -0.00028
Br18 -0.00010 0.00001 -0.00157
Br19 -0.00113 0.00040 0.00061
Br20 -0.00106 0.00083 -0.00023
Br21 -0.00066 0.00096 -0.00042
Br22 0.00081 0.00099 0.00312
Br23 0.00342 0.00099 -0.00381
Br24 0.00159 -0.00088 -0.00212
Br25 -0.00003 -0.00208 -0.00081
Br26 0.00408 -0.00405 0.00332
Br27 -0.00358 0.00077 -0.00104
Br28 0.00082 -0.00038 -0.00021
Br29 -0.00020 -0.00081 0.00023
Br30 0.00030 0.00130 0.00079
Br31 -0.00143 0.00005 -0.00083
Br32 -0.00139 -0.00235 -0.00044
Br33 0.00075 0.00098 -0.00096
Br34 -0.00085 0.00227 -0.00064
Br35 -0.00108 -0.00001 -0.00045
Br36 0.00005 0.00016 -0.00144
Br37 -0.00040 0.00013 0.00079
Br38 -0.00185 -0.00074 -0.00006
Br39 -0.00112 -0.00132 -0.00495
Br40 -0.00230 -0.00021 -0.00035
Br41 0.00007 0.00260 -0.00093
Br42 0.00014 0.00003 -0.00146
La1 0.00124 0.00003 -0.00060
La2 -0.00117 -0.00051 0.00037
La3 0.00120 -0.00033 0.00301
La4 -0.00134 0.00118 -0.00016
Ce1 -0.00081 -0.00253 0.00108
Ce2 0.00112 0.00083 0.00132
Pb1 0.00094 -0.00066 0.00071
Pb2 0.00038 -0.00093 0.00005
Pb3 0.00135 0.00198 -0.00052
Pb4 -0.00217 -0.00059 0.00035
Pb5 0.00170 -0.00135 0.00217
Pb6 -0.00519 -0.01513 -0.01642

Br5 moved by 0.00318 0.00567 0.01352
Zn1 0.01745 0.00611 0.00177
Zn2 0.00192 0.00003 -0.00018
Zn3 -0.00060 -0.00168 -0.00074
Zn4 0.00217 0.00004 0.00144
Zn5 -0.00255 -0.00110 -0.00214
Zn6 0.00160 0.00219 -0.00311
Br1 -0.00300 0.00180 0.00018
Br2 -0.00097 -0.00032 0.00703
Br3 0.00265 -0.00052 -0.00182
Br4 0.00023 -0.00031 -0.00077
Br5 -0.03264 -0.04958 -0.05841
Br6 0.00327 0.01131 -0.00259
Br7 -0.00046 0.00232 -0.00061
Br8 -0.00052 0.00084 0.00152
Br9 -0.00029 0.00107 0.00120
Br10 -0.00093 0.00098 0.00102
Br11 0.00015 -0.00167 -0.00011
Br12 0.00289 -0.00302 -0.00035
Br13 -0.00140 -0.00100 0.00053
Br14 0.00090 0.00026 0.00006
Br15 -0.00121 0.00041 0.00053
Br16 0.00017 0.00050 0.00121
Br17 -0.00223 -0.00025 -0.00022
Br18 0.00044 0.00020 -0.00003
Br19 -0.00100 0.00035 0.00074
Br20 -0.00120 0.00144 -0.00012
Br21 -0.00084 0.00077 0.00035
Br22 0.00071 0.00108 0.00359
Br23 -0.00160 0.00302 0.00567
Br24 0.00118 0.00103 -0.00171
Br25 -0.00011 -0.00166 0.00130
Br26 0.00358 -0.00620 0.00278
Br27 -0.00328 0.00132 -0.00125
Br28 0.00186 0.00114 -0.00156
Br29 -0.00003 -0.00075 0.00031
Br30 0.00028 0.00095 -0.00045
Br31 -0.00153 -0.00009 -0.00065
Br32 0.00031 0.00205 -0.00213
Br33 0.00088 0.00091 -0.00079
Br34 -0.00053 0.00232 0.00051
Br35 0.00009 0.00048 -0.00034
Br36 0.00665 0.00373 0.00755
Br37 -0.00113 0.00119 0.00135
Br38 0.00368 0.00272 -0.00003
Br39 -0.00216 0.00669 0.00672
Br40 0.00290 -0.00124 0.00101
Br41 -0.00019 0.00327 -0.00089
Br42 0.00072 -0.00010 0.00165
La1 0.00061 -0.00363 0.00122
La2 -0.00160 0.00277 0.00242
La3 0.00014 -0.00511 -0.00260
La4 0.00057 0.00104 0.00123
Ce1 0.00243 -0.00416 -0.00135
Ce2 0.00034 0.00258 -0.00350
Pb1 0.00119 -0.00137 0.00015
Pb2 0.00029 -0.00023 -0.00136
Pb3 0.00016 -0.00441 0.00491
Pb4 -0.00321 -0.00051 0.00098
Pb5 0.00078 -0.00302 -0.00139
Pb6 0.00205 0.02300 0.03027

Br5 moved by -0.00318 -0.00567 -0.01352
Zn1 -0.02164 -0.00787 -0.00234
Zn2 0.00205 -0.00129 -0.00256
Zn3 -0.00031 -0.00176 -0.00120
Zn4 0.00152 -0.00017 0.00130
Zn5 -0.00226 -0.00112 -0.00108
Zn6 -0.00058 -0.00044 0.00349
Br1 0.00356 -0.00280 0.00027
Br2 0.00097 0.00095 -0.00633
Br3 0.00089 0.00010 -0.00081
Br4 0.00055 -0.00002 -0.00107
Br5 0.03544 0.04688 0.05651
Br6 -0.00315 -0.00911 0.00034
Br7 0.00082 -0.00022 0.00044
Br8 -0.00091 0.00137 0.00160
Br9 -0.00065 0.00067 0.00219
Br10 -0.00007 0.00093 -0.00040
Br11 0.00036 -0.00168 0.00045
Br12 0.00339 -0.00228 -0.00065
Br13 -0.00016 -0.00130 0.00115
Br14 0.00126 -0.00051 0.00141
Br15 -0.00229 0.00054 -0.00027
Br16 0.00050 0.00086 0.00009
Br17 -0.00267 0.00042 -0.00038
Br18 -0.00032 0.00026 -0.00232
Br19 -0.00122 0.00034 0.00048
Br20 -0.00111 0.00100 -0.00043
Br21 -0.00062 0.00099 -0.00063
Br22 0.00084 0.00098 0.00285
Br23 0.00428 0.00052 -0.00556
Br24 0.00145 -0.00048 -0.00173
Br25 0.00000 -0.00231 -0.00162
Br26 0.00028 0.00362 -0.00375
Br27 -0.00366 0.00075 -0.00097
Br28 0.00074 -0.00034 -0.00014
Br29 -0.00037 -0.00068 0.00011
Br30 0.00024 0.00131 0.00123
Br31 -0.00084 0.00027 -0.00164
Br32 -0.00085 -0.00144 0.00055
Br33 0.00060 0.00094 -0.00106
Br34 -0.00096 0.00218 -0.00098
Br35 -0.00108 -0.00018 -0.00035
Br36 -0.00270 -0.00199 -0.00538
Br37 -0.00030 -0.00006 0.00064
Br38 -0.00295 -0.00132 -0.00006
Br39 -0.00070 -0.00454 -0.00830
Br40 -0.00448 -0.00077 -0.00135
Br41 0.00012 0.00252 -0.00100
Br42 0.00004 -0.00007 -0.00217
La1 0.00160 0.00004 -0.00146
La2 -0.00043 -0.00011 -0.00057
La3 0.00131 0.00118 0.00262
La4 -0.00246 0.00042 -0.00045
Ce1 -0.00148 -0.00212 0.00181
Ce2 0.00165 0.00082 0.00367
Pb1 0.00073 -0.00035 0.00078
Pb2 0.00032 -0.00117 0.00068
Pb3 0.00096 0.00139 -0.00075
Pb4 -0.00102 -0.00121 0.00008
Pb5 0.00189 -0.00088 0.00318
Pb6 -0.00610 -0.02168 -0.02815

Br6 moved by 0.01500 0.00001 -0.00003
Zn1 0.00340 -0.01692 -0.00023
Zn2 0.00129 -0.00073 -0.00125
Zn3 -0.00063 -0.00165 -0.00165
Zn4 0.00182 0.00003 0.00138
Zn5 -0.00257 -0.00102 -0.00154
Zn6 0.00201 0.00080 0.00014
Br1 -0.00005 -0.00021 0.00028
Br2 -0.00003 0.00024 0.00037
Br3 0.00467 -0.00490 -0.00375
Br4 0.00037 -0.00019 -0.00122
Br5 0.00342 0.00468 0.00087
Br6 -0.02786 0.01139 -0.00477
Br7 -0.00089 0.00092 -0.00006
Br8 0.00216 0.00143 0.00426
Br9 -0.00036 0.00064 0.00181
Br10 -0.00051 0.00101 0.00031
Br11 0.00041 -0.00157 -0.00088
Br12 0.00314 -0.00265 -0.00049
Br13 -0.00077 -0.00121 0.00078
Br14 0.00526 -0.00245 -0.00002
Br15 -0.00175 0.00050 0.00014
Br16 0.00037 0.00072 0.00053
Br17 -0.00250 0.00013 -0.00021
Br18 0.00002 0.00021 -0.00119
Br19 -0.00090 0.00045 0.00077
Br20 -0.00110 0.00099 -0.00015
Br21 -0.00058 0.00088 -0.00027
Br22 0.00077 0.00099 0.00320
Br23 0.00120 0.00182 0.00016
Br24 0.00051 -0.00108 -0.00260
Br25 -0.00023 -0.00195 -0.00024
Br26 0.00176 -0.00162 -0.00058
Br27 -0.00285 0.00121 -0.00120
Br28 0.00187 0.00094 -0.00197
Br29 0.00009 -0.00056 0.00009
Br30 0.00026 0.00100 0.00060
Br31 -0.00108 0.00007 -0.00120
Br32 -0.00021 0.00036 -0.00066
Br33 0.00078 0.00083 -0.00094
Br34 -0.00069 0.00223 -0.00025
Br35 0.00379 0.00110 0.00275
Br36 0.00230 -0.00265 0.00583
Br37 -0.00075 0.00074 0.00092
Br38 0.00058 0.00065 -0.00006
Br39 -0.00091 0.00264 -0.00306
Br40 -0.00051 -0.00094 -0.00020
Br41 -0.00011 0.00289 -0.00099
Br42 0.00047 -0.00002 -0.00041
La1 0.00067 -0.00157 -0.00092
La2 -0.00153 0.00226 0.00074
La3 0.00361 -0.00081 0.00685
La4 -0.00128 0.00106 0.00096
Ce1 0.00066 -0.00318 0.00060
Ce2 0.00107 0.00155 -0.00005
Pb1 -0.00066 -0.00067 0.00082
Pb2 0.00019 -0.00085 -0.00024
Pb3 0.00476 0.00534 -0.00244
Pb4 -0.00172 -0.00076 0.00052
Pb5 0.00137 -0.00190 0.00092
Pb6 -0.00202 -0.00063 -0.00089

Br6 moved by -0.01500 -0.00001 0.00003
Zn1 -0.00666 0.01546 -0.00061
Zn2 0.00267 -0.00052 -0.00149
Zn3 -0.00029 -0.00179 -0.00032
Zn4 0.00187 -0.00015 0.00135
Zn5 -0.00225 -0.00119 -0.00168
Zn6 -0.00098 0.00096 0.00024
Br1 0.00063 -0.00080 0.00018
Br2 0.00006 0.00041 0.00018
Br3 -0.00127 0.00454 0.00120
Br4 0.00040 -0.00012 -0.00061
Br5 -0.00097 -0.00600 -0.00075
Br6 0.02744 -0.00921 0.00228
Br7 0.00127 0.00116 -0.00010
Br8 -0.00349 0.00079 -0.00102
Br9 -0.00056 0.00109 0.00158
Br10 -0.00048 0.00091 0.00030
Br11 0.00010 -0.00178 0.00122
Br12 0.00314 -0.00265 -0.00051
Br13 -0.00078 -0.00111 0.00089
Br14 -0.00297 0.00210 0.00145
Br15 -0.00176 0.00046 0.00011
Br16 0.00031 0.00065 0.00076
Br17 -0.00241 0.00005 -0.00039
Br18 0.00011 0.00026 -0.00116
Br19 -0.00131 0.00024 0.00046
Br20 -0.00121 0.00142 -0.00040
Br21 -0.00087 0.00088 0.00000
Br22 0.00078 0.00107 0.00324
Br23 0.00153 0.00169 -0.00012
Br24 0.00211 0.00165 -0.00085
Br25 0.00012 -0.00202 -0.00008
Br26 0.00212 -0.00105 -0.00037
Br27 -0.00412 0.00084 -0.00101
Br28 0.00072 -0.00013 0.00027
Br29 -0.00049 -0.00088 0.00033
Br30 0.00026 0.00126 0.00018
Br31 -0.00129 0.00011 -0.00110
Br32 -0.00035 0.00021 -0.00090
Br33 0.00069 0.00102 -0.00091
Br34 -0.00080 0.00227 -0.00023
Br35 -0.00488 -0.00085 -0.00354
Br36 0.00177 0.00443 -0.00359
Br37 -0.00070 0.00039 0.00108
Br38 0.00011 0.00072 -0.00002
Br39 -0.00199 -0.00024 0.00176
Br40 -0.00118 -0.00106 -0.00018
Br41 0.00004 0.00289 -0.00091
Br42 0.00029 -0.00016 -0.00010
La1 0.00154 -0.00198 0.00066
La2 -0.00046 0.00036 0.00110
La3 -0.00207 -0.00310 -0.00665
La4 -0.00061 0.00039 -0.00018
Ce1 0.00028 -0.00308 -0.00013
Ce2 0.00092 0.00182 0.00023
Pb1 0.00259 -0.00105 0.00012
Pb2 0.00042 -0.00056 -0.00044
Pb3 -0.00355 -0.00840 0.00664
Pb4 -0.00251 -0.00096 0.00055
Pb5 0.00131 -0.00199 0.00088
Pb6 -0.00232 0.00027 0.00108

Br6 moved by 0.00008 0.01500 0.00000
Zn1 -0.01571 0.04251 -0.00123
Zn2 0.00209 0.00066 -0.00162
Zn3 -0.00045 -0.00141 -0.00105
Zn4 0.00191 0.00008 0.00199
Zn5 -0.00233 -0.00112 -0.00107
Zn6 -0.00188 -0.00102 0.00178
Br1 -0.00016 0.00180 0.00012
Br2 -0.00004 0.00023 0.00100
Br3 -0.00456 0.00856 0.00256
Br4 0.00052 0.00059 -0.00034
Br5 0.00974 0.01508 0.00293
Br6 0.01102 -0.09988 0.00098
Br7 -0.00228 0.00159 -0.00033
Br8 -0.00031 0.00070 0.00199
Br9 0.00064 0.00193 0.00206
Br10 -0.00051 0.00107 0.00033
Br11 0.00021 -0.00240 -0.00055
Br12 0.00308 -0.00279 -0.00058
Br13 -0.00078 -0.00167 0.00057
Br14 -0.00153 0.00076 0.00130
Br15 -0.00168 0.00047 0.00021
Br16 0.00036 0.00076 0.00080
Br17 -0.00244 -0.00001 -0.00025
Br18 0.00022 0.00028 -0.00094
Br19 -0.00113 0.00033 0.00071
Br20 -0.00118 0.00094 -0.00045
Br21 -0.00053 0.00099 -0.00044
Br22 0.00072 0.00098 0.00284
Br23 0.00089 0.00215 0.00062
Br24 0.00048 0.01323 0.00529
Br25 0.00011 -0.00195 -0.00088
Br26 0.00212 0.00048 -0.00026
Br27 -0.00330 0.00032 -0.00101
Br28 0.00402 0.00415 -0.00719
Br29 -0.00031 -0.00065 0.00034
Br30 0.00034 0.00192 0.00002
Br31 -0.00115 0.00032 -0.00124
Br32 0.00003 0.00129 -0.00083
Br33 0.00068 0.00130 -0.00083
Br34 -0.00096 0.00197 -0.00074
Br35 0.00192 -0.00024 0.00092
Br36 -0.00166 0.00762 -0.01045
Br37 -0.00107 0.00059 0.00135
Br38 0.00055 0.00134 0.00005
Br39 -0.00017 0.00097 -0.00284
Br40 -0.00119 -0.00086 -0.00004
Br41 -0.00019 0.00287 -0.00111
Br42 0.00075 -0.00100 0.00094
La1 0.00177 -0.00166 0.00009
La2 -0.00082 -0.00346 0.00030
La3 0.00127 0.00606 0.00354
La4 0.00055 -0.00098 -0.00039
Ce1 0.00132 -0.00417 0.00258
Ce2 0.00100 0.00167 -0.00081
Pb1 0.00039 0.00074 0.00021
Pb2 0.00025 -0.00076 -0.00070
Pb3 0.00243 0.00447 0.00191
Pb4 -0.00286 -0.00264 0.00013
Pb5 0.00145 -0.00179 0.00130
Pb6 -0.00165 -0.00332 -0.00357

Br6 moved by -0.00008 -0.01500 0.00000
Zn1 0.01090 -0.04005 0.00028
Zn2 0.00187 -0.00190 -0.00113
Zn3 -0.00047 -0.00204 -0.00089
Zn4 0.00178 -0.00021 0.00076
Zn5 -0.00248 -0.00109 -0.00214
Zn6 0.00289 0.00280 -0.00139
Br1 0.00075 -0.00283 0.00034
Br2 0.00007 0.00042 -0.00044
Br3 0.00789 -0.00886 -0.00509
Br4 0.00025 -0.00092 -0.00148
Br5 -0.00704 -0.01604 -0.00278
Br6 -0.00940 0.09854 -0.00315
Br7 0.00268 0.00048 0.00017
Br8 -0.00113 0.00150 0.00113
Br9 -0.00158 -0.00020 0.00133
Br10 -0.00049 0.00085 0.00029
Br11 0.00030 -0.00093 0.00085
Br12 0.00320 -0.00250 -0.00043
Br13 -0.00077 -0.00064 0.00108
Br14 0.00371 -0.00101 0.00015
Br15 -0.00184 0.00049 0.00005
Br16 0.00031 0.00061 0.00049
Br17 -0.00247 0.00020 -0.00035
Br18 -0.00009 0.00021 -0.00140
Br19 -0.00109 0.00037 0.00052
Br20 -0.00113 0.00149 -0.00010
Br21 -0.00094 0.00076 0.00017
Br22 0.00083 0.00109 0.00360
Br23 0.00183 0.00137 -0.00058
Br24 0.00216 -0.01315 -0.00902
Br25 -0.00022 -0.00203 0.00056
Br26 0.00177 -0.00316 -0.00069
Br27 -0.00364 0.00175 -0.00121
Br28 -0.00147 -0.00342 0.00562
Br29 -0.00009 -0.00078 0.00009
Br30 0.00018 0.00034 0.00075
Br31 -0.00122 -0.00015 -0.00106
Br32 -0.00059 -0.00070 -0.00074
Br33 0.00080 0.00054 -0.00102
Br34 -0.00054 0.00253 0.00026
Br35 -0.00287 0.00055 -0.00161
Br36 0.00560 -0.00578 0.01253
Br37 -0.00039 0.00055 0.00066
Br38 0.00014 0.00004 -0.00014
Br39 -0.00272 0.00138 0.00157
Br40 -0.00050 -0.00115 -0.00035
Br41 0.00012 0.00291 -0.00078
Br42 0.00002 0.00082 -0.00142
La1 0.00044 -0.00192 -0.00033
La2 -0.00116 0.00609 0.00155
La3 0.00016 -0.00999 -0.00353
La4 -0.00247 0.00242 0.00118
Ce1 -0.00039 -0.00209 -0.00216
Ce2 0.00099 0.00168 0.00097
Pb1 0.00154 -0.00244 0.00072
Pb2 0.00036 -0.00064 0.00002
Pb3 -0.00155 -0.00794 0.00256
Pb4 -0.00136 0.00090 0.00096
Pb5 0.00124 -0.00210 0.00049
Pb6 -0.00269 0.00295 0.00372

Br6 moved by 0.00318 0.00567 0.01352
Zn1 -0.00499 0.00751 0.00317
Zn2 0.00189 -0.00066 -0.00023
Zn3 -0.00054 -0.00157 -0.00222
Zn4 0.00136 0.00035 -0.00119
Zn5 -0.00271 -0.00092 -0.00206
Zn6 0.00052 0.00192 -0.00006
Br1 0.00030 -0.00057 0.00013
Br2 0.00006 0.00031 0.00096
Br3 -0.00319 0.00585 0.00083
Br4 0.00044 -0.00015 -0.00011
Br5 0.00513 0.00653 -0.00033
Br6 -0.00500 -0.03211 -0.05311
Br7 0.00081 0.00092 -0.00006
Br8 0.00239 0.00136 0.00438
Br9 -0.00087 0.00086 0.00112
Br10 -0.00039 0.00101 0.00074
Br11 -0.00103 -0.00321 0.00720
Br12 0.00319 -0.00187 0.00016
Br13 -0.00077 -0.00155 -0.00023
Br14 -0.00024 0.00067 -0.00032
Br15 -0.00181 0.00060 0.00043
Br16 0.00023 0.00075 0.00116
Br17 -0.00263 0.00029 0.00011
Br18 0.00110 0.00198 0.00024
Br19 -0.00085 0.00073 0.00123
Br20 -0.00116 0.00062 0.00025
Br21 -0.00102 0.00080 0.00019
Br22 0.00074 0.00082 0.00388
Br23 0.00141 0.00179 0.00078
Br24 0.00058 0.00952 0.00042
Br25 -0.00004 -0.00206 0.00045
Br26 0.00182 -0.00101 -0.00044
Br27 -0.00365 0.00085 -0.00123
Br28 0.00092 -0.00021 0.00051
Br29 -0.00017 -0.00043 0.00018
Br30 0.00042 0.00153 -0.00074
Br31 -0.00125 0.00009 -0.00110
Br32 -0.00034 0.00072 -0.00148
Br33 0.00092 0.00101 -0.00077
Br34 -0.00071 0.00198 0.00014
Br35 0.00582 0.00112 0.00144
Br36 0.00382 -0.00340 0.00317
Br37 -0.00271 0.00182 0.00188
Br38 0.00016 0.00088 0.00026
Br39 -0.00312 -0.00133 0.00099
Br40 -0.00119 -0.00090 -0.00027
Br41 0.00033 0.00224 -0.00053
Br42 0.00142 -0.00243 0.00441
La1 0.00100 -0.00151 0.00089
La2 -0.00010 -0.00063 0.00132
La3 0.00443 0.00502 0.02676
La4 0.00015 -0.00055 0.00080
Ce1 0.00028 -0.00266 -0.00136
Ce2 0.00032 0.00098 -0.00243
Pb1 -0.00010 0.00017 0.00061
Pb2 0.00079 -0.00111 -0.00196
Pb3 0.00108 0.00203 0.00194
Pb4 -0.00293 -0.00227 0.00146
Pb5 0.00204 -0.00124 -0.00098
Pb6 -0.00235 -0.00130 -0.00141

Br6 moved by -0.00318 -0.00567 -0.01352
Zn1 0.00138 -0.00886 -0.00422
Zn2 0.00207 -0.00058 -0.00252
Zn3 -0.00037 -0.00187 0.00027
Zn4 0.00231 -0.00047 0.00392
Zn5 -0.00210 -0.00129 -0.00115
Zn6 0.00052 -0.00017 0.00044
Br1 0.00028 -0.00042 0.00033
Br2 -0.00003 0.00034 -0.00042
Br3 0.00658 -0.00626 -0.00341
Br4 0.00034 -0.00017 -0.00174
Br5 -0.00264 -0.00787 0.00040
Br6 0.00545 0.03474 0.05301
Br7 -0.00047 0.00117 -0.00011
Br8 -0.00371 0.00085 -0.00118
Br9 -0.00005 0.00088 0.00228
Br10 -0.00060 0.00090 -0.00013
Br11 0.00149 -0.00018 -0.00667
Br12 0.00308 -0.00342 -0.00115
Br13 -0.00078 -0.00076 0.00191
Br14 0.00240 -0.00093 0.00181
Br15 -0.00169 0.00036 -0.00019
Br16 0.00044 0.00061 0.00013
Br17 -0.00227 -0.00012 -0.00071
Br18 -0.00099 -0.00155 -0.00262
Br19 -0.00137 -0.00004 -0.00001
Br20 -0.00115 0.00180 -0.00081
Br21 -0.00042 0.00095 -0.00047
Br22 0.00081 0.00124 0.00255
Br23 0.00133 0.00172 -0.00077
Br24 0.00207 -0.00921 -0.00392
Br25 -0.00007 -0.00192 -0.00077
Br26 0.00207 -0.00166 -0.00051
Br27 -0.00327 0.00121 -0.00099
Br28 0.00169 0.00104 -0.00226
Br29 -0.00023 -0.00100 0.00024
Br30 0.00010 0.00073 0.00153
Br31 -0.00112 0.00009 -0.00120
Br32 -0.00021 -0.00015 -0.00007
Br33 0.00055 0.00083 -0.00108
Br34 -0.00079 0.00252 -0.00063
Br35 -0.00694 -0.00085 -0.00216
Br36 0.00020 0.00522 -0.00088
Br37 0.00131 -0.00071 0.00010
Br38 0.00052 0.00050 -0.00036
Br39 0.00026 0.00376 -0.00226
Br40 -0.00051 -0.00110 -0.00011
Br41 -0.00040 0.00354 -0.00137
Br42 -0.00069 0.00231 -0.00504
La1 0.00122 -0.00205 -0.00115
La2 -0.00190 0.00325 0.00051
La3 -0.00318 -0.00939 -0.02876
La4 -0.00205 0.00202 -0.00004
Ce1 0.00064 -0.00360 0.00187
Ce2 0.00166 0.00244 0.00265
Pb1 0.00204 -0.00190 0.00032
Pb2 -0.00018 -0.00029 0.00130
Pb3 0.00003 -0.00504 0.00222
Pb4 -0.00129 0.00056 -0.00041
Pb5 0.00062 -0.00267 0.00282
Pb6 -0.00199 0.00093 0.00161

Br7 moved by 0.01500 0.00001 -0.00003
Zn1 -0.00190 0.00044 -0.00055
Zn2 0.00069 -0.00036 -0.00093
Zn3 -0.00030 -0.00392 -0.00176
Zn4 0.00155 -0.00024 0.00414
Zn5 -0.00259 -0.00108 -0.00136
Zn6 0.00069 0.00101 -0.00030
Br1 0.00459 0.00514 0.00223
Br2 -0.00030 0.00003 0.00064
Br3 0.00212 -0.00024 -0.00140
Br4 0.00074 0.00018 -0.00099
Br5 0.00065 -0.00118 -0.00028
Br6 -0.00101 -0.00136 0.00083
Br7 -0.08938 0.00155 0.00387
Br8 0.00138 0.00476 0.00113
Br9 0.00997 0.00094 0.00006
Br10 -0.00034 0.00102 0.00005
Br11 0.00239 -0.00547 -0.00342
Br12 0.00316 -0.00328 -0.00098
Br13 -0.00061 -0.00112 0.00068
Br14 0.00059 0.00139 -0.00358
Br15 -0.00190 0.00024 0.00031
Br16 0.00038 0.00071 0.00047
Br17 -0.00298 0.00047 0.00004
Br18 0.00014 0.00026 -0.00093
Br19 -0.00057 0.00094 0.00089
Br20 0.00324 0.00365 0.00485
Br21 -0.00010 0.00091 -0.00021
Br22 0.00092 0.00113 0.00282
Br23 0.00093 0.00281 -0.00079
Br24 0.00034 0.00064 -0.00009
Br25 -0.00009 -0.00189 0.00038
Br26 0.00175 -0.00128 -0.00035
Br27 0.00292 0.00289 -0.00113
Br28 0.00333 0.00245 -0.00358
Br29 0.00019 -0.00081 0.00007
Br30 0.00051 0.00122 0.00046
Br31 -0.00097 -0.00010 -0.00145
Br32 0.00032 -0.00290 -0.00542
Br33 0.00077 0.00087 -0.00102
Br34 -0.00059 0.00245 -0.00070
Br35 0.00013 0.00004 -0.00020
Br36 0.00202 0.00065 0.00151
Br37 -0.00103 0.00069 0.00082
Br38 0.00704 -0.00523 0.00086
Br39 -0.00166 0.00104 -0.00043
Br40 -0.00053 -0.00073 -0.00028
Br41 0.00005 0.00317 -0.00338
Br42 0.00013 -0.00045 0.00043
La1 0.03404 0.00398 -0.00987
La2 -0.00523 0.00110 0.00243
La3 0.00091 -0.00181 -0.00175
La4 0.00057 0.00042 0.00203
Ce1 0.00026 -0.00419 0.00227
Ce2 0.00161 0.00154 0.00001
Pb1 -0.00034 -0.00156 0.00158
Pb2 -0.00023 -0.00082 -0.00043
Pb3 0.02083 -0.00988 0.01302
Pb4 -0.00252 -0.00095 0.00035
Pb5 0.00224 -0.00071 -0.00183
Pb6 0.00111 0.00083 0.00013

Br7 moved by -0.01500 -0.00001 0.00003
Zn1 -0.00163 -0.00197 -0.00028
Zn2 0.00331 -0.00092 -0.00183
Zn3 -0.00060 0.00047 -0.00019
Zn4 0.00211 0.00013 -0.00141
Zn5 -0.00222 -0.00113 -0.00185
Zn6 0.00033 0.00074 0.00069
Br1 -0.00401 -0.00625 -0.00181
Br2 0.00034 0.00063 -0.00011
Br3 0.00130 -0.00016 -0.00119
Br4 0.00004 -0.00051 -0.00083
Br5 0.00185 -0.00013 0.00042
Br6 0.00114 0.00358 -0.00316
Br7 0.08888 -0.00054 -0.00213
Br8 -0.00286 -0.00253 0.00202
Br9 -0.01087 0.00072 0.00331
Br10 -0.00064 0.00089 0.00055
Br11 -0.00190 0.00220 0.00380
Br12 0.00312 -0.00202 -0.00002
Br13 -0.00094 -0.00119 0.00097
Br14 0.00155 -0.00163 0.00500
Br15 -0.00161 0.00072 -0.00007
Br16 0.00029 0.00066 0.00082
Br17 -0.00193 -0.00029 -0.00064
Br18 -0.00002 0.00021 -0.00144
Br19 -0.00165 -0.00024 0.00034
Br20 -0.00546 -0.00117 -0.00528
Br21 -0.00136 0.00085 -0.00007
Br22 0.00064 0.00093 0.00361
Br23 0.00182 0.00074 0.00078
Br24 0.00230 -0.00010 -0.00336
Br25 -0.00002 -0.00208 -0.00071
Br26 0.00214 -0.00138 -0.00060
Br27 -0.00985 -0.00074 -0.00109
Br28 -0.00081 -0.00167 0.00193
Br29 -0.00059 -0.00063 0.00036
Br30 0.00001 0.00104 0.00031
Br31 -0.00140 0.00028 -0.00085
Br32 -0.00092 0.00345 0.00386
Br33 0.00070 0.00097 -0.00084
Br34 -0.00090 0.00205 0.00021
Br35 -0.00112 0.00026 -0.00051
Br36 0.00203 0.00113 0.00074
Br37 -0.00040 0.00044 0.00116
Br38 -0.00622 0.00647 -0.00090
Br39 -0.00124 0.00134 -0.00083
Br40 -0.00118 -0.00127 -0.00010
Br41 -0.00008 0.00261 0.00146
Br42 0.00063 0.00029 -0.00097
La1 -0.02917 -0.00700 0.00856
La2 0.00322 0.00155 -0.00060
La3 0.00054 -0.00212 0.00183
La4 -0.00246 0.00104 -0.00126
Ce1 0.00061 -0.00208 -0.00180
Ce2 0.00039 0.00184 0.00020
Pb1 0.00228 -0.00015 -0.00062
Pb2 0.00084 -0.00059 -0.00025
Pb3 -0.02170 0.00755 -0.00977
Pb4 -0.00172 -0.00077 0.00075
Pb5 0.00049 -0.00319 0.00366
Pb6 -0.00544 -0.00134 0.00001

Br7 moved by 0.00008 0.01500 0.00000
Zn1 -0.00201 -0.00171 -0.00048
Zn2 0.00079 -0.00185 -0.00054
Zn3 -0.00083 -0.00169 -0.00226
Zn4 0.00163 0.00033 0.00021
Zn5 -0.00229 -0.00116 -0.00176
Zn6 0.00044 0.00071 0.00019
Br1 0.00545 0.00359 0.00247
Br2 0.00039 0.00117 -0.00064
Br3 0.00173 0.00023 -0.00125
Br4 0.00039 -0.00012 -0.00105
Br5 0.00175 0.00020 0.00096
Br6 -0.00007 0.00164 -0.00149
Br7 0.00087 -0.02348 0.00550
Br8 0.00337 0.00617 0.00076
Br9 -0.00069 -0.00097 0.00085
Br10 -0.00026 0.00100 0.00000
Br11 -0.00272 0.00106 0.00175
Br12 0.00326 -0.00238 -0.00038
Br13 -0.00071 -0.00105 0.00055
Br14 0.00132 0.00002 -0.00025
Br15 -0.00196 0.00055 0.00008
Br16 0.00034 0.00070 0.00073
Br17 -0.00269 0.00030 -0.00010
Br18 0.00001 0.00026 -0.00140
Br19 -0.00102 0.00051 0.00089
Br20 -0.00014 0.00083 0.00079
Br21 -0.00083 0.00090 -0.00019
Br22 0.00085 0.00096 0.00333
Br23 0.00240 0.00517 -0.00341
Br24 0.00149 0.00010 -0.00193
Br25 -0.00006 -0.00206 -0.00028
Br26 0.00200 -0.00135 -0.00045
Br27 -0.00397 0.00116 -0.00115
Br28 0.00141 -0.00034 0.00017
Br29 -0.00026 -0.00086 0.00021
Br30 0.00039 0.00098 0.00062
Br31 -0.00127 0.00020 -0.00095
Br32 -0.00269 0.00147 0.00301
Br33 0.00069 0.00084 -0.00100
Br34 -0.00075 0.00236 -0.00037
Br35 -0.00047 0.00017 -0.00046
Br36 0.00203 0.00107 0.00102
Br37 -0.00075 0.00048 0.00092
Br38 -0.00303 0.00202 0.00020
Br39 -0.00145 0.00136 -0.00063
Br40 -0.00088 0.00031 -0.00004
Br41 0.00003 0.00229 -0.00014
Br42 0.00031 -0.00002 -0.00054
La1 0.00996 0.00304 -0.00364
La2 -0.00203 0.00143 0.00069
La3 0.00072 -0.00202 0.00077
La4 -0.00123 0.00151 -0.00048
Ce1 -0.00028 -0.00256 0.00043
Ce2 0.00128 0.00085 0.00077
Pb1 0.00083 -0.00105 0.00114
Pb2 0.00034 -0.00107 -0.00043
Pb3 -0.00866 0.00385 -0.00360
Pb4 -0.00224 -0.00040 0.00080
Pb5 0.00196 -0.00164 0.00176
Pb6 -0.00223 -0.00396 -0.00030

Br7 moved by -0.00008 -0.01500 0.00000
Zn1 -0.00149 0.00019 -0.00035
Zn2 0.00315 0.00063 -0.00220
Zn3 -0.00009 -0.00173 0.00031
Zn4 0.00205 -0.00045 0.00254
Zn5 -0.00252 -0.00105 -0.00145
Zn6 0.00057 0.00104 0.00020
Br1 -0.00500 -0.00468 -0.00208
Br2 -0.00037 -0.00054 0.00123
Br3 0.00169 -0.00064 -0.00134
Br4 0.00038 -0.00020 -0.00078
Br5 0.00072 -0.00156 -0.00087
Br6 0.00018 0.00055 -0.00082
Br7 -0.00031 0.02589 -0.00566
Br8 -0.00468 -0.00379 0.00234
Br9 -0.00025 0.00273 0.00256
Br10 -0.00073 0.00091 0.00061
Br11 0.00314 -0.00435 -0.00139
Br12 0.00301 -0.00293 -0.00062
Br13 -0.00084 -0.00126 0.00111
Br14 0.00084 -0.00028 0.00174
Br15 -0.00154 0.00040 0.00017
Br16 0.00033 0.00067 0.00056
Br17 -0.00221 -0.00014 -0.00050
Br18 0.00012 0.00021 -0.00095
Br19 -0.00121 0.00018 0.00033
Br20 -0.00219 0.00158 -0.00136
Br21 -0.00062 0.00086 -0.00009
Br22 0.00070 0.00110 0.00311
Br23 0.00031 -0.00176 0.00356
Br24 0.00113 0.00045 -0.00151
Br25 -0.00004 -0.00191 -0.00004
Br26 0.00189 -0.00131 -0.00050
Br27 -0.00297 0.00087 -0.00106
Br28 0.00118 0.00115 -0.00186
Br29 -0.00014 -0.00058 0.00022
Br30 0.00013 0.00129 0.00016
Br31 -0.00110 -0.00002 -0.00134
Br32 0.00217 -0.00089 -0.00462
Br33 0.00079 0.00101 -0.00085
Br34 -0.00075 0.00214 -0.00012
Br35 -0.00052 0.00013 -0.00023
Br36 0.00201 0.00070 0.00123
Br37 -0.00068 0.00065 0.00107
Br38 0.00378 -0.00065 -0.00029
Br39 -0.00144 0.00102 -0.00064
Br40 -0.00080 -0.00231 -0.00035
Br41 -0.00009 0.00349 -0.00178
Br42 0.00045 -0.00015 0.00001
La1 -0.00785 -0.00674 0.00343
La2 0.00004 0.00117 0.00114
La3 0.00073 -0.00191 -0.00072
La4 -0.00066 -0.00006 0.00125
Ce1 0.00120 -0.00371 0.00005
Ce2 0.00068 0.00257 -0.00060
Pb1 0.00110 -0.00065 -0.00020
Pb2 0.00027 -0.00033 -0.00026
Pb3 0.00972 -0.00699 0.00774
Pb4 -0.00199 -0.00133 0.00026
Pb5 0.00071 -0.00227 0.00004
Pb6 -0.00210 0.00358 0.00049

Br7 moved by 0.00318 0.00567 0.01352
Zn1 -0.00183 -0.00052 -0.00046
Zn2 0.00073 -0.00043 -0.00088
Zn3 -0.00058 -0.00291 -0.00120
Zn4 0.00222 -0.00073 0.00155
Zn5 -0.00229 -0.00122 -0.00213
Zn6 0.00051 0.00084 -0.00031
Br1 0.00469 0.00408 0.00184
Br2 0.00010 0.00049 -0.00009
Br3 0.00184 -0.00013 -0.00138
Br4 0.00036 -0.00014 -0.00115
Br5 0.00115 -0.00074 -0.00003
Br6 -0.00020 0.00056 -0.00075
Br7 -0.01536 -0.00304 -0.02632
Br8 0.00135 0.00323 0.00040
Br9 0.00198 0.00139 0.00164
Br10 -0.00060 0.00093 0.00054
Br11 -0.00183 -0.00067 -0.00075
Br12 0.00312 -0.00264 -0.00055
Br13 -0.00067 -0.00122 0.00077
Br14 0.00049 -0.00032 0.00090
Br15 -0.00170 0.00040 0.00019
Br16 0.00033 0.00068 0.00103
Br17 -0.00263 0.00025 -0.00024
Br18 0.00017 0.00017 -0.00069
Br19 -0.00095 0.00062 0.00074
Br20 0.00305 0.00273 0.00186
Br21 -0.00050 0.00079 -0.00006
Br22 0.00066 0.00108 0.00343
Br23 0.00084 0.00013 0.00117
Br24 0.00157 0.00021 -0.00075
Br25 -0.00005 -0.00189 0.00029
Br26 0.00196 -0.00112 -0.00034
Br27 -0.00198 0.00009 -0.00101
Br28 0.00134 0.00111 -0.00224
Br29 -0.00025 -0.00079 0.00039
Br30 0.00022 0.00123 0.00045
Br31 -0.00134 0.00029 -0.00085
Br32 -0.00319 0.00295 0.00307
Br33 0.00083 0.00114 -0.00060
Br34 -0.00084 0.00206 0.00009
Br35 -0.00041 0.00009 -0.00025
Br36 0.00203 0.00084 0.00128
Br37 -0.00080 0.00050 0.00121
Br38 0.00222 -0.00069 -0.00067
Br39 -0.00145 0.00108 -0.00053
Br40 -0.00066 -0.00058 -0.00024
Br41 -0.00255 0.00341 0.00442
Br42 0.00033 -0.00031 0.00029
La1 -0.00615 -0.00240 0.00456
La2 -0.00243 0.00115 0.00237
La3 0.00064 -0.00150 -0.00094
La4 -0.00092 0.00073 -0.00118
Ce1 0.00133 -0.00273 0.00046
Ce2 0.00099 0.00197 -0.00022
Pb1 0.00104 -0.00046 -0.00007
Pb2 0.00027 -0.00072 -0.00074
Pb3 0.01688 -0.00733 0.01197
Pb4 -0.00217 -0.00109 -0.00013
Pb5 0.00089 -0.00107 -0.00081
Pb6 -0.00181 0.00017 0.00167

Br7 moved by -0.00318 -0.00567 -0.01352
Zn1 -0.00169 -0.00100 -0.00038
Zn2 0.00322 -0.00082 -0.00188
Zn3 -0.00033 -0.00054 -0.00075
Zn4 0.00147 0.00060 0.00119
Zn5 -0.00252 -0.00099 -0.00109
Zn6 0.00051 0.00091 0.00070
Br1 -0.00423 -0.00522 -0.00141
Br2 -0.00007 0.00017 0.00063
Br3 0.00158 -0.00027 -0.00121
Br4 0.00041 -0.00018 -0.00069
Br5 0.00134 -0.00059 0.00015
Br6 0.00031 0.00164 -0.00156
Br7 0.01629 0.00515 0.02585
Br8 -0.00278 -0.00101 0.00272
Br9 -0.00293 0.00036 0.00177
Br10 -0.00039 0.00098 0.00008
Br11 0.00233 -0.00267 0.00110
Br12 0.00315 -0.00266 -0.00045
Br13 -0.00088 -0.00109 0.00089
Br14 0.00168 0.00006 0.00057
Br15 -0.00180 0.00055 0.00005
Br16 0.00034 0.00069 0.00027
Br17 -0.00228 -0.00008 -0.00036
Br18 -0.00004 0.00029 -0.00167
Br19 -0.00127 0.00007 0.00049
Br20 -0.00524 -0.00027 -0.00237
Br21 -0.00095 0.00096 -0.00021
Br22 0.00089 0.00099 0.00301
Br23 0.00189 0.00337 -0.00114
Br24 0.00104 0.00033 -0.00273
Br25 -0.00006 -0.00208 -0.00061
Br26 0.00193 -0.00154 -0.00061
Br27 -0.00497 0.00195 -0.00120
Br28 0.00124 -0.00031 0.00055
Br29 -0.00016 -0.00065 0.00004
Br30 0.00030 0.00104 0.00033
Br31 -0.00104 -0.00011 -0.00145
Br32 0.00273 -0.00244 -0.00471
Br33 0.00064 0.00071 -0.00124
Br34 -0.00066 0.00243 -0.00057
Br35 -0.00058 0.00021 -0.00045
Br36 0.00202 0.00093 0.00097
Br37 -0.00063 0.00063 0.00079
Br38 -0.00154 0.00208 0.00057
Br39 -0.00144 0.00130 -0.00073
Br40 -0.00104 -0.00142 -0.00014
Br41 0.00239 0.00240 -0.00611
Br42 0.00043 0.00014 -0.00082
La1 0.00814 -0.00116 -0.00465
La2 0.00044 0.00145 -0.00053
La3 0.00081 -0.00244 0.00100
La4 -0.00097 0.00072 0.00195
Ce1 -0.00040 -0.00351 0.00002
Ce2 0.00098 0.00143 0.00040
Pb1 0.00090 -0.00125 0.00100
Pb2 0.00035 -0.00069 0.00006
Pb3 -0.01605 0.00451 -0.00775
Pb4 -0.00206 -0.00064 0.00119
Pb5 0.00178 -0.00282 0.00261
Pb6 -0.00254 -0.00059 -0.00147

Br8 moved by 0.01500 0.00001 -0.00003
Zn1 -0.00239 -0.00068 -0.00029
Zn2 0.03343 0.01652 -0.02013
Zn3 0.01297 -0.00006 0.02203
Zn4 0.00146 -0.00005 0.00129
Zn5 -0.00248 -0.00115 -0.00162
Zn6 0.00045 0.00087 0.00015
Br1 0.00077 -0.00047 0.00025
Br2 0.00204 -0.00313 -0.00165
Br3 0.00200 -0.00020 -0.00144
Br4 0.00054 -0.00014 -0.00071
Br5 0.00173 -0.00117 0.00037
Br6 0.00283 0.00149 0.00134
Br7 0.00231 0.00503 0.00003
Br8 -0.08735 -0.00670 -0.00124
Br9 -0.00036 0.00062 0.00167
Br10 -0.00026 0.00093 0.00024
Br11 0.00149 -0.00147 0.00024
Br12 0.00357 -0.00256 -0.00041
Br13 -0.00017 -0.00090 0.00067
Br14 0.00057 0.00043 0.00161
Br15 -0.00213 0.00037 0.00015
Br16 0.00027 0.00061 0.00080
Br17 -0.00114 -0.00116 -0.00324
Br18 0.00005 0.00013 -0.00161
Br19 0.00226 0.00231 0.00421
Br20 -0.00091 -0.00237 0.00318
Br21 -0.00073 0.00089 -0.00013
Br22 0.00084 0.00106 0.00320
Br23 0.00139 0.00152 -0.00017
Br24 0.00140 0.00026 -0.00186
Br25 -0.00004 -0.00196 -0.00010
Br26 0.00199 -0.00137 -0.00044
Br27 0.01672 -0.00838 -0.00490
Br28 0.00137 0.00040 -0.00068
Br29 -0.00033 -0.00065 0.00028
Br30 0.00035 0.00116 0.00012
Br31 -0.00119 0.00013 -0.00115
Br32 -0.00057 0.00012 -0.00095
Br33 0.00077 0.00089 -0.00099
Br34 -0.00075 0.00219 -0.00025
Br35 -0.00035 0.00022 -0.00054
Br36 0.00209 0.00085 0.00115
Br37 -0.00084 0.00058 0.00124
Br38 0.00016 0.00101 0.00028
Br39 -0.00145 0.00119 -0.00064
Br40 0.00157 0.00593 -0.00028
Br41 0.00012 0.00289 -0.00091
Br42 0.00030 -0.00023 -0.00011
La1 0.01028 -0.01041 -0.00195
La2 -0.00211 0.00104 0.00100
La3 0.00050 -0.00199 -0.00021
La4 -0.00104 0.00042 0.00021
Ce1 0.00006 -0.00315 0.00014
Ce2 0.00075 0.00280 0.00104
Pb1 0.00147 -0.00035 0.00045
Pb2 0.00047 -0.00140 -0.00137
Pb3 -0.00300 -0.00037 0.00141
Pb4 -0.00229 -0.00093 0.00100
Pb5 0.00184 -0.00168 0.00055
Pb6 -0.00127 0.00020 -0.00028

Br8 moved by -0.01500 -0.00001 0.00003
Zn1 -0.00111 -0.00086 -0.00054
Zn2 -0.02793 -0.01655 0.01612
Zn3 -0.01401 -0.00334 -0.02346
Zn4 0.00223 -0.00007 0.00143
Zn5 -0.00234 -0.00106 -0.00159
Zn6 0.00056 0.00088 0.00025
Br1 -0.00019 -0.00054 0.00022
Br2 -0.00205 0.00386 0.00227
Br3 0.00141 -0.00020 -0.00114
Br4 0.00023 -0.00018 -0.00112
Br5 0.00075 -0.00015 -0.00026
Br6 -0.00282 0.00070 -0.00375
Br7 -0.00193 -0.00301 -0.00019
Br8 0.08416 0.00793 0.00527
Br9 -0.00059 0.00111 0.00174
Br10 -0.00072 0.00097 0.00037
Br11 -0.00106 -0.00189 0.00014
Br12 0.00270 -0.00274 -0.00058
Br13 -0.00138 -0.00140 0.00105
Br14 0.00160 -0.00067 -0.00013
Br15 -0.00137 0.00059 0.00010
Br16 0.00040 0.00076 0.00049
Br17 -0.00373 0.00132 0.00260
Br18 0.00008 0.00033 -0.00074
Br19 -0.00442 -0.00159 -0.00294
Br20 -0.00143 0.00482 -0.00374
Br21 -0.00072 0.00087 -0.00014
Br22 0.00071 0.00100 0.00323
Br23 0.00135 0.00199 0.00021
Br24 0.00124 0.00028 -0.00159
Br25 -0.00007 -0.00201 -0.00023
Br26 0.00190 -0.00130 -0.00051
Br27 -0.02311 0.01020 0.00254
Br28 0.00121 0.00040 -0.00100
Br29 -0.00007 -0.00078 0.00015
Br30 0.00017 0.00110 0.00065
Br31 -0.00118 0.00005 -0.00114
Br32 0.00002 0.00046 -0.00061
Br33 0.00071 0.00095 -0.00086
Br34 -0.00074 0.00230 -0.00023
Br35 -0.00065 0.00008 -0.00016
Br36 0.00196 0.00093 0.00109
Br37 -0.00059 0.00055 0.00076
Br38 0.00053 0.00037 -0.00037
Br39 -0.00144 0.00119 -0.00063
Br40 -0.00327 -0.00788 -0.00010
Br41 -0.00019 0.00290 -0.00098
Br42 0.00046 0.00006 -0.00044
La1 -0.00811 0.00668 0.00163
La2 0.00014 0.00158 0.00083
La3 0.00095 -0.00194 0.00030
La4 -0.00085 0.00104 0.00057
Ce1 0.00086 -0.00311 0.00034
Ce2 0.00122 0.00064 -0.00088
Pb1 0.00046 -0.00138 0.00048
Pb2 0.00015 0.00000 0.00070
Pb3 0.00411 -0.00260 0.00273
Pb4 -0.00193 -0.00079 0.00007
Pb5 0.00082 -0.00223 0.00127
Pb6 -0.00309 -0.00058 0.00046

Br8 moved by 0.00008 0.01500 0.00000
Zn1 -0.00183 -0.00029 -0.00013
Zn2 0.01083 0.00646 -0.00797
Zn3 -0.00040 0.00270 -0.00299
Zn4 0.00184 0.00035 0.00161
Zn5 -0.00234 -0.00115 -0.00138
Zn6 0.00048 0.00077 0.00052
Br1 0.00051 0.00000 0.00005
Br2 -0.00334 0.00442 0.00289
Br3 0.00196 -0.00032 -0.00151
Br4 0.00047 0.00012 -0.00064
Br5 0.00076 0.00005 -0.00043
Br6 0.00039 0.00070 -0.00076
Br7 0.00379 0.00594 -0.00065
Br8 -0.00881 -0.04504 0.00920
Br9 -0.00230 0.00161 0.00243
Br10 -0.00045 0.00109 0.00034
Br11 0.00061 -0.00175 -0.00023
Br12 0.00326 -0.00279 -0.00046
Br13 0.00046 -0.00139 -0.00091
Br14 0.00115 0.00039 0.00448
Br15 -0.00185 0.00073 0.00012
Br16 0.00030 0.00063 0.00099
Br17 -0.00298 -0.00058 0.00081
Br18 0.00012 0.00029 -0.00098
Br19 0.00160 0.00108 0.00287
Br20 -0.00469 0.00788 -0.00700
Br21 -0.00096 0.00106 -0.00021
Br22 0.00074 0.00099 0.00312
Br23 0.00148 0.00217 0.00012
Br24 0.00139 0.00027 -0.00161
Br25 -0.00004 -0.00197 -0.00044
Br26 0.00197 -0.00126 -0.00053
Br27 -0.00576 -0.00195 -0.00020
Br28 0.00128 0.00063 -0.00091
Br29 -0.00032 -0.00071 0.00035
Br30 0.00040 0.00146 0.00001
Br31 -0.00125 0.00017 -0.00110
Br32 0.00038 0.00137 -0.00001
Br33 0.00073 0.00097 -0.00089
Br34 -0.00079 0.00219 -0.00044
Br35 -0.00039 0.00008 -0.00030
Br36 0.00205 0.00084 0.00100
Br37 -0.00082 0.00055 0.00134
Br38 -0.00014 0.00311 -0.00071
Br39 -0.00148 0.00116 -0.00066
Br40 0.00622 0.01261 -0.00028
Br41 0.00002 0.00290 -0.00099
Br42 0.00057 0.00019 -0.00063
La1 -0.00150 0.00527 -0.00026
La2 -0.00310 -0.00115 0.00137
La3 0.00065 -0.00189 -0.00009
La4 -0.00116 0.00037 -0.00047
Ce1 0.00059 -0.00359 0.00041
Ce2 0.00098 0.00124 -0.00077
Pb1 0.00146 0.00044 0.00059
Pb2 0.00037 -0.00138 -0.00146
Pb3 -0.00027 -0.00112 0.00173
Pb4 -0.00214 -0.00130 0.00033
Pb5 0.00049 -0.00347 0.00201
Pb6 -0.00117 -0.00216 0.00031

Br8 moved by -0.00008 -0.01500 0.00000
Zn1 -0.00169 -0.00124 -0.00070
Zn2 -0.00634 -0.00771 0.00490
Zn3 -0.00058 -0.00619 0.00091
Zn4 0.00184 -0.00048 0.00113
Zn5 -0.00247 -0.00106 -0.00183
Zn6 0.00053 0.00098 -0.00013
Br1 0.00008 -0.00100 0.00041
Br2 0.00326 -0.00370 -0.00226
Br3 0.00147 -0.00009 -0.00108
Br4 0.00031 -0.00044 -0.00118
Br5 0.00171 -0.00136 0.00053
Br6 -0.00028 0.00150 -0.00154
Br7 -0.00352 -0.00403 0.00051
Br8 0.00664 0.04792 -0.00548
Br9 0.00141 0.00012 0.00095
Br10 -0.00053 0.00081 0.00027
Br11 -0.00011 -0.00159 0.00058
Br12 0.00301 -0.00252 -0.00054
Br13 -0.00201 -0.00092 0.00257
Br14 0.00102 -0.00065 -0.00307
Br15 -0.00165 0.00022 0.00012
Br16 0.00037 0.00073 0.00030
Br17 -0.00190 0.00073 -0.00147
Br18 0.00000 0.00017 -0.00139
Br19 -0.00385 -0.00041 -0.00168
Br20 0.00244 -0.00549 0.00655
Br21 -0.00049 0.00069 -0.00006
Br22 0.00081 0.00108 0.00332
Br23 0.00127 0.00133 -0.00008
Br24 0.00124 0.00028 -0.00184
Br25 -0.00007 -0.00200 0.00011
Br26 0.00192 -0.00141 -0.00042
Br27 -0.00128 0.00410 -0.00200
Br28 0.00130 0.00017 -0.00078
Br29 -0.00008 -0.00073 0.00007
Br30 0.00012 0.00081 0.00076
Br31 -0.00112 0.00000 -0.00120
Br32 -0.00095 -0.00081 -0.00157
Br33 0.00074 0.00088 -0.00096
Br34 -0.00070 0.00230 -0.00005
Br35 -0.00060 0.00022 -0.00040
Br36 0.00199 0.00093 0.00125
Br37 -0.00061 0.00058 0.00065
Br38 0.00082 -0.00174 0.00065
Br39 -0.00142 0.00122 -0.00060
Br40 -0.00775 -0.01433 -0.00011
Br41 -0.00009 0.00289 -0.00091
Br42 0.00018 -0.00037 0.00009
La1 0.00408 -0.00967 -0.00017
La2 0.00109 0.00377 0.00046
La3 0.00080 -0.00205 0.00016
La4 -0.00073 0.00108 0.00127
Ce1 0.00032 -0.00266 0.00007
Ce2 0.00098 0.00221 0.00096
Pb1 0.00046 -0.00216 0.00036
Pb2 0.00024 -0.00001 0.00080
Pb3 0.00141 -0.00190 0.00241
Pb4 -0.00210 -0.00042 0.00076
Pb5 0.00219 -0.00042 -0.00021
Pb6 -0.00317 0.00182 -0.00014

Br8 moved by 0.00318 0.00567 0.01352
Zn1 -0.00212 -0.00041 -0.00039
Zn2 0.00500 0.00151 0.00216
Zn3 0.01531 0.00341 0.03343
Zn4 0.00202 0.00055 0.00198
Zn5 -0.00235 -0.00079 -0.00217
Zn6 0.00048 0.00118 -0.00059
Br1 0.00035 -0.00036 0.00006
Br2 -0.00212 0.00324 0.00073
Br3 0.00179 -0.00045 -0.00146
Br4 0.00038 0.00018 -0.00123
Br5 0.00155 -0.00121 0.00011
Br6 0.00310 0.00140 0.00156
Br7 0.00160 0.00306 -0.00104
Br8 -0.02532 -0.01117 -0.06555
Br9 -0.00156 0.00142 0.00213
Br10 -0.00063 0.00131 0.00079
Br11 0.00010 -0.00199 -0.00066
Br12 0.00330 -0.00260 -0.00040
Br13 -0.00250 -0.00193 0.00448
Br14 0.00083 0.00350 0.00743
Br15 -0.00195 0.00085 0.00003
Br16 0.00037 0.00070 0.00168
Br17 -0.00513 0.00193 0.00779
Br18 0.00018 0.00060 -0.00009
Br19 0.00523 0.00336 0.00672
Br20 0.00185 -0.00746 0.00330
Br21 -0.00048 0.00086 -0.00006
Br22 0.00080 0.00091 0.00344
Br23 0.00128 0.00202 -0.00024
Br24 0.00144 0.00034 -0.00154
Br25 -0.00006 -0.00201 0.00028
Br26 0.00198 -0.00126 -0.00028
Br27 -0.00724 0.00154 -0.00261
Br28 0.00144 0.00060 -0.00141
Br29 -0.00043 -0.00037 0.00058
Br30 0.00018 0.00109 0.00040
Br31 -0.00128 0.00009 -0.00090
Br32 0.00012 0.00097 -0.00054
Br33 0.00065 0.00102 -0.00056
Br34 -0.00078 0.00189 0.00048
Br35 -0.00078 0.00024 -0.00012
Br36 0.00204 0.00077 0.00135
Br37 -0.00074 0.00074 0.00194
Br38 0.00022 0.00161 -0.00121
Br39 -0.00126 0.00098 -0.00049
Br40 0.00092 0.00274 -0.00113
Br41 -0.00014 0.00276 -0.00097
Br42 0.00030 -0.00029 0.00056
La1 0.00141 -0.00253 0.00492
La2 -0.00129 0.00074 0.00186
La3 0.00060 -0.00223 -0.00159
La4 -0.00164 -0.00037 -0.00157
Ce1 0.00031 -0.00323 0.00009
Ce2 0.00206 -0.00098 -0.00026
Pb1 0.00155 -0.00114 -0.00203
Pb2 0.00040 -0.00278 -0.00293
Pb3 0.00062 -0.00178 0.00280
Pb4 -0.00182 -0.00109 -0.00039
Pb5 0.00216 -0.00086 0.00012
Pb6 -0.00227 -0.00082 0.00125

Br8 moved by -0.00318 -0.00567 -0.01352
Zn1 -0.00140 -0.00112 -0.00044
Zn2 -0.00112 -0.00282 -0.00481
Zn3 -0.01485 -0.00693 -0.03236
Zn4 0.00167 -0.00067 0.00076
Zn5 -0.00246 -0.00141 -0.00104
Zn6 0.00054 0.00057 0.00098
Br1 0.00023 -0.00065 0.00040
Br2 0.00210 -0.00255 -0.00017
Br3 0.00163 0.00004 -0.00113
Br4 0.00039 -0.00050 -0.00060
Br5 0.00094 -0.00012 0.00001
Br6 -0.00310 0.00079 -0.00394
Br7 -0.00124 -0.00097 0.00088
Br8 0.02269 0.01374 0.06557
Br9 0.00063 0.00031 0.00127
Br10 -0.00035 0.00059 -0.00018
Br11 0.00040 -0.00136 0.00100
Br12 0.00298 -0.00271 -0.00060
Br13 0.00096 -0.00036 -0.00284
Br14 0.00136 -0.00390 -0.00618
Br15 -0.00155 0.00011 0.00021
Br16 0.00031 0.00066 -0.00039
Br17 0.00017 -0.00176 -0.00821
Br18 -0.00006 -0.00013 -0.00227
Br19 -0.00731 -0.00263 -0.00540
Br20 -0.00413 0.00982 -0.00382
Br21 -0.00096 0.00089 -0.00022
Br22 0.00075 0.00115 0.00299
Br23 0.00147 0.00149 0.00028
Br24 0.00119 0.00021 -0.00190
Br25 -0.00004 -0.00197 -0.00061
Br26 0.00191 -0.00141 -0.00066
Br27 0.00019 0.00058 0.00043
Br28 0.00115 0.00020 -0.00028
Br29 0.00003 -0.00107 -0.00016
Br30 0.00033 0.00118 0.00038
Br31 -0.00109 0.00008 -0.00140
Br32 -0.00067 -0.00040 -0.00101
Br33 0.00082 0.00082 -0.00128
Br34 -0.00072 0.00261 -0.00097
Br35 -0.00021 0.00006 -0.00058
Br36 0.00201 0.00100 0.00090
Br37 -0.00070 0.00039 0.00005
Br38 0.00046 -0.00024 0.00113
Br39 -0.00164 0.00141 -0.00077
Br40 -0.00262 -0.00478 0.00072
Br41 0.00007 0.00303 -0.00092
Br42 0.00045 0.00011 -0.00110
La1 0.00083 -0.00114 -0.00522
La2 -0.00069 0.00189 -0.00003
La3 0.00085 -0.00171 0.00166
La4 -0.00024 0.00184 0.00235
Ce1 0.00060 -0.00303 0.00040
Ce2 -0.00009 0.00440 0.00045
Pb1 0.00037 -0.00059 0.00298
Pb2 0.00022 0.00136 0.00225
Pb3 0.00052 -0.00122 0.00135
Pb4 -0.00241 -0.00064 0.00145
Pb5 0.00052 -0.00304 0.00169
Pb6 -0.00208 0.00046 -0.00107

Br9 moved by 0.01500 0.00001 -0.00003
Zn1 -0.00178 -0.00100 -0.00042
Zn2 0.00173 0.00059 -0.00183
Zn3 -0.00049 -0.00094 -0.00025
Zn4 0.00182 0.00025 0.00051
Zn5 -0.00134 -0.00064 -0.00181
Zn6 0.00036 0.00105 0.00049
Br1 0.00809 -0.00494 0.00295
Br2 0.00021 0.00053 -0.00002
Br3 0.00178 -0.00049 -0.00136
Br4 0.00038 -0.00025 -0.00058
Br5 0.00167 -0.00059 0.00013
Br6 0.00015 0.00222 -0.00211
Br7 0.01062 0.00075 0.00032
Br8 -0.00059 -0.00073 0.00110
Br9 -0.05127 0.01129 0.01069
Br10 -0.00060 0.00092 0.00050
Br11 0.00002 0.00046 0.00333
Br12 0.00309 -0.00220 -0.00020
Br13 -0.00081 -0.00139 0.00118
Br14 0.00242 -0.00153 0.00377
Br15 -0.00161 0.00070 -0.00009
Br16 0.00035 0.00072 0.00089
Br17 -0.00214 -0.00014 -0.00055
Br18 0.00040 0.00096 -0.00202
Br19 -0.00137 0.00003 0.00034
Br20 -0.00118 0.00086 -0.00233
Br21 -0.00104 0.00084 -0.00014
Br22 0.00065 0.00093 0.00328
Br23 0.00154 0.00174 -0.00007
Br24 0.00224 0.00023 -0.00224
Br25 -0.00003 -0.00216 -0.00057
Br26 0.00272 -0.00149 -0.00049
Br27 -0.00490 -0.00178 -0.00134
Br28 0.00186 0.00032 0.00318
Br29 -0.00078 -0.00045 0.00086
Br30 -0.00142 0.00071 0.00028
Br31 -0.00150 0.00028 -0.00092
Br32 0.00922 0.00446 0.00171
Br33 -0.00066 -0.00111 -0.00297
Br34 -0.00091 0.00178 0.00004
Br35 -0.00096 0.00128 -0.00135
Br36 0.00204 0.00100 0.00099
Br37 -0.00053 0.00047 0.00118
Br38 0.00239 0.00355 -0.00401
Br39 -0.00128 0.00113 -0.00070
Br40 -0.00109 -0.00167 -0.00027
Br41 0.00013 0.00257 -0.00103
Br42 0.00054 0.00020 -0.00067
La1 0.01782 -0.01124 -0.00972
La2 0.00364 -0.00067 -0.00009
La3 0.00034 -0.00221 0.00040
La4 -0.00200 0.00075 -0.00204
Ce1 0.00050 -0.00259 -0.00025
Ce2 0.00069 0.00154 0.00056
Pb1 0.00202 -0.00016 -0.00073
Pb2 0.00072 -0.00058 -0.00030
Pb3 0.00322 -0.00049 0.00124
Pb4 -0.00039 -0.00085 0.00085
Pb5 0.00071 -0.00207 0.00223
Pb6 -0.00540 -0.00077 0.00047

Br9 moved by -0.01500 -0.00001 0.00003
Zn1 -0.00172 -0.00054 -0.00042
Zn2 0.00220 -0.00185 -0.00092
Zn3 -0.00043 -0.00251 -0.00172
Zn4 0.00187 -0.00036 0.00220
Zn5 -0.00348 -0.00157 -0.00141
Zn6 0.00066 0.00070 -0.00010
Br1 -0.00734 0.00377 -0.00242
Br2 -0.00018 0.00012 0.00057
Br3 0.00162 0.00012 -0.00121
Br4 0.00039 -0.00007 -0.00129
Br5 0.00081 -0.00074 -0.00001
Br6 -0.00004 0.00000 -0.00022
Br7 -0.01023 0.00130 -0.00046
Br8 -0.00083 0.00298 0.00203
Br9 0.05128 -0.01031 -0.00829
Br10 -0.00039 0.00100 0.00011
Br11 0.00047 -0.00376 -0.00292
Br12 0.00318 -0.00309 -0.00079
Br13 -0.00073 -0.00092 0.00048
Br14 -0.00029 0.00131 -0.00235
Br15 -0.00189 0.00025 0.00034
Br16 0.00033 0.00065 0.00040
Br17 -0.00277 0.00031 -0.00004
Br18 -0.00028 -0.00051 -0.00033
Br19 -0.00085 0.00067 0.00088
Br20 -0.00112 0.00156 0.00182
Br21 -0.00041 0.00091 -0.00013
Br22 0.00090 0.00114 0.00316
Br23 0.00119 0.00178 0.00010
Br24 0.00042 0.00032 -0.00123
Br25 -0.00008 -0.00182 0.00026
Br26 0.00116 -0.00117 -0.00046
Br27 -0.00199 0.00379 -0.00089
Br28 0.00068 0.00048 -0.00490
Br29 0.00039 -0.00098 -0.00043
Br30 0.00192 0.00166 0.00057
Br31 -0.00087 -0.00010 -0.00137
Br32 -0.01007 -0.00402 -0.00333
Br33 0.00214 0.00296 0.00112
Br34 -0.00059 0.00272 -0.00053
Br35 -0.00004 -0.00100 0.00066
Br36 0.00200 0.00078 0.00126
Br37 -0.00090 0.00066 0.00081
Br38 -0.00169 -0.00222 0.00397
Br39 -0.00161 0.00126 -0.00057
Br40 -0.00058 -0.00032 -0.00012
Br41 -0.00020 0.00321 -0.00086
Br42 0.00022 -0.00037 0.00015
La1 -0.01682 0.00838 0.01027
La2 -0.00561 0.00328 0.00196
La3 0.00112 -0.00173 -0.00033
La4 0.00009 0.00070 0.00284
Ce1 0.00043 -0.00367 0.00074
Ce2 0.00130 0.00184 -0.00039
Pb1 -0.00011 -0.00155 0.00168
Pb2 -0.00012 -0.00083 -0.00038
Pb3 -0.00173 -0.00230 0.00304
Pb4 -0.00379 -0.00088 0.00010
Pb5 0.00197 -0.00182 -0.00044
Pb6 0.00103 0.00042 -0.00030

Br9 moved by 0.00008 0.01500 0.00000
Zn1 -0.00097 -0.00175 -0.00100
Zn2 0.00400 -0.00383 -0.00021
Zn3 -0.00045 -0.00223 -0.00170
Zn4 0.00188 0.00011 0.00041
Zn5 -0.00286 -0.00149 -0.00204
Zn6 0.00069 0.00056 -0.00005
Br1 -0.00585 0.00085 -0.00103
Br2 0.00006 0.00056 0.00001
Br3 0.00037 0.00223 -0.00011
Br4 -0.00042 -0.00026 -0.00418
Br5 0.00117 -0.00039 0.00018
Br6 -0.00017 0.00216 -0.00156
Br7 0.00036 -0.00081 0.00124
Br8 -0.00096 0.00183 0.00192
Br9 0.01002 -0.06397 -0.00292
Br10 -0.00050 0.00098 -0.00008
Br11 0.00008 -0.00061 0.00185
Br12 0.00316 -0.00236 -0.00028
Br13 -0.00085 -0.00058 0.00045
Br14 -0.00006 0.00075 -0.00114
Br15 -0.00177 0.00051 0.00008
Br16 0.00039 0.00077 0.00062
Br17 -0.00264 0.00035 -0.00011
Br18 -0.00022 -0.00030 -0.00071
Br19 -0.00091 0.00078 0.00108
Br20 -0.00098 0.00123 0.00106
Br21 -0.00060 0.00079 -0.00021
Br22 0.00079 0.00102 0.00341
Br23 0.00128 0.00161 -0.00006
Br24 0.00124 0.00001 -0.00195
Br25 -0.00009 -0.00200 -0.00003
Br26 0.00163 -0.00121 -0.00037
Br27 -0.00714 0.01623 0.00218
Br28 0.00129 -0.00129 -0.00048
Br29 0.00019 -0.00102 0.00015
Br30 -0.00057 0.01251 0.00802
Br31 -0.00106 0.00004 -0.00110
Br32 0.00310 0.00001 -0.00046
Br33 0.00128 0.00165 -0.00002
Br34 -0.00069 0.00263 -0.00037
Br35 0.00057 0.00377 -0.00401
Br36 0.00180 0.00131 0.00129
Br37 -0.00073 0.00041 0.00076
Br38 0.00302 -0.00106 -0.00185
Br39 -0.00158 0.00148 -0.00067
Br40 0.00030 0.00123 0.00002
Br41 -0.00010 0.00273 -0.00074
Br42 0.00035 -0.00008 -0.00035
La1 -0.00661 0.00643 0.00358
La2 -0.00255 0.02084 -0.00791
La3 0.00018 -0.00220 0.00077
La4 -0.00075 0.00179 0.00043
Ce1 0.00079 -0.00233 0.00047
Ce2 0.00101 0.00146 0.00017
Pb1 0.00114 -0.00157 0.00155
Pb2 -0.00002 -0.00146 -0.00009
Pb3 0.00263 0.00069 0.00250
Pb4 -0.00295 0.00217 0.00195
Pb5 0.00130 -0.00130 0.00081
Pb6 -0.00103 -0.00041 0.00082

Br9 moved by -0.00008 -0.01500 0.00000
Zn1 -0.00256 0.00024 0.00018
Zn2 -0.00001 0.00259 -0.00251
Zn3 -0.00047 -0.00121 -0.00026
Zn4 0.00180 -0.00024 0.00233
Zn5 -0.00196 -0.00073 -0.00117
Zn6 0.00032 0.00119 0.00044
Br1 0.00651 -0.00186 0.00150
Br2 -0.00002 0.00009 0.00055
Br3 0.00308 -0.00266 -0.00250
Br4 0.00121 -0.00005 0.00242
Br5 0.00132 -0.00094 -0.00007
Br6 0.00028 0.00001 -0.00074
Br7 0.00002 0.00289 -0.00140
Br8 -0.00047 0.00036 0.00121
Br9 -0.01108 0.06682 0.00553
Br10 -0.00051 0.00093 0.00070
Br11 0.00042 -0.00274 -0.00152
Br12 0.00312 -0.00293 -0.00072
Br13 -0.00070 -0.00174 0.00120
Br14 0.00221 -0.00101 0.00261
Br15 -0.00175 0.00045 0.00018
Br16 0.00028 0.00060 0.00068
Br17 -0.00227 -0.00017 -0.00049
Br18 0.00033 0.00076 -0.00164
Br19 -0.00131 -0.00009 0.00015
Br20 -0.00133 0.00119 -0.00161
Br21 -0.00086 0.00097 -0.00007
Br22 0.00077 0.00105 0.00303
Br23 0.00145 0.00192 0.00009
Br24 0.00138 0.00053 -0.00149
Br25 -0.00002 -0.00197 -0.00029
Br26 0.00225 -0.00144 -0.00058
Br27 0.00009 -0.01369 -0.00423
Br28 0.00128 0.00210 -0.00126
Br29 -0.00058 -0.00042 0.00029
Br30 0.00111 -0.01064 -0.00749
Br31 -0.00131 0.00015 -0.00120
Br32 -0.00366 0.00058 -0.00111
Br33 0.00021 0.00022 -0.00180
Br34 -0.00080 0.00186 -0.00011
Br35 -0.00153 -0.00339 0.00321
Br36 0.00226 0.00046 0.00096
Br37 -0.00070 0.00072 0.00123
Br38 -0.00234 0.00247 0.00177
Br39 -0.00131 0.00090 -0.00060
Br40 -0.00202 -0.00324 -0.00040
Br41 0.00002 0.00305 -0.00115
Br42 0.00041 -0.00009 -0.00018
La1 0.00862 -0.00996 -0.00370
La2 0.00073 -0.01954 0.01055
La3 0.00127 -0.00173 -0.00072
La4 -0.00115 -0.00035 0.00033
Ce1 0.00015 -0.00396 -0.00001
Ce2 0.00098 0.00189 -0.00001
Pb1 0.00079 -0.00012 -0.00061
Pb2 0.00064 0.00006 -0.00061
Pb3 -0.00139 -0.00366 0.00171
Pb4 -0.00125 -0.00393 -0.00097
Pb5 0.00139 -0.00260 0.00099
Pb6 -0.00332 0.00003 -0.00064

Br9 moved by 0.00318 0.00567 0.01352
Zn1 -0.00150 -0.00130 0.00022
Zn2 0.00306 -0.00185 -0.00012
Zn3 -0.00033 -0.00227 -0.00154
Zn4 0.00181 -0.00021 0.00003
Zn5 -0.00403 -0.00207 -0.00233
Zn6 0.00061 0.00020 -0.00041
Br1 0.00042 -0.00084 -0.00045
Br2 0.00008 0.00046 0.00041
Br3 0.00206 -0.00038 -0.00174
Br4 0.00031 -0.00047 -0.00095
Br5 0.00122 -0.00071 -0.00028
Br6 0.00009 0.00207 -0.00225
Br7 0.00099 -0.00048 0.00110
Br8 -0.00081 0.00165 0.00176
Br9 0.00106 -0.02540 -0.04436
Br10 -0.00043 0.00056 0.00071
Br11 0.00009 -0.00064 0.00178
Br12 0.00318 -0.00245 -0.00013
Br13 -0.00079 -0.00096 0.00005
Br14 0.00134 -0.00011 -0.00072
Br15 -0.00181 0.00028 0.00039
Br16 0.00032 0.00055 0.00127
Br17 -0.00268 0.00034 -0.00002
Br18 -0.00051 -0.00113 0.00055
Br19 -0.00098 0.00063 0.00098
Br20 -0.00116 0.00145 0.00055
Br21 -0.00089 0.00077 0.00010
Br22 0.00097 0.00131 0.00406
Br23 0.00154 0.00148 0.00014
Br24 0.00115 -0.00008 -0.00203
Br25 -0.00007 -0.00168 0.00054
Br26 0.00074 -0.00042 -0.00020
Br27 -0.00578 0.01005 -0.00020
Br28 0.00672 -0.00093 0.01148
Br29 0.00116 -0.00110 0.00149
Br30 -0.00072 0.01198 0.00317
Br31 -0.00111 0.00021 -0.00100
Br32 0.00412 0.00137 -0.00150
Br33 0.00310 0.00423 0.00256
Br34 -0.00063 0.00284 0.00030
Br35 -0.00092 -0.00153 0.00082
Br36 0.00176 0.00116 0.00090
Br37 -0.00076 0.00042 0.00113
Br38 -0.00139 -0.00120 0.00204
Br39 -0.00153 0.00126 -0.00065
Br40 -0.00098 -0.00073 -0.00039
Br41 0.00017 0.00318 -0.00042
Br42 0.00027 -0.00045 0.00036
La1 -0.00990 0.00446 0.00846
La2 -0.00117 -0.00145 0.00871
La3 0.00140 -0.00138 0.00040
La4 -0.00151 0.00120 0.00013
Ce1 0.00003 -0.00213 -0.00241
Ce2 0.00080 0.00200 -0.00130
Pb1 0.00042 -0.00037 0.00061
Pb2 0.00033 -0.00046 -0.00135
Pb3 0.00542 0.00084 0.00602
Pb4 -0.00419 0.00010 0.00293
Pb5 0.00165 -0.00190 -0.00061
Pb6 -0.00182 0.00003 0.00120

Br9 moved by -0.00318 -0.00567 -0.01352
Zn1 -0.00202 -0.00023 -0.00106
Zn2 0.00091 0.00061 -0.00264
Zn3 -0.00060 -0.00117 -0.00040
Zn4 0.00188 0.00008 0.00273
Zn5 -0.00075 -0.00013 -0.00088
Zn6 0.00040 0.00157 0.00081
Br1 0.00012 -0.00015 0.00090
Br2 -0.00005 0.00019 0.00014
Br3 0.00135 -0.00001 -0.00084
Br4 0.00046 0.00015 -0.00091
Br5 0.00127 -0.00062 0.00041
Br6 0.00002 0.00013 -0.00005
Br7 -0.00058 0.00256 -0.00126
Br8 -0.00061 0.00054 0.00137
Br9 -0.00232 0.02720 0.04800
Br10 -0.00055 0.00134 -0.00011
Br11 0.00041 -0.00271 -0.00144
Br12 0.00309 -0.00285 -0.00087
Br13 -0.00075 -0.00135 0.00162
Br14 0.00082 -0.00014 0.00221
Br15 -0.00169 0.00067 -0.00015
Br16 0.00035 0.00082 0.00001
Br17 -0.00222 -0.00017 -0.00058
Br18 0.00064 0.00163 -0.00294
Br19 -0.00124 0.00006 0.00024
Br20 -0.00115 0.00096 -0.00111
Br21 -0.00056 0.00098 -0.00038
Br22 0.00058 0.00075 0.00237
Br23 0.00120 0.00203 -0.00012
Br24 0.00148 0.00063 -0.00141
Br25 -0.00004 -0.00230 -0.00087
Br26 0.00318 -0.00227 -0.00075
Br27 -0.00121 -0.00784 -0.00201
Br28 -0.00397 0.00169 -0.01279
Br29 -0.00161 -0.00033 -0.00113
Br30 0.00126 -0.00999 -0.00242
Br31 -0.00127 -0.00003 -0.00129
Br32 -0.00471 -0.00081 -0.00003
Br33 -0.00168 -0.00246 -0.00448
Br34 -0.00087 0.00165 -0.00078
Br35 -0.00006 0.00183 -0.00152
Br36 0.00228 0.00061 0.00135
Br37 -0.00067 0.00071 0.00087
Br38 0.00208 0.00257 -0.00214
Br39 -0.00136 0.00112 -0.00061
Br40 -0.00071 -0.00125 0.00001
Br41 -0.00024 0.00261 -0.00148
Br42 0.00049 0.00028 -0.00091
La1 0.01181 -0.00791 -0.00876
La2 -0.00080 0.00404 -0.00697
La3 0.00005 -0.00257 -0.00034
La4 -0.00039 0.00025 0.00062
Ce1 0.00089 -0.00411 0.00291
Ce2 0.00117 0.00142 0.00151
Pb1 0.00152 -0.00134 0.00032
Pb2 0.00028 -0.00095 0.00069
Pb3 -0.00401 -0.00369 -0.00182
Pb4 0.00018 -0.00191 -0.00222
Pb5 0.00102 -0.00199 0.00244
Pb6 -0.00252 -0.00041 -0.00102

Br10 moved by 0.01500 0.00001 -0.00003
Zn1 -0.00153 -0.00070 -0.00040
Zn2 0.00178 -0.00075 -0.00057
Zn3 -0.00223 -0.00184 -0.00007
Zn4 0.00213 0.00103 0.00165
Zn5 -0.00239 -0.00063 -0.00172
Zn6 0.00030 0.00079 0.00004
Br1 -0.00008 -0.00049 0.00019
Br2 -0.00012 0.00061 -0.00252
Br3 0.00150 -0.00012 -0.00125
Br4 0.00154 -0.00031 0.00367
Br5 0.00111 -0.00086 -0.00032
Br6 0.00005 0.00108 -0.00103
Br7 0.00033 0.00128 -0.00034
Br8 -0.00048 0.00113 0.00133
Br9 -0.00057 0.00087 0.00180
Br10 -0.04614 0.00992 0.00733
Br11 0.00018 -0.00190 -0.00014
Br12 0.00153 -0.00441 -0.00073
Br13 -0.00100 -0.00269 -0.00127
Br14 0.00177 0.00097 -0.00094
Br15 0.00468 0.00044 0.00035
Br16 0.00076 0.00212 -0.00128
Br17 -0.00113 -0.00264 -0.00104
Br18 0.00260 -0.00125 0.00189
Br19 0.00002 0.00252 0.00309
Br20 -0.00091 0.00138 -0.00062
Br21 0.00608 -0.00256 0.00170
Br22 0.00060 0.00045 0.00333
Br23 0.00433 0.00430 -0.00408
Br24 0.00152 0.00014 -0.00153
Br25 0.00020 -0.00181 -0.00011
Br26 0.00205 -0.00129 -0.00051
Br27 -0.00351 0.00129 -0.00107
Br28 0.00144 0.00034 -0.00028
Br29 -0.00056 0.00038 -0.00083
Br30 0.00008 0.00090 0.00074
Br31 -0.00127 0.00018 -0.00119
Br32 -0.00015 0.00065 -0.00122
Br33 0.00049 0.00062 -0.00090
Br34 -0.00158 0.00133 -0.00051
Br35 -0.00149 0.00034 0.00009
Br36 0.00210 0.00095 0.00120
Br37 0.00014 0.00050 0.00066
Br38 0.00057 0.00074 -0.00026
Br39 -0.00088 0.00113 -0.00047
Br40 -0.00060 -0.00134 -0.00045
Br41 -0.00055 0.00248 -0.00098
Br42 0.01030 0.00432 0.00142
La1 0.00099 -0.00217 0.00069
La2 -0.00093 0.00148 0.00033
La3 -0.00022 -0.00175 -0.00217
La4 -0.00142 0.00057 0.00105
Ce1 0.00435 -0.00594 0.00016
Ce2 0.01536 -0.00424 -0.00832
Pb1 0.00227 -0.00091 0.00156
Pb2 0.00190 -0.00129 -0.00037
Pb3 0.00093 -0.00134 0.00207
Pb4 -0.00125 -0.00026 -0.00019
Pb5 -0.00203 -0.00315 0.00157
Pb6 -0.00292 -0.00061 0.00176

Br10 moved by -0.01500 -0.00001 0.00003
Zn1 -0.00198 -0.00082 -0.00042
Zn2 0.00217 -0.00050 -0.00215
Zn3 0.00127 -0.00156 -0.00183
Zn4 0.00158 -0.00111 0.00108
Zn5 -0.00243 -0.00152 -0.00148
Zn6 0.00071 0.00097 0.00034
Br1 0.00065 -0.00052 0.00028
Br2 0.00018 0.00007 0.00306
Br3 0.00192 -0.00028 -0.00134
Br4 -0.00062 -0.00002 -0.00550
Br5 0.00137 -0.00048 0.00043
Br6 0.00006 0.00111 -0.00128
Br7 0.00004 0.00081 0.00016
Br8 -0.00094 0.00107 0.00178
Br9 -0.00036 0.00086 0.00161
Br10 0.04442 -0.00762 -0.00601
Br11 0.00033 -0.00147 0.00047
Br12 0.00467 -0.00099 -0.00025
Br13 -0.00055 0.00037 0.00291
Br14 0.00040 -0.00121 0.00238
Br15 -0.00802 0.00043 -0.00012
Br16 -0.00009 -0.00078 0.00263
Br17 -0.00369 0.00262 0.00042
Br18 -0.00247 0.00169 -0.00419
Br19 -0.00225 -0.00188 -0.00193
Br20 -0.00139 0.00101 0.00006
Br21 -0.00752 0.00440 -0.00209
Br22 0.00095 0.00153 0.00310
Br23 -0.00118 -0.00099 0.00408
Br24 0.00111 0.00041 -0.00192
Br25 -0.00031 -0.00216 -0.00020
Br26 0.00183 -0.00138 -0.00044
Br27 -0.00343 0.00076 -0.00116
Br28 0.00119 0.00045 -0.00131
Br29 0.00017 -0.00180 0.00124
Br30 0.00044 0.00137 0.00005
Br31 -0.00109 -0.00002 -0.00111
Br32 -0.00040 -0.00007 -0.00035
Br33 0.00097 0.00120 -0.00095
Br34 0.00011 0.00307 -0.00001
Br35 0.00050 -0.00004 -0.00080
Br36 0.00194 0.00082 0.00104
Br37 -0.00160 0.00063 0.00136
Br38 0.00014 0.00064 0.00017
Br39 -0.00201 0.00125 -0.00079
Br40 -0.00109 -0.00066 0.00007
Br41 0.00056 0.00327 -0.00088
Br42 -0.00927 -0.00444 -0.00200
La1 0.00121 -0.00137 -0.00093
La2 -0.00108 0.00112 0.00145
La3 0.00170 -0.00220 0.00223
La4 -0.00048 0.00088 -0.00030
Ce1 -0.00397 -0.00015 0.00035
Ce2 -0.01283 0.00792 0.00791
Pb1 -0.00039 -0.00080 -0.00048
Pb2 -0.00162 -0.00028 -0.00041
Pb3 0.00021 -0.00163 0.00205
Pb4 -0.00296 -0.00146 0.00126
Pb5 0.00465 -0.00074 0.00022
Pb6 -0.00143 0.00023 -0.00154

Br10 moved by 0.00008 0.01500 0.00000
Zn1 -0.00179 -0.00080 -0.00073
Zn2 0.00204 -0.00053 -0.00206
Zn3 -0.00059 -0.00268 -0.00160
Zn4 0.00172 -0.00481 0.00017
Zn5 -0.00166 -0.00443 -0.00105
Zn6 0.00056 0.00054 -0.00003
Br1 0.00047 -0.00058 0.00013
Br2 0.00015 -0.00010 0.00213
Br3 0.00177 -0.00027 -0.00130
Br4 -0.00002 -0.00214 -0.00135
Br5 0.00121 -0.00073 0.00012
Br6 0.00010 0.00121 -0.00115
Br7 0.00025 0.00109 -0.00015
Br8 -0.00074 0.00125 0.00190
Br9 -0.00051 0.00089 0.00126
Br10 0.00818 -0.06371 0.00171
Br11 0.00028 -0.00073 0.00133
Br12 0.00269 0.01222 0.00483
Br13 -0.00070 -0.00076 0.00157
Br14 0.00069 -0.00072 0.00147
Br15 -0.00217 -0.00160 0.00097
Br16 0.00032 0.00155 -0.00064
Br17 -0.00284 0.00135 0.00013
Br18 -0.00220 0.00115 -0.00340
Br19 -0.00059 0.00179 0.00215
Br20 -0.00119 0.00186 -0.00032
Br21 -0.00653 0.00229 -0.00086
Br22 0.00113 0.00342 0.00315
Br23 0.00426 0.00028 -0.00234
Br24 0.00137 0.00013 -0.00205
Br25 -0.00014 -0.00181 0.00003
Br26 0.00191 -0.00096 -0.00044
Br27 -0.00345 0.00119 -0.00095
Br28 0.00042 0.00112 -0.00534
Br29 0.00077 0.00264 -0.00350
Br30 0.00035 0.00137 0.00010
Br31 -0.00189 0.00119 -0.00075
Br32 -0.00033 0.00026 -0.00092
Br33 0.00147 0.00209 -0.00075
Br34 -0.00220 0.01627 0.00523
Br35 -0.00012 -0.00003 -0.00043
Br36 0.00201 0.00088 0.00120
Br37 -0.00078 0.00030 0.00072
Br38 0.00020 0.00055 -0.00011
Br39 -0.00156 0.00112 -0.00051
Br40 -0.00090 -0.00106 -0.00006
Br41 0.00109 0.00501 -0.00103
Br42 0.00457 0.00043 0.00061
La1 0.00112 -0.00199 -0.00017
La2 -0.00073 0.00192 0.00150
La3 0.00095 -0.00050 0.00009
La4 -0.00139 0.00023 0.00153
Ce1 -0.00210 0.01925 -0.00910
Ce2 -0.00425 0.00797 0.00212
Pb1 0.00014 0.00138 0.00148
Pb2 0.00077 0.00024 -0.00018
Pb3 -0.00013 -0.00267 0.00267
Pb4 -0.00187 -0.00197 0.00114
Pb5 0.00252 -0.00175 0.00184
Pb6 -0.00212 0.00085 -0.00002

Br10 moved by -0.00008 -0.01500 0.00000
Zn1 -0.00173 -0.00072 -0.00011
Zn2 0.00191 -0.00072 -0.00067
Zn3 -0.00037 -0.00075 -0.00031
Zn4 0.00197 0.00477 0.00261
Zn5 -0.00314 0.00220 -0.00216
Zn6 0.00046 0.00123 0.00041
Br1 0.00011 -0.00043 0.00033
Br2 -0.00006 0.00074 -0.00148
Br3 0.00165 -0.00014 -0.00129
Br4 0.00088 0.00179 -0.00042
Br5 0.00128 -0.00060 0.00000
Br6 0.00001 0.00099 -0.00116
Br7 0.00012 0.00100 -0.00002
Br8 -0.00069 0.00096 0.00121
Br9 -0.00043 0.00084 0.00213
Br10 -0.00893 0.06429 -0.00023
Br11 0.00022 -0.00264 -0.00104
Br12 0.00356 -0.01816 -0.00603
Br13 -0.00085 -0.00158 0.00005
Br14 0.00149 0.00048 -0.00004
Br15 -0.00117 0.00244 -0.00073
Br16 0.00035 -0.00017 0.00194
Br17 -0.00199 -0.00133 -0.00072
Br18 0.00231 -0.00067 0.00111
Br19 -0.00163 -0.00110 -0.00093
Br20 -0.00112 0.00054 -0.00024
Br21 0.00506 -0.00054 0.00054
Br22 0.00041 -0.00141 0.00330
Br23 -0.00115 0.00296 0.00242
Br24 0.00127 0.00042 -0.00140
Br25 0.00004 -0.00218 -0.00034
Br26 0.00198 -0.00170 -0.00050
Br27 -0.00349 0.00087 -0.00127
Br28 0.00218 -0.00031 0.00360
Br29 -0.00120 -0.00414 0.00402
Br30 0.00016 0.00089 0.00069
Br31 -0.00050 -0.00100 -0.00154
Br32 -0.00023 0.00032 -0.00064
Br33 0.00001 -0.00023 -0.00109
Br34 0.00068 -0.01132 -0.00552
Br35 -0.00089 0.00034 -0.00028
Br36 0.00203 0.00088 0.00105
Br37 -0.00065 0.00084 0.00128
Br38 0.00049 0.00082 0.00002
Br39 -0.00132 0.00125 -0.00075
Br40 -0.00079 -0.00095 -0.00033
Br41 -0.00111 0.00074 -0.00084
Br42 -0.00382 -0.00072 -0.00122
La1 0.00109 -0.00156 -0.00007
La2 -0.00128 0.00071 0.00031
La3 0.00052 -0.00346 0.00000
La4 -0.00051 0.00120 -0.00077
Ce1 0.00255 -0.02405 0.00872
Ce2 0.00601 -0.00375 -0.00220
Pb1 0.00175 -0.00306 -0.00041
Pb2 -0.00035 -0.00171 -0.00056
Pb3 0.00124 -0.00031 0.00150
Pb4 -0.00235 0.00023 -0.00010
Pb5 0.00015 -0.00212 -0.00006
Pb6 -0.00221 -0.00120 0.00020

Br10 moved by 0.00318 0.00567 0.01352
Zn1 -0.00173 -0.00102 -0.00106
Zn2 0.00207 -0.00047 -0.00348
Zn3 -0.00069 -0.00229 -0.00169
Zn4 0.00154 -0.00180 0.00044
Zn5 -0.00150 -0.00370 -0.00024
Zn6 0.00070 0.00031 0.00061
Br1 0.00016 -0.00063 0.00048
Br2 -0.00010 0.00018 0.00150
Br3 0.00150 0.00010 -0.00094
Br4 0.00592 -0.00170 0.01105
Br5 0.00136 -0.00039 0.00054
Br6 0.00007 0.00115 -0.00070
Br7 0.00001 0.00083 0.00024
Br8 -0.00073 0.00120 0.00214
Br9 -0.00033 0.00053 0.00207
Br10 -0.00075 -0.02059 -0.04369
Br11 0.00028 -0.00131 0.00090
Br12 0.00278 0.00681 0.00229
Br13 -0.00029 0.00140 0.00467
Br14 -0.00011 -0.00218 0.00391
Br15 -0.00213 -0.00099 0.00066
Br16 0.00063 0.00173 -0.00139
Br17 -0.00272 0.00122 0.00004
Br18 0.00072 -0.00030 -0.00232
Br19 -0.00070 0.00138 0.00175
Br20 -0.00114 0.00158 -0.00009
Br21 -0.00084 0.00092 -0.00090
Br22 0.00115 0.00127 0.00223
Br23 -0.00114 -0.00007 0.00239
Br24 0.00119 0.00012 -0.00156
Br25 -0.00006 -0.00201 -0.00075
Br26 0.00196 -0.00135 -0.00056
Br27 -0.00332 0.00087 -0.00070
Br28 0.00128 0.00026 -0.00064
Br29 -0.00078 -0.00262 0.00162
Br30 0.00033 0.00126 0.00125
Br31 -0.00170 0.00072 -0.00108
Br32 -0.00035 -0.00012 -0.00023
Br33 0.00121 0.00167 -0.00105
Br34 -0.00229 0.01408 0.00156
Br35 0.00093 -0.00007 0.00045
Br36 0.00191 0.00100 0.00134
Br37 -0.00099 0.00024 0.00067
Br38 0.00052 0.00035 0.00013
Br39 -0.00192 0.00171 -0.00066
Br40 -0.00077 -0.00032 0.00041
Br41 -0.00027 0.00300 -0.00104
Br42 0.00527 0.00174 -0.00097
La1 0.00079 -0.00112 -0.00201
La2 -0.00152 0.00169 -0.00191
La3 0.00011 -0.00170 -0.00007
La4 -0.00007 0.00139 0.00127
Ce1 0.00056 -0.00657 0.00833
Ce2 -0.00694 0.00606 0.00815
Pb1 -0.00034 -0.00030 0.00112
Pb2 0.00317 0.00024 0.00327
Pb3 0.00056 -0.00144 0.00104
Pb4 -0.00258 -0.00050 0.00020
Pb5 0.00173 -0.00153 0.00256
Pb6 -0.00167 0.00003 -0.00153

Br10 moved by -0.00318 -0.00567 -0.01352
Zn1 -0.00179 -0.00051 0.00023
Zn2 0.00189 -0.00077 0.00070
Zn3 -0.00023 -0.00115 -0.00027
Zn4 0.00214 0.00168 0.00230
Zn5 -0.00330 0.00148 -0.00295
Zn6 0.00032 0.00144 -0.00020
Br1 0.00042 -0.00037 -0.00001
Br2 0.00014 0.00046 -0.00091
Br3 0.00192 -0.00050 -0.00164
Br4 -0.00531 0.00143 -0.01324
Br5 0.00112 -0.00094 -0.00041
Br6 0.00004 0.00104 -0.00161
Br7 0.00035 0.00125 -0.00040
Br8 -0.00070 0.00101 0.00100
Br9 -0.00060 0.00121 0.00133
Br10 -0.00008 0.02248 0.04420
Br11 0.00022 -0.00204 -0.00055
Br12 0.00351 -0.01230 -0.00332
Br13 -0.00124 -0.00365 -0.00294
Br14 0.00224 0.00188 -0.00238
Br15 -0.00138 0.00194 -0.00041
Br16 0.00005 -0.00036 0.00267
Br17 -0.00218 -0.00105 -0.00063
Br18 -0.00060 0.00077 -0.00005
Br19 -0.00152 -0.00069 -0.00052
Br20 -0.00118 0.00083 -0.00045
Br21 -0.00054 0.00081 0.00063
Br22 0.00039 0.00077 0.00418
Br23 0.00391 0.00357 -0.00233
Br24 0.00144 0.00042 -0.00189
Br25 -0.00005 -0.00196 0.00042
Br26 0.00193 -0.00132 -0.00039
Br27 -0.00362 0.00118 -0.00151
Br28 0.00132 0.00052 -0.00102
Br29 0.00037 0.00117 -0.00120
Br30 0.00019 0.00101 -0.00048
Br31 -0.00068 -0.00054 -0.00121
Br32 -0.00020 0.00069 -0.00133
Br33 0.00027 0.00018 -0.00080
Br34 0.00075 -0.00929 -0.00203
Br35 -0.00188 0.00036 -0.00111
Br36 0.00213 0.00077 0.00091
Br37 -0.00045 0.00089 0.00131
Br38 0.00016 0.00103 -0.00021
Br39 -0.00099 0.00068 -0.00061
Br40 -0.00092 -0.00167 -0.00078
Br41 0.00020 0.00276 -0.00087
Br42 -0.00447 -0.00189 0.00040
La1 0.00142 -0.00242 0.00172
La2 -0.00048 0.00092 0.00372
La3 0.00134 -0.00224 0.00016
La4 -0.00182 0.00006 -0.00048
Ce1 0.00031 0.00039 -0.00772
Ce2 0.00921 -0.00276 -0.00802
Pb1 0.00212 -0.00136 0.00007
Pb2 -0.00279 -0.00177 -0.00397
Pb3 0.00055 -0.00156 0.00308
Pb4 -0.00165 -0.00123 0.00087
Pb5 0.00094 -0.00235 -0.00076
Pb6 -0.00266 -0.00039 0.00169

Br11 moved by 0.01500 0.00001 -0.00003
Zn1 -0.00183 -0.00077 -0.00036
Zn2 0.00141 -0.00018 -0.00111
Zn3 -0.00134 -0.00202 -0.00093
Zn4 0.00212 0.00142 0.00012
Zn5 -0.00183 -0.00108 -0.00093
Zn6 0.00047 0.00084 0.00013
Br1 0.00013 -0.00021 0.00021
Br2 0.00132 0.00327 0.00037
Br3 0.00198 -0.00097 -0.00072
Br4 0.00038 0.00008 -0.00103
Br5 0.00119 -0.00074 -0.00001
Br6 0.00021 0.00105 -0.00259
Br7 0.00235 -0.00193 -0.00167
Br8 0.00059 0.00147 0.00094
Br9 -0.00069 0.00070 0.00164
Br10 -0.00056 0.00098 0.00034
Br11 -0.01448 -0.00431 -0.00227
Br12 0.00185 -0.00272 -0.00070
Br13 -0.00071 -0.00125 0.00100
Br14 0.00114 -0.00004 0.00072
Br15 -0.00159 0.00040 0.00010
Br16 0.00038 0.00068 0.00063
Br17 -0.00161 0.00064 0.00009
Br18 0.00007 0.00021 -0.00105
Br19 0.00140 -0.00067 -0.00023
Br20 -0.00115 0.00120 -0.00027
Br21 -0.00057 0.00094 -0.00009
Br22 0.00139 0.00228 0.00063
Br23 0.00134 0.00168 0.00003
Br24 0.00109 0.00034 -0.00115
Br25 0.00001 -0.00194 -0.00008
Br26 0.00196 -0.00129 -0.00046
Br27 0.00181 0.00099 0.00183
Br28 0.00176 0.00296 -0.00077
Br29 -0.00022 -0.00073 0.00022
Br30 0.00026 0.00112 0.00041
Br31 -0.00111 0.00000 -0.00135
Br32 -0.00023 0.00028 -0.00110
Br33 0.00064 0.00090 -0.00095
Br34 -0.00092 0.00242 -0.00025
Br35 -0.00053 0.00014 -0.00033
Br36 0.00204 0.00090 0.00110
Br37 -0.00069 0.00053 0.00099
Br38 0.00060 0.00060 -0.00007
Br39 -0.00141 0.00118 -0.00063
Br40 -0.00077 -0.00095 -0.00017
Br41 0.00070 -0.00140 0.00184
Br42 0.00043 -0.00015 -0.00018
La1 -0.00032 -0.00252 0.00026
La2 -0.00122 0.00099 0.00058
La3 0.00069 -0.00175 -0.00005
La4 -0.00081 0.00070 0.00053
Ce1 0.00183 -0.00312 0.00070
Ce2 0.00119 0.00158 -0.00014
Pb1 0.00093 -0.00090 0.00041
Pb2 0.00045 -0.00051 0.00001
Pb3 0.00208 0.00125 0.00405
Pb4 -0.00217 -0.00088 0.00051
Pb5 0.00067 -0.00178 0.00085
Pb6 -0.00213 0.00011 0.00045

Br11 moved by -0.01500 -0.00001 0.00003
Zn1 -0.00169 -0.00076 -0.00046
Zn2 0.00254 -0.00107 -0.00165
Zn3 0.00042 -0.00141 -0.00102
Zn4 0.00163 -0.00136 0.00202
Zn5 -0.00298 -0.00113 -0.00228
Zn6 0.00054 0.00091 0.00026
Br1 0.00045 -0.00078 0.00025
Br2 -0.00128 -0.00256 0.00019
Br3 0.00144 0.00058 -0.00187
Br4 0.00039 -0.00040 -0.00080
Br5 0.00129 -0.00059 0.00013
Br6 -0.00010 0.00114 0.00026
Br7 -0.00194 0.00396 0.00148
Br8 -0.00196 0.00076 0.00217
Br9 -0.00023 0.00104 0.00176
Br10 -0.00042 0.00092 0.00027
Br11 0.01502 0.00055 0.00321
Br12 0.00442 -0.00260 -0.00032
Br13 -0.00084 -0.00106 0.00066
Br14 0.00102 -0.00021 0.00074
Br15 -0.00191 0.00055 0.00015
Br16 0.00029 0.00069 0.00066
Br17 -0.00328 -0.00046 -0.00066
Br18 0.00005 0.00025 -0.00131
Br19 -0.00371 0.00142 0.00149
Br20 -0.00116 0.00122 -0.00028
Br21 -0.00088 0.00081 -0.00019
Br22 0.00016 -0.00022 0.00581
Br23 0.00141 0.00183 0.00000
Br24 0.00153 0.00020 -0.00227
Br25 -0.00012 -0.00203 -0.00024
Br26 0.00193 -0.00137 -0.00048
Br27 -0.00889 0.00106 -0.00416
Br28 0.00082 -0.00219 -0.00091
Br29 -0.00019 -0.00071 0.00020
Br30 0.00026 0.00115 0.00037
Br31 -0.00126 0.00018 -0.00095
Br32 -0.00032 0.00029 -0.00046
Br33 0.00083 0.00095 -0.00090
Br34 -0.00057 0.00208 -0.00024
Br35 -0.00046 0.00015 -0.00037
Br36 0.00201 0.00087 0.00114
Br37 -0.00074 0.00060 0.00101
Br38 0.00009 0.00078 -0.00001
Br39 -0.00148 0.00120 -0.00063
Br40 -0.00093 -0.00105 -0.00021
Br41 -0.00079 0.00719 -0.00375
Br42 0.00033 -0.00002 -0.00036
La1 0.00253 -0.00103 -0.00051
La2 -0.00078 0.00161 0.00125
La3 0.00076 -0.00218 0.00012
La4 -0.00108 0.00075 0.00025
Ce1 -0.00093 -0.00314 -0.00021
Ce2 0.00079 0.00184 0.00032
Pb1 0.00100 -0.00081 0.00054
Pb2 0.00016 -0.00089 -0.00069
Pb3 -0.00091 -0.00404 0.00022
Pb4 -0.00207 -0.00085 0.00056
Pb5 0.00201 -0.00211 0.00096
Pb6 -0.00221 -0.00048 -0.00027

Br11 moved by 0.00008 0.01500 0.00000
Zn1 -0.00196 -0.00084 -0.00019
Zn2 0.00169 -0.00084 -0.00100
Zn3 -0.00046 -0.00067 -0.00055
Zn4 0.00363 0.00707 -0.02605
Zn5 -0.00229 -0.00091 -0.00170
Zn6 0.00049 0.00071 0.00013
Br1 -0.00009 0.00125 -0.00006
Br2 0.00355 0.00668 -0.00020
Br3 0.00081 0.00244 -0.00281
Br4 0.00042 0.00047 -0.00140
Br5 0.00117 -0.00060 0.00005
Br6 0.00017 0.00036 -0.00257
Br7 -0.00360 0.00372 0.00076
Br8 -0.00050 0.00103 0.00119
Br9 0.00164 0.00192 0.00191
Br10 -0.00070 0.00190 0.00036
Br11 -0.00224 -0.06170 0.00324
Br12 0.00282 0.00364 0.00662
Br13 -0.00073 -0.00115 0.00078
Br14 0.00102 -0.00030 0.00091
Br15 -0.00184 0.00089 0.00006
Br16 0.00031 0.00067 0.00120
Br17 -0.00209 0.00033 -0.00013
Br18 0.00033 0.00025 -0.00039
Br19 -0.00256 0.00053 0.00104
Br20 -0.00121 0.00069 -0.00049
Br21 -0.00070 0.00098 -0.00026
Br22 0.00104 0.00081 0.00234
Br23 0.00112 0.00234 0.00006
Br24 -0.00020 0.00066 0.00131
Br25 -0.00015 -0.00198 -0.00018
Br26 0.00194 -0.00118 -0.00039
Br27 -0.00298 0.00014 -0.00077
Br28 0.00290 0.00505 -0.00105
Br29 -0.00025 -0.00082 0.00055
Br30 0.00022 0.00135 0.00052
Br31 -0.00124 0.00012 -0.00108
Br32 -0.00001 0.00068 -0.00082
Br33 0.00082 0.00102 -0.00062
Br34 -0.00071 0.00229 -0.00035
Br35 -0.00040 0.00007 -0.00023
Br36 0.00205 0.00090 0.00109
Br37 -0.00089 0.00055 0.00139
Br38 0.00051 0.00087 -0.00019
Br39 -0.00144 0.00122 -0.00065
Br40 -0.00074 -0.00064 -0.00022
Br41 -0.00260 0.00660 -0.00482
Br42 0.00041 0.00009 -0.00020
La1 0.00164 -0.00026 -0.00004
La2 -0.00153 -0.00067 0.00091
La3 0.00072 -0.00117 -0.00038
La4 -0.00007 0.00040 -0.00063
Ce1 0.00043 -0.00427 0.00178
Ce2 -0.00026 -0.00012 -0.00039
Pb1 0.00094 -0.00086 0.00016
Pb2 0.00134 -0.00185 -0.00084
Pb3 0.00302 0.02558 0.02127
Pb4 -0.00245 -0.00115 -0.00051
Pb5 0.00169 -0.00231 0.00105
Pb6 -0.00196 -0.00200 0.00152

Br11 moved by -0.00008 -0.01500 0.00000
Zn1 -0.00155 -0.00070 -0.00064
Zn2 0.00228 -0.00041 -0.00175
Zn3 -0.00045 -0.00276 -0.00141
Zn4 0.00007 -0.00678 0.02876
Zn5 -0.00252 -0.00130 -0.00149
Zn6 0.00052 0.00104 0.00027
Br1 0.00067 -0.00225 0.00053
Br2 -0.00338 -0.00581 0.00076
Br3 0.00257 -0.00276 0.00017
Br4 0.00036 -0.00079 -0.00043
Br5 0.00131 -0.00073 0.00007
Br6 -0.00005 0.00184 0.00023
Br7 0.00405 -0.00170 -0.00096
Br8 -0.00094 0.00118 0.00194
Br9 -0.00258 -0.00019 0.00149
Br10 -0.00028 0.00000 0.00025
Br11 0.00273 0.05885 -0.00166
Br12 0.00344 -0.00897 -0.00757
Br13 -0.00082 -0.00116 0.00088
Br14 0.00114 0.00004 0.00056
Br15 -0.00166 0.00006 0.00019
Br16 0.00036 0.00070 0.00008
Br17 -0.00282 -0.00016 -0.00047
Br18 -0.00021 0.00022 -0.00197
Br19 0.00032 0.00015 0.00019
Br20 -0.00110 0.00173 -0.00006
Br21 -0.00075 0.00077 -0.00001
Br22 0.00050 0.00126 0.00407
Br23 0.00161 0.00117 -0.00002
Br24 0.00284 -0.00012 -0.00478
Br25 0.00004 -0.00199 -0.00015
Br26 0.00195 -0.00149 -0.00057
Br27 -0.00395 0.00192 -0.00143
Br28 -0.00038 -0.00441 -0.00063
Br29 -0.00015 -0.00061 -0.00012
Br30 0.00030 0.00091 0.00026
Br31 -0.00113 0.00005 -0.00122
Br32 -0.00054 -0.00010 -0.00075
Br33 0.00065 0.00083 -0.00123
Br34 -0.00078 0.00221 -0.00014
Br35 -0.00059 0.00023 -0.00047
Br36 0.00199 0.00087 0.00116
Br37 -0.00054 0.00058 0.00060
Br38 0.00017 0.00051 0.00010
Br39 -0.00145 0.00117 -0.00061
Br40 -0.00095 -0.00137 -0.00016
Br41 0.00256 -0.00079 0.00295
Br42 0.00034 -0.00026 -0.00034
La1 0.00058 -0.00330 -0.00022
La2 -0.00046 0.00328 0.00092
La3 0.00073 -0.00277 0.00047
La4 -0.00182 0.00105 0.00142
Ce1 0.00046 -0.00201 -0.00131
Ce2 0.00225 0.00355 0.00056
Pb1 0.00099 -0.00085 0.00079
Pb2 -0.00074 0.00045 0.00016
Pb3 -0.00202 -0.02953 -0.01831
Pb4 -0.00178 -0.00057 0.00159
Pb5 0.00100 -0.00160 0.00076
Pb6 -0.00239 0.00162 -0.00132

Br11 moved by 0.00318 0.00567 0.01352
Zn1 -0.00208 0.00043 -0.00083
Zn2 0.00124 0.00059 -0.00136
Zn3 -0.00060 -0.00059 0.00093
Zn4 -0.00051 -0.01581 0.06248
Zn5 -0.00287 -0.00113 -0.00370
Zn6 0.00064 0.00103 -0.00094
Br1 -0.00025 0.00327 -0.00052
Br2 0.00222 0.00430 -0.00165
Br3 0.00237 -0.00112 -0.00105
Br4 0.00018 0.00031 -0.00222
Br5 0.00089 -0.00082 -0.00010
Br6 -0.00078 0.00020 0.00532
Br7 -0.00405 0.00288 -0.00083
Br8 -0.00033 0.00079 0.00061
Br9 0.00308 0.00273 0.00209
Br10 -0.00087 0.00239 0.00068
Br11 -0.00629 -0.02130 -0.11686
Br12 0.00253 0.01042 0.01340
Br13 -0.00067 -0.00119 0.00150
Br14 0.00093 -0.00037 0.00162
Br15 -0.00196 0.00097 -0.00014
Br16 0.00026 0.00081 0.00176
Br17 -0.00106 0.00076 -0.00020
Br18 0.00061 0.00035 0.00048
Br19 -0.00245 0.00034 0.00052
Br20 -0.00123 0.00079 -0.00131
Br21 -0.00082 0.00069 -0.00012
Br22 0.00081 -0.00040 0.00675
Br23 0.00156 0.00162 -0.00068
Br24 -0.00115 0.00108 0.00350
Br25 0.00007 -0.00202 0.00049
Br26 0.00189 -0.00097 -0.00014
Br27 0.00203 0.00037 0.00135
Br28 0.00189 0.00288 -0.00368
Br29 -0.00033 -0.00082 0.00096
Br30 0.00022 0.00125 0.00105
Br31 -0.00164 0.00052 -0.00040
Br32 0.00017 0.00083 -0.00057
Br33 0.00121 0.00154 0.00029
Br34 -0.00085 0.00165 0.00061
Br35 0.00003 0.00001 0.00008
Br36 0.00210 0.00065 0.00164
Br37 -0.00115 0.00067 0.00189
Br38 0.00049 0.00092 -0.00077
Br39 -0.00157 0.00081 -0.00028
Br40 -0.00076 -0.00077 -0.00026
Br41 0.00300 -0.00608 0.00459
Br42 0.00075 -0.00033 0.00070
La1 0.00103 -0.00135 0.00084
La2 -0.00237 -0.00039 0.00252
La3 0.00023 -0.00107 -0.00337
La4 0.00078 -0.00044 -0.00212
Ce1 0.00285 -0.00118 0.00272
Ce2 -0.00175 -0.00127 0.00032
Pb1 0.00112 -0.00049 -0.00146
Pb2 0.00273 -0.00226 -0.00057
Pb3 0.00271 0.01872 0.02245
Pb4 -0.00274 -0.00174 -0.00230
Pb5 -0.00005 -0.00148 0.00170
Pb6 -0.00142 -0.00215 0.00256

Br11 moved by -0.00318 -0.00567 -0.01352
Zn1 -0.00142 -0.00197 -0.00002
Zn2 0.00273 -0.00184 -0.00141
Zn3 -0.00032 -0.00286 -0.00289
Zn4 0.00396 0.01425 -0.05553
Zn5 -0.00194 -0.00108 0.00052
Zn6 0.00037 0.00072 0.00134
Br1 0.00084 -0.00434 0.00100
Br2 -0.00217 -0.00363 0.00218
Br3 0.00105 0.00071 -0.00152
Br4 0.00060 -0.00063 0.00039
Br5 0.00160 -0.00051 0.00022
Br6 0.00095 0.00203 -0.00786
Br7 0.00446 -0.00080 0.00070
Br8 -0.00112 0.00142 0.00253
Br9 -0.00405 -0.00101 0.00131
Br10 -0.00013 -0.00047 -0.00007
Br11 0.00715 0.02081 0.11430
Br12 0.00370 -0.01543 -0.01405
Br13 -0.00088 -0.00112 0.00016
Br14 0.00123 0.00012 -0.00015
Br15 -0.00155 -0.00001 0.00038
Br16 0.00042 0.00056 -0.00049
Br17 -0.00382 -0.00057 -0.00038
Br18 -0.00049 0.00011 -0.00285
Br19 0.00024 0.00035 0.00069
Br20 -0.00108 0.00164 0.00077
Br21 -0.00063 0.00107 -0.00016
Br22 0.00075 0.00247 -0.00032
Br23 0.00117 0.00190 0.00071
Br24 0.00381 -0.00054 -0.00701
Br25 -0.00018 -0.00195 -0.00083
Br26 0.00200 -0.00170 -0.00081
Br27 -0.00912 0.00171 -0.00362
Br28 0.00070 -0.00207 0.00204
Br29 -0.00007 -0.00062 -0.00054
Br30 0.00030 0.00101 -0.00027
Br31 -0.00073 -0.00035 -0.00191
Br32 -0.00072 -0.00026 -0.00099
Br33 0.00026 0.00030 -0.00215
Br34 -0.00064 0.00285 -0.00110
Br35 -0.00102 0.00029 -0.00078
Br36 0.00195 0.00113 0.00061
Br37 -0.00028 0.00046 0.00010
Br38 0.00020 0.00046 0.00069
Br39 -0.00132 0.00158 -0.00099
Br40 -0.00093 -0.00124 -0.00013
Br41 -0.00307 0.01184 -0.00649
Br42 0.00000 0.00017 -0.00124
La1 0.00119 -0.00222 -0.00112
La2 0.00040 0.00303 -0.00071
La3 0.00123 -0.00288 0.00346
La4 -0.00269 0.00191 0.00292
Ce1 -0.00193 -0.00512 -0.00225
Ce2 0.00373 0.00464 -0.00010
Pb1 0.00081 -0.00123 0.00241
Pb2 -0.00211 0.00086 -0.00008
Pb3 -0.00166 -0.02337 -0.01970
Pb4 -0.00149 0.00003 0.00339
Pb5 0.00274 -0.00243 0.00011
Pb6 -0.00294 0.00180 -0.00240

Br12 moved by 0.01500 0.00001 -0.00003
Zn1 -0.00161 -0.00068 -0.00035
Zn2 0.00181 -0.00066 -0.00151
Zn3 -0.00359 -0.00212 0.00206
Zn4 0.00727 -0.00550 -0.00088
Zn5 -0.00130 -0.00135 -0.00025
Zn6 0.00033 0.00081 0.00019
Br1 0.00003 -0.00046 0.00023
Br2 0.00127 0.00178 -0.00289
Br3 0.00160 -0.00015 -0.00130
Br4 0.00024 -0.00082 -0.00027
Br5 0.00119 -0.00072 -0.00018
Br6 0.00006 0.00103 -0.00106
Br7 0.00020 0.00117 -0.00016
Br8 -0.00028 0.00123 0.00158
Br9 -0.00051 0.00088 0.00175
Br10 -0.00205 0.00049 0.00045
Br11 -0.00103 -0.00194 0.00001
Br12 -0.04562 -0.00636 0.00497
Br13 -0.00076 -0.00116 0.00077
Br14 0.00103 -0.00014 0.00046
Br15 0.00737 -0.00087 0.00106
Br16 0.00177 0.00119 -0.00088
Br17 0.01008 -0.00265 -0.00510
Br18 0.00130 0.00066 0.00113
Br19 0.00472 0.00174 0.00252
Br20 -0.00081 0.00082 -0.00060
Br21 -0.00042 0.00086 0.00001
Br22 0.00316 0.00790 0.00171
Br23 0.00109 0.00283 -0.00051
Br24 0.00154 0.00022 -0.00168
Br25 0.00002 -0.00188 -0.00013
Br26 0.00210 -0.00122 -0.00055
Br27 -0.00347 0.00110 -0.00109
Br28 0.00123 0.00030 -0.00063
Br29 -0.00029 -0.00086 -0.00094
Br30 0.00017 0.00102 0.00066
Br31 -0.00123 0.00013 -0.00137
Br32 -0.00018 0.00051 -0.00129
Br33 0.00092 -0.00127 0.00179
Br34 -0.00093 0.00242 -0.00041
Br35 -0.00068 0.00020 -0.00031
Br36 0.00206 0.00091 0.00114
Br37 0.00007 0.00025 -0.00043
Br38 0.00046 0.00065 -0.00003
Br39 -0.00129 0.00113 -0.00064
Br40 -0.00069 -0.00114 -0.00013
Br41 -0.00031 0.00135 -0.00087
Br42 0.00072 0.00047 0.00014
La1 0.00098 -0.00180 0.00012
La2 -0.00099 0.00132 0.00032
La3 -0.00008 -0.00227 -0.00041
La4 -0.00126 0.00070 0.00187
Ce1 0.00241 -0.00387 -0.00031
Ce2 0.01352 0.01092 -0.00089
Pb1 0.00121 -0.00072 0.00058
Pb2 0.00079 -0.00112 -0.00130
Pb3 0.00059 -0.00150 0.00199
Pb4 -0.00156 -0.00080 0.00001
Pb5 0.00046 -0.00176 0.00085
Pb6 -0.00281 -0.00120 0.00098

Br12 moved by -0.01500 -0.00001 0.00003
Zn1 -0.00190 -0.00084 -0.00049
Zn2 0.00215 -0.00058 -0.00123
Zn3 0.00268 -0.00130 -0.00398
Zn4 -0.00374 0.00541 0.00362
Zn5 -0.00353 -0.00088 -0.00293
Zn6 0.00069 0.00094 0.00021
Br1 0.00055 -0.00054 0.00024
Br2 -0.00123 -0.00113 0.00341
Br3 0.00183 -0.00025 -0.00129
Br4 0.00054 0.00051 -0.00158
Br5 0.00130 -0.00061 0.00030
Br6 0.00006 0.00116 -0.00123
Br7 0.00015 0.00092 -0.00001
Br8 -0.00115 0.00098 0.00154
Br9 -0.00041 0.00085 0.00165
Br10 0.00105 0.00142 0.00016
Br11 0.00154 -0.00131 0.00049
Br12 0.05154 0.00000 -0.00586
Br13 -0.00078 -0.00115 0.00089
Br14 0.00113 -0.00012 0.00102
Br15 -0.01095 0.00184 -0.00084
Br16 -0.00115 0.00017 0.00222
Br17 -0.01460 0.00271 0.00438
Br18 -0.00116 -0.00018 -0.00344
Br19 -0.00707 -0.00107 -0.00139
Br20 -0.00149 0.00158 0.00004
Br21 -0.00102 0.00091 -0.00029
Br22 -0.00157 -0.00584 0.00470
Br23 0.00167 0.00069 0.00054
Br24 0.00108 0.00033 -0.00175
Br25 -0.00013 -0.00209 -0.00020
Br26 0.00179 -0.00145 -0.00039
Br27 -0.00346 0.00096 -0.00113
Br28 0.00136 0.00051 -0.00107
Br29 -0.00010 -0.00058 0.00136
Br30 0.00035 0.00125 0.00011
Br31 -0.00113 0.00005 -0.00093
Br32 -0.00038 0.00006 -0.00026
Br33 0.00052 0.00311 -0.00366
Br34 -0.00057 0.00209 -0.00008
Br35 -0.00031 0.00009 -0.00038
Br36 0.00198 0.00087 0.00111
Br37 -0.00151 0.00089 0.00245
Br38 0.00023 0.00073 -0.00006
Br39 -0.00160 0.00126 -0.00062
Br40 -0.00100 -0.00086 -0.00026
Br41 0.00025 0.00446 -0.00102
Br42 0.00004 -0.00064 -0.00067
La1 0.00123 -0.00175 -0.00037
La2 -0.00100 0.00129 0.00152
La3 0.00153 -0.00168 0.00045
La4 -0.00064 0.00076 -0.00112
Ce1 -0.00152 -0.00244 0.00081
Ce2 -0.01086 -0.00669 0.00097
Pb1 0.00071 -0.00100 0.00035
Pb2 -0.00053 -0.00003 0.00065
Pb3 0.00052 -0.00156 0.00211
Pb4 -0.00267 -0.00090 0.00107
Pb5 0.00222 -0.00216 0.00095
Pb6 -0.00153 0.00083 -0.00079

Br12 moved by 0.00008 0.01500 0.00000
Zn1 -0.00169 -0.00029 -0.00036
Zn2 0.00192 -0.00001 -0.00155
Zn3 -0.00039 -0.00160 -0.00136
Zn4 -0.00484 0.04186 0.01846
Zn5 -0.00200 -0.00223 0.00159
Zn6 0.00065 0.00060 0.00046
Br1 0.00002 0.00009 0.00007
Br2 0.00121 0.00131 -0.00320
Br3 0.00177 -0.00039 -0.00141
Br4 -0.00018 0.00140 -0.00207
Br5 0.00109 -0.00081 -0.00025
Br6 0.00005 0.00095 -0.00023
Br7 -0.00044 0.00132 -0.00004
Br8 -0.00062 0.00097 0.00166
Br9 -0.00002 0.00115 0.00169
Br10 -0.00217 0.01633 0.00505
Br11 0.00021 0.00462 0.01183
Br12 -0.00070 -0.09720 -0.02744
Br13 -0.00073 -0.00100 0.00117
Br14 0.00107 -0.00025 0.00122
Br15 -0.00115 0.00203 -0.00167
Br16 0.00074 -0.00050 0.00110
Br17 -0.00582 -0.00153 0.00055
Br18 0.00090 0.00004 0.00116
Br19 -0.00053 -0.00046 0.00055
Br20 -0.00110 0.00137 -0.00024
Br21 -0.00052 0.00219 -0.00028
Br22 0.00731 0.01398 0.00031
Br23 0.00059 0.00394 -0.00043
Br24 0.00098 0.00022 -0.00089
Br25 -0.00001 -0.00162 -0.00006
Br26 0.00180 -0.00151 -0.00053
Br27 -0.00316 0.00084 -0.00105
Br28 0.00144 0.00122 -0.00105
Br29 -0.00031 -0.00107 0.00124
Br30 0.00021 0.00095 0.00012
Br31 -0.00079 -0.00024 -0.00161
Br32 -0.00014 0.00048 -0.00094
Br33 -0.00192 0.00370 -0.00688
Br34 -0.00104 0.00410 -0.00053
Br35 -0.00043 0.00013 -0.00012
Br36 0.00199 0.00096 0.00119
Br37 -0.00088 0.00068 0.00202
Br38 0.00038 0.00106 -0.00022
Br39 -0.00148 0.00143 -0.00062
Br40 -0.00073 -0.00118 -0.00026
Br41 -0.00016 0.00609 -0.00038
Br42 0.00077 0.00071 0.00024
La1 0.00120 -0.00205 -0.00057
La2 -0.00109 0.00073 0.00215
La3 0.00056 -0.00262 -0.00156
La4 -0.00076 0.00159 -0.00007
Ce1 0.00130 -0.00939 0.00097
Ce2 0.00851 0.01410 0.00070
Pb1 0.00113 -0.00160 -0.00095
Pb2 0.00045 0.00400 0.00025
Pb3 0.00034 -0.00481 -0.00020
Pb4 -0.00197 0.00096 0.00081
Pb5 0.00147 -0.00428 0.00095
Pb6 -0.00230 -0.00149 0.00152

Br12 moved by -0.00008 -0.01500 0.00000
Zn1 -0.00183 -0.00123 -0.00048
Zn2 0.00204 -0.00124 -0.00120
Zn3 -0.00055 -0.00185 -0.00059
Zn4 0.00901 -0.04564 -0.01763
Zn5 -0.00282 0.00000 -0.00481
Zn6 0.00036 0.00115 -0.00007
Br1 0.00056 -0.00110 0.00039
Br2 -0.00116 -0.00068 0.00376
Br3 0.00165 -0.00001 -0.00118
Br4 0.00095 -0.00171 0.00022
Br5 0.00139 -0.00053 0.00037
Br6 0.00006 0.00125 -0.00208
Br7 0.00081 0.00077 -0.00012
Br8 -0.00081 0.00124 0.00147
Br9 -0.00091 0.00058 0.00170
Br10 0.00119 -0.01394 -0.00424
Br11 0.00030 -0.00799 -0.01158
Br12 0.00617 0.09479 0.02816
Br13 -0.00081 -0.00132 0.00049
Br14 0.00109 -0.00001 0.00025
Br15 -0.00225 -0.00110 0.00191
Br16 -0.00006 0.00187 0.00018
Br17 0.00092 0.00167 -0.00114
Br18 -0.00079 0.00042 -0.00350
Br19 -0.00166 0.00116 0.00068
Br20 -0.00121 0.00106 -0.00032
Br21 -0.00093 -0.00045 -0.00001
Br22 -0.00596 -0.01223 0.00618
Br23 0.00224 -0.00049 0.00047
Br24 0.00165 0.00033 -0.00256
Br25 -0.00010 -0.00235 -0.00026
Br26 0.00209 -0.00115 -0.00042
Br27 -0.00378 0.00122 -0.00117
Br28 0.00116 -0.00041 -0.00065
Br29 -0.00009 -0.00037 -0.00084
Br30 0.00031 0.00132 0.00066
Br31 -0.00158 0.00043 -0.00068
Br32 -0.00041 0.00009 -0.00062
Br33 0.00345 -0.00189 0.00514
Br34 -0.00046 0.00041 0.00005
Br35 -0.00056 0.00017 -0.00058
Br36 0.00206 0.00081 0.00106
Br37 -0.00055 0.00045 -0.00003
Br38 0.00030 0.00032 0.00013
Br39 -0.00142 0.00095 -0.00064
Br40 -0.00096 -0.00082 -0.00012
Br41 0.00011 -0.00038 -0.00154
Br42 -0.00003 -0.00091 -0.00080
La1 0.00102 -0.00150 0.00032
La2 -0.00091 0.00188 -0.00032
La3 0.00089 -0.00131 0.00163
La4 -0.00114 -0.00014 0.00085
Ce1 -0.00043 0.00317 -0.00044
Ce2 -0.00602 -0.00999 -0.00055
Pb1 0.00080 -0.00010 0.00189
Pb2 -0.00009 -0.00527 -0.00093
Pb3 0.00077 0.00181 0.00434
Pb4 -0.00225 -0.00270 0.00026
Pb5 0.00120 0.00038 0.00085
Pb6 -0.00204 0.00113 -0.00133

Br12 moved by 0.00318 0.00567 0.01352
Zn1 -0.00182 -0.00039 -0.00073
Zn2 0.00193 -0.00020 -0.00179
Zn3 -0.00122 -0.00205 -0.00037
Zn4 -0.00255 0.03603 0.01656
Zn5 -0.00147 -0.00133 0.00007
Zn6 0.00048 0.00090 0.00023
Br1 0.00027 0.00003 0.00015
Br2 -0.00111 -0.00075 0.00016
Br3 0.00175 -0.00033 -0.00135
Br4 0.00038 -0.00003 -0.00137
Br5 0.00118 -0.00073 0.00004
Br6 0.00007 0.00096 -0.00011
Br7 -0.00048 0.00129 -0.00008
Br8 -0.00052 0.00112 0.00168
Br9 -0.00005 0.00117 0.00193
Br10 -0.00169 0.01164 0.00291
Br11 -0.00017 0.00694 0.01545
Br12 -0.00368 -0.06362 -0.04153
Br13 -0.00075 -0.00101 0.00125
Br14 0.00101 -0.00020 0.00129
Br15 -0.00056 0.00116 -0.00068
Br16 0.00025 0.00028 0.00095
Br17 -0.00318 -0.00101 -0.00125
Br18 0.00138 0.00078 0.00094
Br19 0.00235 0.00044 0.00155
Br20 -0.00107 0.00133 -0.00047
Br21 -0.00066 0.00150 -0.00025
Br22 0.00366 0.00732 0.00100
Br23 0.00094 0.00296 -0.00050
Br24 0.00101 0.00036 -0.00080
Br25 0.00000 -0.00186 -0.00018
Br26 0.00198 -0.00144 -0.00045
Br27 -0.00320 0.00091 -0.00104
Br28 0.00136 0.00094 -0.00127
Br29 -0.00112 -0.00037 0.00355
Br30 0.00015 0.00095 0.00078
Br31 -0.00111 -0.00003 -0.00135
Br32 -0.00025 0.00027 -0.00048
Br33 0.00196 -0.00200 0.00159
Br34 -0.00099 0.00319 -0.00041
Br35 -0.00040 0.00017 -0.00015
Br36 0.00205 0.00087 0.00135
Br37 -0.00062 0.00064 0.00132
Br38 0.00035 0.00085 -0.00020
Br39 -0.00145 0.00128 -0.00057
Br40 -0.00085 -0.00115 -0.00014
Br41 0.00039 0.00357 -0.00068
Br42 0.00064 0.00033 -0.00007
La1 0.00125 -0.00198 -0.00052
La2 -0.00124 0.00102 0.00115
La3 0.00039 -0.00260 -0.00142
La4 -0.00044 0.00111 -0.00033
Ce1 0.00122 -0.00627 0.00149
Ce2 0.00293 0.00673 0.00230
Pb1 0.00119 -0.00139 -0.00069
Pb2 0.00288 0.00046 0.00062
Pb3 0.00021 -0.00516 -0.00028
Pb4 -0.00218 -0.00028 -0.00052
Pb5 0.00124 -0.00307 0.00125
Pb6 -0.00208 -0.00025 0.00047

Br12 moved by -0.00318 -0.00567 -0.01352
Zn1 -0.00170 -0.00114 -0.00010
Zn2 0.00203 -0.00105 -0.00096
Zn3 0.00029 -0.00139 -0.00159
Zn4 0.00659 -0.03830 -0.01421
Zn5 -0.00334 -0.00089 -0.00328
Zn6 0.00053 0.00085 0.00016
Br1 0.00031 -0.00104 0.00031
Br2 0.00115 0.00141 0.00038
Br3 0.00167 -0.00007 -0.00123
Br4 0.00041 -0.00031 -0.00045
Br5 0.00131 -0.00060 0.00008
Br6 0.00004 0.00124 -0.00221
Br7 0.00085 0.00080 -0.00009
Br8 -0.00092 0.00109 0.00145
Br9 -0.00089 0.00056 0.00146
Br10 0.00071 -0.00946 -0.00228
Br11 0.00071 -0.01048 -0.01547
Br12 0.00961 0.06035 0.04108
Br13 -0.00080 -0.00130 0.00041
Br14 0.00115 -0.00006 0.00018
Br15 -0.00289 -0.00022 0.00093
Br16 0.00042 0.00109 0.00033
Br17 -0.00176 0.00118 0.00066
Br18 -0.00121 -0.00030 -0.00328
Br19 -0.00466 0.00024 -0.00036
Br20 -0.00124 0.00109 -0.00008
Br21 -0.00078 0.00024 -0.00003
Br22 -0.00214 -0.00531 0.00546
Br23 0.00183 0.00053 0.00053
Br24 0.00162 0.00019 -0.00266
Br25 -0.00010 -0.00212 -0.00015
Br26 0.00191 -0.00122 -0.00050
Br27 -0.00375 0.00115 -0.00117
Br28 0.00122 -0.00015 -0.00041
Br29 0.00067 -0.00105 -0.00300
Br30 0.00036 0.00132 0.00000
Br31 -0.00126 0.00021 -0.00095
Br32 -0.00031 0.00030 -0.00109
Br33 -0.00047 0.00380 -0.00342
Br34 -0.00050 0.00131 -0.00008
Br35 -0.00059 0.00013 -0.00055
Br36 0.00199 0.00090 0.00089
Br37 -0.00081 0.00049 0.00066
Br38 0.00034 0.00052 0.00012
Br39 -0.00145 0.00110 -0.00069
Br40 -0.00084 -0.00085 -0.00025
Br41 -0.00046 0.00224 -0.00123
Br42 0.00011 -0.00051 -0.00048
La1 0.00096 -0.00157 0.00026
La2 -0.00075 0.00160 0.00067
La3 0.00106 -0.00134 0.00150
La4 -0.00145 0.00034 0.00112
Ce1 -0.00034 0.00001 -0.00096
Ce2 -0.00096 -0.00322 -0.00211
Pb1 0.00074 -0.00032 0.00163
Pb2 -0.00226 -0.00188 -0.00126
Pb3 0.00091 0.00220 0.00442
Pb4 -0.00205 -0.00144 0.00160
Pb5 0.00143 -0.00082 0.00055
Pb6 -0.00226 -0.00011 -0.00030

Br13 moved by 0.01500 0.00001 -0.00003
Zn1 -0.00264 -0.00106 -0.00038
Zn2 0.00229 0.00097 -0.00297
Zn3 0.00012 -0.00169 -0.00029
Zn4 0.00181 -0.00010 0.00131
Zn5 -0.00248 -0.00112 -0.00154
Zn6 -0.00007 0.00132 0.00047
Br1 0.00045 -0.00058 0.00021
Br2 0.00006 0.00032 0.00026
Br3 0.00253 0.00035 -0.00091
Br4 0.00040 -0.00018 -0.00079
Br5 0.00367 -0.00165 -0.00077
Br6 0.00006 0.00109 -0.00114
Br7 0.00035 0.00111 -0.00003
Br8 -0.00012 0.00234 -0.00102
Br9 -0.00051 0.00079 0.00172
Br10 -0.00072 0.00103 0.00085
Br11 0.00032 -0.00163 0.00025
Br12 0.00315 -0.00261 -0.00049
Br13 -0.01564 -0.00388 -0.00130
Br14 0.00156 0.00248 0.00082
Br15 -0.00176 0.00047 0.00013
Br16 0.00034 0.00067 0.00066
Br17 -0.00237 -0.00001 -0.00050
Br18 0.00010 0.00023 -0.00150
Br19 -0.00121 0.00032 0.00058
Br20 -0.00133 0.00138 -0.00029
Br21 -0.00076 0.00087 -0.00012
Br22 0.00079 0.00105 0.00319
Br23 0.00140 0.00172 0.00001
Br24 0.00158 0.00018 -0.00175
Br25 0.00001 -0.00208 0.00000
Br26 0.00203 -0.00128 -0.00046
Br27 -0.00274 -0.00324 0.00169
Br28 0.00134 0.00034 -0.00076
Br29 -0.00036 -0.00043 0.00019
Br30 0.00155 0.00404 0.00048
Br31 -0.00092 -0.00068 -0.00057
Br32 -0.00028 0.00052 -0.00089
Br33 0.00069 0.00085 -0.00100
Br34 -0.00060 0.00219 -0.00164
Br35 0.00173 -0.00287 -0.00194
Br36 0.00336 0.00125 0.00049
Br37 -0.00094 0.00040 0.00094
Br38 0.00027 0.00071 -0.00001
Br39 0.00392 0.00115 0.00234
Br40 -0.00212 -0.00112 -0.00045
Br41 0.00000 0.00289 -0.00095
Br42 0.00044 0.00000 -0.00028
La1 0.00249 -0.00176 0.00032
La2 -0.00077 0.00120 0.00069
La3 -0.00072 -0.00272 0.00042
La4 -0.00116 0.00040 0.00005
Ce1 0.00043 -0.00291 0.00018
Ce2 0.00112 0.00169 0.00024
Pb1 0.00249 0.00191 0.00243
Pb2 0.00026 -0.00072 -0.00036
Pb3 -0.00010 -0.00134 0.00201
Pb4 -0.00207 -0.00057 0.00089
Pb5 0.00131 -0.00199 0.00085
Pb6 -0.00204 0.00001 0.00043

Br13 moved by -0.01500 -0.00001 0.00003
Zn1 -0.00089 -0.00046 -0.00045
Zn2 0.00173 -0.00203 -0.00038
Zn3 -0.00104 -0.00175 -0.00166
Zn4 0.00188 -0.00003 0.00143
Zn5 -0.00233 -0.00110 -0.00166
Zn6 0.00107 0.00042 -0.00008
Br1 0.00013 -0.00043 0.00026
Br2 -0.00002 0.00033 0.00030
Br3 0.00091 -0.00074 -0.00166
Br4 0.00038 -0.00014 -0.00104
Br5 -0.00127 0.00036 0.00092
Br6 0.00005 0.00110 -0.00117
Br7 0.00002 0.00098 -0.00013
Br8 -0.00132 -0.00013 0.00416
Br9 -0.00043 0.00094 0.00168
Br10 -0.00028 0.00088 -0.00023
Br11 0.00019 -0.00172 0.00009
Br12 0.00313 -0.00269 -0.00051
Br13 0.01412 0.00117 0.00356
Br14 0.00060 -0.00276 0.00066
Br15 -0.00174 0.00049 0.00012
Br16 0.00033 0.00070 0.00063
Br17 -0.00253 0.00018 -0.00010
Br18 0.00002 0.00024 -0.00086
Br19 -0.00101 0.00037 0.00064
Br20 -0.00098 0.00104 -0.00026
Br21 -0.00069 0.00088 -0.00016
Br22 0.00076 0.00102 0.00324
Br23 0.00135 0.00179 0.00003
Br24 0.00106 0.00036 -0.00170
Br25 -0.00012 -0.00189 -0.00033
Br26 0.00186 -0.00138 -0.00049
Br27 -0.00422 0.00531 -0.00391
Br28 0.00125 0.00046 -0.00093
Br29 -0.00004 -0.00099 0.00023
Br30 -0.00102 -0.00172 0.00030
Br31 -0.00145 0.00087 -0.00174
Br32 -0.00027 0.00005 -0.00067
Br33 0.00079 0.00100 -0.00085
Br34 -0.00090 0.00230 0.00113
Br35 -0.00269 0.00310 0.00122
Br36 0.00074 0.00053 0.00174
Br37 -0.00048 0.00074 0.00105
Br38 0.00041 0.00067 -0.00008
Br39 -0.00696 0.00122 -0.00372
Br40 0.00042 -0.00091 0.00004
Br41 -0.00007 0.00290 -0.00094
Br42 0.00031 -0.00018 -0.00026
La1 -0.00028 -0.00180 -0.00058
La2 -0.00121 0.00142 0.00113
La3 0.00216 -0.00121 -0.00036
La4 -0.00073 0.00104 0.00073
Ce1 0.00049 -0.00334 0.00031
Ce2 0.00086 0.00173 -0.00006
Pb1 -0.00050 -0.00342 -0.00136
Pb2 0.00035 -0.00069 -0.00032
Pb3 0.00122 -0.00167 0.00213
Pb4 -0.00216 -0.00116 0.00018
Pb5 0.00137 -0.00190 0.00096
Pb6 -0.00231 -0.00038 -0.00025

Br13 moved by 0.00008 0.01500 0.00000
Zn1 -0.00176 0.00027 0.00000
Zn2 0.00392 0.00651 -0.02873
Zn3 -0.00034 -0.00152 -0.00108
Zn4 0.00183 -0.00023 0.00131
Zn5 -0.00261 -0.00117 -0.00138
Zn6 0.00022 0.00066 0.00057
Br1 0.00020 -0.00009 0.00016
Br2 -0.00001 0.00030 0.00083
Br3 0.00207 0.00004 -0.00113
Br4 0.00065 -0.00015 -0.00013
Br5 -0.00015 -0.00049 0.00048
Br6 0.00001 0.00058 -0.00136
Br7 0.00022 0.00115 -0.00021
Br8 -0.00047 0.00088 0.00071
Br9 -0.00070 0.00145 0.00173
Br10 -0.00202 0.00138 0.00328
Br11 0.00015 -0.00167 0.00015
Br12 0.00313 -0.00249 -0.00041
Br13 -0.00336 -0.06075 0.00425
Br14 0.00270 0.00458 0.00055
Br15 -0.00180 0.00038 0.00045
Br16 0.00030 0.00091 0.00077
Br17 -0.00250 0.00013 -0.00023
Br18 0.00032 0.00062 -0.00122
Br19 -0.00103 0.00044 0.00091
Br20 -0.00112 0.00125 -0.00038
Br21 -0.00064 0.00080 -0.00002
Br22 0.00080 0.00105 0.00318
Br23 0.00118 0.00174 0.00041
Br24 0.00148 0.00045 -0.00186
Br25 -0.00001 -0.00198 -0.00022
Br26 0.00205 -0.00097 -0.00050
Br27 -0.00600 0.00470 -0.00498
Br28 0.00133 0.00058 -0.00078
Br29 -0.00058 0.00105 -0.00008
Br30 0.00374 0.00742 -0.00011
Br31 -0.00210 0.00277 -0.00269
Br32 -0.00025 0.00091 -0.00126
Br33 0.00067 0.00099 -0.00094
Br34 -0.00066 0.00151 -0.00161
Br35 -0.00431 0.00286 0.00052
Br36 0.00224 0.00081 0.00076
Br37 0.00136 0.00160 0.00121
Br38 0.00014 0.00162 0.00002
Br39 -0.00096 0.00030 -0.00030
Br40 -0.00116 0.00527 0.00687
Br41 -0.00003 0.00293 -0.00097
Br42 0.00032 -0.00025 -0.00009
La1 0.00107 -0.00290 0.00138
La2 -0.00225 -0.00051 0.00046
La3 0.00126 -0.00045 0.00011
La4 -0.00148 -0.00125 0.00037
Ce1 0.00048 -0.00237 -0.00016
Ce2 0.00187 0.00135 -0.00090
Pb1 0.00345 0.02579 0.01931
Pb2 -0.00002 -0.00100 -0.00138
Pb3 0.00090 -0.00186 0.00221
Pb4 -0.00189 -0.00268 0.00196
Pb5 0.00132 -0.00195 0.00060
Pb6 -0.00114 -0.00133 -0.00041

Br13 moved by -0.00008 -0.01500 0.00000
Zn1 -0.00175 -0.00179 -0.00084
Zn2 0.00005 -0.00734 0.02595
Zn3 -0.00057 -0.00191 -0.00086
Zn4 0.00186 0.00010 0.00144
Zn5 -0.00220 -0.00105 -0.00183
Zn6 0.00080 0.00110 -0.00017
Br1 0.00039 -0.00092 0.00030
Br2 0.00004 0.00034 -0.00028
Br3 0.00134 -0.00044 -0.00146
Br4 0.00012 -0.00018 -0.00171
Br5 0.00262 -0.00085 -0.00035
Br6 0.00011 0.00161 -0.00094
Br7 0.00015 0.00094 0.00004
Br8 -0.00097 0.00134 0.00240
Br9 -0.00024 0.00029 0.00168
Br10 0.00104 0.00053 -0.00269
Br11 0.00035 -0.00168 0.00019
Br12 0.00314 -0.00281 -0.00059
Br13 0.00179 0.05893 -0.00136
Br14 -0.00061 -0.00500 0.00093
Br15 -0.00170 0.00058 -0.00021
Br16 0.00037 0.00047 0.00051
Br17 -0.00240 0.00005 -0.00037
Br18 -0.00020 -0.00014 -0.00115
Br19 -0.00120 0.00025 0.00030
Br20 -0.00119 0.00118 -0.00018
Br21 -0.00082 0.00095 -0.00026
Br22 0.00075 0.00102 0.00325
Br23 0.00156 0.00177 -0.00038
Br24 0.00114 0.00009 -0.00158
Br25 -0.00010 -0.00199 -0.00011
Br26 0.00184 -0.00170 -0.00044
Br27 -0.00091 -0.00262 0.00278
Br28 0.00126 0.00022 -0.00091
Br29 0.00018 -0.00248 0.00051
Br30 -0.00309 -0.00494 0.00090
Br31 -0.00031 -0.00251 0.00034
Br32 -0.00030 -0.00034 -0.00030
Br33 0.00081 0.00086 -0.00091
Br34 -0.00083 0.00299 0.00110
Br35 0.00341 -0.00263 -0.00125
Br36 0.00180 0.00096 0.00150
Br37 -0.00280 -0.00047 0.00079
Br38 0.00055 -0.00024 -0.00011
Br39 -0.00192 0.00209 -0.00095
Br40 -0.00054 -0.00730 -0.00720
Br41 -0.00004 0.00286 -0.00093
Br42 0.00044 0.00008 -0.00044
La1 0.00113 -0.00069 -0.00165
La2 0.00027 0.00314 0.00136
La3 0.00019 -0.00350 -0.00005
La4 -0.00041 0.00270 0.00041
Ce1 0.00045 -0.00389 0.00067
Ce2 0.00010 0.00205 0.00109
Pb1 -0.00163 -0.02844 -0.01953
Pb2 0.00063 -0.00041 0.00071
Pb3 0.00022 -0.00115 0.00193
Pb4 -0.00234 0.00094 -0.00087
Pb5 0.00136 -0.00195 0.00122
Pb6 -0.00321 0.00096 0.00058

Br13 moved by 0.00318 0.00567 0.01352
Zn1 -0.00190 0.00036 0.00150
Zn2 -0.00072 -0.01631 0.05981
Zn3 -0.00092 -0.00174 -0.00307
Zn4 0.00198 0.00009 0.00024
Zn5 -0.00272 0.00007 -0.00203
Zn6 -0.00024 0.00209 0.00022
Br1 0.00007 -0.00002 -0.00004
Br2 -0.00006 0.00044 0.00139
Br3 0.00309 0.00045 -0.00120
Br4 0.00094 -0.00004 0.00076
Br5 -0.00007 -0.00067 -0.00003
Br6 -0.00001 0.00067 -0.00219
Br7 0.00010 0.00085 -0.00005
Br8 -0.00066 -0.00029 0.00505
Br9 -0.00025 0.00073 0.00099
Br10 -0.00297 0.00181 0.00547
Br11 0.00038 -0.00171 0.00083
Br12 0.00308 -0.00228 -0.00016
Br13 -0.00708 -0.02033 -0.11557
Br14 0.00169 0.00236 -0.00210
Br15 -0.00188 0.00038 0.00086
Br16 0.00029 0.00080 0.00131
Br17 -0.00290 0.00051 0.00045
Br18 0.00050 0.00076 -0.00095
Br19 -0.00064 0.00096 0.00183
Br20 -0.00125 0.00062 0.00058
Br21 -0.00023 0.00074 0.00028
Br22 0.00085 0.00080 0.00374
Br23 0.00092 0.00185 0.00091
Br24 0.00146 0.00050 -0.00244
Br25 0.00005 -0.00202 0.00051
Br26 0.00203 -0.00110 -0.00054
Br27 -0.00042 -0.00802 0.00450
Br28 0.00167 0.00015 0.00012
Br29 -0.00074 0.00311 -0.00055
Br30 0.00242 0.00504 -0.00156
Br31 -0.00052 -0.00084 -0.00090
Br32 -0.00049 0.00075 -0.00208
Br33 0.00039 0.00077 -0.00108
Br34 -0.00150 0.00142 0.00600
Br35 -0.00472 0.00200 -0.00108
Br36 0.00241 0.00057 0.00017
Br37 0.00279 0.00241 0.00138
Br38 -0.00001 0.00207 0.00035
Br39 0.00410 0.00053 0.00183
Br40 -0.00145 0.01204 0.01363
Br41 -0.00016 0.00251 -0.00058
Br42 0.00024 -0.00033 0.00062
La1 0.00349 0.00026 0.00232
La2 -0.00379 -0.00163 0.00118
La3 0.00066 -0.00155 0.00099
La4 -0.00233 -0.00096 0.00199
Ce1 -0.00005 -0.00228 -0.00316
Ce2 0.00272 0.00052 -0.00238
Pb1 0.00311 0.01885 0.02045
Pb2 -0.00030 -0.00159 -0.00318
Pb3 -0.00083 -0.00101 0.00285
Pb4 -0.00134 -0.00282 0.00298
Pb5 0.00151 -0.00157 -0.00101
Pb6 0.00025 -0.00174 -0.00016

Br13 moved by -0.00318 -0.00567 -0.01352
Zn1 -0.00162 -0.00189 -0.00233
Zn2 0.00441 0.01363 -0.05835
Zn3 0.00000 -0.00170 0.00115
Zn4 0.00171 -0.00021 0.00251
Zn5 -0.00208 -0.00229 -0.00120
Zn6 0.00126 -0.00034 0.00017
Br1 0.00051 -0.00099 0.00050
Br2 0.00009 0.00020 -0.00084
Br3 0.00036 -0.00085 -0.00137
Br4 -0.00016 -0.00028 -0.00261
Br5 0.00257 -0.00067 0.00013
Br6 0.00013 0.00153 -0.00011
Br7 0.00027 0.00124 -0.00012
Br8 -0.00077 0.00250 -0.00193
Br9 -0.00068 0.00100 0.00241
Br10 0.00203 0.00008 -0.00493
Br11 0.00012 -0.00164 -0.00050
Br12 0.00319 -0.00303 -0.00084
Br13 0.00592 0.02085 0.11431
Br14 0.00047 -0.00261 0.00361
Br15 -0.00161 0.00057 -0.00062
Br16 0.00038 0.00056 -0.00002
Br17 -0.00200 -0.00035 -0.00105
Br18 -0.00038 -0.00029 -0.00140
Br19 -0.00159 -0.00028 -0.00062
Br20 -0.00106 0.00181 -0.00114
Br21 -0.00122 0.00101 -0.00056
Br22 0.00070 0.00126 0.00270
Br23 0.00184 0.00165 -0.00089
Br24 0.00117 0.00004 -0.00100
Br25 -0.00016 -0.00195 -0.00083
Br26 0.00186 -0.00158 -0.00041
Br27 -0.00652 0.01006 -0.00673
Br28 0.00092 0.00066 -0.00182
Br29 0.00035 -0.00461 0.00099
Br30 -0.00188 -0.00275 0.00231
Br31 -0.00185 0.00100 -0.00137
Br32 -0.00006 -0.00017 0.00052
Br33 0.00109 0.00108 -0.00077
Br34 0.00005 0.00311 -0.00671
Br35 0.00378 -0.00171 0.00042
Br36 0.00162 0.00120 0.00209
Br37 -0.00427 -0.00129 0.00062
Br38 0.00069 -0.00068 -0.00044
Br39 -0.00715 0.00187 -0.00315
Br40 -0.00030 -0.01376 -0.01368
Br41 0.00009 0.00328 -0.00132
Br42 0.00052 0.00015 -0.00116
La1 -0.00129 -0.00385 -0.00257
La2 0.00179 0.00424 0.00069
La3 0.00080 -0.00241 -0.00095
La4 0.00046 0.00244 -0.00124
Ce1 0.00096 -0.00398 0.00369
Ce2 -0.00077 0.00294 0.00258
Pb1 -0.00124 -0.02218 -0.02088
Pb2 0.00092 0.00020 0.00252
Pb3 0.00195 -0.00200 0.00129
Pb4 -0.00291 0.00111 -0.00194
Pb5 0.00116 -0.00233 0.00282
Pb6 -0.00458 0.00138 0.00036

Br14 moved by 0.01500 0.00001 -0.00003
Zn1 -0.00189 0.00025 -0.00050
Zn2 0.00259 -0.00119 -0.00184
Zn3 -0.00034 -0.00212 -0.00091
Zn4 0.00180 -0.00017 0.00150
Zn5 -0.00189 -0.00218 -0.00192
Zn6 0.00022 0.00082 -0.00003
Br1 0.00052 -0.00049 0.00014
Br2 0.00005 0.00040 0.00017
Br3 0.00204 -0.00050 -0.00153
Br4 0.00028 -0.00032 -0.00090
Br5 0.00117 -0.00080 -0.00006
Br6 0.00410 -0.00150 -0.00245
Br7 -0.00029 0.00128 -0.00073
Br8 -0.00123 0.00116 0.00135
Br9 0.00089 -0.00029 0.00217
Br10 0.00020 0.00054 -0.00100
Br11 0.00032 -0.00174 0.00002
Br12 0.00308 -0.00267 -0.00055
Br13 -0.00030 0.00051 0.00071
Br14 -0.03224 -0.00381 -0.00141
Br15 -0.00164 0.00043 0.00024
Br16 0.00023 0.00065 0.00154
Br17 -0.00246 0.00012 -0.00028
Br18 0.00029 0.00023 -0.00095
Br19 -0.00102 0.00059 0.00087
Br20 -0.00106 0.00157 0.00071
Br21 -0.00097 0.00080 -0.00011
Br22 0.00069 0.00122 0.00306
Br23 0.00154 0.00172 -0.00012
Br24 0.01106 0.00439 -0.00041
Br25 0.00000 -0.00195 0.00023
Br26 0.00231 -0.00093 -0.00043
Br27 -0.00201 0.00185 0.00044
Br28 0.00144 0.00053 -0.00108
Br29 0.00079 -0.00337 -0.00243
Br30 0.00032 0.00129 0.00006
Br31 -0.00174 0.00076 -0.00087
Br32 -0.00163 0.00145 -0.00190
Br33 0.00104 0.00140 -0.00057
Br34 -0.00016 0.00507 -0.00200
Br35 0.00164 0.00025 -0.00082
Br36 0.00211 0.00087 0.00127
Br37 -0.00013 0.00059 0.00692
Br38 0.00047 -0.00018 0.00027
Br39 -0.00124 0.00058 -0.00041
Br40 -0.00092 -0.00086 -0.00016
Br41 0.00008 0.00302 -0.00110
Br42 0.00053 -0.00022 0.00004
La1 0.00818 -0.00625 0.01427
La2 -0.00127 0.00197 0.00101
La3 -0.00264 -0.00077 -0.00149
La4 0.00071 -0.00286 -0.00243
Ce1 0.00063 -0.00312 0.00129
Ce2 0.00041 0.00199 0.00012
Pb1 0.00948 0.00605 -0.01018
Pb2 0.00097 -0.00075 -0.00140
Pb3 -0.00080 -0.00173 0.00316
Pb4 -0.00363 -0.00138 0.00025
Pb5 0.00149 -0.00187 0.00059
Pb6 -0.00221 -0.00032 0.00060

Br14 moved by -0.01500 -0.00001 0.00003
Zn1 -0.00163 -0.00180 -0.00033
Zn2 0.00138 -0.00005 -0.00091
Zn3 -0.00057 -0.00131 -0.00103
Zn4 0.00189 0.00005 0.00124
Zn5 -0.00292 -0.00003 -0.00129
Zn6 0.00080 0.00093 0.00043
Br1 0.00006 -0.00052 0.00032
Br2 -0.00002 0.00025 0.00038
Br3 0.00137 0.00011 -0.00105
Br4 0.00050 0.00000 -0.00093
Br5 0.00132 -0.00053 0.00018
Br6 -0.00413 0.00379 0.00020
Br7 0.00066 0.00080 0.00058
Br8 -0.00020 0.00104 0.00176
Br9 -0.00180 0.00200 0.00126
Br10 -0.00118 0.00136 0.00161
Br11 0.00019 -0.00161 0.00033
Br12 0.00318 -0.00264 -0.00044
Br13 -0.00125 -0.00280 0.00095
Br14 0.03481 0.00335 0.00322
Br15 -0.00186 0.00052 0.00000
Br16 0.00044 0.00072 -0.00024
Br17 -0.00244 0.00004 -0.00032
Br18 -0.00017 0.00024 -0.00141
Br19 -0.00121 0.00010 0.00035
Br20 -0.00124 0.00084 -0.00128
Br21 -0.00047 0.00095 -0.00017
Br22 0.00086 0.00083 0.00337
Br23 0.00121 0.00178 0.00016
Br24 -0.00875 -0.00402 -0.00309
Br25 -0.00011 -0.00202 -0.00056
Br26 0.00158 -0.00173 -0.00052
Br27 -0.00490 0.00022 -0.00261
Br28 0.00114 0.00027 -0.00060
Br29 -0.00120 0.00191 0.00282
Br30 0.00020 0.00097 0.00073
Br31 -0.00063 -0.00058 -0.00143
Br32 0.00109 -0.00081 0.00032
Br33 0.00043 0.00045 -0.00129
Br34 -0.00133 -0.00057 0.00151
Br35 -0.00258 0.00006 0.00010
Br36 0.00194 0.00090 0.00098
Br37 -0.00128 0.00052 -0.00497
Br38 0.00021 0.00158 -0.00036
Br39 -0.00166 0.00182 -0.00086
Br40 -0.00078 -0.00114 -0.00023
Br41 -0.00015 0.00277 -0.00080
Br42 0.00022 0.00004 -0.00058
La1 -0.00615 0.00268 -0.01444
La2 -0.00071 0.00064 0.00082
La3 0.00413 -0.00318 0.00158
La4 -0.00265 0.00430 0.00318
Ce1 0.00026 -0.00313 -0.00079
Ce2 0.00155 0.00146 0.00007
Pb1 -0.00747 -0.00752 0.01077
Pb2 -0.00037 -0.00066 0.00073
Pb3 0.00192 -0.00127 0.00097
Pb4 -0.00057 -0.00034 0.00082
Pb5 0.00118 -0.00203 0.00122
Pb6 -0.00215 -0.00005 -0.00041

Br14 moved by 0.00008 0.01500 0.00000
Zn1 -0.00212 -0.00131 -0.00069
Zn2 0.00141 -0.00126 -0.00376
Zn3 -0.00109 -0.00093 -0.00186
Zn4 0.00179 -0.00015 0.00156
Zn5 -0.00169 -0.00288 -0.00193
Zn6 0.00085 -0.00040 0.00019
Br1 0.00041 -0.00040 0.00017
Br2 0.00024 0.00092 -0.00044
Br3 0.00161 0.00012 -0.00114
Br4 0.00018 -0.00016 -0.00133
Br5 0.00162 -0.00036 0.00027
Br6 -0.00221 0.00198 -0.00011
Br7 0.00170 0.00119 -0.00071
Br8 -0.00017 0.00163 0.00535
Br9 -0.00188 0.00175 0.00168
Br10 0.00060 0.00035 -0.00196
Br11 0.00034 -0.00185 -0.00005
Br12 0.00312 -0.00277 -0.00052
Br13 0.00190 0.00372 0.00096
Br14 -0.00270 -0.03677 0.02303
Br15 -0.00171 0.00054 0.00000
Br16 0.00031 0.00030 0.00210
Br17 -0.00246 0.00003 -0.00010
Br18 0.00003 -0.00002 -0.00107
Br19 -0.00111 0.00023 0.00065
Br20 -0.00110 0.00031 -0.00247
Br21 -0.00108 0.00094 -0.00033
Br22 0.00063 0.00131 0.00291
Br23 0.00165 0.00176 -0.00045
Br24 0.00585 0.00069 -0.00100
Br25 -0.00012 -0.00180 -0.00050
Br26 0.00253 -0.00054 -0.00046
Br27 -0.00303 -0.00009 0.00010
Br28 0.00117 0.00050 -0.00131
Br29 -0.00319 0.00056 0.00358
Br30 0.00030 0.00155 0.00046
Br31 -0.00195 0.00117 -0.00072
Br32 0.00072 0.01289 -0.00573
Br33 0.00101 0.00170 -0.00048
Br34 -0.00021 0.00603 -0.00264
Br35 0.00159 -0.00062 0.00029
Br36 0.00202 0.00111 0.00125
Br37 -0.00073 -0.00118 0.00046
Br38 0.00027 0.00149 -0.00051
Br39 -0.00229 0.00237 -0.00097
Br40 -0.00094 -0.00018 0.00010
Br41 0.00013 0.00308 -0.00119
Br42 0.00051 0.00000 -0.00062
La1 -0.00281 0.00727 -0.01215
La2 -0.00062 0.00014 0.00134
La3 0.00099 -0.00121 0.00050
La4 -0.00196 0.00157 -0.00334
Ce1 0.00063 -0.00344 0.00227
Ce2 0.00042 0.00215 0.00077
Pb1 0.00403 0.00302 -0.00477
Pb2 0.00061 0.00002 -0.00025
Pb3 -0.00013 -0.00030 0.00207
Pb4 -0.00186 -0.00139 -0.00006
Pb5 0.00126 -0.00235 0.00186
Pb6 -0.00328 -0.00205 0.00169

Br14 moved by -0.00008 -0.01500 0.00000
Zn1 -0.00140 -0.00021 -0.00014
Zn2 0.00255 0.00004 0.00099
Zn3 0.00017 -0.00250 -0.00009
Zn4 0.00189 0.00003 0.00119
Zn5 -0.00313 0.00066 -0.00127
Zn6 0.00017 0.00215 0.00021
Br1 0.00016 -0.00060 0.00029
Br2 -0.00021 -0.00027 0.00099
Br3 0.00181 -0.00052 -0.00145
Br4 0.00059 -0.00016 -0.00050
Br5 0.00086 -0.00097 -0.00015
Br6 0.00229 0.00021 -0.00218
Br7 -0.00131 0.00090 0.00054
Br8 -0.00127 0.00059 -0.00216
Br9 0.00095 -0.00001 0.00172
Br10 -0.00158 0.00156 0.00256
Br11 0.00017 -0.00150 0.00039
Br12 0.00315 -0.00253 -0.00048
Br13 -0.00334 -0.00585 0.00069
Br14 0.00470 0.03689 -0.02150
Br15 -0.00180 0.00042 0.00025
Br16 0.00037 0.00107 -0.00084
Br17 -0.00244 0.00014 -0.00050
Br18 0.00009 0.00048 -0.00129
Br19 -0.00111 0.00046 0.00057
Br20 -0.00121 0.00211 0.00192
Br21 -0.00038 0.00081 0.00005
Br22 0.00093 0.00076 0.00352
Br23 0.00107 0.00176 0.00048
Br24 -0.00325 -0.00013 -0.00245
Br25 0.00001 -0.00217 0.00017
Br26 0.00135 -0.00213 -0.00048
Br27 -0.00392 0.00213 -0.00232
Br28 0.00142 0.00031 -0.00038
Br29 0.00282 -0.00199 -0.00319
Br30 0.00022 0.00072 0.00032
Br31 -0.00042 -0.00099 -0.00158
Br32 -0.00129 -0.01272 0.00434
Br33 0.00046 0.00015 -0.00136
Br34 -0.00128 -0.00152 0.00215
Br35 -0.00257 0.00090 -0.00098
Br36 0.00202 0.00066 0.00100
Br37 -0.00069 0.00230 0.00159
Br38 0.00041 -0.00007 0.00041
Br39 -0.00062 0.00004 -0.00031
Br40 -0.00075 -0.00183 -0.00048
Br41 -0.00020 0.00271 -0.00071
Br42 0.00025 -0.00017 0.00009
La1 0.00508 -0.01081 0.01209
La2 -0.00137 0.00247 0.00049
La3 0.00046 -0.00273 -0.00045
La4 -0.00003 -0.00041 0.00393
Ce1 0.00030 -0.00283 -0.00178
Ce2 0.00157 0.00122 -0.00058
Pb1 -0.00197 -0.00469 0.00547
Pb2 0.00000 -0.00143 -0.00042
Pb3 0.00124 -0.00270 0.00207
Pb4 -0.00236 -0.00035 0.00113
Pb5 0.00142 -0.00155 -0.00004
Pb6 -0.00105 0.00168 -0.00153

Br14 moved by 0.00318 0.00567 0.01352
Zn1 -0.00171 -0.00075 0.00039
Zn2 0.00152 -0.00347 -0.00004
Zn3 -0.00151 -0.00252 -0.00358
Zn4 0.00213 -0.00013 0.00023
Zn5 -0.00288 -0.00012 -0.00212
Zn6 -0.00003 0.00096 -0.00027
Br1 0.00032 -0.00066 0.00010
Br2 -0.00011 0.00050 0.00094
Br3 0.00192 -0.00017 -0.00155
Br4 0.00056 -0.00045 0.00017
Br5 0.00105 -0.00091 -0.00035
Br6 -0.00059 0.00139 -0.00217
Br7 -0.00323 0.00027 0.00099
Br8 0.00018 0.00477 0.00825
Br9 0.00205 -0.00075 0.00037
Br10 -0.00143 0.00133 0.00240
Br11 0.00029 -0.00159 0.00088
Br12 0.00287 -0.00226 -0.00009
Br13 0.00037 0.00081 -0.00195
Br14 -0.00981 0.00565 -0.05896
Br15 -0.00154 0.00026 0.00069
Br16 0.00029 0.00052 0.00246
Br17 -0.00308 0.00076 0.00074
Br18 0.00027 0.00037 -0.00088
Br19 -0.00020 0.00142 0.00193
Br20 -0.00125 0.00203 0.00339
Br21 -0.00030 0.00064 0.00030
Br22 0.00085 0.00086 0.00399
Br23 0.00114 0.00167 0.00056
Br24 0.00668 0.00202 -0.00261
Br25 0.00002 -0.00185 0.00071
Br26 0.00262 -0.00050 -0.00053
Br27 -0.00041 0.00327 0.00038
Br28 0.00155 0.00014 -0.00010
Br29 -0.00492 0.00313 0.00416
Br30 0.00049 0.00134 -0.00080
Br31 -0.00157 0.00088 -0.00109
Br32 -0.00135 -0.00001 -0.00499
Br33 0.00027 0.00075 -0.00101
Br34 -0.00143 -0.00149 0.00251
Br35 -0.00176 0.00080 -0.00142
Br36 0.00219 0.00091 0.00062
Br37 0.00307 0.00029 0.01322
Br38 0.00078 -0.00327 0.00169
Br39 -0.00081 0.00033 -0.00046
Br40 -0.00070 -0.00080 -0.00047
Br41 -0.00028 0.00264 -0.00048
Br42 0.00025 -0.00050 0.00064
La1 0.01092 -0.00817 0.02470
La2 -0.00208 0.00247 0.00124
La3 -0.00147 -0.00066 0.00055
La4 -0.00241 -0.00368 0.00145
Ce1 0.00036 -0.00271 -0.00264
Ce2 0.00170 0.00100 -0.00167
Pb1 0.00003 -0.00127 0.00836
Pb2 0.00068 -0.00143 -0.00372
Pb3 0.00093 -0.00165 0.00337
Pb4 -0.00156 -0.00191 0.00283
Pb5 0.00168 -0.00100 -0.00152
Pb6 -0.00162 0.00047 0.00028

Br14 moved by -0.00318 -0.00567 -0.01352
Zn1 -0.00181 -0.00076 -0.00122
Zn2 0.00245 0.00222 -0.00265
Zn3 0.00058 -0.00092 0.00161
Zn4 0.00156 0.00001 0.00251
Zn5 -0.00194 -0.00208 -0.00110
Zn6 0.00104 0.00081 0.00066
Br1 0.00026 -0.00035 0.00036
Br2 0.00014 0.00015 -0.00039
Br3 0.00150 -0.00023 -0.00104
Br4 0.00022 0.00013 -0.00200
Br5 0.00144 -0.00043 0.00046
Br6 0.00072 0.00079 -0.00015
Br7 0.00356 0.00181 -0.00114
Br8 -0.00161 -0.00244 -0.00490
Br9 -0.00296 0.00247 0.00300
Br10 0.00043 0.00059 -0.00176
Br11 0.00022 -0.00175 -0.00053
Br12 0.00340 -0.00304 -0.00091
Br13 -0.00194 -0.00315 0.00360
Br14 0.01151 -0.00519 0.05985
Br15 -0.00197 0.00070 -0.00045
Br16 0.00038 0.00086 -0.00118
Br17 -0.00183 -0.00058 -0.00133
Br18 -0.00015 0.00010 -0.00146
Br19 -0.00202 -0.00073 -0.00071
Br20 -0.00107 0.00040 -0.00391
Br21 -0.00115 0.00111 -0.00057
Br22 0.00070 0.00120 0.00245
Br23 0.00160 0.00184 -0.00052
Br24 -0.00406 -0.00148 -0.00081
Br25 -0.00012 -0.00212 -0.00102
Br26 0.00126 -0.00217 -0.00041
Br27 -0.00646 -0.00117 -0.00256
Br28 0.00104 0.00066 -0.00159
Br29 0.00463 -0.00464 -0.00381
Br30 0.00002 0.00092 0.00158
Br31 -0.00079 -0.00072 -0.00120
Br32 0.00080 0.00067 0.00337
Br33 0.00120 0.00109 -0.00084
Br34 -0.00007 0.00597 -0.00298
Br35 0.00074 -0.00051 0.00074
Br36 0.00186 0.00086 0.00163
Br37 -0.00464 0.00085 -0.01164
Br38 -0.00008 0.00458 -0.00175
Br39 -0.00207 0.00204 -0.00080
Br40 -0.00099 -0.00120 0.00008
Br41 0.00021 0.00315 -0.00141
Br42 0.00051 0.00033 -0.00116
La1 -0.00827 0.00398 -0.02369
La2 0.00007 0.00015 0.00061
La3 0.00292 -0.00328 -0.00052
La4 0.00041 0.00480 -0.00093
Ce1 0.00056 -0.00355 0.00311
Ce2 0.00029 0.00239 0.00184
Pb1 0.00209 -0.00025 -0.00769
Pb2 -0.00009 0.00003 0.00305
Pb3 0.00018 -0.00136 0.00080
Pb4 -0.00268 0.00017 -0.00176
Pb5 0.00101 -0.00289 0.00331
Pb6 -0.00273 -0.00084 -0.00008

Br15 moved by 0.01500 0.00001 -0.00003
Zn1 -0.00204 -0.00090 -0.00049
Zn2 0.00218 -0.00049 -0.00103
Zn3 0.00248 -0.00071 -0.00144
Zn4 0.00164 0.00089 0.00182
Zn5 -0.00282 -0.00091 -0.00167
Zn6 0.00082 0.00115 0.00021
Br1 0.00081 -0.00057 0.00026
Br2 0.00321 0.00110 0.00586
Br3 0.00209 -0.00036 -0.00131
Br4 0.00240 0.00125 -0.00218
Br5 0.00138 -0.00050 0.00056
Br6 0.00007 0.00117 -0.00126
Br7 0.00004 0.00084 0.00009
Br8 -0.00109 0.00100 0.00145
Br9 -0.00033 0.00085 0.00162
Br10 0.00590 0.00032 -0.00143
Br11 0.00041 -0.00178 -0.00008
Br12 0.01223 -0.00235 -0.00155
Br13 -0.00079 -0.00121 0.00070
Br14 0.00119 -0.00008 0.00093
Br15 -0.08417 -0.00119 0.00382
Br16 -0.00206 -0.00178 0.00405
Br17 -0.00288 0.00346 0.00032
Br18 -0.00037 0.00115 -0.00501
Br19 -0.00045 -0.00392 -0.00138
Br20 -0.00148 0.00073 0.00000
Br21 0.00369 0.00592 0.00152
Br22 0.00125 0.00119 0.00306
Br23 0.00965 -0.00473 0.00092
Br24 0.00097 0.00046 -0.00184
Br25 -0.00021 -0.00237 -0.00056
Br26 0.00169 -0.00160 -0.00034
Br27 -0.00354 0.00085 -0.00130
Br28 0.00155 0.00052 -0.00087
Br29 0.00032 -0.00074 0.00039
Br30 0.00042 0.00134 0.00007
Br31 -0.00100 -0.00018 -0.00104
Br32 -0.00045 -0.00011 -0.00008
Br33 0.00090 0.00091 -0.00078
Br34 -0.00045 0.00216 -0.00025
Br35 -0.00011 0.00009 -0.00047
Br36 0.00189 0.00076 0.00094
Br37 -0.00128 0.00096 0.00254
Br38 -0.00001 0.00170 -0.00103
Br39 -0.00176 0.00127 -0.00060
Br40 -0.00094 -0.00110 -0.00108
Br41 0.00050 0.00243 -0.00101
Br42 0.00130 -0.00328 -0.00473
La1 0.00148 -0.00176 -0.00017
La2 -0.00142 0.00108 0.00226
La3 0.00244 -0.00233 0.00141
La4 -0.00085 0.00071 -0.00229
Ce1 -0.00416 -0.00282 0.00188
Ce2 0.03514 0.00889 -0.00718
Pb1 0.00031 -0.00112 0.00046
Pb2 0.01284 -0.00358 0.00614
Pb3 0.00025 -0.00134 0.00211
Pb4 -0.00295 -0.00149 0.00104
Pb5 0.00516 -0.00145 0.00102
Pb6 -0.00098 0.00160 -0.00301

Br15 moved by -0.01500 -0.00001 0.00003
Zn1 -0.00148 -0.00063 -0.00033
Zn2 0.00178 -0.00078 -0.00172
Zn3 -0.00344 -0.00272 -0.00047
Zn4 0.00204 -0.00091 0.00096
Zn5 -0.00199 -0.00129 -0.00154
Zn6 0.00020 0.00061 0.00020
Br1 -0.00022 -0.00044 0.00020
Br2 -0.00318 -0.00047 -0.00535
Br3 0.00133 -0.00004 -0.00128
Br4 -0.00149 -0.00156 0.00032
Br5 0.00111 -0.00083 -0.00044
Br6 0.00005 0.00102 -0.00105
Br7 0.00034 0.00125 -0.00026
Br8 -0.00033 0.00121 0.00166
Br9 -0.00061 0.00088 0.00179
Br10 -0.00681 0.00145 0.00202
Br11 0.00010 -0.00159 0.00039
Br12 -0.00601 -0.00322 0.00054
Br13 -0.00076 -0.00110 0.00096
Br14 0.00098 -0.00017 0.00054
Br15 0.08254 0.00321 -0.00489
Br16 0.00268 0.00311 -0.00271
Br17 -0.00191 -0.00347 -0.00094
Br18 0.00048 -0.00066 0.00273
Br19 -0.00177 0.00453 0.00256
Br20 -0.00083 0.00164 -0.00053
Br21 -0.00505 -0.00409 -0.00179
Br22 0.00029 0.00082 0.00337
Br23 -0.00675 0.00817 -0.00089
Br24 0.00166 0.00009 -0.00160
Br25 0.00010 -0.00164 0.00018
Br26 0.00220 -0.00107 -0.00062
Br27 -0.00341 0.00121 -0.00092
Br28 0.00106 0.00028 -0.00079
Br29 -0.00072 -0.00069 0.00004
Br30 0.00009 0.00092 0.00072
Br31 -0.00137 0.00035 -0.00126
Br32 -0.00010 0.00068 -0.00147
Br33 0.00057 0.00093 -0.00106
Br34 -0.00104 0.00234 -0.00024
Br35 -0.00088 0.00021 -0.00024
Br36 0.00215 0.00101 0.00130
Br37 -0.00016 0.00018 -0.00054
Br38 0.00068 -0.00035 0.00099
Br39 -0.00113 0.00112 -0.00067
Br40 -0.00077 -0.00089 0.00071
Br41 -0.00050 0.00332 -0.00087
Br42 -0.00055 0.00305 0.00411
La1 0.00072 -0.00177 -0.00010
La2 -0.00054 0.00152 -0.00045
La3 -0.00098 -0.00164 -0.00132
La4 -0.00103 0.00074 0.00303
Ce1 0.00480 -0.00332 -0.00136
Ce2 -0.03634 -0.00545 0.00811
Pb1 0.00161 -0.00059 0.00051
Pb2 -0.01105 0.00161 -0.00629
Pb3 0.00087 -0.00163 0.00203
Pb4 -0.00127 -0.00022 -0.00001
Pb5 -0.00252 -0.00223 0.00083
Pb6 -0.00341 -0.00197 0.00317

Br15 moved by 0.00008 0.01500 0.00000
Zn1 -0.00178 -0.00076 -0.00081
Zn2 0.00208 -0.00044 -0.00162
Zn3 0.00005 -0.00427 -0.00275
Zn4 0.00146 -0.00191 0.00116
Zn5 -0.00250 -0.00154 -0.00169
Zn6 0.00048 0.00101 -0.00107
Br1 0.00026 -0.00049 0.00020
Br2 0.00104 -0.00021 0.00207
Br3 0.00174 -0.00024 -0.00120
Br4 0.00049 -0.00082 -0.00043
Br5 0.00120 -0.00078 0.00005
Br6 0.00007 0.00109 -0.00102
Br7 -0.00006 0.00112 -0.00014
Br8 -0.00083 0.00136 0.00189
Br9 -0.00024 0.00090 0.00141
Br10 -0.00043 -0.00113 -0.00047
Br11 0.00018 -0.00125 0.00055
Br12 0.00184 -0.00105 -0.00011
Br13 -0.00078 -0.00126 0.00077
Br14 0.00103 -0.00006 0.00047
Br15 -0.00440 -0.03124 0.00454
Br16 0.00027 0.00115 -0.00052
Br17 0.00006 0.00555 0.00001
Br18 0.00026 0.00022 -0.00280
Br19 -0.00395 0.00412 0.00213
Br20 -0.00087 0.00353 -0.00140
Br21 0.00480 0.00484 0.00184
Br22 0.00081 0.00155 0.00318
Br23 -0.00315 0.00324 0.00010
Br24 0.00133 0.00019 -0.00184
Br25 0.00024 -0.00024 0.00325
Br26 0.00198 -0.00073 -0.00014
Br27 -0.00337 0.00132 -0.00108
Br28 0.00132 0.00050 -0.00105
Br29 -0.00026 -0.00070 0.00005
Br30 0.00031 0.00126 0.00016
Br31 -0.00123 0.00035 -0.00123
Br32 -0.00043 0.00027 -0.00105
Br33 0.00078 0.00102 -0.00101
Br34 -0.00058 0.00230 0.00001
Br35 -0.00058 0.00000 -0.00035
Br36 0.00209 0.00090 0.00150
Br37 -0.00046 0.00026 0.00066
Br38 0.00151 0.00414 -0.00391
Br39 -0.00137 0.00092 -0.00046
Br40 -0.00098 -0.00134 0.00033
Br41 -0.00050 0.00396 -0.00104
Br42 -0.00224 0.00132 0.00428
La1 0.00142 -0.00276 0.00074
La2 -0.00161 0.00203 0.00129
La3 0.00039 -0.00045 -0.00097
La4 -0.00105 0.00057 0.00169
Ce1 -0.00033 -0.00279 0.00006
Ce2 0.01201 0.00949 -0.00339
Pb1 0.00087 -0.00032 0.00076
Pb2 -0.00586 0.00485 -0.00439
Pb3 0.00058 -0.00201 0.00205
Pb4 -0.00211 -0.00134 0.00117
Pb5 0.00040 -0.00600 -0.00119
Pb6 -0.00141 0.00080 0.00078

Br15 moved by -0.00008 -0.01500 0.00000
Zn1 -0.00174 -0.00077 -0.00002
Zn2 0.00188 -0.00082 -0.00112
Zn3 -0.00101 0.00080 0.00082
Zn4 0.00224 0.00180 0.00159
Zn5 -0.00231 -0.00066 -0.00152
Zn6 0.00054 0.00077 0.00141
Br1 0.00032 -0.00052 0.00027
Br2 -0.00095 0.00086 -0.00142
Br3 0.00169 -0.00016 -0.00139
Br4 0.00035 0.00048 -0.00140
Br5 0.00129 -0.00055 0.00007
Br6 0.00004 0.00110 -0.00129
Br7 0.00042 0.00097 -0.00003
Br8 -0.00060 0.00085 0.00122
Br9 -0.00069 0.00083 0.00198
Br10 -0.00046 0.00283 0.00104
Br11 0.00032 -0.00210 -0.00022
Br12 0.00438 -0.00435 -0.00088
Br13 -0.00077 -0.00106 0.00088
Br14 0.00113 -0.00018 0.00098
Br15 0.00088 0.03166 -0.00442
Br16 0.00042 0.00022 0.00182
Br17 -0.00501 -0.00568 -0.00058
Br18 -0.00017 0.00027 0.00046
Br19 0.00183 -0.00350 -0.00095
Br20 -0.00143 -0.00107 0.00080
Br21 -0.00604 -0.00303 -0.00209
Br22 0.00073 0.00048 0.00325
Br23 0.00615 0.00007 -0.00003
Br24 0.00130 0.00036 -0.00161
Br25 -0.00033 -0.00369 -0.00346
Br26 0.00191 -0.00192 -0.00080
Br27 -0.00356 0.00075 -0.00114
Br28 0.00129 0.00029 -0.00062
Br29 -0.00014 -0.00073 0.00037
Br30 0.00021 0.00100 0.00063
Br31 -0.00114 -0.00017 -0.00106
Br32 -0.00013 0.00030 -0.00051
Br33 0.00069 0.00082 -0.00084
Br34 -0.00091 0.00220 -0.00050
Br35 -0.00041 0.00030 -0.00035
Br36 0.00196 0.00087 0.00075
Br37 -0.00097 0.00087 0.00133
Br38 -0.00079 -0.00268 0.00371
Br39 -0.00152 0.00145 -0.00080
Br40 -0.00071 -0.00065 -0.00070
Br41 0.00045 0.00181 -0.00084
Br42 0.00292 -0.00159 -0.00484
La1 0.00080 -0.00079 -0.00097
La2 -0.00040 0.00060 0.00052
La3 0.00106 -0.00349 0.00104
La4 -0.00084 0.00086 -0.00091
Ce1 0.00098 -0.00332 0.00048
Ce2 -0.01046 -0.00514 0.00353
Pb1 0.00105 -0.00138 0.00024
Pb2 0.00663 -0.00626 0.00379
Pb3 0.00054 -0.00098 0.00209
Pb4 -0.00211 -0.00039 -0.00010
Pb5 0.00218 0.00229 0.00293
Pb6 -0.00292 -0.00113 -0.00062

Br15 moved by 0.00318 0.00567 0.01352
Zn1 -0.00194 -0.00098 -0.00103
Zn2 0.00205 -0.00123 -0.00181
Zn3 0.00018 -0.00292 -0.00142
Zn4 0.00165 0.00017 0.00198
Zn5 -0.00246 -0.00123 -0.00165
Zn6 0.00054 0.00083 -0.00014
Br1 0.00055 -0.00066 0.00034
Br2 0.00375 0.00111 0.00262
Br3 0.00175 -0.00018 -0.00105
Br4 0.00040 0.00010 -0.00150
Br5 0.00141 -0.00046 0.00043
Br6 0.00007 0.00118 -0.00085
Br7 0.00024 0.00099 -0.00002
Br8 -0.00081 0.00118 0.00157
Br9 -0.00055 0.00083 0.00191
Br10 0.00108 0.00080 -0.00019
Br11 0.00023 -0.00159 0.00004
Br12 0.00543 -0.00357 -0.00090
Br13 -0.00077 -0.00091 0.00139
Br14 0.00119 -0.00021 0.00127
Br15 -0.01650 -0.00796 -0.02019
Br16 -0.00022 0.00014 0.00127
Br17 -0.00124 0.00257 -0.00078
Br18 -0.00082 -0.00012 -0.00105
Br19 -0.00366 0.00213 0.00061
Br20 -0.00107 0.00189 -0.00070
Br21 0.00402 0.00535 0.00125
Br22 0.00090 0.00112 0.00307
Br23 0.00373 -0.00015 -0.00056
Br24 0.00121 0.00019 -0.00151
Br25 0.00001 -0.00167 0.00040
Br26 0.00191 -0.00130 -0.00034
Br27 -0.00351 0.00109 -0.00109
Br28 0.00128 0.00042 -0.00102
Br29 -0.00009 -0.00075 0.00030
Br30 0.00015 0.00094 0.00081
Br31 -0.00117 0.00008 -0.00108
Br32 -0.00030 0.00006 -0.00025
Br33 0.00079 0.00093 -0.00083
Br34 -0.00073 0.00236 -0.00020
Br35 -0.00058 0.00008 -0.00017
Br36 0.00209 0.00099 0.00153
Br37 -0.00013 0.00046 0.00246
Br38 -0.00029 -0.00118 0.00137
Br39 -0.00143 0.00130 -0.00055
Br40 -0.00190 -0.00028 0.00273
Br41 -0.00002 0.00301 -0.00104
Br42 -0.00279 0.00300 0.00393
La1 0.00105 -0.00147 -0.00048
La2 -0.00049 0.00164 0.00082
La3 0.00082 -0.00171 -0.00157
La4 -0.00110 0.00112 -0.00067
Ce1 -0.00118 -0.00287 0.00174
Ce2 -0.00021 0.00207 0.00313
Pb1 0.00074 -0.00114 -0.00004
Pb2 0.00936 -0.00363 0.00543
Pb3 0.00053 -0.00146 0.00180
Pb4 -0.00202 -0.00052 -0.00001
Pb5 0.00148 -0.00117 0.00258
Pb6 -0.00259 0.00117 -0.00205

Br15 moved by -0.00318 -0.00567 -0.01352
Zn1 -0.00157 -0.00054 0.00020
Zn2 0.00192 -0.00001 -0.00094
Zn3 -0.00109 -0.00051 -0.00054
Zn4 0.00203 -0.00031 0.00075
Zn5 -0.00235 -0.00098 -0.00156
Zn6 0.00047 0.00092 0.00054
Br1 0.00003 -0.00035 0.00012
Br2 -0.00381 -0.00049 -0.00209
Br3 0.00167 -0.00023 -0.00153
Br4 0.00037 -0.00042 -0.00033
Br5 0.00107 -0.00087 -0.00032
Br6 0.00004 0.00101 -0.00146
Br7 0.00013 0.00110 -0.00014
Br8 -0.00062 0.00103 0.00157
Br9 -0.00038 0.00090 0.00149
Br10 -0.00210 0.00111 0.00080
Br11 0.00027 -0.00176 0.00031
Br12 0.00087 -0.00169 -0.00012
Br13 -0.00077 -0.00140 0.00027
Br14 0.00097 -0.00005 0.00020
Br15 0.01262 0.00876 0.02060
Br16 0.00089 0.00124 0.00001
Br17 -0.00369 -0.00240 0.00021
Br18 0.00092 0.00059 -0.00130
Br19 0.00147 -0.00147 0.00061
Br20 -0.00124 0.00053 0.00015
Br21 -0.00537 -0.00347 -0.00150
Br22 0.00065 0.00096 0.00337
Br23 -0.00100 0.00366 0.00061
Br24 0.00142 0.00035 -0.00194
Br25 -0.00012 -0.00231 -0.00072
Br26 0.00198 -0.00136 -0.00061
Br27 -0.00343 0.00097 -0.00113
Br28 0.00132 0.00038 -0.00066
Br29 -0.00031 -0.00069 0.00012
Br30 0.00036 0.00133 -0.00004
Br31 -0.00120 0.00010 -0.00121
Br32 -0.00026 0.00052 -0.00131
Br33 0.00068 0.00092 -0.00102
Br34 -0.00076 0.00214 -0.00028
Br35 -0.00041 0.00021 -0.00053
Br36 0.00196 0.00078 0.00071
Br37 -0.00129 0.00067 -0.00040
Br38 0.00098 0.00257 -0.00145
Br39 -0.00146 0.00108 -0.00071
Br40 0.00025 -0.00174 -0.00324
Br41 -0.00005 0.00277 -0.00084
Br42 0.00345 -0.00309 -0.00438
La1 0.00116 -0.00208 0.00022
La2 -0.00150 0.00097 0.00101
La3 0.00063 -0.00222 0.00165
La4 -0.00079 0.00033 0.00146
Ce1 0.00213 -0.00340 -0.00129
Ce2 0.00245 0.00130 -0.00306
Pb1 0.00119 -0.00057 0.00099
Pb2 -0.00865 0.00213 -0.00619
Pb3 0.00058 -0.00154 0.00235
Pb4 -0.00222 -0.00121 0.00109
Pb5 0.00121 -0.00264 -0.00079
Pb6 -0.00174 -0.00154 0.00224

Br16 moved by 0.01500 0.00001 -0.00003
Zn1 -0.00185 -0.00080 -0.00016
Zn2 0.00206 -0.00054 -0.00129
Zn3 0.00007 -0.00169 -0.00159
Zn4 0.00153 0.00028 0.00160
Zn5 -0.00245 -0.00088 -0.00186
Zn6 0.00051 0.00019 0.00034
Br1 0.00046 -0.00046 0.00006
Br2 0.00006 0.00027 0.00031
Br3 0.00182 -0.00030 -0.00143
Br4 0.00150 0.00151 -0.00332
Br5 0.00118 -0.00068 -0.00010
Br6 0.00009 0.00112 -0.00129
Br7 0.00023 0.00105 -0.00010
Br8 -0.00078 0.00107 0.00163
Br9 -0.00046 0.00092 0.00166
Br10 -0.00007 0.00093 0.00054
Br11 0.00029 -0.00171 0.00008
Br12 0.00463 -0.00225 -0.00111
Br13 -0.00077 -0.00119 0.00080
Br14 0.00097 -0.00016 0.00072
Br15 -0.00414 0.00042 0.00008
Br16 -0.02274 -0.01565 -0.00056
Br17 0.00151 0.00007 0.00256
Br18 0.00248 -0.00129 -0.00125
Br19 -0.00172 -0.00010 -0.00020
Br20 -0.00120 0.00115 -0.00019
Br21 -0.00105 0.00126 -0.00012
Br22 0.00285 -0.00240 0.00177
Br23 0.00157 0.00179 0.00002
Br24 0.00123 0.00036 -0.00189
Br25 0.00126 0.00145 0.00049
Br26 0.00307 -0.00031 -0.00233
Br27 -0.00350 0.00101 -0.00113
Br28 0.00133 0.00063 -0.00109
Br29 0.00282 0.00022 0.00317
Br30 0.00030 0.00116 0.00009
Br31 -0.00105 -0.00183 0.00127
Br32 -0.00015 0.00039 -0.00130
Br33 0.00076 0.00089 -0.00089
Br34 -0.00075 0.00233 -0.00010
Br35 -0.00024 0.00028 -0.00050
Br36 0.00211 0.00103 0.00096
Br37 -0.00239 -0.00034 0.00063
Br38 0.00016 0.00079 0.00004
Br39 -0.00148 0.00119 -0.00065
Br40 -0.00094 -0.00106 -0.00027
Br41 0.00015 0.00298 -0.00096
Br42 0.00043 -0.00004 -0.00004
La1 0.00122 -0.00181 -0.00014
La2 -0.00066 0.00117 0.00209
La3 0.00065 -0.00137 0.00060
La4 0.00258 0.00312 0.00860
Ce1 -0.00002 -0.00356 -0.00016
Ce2 0.00018 0.00253 -0.00111
Pb1 0.00139 -0.00117 0.00039
Pb2 0.00890 0.01291 -0.00716
Pb3 0.00037 -0.00158 0.00236
Pb4 -0.00377 -0.00048 0.00088
Pb5 0.00166 -0.00262 0.00022
Pb6 -0.00220 -0.00020 0.00037

Br16 moved by -0.01500 -0.00001 0.00003
Zn1 -0.00167 -0.00073 -0.00067
Zn2 0.00190 -0.00071 -0.00145
Zn3 -0.00100 -0.00175 -0.00036
Zn4 0.00217 -0.00040 0.00114
Zn5 -0.00235 -0.00134 -0.00136
Zn6 0.00050 0.00157 0.00005
Br1 0.00013 -0.00055 0.00040
Br2 -0.00003 0.00038 0.00024
Br3 0.00160 -0.00010 -0.00116
Br4 -0.00073 -0.00184 0.00150
Br5 0.00131 -0.00065 0.00022
Br6 0.00003 0.00107 -0.00102
Br7 0.00014 0.00104 -0.00007
Br8 -0.00065 0.00114 0.00150
Br9 -0.00048 0.00082 0.00174
Br10 -0.00093 0.00097 0.00007
Br11 0.00021 -0.00165 0.00026
Br12 0.00170 -0.00303 0.00009
Br13 -0.00078 -0.00112 0.00086
Br14 0.00119 -0.00010 0.00075
Br15 0.00061 0.00054 0.00015
Br16 0.02374 0.01707 0.00229
Br17 -0.00655 0.00010 -0.00327
Br18 -0.00244 0.00181 -0.00109
Br19 -0.00050 0.00079 0.00143
Br20 -0.00111 0.00126 -0.00036
Br21 -0.00040 0.00049 -0.00015
Br22 -0.00127 0.00438 0.00463
Br23 0.00117 0.00172 0.00001
Br24 0.00142 0.00019 -0.00156
Br25 -0.00138 -0.00549 -0.00082
Br26 0.00081 -0.00237 0.00142
Br27 -0.00344 0.00105 -0.00108
Br28 0.00126 0.00016 -0.00060
Br29 -0.00316 -0.00163 -0.00267
Br30 0.00021 0.00110 0.00068
Br31 -0.00134 0.00201 -0.00355
Br32 -0.00042 0.00019 -0.00030
Br33 0.00071 0.00096 -0.00096
Br34 -0.00075 0.00217 -0.00038
Br35 -0.00074 0.00002 -0.00020
Br36 0.00193 0.00074 0.00129
Br37 0.00096 0.00140 0.00134
Br38 0.00053 0.00059 -0.00013
Br39 -0.00141 0.00118 -0.00061
Br40 -0.00075 -0.00095 -0.00012
Br41 -0.00022 0.00281 -0.00094
Br42 0.00032 -0.00013 -0.00050
La1 0.00100 -0.00174 -0.00010
La2 -0.00134 0.00145 -0.00026
La3 0.00078 -0.00257 -0.00054
La4 -0.00457 -0.00174 -0.00802
Ce1 0.00093 -0.00269 0.00064
Ce2 0.00180 0.00087 0.00130
Pb1 0.00055 -0.00054 0.00056
Pb2 -0.00838 -0.01414 0.00635
Pb3 0.00074 -0.00142 0.00179
Pb4 -0.00045 -0.00123 0.00019
Pb5 0.00101 -0.00127 0.00160
Pb6 -0.00215 -0.00017 -0.00018

Br16 moved by 0.00008 0.01500 0.00000
Zn1 -0.00194 -0.00092 -0.00009
Zn2 0.00205 -0.00046 -0.00117
Zn3 -0.00002 -0.00159 -0.00193
Zn4 0.00249 0.00079 0.00101
Zn5 -0.00043 -0.00245 -0.00213
Zn6 0.00050 -0.00066 0.00075
Br1 0.00050 -0.00038 -0.00008
Br2 0.00004 0.00021 0.00018
Br3 0.00188 -0.00036 -0.00155
Br4 0.00266 0.00387 -0.00633
Br5 0.00124 -0.00068 -0.00014
Br6 0.00009 0.00117 -0.00112
Br7 0.00021 0.00106 -0.00010
Br8 -0.00079 0.00106 0.00162
Br9 -0.00044 0.00095 0.00150
Br10 0.00096 0.00181 0.00077
Br11 0.00025 -0.00169 0.00032
Br12 0.00366 -0.00384 -0.00058
Br13 -0.00078 -0.00094 0.00087
Br14 0.00104 -0.00052 0.00071
Br15 -0.00422 0.00096 -0.00011
Br16 -0.01651 -0.06591 0.00032
Br17 -0.00169 -0.00060 0.00017
Br18 -0.00080 0.00027 -0.00086
Br19 -0.00197 -0.00103 0.00065
Br20 -0.00124 0.00111 -0.00022
Br21 -0.00103 0.00174 -0.00024
Br22 -0.00270 0.00518 0.00550
Br23 0.00157 0.00198 0.00002
Br24 0.00156 -0.00016 -0.00178
Br25 0.00282 0.00414 0.00089
Br26 0.00327 -0.00042 -0.00228
Br27 -0.00353 0.00105 -0.00116
Br28 0.00137 0.00101 -0.00091
Br29 0.00055 -0.00127 0.00111
Br30 0.00020 0.00102 -0.00034
Br31 -0.00448 0.00432 -0.00649
Br32 -0.00012 0.00015 -0.00047
Br33 0.00045 0.00076 -0.00098
Br34 -0.00087 0.00303 -0.00009
Br35 -0.00040 0.00000 -0.00020
Br36 0.00205 0.00121 0.00093
Br37 -0.00120 0.01239 0.00853
Br38 0.00010 0.00093 0.00005
Br39 -0.00182 0.00241 -0.00073
Br40 -0.00097 -0.00119 -0.00029
Br41 -0.00034 0.00323 -0.00088
Br42 0.00054 0.00033 -0.00024
La1 0.00118 -0.00187 -0.00013
La2 -0.00027 0.00093 0.00365
La3 0.00244 -0.00242 -0.00081
La4 0.00132 0.01002 0.01770
Ce1 -0.00007 -0.00619 -0.00072
Ce2 0.00098 0.00317 -0.00020
Pb1 0.00006 -0.00150 -0.00039
Pb2 0.01325 0.03032 -0.01518
Pb3 0.00042 -0.00164 0.00221
Pb4 -0.00274 -0.00006 0.00094
Pb5 0.00190 -0.00369 -0.00017
Pb6 -0.00220 -0.00016 0.00065

Br16 moved by -0.00008 -0.01500 0.00000
Zn1 -0.00158 -0.00060 -0.00074
Zn2 0.00191 -0.00078 -0.00158
Zn3 -0.00089 -0.00186 -0.00002
Zn4 0.00119 -0.00093 0.00173
Zn5 -0.00439 0.00023 -0.00109
Zn6 0.00052 0.00240 -0.00037
Br1 0.00008 -0.00062 0.00054
Br2 -0.00001 0.00044 0.00037
Br3 0.00154 -0.00005 -0.00104
Br4 -0.00185 -0.00414 0.00443
Br5 0.00125 -0.00065 0.00025
Br6 0.00002 0.00102 -0.00119
Br7 0.00016 0.00103 -0.00007
Br8 -0.00064 0.00115 0.00150
Br9 -0.00050 0.00078 0.00189
Br10 -0.00194 0.00010 -0.00015
Br11 0.00025 -0.00166 0.00002
Br12 0.00262 -0.00147 -0.00042
Br13 -0.00076 -0.00138 0.00079
Br14 0.00112 0.00025 0.00075
Br15 0.00070 0.00000 0.00036
Br16 0.01641 0.06617 0.00176
Br17 -0.00320 0.00078 -0.00075
Br18 0.00093 0.00019 -0.00149
Br19 -0.00026 0.00171 0.00060
Br20 -0.00107 0.00131 -0.00033
Br21 -0.00042 0.00002 -0.00004
Br22 0.00437 -0.00322 0.00087
Br23 0.00117 0.00152 0.00001
Br24 0.00110 0.00069 -0.00168
Br25 -0.00307 -0.00834 -0.00124
Br26 0.00062 -0.00222 0.00135
Br27 -0.00341 0.00101 -0.00105
Br28 0.00122 -0.00020 -0.00079
Br29 -0.00098 -0.00017 -0.00069
Br30 0.00032 0.00125 0.00111
Br31 0.00217 -0.00419 0.00432
Br32 -0.00045 0.00044 -0.00115
Br33 0.00102 0.00109 -0.00086
Br34 -0.00062 0.00146 -0.00039
Br35 -0.00058 0.00029 -0.00050
Br36 0.00199 0.00056 0.00132
Br37 -0.00025 -0.01085 -0.00628
Br38 0.00059 0.00045 -0.00015
Br39 -0.00108 -0.00002 -0.00053
Br40 -0.00072 -0.00081 -0.00009
Br41 0.00028 0.00256 -0.00101
Br42 0.00022 -0.00052 -0.00028
La1 0.00104 -0.00168 -0.00011
La2 -0.00171 0.00168 -0.00178
La3 -0.00098 -0.00149 0.00086
La4 -0.00320 -0.00878 -0.01690
Ce1 0.00098 -0.00007 0.00119
Ce2 0.00099 0.00025 0.00037
Pb1 0.00187 -0.00018 0.00133
Pb2 -0.01190 -0.03050 0.01344
Pb3 0.00069 -0.00136 0.00194
Pb4 -0.00148 -0.00170 0.00014
Pb5 0.00078 -0.00019 0.00199
Pb6 -0.00215 -0.00022 -0.00045

Br16 moved by 0.00318 0.00567 0.01352
Zn1 -0.00135 -0.00090 -0.00099
Zn2 0.00195 -0.00056 -0.00272
Zn3 -0.00216 -0.00328 -0.00321
Zn4 0.00207 -0.00073 0.00074
Zn5 -0.00281 -0.00085 0.00114
Zn6 0.00101 0.00182 0.00197
Br1 0.00011 -0.00065 0.00066
Br2 -0.00023 -0.00038 0.00142
Br3 0.00145 -0.00009 -0.00089
Br4 -0.00054 -0.00213 0.00208
Br5 0.00122 -0.00057 0.00047
Br6 -0.00003 0.00127 -0.00068
Br7 0.00004 0.00113 0.00030
Br8 -0.00062 0.00139 0.00248
Br9 -0.00022 0.00088 0.00221
Br10 -0.00163 0.00012 -0.00061
Br11 0.00025 -0.00118 0.00113
Br12 0.00223 -0.00259 -0.00018
Br13 -0.00076 -0.00097 0.00145
Br14 0.00185 0.00105 0.00181
Br15 -0.00011 -0.00042 0.00039
Br16 -0.01227 -0.02861 -0.06508
Br17 0.00212 -0.00006 0.00243
Br18 -0.00075 0.00065 -0.00267
Br19 -0.00177 -0.00082 0.00745
Br20 -0.00111 0.00182 0.00016
Br21 -0.00056 0.00044 -0.00027
Br22 -0.00189 0.00428 0.00367
Br23 0.00123 0.00161 0.00031
Br24 -0.00132 0.00194 -0.00055
Br25 0.00140 0.00063 -0.00138
Br26 -0.00010 -0.00387 0.00008
Br27 -0.00332 0.00143 -0.00069
Br28 0.00123 0.00001 0.00004
Br29 0.00578 0.00087 0.00159
Br30 0.00028 0.00100 0.00124
Br31 0.00190 -0.00478 0.00006
Br32 0.00150 -0.00171 0.00615
Br33 0.00061 0.00049 -0.00163
Br34 -0.00061 0.00224 -0.00121
Br35 -0.00034 0.00033 -0.00037
Br36 0.00182 0.00070 0.00122
Br37 -0.00138 0.01188 0.00360
Br38 0.00052 0.00054 0.00091
Br39 -0.00190 0.00197 -0.00075
Br40 -0.00066 -0.00132 0.00019
Br41 -0.00043 0.00315 -0.00098
Br42 0.00015 0.00015 -0.00137
La1 0.00031 -0.00315 -0.00305
La2 -0.00157 0.00199 -0.00191
La3 0.00255 -0.00321 0.00069
La4 0.00351 0.01334 0.04303
Ce1 0.00100 -0.00297 0.00072
Ce2 0.00026 0.00300 0.00113
Pb1 -0.00025 -0.00252 0.00129
Pb2 0.00446 0.00855 -0.00261
Pb3 0.00097 -0.00206 0.00010
Pb4 -0.00284 0.00017 0.00066
Pb5 0.00116 -0.00168 0.00104
Pb6 -0.00143 0.00123 -0.00221

Br16 moved by -0.00318 -0.00567 -0.01352
Zn1 -0.00216 -0.00063 0.00016
Zn2 0.00201 -0.00069 -0.00003
Zn3 0.00124 -0.00016 0.00125
Zn4 0.00162 0.00060 0.00199
Zn5 -0.00200 -0.00137 -0.00433
Zn6 0.00000 -0.00005 -0.00156
Br1 0.00047 -0.00036 -0.00019
Br2 0.00025 0.00102 -0.00085
Br3 0.00197 -0.00031 -0.00170
Br4 0.00128 0.00174 -0.00382
Br5 0.00126 -0.00076 -0.00035
Br6 0.00014 0.00093 -0.00162
Br7 0.00032 0.00096 -0.00046
Br8 -0.00081 0.00082 0.00066
Br9 -0.00070 0.00085 0.00120
Br10 0.00063 0.00178 0.00121
Br11 0.00026 -0.00216 -0.00078
Br12 0.00402 -0.00270 -0.00080
Br13 -0.00079 -0.00135 0.00021
Br14 0.00032 -0.00129 -0.00033
Br15 -0.00334 0.00138 -0.00014
Br16 0.01274 0.02946 0.06357
Br17 -0.00716 0.00025 -0.00309
Br18 0.00089 -0.00019 0.00029
Br19 -0.00039 0.00157 -0.00643
Br20 -0.00120 0.00060 -0.00071
Br21 -0.00089 0.00130 -0.00001
Br22 0.00348 -0.00225 0.00275
Br23 0.00151 0.00190 -0.00027
Br24 0.00390 -0.00137 -0.00289
Br25 -0.00152 -0.00463 0.00107
Br26 0.00395 0.00117 -0.00102
Br27 -0.00362 0.00062 -0.00152
Br28 0.00136 0.00078 -0.00172
Br29 -0.00608 -0.00227 -0.00115
Br30 0.00024 0.00127 -0.00046
Br31 -0.00422 0.00489 -0.00235
Br32 -0.00202 0.00225 -0.00759
Br33 0.00086 0.00135 -0.00022
Br34 -0.00089 0.00225 0.00071
Br35 -0.00065 -0.00003 -0.00034
Br36 0.00223 0.00107 0.00103
Br37 -0.00007 -0.01051 -0.00158
Br38 0.00017 0.00084 -0.00098
Br39 -0.00100 0.00042 -0.00051
Br40 -0.00104 -0.00067 -0.00057
Br41 0.00036 0.00264 -0.00092
Br42 0.00060 -0.00033 0.00083
La1 0.00189 -0.00042 0.00277
La2 -0.00044 0.00064 0.00368
La3 -0.00110 -0.00073 -0.00060
La4 -0.00519 -0.01139 -0.03935
Ce1 -0.00007 -0.00325 -0.00022
Ce2 0.00171 0.00040 -0.00096
Pb1 0.00218 0.00080 -0.00032
Pb2 -0.00389 -0.01002 0.00179
Pb3 0.00014 -0.00094 0.00402
Pb4 -0.00139 -0.00189 0.00042
Pb5 0.00151 -0.00220 0.00076
Pb6 -0.00290 -0.00157 0.00235

Br17 moved by 0.01500 0.00001 -0.00003
Zn1 -0.00194 -0.00080 -0.00033
Zn2 0.00121 -0.00133 -0.00046
Zn3 0.04243 -0.00930 -0.04518
Zn4 -0.00040 -0.00165 0.00100
Zn5 -0.00296 -0.00125 -0.00169
Zn6 0.00056 0.00083 -0.00011
Br1 0.00047 -0.00055 0.00022
Br2 0.00020 -0.00311 0.00511
Br3 0.00192 -0.00020 -0.00139
Br4 0.00064 0.00010 -0.00072
Br5 0.00127 -0.00057 0.00026
Br6 0.00002 0.00111 -0.00135
Br7 -0.00034 0.00081 -0.00006
Br8 0.00057 0.00056 -0.00144
Br9 -0.00015 0.00068 0.00145
Br10 0.00077 0.00055 -0.00012
Br11 0.00108 -0.00132 0.00134
Br12 0.01527 -0.00600 -0.00269
Br13 -0.00069 -0.00121 0.00033
Br14 0.00107 -0.00014 0.00004
Br15 -0.00228 0.00306 0.00051
Br16 0.00443 0.00142 0.00460
Br17 -0.07893 0.02206 0.05176
Br18 -0.00064 -0.00102 -0.00385
Br19 0.00746 0.00280 -0.00148
Br20 0.00181 -0.00503 -0.00379
Br21 -0.00029 0.00089 -0.00010
Br22 0.00105 0.00126 0.00314
Br23 0.00155 0.00036 0.00099
Br24 0.00111 0.00034 -0.00192
Br25 0.00021 -0.00286 0.00087
Br26 0.00183 -0.00127 -0.00043
Br27 -0.00313 0.00091 -0.00123
Br28 0.00162 0.00030 -0.00065
Br29 0.00017 -0.00069 0.00015
Br30 0.00036 0.00130 0.00001
Br31 -0.00098 -0.00006 -0.00118
Br32 -0.00049 -0.00012 -0.00054
Br33 0.00149 0.00118 -0.00161
Br34 -0.00064 0.00228 -0.00035
Br35 -0.00028 0.00006 -0.00053
Br36 0.00201 0.00082 0.00105
Br37 -0.00103 0.00069 0.00110
Br38 0.00026 0.00000 -0.00029
Br39 -0.00151 0.00105 -0.00056
Br40 -0.00090 -0.00060 -0.00026
Br41 0.00135 0.00593 -0.00117
Br42 -0.00017 -0.00084 -0.00024
La1 0.00143 -0.00046 0.00204
La2 -0.00158 0.00124 0.00123
La3 0.00128 -0.00126 0.00083
La4 -0.00080 0.00060 -0.00033
Ce1 -0.00088 -0.00287 0.00000
Ce2 0.00630 -0.00287 -0.00235
Pb1 0.00063 -0.00073 0.00117
Pb2 -0.00256 -0.00226 -0.00275
Pb3 0.00051 -0.00176 0.00199
Pb4 -0.00247 -0.00112 0.00149
Pb5 0.00256 -0.00088 -0.00044
Pb6 -0.00083 0.00089 -0.00111

Br17 moved by -0.01500 -0.00001 0.00003
Zn1 -0.00158 -0.00072 -0.00050
Zn2 0.00277 0.00009 -0.00230
Zn3 -0.04162 0.00521 0.04054
Zn4 0.00409 0.00153 0.00173
Zn5 -0.00185 -0.00096 -0.00152
Zn6 0.00046 0.00093 0.00051
Br1 0.00011 -0.00046 0.00024
Br2 -0.00014 0.00377 -0.00457
Br3 0.00151 -0.00020 -0.00120
Br4 0.00014 -0.00042 -0.00111
Br5 0.00122 -0.00076 -0.00014
Br6 0.00010 0.00108 -0.00096
Br7 0.00071 0.00128 -0.00011
Br8 -0.00202 0.00166 0.00462
Br9 -0.00078 0.00105 0.00195
Br10 -0.00175 0.00135 0.00072
Br11 -0.00059 -0.00204 -0.00102
Br12 -0.00942 0.00087 0.00179
Br13 -0.00085 -0.00111 0.00133
Br14 0.00109 -0.00012 0.00143
Br15 -0.00124 -0.00209 -0.00027
Br16 -0.00364 -0.00004 -0.00318
Br17 0.07240 -0.02143 -0.04982
Br18 0.00078 0.00147 0.00147
Br19 -0.00950 -0.00206 0.00264
Br20 -0.00409 0.00736 0.00319
Br21 -0.00117 0.00087 -0.00018
Br22 0.00050 0.00081 0.00330
Br23 0.00119 0.00314 -0.00096
Br24 0.00152 0.00021 -0.00153
Br25 -0.00032 -0.00112 -0.00119
Br26 0.00206 -0.00139 -0.00052
Br27 -0.00382 0.00115 -0.00098
Br28 0.00097 0.00050 -0.00104
Br29 -0.00057 -0.00074 0.00027
Br30 0.00015 0.00097 0.00077
Br31 -0.00139 0.00023 -0.00112
Br32 -0.00006 0.00069 -0.00102
Br33 -0.00003 0.00066 -0.00021
Br34 -0.00085 0.00221 -0.00013
Br35 -0.00070 0.00023 -0.00017
Br36 0.00203 0.00095 0.00120
Br37 -0.00041 0.00044 0.00089
Br38 0.00043 0.00137 0.00020
Br39 -0.00139 0.00133 -0.00070
Br40 -0.00080 -0.00141 -0.00012
Br41 -0.00143 -0.00022 -0.00072
Br42 0.00093 0.00067 -0.00029
La1 0.00079 -0.00311 -0.00230
La2 -0.00041 0.00138 0.00061
La3 0.00017 -0.00268 -0.00077
La4 -0.00108 0.00084 0.00110
Ce1 0.00182 -0.00339 0.00047
Ce2 -0.00439 0.00642 0.00259
Pb1 0.00130 -0.00098 -0.00023
Pb2 0.00323 0.00083 0.00207
Pb3 0.00060 -0.00124 0.00216
Pb4 -0.00176 -0.00062 -0.00042
Pb5 0.00012 -0.00301 0.00225
Pb6 -0.00351 -0.00126 0.00129

Br17 moved by 0.00008 0.01500 0.00000
Zn1 -0.00165 -0.00051 -0.00027
Zn2 0.00296 0.00044 -0.00189
Zn3 -0.00471 0.00113 0.00233
Zn4 -0.00025 0.00068 0.00234
Zn5 -0.00222 -0.00110 -0.00129
Zn6 0.00042 0.00091 0.00117
Br1 0.00003 -0.00024 0.00017
Br2 -0.00200 0.00478 -0.00655
Br3 0.00157 -0.00026 -0.00136
Br4 0.00027 0.00003 -0.00109
Br5 0.00120 -0.00080 -0.00024
Br6 0.00009 0.00099 -0.00089
Br7 0.00056 0.00126 -0.00008
Br8 -0.00196 0.00046 0.00419
Br9 -0.00069 0.00113 0.00193
Br10 -0.00310 0.00223 0.00164
Br11 0.00081 -0.00143 0.00068
Br12 0.00051 -0.00429 -0.00046
Br13 -0.00086 -0.00112 0.00132
Br14 0.00112 -0.00018 0.00149
Br15 0.00185 0.00608 -0.00025
Br16 0.00032 0.00000 0.00077
Br17 0.01943 -0.05372 -0.00802
Br18 0.00009 0.00165 0.00386
Br19 -0.00074 -0.00050 0.00054
Br20 -0.00583 0.00991 0.00388
Br21 -0.00081 0.00131 -0.00023
Br22 0.00079 0.00095 0.00300
Br23 0.00093 0.00421 -0.00116
Br24 0.00139 0.00021 -0.00139
Br25 -0.00081 0.00056 -0.00202
Br26 0.00199 -0.00152 -0.00055
Br27 -0.00373 0.00094 -0.00095
Br28 0.00100 0.00072 -0.00089
Br29 -0.00036 -0.00076 0.00030
Br30 0.00016 0.00098 0.00060
Br31 -0.00119 0.00003 -0.00118
Br32 -0.00003 0.00073 -0.00094
Br33 0.00081 0.00097 -0.00118
Br34 -0.00077 0.00248 -0.00032
Br35 -0.00067 0.00025 -0.00013
Br36 0.00206 0.00097 0.00109
Br37 -0.00053 0.00051 0.00110
Br38 0.00045 0.00178 0.00015
Br39 -0.00151 0.00162 -0.00085
Br40 -0.00081 -0.00134 -0.00019
Br41 0.00301 0.00802 -0.00138
Br42 0.00104 0.00099 0.00002
La1 0.00088 -0.00312 -0.00305
La2 -0.00058 0.00087 0.00089
La3 0.00016 -0.00270 -0.00099
La4 -0.00102 0.00090 0.00040
Ce1 0.00054 -0.00525 0.00061
Ce2 -0.00656 0.02732 0.00137
Pb1 0.00127 -0.00121 -0.00042
Pb2 -0.00026 0.00076 -0.00034
Pb3 0.00056 -0.00188 0.00136
Pb4 -0.00175 -0.00022 -0.00009
Pb5 0.00053 -0.00579 0.00173
Pb6 -0.00340 -0.00185 0.00172

Br17 moved by -0.00008 -0.01500 0.00000
Zn1 -0.00187 -0.00101 -0.00057
Zn2 0.00102 -0.00167 -0.00088
Zn3 0.00364 -0.00445 -0.00416
Zn4 0.00392 -0.00079 0.00041
Zn5 -0.00259 -0.00111 -0.00193
Zn6 0.00060 0.00084 -0.00078
Br1 0.00055 -0.00077 0.00029
Br2 0.00200 -0.00410 0.00702
Br3 0.00185 -0.00014 -0.00122
Br4 0.00052 -0.00036 -0.00075
Br5 0.00128 -0.00054 0.00036
Br6 0.00002 0.00120 -0.00141
Br7 -0.00019 0.00083 -0.00009
Br8 0.00050 0.00177 -0.00099
Br9 -0.00024 0.00061 0.00147
Br10 0.00207 -0.00035 -0.00101
Br11 -0.00031 -0.00192 -0.00034
Br12 0.00572 -0.00108 -0.00055
Br13 -0.00068 -0.00120 0.00035
Br14 0.00104 -0.00007 -0.00001
Br15 -0.00522 -0.00499 0.00047
Br16 0.00031 0.00136 0.00048
Br17 -0.02327 0.05224 0.00700
Br18 0.00002 -0.00115 -0.00610
Br19 -0.00158 0.00117 0.00069
Br20 0.00359 -0.00756 -0.00449
Br21 -0.00063 0.00044 -0.00005
Br22 0.00076 0.00110 0.00343
Br23 0.00188 -0.00073 0.00118
Br24 0.00124 0.00034 -0.00205
Br25 0.00074 -0.00462 0.00178
Br26 0.00190 -0.00114 -0.00040
Br27 -0.00322 0.00113 -0.00127
Br28 0.00160 0.00008 -0.00080
Br29 -0.00005 -0.00068 0.00013
Br30 0.00036 0.00128 0.00018
Br31 -0.00119 0.00015 -0.00111
Br32 -0.00052 -0.00015 -0.00062
Br33 0.00067 0.00087 -0.00067
Br34 -0.00073 0.00202 -0.00016
Br35 -0.00032 0.00004 -0.00057
Br36 0.00198 0.00080 0.00117
Br37 -0.00090 0.00062 0.00089
Br38 0.00024 -0.00039 -0.00024
Br39 -0.00138 0.00076 -0.00041
Br40 -0.00089 -0.00067 -0.00019
Br41 -0.00318 -0.00239 -0.00051
Br42 -0.00028 -0.00117 -0.00057
La1 0.00134 -0.00046 0.00280
La2 -0.00141 0.00175 0.00094
La3 0.00128 -0.00124 0.00103
La4 -0.00088 0.00055 0.00039
Ce1 0.00036 -0.00099 -0.00011
Ce2 0.00770 -0.02215 -0.00099
Pb1 0.00066 -0.00050 0.00135
Pb2 0.00088 -0.00212 -0.00032
Pb3 0.00056 -0.00113 0.00277
Pb4 -0.00247 -0.00149 0.00115
Pb5 0.00214 0.00187 0.00008
Pb6 -0.00095 0.00148 -0.00153

Br17 moved by 0.00318 0.00567 0.01352
Zn1 -0.00187 -0.00071 -0.00072
Zn2 0.00397 0.00081 -0.00230
Zn3 -0.03421 0.00449 0.03261
Zn4 0.00172 0.00106 0.00304
Zn5 -0.00217 -0.00087 -0.00140
Zn6 0.00056 0.00095 0.00031
Br1 0.00034 -0.00050 0.00028
Br2 0.00156 -0.00373 0.00167
Br3 0.00168 -0.00026 -0.00122
Br4 0.00034 -0.00002 -0.00135
Br5 0.00131 -0.00071 0.00006
Br6 0.00014 0.00111 -0.00072
Br7 0.00052 0.00125 -0.00016
Br8 -0.00351 0.00178 0.01000
Br9 -0.00072 0.00110 0.00200
Br10 -0.00186 0.00174 0.00104
Br11 0.00096 -0.00136 0.00055
Br12 0.00049 -0.00321 -0.00125
Br13 -0.00097 -0.00109 0.00167
Br14 0.00111 0.00003 0.00183
Br15 0.00005 0.00337 -0.00067
Br16 0.00387 0.00098 0.00352
Br17 0.03461 -0.02239 -0.05787
Br18 -0.00030 0.00409 0.00572
Br19 -0.00226 0.00017 0.00053
Br20 -0.00449 0.00658 0.00176
Br21 -0.00077 0.00109 -0.00025
Br22 0.00071 0.00086 0.00307
Br23 0.00117 0.00350 -0.00113
Br24 0.00134 0.00026 -0.00130
Br25 0.00023 -0.00250 -0.00001
Br26 0.00194 -0.00149 -0.00051
Br27 -0.00400 0.00123 -0.00100
Br28 0.00104 0.00064 -0.00109
Br29 -0.00020 -0.00064 0.00043
Br30 0.00012 0.00088 0.00092
Br31 -0.00123 -0.00002 -0.00105
Br32 -0.00015 0.00035 -0.00029
Br33 0.00018 0.00069 -0.00033
Br34 -0.00078 0.00226 -0.00020
Br35 -0.00079 0.00035 -0.00001
Br36 0.00203 0.00095 0.00132
Br37 -0.00051 0.00061 0.00113
Br38 0.00033 0.00131 -0.00011
Br39 -0.00135 0.00134 -0.00062
Br40 -0.00104 -0.00147 -0.00019
Br41 0.00131 0.00529 -0.00137
Br42 0.00076 0.00055 -0.00031
La1 0.00138 -0.00388 -0.00198
La2 -0.00071 0.00127 0.00083
La3 0.00006 -0.00309 -0.00130
La4 -0.00111 0.00057 -0.00107
Ce1 0.00072 -0.00410 0.00076
Ce2 -0.00054 0.00618 0.00338
Pb1 0.00128 -0.00125 -0.00057
Pb2 0.00022 -0.00043 0.00073
Pb3 0.00056 -0.00190 0.00152
Pb4 -0.00170 -0.00018 -0.00065
Pb5 0.00067 -0.00404 0.00201
Pb6 -0.00203 0.00014 0.00033

Br17 moved by -0.00318 -0.00567 -0.01352
Zn1 -0.00165 -0.00082 -0.00011
Zn2 -0.00003 -0.00206 -0.00046
Zn3 0.03496 -0.00803 -0.03541
Zn4 0.00193 -0.00120 -0.00030
Zn5 -0.00263 -0.00134 -0.00181
Zn6 0.00046 0.00080 0.00009
Br1 0.00024 -0.00051 0.00018
Br2 -0.00154 0.00441 -0.00114
Br3 0.00175 -0.00014 -0.00137
Br4 0.00044 -0.00030 -0.00048
Br5 0.00118 -0.00062 0.00006
Br6 -0.00003 0.00109 -0.00158
Br7 -0.00015 0.00084 0.00000
Br8 0.00211 0.00042 -0.00705
Br9 -0.00022 0.00063 0.00140
Br10 0.00087 0.00017 -0.00043
Br11 -0.00049 -0.00200 -0.00023
Br12 0.00583 -0.00211 0.00022
Br13 -0.00057 -0.00122 -0.00002
Br14 0.00105 -0.00029 -0.00036
Br15 -0.00354 -0.00240 0.00091
Br16 -0.00309 0.00039 -0.00217
Br17 -0.04110 0.02255 0.05810
Br18 0.00039 -0.00348 -0.00788
Br19 -0.00003 0.00049 0.00070
Br20 0.00223 -0.00422 -0.00232
Br21 -0.00069 0.00066 -0.00003
Br22 0.00084 0.00120 0.00337
Br23 0.00158 0.00003 0.00115
Br24 0.00129 0.00029 -0.00215
Br25 -0.00034 -0.00147 -0.00032
Br26 0.00195 -0.00117 -0.00044
Br27 -0.00294 0.00083 -0.00121
Br28 0.00155 0.00016 -0.00060
Br29 -0.00020 -0.00079 -0.00001
Br30 0.00040 0.00138 -0.00013
Br31 -0.00114 0.00020 -0.00124
Br32 -0.00041 0.00022 -0.00127
Br33 0.00128 0.00115 -0.00150
Br34 -0.00072 0.00223 -0.00028
Br35 -0.00020 -0.00006 -0.00069
Br36 0.00201 0.00082 0.00093
Br37 -0.00092 0.00052 0.00085
Br38 0.00036 0.00007 0.00002
Br39 -0.00154 0.00104 -0.00064
Br40 -0.00065 -0.00053 -0.00019
Br41 -0.00139 0.00048 -0.00052
Br42 -0.00001 -0.00073 -0.00024
La1 0.00083 0.00034 0.00172
La2 -0.00128 0.00135 0.00100
La3 0.00138 -0.00086 0.00136
La4 -0.00078 0.00088 0.00185
Ce1 0.00020 -0.00216 -0.00029
Ce2 0.00243 -0.00270 -0.00316
Pb1 0.00065 -0.00046 0.00152
Pb2 0.00039 -0.00095 -0.00138
Pb3 0.00055 -0.00110 0.00261
Pb4 -0.00253 -0.00154 0.00172
Pb5 0.00201 0.00014 -0.00020
Pb6 -0.00231 -0.00050 -0.00015

Br18 moved by 0.01500 0.00001 -0.00003
Zn1 -0.00162 -0.00126 -0.00086
Zn2 0.00195 -0.00070 -0.00153
Zn3 -0.00017 -0.00184 -0.00119
Zn4 0.00187 -0.00073 0.00097
Zn5 -0.00304 -0.00132 -0.00163
Zn6 0.00069 0.00058 0.00050
Br1 0.00012 -0.00065 0.00032
Br2 0.00017 0.00050 0.00215
Br3 0.00151 0.00004 -0.00120
Br4 0.00053 -0.00006 -0.00098
Br5 0.00136 -0.00050 0.00038
Br6 0.00002 0.00125 -0.00005
Br7 0.00026 0.00099 0.00004
Br8 -0.00073 0.00117 0.00168
Br9 -0.00012 0.00059 0.00109
Br10 0.00199 -0.00126 0.00139
Br11 0.00027 -0.00141 0.00067
Br12 0.00436 -0.00179 0.00027
Br13 -0.00073 -0.00090 0.00121
Br14 0.00131 -0.00016 0.00093
Br15 -0.00219 0.00071 -0.00083
Br16 0.00284 -0.00022 -0.00049
Br17 -0.00318 0.00015 -0.00053
Br18 -0.02566 -0.00341 -0.00973
Br19 -0.00116 0.00027 0.00048
Br20 -0.00117 0.00135 -0.00028
Br21 -0.00039 0.00088 -0.00025
Br22 0.00093 0.00112 0.00314
Br23 0.00135 0.00098 0.00026
Br24 0.00219 -0.00010 0.00407
Br25 -0.00006 -0.00196 -0.00040
Br26 0.00181 -0.00186 -0.00022
Br27 -0.00343 0.00101 -0.00114
Br28 0.00120 0.00020 -0.00054
Br29 0.00173 -0.00061 -0.00029
Br30 0.00134 0.00332 -0.00176
Br31 -0.00094 -0.00001 -0.00120
Br32 -0.00014 0.00013 -0.00045
Br33 0.00167 0.00203 -0.00099
Br34 -0.00068 0.00255 -0.00046
Br35 0.00011 -0.00224 -0.00273
Br36 0.00174 0.00154 0.00135
Br37 0.00902 0.00393 0.00225
Br38 0.00046 0.00064 -0.00014
Br39 -0.00099 0.00190 -0.00083
Br40 -0.00075 -0.00087 -0.00023
Br41 -0.00010 0.00291 -0.00095
Br42 -0.00096 0.00094 -0.00154
La1 0.00071 -0.00163 -0.00034
La2 -0.00081 0.00148 0.00196
La3 0.00386 -0.00240 -0.00052
La4 -0.00393 0.00231 -0.00093
Ce1 0.00021 -0.00233 0.00000
Ce2 0.00634 -0.00069 0.00935
Pb1 -0.00080 -0.00130 0.00025
Pb2 -0.00126 -0.00087 0.00103
Pb3 0.00115 -0.00150 0.00090
Pb4 0.00064 0.00105 -0.00239
Pb5 0.00122 -0.00214 0.00146
Pb6 -0.00193 0.00018 -0.00049

Br18 moved by -0.01500 -0.00001 0.00003
Zn1 -0.00190 -0.00027 0.00003
Zn2 0.00201 -0.00054 -0.00123
Zn3 -0.00075 -0.00160 -0.00077
Zn4 0.00181 0.00061 0.00177
Zn5 -0.00177 -0.00089 -0.00158
Zn6 0.00033 0.00118 -0.00010
Br1 0.00046 -0.00035 0.00015
Br2 -0.00014 0.00016 -0.00157
Br3 0.00192 -0.00044 -0.00139
Br4 0.00025 -0.00026 -0.00086
Br5 0.00113 -0.00083 -0.00026
Br6 0.00010 0.00094 -0.00226
Br7 0.00011 0.00110 -0.00021
Br8 -0.00070 0.00105 0.00145
Br9 -0.00081 0.00114 0.00230
Br10 -0.00303 0.00322 -0.00083
Br11 0.00024 -0.00194 -0.00032
Br12 0.00189 -0.00353 -0.00130
Br13 -0.00082 -0.00141 0.00046
Br14 0.00085 -0.00010 0.00054
Br15 -0.00131 0.00025 0.00106
Br16 -0.00208 0.00154 0.00175
Br17 -0.00174 0.00003 -0.00005
Br18 0.02546 0.00388 0.00718
Br19 -0.00107 0.00042 0.00074
Br20 -0.00114 0.00107 -0.00027
Br21 -0.00106 0.00087 -0.00003
Br22 0.00062 0.00094 0.00329
Br23 0.00141 0.00251 -0.00022
Br24 0.00042 0.00066 -0.00746
Br25 -0.00005 -0.00202 0.00008
Br26 0.00208 -0.00082 -0.00073
Br27 -0.00351 0.00104 -0.00108
Br28 0.00139 0.00060 -0.00115
Br29 -0.00219 -0.00084 0.00075
Br30 -0.00082 -0.00105 0.00254
Br31 -0.00143 0.00019 -0.00109
Br32 -0.00042 0.00044 -0.00110
Br33 -0.00020 -0.00020 -0.00086
Br34 -0.00081 0.00194 -0.00003
Br35 -0.00109 0.00255 0.00207
Br36 0.00231 0.00023 0.00090
Br37 -0.01015 -0.00265 -0.00021
Br38 0.00022 0.00074 0.00006
Br39 -0.00191 0.00047 -0.00043
Br40 -0.00094 -0.00113 -0.00015
Br41 0.00003 0.00287 -0.00095
Br42 0.00170 -0.00118 0.00102
La1 0.00150 -0.00193 0.00008
La2 -0.00118 0.00113 -0.00013
La3 -0.00239 -0.00151 0.00062
La4 0.00201 -0.00084 0.00169
Ce1 0.00068 -0.00392 0.00050
Ce2 -0.00425 0.00411 -0.00919
Pb1 0.00270 -0.00042 0.00067
Pb2 0.00187 -0.00054 -0.00170
Pb3 -0.00004 -0.00151 0.00324
Pb4 -0.00487 -0.00287 0.00356
Pb5 0.00147 -0.00175 0.00034
Pb6 -0.00241 -0.00055 0.00066

Br18 moved by 0.00008 0.01500 0.00000
Zn1 -0.00158 -0.00146 -0.00087
Zn2 0.00205 -0.00073 -0.00156
Zn3 0.00066 -0.00200 -0.00165
Zn4 0.00186 -0.00056 0.00099
Zn5 -0.00382 -0.00222 -0.00204
Zn6 0.00061 -0.00088 -0.00032
Br1 -0.00010 -0.00051 0.00008
Br2 0.00011 0.00017 -0.00199
Br3 0.00131 0.00024 -0.00131
Br4 0.00024 -0.00016 -0.00135
Br5 0.00129 -0.00044 -0.00007
Br6 0.00003 0.00113 0.00082
Br7 0.00021 0.00107 -0.00016
Br8 -0.00081 0.00117 0.00197
Br9 0.00026 0.00034 0.00022
Br10 -0.00196 0.00187 -0.00032
Br11 0.00023 -0.00165 0.00031
Br12 0.00357 -0.00282 0.00009
Br13 -0.00078 -0.00078 0.00126
Br14 0.00108 -0.00038 0.00099
Br15 -0.00088 0.00046 -0.00047
Br16 -0.00119 0.00073 0.00144
Br17 -0.00369 0.00149 0.00358
Br18 -0.00375 -0.04084 0.00807
Br19 -0.00120 0.00020 0.00054
Br20 -0.00120 0.00197 -0.00056
Br21 -0.00039 0.00091 -0.00022
Br22 0.00080 0.00131 0.00346
Br23 0.00130 0.00157 -0.00027
Br24 0.00118 -0.00167 -0.00260
Br25 0.00019 -0.00135 0.00002
Br26 0.00129 0.00018 -0.00080
Br27 -0.00353 0.00090 -0.00100
Br28 0.00114 0.00041 -0.00112
Br29 0.00123 -0.00139 0.00043
Br30 0.00191 0.00506 -0.00376
Br31 -0.00092 0.00028 -0.00114
Br32 -0.00019 0.00029 -0.00105
Br33 0.00334 0.00350 -0.00074
Br34 -0.00067 0.00322 -0.00020
Br35 -0.00362 0.00132 0.00287
Br36 0.00186 0.00194 0.00146
Br37 0.00353 0.00028 0.00134
Br38 0.00070 0.00066 -0.00057
Br39 -0.00035 0.00262 -0.00095
Br40 -0.00062 -0.00081 -0.00033
Br41 -0.00020 0.00337 -0.00093
Br42 0.00160 0.01325 -0.00628
La1 0.00066 -0.00142 0.00014
La2 -0.00070 0.00135 0.00356
La3 0.00265 0.00851 0.00231
La4 -0.00034 0.00164 0.00105
Ce1 0.00064 -0.00398 0.00077
Ce2 -0.00194 0.00966 -0.00971
Pb1 0.00128 -0.00107 0.00017
Pb2 -0.00017 0.00082 -0.00025
Pb3 0.00085 -0.00081 0.00202
Pb4 -0.00244 -0.00176 0.00058
Pb5 -0.00030 -0.00345 0.00332
Pb6 -0.00233 -0.00074 0.00075

Br18 moved by -0.00008 -0.01500 0.00000
Zn1 -0.00194 -0.00007 0.00003
Zn2 0.00191 -0.00052 -0.00120
Zn3 -0.00158 -0.00145 -0.00032
Zn4 0.00182 0.00042 0.00174
Zn5 -0.00097 0.00002 -0.00117
Zn6 0.00040 0.00264 0.00071
Br1 0.00069 -0.00050 0.00039
Br2 -0.00008 0.00049 0.00260
Br3 0.00212 -0.00064 -0.00127
Br4 0.00054 -0.00017 -0.00048
Br5 0.00120 -0.00088 0.00020
Br6 0.00008 0.00107 -0.00310
Br7 0.00016 0.00102 0.00000
Br8 -0.00062 0.00105 0.00116
Br9 -0.00121 0.00140 0.00320
Br10 0.00098 0.00002 0.00092
Br11 0.00027 -0.00169 0.00004
Br12 0.00271 -0.00246 -0.00108
Br13 -0.00077 -0.00154 0.00040
Br14 0.00108 0.00012 0.00048
Br15 -0.00265 0.00048 0.00073
Br16 0.00188 0.00064 -0.00017
Br17 -0.00120 -0.00133 -0.00423
Br18 0.00373 0.04060 -0.01080
Br19 -0.00102 0.00049 0.00069
Br20 -0.00111 0.00046 0.00001
Br21 -0.00106 0.00083 -0.00006
Br22 0.00075 0.00075 0.00297
Br23 0.00146 0.00190 0.00032
Br24 0.00144 0.00222 -0.00088
Br25 -0.00029 -0.00262 -0.00035
Br26 0.00262 -0.00288 -0.00013
Br27 -0.00341 0.00116 -0.00121
Br28 0.00145 0.00039 -0.00057
Br29 -0.00163 -0.00003 -0.00002
Br30 -0.00140 -0.00283 0.00458
Br31 -0.00146 -0.00010 -0.00116
Br32 -0.00037 0.00028 -0.00051
Br33 -0.00195 -0.00176 -0.00111
Br34 -0.00083 0.00127 -0.00029
Br35 0.00260 -0.00103 -0.00353
Br36 0.00219 -0.00017 0.00079
Br37 -0.00495 0.00084 0.00065
Br38 -0.00002 0.00072 0.00049
Br39 -0.00253 -0.00022 -0.00032
Br40 -0.00107 -0.00119 -0.00005
Br41 0.00013 0.00241 -0.00097
Br42 -0.00082 -0.01300 0.00557
La1 0.00156 -0.00214 -0.00040
La2 -0.00129 0.00127 -0.00176
La3 -0.00092 -0.01184 -0.00176
La4 -0.00155 -0.00020 -0.00026
Ce1 0.00026 -0.00225 -0.00028
Ce2 0.00387 -0.00633 0.00976
Pb1 0.00064 -0.00062 0.00079
Pb2 0.00078 -0.00223 -0.00043
Pb3 0.00026 -0.00219 0.00211
Pb4 -0.00184 0.00000 0.00061
Pb5 0.00296 -0.00043 -0.00148
Pb6 -0.00201 0.00038 -0.00059

Br18 moved by 0.00318 0.00567 0.01352
Zn1 -0.00208 -0.00174 -0.00138
Zn2 0.00262 -0.00062 -0.00245
Zn3 0.00189 -0.00250 -0.00316
Zn4 0.00140 -0.00171 0.00037
Zn5 -0.00291 -0.00125 -0.00082
Zn6 0.00064 0.00028 0.00154
Br1 0.00076 -0.00080 0.00069
Br2 -0.00034 0.00063 0.00684
Br3 0.00174 -0.00013 -0.00078
Br4 0.00065 -0.00037 -0.00023
Br5 0.00164 -0.00020 0.00099
Br6 0.00003 0.00135 0.00117
Br7 0.00045 0.00084 0.00044
Br8 -0.00114 0.00133 0.00284
Br9 -0.00087 0.00103 0.00274
Br10 0.00223 -0.00122 -0.00062
Br11 0.00037 -0.00090 0.00166
Br12 0.00558 -0.00048 0.00064
Br13 -0.00106 -0.00098 0.00137
Br14 0.00133 -0.00014 0.00107
Br15 -0.00498 -0.00092 0.00123
Br16 0.00018 0.00080 -0.00086
Br17 -0.00543 0.00504 0.00650
Br18 -0.01440 -0.00792 -0.06083
Br19 -0.00139 0.00036 0.00071
Br20 -0.00145 0.00205 0.00027
Br21 -0.00055 0.00077 -0.00035
Br22 0.00099 0.00138 0.00283
Br23 0.00173 -0.00138 0.00105
Br24 0.00532 -0.00095 0.01006
Br25 -0.00007 -0.00218 -0.00123
Br26 0.00224 -0.00190 -0.00071
Br27 -0.00381 0.00114 -0.00075
Br28 0.00123 -0.00001 0.00033
Br29 -0.00036 -0.00051 -0.00032
Br30 -0.00102 -0.00168 0.00378
Br31 -0.00085 -0.00002 -0.00156
Br32 -0.00028 -0.00014 0.00008
Br33 0.00188 0.00183 -0.00207
Br34 -0.00060 0.00265 -0.00098
Br35 -0.00574 0.00356 0.00382
Br36 0.00175 0.00212 0.00128
Br37 0.00520 0.00144 0.00000
Br38 0.00011 0.00055 0.00043
Br39 0.00001 0.00316 -0.00130
Br40 -0.00121 -0.00104 0.00021
Br41 0.00015 0.00290 -0.00105
Br42 -0.00047 0.00047 -0.00486
La1 0.00151 -0.00203 -0.00191
La2 -0.00113 0.00139 -0.00204
La3 0.00204 0.00183 0.00747
La4 -0.00339 0.00264 0.00130
Ce1 -0.00069 -0.00192 0.00034
Ce2 0.00892 -0.00305 0.01995
Pb1 0.00162 -0.00168 0.00237
Pb2 0.00017 -0.00073 0.00157
Pb3 0.00107 -0.00188 -0.00122
Pb4 -0.00118 0.00106 0.00437
Pb5 0.00141 -0.00121 0.00199
Pb6 -0.00149 0.00159 -0.00281

Br18 moved by -0.00318 -0.00567 -0.01352
Zn1 -0.00144 0.00021 0.00055
Zn2 0.00133 -0.00063 -0.00030
Zn3 -0.00285 -0.00094 0.00123
Zn4 0.00230 0.00161 0.00236
Zn5 -0.00192 -0.00097 -0.00240
Zn6 0.00038 0.00144 -0.00115
Br1 -0.00018 -0.00021 -0.00023
Br2 0.00037 0.00000 -0.00633
Br3 0.00168 -0.00027 -0.00181
Br4 0.00013 0.00004 -0.00160
Br5 0.00084 -0.00113 -0.00088
Br6 0.00008 0.00084 -0.00347
Br7 -0.00007 0.00125 -0.00060
Br8 -0.00028 0.00088 0.00028
Br9 -0.00005 0.00070 0.00063
Br10 -0.00320 0.00310 0.00124
Br11 0.00014 -0.00245 -0.00132
Br12 0.00063 -0.00488 -0.00165
Br13 -0.00049 -0.00133 0.00028
Br14 0.00083 -0.00012 0.00039
Br15 0.00154 0.00187 -0.00101
Br16 0.00046 0.00056 0.00217
Br17 0.00060 -0.00504 -0.00731
Br18 0.01464 0.00727 0.05908
Br19 -0.00083 0.00034 0.00051
Br20 -0.00085 0.00035 -0.00082
Br21 -0.00088 0.00097 0.00008
Br22 0.00056 0.00068 0.00361
Br23 0.00105 0.00491 -0.00103
Br24 -0.00255 0.00147 -0.01314
Br25 -0.00004 -0.00179 0.00091
Br26 0.00164 -0.00074 -0.00024
Br27 -0.00313 0.00091 -0.00147
Br28 0.00135 0.00081 -0.00201
Br29 -0.00001 -0.00092 0.00074
Br30 0.00155 0.00398 -0.00305
Br31 -0.00151 0.00020 -0.00073
Br32 -0.00028 0.00071 -0.00165
Br33 -0.00039 0.00002 0.00023
Br34 -0.00089 0.00186 0.00049
Br35 0.00464 -0.00320 -0.00443
Br36 0.00229 -0.00033 0.00097
Br37 -0.00661 -0.00031 0.00196
Br38 0.00058 0.00083 -0.00052
Br39 -0.00287 -0.00075 0.00002
Br40 -0.00048 -0.00096 -0.00060
Br41 -0.00022 0.00288 -0.00085
Br42 0.00121 -0.00073 0.00434
La1 0.00070 -0.00152 0.00167
La2 -0.00086 0.00122 0.00390
La3 -0.00028 -0.00496 -0.00683
La4 0.00151 -0.00118 -0.00048
Ce1 0.00155 -0.00432 0.00017
Ce2 -0.00745 0.00714 -0.02127
Pb1 0.00031 -0.00001 -0.00141
Pb2 0.00045 -0.00066 -0.00228
Pb3 0.00006 -0.00111 0.00536
Pb4 -0.00317 -0.00294 -0.00312
Pb5 0.00127 -0.00269 -0.00021
Pb6 -0.00286 -0.00197 0.00302

Br19 moved by 0.01500 0.00001 -0.00003
Zn1 -0.00232 -0.00042 -0.00020
Zn2 0.00384 0.00031 -0.00207
Zn3 0.06656 0.02322 -0.00201
Zn4 0.00007 0.00078 0.00150
Zn5 -0.00267 -0.00118 -0.00198
Zn6 0.00059 0.00083 0.00052
Br1 0.00047 -0.00046 0.00024
Br2 0.00004 0.00004 0.00025
Br3 0.00249 -0.00013 -0.00214
Br4 0.00133 0.00253 -0.00093
Br5 0.00146 -0.00065 0.00012
Br6 0.00026 0.00107 -0.00091
Br7 0.00073 0.00113 -0.00007
Br8 0.00259 0.00378 0.00654
Br9 -0.00073 0.00107 0.00182
Br10 0.00062 0.00146 0.00028
Br11 0.00286 -0.00316 -0.00134
Br12 0.00912 -0.00210 0.00184
Br13 -0.00087 -0.00107 0.00134
Br14 0.00117 -0.00013 0.00172
Br15 -0.00111 -0.00239 -0.00166
Br16 -0.00027 -0.00017 0.00035
Br17 0.00594 0.00045 -0.00364
Br18 0.00002 0.00015 -0.00144
Br19 -0.09428 -0.03270 0.00031
Br20 0.00106 0.00961 0.00001
Br21 -0.00131 0.00139 -0.00031
Br22 0.00125 0.00058 0.00362
Br23 0.00180 0.00167 -0.00008
Br24 0.00120 0.00024 -0.00155
Br25 -0.00010 -0.00206 -0.00051
Br26 0.00189 -0.00148 -0.00047
Br27 -0.00435 0.00103 -0.00110
Br28 0.00122 0.00079 -0.00121
Br29 -0.00006 -0.00077 0.00039
Br30 0.00019 0.00113 0.00038
Br31 -0.00116 0.00005 -0.00107
Br32 -0.00016 0.00033 -0.00038
Br33 0.00095 0.00091 -0.00082
Br34 -0.00071 0.00219 -0.00002
Br35 -0.00046 0.00010 -0.00023
Br36 0.00205 0.00088 0.00102
Br37 -0.00214 0.00112 0.00379
Br38 0.00010 0.00142 0.00023
Br39 -0.00154 0.00140 -0.00066
Br40 -0.00064 -0.00369 0.00224
Br41 0.00042 0.00306 -0.00101
Br42 0.00068 0.00019 -0.00099
La1 0.00157 -0.00329 -0.00207
La2 0.00008 0.00079 0.00197
La3 0.00166 -0.00237 -0.00029
La4 -0.00112 0.00125 -0.00081
Ce1 -0.00023 -0.00398 0.00023
Ce2 -0.00166 0.00363 0.00108
Pb1 0.00080 -0.00118 -0.00043
Pb2 0.00407 -0.00210 -0.00462
Pb3 0.00042 -0.00129 0.00239
Pb4 -0.00226 -0.00078 0.00039
Pb5 0.00106 -0.00296 0.00250
Pb6 -0.00249 -0.00004 -0.00002

Br19 moved by -0.01500 -0.00001 0.00003
Zn1 -0.00120 -0.00110 -0.00062
Zn2 0.00012 -0.00157 -0.00068
Zn3 -0.07210 -0.02923 -0.00008
Zn4 0.00361 -0.00089 0.00124
Zn5 -0.00214 -0.00103 -0.00124
Zn6 0.00043 0.00093 -0.00013
Br1 0.00012 -0.00055 0.00023
Br2 -0.00001 0.00061 0.00030
Br3 0.00095 -0.00026 -0.00047
Br4 -0.00055 -0.00281 -0.00089
Br5 0.00103 -0.00068 0.00000
Br6 -0.00015 0.00112 -0.00140
Br7 -0.00035 0.00095 -0.00010
Br8 -0.00410 -0.00163 -0.00351
Br9 -0.00021 0.00067 0.00158
Br10 -0.00164 0.00043 0.00033
Br11 -0.00225 -0.00025 0.00163
Br12 -0.00268 -0.00318 -0.00272
Br13 -0.00068 -0.00124 0.00032
Br14 0.00099 -0.00013 -0.00025
Br15 -0.00241 0.00339 0.00192
Br16 0.00095 0.00153 0.00091
Br17 -0.01101 -0.00031 0.00313
Br18 0.00011 0.00033 -0.00092
Br19 0.09662 0.03615 0.00117
Br20 -0.00337 -0.00724 -0.00056
Br21 -0.00013 0.00036 0.00004
Br22 0.00030 0.00148 0.00283
Br23 0.00095 0.00183 0.00011
Br24 0.00143 0.00030 -0.00190
Br25 0.00000 -0.00192 0.00019
Br26 0.00200 -0.00118 -0.00048
Br27 -0.00259 0.00104 -0.00110
Br28 0.00137 0.00001 -0.00048
Br29 -0.00034 -0.00067 0.00003
Br30 0.00033 0.00114 0.00039
Br31 -0.00121 0.00013 -0.00123
Br32 -0.00040 0.00024 -0.00118
Br33 0.00052 0.00094 -0.00103
Br34 -0.00079 0.00230 -0.00046
Br35 -0.00053 0.00020 -0.00047
Br36 0.00200 0.00089 0.00122
Br37 0.00072 0.00001 -0.00182
Br38 0.00059 -0.00004 -0.00031
Br39 -0.00135 0.00098 -0.00060
Br40 -0.00103 0.00170 -0.00263
Br41 -0.00049 0.00272 -0.00089
Br42 0.00007 -0.00037 0.00045
La1 0.00064 -0.00025 0.00180
La2 -0.00206 0.00183 -0.00013
La3 -0.00022 -0.00157 0.00036
La4 -0.00077 0.00020 0.00161
Ce1 0.00114 -0.00226 0.00024
Ce2 0.00361 -0.00023 -0.00090
Pb1 0.00113 -0.00052 0.00138
Pb2 -0.00341 0.00060 0.00383
Pb3 0.00069 -0.00170 0.00176
Pb4 -0.00197 -0.00095 0.00068
Pb5 0.00161 -0.00093 -0.00069
Pb6 -0.00186 -0.00033 0.00020

Br19 moved by 0.00008 0.01500 0.00000
Zn1 -0.00180 -0.00060 -0.00061
Zn2 0.00237 0.00078 -0.00307
Zn3 0.02605 0.00883 -0.00079
Zn4 0.00194 0.00070 0.00177
Zn5 -0.00228 -0.00110 -0.00110
Zn6 0.00068 0.00079 0.00047
Br1 0.00029 -0.00041 0.00021
Br2 -0.00002 0.00016 -0.00012
Br3 0.00198 -0.00015 -0.00164
Br4 0.00154 0.00256 -0.00122
Br5 0.00123 -0.00072 0.00010
Br6 0.00017 0.00108 -0.00074
Br7 0.00077 0.00120 0.00001
Br8 0.00125 0.00186 0.00415
Br9 -0.00079 0.00131 0.00191
Br10 0.00172 0.00240 0.00034
Br11 -0.00077 -0.00148 0.00032
Br12 0.00458 -0.00347 -0.00037
Br13 -0.00080 -0.00106 0.00149
Br14 0.00133 -0.00024 0.00193
Br15 -0.00602 0.00434 0.00152
Br16 -0.00012 -0.00069 -0.00002
Br17 0.00005 -0.00075 -0.00073
Br18 -0.00002 0.00008 -0.00109
Br19 -0.03562 -0.05423 -0.02228
Br20 0.00415 0.01663 -0.00005
Br21 -0.00125 0.00175 -0.00046
Br22 0.00031 0.00168 0.00250
Br23 0.00144 0.00203 -0.00017
Br24 0.00115 0.00021 -0.00136
Br25 -0.00013 -0.00192 -0.00035
Br26 0.00189 -0.00148 -0.00048
Br27 -0.00379 0.00358 0.00320
Br28 0.00117 0.00071 -0.00123
Br29 -0.00003 -0.00084 0.00045
Br30 0.00025 0.00112 0.00051
Br31 -0.00109 -0.00004 -0.00117
Br32 -0.00011 0.00051 -0.00039
Br33 0.00076 0.00087 -0.00092
Br34 -0.00084 0.00263 -0.00028
Br35 -0.00054 0.00006 -0.00007
Br36 0.00199 0.00093 0.00122
Br37 -0.00280 0.00132 0.00496
Br38 0.00007 0.00184 0.00034
Br39 -0.00155 0.00148 -0.00065
Br40 -0.00306 0.00176 -0.00411
Br41 0.00008 0.00315 -0.00101
Br42 0.00085 0.00070 -0.00091
La1 0.00063 -0.00345 -0.00311
La2 -0.00059 0.00087 0.00147
La3 0.00197 -0.00256 -0.00084
La4 -0.00107 0.00164 -0.00084
Ce1 0.00033 -0.00493 0.00070
Ce2 0.00118 0.00352 0.00064
Pb1 0.00059 -0.00146 -0.00081
Pb2 0.00357 0.01469 0.01701
Pb3 0.00058 -0.00170 0.00184
Pb4 -0.00219 -0.00063 0.00014
Pb5 0.00054 -0.00539 0.00348
Pb6 -0.00213 -0.00045 0.00028

Br19 moved by -0.00008 -0.01500 0.00000
Zn1 -0.00172 -0.00092 -0.00022
Zn2 0.00159 -0.00204 0.00029
Zn3 -0.02785 -0.01226 -0.00120
Zn4 0.00175 -0.00083 0.00098
Zn5 -0.00253 -0.00112 -0.00211
Zn6 0.00033 0.00097 -0.00008
Br1 0.00029 -0.00060 0.00026
Br2 0.00005 0.00048 0.00067
Br3 0.00144 -0.00025 -0.00095
Br4 -0.00071 -0.00279 -0.00061
Br5 0.00126 -0.00061 0.00002
Br6 -0.00005 0.00112 -0.00156
Br7 -0.00041 0.00089 -0.00018
Br8 -0.00268 0.00037 -0.00101
Br9 -0.00015 0.00043 0.00149
Br10 -0.00269 -0.00048 0.00027
Br11 0.00129 -0.00186 0.00002
Br12 0.00170 -0.00185 -0.00063
Br13 -0.00075 -0.00125 0.00018
Br14 0.00084 -0.00001 -0.00045
Br15 0.00242 -0.00330 -0.00123
Br16 0.00078 0.00205 0.00127
Br17 -0.00489 0.00093 0.00010
Br18 0.00014 0.00038 -0.00127
Br19 0.03423 0.05466 0.02290
Br20 -0.00661 -0.01454 -0.00050
Br21 -0.00020 0.00001 0.00018
Br22 0.00125 0.00036 0.00396
Br23 0.00129 0.00148 0.00020
Br24 0.00148 0.00033 -0.00209
Br25 0.00002 -0.00205 0.00003
Br26 0.00200 -0.00119 -0.00047
Br27 -0.00315 -0.00155 -0.00551
Br28 0.00142 0.00009 -0.00047
Br29 -0.00037 -0.00060 -0.00002
Br30 0.00027 0.00115 0.00027
Br31 -0.00128 0.00022 -0.00113
Br32 -0.00044 0.00006 -0.00117
Br33 0.00072 0.00098 -0.00093
Br34 -0.00065 0.00187 -0.00021
Br35 -0.00044 0.00023 -0.00063
Br36 0.00205 0.00084 0.00103
Br37 0.00135 -0.00018 -0.00294
Br38 0.00062 -0.00047 -0.00043
Br39 -0.00134 0.00090 -0.00061
Br40 0.00132 -0.00374 0.00365
Br41 -0.00015 0.00264 -0.00089
Br42 -0.00010 -0.00088 0.00038
La1 0.00158 -0.00012 0.00286
La2 -0.00139 0.00176 0.00037
La3 -0.00052 -0.00137 0.00089
La4 -0.00081 -0.00018 0.00161
Ce1 0.00058 -0.00135 -0.00022
Ce2 0.00080 -0.00008 -0.00045
Pb1 0.00134 -0.00026 0.00175
Pb2 -0.00277 -0.01570 -0.01689
Pb3 0.00053 -0.00130 0.00229
Pb4 -0.00204 -0.00109 0.00093
Pb5 0.00215 0.00150 -0.00169
Pb6 -0.00222 0.00009 -0.00010

Br19 moved by 0.00318 0.00567 0.01352
Zn1 -0.00190 -0.00076 -0.00095
Zn2 0.00307 0.00068 -0.00470
Zn3 0.01850 0.00498 0.00113
Zn4 0.00177 0.00060 0.00256
Zn5 -0.00255 -0.00107 -0.00137
Zn6 0.00084 0.00098 0.00027
Br1 0.00046 -0.00054 0.00033
Br2 0.00003 0.00015 -0.00056
Br3 0.00134 -0.00039 -0.00077
Br4 0.00096 0.00159 -0.00227
Br5 0.00138 -0.00068 0.00019
Br6 0.00028 0.00117 -0.00039
Br7 0.00077 0.00138 -0.00008
Br8 0.00391 0.00397 0.00800
Br9 -0.00089 0.00149 0.00205
Br10 0.00287 0.00299 0.00034
Br11 -0.00039 -0.00152 -0.00014
Br12 0.00674 -0.00292 0.00062
Br13 -0.00083 -0.00083 0.00230
Br14 0.00143 -0.00014 0.00265
Br15 -0.00499 0.00272 0.00009
Br16 -0.00071 0.00000 0.00752
Br17 -0.00154 -0.00022 -0.00081
Br18 -0.00010 0.00009 -0.00105
Br19 -0.03465 -0.04851 -0.05825
Br20 0.00205 0.01138 -0.00171
Br21 -0.00136 0.00214 -0.00065
Br22 0.00096 0.00079 0.00317
Br23 0.00155 0.00195 -0.00049
Br24 0.00090 0.00031 -0.00102
Br25 -0.00016 -0.00199 -0.00045
Br26 0.00169 -0.00170 -0.00034
Br27 -0.00418 0.00664 0.00637
Br28 0.00112 0.00079 -0.00153
Br29 0.00035 -0.00078 0.00061
Br30 0.00009 0.00095 0.00095
Br31 -0.00096 -0.00025 -0.00106
Br32 0.00010 0.00026 0.00036
Br33 0.00085 0.00093 -0.00080
Br34 -0.00079 0.00248 -0.00009
Br35 -0.00058 0.00003 0.00015
Br36 0.00196 0.00094 0.00150
Br37 -0.00371 0.00181 0.00681
Br38 0.00020 0.00145 -0.00003
Br39 -0.00160 0.00157 -0.00058
Br40 0.00081 -0.00591 0.00307
Br41 0.00015 0.00318 -0.00109
Br42 0.00094 0.00067 -0.00100
La1 0.00052 -0.00494 -0.00275
La2 0.00053 0.00162 0.00177
La3 0.00266 -0.00299 -0.00159
La4 -0.00156 0.00163 -0.00318
Ce1 -0.00003 -0.00496 0.00157
Ce2 0.00042 0.00314 0.00159
Pb1 0.00037 -0.00194 -0.00182
Pb2 0.00461 0.02263 0.02998
Pb3 0.00078 -0.00201 0.00177
Pb4 -0.00214 -0.00039 -0.00049
Pb5 0.00092 -0.00482 0.00374
Pb6 -0.00328 0.00016 0.00056

Br19 moved by -0.00318 -0.00567 -0.01352
Zn1 -0.00161 -0.00077 0.00011
Zn2 0.00088 -0.00194 0.00193
Zn3 -0.02007 -0.00865 -0.00283
Zn4 0.00192 -0.00073 0.00019
Zn5 -0.00226 -0.00114 -0.00182
Zn6 0.00018 0.00077 0.00013
Br1 0.00012 -0.00047 0.00014
Br2 0.00000 0.00049 0.00112
Br3 0.00208 0.00000 -0.00182
Br4 -0.00017 -0.00188 0.00042
Br5 0.00110 -0.00065 -0.00007
Br6 -0.00017 0.00102 -0.00191
Br7 -0.00040 0.00071 -0.00008
Br8 -0.00544 -0.00179 -0.00495
Br9 -0.00005 0.00023 0.00135
Br10 -0.00380 -0.00106 0.00026
Br11 0.00088 -0.00182 0.00050
Br12 -0.00036 -0.00239 -0.00157
Br13 -0.00072 -0.00148 -0.00064
Br14 0.00074 -0.00012 -0.00117
Br15 0.00147 -0.00175 0.00014
Br16 0.00134 0.00134 -0.00608
Br17 -0.00325 0.00038 0.00017
Br18 0.00022 0.00038 -0.00132
Br19 0.03273 0.04782 0.05745
Br20 -0.00436 -0.00895 0.00122
Br21 -0.00010 -0.00036 0.00037
Br22 0.00059 0.00128 0.00326
Br23 0.00119 0.00156 0.00052
Br24 0.00173 0.00023 -0.00241
Br25 0.00005 -0.00199 0.00012
Br26 0.00219 -0.00096 -0.00061
Br27 -0.00272 -0.00482 -0.00890
Br28 0.00146 0.00001 -0.00016
Br29 -0.00075 -0.00066 -0.00019
Br30 0.00042 0.00131 -0.00017
Br31 -0.00140 0.00042 -0.00123
Br32 -0.00066 0.00031 -0.00191
Br33 0.00063 0.00091 -0.00105
Br34 -0.00071 0.00203 -0.00040
Br35 -0.00040 0.00026 -0.00085
Br36 0.00209 0.00083 0.00075
Br37 0.00223 -0.00066 -0.00473
Br38 0.00048 -0.00006 -0.00005
Br39 -0.00130 0.00082 -0.00068
Br40 -0.00253 0.00399 -0.00347
Br41 -0.00022 0.00262 -0.00081
Br42 -0.00018 -0.00084 0.00045
La1 0.00171 0.00139 0.00244
La2 -0.00252 0.00100 0.00006
La3 -0.00118 -0.00096 0.00165
La4 -0.00033 -0.00016 0.00394
Ce1 0.00094 -0.00133 -0.00108
Ce2 0.00153 0.00032 -0.00139
Pb1 0.00155 0.00021 0.00275
Pb2 -0.00370 -0.02233 -0.02871
Pb3 0.00032 -0.00099 0.00235
Pb4 -0.00209 -0.00133 0.00156
Pb5 0.00176 0.00092 -0.00191
Pb6 -0.00106 -0.00052 -0.00039

Br20 moved by 0.01500 0.00001 -0.00003
Zn1 -0.00192 -0.00068 -0.00035
Zn2 0.00349 -0.00071 -0.00143
Zn3 0.00470 -0.01784 -0.00078
Zn4 0.00115 -0.00017 0.00150
Zn5 -0.00257 -0.00104 -0.00226
Zn6 0.00048 0.00097 0.00021
Br1 0.00058 -0.00034 0.00011
Br2 0.00001 0.00020 0.00048
Br3 0.00182 -0.00022 -0.00134
Br4 0.00046 -0.00008 -0.00079
Br5 0.00129 -0.00076 0.00004
Br6 0.00011 0.00107 -0.00117
Br7 0.00448 0.00202 0.00302
Br8 -0.00045 -0.00244 0.00629
Br9 -0.00050 0.00104 0.00162
Br10 -0.00025 0.00092 0.00028
Br11 0.00026 -0.00173 0.00012
Br12 0.00348 -0.00260 -0.00051
Br13 -0.00095 -0.00112 0.00075
Br14 0.00117 -0.00007 0.00059
Br15 -0.00208 0.00076 0.00017
Br16 0.00029 0.00060 0.00074
Br17 0.00049 -0.00463 -0.00272
Br18 0.00005 0.00019 -0.00149
Br19 0.00109 0.00573 0.00140
Br20 -0.02899 0.01142 -0.00395
Br21 -0.00176 0.00075 -0.00011
Br22 0.00360 0.00134 0.00586
Br23 0.00148 0.00153 0.00013
Br24 0.00131 0.00032 -0.00172
Br25 0.00011 -0.00188 -0.00121
Br26 0.00194 -0.00134 -0.00046
Br27 -0.00292 0.00250 -0.00357
Br28 0.00540 -0.00190 -0.00156
Br29 -0.00019 -0.00071 0.00022
Br30 0.00029 0.00117 0.00027
Br31 -0.00122 0.00012 -0.00106
Br32 -0.00032 0.00027 -0.00079
Br33 0.00094 0.00103 -0.00077
Br34 -0.00069 0.00203 -0.00012
Br35 -0.00034 0.00015 -0.00049
Br36 0.00202 0.00084 0.00111
Br37 -0.00088 0.00063 0.00114
Br38 -0.00047 -0.00068 -0.00091
Br39 -0.00152 0.00119 -0.00067
Br40 -0.00103 -0.00129 -0.00030
Br41 0.00056 0.00308 -0.00103
Br42 0.00096 0.00045 -0.00141
La1 0.00404 -0.00060 0.00672
La2 -0.00134 0.00164 0.00149
La3 0.00090 -0.00202 0.00041
La4 -0.00088 0.00062 0.00024
Ce1 0.00000 -0.00292 -0.00055
Ce2 0.00045 0.00270 -0.00009
Pb1 0.00099 -0.00080 0.00049
Pb2 0.00045 -0.00115 -0.00133
Pb3 -0.00107 -0.00130 0.00241
Pb4 -0.00223 -0.00101 0.00063
Pb5 0.00549 0.00485 -0.00358
Pb6 -0.00178 -0.00009 0.00007

Br20 moved by -0.01500 -0.00001 0.00003
Zn1 -0.00160 -0.00085 -0.00049
Zn2 0.00049 -0.00054 -0.00133
Zn3 -0.00537 0.01447 -0.00117
Zn4 0.00253 0.00004 0.00125
Zn5 -0.00224 -0.00117 -0.00096
Zn6 0.00053 0.00079 0.00018
Br1 0.00000 -0.00067 0.00035
Br2 0.00002 0.00045 0.00007
Br3 0.00161 -0.00018 -0.00124
Br4 0.00032 -0.00024 -0.00104
Br5 0.00120 -0.00057 0.00008
Br6 0.00000 0.00112 -0.00114
Br7 -0.00422 0.00002 -0.00328
Br8 -0.00097 0.00466 -0.00317
Br9 -0.00045 0.00069 0.00178
Br10 -0.00073 0.00098 0.00032
Br11 0.00025 -0.00162 0.00023
Br12 0.00280 -0.00270 -0.00049
Br13 -0.00060 -0.00119 0.00092
Br14 0.00100 -0.00019 0.00090
Br15 -0.00142 0.00019 0.00007
Br16 0.00038 0.00077 0.00055
Br17 -0.00541 0.00483 0.00215
Br18 0.00008 0.00028 -0.00087
Br19 -0.00335 -0.00502 -0.00018
Br20 0.02615 -0.00902 0.00322
Br21 0.00032 0.00099 -0.00016
Br22 -0.00196 0.00073 0.00067
Br23 0.00127 0.00198 -0.00010
Br24 0.00132 0.00023 -0.00173
Br25 -0.00021 -0.00210 0.00089
Br26 0.00195 -0.00132 -0.00049
Br27 -0.00402 -0.00042 0.00132
Br28 -0.00268 0.00261 -0.00016
Br29 -0.00021 -0.00073 0.00021
Br30 0.00023 0.00110 0.00050
Br31 -0.00115 0.00006 -0.00123
Br32 -0.00023 0.00032 -0.00077
Br33 0.00054 0.00082 -0.00107
Br34 -0.00080 0.00246 -0.00036
Br35 -0.00065 0.00015 -0.00021
Br36 0.00203 0.00093 0.00114
Br37 -0.00055 0.00051 0.00085
Br38 0.00113 0.00209 0.00083
Br39 -0.00137 0.00119 -0.00059
Br40 -0.00067 -0.00072 -0.00008
Br41 -0.00066 0.00271 -0.00086
Br42 -0.00020 -0.00062 0.00087
La1 -0.00173 -0.00293 -0.00684
La2 -0.00065 0.00098 0.00035
La3 0.00055 -0.00192 -0.00035
La4 -0.00102 0.00083 0.00053
Ce1 0.00090 -0.00333 0.00104
Ce2 0.00152 0.00074 0.00028
Pb1 0.00094 -0.00090 0.00045
Pb2 0.00016 -0.00025 0.00066
Pb3 0.00218 -0.00171 0.00173
Pb4 -0.00200 -0.00072 0.00043
Pb5 -0.00271 -0.00881 0.00544
Pb6 -0.00257 -0.00027 0.00011

Br20 moved by 0.00008 0.01500 0.00000
Zn1 -0.00169 -0.00079 0.00012
Zn2 -0.00041 -0.00251 0.00021
Zn3 -0.01440 0.04160 -0.00175
Zn4 0.00197 0.00122 0.00113
Zn5 -0.00240 -0.00079 -0.00168
Zn6 0.00057 0.00102 0.00081
Br1 0.00019 -0.00043 0.00035
Br2 0.00010 0.00111 -0.00009
Br3 0.00175 0.00003 -0.00139
Br4 0.00069 0.00084 -0.00096
Br5 0.00118 -0.00028 0.00016
Br6 -0.00016 0.00082 -0.00164
Br7 0.00263 0.00067 0.00119
Br8 -0.00439 0.00783 -0.01004
Br9 -0.00083 0.00090 0.00205
Br10 -0.00030 0.00161 0.00040
Br11 0.00024 -0.00219 -0.00009
Br12 0.00276 -0.00250 -0.00035
Br13 -0.00060 -0.00112 0.00012
Br14 0.00145 -0.00104 0.00195
Br15 -0.00220 0.00276 0.00002
Br16 0.00028 0.00059 0.00137
Br17 -0.00868 0.00888 0.00349
Br18 0.00020 0.00098 -0.00058
Br19 0.00744 0.01610 0.00342
Br20 0.00973 -0.09988 0.00200
Br21 -0.00315 0.00141 -0.00037
Br22 0.00117 0.00064 0.00363
Br23 0.00244 0.00282 0.00036
Br24 0.00130 0.00039 -0.00170
Br25 -0.00008 -0.00270 -0.00088
Br26 0.00188 -0.00148 -0.00055
Br27 -0.00219 0.00079 -0.00332
Br28 -0.00129 0.00130 -0.00032
Br29 -0.00012 -0.00072 0.00030
Br30 0.00028 0.00121 0.00054
Br31 -0.00117 -0.00002 -0.00110
Br32 -0.00011 0.00034 -0.00054
Br33 0.00071 0.00090 -0.00083
Br34 -0.00078 0.00197 -0.00042
Br35 -0.00029 0.00025 -0.00064
Br36 0.00197 0.00084 0.00075
Br37 -0.00120 0.00096 0.00162
Br38 -0.00049 0.01371 0.00693
Br39 -0.00160 0.00117 -0.00079
Br40 -0.00068 0.00080 0.00002
Br41 0.00013 0.00219 -0.00085
Br42 0.00315 0.00368 -0.00669
La1 0.00166 0.00624 0.00334
La2 0.00051 -0.00041 0.00014
La3 0.00155 -0.00301 0.00237
La4 -0.00094 0.00070 -0.00052
Ce1 0.00115 -0.00303 0.00045
Ce2 0.00119 -0.00310 -0.00048
Pb1 0.00107 -0.00070 0.00085
Pb2 0.00081 -0.00382 -0.00401
Pb3 -0.00003 0.00010 0.00181
Pb4 -0.00217 -0.00092 0.00017
Pb5 0.00310 0.00403 0.00084
Pb6 -0.00292 -0.00196 -0.00031

Br20 moved by -0.00008 -0.01500 0.00000
Zn1 -0.00183 -0.00073 -0.00095
Zn2 0.00436 0.00129 -0.00296
Zn3 0.01219 -0.04106 -0.00031
Zn4 0.00173 -0.00134 0.00162
Zn5 -0.00241 -0.00142 -0.00153
Zn6 0.00045 0.00072 -0.00041
Br1 0.00040 -0.00057 0.00011
Br2 -0.00007 -0.00046 0.00063
Br3 0.00168 -0.00044 -0.00120
Br4 0.00008 -0.00115 -0.00087
Br5 0.00130 -0.00105 -0.00004
Br6 0.00027 0.00137 -0.00066
Br7 -0.00223 0.00144 -0.00136
Br8 0.00285 -0.00554 0.01300
Br9 -0.00013 0.00085 0.00136
Br10 -0.00069 0.00030 0.00021
Br11 0.00026 -0.00116 0.00043
Br12 0.00351 -0.00281 -0.00065
Br13 -0.00094 -0.00119 0.00155
Br14 0.00072 0.00076 -0.00044
Br15 -0.00130 -0.00182 0.00022
Br16 0.00039 0.00078 -0.00008
Br17 0.00368 -0.00861 -0.00403
Br18 -0.00008 -0.00052 -0.00177
Br19 -0.00944 -0.01504 -0.00217
Br20 -0.01054 0.09877 -0.00241
Br21 0.00173 0.00033 0.00010
Br22 0.00037 0.00142 0.00279
Br23 0.00029 0.00068 -0.00034
Br24 0.00133 0.00015 -0.00174
Br25 -0.00001 -0.00126 0.00051
Br26 0.00201 -0.00118 -0.00040
Br27 -0.00475 0.00123 0.00110
Br28 0.00389 -0.00049 -0.00139
Br29 -0.00028 -0.00071 0.00013
Br30 0.00024 0.00106 0.00023
Br31 -0.00120 0.00019 -0.00120
Br32 -0.00043 0.00026 -0.00100
Br33 0.00076 0.00095 -0.00102
Br34 -0.00072 0.00253 -0.00006
Br35 -0.00071 0.00004 -0.00005
Br36 0.00208 0.00094 0.00150
Br37 -0.00024 0.00017 0.00038
Br38 0.00119 -0.01280 -0.00729
Br39 -0.00129 0.00122 -0.00047
Br40 -0.00102 -0.00282 -0.00041
Br41 -0.00020 0.00361 -0.00105
Br42 -0.00245 -0.00392 0.00627
La1 0.00054 -0.00979 -0.00364
La2 -0.00252 0.00301 0.00171
La3 -0.00012 -0.00091 -0.00235
La4 -0.00095 0.00076 0.00128
Ce1 -0.00024 -0.00325 0.00005
Ce2 0.00080 0.00654 0.00068
Pb1 0.00087 -0.00101 0.00007
Pb2 -0.00020 0.00242 0.00330
Pb3 0.00114 -0.00310 0.00232
Pb4 -0.00206 -0.00081 0.00089
Pb5 -0.00065 -0.00838 0.00129
Pb6 -0.00141 0.00158 0.00051

Br20 moved by 0.00318 0.00567 0.01352
Zn1 -0.00207 -0.00057 -0.00087
Zn2 0.00199 0.00043 -0.00163
Zn3 -0.00367 0.00650 0.00265
Zn4 0.00176 -0.00009 0.00250
Zn5 -0.00249 -0.00096 -0.00283
Zn6 0.00004 0.00129 -0.00236
Br1 0.00033 -0.00022 0.00020
Br2 0.00017 0.00072 -0.00084
Br3 0.00165 -0.00020 -0.00124
Br4 0.00032 0.00027 -0.00162
Br5 0.00143 -0.00058 0.00022
Br6 0.00010 0.00083 -0.00077
Br7 0.00652 0.00204 0.00169
Br8 0.00109 -0.00322 0.00362
Br9 -0.00246 0.00211 0.00257
Br10 -0.00067 0.00115 0.00060
Br11 0.00026 -0.00207 -0.00089
Br12 0.00278 -0.00254 -0.00058
Br13 -0.00076 -0.00122 0.00144
Br14 0.00213 -0.00242 0.00538
Br15 -0.00175 0.00041 0.00003
Br16 0.00038 0.00068 0.00133
Br17 -0.00732 0.00618 0.00180
Br18 0.00011 0.00025 -0.00037
Br19 0.00279 0.00755 0.00020
Br20 -0.00629 -0.03193 -0.05208
Br21 -0.00012 0.00076 -0.00013
Br22 0.00382 0.00128 0.00599
Br23 0.00096 0.00176 -0.00056
Br24 0.00143 0.00033 -0.00129
Br25 -0.00134 -0.00354 0.00685
Br26 0.00201 -0.00055 0.00018
Br27 -0.00516 -0.00151 0.00054
Br28 0.00001 0.00119 -0.00190
Br29 -0.00026 -0.00060 0.00051
Br30 0.00015 0.00120 0.00090
Br31 -0.00136 0.00029 -0.00074
Br32 0.00077 0.00207 0.00064
Br33 0.00099 0.00130 -0.00031
Br34 -0.00075 0.00166 0.00028
Br35 -0.00078 0.00007 -0.00002
Br36 0.00199 0.00068 0.00179
Br37 -0.00068 0.00061 0.00177
Br38 -0.00039 0.00996 0.00207
Br39 -0.00108 0.00053 -0.00021
Br40 -0.00098 -0.00068 -0.00015
Br41 -0.00022 0.00271 -0.00107
Br42 -0.00001 -0.00070 0.00110
La1 0.00483 0.00516 0.02653
La2 0.00010 0.00002 0.00133
La3 0.00054 -0.00148 -0.00158
La4 -0.00163 -0.00001 -0.00215
Ce1 0.00036 -0.00288 0.00126
Ce2 0.00190 -0.00030 0.00050
Pb1 0.00165 -0.00016 -0.00140
Pb2 0.00013 -0.00183 -0.00183
Pb3 -0.00050 -0.00047 0.00223
Pb4 -0.00164 -0.00127 -0.00108
Pb5 0.00187 0.00159 0.00078
Pb6 -0.00299 -0.00159 0.00103

Br20 moved by -0.00318 -0.00567 -0.01352
Zn1 -0.00145 -0.00095 0.00004
Zn2 0.00199 -0.00168 -0.00113
Zn3 0.00266 -0.00977 -0.00482
Zn4 0.00193 -0.00003 0.00023
Zn5 -0.00232 -0.00125 -0.00037
Zn6 0.00097 0.00047 0.00275
Br1 0.00026 -0.00079 0.00027
Br2 -0.00014 -0.00008 0.00141
Br3 0.00178 -0.00020 -0.00134
Br4 0.00046 -0.00060 -0.00021
Br5 0.00106 -0.00076 -0.00010
Br6 0.00002 0.00137 -0.00154
Br7 -0.00628 0.00002 -0.00188
Br8 -0.00254 0.00547 -0.00044
Br9 0.00156 -0.00040 0.00082
Br10 -0.00031 0.00075 0.00000
Br11 0.00025 -0.00127 0.00125
Br12 0.00350 -0.00275 -0.00041
Br13 -0.00079 -0.00109 0.00022
Br14 0.00001 0.00221 -0.00400
Br15 -0.00176 0.00055 0.00022
Br16 0.00029 0.00069 -0.00006
Br17 0.00239 -0.00601 -0.00240
Br18 0.00001 0.00022 -0.00200
Br19 -0.00502 -0.00687 0.00098
Br20 0.00432 0.03479 0.05373
Br21 -0.00136 0.00100 -0.00015
Br22 -0.00216 0.00079 0.00052
Br23 0.00179 0.00176 0.00060
Br24 0.00120 0.00022 -0.00216
Br25 0.00118 -0.00047 -0.00698
Br26 0.00188 -0.00211 -0.00113
Br27 -0.00175 0.00362 -0.00277
Br28 0.00258 -0.00039 0.00024
Br29 -0.00014 -0.00084 -0.00010
Br30 0.00037 0.00106 -0.00013
Br31 -0.00101 -0.00012 -0.00156
Br32 -0.00134 -0.00153 -0.00222
Br33 0.00049 0.00054 -0.00154
Br34 -0.00074 0.00284 -0.00077
Br35 -0.00020 0.00023 -0.00069
Br36 0.00205 0.00109 0.00046
Br37 -0.00076 0.00053 0.00020
Br38 0.00109 -0.00882 -0.00220
Br39 -0.00181 0.00184 -0.00106
Br40 -0.00072 -0.00133 -0.00023
Br41 0.00016 0.00308 -0.00083
Br42 0.00079 0.00056 -0.00170
La1 -0.00283 -0.00914 -0.02884
La2 -0.00210 0.00261 0.00049
La3 0.00092 -0.00246 0.00168
La4 -0.00026 0.00147 0.00296
Ce1 0.00057 -0.00338 -0.00078
Ce2 0.00006 0.00370 -0.00032
Pb1 0.00026 -0.00156 0.00237
Pb2 0.00049 0.00043 0.00118
Pb3 0.00163 -0.00255 0.00190
Pb4 -0.00260 -0.00046 0.00217
Pb5 0.00081 -0.00549 0.00104
Pb6 -0.00134 0.00124 -0.00087

Br21 moved by 0.01500 0.00001 -0.00003
Zn1 -0.00193 -0.00074 -0.00016
Zn2 0.00215 -0.00049 -0.00184
Zn3 -0.00065 -0.00051 -0.00106
Zn4 0.00062 0.00025 0.00183
Zn5 -0.00222 -0.00327 -0.00237
Zn6 0.00020 0.00072 0.00294
Br1 0.00066 -0.00059 0.00008
Br2 0.00029 0.00039 0.00041
Br3 0.00192 -0.00039 -0.00160
Br4 0.00121 -0.00345 -0.00573
Br5 0.00126 -0.00074 -0.00005
Br6 0.00021 0.00130 -0.00161
Br7 0.00081 0.00093 0.00006
Br8 -0.00071 0.00086 0.00192
Br9 -0.00078 0.00100 0.00154
Br10 0.00645 -0.00505 0.00095
Br11 0.00040 -0.00166 0.00001
Br12 0.00337 -0.00255 -0.00056
Br13 -0.00081 -0.00108 0.00134
Br14 0.00084 -0.00047 0.00139
Br15 0.00269 0.00578 0.00198
Br16 0.00002 0.00038 0.00103
Br17 -0.00196 -0.00012 -0.00041
Br18 0.00041 0.00058 -0.00117
Br19 -0.00169 -0.00017 0.00028
Br20 -0.00218 -0.00122 0.00167
Br21 -0.09008 0.00109 0.00451
Br22 0.00299 0.00470 0.00270
Br23 0.01225 0.00133 -0.00165
Br24 0.00146 0.00035 -0.00198
Br25 0.00208 -0.00575 -0.00371
Br26 0.00197 -0.00196 -0.00095
Br27 -0.00368 0.00088 -0.00092
Br28 0.00091 0.00194 -0.00504
Br29 -0.00034 -0.00094 0.00040
Br30 0.00030 0.00115 0.00022
Br31 -0.00170 0.00045 -0.00082
Br32 -0.00019 0.00032 -0.00054
Br33 0.00126 0.00150 -0.00065
Br34 0.00394 0.00479 0.00492
Br35 0.00012 0.00018 -0.00042
Br36 0.00217 0.00098 0.00073
Br37 -0.00116 0.00166 0.00017
Br38 -0.00061 0.00105 0.00161
Br39 -0.00135 0.00147 -0.00297
Br40 -0.00102 -0.00096 -0.00008
Br41 0.00644 0.00467 -0.00095
Br42 0.00236 0.00188 -0.00313
La1 0.00127 -0.00161 -0.00187
La2 0.00053 0.00096 0.00252
La3 0.00051 -0.00305 0.00206
La4 -0.00035 0.00057 0.00029
Ce1 0.03291 0.00285 -0.00933
Ce2 -0.00350 0.00248 0.00144
Pb1 0.00183 0.00039 -0.00215
Pb2 0.00346 0.00032 -0.00035
Pb3 -0.00072 -0.00220 0.00317
Pb4 -0.00263 -0.00097 0.00043
Pb5 0.02062 -0.01000 0.01145
Pb6 -0.00260 -0.00023 0.00002

Br21 moved by -0.01500 -0.00001 0.00003
Zn1 -0.00158 -0.00078 -0.00067
Zn2 0.00180 -0.00076 -0.00090
Zn3 -0.00032 -0.00293 -0.00086
Zn4 0.00315 -0.00037 0.00091
Zn5 -0.00255 0.00106 -0.00081
Zn6 0.00079 0.00107 -0.00257
Br1 -0.00009 -0.00042 0.00038
Br2 -0.00022 0.00024 0.00020
Br3 0.00150 -0.00001 -0.00098
Br4 -0.00036 0.00308 0.00386
Br5 0.00121 -0.00060 0.00016
Br6 -0.00009 0.00089 -0.00071
Br7 -0.00044 0.00116 -0.00024
Br8 -0.00071 0.00135 0.00119
Br9 -0.00015 0.00073 0.00186
Br10 -0.00716 0.00665 -0.00037
Br11 0.00009 -0.00170 0.00032
Br12 0.00283 -0.00288 -0.00042
Br13 -0.00074 -0.00125 0.00030
Br14 0.00133 0.00023 0.00005
Br15 -0.00606 -0.00503 -0.00179
Br16 0.00066 0.00100 0.00025
Br17 -0.00287 0.00016 -0.00019
Br18 -0.00030 -0.00011 -0.00112
Br19 -0.00051 0.00088 0.00096
Br20 -0.00011 0.00366 -0.00224
Br21 0.08785 -0.00045 -0.00297
Br22 -0.00150 -0.00270 0.00372
Br23 -0.00905 0.00186 0.00167
Br24 0.00118 0.00020 -0.00147
Br25 -0.00220 0.00184 0.00344
Br26 0.00192 -0.00070 0.00000
Br27 -0.00326 0.00118 -0.00130
Br28 0.00168 -0.00113 0.00334
Br29 -0.00007 -0.00049 0.00003
Br30 0.00022 0.00111 0.00057
Br31 -0.00067 -0.00028 -0.00148
Br32 -0.00037 0.00025 -0.00104
Br33 0.00020 0.00034 -0.00120
Br34 -0.00534 -0.00019 -0.00532
Br35 -0.00112 0.00012 -0.00029
Br36 0.00188 0.00079 0.00152
Br37 -0.00025 -0.00048 0.00178
Br38 0.00131 0.00032 -0.00171
Br39 -0.00149 0.00091 0.00169
Br40 -0.00066 -0.00105 -0.00031
Br41 -0.00639 0.00120 -0.00094
Br42 -0.00168 -0.00215 0.00255
La1 0.00093 -0.00194 0.00164
La2 -0.00253 0.00165 -0.00073
La3 0.00088 -0.00091 -0.00200
La4 -0.00153 0.00086 0.00050
Ce1 -0.02995 -0.00836 0.00897
Ce2 0.00516 0.00171 -0.00136
Pb1 0.00014 -0.00210 0.00316
Pb2 -0.00290 -0.00186 -0.00037
Pb3 0.00185 -0.00079 0.00098
Pb4 -0.00159 -0.00075 0.00063
Pb5 -0.01999 0.00677 -0.01055
Pb6 -0.00175 -0.00010 0.00023

Br21 moved by 0.00008 0.01500 0.00000
Zn1 -0.00164 -0.00082 -0.00057
Zn2 0.00191 -0.00079 -0.00138
Zn3 -0.00071 -0.00264 -0.00105
Zn4 0.00059 -0.00127 0.00222
Zn5 -0.00279 -0.00107 -0.00291
Zn6 0.00030 0.00126 -0.00094
Br1 0.00023 -0.00065 0.00023
Br2 0.00015 0.00017 0.00049
Br3 0.00163 -0.00009 -0.00109
Br4 -0.00210 0.00112 0.00304
Br5 0.00119 -0.00075 -0.00002
Br6 0.00006 0.00121 -0.00129
Br7 0.00022 0.00106 -0.00019
Br8 -0.00070 0.00129 0.00146
Br9 -0.00050 0.00078 0.00163
Br10 -0.00388 0.00232 0.00059
Br11 0.00032 -0.00157 -0.00010
Br12 0.00312 -0.00134 -0.00035
Br13 -0.00078 -0.00123 0.00071
Br14 0.00101 -0.00006 0.00047
Br15 0.00324 0.00435 0.00218
Br16 0.00071 0.00153 -0.00027
Br17 -0.00244 0.00051 -0.00025
Br18 0.00006 0.00028 -0.00130
Br19 -0.00061 0.00119 0.00150
Br20 -0.00129 0.00174 -0.00059
Br21 -0.00030 -0.02394 0.00551
Br22 0.00507 0.00644 0.00239
Br23 0.00125 -0.00008 -0.00085
Br24 0.00153 0.00031 -0.00201
Br25 -0.00299 0.00067 0.00139
Br26 0.00207 -0.00106 -0.00035
Br27 -0.00347 0.00120 -0.00110
Br28 0.00160 0.00058 -0.00190
Br29 -0.00041 -0.00064 0.00017
Br30 0.00026 0.00115 0.00048
Br31 -0.00142 0.00030 -0.00095
Br32 -0.00033 0.00031 -0.00099
Br33 0.00083 0.00108 -0.00064
Br34 0.00030 0.00186 0.00082
Br35 -0.00061 0.00017 -0.00040
Br36 0.00209 0.00082 0.00124
Br37 0.00039 0.00403 -0.00251
Br38 0.00052 0.00051 -0.00023
Br39 -0.00139 0.00061 0.00014
Br40 -0.00079 -0.00101 -0.00017
Br41 -0.00053 0.00294 -0.00100
Br42 0.00048 -0.00082 0.00075
La1 0.00110 -0.00182 0.00059
La2 -0.00129 0.00209 0.00002
La3 0.00000 -0.00139 0.00024
La4 -0.00067 -0.00012 0.00104
Ce1 0.00915 0.00186 -0.00322
Ce2 -0.00001 0.00183 -0.00014
Pb1 0.00159 -0.00055 0.00131
Pb2 0.00023 -0.00446 -0.00072
Pb3 0.00041 -0.00171 0.00274
Pb4 -0.00208 -0.00123 0.00045
Pb5 -0.00759 0.00328 -0.00468
Pb6 -0.00229 0.00027 0.00036

Br21 moved by -0.00008 -0.01500 0.00000
Zn1 -0.00188 -0.00070 -0.00026
Zn2 0.00205 -0.00046 -0.00137
Zn3 -0.00020 -0.00078 -0.00091
Zn4 0.00308 0.00117 0.00053
Zn5 -0.00202 -0.00112 -0.00030
Zn6 0.00071 0.00049 0.00134
Br1 0.00035 -0.00036 0.00024
Br2 -0.00011 0.00048 0.00006
Br3 0.00180 -0.00031 -0.00150
Br4 0.00291 -0.00143 -0.00492
Br5 0.00129 -0.00058 0.00014
Br6 0.00006 0.00098 -0.00102
Br7 0.00015 0.00102 0.00003
Br8 -0.00073 0.00092 0.00166
Br9 -0.00043 0.00096 0.00177
Br10 0.00296 -0.00043 0.00002
Br11 0.00019 -0.00178 0.00045
Br12 0.00317 -0.00396 -0.00065
Br13 -0.00077 -0.00108 0.00095
Br14 0.00115 -0.00019 0.00100
Br15 -0.00687 -0.00348 -0.00200
Br16 -0.00005 -0.00018 0.00159
Br17 -0.00247 -0.00034 -0.00035
Br18 0.00006 0.00019 -0.00105
Br19 -0.00163 -0.00053 -0.00030
Br20 -0.00103 0.00069 0.00004
Br21 -0.00097 0.02601 -0.00580
Br22 -0.00339 -0.00420 0.00401
Br23 0.00149 0.00361 0.00089
Br24 0.00109 0.00024 -0.00143
Br25 0.00280 -0.00459 -0.00170
Br26 0.00182 -0.00161 -0.00060
Br27 -0.00347 0.00086 -0.00112
Br28 0.00100 0.00022 0.00023
Br29 0.00001 -0.00079 0.00026
Br30 0.00026 0.00112 0.00030
Br31 -0.00095 -0.00013 -0.00135
Br32 -0.00022 0.00026 -0.00056
Br33 0.00064 0.00076 -0.00121
Br34 -0.00180 0.00263 -0.00133
Br35 -0.00038 0.00013 -0.00030
Br36 0.00195 0.00095 0.00101
Br37 -0.00186 -0.00300 0.00462
Br38 0.00017 0.00087 0.00016
Br39 -0.00150 0.00177 -0.00142
Br40 -0.00090 -0.00098 -0.00021
Br41 0.00047 0.00281 -0.00090
Br42 0.00027 0.00066 -0.00129
La1 0.00111 -0.00172 -0.00086
La2 -0.00070 0.00051 0.00181
La3 0.00146 -0.00257 -0.00018
La4 -0.00123 0.00158 -0.00028
Ce1 -0.00833 -0.00827 0.00375
Ce2 0.00200 0.00157 0.00032
Pb1 0.00033 -0.00117 -0.00037
Pb2 0.00040 0.00304 0.00006
Pb3 0.00070 -0.00128 0.00139
Pb4 -0.00215 -0.00050 0.00062
Pb5 0.01023 -0.00731 0.00649
Pb6 -0.00205 -0.00064 -0.00019

Br21 moved by 0.00318 0.00567 0.01352
Zn1 -0.00164 -0.00087 -0.00094
Zn2 0.00198 -0.00066 -0.00187
Zn3 -0.00053 -0.00148 -0.00101
Zn4 0.00059 0.00013 0.00189
Zn5 -0.00253 -0.00229 -0.00185
Zn6 0.00088 0.00024 0.00037
Br1 0.00024 -0.00057 0.00041
Br2 -0.00001 0.00042 0.00033
Br3 0.00156 0.00001 -0.00099
Br4 -0.00266 0.00264 0.00313
Br5 0.00133 -0.00046 0.00037
Br6 -0.00003 0.00091 -0.00082
Br7 0.00026 0.00098 0.00001
Br8 -0.00071 0.00106 0.00172
Br9 -0.00055 0.00080 0.00191
Br10 0.00133 -0.00036 -0.00035
Br11 0.00036 -0.00174 0.00010
Br12 0.00333 -0.00222 -0.00056
Br13 -0.00077 -0.00106 0.00127
Br14 0.00103 -0.00036 0.00128
Br15 0.00250 0.00480 0.00159
Br16 0.00043 0.00086 0.00027
Br17 -0.00233 0.00016 -0.00038
Br18 0.00003 0.00024 -0.00140
Br19 -0.00120 0.00028 0.00053
Br20 -0.00140 0.00069 0.00011
Br21 -0.01569 -0.00330 -0.02621
Br22 0.00293 0.00329 0.00202
Br23 0.00375 0.00222 -0.00008
Br24 0.00122 0.00024 -0.00150
Br25 -0.00211 -0.00100 -0.00105
Br26 0.00193 -0.00132 -0.00052
Br27 -0.00347 0.00091 -0.00101
Br28 0.00062 0.00016 -0.00054
Br29 -0.00015 -0.00079 0.00028
Br30 0.00026 0.00113 0.00077
Br31 -0.00136 0.00026 -0.00109
Br32 -0.00017 0.00023 -0.00029
Br33 0.00090 0.00120 -0.00080
Br34 0.00362 0.00380 0.00201
Br35 -0.00026 0.00006 -0.00027
Br36 0.00191 0.00093 0.00134
Br37 -0.00128 -0.00108 0.00217
Br38 0.00062 0.00062 0.00097
Br39 -0.00388 0.00165 0.00448
Br40 -0.00083 -0.00079 -0.00006
Br41 0.00141 0.00192 -0.00087
Br42 0.00044 0.00064 -0.00166
La1 0.00102 -0.00130 -0.00108
La2 -0.00098 0.00131 -0.00067
La3 0.00157 -0.00157 0.00024
La4 -0.00094 0.00100 0.00009
Ce1 -0.00671 -0.00369 0.00505
Ce2 -0.00038 0.00152 0.00149
Pb1 0.00051 0.00002 -0.00122
Pb2 0.00063 -0.00041 0.00121
Pb3 0.00064 -0.00109 0.00153
Pb4 -0.00215 -0.00088 0.00013
Pb5 0.01713 -0.00762 0.01056
Pb6 -0.00223 -0.00041 -0.00054

Br21 moved by -0.00318 -0.00567 -0.01352
Zn1 -0.00188 -0.00066 0.00010
Zn2 0.00198 -0.00059 -0.00088
Zn3 -0.00039 -0.00196 -0.00094
Zn4 0.00309 -0.00025 0.00085
Zn5 -0.00228 0.00007 -0.00136
Zn6 0.00014 0.00151 0.00003
Br1 0.00034 -0.00044 0.00006
Br2 0.00005 0.00023 0.00022
Br3 0.00186 -0.00041 -0.00160
Br4 0.00352 -0.00303 -0.00504
Br5 0.00116 -0.00087 -0.00025
Br6 0.00014 0.00128 -0.00148
Br7 0.00010 0.00110 -0.00018
Br8 -0.00072 0.00115 0.00142
Br9 -0.00038 0.00094 0.00149
Br10 -0.00235 0.00229 0.00095
Br11 0.00015 -0.00161 0.00025
Br12 0.00294 -0.00307 -0.00045
Br13 -0.00078 -0.00125 0.00040
Br14 0.00113 0.00010 0.00019
Br15 -0.00612 -0.00396 -0.00137
Br16 0.00025 0.00052 0.00101
Br17 -0.00258 0.00002 -0.00021
Br18 0.00008 0.00022 -0.00096
Br19 -0.00102 0.00042 0.00070
Br20 -0.00091 0.00173 -0.00066
Br21 0.01475 0.00508 0.02562
Br22 -0.00137 -0.00122 0.00439
Br23 -0.00103 0.00132 0.00013
Br24 0.00141 0.00030 -0.00195
Br25 0.00199 -0.00296 0.00073
Br26 0.00196 -0.00134 -0.00043
Br27 -0.00347 0.00114 -0.00121
Br28 0.00198 0.00064 -0.00114
Br29 -0.00026 -0.00064 0.00015
Br30 0.00026 0.00114 0.00001
Br31 -0.00101 -0.00008 -0.00121
Br32 -0.00039 0.00034 -0.00127
Br33 0.00057 0.00065 -0.00105
Br34 -0.00500 0.00074 -0.00245
Br35 -0.00072 0.00024 -0.00043
Br36 0.00214 0.00085 0.00091
Br37 -0.00016 0.00220 -0.00018
Br38 0.00005 0.00075 -0.00109
Br39 0.00090 0.00075 -0.00555
Br40 -0.00087 -0.00121 -0.00032
Br41 -0.00149 0.00384 -0.00101
Br42 0.00032 -0.00081 0.00113
La1 0.00119 -0.00226 0.00082
La2 -0.00101 0.00130 0.00249
La3 -0.00011 -0.00236 -0.00018
La4 -0.00095 0.00045 0.00069
Ce1 0.00744 -0.00257 -0.00442
Ce2 0.00238 0.00182 -0.00132
Pb1 0.00141 -0.00172 0.00215
Pb2 -0.00003 -0.00105 -0.00187
Pb3 0.00048 -0.00191 0.00260
Pb4 -0.00207 -0.00085 0.00093
Pb5 -0.01471 0.00389 -0.00867
Pb6 -0.00211 0.00004 0.00070

Br22 moved by 0.01500 0.00001 -0.00003
Zn1 -0.00183 -0.00081 -0.00043
Zn2 0.00193 -0.00063 -0.00142
Zn3 -0.00108 -0.00164 -0.00086
Zn4 0.03321 0.01734 -0.01713
Zn5 0.01101 0.00054 0.02152
Zn6 0.00012 0.00089 0.00011
Br1 0.00016 -0.00044 0.00030
Br2 0.00010 0.00035 0.00002
Br3 0.00170 -0.00016 -0.00130
Br4 0.00010 -0.00031 -0.00107
Br5 0.00127 -0.00070 -0.00001
Br6 0.00005 0.00104 -0.00116
Br7 0.00032 0.00112 -0.00028
Br8 -0.00065 0.00107 0.00159
Br9 -0.00059 0.00088 0.00194
Br10 -0.00066 0.00131 0.00062
Br11 0.00087 -0.00140 -0.00003
Br12 0.00550 0.00400 -0.00062
Br13 -0.00076 -0.00113 0.00090
Br14 0.00100 -0.00027 0.00089
Br15 -0.00127 0.00051 0.00014
Br16 0.00238 -0.00282 -0.00130
Br17 -0.00218 0.00010 -0.00044
Br18 0.00021 0.00026 -0.00098
Br19 -0.00064 -0.00012 0.00090
Br20 0.00158 0.00159 0.00216
Br21 0.00154 0.00507 -0.00005
Br22 -0.08632 -0.00711 0.00016
Br23 0.00144 0.00150 0.00001
Br24 0.00155 0.00025 -0.00179
Br25 0.00118 -0.00179 -0.00009
Br26 0.00238 -0.00123 -0.00039
Br27 -0.00347 0.00103 -0.00112
Br28 0.00077 0.00095 0.00007
Br29 -0.00059 -0.00082 0.00024
Br30 0.00019 0.00106 0.00054
Br31 0.00013 -0.00118 -0.00409
Br32 -0.00029 0.00019 -0.00121
Br33 0.00411 0.00290 0.00269
Br34 -0.00045 -0.00145 0.00330
Br35 -0.00050 0.00016 -0.00034
Br36 0.00209 0.00092 0.00111
Br37 -0.00069 0.00034 0.00080
Br38 0.00043 0.00068 -0.00019
Br39 -0.00129 0.00118 -0.00059
Br40 -0.00081 -0.00103 -0.00016
Br41 0.02083 -0.00676 -0.00491
Br42 0.00045 -0.00009 -0.00010
La1 0.00088 -0.00180 -0.00036
La2 -0.00110 0.00100 0.00073
La3 0.00032 -0.00198 -0.00007
La4 -0.00120 0.00182 0.00135
Ce1 0.00952 -0.01131 -0.00150
Ce2 -0.00011 0.00143 0.00017
Pb1 0.00147 -0.00058 0.00011
Pb2 0.00119 -0.00033 -0.00071
Pb3 0.00108 -0.00099 0.00204
Pb4 -0.00195 -0.00157 -0.00050
Pb5 -0.00228 -0.00078 0.00024
Pb6 -0.00235 -0.00025 0.00054

Br22 moved by -0.01500 -0.00001 0.00003
Zn1 -0.00169 -0.00071 -0.00040
Zn2 0.00203 -0.00062 -0.00132
Zn3 0.00018 -0.00181 -0.00109
Zn4 -0.02798 -0.01623 0.01863
Zn5 -0.01595 -0.00272 -0.02421
Zn6 0.00089 0.00086 0.00026
Br1 0.00042 -0.00057 0.00016
Br2 -0.00008 0.00029 0.00053
Br3 0.00172 -0.00024 -0.00129
Br4 0.00068 0.00000 -0.00076
Br5 0.00121 -0.00064 0.00012
Br6 0.00006 0.00115 -0.00114
Br7 0.00004 0.00097 0.00011
Br8 -0.00078 0.00114 0.00153
Br9 -0.00034 0.00086 0.00146
Br10 -0.00032 0.00060 -0.00001
Br11 -0.00036 -0.00194 0.00043
Br12 0.00076 -0.00926 -0.00039
Br13 -0.00079 -0.00118 0.00076
Br14 0.00116 0.00002 0.00057
Br15 -0.00224 0.00044 0.00011
Br16 -0.00174 0.00428 0.00265
Br17 -0.00273 0.00007 -0.00015
Br18 -0.00009 0.00021 -0.00137
Br19 -0.00159 0.00082 0.00032
Br20 -0.00398 0.00082 -0.00282
Br21 -0.00297 -0.00338 -0.00022
Br22 0.08609 0.00820 0.00716
Br23 0.00129 0.00201 0.00003
Br24 0.00108 0.00030 -0.00166
Br25 -0.00135 -0.00220 -0.00020
Br26 0.00151 -0.00143 -0.00056
Br27 -0.00347 0.00103 -0.00110
Br28 0.00183 -0.00014 -0.00173
Br29 0.00019 -0.00061 0.00019
Br30 0.00033 0.00121 0.00023
Br31 -0.00246 0.00135 0.00175
Br32 -0.00027 0.00038 -0.00036
Br33 -0.00258 -0.00102 -0.00449
Br34 -0.00107 0.00597 -0.00380
Br35 -0.00049 0.00014 -0.00036
Br36 0.00196 0.00085 0.00114
Br37 -0.00074 0.00080 0.00120
Br38 0.00026 0.00070 0.00010
Br39 -0.00160 0.00120 -0.00067
Br40 -0.00089 -0.00097 -0.00023
Br41 -0.02032 0.01229 0.00287
Br42 0.00030 -0.00009 -0.00043
La1 0.00134 -0.00175 0.00013
La2 -0.00090 0.00162 0.00111
La3 0.00113 -0.00196 0.00012
La4 -0.00071 -0.00035 -0.00059
Ce1 -0.00864 0.00488 0.00192
Ce2 0.00211 0.00199 0.00001
Pb1 0.00044 -0.00115 0.00084
Pb2 -0.00060 -0.00108 0.00004
Pb3 0.00004 -0.00203 0.00209
Pb4 -0.00228 -0.00016 0.00157
Pb5 0.00495 -0.00308 0.00156
Pb6 -0.00199 -0.00011 -0.00037

Br22 moved by 0.00008 0.01500 0.00000
Zn1 -0.00169 -0.00081 -0.00019
Zn2 0.00195 -0.00073 -0.00106
Zn3 -0.00053 -0.00125 -0.00070
Zn4 0.01079 0.00724 -0.00521
Zn5 -0.00229 0.00326 -0.00355
Zn6 0.00050 0.00128 0.00045
Br1 0.00017 -0.00049 0.00037
Br2 0.00017 0.00065 -0.00010
Br3 0.00165 -0.00011 -0.00125
Br4 0.00102 0.00088 -0.00015
Br5 0.00124 -0.00062 0.00009
Br6 0.00001 0.00105 -0.00135
Br7 0.00029 0.00097 -0.00003
Br8 -0.00068 0.00106 0.00144
Br9 -0.00057 0.00085 0.00204
Br10 -0.00101 0.00333 -0.00030
Br11 0.00150 -0.00190 -0.00162
Br12 0.01009 0.01058 -0.00060
Br13 -0.00076 -0.00114 0.00056
Br14 0.00128 0.00015 0.00039
Br15 -0.00153 0.00098 -0.00005
Br16 -0.00310 0.00493 0.00333
Br17 -0.00222 -0.00001 -0.00051
Br18 0.00014 0.00051 -0.00092
Br19 -0.00156 0.00101 0.00016
Br20 -0.00083 0.00082 0.00010
Br21 0.00297 0.00610 -0.00073
Br22 -0.00766 -0.04461 0.01087
Br23 -0.00048 0.00245 0.00072
Br24 0.00135 0.00042 -0.00169
Br25 0.00032 -0.00206 -0.00058
Br26 0.00207 -0.00147 -0.00044
Br27 -0.00350 0.00100 -0.00114
Br28 0.00135 0.00098 0.00305
Br29 -0.00030 -0.00046 0.00022
Br30 0.00022 0.00108 0.00073
Br31 -0.00171 -0.00058 -0.00008
Br32 -0.00022 0.00034 -0.00058
Br33 0.00343 0.00165 0.00130
Br34 -0.00436 0.00909 -0.00697
Br35 -0.00073 0.00033 -0.00042
Br36 0.00199 0.00085 0.00103
Br37 -0.00061 0.00099 0.00110
Br38 0.00042 0.00069 0.00007
Br39 -0.00140 0.00120 -0.00067
Br40 -0.00083 -0.00093 -0.00024
Br41 -0.00252 -0.00006 0.00003
Br42 0.00037 0.00014 -0.00032
La1 0.00103 -0.00169 -0.00026
La2 -0.00121 0.00095 0.00006
La3 0.00087 -0.00244 0.00021
La4 -0.00096 0.00025 -0.00050
Ce1 -0.00155 0.00311 -0.00023
Ce2 -0.00112 -0.00081 0.00056
Pb1 0.00012 -0.00239 0.00157
Pb2 0.00129 -0.00268 -0.00010
Pb3 0.00105 -0.00019 0.00220
Pb4 -0.00205 -0.00153 -0.00057
Pb5 0.00053 -0.00158 0.00057
Pb6 -0.00219 -0.00063 -0.00012

Br22 moved by -0.00008 -0.01500 0.00000
Zn1 -0.00182 -0.00072 -0.00064
Zn2 0.00201 -0.00052 -0.00169
Zn3 -0.00040 -0.00220 -0.00126
Zn4 -0.00656 -0.00735 0.00762
Zn5 -0.00259 -0.00551 0.00020
Zn6 0.00051 0.00047 -0.00006
Br1 0.00042 -0.00051 0.00009
Br2 -0.00014 0.00000 0.00065
Br3 0.00178 -0.00029 -0.00134
Br4 -0.00025 -0.00122 -0.00170
Br5 0.00125 -0.00071 0.00002
Br6 0.00010 0.00115 -0.00095
Br7 0.00008 0.00111 -0.00014
Br8 -0.00075 0.00115 0.00169
Br9 -0.00036 0.00088 0.00135
Br10 0.00003 -0.00145 0.00092
Br11 -0.00100 -0.00145 0.00196
Br12 -0.00367 -0.01561 -0.00040
Br13 -0.00079 -0.00117 0.00110
Br14 0.00089 -0.00040 0.00108
Br15 -0.00196 -0.00003 0.00029
Br16 0.00366 -0.00347 -0.00195
Br17 -0.00268 0.00017 -0.00009
Br18 -0.00001 -0.00004 -0.00143
Br19 -0.00067 -0.00030 0.00104
Br20 -0.00147 0.00161 -0.00065
Br21 -0.00451 -0.00454 0.00047
Br22 0.00847 0.04734 -0.00385
Br23 0.00329 0.00104 -0.00070
Br24 0.00129 0.00013 -0.00176
Br25 -0.00043 -0.00191 0.00026
Br26 0.00182 -0.00119 -0.00051
Br27 -0.00344 0.00106 -0.00108
Br28 0.00124 -0.00018 -0.00480
Br29 -0.00010 -0.00098 0.00021
Br30 0.00030 0.00118 0.00004
Br31 -0.00065 0.00074 -0.00228
Br32 -0.00034 0.00023 -0.00099
Br33 -0.00198 0.00018 -0.00319
Br34 0.00292 -0.00463 0.00657
Br35 -0.00026 -0.00004 -0.00027
Br36 0.00206 0.00093 0.00122
Br37 -0.00082 0.00014 0.00090
Br38 0.00027 0.00069 -0.00016
Br39 -0.00150 0.00119 -0.00059
Br40 -0.00087 -0.00108 -0.00014
Br41 0.00235 0.00594 -0.00192
Br42 0.00039 -0.00032 -0.00022
La1 0.00118 -0.00186 0.00001
La2 -0.00078 0.00167 0.00179
La3 0.00058 -0.00151 -0.00015
La4 -0.00094 0.00123 0.00128
Ce1 0.00277 -0.01020 0.00059
Ce2 0.00305 0.00428 -0.00038
Pb1 0.00182 0.00068 -0.00063
Pb2 -0.00068 0.00131 -0.00059
Pb3 0.00005 -0.00283 0.00195
Pb4 -0.00218 -0.00017 0.00165
Pb5 0.00216 -0.00233 0.00123
Pb6 -0.00215 0.00027 0.00031

Br22 moved by 0.00318 0.00567 0.01352
Zn1 -0.00171 -0.00045 -0.00098
Zn2 0.00195 -0.00032 -0.00216
Zn3 -0.00081 -0.00136 -0.00096
Zn4 0.00497 0.00210 0.00478
Zn5 0.01352 0.00397 0.03326
Zn6 0.00067 0.00148 0.00081
Br1 0.00006 -0.00016 0.00060
Br2 -0.00005 0.00029 0.00028
Br3 0.00162 -0.00019 -0.00104
Br4 0.00076 0.00052 -0.00065
Br5 0.00116 -0.00056 0.00042
Br6 0.00002 0.00073 -0.00042
Br7 -0.00010 0.00113 0.00015
Br8 -0.00070 0.00099 0.00179
Br9 -0.00048 0.00104 0.00263
Br10 -0.00061 0.00185 -0.00083
Br11 -0.00147 -0.00246 0.00384
Br12 0.00488 0.00102 -0.00138
Br13 -0.00079 -0.00118 0.00128
Br14 0.00100 -0.00033 0.00155
Br15 -0.00170 0.00063 -0.00004
Br16 -0.00182 0.00365 0.00112
Br17 -0.00238 -0.00015 -0.00046
Br18 0.00005 0.00057 -0.00150
Br19 -0.00082 -0.00016 0.00065
Br20 0.00183 0.00150 0.00238
Br21 0.00071 0.00304 -0.00112
Br22 -0.02427 -0.01110 -0.06455
Br23 0.00025 0.00230 0.00042
Br24 0.00118 0.00062 -0.00124
Br25 -0.00019 -0.00230 -0.00100
Br26 0.00211 -0.00129 -0.00037
Br27 -0.00328 0.00081 -0.00097
Br28 0.00105 0.00418 0.00617
Br29 -0.00040 -0.00035 0.00011
Br30 0.00029 0.00115 0.00142
Br31 -0.00384 0.00199 0.00693
Br32 -0.00016 0.00065 0.00030
Br33 0.00704 0.00393 0.00516
Br34 0.00233 -0.00647 0.00350
Br35 -0.00024 0.00013 -0.00026
Br36 0.00205 0.00076 0.00135
Br37 -0.00080 0.00083 0.00073
Br38 0.00047 0.00075 0.00014
Br39 -0.00155 0.00106 -0.00066
Br40 -0.00082 -0.00092 0.00000
Br41 -0.00393 0.00340 -0.00244
Br42 0.00053 0.00012 -0.00084
La1 0.00099 -0.00204 -0.00174
La2 -0.00171 0.00021 -0.00105
La3 0.00056 -0.00205 -0.00011
La4 0.00011 -0.00195 0.00004
Ce1 0.00112 -0.00419 0.00508
Ce2 0.00069 0.00108 0.00104
Pb1 0.00179 0.00024 -0.00032
Pb2 0.00021 -0.00135 0.00082
Pb3 0.00114 -0.00177 -0.00043
Pb4 -0.00203 -0.00293 -0.00203
Pb5 0.00143 -0.00224 0.00164
Pb6 -0.00188 -0.00042 -0.00083

Br22 moved by -0.00318 -0.00567 -0.01352
Zn1 -0.00181 -0.00108 0.00016
Zn2 0.00201 -0.00093 -0.00059
Zn3 -0.00011 -0.00208 -0.00100
Zn4 -0.00136 -0.00229 -0.00194
Zn5 -0.01694 -0.00626 -0.03343
Zn6 0.00035 0.00028 -0.00042
Br1 0.00053 -0.00085 -0.00014
Br2 0.00008 0.00036 0.00028
Br3 0.00181 -0.00021 -0.00154
Br4 0.00003 -0.00085 -0.00118
Br5 0.00133 -0.00077 -0.00030
Br6 0.00009 0.00147 -0.00189
Br7 0.00047 0.00095 -0.00031
Br8 -0.00073 0.00122 0.00134
Br9 -0.00046 0.00070 0.00076
Br10 -0.00036 0.00004 0.00144
Br11 0.00198 -0.00087 -0.00351
Br12 0.00138 -0.00637 0.00036
Br13 -0.00076 -0.00114 0.00038
Br14 0.00116 0.00007 -0.00009
Br15 -0.00180 0.00032 0.00028
Br16 0.00245 -0.00223 0.00018
Br17 -0.00253 0.00031 -0.00014
Br18 0.00007 -0.00010 -0.00086
Br19 -0.00140 0.00086 0.00057
Br20 -0.00426 0.00091 -0.00301
Br21 -0.00215 -0.00130 0.00085
Br22 0.02463 0.01353 0.06787
Br23 0.00252 0.00120 -0.00039
Br24 0.00145 -0.00007 -0.00221
Br25 0.00008 -0.00167 0.00067
Br26 0.00178 -0.00137 -0.00058
Br27 -0.00366 0.00125 -0.00125
Br28 0.00157 -0.00353 -0.00809
Br29 0.00000 -0.00108 0.00031
Br30 0.00023 0.00111 -0.00065
Br31 0.00142 -0.00181 -0.00905
Br32 -0.00040 -0.00007 -0.00186
Br33 -0.00543 -0.00204 -0.00692
Br34 -0.00380 0.01091 -0.00397
Br35 -0.00075 0.00017 -0.00044
Br36 0.00199 0.00101 0.00090
Br37 -0.00064 0.00031 0.00126
Br38 0.00022 0.00063 -0.00022
Br39 -0.00134 0.00133 -0.00061
Br40 -0.00088 -0.00108 -0.00038
Br41 0.00375 0.00245 0.00057
Br42 0.00022 -0.00030 0.00029
La1 0.00123 -0.00152 0.00148
La2 -0.00028 0.00242 0.00289
La3 0.00089 -0.00189 0.00018
La4 -0.00200 0.00339 0.00074
Ce1 -0.00021 -0.00217 -0.00458
Ce2 0.00128 0.00239 -0.00086
Pb1 0.00014 -0.00195 0.00128
Pb2 0.00039 -0.00005 -0.00149
Pb3 -0.00004 -0.00125 0.00457
Pb4 -0.00220 0.00119 0.00309
Pb5 0.00126 -0.00166 0.00017
Pb6 -0.00247 0.00005 0.00100

Br23 moved by 0.01500 0.00001 -0.00003
Zn1 -0.00069 -0.00029 -0.00062
Zn2 0.00183 -0.00044 -0.00107
Zn3 -0.00053 -0.00193 -0.00093
Zn4 0.00164 0.00122 0.00092
Zn5 -0.00241 -0.00031 -0.00083
Zn6 0.00048 0.00119 -0.00066
Br1 -0.00030 -0.00023 0.00087
Br2 -0.00176 -0.00012 0.00025
Br3 0.00140 -0.00002 -0.00108
Br4 0.01014 0.00399 0.00150
Br5 -0.00018 -0.00274 -0.00202
Br6 -0.00010 0.00062 -0.00088
Br7 -0.00026 0.00209 -0.00100
Br8 -0.00070 0.00121 0.00141
Br9 -0.00029 0.00078 0.00188
Br10 0.00221 0.00372 -0.00431
Br11 0.00022 -0.00192 0.00050
Br12 0.00283 -0.00350 -0.00054
Br13 -0.00075 -0.00135 0.00039
Br14 0.00125 0.00016 0.00031
Br15 0.00643 -0.00416 0.00275
Br16 0.00053 0.00088 0.00037
Br17 -0.00227 -0.00040 -0.00037
Br18 0.00008 0.00017 -0.00078
Br19 -0.00068 0.00042 0.00068
Br20 -0.00105 0.00229 -0.00122
Br21 0.00988 0.00064 0.00013
Br22 0.00084 -0.00089 0.00270
Br23 -0.05018 0.01218 0.00907
Br24 0.00121 0.00023 -0.00153
Br25 -0.00028 0.00012 0.00298
Br26 0.00190 -0.00088 -0.00018
Br27 -0.00331 0.00096 -0.00118
Br28 0.00269 -0.00103 0.00214
Br29 -0.00007 -0.00047 -0.00002
Br30 0.00027 0.00116 0.00063
Br31 -0.00087 -0.00014 -0.00142
Br32 0.00008 0.00104 -0.00163
Br33 0.00046 0.00059 -0.00119
Br34 -0.00077 0.00199 -0.00226
Br35 -0.00083 0.00012 -0.00036
Br36 0.00190 0.00078 0.00118
Br37 -0.00052 0.00056 0.00090
Br38 0.00121 0.00065 -0.00053
Br39 -0.00127 0.00086 -0.00072
Br40 -0.00006 -0.00117 -0.00022
Br41 -0.00122 0.00006 -0.00126
Br42 0.00100 -0.00021 0.00393
La1 0.00076 -0.00201 0.00023
La2 -0.00203 0.00133 -0.00149
La3 0.00076 -0.00146 -0.00045
La4 -0.00127 0.00056 0.00085
Ce1 0.01661 -0.01261 -0.00878
Ce2 0.00537 0.00060 -0.00092
Pb1 0.00033 -0.00096 0.00190
Pb2 -0.00297 -0.00133 0.00000
Pb3 0.00157 -0.00081 0.00088
Pb4 -0.00169 -0.00074 0.00057
Pb5 0.00383 -0.00096 0.00004
Pb6 -0.00041 -0.00014 0.00046

Br23 moved by -0.01500 -0.00001 0.00003
Zn1 -0.00283 -0.00124 -0.00022
Zn2 0.00213 -0.00081 -0.00168
Zn3 -0.00039 -0.00152 -0.00101
Zn4 0.00206 -0.00133 0.00182
Zn5 -0.00239 -0.00190 -0.00237
Zn6 0.00054 0.00058 0.00102
Br1 0.00088 -0.00077 -0.00040
Br2 0.00179 0.00088 0.00042
Br3 0.00202 -0.00039 -0.00151
Br4 -0.00958 -0.00448 -0.00344
Br5 0.00266 0.00139 0.00213
Br6 0.00022 0.00157 -0.00144
Br7 0.00063 -0.00002 0.00084
Br8 -0.00074 0.00100 0.00171
Br9 -0.00065 0.00096 0.00151
Br10 -0.00308 -0.00197 0.00491
Br11 0.00029 -0.00143 -0.00017
Br12 0.00344 -0.00188 -0.00047
Br13 -0.00079 -0.00097 0.00127
Br14 0.00092 -0.00041 0.00115
Br15 -0.00966 0.00489 -0.00243
Br16 0.00013 0.00049 0.00094
Br17 -0.00262 0.00052 -0.00021
Br18 0.00001 0.00031 -0.00158
Br19 -0.00154 0.00027 0.00054
Br20 -0.00126 0.00014 0.00065
Br21 -0.01115 0.00103 -0.00043
Br22 0.00070 0.00292 0.00369
Br23 0.05423 -0.00960 -0.01004
Br24 0.00142 0.00032 -0.00193
Br25 0.00017 -0.00405 -0.00322
Br26 0.00199 -0.00177 -0.00076
Br27 -0.00364 0.00110 -0.00104
Br28 -0.00013 0.00186 -0.00388
Br29 -0.00033 -0.00096 0.00045
Br30 0.00025 0.00110 0.00014
Br31 -0.00150 0.00032 -0.00088
Br32 -0.00064 -0.00047 0.00008
Br33 0.00101 0.00125 -0.00066
Br34 -0.00073 0.00254 0.00176
Br35 -0.00016 0.00018 -0.00034
Br36 0.00214 0.00099 0.00107
Br37 -0.00091 0.00058 0.00110
Br38 -0.00050 0.00074 0.00042
Br39 -0.00162 0.00151 -0.00054
Br40 -0.00164 -0.00083 -0.00017
Br41 0.00130 0.00568 -0.00067
Br42 -0.00030 -0.00001 -0.00453
La1 0.00146 -0.00154 -0.00047
La2 0.00002 0.00129 0.00334
La3 0.00070 -0.00249 0.00054
La4 -0.00062 0.00088 -0.00009
Ce1 -0.01748 0.00725 0.01038
Ce2 -0.00358 0.00324 0.00109
Pb1 0.00159 -0.00075 -0.00094
Pb2 0.00352 -0.00006 -0.00071
Pb3 -0.00047 -0.00220 0.00327
Pb4 -0.00255 -0.00100 0.00050
Pb5 -0.00088 -0.00273 0.00186
Pb6 -0.00387 -0.00021 -0.00036

Br23 moved by 0.00008 0.01500 0.00000
Zn1 -0.00223 -0.00115 -0.00084
Zn2 0.00216 -0.00095 -0.00162
Zn3 0.00035 -0.00270 -0.00157
Zn4 0.00389 -0.00329 0.00255
Zn5 -0.00240 -0.00160 -0.00235
Zn6 0.00055 0.00105 -0.00075
Br1 0.00069 -0.00081 0.00016
Br2 -0.00083 0.01214 0.00801
Br3 0.00183 -0.00025 -0.00124
Br4 0.00369 -0.00038 -0.00060
Br5 0.00181 0.00010 0.00099
Br6 0.00012 0.00149 -0.00129
Br7 0.00123 0.00455 -0.00363
Br8 -0.00095 0.00153 0.00173
Br9 -0.00049 0.00071 0.00147
Br10 0.00221 -0.00049 -0.00178
Br11 0.00017 -0.00109 -0.00022
Br12 0.00420 -0.00047 -0.00036
Br13 -0.00081 -0.00117 0.00096
Br14 0.00105 -0.00013 0.00065
Br15 -0.00800 0.00195 -0.00108
Br16 0.00037 0.00092 0.00038
Br17 -0.00382 0.00253 0.00092
Br18 -0.00075 0.00007 -0.00435
Br19 -0.00119 0.00062 0.00073
Br20 -0.00138 0.00228 -0.00068
Br21 -0.00083 -0.00096 0.00115
Br22 0.00052 0.00172 0.00359
Br23 0.01198 -0.06348 -0.00511
Br24 0.00133 0.00030 -0.00210
Br25 -0.00022 -0.00094 0.00150
Br26 0.00196 -0.00105 -0.00025
Br27 -0.00361 0.00132 -0.00114
Br28 0.00009 0.00133 -0.00272
Br29 -0.00021 -0.00068 0.00016
Br30 0.00031 0.00121 0.00037
Br31 -0.00137 0.00035 -0.00095
Br32 -0.00057 -0.00027 -0.00029
Br33 0.00094 0.00137 -0.00044
Br34 -0.00057 0.00224 0.00104
Br35 -0.00037 0.00006 -0.00042
Br36 0.00204 0.00087 0.00132
Br37 -0.00081 0.00041 0.00092
Br38 0.00025 0.00042 -0.00026
Br39 -0.00151 0.00104 -0.00042
Br40 -0.00118 -0.00087 -0.00008
Br41 -0.00384 0.01861 0.00247
Br42 0.00041 -0.00176 0.00013
La1 0.00057 -0.00199 0.00061
La2 -0.00079 0.00236 0.00098
La3 0.00105 -0.00117 0.00028
La4 -0.00093 0.00051 0.00047
Ce1 -0.00692 0.00509 0.00379
Ce2 -0.00039 0.02048 -0.00827
Pb1 0.00092 -0.00019 0.00040
Pb2 0.00145 -0.00092 0.00037
Pb3 0.00072 -0.00222 0.00315
Pb4 -0.00243 -0.00162 0.00077
Pb5 0.00355 0.00025 0.00142
Pb6 -0.00304 0.00272 0.00138

Br23 moved by -0.00008 -0.01500 0.00000
Zn1 -0.00129 -0.00038 0.00001
Zn2 0.00179 -0.00031 -0.00113
Zn3 -0.00130 -0.00072 -0.00035
Zn4 -0.00016 0.00319 0.00022
Zn5 -0.00241 -0.00060 -0.00086
Zn6 0.00046 0.00070 0.00114
Br1 -0.00010 -0.00020 0.00032
Br2 0.00092 -0.01192 -0.00763
Br3 0.00159 -0.00015 -0.00134
Br4 -0.00289 0.00008 -0.00125
Br5 0.00068 -0.00141 -0.00085
Br6 0.00000 0.00071 -0.00102
Br7 -0.00083 -0.00238 0.00336
Br8 -0.00048 0.00068 0.00139
Br9 -0.00045 0.00102 0.00193
Br10 -0.00321 0.00236 0.00238
Br11 0.00033 -0.00227 0.00055
Br12 0.00203 -0.00488 -0.00064
Br13 -0.00074 -0.00114 0.00070
Br14 0.00111 -0.00013 0.00081
Br15 0.00463 -0.00104 0.00134
Br16 0.00030 0.00045 0.00092
Br17 -0.00104 -0.00243 -0.00152
Br18 0.00087 0.00041 0.00211
Br19 -0.00103 0.00007 0.00049
Br20 -0.00093 0.00012 0.00013
Br21 -0.00057 0.00270 -0.00145
Br22 0.00102 0.00030 0.00284
Br23 -0.00922 0.06800 0.00437
Br24 0.00130 0.00025 -0.00134
Br25 0.00011 -0.00305 -0.00183
Br26 0.00193 -0.00162 -0.00070
Br27 -0.00333 0.00074 -0.00107
Br28 0.00250 -0.00053 0.00105
Br29 -0.00019 -0.00075 0.00026
Br30 0.00021 0.00105 0.00043
Br31 -0.00100 -0.00018 -0.00135
Br32 0.00001 0.00083 -0.00126
Br33 0.00053 0.00048 -0.00140
Br34 -0.00092 0.00227 -0.00153
Br35 -0.00063 0.00024 -0.00028
Br36 0.00201 0.00090 0.00093
Br37 -0.00062 0.00072 0.00107
Br38 0.00043 0.00095 0.00018
Br39 -0.00138 0.00135 -0.00084
Br40 -0.00052 -0.00112 -0.00030
Br41 0.00369 -0.01233 -0.00418
Br42 0.00033 0.00158 -0.00074
La1 0.00164 -0.00155 -0.00088
La2 -0.00122 0.00025 0.00083
La3 0.00039 -0.00280 -0.00023
La4 -0.00097 0.00095 0.00029
Ce1 0.00743 -0.01125 -0.00313
Ce2 0.00244 -0.01814 0.00908
Pb1 0.00100 -0.00152 0.00056
Pb2 -0.00088 -0.00050 -0.00104
Pb3 0.00039 -0.00075 0.00098
Pb4 -0.00179 -0.00009 0.00027
Pb5 -0.00077 -0.00411 0.00046
Pb6 -0.00126 -0.00310 -0.00128

Br23 moved by 0.00318 0.00567 0.01352
Zn1 -0.00338 -0.00171 -0.00114
Zn2 0.00209 -0.00130 -0.00198
Zn3 -0.00021 -0.00225 -0.00033
Zn4 0.00293 -0.00129 0.00261
Zn5 -0.00228 -0.00163 -0.00217
Zn6 0.00048 0.00071 -0.00113
Br1 0.00164 -0.00087 0.00149
Br2 -0.00100 0.01146 0.00330
Br3 0.00179 -0.00009 -0.00115
Br4 0.00484 0.00096 -0.00161
Br5 0.00359 0.00260 0.00353
Br6 0.00017 0.00168 -0.00063
Br7 -0.00022 -0.00056 0.00104
Br8 -0.00097 0.00138 0.00134
Br9 -0.00051 0.00072 0.00183
Br10 -0.00259 -0.00112 0.00265
Br11 0.00023 -0.00147 -0.00061
Br12 0.00301 -0.00239 -0.00068
Br13 -0.00079 -0.00085 0.00153
Br14 0.00098 -0.00048 0.00136
Br15 -0.00167 0.00016 -0.00060
Br16 0.00040 0.00082 0.00077
Br17 -0.00206 -0.00013 -0.00075
Br18 -0.00002 -0.00011 -0.00123
Br19 -0.00114 0.00030 0.00026
Br20 -0.00111 0.00216 -0.00136
Br21 -0.00005 -0.00064 0.00099
Br22 0.00069 0.00153 0.00339
Br23 0.00281 -0.02510 -0.04658
Br24 0.00138 -0.00012 -0.00132
Br25 -0.00022 -0.00096 0.00142
Br26 0.00199 -0.00113 -0.00011
Br27 -0.00355 0.00110 -0.00113
Br28 0.00162 0.00039 -0.00225
Br29 -0.00025 -0.00092 0.00048
Br30 0.00024 0.00100 0.00101
Br31 -0.00141 0.00034 -0.00087
Br32 -0.00087 -0.00109 0.00093
Br33 0.00086 0.00120 -0.00057
Br34 -0.00077 0.00248 0.00047
Br35 -0.00067 0.00004 -0.00011
Br36 0.00221 0.00116 0.00196
Br37 -0.00055 0.00029 0.00112
Br38 0.00019 0.00033 -0.00036
Br39 -0.00124 0.00148 -0.00012
Br40 -0.00206 -0.00009 0.00009
Br41 -0.00241 0.01215 -0.00003
Br42 0.00608 -0.00122 0.01253
La1 0.00177 -0.00119 0.00024
La2 -0.00155 0.00178 0.00067
La3 0.00031 -0.00099 -0.00259
La4 -0.00112 0.00102 -0.00100
Ce1 -0.01017 0.00314 0.00880
Ce2 0.00082 -0.00088 0.00765
Pb1 0.00126 -0.00083 -0.00103
Pb2 0.00068 -0.00048 0.00080
Pb3 0.00002 -0.00104 0.00222
Pb4 -0.00210 -0.00062 -0.00046
Pb5 0.00614 0.00034 0.00485
Pb6 -0.00427 0.00083 0.00257

Br23 moved by -0.00318 -0.00567 -0.01352
Zn1 -0.00011 0.00020 0.00031
Zn2 0.00187 0.00007 -0.00077
Zn3 -0.00071 -0.00119 -0.00164
Zn4 0.00076 0.00117 0.00012
Zn5 -0.00254 -0.00057 -0.00103
Zn6 0.00054 0.00104 0.00154
Br1 -0.00110 -0.00013 -0.00108
Br2 0.00106 -0.01111 -0.00277
Br3 0.00163 -0.00032 -0.00143
Br4 -0.00410 -0.00129 -0.00018
Br5 -0.00115 -0.00401 -0.00349
Br6 -0.00006 0.00051 -0.00168
Br7 0.00059 0.00266 -0.00121
Br8 -0.00046 0.00083 0.00179
Br9 -0.00042 0.00101 0.00157
Br10 0.00159 0.00302 -0.00206
Br11 0.00028 -0.00187 0.00096
Br12 0.00327 -0.00289 -0.00031
Br13 -0.00076 -0.00147 0.00012
Br14 0.00118 0.00023 0.00011
Br15 -0.00188 0.00081 0.00085
Br16 0.00027 0.00055 0.00051
Br17 -0.00285 0.00032 0.00017
Br18 0.00013 0.00058 -0.00116
Br19 -0.00109 0.00040 0.00097
Br20 -0.00120 0.00027 0.00081
Br21 -0.00137 0.00239 -0.00126
Br22 0.00087 0.00052 0.00304
Br23 -0.00040 0.02868 0.04685
Br24 0.00125 0.00066 -0.00213
Br25 0.00011 -0.00301 -0.00175
Br26 0.00190 -0.00154 -0.00085
Br27 -0.00339 0.00096 -0.00109
Br28 0.00098 0.00041 0.00058
Br29 -0.00015 -0.00051 -0.00006
Br30 0.00027 0.00127 -0.00024
Br31 -0.00096 -0.00017 -0.00143
Br32 0.00032 0.00169 -0.00253
Br33 0.00061 0.00064 -0.00129
Br34 -0.00073 0.00202 -0.00098
Br35 -0.00032 0.00025 -0.00059
Br36 0.00183 0.00061 0.00028
Br37 -0.00088 0.00084 0.00086
Br38 0.00050 0.00105 0.00028
Br39 -0.00165 0.00090 -0.00115
Br40 0.00039 -0.00193 -0.00048
Br41 0.00229 -0.00621 -0.00186
Br42 -0.00516 0.00101 -0.01267
La1 0.00044 -0.00237 -0.00051
La2 -0.00045 0.00083 0.00114
La3 0.00115 -0.00293 0.00267
La4 -0.00077 0.00042 0.00180
Ce1 0.01081 -0.00929 -0.00836
Ce2 0.00119 0.00424 -0.00756
Pb1 0.00066 -0.00087 0.00200
Pb2 -0.00007 -0.00094 -0.00147
Pb3 0.00110 -0.00197 0.00191
Pb4 -0.00213 -0.00112 0.00154
Pb5 -0.00316 -0.00408 -0.00298
Pb6 0.00014 -0.00128 -0.00275

Br24 moved by 0.01500 0.00001 -0.00003
Zn1 -0.00175 -0.00030 -0.00056
Zn2 0.00177 -0.00072 -0.00152
Zn3 -0.00025 -0.00166 -0.00096
Zn4 0.00165 -0.00018 0.00215
Zn5 -0.00412 -0.00125 -0.00074
Zn6 0.00076 0.00190 0.00045
Br1 -0.00006 0.00066 -0.00089
Br2 -0.00017 0.00009 0.00062
Br3 0.00163 -0.00010 -0.00133
Br4 0.00051 0.00020 -0.00136
Br5 0.00100 -0.00095 0.00008
Br6 -0.00073 0.00020 -0.00146
Br7 -0.00080 0.00123 0.00036
Br8 -0.00063 0.00118 0.00166
Br9 0.00043 0.00079 0.00135
Br10 -0.00029 0.00100 0.00010
Br11 0.00002 -0.00319 -0.00190
Br12 0.00337 -0.00299 -0.00075
Br13 -0.00052 -0.00098 0.00086
Br14 0.01113 0.00445 0.00251
Br15 -0.00210 0.00049 0.00008
Br16 0.00023 0.00092 -0.00235
Br17 -0.00266 0.00016 -0.00025
Br18 0.00096 0.00010 0.00302
Br19 -0.00123 0.00018 0.00025
Br20 -0.00116 0.00120 -0.00014
Br21 -0.00058 0.00109 -0.00037
Br22 0.00101 0.00106 0.00300
Br23 0.00127 0.00177 0.00010
Br24 -0.04407 0.00944 0.00574
Br25 -0.00012 -0.00219 -0.00045
Br26 0.00036 -0.00286 -0.00070
Br27 -0.00290 0.00098 -0.00094
Br28 0.00195 0.00147 -0.00247
Br29 0.00613 -0.00065 0.00052
Br30 0.00069 0.00256 -0.00155
Br31 0.00011 -0.00249 -0.00189
Br32 0.00218 -0.00117 0.00234
Br33 0.00186 0.00312 0.00156
Br34 -0.00051 0.00246 -0.00059
Br35 0.00606 -0.00322 0.00158
Br36 0.00184 0.00040 0.00124
Br37 0.00132 0.00326 -0.00255
Br38 0.00055 0.00055 0.00017
Br39 -0.00211 0.00075 -0.00064
Br40 -0.00074 -0.00096 -0.00023
Br41 -0.00007 0.00316 -0.00090
Br42 0.00052 -0.00016 0.00023
La1 0.00014 -0.00157 -0.00238
La2 -0.00152 0.00116 0.00159
La3 0.00525 -0.00487 -0.00019
La4 0.01395 -0.00631 -0.00841
Ce1 0.00037 -0.00352 0.00104
Ce2 0.00106 0.00187 -0.00046
Pb1 -0.00231 -0.00208 0.00121
Pb2 -0.00045 -0.00122 0.00125
Pb3 0.00183 -0.00154 0.00308
Pb4 -0.00048 -0.00136 0.00052
Pb5 0.00168 -0.00181 0.00090
Pb6 -0.00127 0.00043 -0.00063

Br24 moved by -0.01500 -0.00001 0.00003
Zn1 -0.00178 -0.00118 -0.00028
Zn2 0.00219 -0.00052 -0.00124
Zn3 -0.00067 -0.00178 -0.00099
Zn4 0.00203 0.00006 0.00060
Zn5 -0.00069 -0.00095 -0.00246
Zn6 0.00026 -0.00015 -0.00007
Br1 0.00066 -0.00165 0.00134
Br2 0.00020 0.00056 -0.00006
Br3 0.00180 -0.00031 -0.00126
Br4 0.00026 -0.00052 -0.00047
Br5 0.00148 -0.00040 0.00004
Br6 0.00087 0.00189 -0.00088
Br7 0.00117 0.00086 -0.00053
Br8 -0.00080 0.00103 0.00148
Br9 -0.00139 0.00094 0.00207
Br10 -0.00069 0.00090 0.00051
Br11 0.00048 -0.00015 0.00224
Br12 0.00291 -0.00231 -0.00025
Br13 -0.00103 -0.00132 0.00080
Br14 -0.00867 -0.00455 -0.00098
Br15 -0.00141 0.00047 0.00016
Br16 0.00043 0.00046 0.00359
Br17 -0.00224 0.00001 -0.00035
Br18 -0.00080 0.00037 -0.00536
Br19 -0.00100 0.00051 0.00097
Br20 -0.00115 0.00122 -0.00041
Br21 -0.00087 0.00066 0.00009
Br22 0.00054 0.00100 0.00343
Br23 0.00147 0.00174 -0.00007
Br24 0.04581 -0.00831 -0.00843
Br25 0.00002 -0.00178 0.00013
Br26 0.00350 0.00025 -0.00022
Br27 -0.00403 0.00108 -0.00127
Br28 0.00064 -0.00066 0.00077
Br29 -0.00653 -0.00075 -0.00010
Br30 -0.00017 -0.00032 0.00237
Br31 -0.00246 0.00262 -0.00041
Br32 -0.00268 0.00170 -0.00385
Br33 -0.00040 -0.00132 -0.00347
Br34 -0.00098 0.00203 0.00010
Br35 -0.00717 0.00364 -0.00234
Br36 0.00221 0.00135 0.00101
Br37 -0.00277 -0.00209 0.00450
Br38 0.00014 0.00083 -0.00025
Br39 -0.00080 0.00162 -0.00062
Br40 -0.00096 -0.00105 -0.00015
Br41 0.00000 0.00262 -0.00100
Br42 0.00025 -0.00002 -0.00072
La1 0.00209 -0.00198 0.00210
La2 -0.00049 0.00146 0.00022
La3 -0.00380 0.00090 0.00021
La4 -0.01492 0.00718 0.00852
Ce1 0.00055 -0.00274 -0.00055
Ce2 0.00091 0.00152 0.00062
Pb1 0.00426 0.00036 -0.00026
Pb2 0.00106 -0.00020 -0.00191
Pb3 -0.00076 -0.00147 0.00114
Pb4 -0.00400 -0.00051 0.00046
Pb5 0.00101 -0.00208 0.00090
Pb6 -0.00306 -0.00079 0.00081

Br24 moved by 0.00008 0.01500 0.00000
Zn1 -0.00103 -0.00402 0.00009
Zn2 0.00203 -0.00095 -0.00162
Zn3 -0.00049 -0.00177 -0.00129
Zn4 0.00190 0.00001 0.00070
Zn5 -0.00255 -0.00206 -0.00221
Zn6 0.00039 -0.00386 -0.00094
Br1 0.00127 0.00291 -0.00353
Br2 0.00011 0.00056 -0.00001
Br3 0.00102 0.00089 -0.00089
Br4 0.00034 -0.00019 -0.00105
Br5 0.00197 0.00049 0.00025
Br6 -0.00132 0.01451 0.00412
Br7 0.00054 0.00087 -0.00016
Br8 -0.00072 0.00110 0.00164
Br9 -0.00050 0.00061 0.00142
Br10 -0.00063 0.00081 0.00023
Br11 0.00032 -0.00131 0.00086
Br12 0.00308 -0.00271 -0.00037
Br13 -0.00086 -0.00098 0.00103
Br14 0.00535 0.00027 0.00155
Br15 -0.00157 0.00039 0.00002
Br16 0.00042 0.00026 0.00262
Br17 -0.00239 0.00002 -0.00030
Br18 -0.00030 -0.00172 -0.00157
Br19 -0.00114 0.00028 0.00068
Br20 -0.00111 0.00133 -0.00028
Br21 -0.00065 0.00091 -0.00020
Br22 0.00075 0.00118 0.00354
Br23 0.00132 0.00178 -0.00042
Br24 0.01005 -0.06407 -0.00012
Br25 -0.00003 -0.00106 0.00096
Br26 0.00150 0.01303 0.00478
Br27 -0.00358 0.00095 -0.00098
Br28 0.00093 -0.00016 -0.00015
Br29 -0.00054 -0.00287 0.00103
Br30 0.00025 0.00201 -0.00090
Br31 -0.00157 0.00135 -0.00071
Br32 -0.00238 0.00117 -0.00296
Br33 0.00126 0.00238 0.00062
Br34 -0.00078 0.00290 -0.00030
Br35 -0.00634 0.00150 -0.00108
Br36 0.00234 0.00331 0.00107
Br37 0.00218 -0.00121 -0.00104
Br38 0.00040 0.00055 -0.00037
Br39 -0.00017 0.00348 -0.00074
Br40 -0.00088 -0.00063 -0.00016
Br41 -0.00002 0.00306 -0.00079
Br42 -0.00052 0.00074 -0.00484
La1 0.00134 -0.00031 -0.00008
La2 -0.00144 0.00081 0.00204
La3 -0.00208 0.02071 -0.00964
La4 -0.00642 0.00758 0.00244
Ce1 0.00047 -0.00333 0.00023
Ce2 0.00125 0.00231 0.00067
Pb1 0.00216 -0.00064 0.00144
Pb2 0.00037 0.00035 -0.00046
Pb3 -0.00027 0.00077 0.00326
Pb4 -0.00170 0.00009 0.00066
Pb5 0.00065 -0.00310 0.00154
Pb6 -0.00192 -0.00129 0.00068

Br24 moved by -0.00008 -0.01500 0.00000
Zn1 -0.00248 0.00247 -0.00092
Zn2 0.00193 -0.00029 -0.00113
Zn3 -0.00042 -0.00167 -0.00066
Zn4 0.00179 -0.00014 0.00205
Zn5 -0.00226 -0.00015 -0.00099
Zn6 0.00063 0.00564 0.00136
Br1 -0.00071 -0.00398 0.00409
Br2 -0.00008 0.00009 0.00056
Br3 0.00239 -0.00127 -0.00168
Br4 0.00044 -0.00012 -0.00079
Br5 0.00053 -0.00180 -0.00013
Br6 0.00141 -0.01188 -0.00624
Br7 -0.00018 0.00122 -0.00001
Br8 -0.00071 0.00111 0.00149
Br9 -0.00043 0.00113 0.00198
Br10 -0.00036 0.00110 0.00038
Br11 0.00018 -0.00207 -0.00055
Br12 0.00319 -0.00259 -0.00063
Br13 -0.00069 -0.00134 0.00063
Br14 -0.00316 -0.00055 -0.00006
Br15 -0.00194 0.00056 0.00022
Br16 0.00025 0.00110 -0.00133
Br17 -0.00252 0.00015 -0.00029
Br18 0.00044 0.00216 -0.00074
Br19 -0.00108 0.00041 0.00054
Br20 -0.00120 0.00109 -0.00028
Br21 -0.00079 0.00084 -0.00008
Br22 0.00080 0.00089 0.00289
Br23 0.00141 0.00173 0.00044
Br24 -0.00728 0.06351 -0.00241
Br25 -0.00008 -0.00293 -0.00131
Br26 0.00243 -0.01615 -0.00593
Br27 -0.00335 0.00110 -0.00123
Br28 0.00167 0.00097 -0.00156
Br29 0.00014 0.00144 -0.00061
Br30 0.00028 0.00027 0.00167
Br31 -0.00081 -0.00116 -0.00158
Br32 0.00186 -0.00060 0.00141
Br33 0.00022 -0.00053 -0.00247
Br34 -0.00072 0.00160 -0.00019
Br35 0.00527 -0.00120 0.00038
Br36 0.00170 -0.00154 0.00120
Br37 -0.00360 0.00232 0.00303
Br38 0.00029 0.00083 0.00028
Br39 -0.00270 -0.00109 -0.00052
Br40 -0.00081 -0.00137 -0.00023
Br41 -0.00005 0.00273 -0.00111
Br42 0.00126 -0.00090 0.00422
La1 0.00089 -0.00324 -0.00016
La2 -0.00055 0.00179 -0.00020
La3 0.00331 -0.02332 0.00884
La4 0.00474 -0.00619 -0.00182
Ce1 0.00046 -0.00294 0.00026
Ce2 0.00074 0.00110 -0.00048
Pb1 -0.00022 -0.00105 -0.00050
Pb2 0.00024 -0.00176 -0.00021
Pb3 0.00135 -0.00375 0.00097
Pb4 -0.00264 -0.00187 0.00036
Pb5 0.00202 -0.00079 0.00030
Pb6 -0.00242 0.00090 -0.00050

Br24 moved by 0.00318 0.00567 0.01352
Zn1 -0.00086 -0.00331 0.00094
Zn2 0.00217 -0.00119 -0.00096
Zn3 -0.00043 -0.00197 -0.00162
Zn4 0.00193 0.00010 -0.00074
Zn5 -0.00263 -0.00168 -0.00232
Zn6 0.00020 -0.00084 -0.00071
Br1 -0.00030 -0.00246 0.00168
Br2 0.00009 0.00045 0.00115
Br3 0.00121 0.00041 -0.00123
Br4 0.00031 -0.00058 -0.00035
Br5 0.00172 0.00006 -0.00006
Br6 -0.00143 0.01250 0.00041
Br7 0.00161 0.00082 0.00073
Br8 -0.00083 0.00123 0.00178
Br9 -0.00075 0.00054 0.00139
Br10 -0.00033 0.00063 0.00048
Br11 0.00075 0.00092 0.00403
Br12 0.00320 -0.00198 0.00010
Br13 -0.00078 -0.00118 0.00024
Br14 0.00599 0.00162 -0.00007
Br15 -0.00187 0.00035 0.00037
Br16 0.00020 0.00053 0.00200
Br17 -0.00265 0.00038 0.00005
Br18 0.00525 -0.00131 0.01009
Br19 -0.00099 0.00062 0.00109
Br20 -0.00114 0.00127 0.00018
Br21 -0.00091 0.00067 0.00018
Br22 0.00076 0.00113 0.00379
Br23 0.00150 0.00143 0.00038
Br24 0.00153 -0.02096 -0.04495
Br25 -0.00002 -0.00162 0.00057
Br26 0.00163 0.00781 0.00229
Br27 -0.00394 0.00156 -0.00114
Br28 0.00014 -0.00165 0.00234
Br29 -0.00058 -0.00220 0.00075
Br30 0.00055 0.00217 -0.00165
Br31 -0.00148 0.00123 -0.00079
Br32 0.00035 -0.00020 -0.00200
Br33 0.00115 0.00196 0.00022
Br34 -0.00073 0.00262 -0.00005
Br35 -0.00048 0.00014 -0.00110
Br36 0.00240 0.00109 0.00014
Br37 -0.00281 -0.00116 0.00312
Br38 0.00022 0.00054 0.00012
Br39 -0.00168 0.00130 -0.00076
Br40 -0.00083 -0.00102 -0.00028
Br41 0.00011 0.00274 -0.00054
Br42 0.00036 -0.00021 -0.00002
La1 0.00049 -0.00152 -0.00023
La2 -0.00011 0.00199 0.00179
La3 0.00064 -0.00544 0.00836
La4 -0.00939 0.00549 0.00862
Ce1 0.00013 -0.00249 -0.00165
Ce2 0.00048 0.00206 -0.00277
Pb1 0.00131 -0.00045 0.00209
Pb2 0.00083 -0.00043 -0.00197
Pb3 -0.00075 -0.00100 0.00272
Pb4 0.00081 0.00017 0.00416
Pb5 0.00136 -0.00188 -0.00013
Pb6 -0.00265 0.00019 -0.00025

Br24 moved by -0.00318 -0.00567 -0.01352
Zn1 -0.00264 0.00176 -0.00175
Zn2 0.00179 -0.00006 -0.00178
Zn3 -0.00049 -0.00147 -0.00033
Zn4 0.00176 -0.00021 0.00344
Zn5 -0.00218 -0.00053 -0.00090
Zn6 0.00082 0.00259 0.00110
Br1 0.00088 0.00143 -0.00121
Br2 -0.00006 0.00020 -0.00060
Br3 0.00221 -0.00081 -0.00135
Br4 0.00047 0.00025 -0.00147
Br5 0.00078 -0.00139 0.00017
Br6 0.00151 -0.01003 -0.00269
Br7 -0.00121 0.00126 -0.00085
Br8 -0.00061 0.00099 0.00135
Br9 -0.00019 0.00119 0.00200
Br10 -0.00066 0.00128 0.00014
Br11 -0.00023 -0.00421 -0.00361
Br12 0.00307 -0.00331 -0.00109
Br13 -0.00077 -0.00113 0.00141
Br14 -0.00379 -0.00186 0.00150
Br15 -0.00163 0.00061 -0.00012
Br16 0.00046 0.00084 -0.00069
Br17 -0.00225 -0.00020 -0.00065
Br18 -0.00528 0.00183 -0.01278
Br19 -0.00123 0.00008 0.00014
Br20 -0.00117 0.00115 -0.00073
Br21 -0.00055 0.00108 -0.00045
Br22 0.00079 0.00094 0.00266
Br23 0.00123 0.00208 -0.00034
Br24 0.00124 0.02153 0.04140
Br25 -0.00008 -0.00235 -0.00089
Br26 0.00229 -0.01066 -0.00327
Br27 -0.00301 0.00051 -0.00108
Br28 0.00242 0.00241 -0.00397
Br29 0.00016 0.00078 -0.00033
Br30 -0.00003 0.00009 0.00242
Br31 -0.00090 -0.00104 -0.00150
Br32 -0.00090 0.00077 0.00042
Br33 0.00033 -0.00011 -0.00206
Br34 -0.00077 0.00187 -0.00043
Br35 -0.00045 0.00013 0.00040
Br36 0.00165 0.00067 0.00210
Br37 0.00137 0.00231 -0.00110
Br38 0.00047 0.00084 -0.00020
Br39 -0.00122 0.00107 -0.00050
Br40 -0.00087 -0.00099 -0.00010
Br41 -0.00018 0.00305 -0.00135
Br42 0.00040 0.00003 -0.00047
La1 0.00172 -0.00204 -0.00001
La2 -0.00188 0.00064 0.00005
La3 0.00080 0.00156 -0.00823
La4 0.00782 -0.00419 -0.00786
Ce1 0.00078 -0.00376 0.00210
Ce2 0.00149 0.00133 0.00294
Pb1 0.00062 -0.00125 -0.00115
Pb2 -0.00021 -0.00097 0.00127
Pb3 0.00172 -0.00195 0.00165
Pb4 -0.00526 -0.00202 -0.00312
Pb5 0.00133 -0.00200 0.00192
Pb6 -0.00170 -0.00057 0.00043

Br25 moved by 0.01500 0.00001 -0.00003
Zn1 -0.00118 -0.00074 0.00026
Zn2 0.00195 -0.00066 -0.00144
Zn3 -0.00053 -0.00173 -0.00092
Zn4 0.00129 0.00037 0.00163
Zn5 -0.00329 -0.00141 -0.00157
Zn6 0.00079 0.00243 -0.00128
Br1 0.00028 -0.00051 0.00024
Br2 0.00002 0.00031 0.00029
Br3 0.00179 -0.00029 -0.00149
Br4 0.00043 -0.00016 -0.00124
Br5 0.00115 -0.00069 0.00003
Br6 -0.00011 0.00127 -0.00117
Br7 0.00015 0.00103 -0.00006
Br8 -0.00070 0.00112 0.00154
Br9 -0.00044 0.00083 0.00169
Br10 -0.00025 0.00087 0.00028
Br11 0.00032 -0.00177 0.00033
Br12 0.00322 -0.00260 -0.00048
Br13 -0.00071 -0.00111 0.00091
Br14 0.00113 -0.00019 0.00082
Br15 -0.00191 0.00077 0.00011
Br16 0.00166 0.00365 0.00072
Br17 -0.00219 -0.00067 0.00027
Br18 0.00005 0.00048 -0.00129
Br19 -0.00116 0.00027 0.00054
Br20 -0.00100 0.00117 -0.00172
Br21 0.00143 -0.00206 -0.00170
Br22 0.00207 0.00141 0.00260
Br23 0.00115 0.00159 -0.00004
Br24 0.00125 0.00030 -0.00169
Br25 -0.01481 -0.00489 -0.00232
Br26 0.00066 -0.00141 -0.00070
Br27 -0.00343 0.00102 -0.00111
Br28 0.00136 0.00049 -0.00085
Br29 -0.00004 -0.00079 0.00019
Br30 0.00030 0.00113 0.00037
Br31 -0.00037 0.00063 -0.00078
Br32 -0.00026 0.00027 -0.00065
Br33 0.00331 -0.00013 -0.00180
Br34 -0.00074 0.00224 -0.00024
Br35 -0.00033 0.00021 -0.00030
Br36 0.00262 0.00212 -0.00145
Br37 -0.00076 0.00049 0.00101
Br38 0.00011 0.00076 0.00053
Br39 -0.00069 -0.00312 0.00218
Br40 -0.00084 -0.00096 -0.00018
Br41 0.00516 0.00289 0.00192
Br42 0.00085 0.00254 -0.00019
La1 0.00108 -0.00156 -0.00021
La2 -0.00086 0.00128 0.00105
La3 0.00212 -0.00194 0.00048
La4 -0.00074 0.00062 0.00017
Ce1 -0.00095 -0.00388 0.00063
Ce2 0.00077 0.00136 -0.00025
Pb1 0.00030 -0.00069 0.00042
Pb2 0.00035 -0.00041 0.00002
Pb3 0.00052 -0.00154 0.00201
Pb4 -0.00197 -0.00067 0.00089
Pb5 0.00286 0.00088 0.00291
Pb6 -0.00222 -0.00020 0.00007

Br25 moved by -0.01500 -0.00001 0.00003
Zn1 -0.00233 -0.00079 -0.00109
Zn2 0.00201 -0.00059 -0.00131
Zn3 -0.00039 -0.00172 -0.00103
Zn4 0.00239 -0.00050 0.00111
Zn5 -0.00153 -0.00079 -0.00164
Zn6 0.00029 -0.00049 0.00108
Br1 0.00031 -0.00049 0.00022
Br2 0.00001 0.00034 0.00026
Br3 0.00163 -0.00011 -0.00109
Br4 0.00034 -0.00015 -0.00059
Br5 0.00134 -0.00064 0.00009
Br6 0.00023 0.00093 -0.00114
Br7 0.00022 0.00105 -0.00010
Br8 -0.00073 0.00109 0.00159
Br9 -0.00049 0.00090 0.00171
Br10 -0.00074 0.00104 0.00033
Br11 0.00019 -0.00158 0.00001
Br12 0.00306 -0.00269 -0.00052
Br13 -0.00084 -0.00120 0.00075
Br14 0.00103 -0.00006 0.00064
Br15 -0.00160 0.00020 0.00013
Br16 -0.00098 -0.00223 0.00057
Br17 -0.00272 0.00086 -0.00087
Br18 0.00007 -0.00001 -0.00107
Br19 -0.00106 0.00042 0.00068
Br20 -0.00131 0.00124 0.00115
Br21 -0.00285 0.00375 0.00140
Br22 -0.00046 0.00067 0.00381
Br23 0.00161 0.00193 0.00008
Br24 0.00138 0.00025 -0.00176
Br25 0.01474 0.00050 0.00259
Br26 0.00323 -0.00128 -0.00028
Br27 -0.00351 0.00104 -0.00111
Br28 0.00123 0.00031 -0.00084
Br29 -0.00036 -0.00064 0.00024
Br30 0.00022 0.00114 0.00041
Br31 -0.00199 -0.00044 -0.00149
Br32 -0.00029 0.00031 -0.00091
Br33 -0.00193 0.00202 -0.00001
Br34 -0.00075 0.00226 -0.00025
Br35 -0.00065 0.00009 -0.00040
Br36 0.00142 -0.00035 0.00370
Br37 -0.00068 0.00064 0.00098
Br38 0.00056 0.00062 -0.00060
Br39 -0.00222 0.00550 -0.00345
Br40 -0.00086 -0.00104 -0.00020
Br41 -0.00537 0.00288 -0.00393
Br42 -0.00009 -0.00274 -0.00033
La1 0.00114 -0.00199 -0.00004
La2 -0.00113 0.00133 0.00078
La3 -0.00068 -0.00200 -0.00042
La4 -0.00115 0.00083 0.00060
Ce1 0.00186 -0.00238 -0.00015
Ce2 0.00121 0.00202 0.00043
Pb1 0.00163 -0.00103 0.00053
Pb2 0.00027 -0.00099 -0.00069
Pb3 0.00059 -0.00146 0.00213
Pb4 -0.00227 -0.00106 0.00018
Pb5 -0.00011 -0.00457 -0.00097
Pb6 -0.00212 -0.00017 0.00011

Br25 moved by 0.00008 0.01500 0.00000
Zn1 -0.00164 -0.00057 -0.00051
Zn2 0.00196 -0.00079 -0.00144
Zn3 -0.00066 -0.00180 -0.00075
Zn4 0.00155 -0.00027 0.00174
Zn5 -0.00240 -0.00005 -0.00118
Zn6 0.00239 0.00820 -0.02750
Br1 0.00025 -0.00061 0.00056
Br2 -0.00002 0.00055 0.00040
Br3 0.00166 -0.00017 -0.00123
Br4 0.00065 0.00024 -0.00097
Br5 0.00132 -0.00057 0.00036
Br6 0.00009 0.00114 -0.00126
Br7 0.00028 0.00096 0.00004
Br8 -0.00069 0.00112 0.00153
Br9 -0.00064 0.00085 0.00208
Br10 -0.00031 0.00113 0.00016
Br11 0.00030 -0.00167 0.00012
Br12 0.00324 -0.00229 -0.00053
Br13 -0.00087 -0.00115 0.00081
Br14 0.00111 0.00005 0.00080
Br15 -0.00212 0.00220 -0.00016
Br16 0.00388 0.00703 0.00014
Br17 -0.00334 0.00271 -0.00178
Br18 0.00009 0.00087 -0.00167
Br19 -0.00118 0.00041 0.00060
Br20 -0.00104 0.00049 -0.00173
Br21 -0.00446 0.00348 0.00070
Br22 0.00099 0.00095 0.00285
Br23 0.00347 0.00279 0.00023
Br24 0.00111 0.00121 -0.00166
Br25 -0.00281 -0.06227 0.00313
Br26 0.00165 0.00496 0.00664
Br27 -0.00346 0.00106 -0.00113
Br28 0.00123 0.00023 -0.00068
Br29 -0.00029 -0.00030 0.00014
Br30 0.00023 0.00111 0.00095
Br31 -0.00084 0.00032 -0.00098
Br32 -0.00001 0.00030 0.00001
Br33 -0.00074 0.00111 -0.00049
Br34 -0.00080 0.00174 -0.00045
Br35 -0.00046 0.00026 -0.00047
Br36 0.00227 0.00067 0.00026
Br37 -0.00096 0.00115 0.00103
Br38 -0.00120 0.00108 0.00303
Br39 -0.00397 0.00486 -0.00449
Br40 -0.00085 -0.00085 -0.00010
Br41 0.00048 0.00200 -0.00060
Br42 0.00200 0.00469 -0.00046
La1 0.00110 -0.00097 -0.00053
La2 -0.00012 0.00098 -0.00010
La3 0.00069 -0.00310 0.00156
La4 -0.00220 -0.00109 -0.00006
Ce1 0.00097 -0.00162 0.00033
Ce2 0.00044 -0.00028 0.00006
Pb1 0.00130 -0.00122 0.00061
Pb2 0.00051 -0.00251 0.00108
Pb3 0.00053 -0.00150 0.00176
Pb4 -0.00109 -0.00202 0.00004
Pb5 0.00391 0.02522 0.02012
Pb6 -0.00250 -0.00048 -0.00095

Br25 moved by -0.00008 -0.01500 0.00000
Zn1 -0.00187 -0.00096 -0.00030
Zn2 0.00200 -0.00046 -0.00131
Zn3 -0.00026 -0.00165 -0.00120
Zn4 0.00213 0.00014 0.00100
Zn5 -0.00241 -0.00215 -0.00204
Zn6 -0.00137 -0.00602 0.02787
Br1 0.00034 -0.00040 -0.00010
Br2 0.00005 0.00010 0.00015
Br3 0.00176 -0.00024 -0.00136
Br4 0.00013 -0.00055 -0.00087
Br5 0.00116 -0.00076 -0.00025
Br6 0.00002 0.00106 -0.00106
Br7 0.00009 0.00112 -0.00020
Br8 -0.00074 0.00109 0.00160
Br9 -0.00030 0.00088 0.00131
Br10 -0.00067 0.00078 0.00045
Br11 0.00021 -0.00168 0.00022
Br12 0.00303 -0.00301 -0.00047
Br13 -0.00068 -0.00116 0.00085
Br14 0.00105 -0.00031 0.00067
Br15 -0.00139 -0.00124 0.00040
Br16 -0.00307 -0.00544 0.00115
Br17 -0.00160 -0.00246 0.00113
Br18 0.00004 -0.00040 -0.00068
Br19 -0.00104 0.00028 0.00062
Br20 -0.00126 0.00193 0.00114
Br21 0.00309 -0.00179 -0.00101
Br22 0.00056 0.00111 0.00359
Br23 -0.00072 0.00071 -0.00019
Br24 0.00152 -0.00067 -0.00178
Br25 0.00269 0.05880 -0.00223
Br26 0.00223 -0.00765 -0.00754
Br27 -0.00347 0.00100 -0.00109
Br28 0.00136 0.00057 -0.00101
Br29 -0.00011 -0.00114 0.00028
Br30 0.00029 0.00115 -0.00017
Br31 -0.00154 -0.00015 -0.00131
Br32 -0.00055 0.00027 -0.00158
Br33 0.00220 0.00073 -0.00135
Br34 -0.00069 0.00276 -0.00003
Br35 -0.00053 0.00004 -0.00023
Br36 0.00177 0.00111 0.00197
Br37 -0.00048 -0.00001 0.00098
Br38 0.00190 0.00029 -0.00313
Br39 0.00110 -0.00246 0.00325
Br40 -0.00084 -0.00116 -0.00028
Br41 -0.00054 0.00379 -0.00128
Br42 -0.00132 -0.00502 -0.00006
La1 0.00111 -0.00259 0.00030
La2 -0.00188 0.00164 0.00194
La3 0.00074 -0.00087 -0.00151
La4 0.00032 0.00255 0.00083
Ce1 -0.00006 -0.00464 0.00015
Ce2 0.00153 0.00369 0.00012
Pb1 0.00064 -0.00050 0.00033
Pb2 0.00010 0.00109 -0.00174
Pb3 0.00058 -0.00150 0.00238
Pb4 -0.00315 0.00029 0.00103
Pb5 -0.00135 -0.03006 -0.01949
Pb6 -0.00184 0.00011 0.00114

Br25 moved by 0.00318 0.00567 0.01352
Zn1 -0.00221 -0.00078 -0.00250
Zn2 0.00212 -0.00047 -0.00251
Zn3 -0.00077 -0.00054 -0.00139
Zn4 0.00111 0.00114 0.00139
Zn5 -0.00254 0.00003 0.00030
Zn6 -0.00202 -0.01514 0.06136
Br1 0.00016 -0.00060 0.00098
Br2 -0.00002 0.00045 0.00093
Br3 0.00126 0.00023 -0.00055
Br4 0.00083 0.00038 -0.00071
Br5 0.00171 -0.00005 0.00127
Br6 -0.00004 0.00050 -0.00030
Br7 0.00070 0.00090 0.00034
Br8 -0.00064 0.00087 0.00208
Br9 -0.00090 0.00097 0.00258
Br10 -0.00034 0.00117 -0.00042
Br11 0.00036 -0.00171 0.00084
Br12 0.00322 -0.00242 -0.00056
Br13 -0.00065 -0.00119 0.00149
Br14 0.00146 -0.00038 0.00168
Br15 -0.00226 0.00419 -0.00061
Br16 0.00252 0.00462 -0.00130
Br17 -0.00180 -0.00082 -0.00006
Br18 -0.00015 0.00069 -0.00247
Br19 -0.00146 0.00018 0.00045
Br20 -0.00198 0.00033 0.00616
Br21 -0.00491 0.00267 -0.00085
Br22 0.00116 0.00070 0.00227
Br23 0.00489 0.00359 0.00039
Br24 0.00096 0.00166 -0.00134
Br25 -0.00644 -0.02154 -0.11721
Br26 0.00138 0.01180 0.01348
Br27 -0.00359 0.00065 -0.00075
Br28 0.00116 0.00016 0.00002
Br29 -0.00042 -0.00023 -0.00006
Br30 0.00018 0.00126 0.00151
Br31 0.00017 0.00072 -0.00107
Br32 0.00027 0.00040 0.00089
Br33 -0.00063 0.00092 -0.00102
Br34 -0.00082 0.00183 -0.00127
Br35 -0.00058 -0.00005 -0.00032
Br36 0.00208 -0.00052 0.00460
Br37 -0.00051 0.00044 0.00029
Br38 -0.00217 0.00151 0.00524
Br39 0.00157 -0.00780 0.00493
Br40 -0.00090 -0.00064 0.00015
Br41 0.00539 0.00228 0.00144
Br42 0.00099 0.00242 -0.00315
La1 0.00061 -0.00087 -0.00351
La2 0.00073 0.00013 -0.00159
La3 0.00311 0.00004 0.00250
La4 -0.00374 -0.00220 0.00067
Ce1 0.00037 -0.00268 0.00120
Ce2 -0.00039 0.00003 0.00169
Pb1 -0.00041 -0.00039 0.00128
Pb2 0.00103 -0.00265 0.00209
Pb3 0.00070 -0.00113 0.00016
Pb4 0.00031 -0.00243 0.00032
Pb5 0.00358 0.01841 0.02129
Pb6 -0.00279 -0.00107 -0.00273

Br25 moved by -0.00318 -0.00567 -0.01352
Zn1 -0.00130 -0.00074 0.00170
Zn2 0.00184 -0.00078 -0.00023
Zn3 -0.00013 -0.00291 -0.00058
Zn4 0.00258 -0.00127 0.00133
Zn5 -0.00228 -0.00225 -0.00351
Zn6 0.00278 0.01544 -0.05677
Br1 0.00042 -0.00041 -0.00051
Br2 0.00006 0.00019 -0.00036
Br3 0.00217 -0.00064 -0.00205
Br4 -0.00006 -0.00070 -0.00111
Br5 0.00077 -0.00129 -0.00116
Br6 0.00015 0.00170 -0.00201
Br7 -0.00034 0.00119 -0.00051
Br8 -0.00079 0.00135 0.00105
Br9 -0.00003 0.00076 0.00081
Br10 -0.00066 0.00075 0.00104
Br11 0.00015 -0.00164 -0.00049
Br12 0.00305 -0.00288 -0.00043
Br13 -0.00090 -0.00112 0.00017
Br14 0.00070 0.00013 -0.00022
Br15 -0.00125 -0.00329 0.00087
Br16 -0.00184 -0.00323 0.00257
Br17 -0.00311 0.00099 -0.00051
Br18 0.00028 -0.00022 0.00013
Br19 -0.00076 0.00051 0.00077
Br20 -0.00027 0.00213 -0.00694
Br21 0.00350 -0.00092 0.00061
Br22 0.00037 0.00136 0.00418
Br23 -0.00220 -0.00010 -0.00035
Br24 0.00166 -0.00111 -0.00211
Br25 0.00670 0.02045 0.11400
Br26 0.00246 -0.01418 -0.01409
Br27 -0.00335 0.00142 -0.00147
Br28 0.00144 0.00064 -0.00171
Br29 0.00002 -0.00121 0.00048
Br30 0.00034 0.00100 -0.00074
Br31 -0.00251 -0.00054 -0.00121
Br32 -0.00083 0.00017 -0.00246
Br33 0.00211 0.00092 -0.00085
Br34 -0.00067 0.00267 0.00080
Br35 -0.00041 0.00035 -0.00038
Br36 0.00197 0.00229 -0.00236
Br37 -0.00093 0.00069 0.00170
Br38 0.00289 -0.00014 -0.00539
Br39 -0.00446 0.01016 -0.00620
Br40 -0.00080 -0.00137 -0.00053
Br41 -0.00561 0.00352 -0.00339
Br42 -0.00022 -0.00258 0.00266
La1 0.00161 -0.00269 0.00328
La2 -0.00274 0.00251 0.00344
La3 -0.00168 -0.00402 -0.00244
La4 0.00184 0.00365 0.00015
Ce1 0.00055 -0.00360 -0.00075
Ce2 0.00241 0.00337 -0.00156
Pb1 0.00235 -0.00133 -0.00034
Pb2 -0.00043 0.00126 -0.00279
Pb3 0.00041 -0.00188 0.00398
Pb4 -0.00452 0.00071 0.00077
Pb5 -0.00097 -0.02395 -0.02087
Pb6 -0.00154 0.00072 0.00293

Br26 moved by 0.01500 0.00001 -0.00003
Zn1 -0.00066 -0.00102 0.00094
Zn2 0.00181 -0.00070 -0.00138
Zn3 -0.00031 -0.00164 -0.00091
Zn4 0.00167 -0.00009 0.00122
Zn5 -0.00553 -0.00152 0.00137
Zn6 0.00574 -0.00463 -0.00202
Br1 0.00020 -0.00064 -0.00090
Br2 -0.00008 0.00020 0.00057
Br3 0.00166 -0.00016 -0.00152
Br4 0.00049 0.00007 -0.00143
Br5 0.00141 -0.00282 0.00273
Br6 -0.00012 0.00128 -0.00133
Br7 -0.00001 0.00110 -0.00004
Br8 -0.00068 0.00113 0.00158
Br9 0.00031 0.00055 0.00031
Br10 -0.00039 0.00093 0.00032
Br11 0.00026 -0.00168 0.00012
Br12 0.00329 -0.00279 -0.00043
Br13 -0.00069 -0.00105 0.00087
Br14 0.00145 0.00047 0.00117
Br15 -0.00201 0.00053 0.00012
Br16 0.00146 0.00201 -0.00244
Br17 -0.00257 0.00014 -0.00029
Br18 -0.00007 -0.00042 -0.00053
Br19 -0.00117 0.00029 0.00037
Br20 -0.00116 0.00115 -0.00018
Br21 -0.00071 0.00101 -0.00022
Br22 0.00121 0.00115 0.00324
Br23 0.00132 0.00178 0.00007
Br24 -0.00026 -0.00018 -0.00152
Br25 -0.00134 -0.00223 -0.00027
Br26 -0.04646 -0.00583 0.00468
Br27 -0.00331 0.00097 -0.00111
Br28 0.00125 0.00039 -0.00111
Br29 0.00902 -0.00210 0.00120
Br30 0.00170 0.00165 -0.00116
Br31 0.01077 -0.00260 -0.00574
Br32 0.00090 0.00063 0.00155
Br33 0.00663 0.00234 0.00104
Br34 -0.00042 0.00191 -0.00055
Br35 -0.00017 0.00012 -0.00020
Br36 0.00446 0.00784 -0.00042
Br37 -0.00097 0.00173 0.00041
Br38 0.00057 0.00063 0.00001
Br39 -0.00170 -0.00036 -0.00056
Br40 -0.00069 -0.00089 -0.00027
Br41 -0.00003 0.00296 -0.00092
Br42 0.00031 -0.00017 -0.00004
La1 0.00030 -0.00209 -0.00060
La2 -0.00132 0.00129 0.00240
La3 0.00264 -0.00270 -0.00050
La4 0.01206 0.01063 -0.00064
Ce1 0.00033 -0.00317 0.00046
Ce2 0.00101 0.00168 -0.00054
Pb1 0.00006 -0.00067 0.00043
Pb2 -0.00035 -0.00171 0.00057
Pb3 0.00081 -0.00137 0.00217
Pb4 -0.00169 -0.00125 -0.00050
Pb5 0.00137 -0.00196 0.00081
Pb6 -0.00159 -0.00009 -0.00044

Br26 moved by -0.01500 -0.00001 0.00003
Zn1 -0.00287 -0.00053 -0.00174
Zn2 0.00216 -0.00055 -0.00137
Zn3 -0.00061 -0.00179 -0.00105
Zn4 0.00201 -0.00003 0.00153
Zn5 0.00074 -0.00067 -0.00455
Zn6 -0.00488 0.00642 0.00241
Br1 0.00040 -0.00037 0.00136
Br2 0.00011 0.00044 -0.00001
Br3 0.00177 -0.00024 -0.00107
Br4 0.00029 -0.00039 -0.00040
Br5 0.00105 0.00148 -0.00263
Br6 0.00024 0.00093 -0.00098
Br7 0.00038 0.00099 -0.00012
Br8 -0.00076 0.00109 0.00155
Br9 -0.00125 0.00118 0.00312
Br10 -0.00060 0.00099 0.00029
Br11 0.00024 -0.00167 0.00023
Br12 0.00298 -0.00250 -0.00057
Br13 -0.00085 -0.00126 0.00080
Br14 0.00072 -0.00071 0.00031
Br15 -0.00150 0.00044 0.00012
Br16 -0.00080 -0.00064 0.00370
Br17 -0.00234 0.00003 -0.00030
Br18 0.00020 0.00090 -0.00183
Br19 -0.00105 0.00040 0.00085
Br20 -0.00116 0.00127 -0.00036
Br21 -0.00075 0.00075 -0.00006
Br22 0.00034 0.00090 0.00318
Br23 0.00143 0.00173 -0.00004
Br24 0.00288 0.00075 -0.00191
Br25 0.00123 -0.00164 0.00011
Br26 0.05005 0.00211 -0.00554
Br27 -0.00363 0.00109 -0.00110
Br28 0.00134 0.00041 -0.00057
Br29 -0.00951 0.00069 -0.00081
Br30 -0.00124 0.00060 0.00198
Br31 -0.01278 0.00268 0.00333
Br32 -0.00143 -0.00005 -0.00307
Br33 -0.00528 -0.00051 -0.00299
Br34 -0.00108 0.00258 0.00006
Br35 -0.00081 0.00019 -0.00051
Br36 -0.00037 -0.00607 0.00264
Br37 -0.00048 -0.00057 0.00157
Br38 0.00011 0.00075 -0.00008
Br39 -0.00119 0.00278 -0.00070
Br40 -0.00100 -0.00111 -0.00011
Br41 -0.00003 0.00282 -0.00097
Br42 0.00045 0.00001 -0.00049
La1 0.00192 -0.00147 0.00031
La2 -0.00068 0.00133 -0.00060
La3 -0.00120 -0.00130 0.00057
La4 -0.01325 -0.00842 0.00133
Ce1 0.00058 -0.00309 0.00002
Ce2 0.00097 0.00170 0.00070
Pb1 0.00188 -0.00107 0.00051
Pb2 0.00096 0.00030 -0.00123
Pb3 0.00030 -0.00164 0.00195
Pb4 -0.00289 -0.00022 0.00160
Pb5 0.00130 -0.00199 0.00096
Pb6 -0.00274 -0.00025 0.00063

Br26 moved by 0.00008 0.01500 0.00000
Zn1 -0.00133 -0.00185 0.00282
Zn2 0.00212 -0.00089 -0.00112
Zn3 -0.00038 -0.00125 -0.00091
Zn4 0.00178 0.00055 0.00120
Zn5 -0.00239 -0.00098 -0.00193
Zn6 -0.00622 0.04263 0.01735
Br1 0.00019 -0.00085 0.00122
Br2 -0.00004 0.00013 0.00002
Br3 0.00211 -0.00054 -0.00176
Br4 0.00052 0.00004 -0.00108
Br5 -0.00138 0.00205 -0.00585
Br6 -0.00024 0.00292 -0.00148
Br7 0.00023 0.00103 0.00015
Br8 -0.00075 0.00118 0.00163
Br9 -0.00062 0.00098 0.00270
Br10 -0.00046 0.00133 0.00013
Br11 0.00029 -0.00152 0.00050
Br12 0.00325 -0.00283 -0.00056
Br13 -0.00072 -0.00079 0.00094
Br14 0.00148 0.00067 0.00124
Br15 -0.00202 0.00108 -0.00003
Br16 0.00137 0.00158 -0.00279
Br17 -0.00239 -0.00010 -0.00041
Br18 -0.00046 0.00177 -0.00234
Br19 -0.00126 0.00020 0.00030
Br20 -0.00116 0.00106 0.00065
Br21 -0.00135 0.00116 -0.00010
Br22 0.00088 0.00089 0.00330
Br23 0.00181 0.00204 0.00002
Br24 -0.00025 0.01513 0.00287
Br25 -0.00010 0.00431 0.01157
Br26 -0.00269 -0.09608 -0.02740
Br27 -0.00350 0.00127 -0.00110
Br28 0.00129 0.00028 -0.00037
Br29 0.00037 0.00091 -0.00164
Br30 0.00066 -0.00006 0.00087
Br31 -0.00430 -0.00166 -0.00039
Br32 0.00055 0.00006 0.00164
Br33 0.00134 0.00013 -0.00098
Br34 -0.00069 0.00240 -0.00021
Br35 -0.00022 0.00145 -0.00049
Br36 0.00878 0.01412 -0.00191
Br37 -0.00139 0.00279 0.00050
Br38 0.00001 0.00064 0.00081
Br39 -0.00162 0.00458 -0.00008
Br40 -0.00099 -0.00118 -0.00025
Br41 0.00028 0.00271 -0.00088
Br42 0.00052 0.00075 -0.00043
La1 0.00092 -0.00245 -0.00175
La2 -0.00083 0.00217 0.00045
La3 0.00142 -0.00842 0.00082
La4 0.00712 0.01401 0.00103
Ce1 0.00053 -0.00339 -0.00020
Ce2 0.00091 0.00110 0.00128
Pb1 0.00105 -0.00322 0.00050
Pb2 0.00016 -0.00198 0.00111
Pb3 0.00071 -0.00225 0.00068
Pb4 -0.00203 0.00383 0.00120
Pb5 0.00113 -0.00526 -0.00140
Pb6 -0.00201 0.00165 0.00034

Br26 moved by -0.00008 -0.01500 0.00000
Zn1 -0.00220 0.00029 -0.00366
Zn2 0.00184 -0.00036 -0.00164
Zn3 -0.00053 -0.00219 -0.00104
Zn4 0.00191 -0.00067 0.00153
Zn5 -0.00243 -0.00125 -0.00128
Zn6 0.00772 -0.04455 -0.01888
Br1 0.00040 -0.00017 -0.00078
Br2 0.00007 0.00051 0.00054
Br3 0.00131 0.00014 -0.00082
Br4 0.00025 -0.00036 -0.00075
Br5 0.00393 -0.00341 0.00607
Br6 0.00035 -0.00072 -0.00082
Br7 0.00013 0.00106 -0.00031
Br8 -0.00068 0.00103 0.00151
Br9 -0.00031 0.00075 0.00069
Br10 -0.00054 0.00059 0.00049
Br11 0.00021 -0.00183 -0.00015
Br12 0.00302 -0.00247 -0.00043
Br13 -0.00083 -0.00152 0.00073
Br14 0.00068 -0.00093 0.00024
Br15 -0.00149 -0.00011 0.00028
Br16 -0.00070 -0.00022 0.00407
Br17 -0.00251 0.00028 -0.00018
Br18 0.00057 -0.00128 -0.00003
Br19 -0.00096 0.00049 0.00093
Br20 -0.00115 0.00136 -0.00120
Br21 -0.00010 0.00060 -0.00018
Br22 0.00067 0.00117 0.00314
Br23 0.00092 0.00147 0.00001
Br24 0.00287 -0.01406 -0.00612
Br25 0.00000 -0.00830 -0.01198
Br26 0.00579 0.09636 0.02819
Br27 -0.00345 0.00079 -0.00112
Br28 0.00130 0.00051 -0.00131
Br29 -0.00071 -0.00233 0.00205
Br30 -0.00013 0.00232 -0.00010
Br31 0.00191 0.00184 -0.00190
Br32 -0.00111 0.00050 -0.00319
Br33 0.00016 0.00173 -0.00086
Br34 -0.00081 0.00211 -0.00027
Br35 -0.00078 -0.00116 -0.00021
Br36 -0.00495 -0.01265 0.00422
Br37 -0.00004 -0.00166 0.00149
Br38 0.00068 0.00074 -0.00090
Br39 -0.00126 -0.00226 -0.00121
Br40 -0.00070 -0.00082 -0.00013
Br41 -0.00035 0.00308 -0.00101
Br42 0.00024 -0.00091 -0.00011
La1 0.00129 -0.00109 0.00149
La2 -0.00117 0.00044 0.00140
La3 0.00003 0.00449 -0.00073
La4 -0.00839 -0.01205 -0.00028
Ce1 0.00038 -0.00288 0.00067
Ce2 0.00109 0.00228 -0.00113
Pb1 0.00088 0.00150 0.00044
Pb2 0.00045 0.00058 -0.00178
Pb3 0.00041 -0.00073 0.00343
Pb4 -0.00243 -0.00542 -0.00013
Pb5 0.00155 0.00136 0.00320
Pb6 -0.00232 -0.00202 -0.00016

Br26 moved by 0.00318 0.00567 0.01352
Zn1 -0.00081 -0.00096 0.00128
Zn2 0.00196 -0.00060 -0.00134
Zn3 -0.00051 -0.00134 -0.00129
Zn4 0.00179 0.00037 0.00095
Zn5 -0.00319 -0.00145 -0.00098
Zn6 -0.00390 0.03698 0.01551
Br1 -0.00059 -0.00017 0.00347
Br2 -0.00009 0.00013 0.00067
Br3 0.00179 -0.00032 -0.00150
Br4 0.00042 -0.00016 -0.00062
Br5 0.00246 -0.00358 0.00259
Br6 -0.00019 0.00202 -0.00134
Br7 0.00027 0.00107 0.00011
Br8 -0.00069 0.00109 0.00180
Br9 -0.00037 0.00094 0.00201
Br10 -0.00049 0.00112 0.00015
Br11 0.00028 -0.00154 0.00059
Br12 0.00314 -0.00279 -0.00044
Br13 -0.00072 -0.00102 0.00082
Br14 0.00135 0.00031 0.00094
Br15 -0.00179 0.00101 0.00004
Br16 -0.00072 -0.00032 0.00033
Br17 -0.00241 -0.00004 -0.00036
Br18 0.00007 0.00036 -0.00163
Br19 -0.00118 0.00028 0.00058
Br20 -0.00114 0.00107 0.00077
Br21 -0.00139 0.00112 -0.00014
Br22 0.00098 0.00104 0.00333
Br23 0.00178 0.00206 0.00026
Br24 0.00017 0.01066 0.00084
Br25 -0.00049 0.00664 0.01521
Br26 -0.00538 -0.06255 -0.04121
Br27 -0.00347 0.00112 -0.00105
Br28 0.00123 0.00033 -0.00030
Br29 0.00093 0.00001 -0.00060
Br30 0.00016 0.00073 0.00071
Br31 -0.00181 -0.00107 -0.00210
Br32 0.00092 0.00076 0.00128
Br33 0.00428 0.00104 0.00005
Br34 -0.00066 0.00237 -0.00043
Br35 -0.00041 0.00076 -0.00045
Br36 0.00502 0.00730 -0.00120
Br37 -0.00109 0.00183 0.00042
Br38 0.00003 0.00078 0.00089
Br39 -0.00104 0.00196 -0.00037
Br40 -0.00081 -0.00111 -0.00016
Br41 0.00024 0.00277 -0.00088
Br42 0.00045 0.00048 -0.00067
La1 0.00076 -0.00241 -0.00160
La2 -0.00050 0.00168 0.00019
La3 0.00144 -0.00522 0.00129
La4 0.00135 0.00617 0.00252
Ce1 0.00059 -0.00333 -0.00016
Ce2 0.00076 0.00139 0.00028
Pb1 0.00085 -0.00199 0.00081
Pb2 0.00038 -0.00078 0.00007
Pb3 0.00078 -0.00204 0.00092
Pb4 0.00044 0.00027 0.00153
Pb5 0.00100 -0.00561 -0.00146
Pb6 -0.00222 0.00040 -0.00098

Br26 moved by -0.00318 -0.00567 -0.01352
Zn1 -0.00270 -0.00057 -0.00211
Zn2 0.00200 -0.00065 -0.00141
Zn3 -0.00040 -0.00210 -0.00067
Zn4 0.00189 -0.00050 0.00178
Zn5 -0.00161 -0.00076 -0.00224
Zn6 0.00527 -0.03738 -0.01552
Br1 0.00114 -0.00082 -0.00288
Br2 0.00012 0.00051 -0.00011
Br3 0.00164 -0.00008 -0.00109
Br4 0.00035 -0.00016 -0.00121
Br5 0.00005 0.00220 -0.00245
Br6 0.00030 0.00018 -0.00097
Br7 0.00010 0.00102 -0.00028
Br8 -0.00074 0.00112 0.00134
Br9 -0.00055 0.00079 0.00137
Br10 -0.00050 0.00079 0.00046
Br11 0.00023 -0.00181 -0.00024
Br12 0.00313 -0.00250 -0.00055
Br13 -0.00083 -0.00129 0.00084
Br14 0.00081 -0.00057 0.00053
Br15 -0.00172 -0.00006 0.00020
Br16 0.00140 0.00169 0.00095
Br17 -0.00249 0.00022 -0.00024
Br18 0.00006 0.00009 -0.00071
Br19 -0.00104 0.00042 0.00064
Br20 -0.00117 0.00135 -0.00133
Br21 -0.00006 0.00063 -0.00014
Br22 0.00057 0.00102 0.00311
Br23 0.00095 0.00144 -0.00022
Br24 0.00245 -0.00984 -0.00425
Br25 0.00042 -0.01080 -0.01591
Br26 0.00894 0.06196 0.04083
Br27 -0.00347 0.00094 -0.00117
Br28 0.00135 0.00047 -0.00138
Br29 -0.00129 -0.00145 0.00103
Br30 0.00036 0.00154 0.00006
Br31 -0.00059 0.00125 -0.00019
Br32 -0.00144 -0.00017 -0.00281
Br33 -0.00290 0.00080 -0.00194
Br34 -0.00083 0.00213 -0.00005
Br35 -0.00059 -0.00047 -0.00025
Br36 -0.00100 -0.00557 0.00348
Br37 -0.00034 -0.00070 0.00157
Br38 0.00066 0.00060 -0.00098
Br39 -0.00186 0.00044 -0.00090
Br40 -0.00088 -0.00089 -0.00022
Br41 -0.00031 0.00301 -0.00101
Br42 0.00031 -0.00065 0.00015
La1 0.00145 -0.00115 0.00134
La2 -0.00149 0.00093 0.00165
La3 0.00001 0.00127 -0.00120
La4 -0.00323 -0.00470 -0.00177
Ce1 0.00031 -0.00293 0.00063
Ce2 0.00124 0.00201 -0.00015
Pb1 0.00109 0.00029 0.00013
Pb2 0.00023 -0.00062 -0.00075
Pb3 0.00034 -0.00096 0.00321
Pb4 -0.00466 -0.00201 -0.00043
Pb5 0.00168 0.00176 0.00328
Pb6 -0.00212 -0.00076 0.00116

Br27 moved by 0.01500 0.00001 -0.00003
Zn1 -0.00276 -0.00107 0.00013
Zn2 0.02859 -0.03251 0.00503
Zn3 0.00147 -0.00137 0.00225
Zn4 0.00211 0.00022 -0.00020
Zn5 -0.00231 -0.00098 -0.00188
Zn6 0.00029 0.00086 0.00037
Br1 0.00076 -0.00096 0.00034
Br2 0.00020 0.00004 -0.00007
Br3 0.00315 0.00309 -0.00140
Br4 0.00033 -0.00033 -0.00064
Br5 0.00170 -0.00055 0.00012
Br6 0.00071 0.00127 -0.00160
Br7 0.00664 0.00050 0.00031
Br8 0.01893 -0.00118 -0.00616
Br9 -0.00194 -0.00273 0.00102
Br10 -0.00053 0.00097 0.00047
Br11 0.00569 -0.00121 0.00499
Br12 0.00313 -0.00233 -0.00032
Br13 -0.00001 -0.00369 0.00512
Br14 0.00252 0.00030 0.00355
Br15 -0.00181 0.00057 0.00006
Br16 0.00030 0.00063 0.00084
Br17 -0.00210 -0.00017 -0.00086
Br18 0.00010 0.00017 -0.00155
Br19 -0.00199 0.00000 0.00009
Br20 -0.00060 0.00250 -0.00284
Br21 -0.00093 0.00087 -0.00009
Br22 0.00077 0.00100 0.00344
Br23 0.00154 0.00161 -0.00006
Br24 0.00188 0.00015 -0.00234
Br25 -0.00002 -0.00198 -0.00031
Br26 0.00210 -0.00136 -0.00050
Br27 -0.08268 0.02226 -0.00431
Br28 0.00148 -0.00041 0.00017
Br29 -0.00052 -0.00063 0.00026
Br30 0.00022 0.00076 0.00005
Br31 -0.00125 0.00002 -0.00100
Br32 0.00019 0.00140 0.00026
Br33 0.00064 0.00082 -0.00102
Br34 -0.00082 0.00210 0.00025
Br35 -0.00045 0.00020 -0.00309
Br36 0.00218 0.00094 0.00095
Br37 -0.00055 0.00050 0.00121
Br38 -0.00030 0.00194 -0.00067
Br39 -0.00121 0.00128 -0.00070
Br40 -0.00110 -0.00121 0.00039
Br41 0.00020 0.00248 -0.00071
Br42 0.00049 0.00008 -0.00064
La1 0.02178 0.01107 -0.00121
La2 0.00046 0.00152 0.00018
La3 -0.00041 -0.00213 0.00080
La4 -0.00144 0.00049 -0.00039
Ce1 0.00027 -0.00284 -0.00078
Ce2 0.00073 0.00195 0.00057
Pb1 0.00245 -0.00146 -0.00077
Pb2 0.00047 -0.00073 -0.00059
Pb3 -0.00436 0.00036 0.00072
Pb4 -0.00226 -0.00064 0.00125
Pb5 0.00091 -0.00242 0.00145
Pb6 -0.00303 -0.00001 0.00009

Br27 moved by -0.01500 -0.00001 0.00003
Zn1 -0.00076 -0.00048 -0.00096
Zn2 -0.02543 0.03304 -0.00820
Zn3 -0.00243 -0.00207 -0.00416
Zn4 0.00159 -0.00033 0.00290
Zn5 -0.00250 -0.00122 -0.00134
Zn6 0.00073 0.00090 0.00002
Br1 -0.00018 -0.00007 0.00013
Br2 -0.00017 0.00061 0.00062
Br3 0.00027 -0.00344 -0.00118
Br4 0.00045 0.00000 -0.00119
Br5 0.00079 -0.00078 0.00000
Br6 -0.00056 0.00094 -0.00074
Br7 -0.00614 0.00157 -0.00045
Br8 -0.02088 0.00352 0.00946
Br9 0.00098 0.00448 0.00237
Br10 -0.00045 0.00093 0.00014
Br11 -0.00502 -0.00212 -0.00447
Br12 0.00314 -0.00296 -0.00067
Br13 -0.00150 0.00139 -0.00339
Br14 -0.00038 -0.00056 -0.00211
Br15 -0.00168 0.00038 0.00019
Br16 0.00037 0.00074 0.00044
Br17 -0.00279 0.00034 0.00026
Br18 0.00002 0.00030 -0.00081
Br19 -0.00023 0.00065 0.00106
Br20 -0.00170 -0.00007 0.00229
Br21 -0.00052 0.00088 -0.00019
Br22 0.00078 0.00106 0.00300
Br23 0.00121 0.00189 0.00009
Br24 0.00076 0.00039 -0.00113
Br25 -0.00009 -0.00199 -0.00002
Br26 0.00179 -0.00131 -0.00045
Br27 0.07759 -0.02107 0.00216
Br28 0.00110 0.00119 -0.00183
Br29 0.00012 -0.00080 0.00016
Br30 0.00030 0.00150 0.00072
Br31 -0.00112 0.00015 -0.00130
Br32 -0.00075 -0.00084 -0.00184
Br33 0.00083 0.00103 -0.00083
Br34 -0.00068 0.00240 -0.00072
Br35 -0.00057 0.00010 0.00239
Br36 0.00187 0.00083 0.00129
Br37 -0.00088 0.00063 0.00078
Br38 0.00100 -0.00058 0.00059
Br39 -0.00167 0.00110 -0.00056
Br40 -0.00058 -0.00086 -0.00078
Br41 -0.00026 0.00329 -0.00118
Br42 0.00027 -0.00025 0.00010
La1 -0.02037 -0.01559 0.00106
La2 -0.00242 0.00112 0.00166
La3 0.00186 -0.00181 -0.00071
La4 -0.00046 0.00096 0.00118
Ce1 0.00063 -0.00340 0.00125
Ce2 0.00123 0.00148 -0.00039
Pb1 -0.00052 -0.00029 0.00167
Pb2 0.00015 -0.00065 -0.00006
Pb3 0.00543 -0.00336 0.00339
Pb4 -0.00197 -0.00109 -0.00017
Pb5 0.00176 -0.00148 0.00035
Pb6 -0.00134 -0.00033 0.00009

Br27 moved by 0.00008 0.01500 0.00000
Zn1 -0.00252 -0.00017 0.00047
Zn2 -0.02092 0.03561 -0.00885
Zn3 -0.00082 0.00017 -0.00302
Zn4 0.00180 0.00029 0.00173
Zn5 -0.00254 -0.00142 -0.00115
Zn6 0.00053 0.00032 0.00060
Br1 -0.00014 0.00057 0.00002
Br2 0.00010 0.00066 0.00040
Br3 0.00501 0.00534 -0.00153
Br4 0.00041 0.00033 -0.00110
Br5 0.00142 -0.00040 0.00023
Br6 0.00024 0.00038 -0.00110
Br7 0.00201 0.00117 -0.00158
Br8 -0.00987 -0.00190 0.00547
Br9 -0.00323 0.01557 0.00591
Br10 -0.00021 0.00110 0.00000
Br11 0.00022 -0.00256 -0.00018
Br12 0.00320 -0.00284 -0.00057
Br13 -0.00509 0.00253 -0.00977
Br14 0.00191 -0.00123 0.00349
Br15 -0.00193 0.00076 0.00011
Br16 0.00032 0.00071 0.00109
Br17 -0.00256 -0.00002 -0.00002
Br18 0.00005 0.00011 -0.00100
Br19 -0.00111 0.00291 0.00593
Br20 0.00030 0.00100 -0.00337
Br21 -0.00087 0.00105 -0.00030
Br22 0.00078 0.00100 0.00299
Br23 0.00131 0.00204 -0.00001
Br24 0.00127 0.00020 -0.00110
Br25 -0.00006 -0.00196 -0.00060
Br26 0.00189 -0.00109 -0.00047
Br27 0.01926 -0.08034 0.00524
Br28 0.00072 0.00150 -0.00211
Br29 -0.00013 -0.00099 0.00042
Br30 0.00026 0.00234 0.00074
Br31 -0.00133 0.00053 -0.00114
Br32 0.00044 0.00174 0.00063
Br33 0.00094 0.00121 -0.00068
Br34 -0.00076 0.00221 -0.00095
Br35 -0.00021 -0.00044 0.00037
Br36 0.00202 0.00089 0.00097
Br37 -0.00104 0.00041 0.00147
Br38 -0.00009 0.00296 -0.00078
Br39 -0.00185 0.00119 -0.00074
Br40 -0.00242 0.00242 -0.00040
Br41 0.00006 0.00290 -0.00112
Br42 0.00050 0.00009 -0.00067
La1 0.01002 0.01409 -0.00036
La2 -0.00094 -0.00378 0.00192
La3 0.00066 -0.00134 0.00005
La4 -0.00099 0.00043 -0.00105
Ce1 0.00064 -0.00376 0.00178
Ce2 0.00105 0.00151 -0.00015
Pb1 0.00144 0.00266 0.00210
Pb2 0.00004 -0.00177 -0.00135
Pb3 0.00276 -0.00026 0.00202
Pb4 -0.00176 -0.00138 -0.00115
Pb5 0.00115 -0.00282 0.00206
Pb6 -0.00131 -0.00242 0.00015

Br27 moved by -0.00008 -0.01500 0.00000
Zn1 -0.00100 -0.00134 -0.00129
Zn2 0.02269 -0.03456 0.00552
Zn3 -0.00010 -0.00361 0.00109
Zn4 0.00188 -0.00042 0.00103
Zn5 -0.00226 -0.00078 -0.00206
Zn6 0.00049 0.00144 -0.00021
Br1 0.00073 -0.00157 0.00044
Br2 -0.00007 -0.00002 0.00016
Br3 -0.00149 -0.00560 -0.00106
Br4 0.00037 -0.00065 -0.00072
Br5 0.00107 -0.00093 -0.00011
Br6 -0.00013 0.00181 -0.00120
Br7 -0.00169 0.00091 0.00144
Br8 0.00847 0.00408 -0.00236
Br9 0.00235 -0.01434 -0.00270
Br10 -0.00076 0.00080 0.00060
Br11 0.00024 -0.00078 0.00048
Br12 0.00307 -0.00247 -0.00043
Br13 0.00350 -0.00481 0.01132
Br14 0.00026 0.00100 -0.00202
Br15 -0.00157 0.00019 0.00013
Br16 0.00035 0.00066 0.00020
Br17 -0.00233 0.00018 -0.00059
Br18 0.00008 0.00037 -0.00136
Br19 -0.00111 -0.00221 -0.00464
Br20 -0.00262 0.00144 0.00284
Br21 -0.00057 0.00071 0.00002
Br22 0.00077 0.00106 0.00344
Br23 0.00144 0.00146 0.00005
Br24 0.00136 0.00035 -0.00235
Br25 -0.00004 -0.00202 0.00028
Br26 0.00201 -0.00158 -0.00049
Br27 -0.02333 0.08115 -0.00675
Br28 0.00189 -0.00073 0.00044
Br29 -0.00028 -0.00044 0.00000
Br30 0.00026 -0.00009 0.00002
Br31 -0.00104 -0.00035 -0.00116
Br32 -0.00100 -0.00118 -0.00221
Br33 0.00053 0.00064 -0.00117
Br34 -0.00074 0.00228 0.00047
Br35 -0.00079 0.00074 -0.00103
Br36 0.00203 0.00088 0.00128
Br37 -0.00040 0.00072 0.00053
Br38 0.00077 -0.00159 0.00070
Br39 -0.00104 0.00119 -0.00052
Br40 0.00068 -0.00434 0.00003
Br41 -0.00013 0.00289 -0.00078
Br42 0.00025 -0.00027 0.00013
La1 -0.00857 -0.01834 0.00014
La2 -0.00106 0.00641 -0.00011
La3 0.00081 -0.00260 0.00000
La4 -0.00090 0.00102 0.00184
Ce1 0.00025 -0.00249 -0.00130
Ce2 0.00091 0.00195 0.00033
Pb1 0.00047 -0.00437 -0.00117
Pb2 0.00056 0.00036 0.00067
Pb3 -0.00156 -0.00283 0.00213
Pb4 -0.00248 -0.00036 0.00225
Pb5 0.00153 -0.00108 -0.00026
Pb6 -0.00302 0.00206 0.00002

Br27 moved by 0.00318 0.00567 0.01352
Zn1 -0.00209 -0.00065 0.00006
Zn2 0.00452 -0.00214 -0.00145
Zn3 0.00028 -0.00145 -0.00124
Zn4 0.00201 0.00024 0.00092
Zn5 -0.00245 -0.00101 -0.00185
Zn6 0.00040 0.00092 0.00003
Br1 0.00017 -0.00029 0.00013
Br2 0.00008 0.00044 0.00020
Br3 0.00304 0.00214 -0.00165
Br4 0.00038 0.00000 -0.00102
Br5 0.00135 -0.00060 0.00003
Br6 0.00017 0.00095 -0.00136
Br7 0.00221 0.00094 -0.00046
Br8 -0.00333 0.00031 0.00031
Br9 -0.00202 0.00857 0.00291
Br10 -0.00036 0.00117 0.00056
Br11 0.00413 -0.00163 0.00280
Br12 0.00318 -0.00260 -0.00046
Br13 0.00030 -0.00380 0.00423
Br14 0.00304 0.00061 0.00304
Br15 -0.00201 0.00063 0.00015
Br16 0.00030 0.00063 0.00130
Br17 -0.00253 0.00014 -0.00024
Br18 0.00004 0.00026 -0.00086
Br19 -0.00130 0.00527 0.00864
Br20 -0.00270 -0.00060 0.00102
Br21 -0.00065 0.00095 -0.00013
Br22 0.00077 0.00099 0.00333
Br23 0.00131 0.00181 0.00000
Br24 0.00156 0.00033 -0.00173
Br25 -0.00005 -0.00200 0.00001
Br26 0.00195 -0.00124 -0.00042
Br27 -0.01536 -0.01930 -0.02297
Br28 0.00131 0.00038 -0.00087
Br29 -0.00021 -0.00065 0.00031
Br30 0.00023 0.00142 0.00037
Br31 -0.00119 0.00004 -0.00103
Br32 -0.00008 0.00079 -0.00053
Br33 0.00077 0.00100 -0.00079
Br34 -0.00080 0.00206 0.00009
Br35 -0.00246 0.00068 0.00459
Br36 0.00209 0.00086 0.00101
Br37 -0.00088 0.00068 0.00169
Br38 0.00003 0.00171 -0.00054
Br39 -0.00134 0.00106 -0.00060
Br40 -0.00142 0.00074 -0.00011
Br41 -0.00002 0.00271 -0.00088
Br42 0.00032 -0.00019 0.00008
La1 0.00846 0.00657 0.00255
La2 -0.00079 -0.00024 0.00164
La3 0.00117 -0.00165 -0.00023
La4 -0.00125 0.00025 -0.00058
Ce1 0.00041 -0.00324 0.00010
Ce2 0.00112 0.00153 -0.00023
Pb1 0.00114 -0.00067 -0.00086
Pb2 0.00003 -0.00191 -0.00191
Pb3 -0.00049 -0.00043 0.00174
Pb4 -0.00196 -0.00111 0.00007
Pb5 0.00148 -0.00158 0.00068
Pb6 -0.00200 -0.00084 0.00038

Br27 moved by -0.00318 -0.00567 -0.01352
Zn1 -0.00143 -0.00087 -0.00089
Zn2 -0.00029 0.00053 -0.00122
Zn3 -0.00121 -0.00199 -0.00070
Zn4 0.00169 -0.00036 0.00183
Zn5 -0.00236 -0.00120 -0.00136
Zn6 0.00062 0.00083 0.00036
Br1 0.00041 -0.00071 0.00033
Br2 -0.00004 0.00021 0.00035
Br3 0.00040 -0.00252 -0.00095
Br4 0.00040 -0.00032 -0.00081
Br5 0.00113 -0.00073 0.00009
Br6 -0.00006 0.00124 -0.00095
Br7 -0.00184 0.00115 0.00029
Br8 0.00196 0.00189 0.00279
Br9 0.00111 -0.00700 0.00047
Br10 -0.00063 0.00074 0.00005
Br11 -0.00352 -0.00172 -0.00240
Br12 0.00309 -0.00270 -0.00054
Br13 -0.00185 0.00151 -0.00257
Br14 -0.00094 -0.00089 -0.00161
Br15 -0.00150 0.00033 0.00009
Br16 0.00037 0.00074 0.00000
Br17 -0.00237 0.00003 -0.00036
Br18 0.00009 0.00020 -0.00150
Br19 -0.00095 -0.00439 -0.00713
Br20 0.00037 0.00300 -0.00156
Br21 -0.00080 0.00081 -0.00014
Br22 0.00078 0.00107 0.00311
Br23 0.00142 0.00171 0.00004
Br24 0.00107 0.00021 -0.00172
Br25 -0.00006 -0.00198 -0.00033
Br26 0.00194 -0.00143 -0.00053
Br27 0.00811 0.02179 0.02048
Br28 0.00128 0.00043 -0.00082
Br29 -0.00019 -0.00078 0.00011
Br30 0.00028 0.00084 0.00040
Br31 -0.00118 0.00014 -0.00127
Br32 -0.00047 -0.00021 -0.00103
Br33 0.00071 0.00085 -0.00106
Br34 -0.00069 0.00243 -0.00057
Br35 0.00154 -0.00040 -0.00547
Br36 0.00196 0.00091 0.00124
Br37 -0.00055 0.00045 0.00031
Br38 0.00065 -0.00033 0.00046
Br39 -0.00155 0.00132 -0.00066
Br40 -0.00027 -0.00273 -0.00027
Br41 -0.00006 0.00308 -0.00102
Br42 0.00043 0.00002 -0.00062
La1 -0.00632 -0.01020 -0.00270
La2 -0.00120 0.00285 0.00019
La3 0.00029 -0.00230 0.00028
La4 -0.00064 0.00120 0.00135
Ce1 0.00051 -0.00303 0.00037
Ce2 0.00087 0.00186 0.00042
Pb1 0.00078 -0.00105 0.00178
Pb2 0.00057 0.00049 0.00122
Pb3 0.00155 -0.00256 0.00240
Pb4 -0.00227 -0.00062 0.00099
Pb5 0.00120 -0.00232 0.00113
Pb6 -0.00234 0.00047 -0.00020

Br28 moved by 0.01500 0.00001 -0.00003
Zn1 -0.00125 -0.00181 -0.00072
Zn2 0.00171 -0.00069 -0.00160
Zn3 -0.00059 -0.00073 -0.00106
Zn4 0.00244 -0.00064 0.00092
Zn5 -0.00229 -0.00151 -0.00155
Zn6 0.00046 0.00077 0.00032
Br1 0.00128 -0.00314 -0.00241
Br2 0.00007 0.00048 -0.00005
Br3 0.00117 0.00046 -0.00102
Br4 -0.00095 0.00106 -0.00203
Br5 0.00154 -0.00020 0.00041
Br6 0.00063 0.00385 -0.00287
Br7 0.00228 0.00116 -0.00057
Br8 -0.00064 0.00110 0.00171
Br9 0.00014 0.00086 0.00744
Br10 -0.00038 0.00008 0.00061
Br11 0.00072 -0.00002 0.00004
Br12 0.00306 -0.00252 -0.00046
Br13 -0.00072 -0.00112 0.00121
Br14 0.00123 -0.00025 0.00103
Br15 -0.00150 0.00048 0.00003
Br16 0.00037 0.00076 0.00053
Br17 -0.00212 -0.00022 -0.00053
Br18 -0.00003 0.00008 -0.00116
Br19 -0.00118 0.00022 0.00050
Br20 0.00282 -0.00135 -0.00153
Br21 -0.00110 0.00118 -0.00093
Br22 0.00024 0.00107 0.00300
Br23 0.00282 0.00051 0.00057
Br24 0.00197 -0.00010 -0.00299
Br25 0.00001 -0.00205 -0.00031
Br26 0.00190 -0.00134 -0.00053
Br27 -0.00328 0.00045 -0.00090
Br28 -0.03256 -0.00330 -0.00335
Br29 -0.00010 -0.00077 0.00033
Br30 0.00015 0.00109 0.00127
Br31 -0.00120 0.00013 -0.00113
Br32 -0.00005 0.00028 -0.00056
Br33 0.00082 0.00116 -0.00067
Br34 -0.00066 0.00263 0.00070
Br35 -0.00074 0.00008 -0.00032
Br36 0.00194 0.00108 0.00098
Br37 -0.00056 0.00054 0.00085
Br38 0.01010 0.00479 0.00127
Br39 -0.00133 0.00131 -0.00077
Br40 -0.00048 -0.00060 -0.00015
Br41 0.00157 0.00376 0.00076
Br42 0.00053 0.00004 -0.00051
La1 -0.00211 -0.00062 -0.00157
La2 0.00060 -0.00223 -0.00189
La3 0.00091 -0.00198 0.00104
La4 -0.00149 0.00096 0.00042
Ce1 0.00781 -0.00774 0.01494
Ce2 0.00070 0.00241 0.00016
Pb1 0.00112 -0.00077 0.00018
Pb2 0.00026 -0.00086 0.00017
Pb3 0.00913 0.00549 -0.00858
Pb4 -0.00147 -0.00091 -0.00050
Pb5 -0.00003 -0.00215 0.00198
Pb6 -0.00367 -0.00069 -0.00018

Br28 moved by -0.01500 -0.00001 0.00003
Zn1 -0.00226 0.00029 -0.00011
Zn2 0.00226 -0.00056 -0.00115
Zn3 -0.00033 -0.00273 -0.00089
Zn4 0.00125 0.00052 0.00182
Zn5 -0.00252 -0.00070 -0.00165
Zn6 0.00055 0.00098 0.00007
Br1 -0.00071 0.00211 0.00284
Br2 -0.00003 0.00016 0.00061
Br3 0.00225 -0.00086 -0.00157
Br4 0.00175 -0.00131 0.00017
Br5 0.00094 -0.00114 -0.00030
Br6 -0.00051 -0.00166 0.00057
Br7 -0.00186 0.00095 0.00038
Br8 -0.00079 0.00112 0.00142
Br9 -0.00105 0.00086 -0.00409
Br10 -0.00063 0.00185 0.00000
Br11 -0.00022 -0.00330 0.00031
Br12 0.00321 -0.00277 -0.00054
Br13 -0.00082 -0.00119 0.00044
Br14 0.00093 -0.00001 0.00044
Br15 -0.00200 0.00047 0.00022
Br16 0.00030 0.00061 0.00076
Br17 -0.00279 0.00040 -0.00006
Br18 0.00015 0.00038 -0.00120
Br19 -0.00104 0.00047 0.00073
Br20 -0.00527 0.00388 0.00103
Br21 -0.00035 0.00057 0.00066
Br22 0.00131 0.00098 0.00341
Br23 -0.00005 0.00297 -0.00050
Br24 0.00066 0.00065 -0.00045
Br25 -0.00012 -0.00192 -0.00001
Br26 0.00199 -0.00133 -0.00042
Br27 -0.00366 0.00162 -0.00132
Br28 0.03558 0.00391 0.00198
Br29 -0.00030 -0.00067 0.00009
Br30 0.00036 0.00118 -0.00049
Br31 -0.00117 0.00004 -0.00117
Br32 -0.00051 0.00029 -0.00101
Br33 0.00065 0.00068 -0.00118
Br34 -0.00084 0.00186 -0.00121
Br35 -0.00025 0.00022 -0.00038
Br36 0.00210 0.00069 0.00127
Br37 -0.00087 0.00059 0.00114
Br38 -0.00974 -0.00359 -0.00141
Br39 -0.00156 0.00107 -0.00049
Br40 -0.00121 -0.00140 -0.00024
Br41 -0.00160 0.00204 -0.00260
Br42 0.00023 -0.00021 -0.00003
La1 0.00436 -0.00294 0.00134
La2 -0.00263 0.00483 0.00370
La3 0.00054 -0.00196 -0.00098
La4 -0.00040 0.00050 0.00036
Ce1 -0.00706 0.00147 -0.01438
Ce2 0.00129 0.00098 0.00001
Pb1 0.00080 -0.00094 0.00078
Pb2 0.00034 -0.00055 -0.00084
Pb3 -0.00795 -0.00825 0.01237
Pb4 -0.00276 -0.00082 0.00158
Pb5 0.00272 -0.00174 -0.00018
Pb6 -0.00065 0.00033 0.00037

Br28 moved by 0.00008 0.01500 0.00000
Zn1 -0.00103 -0.00254 -0.00073
Zn2 0.00231 -0.00188 -0.00137
Zn3 -0.00082 -0.00226 -0.00126
Zn4 0.00130 -0.00067 -0.00099
Zn5 -0.00305 -0.00027 -0.00249
Zn6 0.00045 0.00079 0.00039
Br1 -0.00267 0.00078 0.00359
Br2 0.00006 0.00074 0.00035
Br3 0.00096 0.00086 -0.00087
Br4 0.00146 0.01298 -0.00598
Br5 0.00152 0.00011 0.00049
Br6 0.00059 0.00490 -0.00357
Br7 0.00226 0.00028 0.00054
Br8 -0.00071 0.00133 0.00169
Br9 -0.00053 -0.00083 0.00103
Br10 -0.00055 0.00169 -0.00014
Br11 0.00288 0.00314 0.00033
Br12 0.00304 -0.00183 -0.00021
Br13 -0.00084 -0.00098 0.00049
Br14 0.00121 -0.00003 0.00038
Br15 -0.00163 0.00058 0.00007
Br16 0.00057 0.00129 -0.00009
Br17 -0.00255 0.00041 -0.00014
Br18 -0.00014 0.00024 -0.00159
Br19 -0.00072 0.00065 0.00082
Br20 -0.00340 0.00210 0.00075
Br21 0.00081 0.00105 -0.00084
Br22 0.00132 0.00162 0.00714
Br23 -0.00007 0.00269 -0.00004
Br24 0.00238 -0.00030 -0.00400
Br25 0.00003 -0.00216 -0.00038
Br26 0.00193 -0.00145 -0.00050
Br27 -0.00428 0.00216 -0.00142
Br28 -0.00252 -0.03713 0.02174
Br29 -0.00017 -0.00065 0.00009
Br30 0.00023 0.00075 0.00182
Br31 -0.00119 0.00003 -0.00095
Br32 -0.00031 0.00003 -0.00068
Br33 0.00073 0.00080 -0.00089
Br34 -0.00068 0.00128 -0.00252
Br35 -0.00086 0.00022 -0.00055
Br36 0.00187 0.00117 0.00082
Br37 -0.00044 0.00057 0.00052
Br38 0.00485 0.00109 0.00068
Br39 -0.00128 0.00137 -0.00087
Br40 -0.00027 -0.00022 -0.00018
Br41 0.00049 0.00184 0.00029
Br42 0.00026 0.00001 -0.00073
La1 0.00136 -0.00106 0.00032
La2 -0.00201 0.00225 -0.00277
La3 0.00090 -0.00230 0.00208
La4 -0.00150 0.00116 0.00110
Ce1 -0.00354 0.00621 -0.01182
Ce2 0.00134 0.00054 0.00051
Pb1 0.00089 -0.00129 0.00144
Pb2 -0.00083 -0.00260 0.00131
Pb3 0.00369 0.00232 -0.00327
Pb4 -0.00182 -0.00014 0.00066
Pb5 0.00064 -0.00075 0.00089
Pb6 -0.00192 -0.00069 -0.00051

Br28 moved by -0.00008 -0.01500 0.00000
Zn1 -0.00249 0.00101 -0.00010
Zn2 0.00166 0.00062 -0.00138
Zn3 -0.00010 -0.00117 -0.00070
Zn4 0.00239 0.00057 0.00371
Zn5 -0.00177 -0.00193 -0.00072
Zn6 0.00056 0.00096 0.00001
Br1 0.00327 -0.00178 -0.00316
Br2 -0.00003 -0.00008 0.00020
Br3 0.00247 -0.00126 -0.00172
Br4 -0.00070 -0.01372 0.00433
Br5 0.00097 -0.00144 -0.00037
Br6 -0.00047 -0.00269 0.00125
Br7 -0.00188 0.00180 -0.00069
Br8 -0.00072 0.00088 0.00144
Br9 -0.00038 0.00256 0.00242
Br10 -0.00044 0.00026 0.00072
Br11 -0.00228 -0.00631 0.00001
Br12 0.00324 -0.00347 -0.00078
Br13 -0.00071 -0.00134 0.00117
Br14 0.00095 -0.00022 0.00109
Br15 -0.00187 0.00038 0.00017
Br16 0.00010 0.00007 0.00138
Br17 -0.00236 -0.00024 -0.00045
Br18 0.00026 0.00023 -0.00077
Br19 -0.00150 0.00004 0.00040
Br20 0.00106 0.00031 -0.00129
Br21 -0.00224 0.00070 0.00056
Br22 0.00022 0.00045 -0.00066
Br23 0.00281 0.00082 0.00008
Br24 0.00026 0.00084 0.00054
Br25 -0.00014 -0.00182 0.00005
Br26 0.00196 -0.00122 -0.00045
Br27 -0.00268 -0.00007 -0.00081
Br28 0.00494 0.03833 -0.02339
Br29 -0.00023 -0.00078 0.00034
Br30 0.00029 0.00152 -0.00107
Br31 -0.00118 0.00015 -0.00135
Br32 -0.00025 0.00054 -0.00088
Br33 0.00074 0.00105 -0.00096
Br34 -0.00082 0.00321 0.00203
Br35 -0.00013 0.00008 -0.00015
Br36 0.00217 0.00060 0.00143
Br37 -0.00100 0.00057 0.00147
Br38 -0.00419 0.00030 -0.00076
Br39 -0.00161 0.00101 -0.00040
Br40 -0.00144 -0.00178 -0.00020
Br41 -0.00056 0.00393 -0.00219
Br42 0.00050 -0.00018 0.00019
La1 0.00085 -0.00249 -0.00058
La2 -0.00009 0.00008 0.00442
La3 0.00055 -0.00164 -0.00200
La4 -0.00039 0.00029 -0.00032
Ce1 0.00452 -0.01245 0.01252
Ce2 0.00064 0.00287 -0.00034
Pb1 0.00104 -0.00042 -0.00049
Pb2 0.00145 0.00119 -0.00200
Pb3 -0.00245 -0.00528 0.00717
Pb4 -0.00241 -0.00159 0.00042
Pb5 0.00204 -0.00314 0.00092
Pb6 -0.00242 0.00031 0.00069

Br28 moved by 0.00318 0.00567 0.01352
Zn1 -0.00224 0.00024 -0.00094
Zn2 0.00144 -0.00053 -0.00185
Zn3 -0.00041 -0.00169 -0.00016
Zn4 0.00139 -0.00286 0.00273
Zn5 -0.00344 -0.00191 -0.00419
Zn6 0.00079 0.00081 -0.00093
Br1 -0.00440 0.00334 0.00418
Br2 0.00025 0.00053 -0.00089
Br3 0.00134 0.00058 -0.00124
Br4 -0.00065 -0.00035 -0.00508
Br5 0.00078 -0.00084 -0.00002
Br6 -0.00062 -0.00267 0.00162
Br7 -0.00110 0.00170 -0.00114
Br8 -0.00055 0.00113 0.00107
Br9 0.00322 0.00057 0.01359
Br10 -0.00002 -0.00304 0.00199
Br11 0.00137 0.00025 -0.00260
Br12 0.00328 -0.00251 -0.00079
Br13 -0.00071 -0.00102 0.00171
Br14 0.00095 -0.00054 0.00164
Br15 -0.00169 0.00032 -0.00001
Br16 0.00021 0.00088 0.00130
Br17 -0.00223 0.00008 -0.00056
Br18 0.00024 -0.00004 -0.00011
Br19 -0.00131 0.00009 0.00020
Br20 -0.00177 0.00148 -0.00129
Br21 -0.00403 0.00006 0.00102
Br22 0.00169 0.00485 0.01022
Br23 0.00388 0.00011 -0.00124
Br24 0.00039 0.00063 0.00040
Br25 -0.00001 -0.00191 0.00053
Br26 0.00169 -0.00095 -0.00008
Br27 -0.00283 0.00017 -0.00093
Br28 -0.01005 0.00612 -0.06129
Br29 0.00001 -0.00095 0.00078
Br30 0.00021 0.00096 0.00220
Br31 -0.00182 0.00077 -0.00010
Br32 -0.00007 0.00042 -0.00049
Br33 0.00164 0.00200 0.00038
Br34 -0.00080 0.00311 0.00346
Br35 -0.00005 -0.00009 0.00009
Br36 0.00210 0.00071 0.00190
Br37 -0.00094 0.00049 0.00154
Br38 0.00572 0.00244 -0.00091
Br39 -0.00169 0.00094 -0.00018
Br40 -0.00018 -0.00018 -0.00025
Br41 0.00317 0.00510 0.00076
Br42 0.00063 -0.00034 0.00045
La1 -0.00103 -0.00051 0.00037
La2 -0.00246 -0.00300 0.00195
La3 0.00061 -0.00153 -0.00287
La4 -0.00022 0.00002 -0.00139
Ce1 0.01035 -0.00962 0.02546
Ce2 -0.00015 0.00296 0.00042
Pb1 0.00131 0.00010 -0.00197
Pb2 0.00086 -0.00005 -0.00012
Pb3 -0.00031 -0.00195 0.00991
Pb4 -0.00177 -0.00158 -0.00280
Pb5 0.00167 -0.00210 0.00220
Pb6 -0.00163 -0.00121 0.00239

Br28 moved by -0.00318 -0.00567 -0.01352
Zn1 -0.00128 -0.00175 0.00010
Zn2 0.00251 -0.00070 -0.00090
Zn3 -0.00052 -0.00173 -0.00178
Zn4 0.00231 0.00273 0.00007
Zn5 -0.00138 -0.00030 0.00096
Zn6 0.00022 0.00094 0.00132
Br1 0.00508 -0.00442 -0.00379
Br2 -0.00022 0.00011 0.00145
Br3 0.00209 -0.00100 -0.00135
Br4 0.00144 0.00012 0.00319
Br5 0.00171 -0.00049 0.00014
Br6 0.00073 0.00484 -0.00391
Br7 0.00144 0.00038 0.00099
Br8 -0.00088 0.00108 0.00206
Br9 -0.00429 0.00118 -0.01059
Br10 -0.00093 0.00484 -0.00136
Br11 -0.00089 -0.00363 0.00293
Br12 0.00299 -0.00282 -0.00021
Br13 -0.00084 -0.00129 -0.00004
Br14 0.00121 0.00028 -0.00016
Br15 -0.00179 0.00062 0.00025
Br16 0.00046 0.00050 -0.00001
Br17 -0.00266 0.00006 -0.00004
Br18 -0.00011 0.00052 -0.00224
Br19 -0.00091 0.00059 0.00102
Br20 -0.00052 0.00093 0.00072
Br21 0.00256 0.00168 -0.00129
Br22 -0.00014 -0.00268 -0.00356
Br23 -0.00107 0.00336 0.00125
Br24 0.00223 -0.00007 -0.00382
Br25 -0.00010 -0.00206 -0.00086
Br26 0.00220 -0.00171 -0.00087
Br27 -0.00410 0.00188 -0.00128
Br28 0.01216 -0.00458 0.05896
Br29 -0.00042 -0.00049 -0.00036
Br30 0.00031 0.00131 -0.00143
Br31 -0.00056 -0.00058 -0.00219
Br32 -0.00049 0.00015 -0.00106
Br33 -0.00016 -0.00015 -0.00223
Br34 -0.00070 0.00140 -0.00392
Br35 -0.00093 0.00038 -0.00079
Br36 0.00195 0.00106 0.00036
Br37 -0.00049 0.00064 0.00046
Br38 -0.00505 -0.00107 0.00085
Br39 -0.00120 0.00144 -0.00108
Br40 -0.00153 -0.00183 -0.00013
Br41 -0.00315 0.00072 -0.00261
Br42 0.00012 0.00015 -0.00101
La1 0.00325 -0.00305 -0.00066
La2 0.00036 0.00529 -0.00037
La3 0.00084 -0.00241 0.00291
La4 -0.00166 0.00142 0.00216
Ce1 -0.00906 0.00273 -0.02365
Ce2 0.00206 0.00059 -0.00023
Pb1 0.00063 -0.00181 0.00290
Pb2 -0.00026 -0.00135 -0.00054
Pb3 0.00161 -0.00086 -0.00603
Pb4 -0.00247 -0.00015 0.00387
Pb5 0.00100 -0.00181 -0.00037
Pb6 -0.00272 0.00083 -0.00221

Br29 moved by 0.01500 0.00001 -0.00003
Zn1 -0.00218 -0.00058 -0.00051
Zn2 0.00229 -0.00036 -0.00135
Zn3 -0.00075 -0.00186 -0.00106
Zn4 0.00205 0.00008 0.00170
Zn5 0.00060 -0.00011 -0.00212
Zn6 0.00028 0.00182 0.00067
Br1 0.00081 -0.00053 0.00041
Br2 0.00018 0.00053 -0.00005
Br3 0.00189 -0.00046 -0.00117
Br4 0.00021 -0.00056 -0.00020
Br5 0.00142 -0.00067 0.00021
Br6 0.00035 0.00099 -0.00114
Br7 0.00058 0.00098 -0.00020
Br8 -0.00084 0.00098 0.00139
Br9 -0.00106 0.00126 0.00321
Br10 -0.00088 0.00194 -0.00065
Br11 0.00024 -0.00172 0.00006
Br12 0.00303 -0.00275 -0.00142
Br13 -0.00094 -0.00155 0.00040
Br14 0.00209 -0.00313 -0.00353
Br15 -0.00123 0.00042 0.00015
Br16 0.00330 0.00142 0.00615
Br17 -0.00209 -0.00006 -0.00032
Br18 0.00205 0.00166 -0.00245
Br19 -0.00097 0.00052 0.00112
Br20 -0.00114 0.00129 -0.00038
Br21 -0.00086 0.00067 0.00004
Br22 0.00039 0.00094 0.00313
Br23 0.00149 0.00175 -0.00006
Br24 0.00763 -0.00008 -0.00345
Br25 0.00011 -0.00208 -0.00041
Br26 0.01121 -0.00089 -0.00164
Br27 -0.00379 0.00111 -0.00108
Br28 0.00139 0.00043 -0.00064
Br29 -0.08204 -0.00174 0.00329
Br30 -0.00220 -0.00137 0.00385
Br31 -0.00182 0.00365 -0.00049
Br32 -0.00081 0.00116 -0.00465
Br33 0.00133 -0.00333 -0.00292
Br34 -0.00109 0.00178 0.00004
Br35 0.00381 0.00538 0.00145
Br36 0.00250 0.00109 0.00099
Br37 0.00692 -0.00557 0.00193
Br38 0.00000 0.00088 -0.00017
Br39 -0.00097 0.00075 -0.00069
Br40 -0.00110 -0.00127 -0.00005
Br41 -0.00011 0.00271 -0.00114
Br42 0.00061 0.00004 -0.00034
La1 0.00281 -0.00208 0.00126
La2 -0.00089 0.00127 -0.00178
La3 -0.00346 -0.00185 0.00153
La4 0.03260 0.00643 -0.00664
Ce1 0.00085 -0.00313 0.00018
Ce2 0.00061 0.00145 0.00147
Pb1 0.00491 -0.00030 0.00067
Pb2 0.00149 0.00105 -0.00347
Pb3 -0.00006 -0.00176 0.00198
Pb4 0.01125 -0.00398 0.00733
Pb5 0.00102 -0.00180 0.00096
Pb6 -0.00302 -0.00083 0.00061

Br29 moved by -0.01500 -0.00001 0.00003
Zn1 -0.00133 -0.00094 -0.00032
Zn2 0.00167 -0.00089 -0.00138
Zn3 -0.00017 -0.00158 -0.00089
Zn4 0.00163 -0.00022 0.00103
Zn5 -0.00541 -0.00210 -0.00108
Zn6 0.00073 -0.00001 -0.00025
Br1 -0.00023 -0.00048 0.00006
Br2 -0.00015 0.00011 0.00061
Br3 0.00153 0.00006 -0.00141
Br4 0.00057 0.00024 -0.00162
Br5 0.00107 -0.00067 -0.00009
Br6 -0.00024 0.00121 -0.00116
Br7 -0.00021 0.00110 0.00003
Br8 -0.00059 0.00123 0.00174
Br9 0.00011 0.00048 0.00019
Br10 -0.00013 -0.00007 0.00130
Br11 0.00027 -0.00162 0.00030
Br12 0.00322 -0.00254 0.00045
Br13 -0.00062 -0.00080 0.00120
Br14 0.00010 0.00290 0.00501
Br15 -0.00226 0.00053 0.00010
Br16 -0.00268 -0.00007 -0.00497
Br17 -0.00282 0.00024 -0.00028
Br18 -0.00186 -0.00117 0.00005
Br19 -0.00125 0.00018 0.00011
Br20 -0.00117 0.00113 -0.00017
Br21 -0.00057 0.00108 -0.00032
Br22 0.00117 0.00112 0.00330
Br23 0.00124 0.00176 0.00010
Br24 -0.00503 0.00068 0.00003
Br25 -0.00021 -0.00190 0.00007
Br26 -0.00731 -0.00188 0.00066
Br27 -0.00315 0.00095 -0.00114
Br28 0.00120 0.00037 -0.00104
Br29 0.08322 0.00148 -0.00418
Br30 0.00267 0.00360 -0.00303
Br31 -0.00051 -0.00349 -0.00182
Br32 0.00028 -0.00059 0.00313
Br33 0.00014 0.00511 0.00103
Br34 -0.00041 0.00268 -0.00051
Br35 -0.00479 -0.00499 -0.00210
Br36 0.00154 0.00067 0.00126
Br37 -0.00853 0.00686 0.00001
Br38 0.00069 0.00050 0.00009
Br39 -0.00191 0.00162 -0.00057
Br40 -0.00059 -0.00074 -0.00033
Br41 0.00004 0.00307 -0.00076
Br42 0.00014 -0.00022 -0.00020
La1 -0.00060 -0.00149 -0.00149
La2 -0.00110 0.00134 0.00358
La3 0.00493 -0.00211 -0.00148
La4 -0.03717 -0.00577 0.00819
Ce1 0.00004 -0.00311 0.00029
Ce2 0.00140 0.00197 -0.00129
Pb1 -0.00299 -0.00119 0.00034
Pb2 -0.00093 -0.00246 0.00277
Pb3 0.00118 -0.00125 0.00213
Pb4 -0.01421 0.00167 -0.00569
Pb5 0.00166 -0.00208 0.00085
Pb6 -0.00132 0.00046 -0.00045

Br29 moved by 0.00008 0.01500 0.00000
Zn1 -0.00184 -0.00120 -0.00049
Zn2 0.00196 -0.00048 -0.00268
Zn3 -0.00048 -0.00172 -0.00137
Zn4 0.00194 0.00012 0.00112
Zn5 -0.00194 -0.00368 -0.00337
Zn6 0.00016 -0.00101 -0.00002
Br1 0.00023 -0.00049 0.00007
Br2 0.00006 0.00045 0.00006
Br3 0.00167 0.00006 -0.00138
Br4 0.00023 -0.00018 -0.00120
Br5 0.00128 -0.00057 -0.00003
Br6 0.00022 0.00116 -0.00090
Br7 0.00010 0.00090 -0.00008
Br8 -0.00065 0.00111 0.00193
Br9 -0.00020 0.00056 0.00134
Br10 0.00060 0.00438 -0.00353
Br11 0.00024 -0.00178 0.00011
Br12 0.00300 -0.00300 0.00006
Br13 -0.00048 0.00064 0.00436
Br14 -0.00157 0.00114 0.00513
Br15 -0.00178 0.00049 0.00009
Br16 0.00129 0.00013 0.00245
Br17 -0.00242 0.00004 -0.00020
Br18 0.00019 -0.00045 -0.00070
Br19 -0.00116 0.00023 0.00061
Br20 -0.00114 0.00121 -0.00015
Br21 -0.00096 0.00095 -0.00020
Br22 0.00067 0.00129 0.00354
Br23 0.00162 0.00179 -0.00028
Br24 0.00140 -0.00190 -0.00250
Br25 -0.00013 -0.00156 0.00022
Br26 0.00060 0.00032 -0.00002
Br27 -0.00339 0.00075 -0.00093
Br28 0.00124 0.00047 -0.00112
Br29 -0.00232 -0.03222 0.00440
Br30 0.00023 0.00164 -0.00084
Br31 0.00119 0.00521 -0.00084
Br32 -0.00013 0.00024 -0.00232
Br33 -0.00205 0.00475 0.00060
Br34 -0.00044 0.00461 -0.00141
Br35 0.00530 0.00431 0.00180
Br36 0.00206 0.00139 0.00107
Br37 -0.00508 0.00191 0.00107
Br38 0.00036 0.00061 -0.00016
Br39 -0.00190 0.00227 -0.00074
Br40 -0.00081 -0.00039 0.00015
Br41 0.00006 0.00318 -0.00093
Br42 0.00039 0.00001 -0.00049
La1 0.00077 -0.00028 -0.00110
La2 -0.00110 0.00115 0.00227
La3 -0.00024 -0.00160 -0.00004
La4 0.00977 0.00851 -0.00305
Ce1 0.00079 -0.00410 0.00116
Ce2 0.00038 0.00243 0.00043
Pb1 -0.00002 -0.00485 -0.00166
Pb2 0.00107 0.00032 0.00037
Pb3 0.00045 -0.00096 0.00236
Pb4 -0.00849 0.00473 -0.00359
Pb5 0.00136 -0.00246 0.00088
Pb6 -0.00216 -0.00065 0.00072

Br29 moved by -0.00008 -0.01500 0.00000
Zn1 -0.00168 -0.00032 -0.00035
Zn2 0.00200 -0.00076 -0.00011
Zn3 -0.00044 -0.00172 -0.00059
Zn4 0.00175 -0.00025 0.00161
Zn5 -0.00286 0.00142 0.00015
Zn6 0.00086 0.00272 0.00041
Br1 0.00036 -0.00052 0.00039
Br2 -0.00003 0.00020 0.00049
Br3 0.00175 -0.00046 -0.00120
Br4 0.00054 -0.00014 -0.00063
Br5 0.00120 -0.00076 0.00015
Br6 -0.00010 0.00103 -0.00140
Br7 0.00027 0.00119 -0.00008
Br8 -0.00078 0.00110 0.00120
Br9 -0.00073 0.00117 0.00204
Br10 -0.00155 -0.00240 0.00403
Br11 0.00026 -0.00157 0.00024
Br12 0.00327 -0.00230 -0.00104
Br13 -0.00106 -0.00289 -0.00259
Br14 0.00369 -0.00140 -0.00360
Br15 -0.00172 0.00046 0.00016
Br16 -0.00060 0.00124 -0.00113
Br17 -0.00248 0.00013 -0.00039
Br18 -0.00007 0.00090 -0.00166
Br19 -0.00106 0.00046 0.00062
Br20 -0.00117 0.00122 -0.00041
Br21 -0.00049 0.00080 -0.00008
Br22 0.00088 0.00078 0.00290
Br23 0.00113 0.00172 0.00031
Br24 0.00123 0.00242 -0.00096
Br25 0.00002 -0.00240 -0.00054
Br26 0.00330 -0.00294 -0.00092
Br27 -0.00355 0.00130 -0.00128
Br28 0.00134 0.00034 -0.00058
Br29 0.00173 0.03035 -0.00410
Br30 0.00031 0.00063 0.00161
Br31 -0.00366 -0.00517 -0.00143
Br32 -0.00042 0.00033 0.00074
Br33 0.00362 -0.00297 -0.00248
Br34 -0.00104 -0.00006 0.00089
Br35 -0.00616 -0.00393 -0.00243
Br36 0.00198 0.00039 0.00118
Br37 0.00357 -0.00077 0.00092
Br38 0.00033 0.00077 0.00007
Br39 -0.00101 0.00012 -0.00052
Br40 -0.00089 -0.00160 -0.00052
Br41 -0.00013 0.00261 -0.00097
Br42 0.00036 -0.00019 -0.00005
La1 0.00143 -0.00326 0.00085
La2 -0.00089 0.00145 -0.00042
La3 0.00168 -0.00232 0.00010
La4 -0.01172 -0.00694 0.00384
Ce1 0.00012 -0.00216 -0.00065
Ce2 0.00159 0.00101 -0.00025
Pb1 0.00189 0.00333 0.00257
Pb2 -0.00046 -0.00169 -0.00106
Pb3 0.00066 -0.00203 0.00178
Pb4 0.00449 -0.00646 0.00476
Pb5 0.00132 -0.00144 0.00093
Pb6 -0.00219 0.00027 -0.00053

Br29 moved by 0.00318 0.00567 0.01352
Zn1 -0.00181 -0.00089 -0.00046
Zn2 0.00202 -0.00067 -0.00172
Zn3 -0.00064 -0.00194 -0.00159
Zn4 0.00191 -0.00069 0.00093
Zn5 -0.00178 -0.00229 -0.00204
Zn6 0.00033 0.00113 0.00082
Br1 0.00040 -0.00054 0.00033
Br2 -0.00009 0.00013 0.00070
Br3 0.00172 -0.00021 -0.00122
Br4 0.00037 -0.00039 -0.00038
Br5 0.00130 -0.00065 0.00016
Br6 0.00007 0.00121 -0.00111
Br7 0.00010 0.00097 0.00010
Br8 -0.00066 0.00121 0.00197
Br9 0.00011 0.00077 0.00311
Br10 -0.00109 -0.00093 0.00172
Br11 0.00025 -0.00142 0.00074
Br12 0.00206 -0.00187 0.00257
Br13 -0.00072 -0.00084 0.00141
Br14 -0.00211 0.00282 0.00478
Br15 -0.00150 0.00033 0.00023
Br16 0.00390 0.00141 0.00289
Br17 -0.00242 0.00011 -0.00007
Br18 0.00005 0.00048 -0.00176
Br19 -0.00094 0.00055 0.00099
Br20 -0.00114 0.00130 0.00002
Br21 -0.00068 0.00082 -0.00008
Br22 0.00068 0.00111 0.00322
Br23 0.00128 0.00172 0.00023
Br24 0.00296 0.00011 -0.00222
Br25 -0.00007 -0.00191 -0.00031
Br26 0.00429 -0.00227 -0.00087
Br27 -0.00346 0.00113 -0.00103
Br28 0.00140 0.00032 -0.00031
Br29 -0.01516 -0.00915 -0.02032
Br30 -0.00032 0.00058 0.00103
Br31 -0.00003 0.00244 -0.00161
Br32 -0.00106 -0.00001 -0.00080
Br33 -0.00180 0.00271 -0.00095
Br34 -0.00066 0.00293 -0.00068
Br35 0.00445 0.00489 0.00119
Br36 0.00215 0.00096 0.00097
Br37 0.00169 -0.00138 0.00046
Br38 0.00024 0.00061 0.00017
Br39 -0.00142 0.00131 -0.00073
Br40 -0.00089 -0.00097 -0.00005
Br41 -0.00007 0.00295 -0.00093
Br42 0.00036 -0.00007 -0.00046
La1 0.00122 -0.00153 -0.00171
La2 -0.00115 0.00170 -0.00016
La3 -0.00098 -0.00170 0.00159
La4 -0.00248 0.00112 0.00341
Ce1 0.00040 -0.00281 -0.00011
Ce2 0.00149 0.00204 -0.00001
Pb1 0.00112 0.00009 0.00219
Pb2 -0.00011 0.00064 -0.00248
Pb3 0.00033 -0.00178 0.00154
Pb4 0.00736 -0.00394 0.00650
Pb5 0.00131 -0.00190 0.00064
Pb6 -0.00208 0.00014 -0.00045

Br29 moved by -0.00318 -0.00567 -0.01352
Zn1 -0.00170 -0.00063 -0.00037
Zn2 0.00194 -0.00058 -0.00103
Zn3 -0.00028 -0.00150 -0.00036
Zn4 0.00178 0.00058 0.00181
Zn5 -0.00303 0.00008 -0.00117
Zn6 0.00069 0.00062 -0.00044
Br1 0.00018 -0.00047 0.00013
Br2 0.00012 0.00052 -0.00015
Br3 0.00170 -0.00019 -0.00136
Br4 0.00041 0.00007 -0.00146
Br5 0.00119 -0.00068 -0.00005
Br6 0.00004 0.00098 -0.00120
Br7 0.00027 0.00111 -0.00027
Br8 -0.00077 0.00100 0.00116
Br9 -0.00102 0.00097 0.00034
Br10 0.00011 0.00286 -0.00111
Br11 0.00025 -0.00193 -0.00040
Br12 0.00426 -0.00345 -0.00370
Br13 -0.00083 -0.00148 0.00025
Br14 0.00418 -0.00301 -0.00324
Br15 -0.00201 0.00063 0.00001
Br16 -0.00333 -0.00008 -0.00164
Br17 -0.00248 0.00006 -0.00053
Br18 0.00007 -0.00001 -0.00059
Br19 -0.00128 0.00014 0.00023
Br20 -0.00117 0.00112 -0.00058
Br21 -0.00077 0.00093 -0.00020
Br22 0.00088 0.00095 0.00322
Br23 0.00147 0.00179 -0.00020
Br24 -0.00032 0.00042 -0.00123
Br25 -0.00003 -0.00206 -0.00001
Br26 -0.00039 -0.00037 -0.00007
Br27 -0.00348 0.00093 -0.00119
Br28 0.00119 0.00048 -0.00138
Br29 0.01438 0.00754 0.02089
Br30 0.00083 0.00169 -0.00026
Br31 -0.00236 -0.00227 -0.00066
Br32 0.00050 0.00058 -0.00077
Br33 0.00330 -0.00089 -0.00090
Br34 -0.00083 0.00157 0.00020
Br35 -0.00531 -0.00447 -0.00185
Br36 0.00190 0.00081 0.00128
Br37 -0.00312 0.00251 0.00155
Br38 0.00045 0.00077 -0.00026
Br39 -0.00147 0.00107 -0.00053
Br40 -0.00080 -0.00103 -0.00033
Br41 0.00000 0.00283 -0.00096
Br42 0.00040 -0.00010 -0.00007
La1 0.00100 -0.00202 0.00146
La2 -0.00084 0.00092 0.00200
La3 0.00242 -0.00223 -0.00153
La4 0.00083 0.00038 -0.00273
Ce1 0.00052 -0.00345 0.00060
Ce2 0.00048 0.00137 0.00019
Pb1 0.00081 -0.00171 -0.00127
Pb2 0.00073 -0.00205 0.00181
Pb3 0.00078 -0.00122 0.00261
Pb4 -0.01148 0.00211 -0.00551
Pb5 0.00137 -0.00199 0.00117
Pb6 -0.00227 -0.00051 0.00064

Br30 moved by 0.01500 0.00001 -0.00003
Zn1 -0.00179 -0.00054 -0.00068
Zn2 0.00198 -0.00131 -0.00124
Zn3 -0.00055 -0.00175 -0.00072
Zn4 0.00192 0.00002 0.00145
Zn5 -0.00187 -0.00108 -0.00221
Zn6 0.00019 0.00122 0.00042
Br1 0.00329 0.00042 0.00317
Br2 0.00006 0.00036 -0.00003
Br3 0.00183 -0.00209 0.00110
Br4 0.00051 -0.00005 -0.00144
Br5 0.00127 -0.00070 0.00009
Br6 0.00006 0.00117 -0.00101
Br7 0.00043 0.00117 -0.00024
Br8 -0.00063 0.00125 0.00141
Br9 -0.00214 -0.00001 0.00133
Br10 -0.00068 0.00106 0.00038
Br11 0.00026 -0.00171 0.00014
Br12 0.00305 -0.00270 -0.00058
Br13 0.00051 0.00222 0.00148
Br14 0.00114 -0.00009 0.00097
Br15 -0.00159 0.00053 -0.00005
Br16 0.00038 0.00063 0.00067
Br17 -0.00235 -0.00001 -0.00043
Br18 0.00114 0.00189 -0.00356
Br19 -0.00118 0.00033 0.00045
Br20 -0.00113 0.00123 -0.00041
Br21 -0.00069 0.00088 -0.00015
Br22 0.00071 0.00100 0.00328
Br23 0.00137 0.00181 -0.00002
Br24 0.00174 0.00026 -0.00149
Br25 -0.00001 -0.00202 -0.00025
Br26 0.00344 -0.00094 -0.00110
Br27 -0.00351 0.00103 -0.00113
Br28 0.00119 0.00036 -0.00086
Br29 -0.00265 -0.00074 0.00015
Br30 -0.02301 -0.01517 -0.00067
Br31 0.00288 0.00008 0.00181
Br32 0.00219 -0.00127 -0.00087
Br33 0.00012 0.00047 -0.00176
Br34 -0.00080 0.00219 -0.00016
Br35 -0.00082 0.00053 -0.00034
Br36 0.00415 -0.00260 -0.00036
Br37 -0.00052 0.00060 0.00100
Br38 0.00026 0.00077 -0.00021
Br39 -0.00126 0.00128 -0.00064
Br40 0.00029 0.00002 -0.00205
Br41 -0.00007 0.00287 -0.00097
Br42 0.00042 0.00015 -0.00051
La1 0.00104 -0.00117 0.00044
La2 0.00247 0.00368 0.00911
La3 0.00026 -0.00241 -0.00038
La4 -0.00175 0.00156 -0.00080
Ce1 0.00059 -0.00317 0.00022
Ce2 0.00134 0.00153 0.00127
Pb1 0.00129 -0.00153 -0.00020
Pb2 0.00028 -0.00072 -0.00005
Pb3 0.00098 -0.00181 0.00199
Pb4 0.00665 0.01283 -0.00639
Pb5 0.00116 -0.00203 0.00120
Pb6 -0.00383 0.00019 0.00044

Br30 moved by -0.01500 -0.00001 0.00003
Zn1 -0.00171 -0.00100 -0.00016
Zn2 0.00198 0.00006 -0.00152
Zn3 -0.00037 -0.00169 -0.00123
Zn4 0.00176 -0.00015 0.00129
Zn5 -0.00295 -0.00113 -0.00099
Zn6 0.00083 0.00054 -0.00003
Br1 -0.00264 -0.00139 -0.00264
Br2 -0.00003 0.00029 0.00058
Br3 0.00157 0.00169 -0.00367
Br4 0.00025 -0.00026 -0.00042
Br5 0.00122 -0.00063 0.00003
Br6 0.00005 0.00102 -0.00130
Br7 -0.00007 0.00092 0.00007
Br8 -0.00080 0.00097 0.00173
Br9 0.00121 0.00167 0.00203
Br10 -0.00032 0.00086 0.00023
Br11 0.00025 -0.00164 0.00020
Br12 0.00323 -0.00259 -0.00043
Br13 -0.00206 -0.00460 0.00017
Br14 0.00102 -0.00017 0.00051
Br15 -0.00192 0.00043 0.00030
Br16 0.00029 0.00074 0.00061
Br17 -0.00256 0.00019 -0.00016
Br18 -0.00102 -0.00143 0.00121
Br19 -0.00104 0.00036 0.00078
Br20 -0.00119 0.00119 -0.00014
Br21 -0.00077 0.00088 -0.00012
Br22 0.00085 0.00107 0.00316
Br23 0.00135 0.00171 0.00006
Br24 0.00088 0.00028 -0.00196
Br25 -0.00010 -0.00196 -0.00008
Br26 0.00050 -0.00171 0.00013
Br27 -0.00343 0.00102 -0.00109
Br28 0.00140 0.00043 -0.00083
Br29 0.00223 -0.00069 0.00026
Br30 0.02386 0.01748 0.00189
Br31 -0.00538 0.00009 -0.00422
Br32 -0.00282 0.00190 -0.00068
Br33 0.00135 0.00137 -0.00009
Br34 -0.00070 0.00230 -0.00033
Br35 -0.00017 -0.00023 -0.00036
Br36 -0.00007 0.00429 0.00257
Br37 -0.00092 0.00053 0.00099
Br38 0.00044 0.00060 0.00012
Br39 -0.00163 0.00111 -0.00062
Br40 -0.00199 -0.00204 0.00171
Br41 0.00000 0.00291 -0.00092
Br42 0.00034 -0.00032 -0.00002
La1 0.00115 -0.00239 -0.00070
La2 -0.00457 -0.00114 -0.00747
La3 0.00119 -0.00152 0.00044
La4 -0.00013 -0.00012 0.00158
Ce1 0.00036 -0.00309 0.00025
Ce2 0.00065 0.00182 -0.00109
Pb1 0.00064 -0.00017 0.00116
Pb2 0.00033 -0.00069 -0.00062
Pb3 0.00014 -0.00119 0.00215
Pb4 -0.01097 -0.01439 0.00732
Pb5 0.00153 -0.00186 0.00062
Pb6 -0.00051 -0.00055 -0.00027

Br30 moved by 0.00008 0.01500 0.00000
Zn1 0.00022 -0.00210 -0.00092
Zn2 0.00196 -0.00216 -0.00083
Zn3 -0.00064 -0.00188 -0.00066
Zn4 0.00191 0.00010 0.00158
Zn5 -0.00195 -0.00098 -0.00255
Zn6 0.00117 0.00174 -0.00017
Br1 0.00101 -0.00106 0.00111
Br2 -0.00004 0.00022 -0.00047
Br3 -0.00156 0.00402 -0.00661
Br4 0.00054 -0.00029 -0.00062
Br5 0.00096 -0.00083 0.00000
Br6 -0.00007 0.00189 -0.00101
Br7 0.00027 0.00089 0.00007
Br8 -0.00068 0.00143 0.00137
Br9 -0.00095 0.01265 0.00927
Br10 -0.00073 0.00120 0.00039
Br11 0.00024 -0.00146 0.00022
Br12 0.00302 -0.00284 -0.00060
Br13 0.00205 0.00491 0.00189
Br14 0.00124 0.00028 0.00076
Br15 -0.00154 0.00061 -0.00020
Br16 0.00037 0.00057 0.00054
Br17 -0.00228 -0.00007 -0.00055
Br18 0.00225 0.00420 -0.00653
Br19 -0.00112 0.00033 0.00041
Br20 -0.00112 0.00129 -0.00024
Br21 -0.00070 0.00089 -0.00016
Br22 0.00070 0.00098 0.00327
Br23 0.00140 0.00184 -0.00018
Br24 0.00276 0.00114 -0.00126
Br25 -0.00006 -0.00200 -0.00002
Br26 0.00248 -0.00252 -0.00055
Br27 -0.00384 0.00225 -0.00121
Br28 0.00125 0.00001 -0.00087
Br29 -0.00271 -0.00020 -0.00004
Br30 -0.01656 -0.06532 0.00006
Br31 -0.00041 -0.00061 -0.00065
Br32 -0.00116 0.00032 -0.00045
Br33 -0.00014 -0.00047 -0.00089
Br34 -0.00083 0.00215 -0.00019
Br35 -0.00079 0.00100 -0.00045
Br36 -0.00154 0.00507 0.00345
Br37 -0.00052 0.00080 0.00100
Br38 0.00059 0.00026 -0.00010
Br39 -0.00174 0.00153 -0.00057
Br40 0.00049 -0.00008 -0.00200
Br41 -0.00009 0.00292 -0.00100
Br42 0.00045 0.00052 -0.00033
La1 0.00282 -0.00223 -0.00097
La2 0.00124 0.01056 0.01823
La3 0.00019 -0.00504 -0.00090
La4 -0.00099 0.00220 0.00010
Ce1 0.00054 -0.00321 0.00025
Ce2 0.00172 0.00133 0.00283
Pb1 0.00152 -0.00261 -0.00059
Pb2 0.00028 -0.00068 0.00023
Pb3 -0.00035 -0.00215 0.00121
Pb4 0.01105 0.03017 -0.01448
Pb5 0.00120 -0.00209 0.00105
Pb6 -0.00280 0.00061 0.00051

Br30 moved by -0.00008 -0.01500 0.00000
Zn1 -0.00375 0.00057 0.00008
Zn2 0.00200 0.00091 -0.00194
Zn3 -0.00028 -0.00156 -0.00130
Zn4 0.00177 -0.00022 0.00116
Zn5 -0.00285 -0.00124 -0.00065
Zn6 -0.00016 -0.00001 0.00057
Br1 -0.00047 0.00004 -0.00065
Br2 0.00007 0.00044 0.00101
Br3 0.00505 -0.00447 0.00416
Br4 0.00022 -0.00002 -0.00127
Br5 0.00153 -0.00050 0.00012
Br6 0.00019 0.00030 -0.00129
Br7 0.00009 0.00119 -0.00023
Br8 -0.00075 0.00078 0.00176
Br9 0.00000 -0.01050 -0.00561
Br10 -0.00026 0.00071 0.00020
Br11 0.00026 -0.00190 0.00013
Br12 0.00325 -0.00247 -0.00040
Br13 -0.00373 -0.00744 -0.00025
Br14 0.00092 -0.00055 0.00071
Br15 -0.00196 0.00035 0.00044
Br16 0.00030 0.00080 0.00075
Br17 -0.00262 0.00024 -0.00005
Br18 -0.00210 -0.00369 0.00410
Br19 -0.00111 0.00036 0.00081
Br20 -0.00119 0.00113 -0.00031
Br21 -0.00075 0.00086 -0.00012
Br22 0.00085 0.00108 0.00316
Br23 0.00134 0.00167 0.00020
Br24 -0.00012 -0.00059 -0.00217
Br25 -0.00005 -0.00197 -0.00031
Br26 0.00141 -0.00015 -0.00040
Br27 -0.00310 -0.00018 -0.00101
Br28 0.00133 0.00078 -0.00082
Br29 0.00230 -0.00123 0.00046
Br30 0.01630 0.06649 0.00151
Br31 -0.00195 0.00080 -0.00162
Br32 0.00060 0.00024 -0.00110
Br33 0.00160 0.00230 -0.00094
Br34 -0.00066 0.00234 -0.00030
Br35 -0.00020 -0.00070 -0.00025
Br36 0.00570 -0.00340 -0.00127
Br37 -0.00091 0.00033 0.00099
Br38 0.00012 0.00110 0.00000
Br39 -0.00115 0.00085 -0.00069
Br40 -0.00218 -0.00189 0.00164
Br41 0.00002 0.00287 -0.00090
Br42 0.00030 -0.00069 -0.00022
La1 -0.00059 -0.00130 0.00070
La2 -0.00323 -0.00815 -0.01637
La3 0.00125 0.00110 0.00095
La4 -0.00092 -0.00074 0.00066
Ce1 0.00038 -0.00304 0.00026
Ce2 0.00027 0.00207 -0.00262
Pb1 0.00041 0.00091 0.00155
Pb2 0.00032 -0.00074 -0.00089
Pb3 0.00146 -0.00083 0.00292
Pb4 -0.01454 -0.03068 0.01448
Pb5 0.00147 -0.00181 0.00078
Pb6 -0.00154 -0.00100 -0.00032

Br30 moved by 0.00318 0.00567 0.01352
Zn1 -0.00217 -0.00051 0.00232
Zn2 0.00248 0.00031 0.00039
Zn3 -0.00006 -0.00185 -0.00156
Zn4 0.00181 0.00000 0.00002
Zn5 -0.00409 -0.00268 -0.00383
Zn6 0.00074 0.00021 -0.00044
Br1 0.00625 0.00105 0.00162
Br2 0.00003 0.00019 0.00114
Br3 0.00478 -0.00505 -0.00009
Br4 0.00215 -0.00217 0.00604
Br5 0.00112 -0.00110 -0.00064
Br6 0.00020 0.00108 -0.00212
Br7 0.00034 0.00122 -0.00010
Br8 -0.00092 0.00092 0.00166
Br9 -0.00114 0.01217 0.00435
Br10 -0.00031 0.00079 0.00127
Br11 0.00027 -0.00148 0.00079
Br12 0.00332 -0.00298 -0.00012
Br13 0.00066 0.00142 -0.00038
Br14 0.00085 0.00010 -0.00036
Br15 -0.00194 0.00033 0.00055
Br16 0.00009 -0.00002 0.00181
Br17 -0.00271 0.00020 0.00011
Br18 -0.00083 -0.00171 0.00180
Br19 -0.00113 0.00045 0.00102
Br20 -0.00124 0.00138 0.00019
Br21 -0.00087 0.00097 0.00024
Br22 0.00088 0.00131 0.00413
Br23 0.00161 0.00177 0.00052
Br24 0.00018 -0.00056 -0.00264
Br25 -0.00006 -0.00149 0.00080
Br26 0.00102 -0.00125 -0.00016
Br27 -0.00392 0.00181 -0.00123
Br28 0.00206 0.00156 0.00022
Br29 0.00147 -0.00165 0.00050
Br30 -0.01223 -0.02810 -0.06555
Br31 0.00351 -0.00005 0.00167
Br32 -0.00112 0.00072 -0.00228
Br33 0.00007 -0.00021 0.00594
Br34 -0.00070 0.00285 0.00020
Br35 -0.00033 -0.00029 -0.00048
Br36 -0.00069 0.00414 0.00159
Br37 -0.00087 0.00042 0.00130
Br38 -0.00229 0.00236 0.00115
Br39 -0.00183 0.00145 -0.00066
Br40 -0.00289 -0.00354 0.00037
Br41 0.00012 0.00330 -0.00053
Br42 0.00031 -0.00048 0.00063
La1 0.00294 -0.00301 0.00052
La2 0.00340 0.01390 0.04356
La3 0.00124 -0.00180 0.00050
La4 -0.00166 0.00202 0.00143
Ce1 -0.00035 -0.00447 -0.00266
Ce2 0.00042 0.00238 -0.00271
Pb1 0.00080 -0.00056 0.00061
Pb2 0.00105 0.00072 -0.00265
Pb3 -0.00066 -0.00315 0.00286
Pb4 0.00197 0.00829 -0.00174
Pb5 0.00177 -0.00250 -0.00108
Pb6 -0.00290 0.00085 0.00019

Br30 moved by -0.00318 -0.00567 -0.01352
Zn1 -0.00135 -0.00103 -0.00313
Zn2 0.00148 -0.00155 -0.00312
Zn3 -0.00086 -0.00159 -0.00040
Zn4 0.00188 -0.00013 0.00272
Zn5 -0.00072 0.00047 0.00061
Zn6 0.00028 0.00153 0.00082
Br1 -0.00556 -0.00203 -0.00114
Br2 0.00000 0.00046 -0.00058
Br3 -0.00131 0.00457 -0.00250
Br4 -0.00134 0.00181 -0.00774
Br5 0.00137 -0.00024 0.00075
Br6 -0.00008 0.00111 -0.00020
Br7 0.00003 0.00087 -0.00007
Br8 -0.00051 0.00129 0.00147
Br9 0.00018 -0.01020 -0.00092
Br10 -0.00067 0.00110 -0.00064
Br11 0.00024 -0.00187 -0.00045
Br12 0.00295 -0.00232 -0.00087
Br13 -0.00222 -0.00376 0.00205
Br14 0.00131 -0.00036 0.00182
Br15 -0.00157 0.00062 -0.00030
Br16 0.00058 0.00139 -0.00050
Br17 -0.00220 -0.00003 -0.00070
Br18 0.00092 0.00211 -0.00406
Br19 -0.00109 0.00025 0.00020
Br20 -0.00107 0.00104 -0.00074
Br21 -0.00058 0.00078 -0.00051
Br22 0.00068 0.00075 0.00231
Br23 0.00114 0.00174 -0.00048
Br24 0.00244 0.00109 -0.00081
Br25 -0.00005 -0.00248 -0.00111
Br26 0.00284 -0.00140 -0.00078
Br27 -0.00302 0.00025 -0.00099
Br28 0.00054 -0.00074 -0.00191
Br29 -0.00182 0.00021 -0.00007
Br30 0.01256 0.02985 0.06353
Br31 -0.00603 0.00024 -0.00403
Br32 0.00057 -0.00015 0.00070
Br33 0.00146 0.00211 -0.00799
Br34 -0.00079 0.00165 -0.00068
Br35 -0.00065 0.00057 -0.00022
Br36 0.00478 -0.00241 0.00065
Br37 -0.00057 0.00071 0.00070
Br38 0.00293 -0.00095 -0.00122
Br39 -0.00106 0.00093 -0.00060
Br40 0.00116 0.00150 -0.00074
Br41 -0.00018 0.00249 -0.00137
Br42 0.00045 0.00029 -0.00115
La1 -0.00072 -0.00055 -0.00075
La2 -0.00518 -0.01079 -0.03883
La3 0.00022 -0.00211 -0.00043
La4 -0.00024 -0.00058 -0.00066
Ce1 0.00124 -0.00180 0.00312
Ce2 0.00153 0.00106 0.00284
Pb1 0.00113 -0.00114 0.00033
Pb2 -0.00043 -0.00211 0.00194
Pb3 0.00176 0.00014 0.00130
Pb4 -0.00624 -0.01009 0.00267
Pb5 0.00091 -0.00139 0.00286
Pb6 -0.00145 -0.00122 0.00000

Br31 moved by 0.01500 0.00001 -0.00003
Zn1 -0.00231 -0.00090 -0.00050
Zn2 0.00203 -0.00068 -0.00168
Zn3 -0.00065 -0.00176 -0.00089
Zn4 0.00108 -0.00077 0.00229
Zn5 0.04050 -0.00902 -0.04600
Zn6 -0.00167 -0.00069 -0.00019
Br1 0.00067 -0.00048 0.00017
Br2 0.00012 0.00049 -0.00010
Br3 0.00191 -0.00035 -0.00132
Br4 0.00018 -0.00057 -0.00066
Br5 0.00197 -0.00043 -0.00058
Br6 0.00016 0.00113 -0.00127
Br7 0.00040 0.00096 -0.00026
Br8 -0.00072 0.00104 0.00149
Br9 -0.00078 0.00100 0.00181
Br10 -0.00059 0.00026 0.00005
Br11 0.00033 -0.00173 -0.00033
Br12 0.00308 -0.00225 -0.00057
Br13 -0.00051 -0.00205 0.00188
Br14 0.00053 -0.00089 0.00075
Br15 -0.00157 0.00044 0.00011
Br16 0.00050 -0.00263 0.00538
Br17 -0.00225 0.00009 -0.00039
Br18 0.00030 0.00050 -0.00098
Br19 -0.00108 0.00044 0.00081
Br20 -0.00119 0.00123 -0.00047
Br21 -0.00124 0.00065 -0.00011
Br22 0.00206 0.00049 0.00023
Br23 0.00168 0.00157 -0.00023
Br24 0.00261 -0.00012 -0.00219
Br25 0.00075 -0.00165 0.00097
Br26 0.01352 -0.00443 -0.00254
Br27 -0.00353 0.00089 -0.00104
Br28 0.00128 0.00040 -0.00154
Br29 -0.00086 0.00172 0.00064
Br30 0.00445 0.00188 0.00446
Br31 -0.07741 0.02230 0.05097
Br32 -0.00096 -0.00092 -0.00346
Br33 0.00943 0.00344 -0.00304
Br34 0.00215 -0.00386 -0.00376
Br35 -0.00009 0.00016 -0.00031
Br36 0.00232 0.00113 0.00104
Br37 -0.00063 -0.00079 0.00193
Br38 0.00013 0.00076 -0.00024
Br39 0.00000 0.00438 -0.00086
Br40 -0.00096 -0.00094 -0.00014
Br41 0.00031 0.00278 -0.00108
Br42 0.00071 -0.00018 -0.00006
La1 0.00168 -0.00105 0.00068
La2 -0.00084 0.00118 0.00019
La3 -0.00054 -0.00174 -0.00025
La4 0.00447 -0.00429 -0.00194
Ce1 0.00080 -0.00188 0.00239
Ce2 0.00043 0.00162 0.00040
Pb1 0.00218 0.00022 -0.00087
Pb2 0.00163 0.00038 -0.00154
Pb3 0.00022 -0.00138 0.00278
Pb4 -0.00491 -0.00248 -0.00188
Pb5 0.00128 -0.00220 0.00083
Pb6 -0.00254 -0.00045 0.00105

Br31 moved by -0.01500 -0.00001 0.00003
Zn1 -0.00120 -0.00062 -0.00033
Zn2 0.00193 -0.00057 -0.00107
Zn3 -0.00027 -0.00168 -0.00106
Zn4 0.00262 0.00066 0.00044
Zn5 -0.04359 0.00615 0.04009
Zn6 0.00269 0.00245 0.00058
Br1 -0.00008 -0.00053 0.00029
Br2 -0.00009 0.00016 0.00065
Br3 0.00151 -0.00006 -0.00126
Br4 0.00060 0.00025 -0.00117
Br5 0.00050 -0.00091 0.00073
Br6 -0.00005 0.00106 -0.00104
Br7 -0.00003 0.00113 0.00010
Br8 -0.00070 0.00117 0.00164
Br9 -0.00015 0.00074 0.00159
Br10 -0.00041 0.00165 0.00056
Br11 0.00017 -0.00162 0.00068
Br12 0.00319 -0.00305 -0.00043
Br13 -0.00104 -0.00027 -0.00021
Br14 0.00163 0.00063 0.00072
Br15 -0.00194 0.00052 0.00014
Br16 0.00020 0.00400 -0.00411
Br17 -0.00266 0.00009 -0.00020
Br18 -0.00018 -0.00003 -0.00138
Br19 -0.00114 0.00025 0.00041
Br20 -0.00112 0.00120 -0.00008
Br21 -0.00021 0.00111 -0.00016
Br22 -0.00053 0.00157 0.00625
Br23 0.00105 0.00194 0.00026
Br24 0.00004 0.00066 -0.00127
Br25 -0.00088 -0.00234 -0.00133
Br26 -0.01004 0.00192 0.00169
Br27 -0.00341 0.00117 -0.00118
Br28 0.00131 0.00040 -0.00014
Br29 0.00045 -0.00313 -0.00022
Br30 -0.00381 0.00039 -0.00355
Br31 0.07339 -0.02165 -0.05072
Br32 0.00042 0.00148 0.00188
Br33 -0.00777 -0.00154 0.00113
Br34 -0.00361 0.00828 0.00323
Br35 -0.00090 0.00013 -0.00039
Br36 0.00173 0.00064 0.00121
Br37 -0.00080 0.00192 0.00005
Br38 0.00056 0.00062 0.00016
Br39 -0.00290 -0.00207 -0.00040
Br40 -0.00073 -0.00106 -0.00024
Br41 -0.00039 0.00301 -0.00082
Br42 0.00004 0.00001 -0.00047
La1 0.00054 -0.00250 -0.00094
La2 -0.00114 0.00143 0.00164
La3 0.00199 -0.00220 0.00031
La4 -0.00642 0.00588 0.00279
Ce1 0.00014 -0.00440 -0.00192
Ce2 0.00156 0.00176 -0.00021
Pb1 -0.00026 -0.00193 0.00181
Pb2 -0.00102 -0.00178 0.00086
Pb3 0.00089 -0.00162 0.00136
Pb4 0.00074 0.00073 0.00295
Pb5 0.00140 -0.00169 0.00099
Pb6 -0.00181 0.00007 -0.00088

Br31 moved by 0.00008 0.01500 0.00000
Zn1 -0.00158 -0.00075 -0.00010
Zn2 0.00189 -0.00058 -0.00039
Zn3 -0.00035 -0.00147 -0.00083
Zn4 0.00284 0.00102 0.00086
Zn5 -0.00679 0.00164 0.00190
Zn6 -0.00154 0.00167 0.00117
Br1 0.00013 -0.00054 0.00032
Br2 -0.00009 0.00017 0.00049
Br3 0.00171 -0.00026 -0.00133
Br4 0.00063 0.00028 -0.00108
Br5 0.00130 -0.00063 -0.00017
Br6 0.00003 0.00133 -0.00124
Br7 0.00000 0.00115 0.00014
Br8 -0.00067 0.00119 0.00153
Br9 -0.00027 0.00081 0.00181
Br10 -0.00039 0.00205 0.00051
Br11 0.00016 -0.00164 0.00067
Br12 0.00317 -0.00299 -0.00050
Br13 -0.00154 0.00145 -0.00107
Br14 0.00175 0.00095 0.00102
Br15 -0.00201 0.00073 0.00006
Br16 -0.00162 0.00495 -0.00609
Br17 -0.00259 0.00003 -0.00036
Br18 -0.00004 0.00043 -0.00136
Br19 -0.00115 0.00021 0.00031
Br20 -0.00112 0.00111 -0.00001
Br21 -0.00036 0.00109 -0.00013
Br22 -0.00049 0.00038 0.00592
Br23 0.00115 0.00202 0.00024
Br24 -0.00126 0.00155 -0.00039
Br25 0.00049 -0.00175 0.00032
Br26 -0.00065 -0.00311 -0.00043
Br27 -0.00353 0.00147 -0.00133
Br28 0.00134 0.00034 -0.00008
Br29 0.00341 0.00454 -0.00019
Br30 0.00026 0.00042 0.00053
Br31 0.02091 -0.05305 -0.00927
Br32 -0.00019 0.00158 0.00414
Br33 0.00103 0.00004 -0.00098
Br34 -0.00532 0.01078 0.00388
Br35 -0.00053 0.00058 -0.00044
Br36 0.00203 0.00077 0.00090
Br37 -0.00103 0.00300 -0.00016
Br38 0.00042 0.00063 0.00030
Br39 0.00177 0.00655 -0.00110
Br40 -0.00080 -0.00119 -0.00027
Br41 -0.00030 0.00281 -0.00078
Br42 0.00007 0.00023 -0.00031
La1 0.00054 -0.00253 -0.00117
La2 -0.00108 0.00149 0.00091
La3 0.00067 -0.00409 0.00049
La4 -0.00898 0.02643 0.00180
Ce1 0.00022 -0.00443 -0.00266
Ce2 0.00141 0.00127 0.00008
Pb1 0.00013 -0.00472 0.00129
Pb2 -0.00092 -0.00236 0.00130
Pb3 0.00086 -0.00186 0.00118
Pb4 -0.00270 0.00065 0.00054
Pb5 0.00135 -0.00232 0.00020
Pb6 -0.00180 0.00046 -0.00055

Br31 moved by -0.00008 -0.01500 0.00000
Zn1 -0.00194 -0.00078 -0.00074
Zn2 0.00207 -0.00067 -0.00237
Zn3 -0.00057 -0.00197 -0.00113
Zn4 0.00087 -0.00113 0.00187
Zn5 0.00185 -0.00373 -0.00500
Zn6 0.00254 0.00008 -0.00077
Br1 0.00044 -0.00046 0.00015
Br2 0.00011 0.00047 0.00007
Br3 0.00171 -0.00014 -0.00126
Br4 0.00015 -0.00060 -0.00075
Br5 0.00119 -0.00071 0.00029
Br6 0.00008 0.00086 -0.00106
Br7 0.00037 0.00094 -0.00030
Br8 -0.00076 0.00102 0.00161
Br9 -0.00066 0.00092 0.00159
Br10 -0.00059 -0.00014 0.00009
Br11 0.00034 -0.00171 -0.00031
Br12 0.00310 -0.00232 -0.00049
Br13 0.00003 -0.00383 0.00282
Br14 0.00042 -0.00120 0.00046
Br15 -0.00149 0.00022 0.00018
Br16 0.00225 -0.00355 0.00726
Br17 -0.00231 0.00014 -0.00023
Br18 0.00016 0.00004 -0.00101
Br19 -0.00107 0.00047 0.00092
Br20 -0.00119 0.00131 -0.00054
Br21 -0.00109 0.00066 -0.00015
Br22 0.00201 0.00170 0.00059
Br23 0.00160 0.00149 -0.00021
Br24 0.00383 -0.00098 -0.00303
Br25 -0.00060 -0.00222 -0.00065
Br26 0.00451 0.00040 -0.00053
Br27 -0.00341 0.00059 -0.00088
Br28 0.00125 0.00046 -0.00160
Br29 -0.00372 -0.00583 0.00059
Br30 0.00022 0.00183 0.00021
Br31 -0.02224 0.05167 0.00655
Br32 -0.00036 -0.00098 -0.00561
Br33 0.00035 0.00177 -0.00085
Br34 0.00390 -0.00635 -0.00442
Br35 -0.00046 -0.00028 -0.00025
Br36 0.00202 0.00100 0.00135
Br37 -0.00040 -0.00184 0.00213
Br38 0.00027 0.00075 -0.00038
Br39 -0.00477 -0.00432 -0.00015
Br40 -0.00090 -0.00081 -0.00011
Br41 0.00023 0.00298 -0.00111
Br42 0.00069 -0.00040 -0.00024
La1 0.00167 -0.00103 0.00089
La2 -0.00091 0.00113 0.00093
La3 0.00079 0.00013 -0.00043
La4 0.00634 -0.02344 -0.00079
Ce1 0.00070 -0.00185 0.00315
Ce2 0.00057 0.00216 0.00011
Pb1 0.00179 0.00298 -0.00034
Pb2 0.00151 0.00096 -0.00196
Pb3 0.00025 -0.00115 0.00294
Pb4 -0.00151 -0.00232 0.00056
Pb5 0.00133 -0.00159 0.00161
Pb6 -0.00254 -0.00082 0.00072

Br31 moved by 0.00318 0.00567 0.01352
Zn1 -0.00153 -0.00052 -0.00021
Zn2 0.00203 -0.00055 -0.00128
Zn3 -0.00057 -0.00166 -0.00128
Zn4 0.00384 0.00138 0.00044
Zn5 -0.03632 0.00534 0.03235
Zn6 0.00040 0.00201 0.00186
Br1 0.00029 -0.00043 0.00046
Br2 -0.00012 0.00008 0.00080
Br3 0.00167 -0.00031 -0.00120
Br4 0.00052 -0.00010 -0.00042
Br5 0.00070 -0.00088 0.00062
Br6 0.00002 0.00111 -0.00112
Br7 -0.00011 0.00125 0.00025
Br8 -0.00071 0.00117 0.00177
Br9 -0.00025 0.00092 0.00184
Br10 -0.00051 0.00158 0.00025
Br11 0.00006 -0.00161 0.00102
Br12 0.00294 -0.00311 -0.00049
Br13 -0.00048 -0.00171 0.00099
Br14 0.00147 0.00050 0.00068
Br15 -0.00171 0.00049 0.00017
Br16 0.00181 -0.00327 0.00185
Br17 -0.00249 0.00003 -0.00023
Br18 0.00002 0.00037 -0.00161
Br19 -0.00105 0.00030 0.00061
Br20 -0.00107 0.00122 0.00015
Br21 -0.00039 0.00109 -0.00021
Br22 -0.00203 0.00167 0.01169
Br23 0.00112 0.00199 0.00031
Br24 -0.00005 0.00107 -0.00098
Br25 0.00063 -0.00168 0.00019
Br26 -0.00063 -0.00197 -0.00120
Br27 -0.00337 0.00117 -0.00110
Br28 0.00133 0.00055 0.00026
Br29 0.00161 0.00202 -0.00058
Br30 0.00391 0.00145 0.00335
Br31 0.03605 -0.02245 -0.05871
Br32 -0.00061 0.00391 0.00580
Br33 -0.00049 0.00072 -0.00101
Br34 -0.00406 0.00757 0.00181
Br35 -0.00052 0.00036 -0.00046
Br36 0.00195 0.00070 0.00097
Br37 -0.00089 0.00228 -0.00013
Br38 0.00037 0.00068 0.00039
Br39 -0.00002 0.00370 -0.00109
Br40 -0.00085 -0.00116 -0.00023
Br41 -0.00058 0.00309 -0.00084
Br42 0.00012 0.00015 -0.00051
La1 0.00046 -0.00290 -0.00146
La2 -0.00116 0.00115 -0.00058
La3 0.00092 -0.00294 0.00061
La4 -0.00265 0.00538 0.00367
Ce1 0.00074 -0.00518 -0.00162
Ce2 0.00128 0.00166 0.00000
Pb1 0.00029 -0.00295 0.00160
Pb2 0.00043 -0.00040 -0.00010
Pb3 0.00087 -0.00190 0.00101
Pb4 -0.00222 -0.00058 0.00163
Pb5 0.00135 -0.00233 0.00036
Pb6 -0.00176 0.00048 -0.00111

Br31 moved by -0.00318 -0.00567 -0.01352
Zn1 -0.00199 -0.00100 -0.00062
Zn2 0.00193 -0.00070 -0.00147
Zn3 -0.00035 -0.00178 -0.00068
Zn4 -0.00017 -0.00152 0.00229
Zn5 0.03319 -0.00766 -0.03642
Zn6 0.00058 -0.00027 -0.00147
Br1 0.00029 -0.00058 0.00001
Br2 0.00015 0.00057 -0.00024
Br3 0.00175 -0.00009 -0.00139
Br4 0.00026 -0.00023 -0.00141
Br5 0.00177 -0.00046 -0.00049
Br6 0.00009 0.00108 -0.00119
Br7 0.00048 0.00084 -0.00042
Br8 -0.00072 0.00104 0.00137
Br9 -0.00068 0.00081 0.00156
Br10 -0.00048 0.00033 0.00035
Br11 0.00045 -0.00174 -0.00068
Br12 0.00333 -0.00219 -0.00050
Br13 -0.00107 -0.00060 0.00066
Br14 0.00069 -0.00076 0.00079
Br15 -0.00179 0.00047 0.00007
Br16 -0.00116 0.00467 -0.00058
Br17 -0.00241 0.00014 -0.00037
Br18 0.00010 0.00009 -0.00075
Br19 -0.00117 0.00039 0.00061
Br20 -0.00124 0.00120 -0.00070
Br21 -0.00106 0.00067 -0.00006
Br22 0.00361 0.00039 -0.00544
Br23 0.00163 0.00151 -0.00028
Br24 0.00268 -0.00052 -0.00247
Br25 -0.00076 -0.00230 -0.00053
Br26 0.00455 -0.00072 0.00023
Br27 -0.00357 0.00089 -0.00112
Br28 0.00126 0.00024 -0.00195
Br29 -0.00200 -0.00344 0.00099
Br30 -0.00328 0.00082 -0.00252
Br31 -0.04004 0.02263 0.05728
Br32 0.00002 -0.00319 -0.00716
Br33 0.00190 0.00110 -0.00083
Br34 0.00261 -0.00313 -0.00230
Br35 -0.00047 -0.00006 -0.00024
Br36 0.00209 0.00107 0.00128
Br37 -0.00055 -0.00113 0.00212
Br38 0.00032 0.00070 -0.00047
Br39 -0.00289 -0.00133 -0.00016
Br40 -0.00084 -0.00084 -0.00015
Br41 0.00052 0.00269 -0.00106
Br42 0.00064 -0.00033 -0.00003
La1 0.00174 -0.00067 0.00120
La2 -0.00083 0.00147 0.00241
La3 0.00053 -0.00100 -0.00054
La4 0.00069 -0.00388 -0.00288
Ce1 0.00017 -0.00107 0.00210
Ce2 0.00070 0.00176 0.00017
Pb1 0.00164 0.00124 -0.00066
Pb2 0.00018 -0.00100 -0.00058
Pb3 0.00024 -0.00110 0.00313
Pb4 -0.00201 -0.00113 -0.00054
Pb5 0.00133 -0.00156 0.00145
Pb6 -0.00259 -0.00085 0.00128

Br32 moved by 0.01500 0.00001 -0.00003
Zn1 -0.00241 -0.00098 -0.00045
Zn2 0.00216 -0.00092 -0.00106
Zn3 -0.00031 -0.00222 -0.00142
Zn4 0.00181 -0.00015 0.00122
Zn5 -0.00212 -0.00123 -0.00182
Zn6 0.00053 0.00022 -0.00021
Br1 0.00223 -0.00040 -0.00027
Br2 0.00111 0.00255 -0.00192
Br3 0.00196 -0.00031 -0.00135
Br4 0.00053 -0.00032 -0.00058
Br5 0.00220 0.00046 0.00000
Br6 0.00012 0.00141 -0.00137
Br7 0.00082 -0.00139 -0.00248
Br8 -0.00101 0.00178 0.00179
Br9 0.00933 0.00427 0.00296
Br10 -0.00037 0.00090 0.00021
Br11 0.00030 -0.00141 0.00055
Br12 0.00323 -0.00252 -0.00055
Br13 -0.00078 -0.00113 0.00058
Br14 -0.00029 0.00087 -0.00055
Br15 -0.00193 0.00033 0.00020
Br16 0.00047 0.00084 0.00250
Br17 -0.00267 0.00033 -0.00021
Br18 0.00020 0.00032 -0.00125
Br19 -0.00099 0.00051 0.00094
Br20 -0.00119 0.00137 0.00083
Br21 -0.00064 0.00082 -0.00001
Br22 0.00076 0.00109 0.00333
Br23 0.00173 0.00146 -0.00061
Br24 0.00371 -0.00183 -0.00073
Br25 -0.00004 -0.00172 0.00034
Br26 0.00310 -0.00052 0.00021
Br27 -0.00301 0.00174 -0.00130
Br28 0.00152 0.00037 -0.00065
Br29 -0.00074 -0.00056 -0.00060
Br30 0.00280 0.00022 -0.00078
Br31 -0.00188 0.00018 -0.00137
Br32 -0.02566 -0.00335 -0.00935
Br33 0.00068 0.00085 -0.00106
Br34 -0.00076 0.00238 -0.00024
Br35 -0.00015 0.00015 -0.00046
Br36 0.00218 0.00096 0.00105
Br37 -0.00072 -0.00025 0.00126
Br38 0.00122 0.00034 0.00596
Br39 -0.00151 0.00121 -0.00063
Br40 -0.00097 -0.00157 0.00007
Br41 0.00001 0.00288 -0.00098
Br42 0.00027 -0.00029 0.00004
La1 0.00434 -0.00216 -0.00066
La2 -0.00409 0.00294 -0.00046
La3 0.00045 -0.00115 -0.00017
La4 0.00426 -0.00161 0.00952
Ce1 0.00003 -0.00297 0.00003
Ce2 0.00120 0.00188 0.00116
Pb1 0.00085 -0.00103 0.00102
Pb2 0.00053 -0.00035 -0.00092
Pb3 -0.00123 -0.00196 0.00184
Pb4 -0.00366 -0.00105 0.00191
Pb5 0.00196 -0.00194 -0.00030
Pb6 0.00052 0.00161 -0.00277

Br32 moved by -0.01500 -0.00001 0.00003
Zn1 -0.00111 -0.00055 -0.00038
Zn2 0.00180 -0.00033 -0.00168
Zn3 -0.00061 -0.00122 -0.00053
Zn4 0.00188 0.00003 0.00151
Zn5 -0.00268 -0.00098 -0.00140
Zn6 0.00049 0.00153 0.00061
Br1 -0.00171 -0.00062 0.00075
Br2 -0.00109 -0.00191 0.00247
Br3 0.00146 -0.00010 -0.00124
Br4 0.00024 -0.00001 -0.00125
Br5 0.00028 -0.00182 0.00011
Br6 -0.00001 0.00079 -0.00094
Br7 -0.00043 0.00349 0.00235
Br8 -0.00043 0.00044 0.00134
Br9 -0.00996 -0.00239 0.00049
Br10 -0.00061 0.00100 0.00040
Br11 0.00021 -0.00193 -0.00020
Br12 0.00304 -0.00279 -0.00045
Br13 -0.00077 -0.00118 0.00107
Br14 0.00243 -0.00119 0.00204
Br15 -0.00157 0.00063 0.00004
Br16 0.00019 0.00053 -0.00117
Br17 -0.00224 -0.00016 -0.00039
Br18 -0.00008 0.00014 -0.00111
Br19 -0.00123 0.00018 0.00029
Br20 -0.00112 0.00105 -0.00139
Br21 -0.00081 0.00093 -0.00026
Br22 0.00079 0.00097 0.00311
Br23 0.00101 0.00204 0.00064
Br24 -0.00114 0.00243 -0.00276
Br25 -0.00007 -0.00225 -0.00066
Br26 0.00078 -0.00216 -0.00118
Br27 -0.00394 0.00031 -0.00091
Br28 0.00106 0.00043 -0.00103
Br29 0.00034 -0.00086 0.00101
Br30 -0.00220 0.00200 0.00152
Br31 -0.00051 0.00002 -0.00090
Br32 0.02479 0.00393 0.00758
Br33 0.00079 0.00100 -0.00079
Br34 -0.00074 0.00212 -0.00024
Br35 -0.00084 0.00014 -0.00024
Br36 0.00187 0.00081 0.00120
Br37 -0.00072 0.00138 0.00074
Br38 -0.00055 0.00105 -0.00599
Br39 -0.00138 0.00117 -0.00063
Br40 -0.00072 -0.00045 -0.00045
Br41 -0.00008 0.00291 -0.00092
Br42 0.00049 0.00012 -0.00058
La1 -0.00209 -0.00136 0.00043
La2 0.00207 -0.00031 0.00227
La3 0.00100 -0.00280 0.00024
La4 -0.00601 0.00303 -0.00876
Ce1 0.00087 -0.00329 0.00045
Ce2 0.00078 0.00154 -0.00098
Pb1 0.00109 -0.00068 -0.00008
Pb2 0.00008 -0.00105 0.00023
Pb3 0.00231 -0.00106 0.00228
Pb4 -0.00056 -0.00068 -0.00083
Pb5 0.00072 -0.00196 0.00210
Pb6 -0.00487 -0.00207 0.00306

Br32 moved by 0.00008 0.01500 0.00000
Zn1 -0.00319 -0.00189 -0.00085
Zn2 0.00209 -0.00242 -0.00189
Zn3 -0.00029 -0.00244 -0.00144
Zn4 0.00191 -0.00017 0.00118
Zn5 -0.00130 -0.00140 -0.00227
Zn6 0.00054 0.00039 -0.00017
Br1 0.00173 -0.00119 0.00046
Br2 0.00167 0.00425 -0.00386
Br3 0.00198 0.00000 -0.00128
Br4 0.00048 -0.00016 -0.00118
Br5 0.00388 0.00196 0.00024
Br6 0.00013 0.00209 -0.00111
Br7 -0.00300 0.00223 0.00316
Br8 -0.00088 0.00220 0.00191
Br9 0.00383 0.00057 0.00205
Br10 -0.00013 0.00092 -0.00022
Br11 0.00025 -0.00129 0.00061
Br12 0.00336 -0.00245 -0.00065
Br13 -0.00054 -0.00053 0.00102
Br14 0.00220 0.01288 -0.00537
Br15 -0.00214 0.00047 -0.00003
Br16 0.00043 0.00054 -0.00148
Br17 -0.00286 0.00053 -0.00031
Br18 -0.00009 0.00024 -0.00162
Br19 -0.00106 0.00057 0.00048
Br20 -0.00118 0.00125 0.00173
Br21 -0.00069 0.00090 -0.00022
Br22 0.00068 0.00109 0.00361
Br23 0.00212 0.00120 -0.00147
Br24 -0.00011 0.00115 -0.00230
Br25 -0.00007 -0.00197 -0.00003
Br26 0.00230 -0.00154 0.00006
Br27 -0.00235 0.00249 -0.00143
Br28 0.00129 0.00015 -0.00058
Br29 0.00066 -0.00077 -0.00030
Br30 -0.00130 0.00118 0.00121
Br31 -0.00238 0.00138 0.00250
Br32 -0.00409 -0.04043 0.00818
Br33 0.00064 0.00078 -0.00100
Br34 -0.00079 0.00300 -0.00052
Br35 -0.00015 0.00018 -0.00043
Br36 0.00205 0.00116 0.00138
Br37 -0.00081 0.00045 0.00071
Br38 0.00024 -0.00133 -0.00088
Br39 -0.00162 0.00168 -0.00062
Br40 -0.00152 0.00059 -0.00055
Br41 -0.00010 0.00276 -0.00084
Br42 0.00022 -0.00008 -0.00054
La1 0.00311 0.00900 0.00233
La2 -0.00034 0.00225 0.00161
La3 0.00096 -0.00285 0.00056
La4 -0.00386 0.00843 -0.00940
Ce1 -0.00001 -0.00275 0.00050
Ce2 0.00131 0.00174 0.00274
Pb1 -0.00068 -0.00234 0.00283
Pb2 0.00016 -0.00122 0.00031
Pb3 0.00088 -0.00174 0.00176
Pb4 -0.00257 0.00066 0.00062
Pb5 0.00164 -0.00125 0.00084
Pb6 -0.00262 -0.00113 0.00026

Br32 moved by -0.00008 -0.01500 0.00000
Zn1 -0.00031 0.00037 0.00003
Zn2 0.00187 0.00117 -0.00086
Zn3 -0.00063 -0.00101 -0.00052
Zn4 0.00178 0.00005 0.00155
Zn5 -0.00351 -0.00082 -0.00095
Zn6 0.00047 0.00134 0.00056
Br1 -0.00115 0.00019 -0.00001
Br2 -0.00165 -0.00364 0.00445
Br3 0.00144 -0.00040 -0.00130
Br4 0.00030 -0.00017 -0.00064
Br5 -0.00149 -0.00339 -0.00013
Br6 -0.00002 0.00009 -0.00120
Br7 0.00334 -0.00014 -0.00328
Br8 -0.00055 0.00001 0.00123
Br9 -0.00475 0.00115 0.00135
Br10 -0.00085 0.00099 0.00083
Br11 0.00026 -0.00207 -0.00027
Br12 0.00291 -0.00284 -0.00035
Br13 -0.00101 -0.00178 0.00064
Br14 -0.00001 -0.01273 0.00666
Br15 -0.00136 0.00049 0.00028
Br16 0.00024 0.00083 0.00282
Br17 -0.00205 -0.00036 -0.00028
Br18 0.00022 0.00022 -0.00074
Br19 -0.00116 0.00012 0.00075
Br20 -0.00114 0.00117 -0.00225
Br21 -0.00076 0.00085 -0.00006
Br22 0.00087 0.00097 0.00282
Br23 0.00060 0.00232 0.00152
Br24 0.00274 -0.00062 -0.00116
Br25 -0.00003 -0.00200 -0.00029
Br26 0.00160 -0.00110 -0.00101
Br27 -0.00458 -0.00042 -0.00079
Br28 0.00130 0.00065 -0.00111
Br29 -0.00109 -0.00068 0.00073
Br30 0.00184 0.00109 -0.00045
Br31 0.00002 -0.00120 -0.00486
Br32 0.00339 0.04029 -0.01013
Br33 0.00083 0.00107 -0.00085
Br34 -0.00071 0.00150 0.00004
Br35 -0.00083 0.00011 -0.00027
Br36 0.00200 0.00061 0.00087
Br37 -0.00062 0.00065 0.00129
Br38 0.00044 0.00271 0.00076
Br39 -0.00128 0.00070 -0.00065
Br40 -0.00015 -0.00263 0.00019
Br41 0.00003 0.00302 -0.00105
Br42 0.00054 -0.00009 0.00001
La1 -0.00061 -0.01192 -0.00209
La2 -0.00165 0.00036 0.00023
La3 0.00048 -0.00107 -0.00050
La4 0.00194 -0.00709 0.01006
Ce1 0.00094 -0.00351 -0.00003
Ce2 0.00067 0.00166 -0.00258
Pb1 0.00259 0.00065 -0.00186
Pb2 0.00046 -0.00017 -0.00101
Pb3 0.00023 -0.00125 0.00239
Pb4 -0.00165 -0.00240 0.00045
Pb5 0.00104 -0.00264 0.00096
Pb6 -0.00178 0.00074 0.00004

Br32 moved by 0.00318 0.00567 0.01352
Zn1 -0.00228 -0.00093 0.00036
Zn2 0.00211 -0.00124 -0.00002
Zn3 -0.00077 -0.00271 -0.00193
Zn4 0.00248 -0.00006 0.00030
Zn5 -0.00009 -0.00191 -0.00382
Zn6 0.00007 -0.00079 -0.00084
Br1 0.00015 -0.00030 -0.00031
Br2 -0.00124 -0.00244 0.00360
Br3 0.00205 -0.00030 -0.00171
Br4 0.00039 -0.00059 -0.00006
Br5 0.00242 0.00028 -0.00108
Br6 0.00021 0.00150 -0.00189
Br7 -0.00512 0.00447 0.00409
Br8 -0.00100 0.00237 0.00172
Br9 0.00546 0.00173 0.00069
Br10 -0.00072 0.00081 0.00078
Br11 -0.00003 -0.00150 0.00071
Br12 0.00278 -0.00268 -0.00009
Br13 -0.00079 -0.00135 -0.00024
Br14 0.00021 0.00036 -0.00384
Br15 -0.00131 0.00019 0.00057
Br16 -0.00003 0.00096 0.00704
Br17 -0.00243 0.00016 0.00021
Br18 0.00033 0.00001 -0.00047
Br19 -0.00071 0.00082 0.00153
Br20 -0.00118 0.00146 0.00206
Br21 -0.00047 0.00068 0.00038
Br22 0.00036 0.00125 0.00448
Br23 0.00097 0.00192 0.00104
Br24 0.00407 -0.00182 -0.00274
Br25 0.00006 -0.00121 0.00134
Br26 0.00438 0.00090 0.00051
Br27 -0.00199 0.00302 -0.00178
Br28 0.00154 0.00039 -0.00051
Br29 -0.00346 -0.00206 0.00123
Br30 0.00009 0.00126 -0.00112
Br31 -0.00415 0.00493 0.00529
Br32 -0.01470 -0.00799 -0.06010
Br33 0.00046 0.00094 -0.00081
Br34 -0.00103 0.00306 0.00031
Br35 -0.00036 0.00005 -0.00057
Br36 0.00224 0.00125 0.00075
Br37 -0.00043 -0.00258 0.00209
Br38 0.00448 -0.00054 0.01210
Br39 -0.00128 0.00122 -0.00072
Br40 -0.00056 -0.00157 -0.00043
Br41 -0.00038 0.00301 -0.00058
Br42 0.00031 -0.00051 0.00093
La1 0.00250 0.00234 0.00753
La2 -0.00347 0.00325 0.00187
La3 -0.00031 -0.00078 0.00006
La4 0.00688 -0.00420 0.02022
Ce1 0.00085 -0.00337 -0.00152
Ce2 0.00086 0.00178 -0.00283
Pb1 0.00105 -0.00010 0.00151
Pb2 0.00097 0.00100 -0.00320
Pb3 0.00123 -0.00233 0.00397
Pb4 -0.00224 -0.00088 0.00240
Pb5 0.00190 -0.00233 -0.00243
Pb6 -0.00129 0.00168 0.00398

Br32 moved by -0.00318 -0.00567 -0.01352
Zn1 -0.00126 -0.00061 -0.00120
Zn2 0.00185 -0.00003 -0.00273
Zn3 -0.00015 -0.00074 -0.00002
Zn4 0.00120 -0.00006 0.00244
Zn5 -0.00476 -0.00029 0.00062
Zn6 0.00095 0.00256 0.00122
Br1 0.00047 -0.00071 0.00076
Br2 0.00129 0.00312 -0.00309
Br3 0.00138 -0.00009 -0.00088
Br4 0.00039 0.00027 -0.00178
Br5 0.00009 -0.00161 0.00120
Br6 -0.00009 0.00070 -0.00041
Br7 0.00538 -0.00232 -0.00417
Br8 -0.00044 -0.00014 0.00141
Br9 -0.00636 -0.00001 0.00268
Br10 -0.00026 0.00110 -0.00018
Br11 0.00053 -0.00184 -0.00037
Br12 0.00350 -0.00261 -0.00091
Br13 -0.00076 -0.00096 0.00191
Br14 0.00195 -0.00068 0.00534
Br15 -0.00220 0.00076 -0.00033
Br16 0.00071 0.00039 -0.00581
Br17 -0.00248 0.00001 -0.00081
Br18 -0.00021 0.00045 -0.00189
Br19 -0.00152 -0.00012 -0.00031
Br20 -0.00113 0.00095 -0.00260
Br21 -0.00098 0.00108 -0.00066
Br22 0.00120 0.00081 0.00194
Br23 0.00179 0.00158 -0.00103
Br24 -0.00145 0.00237 -0.00067
Br25 -0.00017 -0.00276 -0.00167
Br26 -0.00054 -0.00360 -0.00148
Br27 -0.00492 -0.00094 -0.00045
Br28 0.00104 0.00041 -0.00119
Br29 0.00311 0.00063 -0.00081
Br30 0.00040 0.00101 0.00192
Br31 0.00184 -0.00489 -0.00779
Br32 0.01423 0.00743 0.05905
Br33 0.00102 0.00091 -0.00104
Br34 -0.00046 0.00142 -0.00080
Br35 -0.00062 0.00025 -0.00013
Br36 0.00180 0.00052 0.00151
Br37 -0.00101 0.00377 -0.00011
Br38 -0.00364 0.00188 -0.01181
Br39 -0.00162 0.00116 -0.00054
Br40 -0.00115 -0.00041 0.00004
Br41 0.00031 0.00277 -0.00132
Br42 0.00044 0.00033 -0.00146
La1 0.00002 -0.00506 -0.00720
La2 0.00149 -0.00063 0.00001
La3 0.00178 -0.00316 -0.00002
La4 -0.00922 0.00619 -0.02086
Ce1 0.00005 -0.00288 0.00202
Ce2 0.00112 0.00162 0.00304
Pb1 0.00088 -0.00162 -0.00060
Pb2 -0.00037 -0.00243 0.00255
Pb3 -0.00012 -0.00066 0.00018
Pb4 -0.00198 -0.00083 -0.00136
Pb5 0.00080 -0.00156 0.00422
Pb6 -0.00317 -0.00221 -0.00362

Br33 moved by 0.01500 0.00001 -0.00003
Zn1 -0.00203 -0.00084 -0.00079
Zn2 0.00206 -0.00067 -0.00105
Zn3 -0.00102 -0.00138 -0.00077
Zn4 0.00371 0.00088 0.00069
Zn5 0.06422 0.02395 -0.00249
Zn6 -0.00125 0.00174 0.00033
Br1 0.00043 -0.00055 0.00041
Br2 -0.00005 0.00032 0.00027
Br3 0.00173 -0.00024 -0.00121
Br4 0.00050 -0.00011 -0.00052
Br5 0.00146 -0.00068 0.00017
Br6 0.00010 0.00103 -0.00093
Br7 0.00022 0.00099 0.00003
Br8 -0.00069 0.00110 0.00146
Br9 -0.00185 0.00140 0.00443
Br10 -0.00074 0.00168 0.00058
Br11 0.00016 -0.00159 0.00069
Br12 0.00335 -0.00531 0.00191
Br13 -0.00082 -0.00123 0.00048
Br14 0.00138 0.00015 0.00004
Br15 -0.00158 0.00052 0.00013
Br16 0.00036 0.00040 0.00062
Br17 -0.00168 0.00016 -0.00113
Br18 0.00100 0.00289 -0.00124
Br19 -0.00089 0.00037 0.00067
Br20 -0.00095 0.00119 -0.00004
Br21 -0.00019 0.00097 -0.00013
Br22 0.00408 0.00369 0.00817
Br23 0.00110 0.00196 0.00013
Br24 0.00242 0.00078 -0.00175
Br25 0.00261 -0.00350 -0.00170
Br26 0.00798 -0.00076 0.00193
Br27 -0.00356 0.00123 -0.00114
Br28 0.00139 0.00039 0.00013
Br29 0.00039 -0.00353 -0.00157
Br30 -0.00035 0.00027 0.00009
Br31 0.00733 0.00037 -0.00457
Br32 -0.00033 0.00019 -0.00104
Br33 -0.09224 -0.03210 -0.00137
Br34 0.00146 0.01054 0.00007
Br35 -0.00109 0.00066 -0.00053
Br36 0.00251 0.00042 0.00155
Br37 -0.00030 0.00049 0.00090
Br38 0.00023 0.00066 0.00012
Br39 -0.00099 0.00136 -0.00069
Br40 -0.00090 -0.00115 -0.00019
Br41 -0.00092 0.00290 -0.00092
Br42 0.00031 0.00030 -0.00063
La1 0.00202 -0.00216 -0.00046
La2 -0.00117 0.00182 -0.00029
La3 0.00005 -0.00283 0.00004
La4 -0.00360 0.00267 0.00137
Ce1 0.00092 -0.00461 -0.00169
Ce2 0.00206 0.00117 0.00115
Pb1 0.00071 -0.00187 0.00206
Pb2 -0.00001 -0.00056 -0.00044
Pb3 0.00040 -0.00182 0.00116
Pb4 0.00167 -0.00228 -0.00369
Pb5 0.00122 -0.00173 0.00123
Pb6 -0.00232 -0.00011 -0.00006

Br33 moved by -0.01500 -0.00001 0.00003
Zn1 -0.00149 -0.00069 -0.00004
Zn2 0.00190 -0.00057 -0.00170
Zn3 0.00009 -0.00206 -0.00118
Zn4 -0.00001 -0.00101 0.00204
Zn5 -0.07361 -0.02873 -0.00087
Zn6 0.00227 0.00003 0.00006
Br1 0.00015 -0.00046 0.00005
Br2 0.00009 0.00033 0.00029
Br3 0.00168 -0.00016 -0.00138
Br4 0.00027 -0.00021 -0.00132
Br5 0.00103 -0.00065 -0.00005
Br6 0.00001 0.00116 -0.00137
Br7 0.00015 0.00109 -0.00020
Br8 -0.00074 0.00111 0.00166
Br9 0.00094 0.00032 -0.00107
Br10 -0.00026 0.00023 0.00003
Br11 0.00035 -0.00176 -0.00034
Br12 0.00295 0.00003 -0.00292
Br13 -0.00072 -0.00109 0.00118
Br14 0.00078 -0.00040 0.00143
Br15 -0.00192 0.00044 0.00012
Br16 0.00031 0.00097 0.00067
Br17 -0.00321 0.00003 0.00051
Br18 -0.00087 -0.00238 -0.00111
Br19 -0.00133 0.00033 0.00055
Br20 -0.00136 0.00123 -0.00052
Br21 -0.00126 0.00078 -0.00015
Br22 -0.00261 -0.00168 -0.00183
Br23 0.00163 0.00156 -0.00010
Br24 0.00017 -0.00025 -0.00170
Br25 -0.00262 -0.00054 0.00132
Br26 -0.00393 -0.00188 -0.00277
Br27 -0.00338 0.00082 -0.00108
Br28 0.00120 0.00041 -0.00183
Br29 -0.00080 0.00214 0.00200
Br30 0.00087 0.00200 0.00065
Br31 -0.00987 -0.00022 0.00237
Br32 -0.00022 0.00038 -0.00052
Br33 0.09823 0.03672 -0.00022
Br34 -0.00296 -0.00610 -0.00055
Br35 0.00010 -0.00037 -0.00016
Br36 0.00154 0.00134 0.00071
Br37 -0.00113 0.00064 0.00109
Br38 0.00046 0.00072 -0.00021
Br39 -0.00190 0.00102 -0.00057
Br40 -0.00079 -0.00085 -0.00020
Br41 0.00085 0.00289 -0.00096
Br42 0.00045 -0.00047 0.00009
La1 0.00018 -0.00139 0.00021
La2 -0.00082 0.00079 0.00214
La3 0.00140 -0.00110 0.00001
La4 0.00169 -0.00125 -0.00059
Ce1 0.00001 -0.00165 0.00216
Ce2 -0.00006 0.00221 -0.00097
Pb1 0.00122 0.00016 -0.00112
Pb2 0.00062 -0.00085 -0.00023
Pb3 0.00072 -0.00118 0.00298
Pb4 -0.00585 0.00046 0.00465
Pb5 0.00147 -0.00215 0.00059
Pb6 -0.00202 -0.00026 0.00024

Br33 moved by 0.00008 0.01500 0.00000
Zn1 -0.00164 -0.00075 0.00010
Zn2 0.00215 -0.00071 -0.00111
Zn3 -0.00050 -0.00156 -0.00117
Zn4 0.00224 0.00136 -0.00033
Zn5 0.02410 0.00954 -0.00137
Zn6 0.00062 0.00164 0.00060
Br1 0.00046 -0.00062 0.00047
Br2 0.00001 0.00031 0.00038
Br3 0.00181 -0.00033 -0.00131
Br4 0.00055 0.00006 -0.00052
Br5 0.00126 -0.00072 0.00006
Br6 -0.00004 0.00148 -0.00119
Br7 0.00013 0.00096 0.00020
Br8 -0.00075 0.00115 0.00167
Br9 -0.00251 0.00160 0.00561
Br10 -0.00077 0.00211 0.00071
Br11 0.00023 -0.00158 0.00084
Br12 0.00092 0.00015 -0.00441
Br13 -0.00085 -0.00109 0.00065
Br14 0.00155 0.00065 0.00011
Br15 -0.00175 0.00057 0.00009
Br16 0.00030 0.00052 0.00024
Br17 -0.00218 0.00013 -0.00064
Br18 0.00120 0.00292 -0.00153
Br19 -0.00113 0.00029 0.00065
Br20 -0.00105 0.00119 0.00013
Br21 -0.00014 0.00104 -0.00004
Br22 0.00276 0.00178 0.00580
Br23 0.00105 0.00220 0.00022
Br24 0.00355 0.00172 -0.00170
Br25 -0.00111 -0.00179 0.00000
Br26 0.00341 -0.00215 -0.00033
Br27 -0.00357 0.00132 -0.00113
Br28 0.00154 0.00027 0.00035
Br29 -0.00447 0.00319 0.00159
Br30 -0.00020 -0.00026 -0.00023
Br31 0.00138 -0.00079 -0.00161
Br32 -0.00035 0.00014 -0.00068
Br33 -0.03375 -0.05383 -0.02394
Br34 0.00454 0.01759 0.00004
Br35 -0.00102 0.00102 -0.00068
Br36 0.00154 0.00155 0.00037
Br37 -0.00064 0.00084 0.00081
Br38 0.00017 0.00063 0.00033
Br39 -0.00133 0.00146 -0.00070
Br40 -0.00090 -0.00115 -0.00019
Br41 -0.00036 0.00543 0.00337
Br42 0.00025 0.00023 -0.00064
La1 0.00234 -0.00236 -0.00101
La2 -0.00113 0.00221 -0.00033
La3 0.00058 -0.00379 0.00052
La4 -0.00081 0.00259 0.00095
Ce1 -0.00003 -0.00477 -0.00276
Ce2 0.00140 0.00124 0.00068
Pb1 0.00018 -0.00432 0.00304
Pb2 0.00035 -0.00097 -0.00015
Pb3 0.00019 -0.00210 0.00078
Pb4 0.00111 0.01467 0.01799
Pb5 0.00138 -0.00215 0.00067
Pb6 -0.00225 0.00004 -0.00031

Br33 moved by -0.00008 -0.01500 0.00000
Zn1 -0.00188 -0.00078 -0.00093
Zn2 0.00181 -0.00054 -0.00164
Zn3 -0.00042 -0.00188 -0.00078
Zn4 0.00146 -0.00149 0.00304
Zn5 -0.02981 -0.01175 -0.00187
Zn6 0.00040 0.00011 -0.00020
Br1 0.00012 -0.00039 0.00000
Br2 0.00002 0.00033 0.00017
Br3 0.00162 -0.00007 -0.00128
Br4 0.00023 -0.00038 -0.00131
Br5 0.00122 -0.00061 0.00006
Br6 0.00015 0.00072 -0.00112
Br7 0.00024 0.00113 -0.00037
Br8 -0.00068 0.00106 0.00147
Br9 0.00156 0.00014 -0.00218
Br10 -0.00020 -0.00022 -0.00011
Br11 0.00028 -0.00177 -0.00048
Br12 0.00531 -0.00543 0.00333
Br13 -0.00070 -0.00122 0.00101
Br14 0.00060 -0.00091 0.00137
Br15 -0.00175 0.00038 0.00015
Br16 0.00037 0.00085 0.00104
Br17 -0.00272 0.00003 0.00004
Br18 -0.00103 -0.00236 -0.00082
Br19 -0.00110 0.00040 0.00057
Br20 -0.00126 0.00123 -0.00068
Br21 -0.00131 0.00072 -0.00024
Br22 -0.00121 0.00030 0.00065
Br23 0.00170 0.00130 -0.00018
Br24 -0.00090 -0.00117 -0.00175
Br25 0.00101 -0.00217 -0.00033
Br26 0.00050 -0.00053 -0.00062
Br27 -0.00337 0.00074 -0.00109
Br28 0.00105 0.00053 -0.00203
Br29 0.00397 -0.00454 -0.00111
Br30 0.00071 0.00251 0.00097
Br31 -0.00370 0.00097 -0.00072
Br32 -0.00020 0.00043 -0.00088
Br33 0.03607 0.05541 0.02148
Br34 -0.00618 -0.01342 -0.00052
Br35 0.00003 -0.00072 -0.00002
Br36 0.00253 0.00019 0.00190
Br37 -0.00079 0.00030 0.00118
Br38 0.00051 0.00075 -0.00041
Br39 -0.00156 0.00093 -0.00057
Br40 -0.00079 -0.00086 -0.00019
Br41 0.00029 0.00033 -0.00536
Br42 0.00050 -0.00040 0.00010
La1 -0.00012 -0.00119 0.00074
La2 -0.00086 0.00041 0.00216
La3 0.00086 -0.00016 -0.00045
La4 -0.00109 -0.00110 -0.00016
Ce1 0.00094 -0.00150 0.00325
Ce2 0.00058 0.00221 -0.00050
Pb1 0.00176 0.00261 -0.00211
Pb2 0.00025 -0.00042 -0.00053
Pb3 0.00093 -0.00091 0.00335
Pb4 -0.00515 -0.01599 -0.01612
Pb5 0.00130 -0.00175 0.00113
Pb6 -0.00210 -0.00040 0.00048

Br33 moved by 0.00318 0.00567 0.01352
Zn1 -0.00190 -0.00072 -0.00019
Zn2 0.00231 -0.00051 -0.00131
Zn3 -0.00060 -0.00172 -0.00152
Zn4 0.00292 0.00126 -0.00198
Zn5 0.01658 0.00569 0.00053
Zn6 0.00044 0.00154 0.00139
Br1 0.00084 -0.00057 0.00063
Br2 -0.00015 0.00014 0.00083
Br3 0.00193 -0.00053 -0.00121
Br4 0.00076 -0.00019 0.00023
Br5 0.00135 -0.00066 0.00019
Br6 0.00001 0.00132 -0.00100
Br7 0.00009 0.00093 0.00042
Br8 -0.00078 0.00116 0.00194
Br9 -0.00339 0.00208 0.00740
Br10 -0.00064 0.00171 0.00033
Br11 0.00020 -0.00135 0.00165
Br12 0.00480 -0.00754 0.00274
Br13 -0.00088 -0.00116 0.00055
Br14 0.00165 0.00062 0.00002
Br15 -0.00159 0.00045 0.00021
Br16 0.00036 0.00051 -0.00020
Br17 -0.00282 -0.00010 0.00023
Br18 0.00062 0.00196 -0.00254
Br19 -0.00097 0.00033 0.00075
Br20 -0.00093 0.00128 0.00048
Br21 -0.00015 0.00121 -0.00013
Br22 0.00542 0.00387 0.00963
Br23 0.00094 0.00240 0.00036
Br24 0.00468 0.00232 -0.00169
Br25 -0.00072 -0.00183 -0.00047
Br26 0.00562 -0.00159 0.00069
Br27 -0.00362 0.00141 -0.00106
Br28 0.00164 0.00038 0.00106
Br29 -0.00346 0.00155 0.00015
Br30 -0.00080 0.00044 0.00731
Br31 -0.00025 -0.00024 -0.00169
Br32 -0.00044 0.00014 -0.00063
Br33 -0.03287 -0.04810 -0.05974
Br34 0.00249 0.01244 -0.00165
Br35 -0.00113 0.00141 -0.00088
Br36 0.00221 0.00063 0.00108
Br37 -0.00054 0.00076 0.00049
Br38 -0.00007 0.00073 0.00066
Br39 -0.00125 0.00148 -0.00078
Br40 -0.00110 -0.00137 -0.00005
Br41 -0.00075 0.00849 0.00653
Br42 0.00021 0.00031 -0.00095
La1 0.00301 -0.00279 -0.00176
La2 -0.00161 0.00220 -0.00266
La3 0.00023 -0.00383 0.00139
La4 -0.00156 0.00219 0.00191
Ce1 -0.00014 -0.00623 -0.00241
Ce2 0.00251 0.00198 0.00097
Pb1 0.00057 -0.00375 0.00331
Pb2 -0.00080 -0.00036 0.00013
Pb3 -0.00003 -0.00258 -0.00023
Pb4 0.00214 0.02257 0.03088
Pb5 0.00158 -0.00246 0.00060
Pb6 -0.00220 0.00028 -0.00094

Br33 moved by -0.00318 -0.00567 -0.01352
Zn1 -0.00161 -0.00080 -0.00063
Zn2 0.00165 -0.00074 -0.00144
Zn3 -0.00032 -0.00173 -0.00045
Zn4 0.00076 -0.00139 0.00471
Zn5 -0.02206 -0.00813 -0.00348
Zn6 0.00058 0.00021 -0.00099
Br1 -0.00026 -0.00044 -0.00017
Br2 0.00018 0.00051 -0.00027
Br3 0.00149 0.00013 -0.00138
Br4 0.00001 -0.00013 -0.00205
Br5 0.00114 -0.00068 -0.00007
Br6 0.00010 0.00088 -0.00131
Br7 0.00028 0.00116 -0.00059
Br8 -0.00065 0.00106 0.00119
Br9 0.00241 -0.00033 -0.00392
Br10 -0.00035 0.00021 0.00028
Br11 0.00030 -0.00200 -0.00130
Br12 0.00144 0.00233 -0.00375
Br13 -0.00067 -0.00116 0.00110
Br14 0.00052 -0.00087 0.00144
Br15 -0.00191 0.00051 0.00003
Br16 0.00031 0.00086 0.00149
Br17 -0.00208 0.00028 -0.00083
Br18 -0.00049 -0.00147 0.00016
Br19 -0.00125 0.00036 0.00048
Br20 -0.00138 0.00114 -0.00102
Br21 -0.00130 0.00054 -0.00014
Br22 -0.00397 -0.00183 -0.00328
Br23 0.00179 0.00111 -0.00032
Br24 -0.00200 -0.00175 -0.00176
Br25 0.00059 -0.00213 0.00016
Br26 -0.00162 -0.00109 -0.00160
Br27 -0.00333 0.00066 -0.00116
Br28 0.00095 0.00042 -0.00273
Br29 0.00304 -0.00298 0.00026
Br30 0.00128 0.00180 -0.00638
Br31 -0.00201 0.00040 -0.00065
Br32 -0.00012 0.00043 -0.00094
Br33 0.03466 0.04857 0.05587
Br34 -0.00398 -0.00793 0.00123
Br35 0.00014 -0.00109 0.00017
Br36 0.00183 0.00115 0.00115
Br37 -0.00090 0.00037 0.00150
Br38 0.00075 0.00065 -0.00074
Br39 -0.00164 0.00092 -0.00049
Br40 -0.00060 -0.00064 -0.00033
Br41 0.00072 -0.00294 -0.00874
Br42 0.00055 -0.00048 0.00042
La1 -0.00078 -0.00078 0.00149
La2 -0.00039 0.00044 0.00448
La3 0.00121 -0.00015 -0.00132
La4 -0.00037 -0.00069 -0.00111
Ce1 0.00107 -0.00003 0.00285
Ce2 -0.00053 0.00142 -0.00078
Pb1 0.00137 0.00202 -0.00235
Pb2 0.00142 -0.00104 -0.00081
Pb3 0.00113 -0.00044 0.00436
Pb4 -0.00608 -0.02259 -0.02787
Pb5 0.00109 -0.00144 0.00119
Pb6 -0.00215 -0.00065 0.00112

Br34 moved by 0.01500 0.00001 -0.00003
Zn1 -0.00193 -0.00069 -0.00106
Zn2 0.00195 -0.00053 -0.00139
Zn3 -0.00062 -0.00163 -0.00091
Zn4 0.00336 -0.00016 0.00131
Zn5 0.00280 -0.01732 -0.00152
Zn6 -0.00017 0.00077 0.00031
Br1 0.00030 -0.00049 0.00024
Br2 0.00005 0.00036 0.00017
Br3 0.00167 -0.00017 -0.00121
Br4 0.00036 -0.00017 -0.00091
Br5 0.00144 -0.00056 0.00021
Br6 0.00011 0.00088 -0.00103
Br7 0.00034 0.00104 -0.00022
Br8 -0.00072 0.00106 0.00155
Br9 -0.00063 0.00092 0.00185
Br10 -0.00136 -0.00046 -0.00058
Br11 0.00008 -0.00164 0.00008
Br12 0.00296 -0.00293 -0.00061
Br13 -0.00062 -0.00108 -0.00011
Br14 0.00167 0.00041 -0.00040
Br15 -0.00147 0.00064 0.00001
Br16 0.00034 0.00056 0.00085
Br17 -0.00235 0.00007 -0.00035
Br18 0.00012 0.00031 -0.00106
Br19 -0.00107 0.00025 0.00059
Br20 -0.00110 0.00118 -0.00028
Br21 0.00385 0.00188 0.00307
Br22 0.00110 -0.00258 0.00805
Br23 0.00133 0.00194 -0.00007
Br24 0.00155 0.00024 -0.00174
Br25 -0.00005 -0.00204 -0.00022
Br26 0.00228 -0.00127 -0.00048
Br27 -0.00354 0.00102 -0.00115
Br28 0.00138 0.00047 -0.00095
Br29 -0.00054 -0.00041 0.00026
Br30 0.00021 0.00105 0.00049
Br31 0.00169 -0.00452 -0.00357
Br32 -0.00029 0.00025 -0.00108
Br33 0.00293 0.00629 -0.00009
Br34 -0.02910 0.01264 -0.00397
Br35 -0.00157 0.00002 -0.00033
Br36 0.00473 0.00119 0.00368
Br37 -0.00062 0.00035 0.00111
Br38 0.00034 0.00073 -0.00003
Br39 -0.00085 0.00137 -0.00072
Br40 -0.00085 -0.00100 -0.00017
Br41 0.00059 0.00449 -0.00354
Br42 0.00472 -0.00246 -0.00101
La1 0.00127 -0.00182 0.00024
La2 -0.00093 0.00120 0.00077
La3 0.00029 -0.00176 -0.00077
La4 -0.00148 0.00165 0.00021
Ce1 0.00348 -0.00210 0.00718
Ce2 0.00065 0.00198 0.00064
Pb1 0.00518 0.00601 -0.00406
Pb2 0.00071 -0.00061 -0.00035
Pb3 0.00059 -0.00144 0.00209
Pb4 -0.00197 -0.00132 -0.00046
Pb5 -0.00033 -0.00173 0.00127
Pb6 -0.00229 -0.00033 0.00019

Br34 moved by -0.01500 -0.00001 0.00003
Zn1 -0.00159 -0.00083 0.00021
Zn2 0.00201 -0.00072 -0.00137
Zn3 -0.00030 -0.00180 -0.00105
Zn4 0.00034 0.00004 0.00142
Zn5 -0.00736 0.01518 -0.00169
Zn6 0.00118 0.00097 0.00009
Br1 0.00028 -0.00052 0.00022
Br2 -0.00002 0.00029 0.00039
Br3 0.00175 -0.00023 -0.00138
Br4 0.00042 -0.00014 -0.00092
Br5 0.00105 -0.00076 -0.00009
Br6 0.00000 0.00130 -0.00127
Br7 0.00003 0.00104 0.00005
Br8 -0.00071 0.00115 0.00158
Br9 -0.00031 0.00081 0.00155
Br10 0.00035 0.00239 0.00118
Br11 0.00043 -0.00171 0.00027
Br12 0.00331 -0.00237 -0.00039
Br13 -0.00092 -0.00124 0.00177
Br14 0.00050 -0.00066 0.00186
Br15 -0.00204 0.00031 0.00024
Br16 0.00033 0.00081 0.00044
Br17 -0.00255 0.00010 -0.00025
Br18 0.00000 0.00015 -0.00130
Br19 -0.00115 0.00044 0.00063
Br20 -0.00121 0.00124 -0.00027
Br21 -0.00541 -0.00017 -0.00344
Br22 0.00047 0.00466 -0.00162
Br23 0.00140 0.00158 0.00011
Br24 0.00108 0.00030 -0.00170
Br25 -0.00006 -0.00193 -0.00010
Br26 0.00162 -0.00139 -0.00047
Br27 -0.00340 0.00104 -0.00107
Br28 0.00121 0.00032 -0.00072
Br29 0.00014 -0.00102 0.00016
Br30 0.00031 0.00122 0.00029
Br31 -0.00408 0.00473 0.00131
Br32 -0.00027 0.00032 -0.00048
Br33 -0.00149 -0.00442 -0.00176
Br34 0.02707 -0.00816 0.00332
Br35 0.00059 0.00026 -0.00036
Br36 -0.00060 0.00059 -0.00133
Br37 -0.00081 0.00079 0.00088
Br38 0.00035 0.00065 -0.00005
Br39 -0.00207 0.00101 -0.00053
Br40 -0.00085 -0.00101 -0.00021
Br41 -0.00066 0.00132 0.00161
Br42 -0.00382 0.00219 0.00044
La1 0.00094 -0.00174 -0.00050
La2 -0.00106 0.00141 0.00106
La3 0.00115 -0.00217 0.00083
La4 -0.00042 -0.00020 0.00057
Ce1 -0.00245 -0.00413 -0.00656
Ce2 0.00133 0.00143 -0.00046
Pb1 -0.00315 -0.00778 0.00506
Pb2 -0.00010 -0.00079 -0.00032
Pb3 0.00053 -0.00156 0.00204
Pb4 -0.00226 -0.00040 0.00154
Pb5 0.00300 -0.00218 0.00054
Pb6 -0.00206 -0.00004 -0.00001

Br34 moved by 0.00008 0.01500 0.00000
Zn1 -0.00175 -0.00045 -0.00050
Zn2 0.00203 -0.00047 -0.00080
Zn3 -0.00039 -0.00175 -0.00045
Zn4 -0.00052 -0.00199 0.00294
Zn5 -0.01648 0.04237 -0.00206
Zn6 0.00060 0.00214 -0.00004
Br1 0.00036 -0.00051 0.00031
Br2 0.00004 0.00040 0.00042
Br3 0.00173 -0.00030 -0.00125
Br4 0.00054 -0.00015 -0.00071
Br5 0.00122 -0.00069 0.00015
Br6 0.00003 0.00082 -0.00133
Br7 0.00039 0.00115 -0.00038
Br8 -0.00077 0.00105 0.00120
Br9 -0.00093 0.00125 0.00231
Br10 -0.00135 0.01450 0.00754
Br11 0.00042 -0.00164 -0.00055
Br12 0.00330 -0.00082 -0.00027
Br13 -0.00083 -0.00189 0.00020
Br14 0.00386 0.00360 -0.00559
Br15 -0.00184 0.00053 0.00024
Br16 0.00041 0.00147 0.00029
Br17 -0.00241 0.00031 -0.00039
Br18 0.00037 0.00121 -0.00122
Br19 -0.00117 0.00073 0.00071
Br20 -0.00137 0.00093 -0.00076
Br21 0.00180 0.00049 0.00116
Br22 -0.00301 0.00793 -0.00850
Br23 0.00110 0.00174 0.00035
Br24 0.00153 0.00092 -0.00162
Br25 -0.00006 -0.00250 -0.00042
Br26 0.00161 -0.00119 -0.00032
Br27 -0.00362 0.00100 -0.00126
Br28 0.00169 -0.00058 0.00044
Br29 -0.00065 0.00161 0.00009
Br30 0.00020 0.00104 0.00111
Br31 -0.00728 0.00871 0.00262
Br32 -0.00015 0.00103 -0.00021
Br33 0.00918 0.01659 0.00196
Br34 0.01032 -0.09971 0.00192
Br35 -0.00295 0.00068 -0.00060
Br36 0.00242 0.00050 0.00154
Br37 0.00037 0.00162 0.00135
Br38 0.00033 0.00081 -0.00002
Br39 -0.00128 0.00049 -0.00053
Br40 -0.00090 -0.00114 -0.00026
Br41 0.00140 0.00277 -0.00332
Br42 -0.00232 0.00080 0.00028
La1 0.00191 -0.00279 0.00219
La2 -0.00100 0.00125 0.00002
La3 0.00137 -0.00184 0.00025
La4 -0.00078 -0.00400 -0.00022
Ce1 0.00079 0.00501 0.00341
Ce2 0.00250 0.00011 -0.00067
Pb1 0.00289 0.00516 0.00029
Pb2 -0.00046 -0.00247 -0.00076
Pb3 0.00069 -0.00132 0.00245
Pb4 -0.00160 -0.00398 -0.00310
Pb5 0.00072 -0.00033 0.00064
Pb6 -0.00223 -0.00024 -0.00026

Br34 moved by -0.00008 -0.01500 0.00000
Zn1 -0.00176 -0.00108 -0.00033
Zn2 0.00193 -0.00079 -0.00195
Zn3 -0.00053 -0.00169 -0.00150
Zn4 0.00419 0.00189 -0.00020
Zn5 0.01038 -0.04060 -0.00123
Zn6 0.00041 -0.00038 0.00044
Br1 0.00022 -0.00050 0.00015
Br2 -0.00001 0.00025 0.00014
Br3 0.00169 -0.00010 -0.00134
Br4 0.00025 -0.00014 -0.00111
Br5 0.00126 -0.00064 -0.00003
Br6 0.00008 0.00138 -0.00098
Br7 -0.00002 0.00093 0.00022
Br8 -0.00066 0.00116 0.00193
Br9 0.00000 0.00048 0.00110
Br10 0.00039 -0.01308 -0.00722
Br11 0.00009 -0.00172 0.00090
Br12 0.00297 -0.00450 -0.00073
Br13 -0.00071 -0.00041 0.00143
Br14 -0.00175 -0.00392 0.00718
Br15 -0.00166 0.00043 0.00000
Br16 0.00026 -0.00010 0.00099
Br17 -0.00249 -0.00015 -0.00021
Br18 -0.00024 -0.00074 -0.00114
Br19 -0.00106 -0.00004 0.00051
Br20 -0.00094 0.00148 0.00022
Br21 -0.00321 0.00128 -0.00144
Br22 0.00445 -0.00579 0.01476
Br23 0.00163 0.00178 -0.00030
Br24 0.00110 -0.00037 -0.00182
Br25 -0.00005 -0.00148 0.00009
Br26 0.00228 -0.00148 -0.00063
Br27 -0.00332 0.00106 -0.00095
Br28 0.00091 0.00136 -0.00209
Br29 0.00026 -0.00306 0.00033
Br30 0.00031 0.00123 -0.00032
Br31 0.00482 -0.00844 -0.00486
Br32 -0.00041 -0.00046 -0.00134
Br33 -0.00748 -0.01438 -0.00378
Br34 -0.01030 0.10069 -0.00227
Br35 0.00199 -0.00040 -0.00010
Br36 0.00161 0.00126 0.00069
Br37 -0.00182 -0.00049 0.00063
Br38 0.00035 0.00057 -0.00006
Br39 -0.00161 0.00190 -0.00073
Br40 -0.00079 -0.00086 -0.00012
Br41 -0.00146 0.00298 0.00141
Br42 0.00309 -0.00097 -0.00084
La1 0.00029 -0.00075 -0.00250
La2 -0.00100 0.00136 0.00179
La3 0.00008 -0.00212 -0.00017
La4 -0.00110 0.00546 0.00101
Ce1 0.00009 -0.01127 -0.00298
Ce2 -0.00055 0.00331 0.00087
Pb1 -0.00119 -0.00733 0.00098
Pb2 0.00108 0.00106 0.00010
Pb3 0.00043 -0.00167 0.00167
Pb4 -0.00263 0.00226 0.00414
Pb5 0.00195 -0.00355 0.00116
Pb6 -0.00211 -0.00012 0.00043

Br34 moved by 0.00318 0.00567 0.01352
Zn1 -0.00184 -0.00061 -0.00165
Zn2 0.00152 -0.00021 -0.00392
Zn3 -0.00077 -0.00153 -0.00142
Zn4 0.00186 0.00096 0.00115
Zn5 -0.00575 0.00751 0.00210
Zn6 0.00041 0.00084 0.00132
Br1 0.00022 -0.00038 0.00054
Br2 -0.00008 0.00039 0.00078
Br3 0.00154 0.00000 -0.00089
Br4 0.00143 0.00158 0.00047
Br5 0.00149 -0.00029 0.00067
Br6 0.00005 0.00050 -0.00062
Br7 -0.00011 0.00097 0.00024
Br8 -0.00074 0.00090 0.00222
Br9 -0.00042 0.00091 0.00248
Br10 -0.00122 0.01058 0.00269
Br11 0.00027 -0.00174 0.00078
Br12 0.00301 -0.00229 -0.00046
Br13 -0.00202 -0.00266 0.00764
Br14 0.00070 -0.00073 0.00207
Br15 -0.00171 0.00075 0.00010
Br16 0.00049 0.00109 -0.00049
Br17 -0.00251 0.00008 -0.00025
Br18 -0.00001 0.00066 -0.00187
Br19 -0.00093 0.00044 0.00077
Br20 -0.00111 0.00094 0.00010
Br21 0.00575 0.00188 0.00176
Br22 0.00263 -0.00324 0.00541
Br23 -0.00050 0.00292 0.00079
Br24 0.00114 0.00046 -0.00141
Br25 -0.00005 -0.00238 -0.00122
Br26 0.00161 -0.00123 -0.00056
Br27 -0.00310 0.00037 -0.00068
Br28 0.00233 -0.00199 0.00390
Br29 -0.00019 -0.00080 0.00012
Br30 0.00030 0.00112 0.00108
Br31 -0.00603 0.00612 0.00097
Br32 -0.00023 0.00031 0.00003
Br33 0.00463 0.00814 -0.00130
Br34 -0.00596 -0.03129 -0.05191
Br35 0.00012 0.00003 -0.00033
Br36 0.00499 0.00113 0.00387
Br37 -0.00112 0.00056 0.00042
Br38 0.00046 0.00074 0.00039
Br39 -0.00163 0.00101 -0.00075
Br40 -0.00078 -0.00023 0.00046
Br41 -0.00176 0.00028 0.00090
Br42 -0.00095 0.00071 -0.00134
La1 0.00092 -0.00130 -0.00173
La2 -0.00168 0.00055 -0.00163
La3 0.00062 -0.00170 0.00104
La4 -0.00004 -0.00122 0.00078
Ce1 0.00420 0.00364 0.02611
Ce2 0.00209 0.00046 0.00048
Pb1 0.00149 0.00265 0.00042
Pb2 -0.00054 -0.00211 0.00061
Pb3 0.00128 -0.00077 0.00017
Pb4 -0.00230 -0.00199 -0.00097
Pb5 0.00026 -0.00090 0.00109
Pb6 -0.00170 -0.00059 -0.00149

Br34 moved by -0.00318 -0.00567 -0.01352
Zn1 -0.00167 -0.00091 0.00082
Zn2 0.00244 -0.00103 0.00117
Zn3 -0.00016 -0.00191 -0.00053
Zn4 0.00185 -0.00108 0.00158
Zn5 0.00085 -0.00954 -0.00554
Zn6 0.00060 0.00092 -0.00093
Br1 0.00037 -0.00063 -0.00008
Br2 0.00011 0.00025 -0.00022
Br3 0.00189 -0.00041 -0.00170
Br4 -0.00066 -0.00194 -0.00233
Br5 0.00100 -0.00104 -0.00055
Br6 0.00007 0.00170 -0.00169
Br7 0.00049 0.00111 -0.00041
Br8 -0.00069 0.00131 0.00091
Br9 -0.00051 0.00083 0.00090
Br10 0.00025 -0.00894 -0.00214
Br11 0.00023 -0.00160 -0.00043
Br12 0.00326 -0.00304 -0.00053
Br13 0.00043 0.00030 -0.00580
Br14 0.00149 0.00050 -0.00067
Br15 -0.00177 0.00019 0.00015
Br16 0.00018 0.00028 0.00179
Br17 -0.00238 0.00007 -0.00035
Br18 0.00014 -0.00019 -0.00047
Br19 -0.00129 0.00025 0.00046
Br20 -0.00120 0.00148 -0.00065
Br21 -0.00732 -0.00015 -0.00207
Br22 -0.00110 0.00533 0.00106
Br23 0.00333 0.00054 -0.00075
Br24 0.00150 0.00008 -0.00204
Br25 -0.00005 -0.00159 0.00091
Br26 0.00228 -0.00143 -0.00039
Br27 -0.00384 0.00168 -0.00153
Br28 0.00024 0.00284 -0.00570
Br29 -0.00021 -0.00062 0.00031
Br30 0.00021 0.00114 -0.00031
Br31 0.00363 -0.00594 -0.00327
Br32 -0.00033 0.00027 -0.00160
Br33 -0.00315 -0.00631 -0.00060
Br34 0.00482 0.03622 0.05363
Br35 -0.00114 0.00027 -0.00038
Br36 -0.00084 0.00064 -0.00155
Br37 -0.00030 0.00058 0.00158
Br38 0.00022 0.00064 -0.00048
Br39 -0.00125 0.00137 -0.00051
Br40 -0.00091 -0.00177 -0.00084
Br41 0.00173 0.00555 -0.00282
Br42 0.00170 -0.00090 0.00081
La1 0.00131 -0.00226 0.00151
La2 -0.00030 0.00207 0.00350
La3 0.00084 -0.00224 -0.00098
La4 -0.00187 0.00267 0.00000
Ce1 -0.00355 -0.01029 -0.02758
Ce2 -0.00016 0.00306 -0.00033
Pb1 0.00044 -0.00437 0.00055
Pb2 0.00115 0.00073 -0.00131
Pb3 -0.00019 -0.00225 0.00401
Pb4 -0.00193 0.00027 0.00207
Pb5 0.00243 -0.00300 0.00070
Pb6 -0.00265 0.00023 0.00169

Br35 moved by 0.01500 0.00001 -0.00003
Zn1 -0.00160 -0.00295 -0.00121
Zn2 0.00168 -0.00080 0.00140
Zn3 -0.00064 -0.00170 -0.00073
Zn4 0.00202 0.00007 0.00087
Zn5 -0.00255 0.00009 -0.00173
Zn6 -0.00077 0.00112 0.00065
Br1 0.00015 -0.00074 0.00043
Br2 0.00006 0.00035 0.00009
Br3 0.00118 0.00018 -0.00095
Br4 0.00047 -0.00013 -0.00065
Br5 0.00178 -0.00008 0.00034
Br6 0.00444 0.00349 0.00397
Br7 0.00080 0.00107 -0.00014
Br8 -0.00056 0.00121 0.00117
Br9 -0.00091 0.00195 0.00086
Br10 -0.00147 0.00134 0.00192
Br11 0.00022 -0.00158 0.00072
Br12 0.00295 -0.00259 -0.00038
Br13 0.00142 -0.00499 -0.00276
Br14 0.00316 0.00193 -0.00200
Br15 -0.00137 0.00039 -0.00003
Br16 0.00059 0.00077 0.00072
Br17 -0.00224 -0.00009 -0.00060
Br18 0.00064 -0.00290 -0.00578
Br19 -0.00108 0.00029 0.00052
Br20 -0.00100 0.00142 -0.00073
Br21 -0.00010 0.00076 0.00001
Br22 0.00077 0.00080 0.00360
Br23 0.00103 0.00188 -0.00015
Br24 0.00800 -0.00564 -0.00083
Br25 0.00010 -0.00195 -0.00032
Br26 0.00226 -0.00105 -0.00057
Br27 -0.00339 0.00131 -0.00348
Br28 0.00105 0.00004 -0.00015
Br29 0.00410 0.00493 0.00220
Br30 -0.00006 0.00085 0.00076
Br31 -0.00078 0.00005 -0.00125
Br32 0.00007 0.00063 -0.00085
Br33 0.00015 0.00041 -0.00126
Br34 -0.00182 -0.00020 0.00173
Br35 -0.09016 0.00054 0.00344
Br36 0.00414 0.00458 0.00069
Br37 0.00974 0.00064 -0.00070
Br38 0.00049 0.00076 -0.00031
Br39 0.00489 0.00310 -0.00067
Br40 -0.00082 -0.00163 -0.00067
Br41 -0.00025 0.00274 -0.00074
Br42 -0.00010 0.00147 -0.00463
La1 0.00090 -0.00282 0.00188
La2 -0.00039 0.00116 0.00082
La3 0.03381 0.00376 -0.00958
La4 -0.00519 0.00049 0.00191
Ce1 0.00063 -0.00299 -0.00156
Ce2 0.00251 0.00136 0.00174
Pb1 0.02124 -0.00925 0.01152
Pb2 -0.00010 -0.00079 -0.00053
Pb3 0.00145 -0.00025 -0.00064
Pb4 0.00116 0.00015 0.00060
Pb5 0.00003 -0.00267 0.00204
Pb6 -0.00271 -0.00030 0.00000

Br35 moved by -0.01500 -0.00001 0.00003
Zn1 -0.00190 0.00141 0.00038
Zn2 0.00225 -0.00043 -0.00416
Zn3 -0.00028 -0.00173 -0.00122
Zn4 0.00167 -0.00019 0.00187
Zn5 -0.00227 -0.00231 -0.00148
Zn6 0.00184 0.00060 -0.00026
Br1 0.00043 -0.00026 0.00004
Br2 -0.00003 0.00030 0.00046
Br3 0.00224 -0.00058 -0.00164
Br4 0.00030 -0.00019 -0.00119
Br5 0.00071 -0.00125 -0.00021
Br6 -0.00423 -0.00124 -0.00616
Br7 -0.00044 0.00102 -0.00002
Br8 -0.00086 0.00100 0.00196
Br9 0.00000 -0.00018 0.00250
Br10 0.00050 0.00056 -0.00132
Br11 0.00029 -0.00177 -0.00038
Br12 0.00332 -0.00272 -0.00062
Br13 -0.00299 0.00275 0.00446
Br14 -0.00106 -0.00221 0.00350
Br15 -0.00214 0.00057 0.00027
Br16 0.00008 0.00059 0.00056
Br17 -0.00266 0.00026 0.00001
Br18 -0.00055 0.00334 0.00342
Br19 -0.00115 0.00039 0.00069
Br20 -0.00131 0.00100 0.00017
Br21 -0.00135 0.00099 -0.00030
Br22 0.00078 0.00127 0.00283
Br23 0.00171 0.00162 0.00018
Br24 -0.00523 0.00605 -0.00258
Br25 -0.00022 -0.00202 -0.00002
Br26 0.00162 -0.00161 -0.00038
Br27 -0.00350 0.00074 0.00125
Br28 0.00154 0.00076 -0.00155
Br29 -0.00451 -0.00647 -0.00183
Br30 0.00059 0.00144 0.00001
Br31 -0.00159 0.00013 -0.00104
Br32 -0.00062 -0.00005 -0.00070
Br33 0.00134 0.00145 -0.00057
Br34 0.00034 0.00473 -0.00224
Br35 0.08829 -0.00132 -0.00224
Br36 -0.00014 -0.00279 0.00158
Br37 -0.01113 0.00042 0.00266
Br38 0.00020 0.00062 0.00021
Br39 -0.00778 -0.00062 -0.00060
Br40 -0.00087 -0.00037 0.00029
Br41 0.00018 0.00305 -0.00116
Br42 0.00083 -0.00163 0.00405
La1 0.00126 -0.00073 -0.00214
La2 -0.00159 0.00144 0.00104
La3 -0.02970 -0.00716 0.00860
La4 0.00328 0.00099 -0.00114
Ce1 0.00027 -0.00327 0.00206
Ce2 -0.00054 0.00207 -0.00157
Pb1 -0.02129 0.00821 -0.01147
Pb2 0.00070 -0.00061 -0.00012
Pb3 -0.00029 -0.00275 0.00481
Pb4 -0.00538 -0.00201 0.00044
Pb5 0.00265 -0.00123 -0.00022
Pb6 -0.00164 -0.00007 0.00018

Br35 moved by 0.00008 0.01500 0.00000
Zn1 -0.00213 -0.00073 -0.00170
Zn2 0.00177 -0.00024 -0.00253
Zn3 -0.00035 -0.00178 -0.00113
Zn4 0.00178 -0.00023 0.00137
Zn5 -0.00266 -0.00203 -0.00167
Zn6 -0.00069 -0.00034 0.00104
Br1 0.00008 -0.00043 0.00019
Br2 0.00002 0.00034 0.00037
Br3 0.00148 0.00001 -0.00110
Br4 0.00034 -0.00014 -0.00113
Br5 0.00134 -0.00051 0.00034
Br6 0.00105 0.00071 -0.00010
Br7 0.00008 0.00106 -0.00013
Br8 -0.00064 0.00104 0.00168
Br9 0.00065 0.00440 -0.00188
Br10 -0.00031 0.00077 0.00011
Br11 0.00024 -0.00175 0.00006
Br12 0.00319 -0.00267 -0.00048
Br13 -0.00379 0.00162 0.00242
Br14 0.00119 -0.00087 0.00174
Br15 -0.00181 0.00033 0.00012
Br16 0.00047 0.00054 0.00087
Br17 -0.00253 0.00019 -0.00010
Br18 -0.00231 0.00140 0.00259
Br19 -0.00116 0.00026 0.00053
Br20 -0.00116 0.00132 -0.00041
Br21 -0.00069 0.00089 -0.00025
Br22 0.00078 0.00122 0.00311
Br23 0.00135 0.00166 -0.00006
Br24 -0.00205 0.00161 -0.00148
Br25 0.00001 -0.00188 -0.00044
Br26 0.00192 -0.00003 -0.00033
Br27 -0.00341 0.00044 -0.00030
Br28 0.00122 0.00047 -0.00111
Br29 0.00495 0.00336 0.00245
Br30 0.00063 0.00197 -0.00051
Br31 -0.00117 0.00052 -0.00110
Br32 -0.00027 0.00032 -0.00091
Br33 0.00124 0.00178 -0.00004
Br34 -0.00088 0.00277 -0.00057
Br35 0.00008 -0.02456 0.00538
Br36 0.00618 0.00604 0.00031
Br37 -0.00094 -0.00126 0.00016
Br38 0.00056 0.00073 -0.00034
Br39 -0.00193 0.00130 -0.00067
Br40 -0.00072 -0.00072 -0.00006
Br41 -0.00004 0.00306 -0.00094
Br42 0.00063 0.00007 -0.00127
La1 0.00038 -0.00119 0.00008
La2 -0.00073 0.00045 0.00157
La3 0.00957 0.00280 -0.00345
La4 -0.00198 0.00084 0.00017
Ce1 0.00044 -0.00317 0.00097
Ce2 0.00069 0.00251 -0.00079
Pb1 -0.00821 0.00445 -0.00521
Pb2 0.00018 -0.00024 -0.00007
Pb3 0.00117 -0.00119 0.00292
Pb4 -0.00216 -0.00462 0.00015
Pb5 0.00120 -0.00215 0.00157
Pb6 -0.00213 -0.00055 0.00001

Br35 moved by -0.00008 -0.01500 0.00000
Zn1 -0.00139 -0.00078 0.00087
Zn2 0.00219 -0.00101 -0.00021
Zn3 -0.00058 -0.00166 -0.00082
Zn4 0.00191 0.00010 0.00138
Zn5 -0.00215 -0.00016 -0.00154
Zn6 0.00169 0.00211 -0.00064
Br1 0.00050 -0.00058 0.00028
Br2 0.00001 0.00031 0.00018
Br3 0.00195 -0.00042 -0.00149
Br4 0.00044 -0.00018 -0.00069
Br5 0.00115 -0.00083 -0.00022
Br6 -0.00095 0.00148 -0.00222
Br7 0.00029 0.00102 -0.00003
Br8 -0.00079 0.00118 0.00145
Br9 -0.00162 -0.00277 0.00540
Br10 -0.00067 0.00113 0.00051
Br11 0.00026 -0.00160 0.00029
Br12 0.00309 -0.00263 -0.00052
Br13 0.00216 -0.00387 -0.00074
Br14 0.00097 0.00062 -0.00027
Br15 -0.00169 0.00062 0.00012
Br16 0.00020 0.00083 0.00041
Br17 -0.00237 -0.00002 -0.00050
Br18 0.00247 -0.00093 -0.00500
Br19 -0.00106 0.00043 0.00069
Br20 -0.00116 0.00110 -0.00014
Br21 -0.00076 0.00086 -0.00003
Br22 0.00077 0.00084 0.00332
Br23 0.00140 0.00184 0.00009
Br24 0.00474 -0.00107 -0.00196
Br25 -0.00012 -0.00209 0.00011
Br26 0.00198 -0.00264 -0.00062
Br27 -0.00352 0.00162 -0.00194
Br28 0.00137 0.00033 -0.00057
Br29 -0.00548 -0.00488 -0.00209
Br30 -0.00012 0.00028 0.00132
Br31 -0.00120 -0.00034 -0.00120
Br32 -0.00028 0.00025 -0.00065
Br33 0.00021 0.00004 -0.00184
Br34 -0.00063 0.00172 0.00008
Br35 -0.00087 0.02516 -0.00609
Br36 -0.00201 -0.00410 0.00191
Br37 -0.00050 0.00241 0.00184
Br38 0.00012 0.00065 0.00026
Br39 -0.00096 0.00105 -0.00059
Br40 -0.00098 -0.00128 -0.00032
Br41 -0.00003 0.00272 -0.00095
Br42 0.00013 -0.00025 0.00074
La1 0.00185 -0.00238 -0.00034
La2 -0.00127 0.00217 0.00025
La3 -0.00822 -0.00688 0.00356
La4 0.00010 0.00060 0.00061
Ce1 0.00047 -0.00308 -0.00049
Ce2 0.00128 0.00091 0.00096
Pb1 0.01009 -0.00630 0.00616
Pb2 0.00043 -0.00117 -0.00061
Pb3 -0.00007 -0.00182 0.00122
Pb4 -0.00205 0.00289 0.00093
Pb5 0.00148 -0.00174 0.00023
Pb6 -0.00221 0.00018 0.00017

Br35 moved by 0.00318 0.00567 0.01352
Zn1 -0.00189 -0.00195 -0.00065
Zn2 0.00236 -0.00128 -0.00120
Zn3 -0.00034 -0.00183 -0.00150
Zn4 0.00184 -0.00010 0.00086
Zn5 -0.00248 -0.00086 -0.00164
Zn6 -0.00075 0.00107 0.00071
Br1 0.00035 -0.00058 0.00030
Br2 0.00002 0.00032 0.00066
Br3 0.00153 -0.00003 -0.00123
Br4 0.00050 -0.00022 -0.00041
Br5 0.00141 -0.00039 0.00019
Br6 0.00424 0.00259 0.00099
Br7 0.00041 0.00095 0.00000
Br8 -0.00083 0.00115 0.00178
Br9 -0.00104 -0.00081 0.00289
Br10 -0.00024 0.00090 0.00126
Br11 0.00026 -0.00157 0.00062
Br12 0.00315 -0.00243 -0.00037
Br13 -0.00287 -0.00012 -0.00008
Br14 0.00115 0.00059 -0.00068
Br15 -0.00180 0.00041 0.00030
Br16 0.00030 0.00078 0.00071
Br17 -0.00260 0.00030 0.00001
Br18 -0.00283 0.00288 0.00267
Br19 -0.00102 0.00056 0.00094
Br20 -0.00125 0.00103 0.00006
Br21 -0.00065 0.00082 -0.00004
Br22 0.00078 0.00099 0.00337
Br23 0.00127 0.00169 0.00023
Br24 0.00318 -0.00111 -0.00234
Br25 0.00005 -0.00205 -0.00023
Br26 0.00214 -0.00090 -0.00052
Br27 -0.00595 0.00152 0.00414
Br28 0.00125 0.00017 -0.00029
Br29 0.00421 0.00387 0.00182
Br30 0.00035 0.00130 0.00002
Br31 -0.00106 0.00016 -0.00124
Br32 -0.00031 0.00030 -0.00101
Br33 0.00064 0.00085 -0.00102
Br34 -0.00101 0.00170 0.00017
Br35 -0.01624 -0.00388 -0.02660
Br36 0.00413 0.00306 -0.00006
Br37 0.00177 0.00109 0.00092
Br38 0.00025 0.00066 0.00019
Br39 0.00004 0.00026 -0.00054
Br40 -0.00086 -0.00099 -0.00024
Br41 -0.00004 0.00278 -0.00084
Br42 -0.00023 -0.00028 -0.00010
La1 0.00197 -0.00137 0.00009
La2 -0.00099 0.00159 0.00060
La3 -0.00649 -0.00258 0.00471
La4 -0.00239 0.00056 0.00184
Ce1 0.00039 -0.00268 -0.00074
Ce2 0.00102 0.00169 -0.00148
Pb1 0.01738 -0.00672 0.01050
Pb2 0.00025 -0.00093 -0.00101
Pb3 0.00011 -0.00062 0.00036
Pb4 -0.00175 -0.00055 0.00211
Pb5 0.00141 -0.00155 0.00037
Pb6 -0.00221 -0.00020 -0.00032

Br35 moved by -0.00318 -0.00567 -0.01352
Zn1 -0.00163 0.00041 -0.00017
Zn2 0.00161 0.00003 -0.00155
Zn3 -0.00058 -0.00161 -0.00046
Zn4 0.00184 -0.00003 0.00187
Zn5 -0.00234 -0.00135 -0.00157
Zn6 0.00176 0.00069 -0.00031
Br1 0.00024 -0.00042 0.00016
Br2 0.00002 0.00033 -0.00010
Br3 0.00189 -0.00037 -0.00136
Br4 0.00028 -0.00010 -0.00142
Br5 0.00108 -0.00094 -0.00007
Br6 -0.00401 -0.00036 -0.00326
Br7 -0.00004 0.00113 -0.00016
Br8 -0.00060 0.00106 0.00136
Br9 0.00010 0.00254 0.00050
Br10 -0.00076 0.00101 -0.00069
Br11 0.00025 -0.00177 -0.00027
Br12 0.00312 -0.00286 -0.00063
Br13 0.00131 -0.00218 0.00174
Br14 0.00101 -0.00085 0.00215
Br15 -0.00171 0.00055 -0.00005
Br16 0.00037 0.00059 0.00058
Br17 -0.00231 -0.00012 -0.00060
Br18 0.00304 -0.00248 -0.00510
Br19 -0.00120 0.00013 0.00029
Br20 -0.00107 0.00139 -0.00060
Br21 -0.00081 0.00094 -0.00024
Br22 0.00077 0.00108 0.00306
Br23 0.00146 0.00182 -0.00019
Br24 -0.00056 0.00166 -0.00112
Br25 -0.00016 -0.00192 -0.00009
Br26 0.00175 -0.00176 -0.00043
Br27 -0.00108 0.00056 -0.00616
Br28 0.00134 0.00063 -0.00139
Br29 -0.00473 -0.00544 -0.00143
Br30 0.00017 0.00097 0.00075
Br31 -0.00132 0.00002 -0.00106
Br32 -0.00025 0.00027 -0.00055
Br33 0.00084 0.00100 -0.00083
Br34 -0.00049 0.00279 -0.00065
Br35 0.01582 0.00419 0.02561
Br36 -0.00008 -0.00129 0.00228
Br37 -0.00321 0.00006 0.00108
Br38 0.00044 0.00072 -0.00027
Br39 -0.00295 0.00210 -0.00072
Br40 -0.00083 -0.00101 -0.00014
Br41 -0.00003 0.00301 -0.00105
Br42 0.00099 0.00011 -0.00043
La1 0.00025 -0.00217 -0.00035
La2 -0.00100 0.00103 0.00123
La3 0.00772 -0.00136 -0.00448
La4 0.00051 0.00088 -0.00106
Ce1 0.00054 -0.00359 0.00121
Ce2 0.00096 0.00169 0.00165
Pb1 -0.01574 0.00519 -0.00949
Pb2 0.00036 -0.00048 0.00032
Pb3 0.00100 -0.00237 0.00377
Pb4 -0.00249 -0.00123 -0.00103
Pb5 0.00127 -0.00234 0.00143
Pb6 -0.00213 -0.00017 0.00049

Br36 moved by 0.01500 0.00001 -0.00003
Zn1 0.01170 0.00087 0.02267
Zn2 0.00160 -0.00061 -0.00146
Zn3 -0.00053 -0.00177 -0.00099
Zn4 0.00179 -0.00007 0.00132
Zn5 -0.00304 -0.00103 -0.00149
Zn6 0.03210 0.01813 -0.01861
Br1 -0.00010 -0.00061 0.00026
Br2 -0.00005 0.00025 0.00043
Br3 0.00303 -0.00147 -0.00425
Br4 0.00037 -0.00026 -0.00135
Br5 0.00460 0.00130 0.00366
Br6 0.00030 -0.00249 0.00229
Br7 0.00018 0.00105 -0.00008
Br8 -0.00065 0.00114 0.00155
Br9 -0.00044 0.00064 0.00151
Br10 -0.00041 0.00094 0.00016
Br11 0.00027 -0.00165 0.00024
Br12 0.00318 -0.00268 -0.00046
Br13 0.00050 -0.00094 0.00089
Br14 0.00116 -0.00013 0.00090
Br15 -0.00188 0.00054 0.00019
Br16 0.00042 0.00071 0.00038
Br17 -0.00246 0.00013 -0.00030
Br18 -0.00022 0.00007 -0.00135
Br19 -0.00108 0.00031 0.00054
Br20 -0.00116 0.00116 -0.00028
Br21 -0.00058 0.00095 -0.00033
Br22 0.00084 0.00100 0.00325
Br23 0.00126 0.00177 0.00025
Br24 0.00113 0.00060 -0.00140
Br25 0.00055 -0.00173 -0.00032
Br26 0.00436 0.00556 -0.00058
Br27 -0.00332 0.00102 -0.00107
Br28 0.00122 0.00025 -0.00068
Br29 0.00028 -0.00068 0.00023
Br30 0.00235 -0.00245 -0.00159
Br31 -0.00090 0.00009 -0.00129
Br32 -0.00012 0.00031 -0.00058
Br33 0.00122 0.00044 -0.00062
Br34 0.00187 0.00264 0.00214
Br35 0.00165 0.00420 -0.00022
Br36 -0.08475 -0.00691 -0.00149
Br37 -0.00060 0.00032 0.00096
Br38 0.00057 0.00067 -0.00011
Br39 0.01871 -0.00818 -0.00445
Br40 -0.00041 -0.00090 -0.00010
Br41 -0.00003 0.00290 -0.00096
Br42 -0.00015 0.00046 0.00062
La1 0.00071 -0.00179 -0.00023
La2 -0.00125 0.00240 0.00188
La3 0.00993 -0.01064 -0.00180
La4 -0.00206 0.00046 0.00047
Ce1 0.00023 -0.00315 0.00001
Ce2 0.00089 0.00139 -0.00009
Pb1 -0.00259 0.00028 -0.00018
Pb2 0.00013 -0.00077 0.00013
Pb3 0.00106 -0.00123 0.00171
Pb4 -0.00121 -0.00048 0.00016
Pb5 0.00185 -0.00144 0.00087
Pb6 -0.00200 -0.00088 -0.00094

Br36 moved by -0.01500 -0.00001 0.00003
Zn1 -0.01534 -0.00237 -0.02297
Zn2 0.00236 -0.00064 -0.00131
Zn3 -0.00039 -0.00167 -0.00096
Zn4 0.00190 -0.00006 0.00142
Zn5 -0.00176 -0.00120 -0.00172
Zn6 -0.02954 -0.01515 0.01774
Br1 0.00068 -0.00040 0.00021
Br2 0.00008 0.00040 0.00012
Br3 0.00043 0.00105 0.00162
Br4 0.00040 -0.00007 -0.00049
Br5 -0.00205 -0.00260 -0.00350
Br6 -0.00022 0.00472 -0.00461
Br7 0.00019 0.00103 -0.00009
Br8 -0.00078 0.00107 0.00158
Br9 -0.00049 0.00110 0.00190
Br10 -0.00057 0.00096 0.00044
Br11 0.00024 -0.00170 0.00010
Br12 0.00310 -0.00262 -0.00054
Br13 -0.00212 -0.00138 0.00081
Br14 0.00099 -0.00013 0.00058
Br15 -0.00162 0.00041 0.00005
Br16 0.00024 0.00065 0.00091
Br17 -0.00244 0.00004 -0.00030
Br18 0.00035 0.00040 -0.00101
Br19 -0.00114 0.00038 0.00068
Br20 -0.00115 0.00127 -0.00026
Br21 -0.00088 0.00081 0.00005
Br22 0.00071 0.00107 0.00318
Br23 0.00149 0.00174 -0.00022
Br24 0.00150 -0.00004 -0.00205
Br25 -0.00066 -0.00223 0.00005
Br26 -0.00048 -0.00817 -0.00037
Br27 -0.00362 0.00103 -0.00114
Br28 0.00137 0.00055 -0.00101
Br29 -0.00069 -0.00076 0.00020
Br30 -0.00187 0.00481 0.00243
Br31 -0.00148 0.00008 -0.00100
Br32 -0.00044 0.00027 -0.00098
Br33 0.00025 0.00143 -0.00124
Br34 -0.00346 0.00185 -0.00274
Br35 -0.00262 -0.00397 -0.00047
Br36 0.08703 0.00770 0.00463
Br37 -0.00085 0.00081 0.00104
Br38 0.00011 0.00071 0.00003
Br39 -0.02105 0.01032 0.00306
Br40 -0.00129 -0.00110 -0.00027
Br41 -0.00003 0.00289 -0.00094
Br42 0.00092 -0.00062 -0.00113
La1 0.00151 -0.00176 -0.00004
La2 -0.00076 0.00023 -0.00007
La3 -0.00853 0.00652 0.00180
La4 0.00019 0.00100 0.00030
Ce1 0.00069 -0.00310 0.00050
Ce2 0.00109 0.00202 0.00028
Pb1 0.00451 -0.00196 0.00112
Pb2 0.00049 -0.00063 -0.00081
Pb3 0.00004 -0.00179 0.00244
Pb4 -0.00304 -0.00126 0.00091
Pb5 0.00083 -0.00248 0.00092
Pb6 -0.00234 0.00052 0.00112

Br36 moved by 0.00008 0.01500 0.00000
Zn1 -0.00169 0.00362 -0.00243
Zn2 0.00197 -0.00022 -0.00114
Zn3 -0.00040 -0.00176 -0.00075
Zn4 0.00182 -0.00017 0.00169
Zn5 -0.00248 -0.00064 -0.00132
Zn6 0.00945 0.00800 -0.00645
Br1 0.00019 -0.00025 0.00023
Br2 -0.00002 0.00027 0.00061
Br3 0.00118 -0.00086 -0.00021
Br4 0.00045 -0.00010 -0.00072
Br5 0.00393 0.00006 0.00230
Br6 -0.00347 0.00778 -0.00785
Br7 -0.00006 0.00123 -0.00016
Br8 -0.00075 0.00106 0.00147
Br9 -0.00036 0.00129 0.00180
Br10 -0.00042 0.00095 0.00042
Br11 0.00027 -0.00166 -0.00010
Br12 0.00315 -0.00258 -0.00055
Br13 -0.00041 -0.00123 0.00043
Br14 0.00107 0.00010 0.00068
Br15 -0.00187 0.00049 0.00026
Br16 0.00048 0.00101 0.00027
Br17 -0.00251 0.00017 -0.00025
Br18 0.00071 0.00128 -0.00042
Br19 -0.00112 0.00039 0.00065
Br20 -0.00120 0.00116 -0.00047
Br21 -0.00062 0.00081 -0.00009
Br22 0.00081 0.00099 0.00309
Br23 0.00127 0.00174 0.00035
Br24 0.00084 0.00270 -0.00239
Br25 0.00118 -0.00222 -0.00191
Br26 0.00899 0.01219 -0.00057
Br27 -0.00342 0.00103 -0.00115
Br28 0.00149 0.00068 -0.00120
Br29 0.00001 -0.00022 0.00003
Br30 -0.00323 0.00541 0.00308
Br31 -0.00094 -0.00003 -0.00136
Br32 -0.00020 0.00056 -0.00051
Br33 0.00027 0.00161 -0.00140
Br34 -0.00043 0.00187 0.00013
Br35 0.00315 0.00513 -0.00091
Br36 -0.00607 -0.04556 0.00866
Br37 -0.00255 0.00131 0.00174
Br38 0.00037 0.00083 0.00000
Br39 -0.00368 -0.00179 0.00026
Br40 -0.00072 -0.00114 -0.00015
Br41 -0.00006 0.00287 -0.00098
Br42 0.00044 0.00044 0.00355
La1 0.00125 -0.00225 0.00004
La2 -0.00101 0.00083 0.00005
La3 -0.00191 0.00519 -0.00009
La4 -0.00305 -0.00172 0.00084
Ce1 0.00038 -0.00305 0.00013
Ce2 0.00078 0.00137 -0.00076
Pb1 0.00014 -0.00047 0.00012
Pb2 0.00028 -0.00114 -0.00055
Pb3 -0.00029 -0.00303 0.00317
Pb4 -0.00111 -0.00283 0.00077
Pb5 0.00184 -0.00064 0.00102
Pb6 -0.00210 -0.00086 -0.00102

Br36 moved by -0.00008 -0.01500 0.00000
Zn1 -0.00189 -0.00519 0.00146
Zn2 0.00198 -0.00104 -0.00162
Zn3 -0.00053 -0.00168 -0.00120
Zn4 0.00187 0.00005 0.00105
Zn5 -0.00234 -0.00157 -0.00189
Zn6 -0.00790 -0.00625 0.00652
Br1 0.00039 -0.00076 0.00023
Br2 0.00005 0.00037 -0.00007
Br3 0.00226 0.00044 -0.00244
Br4 0.00033 -0.00022 -0.00112
Br5 -0.00147 -0.00141 -0.00222
Br6 0.00364 -0.00561 0.00564
Br7 0.00042 0.00085 -0.00001
Br8 -0.00068 0.00115 0.00166
Br9 -0.00058 0.00044 0.00160
Br10 -0.00056 0.00096 0.00019
Br11 0.00024 -0.00169 0.00045
Br12 0.00312 -0.00272 -0.00045
Br13 -0.00114 -0.00108 0.00124
Br14 0.00110 -0.00035 0.00080
Br15 -0.00163 0.00047 -0.00002
Br16 0.00019 0.00036 0.00102
Br17 -0.00239 0.00000 -0.00035
Br18 -0.00060 -0.00083 -0.00195
Br19 -0.00110 0.00030 0.00057
Br20 -0.00111 0.00126 -0.00008
Br21 -0.00083 0.00095 -0.00019
Br22 0.00074 0.00107 0.00334
Br23 0.00148 0.00177 -0.00033
Br24 0.00179 -0.00217 -0.00103
Br25 -0.00129 -0.00176 0.00159
Br26 -0.00494 -0.01458 -0.00039
Br27 -0.00352 0.00103 -0.00107
Br28 0.00110 0.00012 -0.00049
Br29 -0.00041 -0.00122 0.00039
Br30 0.00363 -0.00306 -0.00222
Br31 -0.00143 0.00020 -0.00093
Br32 -0.00036 0.00001 -0.00105
Br33 0.00119 0.00025 -0.00047
Br34 -0.00106 0.00263 -0.00061
Br35 -0.00424 -0.00502 0.00023
Br36 0.00937 0.04801 -0.00583
Br37 0.00116 -0.00018 0.00024
Br38 0.00031 0.00054 -0.00008
Br39 0.00069 0.00426 -0.00151
Br40 -0.00098 -0.00087 -0.00023
Br41 -0.00001 0.00292 -0.00092
Br42 0.00032 -0.00062 -0.00414
La1 0.00097 -0.00131 -0.00030
La2 -0.00099 0.00181 0.00179
La3 0.00373 -0.00997 -0.00002
La4 0.00113 0.00318 -0.00007
Ce1 0.00053 -0.00320 0.00036
Ce2 0.00120 0.00206 0.00097
Pb1 0.00181 -0.00126 0.00082
Pb2 0.00032 -0.00026 -0.00011
Pb3 0.00141 0.00003 0.00096
Pb4 -0.00311 0.00113 0.00029
Pb5 0.00083 -0.00326 0.00079
Pb6 -0.00224 0.00050 0.00121

Br36 moved by 0.00318 0.00567 0.01352
Zn1 0.01416 0.00430 0.03425
Zn2 0.00214 -0.00002 -0.00076
Zn3 -0.00041 -0.00141 -0.00155
Zn4 0.00181 0.00024 0.00059
Zn5 -0.00277 -0.00077 -0.00159
Zn6 0.00353 0.00298 0.00372
Br1 0.00009 -0.00014 0.00013
Br2 0.00005 0.00034 0.00130
Br3 -0.00098 0.00170 0.00682
Br4 0.00051 0.00020 0.00017
Br5 0.00753 0.00233 0.00616
Br6 0.00304 -0.00754 0.00242
Br7 0.00044 0.00102 0.00000
Br8 -0.00069 0.00098 0.00179
Br9 -0.00055 0.00113 0.00143
Br10 -0.00038 0.00102 0.00049
Br11 0.00024 -0.00169 0.00062
Br12 0.00316 -0.00258 -0.00031
Br13 -0.00093 -0.00147 -0.00001
Br14 0.00123 0.00007 0.00016
Br15 -0.00198 0.00083 0.00050
Br16 0.00026 0.00064 0.00066
Br17 -0.00255 0.00009 -0.00005
Br18 0.00045 0.00090 -0.00094
Br19 -0.00120 0.00044 0.00097
Br20 -0.00119 0.00084 0.00045
Br21 -0.00101 0.00097 0.00009
Br22 0.00079 0.00092 0.00344
Br23 0.00135 0.00193 0.00095
Br24 0.00119 0.00119 -0.00289
Br25 -0.00177 -0.00277 0.00347
Br26 0.00369 0.00239 -0.00140
Br27 -0.00357 0.00089 -0.00114
Br28 0.00123 0.00020 -0.00003
Br29 -0.00014 -0.00057 0.00005
Br30 -0.00194 0.00413 0.00086
Br31 -0.00111 -0.00015 -0.00131
Br32 -0.00028 0.00063 -0.00110
Br33 0.00104 0.00038 -0.00087
Br34 0.00214 0.00256 0.00240
Br35 0.00094 0.00220 -0.00131
Br36 -0.02243 -0.01159 -0.06637
Br37 -0.00181 0.00112 0.00143
Br38 0.00021 0.00104 0.00045
Br39 -0.00519 0.00169 -0.00213
Br40 -0.00067 -0.00095 -0.00008
Br41 0.00016 0.00268 -0.00081
Br42 0.00011 0.00362 0.00659
La1 0.00094 -0.00186 -0.00027
La2 0.00005 -0.00137 0.00057
La3 0.00101 -0.00266 0.00508
La4 -0.00123 0.00016 0.00133
Ce1 0.00034 -0.00339 -0.00136
Ce2 0.00029 0.00060 -0.00188
Pb1 0.00102 -0.00113 0.00118
Pb2 0.00060 -0.00093 -0.00127
Pb3 0.00137 -0.00041 0.00128
Pb4 -0.00221 -0.00149 0.00169
Pb5 0.00194 -0.00221 -0.00161
Pb6 -0.00207 -0.00225 -0.00249

Br36 moved by -0.00318 -0.00567 -0.01352
Zn1 -0.01629 -0.00591 -0.03204
Zn2 0.00182 -0.00123 -0.00199
Zn3 -0.00051 -0.00203 -0.00041
Zn4 0.00187 -0.00037 0.00215
Zn5 -0.00204 -0.00145 -0.00163
Zn6 -0.00259 -0.00129 -0.00322
Br1 0.00049 -0.00087 0.00033
Br2 -0.00001 0.00031 -0.00075
Br3 0.00435 -0.00209 -0.00923
Br4 0.00026 -0.00052 -0.00200
Br5 -0.00491 -0.00362 -0.00595
Br6 -0.00290 0.00968 -0.00469
Br7 -0.00007 0.00106 -0.00017
Br8 -0.00074 0.00123 0.00134
Br9 -0.00039 0.00061 0.00196
Br10 -0.00062 0.00090 0.00012
Br11 0.00026 -0.00166 -0.00027
Br12 0.00311 -0.00272 -0.00069
Br13 -0.00062 -0.00085 0.00166
Br14 0.00094 -0.00033 0.00130
Br15 -0.00152 0.00013 -0.00025
Br16 0.00041 0.00073 0.00064
Br17 -0.00236 0.00008 -0.00055
Br18 -0.00033 -0.00043 -0.00141
Br19 -0.00102 0.00025 0.00025
Br20 -0.00112 0.00158 -0.00101
Br21 -0.00044 0.00079 -0.00037
Br22 0.00076 0.00115 0.00300
Br23 0.00138 0.00159 -0.00092
Br24 0.00144 -0.00066 -0.00055
Br25 0.00167 -0.00119 -0.00382
Br26 0.00018 -0.00509 0.00043
Br27 -0.00337 0.00117 -0.00108
Br28 0.00137 0.00060 -0.00166
Br29 -0.00026 -0.00087 0.00038
Br30 0.00241 -0.00181 -0.00008
Br31 -0.00127 0.00033 -0.00098
Br32 -0.00028 -0.00005 -0.00047
Br33 0.00043 0.00146 -0.00098
Br34 -0.00375 0.00193 -0.00296
Br35 -0.00194 -0.00191 0.00062
Br36 0.02528 0.01372 0.06550
Br37 0.00038 0.00002 0.00056
Br38 0.00048 0.00035 -0.00054
Br39 0.00218 0.00076 0.00090
Br40 -0.00102 -0.00105 -0.00030
Br41 -0.00023 0.00311 -0.00109
Br42 0.00067 -0.00394 -0.00735
La1 0.00127 -0.00169 0.00002
La2 -0.00205 0.00398 0.00126
La3 0.00046 -0.00139 -0.00506
La4 -0.00064 0.00130 -0.00056
Ce1 0.00059 -0.00287 0.00184
Ce2 0.00170 0.00281 0.00206
Pb1 0.00093 -0.00058 -0.00023
Pb2 0.00001 -0.00048 0.00058
Pb3 -0.00026 -0.00259 0.00286
Pb4 -0.00203 -0.00023 -0.00061
Pb5 0.00073 -0.00170 0.00342
Pb6 -0.00226 0.00187 0.00266

Br37 moved by 0.01500 0.00001 -0.00003
Zn1 -0.00179 0.00001 0.00032
Zn2 0.00196 -0.00032 -0.00223
Zn3 0.00063 -0.00124 -0.00118
Zn4 0.00170 0.00012 0.00166
Zn5 -0.00242 -0.00133 -0.00161
Zn6 0.00026 0.00209 -0.00026
Br1 0.00043 -0.00028 0.00001
Br2 0.00003 0.00036 0.00054
Br3 0.00203 -0.00043 -0.00155
Br4 0.00075 0.00060 -0.00178
Br5 0.00099 -0.00098 -0.00021
Br6 0.00003 0.00076 -0.00322
Br7 -0.00013 0.00101 -0.00009
Br8 -0.00084 0.00100 0.00162
Br9 -0.00029 0.00085 0.00161
Br10 0.00039 0.00088 -0.00018
Br11 0.00027 -0.00185 -0.00024
Br12 0.00392 -0.00282 -0.00051
Br13 -0.00100 0.00095 0.00397
Br14 0.00163 -0.00015 0.00485
Br15 -0.00231 0.00074 0.00079
Br16 -0.00136 0.00026 0.00055
Br17 -0.00276 0.00027 -0.00007
Br18 0.00951 0.00436 0.00133
Br19 -0.00255 -0.00173 -0.00149
Br20 -0.00132 0.00073 0.00001
Br21 -0.00118 0.00200 -0.00113
Br22 0.00080 0.00114 0.00308
Br23 0.00157 0.00166 0.00020
Br24 0.00337 0.00313 -0.00571
Br25 -0.00009 -0.00222 0.00018
Br26 0.00171 -0.00200 -0.00055
Br27 -0.00331 0.00070 -0.00119
Br28 0.00145 0.00068 -0.00125
Br29 0.00761 -0.00516 0.00293
Br30 0.00045 0.00133 0.00010
Br31 -0.00111 -0.00020 -0.00121
Br32 -0.00028 0.00019 -0.00044
Br33 0.00115 0.00100 -0.00086
Br34 -0.00066 0.00335 -0.00119
Br35 0.00995 -0.00015 0.00009
Br36 0.00215 -0.00095 0.00066
Br37 -0.05157 0.01119 0.01011
Br38 0.00023 0.00065 0.00016
Br39 -0.00286 -0.00159 -0.00086
Br40 -0.00090 -0.00055 0.00010
Br41 0.00014 0.00283 -0.00102
Br42 0.00173 -0.00153 0.00279
La1 0.00116 -0.00125 -0.00060
La2 -0.00130 0.00115 0.00140
La3 0.01741 -0.01145 -0.00967
La4 0.00372 -0.00131 -0.00060
Ce1 0.00009 -0.00335 0.00060
Ce2 -0.00008 0.00175 -0.00236
Pb1 0.00361 0.00018 -0.00036
Pb2 0.00206 -0.00073 -0.00016
Pb3 -0.00007 -0.00162 0.00340
Pb4 -0.00533 -0.00144 0.00090
Pb5 0.00240 -0.00124 -0.00032
Pb6 -0.00175 -0.00006 0.00013

Br37 moved by -0.01500 -0.00001 0.00003
Zn1 -0.00173 -0.00155 -0.00116
Zn2 0.00200 -0.00092 -0.00055
Zn3 -0.00155 -0.00220 -0.00078
Zn4 0.00199 -0.00025 0.00107
Zn5 -0.00236 -0.00089 -0.00160
Zn6 0.00073 -0.00035 0.00065
Br1 0.00016 -0.00073 0.00046
Br2 0.00000 0.00029 0.00002
Br3 0.00139 0.00003 -0.00103
Br4 0.00003 -0.00093 -0.00004
Br5 0.00151 -0.00035 0.00033
Br6 0.00009 0.00144 0.00094
Br7 0.00050 0.00107 -0.00008
Br8 -0.00059 0.00121 0.00152
Br9 -0.00065 0.00088 0.00179
Br10 -0.00135 0.00102 0.00077
Br11 0.00023 -0.00150 0.00059
Br12 0.00234 -0.00247 -0.00049
Br13 -0.00056 -0.00321 -0.00223
Br14 0.00049 -0.00011 -0.00340
Br15 -0.00118 0.00022 -0.00054
Br16 0.00200 0.00122 0.00081
Br17 -0.00214 -0.00010 -0.00052
Br18 -0.00967 -0.00403 -0.00376
Br19 0.00033 0.00242 0.00271
Br20 -0.00099 0.00169 -0.00056
Br21 -0.00028 -0.00027 0.00086
Br22 0.00075 0.00093 0.00336
Br23 0.00118 0.00185 -0.00017
Br24 -0.00072 -0.00263 0.00231
Br25 -0.00001 -0.00175 -0.00051
Br26 0.00220 -0.00065 -0.00040
Br27 -0.00364 0.00135 -0.00102
Br28 0.00114 0.00012 -0.00043
Br29 -0.00785 0.00357 -0.00244
Br30 0.00006 0.00094 0.00068
Br31 -0.00128 0.00042 -0.00107
Br32 -0.00028 0.00038 -0.00116
Br33 0.00032 0.00085 -0.00100
Br34 -0.00084 0.00117 0.00068
Br35 -0.01092 0.00041 -0.00077
Br36 0.00190 0.00276 0.00159
Br37 0.05107 -0.01081 -0.00912
Br38 0.00045 0.00073 -0.00025
Br39 0.00002 0.00393 -0.00042
Br40 -0.00080 -0.00144 -0.00048
Br41 -0.00021 0.00296 -0.00088
Br42 -0.00100 0.00139 -0.00338
La1 0.00107 -0.00230 0.00036
La2 -0.00069 0.00146 0.00042
La3 -0.01716 0.00820 0.01054
La4 -0.00559 0.00275 0.00142
Ce1 0.00084 -0.00291 -0.00011
Ce2 0.00203 0.00167 0.00257
Pb1 -0.00131 -0.00167 0.00144
Pb2 -0.00139 -0.00068 -0.00064
Pb3 0.00118 -0.00137 0.00073
Pb4 0.00108 -0.00027 0.00015
Pb5 0.00026 -0.00266 0.00214
Pb6 -0.00259 -0.00032 0.00005

Br37 moved by 0.00008 0.01500 0.00000
Zn1 -0.00174 -0.00127 -0.00114
Zn2 0.00202 -0.00045 -0.00233
Zn3 -0.00093 -0.00211 -0.00141
Zn4 0.00202 -0.00039 0.00112
Zn5 -0.00162 -0.00209 -0.00219
Zn6 0.00252 -0.00231 0.00135
Br1 0.00028 -0.00047 0.00018
Br2 0.00006 0.00040 0.00026
Br3 0.00152 0.00006 -0.00110
Br4 0.00010 -0.00071 -0.00043
Br5 0.00144 -0.00023 0.00053
Br6 0.00023 0.00111 0.00018
Br7 0.00031 0.00096 -0.00015
Br8 -0.00070 0.00109 0.00176
Br9 -0.00056 0.00071 0.00162
Br10 -0.00055 0.00068 0.00007
Br11 0.00022 -0.00169 0.00030
Br12 0.00282 -0.00253 -0.00039
Br13 -0.00094 -0.00011 0.00250
Br14 0.00111 -0.00186 0.00114
Br15 -0.00136 0.00017 0.00005
Br16 -0.00053 0.01211 0.00828
Br17 -0.00233 0.00003 -0.00025
Br18 0.00339 -0.00003 -0.00085
Br19 -0.00055 0.00109 0.00154
Br20 -0.00110 0.00160 -0.00041
Br21 0.00035 0.00443 -0.00374
Br22 0.00055 0.00146 0.00338
Br23 0.00137 0.00159 -0.00022
Br24 0.00399 -0.00147 -0.00355
Br25 -0.00013 -0.00141 -0.00053
Br26 0.00308 0.00088 -0.00027
Br27 -0.00353 0.00087 -0.00090
Br28 0.00127 0.00040 -0.00093
Br29 -0.00634 0.00063 -0.00104
Br30 0.00030 0.00137 0.00012
Br31 -0.00253 0.00250 0.00003
Br32 -0.00109 0.00019 -0.00403
Br33 0.00067 0.00119 -0.00080
Br34 -0.00097 0.00330 -0.00065
Br35 -0.00032 -0.00169 0.00097
Br36 0.00178 0.00161 0.00148
Br37 0.00996 -0.06369 -0.00410
Br38 0.00036 0.00071 -0.00042
Br39 -0.00507 0.01619 0.00265
Br40 -0.00083 -0.00071 0.00003
Br41 -0.00017 0.00318 -0.00098
Br42 -0.00079 0.00083 -0.00216
La1 0.00142 -0.00097 0.00011
La2 -0.00097 0.00109 0.00100
La3 -0.00705 0.00622 0.00380
La4 -0.00250 0.01989 -0.00824
Ce1 -0.00011 -0.00333 0.00099
Ce2 0.00117 0.00279 0.00013
Pb1 0.00301 0.00135 0.00090
Pb2 -0.00058 0.00237 0.00120
Pb3 0.00052 -0.00085 0.00198
Pb4 -0.00098 -0.00109 0.00125
Pb5 0.00149 -0.00268 0.00199
Pb6 -0.00249 -0.00093 0.00034

Br37 moved by -0.00008 -0.01500 0.00000
Zn1 -0.00177 -0.00025 0.00030
Zn2 0.00194 -0.00079 -0.00042
Zn3 0.00000 -0.00134 -0.00054
Zn4 0.00166 0.00026 0.00162
Zn5 -0.00321 -0.00011 -0.00100
Zn6 -0.00147 0.00407 -0.00093
Br1 0.00030 -0.00053 0.00028
Br2 -0.00003 0.00024 0.00031
Br3 0.00190 -0.00046 -0.00149
Br4 0.00067 0.00039 -0.00139
Br5 0.00105 -0.00110 -0.00040
Br6 -0.00012 0.00108 -0.00249
Br7 0.00006 0.00113 -0.00002
Br8 -0.00073 0.00112 0.00137
Br9 -0.00037 0.00102 0.00178
Br10 -0.00043 0.00122 0.00054
Br11 0.00029 -0.00166 0.00004
Br12 0.00345 -0.00276 -0.00061
Br13 -0.00061 -0.00221 -0.00085
Br14 0.00103 0.00162 0.00028
Br15 -0.00213 0.00078 0.00021
Br16 0.00122 -0.01114 -0.00723
Br17 -0.00258 0.00014 -0.00035
Br18 -0.00328 0.00052 -0.00152
Br19 -0.00165 -0.00038 -0.00029
Br20 -0.00121 0.00082 -0.00014
Br21 -0.00177 -0.00260 0.00336
Br22 0.00101 0.00060 0.00305
Br23 0.00138 0.00191 0.00026
Br24 -0.00137 0.00205 0.00010
Br25 0.00002 -0.00257 0.00019
Br26 0.00078 -0.00355 -0.00068
Br27 -0.00341 0.00119 -0.00131
Br28 0.00132 0.00040 -0.00076
Br29 0.00602 -0.00207 0.00148
Br30 0.00022 0.00090 0.00066
Br31 0.00018 -0.00235 -0.00235
Br32 0.00055 0.00039 0.00254
Br33 0.00081 0.00065 -0.00105
Br34 -0.00053 0.00118 0.00017
Br35 -0.00066 0.00198 -0.00167
Br36 0.00226 0.00014 0.00077
Br37 -0.01152 0.06592 0.00531
Br38 0.00033 0.00067 0.00035
Br39 0.00206 -0.01333 -0.00374
Br40 -0.00087 -0.00129 -0.00041
Br41 0.00010 0.00260 -0.00091
Br42 0.00153 -0.00100 0.00162
La1 0.00078 -0.00260 -0.00037
La2 -0.00102 0.00153 0.00082
La3 0.00830 -0.01014 -0.00360
La4 0.00079 -0.01974 0.00982
Ce1 0.00101 -0.00292 -0.00051
Ce2 0.00079 0.00063 0.00004
Pb1 -0.00096 -0.00303 0.00011
Pb2 0.00122 -0.00380 -0.00196
Pb3 0.00060 -0.00216 0.00216
Pb4 -0.00326 -0.00064 -0.00018
Pb5 0.00118 -0.00119 -0.00018
Pb6 -0.00184 0.00057 -0.00018

Br37 moved by 0.00318 0.00567 0.01352
Zn1 -0.00163 -0.00132 -0.00099
Zn2 0.00195 -0.00078 -0.00272
Zn3 -0.00212 -0.00269 -0.00170
Zn4 0.00195 -0.00075 0.00076
Zn5 -0.00214 -0.00163 -0.00097
Zn6 0.00158 -0.00035 0.00146
Br1 0.00024 -0.00070 0.00050
Br2 0.00000 0.00019 0.00090
Br3 0.00148 0.00006 -0.00101
Br4 -0.00021 -0.00158 0.00085
Br5 0.00137 -0.00038 0.00043
Br6 0.00005 0.00134 -0.00032
Br7 0.00001 0.00094 0.00016
Br8 -0.00052 0.00139 0.00241
Br9 -0.00029 0.00059 0.00183
Br10 -0.00065 0.00059 -0.00002
Br11 0.00024 -0.00137 0.00088
Br12 0.00190 -0.00172 -0.00022
Br13 -0.00093 -0.00013 0.00242
Br14 0.00668 -0.00135 0.01336
Br15 -0.00035 0.00011 0.00143
Br16 -0.00066 0.01151 0.00340
Br17 -0.00238 0.00020 -0.00016
Br18 0.00443 0.00131 -0.00187
Br19 0.00130 0.00370 0.00417
Br20 -0.00104 0.00181 0.00026
Br21 -0.00114 -0.00076 0.00100
Br22 0.00052 0.00130 0.00299
Br23 0.00133 0.00161 0.00014
Br24 -0.00041 -0.00162 0.00036
Br25 -0.00008 -0.00179 -0.00094
Br26 0.00181 -0.00107 -0.00068
Br27 -0.00327 0.00132 -0.00059
Br28 0.00119 0.00004 -0.00021
Br29 -0.00007 -0.00105 -0.00048
Br30 0.00032 0.00127 0.00052
Br31 -0.00084 -0.00009 -0.00160
Br32 -0.00036 -0.00003 -0.00081
Br33 0.00071 0.00088 -0.00127
Br34 -0.00071 0.00321 -0.00133
Br35 0.00027 -0.00136 0.00083
Br36 0.00193 0.00144 0.00132
Br37 0.00099 -0.02587 -0.04581
Br38 0.00041 0.00030 0.00036
Br39 -0.00372 0.01011 0.00028
Br40 -0.00080 -0.00080 0.00018
Br41 -0.00012 0.00296 -0.00097
Br42 0.00064 -0.00006 -0.00177
La1 0.00068 -0.00083 -0.00277
La2 -0.00118 0.00161 -0.00050
La3 -0.01037 0.00429 0.00868
La4 -0.00112 -0.00200 0.00819
Ce1 0.00112 -0.00254 0.00062
Ce2 0.00040 0.00220 -0.00015
Pb1 0.00579 0.00148 0.00445
Pb2 -0.00192 0.00039 0.00237
Pb3 0.00086 -0.00146 0.00056
Pb4 -0.00176 -0.00064 0.00165
Pb5 0.00079 -0.00148 0.00107
Pb6 -0.00215 0.00007 -0.00093

Br37 moved by -0.00318 -0.00567 -0.01352
Zn1 -0.00190 -0.00020 0.00017
Zn2 0.00201 -0.00047 -0.00001
Zn3 0.00123 -0.00074 -0.00025
Zn4 0.00174 0.00064 0.00198
Zn5 -0.00267 -0.00058 -0.00226
Zn6 -0.00056 0.00210 -0.00108
Br1 0.00035 -0.00030 -0.00004
Br2 0.00003 0.00046 -0.00036
Br3 0.00194 -0.00046 -0.00158
Br4 0.00100 0.00129 -0.00271
Br5 0.00111 -0.00095 -0.00032
Br6 0.00007 0.00085 -0.00201
Br7 0.00035 0.00115 -0.00033
Br8 -0.00091 0.00082 0.00071
Br9 -0.00064 0.00114 0.00156
Br10 -0.00034 0.00133 0.00063
Br11 0.00027 -0.00199 -0.00054
Br12 0.00440 -0.00360 -0.00078
Br13 -0.00062 -0.00218 -0.00077
Br14 -0.00436 0.00105 -0.01150
Br15 -0.00319 0.00085 -0.00125
Br16 0.00135 -0.01043 -0.00213
Br17 -0.00253 -0.00003 -0.00044
Br18 -0.00434 -0.00085 -0.00045
Br19 -0.00358 -0.00308 -0.00302
Br20 -0.00128 0.00060 -0.00080
Br21 -0.00031 0.00252 -0.00128
Br22 0.00104 0.00076 0.00345
Br23 0.00141 0.00190 -0.00011
Br24 0.00304 0.00215 -0.00382
Br25 -0.00003 -0.00218 0.00062
Br26 0.00209 -0.00158 -0.00027
Br27 -0.00367 0.00073 -0.00164
Br28 0.00140 0.00077 -0.00148
Br29 -0.00038 -0.00036 0.00089
Br30 0.00020 0.00100 0.00025
Br31 -0.00154 0.00028 -0.00069
Br32 -0.00021 0.00061 -0.00078
Br33 0.00076 0.00098 -0.00057
Br34 -0.00079 0.00130 0.00085
Br35 -0.00122 0.00165 -0.00152
Br36 0.00213 0.00032 0.00093
Br37 -0.00275 0.02707 0.04804
Br38 0.00028 0.00108 -0.00045
Br39 0.00078 -0.00758 -0.00154
Br40 -0.00089 -0.00120 -0.00057
Br41 0.00005 0.00282 -0.00092
Br42 0.00012 -0.00011 0.00125
La1 0.00154 -0.00271 0.00253
La2 -0.00081 0.00100 0.00236
La3 0.01151 -0.00812 -0.00865
La4 -0.00075 0.00342 -0.00749
Ce1 -0.00021 -0.00372 -0.00015
Ce2 0.00158 0.00120 0.00031
Pb1 -0.00355 -0.00303 -0.00345
Pb2 0.00276 -0.00189 -0.00342
Pb3 0.00024 -0.00154 0.00361
Pb4 -0.00247 -0.00110 -0.00057
Pb5 0.00190 -0.00241 0.00072
Pb6 -0.00219 -0.00045 0.00112

Br38 moved by 0.01500 0.00001 -0.00003
Zn1 -0.00346 -0.00090 0.00045
Zn2 0.00223 0.00040 -0.00112
Zn3 -0.00045 -0.00125 -0.00112
Zn4 0.00164 -0.00015 0.00123
Zn5 -0.00219 -0.00105 -0.00159
Zn6 0.00032 0.00075 0.00100
Br1 0.00663 -0.00044 0.00056
Br2 0.00043 0.00173 -0.00164
Br3 0.00300 -0.00277 -0.00203
Br4 0.00289 -0.00164 0.00222
Br5 0.00236 0.00150 0.00253
Br6 0.00029 0.00130 -0.00150
Br7 0.00675 -0.00233 0.00186
Br8 -0.00090 0.00062 0.00168
Br9 0.00157 0.00356 -0.00185
Br10 -0.00028 0.00081 0.00051
Br11 0.00051 -0.00151 0.00021
Br12 0.00324 -0.00261 -0.00054
Br13 -0.00084 -0.00136 0.00055
Br14 0.00122 -0.00021 0.00123
Br15 -0.00209 0.00164 -0.00100
Br16 0.00015 0.00044 0.00099
Br17 -0.00253 0.00018 -0.00034
Br18 0.00018 0.00059 -0.00162
Br19 -0.00136 0.00006 0.00063
Br20 -0.00194 0.00031 -0.00057
Br21 -0.00169 0.00106 0.00032
Br22 0.00086 0.00110 0.00331
Br23 0.00222 0.00165 -0.00030
Br24 0.00152 0.00033 -0.00193
Br25 -0.00028 -0.00354 -0.00228
Br26 0.00218 -0.00167 -0.00074
Br27 -0.00413 0.00060 -0.00112
Br28 0.01136 0.00495 0.00096
Br29 -0.00055 -0.00070 0.00017
Br30 0.00016 0.00137 -0.00261
Br31 -0.00140 0.00016 -0.00111
Br32 0.00062 0.00019 0.00354
Br33 0.00062 0.00076 -0.00129
Br34 -0.00075 0.00224 -0.00010
Br35 -0.00035 0.00037 -0.00058
Br36 0.00226 0.00091 0.00090
Br37 -0.00083 0.00058 0.00109
Br38 -0.04514 0.01003 0.00741
Br39 -0.00149 0.00146 -0.00059
Br40 -0.00242 -0.00251 -0.00042
Br41 0.00055 0.00283 -0.00077
Br42 0.00107 0.00101 -0.00196
La1 0.00567 -0.00473 -0.00032
La2 0.01389 -0.00577 -0.00797
La3 0.00063 -0.00237 0.00085
La4 -0.00087 0.00089 -0.00013
Ce1 -0.00053 -0.00290 -0.00203
Ce2 0.00049 0.00159 0.00077
Pb1 0.00131 -0.00072 0.00047
Pb2 0.00121 -0.00007 -0.00108
Pb3 -0.00271 -0.00272 0.00281
Pb4 -0.00286 -0.00138 0.00212
Pb5 0.00260 -0.00201 0.00184
Pb6 -0.00058 -0.00067 0.00005

Br38 moved by -0.01500 -0.00001 0.00003
Zn1 -0.00005 -0.00061 -0.00127
Zn2 0.00173 -0.00165 -0.00164
Zn3 -0.00048 -0.00214 -0.00084
Zn4 0.00205 0.00003 0.00150
Zn5 -0.00261 -0.00116 -0.00162
Zn6 0.00070 0.00100 -0.00060
Br1 -0.00605 -0.00053 -0.00011
Br2 -0.00041 -0.00111 0.00224
Br3 0.00044 0.00233 -0.00056
Br4 -0.00205 0.00129 -0.00400
Br5 0.00012 -0.00288 -0.00246
Br6 -0.00018 0.00089 -0.00081
Br7 -0.00651 0.00454 -0.00208
Br8 -0.00053 0.00157 0.00145
Br9 -0.00252 -0.00179 0.00521
Br10 -0.00070 0.00110 0.00010
Br11 0.00000 -0.00184 0.00014
Br12 0.00302 -0.00269 -0.00046
Br13 -0.00070 -0.00095 0.00112
Br14 0.00095 -0.00006 0.00029
Br15 -0.00140 -0.00068 0.00123
Br16 0.00052 0.00093 0.00031
Br17 -0.00236 -0.00003 -0.00026
Br18 -0.00006 -0.00012 -0.00074
Br19 -0.00087 0.00062 0.00059
Br20 -0.00034 0.00200 -0.00001
Br21 0.00024 0.00069 -0.00060
Br22 0.00069 0.00096 0.00313
Br23 0.00050 0.00185 0.00036
Br24 0.00111 0.00022 -0.00152
Br25 0.00018 -0.00043 0.00195
Br26 0.00172 -0.00099 -0.00021
Br27 -0.00283 0.00145 -0.00110
Br28 -0.00847 -0.00399 -0.00259
Br29 0.00014 -0.00073 0.00025
Br30 0.00035 0.00090 0.00334
Br31 -0.00098 0.00002 -0.00119
Br32 -0.00114 0.00039 -0.00509
Br33 0.00085 0.00109 -0.00057
Br34 -0.00074 0.00226 -0.00038
Br35 -0.00064 -0.00007 -0.00012
Br36 0.00179 0.00085 0.00134
Br37 -0.00061 0.00055 0.00091
Br38 0.04493 -0.00807 -0.00674
Br39 -0.00140 0.00092 -0.00068
Br40 0.00070 0.00056 0.00006
Br41 -0.00061 0.00295 -0.00112
Br42 -0.00031 -0.00119 0.00141
La1 -0.00346 0.00115 0.00002
La2 -0.01496 0.00780 0.00912
La3 0.00081 -0.00156 -0.00078
La4 -0.00103 0.00056 0.00089
Ce1 0.00145 -0.00336 0.00250
Ce2 0.00147 0.00184 -0.00060
Pb1 0.00063 -0.00099 0.00046
Pb2 -0.00059 -0.00133 0.00040
Pb3 0.00384 -0.00029 0.00135
Pb4 -0.00137 -0.00036 -0.00104
Pb5 0.00004 -0.00189 0.00005
Pb6 -0.00401 0.00017 0.00004

Br38 moved by 0.00008 0.01500 0.00000
Zn1 -0.00190 -0.00172 -0.00102
Zn2 0.00187 -0.00534 -0.00249
Zn3 0.00027 -0.00499 -0.00047
Zn4 0.00190 -0.00039 0.00112
Zn5 -0.00244 -0.00116 -0.00192
Zn6 0.00057 0.00095 -0.00047
Br1 -0.00006 -0.00264 0.00105
Br2 0.00000 0.00119 -0.00100
Br3 0.00133 0.00106 -0.00086
Br4 -0.00177 0.00076 -0.00311
Br5 0.00176 0.00078 0.00160
Br6 0.00002 0.00175 -0.00121
Br7 -0.00567 0.00239 -0.00081
Br8 -0.00040 0.00353 0.00151
Br9 0.00243 -0.00091 -0.00034
Br10 -0.00044 0.00082 -0.00003
Br11 0.00016 -0.00150 0.00038
Br12 0.00310 -0.00227 -0.00047
Br13 -0.00075 -0.00023 0.00194
Br14 0.00018 0.00066 -0.00378
Br15 -0.00075 0.00386 -0.00358
Br16 0.00043 0.00092 0.00036
Br17 -0.00315 0.00119 0.00010
Br18 0.00001 0.00020 -0.00132
Br19 -0.00038 0.00150 0.00080
Br20 -0.00256 0.01469 0.00500
Br21 -0.00037 0.00070 -0.00022
Br22 0.00076 0.00103 0.00329
Br23 0.00133 0.00150 -0.00027
Br24 0.00118 0.00013 -0.00180
Br25 0.00002 -0.00161 0.00054
Br26 0.00189 -0.00139 -0.00035
Br27 -0.00220 0.00330 -0.00122
Br28 0.00555 0.00079 -0.00002
Br29 -0.00001 -0.00080 0.00011
Br30 0.00035 0.00071 0.00237
Br31 -0.00112 0.00003 -0.00115
Br32 -0.00062 -0.00174 -0.00115
Br33 0.00070 0.00086 -0.00085
Br34 -0.00071 0.00237 -0.00025
Br35 -0.00042 0.00019 -0.00042
Br36 0.00200 0.00103 0.00145
Br37 -0.00076 0.00059 0.00056
Br38 0.00926 -0.06314 0.00128
Br39 -0.00143 0.00135 -0.00047
Br40 -0.00129 0.01316 0.00503
Br41 -0.00015 0.00281 -0.00082
Br42 0.00000 -0.00066 0.00046
La1 -0.00170 0.02061 -0.00972
La2 -0.00654 0.00819 0.00301
La3 0.00075 -0.00218 0.00002
La4 -0.00068 0.00134 0.00096
Ce1 0.00070 -0.00168 0.00028
Ce2 0.00054 0.00119 0.00120
Pb1 0.00029 -0.00199 0.00109
Pb2 0.00054 -0.00182 0.00026
Pb3 0.00175 -0.00131 0.00302
Pb4 -0.00205 0.00019 0.00041
Pb5 0.00049 0.00035 0.00216
Pb6 -0.00179 0.00077 0.00020

Br38 moved by -0.00008 -0.01500 0.00000
Zn1 -0.00162 0.00019 0.00019
Zn2 0.00209 0.00412 -0.00024
Zn3 -0.00118 0.00152 -0.00149
Zn4 0.00179 0.00027 0.00161
Zn5 -0.00237 -0.00106 -0.00129
Zn6 0.00045 0.00079 0.00088
Br1 0.00064 0.00164 -0.00058
Br2 0.00004 -0.00053 0.00155
Br3 0.00209 -0.00145 -0.00173
Br4 0.00257 -0.00108 0.00129
Br5 0.00073 -0.00211 -0.00148
Br6 0.00009 0.00045 -0.00110
Br7 0.00595 -0.00030 0.00064
Br8 -0.00104 -0.00132 0.00164
Br9 -0.00335 0.00262 0.00373
Br10 -0.00055 0.00110 0.00063
Br11 0.00034 -0.00185 -0.00003
Br12 0.00318 -0.00302 -0.00053
Br13 -0.00080 -0.00209 -0.00031
Br14 0.00196 -0.00091 0.00516
Br15 -0.00278 -0.00297 0.00393
Br16 0.00024 0.00044 0.00093
Br17 -0.00177 -0.00100 -0.00069
Br18 0.00011 0.00026 -0.00105
Br19 -0.00183 -0.00079 0.00043
Br20 0.00022 -0.01183 -0.00536
Br21 -0.00110 0.00106 -0.00006
Br22 0.00079 0.00104 0.00314
Br23 0.00141 0.00202 0.00029
Br24 0.00145 0.00041 -0.00165
Br25 -0.00013 -0.00238 -0.00090
Br26 0.00200 -0.00128 -0.00061
Br27 -0.00471 -0.00123 -0.00100
Br28 -0.00293 -0.00001 -0.00165
Br29 -0.00039 -0.00064 0.00031
Br30 0.00017 0.00155 -0.00159
Br31 -0.00125 0.00015 -0.00115
Br32 0.00008 0.00229 -0.00036
Br33 0.00077 0.00098 -0.00100
Br34 -0.00079 0.00213 -0.00024
Br35 -0.00056 0.00011 -0.00028
Br36 0.00205 0.00074 0.00080
Br37 -0.00068 0.00055 0.00142
Br38 -0.00842 0.06342 -0.00045
Br39 -0.00147 0.00103 -0.00079
Br40 -0.00037 -0.01562 -0.00561
Br41 0.00008 0.00296 -0.00108
Br42 0.00077 0.00051 -0.00101
La1 0.00370 -0.02286 0.00861
La2 0.00475 -0.00564 -0.00134
La3 0.00071 -0.00177 0.00006
La4 -0.00120 0.00012 -0.00018
Ce1 0.00024 -0.00459 0.00021
Ce2 0.00145 0.00217 -0.00101
Pb1 0.00163 0.00028 -0.00012
Pb2 0.00008 0.00039 -0.00094
Pb3 -0.00063 -0.00168 0.00111
Pb4 -0.00218 -0.00191 0.00066
Pb5 0.00216 -0.00422 -0.00026
Pb6 -0.00266 -0.00119 -0.00008

Br38 moved by 0.00318 0.00567 0.01352
Zn1 -0.00198 -0.00133 -0.00114
Zn2 0.00167 -0.00233 -0.00227
Zn3 0.00043 -0.00426 0.00038
Zn4 0.00204 -0.00063 0.00178
Zn5 -0.00237 -0.00136 -0.00226
Zn6 0.00060 0.00104 -0.00192
Br1 -0.00012 -0.00197 0.00076
Br2 0.00031 0.00134 -0.00173
Br3 0.00141 0.00094 -0.00094
Br4 0.00102 -0.00065 -0.00215
Br5 0.00165 0.00035 0.00118
Br6 0.00008 0.00147 -0.00096
Br7 0.00020 0.00104 -0.00084
Br8 -0.00034 0.00130 0.00057
Br9 -0.00254 -0.00085 0.00381
Br10 -0.00062 0.00081 0.00046
Br11 0.00025 -0.00170 -0.00042
Br12 0.00315 -0.00266 -0.00059
Br13 -0.00075 -0.00079 0.00157
Br14 0.00107 -0.00027 0.00099
Br15 -0.00234 -0.00143 0.00153
Br16 0.00041 0.00082 0.00150
Br17 -0.00295 0.00070 -0.00025
Br18 -0.00002 -0.00018 -0.00062
Br19 -0.00064 0.00107 0.00049
Br20 -0.00265 0.01260 0.00127
Br21 0.00073 0.00066 0.00071
Br22 0.00066 0.00115 0.00343
Br23 0.00111 0.00143 -0.00030
Br24 0.00149 -0.00006 -0.00155
Br25 0.00045 0.00063 0.00374
Br26 0.00201 -0.00065 0.00013
Br27 -0.00371 0.00112 -0.00124
Br28 0.00620 0.00214 -0.00162
Br29 -0.00032 -0.00085 0.00046
Br30 0.00012 0.00098 0.00176
Br31 -0.00139 0.00039 -0.00080
Br32 0.00511 -0.00124 0.01081
Br33 0.00085 0.00120 -0.00045
Br34 -0.00072 0.00231 0.00021
Br35 -0.00067 -0.00006 -0.00003
Br36 0.00200 0.00098 0.00170
Br37 -0.00057 0.00023 0.00137
Br38 0.00059 -0.02057 -0.04399
Br39 -0.00130 0.00103 -0.00022
Br40 -0.00115 0.00803 0.00257
Br41 -0.00052 0.00343 -0.00098
Br42 -0.00082 -0.00220 0.00301
La1 0.00103 -0.00524 0.00825
La2 -0.00954 0.00612 0.00920
La3 0.00039 -0.00130 -0.00188
La4 -0.00148 0.00110 -0.00243
Ce1 -0.00018 -0.00287 0.00016
Ce2 0.00189 0.00236 0.00096
Pb1 0.00098 -0.00078 -0.00057
Pb2 -0.00017 -0.00035 -0.00066
Pb3 0.00090 -0.00109 0.00369
Pb4 -0.00160 -0.00060 -0.00109
Pb5 -0.00004 -0.00135 0.00175
Pb6 0.00071 0.00084 0.00371

Br38 moved by -0.00318 -0.00567 -0.01352
Zn1 -0.00154 -0.00020 0.00030
Zn2 0.00228 0.00108 -0.00048
Zn3 -0.00133 0.00079 -0.00232
Zn4 0.00165 0.00050 0.00097
Zn5 -0.00244 -0.00085 -0.00096
Zn6 0.00042 0.00072 0.00228
Br1 0.00069 0.00097 -0.00030
Br2 -0.00027 -0.00070 0.00228
Br3 0.00200 -0.00133 -0.00164
Br4 -0.00025 0.00033 0.00030
Br5 0.00084 -0.00168 -0.00106
Br6 0.00004 0.00072 -0.00134
Br7 0.00022 0.00103 0.00068
Br8 -0.00109 0.00090 0.00254
Br9 0.00160 0.00260 -0.00039
Br10 -0.00038 0.00110 0.00015
Br11 0.00026 -0.00165 0.00075
Br12 0.00312 -0.00263 -0.00041
Br13 -0.00080 -0.00152 0.00010
Br14 0.00111 0.00000 0.00052
Br15 -0.00117 0.00237 -0.00128
Br16 0.00026 0.00055 -0.00021
Br17 -0.00196 -0.00052 -0.00035
Br18 0.00014 0.00064 -0.00173
Br19 -0.00158 -0.00037 0.00073
Br20 0.00031 -0.00990 -0.00179
Br21 -0.00215 0.00109 -0.00094
Br22 0.00089 0.00091 0.00301
Br23 0.00162 0.00208 0.00033
Br24 0.00114 0.00061 -0.00189
Br25 -0.00054 -0.00455 -0.00399
Br26 0.00187 -0.00201 -0.00107
Br27 -0.00324 0.00091 -0.00097
Br28 -0.00357 -0.00132 -0.00011
Br29 -0.00008 -0.00058 -0.00003
Br30 0.00039 0.00129 -0.00096
Br31 -0.00098 -0.00021 -0.00150
Br32 -0.00582 0.00187 -0.01272
Br33 0.00062 0.00065 -0.00140
Br34 -0.00077 0.00219 -0.00069
Br35 -0.00032 0.00035 -0.00067
Br36 0.00204 0.00079 0.00056
Br37 -0.00086 0.00090 0.00063
Br38 0.00023 0.02196 0.04381
Br39 -0.00160 0.00134 -0.00103
Br40 -0.00051 -0.01022 -0.00299
Br41 0.00043 0.00236 -0.00092
Br42 0.00155 0.00198 -0.00347
La1 0.00118 0.00175 -0.00844
La2 0.00787 -0.00365 -0.00739
La3 0.00105 -0.00263 0.00191
La4 -0.00042 0.00035 0.00319
Ce1 0.00110 -0.00340 0.00034
Ce2 0.00011 0.00102 -0.00077
Pb1 0.00095 -0.00092 0.00149
Pb2 0.00078 -0.00106 -0.00002
Pb3 0.00020 -0.00190 0.00045
Pb4 -0.00262 -0.00113 0.00214
Pb5 0.00258 -0.00249 0.00030
Pb6 -0.00527 -0.00133 -0.00356

Br39 moved by 0.01500 0.00001 -0.00003
Zn1 0.00016 -0.00042 0.00280
Zn2 0.00225 -0.00035 -0.00294
Zn3 -0.00037 -0.00159 -0.00125
Zn4 0.00162 -0.00008 0.00154
Zn5 -0.00341 -0.00141 -0.00105
Zn6 0.02738 -0.03128 0.00662
Br1 0.00022 -0.00041 0.00017
Br2 -0.00001 0.00027 0.00048
Br3 0.00206 -0.00046 -0.00186
Br4 0.00043 -0.00022 -0.00128
Br5 0.00038 -0.00101 -0.00046
Br6 0.00060 0.00238 -0.00369
Br7 -0.00003 0.00104 -0.00003
Br8 -0.00072 0.00108 0.00179
Br9 -0.00030 0.00073 0.00162
Br10 0.00006 0.00084 -0.00030
Br11 0.00029 -0.00167 0.00003
Br12 0.00329 -0.00267 -0.00053
Br13 0.00475 -0.00069 0.00568
Br14 0.00129 -0.00097 0.00175
Br15 -0.00207 0.00057 0.00018
Br16 0.00030 0.00031 0.00031
Br17 -0.00251 0.00003 -0.00015
Br18 0.00052 0.00132 -0.00016
Br19 -0.00120 0.00024 0.00051
Br20 -0.00123 0.00106 0.00022
Br21 -0.00068 0.00093 -0.00284
Br22 0.00093 0.00108 0.00304
Br23 0.00155 0.00169 0.00023
Br24 0.00066 0.00153 -0.00235
Br25 0.00074 -0.00452 0.00408
Br26 0.00170 -0.00154 0.00011
Br27 -0.00324 0.00062 -0.00087
Br28 0.00141 0.00056 -0.00122
Br29 0.00027 -0.00118 0.00032
Br30 0.00045 0.00084 0.00004
Br31 0.00026 0.00338 -0.00126
Br32 -0.00034 0.00011 -0.00050
Br33 0.00119 0.00104 -0.00087
Br34 -0.00012 0.00241 -0.00067
Br35 0.00591 -0.00038 0.00005
Br36 0.02163 -0.00136 -0.00659
Br37 -0.00217 -0.00299 0.00033
Br38 0.00030 0.00071 0.00013
Br39 -0.08109 0.02252 -0.00401
Br40 -0.00085 -0.00068 -0.00001
Br41 0.00020 0.00299 -0.00102
Br42 0.00185 0.00036 0.00259
La1 0.00093 -0.00148 -0.00115
La2 -0.00125 0.00154 0.00140
La3 0.02148 0.01101 -0.00105
La4 0.00051 0.00094 -0.00035
Ce1 -0.00066 -0.00329 0.00100
Ce2 0.00050 0.00144 -0.00070
Pb1 -0.00395 0.00100 -0.00087
Pb2 0.00016 -0.00047 0.00038
Pb3 0.00013 -0.00198 0.00262
Pb4 -0.00297 -0.00069 0.00053
Pb5 0.00282 -0.00254 -0.00035
Pb6 -0.00201 -0.00022 -0.00016

Br39 moved by -0.01500 -0.00001 0.00003
Zn1 -0.00372 -0.00110 -0.00360
Zn2 0.00172 -0.00089 0.00015
Zn3 -0.00055 -0.00184 -0.00071
Zn4 0.00206 -0.00004 0.00120
Zn5 -0.00140 -0.00082 -0.00215
Zn6 -0.02718 0.03483 -0.00666
Br1 0.00036 -0.00060 0.00030
Br2 0.00005 0.00038 0.00007
Br3 0.00137 0.00006 -0.00073
Br4 0.00034 -0.00010 -0.00055
Br5 0.00211 -0.00036 0.00051
Br6 -0.00047 -0.00017 0.00139
Br7 0.00039 0.00105 -0.00013
Br8 -0.00071 0.00113 0.00135
Br9 -0.00063 0.00100 0.00177
Br10 -0.00104 0.00107 0.00089
Br11 0.00022 -0.00168 0.00032
Br12 0.00298 -0.00263 -0.00047
Br13 -0.00613 -0.00160 -0.00385
Br14 0.00087 0.00069 -0.00025
Br15 -0.00144 0.00039 0.00006
Br16 0.00037 0.00105 0.00098
Br17 -0.00239 0.00014 -0.00045
Br18 -0.00040 -0.00086 -0.00222
Br19 -0.00102 0.00045 0.00071
Br20 -0.00108 0.00136 -0.00076
Br21 -0.00080 0.00082 0.00256
Br22 0.00062 0.00098 0.00339
Br23 0.00120 0.00182 -0.00020
Br24 0.00198 -0.00101 -0.00108
Br25 -0.00080 0.00055 -0.00433
Br26 0.00220 -0.00119 -0.00107
Br27 -0.00370 0.00143 -0.00134
Br28 0.00118 0.00024 -0.00048
Br29 -0.00067 -0.00028 0.00011
Br30 0.00007 0.00143 0.00073
Br31 -0.00263 -0.00314 -0.00103
Br32 -0.00022 0.00045 -0.00106
Br33 0.00028 0.00081 -0.00098
Br34 -0.00134 0.00210 0.00016
Br35 -0.00677 0.00066 -0.00073
Br36 -0.01811 0.00324 0.00900
Br37 0.00071 0.00413 0.00165
Br38 0.00038 0.00067 -0.00021
Br39 0.08006 -0.02101 0.00282
Br40 -0.00084 -0.00131 -0.00036
Br41 -0.00026 0.00280 -0.00088
Br42 -0.00111 -0.00054 -0.00316
La1 0.00128 -0.00206 0.00087
La2 -0.00075 0.00107 0.00043
La3 -0.02084 -0.01592 0.00122
La4 -0.00237 0.00054 0.00113
Ce1 0.00157 -0.00297 -0.00050
Ce2 0.00147 0.00196 0.00090
Pb1 0.00583 -0.00271 0.00178
Pb2 0.00045 -0.00093 -0.00105
Pb3 0.00098 -0.00103 0.00152
Pb4 -0.00129 -0.00101 0.00054
Pb5 -0.00014 -0.00140 0.00212
Pb6 -0.00233 -0.00013 0.00036

Br39 moved by 0.00008 0.01500 0.00000
Zn1 -0.00212 0.00112 -0.00246
Zn2 0.00193 -0.00028 -0.00102
Zn3 -0.00060 -0.00204 -0.00052
Zn4 0.00186 -0.00061 0.00177
Zn5 -0.00316 -0.00050 -0.00073
Zn6 -0.02259 0.03726 -0.00728
Br1 0.00011 -0.00022 0.00022
Br2 0.00000 0.00035 0.00072
Br3 0.00160 -0.00029 -0.00101
Br4 0.00037 -0.00029 -0.00073
Br5 0.00123 0.00184 0.00526
Br6 0.00149 0.00090 -0.00423
Br7 0.00003 0.00122 -0.00025
Br8 -0.00071 0.00108 0.00134
Br9 -0.00053 0.00116 0.00167
Br10 -0.00055 0.00089 0.00092
Br11 0.00024 -0.00165 -0.00026
Br12 0.00307 -0.00241 -0.00049
Br13 -0.00080 -0.00205 0.00048
Br14 0.00047 0.00102 -0.00054
Br15 -0.00168 0.00022 0.00033
Br16 0.00034 0.00189 0.00099
Br17 -0.00259 0.00052 -0.00028
Br18 0.00078 0.00165 0.00022
Br19 -0.00091 0.00063 0.00086
Br20 -0.00116 0.00118 -0.00099
Br21 -0.00045 0.00030 0.00054
Br22 0.00077 0.00104 0.00307
Br23 0.00105 0.00160 0.00048
Br24 0.00088 0.00257 -0.00245
Br25 -0.00441 0.00170 -0.01068
Br26 0.00035 0.00214 -0.00069
Br27 -0.00338 0.00103 -0.00127
Br28 0.00141 0.00058 -0.00123
Br29 -0.00064 0.00036 0.00000
Br30 0.00034 0.00147 0.00052
Br31 0.00210 0.00560 -0.00139
Br32 -0.00026 0.00078 -0.00095
Br33 0.00091 0.00118 -0.00076
Br34 -0.00057 0.00154 -0.00019
Br35 0.00138 0.00026 -0.00184
Br36 -0.00709 -0.00212 0.00501
Br37 -0.00346 0.01507 0.00517
Br38 0.00061 0.00085 -0.00034
Br39 0.02139 -0.08020 0.00583
Br40 -0.00078 -0.00119 -0.00027
Br41 -0.00043 0.00289 -0.00106
Br42 0.00123 -0.00121 0.00253
La1 0.00130 -0.00242 0.00139
La2 -0.00092 0.00107 0.00067
La3 0.00971 0.01400 -0.00018
La4 -0.00091 -0.00435 0.00137
Ce1 0.00041 -0.00253 0.00026
Ce2 0.00094 0.00140 -0.00135
Pb1 0.00316 0.00035 0.00040
Pb2 0.00067 -0.00123 -0.00203
Pb3 0.00038 -0.00237 0.00321
Pb4 -0.00124 -0.00310 0.00060
Pb5 0.00184 0.00158 0.00252
Pb6 -0.00242 -0.00124 -0.00091

Br39 moved by -0.00008 -0.01500 0.00000
Zn1 -0.00140 -0.00265 0.00165
Zn2 0.00202 -0.00098 -0.00172
Zn3 -0.00032 -0.00139 -0.00143
Zn4 0.00183 0.00049 0.00097
Zn5 -0.00166 -0.00170 -0.00248
Zn6 0.02141 -0.03322 0.00710
Br1 0.00047 -0.00079 0.00024
Br2 0.00003 0.00029 -0.00016
Br3 0.00183 -0.00011 -0.00158
Br4 0.00040 -0.00003 -0.00110
Br5 0.00125 -0.00316 -0.00508
Br6 -0.00138 0.00132 0.00194
Br7 0.00033 0.00087 0.00008
Br8 -0.00072 0.00114 0.00179
Br9 -0.00040 0.00058 0.00173
Br10 -0.00045 0.00103 -0.00031
Br11 0.00026 -0.00170 0.00061
Br12 0.00320 -0.00289 -0.00051
Br13 -0.00079 -0.00026 0.00114
Br14 0.00172 -0.00131 0.00204
Br15 -0.00183 0.00075 -0.00009
Br16 0.00033 -0.00053 0.00029
Br17 -0.00231 -0.00034 -0.00031
Br18 -0.00065 -0.00119 -0.00258
Br19 -0.00132 0.00006 0.00036
Br20 -0.00115 0.00124 0.00044
Br21 -0.00102 0.00146 -0.00078
Br22 0.00078 0.00102 0.00337
Br23 0.00168 0.00191 -0.00044
Br24 0.00175 -0.00202 -0.00099
Br25 0.00425 -0.00564 0.01025
Br26 0.00349 -0.00472 -0.00025
Br27 -0.00356 0.00103 -0.00094
Br28 0.00118 0.00022 -0.00045
Br29 0.00024 -0.00179 0.00042
Br30 0.00017 0.00079 0.00027
Br31 -0.00437 -0.00527 -0.00091
Br32 -0.00030 -0.00021 -0.00060
Br33 0.00057 0.00066 -0.00109
Br34 -0.00093 0.00296 -0.00029
Br35 -0.00241 0.00003 0.00116
Br36 0.01117 0.00386 -0.00278
Br37 0.00208 -0.01444 -0.00336
Br38 0.00008 0.00053 0.00026
Br39 -0.02139 0.08133 -0.00639
Br40 -0.00092 -0.00082 -0.00012
Br41 0.00036 0.00290 -0.00084
Br42 -0.00046 0.00106 -0.00306
La1 0.00091 -0.00113 -0.00167
La2 -0.00107 0.00156 0.00116
La3 -0.00902 -0.01864 0.00028
La4 -0.00099 0.00581 -0.00062
Ce1 0.00052 -0.00373 0.00019
Ce2 0.00105 0.00196 0.00150
Pb1 -0.00115 -0.00215 0.00055
Pb2 -0.00006 -0.00019 0.00138
Pb3 0.00074 -0.00063 0.00092
Pb4 -0.00297 0.00138 0.00046
Pb5 0.00083 -0.00547 -0.00073
Pb6 -0.00192 0.00087 0.00109

Br39 moved by 0.00318 0.00567 0.01352
Zn1 -0.00102 -0.00049 -0.00070
Zn2 0.00214 -0.00033 -0.00182
Zn3 -0.00051 -0.00162 -0.00122
Zn4 0.00173 -0.00001 0.00120
Zn5 -0.00274 -0.00099 -0.00113
Zn6 0.00307 -0.00067 0.00014
Br1 0.00003 -0.00035 0.00026
Br2 -0.00002 0.00027 0.00092
Br3 0.00163 -0.00014 -0.00123
Br4 0.00036 -0.00013 -0.00059
Br5 0.00105 0.00416 0.00795
Br6 -0.00146 -0.00070 0.00012
Br7 0.00026 0.00111 -0.00008
Br8 -0.00072 0.00106 0.00168
Br9 -0.00052 0.00092 0.00168
Br10 -0.00026 0.00102 0.00031
Br11 0.00025 -0.00168 0.00034
Br12 0.00314 -0.00255 -0.00045
Br13 0.00315 -0.00112 0.00346
Br14 0.00110 -0.00016 0.00071
Br15 -0.00176 0.00055 0.00023
Br16 0.00031 0.00098 0.00063
Br17 -0.00245 0.00004 -0.00018
Br18 0.00025 0.00072 -0.00093
Br19 -0.00108 0.00042 0.00075
Br20 -0.00121 0.00102 0.00005
Br21 -0.00266 0.00138 0.00466
Br22 0.00084 0.00101 0.00311
Br23 0.00120 0.00188 0.00070
Br24 0.00100 0.00131 -0.00222
Br25 0.00102 -0.00462 0.00320
Br26 0.00136 0.00044 -0.00039
Br27 -0.00345 0.00084 -0.00104
Br28 0.00124 0.00029 -0.00050
Br29 -0.00032 -0.00051 0.00011
Br30 0.00032 0.00125 0.00031
Br31 0.00014 0.00241 -0.00151
Br32 -0.00029 0.00045 -0.00089
Br33 0.00085 0.00099 -0.00096
Br34 -0.00064 0.00210 -0.00044
Br35 0.00152 0.00004 -0.00072
Br36 -0.00061 0.00009 -0.00012
Br37 -0.00225 0.00819 0.00221
Br38 0.00048 0.00090 0.00021
Br39 -0.01355 -0.01901 -0.02224
Br40 -0.00080 -0.00095 -0.00015
Br41 0.00007 0.00276 -0.00092
Br42 0.00240 0.00068 0.00208
La1 0.00105 -0.00188 -0.00026
La2 -0.00087 0.00115 0.00059
La3 0.00812 0.00644 0.00273
La4 -0.00074 -0.00082 0.00111
Ce1 0.00093 -0.00281 -0.00002
Ce2 0.00069 0.00120 -0.00088
Pb1 -0.00007 0.00021 0.00015
Pb2 0.00046 -0.00095 -0.00080
Pb3 0.00070 -0.00113 0.00185
Pb4 -0.00194 -0.00152 0.00083
Pb5 0.00153 -0.00175 -0.00044
Pb6 -0.00244 -0.00139 -0.00147

Br39 moved by -0.00318 -0.00567 -0.01352
Zn1 -0.00251 -0.00103 -0.00012
Zn2 0.00182 -0.00092 -0.00093
Zn3 -0.00041 -0.00182 -0.00073
Zn4 0.00195 -0.00011 0.00153
Zn5 -0.00208 -0.00122 -0.00208
Zn6 -0.00178 0.00206 0.00033
Br1 0.00054 -0.00066 0.00020
Br2 0.00005 0.00037 -0.00036
Br3 0.00180 -0.00026 -0.00136
Br4 0.00042 -0.00019 -0.00124
Br5 0.00141 -0.00531 -0.00755
Br6 0.00156 0.00288 -0.00241
Br7 0.00011 0.00098 -0.00009
Br8 -0.00071 0.00115 0.00146
Br9 -0.00042 0.00082 0.00172
Br10 -0.00074 0.00090 0.00031
Br11 0.00025 -0.00167 0.00000
Br12 0.00313 -0.00274 -0.00056
Br13 -0.00459 -0.00120 -0.00175
Br14 0.00107 -0.00010 0.00077
Br15 -0.00174 0.00041 0.00002
Br16 0.00036 0.00039 0.00066
Br17 -0.00245 0.00013 -0.00041
Br18 -0.00013 -0.00025 -0.00142
Br19 -0.00114 0.00027 0.00047
Br20 -0.00110 0.00140 -0.00060
Br21 0.00128 0.00036 -0.00512
Br22 0.00071 0.00105 0.00333
Br23 0.00153 0.00164 -0.00065
Br24 0.00163 -0.00076 -0.00122
Br25 -0.00113 0.00067 -0.00352
Br26 0.00253 -0.00310 -0.00055
Br27 -0.00349 0.00121 -0.00118
Br28 0.00135 0.00051 -0.00119
Br29 -0.00008 -0.00093 0.00031
Br30 0.00020 0.00101 0.00046
Br31 -0.00250 -0.00221 -0.00080
Br32 -0.00027 0.00012 -0.00068
Br33 0.00063 0.00086 -0.00089
Br34 -0.00086 0.00239 -0.00004
Br35 -0.00251 0.00025 0.00002
Br36 0.00472 0.00167 0.00234
Br37 0.00084 -0.00722 -0.00023
Br38 0.00022 0.00048 -0.00030
Br39 0.01035 0.02183 0.02071
Br40 -0.00089 -0.00105 -0.00024
Br41 -0.00014 0.00303 -0.00098
Br42 -0.00170 -0.00088 -0.00266
La1 0.00116 -0.00168 0.00000
La2 -0.00112 0.00147 0.00124
La3 -0.00675 -0.01046 -0.00256
La4 -0.00114 0.00227 -0.00033
Ce1 0.00001 -0.00346 0.00048
Ce2 0.00130 0.00218 0.00106
Pb1 0.00195 -0.00190 0.00079
Pb2 0.00015 -0.00046 0.00012
Pb3 0.00042 -0.00187 0.00229
Pb4 -0.00230 -0.00020 0.00024
Pb5 0.00114 -0.00215 0.00223
Pb6 -0.00191 0.00100 0.00163

Br40 moved by 0.01500 0.00001 -0.00003
Zn1 -0.00491 -0.00119 0.00257
Zn2 0.00723 -0.00624 -0.00365
Zn3 0.00064 -0.00198 0.00038
Zn4 0.00167 -0.00014 0.00136
Zn5 -0.00226 -0.00103 -0.00154
Zn6 0.00034 0.00085 0.00005
Br1 0.00948 -0.00188 0.00125
Br2 0.00139 0.00084 -0.00122
Br3 0.01380 -0.00289 -0.00589
Br4 0.00153 0.00018 0.00140
Br5 0.00726 0.00076 0.00207
Br6 0.00039 0.00074 -0.00146
Br7 0.00051 0.00101 0.00007
Br8 0.00172 0.00808 0.00003
Br9 -0.00073 0.00205 0.00111
Br10 -0.00026 0.00090 0.00036
Br11 0.00033 -0.00157 0.00021
Br12 0.00329 -0.00253 -0.00059
Br13 -0.00204 -0.00142 0.00069
Br14 0.00101 -0.00022 0.00095
Br15 -0.00184 0.00035 -0.00100
Br16 0.00024 0.00056 0.00093
Br17 -0.00250 0.00013 -0.00052
Br18 0.00016 0.00046 -0.00170
Br19 -0.00093 -0.00184 0.00331
Br20 -0.00134 0.00139 -0.00045
Br21 -0.00091 0.00093 -0.00010
Br22 0.00082 0.00106 0.00324
Br23 0.00214 0.00143 -0.00137
Br24 0.00143 0.00024 -0.00171
Br25 -0.00004 -0.00199 -0.00022
Br26 0.00210 -0.00148 -0.00041
Br27 -0.00373 -0.00050 -0.00103
Br28 0.00166 0.00099 -0.00042
Br29 -0.00046 -0.00067 0.00021
Br30 0.00139 0.00247 -0.00270
Br31 -0.00130 0.00014 -0.00115
Br32 -0.00040 -0.00039 -0.00014
Br33 0.00068 0.00087 -0.00117
Br34 -0.00075 0.00219 -0.00014
Br35 -0.00048 0.00028 -0.00043
Br36 0.00246 0.00101 0.00115
Br37 -0.00076 0.00059 0.00105
Br38 -0.00122 0.00025 0.00017
Br39 -0.00145 0.00126 -0.00061
Br40 -0.04959 -0.00547 0.00495
Br41 0.00012 0.00283 -0.00095
Br42 0.00033 -0.00010 -0.00054
La1 0.00303 -0.00251 -0.00066
La2 0.01216 0.01134 -0.00014
La3 0.00060 -0.00200 0.00027
La4 -0.00094 0.00074 -0.00021
Ce1 -0.00035 -0.00344 -0.00025
Ce2 0.00068 0.00165 0.00157
Pb1 0.00100 -0.00086 0.00038
Pb2 0.00088 -0.00061 -0.00087
Pb3 -0.00035 -0.00133 0.00203
Pb4 -0.00276 -0.00187 0.00144
Pb5 0.00159 -0.00181 0.00101
Pb6 -0.00177 -0.00058 -0.00097

Br40 moved by -0.01500 -0.00001 0.00003
Zn1 0.00141 -0.00031 -0.00337
Zn2 -0.00343 0.00503 0.00089
Zn3 -0.00157 -0.00148 -0.00231
Zn4 0.00202 0.00001 0.00138
Zn5 -0.00255 -0.00118 -0.00168
Zn6 0.00067 0.00091 0.00035
Br1 -0.00899 0.00090 -0.00082
Br2 -0.00141 -0.00020 0.00182
Br3 -0.01002 0.00239 0.00319
Br4 -0.00074 -0.00049 -0.00319
Br5 -0.00491 -0.00211 -0.00205
Br6 -0.00028 0.00144 -0.00085
Br7 -0.00014 0.00109 -0.00024
Br8 -0.00311 -0.00588 0.00308
Br9 -0.00022 -0.00028 0.00227
Br10 -0.00074 0.00101 0.00026
Br11 0.00017 -0.00177 0.00014
Br12 0.00298 -0.00276 -0.00041
Br13 0.00050 -0.00079 0.00114
Br14 0.00115 -0.00002 0.00051
Br15 -0.00166 0.00061 0.00125
Br16 0.00043 0.00081 0.00036
Br17 -0.00240 0.00005 -0.00008
Br18 -0.00003 0.00001 -0.00066
Br19 -0.00132 0.00253 -0.00211
Br20 -0.00098 0.00105 -0.00011
Br21 -0.00054 0.00082 -0.00018
Br22 0.00074 0.00101 0.00320
Br23 0.00058 0.00209 0.00144
Br24 0.00121 0.00031 -0.00174
Br25 -0.00006 -0.00198 -0.00010
Br26 0.00179 -0.00118 -0.00054
Br27 -0.00321 0.00259 -0.00118
Br28 0.00094 -0.00018 -0.00126
Br29 0.00005 -0.00075 0.00022
Br30 -0.00088 -0.00020 0.00344
Br31 -0.00107 0.00004 -0.00115
Br32 -0.00015 0.00098 -0.00143
Br33 0.00079 0.00098 -0.00068
Br34 -0.00075 0.00231 -0.00033
Br35 -0.00053 0.00002 -0.00027
Br36 0.00158 0.00075 0.00108
Br37 -0.00066 0.00055 0.00094
Br38 0.00190 0.00116 -0.00024
Br39 -0.00144 0.00112 -0.00065
Br40 0.04759 0.00242 -0.00524
Br41 -0.00019 0.00296 -0.00094
Br42 0.00043 -0.00007 0.00001
La1 -0.00082 -0.00110 0.00041
La2 -0.01346 -0.00796 0.00188
La3 0.00085 -0.00193 -0.00020
La4 -0.00096 0.00071 0.00100
Ce1 0.00129 -0.00283 0.00069
Ce2 0.00130 0.00173 -0.00142
Pb1 0.00093 -0.00090 0.00052
Pb2 -0.00027 -0.00077 0.00021
Pb3 0.00147 -0.00170 0.00211
Pb4 -0.00146 0.00013 -0.00036
Pb5 0.00109 -0.00209 0.00079
Pb6 -0.00292 0.00045 0.00118

Br40 moved by 0.00008 0.01500 0.00000
Zn1 -0.00174 -0.00064 -0.00075
Zn2 -0.00482 0.04107 0.01580
Zn3 -0.00003 -0.00280 0.00227
Zn4 0.00198 -0.00033 0.00163
Zn5 -0.00233 -0.00064 -0.00155
Zn6 0.00044 0.00149 0.00003
Br1 0.00088 0.00109 -0.00162
Br2 0.00039 -0.00086 0.00075
Br3 -0.00145 -0.00196 -0.00053
Br4 0.00120 -0.00039 0.00151
Br5 0.00187 -0.00146 0.00001
Br6 0.00012 0.00124 -0.00112
Br7 0.00045 0.00235 -0.00022
Br8 0.00609 0.01443 -0.00149
Br9 -0.00114 0.00311 0.00120
Br10 -0.00083 0.00090 0.00116
Br11 0.00030 -0.00131 0.00027
Br12 0.00299 -0.00283 -0.00055
Br13 -0.00086 0.00512 0.01248
Br14 0.00122 0.00070 0.00057
Br15 -0.00185 0.00013 0.00108
Br16 0.00028 0.00049 0.00038
Br17 -0.00205 -0.00025 -0.00077
Br18 0.00019 0.00043 -0.00134
Br19 -0.00378 0.00308 -0.00534
Br20 -0.00145 0.00303 -0.00060
Br21 -0.00068 0.00086 0.00009
Br22 0.00075 0.00111 0.00328
Br23 0.00121 0.00188 0.00102
Br24 0.00136 0.00065 -0.00191
Br25 -0.00001 -0.00183 0.00017
Br26 0.00206 -0.00152 -0.00054
Br27 -0.00364 0.00437 -0.00057
Br28 0.00170 0.00118 -0.00035
Br29 -0.00047 -0.00011 0.00005
Br30 0.00129 0.00203 -0.00305
Br31 -0.00113 -0.00010 -0.00126
Br32 -0.00085 0.00191 -0.00198
Br33 0.00059 0.00078 -0.00124
Br34 -0.00074 0.00211 0.00067
Br35 -0.00112 0.00043 -0.00031
Br36 0.00213 0.00075 0.00121
Br37 -0.00027 0.00085 0.00100
Br38 -0.00121 0.01534 0.00451
Br39 -0.00113 0.00101 -0.00057
Br40 -0.00546 -0.09567 -0.02691
Br41 -0.00006 0.00313 -0.00093
Br42 0.00037 -0.00021 0.00021
La1 0.00180 -0.00823 0.00063
La2 0.00718 0.01467 0.00157
La3 0.00081 -0.00224 -0.00041
La4 -0.00104 0.00014 0.00163
Ce1 0.00028 -0.00380 -0.00138
Ce2 0.00116 0.00255 -0.00036
Pb1 0.00076 -0.00416 -0.00182
Pb2 0.00048 0.00114 -0.00008
Pb3 0.00064 -0.00386 0.00211
Pb4 -0.00225 -0.00214 0.00197
Pb5 0.00150 -0.00270 -0.00048
Pb6 -0.00206 0.00448 0.00077

Br40 moved by -0.00008 -0.01500 0.00000
Zn1 -0.00178 -0.00090 -0.00008
Zn2 0.00927 -0.04599 -0.02047
Zn3 -0.00090 -0.00067 -0.00423
Zn4 0.00171 0.00021 0.00110
Zn5 -0.00248 -0.00157 -0.00167
Zn6 0.00057 0.00027 0.00036
Br1 -0.00024 -0.00209 0.00207
Br2 -0.00035 0.00150 -0.00021
Br3 0.00486 0.00156 -0.00205
Br4 -0.00043 0.00006 -0.00333
Br5 0.00065 0.00014 0.00012
Br6 -0.00001 0.00096 -0.00119
Br7 -0.00009 -0.00027 0.00006
Br8 -0.00773 -0.01252 0.00468
Br9 0.00021 -0.00137 0.00219
Br10 -0.00016 0.00101 -0.00055
Br11 0.00020 -0.00204 0.00007
Br12 0.00328 -0.00247 -0.00044
Br13 -0.00068 -0.00745 -0.01091
Br14 0.00094 -0.00095 0.00088
Br15 -0.00164 0.00082 -0.00086
Br16 0.00039 0.00088 0.00091
Br17 -0.00286 0.00043 0.00018
Br18 -0.00007 0.00004 -0.00102
Br19 0.00162 -0.00243 0.00667
Br20 -0.00087 -0.00060 0.00006
Br21 -0.00077 0.00089 -0.00037
Br22 0.00081 0.00096 0.00315
Br23 0.00154 0.00163 -0.00099
Br24 0.00127 -0.00010 -0.00154
Br25 -0.00009 -0.00214 -0.00049
Br26 0.00183 -0.00115 -0.00041
Br27 -0.00329 -0.00238 -0.00167
Br28 0.00089 -0.00038 -0.00134
Br29 0.00007 -0.00133 0.00037
Br30 -0.00077 0.00022 0.00381
Br31 -0.00124 0.00028 -0.00104
Br32 0.00028 -0.00131 0.00040
Br33 0.00089 0.00107 -0.00061
Br34 -0.00075 0.00239 -0.00115
Br35 0.00014 -0.00014 -0.00039
Br36 0.00192 0.00102 0.00104
Br37 -0.00116 0.00028 0.00099
Br38 0.00188 -0.01345 -0.00440
Br39 -0.00176 0.00138 -0.00069
Br40 0.00296 0.09661 0.02827
Br41 -0.00001 0.00265 -0.00096
Br42 0.00038 0.00003 -0.00074
La1 0.00041 0.00468 -0.00086
La2 -0.00855 -0.01155 0.00023
La3 0.00064 -0.00170 0.00047
La4 -0.00085 0.00131 -0.00084
Ce1 0.00063 -0.00245 0.00186
Ce2 0.00081 0.00085 0.00055
Pb1 0.00117 0.00245 0.00276
Pb2 0.00014 -0.00256 -0.00059
Pb3 0.00047 0.00085 0.00203
Pb4 -0.00198 0.00041 -0.00090
Pb5 0.00118 -0.00118 0.00227
Pb6 -0.00251 -0.00471 -0.00058

Br40 moved by 0.00318 0.00567 0.01352
Zn1 -0.00255 -0.00111 0.00020
Zn2 -0.00250 0.03532 0.01389
Zn3 0.00049 -0.00191 0.00073
Zn4 0.00182 -0.00004 0.00141
Zn5 -0.00246 -0.00074 -0.00192
Zn6 0.00046 0.00131 -0.00022
Br1 0.00139 0.00022 -0.00059
Br2 -0.00008 -0.00008 0.00060
Br3 0.00106 -0.00136 -0.00224
Br4 0.00157 0.00031 0.00114
Br5 0.00487 -0.00054 0.00107
Br6 0.00014 0.00122 -0.00134
Br7 0.00027 0.00167 -0.00019
Br8 0.00231 0.00757 -0.00078
Br9 -0.00085 0.00215 0.00113
Br10 -0.00079 0.00104 0.00123
Br11 0.00030 -0.00154 0.00016
Br12 0.00317 -0.00276 -0.00047
Br13 -0.00126 0.00741 0.01606
Br14 0.00115 0.00042 0.00034
Br15 -0.00263 0.00079 0.00329
Br16 0.00023 0.00049 0.00104
Br17 -0.00237 -0.00004 -0.00051
Br18 0.00010 0.00022 -0.00088
Br19 0.00013 -0.00261 0.00315
Br20 -0.00140 0.00214 -0.00046
Br21 -0.00064 0.00090 0.00006
Br22 0.00081 0.00102 0.00345
Br23 0.00146 0.00182 0.00034
Br24 0.00132 0.00044 -0.00188
Br25 -0.00003 -0.00185 0.00025
Br26 0.00195 -0.00148 -0.00042
Br27 -0.00307 0.00179 -0.00085
Br28 0.00156 0.00083 -0.00064
Br29 -0.00023 -0.00018 0.00013
Br30 -0.00080 0.00013 0.00008
Br31 -0.00115 -0.00004 -0.00121
Br32 -0.00028 0.00041 -0.00124
Br33 0.00067 0.00086 -0.00095
Br34 -0.00072 0.00212 0.00079
Br35 -0.00116 0.00040 -0.00035
Br36 0.00223 0.00090 0.00124
Br37 -0.00030 0.00087 0.00124
Br38 -0.00079 0.01096 0.00252
Br39 -0.00117 0.00107 -0.00057
Br40 -0.00825 -0.06200 -0.04062
Br41 -0.00003 0.00298 -0.00089
Br42 0.00032 -0.00016 0.00028
La1 0.00182 -0.00504 0.00111
La2 0.00141 0.00686 0.00303
La3 0.00087 -0.00218 -0.00037
La4 -0.00119 0.00044 0.00061
Ce1 0.00011 -0.00376 -0.00122
Ce2 0.00150 0.00209 -0.00063
Pb1 0.00063 -0.00451 -0.00189
Pb2 0.00026 -0.00012 -0.00141
Pb3 0.00044 -0.00264 0.00241
Pb4 -0.00204 -0.00094 0.00093
Pb5 0.00157 -0.00248 -0.00025
Pb6 0.00038 0.00097 0.00107

Br40 moved by -0.00318 -0.00567 -0.01352
Zn1 -0.00097 -0.00041 -0.00104
Zn2 0.00682 -0.03873 -0.01705
Zn3 -0.00141 -0.00153 -0.00268
Zn4 0.00187 -0.00009 0.00133
Zn5 -0.00235 -0.00148 -0.00130
Zn6 0.00056 0.00044 0.00061
Br1 -0.00077 -0.00123 0.00106
Br2 0.00012 0.00073 -0.00006
Br3 0.00233 0.00097 -0.00033
Br4 -0.00075 -0.00061 -0.00295
Br5 -0.00248 -0.00080 -0.00099
Br6 -0.00003 0.00098 -0.00096
Br7 0.00010 0.00042 0.00002
Br8 -0.00376 -0.00540 0.00394
Br9 -0.00009 -0.00041 0.00227
Br10 -0.00018 0.00086 -0.00063
Br11 0.00020 -0.00181 0.00018
Br12 0.00310 -0.00254 -0.00053
Br13 -0.00025 -0.00990 -0.01477
Br14 0.00101 -0.00068 0.00114
Br15 -0.00091 0.00018 -0.00293
Br16 0.00044 0.00087 0.00025
Br17 -0.00253 0.00021 -0.00009
Br18 0.00003 0.00024 -0.00148
Br19 -0.00233 0.00325 -0.00191
Br20 -0.00091 0.00030 -0.00009
Br21 -0.00081 0.00085 -0.00033
Br22 0.00075 0.00105 0.00299
Br23 0.00130 0.00168 -0.00032
Br24 0.00131 0.00011 -0.00156
Br25 -0.00008 -0.00212 -0.00058
Br26 0.00194 -0.00118 -0.00053
Br27 -0.00388 0.00029 -0.00137
Br28 0.00103 -0.00003 -0.00105
Br29 -0.00017 -0.00126 0.00029
Br30 0.00133 0.00215 0.00069
Br31 -0.00123 0.00022 -0.00108
Br32 -0.00027 0.00015 -0.00031
Br33 0.00080 0.00099 -0.00090
Br34 -0.00077 0.00238 -0.00128
Br35 0.00017 -0.00011 -0.00035
Br36 0.00181 0.00087 0.00101
Br37 -0.00114 0.00025 0.00076
Br38 0.00146 -0.00931 -0.00257
Br39 -0.00172 0.00131 -0.00069
Br40 0.00622 0.06207 0.04081
Br41 -0.00003 0.00281 -0.00101
Br42 0.00044 -0.00002 -0.00082
La1 0.00039 0.00147 -0.00135
La2 -0.00339 -0.00422 -0.00122
La3 0.00058 -0.00176 0.00042
La4 -0.00070 0.00102 0.00015
Ce1 0.00079 -0.00250 0.00172
Ce2 0.00047 0.00135 0.00082
Pb1 0.00130 0.00284 0.00284
Pb2 0.00035 -0.00128 0.00074
Pb3 0.00068 -0.00036 0.00173
Pb4 -0.00220 -0.00078 0.00013
Pb5 0.00112 -0.00141 0.00205
Pb6 -0.00471 -0.00134 -0.00086

Br41 moved by 0.01500 0.00001 -0.00003
Zn1 -0.00166 -0.00063 -0.00069
Zn2 0.00176 -0.00064 -0.00120
Zn3 -0.00146 -0.00201 -0.00043
Zn4 0.02796 -0.03171 0.00753
Zn5 -0.00044 -0.00078 0.00166
Zn6 0.00077 0.00115 -0.00136
Br1 -0.00003 -0.00042 0.00028
Br2 -0.00003 -0.00007 -0.00006
Br3 0.00165 -0.00026 -0.00115
Br4 0.00090 0.00089 0.00009
Br5 0.00115 -0.00078 -0.00005
Br6 -0.00002 0.00095 -0.00067
Br7 0.00023 0.00110 -0.00288
Br8 -0.00056 0.00116 0.00139
Br9 -0.00029 0.00080 0.00191
Br10 -0.00107 0.00206 -0.00029
Br11 0.00102 -0.00425 0.00446
Br12 0.00286 -0.00281 0.00010
Br13 -0.00074 -0.00115 0.00068
Br14 0.00120 0.00004 0.00036
Br15 -0.00127 0.00001 0.00021
Br16 0.00053 0.00037 0.00030
Br17 -0.00107 0.00321 -0.00042
Br18 0.00001 0.00007 -0.00089
Br19 -0.00065 0.00046 0.00067
Br20 -0.00053 0.00137 -0.00071
Br21 0.00573 0.00033 0.00021
Br22 0.02106 -0.00146 -0.00472
Br23 0.00011 -0.00199 -0.00073
Br24 0.00128 0.00029 -0.00155
Br25 0.00530 -0.00150 0.00458
Br26 0.00194 -0.00101 -0.00030
Br27 -0.00324 0.00112 -0.00118
Br28 0.00287 0.00091 0.00205
Br29 -0.00027 -0.00062 0.00015
Br30 0.00022 0.00107 0.00058
Br31 -0.00083 -0.00018 -0.00173
Br32 -0.00023 0.00023 -0.00115
Br33 -0.00015 0.00058 -0.00145
Br34 -0.00011 0.00369 -0.00293
Br35 -0.00071 0.00014 -0.00030
Br36 0.00202 0.00086 0.00135
Br37 -0.00055 0.00043 0.00092
Br38 0.00092 0.00057 -0.00067
Br39 -0.00122 0.00079 -0.00040
Br40 -0.00069 -0.00103 -0.00022
Br41 -0.07897 0.02470 -0.00376
Br42 0.00057 -0.00094 0.00075
La1 -0.00002 -0.00194 0.00063
La2 -0.00149 0.00107 0.00014
La3 0.00054 -0.00167 -0.00100
La4 -0.00121 0.00097 0.00088
Ce1 0.02032 0.00940 -0.00059
Ce2 0.00237 0.00206 -0.00066
Pb1 0.00053 -0.00135 0.00102
Pb2 -0.00053 -0.00052 -0.00033
Pb3 0.00203 -0.00211 0.00082
Pb4 -0.00195 -0.00089 0.00029
Pb5 -0.00354 -0.00016 -0.00042
Pb6 -0.00232 0.00006 0.00084

Br41 moved by -0.01500 -0.00001 0.00003
Zn1 -0.00186 -0.00089 -0.00015
Zn2 0.00220 -0.00061 -0.00155
Zn3 0.00054 -0.00145 -0.00152
Zn4 -0.02505 0.03333 -0.00520
Zn5 -0.00441 -0.00143 -0.00484
Zn6 0.00026 0.00061 0.00171
Br1 0.00061 -0.00058 0.00018
Br2 0.00006 0.00071 0.00062
Br3 0.00177 -0.00014 -0.00144
Br4 -0.00012 -0.00123 -0.00194
Br5 0.00134 -0.00056 0.00016
Br6 0.00013 0.00125 -0.00163
Br7 0.00011 0.00099 0.00271
Br8 -0.00087 0.00106 0.00174
Br9 -0.00063 0.00093 0.00148
Br10 0.00010 -0.00018 0.00090
Br11 -0.00047 0.00090 -0.00404
Br12 0.00343 -0.00256 -0.00111
Br13 -0.00081 -0.00116 0.00098
Br14 0.00097 -0.00029 0.00111
Br15 -0.00222 0.00092 0.00003
Br16 0.00015 0.00100 0.00100
Br17 -0.00384 -0.00298 -0.00018
Br18 0.00011 0.00039 -0.00146
Br19 -0.00156 0.00024 0.00056
Br20 -0.00175 0.00106 0.00013
Br21 -0.00703 0.00140 -0.00047
Br22 -0.02006 0.00365 0.01132
Br23 0.00263 0.00551 0.00075
Br24 0.00135 0.00026 -0.00188
Br25 -0.00524 -0.00245 -0.00473
Br26 0.00194 -0.00164 -0.00064
Br27 -0.00369 0.00094 -0.00104
Br28 -0.00030 -0.00012 -0.00377
Br29 -0.00013 -0.00081 0.00028
Br30 0.00029 0.00119 0.00019
Br31 -0.00153 0.00035 -0.00057
Br32 -0.00032 0.00035 -0.00041
Br33 0.00162 0.00123 -0.00048
Br34 -0.00137 0.00082 0.00245
Br35 -0.00028 0.00015 -0.00040
Br36 0.00202 0.00091 0.00090
Br37 -0.00089 0.00070 0.00107
Br38 -0.00023 0.00080 0.00056
Br39 -0.00167 0.00158 -0.00086
Br40 -0.00100 -0.00097 -0.00016
Br41 0.08076 -0.01976 0.00192
Br42 0.00019 0.00074 -0.00127
La1 0.00224 -0.00162 -0.00087
La2 -0.00051 0.00155 0.00171
La3 0.00090 -0.00225 0.00104
La4 -0.00069 0.00048 -0.00011
Ce1 -0.02028 -0.01660 0.00120
Ce2 -0.00037 0.00141 0.00084
Pb1 0.00139 -0.00037 -0.00008
Pb2 0.00111 -0.00086 -0.00034
Pb3 -0.00092 -0.00094 0.00328
Pb4 -0.00227 -0.00082 0.00080
Pb5 0.00616 -0.00374 0.00219
Pb6 -0.00202 -0.00042 -0.00065

Br41 moved by 0.00008 0.01500 0.00000
Zn1 -0.00190 -0.00109 0.00004
Zn2 0.00200 -0.00117 -0.00097
Zn3 -0.00120 -0.00114 -0.00011
Zn4 -0.02101 0.03685 -0.00601
Zn5 -0.00277 0.00079 -0.00363
Zn6 0.00047 0.00123 0.00054
Br1 0.00037 -0.00077 0.00044
Br2 0.00003 0.00155 0.00065
Br3 0.00157 0.00023 -0.00129
Br4 0.00107 0.00121 0.00044
Br5 0.00145 -0.00038 0.00030
Br6 0.00005 0.00108 -0.00186
Br7 0.00046 0.00044 0.00067
Br8 -0.00072 0.00111 0.00141
Br9 -0.00079 0.00071 0.00216
Br10 -0.00089 0.00309 -0.00036
Br11 -0.00408 0.00205 -0.01035
Br12 0.00156 0.00064 -0.00075
Br13 -0.00078 -0.00112 0.00039
Br14 0.00121 0.00006 0.00035
Br15 -0.00219 0.00155 -0.00008
Br16 0.00042 0.00102 0.00076
Br17 0.00067 0.00537 -0.00053
Br18 0.00008 0.00071 -0.00137
Br19 -0.00094 0.00060 0.00077
Br20 -0.00097 0.00050 -0.00023
Br21 0.00102 0.00093 -0.00162
Br22 -0.00861 -0.00194 0.00717
Br23 -0.00143 0.01696 0.00427
Br24 0.00158 0.00043 -0.00202
Br25 -0.00004 -0.00287 -0.00047
Br26 0.00202 -0.00152 -0.00055
Br27 -0.00388 0.00103 -0.00122
Br28 0.00217 -0.00064 0.00184
Br29 -0.00038 -0.00043 0.00020
Br30 0.00024 0.00116 0.00083
Br31 -0.00130 0.00000 -0.00086
Br32 -0.00029 0.00016 -0.00059
Br33 0.00074 0.00348 0.00437
Br34 0.00083 0.00215 -0.00350
Br35 -0.00065 0.00032 -0.00051
Br36 0.00203 0.00086 0.00090
Br37 -0.00078 0.00085 0.00097
Br38 0.00029 0.00062 0.00059
Br39 -0.00135 0.00119 -0.00080
Br40 -0.00091 -0.00076 -0.00018
Br41 0.02326 -0.07934 0.00517
Br42 -0.00021 0.00105 -0.00153
La1 0.00106 -0.00115 -0.00011
La2 -0.00104 0.00101 -0.00050
La3 0.00092 -0.00261 0.00156
La4 -0.00087 0.00048 0.00015
Ce1 0.00899 0.01277 0.00013
Ce2 0.00108 -0.00329 0.00114
Pb1 0.00078 -0.00176 0.00162
Pb2 0.00117 -0.00291 -0.00028
Pb3 0.00101 0.00200 0.00370
Pb4 -0.00237 -0.00193 -0.00046
Pb5 0.00358 -0.00069 0.00083
Pb6 -0.00181 -0.00069 -0.00161

Br41 moved by -0.00008 -0.01500 0.00000
Zn1 -0.00162 -0.00044 -0.00087
Zn2 0.00196 -0.00007 -0.00178
Zn3 0.00028 -0.00228 -0.00184
Zn4 0.02252 -0.03463 0.00818
Zn5 -0.00204 -0.00300 0.00044
Zn6 0.00055 0.00052 -0.00013
Br1 0.00021 -0.00023 0.00002
Br2 0.00001 -0.00092 -0.00011
Br3 0.00185 -0.00064 -0.00130
Br4 -0.00029 -0.00153 -0.00228
Br5 0.00104 -0.00096 -0.00019
Br6 0.00006 0.00112 -0.00044
Br7 -0.00010 0.00165 -0.00079
Br8 -0.00071 0.00110 0.00172
Br9 -0.00015 0.00102 0.00124
Br10 -0.00010 -0.00119 0.00098
Br11 0.00454 -0.00536 0.01058
Br12 0.00466 -0.00586 -0.00024
Br13 -0.00077 -0.00119 0.00127
Br14 0.00096 -0.00031 0.00113
Br15 -0.00131 -0.00059 0.00033
Br16 0.00025 0.00035 0.00053
Br17 -0.00548 -0.00505 -0.00007
Br18 0.00004 -0.00025 -0.00098
Br19 -0.00128 0.00009 0.00045
Br20 -0.00135 0.00192 -0.00032
Br21 -0.00252 0.00082 0.00136
Br22 0.01020 0.00398 -0.00075
Br23 0.00423 -0.01398 -0.00443
Br24 0.00105 0.00011 -0.00142
Br25 -0.00011 -0.00110 0.00011
Br26 0.00187 -0.00115 -0.00041
Br27 -0.00306 0.00102 -0.00100
Br28 0.00043 0.00146 -0.00353
Br29 -0.00002 -0.00101 0.00023
Br30 0.00028 0.00111 -0.00005
Br31 -0.00107 0.00018 -0.00144
Br32 -0.00026 0.00042 -0.00097
Br33 0.00072 -0.00162 -0.00615
Br34 -0.00233 0.00236 0.00303
Br35 -0.00034 -0.00002 -0.00019
Br36 0.00202 0.00091 0.00135
Br37 -0.00065 0.00028 0.00102
Br38 0.00040 0.00077 -0.00068
Br39 -0.00154 0.00120 -0.00047
Br40 -0.00078 -0.00124 -0.00020
Br41 -0.02045 0.08387 -0.00636
Br42 0.00099 -0.00125 0.00102
La1 0.00117 -0.00240 -0.00016
La2 -0.00096 0.00160 0.00233
La3 0.00052 -0.00133 -0.00151
La4 -0.00102 0.00097 0.00063
Ce1 -0.00884 -0.01975 0.00038
Ce2 0.00089 0.00671 -0.00098
Pb1 0.00115 0.00004 -0.00068
Pb2 -0.00055 0.00151 -0.00040
Pb3 0.00009 -0.00499 0.00042
Pb4 -0.00186 0.00021 0.00153
Pb5 -0.00082 -0.00329 0.00099
Pb6 -0.00254 0.00032 0.00181

Br41 moved by 0.00318 0.00567 0.01352
Zn1 -0.00181 -0.00067 -0.00066
Zn2 0.00187 -0.00058 -0.00155
Zn3 -0.00079 -0.00161 -0.00050
Zn4 0.00411 -0.00118 0.00121
Zn5 -0.00167 -0.00083 -0.00185
Zn6 0.00067 0.00117 -0.00025
Br1 0.00029 -0.00044 0.00033
Br2 -0.00001 0.00062 0.00027
Br3 0.00171 -0.00025 -0.00117
Br4 0.00061 0.00032 -0.00067
Br5 0.00127 -0.00059 0.00020
Br6 0.00000 0.00091 -0.00083
Br7 -0.00183 0.00157 0.00498
Br8 -0.00065 0.00108 0.00145
Br9 -0.00063 0.00098 0.00239
Br10 -0.00081 0.00190 -0.00011
Br11 0.00132 -0.00432 0.00353
Br12 0.00255 -0.00094 -0.00042
Br13 -0.00077 -0.00116 0.00101
Br14 0.00102 -0.00024 0.00109
Br15 -0.00188 0.00069 0.00002
Br16 0.00040 0.00080 0.00056
Br17 -0.00119 0.00231 -0.00063
Br18 0.00005 0.00040 -0.00130
Br19 -0.00100 0.00041 0.00058
Br20 -0.00104 0.00107 -0.00049
Br21 0.00127 0.00074 -0.00054
Br22 -0.00194 0.00026 0.00195
Br23 -0.00019 0.00971 0.00122
Br24 0.00146 0.00048 -0.00147
Br25 0.00376 -0.00193 0.00241
Br26 0.00199 -0.00128 -0.00043
Br27 -0.00337 0.00090 -0.00108
Br28 0.00345 0.00121 0.00161
Br29 -0.00046 -0.00057 0.00024
Br30 0.00022 0.00108 0.00105
Br31 -0.00127 0.00015 -0.00109
Br32 -0.00030 0.00032 -0.00045
Br33 0.00057 0.00585 0.00708
Br34 -0.00235 0.00038 0.00125
Br35 -0.00041 0.00022 -0.00034
Br36 0.00202 0.00084 0.00124
Br37 -0.00077 0.00062 0.00098
Br38 0.00060 0.00075 -0.00005
Br39 -0.00143 0.00101 -0.00056
Br40 -0.00084 -0.00090 -0.00013
Br41 -0.01129 -0.01784 -0.02318
Br42 0.00039 -0.00012 -0.00030
La1 0.00156 -0.00144 -0.00039
La2 -0.00130 0.00082 -0.00006
La3 0.00067 -0.00207 -0.00010
La4 -0.00082 0.00057 0.00006
Ce1 0.00757 0.00514 0.00294
Ce2 0.00118 0.00021 0.00084
Pb1 0.00112 -0.00047 0.00023
Pb2 0.00048 -0.00136 -0.00003
Pb3 0.00072 -0.00130 0.00073
Pb4 -0.00239 -0.00208 -0.00104
Pb5 0.00034 -0.00088 0.00058
Pb6 -0.00202 -0.00043 -0.00037

Br41 moved by -0.00318 -0.00567 -0.01352
Zn1 -0.00171 -0.00086 -0.00017
Zn2 0.00209 -0.00067 -0.00120
Zn3 -0.00013 -0.00182 -0.00145
Zn4 -0.00016 0.00069 0.00159
Zn5 -0.00315 -0.00138 -0.00134
Zn6 0.00035 0.00058 0.00065
Br1 0.00030 -0.00057 0.00013
Br2 0.00004 0.00002 0.00029
Br3 0.00171 -0.00015 -0.00141
Br4 0.00017 -0.00063 -0.00115
Br5 0.00121 -0.00074 -0.00008
Br6 0.00011 0.00128 -0.00148
Br7 0.00227 0.00050 -0.00533
Br8 -0.00078 0.00113 0.00168
Br9 -0.00031 0.00076 0.00101
Br10 -0.00018 0.00001 0.00073
Br11 -0.00081 0.00100 -0.00318
Br12 0.00372 -0.00435 -0.00057
Br13 -0.00077 -0.00115 0.00065
Br14 0.00114 -0.00002 0.00038
Br15 -0.00163 0.00027 0.00023
Br16 0.00027 0.00056 0.00072
Br17 -0.00370 -0.00211 0.00002
Br18 0.00007 0.00007 -0.00106
Br19 -0.00122 0.00028 0.00065
Br20 -0.00128 0.00136 -0.00006
Br21 -0.00273 0.00102 0.00026
Br22 0.00356 0.00179 0.00445
Br23 0.00296 -0.00637 -0.00120
Br24 0.00118 0.00007 -0.00198
Br25 -0.00376 -0.00204 -0.00268
Br26 0.00190 -0.00138 -0.00052
Br27 -0.00357 0.00116 -0.00114
Br28 -0.00092 -0.00044 -0.00335
Br29 0.00005 -0.00087 0.00018
Br30 0.00030 0.00118 -0.00026
Br31 -0.00110 0.00003 -0.00121
Br32 -0.00025 0.00025 -0.00111
Br33 0.00088 -0.00381 -0.00865
Br34 0.00083 0.00410 -0.00172
Br35 -0.00058 0.00008 -0.00036
Br36 0.00203 0.00093 0.00101
Br37 -0.00067 0.00052 0.00102
Br38 0.00008 0.00063 -0.00004
Br39 -0.00147 0.00137 -0.00070
Br40 -0.00085 -0.00110 -0.00025
Br41 0.01093 0.02408 0.02104
Br42 0.00036 -0.00005 -0.00024
La1 0.00066 -0.00212 0.00013
La2 -0.00069 0.00180 0.00189
La3 0.00078 -0.00187 0.00016
La4 -0.00107 0.00088 0.00072
Ce1 -0.00673 -0.01149 -0.00236
Ce2 0.00080 0.00318 -0.00066
Pb1 0.00082 -0.00124 0.00071
Pb2 0.00013 -0.00004 -0.00064
Pb3 0.00038 -0.00171 0.00339
Pb4 -0.00185 0.00034 0.00209
Pb5 0.00229 -0.00299 0.00123
Pb6 -0.00233 0.00006 0.00055

Br42 moved by 0.01500 0.00001 -0.00003
Zn1 -0.00163 -0.00117 -0.00034
Zn2 0.00193 -0.00074 -0.00125
Zn3 0.00006 -0.00279 -0.00129
Zn4 0.00157 -0.00012 0.00115
Zn5 -0.00253 -0.00008 -0.00169
Zn6 0.00113 0.00031 -0.00027
Br1 0.00039 -0.00055 0.00035
Br2 -0.00008 0.00027 0.00113
Br3 0.00170 -0.00016 -0.00128
Br4 0.00061 -0.00017 -0.00070
Br5 0.00133 -0.00043 0.00031
Br6 0.00015 0.00145 -0.00018
Br7 -0.00007 0.00097 -0.00005
Br8 -0.00080 0.00130 0.00142
Br9 -0.00031 0.00084 0.00155
Br10 0.00915 0.00499 0.00165
Br11 0.00030 -0.00164 0.00056
Br12 0.00348 -0.00226 -0.00045
Br13 -0.00071 -0.00122 0.00068
Br14 0.00123 0.00000 0.00050
Br15 -0.00081 -0.00214 -0.00249
Br16 0.00039 0.00084 0.00032
Br17 -0.00300 0.00074 -0.00002
Br18 -0.00127 0.00150 -0.00231
Br19 -0.00081 0.00082 0.00096
Br20 -0.00057 0.00402 -0.00203
Br21 0.00134 0.00098 -0.00060
Br22 0.00085 0.00102 0.00338
Br23 0.00205 0.00177 0.00604
Br24 0.00145 -0.00060 -0.00141
Br25 0.00042 -0.00031 -0.00029
Br26 0.00187 -0.00119 -0.00044
Br27 -0.00336 0.00115 -0.00125
Br28 0.00145 0.00028 -0.00055
Br29 0.00004 -0.00070 0.00013
Br30 0.00030 0.00121 0.00027
Br31 -0.00085 -0.00022 -0.00138
Br32 -0.00039 0.00013 -0.00077
Br33 0.00067 0.00080 -0.00104
Br34 0.00345 -0.00043 -0.00154
Br35 -0.00095 0.00040 -0.00102
Br36 0.00149 0.00093 0.00089
Br37 0.00065 -0.00061 0.00147
Br38 0.00103 0.00030 -0.00137
Br39 0.00005 0.00203 0.00097
Br40 -0.00089 -0.00101 -0.00025
Br41 0.00015 0.00230 -0.00073
Br42 -0.03320 -0.00329 -0.00252
La1 0.00130 -0.00179 0.00091
La2 -0.00155 0.00155 0.00096
La3 0.00788 -0.00662 0.01486
La4 -0.00122 0.00138 0.00048
Ce1 -0.00267 -0.00203 -0.00112
Ce2 0.00238 -0.00226 -0.00302
Pb1 -0.00040 -0.00108 0.00155
Pb2 -0.00117 -0.00123 -0.00059
Pb3 0.00071 -0.00142 0.00177
Pb4 -0.00216 -0.00102 0.00105
Pb5 0.00996 0.00522 -0.01009
Pb6 -0.00151 -0.00023 -0.00096

Br42 moved by -0.01500 -0.00001 0.00003
Zn1 -0.00188 -0.00035 -0.00048
Zn2 0.00203 -0.00051 -0.00151
Zn3 -0.00098 -0.00065 -0.00066
Zn4 0.00212 0.00000 0.00160
Zn5 -0.00228 -0.00215 -0.00152
Zn6 -0.00011 0.00145 0.00066
Br1 0.00019 -0.00045 0.00011
Br2 0.00011 0.00037 -0.00058
Br3 0.00172 -0.00024 -0.00131
Br4 0.00016 -0.00015 -0.00114
Br5 0.00115 -0.00091 -0.00019
Br6 -0.00003 0.00073 -0.00215
Br7 0.00044 0.00111 -0.00012
Br8 -0.00063 0.00091 0.00171
Br9 -0.00063 0.00090 0.00184
Br10 -0.01045 -0.00326 -0.00109
Br11 0.00020 -0.00171 -0.00022
Br12 0.00280 -0.00304 -0.00055
Br13 -0.00084 -0.00110 0.00098
Br14 0.00093 -0.00026 0.00097
Br15 -0.00270 0.00308 0.00270
Br16 0.00028 0.00052 0.00098
Br17 -0.00191 -0.00057 -0.00058
Br18 0.00141 -0.00096 -0.00007
Br19 -0.00142 -0.00013 0.00025
Br20 -0.00174 -0.00160 0.00148
Br21 -0.00274 0.00079 0.00030
Br22 0.00070 0.00104 0.00306
Br23 0.00072 0.00172 -0.00605
Br24 0.00118 0.00116 -0.00204
Br25 -0.00053 -0.00364 -0.00004
Br26 0.00202 -0.00147 -0.00051
Br27 -0.00358 0.00090 -0.00097
Br28 0.00114 0.00052 -0.00114
Br29 -0.00043 -0.00073 0.00030
Br30 0.00022 0.00106 0.00051
Br31 -0.00152 0.00040 -0.00091
Br32 -0.00017 0.00045 -0.00080
Br33 0.00081 0.00105 -0.00081
Br34 -0.00509 0.00503 0.00111
Br35 -0.00003 -0.00011 0.00034
Br36 0.00256 0.00083 0.00133
Br37 -0.00206 0.00172 0.00055
Br38 -0.00034 0.00108 0.00128
Br39 -0.00291 0.00037 -0.00218
Br40 -0.00080 -0.00100 -0.00014
Br41 -0.00023 0.00350 -0.00118
Br42 0.03439 0.00291 0.00232
La1 0.00092 -0.00177 -0.00117
La2 -0.00044 0.00106 0.00088
La3 -0.00662 0.00267 -0.01472
La4 -0.00066 0.00006 0.00030
Ce1 0.00361 -0.00424 0.00164
Ce2 -0.00046 0.00569 0.00318
Pb1 0.00233 -0.00062 -0.00061
Pb2 0.00181 -0.00017 -0.00007
Pb3 0.00040 -0.00158 0.00238
Pb4 -0.00208 -0.00072 0.00002
Pb5 -0.00722 -0.00887 0.01154
Pb6 -0.00284 -0.00013 0.00115

Br42 moved by 0.00008 0.01500 0.00000
Zn1 -0.00240 0.00004 -0.00129
Zn2 0.00192 -0.00071 -0.00118
Zn3 0.00027 -0.00351 -0.00129
Zn4 0.00217 -0.00133 0.00136
Zn5 -0.00277 -0.00164 -0.00189
Zn6 -0.00006 0.00024 -0.00222
Br1 0.00033 -0.00044 0.00011
Br2 0.00002 -0.00006 0.00164
Br3 0.00170 -0.00025 -0.00109
Br4 0.00035 -0.00040 -0.00080
Br5 0.00124 -0.00078 0.00009
Br6 0.00012 0.00019 -0.00341
Br7 -0.00019 0.00111 -0.00028
Br8 -0.00086 0.00139 0.00126
Br9 -0.00019 0.00087 0.00123
Br10 0.00397 0.00147 0.00106
Br11 0.00019 -0.00149 -0.00017
Br12 0.00368 -0.00186 -0.00052
Br13 -0.00069 -0.00133 0.00061
Br14 0.00095 -0.00004 0.00027
Br15 -0.00483 0.00188 0.00362
Br16 0.00038 0.00111 0.00072
Br17 -0.00320 0.00115 0.00014
Br18 0.00106 0.01315 -0.00618
Br19 -0.00083 0.00114 0.00106
Br20 -0.00062 0.00503 -0.00270
Br21 0.00134 0.00013 0.00049
Br22 0.00077 0.00126 0.00336
Br23 0.00132 0.00006 -0.00043
Br24 0.00124 0.00110 -0.00219
Br25 0.00263 0.00295 -0.00004
Br26 0.00185 -0.00050 -0.00018
Br27 -0.00331 0.00121 -0.00134
Br28 0.00143 0.00049 -0.00118
Br29 -0.00007 -0.00061 0.00016
Br30 0.00049 0.00173 -0.00035
Br31 -0.00128 0.00041 -0.00099
Br32 -0.00049 0.00030 -0.00121
Br33 0.00112 0.00123 -0.00071
Br34 -0.00307 0.00313 0.00081
Br35 0.00106 0.00030 -0.00100
Br36 0.00257 0.00141 0.00500
Br37 -0.00217 0.00148 0.00099
Br38 0.00145 0.00010 -0.00238
Br39 -0.00099 0.00005 0.00061
Br40 -0.00086 -0.00112 -0.00022
Br41 -0.00088 0.00405 -0.00126
Br42 -0.00294 -0.03663 0.02320
La1 0.00129 -0.00211 0.00194
La2 -0.00157 0.00174 0.00163
La3 -0.00336 0.00721 -0.01244
La4 -0.00057 -0.00046 0.00081
Ce1 0.00065 -0.00242 0.00060
Ce2 -0.00018 0.00154 -0.00406
Pb1 0.00027 0.00035 0.00046
Pb2 0.00057 -0.00123 -0.00095
Pb3 0.00049 -0.00191 0.00304
Pb4 -0.00324 -0.00276 0.00215
Pb5 0.00460 0.00208 -0.00461
Pb6 -0.00187 0.00050 0.00019

Br42 moved by -0.00008 -0.01500 0.00000
Zn1 -0.00112 -0.00157 0.00047
Zn2 0.00203 -0.00054 -0.00155
Zn3 -0.00123 0.00008 -0.00061
Zn4 0.00153 0.00126 0.00139
Zn5 -0.00204 -0.00054 -0.00132
Zn6 0.00108 0.00155 0.00258
Br1 0.00025 -0.00057 0.00036
Br2 0.00005 0.00072 -0.00105
Br3 0.00172 -0.00015 -0.00150
Br4 0.00049 0.00007 -0.00103
Br5 0.00124 -0.00055 0.00002
Br6 0.00000 0.00200 0.00110
Br7 0.00055 0.00098 0.00011
Br8 -0.00056 0.00082 0.00185
Br9 -0.00075 0.00086 0.00217
Br10 -0.00487 0.00025 -0.00050
Br11 0.00031 -0.00187 0.00049
Br12 0.00252 -0.00360 -0.00047
Br13 -0.00086 -0.00099 0.00104
Br14 0.00121 -0.00021 0.00119
Br15 0.00151 -0.00104 -0.00342
Br16 0.00029 0.00026 0.00058
Br17 -0.00162 -0.00115 -0.00074
Br18 -0.00099 -0.01308 0.00402
Br19 -0.00139 -0.00045 0.00017
Br20 -0.00168 -0.00261 0.00214
Br21 -0.00269 0.00159 -0.00078
Br22 0.00077 0.00075 0.00307
Br23 0.00179 0.00323 0.00056
Br24 0.00139 -0.00052 -0.00127
Br25 -0.00264 -0.00676 -0.00029
Br26 0.00204 -0.00217 -0.00077
Br27 -0.00363 0.00084 -0.00088
Br28 0.00118 0.00031 -0.00048
Br29 -0.00033 -0.00081 0.00027
Br30 0.00002 0.00052 0.00114
Br31 -0.00109 -0.00023 -0.00131
Br32 -0.00007 0.00028 -0.00036
Br33 0.00035 0.00061 -0.00114
Br34 0.00154 0.00136 -0.00130
Br35 -0.00204 0.00000 0.00030
Br36 0.00147 0.00036 -0.00270
Br37 0.00073 -0.00034 0.00102
Br38 -0.00075 0.00128 0.00228
Br39 -0.00191 0.00231 -0.00187
Br40 -0.00083 -0.00088 -0.00017
Br41 0.00084 0.00174 -0.00064
Br42 0.00348 0.03670 -0.02380
La1 0.00093 -0.00144 -0.00217
La2 -0.00043 0.00087 0.00019
La3 0.00488 -0.01114 0.01273
La4 -0.00132 0.00190 -0.00005
Ce1 0.00000 -0.00370 -0.00005
Ce2 0.00168 0.00248 0.00408
Pb1 0.00164 -0.00205 0.00054
Pb2 -0.00002 -0.00019 0.00026
Pb3 0.00064 -0.00108 0.00111
Pb4 -0.00097 0.00104 -0.00112
Pb5 -0.00182 -0.00592 0.00615
Pb6 -0.00246 -0.00086 0.00000

Br42 moved by 0.00318 0.00567 0.01352
Zn1 -0.00282 -0.00155 -0.00304
Zn2 0.00227 -0.00069 -0.00253
Zn3 -0.00094 -0.00070 -0.00150
Zn4 0.00130 0.00004 0.00090
Zn5 -0.00236 -0.00108 -0.00079
Zn6 0.00006 -0.00201 0.00156
Br1 0.00051 -0.00073 0.00081
Br2 0.00001 0.00015 0.00198
Br3 0.00107 0.00048 -0.00023
Br4 0.00058 -0.00001 -0.00064
Br5 0.00215 0.00042 0.00138
Br6 -0.00003 0.00190 0.00252
Br7 0.00063 0.00080 0.00037
Br8 -0.00064 0.00093 0.00235
Br9 -0.00070 0.00079 0.00224
Br10 0.00482 0.00278 -0.00050
Br11 0.00033 -0.00154 0.00105
Br12 0.00377 -0.00182 -0.00059
Br13 -0.00074 -0.00108 0.00154
Br14 0.00135 -0.00039 0.00148
Br15 -0.00660 0.00450 0.00425
Br16 0.00056 0.00089 -0.00055
Br17 -0.00282 0.00087 -0.00023
Br18 -0.00101 0.00016 -0.00546
Br19 -0.00159 0.00016 0.00053
Br20 -0.00185 -0.00261 0.00253
Br21 -0.00207 0.00155 -0.00119
Br22 0.00094 0.00106 0.00273
Br23 0.00527 0.00148 0.01245
Br24 0.00176 -0.00373 0.00001
Br25 0.00109 0.00000 -0.00299
Br26 0.00209 -0.00113 -0.00076
Br27 -0.00372 0.00077 -0.00065
Br28 0.00117 -0.00001 0.00005
Br29 -0.00017 -0.00087 0.00008
Br30 0.00014 0.00133 0.00105
Br31 -0.00097 0.00011 -0.00141
Br32 -0.00010 0.00001 0.00030
Br33 0.00054 0.00068 -0.00134
Br34 -0.00137 0.00252 -0.00127
Br35 -0.00394 -0.00063 0.00073
Br36 0.00291 0.00462 0.00798
Br37 0.00181 -0.00106 -0.00036
Br38 -0.00061 0.00106 0.00213
Br39 0.00166 0.00346 0.00090
Br40 -0.00111 -0.00061 0.00022
Br41 0.00061 0.00203 -0.00077
Br42 -0.01050 0.00689 -0.06061
La1 0.00100 -0.00133 -0.00307
La2 -0.00026 0.00059 -0.00088
La3 0.01078 -0.00869 0.02550
La4 -0.00203 0.00190 0.00073
Ce1 -0.00149 -0.00192 0.00076
Ce2 -0.00074 -0.00375 0.00042
Pb1 0.00134 -0.00101 0.00180
Pb2 0.00087 -0.00174 0.00198
Pb3 0.00088 -0.00054 -0.00037
Pb4 -0.00157 -0.00022 0.00077
Pb5 0.00031 -0.00252 0.00895
Pb6 -0.00182 -0.00095 -0.00328

Br42 moved by -0.00318 -0.00567 -0.01352
Zn1 -0.00071 0.00003 0.00219
Zn2 0.00169 -0.00056 -0.00022
Zn3 0.00001 -0.00273 -0.00045
Zn4 0.00237 -0.00014 0.00184
Zn5 -0.00246 -0.00111 -0.00242
Zn6 0.00097 0.00376 -0.00111
Br1 0.00007 -0.00028 -0.00034
Br2 0.00005 0.00052 -0.00143
Br3 0.00235 -0.00088 -0.00234
Br4 0.00021 -0.00031 -0.00118
Br5 0.00034 -0.00174 -0.00126
Br6 0.00015 0.00030 -0.00481
Br7 -0.00026 0.00129 -0.00053
Br8 -0.00079 0.00128 0.00078
Br9 -0.00024 0.00095 0.00116
Br10 -0.00584 -0.00090 0.00113
Br11 0.00018 -0.00181 -0.00070
Br12 0.00249 -0.00351 -0.00043
Br13 -0.00081 -0.00124 0.00012
Br14 0.00082 0.00013 -0.00001
Br15 0.00323 -0.00363 -0.00406
Br16 0.00010 0.00047 0.00184
Br17 -0.00206 -0.00074 -0.00037
Br18 0.00111 0.00040 0.00304
Br19 -0.00063 0.00053 0.00070
Br20 -0.00046 0.00501 -0.00307
Br21 0.00058 0.00020 0.00091
Br22 0.00061 0.00099 0.00371
Br23 -0.00262 0.00202 -0.01282
Br24 0.00088 0.00421 -0.00344
Br25 -0.00122 -0.00401 0.00265
Br26 0.00180 -0.00153 -0.00020
Br27 -0.00322 0.00129 -0.00157
Br28 0.00143 0.00080 -0.00173
Br29 -0.00023 -0.00056 0.00035
Br30 0.00038 0.00094 -0.00027
Br31 -0.00140 0.00006 -0.00089
Br32 -0.00045 0.00057 -0.00186
Br33 0.00093 0.00117 -0.00051
Br34 -0.00010 0.00197 0.00077
Br35 0.00291 0.00092 -0.00141
Br36 0.00113 -0.00273 -0.00551
Br37 -0.00323 0.00218 0.00233
Br38 0.00129 0.00033 -0.00218
Br39 -0.00448 -0.00104 -0.00212
Br40 -0.00058 -0.00139 -0.00060
Br41 -0.00066 0.00373 -0.00112
Br42 0.01077 -0.00639 0.05944
La1 0.00121 -0.00222 0.00280
La2 -0.00172 0.00202 0.00270
La3 -0.00888 0.00410 -0.02415
La4 0.00013 -0.00043 0.00006
Ce1 0.00241 -0.00432 -0.00032
Ce2 0.00255 0.00699 -0.00045
Pb1 0.00059 -0.00070 -0.00082
Pb2 -0.00028 0.00032 -0.00267
Pb3 0.00024 -0.00245 0.00449
Pb4 -0.00266 -0.00151 0.00033
Pb5 0.00257 -0.00118 -0.00743
Pb6 -0.00254 0.00058 0.00347

La1 moved by 0.01500 0.00001 -0.00003
Zn1 -0.00007 -0.00164 -0.00090
Zn2 -0.00951 0.00502 -0.00141
Zn3 -0.00367 0.00001 -0.00419
Zn4 0.00266 -0.00050 0.00084
Zn5 -0.00314 -0.00152 -0.00146
Zn6 0.00089 0.00082 0.00049
Br1 -0.00391 -0.00143 -0.00029
Br2 -0.00045 -0.00021 0.00119
Br3 0.00044 -0.00025 -0.00076
Br4 0.00012 0.00008 -0.00212
Br5 0.00057 -0.00080 -0.00028
Br6 -0.00038 0.00176 -0.00145
Br7 0.03045 0.00953 -0.01857
Br8 0.00846 -0.00163 0.00092
Br9 0.01751 -0.00718 -0.01163
Br10 -0.00060 0.00097 -0.00003
Br11 -0.00117 -0.00115 0.00018
Br12 0.00301 -0.00256 -0.00035
Br13 0.00062 -0.00120 0.00318
Br14 0.00832 -0.00406 0.01123
Br15 -0.00138 0.00078 -0.00015
Br16 0.00045 0.00076 -0.00029
Br17 -0.00214 -0.00014 0.00004
Br18 -0.00033 -0.00021 -0.00044
Br19 -0.00064 -0.00012 0.00004
Br20 0.00169 0.00174 0.00298
Br21 -0.00054 0.00087 -0.00027
Br22 0.00055 0.00096 0.00317
Br23 0.00101 0.00123 0.00105
Br24 0.00034 0.00050 -0.00227
Br25 -0.00009 -0.00199 -0.00070
Br26 0.00113 -0.00151 -0.00059
Br27 0.01804 0.01063 -0.00174
Br28 -0.00197 0.00070 -0.00261
Br29 0.00151 -0.00106 0.00008
Br30 0.00020 0.00285 0.00172
Br31 -0.00062 -0.00048 -0.00176
Br32 0.00291 0.00208 -0.00098
Br33 0.00166 0.00215 0.00045
Br34 -0.00058 0.00306 -0.00084
Br35 -0.00067 -0.00059 0.00097
Br36 0.00162 0.00102 0.00098
Br37 -0.00068 0.00089 0.00038
Br38 0.00491 -0.00199 -0.00011
Br39 -0.00162 0.00139 -0.00073
Br40 0.00108 -0.00033 -0.00014
Br41 -0.00116 0.00284 -0.00017
Br42 0.00056 0.00008 -0.00049
La1 -0.10241 -0.00358 0.01100
La2 0.00128 -0.00718 0.00480
La3 0.00285 -0.00237 0.00089
La4 -0.00014 0.00152 0.00565
Ce1 0.00253 -0.00329 0.00214
Ce2 0.00038 0.00195 -0.00111
Pb1 -0.00307 -0.00375 0.00247
Pb2 0.00034 -0.00056 0.00081
Pb3 0.02534 -0.00297 0.00758
Pb4 0.00005 -0.00261 -0.00647
Pb5 -0.00068 -0.00223 0.00111
Pb6 -0.00189 0.00491 -0.00107

La1 moved by -0.01500 -0.00001 0.00003
Zn1 -0.00344 0.00013 0.00007
Zn2 0.01339 -0.00624 -0.00135
Zn3 0.00275 -0.00352 0.00223
Zn4 0.00102 0.00039 0.00193
Zn5 -0.00168 -0.00069 -0.00175
Zn6 0.00013 0.00093 -0.00011
Br1 0.00450 0.00045 0.00075
Br2 0.00047 0.00087 -0.00063
Br3 0.00298 -0.00014 -0.00183
Br4 0.00067 -0.00039 0.00028
Br5 0.00191 -0.00053 0.00040
Br6 0.00049 0.00042 -0.00084
Br7 -0.03273 -0.00797 0.01950
Br8 -0.00994 0.00404 0.00225
Br9 -0.01712 0.00825 0.01418
Br10 -0.00037 0.00093 0.00062
Br11 0.00168 -0.00223 0.00014
Br12 0.00326 -0.00275 -0.00066
Br13 -0.00216 -0.00112 -0.00150
Br14 -0.00600 0.00386 -0.00990
Br15 -0.00213 0.00016 0.00040
Br16 0.00023 0.00061 0.00157
Br17 -0.00277 0.00032 -0.00063
Br18 0.00046 0.00068 -0.00191
Br19 -0.00157 0.00082 0.00118
Br20 -0.00407 0.00066 -0.00361
Br21 -0.00089 0.00089 -0.00001
Br22 0.00101 0.00110 0.00326
Br23 0.00173 0.00230 -0.00103
Br24 0.00228 0.00004 -0.00116
Br25 -0.00002 -0.00198 0.00039
Br26 0.00275 -0.00116 -0.00036
Br27 -0.02412 -0.00775 -0.00054
Br28 0.00450 0.00015 0.00084
Br29 -0.00189 -0.00038 0.00035
Br30 0.00031 -0.00056 -0.00093
Br31 -0.00175 0.00065 -0.00054
Br32 -0.00352 -0.00159 -0.00065
Br33 -0.00019 -0.00031 -0.00230
Br34 -0.00091 0.00145 0.00034
Br35 -0.00031 0.00088 -0.00165
Br36 0.00243 0.00074 0.00128
Br37 -0.00076 0.00025 0.00161
Br38 -0.00422 0.00340 -0.00002
Br39 -0.00128 0.00099 -0.00053
Br40 -0.00277 -0.00168 -0.00025
Br41 0.00110 0.00294 -0.00175
Br42 0.00019 -0.00027 -0.00003
La1 0.10527 0.00029 -0.01116
La2 -0.00333 0.00971 -0.00291
La3 -0.00138 -0.00156 -0.00085
La4 -0.00173 -0.00006 -0.00483
Ce1 -0.00164 -0.00300 -0.00159
Ce2 0.00161 0.00145 0.00129
Pb1 0.00494 0.00201 -0.00149
Pb2 0.00026 -0.00085 -0.00148
Pb3 -0.02433 0.00000 -0.00346
Pb4 -0.00426 0.00088 0.00751
Pb5 0.00341 -0.00163 0.00066
Pb6 -0.00240 -0.00532 0.00123

La1 moved by 0.00008 0.01500 0.00000
Zn1 -0.00097 0.00074 -0.00075
Zn2 0.00414 0.01425 -0.00521
Zn3 0.00238 -0.00042 0.01003
Zn4 0.00186 -0.00082 0.00222
Zn5 -0.00294 -0.00033 -0.00071
Zn6 0.00060 0.00227 0.00037
Br1 0.00039 -0.00017 0.00035
Br2 -0.00044 -0.00273 0.00185
Br3 0.00192 -0.00231 -0.00152
Br4 0.00121 -0.00106 0.00058
Br5 0.00038 -0.00248 -0.00101
Br6 0.00026 0.00124 -0.00096
Br7 0.00578 0.00600 -0.00421
Br8 -0.00944 0.00907 -0.00027
Br9 -0.01003 0.00904 0.00726
Br10 -0.00090 0.00075 0.00120
Br11 -0.00051 -0.00014 0.00020
Br12 0.00311 -0.00292 -0.00060
Br13 -0.00074 -0.00225 0.00360
Br14 -0.00340 0.00891 -0.00885
Br15 -0.00176 -0.00050 0.00087
Br16 0.00029 0.00059 -0.00082
Br17 -0.00113 -0.00125 -0.00239
Br18 0.00021 0.00059 -0.00164
Br19 -0.00264 -0.00131 -0.00186
Br20 0.00002 0.00922 0.00408
Br21 -0.00057 0.00082 0.00037
Br22 0.00075 0.00112 0.00290
Br23 0.00113 0.00153 0.00083
Br24 0.00152 0.00173 -0.00210
Br25 0.00016 -0.00118 0.00045
Br26 0.00163 -0.00201 -0.00081
Br27 0.01040 0.01759 -0.00173
Br28 0.00243 0.00110 -0.00001
Br29 -0.00049 0.00077 -0.00007
Br30 0.00086 0.00067 -0.00091
Br31 -0.00046 -0.00067 -0.00224
Br32 -0.00079 0.01042 -0.00119
Br33 0.00035 0.00034 -0.00170
Br34 -0.00078 0.00124 0.00073
Br35 -0.00154 0.00074 0.00010
Br36 0.00201 0.00042 0.00124
Br37 -0.00019 0.00137 0.00156
Br38 -0.00249 0.02176 -0.01190
Br39 -0.00116 0.00055 -0.00054
Br40 -0.00154 -0.00746 -0.00092
Br41 -0.00020 0.00352 -0.00079
Br42 0.00037 -0.00041 0.00037
La1 -0.00166 -0.09580 0.01075
La2 -0.00869 0.01112 0.00265
La3 0.00060 -0.00220 -0.00134
La4 0.00017 -0.00589 0.00836
Ce1 0.00006 -0.00333 -0.00201
Ce2 0.00099 0.00364 -0.00040
Pb1 0.00275 0.00034 -0.00474
Pb2 0.00025 0.00129 0.00078
Pb3 0.00433 -0.00890 0.00268
Pb4 -0.00285 -0.00097 0.00416
Pb5 0.00158 -0.00659 -0.00363
Pb6 0.00341 0.00932 -0.00269

La1 moved by -0.00008 -0.01500 0.00000
Zn1 -0.00255 -0.00228 -0.00009
Zn2 -0.00012 -0.01539 0.00239
Zn3 -0.00326 -0.00308 -0.01186
Zn4 0.00182 0.00068 0.00052
Zn5 -0.00187 -0.00189 -0.00251
Zn6 0.00042 -0.00052 0.00001
Br1 0.00021 -0.00086 0.00013
Br2 0.00048 0.00338 -0.00131
Br3 0.00150 0.00192 -0.00106
Br4 -0.00044 0.00074 -0.00242
Br5 0.00211 0.00115 0.00114
Br6 -0.00014 0.00097 -0.00135
Br7 -0.00550 -0.00381 0.00402
Br8 0.00758 -0.00593 0.00354
Br9 0.00937 -0.00736 -0.00402
Br10 -0.00010 0.00117 -0.00059
Br11 0.00101 -0.00320 0.00016
Br12 0.00317 -0.00236 -0.00040
Br13 -0.00080 -0.00005 -0.00190
Br14 0.00550 -0.00917 0.01000
Br15 -0.00176 0.00146 -0.00062
Br16 0.00038 0.00078 0.00212
Br17 -0.00377 0.00143 0.00178
Br18 -0.00009 -0.00012 -0.00072
Br19 0.00041 0.00200 0.00306
Br20 -0.00235 -0.00681 -0.00454
Br21 -0.00089 0.00093 -0.00066
Br22 0.00081 0.00095 0.00354
Br23 0.00160 0.00198 -0.00080
Br24 0.00112 -0.00120 -0.00135
Br25 -0.00027 -0.00280 -0.00078
Br26 0.00227 -0.00065 -0.00013
Br27 -0.01648 -0.01480 -0.00053
Br28 0.00014 -0.00032 -0.00167
Br29 0.00008 -0.00221 0.00049
Br30 -0.00035 0.00159 0.00170
Br31 -0.00191 0.00085 -0.00005
Br32 -0.00002 -0.01052 -0.00081
Br33 0.00112 0.00150 -0.00016
Br34 -0.00071 0.00327 -0.00121
Br35 0.00056 -0.00045 -0.00079
Br36 0.00204 0.00135 0.00102
Br37 -0.00125 -0.00025 0.00041
Br38 0.00341 -0.02171 0.01271
Br39 -0.00173 0.00184 -0.00072
Br40 -0.00016 0.00545 0.00055
Br41 0.00013 0.00226 -0.00109
Br42 0.00039 0.00025 -0.00090
La1 0.00320 0.09262 -0.01125
La2 0.00684 -0.00854 -0.00086
La3 0.00087 -0.00175 0.00140
La4 -0.00207 0.00738 -0.00762
Ce1 0.00087 -0.00292 0.00246
Ce2 0.00102 -0.00028 0.00057
Pb1 -0.00087 -0.00210 0.00570
Pb2 0.00036 -0.00269 -0.00143
Pb3 -0.00313 0.00584 0.00149
Pb4 -0.00138 -0.00073 -0.00306
Pb5 0.00109 0.00276 0.00547
Pb6 -0.00784 -0.00973 0.00288

La1 moved by 0.00318 0.00567 0.01352
Zn1 -0.00092 -0.00104 -0.00110
Zn2 0.00265 0.00499 -0.00699
Zn3 -0.00239 0.01120 0.00209
Zn4 0.00179 0.00052 0.00177
Zn5 -0.00243 -0.00105 0.00128
Zn6 0.00126 0.00104 0.00324
Br1 0.00081 -0.00064 0.00143
Br2 -0.00062 -0.00176 0.00196
Br3 0.00128 -0.00060 -0.00082
Br4 0.00046 0.00002 -0.00071
Br5 0.00079 -0.00095 0.00074
Br6 -0.00066 0.00148 -0.00004
Br7 0.00074 0.00161 0.00219
Br8 -0.00364 0.00340 0.00621
Br9 -0.00937 0.00563 0.01045
Br10 0.00006 0.00083 -0.00144
Br11 0.00001 -0.00090 0.00106
Br12 0.00332 -0.00314 -0.00078
Br13 -0.00007 -0.00022 0.00413
Br14 0.01365 -0.00817 0.02442
Br15 -0.00171 0.00094 -0.00032
Br16 0.00032 0.00065 -0.00300
Br17 0.00008 -0.00314 -0.00222
Br18 -0.00015 0.00052 -0.00305
Br19 -0.00334 -0.00308 -0.00150
Br20 0.00621 0.00766 0.02805
Br21 -0.00222 0.00152 -0.00082
Br22 0.00049 0.00093 0.00158
Br23 0.00153 0.00223 0.00056
Br24 -0.00082 0.00092 -0.00164
Br25 -0.00006 -0.00205 -0.00327
Br26 0.00125 -0.00308 -0.00139
Br27 0.00509 0.00895 0.00144
Br28 -0.00028 0.00114 -0.00024
Br29 0.00128 -0.00111 -0.00142
Br30 0.00099 0.00056 0.00100
Br31 -0.00007 -0.00125 -0.00280
Br32 -0.00038 0.00624 0.00546
Br33 0.00048 0.00017 -0.00216
Br34 -0.00040 0.00414 -0.00258
Br35 0.00088 0.00040 -0.00019
Br36 0.00184 0.00089 0.00094
Br37 -0.00094 0.00116 -0.00156
Br38 0.00006 0.00004 0.00715
Br39 -0.00229 0.00237 -0.00112
Br40 -0.00118 -0.00262 0.00060
Br41 0.00034 0.00314 -0.00115
Br42 0.00135 0.00168 -0.00402
La1 -0.01175 -0.02825 -0.09075
La2 -0.00017 0.00456 -0.00615
La3 0.00282 -0.00419 0.00315
La4 0.00362 0.00342 0.01413
Ce1 0.00152 -0.00443 0.00318
Ce2 -0.00054 0.00321 0.00135
Pb1 -0.00538 -0.00821 0.00883
Pb2 0.00044 0.00035 0.00433
Pb3 0.00074 -0.00372 -0.00357
Pb4 -0.00363 0.00078 0.00325
Pb5 -0.00226 -0.01029 0.00852
Pb6 -0.00044 0.00459 -0.00768

La1 moved by -0.00318 -0.00567 -0.01352
Zn1 -0.00261 -0.00049 0.00028
Zn2 0.00134 -0.00627 0.00425
Zn3 0.00141 -0.01445 -0.00406
Zn4 0.00191 -0.00064 0.00095
Zn5 -0.00237 -0.00116 -0.00449
Zn6 -0.00025 0.00071 -0.00284
Br1 -0.00021 -0.00037 -0.00097
Br2 0.00065 0.00242 -0.00140
Br3 0.00215 0.00020 -0.00177
Br4 0.00032 -0.00035 -0.00110
Br5 0.00170 -0.00038 -0.00063
Br6 0.00079 0.00071 -0.00228
Br7 -0.00021 0.00052 -0.00246
Br8 0.00213 -0.00100 -0.00300
Br9 0.00868 -0.00399 -0.00706
Br10 -0.00104 0.00107 0.00205
Br11 0.00048 -0.00244 -0.00069
Br12 0.00295 -0.00216 -0.00022
Br13 -0.00149 -0.00210 -0.00249
Br14 -0.01200 0.00867 -0.02441
Br15 -0.00179 0.00000 0.00057
Br16 0.00035 0.00071 0.00431
Br17 -0.00496 0.00327 0.00161
Br18 0.00028 -0.00005 0.00069
Br19 0.00110 0.00374 0.00272
Br20 -0.00822 -0.00486 -0.02648
Br21 0.00076 0.00024 0.00055
Br22 0.00105 0.00113 0.00485
Br23 0.00122 0.00128 -0.00052
Br24 0.00347 -0.00038 -0.00181
Br25 -0.00005 -0.00191 0.00294
Br26 0.00265 0.00042 0.00044
Br27 -0.01188 -0.00671 -0.00377
Br28 0.00284 -0.00033 -0.00144
Br29 -0.00170 -0.00032 0.00186
Br30 -0.00048 0.00170 -0.00024
Br31 -0.00230 0.00143 0.00050
Br32 -0.00048 -0.00643 -0.00762
Br33 0.00098 0.00167 0.00030
Br34 -0.00110 0.00035 0.00210
Br35 -0.00187 -0.00011 -0.00051
Br36 0.00220 0.00088 0.00130
Br37 -0.00049 -0.00003 0.00354
Br38 0.00063 0.00126 -0.00721
Br39 -0.00060 0.00001 -0.00015
Br40 -0.00051 0.00062 -0.00099
Br41 -0.00041 0.00265 -0.00074
Br42 -0.00058 -0.00184 0.00346
La1 0.01409 0.02402 0.09053
La2 -0.00185 -0.00189 0.00801
La3 -0.00137 0.00026 -0.00307
La4 -0.00555 -0.00200 -0.01343
Ce1 -0.00060 -0.00183 -0.00271
Ce2 0.00251 0.00024 -0.00118
Pb1 0.00731 0.00653 -0.00791
Pb2 0.00017 -0.00173 -0.00501
Pb3 0.00042 0.00070 0.00773
Pb4 -0.00060 -0.00251 -0.00214
Pb5 0.00491 0.00630 -0.00669
Pb6 -0.00391 -0.00495 0.00791

La2 moved by 0.01500 0.00001 -0.00003
Zn1 0.00228 -0.00325 -0.00457
Zn2 -0.00062 0.00792 0.00300
Zn3 -0.00021 -0.00216 -0.00217
Zn4 0.00195 -0.00004 0.00238
Zn5 -0.00218 -0.00105 -0.00104
Zn6 0.00094 0.00062 -0.00079
Br1 0.03653 0.01045 -0.01459
Br2 -0.00077 0.00030 -0.00033
Br3 0.00722 -0.00805 -0.00127
Br4 0.00547 -0.00308 0.00820
Br5 -0.00142 -0.00047 -0.00003
Br6 -0.00047 0.00126 -0.00011
Br7 -0.00405 0.00002 -0.00026
Br8 -0.00184 -0.00099 0.00237
Br9 0.00415 -0.00079 0.00111
Br10 -0.00042 0.00122 -0.00039
Br11 0.00003 -0.00221 -0.00110
Br12 0.00315 -0.00274 -0.00074
Br13 -0.00056 -0.00241 -0.00177
Br14 0.00080 0.00025 -0.00054
Br15 -0.00219 -0.00012 0.00103
Br16 0.00067 0.00139 -0.00034
Br17 -0.00303 0.00051 -0.00003
Br18 0.00024 0.00053 -0.00149
Br19 -0.00005 0.00074 0.00188
Br20 -0.00150 0.00272 0.00039
Br21 0.00079 0.00058 -0.00035
Br22 0.00067 0.00082 0.00254
Br23 0.00035 0.00198 -0.00045
Br24 0.00081 -0.00018 -0.00043
Br25 0.00008 -0.00111 0.00137
Br26 0.00163 -0.00116 0.00009
Br27 -0.00204 0.00108 -0.00124
Br28 0.00294 -0.00054 -0.00238
Br29 -0.00010 -0.00082 0.00006
Br30 0.00380 0.00337 0.00338
Br31 -0.00104 0.00001 -0.00133
Br32 -0.00333 0.00093 -0.00305
Br33 0.00057 0.00079 -0.00151
Br34 -0.00068 0.00225 -0.00102
Br35 0.00011 0.00042 -0.00060
Br36 0.00178 0.00088 0.00235
Br37 -0.00103 0.00059 0.00086
Br38 0.01426 -0.00475 -0.01035
Br39 -0.00170 0.00127 -0.00047
Br40 0.01154 0.00644 -0.00376
Br41 -0.00053 0.00286 -0.00115
Br42 -0.00017 -0.00066 0.00091
La1 0.00344 -0.00951 0.00351
La2 -0.10005 0.00227 0.01236
La3 0.00013 -0.00196 -0.00150
La4 0.00107 0.00068 0.00246
Ce1 0.00127 -0.00207 0.00466
Ce2 0.00299 0.00128 0.00144
Pb1 0.00082 -0.00005 0.00190
Pb2 -0.00235 -0.00317 0.00093
Pb3 0.00030 0.00621 0.00202
Pb4 -0.00451 -0.00156 0.00077
Pb5 0.00340 -0.00302 -0.00501
Pb6 0.02066 -0.00472 0.00419

La2 moved by -0.01500 -0.00001 0.00003
Zn1 -0.00586 0.00169 0.00375
Zn2 0.00459 -0.00925 -0.00580
Zn3 -0.00071 -0.00128 0.00022
Zn4 0.00173 -0.00009 0.00036
Zn5 -0.00262 -0.00116 -0.00216
Zn6 0.00006 0.00113 0.00118
Br1 -0.03325 -0.01068 0.01424
Br2 0.00081 0.00037 0.00085
Br3 -0.00373 0.00740 -0.00138
Br4 -0.00483 0.00276 -0.00996
Br5 0.00391 -0.00083 0.00016
Br6 0.00059 0.00092 -0.00220
Br7 0.00441 0.00205 0.00010
Br8 0.00041 0.00320 0.00076
Br9 -0.00510 0.00248 0.00235
Br10 -0.00057 0.00069 0.00101
Br11 0.00048 -0.00114 0.00143
Br12 0.00313 -0.00256 -0.00027
Br13 -0.00099 0.00011 0.00346
Br14 0.00136 -0.00051 0.00203
Br15 -0.00132 0.00109 -0.00080
Br16 0.00000 -0.00003 0.00165
Br17 -0.00187 -0.00033 -0.00058
Br18 -0.00011 -0.00005 -0.00089
Br19 -0.00219 -0.00005 -0.00067
Br20 -0.00081 -0.00032 -0.00094
Br21 -0.00226 0.00118 0.00008
Br22 0.00088 0.00125 0.00389
Br23 0.00240 0.00154 0.00047
Br24 0.00183 0.00071 -0.00300
Br25 -0.00019 -0.00287 -0.00169
Br26 0.00227 -0.00150 -0.00103
Br27 -0.00491 0.00099 -0.00098
Br28 -0.00029 0.00138 0.00072
Br29 -0.00032 -0.00061 0.00036
Br30 -0.00321 -0.00101 -0.00249
Br31 -0.00134 0.00017 -0.00096
Br32 0.00283 -0.00041 0.00157
Br33 0.00090 0.00105 -0.00036
Br34 -0.00081 0.00224 0.00054
Br35 -0.00109 -0.00012 -0.00011
Br36 0.00227 0.00089 -0.00010
Br37 -0.00041 0.00054 0.00114
Br38 -0.01458 0.00670 0.01099
Br39 -0.00119 0.00111 -0.00079
Br40 -0.01408 -0.00917 0.00349
Br41 0.00046 0.00293 -0.00074
Br42 0.00093 0.00049 -0.00145
La1 -0.00117 0.00604 -0.00382
La2 0.09714 -0.00004 -0.01077
La3 0.00131 -0.00196 0.00156
La4 -0.00294 0.00077 -0.00175
Ce1 -0.00037 -0.00421 -0.00421
Ce2 -0.00102 0.00209 -0.00122
Pb1 0.00113 -0.00167 -0.00097
Pb2 0.00300 0.00180 -0.00162
Pb3 0.00076 -0.00913 0.00214
Pb4 0.00021 -0.00023 0.00037
Pb5 -0.00073 -0.00087 0.00684
Pb6 -0.02491 0.00430 -0.00398

La2 moved by 0.00008 0.01500 0.00000
Zn1 -0.01187 0.00308 0.01004
Zn2 0.00353 0.00898 0.00064
Zn3 0.00020 0.00092 -0.00167
Zn4 0.00212 0.00136 0.00167
Zn5 -0.00231 -0.00123 -0.00045
Zn6 -0.00070 -0.00045 0.00144
Br1 0.00658 0.00716 -0.00405
Br2 0.00083 0.00177 0.00088
Br3 -0.00305 0.02407 -0.00548
Br4 -0.00193 0.00764 -0.00936
Br5 0.00315 0.00115 0.00043
Br6 0.00100 -0.00368 -0.00151
Br7 -0.00007 0.00118 -0.00026
Br8 -0.00099 -0.00137 0.00203
Br9 -0.00255 0.02175 -0.00976
Br10 -0.00032 0.00157 0.00045
Br11 -0.00006 -0.00365 -0.00084
Br12 0.00316 -0.00322 -0.00059
Br13 -0.00088 -0.00299 -0.00164
Br14 0.00175 -0.00129 0.00235
Br15 -0.00198 0.00119 0.00025
Br16 0.00020 0.00031 0.00158
Br17 -0.00252 -0.00035 -0.00014
Br18 0.00023 0.00028 -0.00115
Br19 -0.00162 -0.00010 0.00127
Br20 -0.00083 -0.00049 -0.00107
Br21 -0.00106 0.00167 -0.00038
Br22 0.00046 0.00068 0.00221
Br23 0.00138 0.00282 0.00009
Br24 0.00116 -0.00021 -0.00073
Br25 -0.00008 -0.00231 -0.00132
Br26 0.00192 -0.00047 -0.00041
Br27 -0.00325 -0.00406 -0.00073
Br28 -0.00220 0.00166 -0.00502
Br29 -0.00024 -0.00086 0.00071
Br30 0.00272 0.01058 0.00961
Br31 -0.00131 0.00027 -0.00137
Br32 0.00135 0.00124 0.00058
Br33 0.00125 0.00182 -0.00045
Br34 -0.00086 0.00219 -0.00104
Br35 -0.00063 -0.00071 0.00036
Br36 0.00310 0.00039 -0.00186
Br37 -0.00087 0.00035 0.00146
Br38 -0.00650 0.00767 0.00409
Br39 -0.00122 0.00094 -0.00075
Br40 0.00851 0.01183 -0.00178
Br41 -0.00028 0.00260 -0.00132
Br42 0.00062 0.00035 -0.00128
La1 -0.00739 0.00807 0.00134
La2 -0.00019 -0.09153 0.01000
La3 0.00098 -0.00001 0.00073
La4 -0.00132 0.00035 -0.00192
Ce1 0.00124 -0.00984 0.00578
Ce2 0.00099 0.00133 -0.00135
Pb1 0.00088 0.00149 0.00099
Pb2 0.00073 -0.00006 -0.00295
Pb3 0.00765 0.00765 0.00003
Pb4 -0.00247 -0.00697 -0.00363
Pb5 0.00051 -0.00191 0.00470
Pb6 0.00338 -0.01064 0.00055

La2 moved by -0.00008 -0.01500 0.00000
Zn1 0.00846 -0.00467 -0.01099
Zn2 0.00036 -0.01026 -0.00341
Zn3 -0.00112 -0.00436 -0.00028
Zn4 0.00156 -0.00149 0.00109
Zn5 -0.00250 -0.00098 -0.00275
Zn6 0.00173 0.00222 -0.00106
Br1 -0.00584 -0.00823 0.00452
Br2 -0.00081 -0.00114 -0.00033
Br3 0.00722 -0.02614 0.00272
Br4 0.00273 -0.00780 0.00766
Br5 -0.00070 -0.00250 -0.00032
Br6 -0.00089 0.00588 -0.00078
Br7 0.00043 0.00093 0.00008
Br8 -0.00044 0.00357 0.00110
Br9 0.00141 -0.01863 0.01234
Br10 -0.00067 0.00035 0.00019
Br11 0.00056 0.00030 0.00117
Br12 0.00311 -0.00207 -0.00041
Br13 -0.00066 0.00068 0.00332
Br14 0.00042 0.00103 -0.00087
Br15 -0.00154 -0.00023 -0.00001
Br16 0.00047 0.00105 -0.00028
Br17 -0.00238 0.00052 -0.00046
Br18 -0.00010 0.00020 -0.00121
Br19 -0.00060 0.00078 -0.00006
Br20 -0.00148 0.00292 0.00051
Br21 -0.00039 0.00009 0.00011
Br22 0.00109 0.00139 0.00422
Br23 0.00136 0.00069 -0.00006
Br24 0.00147 0.00077 -0.00271
Br25 -0.00003 -0.00166 0.00101
Br26 0.00197 -0.00220 -0.00054
Br27 -0.00367 0.00613 -0.00148
Br28 0.00486 -0.00054 0.00347
Br29 -0.00017 -0.00057 -0.00028
Br30 -0.00216 -0.00812 -0.00884
Br31 -0.00107 -0.00009 -0.00093
Br32 -0.00188 -0.00065 -0.00214
Br33 0.00023 0.00003 -0.00140
Br34 -0.00064 0.00230 0.00056
Br35 -0.00036 0.00101 -0.00105
Br36 0.00094 0.00139 0.00415
Br37 -0.00056 0.00078 0.00054
Br38 0.00690 -0.00617 -0.00399
Br39 -0.00168 0.00144 -0.00050
Br40 -0.01090 -0.01436 0.00145
Br41 0.00021 0.00319 -0.00058
Br42 0.00014 -0.00052 0.00076
La1 0.00948 -0.01159 -0.00155
La2 -0.00158 0.09427 -0.00758
La3 0.00047 -0.00395 -0.00070
La4 -0.00057 0.00108 0.00269
Ce1 -0.00033 0.00350 -0.00529
Ce2 0.00100 0.00205 0.00151
Pb1 0.00105 -0.00321 -0.00007
Pb2 -0.00009 -0.00129 0.00226
Pb3 -0.00644 -0.01062 0.00411
Pb4 -0.00177 0.00514 0.00468
Pb5 0.00218 -0.00200 -0.00292
Pb6 -0.00778 0.01035 -0.00038

La2 moved by 0.00318 0.00567 0.01352
Zn1 -0.00621 0.00236 0.00224
Zn2 0.00364 0.00374 -0.00173
Zn3 -0.00151 -0.00061 -0.00224
Zn4 0.00211 0.00080 0.00157
Zn5 -0.00080 0.00052 0.00240
Zn6 -0.00064 0.00115 0.00270
Br1 0.00333 0.00156 0.00149
Br2 -0.00092 0.00061 0.00178
Br3 -0.00113 0.00874 0.00043
Br4 0.00937 -0.00700 0.02131
Br5 0.00230 0.00055 0.00126
Br6 0.00014 -0.00124 -0.00041
Br7 0.00057 0.00067 0.00103
Br8 -0.00098 0.00013 0.00267
Br9 -0.00113 -0.00014 0.00894
Br10 -0.00090 0.00177 -0.00271
Br11 -0.00021 -0.00254 0.00123
Br12 0.00260 -0.00177 -0.00068
Br13 -0.00097 -0.00252 -0.00021
Br14 0.00135 -0.00010 0.00120
Br15 -0.00069 0.00095 -0.00016
Br16 0.00141 0.00314 -0.00328
Br17 -0.00232 -0.00001 -0.00032
Br18 0.00109 0.00269 -0.00541
Br19 -0.00013 0.00076 0.00156
Br20 -0.00059 0.00018 0.00017
Br21 0.00095 0.00030 -0.00187
Br22 0.00046 0.00007 0.00109
Br23 -0.00103 0.00228 0.00020
Br24 0.00177 0.00100 -0.00079
Br25 0.00009 -0.00284 -0.00244
Br26 0.00321 -0.00140 -0.00120
Br27 -0.00376 0.00004 -0.00050
Br28 -0.00217 -0.00250 0.00047
Br29 -0.00260 0.00042 -0.00066
Br30 0.00930 0.02039 0.03595
Br31 -0.00185 0.00013 -0.00260
Br32 -0.00153 0.00140 0.00020
Br33 -0.00020 0.00012 -0.00372
Br34 -0.00091 0.00143 -0.00291
Br35 -0.00052 0.00048 -0.00068
Br36 0.00325 -0.00009 0.00002
Br37 -0.00040 0.00057 -0.00043
Br38 -0.00699 0.00418 0.00855
Br39 -0.00098 0.00089 -0.00098
Br40 0.00455 0.00613 0.00056
Br41 -0.00094 0.00150 -0.00140
Br42 0.00038 0.00060 -0.00247
La1 0.00189 0.00185 -0.00737
La2 -0.01118 -0.02520 -0.09031
La3 -0.00036 -0.00166 0.00172
La4 0.00054 -0.00074 0.00348
Ce1 0.00573 0.00168 0.01301
Ce2 0.00318 -0.00058 0.00322
Pb1 0.00108 -0.00002 0.00390
Pb2 -0.00460 -0.00844 0.00729
Pb3 0.00298 0.00253 -0.00623
Pb4 -0.00835 -0.01521 0.01213
Pb5 -0.00027 -0.00018 0.00447
Pb6 0.00051 -0.00354 -0.00456

La2 moved by -0.00318 -0.00567 -0.01352
Zn1 0.00269 -0.00389 -0.00301
Zn2 0.00031 -0.00496 -0.00097
Zn3 0.00058 -0.00283 0.00027
Zn4 0.00158 -0.00091 0.00115
Zn5 -0.00401 -0.00273 -0.00562
Zn6 0.00165 0.00060 -0.00232
Br1 -0.00289 -0.00260 -0.00100
Br2 0.00094 0.00003 -0.00120
Br3 0.00469 -0.00932 -0.00302
Br4 -0.00812 0.00613 -0.02153
Br5 0.00019 -0.00189 -0.00115
Br6 -0.00003 0.00342 -0.00192
Br7 -0.00021 0.00142 -0.00120
Br8 -0.00045 0.00206 0.00046
Br9 0.00022 0.00192 -0.00553
Br10 -0.00007 0.00014 0.00333
Br11 0.00071 -0.00081 -0.00086
Br12 0.00366 -0.00353 -0.00031
Br13 -0.00058 0.00021 0.00184
Br14 0.00080 -0.00015 0.00025
Br15 -0.00280 0.00001 0.00040
Br16 -0.00073 -0.00177 0.00457
Br17 -0.00258 0.00018 -0.00027
Br18 -0.00098 -0.00225 0.00308
Br19 -0.00208 -0.00006 -0.00033
Br20 -0.00172 0.00225 -0.00071
Br21 -0.00238 0.00145 0.00158
Br22 0.00109 0.00199 0.00535
Br23 0.00376 0.00123 -0.00016
Br24 0.00086 -0.00046 -0.00267
Br25 -0.00019 -0.00113 0.00212
Br26 0.00067 -0.00126 0.00025
Br27 -0.00319 0.00203 -0.00172
Br28 0.00484 0.00352 -0.00189
Br29 0.00222 -0.00187 0.00108
Br30 -0.00908 -0.01873 -0.03809
Br31 -0.00051 0.00004 0.00031
Br32 0.00100 -0.00085 -0.00177
Br33 0.00168 0.00173 0.00186
Br34 -0.00058 0.00307 0.00242
Br35 -0.00047 -0.00018 -0.00003
Br36 0.00078 0.00187 0.00222
Br37 -0.00103 0.00056 0.00242
Br38 0.00739 -0.00266 -0.00856
Br39 -0.00192 0.00150 -0.00028
Br40 -0.00634 -0.00825 -0.00087
Br41 0.00087 0.00428 -0.00049
Br42 0.00037 -0.00078 0.00194
La1 0.00037 -0.00544 0.00710
La2 0.00922 0.02876 0.09301
La3 0.00181 -0.00228 -0.00163
La4 -0.00245 0.00221 -0.00269
Ce1 -0.00479 -0.00791 -0.01245
Ce2 -0.00120 0.00400 -0.00307
Pb1 0.00085 -0.00170 -0.00294
Pb2 0.00520 0.00702 -0.00795
Pb3 -0.00185 -0.00556 0.01029
Pb4 0.00418 0.01365 -0.01116
Pb5 0.00294 -0.00371 -0.00271
Pb6 -0.00488 0.00321 0.00471

La3 moved by 0.01500 0.00001 -0.00003
Zn1 -0.00497 0.00096 -0.00364
Zn2 0.00280 -0.00105 -0.00190
Zn3 -0.00120 -0.00215 -0.00082
Zn4 0.00222 -0.00013 0.00166
Zn5 -0.00072 -0.00199 -0.00210
Zn6 -0.01102 0.00650 0.00016
Br1 0.00067 -0.00020 -0.00005
Br2 0.00013 0.00040 -0.00066
Br3 0.00201 -0.00042 -0.00095
Br4 -0.00003 -0.00063 -0.00017
Br5 0.00172 -0.00113 -0.00051
Br6 0.00286 0.00163 0.00208
Br7 0.00038 0.00104 -0.00021
Br8 -0.00094 0.00103 0.00151
Br9 -0.00086 0.00034 0.00276
Br10 -0.00147 0.00118 -0.00023
Br11 0.00022 -0.00168 -0.00036
Br12 0.00233 -0.00280 -0.00061
Br13 -0.00221 -0.00062 0.00085
Br14 -0.00234 0.00018 -0.00107
Br15 -0.00004 0.00014 -0.00003
Br16 0.00027 0.00240 0.00197
Br17 -0.00189 -0.00047 -0.00092
Br18 0.00316 0.00195 -0.00142
Br19 -0.00017 0.00159 0.00200
Br20 -0.00098 0.00204 -0.00088
Br21 -0.00091 0.00015 0.00115
Br22 0.00037 0.00117 0.00307
Br23 0.00139 0.00209 -0.00059
Br24 0.00584 -0.00240 -0.00179
Br25 0.00135 -0.00202 0.00218
Br26 0.00387 -0.00066 -0.00042
Br27 -0.00460 0.00096 -0.00033
Br28 0.00147 0.00056 -0.00107
Br29 -0.00439 -0.00164 -0.00029
Br30 -0.00021 0.00061 0.00129
Br31 -0.00245 0.00004 -0.00061
Br32 -0.00055 0.00054 -0.00198
Br33 0.00006 0.00079 -0.00126
Br34 -0.00118 0.00289 -0.00052
Br35 0.02991 0.00862 -0.01883
Br36 0.01123 -0.00188 0.00047
Br37 0.01722 -0.00755 -0.01240
Br38 0.00025 0.00071 -0.00039
Br39 0.02015 0.01086 -0.00127
Br40 -0.00097 -0.00092 -0.00004
Br41 -0.00022 0.00309 -0.00105
Br42 0.00770 -0.00419 0.01054
La1 0.00322 -0.00193 0.00179
La2 -0.00158 0.00156 -0.00027
La3 -0.10282 -0.00353 0.01104
La4 0.00135 -0.00772 0.00427
Ce1 0.00259 -0.00352 0.00108
Ce2 0.00181 0.00246 0.00538
Pb1 0.02577 -0.00227 0.00596
Pb2 0.00251 -0.00246 -0.00742
Pb3 -0.00144 -0.00180 0.00227
Pb4 -0.00184 0.00420 -0.00062
Pb5 -0.00267 -0.00489 0.00296
Pb6 -0.00214 -0.00005 0.00123

La3 moved by -0.01500 -0.00001 0.00003
Zn1 0.00146 -0.00255 0.00279
Zn2 0.00115 -0.00019 -0.00083
Zn3 0.00027 -0.00129 -0.00113
Zn4 0.00147 0.00000 0.00107
Zn5 -0.00409 -0.00021 -0.00111
Zn6 0.01196 -0.00472 0.00022
Br1 -0.00009 -0.00082 0.00052
Br2 -0.00009 0.00025 0.00121
Br3 0.00139 0.00003 -0.00163
Br4 0.00080 0.00031 -0.00165
Br5 0.00078 -0.00019 0.00062
Br6 -0.00281 0.00056 -0.00447
Br7 0.00000 0.00105 0.00005
Br8 -0.00048 0.00118 0.00161
Br9 -0.00008 0.00142 0.00063
Br10 0.00046 0.00073 0.00086
Br11 0.00028 -0.00167 0.00072
Br12 0.00393 -0.00249 -0.00039
Br13 0.00067 -0.00171 0.00079
Br14 0.00443 -0.00039 0.00245
Br15 -0.00345 0.00081 0.00027
Br16 0.00039 -0.00101 -0.00067
Br17 -0.00300 0.00064 0.00032
Br18 -0.00309 -0.00157 -0.00101
Br19 -0.00205 -0.00089 -0.00078
Br20 -0.00132 0.00039 0.00031
Br21 -0.00053 0.00160 -0.00141
Br22 0.00118 0.00089 0.00337
Br23 0.00134 0.00142 0.00062
Br24 -0.00321 0.00299 -0.00170
Br25 -0.00145 -0.00195 -0.00249
Br26 0.00002 -0.00201 -0.00053
Br27 -0.00234 0.00110 -0.00190
Br28 0.00111 0.00023 -0.00061
Br29 0.00400 0.00023 0.00072
Br30 0.00072 0.00167 -0.00051
Br31 0.00008 0.00015 -0.00168
Br32 0.00000 0.00005 0.00041
Br33 0.00141 0.00106 -0.00059
Br34 -0.00032 0.00159 0.00006
Br35 -0.03356 -0.00886 0.01922
Br36 -0.00723 0.00385 0.00182
Br37 -0.01734 0.00801 0.01353
Br38 0.00044 0.00067 0.00030
Br39 -0.02219 -0.00766 -0.00005
Br40 -0.00072 -0.00109 -0.00035
Br41 0.00014 0.00269 -0.00084
Br42 -0.00678 0.00407 -0.01122
La1 -0.00102 -0.00165 -0.00198
La2 -0.00040 0.00104 0.00210
La3 0.10494 -0.00015 -0.01086
La4 -0.00329 0.00908 -0.00343
Ce1 -0.00164 -0.00274 -0.00063
Ce2 0.00020 0.00093 -0.00515
Pb1 -0.02393 0.00059 -0.00504
Pb2 -0.00188 0.00105 0.00671
Pb3 0.00261 -0.00118 0.00183
Pb4 -0.00234 -0.00597 0.00167
Pb5 0.00530 0.00096 -0.00112
Pb6 -0.00221 -0.00032 -0.00105

La3 moved by 0.00008 0.01500 0.00000
Zn1 0.00107 0.00048 0.01060
Zn2 0.00201 -0.00138 -0.00053
Zn3 -0.00099 -0.00093 -0.00010
Zn4 0.00194 0.00133 0.00154
Zn5 -0.00163 0.00038 -0.00194
Zn6 0.00263 0.01577 -0.00360
Br1 0.00030 -0.00149 0.00100
Br2 -0.00002 0.00022 -0.00123
Br3 0.00303 -0.00154 -0.00340
Br4 0.00054 0.00021 -0.00138
Br5 -0.00026 -0.00231 -0.00241
Br6 0.00121 0.00911 0.00327
Br7 0.00034 0.00098 0.00043
Br8 -0.00074 0.00119 0.00125
Br9 -0.00070 0.00063 0.00252
Br10 -0.00028 0.00242 -0.00007
Br11 0.00047 -0.00088 0.00079
Br12 0.00283 -0.00330 -0.00085
Br13 -0.00154 0.00038 0.00085
Br14 0.00226 0.00062 0.00159
Br15 -0.00208 0.00198 -0.00015
Br16 0.00093 0.00022 -0.00066
Br17 -0.00174 -0.00065 -0.00139
Br18 -0.00050 0.01009 -0.00177
Br19 -0.00151 -0.00024 -0.00017
Br20 -0.00120 0.00017 0.00071
Br21 -0.00179 0.00147 0.00030
Br22 0.00076 0.00057 0.00333
Br23 0.00188 0.00256 0.00062
Br24 -0.00146 0.02161 -0.01371
Br25 -0.00001 -0.00310 0.00258
Br26 0.00125 -0.00779 -0.00120
Br27 -0.00364 0.00166 -0.00097
Br28 0.00129 0.00007 -0.00022
Br29 -0.00009 -0.00037 0.00032
Br30 -0.00018 -0.00193 0.00194
Br31 -0.00097 -0.00202 -0.00138
Br32 0.00054 -0.00061 0.00071
Br33 -0.00013 -0.00089 -0.00200
Br34 -0.00054 0.00241 -0.00005
Br35 0.00508 0.00505 -0.00444
Br36 -0.00673 0.00896 -0.00068
Br37 -0.01030 0.00873 0.00658
Br38 -0.00006 0.00049 0.00087
Br39 0.01256 0.01786 -0.00126
Br40 -0.00088 -0.00127 -0.00030
Br41 0.00026 0.00225 -0.00085
Br42 -0.00428 0.00909 -0.01021
La1 0.00071 -0.00199 -0.00240
La2 -0.00101 0.00328 0.00044
La3 -0.00180 -0.09631 0.01149
La4 -0.00865 0.01052 0.00215
Ce1 0.00038 -0.00335 -0.00113
Ce2 0.00207 -0.00504 0.00797
Pb1 0.00468 -0.00822 0.00109
Pb2 -0.00045 -0.00079 0.00333
Pb3 0.00078 -0.00611 -0.00246
Pb4 0.00344 0.00864 -0.00217
Pb5 0.00316 -0.00068 -0.00438
Pb6 -0.00226 0.00178 0.00119

La3 moved by -0.00008 -0.01500 0.00000
Zn1 -0.00455 -0.00207 -0.01130
Zn2 0.00195 0.00012 -0.00222
Zn3 0.00008 -0.00251 -0.00187
Zn4 0.00175 -0.00146 0.00119
Zn5 -0.00319 -0.00260 -0.00128
Zn6 -0.00155 -0.01390 0.00393
Br1 0.00028 0.00048 -0.00054
Br2 0.00005 0.00042 0.00179
Br3 0.00040 0.00114 0.00079
Br4 0.00024 -0.00053 -0.00046
Br5 0.00274 0.00097 0.00250
Br6 -0.00111 -0.00693 -0.00548
Br7 0.00003 0.00110 -0.00060
Br8 -0.00069 0.00103 0.00188
Br9 -0.00023 0.00110 0.00088
Br10 -0.00072 -0.00051 0.00068
Br11 0.00004 -0.00248 -0.00045
Br12 0.00345 -0.00199 -0.00014
Br13 -0.00001 -0.00268 0.00082
Br14 -0.00012 -0.00089 -0.00010
Br15 -0.00144 -0.00102 0.00039
Br16 -0.00026 0.00114 0.00196
Br17 -0.00317 0.00083 0.00080
Br18 0.00037 -0.01028 -0.00100
Br19 -0.00072 0.00093 0.00139
Br20 -0.00111 0.00226 -0.00127
Br21 0.00034 0.00028 -0.00057
Br22 0.00079 0.00150 0.00311
Br23 0.00084 0.00095 -0.00061
Br24 0.00433 -0.02242 0.01117
Br25 -0.00010 -0.00086 -0.00287
Br26 0.00263 0.00511 0.00026
Br27 -0.00331 0.00040 -0.00124
Br28 0.00130 0.00073 -0.00147
Br29 -0.00030 -0.00109 0.00011
Br30 0.00071 0.00421 -0.00119
Br31 -0.00141 0.00221 -0.00091
Br32 -0.00111 0.00118 -0.00228
Br33 0.00161 0.00274 0.00016
Br34 -0.00095 0.00211 -0.00043
Br35 -0.00615 -0.00466 0.00371
Br36 0.01034 -0.00626 0.00307
Br37 0.00913 -0.00765 -0.00475
Br38 0.00075 0.00089 -0.00096
Br39 -0.01458 -0.01473 -0.00006
Br40 -0.00081 -0.00073 -0.00008
Br41 -0.00033 0.00354 -0.00104
Br42 0.00498 -0.00926 0.00936
La1 0.00151 -0.00155 0.00214
La2 -0.00099 -0.00066 0.00141
La3 0.00256 0.09274 -0.01168
La4 0.00689 -0.00911 -0.00142
Ce1 0.00056 -0.00292 0.00160
Ce2 -0.00008 0.00843 -0.00788
Pb1 -0.00266 0.00646 -0.00012
Pb2 0.00106 -0.00059 -0.00397
Pb3 0.00032 0.00317 0.00663
Pb4 -0.00776 -0.01042 0.00325
Pb5 -0.00053 -0.00327 0.00622
Pb6 -0.00208 -0.00213 -0.00099

La3 moved by 0.00318 0.00567 0.01352
Zn1 -0.00371 0.01213 0.00268
Zn2 0.00193 -0.00004 -0.00098
Zn3 -0.00048 -0.00168 0.00192
Zn4 0.00260 0.00009 0.00441
Zn5 -0.00157 -0.00139 -0.00230
Zn6 0.00115 0.00647 -0.00544
Br1 0.00032 -0.00003 -0.00021
Br2 0.00000 0.00031 -0.00337
Br3 0.00425 -0.00341 -0.00324
Br4 0.00017 0.00014 -0.00279
Br5 -0.00097 -0.00408 -0.00207
Br6 0.00737 0.00758 0.02726
Br7 -0.00134 0.00170 -0.00079
Br8 -0.00101 0.00101 -0.00009
Br9 -0.00031 0.00133 0.00225
Br10 -0.00259 0.00160 0.00037
Br11 0.00024 -0.00176 -0.00294
Br12 0.00247 -0.00436 -0.00142
Br13 -0.00101 -0.00039 0.00172
Br14 -0.00058 0.00066 0.00137
Br15 -0.00030 0.00007 -0.00153
Br16 0.00106 0.00011 0.00126
Br17 -0.00135 -0.00122 -0.00196
Br18 -0.00009 0.00592 0.00485
Br19 -0.00136 -0.00040 -0.00062
Br20 -0.00080 0.00312 -0.00263
Br21 0.00066 0.00112 0.00000
Br22 0.00060 0.00105 0.00303
Br23 0.00112 0.00235 -0.00251
Br24 0.00101 -0.00034 0.00541
Br25 0.00067 -0.00104 0.00314
Br26 0.00161 -0.00292 0.00032
Br27 -0.00309 0.00127 -0.00131
Br28 0.00224 0.00215 -0.00454
Br29 0.00033 -0.00085 0.00142
Br30 -0.00037 -0.00097 0.00207
Br31 -0.00161 -0.00030 -0.00067
Br32 -0.00020 0.00047 -0.00057
Br33 0.00028 0.00065 -0.00024
Br34 -0.00147 0.00264 0.00086
Br35 0.00019 0.00072 0.00190
Br36 -0.00092 0.00323 0.00577
Br37 -0.00973 0.00537 0.00980
Br38 0.00090 0.00060 -0.00183
Br39 0.00717 0.00918 0.00193
Br40 -0.00067 -0.00148 -0.00048
Br41 -0.00088 0.00408 -0.00142
Br42 0.01328 -0.00852 0.02405
La1 0.00220 -0.00313 0.00284
La2 -0.00250 0.00277 0.00220
La3 -0.01217 -0.02799 -0.09111
La4 -0.00011 0.00397 -0.00666
Ce1 0.00245 -0.00527 0.00328
Ce2 0.00552 0.00432 0.01382
Pb1 0.00114 -0.00306 -0.00520
Pb2 -0.00123 0.00095 0.00241
Pb3 -0.00300 -0.00987 0.00967
Pb4 -0.00042 0.00392 -0.00722
Pb5 -0.00502 -0.00937 0.00935
Pb6 -0.00204 0.00083 0.00477

La3 moved by -0.00318 -0.00567 -0.01352
Zn1 0.00013 -0.01347 -0.00353
Zn2 0.00204 -0.00120 -0.00180
Zn3 -0.00043 -0.00176 -0.00387
Zn4 0.00109 -0.00022 -0.00166
Zn5 -0.00324 -0.00082 -0.00090
Zn6 -0.00010 -0.00476 0.00586
Br1 0.00026 -0.00099 0.00069
Br2 0.00003 0.00033 0.00394
Br3 -0.00080 0.00297 0.00064
Br4 0.00061 -0.00045 0.00095
Br5 0.00344 0.00271 0.00218
Br6 -0.00697 -0.00501 -0.02744
Br7 0.00170 0.00039 0.00063
Br8 -0.00043 0.00121 0.00322
Br9 -0.00062 0.00040 0.00116
Br10 0.00162 0.00030 0.00023
Br11 0.00026 -0.00159 0.00329
Br12 0.00381 -0.00093 0.00043
Br13 -0.00054 -0.00191 -0.00003
Br14 0.00271 -0.00090 0.00011
Br15 -0.00322 0.00089 0.00178
Br16 -0.00040 0.00126 0.00001
Br17 -0.00356 0.00140 0.00137
Br18 -0.00008 -0.00620 -0.00779
Br19 -0.00086 0.00108 0.00183
Br20 -0.00151 -0.00070 0.00208
Br21 -0.00211 0.00063 -0.00028
Br22 0.00095 0.00102 0.00340
Br23 0.00161 0.00115 0.00253
Br24 0.00161 0.00081 -0.00884
Br25 -0.00078 -0.00295 -0.00348
Br26 0.00228 0.00026 -0.00128
Br27 -0.00385 0.00079 -0.00090
Br28 0.00036 -0.00134 0.00283
Br29 -0.00071 -0.00059 -0.00099
Br30 0.00089 0.00325 -0.00129
Br31 -0.00075 0.00048 -0.00163
Br32 -0.00034 0.00010 -0.00097
Br33 0.00119 0.00120 -0.00162
Br34 -0.00001 0.00186 -0.00135
Br35 -0.00102 -0.00039 -0.00270
Br36 0.00488 -0.00126 -0.00344
Br37 0.00855 -0.00433 -0.00781
Br38 -0.00022 0.00078 0.00175
Br39 -0.00992 -0.00661 -0.00330
Br40 -0.00102 -0.00052 0.00010
Br41 0.00081 0.00171 -0.00047
Br42 -0.01305 0.00913 -0.02606
La1 0.00002 -0.00043 -0.00312
La2 0.00050 -0.00013 -0.00039
La3 0.01374 0.02335 0.09122
La4 -0.00182 -0.00246 0.00746
Ce1 -0.00154 -0.00098 -0.00279
Ce2 -0.00357 -0.00096 -0.01375
Pb1 0.00084 0.00132 0.00616
Pb2 0.00185 -0.00235 -0.00304
Pb3 0.00408 0.00677 -0.00551
Pb4 -0.00381 -0.00565 0.00834
Pb5 0.00769 0.00549 -0.00757
Pb6 -0.00230 -0.00118 -0.00459

La4 moved by 0.01500 0.00001 -0.00003
Zn1 -0.00150 -0.00119 -0.00160
Zn2 0.00208 -0.00060 -0.00035
Zn3 -0.00023 -0.00167 -0.00042
Zn4 0.00228 -0.00033 0.00038
Zn5 0.00164 -0.00358 -0.00578
Zn6 -0.00206 0.00943 0.00459
Br1 -0.00012 -0.00112 0.00116
Br2 0.00034 0.00101 -0.00070
Br3 0.00113 0.00021 -0.00102
Br4 0.00059 0.00014 -0.00122
Br5 0.00230 -0.00027 0.00132
Br6 -0.00028 0.00260 -0.00049
Br7 0.00169 0.00076 -0.00029
Br8 -0.00081 0.00089 0.00090
Br9 -0.00150 0.00107 0.00123
Br10 -0.00096 0.00051 0.00157
Br11 0.00039 -0.00080 0.00170
Br12 0.00283 -0.00245 0.00006
Br13 -0.00099 -0.00169 -0.00045
Br14 0.00279 -0.00108 -0.00081
Br15 -0.00167 0.00037 -0.00002
Br16 0.00394 0.00294 0.00367
Br17 -0.00232 0.00002 -0.00048
Br18 -0.00289 0.00083 -0.00342
Br19 -0.00129 0.00022 0.00002
Br20 -0.00109 0.00122 -0.00105
Br21 -0.00013 0.00115 -0.00039
Br22 0.00054 0.00102 0.00445
Br23 0.00105 0.00177 -0.00010
Br24 0.01524 -0.00510 -0.01194
Br25 0.00015 -0.00324 -0.00277
Br26 0.01418 0.00600 -0.00407
Br27 -0.00396 0.00098 -0.00131
Br28 0.00076 -0.00015 0.00031
Br29 0.03601 0.01025 -0.01466
Br30 -0.00055 0.00111 -0.00022
Br31 0.00430 -0.00771 -0.00110
Br32 0.00479 -0.00262 0.00815
Br33 -0.00190 0.00110 -0.00103
Br34 -0.00127 0.00240 0.00082
Br35 -0.00474 -0.00088 -0.00054
Br36 0.00090 -0.00120 0.00193
Br37 0.00393 -0.00109 0.00040
Br38 0.00043 0.00095 -0.00075
Br39 -0.00001 0.00123 -0.00076
Br40 -0.00083 -0.00110 -0.00043
Br41 -0.00029 0.00297 -0.00078
Br42 0.00010 0.00029 -0.00155
La1 0.00188 -0.00069 0.00427
La2 0.00100 0.00092 0.00228
La3 0.00307 -0.00971 0.00368
La4 -0.09994 0.00158 0.01192
Ce1 -0.00016 -0.00313 -0.00131
Ce2 0.00295 0.00166 0.00215
Pb1 0.00070 0.00693 0.00043
Pb2 -0.00213 -0.00140 -0.00010
Pb3 0.00259 -0.00258 -0.00380
Pb4 0.02069 -0.00541 0.00466
Pb5 0.00120 -0.00114 0.00233
Pb6 -0.00484 -0.00261 0.00133

La4 moved by -0.01500 -0.00001 0.00003
Zn1 -0.00202 -0.00032 0.00078
Zn2 0.00187 -0.00065 -0.00240
Zn3 -0.00068 -0.00176 -0.00153
Zn4 0.00140 0.00019 0.00235
Zn5 -0.00651 0.00133 0.00259
Zn6 0.00307 -0.00776 -0.00424
Br1 0.00070 0.00012 -0.00071
Br2 -0.00032 -0.00038 0.00128
Br3 0.00229 -0.00062 -0.00157
Br4 0.00020 -0.00045 -0.00063
Br5 0.00018 -0.00106 -0.00122
Br6 0.00040 -0.00042 -0.00182
Br7 -0.00134 0.00133 0.00012
Br8 -0.00062 0.00132 0.00223
Br9 0.00058 0.00066 0.00215
Br10 -0.00003 0.00139 -0.00095
Br11 0.00011 -0.00255 -0.00135
Br12 0.00345 -0.00284 -0.00104
Br13 -0.00055 -0.00062 0.00211
Br14 -0.00057 0.00086 0.00230
Br15 -0.00186 0.00059 0.00026
Br16 -0.00319 -0.00148 -0.00227
Br17 -0.00260 0.00017 -0.00011
Br18 0.00307 -0.00041 0.00115
Br19 -0.00094 0.00047 0.00118
Br20 -0.00123 0.00120 0.00050
Br21 -0.00132 0.00061 0.00010
Br22 0.00103 0.00104 0.00198
Br23 0.00169 0.00173 0.00015
Br24 -0.01362 0.00622 0.00922
Br25 -0.00026 -0.00072 0.00247
Br26 -0.01113 -0.00939 0.00324
Br27 -0.00297 0.00107 -0.00091
Br28 0.00183 0.00096 -0.00200
Br29 -0.03373 -0.01090 0.01427
Br30 0.00107 0.00117 0.00096
Br31 -0.00660 0.00763 -0.00125
Br32 -0.00548 0.00319 -0.00964
Br33 0.00339 0.00078 -0.00081
Br34 -0.00021 0.00208 -0.00131
Br35 0.00374 0.00115 -0.00016
Br36 0.00315 0.00297 0.00032
Br37 -0.00538 0.00219 0.00165
Br38 0.00026 0.00043 0.00067
Br39 -0.00289 0.00117 -0.00050
Br40 -0.00086 -0.00090 0.00005
Br41 0.00023 0.00282 -0.00111
Br42 0.00066 -0.00046 0.00104
La1 0.00030 -0.00288 -0.00455
La2 -0.00301 0.00169 -0.00041
La3 -0.00157 0.00585 -0.00368
La4 0.09713 -0.00053 -0.01138
Ce1 0.00105 -0.00312 0.00178
Ce2 -0.00095 0.00173 -0.00207
Pb1 0.00118 -0.00855 0.00053
Pb2 0.00267 -0.00006 -0.00051
Pb3 -0.00149 -0.00042 0.00796
Pb4 -0.02483 0.00363 -0.00356
Pb5 0.00149 -0.00277 -0.00054
Pb6 0.00054 0.00228 -0.00117

La4 moved by 0.00008 0.01500 0.00000
Zn1 -0.00112 0.00187 -0.00110
Zn2 0.00226 0.00082 -0.00107
Zn3 -0.00036 -0.00186 0.00019
Zn4 0.00064 -0.00139 0.00261
Zn5 -0.01250 0.00276 0.00890
Zn6 0.00204 0.01045 0.00221
Br1 0.00007 0.00022 0.00035
Br2 -0.00012 -0.00004 0.00121
Br3 0.00165 -0.00064 -0.00114
Br4 0.00057 -0.00011 -0.00089
Br5 0.00074 -0.00111 0.00071
Br6 0.00039 -0.00059 -0.00194
Br7 -0.00012 0.00183 -0.00033
Br8 -0.00103 0.00075 0.00056
Br9 -0.00044 0.00194 0.00177
Br10 -0.00065 0.00048 0.00129
Br11 0.00023 -0.00199 -0.00098
Br12 0.00310 -0.00178 -0.00042
Br13 -0.00109 -0.00313 -0.00017
Br14 -0.00247 0.00103 -0.00349
Br15 -0.00177 0.00034 0.00063
Br16 0.00281 0.01018 0.00986
Br17 -0.00258 0.00027 -0.00051
Br18 0.00164 0.00116 0.00017
Br19 -0.00058 0.00126 0.00109
Br20 -0.00126 0.00118 -0.00106
Br21 -0.00087 0.00003 0.00055
Br22 0.00185 0.00054 0.00024
Br23 0.00120 0.00154 0.00048
Br24 -0.00549 0.00723 0.00236
Br25 -0.00016 -0.00381 -0.00262
Br26 0.01118 0.01143 -0.00211
Br27 -0.00371 0.00074 -0.00146
Br28 0.00152 0.00083 -0.00184
Br29 0.00615 0.00700 -0.00411
Br30 0.00109 0.00259 0.00101
Br31 -0.00590 0.02418 -0.00535
Br32 -0.00257 0.00812 -0.00913
Br33 0.00266 0.00275 -0.00056
Br34 0.00018 -0.00249 -0.00062
Br35 -0.00077 0.00028 -0.00052
Br36 0.00175 -0.00158 0.00159
Br37 -0.00285 0.02107 -0.01025
Br38 0.00051 0.00130 0.00009
Br39 -0.00123 -0.00388 -0.00026
Br40 -0.00083 -0.00159 -0.00028
Br41 0.00020 0.00265 -0.00107
Br42 0.00104 -0.00127 0.00136
La1 0.00191 -0.00845 0.00550
La2 -0.00104 0.00095 -0.00055
La3 -0.00773 0.00787 0.00148
La4 -0.00024 -0.09148 0.00933
Ce1 0.00073 -0.00124 0.00095
Ce2 0.00062 0.00135 -0.00221
Pb1 0.00809 0.00828 -0.00164
Pb2 -0.00004 -0.00684 -0.00456
Pb3 -0.00026 -0.00149 0.00583
Pb4 0.00346 -0.01136 0.00101
Pb5 0.00127 0.00041 0.00142
Pb6 -0.00173 0.00047 -0.00251

La4 moved by -0.00008 -0.01500 0.00000
Zn1 -0.00241 -0.00340 0.00027
Zn2 0.00170 -0.00207 -0.00167
Zn3 -0.00056 -0.00158 -0.00213
Zn4 0.00306 0.00128 0.00011
Zn5 0.00781 -0.00503 -0.01223
Zn6 -0.00110 -0.00873 -0.00183
Br1 0.00051 -0.00122 0.00010
Br2 0.00014 0.00067 -0.00064
Br3 0.00178 0.00024 -0.00145
Br4 0.00021 -0.00020 -0.00094
Br5 0.00175 -0.00023 -0.00060
Br6 -0.00027 0.00279 -0.00037
Br7 0.00049 0.00026 0.00017
Br8 -0.00040 0.00146 0.00257
Br9 -0.00048 -0.00020 0.00163
Br10 -0.00035 0.00145 -0.00067
Br11 0.00028 -0.00135 0.00134
Br12 0.00317 -0.00351 -0.00057
Br13 -0.00045 0.00082 0.00182
Br14 0.00469 -0.00097 0.00509
Br15 -0.00175 0.00063 -0.00038
Br16 -0.00211 -0.00862 -0.00858
Br17 -0.00234 -0.00009 -0.00008
Br18 -0.00149 -0.00067 -0.00252
Br19 -0.00163 -0.00055 0.00012
Br20 -0.00105 0.00124 0.00051
Br21 -0.00059 0.00173 -0.00083
Br22 -0.00031 0.00153 0.00624
Br23 0.00152 0.00198 -0.00044
Br24 0.00783 -0.00655 -0.00563
Br25 0.00006 -0.00015 0.00231
Br26 -0.00798 -0.01461 0.00121
Br27 -0.00323 0.00133 -0.00076
Br28 0.00107 -0.00003 0.00017
Br29 -0.00639 -0.00849 0.00454
Br30 -0.00059 -0.00034 -0.00024
Br31 0.00427 -0.02567 0.00289
Br32 0.00205 -0.00740 0.00771
Br33 -0.00123 -0.00092 -0.00129
Br34 -0.00167 0.00699 0.00015
Br35 -0.00023 0.00004 -0.00018
Br36 0.00230 0.00334 0.00066
Br37 0.00122 -0.01856 0.01143
Br38 0.00018 0.00008 -0.00015
Br39 -0.00164 0.00627 -0.00100
Br40 -0.00086 -0.00042 -0.00011
Br41 -0.00027 0.00314 -0.00082
Br42 -0.00028 0.00110 -0.00188
La1 0.00030 0.00482 -0.00575
La2 -0.00097 0.00168 0.00238
La3 0.00905 -0.01178 -0.00137
La4 -0.00144 0.09307 -0.00796
Ce1 0.00019 -0.00504 -0.00051
Ce2 0.00138 0.00201 0.00234
Pb1 -0.00606 -0.00996 0.00257
Pb2 0.00065 0.00533 0.00387
Pb3 0.00138 -0.00153 -0.00173
Pb4 -0.00775 0.00971 0.00004
Pb5 0.00141 -0.00432 0.00036
Pb6 -0.00258 -0.00078 0.00266

La4 moved by 0.00318 0.00567 0.01352
Zn1 -0.00281 0.00034 -0.00167
Zn2 0.00224 0.00024 -0.00117
Zn3 0.00116 -0.00013 0.00302
Zn4 0.00071 0.00022 0.00387
Zn5 -0.00685 0.00203 0.00107
Zn6 0.00217 0.00522 -0.00018
Br1 0.00135 -0.00004 -0.00005
Br2 0.00107 0.00275 -0.00361
Br3 0.00185 -0.00030 -0.00133
Br4 0.00145 0.00233 -0.00519
Br5 0.00222 -0.00026 0.00099
Br6 0.00063 0.00007 -0.00071
Br7 0.00187 0.00049 -0.00181
Br8 -0.00102 0.00014 -0.00055
Br9 -0.00289 0.00137 0.00189
Br10 -0.00004 0.00171 0.00123
Br11 0.00039 -0.00253 -0.00210
Br12 0.00440 -0.00270 -0.00122
Br13 -0.00125 -0.00203 0.00189
Br14 -0.00240 -0.00310 0.00208
Br15 -0.00412 0.00157 -0.00071
Br16 0.00941 0.01996 0.03621
Br17 -0.00311 0.00014 -0.00173
Br18 -0.00114 0.00129 -0.00023
Br19 -0.00204 -0.00044 -0.00218
Br20 -0.00131 0.00039 -0.00292
Br21 -0.00075 0.00122 -0.00047
Br22 0.00200 0.00005 0.00212
Br23 0.00167 0.00175 -0.00137
Br24 -0.00593 0.00372 0.00681
Br25 -0.00024 -0.00334 -0.00118
Br26 0.00728 0.00574 0.00027
Br27 -0.00437 -0.00039 -0.00153
Br28 0.00129 0.00108 -0.00303
Br29 0.00274 0.00134 0.00148
Br30 -0.00068 0.00143 0.00192
Br31 -0.00402 0.00898 0.00059
Br32 0.00846 -0.00648 0.02100
Br33 0.00181 0.00214 0.00027
Br34 -0.00067 -0.00007 0.00050
Br35 -0.00011 -0.00022 0.00076
Br36 0.00176 -0.00008 0.00223
Br37 -0.00138 -0.00040 0.00824
Br38 -0.00004 0.00149 -0.00306
Br39 -0.00173 0.00019 -0.00002
Br40 -0.00138 -0.00012 -0.00038
Br41 0.00044 0.00260 -0.00130
Br42 0.00065 -0.00007 0.00022
La1 0.00634 0.00314 0.01262
La2 0.00132 -0.00100 0.00414
La3 0.00151 0.00168 -0.00721
La4 -0.01107 -0.02569 -0.09040
Ce1 -0.00065 -0.00283 0.00190
Ce2 0.00248 0.00024 0.00313
Pb1 0.00342 0.00315 -0.00785
Pb2 -0.00600 -0.01509 0.01124
Pb3 -0.00103 0.00027 0.00562
Pb4 0.00055 -0.00423 -0.00411
Pb5 0.00146 -0.00107 0.00431
Pb6 -0.00705 -0.00782 0.00766

La4 moved by -0.00318 -0.00567 -0.01352
Zn1 -0.00071 -0.00187 0.00082
Zn2 0.00172 -0.00148 -0.00160
Zn3 -0.00208 -0.00332 -0.00498
Zn4 0.00298 -0.00035 -0.00113
Zn5 0.00203 -0.00425 -0.00421
Zn6 -0.00116 -0.00344 0.00063
Br1 -0.00076 -0.00097 0.00052
Br2 -0.00104 -0.00211 0.00417
Br3 0.00157 -0.00010 -0.00125
Br4 -0.00070 -0.00268 0.00340
Br5 0.00027 -0.00107 -0.00086
Br6 -0.00051 0.00213 -0.00158
Br7 -0.00149 0.00159 0.00163
Br8 -0.00041 0.00207 0.00368
Br9 0.00193 0.00037 0.00152
Br10 -0.00096 0.00020 -0.00063
Br11 0.00011 -0.00081 0.00246
Br12 0.00186 -0.00259 0.00022
Br13 -0.00031 -0.00028 -0.00020
Br14 0.00464 0.00307 -0.00034
Br15 0.00063 -0.00062 0.00096
Br16 -0.00905 -0.01920 -0.03784
Br17 -0.00179 0.00003 0.00114
Br18 0.00130 -0.00084 -0.00213
Br19 -0.00018 0.00113 0.00338
Br20 -0.00100 0.00204 0.00236
Br21 -0.00070 0.00054 0.00017
Br22 -0.00046 0.00203 0.00431
Br23 0.00107 0.00175 0.00140
Br24 0.00827 -0.00304 -0.01018
Br25 0.00014 -0.00063 0.00083
Br26 -0.00349 -0.00851 -0.00115
Br27 -0.00257 0.00244 -0.00068
Br28 0.00130 -0.00029 0.00135
Br29 -0.00329 -0.00281 -0.00103
Br30 0.00118 0.00083 -0.00111
Br31 0.00179 -0.00898 -0.00289
Br32 -0.00854 0.00652 -0.02096
Br33 -0.00033 -0.00031 -0.00214
Br34 -0.00082 0.00455 -0.00099
Br35 -0.00088 0.00052 -0.00146
Br36 0.00228 0.00184 0.00003
Br37 -0.00003 0.00158 -0.00623
Br38 0.00073 -0.00011 0.00299
Br39 -0.00116 0.00221 -0.00124
Br40 -0.00031 -0.00187 0.00000
Br41 -0.00051 0.00319 -0.00059
Br42 0.00011 -0.00009 -0.00077
La1 -0.00409 -0.00666 -0.01280
La2 -0.00331 0.00361 -0.00234
La3 -0.00002 -0.00566 0.00726
La4 0.00922 0.02810 0.09208
Ce1 0.00155 -0.00343 -0.00141
Ce2 -0.00050 0.00316 -0.00296
Pb1 -0.00147 -0.00488 0.00871
Pb2 0.00668 0.01385 -0.01202
Pb3 0.00214 -0.00327 -0.00152
Pb4 -0.00481 0.00254 0.00515
Pb5 0.00122 -0.00283 -0.00249
Pb6 0.00270 0.00743 -0.00747

Ce1 moved by 0.01500 0.00001 -0.00003
Zn1 -0.00252 -0.00122 -0.00026
Zn2 0.00236 -0.00069 -0.00107
Zn3 0.00124 -0.00260 -0.00147
Zn4 -0.00968 0.00557 0.00139
Zn5 -0.00568 0.00071 -0.00494
Zn6 0.00134 0.00044 -0.00033
Br1 0.00204 -0.00085 0.00011
Br2 -0.00007 0.00208 0.00162
Br3 0.00229 -0.00077 -0.00192
Br4 0.00322 0.00153 -0.00131
Br5 0.00221 0.00062 0.00149
Br6 0.00023 0.00196 -0.00176
Br7 0.00001 0.00030 0.00123
Br8 -0.00112 0.00125 0.00142
Br9 -0.00044 0.00119 0.00107
Br10 0.00394 -0.00170 0.00037
Br11 0.00165 -0.00171 0.00249
Br12 0.00504 -0.00201 -0.00042
Br13 -0.00080 -0.00115 0.00027
Br14 0.00127 0.00003 0.00053
Br15 -0.00594 -0.00042 -0.00041
Br16 -0.00015 0.00017 0.00158
Br17 -0.00372 0.00000 0.00025
Br18 -0.00021 0.00045 -0.00241
Br19 -0.00181 0.00021 0.00028
Br20 -0.00160 0.00188 -0.00057
Br21 0.02952 0.00923 -0.01848
Br22 0.00983 -0.00108 0.00273
Br23 0.01925 -0.00604 -0.01291
Br24 0.00122 0.00029 -0.00208
Br25 -0.00147 -0.00147 -0.00017
Br26 0.00182 -0.00125 -0.00032
Br27 -0.00365 0.00123 -0.00121
Br28 0.00883 -0.00364 0.00970
Br29 0.00019 -0.00039 -0.00009
Br30 0.00037 0.00121 -0.00055
Br31 -0.00087 -0.00014 -0.00080
Br32 -0.00070 -0.00019 -0.00002
Br33 0.00121 0.00044 -0.00150
Br34 0.00213 0.00253 0.00306
Br35 -0.00031 0.00014 -0.00048
Br36 0.00179 0.00081 0.00106
Br37 -0.00109 0.00002 0.00206
Br38 -0.00065 0.00092 -0.00060
Br39 -0.00258 0.00113 0.00016
Br40 -0.00168 -0.00117 -0.00030
Br41 0.02063 0.01206 -0.00153
Br42 -0.00283 0.00000 -0.00194
La1 0.00320 -0.00217 0.00072
La2 -0.00017 0.00207 0.00625
La3 0.00284 -0.00210 0.00184
La4 -0.00156 0.00099 -0.00083
Ce1 -0.10162 -0.00496 0.01057
Ce2 0.00309 -0.00623 0.00416
Pb1 -0.00110 -0.00120 0.00075
Pb2 0.00055 0.00433 -0.00153
Pb3 -0.00353 -0.00448 0.00411
Pb4 -0.00207 -0.00072 0.00169
Pb5 0.02624 -0.00345 0.00641
Pb6 0.00005 -0.00198 -0.00718

Ce1 moved by -0.01500 -0.00001 0.00003
Zn1 -0.00100 -0.00031 -0.00057
Zn2 0.00159 -0.00056 -0.00169
Zn3 -0.00223 -0.00081 -0.00043
Zn4 0.01334 -0.00560 0.00136
Zn5 0.00091 -0.00298 0.00176
Zn6 -0.00033 0.00134 0.00074
Br1 -0.00146 -0.00015 0.00036
Br2 0.00010 -0.00144 -0.00097
Br3 0.00114 0.00036 -0.00067
Br4 -0.00233 -0.00196 -0.00062
Br5 0.00027 -0.00196 -0.00138
Br6 -0.00012 0.00024 -0.00056
Br7 0.00036 0.00178 -0.00139
Br8 -0.00031 0.00096 0.00170
Br9 -0.00050 0.00054 0.00233
Br10 -0.00463 0.00334 0.00011
Br11 -0.00114 -0.00166 -0.00216
Br12 0.00113 -0.00353 -0.00052
Br13 -0.00075 -0.00117 0.00139
Br14 0.00089 -0.00029 0.00094
Br15 0.00268 0.00124 0.00060
Br16 0.00081 0.00120 -0.00028
Br17 -0.00108 -0.00005 -0.00085
Br18 0.00035 0.00006 0.00012
Br19 -0.00041 0.00047 0.00094
Br20 -0.00070 0.00050 0.00002
Br21 -0.03339 -0.00811 0.01921
Br22 -0.00835 0.00321 0.00371
Br23 -0.01454 0.00846 0.01210
Br24 0.00141 0.00027 -0.00137
Br25 0.00138 -0.00253 -0.00016
Br26 0.00207 -0.00142 -0.00063
Br27 -0.00329 0.00082 -0.00100
Br28 -0.00607 0.00450 -0.01141
Br29 -0.00060 -0.00105 0.00052
Br30 0.00014 0.00106 0.00133
Br31 -0.00151 0.00033 -0.00150
Br32 0.00014 0.00077 -0.00153
Br33 0.00027 0.00141 -0.00036
Br34 -0.00370 0.00202 -0.00360
Br35 -0.00067 0.00017 -0.00022
Br36 0.00226 0.00095 0.00117
Br37 -0.00034 0.00113 -0.00008
Br38 0.00133 0.00046 0.00053
Br39 -0.00030 0.00125 -0.00144
Br40 -0.00001 -0.00083 -0.00008
Br41 -0.01970 -0.00553 -0.00038
Br42 0.00349 -0.00029 0.00119
La1 -0.00099 -0.00137 -0.00099
La2 -0.00182 0.00054 -0.00442
La3 -0.00141 -0.00191 -0.00172
La4 -0.00033 0.00046 0.00159
Ce1 0.10225 -0.00063 -0.00986
Ce2 -0.00168 0.01085 -0.00402
Pb1 0.00307 -0.00047 0.00021
Pb2 0.00003 -0.00579 0.00082
Pb3 0.00462 0.00148 0.00005
Pb4 -0.00216 -0.00099 -0.00063
Pb5 -0.02382 -0.00041 -0.00468
Pb6 -0.00436 0.00166 0.00739

Ce1 moved by 0.00008 0.01500 0.00000
Zn1 -0.00229 0.00002 0.00047
Zn2 0.00207 0.00075 -0.00117
Zn3 0.00029 -0.00023 -0.00126
Zn4 0.00418 0.01465 -0.00236
Zn5 0.00045 0.00020 0.00935
Zn6 0.00054 0.00015 0.00099
Br1 -0.00001 0.00097 -0.00005
Br2 0.00060 -0.00010 -0.00093
Br3 0.00244 -0.00095 -0.00238
Br4 -0.00016 0.00979 -0.00153
Br5 0.00085 -0.00127 -0.00073
Br6 0.00002 0.00007 -0.00019
Br7 -0.00087 0.00162 0.00037
Br8 -0.00073 0.00064 0.00165
Br9 0.00007 0.00167 0.00231
Br10 -0.00331 0.02196 -0.01153
Br11 0.00027 -0.00280 0.00286
Br12 0.00241 -0.00894 -0.00115
Br13 -0.00057 -0.00040 0.00140
Br14 0.00109 -0.00043 0.00132
Br15 -0.00156 0.00078 0.00021
Br16 -0.00009 -0.00238 0.00218
Br17 -0.00219 -0.00205 -0.00054
Br18 0.00089 -0.00063 0.00032
Br19 -0.00197 -0.00144 -0.00045
Br20 -0.00095 0.00133 -0.00009
Br21 0.00496 0.00600 -0.00428
Br22 -0.00750 0.00816 0.00124
Br23 -0.00824 0.00988 0.00564
Br24 0.00093 0.00007 -0.00084
Br25 -0.00081 -0.00046 -0.00011
Br26 0.00191 -0.00159 -0.00058
Br27 -0.00319 0.00040 -0.00102
Br28 -0.00334 0.00974 -0.01065
Br29 -0.00021 -0.00168 0.00097
Br30 0.00022 0.00105 -0.00105
Br31 0.00008 -0.00121 -0.00319
Br32 -0.00012 0.00066 -0.00125
Br33 -0.00075 -0.00071 -0.00335
Br34 0.00028 0.01038 0.00386
Br35 -0.00035 0.00010 0.00014
Br36 0.00199 0.00096 0.00081
Br37 -0.00094 0.00035 0.00179
Br38 0.00057 0.00214 -0.00042
Br39 -0.00161 0.00179 -0.00048
Br40 -0.00115 -0.00168 -0.00053
Br41 0.01352 0.01952 -0.00162
Br42 0.00145 0.00058 0.00049
La1 0.00098 -0.00199 -0.00144
La2 0.00009 -0.00534 0.00878
La3 0.00035 -0.00218 -0.00216
La4 -0.00096 0.00263 -0.00007
Ce1 -0.00257 -0.09655 0.01187
Ce2 -0.00636 0.01133 0.00169
Pb1 0.00116 -0.00541 -0.00390
Pb2 0.00581 0.00867 -0.00316
Pb3 0.00236 -0.00020 -0.00309
Pb4 -0.00218 0.00108 0.00158
Pb5 0.00507 -0.00922 0.00149
Pb6 -0.00290 -0.00024 0.00376

Ce1 moved by -0.00008 -0.01500 0.00000
Zn1 -0.00122 -0.00155 -0.00131
Zn2 0.00189 -0.00200 -0.00158
Zn3 -0.00122 -0.00322 -0.00069
Zn4 -0.00042 -0.01465 0.00504
Zn5 -0.00522 -0.00245 -0.01243
Zn6 0.00048 0.00159 -0.00060
Br1 0.00059 -0.00198 0.00051
Br2 -0.00056 0.00074 0.00151
Br3 0.00099 0.00055 -0.00020
Br4 0.00069 -0.01083 -0.00077
Br5 0.00164 -0.00007 0.00083
Br6 0.00010 0.00214 -0.00212
Br7 0.00124 0.00046 -0.00052
Br8 -0.00070 0.00157 0.00148
Br9 -0.00101 0.00005 0.00106
Br10 0.00258 -0.02143 0.01301
Br11 0.00023 -0.00054 -0.00248
Br12 0.00384 0.00361 0.00016
Br13 -0.00099 -0.00193 0.00025
Br14 0.00108 0.00018 0.00014
Br15 -0.00190 0.00014 0.00005
Br16 0.00077 0.00375 -0.00091
Br17 -0.00270 0.00222 -0.00005
Br18 -0.00078 0.00109 -0.00267
Br19 -0.00024 0.00213 0.00168
Br20 -0.00136 0.00111 -0.00046
Br21 -0.00643 -0.00414 0.00395
Br22 0.00862 -0.00520 0.00529
Br23 0.01137 -0.00648 -0.00576
Br24 0.00170 0.00047 -0.00261
Br25 0.00070 -0.00350 -0.00020
Br26 0.00198 -0.00107 -0.00038
Br27 -0.00375 0.00167 -0.00119
Br28 0.00587 -0.00894 0.00859
Br29 -0.00020 0.00024 -0.00055
Br30 0.00030 0.00122 0.00183
Br31 -0.00245 0.00139 0.00087
Br32 -0.00043 -0.00009 -0.00032
Br33 0.00221 0.00255 0.00147
Br34 -0.00181 -0.00588 -0.00432
Br35 -0.00064 0.00020 -0.00085
Br36 0.00205 0.00081 0.00144
Br37 -0.00049 0.00077 0.00020
Br38 0.00013 -0.00077 0.00033
Br39 -0.00129 0.00059 -0.00078
Br40 -0.00054 -0.00033 0.00015
Br41 -0.01268 -0.01298 -0.00034
Br42 -0.00071 -0.00078 -0.00103
La1 0.00125 -0.00157 0.00119
La2 -0.00209 0.00799 -0.00699
La3 0.00111 -0.00174 0.00222
La4 -0.00094 -0.00117 0.00087
Ce1 0.00263 0.09075 -0.01139
Ce2 0.00840 -0.00783 -0.00158
Pb1 0.00075 0.00376 0.00489
Pb2 -0.00529 -0.01012 0.00248
Pb3 -0.00131 -0.00286 0.00727
Pb4 -0.00205 -0.00279 -0.00049
Pb5 -0.00233 0.00527 0.00033
Pb6 -0.00144 -0.00010 -0.00354

Ce1 moved by 0.00318 0.00567 0.01352
Zn1 -0.00180 -0.00073 0.00248
Zn2 0.00274 -0.00047 0.00170
Zn3 0.00038 -0.00199 -0.00164
Zn4 0.00259 0.00557 -0.00422
Zn5 -0.00432 0.01190 0.00152
Zn6 0.00046 0.00145 0.00058
Br1 0.00178 -0.00091 -0.00142
Br2 0.00072 -0.00024 0.00092
Br3 0.00284 -0.00154 -0.00296
Br4 0.00003 0.00540 0.00478
Br5 0.00101 -0.00139 -0.00114
Br6 0.00041 0.00303 -0.00351
Br7 0.00159 0.00127 0.00008
Br8 -0.00090 0.00112 0.00137
Br9 -0.00071 0.00146 -0.00086
Br10 -0.00080 0.00063 0.00708
Br11 0.00096 -0.00072 0.00348
Br12 0.00277 -0.00418 0.00035
Br13 -0.00077 -0.00123 -0.00233
Br14 0.00206 0.00162 -0.00297
Br15 -0.00117 0.00029 0.00128
Br16 -0.00029 -0.00144 0.00234
Br17 -0.00285 -0.00034 0.00017
Br18 0.00013 0.00043 -0.00094
Br19 -0.00158 0.00006 0.00129
Br20 -0.00188 0.00158 0.00084
Br21 -0.00009 0.00151 0.00229
Br22 -0.00195 0.00280 0.00768
Br23 -0.00725 0.00648 0.00881
Br24 0.00186 0.00018 -0.00350
Br25 -0.00029 -0.00122 0.00073
Br26 0.00212 -0.00180 -0.00075
Br27 -0.00432 0.00222 -0.00160
Br28 0.01410 -0.00757 0.02301
Br29 -0.00016 -0.00020 -0.00025
Br30 0.00025 0.00111 -0.00324
Br31 0.00132 -0.00311 -0.00307
Br32 -0.00050 0.00057 -0.00263
Br33 -0.00148 -0.00252 -0.00305
Br34 0.00663 0.00843 0.02718
Br35 -0.00204 0.00080 -0.00106
Br36 0.00174 0.00079 -0.00052
Br37 -0.00056 0.00104 0.00155
Br38 -0.00182 0.00133 0.00006
Br39 -0.00106 0.00143 -0.00082
Br40 -0.00155 -0.00275 -0.00111
Br41 0.00846 0.01090 0.00144
Br42 -0.00113 0.00056 0.00040
La1 0.00319 -0.00397 0.00297
La2 0.00360 0.00391 0.01471
La3 0.00181 -0.00331 0.00294
La4 -0.00248 0.00217 0.00166
Ce1 -0.01308 -0.02886 -0.08879
Ce2 0.00193 0.00508 -0.00687
Pb1 -0.00263 -0.00923 0.00811
Pb2 0.00202 0.00407 -0.00819
Pb3 -0.00588 -0.00896 0.01048
Pb4 -0.00195 0.00018 0.00518
Pb5 0.00146 -0.00412 -0.00471
Pb6 -0.00367 0.00146 0.00271

Ce1 moved by -0.00318 -0.00567 -0.01352
Zn1 -0.00171 -0.00079 -0.00330
Zn2 0.00122 -0.00078 -0.00443
Zn3 -0.00133 -0.00144 -0.00028
Zn4 0.00115 -0.00570 0.00698
Zn5 -0.00054 -0.01391 -0.00475
Zn6 0.00057 0.00031 -0.00021
Br1 -0.00122 -0.00009 0.00189
Br2 -0.00071 0.00087 -0.00035
Br3 0.00058 0.00114 0.00037
Br4 0.00051 -0.00649 -0.00721
Br5 0.00147 0.00005 0.00125
Br6 -0.00030 -0.00083 0.00120
Br7 -0.00122 0.00082 -0.00025
Br8 -0.00053 0.00110 0.00174
Br9 -0.00022 0.00027 0.00424
Br10 -0.00008 0.00110 -0.00650
Br11 -0.00047 -0.00265 -0.00316
Br12 0.00345 -0.00122 -0.00132
Br13 -0.00078 -0.00108 0.00399
Br14 0.00012 -0.00186 0.00441
Br15 -0.00223 0.00059 -0.00107
Br16 0.00096 0.00282 -0.00104
Br17 -0.00200 0.00042 -0.00078
Br18 0.00001 0.00005 -0.00137
Br19 -0.00063 0.00063 -0.00008
Br20 -0.00041 0.00083 -0.00140
Br21 -0.00111 0.00026 -0.00271
Br22 0.00341 -0.00057 -0.00118
Br23 0.01046 -0.00319 -0.00875
Br24 0.00077 0.00037 0.00006
Br25 0.00018 -0.00275 -0.00102
Br26 0.00178 -0.00086 -0.00019
Br27 -0.00262 -0.00017 -0.00062
Br28 -0.01203 0.00916 -0.02618
Br29 -0.00024 -0.00124 0.00068
Br30 0.00027 0.00115 0.00404
Br31 -0.00367 0.00325 0.00076
Br32 -0.00006 0.00000 0.00107
Br33 0.00293 0.00432 0.00120
Br34 -0.00783 -0.00352 -0.02556
Br35 0.00104 -0.00050 0.00036
Br36 0.00230 0.00098 0.00276
Br37 -0.00087 0.00009 0.00045
Br38 0.00253 0.00004 -0.00016
Br39 -0.00183 0.00095 -0.00044
Br40 -0.00013 0.00076 0.00073
Br41 -0.00831 -0.00493 -0.00345
Br42 0.00184 -0.00080 -0.00099
La1 -0.00098 0.00042 -0.00320
La2 -0.00564 -0.00132 -0.01296
La3 -0.00035 -0.00066 -0.00289
La4 0.00058 -0.00070 -0.00091
Ce1 0.01379 0.02191 0.08947
Ce2 -0.00020 -0.00107 0.00704
Pb1 0.00453 0.00743 -0.00712
Pb2 -0.00145 -0.00548 0.00756
Pb3 0.00700 0.00598 -0.00636
Pb4 -0.00228 -0.00187 -0.00411
Pb5 0.00122 0.00020 0.00652
Pb6 -0.00067 -0.00180 -0.00247

Ce2 moved by 0.01500 0.00001 -0.00003
Zn1 -0.00150 -0.00070 0.00015
Zn2 0.00241 -0.00089 -0.00236
Zn3 0.00356 -0.00422 -0.00515
Zn4 -0.00085 0.00836 0.00575
Zn5 -0.00217 -0.00158 -0.00281
Zn6 0.00061 0.00090 0.00123
Br1 0.00035 -0.00061 0.00008
Br2 0.00387 0.00272 0.00359
Br3 0.00183 -0.00027 -0.00147
Br4 -0.00243 0.00031 -0.00297
Br5 0.00107 -0.00079 -0.00057
Br6 0.00012 0.00110 -0.00192
Br7 0.00079 0.00134 -0.00035
Br8 -0.00094 0.00111 0.00280
Br9 -0.00078 0.00088 0.00157
Br10 0.01324 -0.00422 -0.00942
Br11 0.00045 -0.00293 -0.00239
Br12 0.01489 0.00411 -0.00421
Br13 -0.00064 -0.00028 0.00237
Br14 0.00052 -0.00070 0.00189
Br15 0.03559 0.01172 -0.01473
Br16 -0.00048 0.00070 0.00002
Br17 0.00297 -0.00726 -0.00025
Br18 0.00522 -0.00268 0.00787
Br19 -0.00375 0.00056 0.00054
Br20 -0.00168 0.00139 0.00078
Br21 -0.00494 -0.00010 -0.00030
Br22 -0.00033 -0.00105 0.00403
Br23 0.00595 0.00022 -0.00059
Br24 0.00139 0.00053 -0.00241
Br25 -0.00027 -0.00253 -0.00143
Br26 0.00195 -0.00143 -0.00071
Br27 -0.00372 0.00110 -0.00094
Br28 0.00103 0.00074 -0.00213
Br29 -0.00061 -0.00132 0.00112
Br30 0.00059 0.00185 -0.00058
Br31 -0.00176 0.00051 -0.00087
Br32 -0.00006 0.00060 -0.00111
Br33 0.00180 0.00132 0.00033
Br34 -0.00110 0.00377 0.00045
Br35 0.00102 -0.00015 -0.00055
Br36 0.00192 0.00068 0.00046
Br37 -0.00176 0.00076 0.00051
Br38 -0.00013 0.00022 0.00126
Br39 -0.00194 0.00115 -0.00083
Br40 -0.00116 -0.00082 0.00038
Br41 0.00133 0.00295 -0.00106
Br42 0.00183 -0.00120 -0.00200
La1 0.00048 -0.00178 -0.00167
La2 0.00101 0.00130 0.00283
La3 0.00151 -0.00092 0.00442
La4 0.00101 0.00034 0.00175
Ce1 0.00298 -0.01043 0.00373
Ce2 -0.09825 0.00210 0.01104
Pb1 0.00301 -0.00189 -0.00545
Pb2 0.02297 -0.00523 0.00376
Pb3 0.00043 -0.00071 0.00347
Pb4 -0.00476 -0.00333 0.00180
Pb5 0.00100 0.00568 0.00084
Pb6 -0.00469 -0.00103 0.00042

Ce2 moved by -0.01500 -0.00001 0.00003
Zn1 -0.00201 -0.00082 -0.00097
Zn2 0.00153 -0.00038 -0.00037
Zn3 -0.00462 0.00077 0.00328
Zn4 0.00452 -0.00848 -0.00302
Zn5 -0.00265 -0.00060 -0.00041
Zn6 0.00040 0.00086 -0.00085
Br1 0.00021 -0.00039 0.00038
Br2 -0.00369 -0.00195 -0.00284
Br3 0.00158 -0.00013 -0.00112
Br4 0.00333 -0.00068 0.00123
Br5 0.00141 -0.00054 0.00068
Br6 -0.00001 0.00109 -0.00039
Br7 -0.00043 0.00075 0.00018
Br8 -0.00047 0.00110 0.00029
Br9 -0.00016 0.00084 0.00184
Br10 -0.01511 0.00639 0.01071
Br11 0.00005 -0.00043 0.00273
Br12 -0.00954 -0.01039 0.00332
Br13 -0.00091 -0.00205 -0.00072
Br14 0.00165 0.00045 -0.00045
Br15 -0.03609 -0.01014 0.01414
Br16 0.00115 0.00070 0.00125
Br17 -0.00767 0.00693 -0.00044
Br18 -0.00529 0.00318 -0.01015
Br19 0.00154 0.00016 0.00070
Br20 -0.00061 0.00098 -0.00135
Br21 0.00353 0.00182 -0.00001
Br22 0.00187 0.00307 0.00242
Br23 -0.00277 0.00294 0.00076
Br24 0.00124 0.00002 -0.00103
Br25 0.00017 -0.00146 0.00111
Br26 0.00194 -0.00124 -0.00024
Br27 -0.00322 0.00095 -0.00127
Br28 0.00159 0.00004 0.00049
Br29 0.00021 -0.00010 -0.00071
Br30 -0.00008 0.00041 0.00139
Br31 -0.00061 -0.00034 -0.00143
Br32 -0.00048 -0.00002 -0.00046
Br33 -0.00033 0.00051 -0.00219
Br34 -0.00039 0.00069 -0.00093
Br35 -0.00203 0.00045 -0.00015
Br36 0.00212 0.00109 0.00179
Br37 0.00034 0.00037 0.00148
Br38 0.00084 0.00114 -0.00134
Br39 -0.00095 0.00123 -0.00043
Br40 -0.00052 -0.00118 -0.00076
Br41 -0.00139 0.00279 -0.00080
Br42 -0.00107 0.00090 0.00132
La1 0.00172 -0.00175 0.00143
La2 -0.00301 0.00132 -0.00110
La3 -0.00008 -0.00305 -0.00435
La4 -0.00291 0.00110 -0.00097
Ce1 -0.00215 0.00440 -0.00339
Ce2 0.09861 0.00220 -0.01100
Pb1 -0.00111 0.00019 0.00649
Pb2 -0.02239 0.00375 -0.00443
Pb3 0.00070 -0.00227 0.00064
Pb4 0.00057 0.00164 -0.00077
Pb5 0.00161 -0.00948 0.00096
Pb6 0.00030 0.00061 -0.00019

Ce2 moved by 0.00008 0.01500 0.00000
Zn1 -0.00166 -0.00091 0.00073
Zn2 0.00077 -0.00195 -0.00011
Zn3 -0.01067 0.00202 0.00964
Zn4 0.00339 0.00959 0.00342
Zn5 -0.00176 0.00155 -0.00226
Zn6 0.00080 0.00235 0.00049
Br1 0.00027 -0.00065 0.00073
Br2 0.00254 0.00990 0.01002
Br3 0.00160 -0.00003 -0.00151
Br4 0.00210 0.00074 0.00041
Br5 0.00175 0.00021 0.00055
Br6 -0.00005 0.00107 -0.00192
Br7 0.00003 0.00018 0.00062
Br8 0.00036 0.00060 -0.00145
Br9 -0.00061 0.00065 0.00216
Br10 -0.00687 0.00708 0.00414
Br11 0.00012 -0.00354 -0.00231
Br12 0.01162 0.00906 -0.00200
Br13 -0.00080 -0.00150 -0.00036
Br14 0.00133 0.00033 -0.00029
Br15 0.00544 0.00809 -0.00443
Br16 0.00115 0.00213 0.00128
Br17 -0.00665 0.02384 -0.00474
Br18 -0.00225 0.00834 -0.00948
Br19 0.00080 0.00214 0.00097
Br20 -0.00017 -0.00362 -0.00071
Br21 -0.00068 0.00098 -0.00034
Br22 0.00049 -0.00155 0.00365
Br23 0.00019 0.02165 -0.01104
Br24 0.00149 0.00088 -0.00157
Br25 -0.00038 -0.00399 -0.00113
Br26 0.00196 -0.00192 -0.00056
Br27 -0.00324 0.00079 -0.00124
Br28 0.00198 -0.00077 0.00083
Br29 -0.00043 0.00000 0.00035
Br30 0.00012 0.00075 0.00133
Br31 -0.00125 -0.00036 -0.00100
Br32 -0.00011 0.00032 -0.00074
Br33 0.00022 0.00044 -0.00027
Br34 -0.00043 0.00062 -0.00103
Br35 -0.00084 0.00095 -0.00059
Br36 0.00171 0.00053 0.00010
Br37 -0.00068 0.00164 0.00109
Br38 0.00021 0.00020 0.00092
Br39 -0.00168 0.00090 -0.00099
Br40 -0.00087 -0.00015 -0.00014
Br41 0.00029 -0.00213 -0.00060
Br42 -0.00361 -0.00010 -0.00533
La1 0.00137 0.00018 0.00063
La2 -0.00142 0.00095 -0.00140
La3 0.00153 -0.00877 0.00564
La4 -0.00099 0.00038 -0.00110
Ce1 -0.00832 0.00647 0.00186
Ce2 0.00037 -0.08632 0.00953
Pb1 0.00011 -0.00085 0.00439
Pb2 0.00569 -0.01114 0.00011
Pb3 0.00049 0.00087 0.00255
Pb4 -0.00167 -0.00016 -0.00209
Pb5 0.00826 0.00707 -0.00129
Pb6 -0.00247 -0.00610 -0.00409

Ce2 moved by -0.00008 -0.01500 0.00000
Zn1 -0.00186 -0.00062 -0.00155
Zn2 0.00319 0.00071 -0.00263
Zn3 0.00976 -0.00549 -0.01161
Zn4 0.00023 -0.00963 -0.00065
Zn5 -0.00305 -0.00372 -0.00095
Zn6 0.00022 -0.00057 -0.00009
Br1 0.00031 -0.00036 -0.00026
Br2 -0.00243 -0.00906 -0.00931
Br3 0.00182 -0.00038 -0.00107
Br4 -0.00118 -0.00106 -0.00223
Br5 0.00074 -0.00154 -0.00043
Br6 0.00016 0.00112 -0.00039
Br7 0.00034 0.00190 -0.00079
Br8 -0.00179 0.00160 0.00458
Br9 -0.00032 0.00109 0.00125
Br10 0.00595 -0.00555 -0.00345
Br11 0.00039 0.00017 0.00264
Br12 -0.00614 -0.01524 0.00112
Br13 -0.00075 -0.00083 0.00200
Br14 0.00084 -0.00057 0.00175
Br15 -0.00837 -0.00749 0.00458
Br16 -0.00050 -0.00077 0.00003
Br17 0.00267 -0.02576 0.00395
Br18 0.00237 -0.00766 0.00737
Br19 -0.00305 -0.00147 0.00025
Br20 -0.00213 0.00600 0.00016
Br21 -0.00060 0.00075 0.00002
Br22 0.00105 0.00350 0.00277
Br23 0.00311 -0.01724 0.01035
Br24 0.00115 -0.00033 -0.00184
Br25 0.00027 0.00001 0.00081
Br26 0.00193 -0.00075 -0.00039
Br27 -0.00370 0.00126 -0.00098
Br28 0.00064 0.00155 -0.00245
Br29 0.00003 -0.00142 0.00007
Br30 0.00039 0.00149 -0.00052
Br31 -0.00112 0.00052 -0.00130
Br32 -0.00045 0.00025 -0.00081
Br33 0.00124 0.00139 -0.00158
Br34 -0.00106 0.00387 0.00052
Br35 -0.00017 -0.00064 -0.00011
Br36 0.00234 0.00123 0.00214
Br37 -0.00074 -0.00050 0.00092
Br38 0.00048 0.00118 -0.00100
Br39 -0.00121 0.00148 -0.00028
Br40 -0.00082 -0.00185 -0.00026
Br41 -0.00027 0.00786 -0.00129
Br42 0.00436 -0.00005 0.00464
La1 0.00084 -0.00373 -0.00089
La2 -0.00061 0.00165 0.00318
La3 -0.00007 0.00469 -0.00554
La4 -0.00093 0.00108 0.00184
Ce1 0.00862 -0.01240 -0.00124
Ce2 0.00069 0.09197 -0.00881
Pb1 0.00178 -0.00087 -0.00337
Pb2 -0.00531 0.00979 -0.00083
Pb3 0.00063 -0.00385 0.00155
Pb4 -0.00251 -0.00149 0.00310
Pb5 -0.00555 -0.01093 0.00306
Pb6 -0.00184 0.00568 0.00425

Ce2 moved by 0.00318 0.00567 0.01352
Zn1 -0.00012 0.00084 0.00359
Zn2 0.00084 -0.00036 0.00112
Zn3 -0.00493 0.00139 0.00170
Zn4 0.00352 0.00426 0.00104
Zn5 -0.00345 -0.00001 -0.00285
Zn6 0.00078 0.00176 0.00040
Br1 -0.00214 0.00062 -0.00064
Br2 0.00952 0.01967 0.03598
Br3 0.00103 -0.00014 -0.00274
Br4 -0.00060 0.00078 0.00018
Br5 0.00032 -0.00147 -0.00278
Br6 -0.00010 0.00029 -0.00379
Br7 0.00017 0.00141 -0.00044
Br8 0.00051 0.00014 0.00045
Br9 -0.00016 0.00086 0.00029
Br10 -0.00720 0.00415 0.00862
Br11 0.00004 -0.00307 -0.00088
Br12 0.00816 0.00387 0.00028
Br13 -0.00063 -0.00200 -0.00143
Br14 0.00107 0.00053 -0.00143
Br15 0.00155 0.00251 0.00141
Br16 -0.00062 0.00098 0.00218
Br17 -0.00521 0.00887 0.00134
Br18 0.00891 -0.00647 0.02060
Br19 -0.00004 0.00155 0.00180
Br20 -0.00106 -0.00111 0.00045
Br21 -0.00026 0.00049 0.00095
Br22 0.00050 0.00003 0.00430
Br23 0.00103 0.00097 0.00692
Br24 0.00090 0.00108 -0.00478
Br25 -0.00053 -0.00288 0.00092
Br26 0.00141 -0.00046 -0.00066
Br27 -0.00300 0.00073 -0.00146
Br28 0.00156 0.00042 -0.00035
Br29 0.00088 -0.00028 -0.00006
Br30 0.00134 0.00360 -0.00353
Br31 -0.00105 -0.00001 -0.00118
Br32 0.00078 0.00275 -0.00499
Br33 0.00173 0.00136 0.00003
Br34 -0.00020 0.00126 0.00019
Br35 0.00120 -0.00041 -0.00207
Br36 0.00171 -0.00008 -0.00101
Br37 -0.00317 0.00106 0.00120
Br38 0.00081 0.00140 0.00089
Br39 -0.00236 -0.00023 -0.00107
Br40 0.00043 -0.00106 -0.00092
Br41 -0.00029 0.00199 -0.00035
Br42 -0.00362 -0.00400 0.00014
La1 -0.00001 -0.00146 0.00155
La2 0.00048 -0.00013 0.00388
La3 0.00599 0.00287 0.01283
La4 0.00136 -0.00158 0.00357
Ce1 0.00124 0.00040 -0.00675
Ce2 -0.01019 -0.02278 -0.08947
Pb1 -0.00059 0.00089 0.00396
Pb2 0.00290 -0.00403 -0.00496
Pb3 0.00071 -0.00062 0.00547
Pb4 -0.00706 -0.00863 0.00815
Pb5 0.00371 0.00201 -0.00746
Pb6 -0.00844 -0.01454 0.01166

Ce2 moved by -0.00318 -0.00567 -0.01352
Zn1 -0.00340 -0.00237 -0.00442
Zn2 0.00312 -0.00090 -0.00386
Zn3 0.00396 -0.00482 -0.00355
Zn4 0.00018 -0.00431 0.00176
Zn5 -0.00135 -0.00217 -0.00037
Zn6 0.00024 0.00001 -0.00003
Br1 0.00274 -0.00164 0.00110
Br2 -0.00981 -0.01966 -0.03835
Br3 0.00240 -0.00026 0.00016
Br4 0.00146 -0.00115 -0.00205
Br5 0.00217 0.00013 0.00288
Br6 0.00021 0.00191 0.00147
Br7 0.00020 0.00069 0.00025
Br8 -0.00195 0.00208 0.00266
Br9 -0.00077 0.00086 0.00310
Br10 0.00612 -0.00230 -0.00800
Br11 0.00046 -0.00029 0.00119
Br12 -0.00204 -0.00943 -0.00120
Br13 -0.00092 -0.00031 0.00309
Br14 0.00109 -0.00079 0.00290
Br15 -0.00505 -0.00170 -0.00116
Br16 0.00127 0.00038 -0.00085
Br17 0.00052 -0.00903 -0.00196
Br18 -0.00831 0.00642 -0.02129
Br19 -0.00217 -0.00087 -0.00059
Br20 -0.00124 0.00350 -0.00102
Br21 -0.00105 0.00123 -0.00124
Br22 0.00103 0.00196 0.00211
Br23 0.00208 0.00237 -0.00685
Br24 0.00173 -0.00053 0.00136
Br25 0.00042 -0.00109 -0.00121
Br26 0.00248 -0.00220 -0.00028
Br27 -0.00394 0.00133 -0.00076
Br28 0.00103 0.00038 -0.00135
Br29 -0.00127 -0.00115 0.00049
Br30 -0.00082 -0.00134 0.00431
Br31 -0.00131 0.00018 -0.00112
Br32 -0.00135 -0.00221 0.00347
Br33 -0.00025 0.00049 -0.00187
Br34 -0.00129 0.00324 -0.00070
Br35 -0.00218 0.00071 0.00136
Br36 0.00234 0.00184 0.00326
Br37 0.00172 0.00008 0.00081
Br38 -0.00013 -0.00003 -0.00099
Br39 -0.00054 0.00260 -0.00020
Br40 -0.00212 -0.00094 0.00053
Br41 0.00028 0.00380 -0.00158
Br42 0.00440 0.00390 -0.00054
La1 0.00222 -0.00209 -0.00177
La2 -0.00249 0.00276 -0.00204
La3 -0.00450 -0.00681 -0.01268
La4 -0.00325 0.00303 -0.00283
Ce1 -0.00068 -0.00652 0.00746
Ce2 0.01186 0.02802 0.09060
Pb1 0.00250 -0.00261 -0.00301
Pb2 -0.00238 0.00265 0.00423
Pb3 0.00041 -0.00238 -0.00131
Pb4 0.00283 0.00690 -0.00708
Pb5 -0.00108 -0.00593 0.00914
Pb6 0.00417 0.01436 -0.01156

Pb1 moved by 0.01500 0.00001 -0.00003
Zn1 -0.00097 -0.00039 -0.00028
Zn2 0.00163 -0.00094 -0.00061
Zn3 -0.00043 -0.00177 -0.00136
Zn4 0.00209 0.00011 0.00097
Zn5 -0.00423 0.00318 -0.00087
Zn6 0.00580 -0.00392 0.00076
Br1 -0.00003 -0.00047 0.00026
Br2 -0.00017 0.00019 0.00083
Br3 0.00166 -0.00019 -0.00128
Br4 0.00101 0.00015 -0.00058
Br5 0.00110 -0.00064 0.00032
Br6 -0.00156 0.00054 -0.00173
Br7 -0.00113 0.00091 0.00036
Br8 -0.00021 0.00160 0.00191
Br9 0.00060 0.00104 0.00076
Br10 0.00085 0.00013 -0.00106
Br11 0.00022 -0.00170 0.00037
Br12 0.00339 -0.00248 -0.00038
Br13 0.00071 0.00130 0.00184
Br14 0.00951 0.00273 -0.00352
Br15 -0.00239 0.00039 0.00007
Br16 0.00075 -0.00021 -0.00042
Br17 -0.00279 0.00040 0.00001
Br18 -0.00168 0.00057 -0.00017
Br19 -0.00127 -0.00002 0.00016
Br20 -0.00113 0.00131 0.00045
Br21 0.00011 0.00150 -0.00109
Br22 0.00129 0.00018 0.00437
Br23 0.00073 0.00172 0.00051
Br24 -0.00196 0.00148 -0.00109
Br25 -0.00072 -0.00165 -0.00167
Br26 0.00104 -0.00125 -0.00043
Br27 -0.00198 0.00149 -0.00145
Br28 0.00146 0.00032 -0.00048
Br29 0.00374 -0.00169 -0.00013
Br30 0.00059 0.00169 -0.00011
Br31 0.00003 -0.00075 -0.00183
Br32 -0.00040 -0.00135 0.00002
Br33 0.00048 0.00014 -0.00098
Br34 0.00343 0.00434 -0.00155
Br35 0.02185 -0.00946 0.01738
Br36 -0.00151 0.00006 0.00234
Br37 0.00158 0.00246 0.00469
Br38 0.00068 0.00002 0.00018
Br39 -0.00635 0.00337 -0.00150
Br40 -0.00081 -0.00118 -0.00047
Br41 -0.00046 0.00271 -0.00060
Br42 -0.00099 -0.00077 0.00078
La1 -0.00292 0.00007 -0.00702
La2 -0.00116 0.00121 0.00111
La3 0.02552 0.00154 -0.00709
La4 -0.00116 0.00778 0.00022
Ce1 -0.00159 -0.00291 -0.00332
Ce2 0.00304 0.00083 -0.00177
Pb1 -0.05399 -0.00609 -0.00312
Pb2 -0.00227 -0.00017 0.00338
Pb3 0.00220 -0.00214 0.00338
Pb4 -0.00217 -0.00443 0.00048
Pb5 0.00300 -0.00105 0.00086
Pb6 -0.00166 0.00017 -0.00081

Pb1 moved by -0.01500 -0.00001 0.00003
Zn1 -0.00255 -0.00112 -0.00051
Zn2 0.00233 -0.00026 -0.00227
Zn3 -0.00049 -0.00166 -0.00060
Zn4 0.00160 -0.00024 0.00177
Zn5 -0.00055 -0.00544 -0.00234
Zn6 -0.00485 0.00576 -0.00040
Br1 0.00061 -0.00053 0.00020
Br2 0.00020 0.00046 -0.00028
Br3 0.00177 -0.00021 -0.00131
Br4 -0.00024 -0.00048 -0.00125
Br5 0.00138 -0.00070 -0.00022
Br6 0.00168 0.00166 -0.00060
Br7 0.00149 0.00118 -0.00052
Br8 -0.00122 0.00061 0.00124
Br9 -0.00153 0.00071 0.00263
Br10 -0.00180 0.00175 0.00160
Br11 0.00028 -0.00165 -0.00002
Br12 0.00288 -0.00282 -0.00062
Br13 -0.00228 -0.00371 -0.00011
Br14 -0.00747 -0.00320 0.00529
Br15 -0.00111 0.00057 0.00018
Br16 -0.00009 0.00160 0.00172
Br17 -0.00212 -0.00022 -0.00060
Br18 0.00181 -0.00009 -0.00217
Br19 -0.00094 0.00072 0.00107
Br20 -0.00118 0.00111 -0.00100
Br21 -0.00159 0.00025 0.00083
Br22 0.00025 0.00189 0.00206
Br23 0.00202 0.00179 -0.00048
Br24 0.00460 -0.00093 -0.00238
Br25 0.00062 -0.00233 0.00137
Br26 0.00286 -0.00143 -0.00052
Br27 -0.00495 0.00054 -0.00076
Br28 0.00113 0.00048 -0.00122
Br29 -0.00416 0.00025 0.00057
Br30 -0.00006 0.00059 0.00088
Br31 -0.00242 0.00093 -0.00046
Br32 -0.00016 0.00193 -0.00159
Br33 0.00101 0.00173 -0.00086
Br34 -0.00491 0.00031 0.00093
Br35 -0.02071 0.00906 -0.01711
Br36 0.00557 0.00170 -0.00011
Br37 -0.00335 -0.00149 -0.00284
Br38 0.00000 0.00137 -0.00027
Br39 0.00343 -0.00100 0.00027
Br40 -0.00088 -0.00078 0.00012
Br41 0.00040 0.00308 -0.00130
Br42 0.00175 0.00060 -0.00128
La1 0.00512 -0.00362 0.00676
La2 -0.00085 0.00138 0.00072
La3 -0.02412 -0.00553 0.00719
La4 -0.00068 -0.00639 0.00059
Ce1 0.00254 -0.00335 0.00387
Ce2 -0.00110 0.00258 0.00193
Pb1 0.05427 0.00542 0.00303
Pb2 0.00291 -0.00125 -0.00411
Pb3 -0.00109 -0.00086 0.00078
Pb4 -0.00209 0.00266 0.00059
Pb5 -0.00032 -0.00285 0.00092
Pb6 -0.00267 -0.00054 0.00099

Pb1 moved by 0.00008 0.01500 0.00000
Zn1 -0.00146 -0.00232 0.00052
Zn2 0.00201 -0.00530 0.01195
Zn3 -0.00026 -0.00145 -0.00039
Zn4 0.00230 0.00181 0.00105
Zn5 -0.00390 0.00858 -0.00127
Zn6 -0.00056 0.00505 -0.00030
Br1 0.00043 -0.00101 0.00047
Br2 -0.00007 0.00019 -0.00026
Br3 0.00145 -0.00057 -0.00151
Br4 0.00040 0.00054 -0.00164
Br5 0.00145 -0.00087 -0.00047
Br6 0.00024 0.00269 -0.00072
Br7 -0.00053 0.00085 0.00061
Br8 -0.00020 0.00241 0.00060
Br9 0.00024 0.00014 0.00237
Br10 -0.00052 0.00317 -0.00007
Br11 0.00021 -0.00168 0.00060
Br12 0.00327 -0.00341 -0.00081
Br13 0.00197 0.02649 0.01216
Br14 0.00779 0.00363 -0.00285
Br15 -0.00202 0.00101 -0.00035
Br16 0.00003 0.00001 -0.00084
Br17 -0.00233 -0.00027 -0.00062
Br18 -0.00040 0.00000 -0.00191
Br19 -0.00144 -0.00026 -0.00026
Br20 -0.00111 0.00137 0.00043
Br21 0.00053 0.00119 0.00041
Br22 0.00107 -0.00052 0.00502
Br23 0.00127 0.00242 -0.00021
Br24 0.00008 0.00047 -0.00108
Br25 0.00011 -0.00234 0.00047
Br26 0.00214 -0.00369 -0.00079
Br27 -0.00406 0.00456 -0.00225
Br28 0.00138 -0.00003 0.00038
Br29 0.00029 -0.00490 0.00279
Br30 -0.00042 -0.00062 0.00160
Br31 -0.00009 -0.00378 -0.00211
Br32 -0.00045 -0.00123 0.00073
Br33 -0.00029 -0.00254 -0.00244
Br34 0.00630 0.00873 -0.00074
Br35 -0.00899 0.00556 -0.00706
Br36 0.00312 0.00127 0.00040
Br37 0.00017 0.00272 0.00236
Br38 0.00048 -0.00045 0.00048
Br39 0.00037 0.00248 -0.00043
Br40 -0.00083 -0.00431 -0.00289
Br41 -0.00053 0.00199 -0.00002
Br42 0.00014 0.00112 -0.00089
La1 -0.00183 -0.00052 -0.00821
La2 -0.00019 0.00365 0.00068
La3 -0.00061 -0.00931 0.00100
La4 0.00670 0.00984 -0.00076
Ce1 0.00008 -0.00774 -0.00701
Ce2 -0.00005 0.00173 0.00226
Pb1 -0.00517 -0.04885 -0.00134
Pb2 0.00054 -0.00041 0.00401
Pb3 0.00146 -0.00191 0.00033
Pb4 -0.00775 0.00522 -0.00162
Pb5 0.00071 -0.00236 0.00021
Pb6 -0.00269 0.00174 0.00025

Pb1 moved by -0.00008 -0.01500 0.00000
Zn1 -0.00206 0.00078 -0.00135
Zn2 0.00196 0.00404 -0.01463
Zn3 -0.00066 -0.00199 -0.00156
Zn4 0.00139 -0.00193 0.00168
Zn5 -0.00090 -0.01075 -0.00197
Zn6 0.00157 -0.00331 0.00069
Br1 0.00015 0.00000 -0.00001
Br2 0.00010 0.00046 0.00081
Br3 0.00197 0.00017 -0.00108
Br4 0.00037 -0.00086 -0.00020
Br5 0.00105 -0.00046 0.00058
Br6 -0.00012 -0.00048 -0.00158
Br7 0.00089 0.00124 -0.00077
Br8 -0.00123 -0.00019 0.00253
Br9 -0.00117 0.00159 0.00102
Br10 -0.00042 -0.00127 0.00060
Br11 0.00029 -0.00167 -0.00025
Br12 0.00299 -0.00190 -0.00018
Br13 -0.00340 -0.02774 -0.00938
Br14 -0.00585 -0.00404 0.00471
Br15 -0.00148 -0.00005 0.00059
Br16 0.00066 0.00134 0.00215
Br17 -0.00257 0.00044 0.00002
Br18 0.00051 0.00045 -0.00046
Br19 -0.00078 0.00094 0.00148
Br20 -0.00121 0.00106 -0.00098
Br21 -0.00197 0.00057 -0.00068
Br22 0.00048 0.00257 0.00143
Br23 0.00148 0.00109 0.00024
Br24 0.00256 0.00004 -0.00238
Br25 -0.00022 -0.00163 -0.00079
Br26 0.00175 0.00104 -0.00015
Br27 -0.00289 -0.00249 0.00002
Br28 0.00121 0.00083 -0.00206
Br29 -0.00065 0.00330 -0.00243
Br30 0.00094 0.00289 -0.00084
Br31 -0.00226 0.00395 -0.00018
Br32 -0.00010 0.00178 -0.00231
Br33 0.00175 0.00439 0.00059
Br34 -0.00752 -0.00372 -0.00006
Br35 0.00826 -0.00519 0.00641
Br36 0.00092 0.00051 0.00185
Br37 -0.00172 -0.00167 -0.00041
Br38 0.00021 0.00183 -0.00057
Br39 -0.00329 -0.00004 -0.00084
Br40 -0.00087 0.00231 0.00251
Br41 0.00045 0.00379 -0.00186
Br42 0.00062 -0.00128 0.00034
La1 0.00401 -0.00302 0.00790
La2 -0.00180 -0.00104 0.00117
La3 0.00197 0.00531 -0.00089
La4 -0.00877 -0.00838 0.00159
Ce1 0.00082 0.00142 0.00745
Ce2 0.00200 0.00172 -0.00206
Pb1 0.00690 0.04591 0.00115
Pb2 0.00007 -0.00096 -0.00469
Pb3 -0.00035 -0.00108 0.00379
Pb4 0.00364 -0.00695 0.00275
Pb5 0.00197 -0.00154 0.00159
Pb6 -0.00166 -0.00211 -0.00006

Pb1 moved by 0.00318 0.00567 0.01352
Zn1 -0.00164 -0.00083 -0.00083
Zn2 0.00199 -0.00203 0.01369
Zn3 0.00038 -0.00125 0.00178
Zn4 0.00170 0.00051 0.00335
Zn5 -0.00113 -0.00279 -0.00254
Zn6 0.00185 0.00169 -0.00088
Br1 0.00032 -0.00071 0.00005
Br2 0.00019 0.00037 -0.00184
Br3 0.00153 -0.00098 -0.00164
Br4 -0.00055 0.00011 -0.00418
Br5 0.00156 -0.00095 -0.00037
Br6 0.00010 0.00135 -0.00094
Br7 0.00063 0.00154 -0.00074
Br8 -0.00043 0.00181 -0.00127
Br9 -0.00107 0.00160 0.00175
Br10 0.00071 0.00244 -0.00026
Br11 0.00017 -0.00196 -0.00142
Br12 0.00334 -0.00417 -0.00123
Br13 0.00233 0.02802 0.01879
Br14 -0.00405 -0.00272 0.01065
Br15 -0.00203 0.00091 -0.00068
Br16 0.00023 -0.00053 0.00099
Br17 -0.00184 -0.00078 -0.00122
Br18 -0.00065 -0.00006 0.00079
Br19 -0.00209 -0.00110 -0.00142
Br20 -0.00112 0.00165 -0.00189
Br21 -0.00248 0.00188 -0.00156
Br22 0.00066 0.00127 0.00299
Br23 0.00247 0.00191 -0.00174
Br24 0.00083 0.00147 -0.00024
Br25 -0.00018 -0.00193 0.00051
Br26 0.00179 -0.00217 -0.00025
Br27 -0.00449 0.00395 -0.00330
Br28 0.00108 0.00109 -0.00303
Br29 0.00096 -0.00439 0.00360
Br30 -0.00054 -0.00038 0.00143
Br31 -0.00173 -0.00081 -0.00055
Br32 0.00013 0.00148 0.00002
Br33 0.00173 0.00177 0.00002
Br34 -0.00139 0.00473 0.00038
Br35 0.01134 -0.00504 0.01047
Br36 0.00110 0.00055 0.00209
Br37 -0.00072 0.00212 0.00624
Br38 0.00047 0.00066 -0.00106
Br39 -0.00298 0.00207 -0.00076
Br40 -0.00090 -0.00435 -0.00275
Br41 0.00018 0.00355 -0.00132
Br42 0.00097 0.00019 0.00079
La1 0.00094 -0.00563 0.00527
La2 0.00057 0.00265 0.00378
La3 0.01034 -0.00346 -0.00813
La4 0.00187 0.00375 -0.00754
Ce1 0.00013 -0.00872 0.00597
Ce2 -0.00429 0.00505 0.00377
Pb1 -0.01568 -0.02171 -0.05321
Pb2 0.00250 0.00289 0.00503
Pb3 0.00123 -0.00243 0.00372
Pb4 -0.00536 -0.00026 -0.00444
Pb5 0.00259 -0.00346 0.00259
Pb6 -0.00361 0.00055 0.00271

Pb1 moved by -0.00318 -0.00567 -0.01352
Zn1 -0.00188 -0.00071 -0.00001
Zn2 0.00198 0.00082 -0.01635
Zn3 -0.00131 -0.00220 -0.00374
Zn4 0.00198 -0.00066 -0.00062
Zn5 -0.00366 0.00052 -0.00068
Zn6 -0.00082 0.00002 0.00129
Br1 0.00026 -0.00030 0.00041
Br2 -0.00016 0.00028 0.00240
Br3 0.00189 0.00058 -0.00094
Br4 0.00133 -0.00044 0.00237
Br5 0.00093 -0.00037 0.00049
Br6 0.00002 0.00085 -0.00136
Br7 -0.00026 0.00054 0.00059
Br8 -0.00099 0.00041 0.00440
Br9 0.00014 0.00012 0.00165
Br10 -0.00163 -0.00061 0.00065
Br11 0.00034 -0.00138 0.00177
Br12 0.00293 -0.00110 0.00024
Br13 -0.00377 -0.02854 -0.01561
Br14 0.00607 0.00227 -0.00896
Br15 -0.00148 0.00005 0.00094
Br16 0.00044 0.00191 0.00028
Br17 -0.00307 0.00097 0.00062
Br18 0.00077 0.00052 -0.00317
Br19 -0.00013 0.00181 0.00266
Br20 -0.00120 0.00078 0.00135
Br21 0.00104 -0.00015 0.00131
Br22 0.00089 0.00081 0.00342
Br23 0.00024 0.00160 0.00179
Br24 0.00182 -0.00094 -0.00321
Br25 0.00007 -0.00205 -0.00085
Br26 0.00210 -0.00048 -0.00070
Br27 -0.00246 -0.00187 0.00107
Br28 0.00151 -0.00029 0.00136
Br29 -0.00137 0.00293 -0.00321
Br30 0.00105 0.00264 -0.00065
Br31 -0.00065 0.00099 -0.00174
Br32 -0.00068 -0.00092 -0.00158
Br33 -0.00025 0.00009 -0.00187
Br34 -0.00014 -0.00024 -0.00089
Br35 -0.01182 0.00514 -0.01114
Br36 0.00293 0.00123 0.00017
Br37 -0.00087 -0.00109 -0.00436
Br38 0.00022 0.00071 0.00098
Br39 0.00008 0.00033 -0.00051
Br40 -0.00080 0.00236 0.00239
Br41 -0.00025 0.00224 -0.00058
Br42 -0.00022 -0.00036 -0.00134
La1 0.00122 0.00208 -0.00560
La2 -0.00257 -0.00003 -0.00196
La3 -0.00899 -0.00045 0.00828
La4 -0.00375 -0.00231 0.00838
Ce1 0.00082 0.00256 -0.00550
Ce2 0.00636 -0.00173 -0.00362
Pb1 0.01731 0.01874 0.05268
Pb2 -0.00192 -0.00435 -0.00575
Pb3 -0.00011 -0.00056 0.00039
Pb4 0.00114 -0.00146 0.00551
Pb5 0.00007 -0.00042 -0.00078
Pb6 -0.00072 -0.00092 -0.00255

Pb2 moved by 0.01500 0.00001 -0.00003
Zn1 -0.00132 -0.00069 -0.00087
Zn2 0.00196 -0.00034 -0.00094
Zn3 0.00031 0.00018 0.00087
Zn4 0.00112 -0.00817 -0.00246
Zn5 -0.00385 -0.00076 -0.00044
Zn6 0.00099 0.00115 -0.00028
Br1 -0.00057 -0.00049 0.00053
Br2 -0.00168 -0.00032 0.00012
Br3 0.00134 0.00017 -0.00090
Br4 0.00315 -0.00040 -0.00049
Br5 0.00110 -0.00073 0.00011
Br6 -0.00006 0.00104 -0.00056
Br7 -0.00035 0.00108 -0.00002
Br8 -0.00056 0.00117 0.00160
Br9 -0.00005 0.00053 0.00177
Br10 0.00140 0.00152 0.00301
Br11 0.00040 -0.00063 0.00240
Br12 0.00399 -0.00247 0.00209
Br13 -0.00082 -0.00148 0.00030
Br14 0.00176 0.00018 0.00089
Br15 0.00951 -0.00555 0.00965
Br16 0.00896 0.01311 -0.00187
Br17 -0.00536 -0.00045 0.00053
Br18 -0.00151 -0.00024 -0.00079
Br19 0.00261 0.00346 0.00298
Br20 -0.00102 0.00170 -0.00072
Br21 0.00248 0.00078 -0.00049
Br22 0.00168 0.00202 0.00249
Br23 -0.00189 0.00293 0.00071
Br24 0.00055 0.00034 -0.00099
Br25 -0.00002 -0.00180 0.00055
Br26 0.00128 -0.00148 -0.00017
Br27 -0.00331 0.00076 -0.00134
Br28 0.00126 -0.00074 0.00028
Br29 0.00103 0.00005 -0.00086
Br30 0.00024 0.00111 0.00123
Br31 0.00016 -0.00114 -0.00081
Br32 -0.00005 0.00013 -0.00001
Br33 0.00042 0.00097 -0.00211
Br34 -0.00034 0.00147 -0.00096
Br35 -0.00090 0.00003 -0.00026
Br36 0.00184 0.00087 0.00151
Br37 0.00099 -0.00032 -0.00157
Br38 0.00124 0.00091 -0.00087
Br39 -0.00160 0.00156 -0.00058
Br40 -0.00027 -0.00083 -0.00044
Br41 -0.00086 0.00376 -0.00092
Br42 -0.00112 0.00019 0.00059
La1 0.00115 -0.00183 0.00002
La2 -0.00369 0.00174 -0.00410
La3 0.00295 -0.00275 -0.00187
La4 -0.00337 0.00040 -0.00604
Ce1 0.00071 0.00246 -0.00026
Ce2 0.02365 0.00712 -0.00457
Pb1 -0.00165 -0.00062 0.00345
Pb2 -0.04530 -0.01057 -0.00037
Pb3 0.00106 -0.00201 0.00054
Pb4 -0.00053 -0.00014 0.00081
Pb5 0.00132 -0.00746 -0.00022
Pb6 -0.00058 -0.00049 0.00113

Pb2 moved by -0.01500 -0.00001 0.00003
Zn1 -0.00220 -0.00084 0.00004
Zn2 0.00201 -0.00092 -0.00178
Zn3 -0.00111 -0.00360 -0.00285
Zn4 0.00254 0.00792 0.00514
Zn5 -0.00098 -0.00144 -0.00276
Zn6 0.00003 0.00061 0.00067
Br1 0.00115 -0.00052 -0.00006
Br2 0.00170 0.00096 0.00046
Br3 0.00208 -0.00057 -0.00169
Br4 -0.00235 0.00012 -0.00136
Br5 0.00139 -0.00059 0.00002
Br6 0.00017 0.00115 -0.00175
Br7 0.00071 0.00100 -0.00015
Br8 -0.00088 0.00104 0.00152
Br9 -0.00088 0.00120 0.00163
Br10 -0.00216 0.00047 -0.00232
Br11 0.00010 -0.00271 -0.00202
Br12 0.00265 -0.00300 -0.00306
Br13 -0.00073 -0.00084 0.00135
Br14 0.00041 -0.00043 0.00058
Br15 -0.01445 0.00711 -0.01001
Br16 -0.00834 -0.01203 0.00346
Br17 0.00042 0.00065 -0.00110
Br18 0.00163 0.00071 -0.00160
Br19 -0.00489 -0.00278 -0.00175
Br20 -0.00130 0.00069 0.00017
Br21 -0.00391 0.00098 0.00021
Br22 -0.00011 0.00006 0.00394
Br23 0.00462 0.00056 -0.00066
Br24 0.00206 0.00021 -0.00245
Br25 -0.00010 -0.00219 -0.00089
Br26 0.00259 -0.00119 -0.00077
Br27 -0.00363 0.00128 -0.00089
Br28 0.00133 0.00154 -0.00195
Br29 -0.00140 -0.00147 0.00127
Br30 0.00028 0.00116 -0.00045
Br31 -0.00251 0.00131 -0.00149
Br32 -0.00051 0.00044 -0.00153
Br33 0.00105 0.00087 0.00025
Br34 -0.00114 0.00301 0.00046
Br35 -0.00010 0.00027 -0.00044
Br36 0.00220 0.00090 0.00074
Br37 -0.00246 0.00150 0.00367
Br38 -0.00055 0.00046 0.00079
Br39 -0.00130 0.00082 -0.00069
Br40 -0.00142 -0.00116 0.00006
Br41 0.00079 0.00204 -0.00098
Br42 0.00186 -0.00038 -0.00115
La1 0.00107 -0.00171 -0.00028
La2 0.00169 0.00087 0.00590
La3 -0.00145 -0.00120 0.00194
La4 0.00144 0.00105 0.00668
Ce1 0.00015 -0.00865 0.00072
Ce2 -0.02161 -0.00360 0.00470
Pb1 0.00354 -0.00110 -0.00246
Pb2 0.04680 0.00884 0.00003
Pb3 0.00005 -0.00100 0.00358
Pb4 -0.00369 -0.00159 0.00028
Pb5 0.00137 0.00361 0.00203
Pb6 -0.00375 0.00013 -0.00097

Pb2 moved by 0.00008 0.01500 0.00000
Zn1 -0.00155 -0.00070 -0.00047
Zn2 0.00208 -0.00199 0.00089
Zn3 0.00762 0.00389 0.00127
Zn4 0.00072 0.00430 0.00243
Zn5 -0.00397 0.00164 -0.00180
Zn6 0.00049 0.00279 0.00031
Br1 -0.00037 -0.00096 0.00094
Br2 0.00040 0.00115 0.00096
Br3 0.00145 0.00045 -0.00076
Br4 0.00247 -0.00092 0.00101
Br5 0.00132 -0.00043 0.00046
Br6 -0.00009 0.00104 -0.00154
Br7 0.00007 0.00068 0.00008
Br8 -0.00142 0.00042 -0.00028
Br9 -0.00034 0.00010 0.00227
Br10 -0.00096 0.00196 0.00115
Br11 0.00044 -0.00282 -0.00111
Br12 0.00267 0.00193 -0.00102
Br13 -0.00079 -0.00145 -0.00004
Br14 0.00104 0.00060 -0.00036
Br15 -0.00443 0.00604 -0.00479
Br16 0.01352 0.03042 -0.00446
Br17 -0.00401 0.00153 -0.00025
Br18 -0.00012 0.00176 -0.00181
Br19 -0.00252 0.01529 0.01904
Br20 -0.00161 -0.00191 -0.00012
Br21 0.00039 -0.00290 0.00155
Br22 0.00115 -0.00096 0.00324
Br23 0.00070 0.00157 0.00052
Br24 0.00080 0.00133 -0.00175
Br25 0.00024 -0.00379 -0.00164
Br26 0.00094 -0.00261 0.00020
Br27 -0.00351 -0.00004 -0.00199
Br28 0.00115 -0.00150 0.00072
Br29 0.00156 0.00028 0.00087
Br30 0.00025 0.00116 0.00196
Br31 -0.00009 -0.00158 -0.00037
Br32 0.00008 -0.00024 0.00126
Br33 0.00088 0.00065 -0.00048
Br34 -0.00066 0.00048 -0.00111
Br35 -0.00059 0.00061 -0.00078
Br36 0.00195 0.00045 0.00108
Br37 -0.00075 0.00364 0.00099
Br38 0.00098 -0.00042 0.00067
Br39 -0.00122 0.00068 -0.00074
Br40 -0.00076 0.00085 -0.00034
Br41 0.00013 0.00068 -0.00079
Br42 -0.00016 -0.00060 -0.00106
La1 0.00125 0.00022 0.00015
La2 -0.00351 0.00194 -0.00737
La3 -0.00101 -0.00207 0.00230
La4 -0.00165 -0.00534 -0.01299
Ce1 0.00559 0.00628 0.00038
Ce2 -0.00335 -0.00872 0.00179
Pb1 0.00149 -0.00059 0.00427
Pb2 -0.00922 -0.05733 -0.00164
Pb3 0.00093 0.00045 0.00197
Pb4 -0.00241 -0.00103 -0.00055
Pb5 -0.00225 0.00403 -0.00014
Pb6 -0.00144 -0.00037 -0.00222

Pb2 moved by -0.00008 -0.01500 0.00000
Zn1 -0.00196 -0.00083 -0.00036
Zn2 0.00188 0.00074 -0.00363
Zn3 -0.00853 -0.00733 -0.00326
Zn4 0.00300 -0.00440 0.00031
Zn5 -0.00083 -0.00384 -0.00139
Zn6 0.00052 -0.00104 0.00010
Br1 0.00095 -0.00005 -0.00048
Br2 -0.00037 -0.00050 -0.00041
Br3 0.00197 -0.00085 -0.00182
Br4 -0.00160 0.00070 -0.00298
Br5 0.00116 -0.00090 -0.00035
Br6 0.00021 0.00116 -0.00076
Br7 0.00030 0.00141 -0.00025
Br8 -0.00002 0.00179 0.00341
Br9 -0.00060 0.00163 0.00113
Br10 0.00003 0.00001 -0.00052
Br11 0.00006 -0.00053 0.00145
Br12 0.00375 -0.00735 0.00000
Br13 -0.00076 -0.00086 0.00170
Br14 0.00113 -0.00085 0.00184
Br15 0.00063 -0.00502 0.00494
Br16 -0.01359 -0.03039 0.00677
Br17 -0.00088 -0.00136 -0.00034
Br18 0.00024 -0.00130 -0.00054
Br19 0.00009 -0.01515 -0.01872
Br20 -0.00071 0.00432 -0.00042
Br21 -0.00183 0.00461 -0.00179
Br22 0.00038 0.00302 0.00320
Br23 0.00202 0.00197 -0.00048
Br24 0.00183 -0.00079 -0.00170
Br25 -0.00034 -0.00019 0.00131
Br26 0.00295 -0.00006 -0.00115
Br27 -0.00343 0.00209 -0.00024
Br28 0.00144 0.00230 -0.00239
Br29 -0.00196 -0.00172 -0.00044
Br30 0.00027 0.00110 -0.00118
Br31 -0.00227 0.00176 -0.00193
Br32 -0.00063 0.00081 -0.00283
Br33 0.00059 0.00120 -0.00137
Br34 -0.00084 0.00402 0.00061
Br35 -0.00040 -0.00032 0.00008
Br36 0.00209 0.00133 0.00117
Br37 -0.00072 -0.00252 0.00106
Br38 -0.00029 0.00180 -0.00075
Br39 -0.00167 0.00171 -0.00053
Br40 -0.00093 -0.00285 -0.00004
Br41 -0.00021 0.00509 -0.00110
Br42 0.00092 0.00043 0.00052
La1 0.00097 -0.00376 -0.00042
La2 0.00151 0.00068 0.00918
La3 0.00248 -0.00188 -0.00225
La4 -0.00024 0.00682 0.01377
Ce1 -0.00454 -0.01251 0.00006
Ce2 0.00539 0.01214 -0.00163
Pb1 0.00043 -0.00114 -0.00331
Pb2 0.01067 0.05773 0.00109
Pb3 0.00019 -0.00345 0.00217
Pb4 -0.00183 -0.00070 0.00162
Pb5 0.00483 -0.00794 0.00190
Pb6 -0.00290 -0.00001 0.00241

Pb2 moved by 0.00318 0.00567 0.01352
Zn1 -0.00237 -0.00001 0.00141
Zn2 0.00222 -0.00090 0.00336
Zn3 0.01311 0.00642 -0.00029
Zn4 0.00099 0.00040 -0.00038
Zn5 -0.00239 -0.00089 -0.00288
Zn6 -0.00053 0.00130 -0.00035
Br1 0.00035 -0.00011 -0.00033
Br2 0.00013 0.00086 0.00042
Br3 0.00241 -0.00046 -0.00217
Br4 -0.00103 -0.00055 0.00448
Br5 0.00111 -0.00095 -0.00062
Br6 0.00006 0.00074 -0.00270
Br7 -0.00005 0.00084 -0.00036
Br8 -0.00188 -0.00015 -0.00107
Br9 -0.00030 0.00074 0.00080
Br10 -0.00021 0.00163 0.00477
Br11 0.00066 -0.00234 0.00002
Br12 0.00221 -0.00031 0.00076
Br13 -0.00081 -0.00228 -0.00206
Br14 0.00023 0.00030 -0.00285
Br15 0.00532 -0.00244 0.00641
Br16 0.00122 0.00201 0.00261
Br17 -0.00580 0.00051 0.00144
Br18 0.00090 0.00079 0.00028
Br19 -0.00474 0.02117 0.03099
Br20 -0.00219 -0.00314 -0.00023
Br21 0.00039 -0.00091 0.00211
Br22 0.00077 0.00070 0.00421
Br23 0.00076 0.00256 0.00114
Br24 0.00239 0.00057 -0.00349
Br25 0.00039 -0.00136 0.00127
Br26 0.00223 -0.00055 -0.00048
Br27 -0.00369 -0.00034 -0.00262
Br28 0.00169 0.00094 -0.00055
Br29 -0.00211 0.00049 -0.00154
Br30 0.00050 0.00164 -0.00141
Br31 -0.00157 0.00067 -0.00090
Br32 -0.00062 0.00066 -0.00286
Br33 0.00063 0.00100 -0.00058
Br34 -0.00064 0.00103 0.00041
Br35 -0.00081 0.00054 -0.00122
Br36 0.00238 0.00051 0.00025
Br37 -0.00022 0.00304 0.00287
Br38 0.00010 0.00086 -0.00034
Br39 -0.00075 -0.00048 -0.00063
Br40 -0.00118 -0.00004 -0.00135
Br41 -0.00014 0.00229 -0.00060
Br42 -0.00036 -0.00078 0.00223
La1 0.00221 -0.00006 0.00403
La2 -0.00133 -0.00071 0.00509
La3 -0.00588 0.00117 0.00333
La4 -0.00152 -0.00550 0.00714
Ce1 0.00137 -0.00094 -0.00636
Ce2 0.00777 -0.00070 -0.00586
Pb1 0.00402 0.00323 0.00550
Pb2 -0.01315 -0.02503 -0.05440
Pb3 -0.00001 -0.00072 0.00447
Pb4 -0.00091 -0.00290 0.00214
Pb5 -0.00002 -0.00274 -0.00386
Pb6 -0.00132 -0.00130 0.00138

Pb2 moved by -0.00318 -0.00567 -0.01352
Zn1 -0.00115 -0.00151 -0.00224
Zn2 0.00175 -0.00035 -0.00611
Zn3 -0.01413 -0.00994 -0.00169
Zn4 0.00271 -0.00048 0.00316
Zn5 -0.00244 -0.00130 -0.00034
Zn6 0.00154 0.00047 0.00073
Br1 0.00024 -0.00089 0.00079
Br2 -0.00009 -0.00021 0.00012
Br3 0.00101 0.00005 -0.00042
Br4 0.00184 0.00031 -0.00638
Br5 0.00138 -0.00039 0.00074
Br6 0.00005 0.00145 0.00038
Br7 0.00042 0.00125 0.00019
Br8 0.00045 0.00236 0.00420
Br9 -0.00064 0.00099 0.00259
Br10 -0.00065 0.00036 -0.00408
Br11 -0.00016 -0.00101 0.00032
Br12 0.00409 -0.00500 -0.00178
Br13 -0.00074 -0.00004 0.00371
Br14 0.00192 -0.00055 0.00430
Br15 -0.00903 0.00350 -0.00615
Br16 -0.00049 -0.00052 -0.00128
Br17 0.00093 -0.00035 -0.00206
Br18 -0.00077 -0.00031 -0.00262
Br19 0.00220 -0.02228 -0.03192
Br20 -0.00011 0.00558 -0.00032
Br21 -0.00183 0.00267 -0.00237
Br22 0.00078 0.00135 0.00222
Br23 0.00197 0.00096 -0.00110
Br24 0.00025 -0.00002 0.00003
Br25 -0.00049 -0.00262 -0.00159
Br26 0.00165 -0.00212 -0.00046
Br27 -0.00325 0.00239 0.00039
Br28 0.00090 -0.00013 -0.00115
Br29 0.00169 -0.00190 0.00194
Br30 0.00002 0.00062 0.00218
Br31 -0.00079 -0.00050 -0.00138
Br32 0.00006 -0.00008 0.00129
Br33 0.00084 0.00085 -0.00126
Br34 -0.00085 0.00346 -0.00088
Br35 -0.00019 -0.00024 0.00051
Br36 0.00167 0.00125 0.00200
Br37 -0.00137 -0.00176 -0.00050
Br38 0.00058 0.00052 0.00025
Br39 -0.00214 0.00283 -0.00063
Br40 -0.00051 -0.00197 0.00098
Br41 0.00007 0.00349 -0.00129
Br42 0.00113 0.00060 -0.00275
La1 0.00001 -0.00351 -0.00428
La2 -0.00064 0.00334 -0.00322
La3 0.00725 -0.00508 -0.00324
La4 -0.00040 0.00683 -0.00644
Ce1 -0.00045 -0.00531 0.00681
Ce2 -0.00576 0.00409 0.00600
Pb1 -0.00205 -0.00489 -0.00452
Pb2 0.01424 0.02501 0.05551
Pb3 0.00112 -0.00228 -0.00031
Pb4 -0.00329 0.00115 -0.00107
Pb5 0.00269 -0.00118 0.00566
Pb6 -0.00303 0.00093 -0.00118

Pb3 moved by 0.01500 0.00001 -0.00003
Zn1 -0.00359 0.00355 0.00029
Zn2 0.00728 -0.00546 -0.00081
Zn3 0.00033 -0.00135 -0.00085
Zn4 0.00150 -0.00035 0.00215
Zn5 -0.00238 -0.00118 -0.00198
Zn6 0.00075 0.00104 -0.00020
Br1 0.00421 -0.00144 -0.00010
Br2 0.00034 0.00089 -0.00023
Br3 0.00294 -0.00104 -0.00198
Br4 0.00025 -0.00181 -0.00010
Br5 0.00099 -0.00145 0.00001
Br6 0.00423 0.00315 -0.00244
Br7 0.02252 -0.00860 0.01755
Br8 -0.00426 0.00028 0.00279
Br9 0.00185 0.00278 0.00543
Br10 -0.00014 0.00028 0.00052
Br11 0.00173 0.00076 0.00120
Br12 0.00317 -0.00284 -0.00078
Br13 -0.00143 -0.00082 -0.00069
Br14 -0.00028 -0.00081 0.00177
Br15 -0.00206 0.00051 0.00015
Br16 0.00015 0.00055 0.00121
Br17 -0.00250 0.00009 -0.00028
Br18 0.00066 0.00052 -0.00087
Br19 -0.00125 0.00037 0.00088
Br20 -0.00278 0.00064 -0.00084
Br21 -0.00202 0.00073 0.00032
Br22 0.00129 0.00152 0.00355
Br23 0.00239 0.00192 -0.00090
Br24 0.00263 -0.00055 -0.00309
Br25 -0.00008 -0.00201 0.00002
Br26 0.00219 -0.00118 -0.00035
Br27 -0.00837 0.00321 -0.00199
Br28 0.00979 0.00333 -0.00507
Br29 -0.00082 -0.00082 0.00016
Br30 0.00067 0.00024 -0.00067
Br31 -0.00152 0.00040 -0.00085
Br32 -0.00204 0.00063 0.00025
Br33 0.00058 0.00056 -0.00137
Br34 -0.00072 0.00238 0.00051
Br35 0.00037 0.00076 -0.00130
Br36 0.00253 0.00004 0.00227
Br37 -0.00134 0.00053 0.00150
Br38 -0.00293 0.00190 0.00060
Br39 -0.00187 0.00101 -0.00031
Br40 -0.00176 -0.00092 -0.00015
Br41 0.00145 0.00333 -0.00129
Br42 0.00054 -0.00016 0.00008
La1 0.02589 0.00179 -0.00726
La2 -0.00120 0.00833 0.00073
La3 -0.00129 -0.00172 -0.00351
La4 0.00109 -0.00011 -0.00152
Ce1 -0.00361 -0.00126 -0.00673
Ce2 0.00084 0.00163 0.00031
Pb1 0.00261 0.00005 0.00043
Pb2 0.00082 -0.00034 -0.00124
Pb3 -0.05443 -0.00677 -0.00141
Pb4 -0.00466 -0.00033 0.00417
Pb5 0.00298 -0.00259 0.00224
Pb6 -0.00223 -0.00379 0.00004

Pb3 moved by -0.01500 -0.00001 0.00003
Zn1 0.00010 -0.00512 -0.00112
Zn2 -0.00338 0.00431 -0.00197
Zn3 -0.00125 -0.00208 -0.00106
Zn4 0.00219 0.00028 0.00045
Zn5 -0.00244 -0.00103 -0.00124
Zn6 0.00026 0.00071 0.00059
Br1 -0.00364 0.00043 0.00057
Br2 -0.00031 -0.00023 0.00078
Br3 0.00047 0.00064 -0.00060
Br4 0.00052 0.00150 -0.00174
Br5 0.00151 0.00014 0.00012
Br6 -0.00410 -0.00079 0.00001
Br7 -0.02003 0.01000 -0.01675
Br8 0.00285 0.00192 0.00032
Br9 -0.00312 -0.00122 -0.00217
Br10 -0.00084 0.00163 0.00010
Br11 -0.00125 -0.00421 -0.00079
Br12 0.00310 -0.00242 -0.00018
Br13 -0.00011 -0.00150 0.00238
Br14 0.00244 0.00054 -0.00027
Br15 -0.00144 0.00045 0.00009
Br16 0.00052 0.00082 0.00008
Br17 -0.00240 0.00008 -0.00032
Br18 -0.00054 -0.00006 -0.00148
Br19 -0.00098 0.00031 0.00033
Br20 0.00047 0.00179 0.00027
Br21 0.00057 0.00102 -0.00059
Br22 0.00026 0.00053 0.00289
Br23 0.00036 0.00160 0.00092
Br24 0.00004 0.00108 -0.00043
Br25 -0.00002 -0.00196 -0.00035
Br26 0.00169 -0.00148 -0.00060
Br27 0.00141 -0.00117 -0.00020
Br28 -0.00732 -0.00274 0.00368
Br29 0.00042 -0.00062 0.00027
Br30 -0.00016 0.00205 0.00146
Br31 -0.00085 -0.00022 -0.00144
Br32 0.00149 -0.00004 -0.00179
Br33 0.00090 0.00129 -0.00047
Br34 -0.00078 0.00212 -0.00099
Br35 -0.00138 -0.00047 0.00061
Br36 0.00151 0.00174 -0.00003
Br37 -0.00009 0.00060 0.00049
Br38 0.00362 -0.00051 -0.00070
Br39 -0.00102 0.00137 -0.00097
Br40 0.00007 -0.00110 -0.00024
Br41 -0.00150 0.00242 -0.00060
Br42 0.00022 -0.00002 -0.00063
La1 -0.02373 -0.00539 0.00704
La2 -0.00074 -0.00578 0.00114
La3 0.00277 -0.00222 0.00364
La4 -0.00301 0.00156 0.00228
Ce1 0.00450 -0.00498 0.00722
Ce2 0.00111 0.00179 -0.00013
Pb1 -0.00068 -0.00176 0.00049
Pb2 -0.00020 -0.00107 0.00057
Pb3 0.05389 0.00481 0.00453
Pb4 0.00046 -0.00140 -0.00315
Pb5 -0.00031 -0.00130 -0.00041
Pb6 -0.00214 0.00338 0.00014

Pb3 moved by 0.00008 0.01500 0.00000
Zn1 -0.00327 0.00896 -0.00011
Zn2 0.00092 0.00356 -0.00188
Zn3 -0.00016 -0.00329 -0.00003
Zn4 0.00192 -0.00475 0.01474
Zn5 -0.00220 -0.00086 -0.00102
Zn6 0.00098 0.00273 -0.00014
Br1 0.00082 -0.00475 0.00276
Br2 -0.00067 -0.00141 0.00147
Br3 0.00281 -0.00406 -0.00226
Br4 0.00021 -0.00168 0.00060
Br5 0.00022 -0.00414 -0.00147
Br6 0.00709 0.00753 -0.00160
Br7 -0.00830 0.00650 -0.00677
Br8 0.00038 0.00149 0.00084
Br9 0.00040 0.00301 0.00308
Br10 -0.00034 -0.00023 0.00083
Br11 0.00297 0.02642 0.01191
Br12 0.00316 -0.00596 -0.00320
Br13 -0.00061 -0.00151 0.00148
Br14 0.00084 0.00107 0.00012
Br15 -0.00161 -0.00003 0.00035
Br16 0.00025 0.00054 0.00011
Br17 -0.00271 -0.00029 -0.00052
Br18 0.00007 0.00093 -0.00190
Br19 -0.00090 0.00014 0.00008
Br20 -0.00096 0.00281 0.00016
Br21 -0.00144 0.00066 0.00058
Br22 0.00130 0.00235 0.00226
Br23 0.00209 0.00101 0.00067
Br24 0.00131 0.00253 -0.00218
Br25 -0.00009 -0.00199 0.00027
Br26 0.00208 -0.00210 -0.00078
Br27 -0.00165 0.00234 -0.00090
Br28 0.00809 0.00410 -0.00446
Br29 -0.00046 -0.00018 -0.00026
Br30 -0.00004 0.00046 -0.00109
Br31 -0.00107 -0.00027 -0.00147
Br32 -0.00074 0.00004 -0.00149
Br33 0.00041 0.00033 -0.00179
Br34 -0.00069 0.00243 0.00050
Br35 0.00076 0.00046 0.00020
Br36 0.00231 -0.00066 0.00293
Br37 -0.00085 0.00122 0.00080
Br38 -0.00088 0.00088 0.00061
Br39 -0.00192 0.00032 0.00026
Br40 -0.00066 -0.00335 -0.00052
Br41 -0.00062 0.00640 -0.00206
Br42 0.00046 -0.00050 0.00095
La1 -0.00028 -0.00915 0.00084
La2 0.00658 0.01044 -0.00018
La3 0.00039 -0.00664 -0.00722
La4 -0.00202 0.00076 0.00259
Ce1 -0.00256 -0.00176 -0.00794
Ce2 0.00177 0.00408 -0.00010
Pb1 0.00033 -0.00126 -0.00025
Pb2 -0.00020 0.00125 -0.00017
Pb3 -0.00561 -0.04991 -0.00016
Pb4 -0.00187 -0.00056 0.00483
Pb5 0.00226 -0.00236 -0.00084
Pb6 -0.00775 0.00590 -0.00206

Pb3 moved by -0.00008 -0.01500 0.00000
Zn1 -0.00024 -0.01045 -0.00075
Zn2 0.00303 -0.00481 -0.00087
Zn3 -0.00076 -0.00017 -0.00192
Zn4 0.00178 0.00462 -0.01193
Zn5 -0.00261 -0.00135 -0.00219
Zn6 0.00005 -0.00097 0.00052
Br1 -0.00020 0.00359 -0.00236
Br2 0.00070 0.00206 -0.00093
Br3 0.00063 0.00365 -0.00033
Br4 0.00058 0.00134 -0.00245
Br5 0.00225 0.00282 0.00158
Br6 -0.00669 -0.00482 -0.00103
Br7 0.00892 -0.00434 0.00666
Br8 -0.00181 0.00073 0.00229
Br9 -0.00145 -0.00136 0.00027
Br10 -0.00063 0.00212 -0.00022
Br11 -0.00235 -0.02869 -0.01044
Br12 0.00311 0.00066 0.00220
Br13 -0.00094 -0.00080 0.00019
Br14 0.00132 -0.00131 0.00133
Br15 -0.00189 0.00098 -0.00011
Br16 0.00042 0.00083 0.00118
Br17 -0.00219 0.00046 -0.00008
Br18 0.00005 -0.00045 -0.00047
Br19 -0.00131 0.00055 0.00114
Br20 -0.00135 -0.00038 -0.00070
Br21 -0.00001 0.00108 -0.00085
Br22 0.00025 -0.00029 0.00417
Br23 0.00067 0.00249 -0.00064
Br24 0.00136 -0.00198 -0.00134
Br25 -0.00001 -0.00198 -0.00058
Br26 0.00181 -0.00058 -0.00017
Br27 -0.00531 -0.00023 -0.00132
Br28 -0.00572 -0.00346 0.00318
Br29 0.00006 -0.00126 0.00069
Br30 0.00057 0.00179 0.00188
Br31 -0.00130 0.00044 -0.00083
Br32 0.00018 0.00052 -0.00007
Br33 0.00106 0.00152 -0.00006
Br34 -0.00081 0.00207 -0.00098
Br35 -0.00174 -0.00016 -0.00089
Br36 0.00174 0.00242 -0.00066
Br37 -0.00059 -0.00009 0.00119
Br38 0.00158 0.00047 -0.00070
Br39 -0.00097 0.00206 -0.00151
Br40 -0.00103 0.00136 0.00014
Br41 0.00054 -0.00060 0.00015
Br42 0.00030 0.00032 -0.00148
La1 0.00240 0.00554 -0.00105
La2 -0.00874 -0.00782 0.00207
La3 0.00105 0.00264 0.00724
La4 0.00010 0.00071 -0.00179
Ce1 0.00343 -0.00447 0.00837
Ce2 0.00020 -0.00064 0.00030
Pb1 0.00160 -0.00045 0.00119
Pb2 0.00081 -0.00265 -0.00050
Pb3 0.00653 0.04565 0.00315
Pb4 -0.00236 -0.00114 -0.00376
Pb5 0.00042 -0.00153 0.00262
Pb6 0.00352 -0.00627 0.00229

Pb3 moved by 0.00318 0.00567 0.01352
Zn1 -0.00048 -0.00243 -0.00130
Zn2 0.00334 0.00015 -0.00244
Zn3 -0.00035 -0.00181 -0.00142
Zn4 0.00190 -0.00147 0.01646
Zn5 -0.00156 -0.00063 0.00115
Zn6 0.00037 0.00144 0.00217
Br1 0.00147 -0.00419 0.00359
Br2 -0.00079 -0.00118 0.00130
Br3 0.00117 -0.00109 -0.00070
Br4 0.00079 0.00105 -0.00012
Br5 0.00224 0.00018 0.00099
Br6 -0.00058 0.00357 -0.00059
Br7 0.01193 -0.00412 0.01061
Br8 -0.00165 0.00077 0.00255
Br9 -0.00048 0.00242 0.00694
Br10 -0.00036 0.00089 -0.00069
Br11 0.00337 0.02802 0.01856
Br12 0.00309 -0.00598 -0.00305
Br13 -0.00091 -0.00109 0.00148
Br14 0.00169 0.00018 0.00176
Br15 -0.00173 0.00027 -0.00006
Br16 0.00052 0.00072 -0.00150
Br17 -0.00264 -0.00069 -0.00064
Br18 -0.00086 0.00051 -0.00440
Br19 -0.00078 0.00007 0.00020
Br20 -0.00111 0.00147 -0.00004
Br21 -0.00028 0.00137 -0.00079
Br22 0.00106 0.00175 0.00038
Br23 0.00077 0.00250 0.00007
Br24 0.00249 0.00194 -0.00237
Br25 -0.00014 -0.00227 -0.00174
Br26 0.00215 -0.00282 -0.00121
Br27 -0.00501 0.00194 -0.00125
Br28 -0.00379 -0.00229 0.00905
Br29 -0.00049 -0.00028 -0.00061
Br30 0.00016 -0.00008 0.00072
Br31 -0.00057 -0.00078 -0.00208
Br32 -0.00102 -0.00001 0.00121
Br33 -0.00024 -0.00053 -0.00296
Br34 -0.00070 0.00269 -0.00187
Br35 -0.00229 0.00116 -0.00179
Br36 0.00191 0.00113 0.00090
Br37 0.00030 0.00072 -0.00073
Br38 -0.00014 0.00187 0.00144
Br39 -0.00122 0.00185 -0.00100
Br40 -0.00100 -0.00184 0.00003
Br41 -0.00106 0.00581 -0.00313
Br42 0.00017 0.00061 -0.00246
La1 0.01072 -0.00327 -0.00826
La2 0.00178 0.00439 -0.00700
La3 0.00040 -0.00771 0.00581
La4 -0.00618 0.00397 0.00418
Ce1 0.00029 -0.00691 0.00559
Ce2 0.00253 0.00303 0.00295
Pb1 0.00224 -0.00237 0.00224
Pb2 -0.00114 0.00003 0.00227
Pb3 -0.01602 -0.02290 -0.05194
Pb4 0.00007 0.00269 0.00589
Pb5 0.00202 -0.00287 0.00252
Pb6 -0.00538 0.00041 -0.00488

Pb3 moved by -0.00318 -0.00567 -0.01352
Zn1 -0.00302 0.00085 0.00047
Zn2 0.00064 -0.00143 -0.00030
Zn3 -0.00057 -0.00165 -0.00055
Zn4 0.00179 0.00139 -0.01364
Zn5 -0.00326 -0.00159 -0.00437
Zn6 0.00064 0.00029 -0.00178
Br1 -0.00090 0.00316 -0.00316
Br2 0.00082 0.00182 -0.00074
Br3 0.00225 0.00069 -0.00188
Br4 -0.00002 -0.00138 -0.00171
Br5 0.00025 -0.00150 -0.00087
Br6 0.00065 -0.00138 -0.00175
Br7 -0.01106 0.00602 -0.01074
Br8 0.00020 0.00144 0.00059
Br9 -0.00061 -0.00079 -0.00365
Br10 -0.00062 0.00101 0.00131
Br11 -0.00275 -0.02954 -0.01668
Br12 0.00318 0.00070 0.00207
Br13 -0.00064 -0.00122 0.00016
Br14 0.00046 -0.00044 -0.00031
Br15 -0.00177 0.00068 0.00031
Br16 0.00015 0.00065 0.00281
Br17 -0.00227 0.00086 0.00004
Br18 0.00100 -0.00005 0.00206
Br19 -0.00144 0.00062 0.00103
Br20 -0.00119 0.00096 -0.00050
Br21 -0.00117 0.00038 0.00052
Br22 0.00050 0.00032 0.00605
Br23 0.00197 0.00101 -0.00003
Br24 0.00022 -0.00148 -0.00129
Br25 0.00003 -0.00170 0.00142
Br26 0.00174 0.00017 0.00027
Br27 -0.00194 0.00013 -0.00098
Br28 0.00624 0.00289 -0.01051
Br29 0.00010 -0.00116 0.00104
Br30 0.00036 0.00236 0.00005
Br31 -0.00180 0.00096 -0.00022
Br32 0.00046 0.00059 -0.00279
Br33 0.00172 0.00239 0.00112
Br34 -0.00079 0.00181 0.00139
Br35 0.00132 -0.00089 0.00111
Br36 0.00214 0.00065 0.00132
Br37 -0.00174 0.00041 0.00274
Br38 0.00085 -0.00050 -0.00154
Br39 -0.00167 0.00053 -0.00027
Br40 -0.00069 -0.00016 -0.00041
Br41 0.00099 0.00000 0.00122
Br42 0.00059 -0.00079 0.00193
La1 -0.00861 -0.00026 0.00810
La2 -0.00377 -0.00179 0.00889
La3 0.00107 0.00389 -0.00574
La4 0.00436 -0.00256 -0.00343
Ce1 0.00057 0.00065 -0.00518
Ce2 -0.00057 0.00040 -0.00279
Pb1 -0.00033 0.00068 -0.00129
Pb2 0.00176 -0.00143 -0.00297
Pb3 0.01682 0.01861 0.05459
Pb4 -0.00434 -0.00447 -0.00487
Pb5 0.00067 -0.00102 -0.00074
Pb6 0.00105 -0.00076 0.00506

Pb4 moved by 0.01500 0.00001 -0.00003
Zn1 -0.00320 -0.00044 0.00075
Zn2 0.00246 -0.00035 -0.00186
Zn3 -0.00001 -0.00164 -0.00142
Zn4 0.00183 0.00024 0.00182
Zn5 -0.00169 0.00077 0.00025
Zn6 -0.00022 -0.00723 -0.00365
Br1 0.00151 0.00025 -0.00082
Br2 -0.00001 0.00031 0.00115
Br3 0.00304 -0.00142 -0.00095
Br4 0.00062 -0.00031 -0.00016
Br5 0.00093 -0.00062 -0.00111
Br6 0.00045 0.00034 -0.00185
Br7 -0.00021 0.00092 0.00000
Br8 -0.00090 0.00109 0.00194
Br9 0.00121 0.00003 -0.00071
Br10 0.00036 0.00118 -0.00051
Br11 0.00020 -0.00201 -0.00037
Br12 0.00369 -0.00251 -0.00075
Br13 -0.00073 -0.00095 0.00158
Br14 -0.00045 0.00012 0.00159
Br15 -0.00259 0.00048 0.00043
Br16 -0.00133 0.00006 0.00050
Br17 -0.00281 0.00044 0.00009
Br18 0.00284 -0.00006 -0.00061
Br19 -0.00126 0.00027 0.00065
Br20 -0.00127 0.00116 0.00031
Br21 -0.00124 0.00091 -0.00008
Br22 0.00094 0.00109 0.00324
Br23 0.00181 0.00142 0.00007
Br24 0.00318 0.00078 0.00107
Br25 0.00010 -0.00095 0.00207
Br26 0.00273 -0.00122 0.00214
Br27 -0.00362 0.00139 -0.00105
Br28 0.00194 0.00069 -0.00072
Br29 0.01180 -0.00696 0.01010
Br30 0.00906 0.01377 -0.00233
Br31 -0.00402 -0.00048 -0.00035
Br32 -0.00183 -0.00017 -0.00039
Br33 0.00448 0.00400 0.00141
Br34 -0.00060 0.00276 -0.00070
Br35 0.00278 0.00007 -0.00068
Br36 0.00294 0.00189 0.00039
Br37 -0.00393 0.00172 0.00166
Br38 -0.00041 0.00076 0.00068
Br39 -0.00229 0.00206 -0.00060
Br40 -0.00151 -0.00114 0.00011
Br41 0.00013 0.00263 -0.00119
Br42 0.00034 -0.00123 0.00082
La1 0.00330 -0.00254 -0.00200
La2 -0.00339 0.00097 -0.00544
La3 0.00096 0.00366 -0.00049
La4 0.02184 0.00623 -0.00430
Ce1 0.00050 -0.00318 0.00044
Ce2 -0.00170 0.00216 -0.00497
Pb1 0.00093 -0.00652 -0.00073
Pb2 0.00189 -0.00100 0.00072
Pb3 -0.00202 -0.00125 0.00503
Pb4 -0.04879 -0.01057 0.00005
Pb5 0.00183 -0.00246 -0.00062
Pb6 -0.00060 0.00055 0.00036

Pb4 moved by -0.01500 -0.00001 0.00003
Zn1 -0.00034 -0.00108 -0.00156
Zn2 0.00150 -0.00089 -0.00089
Zn3 -0.00091 -0.00180 -0.00053
Zn4 0.00187 -0.00038 0.00094
Zn5 -0.00299 -0.00296 -0.00350
Zn6 0.00121 0.00886 0.00397
Br1 -0.00090 -0.00124 0.00128
Br2 0.00004 0.00034 -0.00059
Br3 0.00040 0.00101 -0.00164
Br4 0.00016 -0.00001 -0.00165
Br5 0.00155 -0.00071 0.00122
Br6 -0.00033 0.00184 -0.00047
Br7 0.00058 0.00116 -0.00017
Br8 -0.00054 0.00112 0.00119
Br9 -0.00218 0.00174 0.00422
Br10 -0.00135 0.00072 0.00113
Br11 0.00030 -0.00135 0.00071
Br12 0.00258 -0.00277 -0.00025
Br13 -0.00082 -0.00138 0.00006
Br14 0.00260 -0.00039 -0.00014
Br15 -0.00092 0.00048 -0.00018
Br16 0.00199 0.00130 0.00081
Br17 -0.00210 -0.00027 -0.00069
Br18 -0.00269 0.00056 -0.00177
Br19 -0.00096 0.00042 0.00058
Br20 -0.00104 0.00126 -0.00086
Br21 -0.00021 0.00084 -0.00020
Br22 0.00060 0.00097 0.00318
Br23 0.00093 0.00209 -0.00003
Br24 -0.00035 -0.00014 -0.00443
Br25 -0.00021 -0.00301 -0.00235
Br26 0.00152 -0.00160 -0.00307
Br27 -0.00333 0.00067 -0.00116
Br28 0.00066 0.00011 -0.00096
Br29 -0.01367 0.00616 -0.01030
Br30 -0.00858 -0.01180 0.00341
Br31 0.00162 0.00068 -0.00192
Br32 0.00127 0.00074 -0.00120
Br33 -0.00306 -0.00216 -0.00324
Br34 -0.00090 0.00171 0.00022
Br35 -0.00376 0.00023 -0.00003
Br36 0.00112 -0.00009 0.00185
Br37 0.00247 -0.00059 0.00035
Br38 0.00108 0.00062 -0.00076
Br39 -0.00061 0.00033 -0.00066
Br40 -0.00020 -0.00087 -0.00048
Br41 -0.00020 0.00314 -0.00072
Br42 0.00042 0.00105 -0.00135
La1 -0.00103 -0.00103 0.00175
La2 0.00135 0.00164 0.00713
La3 0.00046 -0.00754 0.00052
La4 -0.02364 -0.00473 0.00503
Ce1 0.00044 -0.00306 0.00004
Ce2 0.00368 0.00122 0.00512
Pb1 0.00102 0.00486 0.00167
Pb2 -0.00127 -0.00040 -0.00141
Pb3 0.00310 -0.00175 -0.00084
Pb4 0.04548 0.00849 0.00137
Pb5 0.00085 -0.00144 0.00241
Pb6 -0.00374 -0.00092 -0.00016

Pb4 moved by 0.00008 0.01500 0.00000
Zn1 -0.00332 0.00196 -0.00066
Zn2 0.00197 0.00129 -0.00125
Zn3 -0.00025 -0.00166 -0.00103
Zn4 0.00196 -0.00144 0.00367
Zn5 0.00569 0.00455 0.00065
Zn6 -0.00065 0.00524 0.00127
Br1 0.00205 0.00047 0.00089
Br2 0.00000 0.00035 0.00188
Br3 0.00279 -0.00186 -0.00051
Br4 0.00074 -0.00069 0.00113
Br5 0.00139 -0.00094 0.00052
Br6 0.00015 -0.00067 -0.00201
Br7 0.00009 0.00151 -0.00051
Br8 -0.00079 0.00067 0.00152
Br9 -0.00046 0.00391 0.00155
Br10 0.00012 -0.00015 0.00103
Br11 0.00023 -0.00197 -0.00069
Br12 0.00319 -0.00082 -0.00064
Br13 -0.00048 -0.00297 -0.00066
Br14 0.00055 -0.00064 -0.00007
Br15 -0.00240 0.00001 0.00085
Br16 0.00070 0.00150 0.00135
Br17 -0.00271 0.00073 0.00025
Br18 0.00209 -0.00061 0.00089
Br19 -0.00103 0.00057 0.00102
Br20 -0.00130 0.00116 -0.00067
Br21 -0.00084 0.00051 0.00003
Br22 0.00007 0.00035 0.00138
Br23 0.00150 0.00099 0.00058
Br24 0.00093 0.00129 -0.00079
Br25 0.00014 -0.00314 -0.00145
Br26 0.00150 0.00323 -0.00102
Br27 -0.00324 0.00052 -0.00122
Br28 0.00125 0.00113 -0.00193
Br29 -0.00312 0.00489 -0.00483
Br30 0.01352 0.03089 -0.00485
Br31 -0.00280 0.00157 -0.00108
Br32 -0.00047 0.00182 -0.00141
Br33 -0.00068 0.01600 0.01755
Br34 -0.00121 -0.00088 -0.00008
Br35 0.00061 -0.00363 0.00137
Br36 0.00241 -0.00109 0.00116
Br37 -0.00133 0.00036 0.00148
Br38 -0.00017 0.00174 -0.00006
Br39 -0.00129 -0.00105 -0.00046
Br40 -0.00185 -0.00227 0.00049
Br41 -0.00007 0.00182 -0.00184
Br42 0.00023 -0.00199 0.00129
La1 -0.00061 -0.00190 0.00214
La2 -0.00169 -0.00473 -0.01243
La3 0.00587 0.00757 0.00014
La4 -0.00530 -0.00975 0.00207
Ce1 0.00059 -0.00119 0.00053
Ce2 -0.00152 0.00238 -0.00822
Pb1 -0.00263 0.00521 -0.00062
Pb2 0.00104 -0.00088 -0.00267
Pb3 0.00108 -0.00122 0.00582
Pb4 -0.01146 -0.05775 -0.00066
Pb5 0.00170 0.00001 0.00082
Pb6 -0.00246 -0.00032 -0.00102

Pb4 moved by -0.00008 -0.01500 0.00000
Zn1 -0.00018 -0.00348 -0.00015
Zn2 0.00199 -0.00253 -0.00149
Zn3 -0.00066 -0.00178 -0.00092
Zn4 0.00173 0.00131 -0.00092
Zn5 -0.01049 -0.00676 -0.00389
Zn6 0.00170 -0.00346 -0.00088
Br1 -0.00147 -0.00149 -0.00043
Br2 0.00003 0.00030 -0.00133
Br3 0.00064 0.00146 -0.00208
Br4 0.00003 0.00037 -0.00297
Br5 0.00109 -0.00040 -0.00040
Br6 -0.00005 0.00287 -0.00031
Br7 0.00027 0.00058 0.00034
Br8 -0.00064 0.00155 0.00161
Br9 -0.00051 -0.00218 0.00191
Br10 -0.00110 0.00205 -0.00041
Br11 0.00027 -0.00138 0.00103
Br12 0.00308 -0.00448 -0.00036
Br13 -0.00106 0.00065 0.00232
Br14 0.00161 0.00039 0.00154
Br15 -0.00111 0.00094 -0.00061
Br16 -0.00004 -0.00013 -0.00007
Br17 -0.00220 -0.00055 -0.00084
Br18 -0.00187 0.00118 -0.00338
Br19 -0.00119 0.00012 0.00020
Br20 -0.00101 0.00127 0.00012
Br21 -0.00061 0.00124 -0.00030
Br22 0.00148 0.00171 0.00505
Br23 0.00124 0.00252 -0.00055
Br24 0.00177 -0.00068 -0.00263
Br25 -0.00025 -0.00083 0.00113
Br26 0.00253 -0.00602 0.00006
Br27 -0.00369 0.00154 -0.00101
Br28 0.00134 -0.00033 0.00024
Br29 0.00242 -0.00626 0.00515
Br30 -0.01375 -0.02996 0.00665
Br31 0.00045 -0.00140 -0.00121
Br32 -0.00008 -0.00125 -0.00015
Br33 0.00195 -0.01471 -0.02032
Br34 -0.00029 0.00535 -0.00040
Br35 -0.00159 0.00388 -0.00203
Br36 0.00161 0.00286 0.00109
Br37 -0.00013 0.00079 0.00051
Br38 0.00086 -0.00036 -0.00002
Br39 -0.00161 0.00342 -0.00080
Br40 0.00016 0.00027 -0.00087
Br41 0.00000 0.00396 -0.00007
Br42 0.00053 0.00182 -0.00181
La1 0.00285 -0.00167 -0.00241
La2 -0.00029 0.00737 0.01426
La3 -0.00429 -0.01149 -0.00012
La4 0.00347 0.01122 -0.00131
Ce1 0.00033 -0.00506 -0.00006
Ce2 0.00350 0.00102 0.00839
Pb1 0.00447 -0.00694 0.00151
Pb2 -0.00042 -0.00053 0.00201
Pb3 0.00002 -0.00180 -0.00167
Pb4 0.00809 0.05784 0.00185
Pb5 0.00098 -0.00390 0.00099
Pb6 -0.00189 -0.00004 0.00120

Pb4 moved by 0.00318 0.00567 0.01352
Zn1 -0.00174 -0.00056 -0.00169
Zn2 0.00095 -0.00020 -0.00192
Zn3 -0.00107 -0.00097 0.00085
Zn4 0.00210 -0.00035 0.00612
Zn5 0.01113 0.00703 -0.00090
Zn6 -0.00037 0.00130 -0.00159
Br1 -0.00160 0.00069 -0.00151
Br2 0.00026 0.00084 -0.00153
Br3 0.00133 0.00038 -0.00105
Br4 0.00005 0.00021 -0.00300
Br5 0.00114 -0.00059 0.00039
Br6 0.00016 -0.00011 -0.00052
Br7 -0.00012 0.00144 -0.00095
Br8 -0.00036 0.00074 0.00069
Br9 0.00016 0.00323 0.00324
Br10 -0.00073 0.00114 -0.00002
Br11 0.00021 -0.00280 -0.00271
Br12 0.00279 -0.00169 -0.00165
Br13 -0.00033 -0.00052 0.00228
Br14 0.00031 -0.00081 0.00320
Br15 -0.00169 0.00087 -0.00044
Br16 0.00044 0.00122 0.00077
Br17 -0.00176 -0.00017 -0.00116
Br18 -0.00126 -0.00013 0.00409
Br19 -0.00125 0.00006 -0.00007
Br20 -0.00115 0.00085 -0.00181
Br21 -0.00096 0.00067 -0.00041
Br22 -0.00039 -0.00021 0.00060
Br23 0.00154 0.00162 -0.00086
Br24 0.00163 0.00092 0.00282
Br25 0.00037 -0.00265 -0.00031
Br26 0.00094 0.00106 0.00081
Br27 -0.00277 -0.00063 -0.00110
Br28 0.00047 0.00085 -0.00440
Br29 0.00720 -0.00373 0.00669
Br30 0.00112 0.00236 0.00234
Br31 -0.00455 0.00053 0.00062
Br32 0.00057 0.00084 0.00064
Br33 -0.00285 0.02187 0.02945
Br34 -0.00178 -0.00207 -0.00022
Br35 0.00068 -0.00164 0.00194
Br36 0.00203 0.00056 0.00212
Br37 -0.00128 0.00138 0.00208
Br38 0.00141 0.00099 -0.00180
Br39 -0.00157 0.00059 -0.00029
Br40 -0.00056 -0.00022 -0.00020
Br41 -0.00024 0.00153 -0.00247
Br42 0.00078 0.00042 0.00004
La1 -0.00543 0.00132 0.00315
La2 -0.00157 -0.00486 0.00769
La3 0.00165 0.00037 -0.00656
La4 0.00588 -0.00168 -0.00565
Ce1 0.00156 -0.00148 0.00440
Ce2 0.00065 -0.00027 0.00422
Pb1 -0.00045 -0.00174 -0.00432
Pb2 0.00115 -0.00181 0.00097
Pb3 0.00355 0.00254 0.00711
Pb4 -0.01615 -0.02515 -0.05323
Pb5 0.00076 -0.00117 0.00330
Pb6 -0.00099 -0.00221 0.00172

Pb4 moved by -0.00318 -0.00567 -0.01352
Zn1 -0.00179 -0.00095 0.00085
Zn2 0.00301 -0.00103 -0.00085
Zn3 0.00015 -0.00247 -0.00280
Zn4 0.00159 0.00022 -0.00338
Zn5 -0.01603 -0.00932 -0.00234
Zn6 0.00140 0.00050 0.00202
Br1 0.00217 -0.00167 0.00195
Br2 -0.00023 -0.00019 0.00207
Br3 0.00210 -0.00079 -0.00152
Br4 0.00072 -0.00053 0.00117
Br5 0.00135 -0.00074 -0.00026
Br6 -0.00005 0.00229 -0.00178
Br7 0.00048 0.00065 0.00078
Br8 -0.00107 0.00147 0.00244
Br9 -0.00124 -0.00135 0.00051
Br10 -0.00025 0.00077 0.00062
Br11 0.00030 -0.00055 0.00305
Br12 0.00348 -0.00363 0.00066
Br13 -0.00122 -0.00179 -0.00061
Br14 0.00185 0.00055 -0.00172
Br15 -0.00181 0.00009 0.00068
Br16 0.00023 0.00015 0.00050
Br17 -0.00314 0.00033 0.00057
Br18 0.00143 0.00068 -0.00652
Br19 -0.00098 0.00063 0.00129
Br20 -0.00116 0.00157 0.00125
Br21 -0.00049 0.00108 0.00014
Br22 0.00194 0.00227 0.00583
Br23 0.00120 0.00189 0.00089
Br24 0.00113 -0.00029 -0.00618
Br25 -0.00048 -0.00132 -0.00003
Br26 0.00297 -0.00374 -0.00178
Br27 -0.00416 0.00267 -0.00111
Br28 0.00212 -0.00005 0.00269
Br29 -0.00781 0.00240 -0.00625
Br30 -0.00054 0.00003 -0.00152
Br31 0.00222 -0.00036 -0.00294
Br32 -0.00111 -0.00026 -0.00218
Br33 0.00400 -0.02184 -0.03345
Br34 0.00030 0.00658 -0.00026
Br35 -0.00166 0.00193 -0.00262
Br36 0.00202 0.00120 0.00012
Br37 -0.00017 -0.00023 -0.00008
Br38 -0.00072 0.00040 0.00171
Br39 -0.00132 0.00179 -0.00097
Br40 -0.00115 -0.00178 -0.00017
Br41 0.00017 0.00424 0.00056
Br42 -0.00002 -0.00059 -0.00058
La1 0.00757 -0.00485 -0.00338
La2 -0.00046 0.00735 -0.00593
La3 -0.00021 -0.00430 0.00659
La4 -0.00773 0.00311 0.00638
Ce1 -0.00065 -0.00478 -0.00390
Ce2 0.00134 0.00370 -0.00400
Pb1 0.00236 0.00000 0.00526
Pb2 -0.00055 0.00040 -0.00162
Pb3 -0.00239 -0.00549 -0.00293
Pb4 0.01240 0.02482 0.05610
Pb5 0.00192 -0.00272 -0.00148
Pb6 -0.00333 0.00182 -0.00155

Pb5 moved by 0.01500 0.00001 -0.00003
Zn1 -0.00174 -0.00083 -0.00081
Zn2 0.00223 -0.00046 -0.00179
Zn3 -0.00230 0.00262 -0.00026
Zn4 0.00710 -0.00496 0.00192
Zn5 -0.00162 -0.00075 -0.00151
Zn6 0.00016 0.00053 0.00098
Br1 -0.00033 -0.00060 0.00018
Br2 0.00044 -0.00057 -0.00079
Br3 0.00137 0.00011 -0.00099
Br4 -0.00138 0.00019 0.00011
Br5 0.00110 -0.00102 -0.00037
Br6 0.00009 0.00120 -0.00041
Br7 0.00105 0.00166 -0.00104
Br8 -0.00021 0.00025 0.00271
Br9 -0.00109 0.00083 0.00221
Br10 -0.00379 0.00212 0.00100
Br11 -0.00041 -0.00133 -0.00136
Br12 0.00225 -0.00254 -0.00046
Br13 -0.00081 -0.00117 0.00104
Br14 0.00124 -0.00021 0.00111
Br15 0.00212 -0.00046 -0.00024
Br16 0.00067 0.00125 0.00014
Br17 -0.00123 -0.00075 -0.00099
Br18 -0.00007 -0.00140 -0.00039
Br19 -0.00138 -0.00046 0.00055
Br20 0.00297 0.00314 -0.00149
Br21 0.02069 -0.00847 0.01696
Br22 -0.00282 0.00023 0.00447
Br23 0.00360 0.00379 0.00366
Br24 0.00165 -0.00041 -0.00149
Br25 0.00142 0.00057 0.00092
Br26 0.00198 -0.00152 -0.00076
Br27 -0.00390 0.00084 -0.00078
Br28 -0.00007 -0.00030 0.00016
Br29 -0.00052 -0.00069 0.00025
Br30 0.00007 0.00100 0.00097
Br31 -0.00124 0.00010 -0.00113
Br32 0.00034 0.00058 -0.00043
Br33 0.00061 0.00096 -0.00065
Br34 -0.00241 0.00165 -0.00081
Br35 -0.00181 0.00001 0.00009
Br36 0.00253 0.00138 0.00148
Br37 0.00035 0.00072 0.00006
Br38 0.00163 -0.00017 -0.00148
Br39 0.00004 0.00167 -0.00097
Br40 -0.00060 -0.00084 -0.00007
Br41 -0.00489 0.00511 -0.00181
Br42 0.00892 0.00296 -0.00474
La1 -0.00093 -0.00151 -0.00372
La2 0.00106 0.00046 -0.00101
La3 -0.00329 -0.00009 -0.00688
La4 -0.00110 0.00065 0.00058
Ce1 0.02526 0.00043 -0.00693
Ce2 0.00067 0.00860 -0.00004
Pb1 0.00262 -0.00150 0.00176
Pb2 0.00026 -0.00426 -0.00035
Pb3 0.00220 -0.00059 0.00203
Pb4 -0.00161 -0.00050 -0.00038
Pb5 -0.05238 -0.00757 -0.00174
Pb6 -0.00473 0.00032 0.00370

Pb5 moved by -0.01500 -0.00001 0.00003
Zn1 -0.00178 -0.00070 -0.00003
Zn2 0.00173 -0.00079 -0.00096
Zn3 0.00140 -0.00611 -0.00168
Zn4 -0.00347 0.00494 0.00079
Zn5 -0.00319 -0.00145 -0.00166
Zn6 0.00086 0.00127 -0.00072
Br1 0.00091 -0.00040 0.00028
Br2 -0.00041 0.00123 0.00136
Br3 0.00205 -0.00051 -0.00160
Br4 0.00218 -0.00049 -0.00193
Br5 0.00139 -0.00031 0.00049
Br6 0.00003 0.00099 -0.00189
Br7 -0.00071 0.00042 0.00088
Br8 -0.00123 0.00196 0.00041
Br9 0.00017 0.00091 0.00118
Br10 0.00283 -0.00023 -0.00042
Br11 0.00093 -0.00203 0.00173
Br12 0.00402 -0.00279 -0.00054
Br13 -0.00074 -0.00114 0.00062
Br14 0.00092 -0.00004 0.00035
Br15 -0.00562 0.00140 0.00050
Br16 0.00001 0.00013 0.00114
Br17 -0.00368 0.00091 0.00040
Br18 0.00019 0.00187 -0.00197
Br19 -0.00082 0.00117 0.00068
Br20 -0.00526 -0.00057 0.00082
Br21 -0.02002 0.00955 -0.01633
Br22 0.00439 0.00181 0.00193
Br23 -0.00114 -0.00048 -0.00376
Br24 0.00098 0.00097 -0.00195
Br25 -0.00155 -0.00464 -0.00118
Br26 0.00191 -0.00111 -0.00016
Br27 -0.00304 0.00122 -0.00145
Br28 0.00267 0.00109 -0.00181
Br29 0.00012 -0.00074 0.00018
Br30 0.00044 0.00127 -0.00019
Br31 -0.00112 0.00008 -0.00118
Br32 -0.00090 -0.00001 -0.00112
Br33 0.00086 0.00088 -0.00121
Br34 0.00092 0.00286 0.00030
Br35 0.00082 0.00028 -0.00079
Br36 0.00151 0.00038 0.00079
Br37 -0.00178 0.00042 0.00192
Br38 -0.00091 0.00152 0.00132
Br39 -0.00291 0.00068 -0.00029
Br40 -0.00109 -0.00116 -0.00032
Br41 0.00481 0.00066 -0.00006
Br42 -0.00829 -0.00336 0.00450
La1 0.00317 -0.00204 0.00353
La2 -0.00309 0.00217 0.00282
La3 0.00473 -0.00384 0.00694
La4 -0.00080 0.00078 0.00020
Ce1 -0.02447 -0.00671 0.00749
Ce2 0.00131 -0.00516 0.00024
Pb1 -0.00070 -0.00022 -0.00080
Pb2 0.00031 0.00281 -0.00033
Pb3 -0.00109 -0.00241 0.00208
Pb4 -0.00261 -0.00122 0.00145
Pb5 0.05342 0.00470 0.00254
Pb6 0.00042 -0.00069 -0.00356

Pb5 moved by 0.00008 0.01500 0.00000
Zn1 -0.00156 -0.00050 0.00015
Zn2 0.00245 0.00122 -0.00172
Zn3 -0.00198 0.00797 -0.00067
Zn4 0.00081 0.00410 0.00090
Zn5 -0.00211 -0.00269 -0.00067
Zn6 0.00054 -0.00385 0.01352
Br1 0.00003 0.00003 -0.00024
Br2 -0.00030 -0.00036 -0.00117
Br3 0.00183 -0.00056 -0.00161
Br4 -0.00010 -0.00042 -0.00161
Br5 0.00092 -0.00127 -0.00080
Br6 0.00011 0.00126 -0.00043
Br7 0.00143 0.00136 0.00046
Br8 -0.00044 -0.00043 0.00336
Br9 -0.00060 0.00152 0.00150
Br10 -0.00171 0.00114 0.00097
Br11 0.00042 -0.00203 0.00080
Br12 0.00333 -0.00497 -0.00081
Br13 -0.00082 -0.00116 0.00126
Br14 0.00116 -0.00053 0.00194
Br15 -0.00132 -0.00375 0.00255
Br16 -0.00033 -0.00106 0.00182
Br17 -0.00137 -0.00376 -0.00127
Br18 -0.00013 -0.00129 0.00032
Br19 -0.00214 -0.00310 -0.00089
Br20 0.00584 0.00764 -0.00071
Br21 -0.00889 0.00621 -0.00668
Br22 0.00191 0.00140 0.00247
Br23 0.00222 0.00390 0.00134
Br24 0.00145 -0.00089 -0.00120
Br25 0.00275 0.02620 0.01168
Br26 0.00196 -0.00464 -0.00318
Br27 -0.00395 0.00016 -0.00022
Br28 0.00108 0.00159 -0.00146
Br29 -0.00006 -0.00123 0.00045
Br30 0.00017 0.00099 -0.00015
Br31 -0.00144 -0.00027 -0.00137
Br32 -0.00027 0.00099 -0.00151
Br33 0.00095 0.00072 -0.00145
Br34 -0.00053 0.00386 0.00020
Br35 -0.00122 -0.00006 0.00035
Br36 0.00254 0.00220 0.00017
Br37 0.00000 -0.00018 0.00165
Br38 0.00031 0.00297 -0.00041
Br39 -0.00202 0.00474 -0.00176
Br40 -0.00071 -0.00177 -0.00050
Br41 0.00172 0.00422 -0.00074
Br42 0.00735 0.00381 -0.00415
La1 0.00078 -0.00647 -0.00735
La2 -0.00207 0.00136 0.00311
La3 -0.00225 -0.00064 -0.00814
La4 -0.00013 0.00309 0.00019
Ce1 -0.00098 -0.01038 0.00123
Ce2 0.00848 0.01071 -0.00102
Pb1 0.00187 -0.00127 -0.00126
Pb2 -0.00518 0.00529 -0.00239
Pb3 -0.00008 -0.00191 0.00137
Pb4 -0.00263 0.00109 0.00069
Pb5 -0.00516 -0.05045 -0.00133
Pb6 -0.00192 0.00012 0.00442

Pb5 moved by -0.00008 -0.01500 0.00000
Zn1 -0.00196 -0.00103 -0.00098
Zn2 0.00152 -0.00246 -0.00105
Zn3 0.00106 -0.01137 -0.00132
Zn4 0.00288 -0.00423 0.00184
Zn5 -0.00270 0.00047 -0.00254
Zn6 0.00048 0.00560 -0.01306
Br1 0.00056 -0.00104 0.00071
Br2 0.00034 0.00099 0.00175
Br3 0.00159 0.00015 -0.00098
Br4 0.00086 0.00008 -0.00022
Br5 0.00157 -0.00007 0.00092
Br6 0.00001 0.00094 -0.00187
Br7 -0.00106 0.00074 -0.00062
Br8 -0.00100 0.00264 -0.00021
Br9 -0.00034 0.00022 0.00189
Br10 0.00074 0.00074 -0.00036
Br11 0.00009 -0.00132 -0.00045
Br12 0.00294 -0.00031 -0.00018
Br13 -0.00073 -0.00116 0.00041
Br14 0.00100 0.00027 -0.00046
Br15 -0.00215 0.00455 -0.00237
Br16 0.00101 0.00243 -0.00055
Br17 -0.00351 0.00393 0.00067
Br18 0.00025 0.00174 -0.00269
Br19 -0.00010 0.00379 0.00212
Br20 -0.00787 -0.00471 -0.00016
Br21 0.00769 -0.00438 0.00645
Br22 -0.00036 0.00067 0.00396
Br23 0.00041 -0.00047 -0.00135
Br24 0.00118 0.00143 -0.00224
Br25 -0.00273 -0.02909 -0.01087
Br26 0.00193 0.00198 0.00223
Br27 -0.00300 0.00190 -0.00199
Br28 0.00151 -0.00078 -0.00024
Br29 -0.00034 -0.00021 -0.00002
Br30 0.00034 0.00128 0.00092
Br31 -0.00093 0.00045 -0.00093
Br32 -0.00029 -0.00041 -0.00006
Br33 0.00053 0.00113 -0.00040
Br34 -0.00096 0.00065 -0.00067
Br35 0.00023 0.00035 -0.00104
Br36 0.00150 -0.00042 0.00207
Br37 -0.00143 0.00131 0.00034
Br38 0.00042 -0.00159 0.00024
Br39 -0.00088 -0.00233 0.00049
Br40 -0.00099 -0.00024 0.00012
Br41 -0.00181 0.00162 -0.00116
Br42 -0.00682 -0.00415 0.00403
La1 0.00143 0.00286 0.00704
La2 0.00005 0.00128 -0.00126
La3 0.00367 -0.00328 0.00814
La4 -0.00176 -0.00163 0.00060
Ce1 0.00180 0.00406 -0.00069
Ce2 -0.00667 -0.00729 0.00125
Pb1 0.00006 -0.00044 0.00218
Pb2 0.00590 -0.00670 0.00177
Pb3 0.00119 -0.00110 0.00277
Pb4 -0.00160 -0.00282 0.00038
Pb5 0.00765 0.04529 0.00197
Pb6 -0.00242 -0.00046 -0.00424

Pb5 moved by 0.00318 0.00567 0.01352
Zn1 -0.00091 -0.00030 0.00234
Zn2 0.00184 -0.00006 0.00060
Zn3 0.00082 -0.00340 -0.00187
Zn4 0.00318 0.00070 0.00031
Zn5 -0.00231 -0.00121 -0.00206
Zn6 0.00053 -0.00055 0.01530
Br1 0.00000 -0.00007 -0.00058
Br2 -0.00008 -0.00090 0.00063
Br3 0.00232 -0.00106 -0.00222
Br4 -0.00036 -0.00047 0.00111
Br5 0.00028 -0.00210 -0.00196
Br6 0.00010 0.00155 -0.00278
Br7 -0.00163 0.00207 -0.00153
Br8 -0.00083 0.00136 0.00135
Br9 0.00055 0.00102 -0.00003
Br10 -0.00102 0.00211 0.00186
Br11 0.00012 -0.00161 0.00083
Br12 0.00298 -0.00346 -0.00027
Br13 -0.00085 -0.00143 -0.00075
Br14 0.00086 0.00056 -0.00143
Br15 -0.00069 -0.00317 0.00340
Br16 -0.00047 -0.00083 0.00168
Br17 -0.00300 -0.00079 0.00027
Br18 0.00046 0.00147 -0.00037
Br19 -0.00011 0.00120 0.00154
Br20 -0.00179 0.00375 0.00026
Br21 0.01060 -0.00420 0.01030
Br22 -0.00015 0.00071 0.00420
Br23 0.00133 0.00341 0.00518
Br24 0.00144 0.00025 -0.00273
Br25 0.00312 0.02777 0.01828
Br26 0.00188 -0.00469 -0.00303
Br27 -0.00324 0.00170 -0.00148
Br28 0.00190 0.00068 0.00019
Br29 -0.00017 -0.00093 0.00004
Br30 0.00044 0.00117 -0.00177
Br31 -0.00137 -0.00068 -0.00148
Br32 -0.00122 0.00056 -0.00402
Br33 0.00108 0.00065 -0.00134
Br34 -0.00069 0.00250 0.00003
Br35 -0.00003 0.00064 -0.00101
Br36 0.00230 0.00160 -0.00172
Br37 -0.00133 0.00130 0.00107
Br38 0.00144 0.00242 -0.00049
Br39 -0.00247 0.00412 -0.00282
Br40 -0.00064 -0.00248 -0.00093
Br41 -0.00157 0.00379 -0.00107
Br42 -0.00494 -0.00283 0.00983
La1 0.00078 -0.00753 0.00567
La2 -0.00627 0.00459 0.00472
La3 0.00060 -0.00587 0.00550
La4 0.00063 0.00208 0.00324
Ce1 0.01005 -0.00459 -0.00784
Ce2 0.00371 0.00456 -0.00777
Pb1 0.00163 -0.00177 0.00204
Pb2 -0.00281 -0.00009 -0.00526
Pb3 0.00185 -0.00302 0.00381
Pb4 -0.00356 -0.00011 0.00313
Pb5 -0.01435 -0.02345 -0.05348
Pb6 0.00006 0.00339 0.00538

Pb5 moved by -0.00318 -0.00567 -0.01352
Zn1 -0.00261 -0.00123 -0.00317
Zn2 0.00212 -0.00120 -0.00335
Zn3 -0.00172 -0.00009 -0.00009
Zn4 0.00053 -0.00086 0.00244
Zn5 -0.00250 -0.00101 -0.00116
Zn6 0.00049 0.00235 -0.01482
Br1 0.00059 -0.00094 0.00105
Br2 0.00012 0.00156 -0.00009
Br3 0.00109 0.00067 -0.00037
Br4 0.00114 0.00015 -0.00296
Br5 0.00222 0.00079 0.00209
Br6 0.00002 0.00065 0.00048
Br7 0.00202 -0.00001 0.00138
Br8 -0.00060 0.00087 0.00176
Br9 -0.00149 0.00071 0.00344
Br10 0.00006 -0.00022 -0.00127
Br11 0.00038 -0.00174 -0.00050
Br12 0.00329 -0.00184 -0.00073
Br13 -0.00069 -0.00087 0.00241
Br14 0.00130 -0.00082 0.00292
Br15 -0.00282 0.00410 -0.00319
Br16 0.00114 0.00219 -0.00039
Br17 -0.00191 0.00096 -0.00087
Br18 -0.00034 -0.00102 -0.00199
Br19 -0.00210 -0.00050 -0.00032
Br20 -0.00056 -0.00134 -0.00085
Br21 -0.01155 0.00576 -0.01055
Br22 0.00169 0.00135 0.00224
Br23 0.00128 -0.00001 -0.00525
Br24 0.00119 0.00029 -0.00070
Br25 -0.00311 -0.02992 -0.01707
Br26 0.00201 0.00204 0.00210
Br27 -0.00370 0.00035 -0.00074
Br28 0.00068 0.00011 -0.00190
Br29 -0.00023 -0.00051 0.00039
Br30 0.00007 0.00109 0.00256
Br31 -0.00101 0.00086 -0.00081
Br32 0.00068 0.00001 0.00248
Br33 0.00040 0.00120 -0.00051
Br34 -0.00080 0.00201 -0.00050
Br35 -0.00096 -0.00035 0.00032
Br36 0.00175 0.00018 0.00396
Br37 -0.00010 -0.00017 0.00092
Br38 -0.00067 -0.00113 0.00018
Br39 -0.00043 -0.00171 0.00155
Br40 -0.00105 0.00050 0.00055
Br41 0.00149 0.00201 -0.00084
Br42 0.00555 0.00245 -0.01014
La1 0.00145 0.00409 -0.00593
La2 0.00434 -0.00202 -0.00292
La3 0.00080 0.00193 -0.00552
La4 -0.00253 -0.00062 -0.00248
Ce1 -0.00926 -0.00163 0.00844
Ce2 -0.00174 -0.00114 0.00802
Pb1 0.00031 0.00006 -0.00112
Pb2 0.00343 -0.00131 0.00459
Pb3 -0.00076 0.00004 0.00033
Pb4 -0.00066 -0.00161 -0.00208
Pb5 0.01672 0.01827 0.05380
Pb6 -0.00444 -0.00381 -0.00525

Pb6 moved by 0.01500 0.00001 -0.00003
Zn1 -0.00107 0.00111 0.00144
Zn2 0.00128 -0.00872 -0.00521
Zn3 -0.00190 -0.00140 0.00020
Zn4 0.00232 0.00022 0.00089
Zn5 -0.00196 -0.00103 -0.00207
Zn6 0.00049 0.00117 0.00063
Br1 0.01237 -0.00680 0.01021
Br2 0.00885 0.01295 -0.00238
Br3 -0.00114 -0.00078 -0.00050
Br4 -0.00117 -0.00062 -0.00052
Br5 0.00501 0.00239 0.00236
Br6 0.00020 0.00161 -0.00160
Br7 0.00347 0.00096 -0.00042
Br8 0.00020 0.00211 0.00082
Br9 -0.00369 0.00203 0.00236
Br10 -0.00125 0.00101 0.00102
Br11 0.00029 -0.00147 0.00091
Br12 0.00249 -0.00279 -0.00019
Br13 -0.00063 -0.00011 0.00306
Br14 0.00105 -0.00125 0.00184
Br15 -0.00052 0.00124 -0.00095
Br16 0.00031 0.00066 0.00148
Br17 -0.00110 -0.00116 0.00006
Br18 0.00031 0.00007 -0.00039
Br19 -0.00143 0.00039 -0.00057
Br20 -0.00076 0.00045 -0.00098
Br21 -0.00116 0.00076 -0.00006
Br22 0.00060 0.00101 0.00360
Br23 0.00308 0.00088 -0.00241
Br24 0.00221 0.00051 -0.00256
Br25 -0.00011 -0.00232 -0.00071
Br26 0.00252 -0.00117 -0.00073
Br27 -0.00431 0.00189 -0.00108
Br28 -0.00022 0.00065 0.00000
Br29 -0.00105 -0.00070 0.00051
Br30 -0.00140 0.00051 0.00024
Br31 -0.00156 0.00046 -0.00075
Br32 0.00244 -0.00013 -0.00021
Br33 0.00059 0.00085 -0.00088
Br34 -0.00086 0.00219 0.00034
Br35 -0.00103 0.00019 -0.00029
Br36 0.00219 0.00095 0.00116
Br37 -0.00029 0.00023 0.00106
Br38 0.00216 0.00116 0.00273
Br39 -0.00129 0.00093 -0.00086
Br40 -0.00009 -0.00086 0.00241
Br41 -0.00019 0.00326 -0.00089
Br42 0.00105 0.00022 -0.00014
La1 0.00135 0.00388 -0.00063
La2 0.02181 0.00679 -0.00375
La3 0.00076 -0.00205 0.00019
La4 -0.00365 0.00117 -0.00460
Ce1 0.00268 -0.00389 -0.00162
Ce2 -0.00153 0.00140 -0.00628
Pb1 0.00147 -0.00138 -0.00105
Pb2 0.00189 0.00003 -0.00006
Pb3 0.00052 -0.00711 0.00089
Pb4 -0.00054 -0.00115 0.00157
Pb5 -0.00125 -0.00170 0.00391
Pb6 -0.04883 -0.00972 -0.00055

Pb6 moved by -0.01500 -0.00001 0.00003
Zn1 -0.00232 -0.00261 -0.00230
Zn2 0.00266 0.00735 0.00239
Zn3 0.00095 -0.00204 -0.00215
Zn4 0.00137 -0.00033 0.00185
Zn5 -0.00285 -0.00118 -0.00115
Zn6 0.00054 0.00057 -0.00021
Br1 -0.01327 0.00643 -0.01037
Br2 -0.00886 -0.01259 0.00324
Br3 0.00453 0.00040 -0.00206
Br4 0.00193 0.00030 -0.00134
Br5 -0.00258 -0.00373 -0.00223
Br6 -0.00010 0.00056 -0.00070
Br7 -0.00309 0.00113 0.00025
Br8 -0.00161 0.00012 0.00230
Br9 0.00274 -0.00030 0.00105
Br10 0.00024 0.00090 -0.00040
Br11 0.00020 -0.00189 -0.00058
Br12 0.00377 -0.00252 -0.00080
Br13 -0.00091 -0.00219 -0.00136
Br14 0.00111 0.00099 -0.00035
Br15 -0.00296 -0.00027 0.00119
Br16 0.00036 0.00071 -0.00019
Br17 -0.00379 0.00132 -0.00066
Br18 -0.00018 0.00039 -0.00195
Br19 -0.00079 0.00030 0.00177
Br20 -0.00155 0.00196 0.00042
Br21 -0.00031 0.00099 -0.00022
Br22 0.00095 0.00105 0.00284
Br23 -0.00038 0.00268 0.00255
Br24 0.00042 0.00003 -0.00088
Br25 0.00000 -0.00166 0.00037
Br26 0.00137 -0.00148 -0.00022
Br27 -0.00263 0.00018 -0.00113
Br28 0.00280 0.00013 -0.00170
Br29 0.00065 -0.00074 -0.00008
Br30 0.00191 0.00175 0.00056
Br31 -0.00082 -0.00028 -0.00154
Br32 -0.00297 0.00074 -0.00137
Br33 0.00088 0.00100 -0.00096
Br34 -0.00063 0.00230 -0.00082
Br35 0.00004 0.00011 -0.00041
Br36 0.00185 0.00081 0.00108
Br37 -0.00113 0.00089 0.00094
Br38 -0.00127 0.00031 -0.00273
Br39 -0.00161 0.00143 -0.00042
Br40 -0.00125 -0.00130 -0.00277
Br41 0.00011 0.00253 -0.00100
Br42 -0.00028 -0.00038 -0.00039
La1 0.00083 -0.00738 0.00034
La2 -0.02371 -0.00412 0.00553
La3 0.00070 -0.00187 -0.00013
La4 0.00175 0.00028 0.00535
Ce1 -0.00170 -0.00239 0.00210
Ce2 0.00348 0.00198 0.00632
Pb1 0.00046 -0.00034 0.00197
Pb2 -0.00127 -0.00143 -0.00060
Pb3 0.00061 0.00415 0.00326
Pb4 -0.00368 -0.00057 -0.00052
Pb5 0.00390 -0.00220 -0.00206
Pb6 0.04542 0.00899 0.00109

Pb6 moved by 0.00008 0.01500 0.00000
Zn1 0.00632 0.00486 0.00183
Zn2 0.00083 0.00373 -0.00030
Zn3 -0.00202 0.00101 -0.00121
Zn4 0.00184 0.00187 0.00150
Zn5 -0.00219 -0.00103 -0.00165
Zn6 0.00061 -0.00049 0.00245
Br1 -0.00268 0.00514 -0.00484
Br2 0.01331 0.02991 -0.00485
Br3 0.00012 0.00127 -0.00124
Br4 0.00020 0.00136 -0.00156
Br5 -0.00020 0.01423 0.01836
Br6 -0.00040 -0.00204 -0.00097
Br7 0.00129 -0.00276 0.00169
Br8 -0.00033 -0.00088 0.00159
Br9 -0.00109 0.00067 0.00218
Br10 -0.00093 0.00199 0.00021
Br11 0.00055 -0.00349 -0.00132
Br12 0.00212 -0.00395 0.00022
Br13 -0.00058 -0.00230 -0.00045
Br14 0.00095 -0.00200 0.00229
Br15 0.00003 0.00145 0.00079
Br16 0.00033 0.00071 0.00219
Br17 -0.00137 -0.00159 0.00051
Br18 0.00043 -0.00033 0.00094
Br19 -0.00096 0.00007 0.00106
Br20 -0.00107 -0.00056 -0.00114
Br21 -0.00080 0.00133 -0.00056
Br22 0.00071 0.00059 0.00316
Br23 0.00139 0.00467 -0.00003
Br24 0.00194 -0.00082 -0.00099
Br25 -0.00007 -0.00228 -0.00103
Br26 0.00203 0.00050 -0.00062
Br27 -0.00331 -0.00121 -0.00094
Br28 0.00077 -0.00009 -0.00164
Br29 -0.00085 -0.00117 0.00091
Br30 0.00062 0.00194 0.00111
Br31 -0.00145 0.00073 -0.00061
Br32 0.00163 -0.00061 0.00128
Br33 0.00081 0.00115 -0.00052
Br34 -0.00089 0.00219 -0.00063
Br35 -0.00061 -0.00022 -0.00018
Br36 0.00132 0.00021 -0.00071
Br37 -0.00059 -0.00019 0.00157
Br38 -0.00003 0.00171 0.00088
Br39 -0.00149 0.00013 -0.00151
Br40 -0.00129 0.00353 -0.00071
Br41 0.00020 0.00240 -0.00107
Br42 0.00033 0.00061 -0.00139
La1 0.00629 0.00776 -0.00004
La2 -0.00534 -0.00912 0.00258
La3 0.00086 -0.00001 0.00029
La4 -0.00342 0.00137 -0.00779
Ce1 -0.00132 -0.00321 0.00249
Ce2 0.00015 -0.00416 -0.01328
Pb1 0.00132 0.00107 0.00039
Pb2 0.00000 -0.00087 -0.00142
Pb3 -0.00308 0.00456 0.00098
Pb4 -0.00138 -0.00101 -0.00180
Pb5 0.00183 -0.00167 0.00468
Pb6 -0.01134 -0.05663 -0.00110

Pb6 moved by -0.00008 -0.01500 0.00000
Zn1 -0.00983 -0.00638 -0.00269
Zn2 0.00317 -0.00495 -0.00245
Zn3 0.00111 -0.00445 -0.00072
Zn4 0.00185 -0.00199 0.00125
Zn5 -0.00261 -0.00118 -0.00156
Zn6 0.00041 0.00224 -0.00205
Br1 0.00296 -0.00609 0.00520
Br2 -0.01403 -0.03059 0.00642
Br3 0.00332 -0.00168 -0.00135
Br4 0.00058 -0.00168 -0.00026
Br5 0.00249 -0.01611 -0.01915
Br6 0.00051 0.00422 -0.00133
Br7 -0.00091 0.00480 -0.00181
Br8 -0.00112 0.00309 0.00154
Br9 0.00014 0.00109 0.00122
Br10 -0.00005 -0.00009 0.00039
Br11 -0.00003 0.00013 0.00166
Br12 0.00415 -0.00136 -0.00121
Br13 -0.00097 -0.00002 0.00212
Br14 0.00121 0.00174 -0.00080
Br15 -0.00353 -0.00050 -0.00055
Br16 0.00034 0.00066 -0.00090
Br17 -0.00353 0.00175 -0.00111
Br18 -0.00031 0.00080 -0.00330
Br19 -0.00126 0.00061 0.00016
Br20 -0.00125 0.00299 0.00057
Br21 -0.00065 0.00042 0.00028
Br22 0.00085 0.00148 0.00327
Br23 0.00133 -0.00117 0.00012
Br24 0.00070 0.00137 -0.00245
Br25 -0.00003 -0.00169 0.00070
Br26 0.00187 -0.00317 -0.00032
Br27 -0.00363 0.00326 -0.00128
Br28 0.00182 0.00090 -0.00005
Br29 0.00045 -0.00027 -0.00049
Br30 -0.00010 0.00033 -0.00034
Br31 -0.00093 -0.00055 -0.00168
Br32 -0.00210 0.00128 -0.00297
Br33 0.00066 0.00070 -0.00133
Br34 -0.00060 0.00231 0.00015
Br35 -0.00037 0.00051 -0.00052
Br36 0.00273 0.00156 0.00296
Br37 -0.00085 0.00131 0.00043
Br38 0.00079 -0.00026 -0.00094
Br39 -0.00140 0.00224 0.00024
Br40 -0.00026 -0.00566 0.00031
Br41 -0.00026 0.00340 -0.00083
Br42 0.00043 -0.00079 0.00085
La1 -0.00395 -0.01129 -0.00026
La2 0.00341 0.01175 -0.00077
La3 0.00059 -0.00392 -0.00024
La4 0.00152 0.00009 0.00855
Ce1 0.00224 -0.00306 -0.00200
Ce2 0.00182 0.00762 0.01347
Pb1 0.00061 -0.00277 0.00055
Pb2 0.00060 -0.00052 0.00075
Pb3 0.00410 -0.00758 0.00312
Pb4 -0.00285 -0.00072 0.00288
Pb5 0.00083 -0.00224 -0.00286
Pb6 0.00785 0.05806 0.00141

Pb6 moved by 0.00318 0.00567 0.01352
Zn1 0.01176 0.00736 0.00034
Zn2 0.00111 -0.00016 -0.00311
Zn3 -0.00044 -0.00152 -0.00228
Zn4 0.00082 0.00037 0.00082
Zn5 -0.00300 -0.00035 0.00023
Zn6 0.00074 0.00060 0.00490
Br1 0.00782 -0.00357 0.00683
Br2 0.00092 0.00167 0.00225
Br3 -0.00164 0.00022 0.00044
Br4 0.00124 0.00039 0.00052
Br5 -0.00237 0.02008 0.03026
Br6 -0.00097 -0.00324 -0.00111
Br7 0.00135 -0.00076 0.00222
Br8 -0.00071 0.00077 0.00257
Br9 -0.00103 0.00169 0.00278
Br10 0.00066 0.00126 -0.00150
Br11 0.00070 -0.00104 0.00164
Br12 0.00341 -0.00188 -0.00050
Br13 -0.00037 -0.00182 0.00066
Br14 0.00148 0.00038 0.00101
Br15 -0.00362 0.00167 -0.00162
Br16 0.00057 0.00119 -0.00115
Br17 -0.00284 0.00066 -0.00004
Br18 -0.00027 0.00059 -0.00326
Br19 -0.00121 0.00043 0.00097
Br20 -0.00105 0.00000 0.00037
Br21 -0.00095 0.00127 -0.00098
Br22 0.00112 0.00066 0.00235
Br23 0.00204 0.00394 0.00172
Br24 0.00108 0.00045 -0.00204
Br25 -0.00010 -0.00312 -0.00304
Br26 0.00161 -0.00039 -0.00163
Br27 -0.00358 0.00042 -0.00077
Br28 0.00054 -0.00027 0.00162
Br29 -0.00015 -0.00032 -0.00036
Br30 0.00036 0.00168 0.00049
Br31 -0.00049 -0.00017 -0.00202
Br32 -0.00161 -0.00001 0.00448
Br33 0.00060 0.00063 -0.00162
Br34 -0.00074 0.00191 -0.00176
Br35 -0.00073 -0.00005 -0.00063
Br36 0.00086 -0.00035 -0.00150
Br37 -0.00055 0.00045 0.00009
Br38 0.00063 0.00132 0.00449
Br39 -0.00167 -0.00016 -0.00214
Br40 -0.00188 0.00139 0.00108
Br41 0.00070 0.00122 -0.00095
Br42 -0.00046 0.00034 -0.00386
La1 0.00205 0.00050 -0.00671
La2 0.00582 -0.00110 -0.00512
La3 0.00182 -0.00028 0.00420
La4 -0.00129 -0.00127 0.00455
Ce1 -0.00629 0.00002 0.00344
Ce2 0.00044 -0.00440 0.00677
Pb1 0.00040 -0.00010 0.00289
Pb2 0.00149 -0.00272 0.00124
Pb3 -0.00087 -0.00236 -0.00273
Pb4 -0.00127 -0.00199 0.00188
Pb5 0.00429 0.00213 0.00590
Pb6 -0.01628 -0.02427 -0.05360

Pb6 moved by -0.00318 -0.00567 -0.01352
Zn1 -0.01537 -0.00896 -0.00120
Zn2 0.00286 -0.00104 0.00040
Zn3 -0.00050 -0.00190 0.00032
Zn4 0.00286 -0.00048 0.00191
Zn5 -0.00181 -0.00186 -0.00344
Zn6 0.00028 0.00114 -0.00450
Br1 -0.00745 0.00268 -0.00636
Br2 -0.00083 -0.00090 -0.00165
Br3 0.00510 -0.00063 -0.00305
Br4 -0.00045 -0.00070 -0.00233
Br5 0.00454 -0.02322 -0.03228
Br6 0.00109 0.00546 -0.00120
Br7 -0.00098 0.00285 -0.00237
Br8 -0.00072 0.00143 0.00056
Br9 0.00008 0.00006 0.00063
Br10 -0.00165 0.00066 0.00210
Br11 -0.00019 -0.00231 -0.00128
Br12 0.00285 -0.00342 -0.00049
Br13 -0.00119 -0.00050 0.00099
Br14 0.00068 -0.00063 0.00045
Br15 0.00011 -0.00068 0.00184
Br16 0.00010 0.00018 0.00243
Br17 -0.00206 -0.00050 -0.00055
Br18 0.00040 -0.00013 0.00090
Br19 -0.00101 0.00027 0.00027
Br20 -0.00126 0.00240 -0.00091
Br21 -0.00051 0.00049 0.00070
Br22 0.00043 0.00140 0.00409
Br23 0.00056 -0.00029 -0.00133
Br24 0.00155 0.00010 -0.00141
Br25 -0.00001 -0.00087 0.00270
Br26 0.00228 -0.00229 0.00069
Br27 -0.00335 0.00163 -0.00144
Br28 0.00206 0.00107 -0.00329
Br29 -0.00025 -0.00111 0.00078
Br30 0.00015 0.00059 0.00027
Br31 -0.00188 0.00034 -0.00027
Br32 0.00109 0.00066 -0.00611
Br33 0.00088 0.00121 -0.00024
Br34 -0.00076 0.00259 0.00126
Br35 -0.00025 0.00035 -0.00007
Br36 0.00319 0.00213 0.00375
Br37 -0.00089 0.00069 0.00190
Br38 0.00019 0.00015 -0.00450
Br39 -0.00123 0.00254 0.00086
Br40 0.00021 -0.00341 -0.00148
Br41 -0.00076 0.00454 -0.00094
Br42 0.00121 -0.00050 0.00331
La1 0.00016 -0.00404 0.00642
La2 -0.00777 0.00370 0.00691
La3 -0.00037 -0.00367 -0.00413
La4 -0.00058 0.00273 -0.00374
Ce1 0.00712 -0.00625 -0.00293
Ce2 0.00151 0.00768 -0.00666
Pb1 0.00153 -0.00162 -0.00194
Pb2 -0.00085 0.00129 -0.00192
Pb3 0.00197 -0.00066 0.00686
Pb4 -0.00297 0.00026 -0.00079
Pb5 -0.00157 -0.00598 -0.00405
Pb6 0.01241 0.02529 0.05557
```

### The stretched cell

Its vectors, as rows in Å, are:

```
10.5552  -0.0162   0.0147
 0.0415  12.2308  -0.0163
 3.3879   5.9298  14.2346
```

It returned this stress in GPa, positive in tension:

```
 0.2945  -0.0019   0.0006
-0.0019   0.2963  -0.0020
 0.0006  -0.0020   0.2987
```

So its pressure is -0.2966 GPa from the relaxed cell's 0.0001, at a volume +1.20% from it. The largest force left on an atom is 4.1 meV/Å. Its displaced cells returned these forces in eV/Å, with the shifts in Å:

```
at rest
Zn1 -0.00179 -0.00077 -0.00032
Zn2 0.00197 -0.00070 -0.00127
Zn3 -0.00051 -0.00171 -0.00087
Zn4 0.00178 -0.00011 0.00146
Zn5 -0.00247 -0.00106 -0.00153
Zn6 0.00050 0.00083 0.00027
Br1 0.00040 -0.00044 0.00012
Br2 0.00007 0.00018 0.00025
Br3 0.00183 -0.00029 -0.00132
Br4 0.00035 -0.00024 -0.00087
Br5 0.00132 -0.00062 0.00009
Br6 0.00019 0.00111 -0.00106
Br7 0.00013 0.00095 -0.00001
Br8 -0.00084 0.00112 0.00144
Br9 -0.00046 0.00081 0.00160
Br10 -0.00066 0.00099 0.00036
Br11 0.00030 -0.00157 0.00002
Br12 0.00314 -0.00254 -0.00055
Br13 -0.00073 -0.00104 0.00066
Br14 0.00107 -0.00007 0.00070
Br15 -0.00164 0.00056 0.00012
Br16 0.00026 0.00050 0.00053
Br17 -0.00232 -0.00001 -0.00030
Br18 0.00000 0.00018 -0.00104
Br19 -0.00104 0.00041 0.00061
Br20 -0.00101 0.00119 -0.00020
Br21 -0.00082 0.00086 -0.00007
Br22 0.00063 0.00109 0.00308
Br23 0.00145 0.00175 -0.00005
Br24 0.00129 0.00025 -0.00167
Br25 -0.00003 -0.00189 -0.00026
Br26 0.00190 -0.00126 -0.00044
Br27 -0.00327 0.00088 -0.00110
Br28 0.00129 0.00043 -0.00099
Br29 -0.00009 -0.00064 0.00008
Br30 0.00019 0.00094 0.00028
Br31 -0.00109 -0.00001 -0.00116
Br32 -0.00020 0.00023 -0.00071
Br33 0.00082 0.00097 -0.00092
Br34 -0.00066 0.00221 -0.00022
Br35 -0.00052 0.00007 -0.00027
Br36 0.00188 0.00092 0.00100
Br37 -0.00072 0.00052 0.00091
Br38 0.00034 0.00069 0.00001
Br39 -0.00126 0.00105 -0.00062
Br40 -0.00089 -0.00091 -0.00016
Br41 0.00011 0.00272 -0.00094
Br42 0.00034 0.00000 -0.00024
La1 0.00120 -0.00177 -0.00017
La2 -0.00109 0.00136 0.00103
La3 0.00087 -0.00194 -0.00007
La4 -0.00104 0.00073 0.00049
Ce1 -0.00018 -0.00311 0.00070
Ce2 0.00085 0.00204 -0.00007
Pb1 0.00079 -0.00070 0.00051
Pb2 0.00043 -0.00075 -0.00041
Pb3 0.00038 -0.00138 0.00209
Pb4 -0.00198 -0.00093 0.00055
Pb5 0.00127 -0.00178 0.00090
Pb6 -0.00202 -0.00028 0.00001

Zn1 moved by 0.01500 -0.00002 0.00002
Zn1 -0.12690 -0.00926 0.02809
Zn2 0.00565 -0.00058 -0.00135
Zn3 0.00041 -0.00146 -0.00006
Zn4 0.00179 -0.00015 0.00145
Zn5 -0.00157 -0.00142 -0.00176
Zn6 -0.00632 -0.00159 -0.00094
Br1 0.00354 -0.00003 -0.00004
Br2 0.00057 0.00068 -0.00199
Br3 0.04162 -0.00486 -0.04484
Br4 0.00066 0.00088 0.00120
Br5 0.06955 0.02624 -0.00541
Br6 0.00519 -0.01181 -0.00022
Br7 -0.00002 0.00068 0.00006
Br8 -0.00150 0.00106 0.00122
Br9 -0.00051 0.00161 0.00156
Br10 -0.00042 0.00096 0.00036
Br11 0.00025 -0.00177 -0.00026
Br12 0.00329 -0.00247 -0.00068
Br13 -0.00157 -0.00103 0.00071
Br14 0.00091 -0.00042 0.00094
Br15 -0.00193 0.00053 -0.00001
Br16 0.00017 0.00032 0.00107
Br17 -0.00252 0.00011 -0.00042
Br18 0.00014 0.00035 -0.00150
Br19 -0.00157 0.00036 0.00060
Br20 -0.00117 0.00127 -0.00053
Br21 -0.00100 0.00098 0.00005
Br22 0.00057 0.00116 0.00312
Br23 0.00247 0.00128 -0.00189
Br24 0.00128 0.00095 -0.00099
Br25 0.00055 -0.00180 -0.00097
Br26 0.00302 -0.00077 0.00019
Br27 -0.00430 0.00015 -0.00092
Br28 0.00180 0.00114 -0.00192
Br29 -0.00054 -0.00071 0.00015
Br30 0.00013 0.00289 -0.00102
Br31 -0.00162 0.00017 -0.00084
Br32 -0.00086 -0.00122 -0.00050
Br33 0.00054 0.00107 -0.00107
Br34 -0.00082 0.00222 -0.00029
Br35 -0.00038 -0.00031 -0.00030
Br36 0.01549 0.00089 0.01403
Br37 -0.00074 0.00052 0.00106
Br38 -0.00138 0.00059 0.00023
Br39 0.00076 0.00064 -0.00002
Br40 -0.00403 -0.00087 -0.00030
Br41 0.00021 0.00258 -0.00096
Br42 0.00048 -0.00061 -0.00115
La1 0.00290 -0.00096 0.00006
La2 0.00300 -0.00887 -0.00052
La3 -0.00232 0.00087 -0.00262
La4 -0.00081 0.00135 -0.00103
Ce1 -0.00098 -0.00364 0.00100
Ce2 0.00114 0.00212 0.00169
Pb1 0.00157 -0.00043 0.00031
Pb2 0.00085 -0.00054 -0.00127
Pb3 -0.00130 -0.00285 0.00452
Pb4 -0.00329 -0.00247 0.00158
Pb5 0.00130 -0.00157 0.00175
Pb6 -0.00142 0.00781 0.01161

Zn1 moved by -0.01500 0.00002 -0.00002
Zn1 0.12062 0.00450 -0.03121
Zn2 -0.00171 -0.00081 -0.00118
Zn3 -0.00143 -0.00196 -0.00167
Zn4 0.00177 -0.00007 0.00146
Zn5 -0.00338 -0.00072 -0.00129
Zn6 0.00732 0.00327 0.00149
Br1 -0.00274 -0.00085 0.00028
Br2 -0.00045 -0.00033 0.00249
Br3 -0.03958 0.00491 0.04472
Br4 0.00006 -0.00136 -0.00295
Br5 -0.06246 -0.02492 0.00582
Br6 -0.00505 0.01409 -0.00192
Br7 0.00029 0.00122 -0.00007
Br8 -0.00018 0.00118 0.00167
Br9 -0.00042 0.00002 0.00163
Br10 -0.00087 0.00102 0.00037
Br11 0.00035 -0.00136 0.00030
Br12 0.00298 -0.00262 -0.00041
Br13 0.00012 -0.00105 0.00061
Br14 0.00122 0.00029 0.00045
Br15 -0.00136 0.00058 0.00025
Br16 0.00034 0.00068 0.00000
Br17 -0.00213 -0.00013 -0.00018
Br18 -0.00013 0.00000 -0.00058
Br19 -0.00052 0.00045 0.00062
Br20 -0.00085 0.00112 0.00012
Br21 -0.00063 0.00073 -0.00019
Br22 0.00070 0.00103 0.00305
Br23 0.00043 0.00221 0.00178
Br24 0.00131 -0.00045 -0.00236
Br25 -0.00061 -0.00199 0.00046
Br26 0.00078 -0.00176 -0.00107
Br27 -0.00223 0.00162 -0.00127
Br28 0.00078 -0.00027 -0.00004
Br29 0.00035 -0.00056 0.00002
Br30 0.00024 -0.00103 0.00159
Br31 -0.00056 -0.00020 -0.00147
Br32 0.00046 0.00168 -0.00093
Br33 0.00110 0.00086 -0.00077
Br34 -0.00050 0.00220 -0.00015
Br35 -0.00066 0.00045 -0.00024
Br36 -0.01165 0.00091 -0.01233
Br37 -0.00069 0.00052 0.00076
Br38 0.00205 0.00078 -0.00020
Br39 -0.00328 0.00147 -0.00121
Br40 0.00223 -0.00095 -0.00001
Br41 0.00002 0.00285 -0.00092
Br42 0.00021 0.00062 0.00067
La1 -0.00052 -0.00259 -0.00041
La2 -0.00519 0.01156 0.00260
La3 0.00405 -0.00474 0.00251
La4 -0.00127 0.00010 0.00200
Ce1 0.00058 -0.00257 0.00039
Ce2 0.00056 0.00197 -0.00184
Pb1 0.00002 -0.00099 0.00070
Pb2 0.00001 -0.00095 0.00045
Pb3 0.00208 0.00009 -0.00034
Pb4 -0.00066 0.00063 -0.00049
Pb5 0.00123 -0.00200 0.00005
Pb6 -0.00258 -0.00835 -0.01159

Zn1 moved by 0.00005 0.01500 -0.00002
Zn1 -0.01037 -0.06865 -0.01311
Zn2 0.00150 -0.00344 -0.00129
Zn3 -0.00087 -0.00206 -0.00157
Zn4 0.00163 -0.00009 0.00002
Zn5 -0.00222 -0.00142 -0.00211
Zn6 0.00053 -0.00064 -0.00217
Br1 0.00144 -0.00304 -0.00034
Br2 0.00008 0.00033 -0.00158
Br3 -0.00604 0.00276 0.00675
Br4 0.00023 -0.00056 -0.00164
Br5 0.02759 0.00999 -0.00278
Br6 -0.01473 0.04015 -0.00543
Br7 0.00139 0.00002 0.00036
Br8 -0.00074 0.00158 0.00162
Br9 -0.00066 -0.00015 0.00151
Br10 -0.00056 0.00095 0.00008
Br11 0.00031 -0.00163 0.00138
Br12 0.00322 -0.00208 -0.00035
Br13 -0.00099 -0.00002 0.00154
Br14 0.00204 -0.00059 0.00073
Br15 -0.00178 0.00055 -0.00010
Br16 0.00022 0.00035 0.00045
Br17 -0.00236 0.00022 -0.00034
Br18 -0.00050 -0.00050 -0.00176
Br19 -0.00074 0.00055 0.00047
Br20 -0.00093 0.00118 -0.00001
Br21 -0.00078 0.00079 -0.00017
Br22 0.00059 0.00104 0.00345
Br23 0.00191 0.00136 -0.00106
Br24 0.00180 -0.00303 -0.00324
Br25 0.00000 -0.00170 -0.00037
Br26 0.00164 -0.00234 -0.00009
Br27 -0.00356 0.00145 -0.00114
Br28 0.00024 -0.00131 0.00109
Br29 0.00008 -0.00107 0.00008
Br30 0.00042 -0.00040 0.00113
Br31 -0.00123 0.00000 -0.00087
Br32 -0.00043 -0.00092 -0.00034
Br33 0.00075 0.00097 -0.00087
Br34 -0.00060 0.00252 -0.00020
Br35 -0.00274 0.00014 -0.00107
Br36 0.00344 0.00549 0.00438
Br37 0.00007 0.00000 0.00033
Br38 0.00020 -0.00025 -0.00016
Br39 -0.00093 0.00298 -0.00120
Br40 -0.00128 -0.00075 -0.00045
Br41 0.00024 0.00240 -0.00072
Br42 -0.00007 0.00081 -0.00138
La1 0.00033 -0.00029 -0.00088
La2 -0.00351 0.00531 0.00337
La3 0.00269 -0.00080 0.01326
La4 -0.00155 0.00336 0.00068
Ce1 -0.00069 -0.00229 0.00052
Ce2 0.00092 0.00192 0.00180
Pb1 0.00121 -0.00223 0.00098
Pb2 0.00049 -0.00069 0.00040
Pb3 0.00433 0.00812 -0.00476
Pb4 -0.00163 0.00172 -0.00046
Pb5 0.00121 -0.00154 0.00134
Pb6 -0.00023 0.00544 0.00635

Zn1 moved by -0.00005 -0.01500 0.00002
Zn1 0.00441 0.07124 0.01240
Zn2 0.00244 0.00206 -0.00125
Zn3 -0.00016 -0.00137 -0.00016
Zn4 0.00192 -0.00014 0.00290
Zn5 -0.00272 -0.00072 -0.00094
Zn6 0.00044 0.00226 0.00273
Br1 -0.00064 0.00216 0.00056
Br2 0.00004 0.00004 0.00209
Br3 0.00999 -0.00353 -0.00974
Br4 0.00048 0.00008 -0.00011
Br5 -0.02422 -0.01121 0.00302
Br6 0.01631 -0.04185 0.00347
Br7 -0.00113 0.00188 -0.00037
Br8 -0.00093 0.00065 0.00126
Br9 -0.00026 0.00178 0.00169
Br10 -0.00073 0.00103 0.00064
Br11 0.00030 -0.00150 -0.00136
Br12 0.00306 -0.00301 -0.00074
Br13 -0.00046 -0.00207 -0.00022
Br14 0.00009 0.00046 0.00066
Br15 -0.00151 0.00056 0.00033
Br16 0.00029 0.00066 0.00063
Br17 -0.00228 -0.00025 -0.00026
Br18 0.00051 0.00085 -0.00032
Br19 -0.00135 0.00027 0.00074
Br20 -0.00109 0.00121 -0.00040
Br21 -0.00084 0.00092 0.00003
Br22 0.00068 0.00114 0.00271
Br23 0.00099 0.00213 0.00096
Br24 0.00079 0.00352 -0.00011
Br25 -0.00004 -0.00208 -0.00014
Br26 0.00215 -0.00018 -0.00079
Br27 -0.00297 0.00031 -0.00105
Br28 0.00234 0.00218 -0.00306
Br29 -0.00027 -0.00021 0.00009
Br30 -0.00003 0.00228 -0.00056
Br31 -0.00095 -0.00002 -0.00145
Br32 0.00002 0.00138 -0.00109
Br33 0.00089 0.00097 -0.00098
Br34 -0.00072 0.00190 -0.00024
Br35 0.00171 0.00001 0.00055
Br36 0.00046 -0.00359 -0.00211
Br37 -0.00150 0.00103 0.00150
Br38 0.00049 0.00163 0.00018
Br39 -0.00159 -0.00089 -0.00002
Br40 -0.00052 -0.00108 0.00014
Br41 -0.00001 0.00304 -0.00116
Br42 0.00075 -0.00082 0.00089
La1 0.00206 -0.00327 0.00053
La2 0.00130 -0.00264 -0.00127
La3 -0.00095 -0.00307 -0.01344
La4 -0.00052 -0.00190 0.00029
Ce1 0.00029 -0.00393 0.00088
Ce2 0.00077 0.00219 -0.00195
Pb1 0.00037 0.00084 0.00003
Pb2 0.00036 -0.00080 -0.00121
Pb3 -0.00355 -0.01089 0.00894
Pb4 -0.00234 -0.00356 0.00154
Pb5 0.00132 -0.00203 0.00047
Pb6 -0.00376 -0.00603 -0.00635

Zn1 moved by 0.00322 0.00563 0.01352
Zn1 -0.00296 -0.04032 -0.07717
Zn2 0.00061 -0.00304 -0.00302
Zn3 -0.00067 -0.00232 -0.00045
Zn4 0.00166 -0.00063 0.00244
Zn5 -0.00146 -0.00190 -0.00129
Zn6 -0.00992 -0.00600 0.00551
Br1 0.00096 -0.00292 0.00021
Br2 -0.00036 -0.00044 -0.00265
Br3 -0.03062 0.00350 0.03355
Br4 0.00016 -0.00072 -0.00267
Br5 0.02530 0.00938 -0.00005
Br6 -0.00444 0.01330 0.00184
Br7 0.00046 0.00048 0.00016
Br8 -0.00085 0.00154 0.00133
Br9 -0.00053 0.00007 0.00240
Br10 -0.00058 0.00071 -0.00026
Br11 0.00032 -0.00140 -0.00006
Br12 0.00326 -0.00230 -0.00086
Br13 -0.00099 -0.00028 0.00271
Br14 0.00134 -0.00059 0.00168
Br15 -0.00180 0.00018 -0.00042
Br16 0.00045 0.00071 -0.00014
Br17 -0.00230 0.00022 -0.00072
Br18 -0.00057 -0.00046 -0.00211
Br19 -0.00087 0.00027 0.00006
Br20 -0.00096 0.00168 -0.00087
Br21 -0.00057 0.00071 -0.00057
Br22 0.00059 0.00129 0.00258
Br23 0.00165 0.00114 -0.00134
Br24 0.00136 -0.00038 -0.00096
Br25 0.00071 -0.00192 -0.00271
Br26 0.00329 0.00140 0.00001
Br27 -0.00309 0.00170 -0.00103
Br28 0.00072 -0.00037 -0.00073
Br29 -0.00020 -0.00087 0.00010
Br30 0.00004 0.00036 0.00330
Br31 -0.00132 0.00031 -0.00089
Br32 -0.00045 -0.00091 0.00042
Br33 0.00042 0.00144 -0.00082
Br34 -0.00116 0.00228 -0.00125
Br35 -0.00212 -0.00112 -0.00020
Br36 0.02474 0.00066 0.03174
Br37 0.00023 -0.00034 0.00030
Br38 0.00070 -0.00025 -0.00066
Br39 0.00214 -0.00017 -0.00097
Br40 0.00088 -0.00109 -0.00016
Br41 -0.00006 0.00296 -0.00122
Br42 0.00029 -0.00060 -0.00314
La1 0.00078 -0.00132 -0.00084
La2 -0.00493 0.01024 0.00116
La3 -0.00194 0.00891 0.00401
La4 -0.00228 0.00124 -0.00053
Ce1 -0.00038 -0.00213 0.00316
Ce2 0.00147 0.00301 0.00437
Pb1 0.00135 -0.00047 -0.00012
Pb2 0.00012 -0.00074 0.00164
Pb3 0.00213 0.00226 -0.00113
Pb4 -0.00111 -0.00043 -0.00103
Pb5 0.00086 -0.00109 0.00386
Pb6 0.00047 0.00559 0.00450

Zn1 moved by -0.00322 -0.00563 -0.01352
Zn1 0.00176 0.03855 0.07895
Zn2 0.00332 0.00164 0.00049
Zn3 -0.00035 -0.00110 -0.00129
Zn4 0.00189 0.00041 0.00047
Zn5 -0.00348 -0.00024 -0.00177
Zn6 0.01096 0.00771 -0.00501
Br1 -0.00015 0.00203 0.00003
Br2 0.00048 0.00080 0.00314
Br3 0.03278 -0.00398 -0.03539
Br4 0.00054 0.00025 0.00093
Br5 -0.02233 -0.01058 -0.00003
Br6 0.00488 -0.01107 -0.00377
Br7 -0.00019 0.00142 -0.00017
Br8 -0.00082 0.00069 0.00156
Br9 -0.00040 0.00156 0.00080
Br10 -0.00074 0.00127 0.00099
Br11 0.00028 -0.00173 0.00010
Br12 0.00302 -0.00277 -0.00025
Br13 -0.00046 -0.00180 -0.00140
Br14 0.00080 0.00045 -0.00029
Br15 -0.00149 0.00093 0.00066
Br16 0.00006 0.00030 0.00122
Br17 -0.00235 -0.00024 0.00011
Br18 0.00057 0.00081 0.00002
Br19 -0.00122 0.00055 0.00116
Br20 -0.00106 0.00071 0.00046
Br21 -0.00108 0.00100 0.00043
Br22 0.00068 0.00090 0.00358
Br23 0.00125 0.00235 0.00124
Br24 0.00122 0.00087 -0.00239
Br25 -0.00076 -0.00186 0.00220
Br26 0.00050 -0.00394 -0.00089
Br27 -0.00345 0.00007 -0.00116
Br28 0.00186 0.00122 -0.00124
Br29 0.00001 -0.00040 0.00007
Br30 0.00034 0.00152 -0.00274
Br31 -0.00086 -0.00034 -0.00143
Br32 0.00004 0.00137 -0.00184
Br33 0.00123 0.00050 -0.00103
Br34 -0.00016 0.00214 0.00080
Br35 0.00108 0.00128 -0.00034
Br36 -0.02233 0.00128 -0.03278
Br37 -0.00166 0.00138 0.00152
Br38 -0.00003 0.00162 0.00068
Br39 -0.00468 0.00229 -0.00026
Br40 -0.00267 -0.00074 -0.00015
Br41 0.00028 0.00247 -0.00065
Br42 0.00039 0.00061 0.00265
La1 0.00161 -0.00223 0.00049
La2 0.00274 -0.00755 0.00092
La3 0.00368 -0.01283 -0.00415
La4 0.00021 0.00021 0.00150
Ce1 0.00004 -0.00409 -0.00177
Ce2 0.00023 0.00107 -0.00449
Pb1 0.00023 -0.00093 0.00113
Pb2 0.00073 -0.00075 -0.00245
Pb3 -0.00135 -0.00501 0.00529
Pb4 -0.00285 -0.00142 0.00213
Pb5 0.00168 -0.00248 -0.00206
Pb6 -0.00446 -0.00612 -0.00450

Zn2 moved by 0.01500 -0.00002 0.00002
Zn1 0.00191 -0.00127 -0.00253
Zn2 -0.04660 0.02096 0.00884
Zn3 -0.00731 -0.00167 -0.01082
Zn4 0.00208 -0.00002 0.00185
Zn5 -0.00246 -0.00121 -0.00159
Zn6 0.00081 0.00104 0.00009
Br1 0.00016 -0.00080 0.00011
Br2 -0.00020 0.00084 0.00028
Br3 -0.00039 -0.00231 -0.00019
Br4 0.00036 -0.00022 -0.00139
Br5 -0.00041 -0.00050 0.00034
Br6 -0.00049 0.00125 -0.00105
Br7 -0.00104 -0.00022 -0.00055
Br8 0.02799 0.00839 -0.00474
Br9 -0.00074 0.00289 0.00197
Br10 -0.00083 0.00105 0.00045
Br11 -0.00024 -0.00183 -0.00056
Br12 0.00296 -0.00261 -0.00055
Br13 0.00000 0.00025 -0.00130
Br14 0.00171 -0.00065 0.00035
Br15 -0.00143 0.00066 0.00011
Br16 0.00033 0.00057 0.00047
Br17 -0.00310 0.00099 0.00170
Br18 -0.00003 0.00025 -0.00035
Br19 0.00078 0.00081 0.00121
Br20 0.00054 -0.00124 0.00039
Br21 -0.00065 0.00079 -0.00009
Br22 0.00058 0.00107 0.00307
Br23 0.00132 0.00193 0.00001
Br24 0.00110 0.00030 -0.00147
Br25 -0.00006 -0.00191 -0.00008
Br26 0.00174 -0.00115 -0.00047
Br27 0.02480 -0.02136 0.00442
Br28 0.00103 0.00071 -0.00161
Br29 0.00022 -0.00068 0.00007
Br30 0.00018 0.00092 0.00085
Br31 -0.00105 -0.00007 -0.00108
Br32 -0.00001 0.00035 -0.00062
Br33 0.00092 0.00115 -0.00065
Br34 -0.00069 0.00226 -0.00074
Br35 -0.00078 -0.00013 0.00031
Br36 0.00150 0.00091 0.00130
Br37 -0.00077 0.00056 0.00088
Br38 0.00058 0.00055 -0.00037
Br39 -0.00105 0.00101 -0.00049
Br40 0.00492 -0.00797 -0.00353
Br41 -0.00011 0.00274 -0.00102
Br42 0.00029 -0.00006 0.00012
La1 -0.01036 0.00004 0.00232
La2 -0.00357 0.00284 0.00280
La3 0.00168 -0.00194 -0.00038
La4 -0.00092 0.00100 0.00059
Ce1 0.00020 -0.00302 0.00140
Ce2 0.00128 0.00084 -0.00092
Pb1 0.00047 -0.00043 0.00064
Pb2 0.00042 -0.00066 -0.00020
Pb3 0.00524 -0.00232 0.00282
Pb4 -0.00155 -0.00093 -0.00071
Pb5 0.00150 -0.00134 0.00051
Pb6 -0.00275 -0.00137 -0.00022

Zn2 moved by -0.01500 0.00002 -0.00002
Zn1 -0.00546 -0.00030 0.00183
Zn2 0.05120 -0.01937 -0.01329
Zn3 0.00631 -0.00174 0.00911
Zn4 0.00147 -0.00021 0.00106
Zn5 -0.00249 -0.00093 -0.00146
Zn6 0.00020 0.00063 0.00045
Br1 0.00065 -0.00010 0.00013
Br2 0.00033 -0.00048 0.00021
Br3 0.00397 0.00165 -0.00242
Br4 0.00034 -0.00026 -0.00036
Br5 0.00305 -0.00075 -0.00016
Br6 0.00087 0.00098 -0.00106
Br7 0.00132 0.00212 0.00054
Br8 -0.03115 -0.00719 0.00869
Br9 -0.00018 -0.00127 0.00122
Br10 -0.00048 0.00093 0.00027
Br11 0.00085 -0.00130 0.00061
Br12 0.00332 -0.00246 -0.00056
Br13 -0.00146 -0.00247 0.00328
Br14 0.00041 0.00051 0.00104
Br15 -0.00186 0.00045 0.00014
Br16 0.00018 0.00044 0.00060
Br17 -0.00155 -0.00102 -0.00230
Br18 0.00003 0.00010 -0.00174
Br19 -0.00286 0.00001 0.00000
Br20 -0.00256 0.00365 -0.00081
Br21 -0.00099 0.00092 -0.00005
Br22 0.00069 0.00112 0.00309
Br23 0.00159 0.00156 -0.00012
Br24 0.00148 0.00020 -0.00187
Br25 0.00001 -0.00187 -0.00042
Br26 0.00206 -0.00138 -0.00041
Br27 -0.03059 0.02157 -0.00627
Br28 0.00155 0.00015 -0.00037
Br29 -0.00041 -0.00059 0.00009
Br30 0.00020 0.00096 -0.00028
Br31 -0.00113 0.00005 -0.00123
Br32 -0.00040 0.00011 -0.00080
Br33 0.00073 0.00079 -0.00120
Br34 -0.00063 0.00216 0.00028
Br35 -0.00025 0.00028 -0.00084
Br36 0.00226 0.00093 0.00071
Br37 -0.00067 0.00048 0.00095
Br38 0.00010 0.00084 0.00040
Br39 -0.00148 0.00110 -0.00074
Br40 -0.00659 0.00583 0.00303
Br41 0.00033 0.00269 -0.00086
Br42 0.00039 0.00006 -0.00060
La1 0.01278 -0.00356 -0.00267
La2 0.00131 -0.00007 -0.00073
La3 0.00006 -0.00194 0.00023
La4 -0.00114 0.00046 0.00038
Ce1 -0.00054 -0.00319 0.00000
Ce2 0.00041 0.00324 0.00078
Pb1 0.00111 -0.00093 0.00039
Pb2 0.00043 -0.00083 -0.00061
Pb3 -0.00452 -0.00044 0.00137
Pb4 -0.00241 -0.00092 0.00181
Pb5 0.00105 -0.00223 0.00129
Pb6 -0.00124 0.00084 0.00026

Zn2 moved by 0.00005 0.01500 -0.00002
Zn1 -0.00167 -0.00353 -0.00180
Zn2 0.02111 -0.10814 0.01170
Zn3 -0.00297 -0.00318 -0.00733
Zn4 0.00199 0.00003 -0.00012
Zn5 -0.00251 -0.00105 -0.00211
Zn6 0.00060 0.00097 -0.00038
Br1 0.00122 -0.00225 0.00091
Br2 0.00042 0.00103 -0.00093
Br3 0.00019 0.00056 -0.00007
Br4 -0.00031 -0.00072 -0.00240
Br5 0.00215 0.00012 0.00034
Br6 0.00010 0.00235 -0.00159
Br7 0.00018 -0.00023 0.00057
Br8 0.01499 0.00809 -0.00266
Br9 0.00076 -0.00246 0.00134
Br10 -0.00076 0.00108 0.00050
Br11 0.00070 -0.00181 0.00127
Br12 0.00311 -0.00194 -0.00033
Br13 0.00031 0.00578 -0.01773
Br14 0.00049 -0.00071 -0.00208
Br15 -0.00151 0.00074 -0.00061
Br16 0.00034 0.00066 0.00052
Br17 -0.00305 0.00108 0.00104
Br18 -0.00008 0.00007 -0.00096
Br19 -0.00006 0.00184 0.00127
Br20 -0.00108 -0.00072 0.00179
Br21 -0.00068 0.00070 -0.00008
Br22 0.00063 0.00098 0.00346
Br23 0.00161 0.00145 -0.00066
Br24 0.00117 -0.00005 -0.00206
Br25 -0.00005 -0.00205 -0.00001
Br26 0.00181 -0.00150 -0.00029
Br27 -0.03513 0.03509 -0.00909
Br28 0.00121 -0.00075 -0.00042
Br29 0.00019 -0.00046 -0.00009
Br30 -0.00052 -0.00066 0.00216
Br31 -0.00113 0.00002 -0.00107
Br32 -0.00052 -0.00154 -0.00060
Br33 0.00078 0.00090 -0.00074
Br34 -0.00058 0.00236 0.00009
Br35 -0.00072 0.00044 -0.00109
Br36 0.00190 0.00132 0.00148
Br37 -0.00045 0.00067 0.00060
Br38 0.00136 -0.00409 -0.00008
Br39 -0.00101 0.00137 -0.00051
Br40 -0.00661 0.04361 0.02380
Br41 0.00008 0.00218 -0.00065
Br42 0.00023 -0.00008 -0.00024
La1 0.00683 0.01307 -0.00142
La2 0.00761 0.01093 -0.00010
La3 0.00044 -0.00264 0.00092
La4 -0.00101 0.00215 0.00083
Ce1 -0.00021 -0.00174 0.00039
Ce2 0.00064 0.00072 0.00082
Pb1 0.00058 -0.00532 0.00109
Pb2 0.00068 -0.00209 -0.00022
Pb3 -0.00381 0.00253 0.00232
Pb4 -0.00170 0.00097 0.00008
Pb5 0.00143 0.00000 0.00071
Pb6 -0.00969 0.00387 0.00052

Zn2 moved by -0.00005 -0.01500 0.00002
Zn1 -0.00192 0.00198 0.00116
Zn2 -0.01853 0.10569 -0.01735
Zn3 0.00194 -0.00024 0.00558
Zn4 0.00156 -0.00025 0.00304
Zn5 -0.00244 -0.00109 -0.00095
Zn6 0.00041 0.00069 0.00092
Br1 -0.00041 0.00137 -0.00067
Br2 -0.00028 -0.00066 0.00143
Br3 0.00345 -0.00115 -0.00255
Br4 0.00101 0.00023 0.00065
Br5 0.00050 -0.00135 -0.00016
Br6 0.00028 -0.00013 -0.00053
Br7 0.00009 0.00212 -0.00058
Br8 -0.01707 -0.00586 0.00578
Br9 -0.00168 0.00407 0.00185
Br10 -0.00055 0.00090 0.00023
Br11 -0.00011 -0.00132 -0.00123
Br12 0.00317 -0.00313 -0.00077
Br13 -0.00176 -0.00825 0.01941
Br14 0.00165 0.00058 0.00349
Br15 -0.00177 0.00037 0.00085
Br16 0.00017 0.00035 0.00056
Br17 -0.00159 -0.00110 -0.00165
Br18 0.00008 0.00028 -0.00113
Br19 -0.00202 -0.00101 -0.00006
Br20 -0.00094 0.00311 -0.00220
Br21 -0.00096 0.00102 -0.00006
Br22 0.00064 0.00120 0.00270
Br23 0.00129 0.00204 0.00056
Br24 0.00141 0.00055 -0.00128
Br25 0.00000 -0.00173 -0.00050
Br26 0.00199 -0.00102 -0.00060
Br27 0.03077 -0.03555 0.00748
Br28 0.00138 0.00161 -0.00156
Br29 -0.00037 -0.00081 0.00026
Br30 0.00088 0.00252 -0.00158
Br31 -0.00105 -0.00005 -0.00125
Br32 0.00011 0.00199 -0.00083
Br33 0.00086 0.00104 -0.00110
Br34 -0.00074 0.00206 -0.00054
Br35 -0.00033 -0.00029 0.00056
Br36 0.00187 0.00053 0.00051
Br37 -0.00098 0.00037 0.00122
Br38 -0.00068 0.00549 0.00011
Br39 -0.00152 0.00073 -0.00073
Br40 0.00443 -0.04178 -0.02225
Br41 0.00015 0.00326 -0.00122
Br42 0.00045 0.00009 -0.00023
La1 -0.00445 -0.01669 0.00113
La2 -0.00979 -0.00817 0.00218
La3 0.00130 -0.00123 -0.00106
La4 -0.00107 -0.00071 0.00013
Ce1 -0.00015 -0.00448 0.00101
Ce2 0.00106 0.00336 -0.00097
Pb1 0.00102 0.00395 -0.00009
Pb2 0.00017 0.00060 -0.00059
Pb3 0.00456 -0.00530 0.00187
Pb4 -0.00226 -0.00282 0.00101
Pb5 0.00111 -0.00357 0.00108
Pb6 0.00566 -0.00441 -0.00048

Zn2 moved by 0.00322 0.00563 0.01352
Zn1 -0.00103 -0.00193 -0.00307
Zn2 0.00925 -0.02554 -0.08860
Zn3 -0.00405 -0.00448 0.00101
Zn4 0.00176 -0.00062 0.00188
Zn5 -0.00250 -0.00237 -0.00022
Zn6 0.00096 -0.00050 0.00093
Br1 0.00101 -0.00139 0.00098
Br2 0.00034 0.00031 -0.00072
Br3 0.00035 0.00046 0.00076
Br4 -0.00027 -0.00075 -0.00236
Br5 0.00139 0.00008 0.00124
Br6 0.00010 0.00140 -0.00007
Br7 0.00038 0.00101 0.00022
Br8 -0.00409 0.00005 0.00794
Br9 -0.00047 0.00106 0.00246
Br10 -0.00009 0.00046 -0.00147
Br11 0.00057 -0.00139 0.00018
Br12 0.00299 -0.00247 -0.00079
Br13 0.00010 -0.02114 0.05715
Br14 0.00054 -0.00264 0.00198
Br15 -0.00124 0.00041 -0.00056
Br16 0.00037 0.00078 -0.00093
Br17 -0.00192 0.00012 -0.00033
Br18 -0.00017 -0.00002 -0.00185
Br19 -0.00099 -0.00050 -0.00161
Br20 -0.00078 0.00141 -0.00016
Br21 -0.00116 0.00078 -0.00045
Br22 0.00058 0.00134 0.00232
Br23 0.00175 0.00146 -0.00082
Br24 0.00109 -0.00007 -0.00128
Br25 -0.00010 -0.00202 -0.00122
Br26 0.00182 -0.00110 -0.00045
Br27 -0.00390 0.00347 -0.00152
Br28 0.00099 0.00006 -0.00134
Br29 0.00011 -0.00186 0.00018
Br30 0.00002 0.00078 0.00264
Br31 -0.00139 0.00085 -0.00132
Br32 0.00000 -0.00087 0.00083
Br33 0.00112 0.00121 -0.00089
Br34 -0.00065 0.00282 -0.00295
Br35 0.00197 -0.00088 -0.00041
Br36 0.00176 0.00129 0.00178
Br37 -0.00137 -0.00023 0.00000
Br38 0.00099 -0.00215 -0.00061
Br39 -0.00245 0.00150 -0.00081
Br40 -0.00387 0.03006 0.01684
Br41 0.00021 0.00288 -0.00121
Br42 0.00041 0.00014 -0.00141
La1 0.00075 0.00075 -0.00433
La2 0.00566 0.00709 -0.00097
La3 0.00037 -0.00147 0.00049
La4 -0.00003 0.00162 0.00055
Ce1 0.00019 -0.00240 0.00363
Ce2 -0.00004 0.00243 0.00229
Pb1 0.00109 0.00989 0.01036
Pb2 0.00091 0.00075 0.00345
Pb3 0.00020 -0.00050 0.00134
Pb4 -0.00224 -0.00005 -0.00042
Pb5 0.00103 -0.00130 0.00290
Pb6 -0.00829 0.00197 -0.00122

Zn2 moved by -0.00322 -0.00563 -0.01352
Zn1 -0.00255 0.00039 0.00243
Zn2 -0.00504 0.02030 0.08980
Zn3 0.00296 0.00100 -0.00276
Zn4 0.00180 0.00039 0.00102
Zn5 -0.00244 0.00023 -0.00284
Zn6 0.00005 0.00216 -0.00039
Br1 -0.00020 0.00051 -0.00074
Br2 -0.00020 0.00006 0.00122
Br3 0.00330 -0.00105 -0.00338
Br4 0.00098 0.00026 0.00062
Br5 0.00125 -0.00132 -0.00106
Br6 0.00028 0.00082 -0.00205
Br7 -0.00012 0.00089 -0.00023
Br8 0.00265 0.00226 -0.00524
Br9 -0.00045 0.00057 0.00073
Br10 -0.00124 0.00152 0.00220
Br11 0.00003 -0.00174 -0.00014
Br12 0.00329 -0.00261 -0.00033
Br13 -0.00140 0.02029 -0.05980
Br14 0.00159 0.00252 -0.00058
Br15 -0.00204 0.00069 0.00081
Br16 0.00014 0.00023 0.00199
Br17 -0.00273 -0.00014 -0.00027
Br18 0.00017 0.00037 -0.00024
Br19 -0.00109 0.00131 0.00278
Br20 -0.00124 0.00099 -0.00024
Br21 -0.00049 0.00094 0.00031
Br22 0.00069 0.00085 0.00384
Br23 0.00116 0.00203 0.00072
Br24 0.00149 0.00058 -0.00207
Br25 0.00005 -0.00176 0.00071
Br26 0.00198 -0.00142 -0.00043
Br27 -0.00299 -0.00128 -0.00074
Br28 0.00159 0.00080 -0.00064
Br29 -0.00030 0.00059 -0.00001
Br30 0.00035 0.00109 -0.00208
Br31 -0.00079 -0.00087 -0.00099
Br32 -0.00040 0.00133 -0.00226
Br33 0.00052 0.00072 -0.00096
Br34 -0.00067 0.00159 0.00248
Br35 -0.00301 0.00104 -0.00012
Br36 0.00200 0.00055 0.00021
Br37 -0.00006 0.00126 0.00182
Br38 -0.00032 0.00355 0.00064
Br39 -0.00008 0.00061 -0.00043
Br40 0.00180 -0.02984 -0.01668
Br41 0.00001 0.00255 -0.00066
Br42 0.00027 -0.00013 0.00093
La1 0.00165 -0.00428 0.00402
La2 -0.00786 -0.00436 0.00304
La3 0.00136 -0.00239 -0.00062
La4 -0.00204 -0.00018 0.00043
Ce1 -0.00051 -0.00382 -0.00223
Ce2 0.00173 0.00165 -0.00243
Pb1 0.00051 -0.01123 -0.00940
Pb2 -0.00005 -0.00220 -0.00423
Pb3 0.00055 -0.00226 0.00285
Pb4 -0.00172 -0.00181 0.00151
Pb5 0.00152 -0.00226 -0.00111
Pb6 0.00427 -0.00253 0.00125

Zn3 moved by 0.01500 -0.00002 0.00002
Zn1 -0.00088 -0.00113 -0.00056
Zn2 -0.00486 -0.00313 -0.00250
Zn3 -0.12535 -0.01030 0.02759
Zn4 0.00545 0.00004 0.00139
Zn5 -0.00156 -0.00081 -0.00074
Zn6 0.00051 0.00079 0.00026
Br1 -0.00005 -0.00051 0.00018
Br2 0.00001 0.00213 -0.00104
Br3 0.00129 -0.00011 -0.00099
Br4 -0.00031 -0.00169 -0.00067
Br5 0.00103 -0.00051 -0.00006
Br6 0.00002 0.00112 -0.00113
Br7 0.00027 0.00057 -0.00003
Br8 0.01272 0.00108 0.01432
Br9 -0.00049 0.00082 0.00175
Br10 -0.00239 0.00089 0.00056
Br11 -0.00054 -0.00155 0.00007
Br12 0.00003 -0.00246 -0.00069
Br13 -0.00014 -0.00094 -0.00006
Br14 0.00119 -0.00068 -0.00020
Br15 0.00146 0.00102 -0.00005
Br16 0.00077 0.00100 -0.00174
Br17 0.03711 -0.00453 -0.04356
Br18 0.00030 0.00132 0.00107
Br19 0.06725 0.02721 -0.00511
Br20 0.00400 -0.01173 0.00067
Br21 -0.00098 0.00059 0.00000
Br22 -0.00002 0.00103 0.00286
Br23 0.00139 0.00255 -0.00010
Br24 0.00152 0.00022 -0.00168
Br25 -0.00008 -0.00209 -0.00053
Br26 0.00206 -0.00119 -0.00057
Br27 -0.00124 0.00047 -0.00050
Br28 0.00114 0.00007 -0.00075
Br29 -0.00039 -0.00066 -0.00005
Br30 0.00010 0.00076 0.00082
Br31 -0.00129 0.00011 -0.00128
Br32 -0.00006 0.00040 -0.00117
Br33 0.00030 0.00092 -0.00093
Br34 -0.00082 0.00228 -0.00055
Br35 -0.00070 0.00019 -0.00014
Br36 0.00182 0.00099 0.00104
Br37 0.00033 0.00005 -0.00097
Br38 0.00032 0.00138 0.00068
Br39 -0.00117 0.00092 -0.00064
Br40 0.00023 -0.00042 0.00048
Br41 -0.00091 0.00200 -0.00077
Br42 0.00086 0.00070 -0.00119
La1 -0.00199 0.00103 -0.00273
La2 -0.00087 0.00200 -0.00048
La3 0.00009 -0.00247 0.00026
La4 -0.00078 0.00082 0.00225
Ce1 0.00156 -0.00232 0.00094
Ce2 0.00493 -0.00818 -0.00158
Pb1 0.00083 -0.00048 0.00134
Pb2 0.00109 0.00734 0.01125
Pb3 0.00115 -0.00111 0.00189
Pb4 -0.00156 -0.00072 -0.00032
Pb5 -0.00042 -0.00325 0.00332
Pb6 -0.00333 -0.00182 0.00105

Zn3 moved by -0.01500 0.00002 -0.00002
Zn1 -0.00271 -0.00041 -0.00008
Zn2 0.00879 0.00175 -0.00003
Zn3 0.12161 0.00367 -0.03178
Zn4 -0.00191 -0.00025 0.00154
Zn5 -0.00338 -0.00132 -0.00231
Zn6 0.00049 0.00087 0.00028
Br1 0.00086 -0.00037 0.00006
Br2 0.00013 -0.00178 0.00154
Br3 0.00236 -0.00048 -0.00164
Br4 0.00101 0.00121 -0.00107
Br5 0.00160 -0.00072 0.00024
Br6 0.00036 0.00109 -0.00099
Br7 -0.00001 0.00133 0.00002
Br8 -0.01433 0.00111 -0.01172
Br9 -0.00043 0.00081 0.00145
Br10 0.00106 0.00109 0.00016
Br11 0.00115 -0.00158 -0.00003
Br12 0.00625 -0.00262 -0.00042
Br13 -0.00131 -0.00114 0.00138
Br14 0.00094 0.00055 0.00159
Br15 -0.00475 0.00009 0.00029
Br16 -0.00027 0.00000 0.00280
Br17 -0.04336 0.00513 0.04546
Br18 -0.00030 -0.00097 -0.00316
Br19 -0.06487 -0.02382 0.00653
Br20 -0.00626 0.01418 -0.00109
Br21 -0.00067 0.00113 -0.00014
Br22 0.00128 0.00116 0.00329
Br23 0.00151 0.00094 -0.00001
Br24 0.00106 0.00029 -0.00166
Br25 0.00002 -0.00169 0.00002
Br26 0.00174 -0.00134 -0.00031
Br27 -0.00529 0.00130 -0.00169
Br28 0.00145 0.00079 -0.00124
Br29 0.00020 -0.00061 0.00021
Br30 0.00027 0.00112 -0.00025
Br31 -0.00089 -0.00013 -0.00104
Br32 -0.00034 0.00005 -0.00026
Br33 0.00134 0.00101 -0.00092
Br34 -0.00050 0.00214 0.00010
Br35 -0.00034 -0.00004 -0.00039
Br36 0.00195 0.00086 0.00096
Br37 -0.00176 0.00098 0.00279
Br38 0.00035 -0.00002 -0.00066
Br39 -0.00136 0.00118 -0.00059
Br40 -0.00202 -0.00141 -0.00079
Br41 0.00114 0.00344 -0.00111
Br42 -0.00018 -0.00069 0.00071
La1 0.00437 -0.00458 0.00240
La2 -0.00132 0.00072 0.00254
La3 0.00165 -0.00140 -0.00040
La4 -0.00129 0.00063 -0.00128
Ce1 -0.00189 -0.00391 0.00046
Ce2 -0.00325 0.01223 0.00146
Pb1 0.00075 -0.00092 -0.00033
Pb2 -0.00021 -0.00881 -0.01206
Pb3 -0.00039 -0.00167 0.00229
Pb4 -0.00240 -0.00114 0.00141
Pb5 0.00297 -0.00031 -0.00153
Pb6 -0.00070 0.00126 -0.00103

Zn3 moved by 0.00005 0.01500 -0.00002
Zn1 -0.00154 -0.00112 -0.00091
Zn2 0.00198 -0.00220 -0.00372
Zn3 -0.00919 -0.06957 -0.01339
Zn4 0.00127 -0.00285 0.00143
Zn5 -0.00283 -0.00141 -0.00223
Zn6 0.00036 0.00086 -0.00116
Br1 0.00058 -0.00087 0.00012
Br2 0.00031 -0.00116 0.00108
Br3 0.00168 -0.00028 -0.00103
Br4 0.00013 -0.00138 -0.00050
Br5 0.00125 -0.00061 0.00015
Br6 0.00025 0.00141 -0.00105
Br7 -0.00209 0.00101 -0.00080
Br8 0.00075 0.00573 0.00488
Br9 0.00033 0.00029 0.00102
Br10 -0.00081 0.00006 0.00019
Br11 0.00003 -0.00053 0.00090
Br12 0.00278 -0.00237 -0.00084
Br13 -0.00071 -0.00085 0.00053
Br14 0.00065 0.00072 -0.00044
Br15 -0.00062 -0.00204 -0.00035
Br16 0.00028 0.00067 -0.00131
Br17 -0.01002 0.00322 0.00754
Br18 -0.00013 -0.00013 -0.00179
Br19 0.02509 0.01093 -0.00237
Br20 -0.01590 0.04022 -0.00468
Br21 0.00043 -0.00005 0.00028
Br22 0.00072 0.00156 0.00326
Br23 0.00126 0.00080 -0.00015
Br24 0.00136 0.00021 -0.00195
Br25 -0.00002 -0.00197 0.00110
Br26 0.00199 -0.00079 -0.00025
Br27 -0.00293 0.00281 -0.00169
Br28 0.00224 -0.00009 -0.00094
Br29 -0.00023 -0.00064 -0.00012
Br30 0.00015 0.00078 0.00020
Br31 -0.00113 0.00023 -0.00119
Br32 -0.00072 -0.00047 -0.00143
Br33 0.00113 0.00111 -0.00105
Br34 -0.00058 0.00219 -0.00003
Br35 -0.00051 0.00001 -0.00037
Br36 0.00184 0.00088 0.00137
Br37 -0.00026 0.00014 -0.00012
Br38 0.00085 -0.00261 -0.00154
Br39 -0.00115 0.00073 -0.00040
Br40 -0.00116 -0.00198 0.00020
Br41 -0.00018 0.00327 -0.00098
Br42 -0.00073 -0.00175 0.00187
La1 0.00302 -0.00057 0.01316
La2 -0.00161 0.00400 0.00123
La3 0.00043 -0.00111 -0.00024
La4 -0.00097 0.00058 0.00236
Ce1 -0.00102 -0.00164 0.00000
Ce2 -0.00158 0.00585 0.00229
Pb1 0.00075 -0.00045 0.00095
Pb2 0.00224 0.00496 0.00596
Pb3 0.00081 -0.00293 0.00255
Pb4 -0.00192 -0.00087 0.00135
Pb5 0.00525 0.00768 -0.00596
Pb6 -0.00166 0.00237 -0.00100

Zn3 moved by -0.00005 -0.01500 0.00002
Zn1 -0.00205 -0.00042 0.00027
Zn2 0.00192 0.00075 0.00119
Zn3 0.00580 0.07028 0.01158
Zn4 0.00228 0.00264 0.00148
Zn5 -0.00212 -0.00072 -0.00082
Zn6 0.00065 0.00080 0.00172
Br1 0.00023 -0.00001 0.00012
Br2 -0.00016 0.00152 -0.00059
Br3 0.00197 -0.00030 -0.00160
Br4 0.00058 0.00091 -0.00125
Br5 0.00139 -0.00062 0.00004
Br6 0.00013 0.00080 -0.00107
Br7 0.00237 0.00089 0.00080
Br8 -0.00229 -0.00343 -0.00173
Br9 -0.00125 0.00133 0.00218
Br10 -0.00051 0.00193 0.00054
Br11 0.00057 -0.00260 -0.00086
Br12 0.00349 -0.00271 -0.00027
Br13 -0.00075 -0.00123 0.00078
Br14 0.00148 -0.00087 0.00183
Br15 -0.00267 0.00314 0.00057
Br16 0.00023 0.00034 0.00239
Br17 0.00568 -0.00343 -0.00851
Br18 0.00013 0.00049 -0.00029
Br19 -0.02645 -0.01009 0.00363
Br20 0.01508 -0.04175 0.00444
Br21 -0.00208 0.00177 -0.00043
Br22 0.00054 0.00063 0.00289
Br23 0.00164 0.00269 0.00004
Br24 0.00123 0.00029 -0.00139
Br25 -0.00003 -0.00181 -0.00163
Br26 0.00181 -0.00174 -0.00064
Br27 -0.00360 -0.00106 -0.00050
Br28 0.00034 0.00096 -0.00104
Br29 0.00004 -0.00063 0.00029
Br30 0.00022 0.00110 0.00037
Br31 -0.00105 -0.00025 -0.00113
Br32 0.00031 0.00093 0.00001
Br33 0.00052 0.00082 -0.00079
Br34 -0.00074 0.00223 -0.00042
Br35 -0.00054 0.00014 -0.00017
Br36 0.00193 0.00097 0.00062
Br37 -0.00118 0.00090 0.00195
Br38 -0.00017 0.00396 0.00156
Br39 -0.00138 0.00138 -0.00084
Br40 -0.00064 0.00016 -0.00050
Br41 0.00040 0.00216 -0.00089
Br42 0.00141 0.00175 -0.00235
La1 -0.00063 -0.00297 -0.01356
La2 -0.00057 -0.00128 0.00083
La3 0.00131 -0.00276 0.00011
La4 -0.00110 0.00087 -0.00140
Ce1 0.00068 -0.00458 0.00140
Ce2 0.00324 -0.00182 -0.00240
Pb1 0.00083 -0.00096 0.00007
Pb2 -0.00134 -0.00649 -0.00679
Pb3 -0.00005 0.00017 0.00163
Pb4 -0.00204 -0.00098 -0.00026
Pb5 -0.00269 -0.01125 0.00776
Pb6 -0.00237 -0.00293 0.00101

Zn3 moved by 0.00322 0.00563 0.01352
Zn1 -0.00078 -0.00161 -0.00008
Zn2 -0.00847 -0.00754 0.00396
Zn3 -0.00163 -0.04103 -0.07719
Zn4 0.00038 -0.00246 -0.00029
Zn5 -0.00263 -0.00167 -0.00111
Zn6 0.00039 0.00031 0.00126
Br1 0.00030 -0.00067 0.00014
Br2 -0.00008 -0.00042 0.00325
Br3 0.00158 0.00003 -0.00104
Br4 0.00011 -0.00138 0.00026
Br5 0.00091 -0.00014 0.00020
Br6 -0.00034 0.00118 -0.00209
Br7 -0.00146 -0.00024 0.00008
Br8 0.02195 0.00088 0.03197
Br9 0.00048 -0.00005 0.00100
Br10 -0.00029 0.00005 -0.00029
Br11 0.00004 -0.00079 0.00207
Br12 0.00499 -0.00274 -0.00056
Br13 0.00002 -0.00107 -0.00181
Br14 0.00101 -0.00069 -0.00218
Br15 -0.00110 -0.00192 0.00021
Br16 -0.00019 -0.00015 -0.00240
Br17 -0.03451 0.00373 0.03433
Br18 -0.00018 -0.00031 -0.00281
Br19 0.02268 0.01026 0.00041
Br20 -0.00562 0.01339 0.00269
Br21 -0.00049 0.00040 0.00010
Br22 0.00062 0.00152 0.00297
Br23 0.00141 0.00101 0.00075
Br24 0.00137 -0.00004 -0.00229
Br25 -0.00001 -0.00173 -0.00034
Br26 0.00202 -0.00102 -0.00074
Br27 0.00014 -0.00034 -0.00143
Br28 0.00156 -0.00009 0.00001
Br29 -0.00025 -0.00101 -0.00045
Br30 0.00039 0.00114 -0.00040
Br31 -0.00106 0.00022 -0.00157
Br32 -0.00077 -0.00042 -0.00176
Br33 0.00099 0.00083 -0.00147
Br34 -0.00061 0.00268 -0.00087
Br35 -0.00028 -0.00007 -0.00078
Br36 0.00184 0.00112 0.00050
Br37 -0.00051 -0.00010 -0.00039
Br38 0.00041 0.00005 0.00073
Br39 -0.00143 0.00130 -0.00090
Br40 0.00050 0.00175 0.00030
Br41 0.00029 0.00352 -0.00087
Br42 -0.00024 -0.00079 0.00003
La1 -0.00161 0.00909 0.00387
La2 -0.00234 0.00188 0.00001
La3 0.00067 -0.00095 0.00242
La4 -0.00043 0.00171 0.00493
Ce1 -0.00061 -0.00263 0.00003
Ce2 -0.00301 0.01091 0.00003
Pb1 0.00040 0.00002 0.00346
Pb2 0.00294 0.00512 0.00404
Pb3 0.00094 -0.00115 0.00144
Pb4 -0.00227 -0.00092 0.00258
Pb5 0.00303 0.00185 -0.00232
Pb6 -0.00113 0.00022 -0.00161

Zn3 moved by -0.00322 -0.00563 -0.01352
Zn1 -0.00281 0.00008 -0.00056
Zn2 0.01244 0.00617 -0.00654
Zn3 0.00299 0.03738 0.07785
Zn4 0.00318 0.00224 0.00320
Zn5 -0.00231 -0.00046 -0.00194
Zn6 0.00062 0.00135 -0.00072
Br1 0.00051 -0.00021 0.00010
Br2 0.00022 0.00079 -0.00276
Br3 0.00207 -0.00062 -0.00159
Br4 0.00059 0.00089 -0.00200
Br5 0.00173 -0.00110 -0.00002
Br6 0.00072 0.00103 -0.00003
Br7 0.00173 0.00216 -0.00009
Br8 -0.02498 0.00145 -0.03211
Br9 -0.00141 0.00168 0.00220
Br10 -0.00103 0.00194 0.00102
Br11 0.00056 -0.00234 -0.00203
Br12 0.00130 -0.00234 -0.00055
Br13 -0.00147 -0.00101 0.00313
Br14 0.00112 0.00055 0.00356
Br15 -0.00218 0.00302 0.00004
Br16 0.00069 0.00113 0.00345
Br17 0.02838 -0.00365 -0.03415
Br18 0.00019 0.00067 0.00073
Br19 -0.02444 -0.00941 0.00054
Br20 0.00366 -0.01099 -0.00291
Br21 -0.00116 0.00132 -0.00024
Br22 0.00065 0.00067 0.00319
Br23 0.00150 0.00248 -0.00086
Br24 0.00122 0.00054 -0.00105
Br25 -0.00005 -0.00205 -0.00017
Br26 0.00178 -0.00150 -0.00014
Br27 -0.00669 0.00212 -0.00076
Br28 0.00103 0.00096 -0.00199
Br29 0.00006 -0.00026 0.00062
Br30 -0.00001 0.00074 0.00096
Br31 -0.00112 -0.00024 -0.00075
Br32 0.00037 0.00088 0.00034
Br33 0.00065 0.00110 -0.00037
Br34 -0.00071 0.00174 0.00043
Br35 -0.00076 0.00022 0.00024
Br36 0.00192 0.00073 0.00149
Br37 -0.00092 0.00113 0.00221
Br38 0.00027 0.00130 -0.00072
Br39 -0.00109 0.00081 -0.00033
Br40 -0.00229 -0.00359 -0.00062
Br41 -0.00007 0.00192 -0.00100
Br42 0.00092 0.00079 -0.00050
La1 0.00401 -0.01268 -0.00422
La2 0.00016 0.00084 0.00206
La3 0.00106 -0.00292 -0.00256
La4 -0.00164 -0.00026 -0.00393
Ce1 0.00027 -0.00359 0.00136
Ce2 0.00470 -0.00687 -0.00016
Pb1 0.00118 -0.00142 -0.00245
Pb2 -0.00203 -0.00658 -0.00488
Pb3 -0.00017 -0.00162 0.00275
Pb4 -0.00168 -0.00093 -0.00149
Pb5 -0.00047 -0.00539 0.00410
Pb6 -0.00290 -0.00078 0.00163

Zn4 moved by 0.01500 -0.00002 0.00002
Zn1 -0.00178 -0.00092 -0.00038
Zn2 0.00228 -0.00049 -0.00145
Zn3 0.00318 -0.00224 -0.00311
Zn4 -0.04634 0.02117 0.01131
Zn5 -0.00927 -0.00100 -0.01146
Zn6 0.00080 0.00092 0.00066
Br1 0.00072 -0.00049 0.00011
Br2 0.00006 0.00016 0.00082
Br3 0.00186 -0.00035 -0.00124
Br4 0.00054 -0.00013 -0.00079
Br5 0.00142 -0.00043 0.00037
Br6 0.00017 0.00117 -0.00160
Br7 -0.00012 0.00074 0.00057
Br8 -0.00122 0.00111 0.00175
Br9 -0.00052 0.00085 0.00156
Br10 -0.00040 0.00085 -0.00001
Br11 0.00101 -0.00042 -0.00154
Br12 0.00914 -0.00948 -0.00392
Br13 -0.00076 -0.00106 0.00083
Br14 0.00102 -0.00012 0.00105
Br15 -0.00186 0.00017 0.00010
Br16 -0.00001 0.00116 0.00056
Br17 -0.00457 -0.00204 0.00084
Br18 0.00003 0.00018 -0.00156
Br19 -0.00277 0.00051 0.00085
Br20 -0.00169 0.00135 -0.00019
Br21 -0.00198 -0.00037 -0.00060
Br22 0.02942 0.00846 -0.00304
Br23 0.00118 0.00384 0.00032
Br24 0.00112 0.00031 -0.00159
Br25 -0.00056 -0.00215 -0.00083
Br26 0.00172 -0.00134 -0.00044
Br27 -0.00306 0.00084 -0.00097
Br28 0.00193 -0.00012 -0.00133
Br29 0.00012 -0.00054 0.00007
Br30 0.00026 0.00101 0.00021
Br31 -0.00185 0.00101 0.00084
Br32 -0.00024 0.00030 -0.00003
Br33 0.00264 0.00137 -0.00034
Br34 0.00090 -0.00020 0.00036
Br35 -0.00035 0.00001 -0.00028
Br36 0.00183 0.00090 0.00098
Br37 -0.00085 0.00070 0.00098
Br38 0.00015 0.00074 0.00022
Br39 -0.00148 0.00107 -0.00070
Br40 -0.00106 -0.00081 -0.00019
Br41 0.02768 -0.01942 0.00437
Br42 0.00008 0.00028 -0.00086
La1 0.00200 -0.00179 -0.00049
La2 -0.00097 0.00163 0.00114
La3 0.00125 -0.00185 0.00064
La4 -0.00060 -0.00049 -0.00036
Ce1 -0.01173 -0.00115 0.00318
Ce2 -0.00171 0.00352 0.00173
Pb1 0.00101 -0.00026 0.00012
Pb2 -0.00033 -0.00181 -0.00062
Pb3 0.00007 -0.00107 0.00227
Pb4 -0.00199 -0.00083 0.00077
Pb5 0.00608 -0.00269 0.00161
Pb6 -0.00159 -0.00028 -0.00125

Zn4 moved by -0.01500 0.00002 -0.00002
Zn1 -0.00181 -0.00062 -0.00025
Zn2 0.00166 -0.00091 -0.00109
Zn3 -0.00418 -0.00121 0.00132
Zn4 0.05058 -0.01842 -0.01028
Zn5 0.00435 -0.00112 0.00843
Zn6 0.00020 0.00074 -0.00012
Br1 0.00009 -0.00039 0.00013
Br2 0.00008 0.00020 -0.00032
Br3 0.00179 -0.00024 -0.00139
Br4 0.00016 -0.00035 -0.00096
Br5 0.00122 -0.00080 -0.00018
Br6 0.00022 0.00104 -0.00053
Br7 0.00040 0.00116 -0.00057
Br8 -0.00046 0.00112 0.00115
Br9 -0.00041 0.00078 0.00164
Br10 -0.00091 0.00115 0.00073
Br11 -0.00041 -0.00286 0.00225
Br12 -0.00274 0.00409 0.00263
Br13 -0.00069 -0.00103 0.00049
Br14 0.00111 -0.00001 0.00034
Br15 -0.00143 0.00092 0.00014
Br16 0.00052 -0.00016 0.00049
Br17 -0.00014 0.00194 -0.00142
Br18 -0.00002 0.00016 -0.00053
Br19 0.00068 0.00029 0.00036
Br20 -0.00033 0.00106 -0.00021
Br21 0.00034 0.00209 0.00046
Br22 -0.02963 -0.00732 0.01026
Br23 0.00173 -0.00037 -0.00043
Br24 0.00147 0.00019 -0.00176
Br25 0.00051 -0.00163 0.00032
Br26 0.00208 -0.00118 -0.00044
Br27 -0.00348 0.00093 -0.00122
Br28 0.00065 0.00099 -0.00065
Br29 -0.00031 -0.00074 0.00010
Br30 0.00011 0.00087 0.00036
Br31 -0.00033 -0.00103 -0.00316
Br32 -0.00017 0.00016 -0.00140
Br33 -0.00099 0.00057 -0.00151
Br34 -0.00222 0.00464 -0.00082
Br35 -0.00069 0.00014 -0.00025
Br36 0.00194 0.00094 0.00101
Br37 -0.00058 0.00033 0.00084
Br38 0.00053 0.00063 -0.00019
Br39 -0.00104 0.00104 -0.00054
Br40 -0.00073 -0.00103 -0.00012
Br41 -0.02674 0.02333 -0.00592
Br42 0.00060 -0.00028 0.00039
La1 0.00039 -0.00177 0.00013
La2 -0.00120 0.00109 0.00092
La3 0.00049 -0.00202 -0.00077
La4 -0.00147 0.00194 0.00134
Ce1 0.01140 -0.00504 -0.00179
Ce2 0.00332 0.00062 -0.00186
Pb1 0.00057 -0.00115 0.00089
Pb2 0.00122 0.00035 -0.00017
Pb3 0.00070 -0.00166 0.00195
Pb4 -0.00197 -0.00102 0.00033
Pb5 -0.00359 -0.00086 0.00020
Pb6 -0.00245 -0.00028 0.00127

Zn4 moved by 0.00005 0.01500 -0.00002
Zn1 -0.00183 -0.00074 -0.00090
Zn2 0.00206 -0.00056 -0.00192
Zn3 -0.00036 -0.00447 -0.00237
Zn4 0.02056 -0.10820 0.01448
Zn5 -0.00493 -0.00251 -0.00805
Zn6 0.00071 0.00097 -0.00130
Br1 0.00068 -0.00027 -0.00005
Br2 -0.00065 -0.00144 0.00210
Br3 0.00178 -0.00026 -0.00123
Br4 0.00003 -0.00197 -0.00077
Br5 0.00128 -0.00069 0.00027
Br6 0.00027 0.00124 -0.00073
Br7 -0.00007 0.00132 -0.00084
Br8 -0.00082 0.00151 0.00193
Br9 -0.00019 0.00097 0.00130
Br10 0.00038 -0.00380 0.00025
Br11 0.00123 0.00528 -0.01843
Br12 -0.00240 0.04214 0.02343
Br13 -0.00076 -0.00120 0.00090
Br14 0.00096 -0.00016 0.00069
Br15 -0.00090 -0.00122 0.00089
Br16 0.00062 0.00134 -0.00066
Br17 -0.00397 0.00081 0.00095
Br18 -0.00068 -0.00032 -0.00255
Br19 -0.00023 0.00114 0.00086
Br20 -0.00110 0.00244 -0.00073
Br21 -0.00076 -0.00031 0.00049
Br22 0.01670 0.00827 -0.00114
Br23 0.00270 -0.00152 -0.00033
Br24 0.00118 0.00033 -0.00152
Br25 0.00036 -0.00213 0.00098
Br26 0.00187 -0.00067 -0.00022
Br27 -0.00301 0.00120 -0.00098
Br28 0.00071 -0.00018 -0.00372
Br29 0.00003 -0.00045 -0.00067
Br30 0.00027 0.00109 0.00027
Br31 -0.00182 0.00109 0.00020
Br32 -0.00029 0.00011 -0.00063
Br33 0.00181 0.00241 -0.00024
Br34 -0.00074 0.00025 0.00177
Br35 -0.00038 -0.00009 -0.00027
Br36 0.00188 0.00081 0.00138
Br37 -0.00055 0.00022 0.00028
Br38 0.00023 0.00039 -0.00039
Br39 -0.00131 0.00051 -0.00033
Br40 -0.00098 -0.00116 0.00000
Br41 -0.03146 0.03744 -0.00880
Br42 0.00027 -0.00118 0.00035
La1 0.00075 -0.00248 0.00081
La2 -0.00106 0.00276 0.00139
La3 0.00084 -0.00054 -0.00040
La4 -0.00125 -0.00060 0.00140
Ce1 0.00541 0.01156 -0.00048
Ce2 0.00945 0.01155 -0.00126
Pb1 0.00096 0.00111 0.00032
Pb2 -0.00723 0.00341 0.00010
Pb3 0.00019 -0.00602 0.00267
Pb4 -0.00171 -0.00229 0.00072
Pb5 -0.00298 0.00212 0.00114
Pb6 -0.00173 0.00163 -0.00045

Zn4 moved by -0.00005 -0.01500 0.00002
Zn1 -0.00176 -0.00080 0.00026
Zn2 0.00187 -0.00085 -0.00062
Zn3 -0.00067 0.00103 0.00063
Zn4 -0.01835 0.10696 -0.01467
Zn5 -0.00003 0.00038 0.00498
Zn6 0.00029 0.00069 0.00184
Br1 0.00013 -0.00061 0.00029
Br2 0.00077 0.00179 -0.00160
Br3 0.00187 -0.00032 -0.00140
Br4 0.00068 0.00149 -0.00098
Br5 0.00136 -0.00054 -0.00008
Br6 0.00011 0.00097 -0.00139
Br7 0.00033 0.00058 0.00084
Br8 -0.00085 0.00072 0.00096
Br9 -0.00073 0.00066 0.00190
Br10 -0.00168 0.00581 0.00047
Br11 -0.00063 -0.00879 0.01883
Br12 0.00830 -0.04356 -0.02267
Br13 -0.00070 -0.00088 0.00041
Br14 0.00117 0.00002 0.00070
Br15 -0.00239 0.00234 -0.00065
Br16 -0.00011 -0.00034 0.00173
Br17 -0.00068 -0.00084 -0.00155
Br18 0.00069 0.00067 0.00046
Br19 -0.00185 -0.00031 0.00035
Br20 -0.00091 -0.00005 0.00033
Br21 -0.00087 0.00202 -0.00063
Br22 -0.01586 -0.00610 0.00755
Br23 0.00021 0.00499 0.00021
Br24 0.00140 0.00017 -0.00182
Br25 -0.00042 -0.00165 -0.00150
Br26 0.00193 -0.00186 -0.00066
Br27 -0.00353 0.00056 -0.00121
Br28 0.00188 0.00106 0.00176
Br29 -0.00022 -0.00082 0.00083
Br30 0.00011 0.00079 0.00030
Br31 -0.00036 -0.00112 -0.00251
Br32 -0.00011 0.00034 -0.00079
Br33 -0.00016 -0.00046 -0.00160
Br34 -0.00057 0.00417 -0.00221
Br35 -0.00066 0.00024 -0.00026
Br36 0.00189 0.00103 0.00062
Br37 -0.00088 0.00081 0.00154
Br38 0.00045 0.00099 0.00041
Br39 -0.00122 0.00159 -0.00090
Br40 -0.00081 -0.00067 -0.00031
Br41 0.03387 -0.03429 0.00750
Br42 0.00041 0.00118 -0.00083
La1 0.00164 -0.00106 -0.00116
La2 -0.00112 -0.00006 0.00067
La3 0.00090 -0.00332 0.00026
La4 -0.00083 0.00205 -0.00043
Ce1 -0.00579 -0.01785 0.00193
Ce2 -0.00776 -0.00741 0.00113
Pb1 0.00062 -0.00251 0.00069
Pb2 0.00809 -0.00489 -0.00091
Pb3 0.00058 0.00329 0.00151
Pb4 -0.00225 0.00043 0.00036
Pb5 0.00549 -0.00568 0.00066
Pb6 -0.00230 -0.00219 0.00046

Zn4 moved by 0.00322 0.00563 0.01352
Zn1 -0.00182 -0.00209 0.00098
Zn2 0.00242 -0.00203 -0.00061
Zn3 0.00027 -0.00288 -0.00363
Zn4 0.00878 -0.02524 -0.08553
Zn5 -0.00605 -0.00388 0.00032
Zn6 0.00049 0.00032 0.00070
Br1 0.00060 -0.00165 0.00021
Br2 -0.00012 -0.00001 0.00260
Br3 0.00152 0.00056 -0.00148
Br4 0.00054 -0.00134 0.00066
Br5 0.00162 -0.00037 0.00013
Br6 0.00022 0.00175 -0.00382
Br7 0.00262 -0.00001 -0.00014
Br8 -0.00096 0.00149 0.00222
Br9 -0.00113 0.00007 0.00071
Br10 0.00001 -0.00193 -0.00026
Br11 0.00136 -0.02177 0.05642
Br12 0.00028 0.02844 0.01643
Br13 -0.00080 -0.00117 -0.00031
Br14 0.00114 0.00006 -0.00046
Br15 -0.00109 -0.00037 0.00097
Br16 0.00054 0.00061 -0.00043
Br17 -0.00380 0.00073 0.00179
Br18 -0.00063 -0.00035 -0.00249
Br19 -0.00099 0.00110 0.00176
Br20 -0.00110 0.00149 0.00078
Br21 -0.00056 0.00092 0.00016
Br22 -0.00236 0.00012 0.00940
Br23 0.00145 0.00201 0.00078
Br24 0.00186 -0.00027 -0.00351
Br25 0.00023 -0.00171 -0.00009
Br26 0.00174 -0.00119 -0.00067
Br27 -0.00446 0.00133 -0.00129
Br28 0.00078 -0.00211 0.00032
Br29 0.00031 -0.00079 -0.00061
Br30 0.00030 0.00121 -0.00119
Br31 -0.00067 0.00012 -0.00119
Br32 -0.00037 0.00003 -0.00151
Br33 0.00089 0.00006 -0.00316
Br34 -0.00043 0.00239 -0.00015
Br35 -0.00088 -0.00001 -0.00065
Br36 0.00183 0.00117 0.00023
Br37 -0.00042 0.00023 0.00014
Br38 0.00015 0.00036 0.00041
Br39 -0.00117 0.00122 -0.00088
Br40 -0.00097 -0.00076 -0.00017
Br41 -0.00074 0.00563 -0.00140
Br42 0.00005 -0.00037 -0.00057
La1 0.00069 -0.00131 0.00038
La2 -0.00009 0.00224 0.00110
La3 0.00121 -0.00123 0.00285
La4 -0.00193 0.00112 0.00287
Ce1 -0.00060 -0.00054 -0.00344
Ce2 0.00755 0.00772 -0.00207
Pb1 0.00056 -0.00019 0.00250
Pb2 -0.00584 0.00150 -0.00165
Pb3 0.00070 0.00925 0.01196
Pb4 -0.00147 0.00059 0.00440
Pb5 0.00105 -0.00088 0.00014
Pb6 -0.00227 0.00061 -0.00096

Zn4 moved by -0.00322 -0.00563 -0.01352
Zn1 -0.00177 0.00055 -0.00162
Zn2 0.00152 0.00062 -0.00193
Zn3 -0.00129 -0.00055 0.00189
Zn4 -0.00494 0.02116 0.09217
Zn5 0.00104 0.00170 -0.00338
Zn6 0.00052 0.00134 -0.00016
Br1 0.00020 0.00077 0.00003
Br2 0.00025 0.00037 -0.00210
Br3 0.00212 -0.00115 -0.00115
Br4 0.00017 0.00086 -0.00242
Br5 0.00102 -0.00087 0.00005
Br6 0.00016 0.00046 0.00168
Br7 -0.00236 0.00192 0.00014
Br8 -0.00071 0.00075 0.00066
Br9 0.00021 0.00156 0.00249
Br10 -0.00134 0.00394 0.00099
Br11 -0.00062 0.01986 -0.06033
Br12 0.00573 -0.03147 -0.01706
Br13 -0.00065 -0.00091 0.00162
Br14 0.00099 -0.00020 0.00186
Br15 -0.00220 0.00149 -0.00072
Br16 -0.00002 0.00039 0.00151
Br17 -0.00084 -0.00075 -0.00238
Br18 0.00062 0.00069 0.00040
Br19 -0.00110 -0.00029 -0.00055
Br20 -0.00092 0.00090 -0.00119
Br21 -0.00109 0.00079 -0.00030
Br22 0.00387 0.00215 -0.00342
Br23 0.00145 0.00148 -0.00089
Br24 0.00072 0.00077 0.00017
Br25 -0.00028 -0.00207 -0.00041
Br26 0.00206 -0.00134 -0.00021
Br27 -0.00208 0.00043 -0.00090
Br28 0.00181 0.00299 -0.00230
Br29 -0.00049 -0.00049 0.00077
Br30 0.00007 0.00067 0.00174
Br31 -0.00150 -0.00014 -0.00113
Br32 -0.00003 0.00043 0.00009
Br33 0.00077 0.00187 0.00127
Br34 -0.00089 0.00203 -0.00029
Br35 -0.00016 0.00016 0.00012
Br36 0.00194 0.00067 0.00176
Br37 -0.00101 0.00081 0.00169
Br38 0.00054 0.00101 -0.00038
Br39 -0.00136 0.00089 -0.00035
Br40 -0.00082 -0.00107 -0.00015
Br41 0.00061 0.00023 -0.00053
Br42 0.00063 0.00038 0.00010
La1 0.00170 -0.00223 -0.00073
La2 -0.00208 0.00047 0.00097
La3 0.00053 -0.00263 -0.00298
La4 -0.00015 0.00033 -0.00190
Ce1 0.00029 -0.00567 0.00487
Ce2 -0.00588 -0.00365 0.00194
Pb1 0.00102 -0.00121 -0.00150
Pb2 0.00671 -0.00299 0.00084
Pb3 0.00008 -0.01196 -0.00782
Pb4 -0.00248 -0.00240 -0.00327
Pb5 0.00148 -0.00268 0.00166
Pb6 -0.00176 -0.00118 0.00099

Zn5 moved by 0.01500 -0.00002 0.00002
Zn1 -0.00089 -0.00052 0.00048
Zn2 0.00198 -0.00074 -0.00129
Zn3 0.00039 -0.00207 -0.00111
Zn4 -0.00506 -0.00254 0.00018
Zn5 -0.12691 -0.00932 0.02692
Zn6 0.00416 0.00095 0.00020
Br1 0.00011 -0.00046 -0.00001
Br2 -0.00002 0.00000 0.00079
Br3 0.00163 -0.00018 -0.00144
Br4 0.00049 -0.00006 -0.00133
Br5 0.00080 -0.00066 0.00008
Br6 0.00003 0.00119 -0.00138
Br7 -0.00005 0.00107 0.00012
Br8 -0.00090 0.00118 0.00148
Br9 0.00056 0.00036 -0.00024
Br10 -0.00069 0.00171 0.00105
Br11 0.00088 -0.00147 -0.00070
Br12 0.00428 -0.00207 0.00008
Br13 -0.00078 -0.00125 0.00038
Br14 0.00159 0.00063 -0.00023
Br15 -0.00209 0.00048 0.00020
Br16 0.00019 0.00245 -0.00077
Br17 -0.00285 0.00017 0.00002
Br18 -0.00065 -0.00125 -0.00082
Br19 -0.00132 0.00051 0.00046
Br20 -0.00118 0.00121 -0.00028
Br21 -0.00068 0.00047 -0.00009
Br22 0.01422 0.00111 0.01613
Br23 0.00144 0.00175 0.00009
Br24 -0.00044 0.00015 -0.00146
Br25 -0.00087 -0.00187 -0.00020
Br26 -0.00121 -0.00122 -0.00059
Br27 -0.00317 0.00075 -0.00111
Br28 0.00142 -0.00019 -0.00188
Br29 0.00303 -0.00021 -0.00008
Br30 0.00072 0.00145 -0.00198
Br31 0.03834 -0.00467 -0.04454
Br32 0.00009 0.00134 0.00137
Br33 0.06870 0.02769 -0.00651
Br34 0.00438 -0.01083 0.00054
Br35 -0.00067 -0.00019 -0.00020
Br36 0.00122 0.00086 0.00077
Br37 -0.00076 0.00131 0.00087
Br38 0.00056 0.00065 0.00001
Br39 -0.00230 0.00033 -0.00044
Br40 -0.00074 -0.00084 -0.00028
Br41 0.00218 0.00230 -0.00036
Br42 0.00019 -0.00035 0.00001
La1 0.00042 -0.00231 0.00015
La2 -0.00084 0.00145 0.00278
La3 0.00257 -0.00113 0.00016
La4 0.00306 -0.00949 -0.00106
Ce1 -0.00338 -0.00030 -0.00183
Ce2 0.00106 0.00266 -0.00157
Pb1 -0.00089 -0.00215 0.00292
Pb2 -0.00089 -0.00228 0.00063
Pb3 0.00042 -0.00116 0.00294
Pb4 -0.00137 0.00717 0.01216
Pb5 0.00204 -0.00151 0.00069
Pb6 -0.00159 -0.00007 -0.00084

Zn5 moved by -0.01500 0.00002 -0.00002
Zn1 -0.00270 -0.00101 -0.00112
Zn2 0.00195 -0.00067 -0.00126
Zn3 -0.00142 -0.00135 -0.00063
Zn4 0.00860 0.00233 0.00274
Zn5 0.11926 0.00397 -0.03243
Zn6 -0.00315 0.00073 0.00035
Br1 0.00069 -0.00042 0.00025
Br2 0.00015 0.00037 -0.00029
Br3 0.00202 -0.00041 -0.00119
Br4 0.00021 -0.00042 -0.00041
Br5 0.00183 -0.00057 0.00010
Br6 0.00035 0.00103 -0.00074
Br7 0.00032 0.00083 -0.00013
Br8 -0.00077 0.00105 0.00140
Br9 -0.00148 0.00127 0.00344
Br10 -0.00064 0.00027 -0.00033
Br11 -0.00028 -0.00166 0.00075
Br12 0.00201 -0.00301 -0.00119
Br13 -0.00068 -0.00083 0.00093
Br14 0.00054 -0.00077 0.00163
Br15 -0.00120 0.00063 0.00005
Br16 0.00032 -0.00146 0.00184
Br17 -0.00180 -0.00020 -0.00062
Br18 0.00064 0.00161 -0.00127
Br19 -0.00076 0.00031 0.00076
Br20 -0.00084 0.00118 -0.00014
Br21 -0.00097 0.00125 -0.00005
Br22 -0.01288 0.00103 -0.01026
Br23 0.00147 0.00175 -0.00019
Br24 0.00302 0.00035 -0.00188
Br25 0.00082 -0.00191 -0.00031
Br26 0.00501 -0.00130 -0.00029
Br27 -0.00336 0.00101 -0.00107
Br28 0.00116 0.00105 -0.00011
Br29 -0.00322 -0.00106 0.00025
Br30 -0.00035 0.00042 0.00255
Br31 -0.04210 0.00529 0.04472
Br32 -0.00049 -0.00089 -0.00279
Br33 -0.06262 -0.02319 0.00489
Br34 -0.00594 0.01529 -0.00101
Br35 -0.00037 0.00034 -0.00033
Br36 0.00254 0.00098 0.00122
Br37 -0.00067 -0.00028 0.00095
Br38 0.00012 0.00072 0.00002
Br39 -0.00023 0.00178 -0.00079
Br40 -0.00105 -0.00099 -0.00003
Br41 -0.00195 0.00313 -0.00151
Br42 0.00049 0.00036 -0.00048
La1 0.00197 -0.00124 -0.00050
La2 -0.00134 0.00127 -0.00072
La3 -0.00084 -0.00275 -0.00029
La4 -0.00514 0.01092 0.00205
Ce1 0.00305 -0.00593 0.00325
Ce2 0.00063 0.00142 0.00143
Pb1 0.00248 0.00075 -0.00192
Pb2 0.00175 0.00080 -0.00145
Pb3 0.00034 -0.00161 0.00125
Pb4 -0.00257 -0.00901 -0.01106
Pb5 0.00050 -0.00206 0.00111
Pb6 -0.00244 -0.00050 0.00086

Zn5 moved by 0.00005 0.01500 -0.00002
Zn1 -0.00214 -0.00111 -0.00101
Zn2 0.00183 -0.00068 -0.00269
Zn3 -0.00026 -0.00206 -0.00146
Zn4 0.00181 -0.00159 -0.00106
Zn5 -0.01081 -0.06913 -0.01470
Zn6 0.00004 -0.00190 0.00026
Br1 0.00027 -0.00044 -0.00009
Br2 0.00003 0.00002 0.00018
Br3 0.00179 -0.00006 -0.00135
Br4 -0.00017 -0.00093 -0.00158
Br5 0.00162 -0.00048 -0.00004
Br6 0.00027 0.00110 -0.00087
Br7 0.00016 0.00089 -0.00011
Br8 -0.00088 0.00108 0.00181
Br9 -0.00002 0.00044 0.00058
Br10 -0.00016 -0.00234 -0.00123
Br11 0.00032 -0.00137 -0.00011
Br12 0.00289 -0.00364 -0.00021
Br13 -0.00073 -0.00110 0.00200
Br14 -0.00001 -0.00181 0.00276
Br15 -0.00147 0.00014 0.00012
Br16 0.00049 -0.00085 0.00138
Br17 -0.00247 0.00000 -0.00002
Br18 -0.00021 -0.00096 -0.00066
Br19 -0.00112 0.00041 0.00066
Br20 -0.00095 0.00150 -0.00020
Br21 -0.00304 0.00093 -0.00087
Br22 0.00221 0.00566 0.00651
Br23 0.00222 0.00125 -0.00062
Br24 0.00114 -0.00069 -0.00185
Br25 -0.00030 -0.00085 0.00063
Br26 0.00153 -0.00109 -0.00073
Br27 -0.00315 0.00056 -0.00088
Br28 0.00088 0.00127 -0.00215
Br29 0.00094 -0.00325 -0.00036
Br30 0.00021 0.00110 -0.00157
Br31 -0.00913 0.00313 0.00711
Br32 -0.00033 -0.00010 -0.00148
Br33 0.02701 0.01154 -0.00385
Br34 -0.01562 0.04136 -0.00433
Br35 0.00074 -0.00084 0.00010
Br36 0.00197 0.00138 0.00117
Br37 -0.00091 -0.00044 0.00082
Br38 0.00040 0.00064 -0.00027
Br39 -0.00156 0.00163 -0.00066
Br40 -0.00081 -0.00045 0.00003
Br41 0.00043 0.00465 -0.00152
Br42 0.00133 -0.00050 -0.00019
La1 0.00077 -0.00096 -0.00034
La2 -0.00101 0.00123 0.00293
La3 0.00000 -0.00046 -0.00079
La4 -0.00344 0.00471 0.00281
Ce1 0.00170 -0.00193 0.01403
Ce2 0.00032 0.00463 0.00011
Pb1 0.00472 0.00876 -0.00635
Pb2 0.00080 0.00192 -0.00141
Pb3 0.00033 -0.00115 0.00255
Pb4 -0.00020 0.00482 0.00688
Pb5 0.00168 -0.00334 0.00135
Pb6 -0.00196 -0.00022 0.00081

Zn5 moved by -0.00005 -0.01500 0.00002
Zn1 -0.00145 -0.00042 0.00038
Zn2 0.00211 -0.00072 0.00016
Zn3 -0.00077 -0.00137 -0.00028
Zn4 0.00170 0.00132 0.00398
Zn5 0.00349 0.07112 0.01160
Zn6 0.00097 0.00358 0.00028
Br1 0.00054 -0.00043 0.00033
Br2 0.00010 0.00034 0.00033
Br3 0.00186 -0.00053 -0.00128
Br4 0.00088 0.00045 -0.00016
Br5 0.00102 -0.00076 0.00022
Br6 0.00011 0.00112 -0.00125
Br7 0.00011 0.00101 0.00010
Br8 -0.00079 0.00116 0.00107
Br9 -0.00091 0.00120 0.00262
Br10 -0.00115 0.00431 0.00195
Br11 0.00028 -0.00176 0.00014
Br12 0.00339 -0.00143 -0.00089
Br13 -0.00073 -0.00098 -0.00070
Br14 0.00214 0.00167 -0.00137
Br15 -0.00181 0.00097 0.00012
Br16 0.00003 0.00185 -0.00031
Br17 -0.00218 -0.00002 -0.00059
Br18 0.00022 0.00132 -0.00143
Br19 -0.00097 0.00042 0.00055
Br20 -0.00107 0.00089 -0.00022
Br21 0.00141 0.00079 0.00074
Br22 -0.00081 -0.00340 -0.00008
Br23 0.00067 0.00225 0.00052
Br24 0.00144 0.00120 -0.00150
Br25 0.00024 -0.00293 -0.00114
Br26 0.00226 -0.00143 -0.00015
Br27 -0.00338 0.00120 -0.00131
Br28 0.00171 -0.00042 0.00017
Br29 -0.00113 0.00198 0.00051
Br30 0.00016 0.00078 0.00215
Br31 0.00725 -0.00334 -0.00979
Br32 -0.00008 0.00056 0.00006
Br33 -0.02463 -0.00958 0.00206
Br34 0.01550 -0.04087 0.00402
Br35 -0.00178 0.00099 -0.00064
Br36 0.00179 0.00046 0.00082
Br37 -0.00052 0.00148 0.00100
Br38 0.00028 0.00073 0.00029
Br39 -0.00096 0.00048 -0.00058
Br40 -0.00098 -0.00138 -0.00035
Br41 -0.00020 0.00076 -0.00035
Br42 -0.00065 0.00051 -0.00028
La1 0.00162 -0.00259 -0.00001
La2 -0.00116 0.00149 -0.00088
La3 0.00173 -0.00342 0.00065
La4 0.00134 -0.00330 -0.00181
Ce1 -0.00206 -0.00430 -0.01270
Ce2 0.00139 -0.00056 -0.00026
Pb1 -0.00312 -0.01017 0.00736
Pb2 0.00005 -0.00340 0.00059
Pb3 0.00044 -0.00162 0.00164
Pb4 -0.00372 -0.00671 -0.00581
Pb5 0.00086 -0.00021 0.00044
Pb6 -0.00208 -0.00034 -0.00079

Zn5 moved by 0.00322 0.00563 0.01352
Zn1 -0.00194 -0.00138 0.00010
Zn2 0.00185 -0.00122 -0.00027
Zn3 0.00048 -0.00256 -0.00063
Zn4 -0.00863 -0.00699 0.00663
Zn5 -0.00338 -0.04099 -0.07892
Zn6 -0.00084 -0.00149 -0.00147
Br1 0.00024 -0.00081 -0.00042
Br2 0.00026 0.00038 -0.00041
Br3 0.00185 -0.00007 -0.00173
Br4 -0.00022 -0.00089 -0.00193
Br5 0.00148 -0.00076 -0.00046
Br6 0.00024 0.00159 -0.00172
Br7 0.00038 0.00081 -0.00052
Br8 -0.00087 0.00132 0.00094
Br9 -0.00027 0.00020 0.00031
Br10 -0.00058 0.00039 0.00105
Br11 0.00104 -0.00160 -0.00246
Br12 0.00454 0.00007 -0.00011
Br13 -0.00070 -0.00087 0.00056
Br14 0.00048 -0.00088 0.00096
Br15 -0.00174 0.00032 0.00015
Br16 0.00011 -0.00009 0.00356
Br17 -0.00256 0.00031 -0.00003
Br18 -0.00023 -0.00095 0.00009
Br19 -0.00144 0.00087 0.00072
Br20 -0.00153 0.00128 -0.00123
Br21 -0.00242 -0.00035 0.00001
Br22 0.02354 0.00092 0.03402
Br23 0.00241 0.00088 -0.00065
Br24 0.00165 -0.00069 -0.00233
Br25 -0.00029 -0.00111 0.00179
Br26 0.00368 -0.00143 -0.00044
Br27 -0.00344 0.00113 -0.00138
Br28 0.00122 -0.00017 -0.00384
Br29 0.00045 -0.00313 0.00019
Br30 -0.00025 0.00030 -0.00264
Br31 -0.03357 0.00388 0.03396
Br32 -0.00039 -0.00027 -0.00251
Br33 0.02462 0.01087 -0.00110
Br34 -0.00538 0.01469 0.00279
Br35 -0.00019 -0.00039 -0.00010
Br36 0.00187 0.00134 0.00088
Br37 -0.00078 -0.00023 0.00172
Br38 0.00041 0.00040 -0.00061
Br39 -0.00108 0.00187 -0.00055
Br40 -0.00077 -0.00068 -0.00046
Br41 0.00356 0.00151 -0.00127
Br42 0.00062 -0.00052 0.00077
La1 0.00100 -0.00078 0.00231
La2 -0.00048 0.00235 0.00549
La3 0.00044 -0.00148 -0.00076
La4 -0.00489 0.00966 0.00060
Ce1 -0.00302 0.00769 0.00487
Ce2 -0.00041 0.00257 -0.00109
Pb1 0.00255 0.00295 -0.00277
Pb2 0.00131 -0.00020 -0.00201
Pb3 0.00000 -0.00067 0.00505
Pb4 0.00052 0.00495 0.00499
Pb5 0.00180 -0.00157 0.00024
Pb6 -0.00232 -0.00027 0.00205

Zn5 moved by -0.00322 -0.00563 -0.01352
Zn1 -0.00164 -0.00016 -0.00075
Zn2 0.00208 -0.00018 -0.00227
Zn3 -0.00151 -0.00087 -0.00111
Zn4 0.01222 0.00681 -0.00376
Zn5 0.00083 0.03863 0.07825
Zn6 0.00185 0.00316 0.00202
Br1 0.00056 -0.00006 0.00065
Br2 -0.00012 -0.00001 0.00092
Br3 0.00179 -0.00052 -0.00090
Br4 0.00092 0.00041 0.00018
Br5 0.00115 -0.00048 0.00064
Br6 0.00014 0.00063 -0.00040
Br7 -0.00011 0.00109 0.00051
Br8 -0.00080 0.00092 0.00194
Br9 -0.00065 0.00142 0.00289
Br10 -0.00074 0.00157 -0.00034
Br11 -0.00044 -0.00154 0.00250
Br12 0.00174 -0.00517 -0.00100
Br13 -0.00075 -0.00121 0.00075
Br14 0.00165 0.00074 0.00044
Br15 -0.00155 0.00079 0.00010
Br16 0.00040 0.00110 -0.00250
Br17 -0.00209 -0.00034 -0.00057
Br18 0.00023 0.00130 -0.00218
Br19 -0.00064 -0.00005 0.00050
Br20 -0.00049 0.00111 0.00082
Br21 0.00077 0.00208 -0.00015
Br22 -0.02365 0.00137 -0.03090
Br23 0.00048 0.00262 0.00055
Br24 0.00093 0.00120 -0.00101
Br25 0.00024 -0.00267 -0.00231
Br26 0.00012 -0.00109 -0.00044
Br27 -0.00309 0.00063 -0.00081
Br28 0.00136 0.00103 0.00185
Br29 -0.00063 0.00185 -0.00002
Br30 0.00062 0.00157 0.00319
Br31 0.02988 -0.00380 -0.03547
Br32 -0.00001 0.00073 0.00110
Br33 -0.02263 -0.00889 -0.00101
Br34 0.00412 -0.01029 -0.00304
Br35 -0.00085 0.00053 -0.00044
Br36 0.00190 0.00050 0.00112
Br37 -0.00065 0.00126 0.00010
Br38 0.00027 0.00097 0.00064
Br39 -0.00145 0.00024 -0.00068
Br40 -0.00101 -0.00114 0.00015
Br41 -0.00335 0.00393 -0.00060
Br42 0.00006 0.00053 -0.00124
La1 0.00139 -0.00277 -0.00266
La2 -0.00170 0.00038 -0.00340
La3 0.00129 -0.00239 0.00062
La4 0.00281 -0.00823 0.00038
Ce1 0.00270 -0.01396 -0.00347
Ce2 0.00210 0.00150 0.00095
Pb1 -0.00095 -0.00433 0.00375
Pb2 -0.00046 -0.00129 0.00120
Pb3 0.00076 -0.00210 -0.00087
Pb4 -0.00443 -0.00678 -0.00392
Pb5 0.00075 -0.00200 0.00156
Pb6 -0.00171 -0.00030 -0.00204

Zn6 moved by 0.01500 -0.00002 0.00002
Zn1 -0.00859 -0.00071 -0.01027
Zn2 0.00227 -0.00061 -0.00087
Zn3 -0.00050 -0.00186 -0.00093
Zn4 0.00208 0.00009 0.00128
Zn5 0.00120 -0.00156 -0.00372
Zn6 -0.04834 0.02260 0.01027
Br1 0.00062 -0.00034 0.00011
Br2 0.00014 0.00025 0.00018
Br3 0.00105 0.00073 0.00070
Br4 0.00032 -0.00017 -0.00018
Br5 0.00313 -0.00022 0.00069
Br6 0.00173 -0.00133 -0.00046
Br7 0.00030 0.00089 -0.00002
Br8 -0.00089 0.00110 0.00143
Br9 -0.00060 0.00100 0.00167
Br10 -0.00083 0.00104 0.00056
Br11 0.00027 -0.00158 0.00019
Br12 0.00297 -0.00243 -0.00058
Br13 -0.00127 -0.00130 0.00008
Br14 0.00080 0.00022 0.00007
Br15 -0.00132 0.00050 0.00010
Br16 0.00025 0.00048 0.00110
Br17 -0.00229 -0.00007 -0.00023
Br18 0.00020 0.00028 -0.00095
Br19 -0.00095 0.00059 0.00088
Br20 -0.00104 0.00126 -0.00073
Br21 -0.00109 0.00066 0.00050
Br22 0.00025 0.00108 0.00338
Br23 0.00139 0.00179 -0.00009
Br24 0.00153 0.00010 -0.00205
Br25 0.00068 -0.00064 -0.00207
Br26 0.00770 -0.00826 -0.00377
Br27 -0.00349 0.00090 -0.00117
Br28 0.00125 0.00038 -0.00063
Br29 -0.00033 -0.00099 0.00007
Br30 -0.00008 0.00161 0.00031
Br31 -0.00328 -0.00200 -0.00004
Br32 -0.00019 0.00025 -0.00123
Br33 -0.00089 0.00108 -0.00068
Br34 -0.00133 0.00234 -0.00020
Br35 -0.00169 -0.00110 -0.00082
Br36 0.03082 0.00825 -0.00526
Br37 -0.00099 0.00257 0.00129
Br38 0.00016 0.00074 0.00010
Br39 0.02704 -0.02137 0.00493
Br40 -0.00107 -0.00099 -0.00016
Br41 0.00032 0.00268 -0.00081
Br42 0.00100 -0.00059 -0.00058
La1 0.00158 -0.00168 0.00053
La2 -0.00065 0.00013 0.00018
La3 -0.01072 -0.00015 0.00242
La4 -0.00349 0.00220 0.00225
Ce1 0.00061 -0.00311 0.00039
Ce2 0.00096 0.00232 0.00004
Pb1 0.00565 -0.00164 0.00122
Pb2 0.00086 -0.00075 -0.00168
Pb3 0.00061 -0.00093 0.00171
Pb4 -0.00274 -0.00203 0.00031
Pb5 0.00094 -0.00152 0.00105
Pb6 -0.00203 -0.00020 0.00021

Zn6 moved by -0.01500 0.00002 -0.00002
Zn1 0.00503 -0.00081 0.00965
Zn2 0.00166 -0.00080 -0.00167
Zn3 -0.00053 -0.00157 -0.00080
Zn4 0.00148 -0.00032 0.00163
Zn5 -0.00612 -0.00061 0.00061
Zn6 0.05000 -0.01792 -0.01164
Br1 0.00018 -0.00054 0.00013
Br2 -0.00001 0.00012 0.00031
Br3 0.00260 -0.00131 -0.00333
Br4 0.00039 -0.00031 -0.00157
Br5 -0.00049 -0.00102 -0.00051
Br6 -0.00135 0.00356 -0.00167
Br7 -0.00004 0.00101 0.00001
Br8 -0.00078 0.00114 0.00146
Br9 -0.00032 0.00063 0.00153
Br10 -0.00046 0.00094 0.00015
Br11 0.00033 -0.00155 -0.00015
Br12 0.00330 -0.00266 -0.00052
Br13 -0.00018 -0.00077 0.00124
Br14 0.00134 -0.00036 0.00133
Br15 -0.00196 0.00060 0.00014
Br16 0.00026 0.00052 -0.00003
Br17 -0.00236 0.00005 -0.00038
Br18 -0.00019 0.00006 -0.00114
Br19 -0.00114 0.00023 0.00033
Br20 -0.00098 0.00113 0.00032
Br21 -0.00054 0.00106 -0.00063
Br22 0.00101 0.00110 0.00280
Br23 0.00151 0.00170 -0.00002
Br24 0.00105 0.00042 -0.00129
Br25 -0.00074 -0.00328 0.00223
Br26 -0.00378 0.00543 0.00270
Br27 -0.00305 0.00086 -0.00101
Br28 0.00134 0.00049 -0.00134
Br29 0.00014 -0.00030 0.00009
Br30 0.00045 0.00026 0.00024
Br31 0.00104 0.00191 -0.00226
Br32 -0.00021 0.00020 -0.00020
Br33 0.00254 0.00083 -0.00117
Br34 0.00001 0.00210 -0.00023
Br35 0.00066 0.00125 0.00029
Br36 -0.02854 -0.00745 0.00832
Br37 -0.00044 -0.00155 0.00053
Br38 0.00052 0.00063 -0.00008
Br39 -0.02881 0.02191 -0.00582
Br40 -0.00072 -0.00083 -0.00016
Br41 -0.00010 0.00276 -0.00105
Br42 -0.00033 0.00059 0.00010
La1 0.00082 -0.00186 -0.00088
La2 -0.00153 0.00258 0.00189
La3 0.01249 -0.00369 -0.00256
La4 0.00133 -0.00070 -0.00126
Ce1 -0.00100 -0.00312 0.00100
Ce2 0.00074 0.00177 -0.00018
Pb1 -0.00411 0.00025 -0.00021
Pb2 -0.00001 -0.00073 0.00086
Pb3 0.00016 -0.00183 0.00248
Pb4 -0.00118 0.00020 0.00080
Pb5 0.00159 -0.00201 0.00078
Pb6 -0.00201 -0.00037 -0.00019

Zn6 moved by 0.00005 0.01500 -0.00002
Zn1 -0.00424 -0.00221 -0.00679
Zn2 0.00218 -0.00056 -0.00285
Zn3 -0.00055 -0.00169 -0.00145
Zn4 0.00187 0.00003 0.00080
Zn5 -0.00235 -0.00381 -0.00300
Zn6 0.01974 -0.10697 0.01363
Br1 0.00052 -0.00025 -0.00063
Br2 0.00014 0.00033 0.00024
Br3 0.00109 0.00081 0.00004
Br4 0.00027 -0.00035 -0.00079
Br5 0.00229 0.00081 0.00077
Br6 0.00012 -0.00082 0.00093
Br7 0.00027 0.00079 -0.00001
Br8 -0.00084 0.00101 0.00182
Br9 -0.00031 0.00052 0.00099
Br10 -0.00075 0.00068 -0.00003
Br11 0.00027 -0.00173 0.00027
Br12 0.00306 -0.00279 -0.00039
Br13 -0.00033 -0.00129 0.00191
Br14 0.00099 -0.00127 0.00126
Br15 -0.00136 0.00072 -0.00006
Br16 -0.00045 -0.00109 0.00241
Br17 -0.00237 0.00002 -0.00021
Br18 -0.00031 -0.00155 -0.00092
Br19 -0.00108 0.00034 0.00078
Br20 -0.00093 0.00134 0.00012
Br21 -0.00100 0.00121 -0.00087
Br22 0.00065 0.00148 0.00356
Br23 0.00173 0.00190 -0.00038
Br24 0.00231 -0.00454 -0.00176
Br25 0.00098 0.00510 -0.01904
Br26 -0.00371 0.04331 0.02365
Br27 -0.00331 0.00033 -0.00081
Br28 0.00119 0.00035 -0.00099
Br29 0.00071 -0.00246 0.00087
Br30 0.00055 0.00179 -0.00091
Br31 -0.00271 0.00086 0.00008
Br32 -0.00088 -0.00025 -0.00224
Br33 0.00165 0.00170 -0.00067
Br34 -0.00074 0.00343 -0.00074
Br35 -0.00049 -0.00110 0.00030
Br36 0.01778 0.00791 -0.00318
Br37 0.00051 -0.00273 0.00065
Br38 0.00023 0.00077 0.00016
Br39 -0.03337 0.03540 -0.00863
Br40 -0.00092 -0.00032 0.00007
Br41 0.00037 0.00304 -0.00083
Br42 -0.00024 -0.00064 -0.00306
La1 0.00118 -0.00038 -0.00049
La2 -0.00130 0.00003 0.00194
La3 0.00649 0.01292 -0.00133
La4 0.00767 0.01028 -0.00067
Ce1 -0.00066 -0.00379 0.00167
Ce2 0.00088 0.00348 0.00028
Pb1 -0.00336 0.00321 0.00077
Pb2 0.00071 0.00116 -0.00087
Pb3 0.00055 0.00040 0.00191
Pb4 -0.00966 0.00323 0.00101
Pb5 0.00102 -0.00646 0.00149
Pb6 -0.00175 -0.00163 0.00020

Zn6 moved by -0.00005 -0.01500 0.00002
Zn1 0.00065 0.00068 0.00614
Zn2 0.00175 -0.00084 0.00031
Zn3 -0.00048 -0.00174 -0.00029
Zn4 0.00168 -0.00025 0.00210
Zn5 -0.00259 0.00167 -0.00007
Zn6 -0.02010 0.10759 -0.01619
Br1 0.00028 -0.00063 0.00086
Br2 -0.00001 0.00003 0.00026
Br3 0.00256 -0.00139 -0.00267
Br4 0.00044 -0.00013 -0.00096
Br5 0.00034 -0.00204 -0.00059
Br6 0.00026 0.00303 -0.00306
Br7 -0.00001 0.00111 0.00000
Br8 -0.00083 0.00123 0.00106
Br9 -0.00062 0.00110 0.00221
Br10 -0.00055 0.00130 0.00075
Br11 0.00033 -0.00141 -0.00022
Br12 0.00322 -0.00229 -0.00071
Br13 -0.00113 -0.00079 -0.00060
Br14 0.00115 0.00113 0.00013
Br15 -0.00193 0.00039 0.00030
Br16 0.00095 0.00208 -0.00133
Br17 -0.00228 -0.00004 -0.00039
Br18 0.00031 0.00190 -0.00117
Br19 -0.00100 0.00049 0.00043
Br20 -0.00109 0.00105 -0.00054
Br21 -0.00064 0.00050 0.00074
Br22 0.00062 0.00071 0.00260
Br23 0.00118 0.00159 0.00027
Br24 0.00027 0.00508 -0.00158
Br25 -0.00102 -0.00928 0.01888
Br26 0.00714 -0.04217 -0.02265
Br27 -0.00323 0.00143 -0.00138
Br28 0.00140 0.00051 -0.00099
Br29 -0.00091 0.00119 -0.00071
Br30 -0.00017 0.00008 0.00148
Br31 0.00053 -0.00088 -0.00239
Br32 0.00047 0.00070 0.00081
Br33 0.00000 0.00024 -0.00118
Br34 -0.00058 0.00099 0.00030
Br35 -0.00055 0.00123 -0.00084
Br36 -0.01442 -0.00608 0.00541
Br37 -0.00194 0.00375 0.00117
Br38 0.00045 0.00061 -0.00014
Br39 0.03301 -0.03553 0.00798
Br40 -0.00087 -0.00151 -0.00038
Br41 -0.00015 0.00239 -0.00105
Br42 0.00092 0.00065 0.00260
La1 0.00121 -0.00316 0.00014
La2 -0.00088 0.00268 0.00013
La3 -0.00476 -0.01686 0.00125
La4 -0.00975 -0.00878 0.00165
Ce1 0.00029 -0.00242 -0.00028
Ce2 0.00081 0.00060 -0.00044
Pb1 0.00493 -0.00461 0.00024
Pb2 0.00014 -0.00264 0.00005
Pb3 0.00022 -0.00317 0.00227
Pb4 0.00570 -0.00506 0.00010
Pb5 0.00153 0.00292 0.00030
Pb6 -0.00228 0.00106 -0.00018

Zn6 moved by 0.00322 0.00563 0.01352
Zn1 -0.00531 -0.00353 0.00156
Zn2 0.00195 -0.00121 -0.00084
Zn3 -0.00054 -0.00303 0.00043
Zn4 0.00222 -0.00143 0.00211
Zn5 -0.00171 -0.00221 -0.00427
Zn6 0.00767 -0.02378 -0.08706
Br1 0.00080 -0.00058 -0.00057
Br2 0.00018 0.00046 -0.00119
Br3 0.00224 -0.00016 -0.00134
Br4 0.00018 -0.00044 -0.00168
Br5 0.00137 -0.00152 -0.00211
Br6 0.00042 0.00131 -0.00101
Br7 -0.00022 0.00087 -0.00039
Br8 -0.00089 0.00137 0.00068
Br9 -0.00017 0.00053 0.00084
Br10 -0.00086 0.00069 0.00075
Br11 0.00022 -0.00170 -0.00094
Br12 0.00306 -0.00238 -0.00057
Br13 -0.00046 -0.00087 0.00082
Br14 0.00076 -0.00045 0.00035
Br15 -0.00145 -0.00064 0.00021
Br16 0.00009 0.00035 0.00290
Br17 -0.00262 0.00083 -0.00045
Br18 0.00019 -0.00091 0.00050
Br19 -0.00074 0.00066 0.00064
Br20 -0.00098 0.00183 -0.00296
Br21 0.00165 -0.00008 -0.00022
Br22 0.00051 0.00147 0.00386
Br23 0.00079 0.00101 -0.00095
Br24 0.00194 -0.00262 -0.00229
Br25 0.00084 -0.02222 0.05620
Br26 -0.00099 0.02974 0.01666
Br27 -0.00317 0.00105 -0.00136
Br28 0.00136 0.00056 -0.00213
Br29 0.00052 -0.00159 0.00095
Br30 0.00046 0.00106 -0.00069
Br31 -0.00256 0.00076 0.00091
Br32 -0.00083 -0.00028 -0.00220
Br33 0.00089 0.00167 0.00023
Br34 -0.00075 0.00249 0.00076
Br35 -0.00028 0.00014 -0.00004
Br36 -0.00137 -0.00017 0.00748
Br37 -0.00073 0.00076 0.00178
Br38 0.00093 0.00016 -0.00185
Br39 -0.00193 0.00366 -0.00103
Br40 -0.00106 -0.00084 -0.00038
Br41 -0.00106 0.00315 -0.00112
Br42 -0.00018 -0.00260 0.00108
La1 0.00155 -0.00106 0.00276
La2 -0.00198 0.00175 0.00342
La3 0.00041 0.00062 -0.00428
La4 0.00573 0.00644 -0.00155
Ce1 -0.00068 -0.00268 0.00125
Ce2 0.00186 0.00293 0.00000
Pb1 0.00063 0.00018 -0.00026
Pb2 0.00018 0.00012 -0.00137
Pb3 0.00016 -0.00090 0.00409
Pb4 -0.00828 0.00133 -0.00075
Pb5 0.00157 0.00878 0.01080
Pb6 -0.00153 0.00120 0.00383

Zn6 moved by -0.00322 -0.00563 -0.01352
Zn1 0.00166 0.00194 -0.00221
Zn2 0.00199 -0.00020 -0.00170
Zn3 -0.00049 -0.00040 -0.00216
Zn4 0.00133 0.00121 0.00080
Zn5 -0.00323 0.00008 0.00120
Zn6 -0.00638 0.02159 0.09132
Br1 0.00002 -0.00030 0.00081
Br2 -0.00004 -0.00009 0.00168
Br3 0.00142 -0.00042 -0.00129
Br4 0.00052 -0.00005 -0.00007
Br5 0.00127 0.00027 0.00225
Br6 -0.00003 0.00091 -0.00110
Br7 0.00049 0.00103 0.00038
Br8 -0.00078 0.00087 0.00221
Br9 -0.00075 0.00110 0.00237
Br10 -0.00046 0.00130 -0.00003
Br11 0.00038 -0.00143 0.00098
Br12 0.00322 -0.00269 -0.00054
Br13 -0.00100 -0.00121 0.00050
Br14 0.00137 0.00032 0.00104
Br15 -0.00185 0.00175 0.00004
Br16 0.00041 0.00065 -0.00183
Br17 -0.00203 -0.00085 -0.00015
Br18 -0.00019 0.00126 -0.00259
Br19 -0.00134 0.00016 0.00057
Br20 -0.00104 0.00055 0.00253
Br21 -0.00330 0.00180 0.00008
Br22 0.00075 0.00072 0.00230
Br23 0.00211 0.00249 0.00084
Br24 0.00064 0.00315 -0.00105
Br25 -0.00074 0.01968 -0.06065
Br26 0.00452 -0.03021 -0.01706
Br27 -0.00337 0.00072 -0.00083
Br28 0.00123 0.00030 0.00015
Br29 -0.00071 0.00032 -0.00078
Br30 -0.00009 0.00082 0.00126
Br31 0.00039 -0.00078 -0.00322
Br32 0.00043 0.00073 0.00078
Br33 0.00076 0.00027 -0.00208
Br34 -0.00057 0.00193 -0.00121
Br35 -0.00076 0.00000 -0.00049
Br36 0.00537 0.00209 -0.00567
Br37 -0.00071 0.00028 0.00004
Br38 -0.00025 0.00121 0.00187
Br39 -0.00096 -0.00113 -0.00027
Br40 -0.00074 -0.00099 0.00007
Br41 0.00128 0.00228 -0.00075
Br42 0.00086 0.00263 -0.00155
La1 0.00085 -0.00248 -0.00310
La2 -0.00020 0.00097 -0.00136
La3 0.00134 -0.00447 0.00419
La4 -0.00783 -0.00498 0.00253
Ce1 0.00034 -0.00354 0.00015
Ce2 -0.00017 0.00113 -0.00014
Pb1 0.00094 -0.00158 0.00127
Pb2 0.00067 -0.00162 0.00056
Pb3 0.00061 -0.00187 0.00009
Pb4 0.00433 -0.00318 0.00185
Pb5 0.00098 -0.01229 -0.00904
Pb6 -0.00250 -0.00173 -0.00378

Br1 moved by 0.01500 -0.00002 0.00002
Zn1 0.00135 0.00026 -0.00088
Zn2 0.00172 0.00014 -0.00087
Zn3 -0.00096 -0.00153 -0.00096
Zn4 0.00209 0.00016 0.00150
Zn5 -0.00277 -0.00120 -0.00158
Zn6 0.00072 0.00094 0.00060
Br1 -0.07674 -0.00120 0.00293
Br2 -0.00246 -0.00242 0.00394
Br3 0.00110 0.00333 -0.00059
Br4 -0.00014 0.00065 -0.00482
Br5 0.00170 -0.00500 -0.00205
Br6 -0.00015 0.00061 -0.00077
Br7 0.00431 0.00608 0.00164
Br8 -0.00034 0.00133 0.00130
Br9 0.00675 -0.00504 0.00250
Br10 -0.00105 0.00119 0.00023
Br11 0.00015 -0.00198 -0.00044
Br12 0.00286 -0.00283 -0.00040
Br13 -0.00057 -0.00113 0.00044
Br14 0.00130 0.00008 0.00061
Br15 -0.00111 0.00054 0.00030
Br16 0.00041 0.00072 0.00019
Br17 -0.00212 -0.00028 -0.00018
Br18 -0.00015 -0.00021 -0.00031
Br19 -0.00086 0.00043 0.00074
Br20 -0.00072 0.00107 -0.00018
Br21 -0.00042 0.00079 -0.00020
Br22 0.00050 0.00097 0.00290
Br23 0.00083 0.00217 0.00141
Br24 0.00092 0.00103 -0.00244
Br25 -0.00004 -0.00193 -0.00037
Br26 0.00177 -0.00132 -0.00116
Br27 -0.00279 0.00043 -0.00115
Br28 0.00224 -0.00259 -0.00531
Br29 0.00045 -0.00071 0.00011
Br30 0.00292 0.00151 0.00565
Br31 -0.00073 -0.00017 -0.00120
Br32 0.00173 0.00172 -0.00200
Br33 0.00098 0.00115 -0.00042
Br34 -0.00065 0.00228 -0.00034
Br35 -0.00065 -0.00013 -0.00009
Br36 0.00148 0.00081 0.00090
Br37 -0.00059 0.00051 0.00083
Br38 0.00655 0.00021 -0.00169
Br39 -0.00135 0.00088 -0.00081
Br40 0.00782 -0.00019 -0.00114
Br41 -0.00022 0.00279 -0.00091
Br42 0.00044 0.00003 -0.00003
La1 -0.00301 -0.00167 0.00120
La2 0.03005 0.00645 -0.00507
La3 0.00123 -0.00190 -0.00014
La4 -0.00139 0.00048 0.00191
Ce1 0.00161 -0.00344 0.00212
Ce2 0.00086 0.00198 -0.00291
Pb1 0.00047 -0.00057 0.00058
Pb2 -0.00040 -0.00142 0.00015
Pb3 0.00442 -0.00077 0.00231
Pb4 -0.00092 0.00081 -0.00254
Pb5 0.00064 -0.00204 0.00084
Pb6 0.01093 -0.00286 0.00607

Br1 moved by -0.01500 0.00002 -0.00002
Zn1 -0.00493 -0.00180 0.00024
Zn2 0.00221 -0.00149 -0.00165
Zn3 -0.00006 -0.00189 -0.00078
Zn4 0.00147 -0.00039 0.00143
Zn5 -0.00218 -0.00093 -0.00147
Zn6 0.00028 0.00071 -0.00006
Br1 0.07904 0.00145 -0.00391
Br2 0.00253 0.00274 -0.00339
Br3 0.00259 -0.00394 -0.00206
Br4 0.00088 -0.00112 0.00312
Br5 0.00093 0.00370 0.00219
Br6 0.00053 0.00157 -0.00133
Br7 -0.00404 -0.00409 -0.00160
Br8 -0.00133 0.00089 0.00159
Br9 -0.00784 0.00682 0.00066
Br10 -0.00024 0.00079 0.00049
Br11 0.00045 -0.00119 0.00042
Br12 0.00341 -0.00226 -0.00070
Br13 -0.00088 -0.00096 0.00087
Br14 0.00083 -0.00021 0.00078
Br15 -0.00218 0.00057 -0.00007
Br16 0.00010 0.00029 0.00088
Br17 -0.00253 0.00025 -0.00042
Br18 0.00017 0.00057 -0.00177
Br19 -0.00122 0.00040 0.00048
Br20 -0.00130 0.00132 -0.00022
Br21 -0.00120 0.00092 0.00006
Br22 0.00077 0.00122 0.00326
Br23 0.00206 0.00133 -0.00151
Br24 0.00164 -0.00056 -0.00086
Br25 -0.00001 -0.00185 -0.00013
Br26 0.00202 -0.00119 0.00029
Br27 -0.00373 0.00132 -0.00104
Br28 0.00037 0.00349 0.00335
Br29 -0.00063 -0.00056 0.00006
Br30 -0.00259 0.00035 -0.00519
Br31 -0.00145 0.00015 -0.00112
Br32 -0.00207 -0.00124 0.00054
Br33 0.00067 0.00079 -0.00142
Br34 -0.00067 0.00213 -0.00010
Br35 -0.00038 0.00027 -0.00044
Br36 0.00228 0.00102 0.00109
Br37 -0.00085 0.00053 0.00100
Br38 -0.00590 0.00122 0.00173
Br39 -0.00118 0.00122 -0.00043
Br40 -0.00961 -0.00174 0.00080
Br41 0.00045 0.00265 -0.00097
Br42 0.00024 -0.00003 -0.00044
La1 0.00543 -0.00191 -0.00156
La2 -0.03481 -0.00449 0.00783
La3 0.00049 -0.00196 -0.00002
La4 -0.00065 0.00097 -0.00094
Ce1 -0.00201 -0.00280 -0.00071
Ce2 0.00084 0.00211 0.00273
Pb1 0.00111 -0.00083 0.00044
Pb2 0.00125 -0.00007 -0.00098
Pb3 -0.00365 -0.00177 0.00194
Pb4 -0.00309 -0.00268 0.00361
Pb5 0.00190 -0.00154 0.00095
Pb6 -0.01370 0.00174 -0.00551

Br1 moved by 0.00005 0.01500 -0.00002
Zn1 -0.00137 -0.00339 -0.00208
Zn2 0.00162 -0.00253 -0.00148
Zn3 -0.00059 -0.00214 -0.00093
Zn4 0.00173 0.00006 0.00003
Zn5 -0.00250 -0.00107 -0.00194
Zn6 0.00060 0.00101 0.00001
Br1 -0.00133 -0.03104 0.00349
Br2 0.00010 0.00071 -0.00103
Br3 0.00425 0.00493 -0.00097
Br4 0.00054 -0.00029 -0.00244
Br5 -0.00138 0.00323 0.00167
Br6 0.00045 0.00348 -0.00224
Br7 0.00582 0.00487 0.00194
Br8 -0.00078 0.00162 0.00138
Br9 -0.00455 0.00198 0.00168
Br10 -0.00064 0.00092 0.00025
Br11 0.00058 0.00038 0.00382
Br12 0.00320 -0.00188 -0.00018
Br13 -0.00079 -0.00062 0.00103
Br14 0.00109 0.00002 0.00048
Br15 -0.00171 0.00057 -0.00003
Br16 0.00030 0.00063 0.00032
Br17 -0.00237 0.00025 -0.00039
Br18 -0.00015 0.00016 -0.00132
Br19 -0.00101 0.00050 0.00053
Br20 -0.00084 0.00126 0.00004
Br21 -0.00092 0.00071 -0.00006
Br22 0.00069 0.00110 0.00347
Br23 0.00173 0.00143 -0.00042
Br24 0.00225 0.00311 -0.00498
Br25 -0.00003 -0.00199 -0.00030
Br26 0.00179 -0.00158 -0.00003
Br27 -0.00362 0.00189 -0.00121
Br28 -0.00138 0.00171 0.00352
Br29 -0.00011 -0.00062 0.00005
Br30 0.00099 0.00036 0.00197
Br31 -0.00108 -0.00005 -0.00106
Br32 -0.00011 -0.00048 -0.00022
Br33 0.00079 0.00087 -0.00091
Br34 -0.00065 0.00220 -0.00008
Br35 -0.00075 0.00015 -0.00033
Br36 0.00178 0.00119 0.00132
Br37 -0.00050 0.00055 0.00064
Br38 0.00042 -0.00143 -0.00068
Br39 -0.00117 0.00133 -0.00059
Br40 -0.00216 0.00064 0.00027
Br41 0.00019 0.00242 -0.00074
Br42 0.00029 0.00007 -0.00049
La1 0.00020 -0.00141 -0.00020
La2 0.00873 0.00912 -0.00209
La3 0.00117 -0.00288 0.00081
La4 -0.00164 0.00141 0.00081
Ce1 -0.00052 -0.00155 -0.00032
Ce2 0.00072 0.00187 0.00128
Pb1 0.00082 -0.00119 0.00047
Pb2 0.00045 -0.00122 0.00019
Pb3 -0.00061 -0.00544 -0.00027
Pb4 -0.00129 0.00004 0.00114
Pb5 0.00120 -0.00126 0.00117
Pb6 -0.00790 0.00531 -0.00381

Br1 moved by -0.00005 -0.01500 0.00002
Zn1 -0.00221 0.00181 0.00144
Zn2 0.00233 0.00109 -0.00106
Zn3 -0.00044 -0.00129 -0.00081
Zn4 0.00182 -0.00027 0.00284
Zn5 -0.00245 -0.00106 -0.00113
Zn6 0.00040 0.00064 0.00053
Br1 0.00195 0.02976 -0.00339
Br2 0.00006 -0.00034 0.00152
Br3 -0.00070 -0.00566 -0.00164
Br4 0.00016 -0.00019 0.00067
Br5 0.00411 -0.00453 -0.00152
Br6 -0.00006 -0.00121 0.00008
Br7 -0.00542 -0.00289 -0.00190
Br8 -0.00089 0.00062 0.00151
Br9 0.00355 -0.00034 0.00152
Br10 -0.00068 0.00107 0.00047
Br11 0.00003 -0.00345 -0.00366
Br12 0.00308 -0.00318 -0.00093
Br13 -0.00066 -0.00145 0.00028
Br14 0.00105 -0.00016 0.00091
Br15 -0.00158 0.00054 0.00028
Br16 0.00021 0.00038 0.00075
Br17 -0.00227 -0.00027 -0.00021
Br18 0.00014 0.00018 -0.00077
Br19 -0.00108 0.00032 0.00068
Br20 -0.00117 0.00113 -0.00045
Br21 -0.00073 0.00101 -0.00008
Br22 0.00057 0.00109 0.00269
Br23 0.00118 0.00207 0.00030
Br24 0.00036 -0.00254 0.00154
Br25 -0.00002 -0.00179 -0.00021
Br26 0.00200 -0.00094 -0.00084
Br27 -0.00293 -0.00012 -0.00098
Br28 0.00392 -0.00085 -0.00544
Br29 -0.00008 -0.00065 0.00011
Br30 -0.00060 0.00152 -0.00137
Br31 -0.00110 0.00002 -0.00126
Br32 -0.00029 0.00092 -0.00120
Br33 0.00086 0.00107 -0.00093
Br34 -0.00067 0.00222 -0.00037
Br35 -0.00029 0.00000 -0.00021
Br36 0.00199 0.00066 0.00067
Br37 -0.00093 0.00048 0.00118
Br38 0.00027 0.00278 0.00070
Br39 -0.00136 0.00077 -0.00065
Br40 0.00038 -0.00242 -0.00058
Br41 0.00003 0.00300 -0.00113
Br42 0.00039 -0.00006 0.00000
La1 0.00218 -0.00212 -0.00015
La2 -0.01097 -0.00628 0.00416
La3 0.00058 -0.00099 -0.00092
La4 -0.00044 0.00006 0.00016
Ce1 0.00020 -0.00465 0.00172
Ce2 0.00097 0.00219 -0.00141
Pb1 0.00076 -0.00021 0.00055
Pb2 0.00040 -0.00028 -0.00100
Pb3 0.00132 0.00287 0.00442
Pb4 -0.00267 -0.00187 -0.00006
Pb5 0.00135 -0.00229 0.00064
Pb6 0.00410 -0.00589 0.00393

Br1 moved by 0.00322 0.00563 0.01352
Zn1 -0.00111 -0.00193 -0.00081
Zn2 0.00177 -0.00050 -0.00070
Zn3 -0.00058 -0.00184 -0.00090
Zn4 0.00181 -0.00015 0.00110
Zn5 -0.00266 -0.00128 -0.00212
Zn6 0.00057 0.00026 -0.00016
Br1 -0.01387 -0.00916 -0.01906
Br2 -0.00052 -0.00039 0.00095
Br3 0.00295 0.00216 -0.00173
Br4 -0.00050 -0.00056 -0.00091
Br5 -0.00123 0.00108 0.00001
Br6 0.00025 0.00178 -0.00149
Br7 0.00491 0.00546 0.00134
Br8 -0.00069 0.00121 0.00129
Br9 0.00186 -0.00110 0.00113
Br10 -0.00078 0.00091 0.00057
Br11 0.00036 -0.00122 0.00064
Br12 0.00310 -0.00250 -0.00041
Br13 -0.00074 -0.00097 0.00053
Br14 0.00105 -0.00005 0.00051
Br15 -0.00153 0.00053 0.00022
Br16 0.00016 0.00032 0.00094
Br17 -0.00230 -0.00002 -0.00024
Br18 -0.00002 -0.00004 -0.00051
Br19 -0.00099 0.00043 0.00069
Br20 -0.00098 0.00129 -0.00017
Br21 -0.00092 0.00079 0.00010
Br22 0.00069 0.00119 0.00348
Br23 0.00194 0.00164 0.00119
Br24 0.00076 -0.00138 -0.00039
Br25 -0.00003 -0.00166 0.00027
Br26 0.00103 -0.00064 0.00191
Br27 -0.00321 0.00098 -0.00119
Br28 -0.00195 0.00339 0.00307
Br29 0.00017 -0.00079 0.00019
Br30 0.00345 0.00153 0.00247
Br31 -0.00106 0.00002 -0.00094
Br32 -0.00019 0.00049 -0.00130
Br33 0.00100 0.00117 -0.00055
Br34 -0.00065 0.00229 0.00007
Br35 -0.00047 0.00002 -0.00021
Br36 0.00177 0.00100 0.00101
Br37 -0.00080 0.00048 0.00111
Br38 0.00198 0.00046 -0.00051
Br39 -0.00130 0.00111 -0.00060
Br40 0.00132 -0.00166 -0.00051
Br41 0.00012 0.00281 -0.00085
Br42 0.00044 -0.00007 0.00027
La1 -0.00055 -0.00150 0.00131
La2 -0.00239 0.00186 0.00412
La3 0.00082 -0.00162 -0.00041
La4 -0.00055 0.00103 0.00038
Ce1 -0.00003 -0.00284 -0.00085
Ce2 0.00067 0.00239 -0.00115
Pb1 0.00075 -0.00065 0.00025
Pb2 0.00052 -0.00044 -0.00091
Pb3 0.00061 -0.00046 0.00378
Pb4 -0.00237 0.00037 -0.00155
Pb5 0.00108 -0.00204 0.00042
Pb6 0.00705 -0.00300 0.00578

Br1 moved by -0.00322 -0.00563 -0.01352
Zn1 -0.00247 0.00040 0.00016
Zn2 0.00216 -0.00092 -0.00184
Zn3 -0.00045 -0.00159 -0.00083
Zn4 0.00173 -0.00008 0.00182
Zn5 -0.00229 -0.00084 -0.00093
Zn6 0.00043 0.00141 0.00070
Br1 0.01435 0.00812 0.01942
Br2 0.00066 0.00076 -0.00046
Br3 0.00068 -0.00276 -0.00088
Br4 0.00120 0.00008 -0.00084
Br5 0.00389 -0.00235 0.00017
Br6 0.00013 0.00043 -0.00063
Br7 -0.00452 -0.00343 -0.00131
Br8 -0.00098 0.00103 0.00160
Br9 -0.00279 0.00272 0.00209
Br10 -0.00055 0.00107 0.00016
Br11 0.00024 -0.00191 -0.00061
Br12 0.00319 -0.00258 -0.00071
Br13 -0.00071 -0.00111 0.00079
Br14 0.00108 -0.00009 0.00088
Br15 -0.00176 0.00058 0.00003
Br16 0.00035 0.00069 0.00012
Br17 -0.00234 0.00000 -0.00037
Br18 0.00001 0.00039 -0.00158
Br19 -0.00110 0.00040 0.00052
Br20 -0.00103 0.00110 -0.00024
Br21 -0.00073 0.00093 -0.00025
Br22 0.00058 0.00099 0.00268
Br23 0.00098 0.00185 -0.00124
Br24 0.00183 0.00191 -0.00296
Br25 -0.00002 -0.00213 -0.00079
Br26 0.00281 -0.00190 -0.00289
Br27 -0.00332 0.00078 -0.00100
Br28 0.00444 -0.00247 -0.00498
Br29 -0.00036 -0.00048 -0.00002
Br30 -0.00317 0.00032 -0.00193
Br31 -0.00111 -0.00004 -0.00138
Br32 -0.00021 -0.00003 -0.00012
Br33 0.00065 0.00076 -0.00130
Br34 -0.00068 0.00212 -0.00053
Br35 -0.00057 0.00013 -0.00033
Br36 0.00199 0.00084 0.00099
Br37 -0.00063 0.00055 0.00071
Br38 -0.00130 0.00090 0.00052
Br39 -0.00123 0.00099 -0.00063
Br40 -0.00310 -0.00015 0.00020
Br41 0.00010 0.00262 -0.00102
Br42 0.00024 0.00008 -0.00075
La1 0.00293 -0.00204 -0.00166
La2 0.00043 0.00090 -0.00214
La3 0.00092 -0.00225 0.00028
La4 -0.00153 0.00042 0.00059
Ce1 -0.00029 -0.00338 0.00226
Ce2 0.00103 0.00168 0.00101
Pb1 0.00083 -0.00075 0.00076
Pb2 0.00033 -0.00106 0.00011
Pb3 0.00015 -0.00222 0.00039
Pb4 -0.00158 -0.00223 0.00265
Pb5 0.00147 -0.00152 0.00139
Pb6 -0.01098 0.00235 -0.00584

Br2 moved by 0.01500 -0.00002 0.00002
Zn1 -0.00129 -0.00075 -0.00091
Zn2 0.00171 -0.00035 -0.00106
Zn3 -0.00057 -0.00148 -0.00111
Zn4 0.00177 -0.00081 0.00155
Zn5 -0.00256 -0.00110 -0.00128
Zn6 0.00057 0.00091 0.00034
Br1 -0.00210 -0.00041 0.00005
Br2 -0.02140 -0.01531 -0.00128
Br3 0.00505 -0.00036 0.00108
Br4 0.00254 -0.00158 -0.00087
Br5 0.00070 -0.00115 -0.00056
Br6 0.00015 0.00106 -0.00098
Br7 -0.00018 0.00131 0.00000
Br8 0.00097 -0.00184 0.00019
Br9 -0.00030 0.00085 0.00161
Br10 -0.00080 0.00109 0.00021
Br11 0.00136 0.00122 0.00063
Br12 0.00435 -0.00134 -0.00254
Br13 -0.00069 -0.00108 0.00056
Br14 0.00110 0.00015 0.00047
Br15 0.00134 0.00143 0.00297
Br16 0.00030 0.00053 0.00027
Br17 -0.00214 -0.00193 0.00207
Br18 0.00015 0.00027 -0.00151
Br19 -0.00102 0.00038 0.00063
Br20 -0.00101 0.00128 -0.00007
Br21 -0.00059 0.00099 -0.00022
Br22 0.00072 0.00124 0.00293
Br23 -0.00033 0.00085 -0.00040
Br24 0.00113 0.00034 -0.00161
Br25 -0.00002 -0.00193 -0.00028
Br26 0.00181 -0.00132 -0.00051
Br27 -0.00310 0.00096 -0.00110
Br28 0.00134 0.00046 -0.00077
Br29 0.00006 -0.00060 -0.00007
Br30 0.00023 0.00090 0.00030
Br31 -0.00098 -0.00011 -0.00129
Br32 0.00080 0.00176 -0.00286
Br33 0.00076 0.00096 -0.00109
Br34 -0.00063 0.00223 -0.00036
Br35 -0.00048 0.00008 -0.00028
Br36 0.00182 0.00089 0.00106
Br37 -0.00071 0.00056 0.00088
Br38 0.00068 0.00064 0.00022
Br39 -0.00130 0.00104 -0.00064
Br40 0.00045 -0.00060 -0.00072
Br41 0.00008 0.00273 -0.00095
Br42 0.00024 0.00000 -0.00024
La1 0.00077 -0.00220 -0.00057
La2 -0.00183 0.00214 -0.00012
La3 0.00097 -0.00197 -0.00009
La4 -0.00074 0.00061 0.00157
Ce1 -0.00024 -0.00254 0.00122
Ce2 0.00467 0.00432 0.00844
Pb1 0.00061 -0.00077 0.00079
Pb2 -0.00119 -0.00035 -0.00008
Pb3 0.00070 -0.00205 0.00147
Pb4 -0.00200 -0.00094 0.00082
Pb5 0.00168 -0.00211 0.00084
Pb6 0.00661 0.01284 -0.00672

Br2 moved by -0.01500 0.00002 -0.00002
Zn1 -0.00230 -0.00079 0.00028
Zn2 0.00223 -0.00105 -0.00148
Zn3 -0.00044 -0.00195 -0.00063
Zn4 0.00178 0.00060 0.00136
Zn5 -0.00239 -0.00103 -0.00178
Zn6 0.00043 0.00075 0.00020
Br1 0.00288 -0.00046 0.00018
Br2 0.02186 0.01574 0.00217
Br3 -0.00151 -0.00023 -0.00381
Br4 -0.00190 0.00115 -0.00086
Br5 0.00194 -0.00009 0.00075
Br6 0.00024 0.00116 -0.00115
Br7 0.00045 0.00059 -0.00001
Br8 -0.00261 0.00400 0.00266
Br9 -0.00063 0.00078 0.00159
Br10 -0.00051 0.00089 0.00051
Br11 -0.00076 -0.00441 -0.00060
Br12 0.00193 -0.00376 0.00147
Br13 -0.00076 -0.00100 0.00076
Br14 0.00103 -0.00029 0.00092
Br15 -0.00458 -0.00029 -0.00265
Br16 0.00021 0.00048 0.00080
Br17 -0.00253 0.00190 -0.00266
Br18 -0.00016 0.00009 -0.00061
Br19 -0.00107 0.00045 0.00058
Br20 -0.00101 0.00112 -0.00034
Br21 -0.00105 0.00074 0.00008
Br22 0.00055 0.00094 0.00324
Br23 0.00324 0.00257 0.00027
Br24 0.00146 0.00016 -0.00174
Br25 -0.00003 -0.00186 -0.00023
Br26 0.00199 -0.00121 -0.00037
Br27 -0.00344 0.00081 -0.00109
Br28 0.00125 0.00040 -0.00121
Br29 -0.00025 -0.00068 0.00024
Br30 0.00015 0.00099 0.00026
Br31 -0.00120 0.00009 -0.00103
Br32 -0.00121 -0.00131 0.00145
Br33 0.00089 0.00098 -0.00076
Br34 -0.00069 0.00219 -0.00009
Br35 -0.00056 0.00007 -0.00026
Br36 0.00195 0.00095 0.00093
Br37 -0.00073 0.00047 0.00094
Br38 -0.00001 0.00073 -0.00019
Br39 -0.00123 0.00107 -0.00060
Br40 -0.00219 -0.00121 0.00039
Br41 0.00014 0.00270 -0.00092
Br42 0.00044 0.00000 -0.00024
La1 0.00163 -0.00135 0.00022
La2 -0.00034 0.00057 0.00219
La3 0.00077 -0.00189 -0.00003
La4 -0.00134 0.00085 -0.00060
Ce1 -0.00011 -0.00369 0.00017
Ce2 -0.00309 -0.00032 -0.00877
Pb1 0.00097 -0.00063 0.00023
Pb2 0.00204 -0.00113 -0.00073
Pb3 0.00006 -0.00071 0.00273
Pb4 -0.00197 -0.00092 0.00028
Pb5 0.00087 -0.00145 0.00097
Pb6 -0.01074 -0.01326 0.00661

Br2 moved by 0.00005 0.01500 -0.00002
Zn1 -0.00128 -0.00062 -0.00118
Zn2 0.00263 0.00014 -0.00164
Zn3 0.00144 -0.00306 -0.00145
Zn4 0.00175 -0.00173 0.00191
Zn5 -0.00266 -0.00122 -0.00120
Zn6 0.00057 0.00099 0.00050
Br1 -0.00220 0.00010 -0.00013
Br2 -0.01600 -0.06399 0.00065
Br3 0.00246 -0.00091 -0.00088
Br4 -0.00040 -0.00027 -0.00056
Br5 0.00036 -0.00210 0.00008
Br6 0.00010 0.00100 -0.00101
Br7 -0.00017 0.00179 -0.00011
Br8 -0.00390 0.00472 0.00351
Br9 -0.00029 0.00103 0.00160
Br10 -0.00035 0.00051 0.00030
Br11 0.00255 0.00346 0.00103
Br12 0.00464 -0.00144 -0.00253
Br13 -0.00073 -0.00106 0.00079
Br14 0.00115 0.00053 0.00060
Br15 -0.00102 -0.00002 0.00097
Br16 0.00021 0.00041 -0.00020
Br17 -0.00567 0.00424 -0.00546
Br18 0.00012 0.00007 -0.00082
Br19 -0.00134 0.00026 0.00055
Br20 -0.00114 0.00197 -0.00003
Br21 -0.00075 0.00070 0.00007
Br22 0.00066 0.00143 0.00289
Br23 0.00089 0.01375 0.00770
Br24 0.00107 0.00048 -0.00162
Br25 -0.00004 -0.00169 -0.00022
Br26 0.00178 -0.00144 -0.00055
Br27 -0.00354 0.00121 -0.00103
Br28 0.00143 0.00080 -0.00095
Br29 0.00012 -0.00051 -0.00023
Br30 0.00022 0.00085 0.00016
Br31 -0.00091 -0.00017 -0.00142
Br32 0.00195 0.00411 -0.00584
Br33 0.00082 0.00095 -0.00113
Br34 -0.00063 0.00227 -0.00020
Br35 -0.00049 0.00009 -0.00029
Br36 0.00181 0.00087 0.00103
Br37 -0.00069 0.00060 0.00071
Br38 0.00168 0.00146 0.00044
Br39 -0.00132 0.00107 -0.00068
Br40 -0.00040 -0.00206 -0.00022
Br41 -0.00026 0.00392 -0.00104
Br42 0.00029 -0.00039 -0.00028
La1 0.00065 -0.00475 -0.00115
La2 -0.00106 0.00278 0.00071
La3 0.00096 -0.00200 0.00001
La4 -0.00034 0.00036 0.00321
Ce1 0.00161 -0.00348 -0.00012
Ce2 0.00314 0.01119 0.01664
Pb1 0.00064 -0.00083 0.00069
Pb2 -0.00018 0.00003 0.00001
Pb3 0.00093 -0.00311 0.00111
Pb4 -0.00201 -0.00092 0.00114
Pb5 0.00038 -0.00236 0.00007
Pb6 0.01078 0.03002 -0.01487

Br2 moved by -0.00005 -0.01500 0.00002
Zn1 -0.00230 -0.00092 0.00055
Zn2 0.00130 -0.00155 -0.00089
Zn3 -0.00247 -0.00037 -0.00029
Zn4 0.00180 0.00150 0.00099
Zn5 -0.00229 -0.00091 -0.00185
Zn6 0.00043 0.00068 0.00005
Br1 0.00299 -0.00097 0.00037
Br2 0.01539 0.06326 0.00063
Br3 0.00120 0.00033 -0.00174
Br4 0.00111 -0.00022 -0.00118
Br5 0.00226 0.00085 0.00011
Br6 0.00028 0.00122 -0.00111
Br7 0.00043 0.00011 0.00010
Br8 0.00233 -0.00257 -0.00068
Br9 -0.00063 0.00059 0.00160
Br10 -0.00093 0.00145 0.00041
Br11 -0.00206 -0.00678 -0.00102
Br12 0.00164 -0.00362 0.00144
Br13 -0.00072 -0.00102 0.00052
Br14 0.00099 -0.00066 0.00078
Br15 -0.00231 0.00111 -0.00073
Br16 0.00031 0.00060 0.00126
Br17 0.00109 -0.00431 0.00498
Br18 -0.00014 0.00030 -0.00133
Br19 -0.00074 0.00057 0.00067
Br20 -0.00088 0.00042 -0.00037
Br21 -0.00090 0.00101 -0.00021
Br22 0.00061 0.00076 0.00327
Br23 0.00200 -0.00984 -0.00755
Br24 0.00151 0.00002 -0.00173
Br25 -0.00001 -0.00210 -0.00029
Br26 0.00202 -0.00108 -0.00033
Br27 -0.00299 0.00055 -0.00116
Br28 0.00115 0.00005 -0.00103
Br29 -0.00031 -0.00076 0.00039
Br30 0.00016 0.00103 0.00041
Br31 -0.00127 0.00014 -0.00090
Br32 -0.00233 -0.00361 0.00436
Br33 0.00083 0.00098 -0.00071
Br34 -0.00069 0.00214 -0.00025
Br35 -0.00055 0.00006 -0.00025
Br36 0.00196 0.00097 0.00096
Br37 -0.00074 0.00044 0.00111
Br38 -0.00099 -0.00009 -0.00040
Br39 -0.00121 0.00104 -0.00056
Br40 -0.00139 0.00022 -0.00009
Br41 0.00048 0.00151 -0.00083
Br42 0.00039 0.00038 -0.00021
La1 0.00173 0.00121 0.00079
La2 -0.00113 -0.00005 0.00133
La3 0.00078 -0.00187 -0.00012
La4 -0.00173 0.00109 -0.00220
Ce1 -0.00195 -0.00271 0.00151
Ce2 -0.00145 -0.00731 -0.01673
Pb1 0.00094 -0.00057 0.00033
Pb2 0.00104 -0.00154 -0.00081
Pb3 -0.00017 0.00035 0.00310
Pb4 -0.00195 -0.00094 -0.00003
Pb5 0.00216 -0.00119 0.00172
Pb6 -0.01411 -0.02941 0.01383

Br2 moved by 0.00322 0.00563 0.01352
Zn1 -0.00351 -0.00236 -0.00250
Zn2 0.00220 -0.00138 -0.00191
Zn3 -0.00096 -0.00141 0.00184
Zn4 0.00228 0.00080 0.00320
Zn5 -0.00207 -0.00121 -0.00210
Zn6 0.00049 0.00090 -0.00105
Br1 0.00222 -0.00139 0.00042
Br2 -0.01205 -0.02738 -0.06361
Br3 0.00571 -0.00045 0.00107
Br4 -0.00036 0.00012 -0.00238
Br5 0.00085 -0.00161 0.00655
Br6 0.00024 0.00173 -0.00059
Br7 0.00030 0.00049 -0.00011
Br8 -0.00316 0.00392 0.00174
Br9 -0.00059 0.00066 0.00189
Br10 -0.00309 0.00255 0.00134
Br11 0.00145 0.00049 -0.00114
Br12 0.00107 -0.00509 0.00013
Br13 -0.00075 -0.00056 0.00158
Br14 0.00099 -0.00046 0.00157
Br15 0.00419 0.00206 0.00153
Br16 0.00027 0.00037 0.00139
Br17 0.00078 -0.00479 0.00090
Br18 0.00182 -0.00188 0.00609
Br19 -0.00116 -0.00002 -0.00009
Br20 -0.00088 0.00116 -0.00117
Br21 -0.00065 0.00101 -0.00009
Br22 0.00043 0.00090 0.00319
Br23 0.00073 0.01319 0.00283
Br24 0.00150 0.00009 -0.00072
Br25 -0.00001 -0.00169 0.00037
Br26 0.00208 -0.00156 -0.00005
Br27 -0.00363 0.00112 -0.00112
Br28 0.00107 0.00065 -0.00208
Br29 -0.00030 -0.00076 0.00049
Br30 -0.00005 0.00022 0.00147
Br31 -0.00135 0.00011 -0.00075
Br32 -0.00115 -0.00178 0.00230
Br33 0.00080 0.00106 -0.00053
Br34 -0.00074 0.00237 0.00024
Br35 -0.00068 0.00017 0.00010
Br36 0.00198 0.00119 0.00190
Br37 -0.00047 0.00052 0.00142
Br38 -0.00077 -0.00012 -0.00085
Br39 -0.00110 0.00144 -0.00021
Br40 -0.00182 -0.00079 0.00015
Br41 -0.00034 0.00350 -0.00108
Br42 0.00107 0.00103 0.00074
La1 0.00173 -0.00150 0.00032
La2 -0.00184 0.00255 0.00203
La3 0.00005 -0.00336 -0.00298
La4 -0.00161 0.00140 -0.00234
Ce1 0.00166 -0.00425 0.00139
Ce2 0.00533 0.01429 0.04084
Pb1 0.00121 -0.00123 -0.00138
Pb2 -0.00031 0.00027 -0.00025
Pb3 0.00016 -0.00101 0.00230
Pb4 -0.00121 0.00052 -0.00177
Pb5 0.00007 -0.00342 0.00164
Pb6 0.00185 0.00861 -0.00211

Br2 moved by -0.00322 -0.00563 -0.01352
Zn1 -0.00007 0.00082 0.00186
Zn2 0.00174 -0.00004 -0.00065
Zn3 -0.00007 -0.00202 -0.00355
Zn4 0.00127 -0.00102 -0.00026
Zn5 -0.00287 -0.00093 -0.00096
Zn6 0.00052 0.00077 0.00159
Br1 -0.00136 0.00051 -0.00017
Br2 0.01195 0.02725 0.06132
Br3 -0.00218 -0.00013 -0.00376
Br4 0.00108 -0.00060 0.00061
Br5 0.00184 0.00043 -0.00656
Br6 0.00014 0.00049 -0.00152
Br7 -0.00003 0.00140 0.00011
Br8 0.00153 -0.00172 0.00114
Br9 -0.00033 0.00096 0.00132
Br10 0.00174 -0.00054 -0.00061
Br11 -0.00086 -0.00364 0.00119
Br12 0.00518 -0.00002 -0.00123
Br13 -0.00070 -0.00152 -0.00026
Br14 0.00114 0.00031 -0.00016
Br15 -0.00738 -0.00091 -0.00127
Br16 0.00024 0.00064 -0.00031
Br17 -0.00538 0.00470 -0.00151
Br18 -0.00179 0.00219 -0.00806
Br19 -0.00093 0.00083 0.00129
Br20 -0.00114 0.00123 0.00075
Br21 -0.00100 0.00071 -0.00005
Br22 0.00084 0.00128 0.00297
Br23 0.00214 -0.00945 -0.00290
Br24 0.00109 0.00041 -0.00261
Br25 -0.00004 -0.00210 -0.00088
Br26 0.00172 -0.00096 -0.00083
Br27 -0.00291 0.00064 -0.00107
Br28 0.00151 0.00021 0.00009
Br29 0.00011 -0.00051 -0.00032
Br30 0.00042 0.00165 -0.00089
Br31 -0.00083 -0.00014 -0.00156
Br32 0.00071 0.00217 -0.00363
Br33 0.00085 0.00088 -0.00132
Br34 -0.00058 0.00204 -0.00068
Br35 -0.00036 -0.00002 -0.00063
Br36 0.00178 0.00065 0.00010
Br37 -0.00096 0.00052 0.00041
Br38 0.00143 0.00148 0.00086
Br39 -0.00143 0.00066 -0.00103
Br40 0.00001 -0.00103 -0.00045
Br41 0.00056 0.00193 -0.00080
Br42 -0.00038 -0.00101 -0.00122
La1 0.00068 -0.00202 -0.00065
La2 -0.00034 0.00016 0.00002
La3 0.00167 -0.00052 0.00281
La4 -0.00049 0.00006 0.00326
Ce1 -0.00198 -0.00198 0.00003
Ce2 -0.00341 -0.00975 -0.03810
Pb1 0.00038 -0.00017 0.00237
Pb2 0.00116 -0.00175 -0.00055
Pb3 0.00060 -0.00174 0.00189
Pb4 -0.00273 -0.00236 0.00282
Pb5 0.00247 -0.00015 0.00019
Pb6 -0.00593 -0.00924 0.00200

Br3 moved by 0.01500 -0.00002 0.00002
Zn1 0.03963 -0.00932 -0.04299
Zn2 -0.00021 -0.00232 -0.00171
Zn3 -0.00105 -0.00186 -0.00095
Zn4 0.00181 -0.00015 0.00113
Zn5 -0.00267 -0.00110 -0.00144
Zn6 -0.00026 0.00011 0.00121
Br1 -0.00035 0.00204 0.00052
Br2 0.00340 0.00081 0.00365
Br3 -0.07111 0.02173 0.04970
Br4 -0.00034 -0.00144 -0.00358
Br5 0.01037 0.00208 -0.00195
Br6 0.00303 -0.00490 -0.00451
Br7 0.00055 0.00097 0.00003
Br8 -0.00054 0.00136 0.00137
Br9 -0.00036 -0.00057 0.00252
Br10 -0.00088 0.00106 0.00015
Br11 0.00052 -0.00227 0.00093
Br12 0.00303 -0.00247 -0.00051
Br13 -0.00008 -0.00074 0.00165
Br14 0.00138 -0.00015 0.00089
Br15 -0.00128 0.00057 0.00007
Br16 0.00036 0.00068 0.00014
Br17 -0.00212 -0.00015 -0.00033
Br18 -0.00021 -0.00023 -0.00080
Br19 -0.00040 0.00061 0.00006
Br20 -0.00091 0.00122 -0.00032
Br21 -0.00060 0.00076 -0.00025
Br22 0.00062 0.00103 0.00301
Br23 0.00113 0.00188 0.00008
Br24 0.00122 -0.00044 -0.00192
Br25 0.00005 -0.00195 -0.00077
Br26 0.00185 -0.00086 -0.00053
Br27 -0.00192 0.00370 -0.00129
Br28 0.00074 -0.00032 -0.00096
Br29 0.00011 -0.00068 0.00008
Br30 0.00034 -0.00230 0.00495
Br31 -0.00089 -0.00002 -0.00125
Br32 0.00006 0.00051 -0.00051
Br33 0.00087 0.00107 -0.00072
Br34 -0.00069 0.00223 -0.00042
Br35 -0.00106 -0.00015 -0.00025
Br36 0.00313 0.00038 -0.00203
Br37 -0.00040 0.00032 0.00067
Br38 0.00168 0.00025 -0.00046
Br39 -0.00095 0.00094 -0.00076
Br40 0.01010 -0.00367 -0.00201
Br41 0.00004 0.00258 -0.00087
Br42 0.00033 0.00000 -0.00094
La1 -0.00007 -0.00153 -0.00047
La2 0.00418 -0.00310 -0.00119
La3 0.00120 -0.00063 0.00212
La4 -0.00163 0.00066 0.00081
Ce1 0.00044 -0.00238 0.00151
Ce2 0.00095 0.00195 -0.00076
Pb1 0.00077 -0.00094 0.00045
Pb2 0.00006 -0.00103 0.00057
Pb3 0.00153 -0.00032 0.00077
Pb4 -0.00070 0.00018 -0.00069
Pb5 0.00093 -0.00165 0.00162
Pb6 -0.00472 -0.00201 -0.00249

Br3 moved by -0.01500 0.00002 -0.00002
Zn1 -0.04155 0.00710 0.03974
Zn2 0.00415 0.00092 -0.00083
Zn3 0.00002 -0.00156 -0.00079
Zn4 0.00174 -0.00007 0.00178
Zn5 -0.00228 -0.00103 -0.00162
Zn6 0.00129 0.00157 -0.00067
Br1 0.00114 -0.00290 -0.00029
Br2 -0.00317 -0.00044 -0.00304
Br3 0.07318 -0.02183 -0.04985
Br4 0.00106 0.00094 0.00181
Br5 -0.00755 -0.00326 0.00207
Br6 -0.00262 0.00704 0.00235
Br7 -0.00028 0.00093 -0.00004
Br8 -0.00113 0.00087 0.00152
Br9 -0.00056 0.00220 0.00068
Br10 -0.00043 0.00092 0.00057
Br11 0.00008 -0.00087 -0.00088
Br12 0.00325 -0.00261 -0.00060
Br13 -0.00139 -0.00136 -0.00036
Br14 0.00075 0.00001 0.00050
Br15 -0.00201 0.00055 0.00017
Br16 0.00015 0.00033 0.00093
Br17 -0.00253 0.00012 -0.00027
Br18 0.00022 0.00059 -0.00128
Br19 -0.00170 0.00021 0.00118
Br20 -0.00111 0.00117 -0.00009
Br21 -0.00103 0.00095 0.00011
Br22 0.00064 0.00115 0.00315
Br23 0.00177 0.00161 -0.00018
Br24 0.00136 0.00094 -0.00143
Br25 -0.00010 -0.00184 0.00027
Br26 0.00195 -0.00167 -0.00036
Br27 -0.00462 -0.00200 -0.00090
Br28 0.00185 0.00119 -0.00102
Br29 -0.00030 -0.00059 0.00009
Br30 0.00005 0.00419 -0.00440
Br31 -0.00129 -0.00001 -0.00106
Br32 -0.00046 -0.00005 -0.00091
Br33 0.00078 0.00087 -0.00113
Br34 -0.00063 0.00219 -0.00003
Br35 0.00003 0.00030 -0.00029
Br36 0.00062 0.00147 0.00407
Br37 -0.00103 0.00071 0.00116
Br38 -0.00099 0.00112 0.00048
Br39 -0.00159 0.00117 -0.00047
Br40 -0.01227 0.00199 0.00179
Br41 0.00018 0.00285 -0.00101
Br42 0.00035 0.00001 0.00047
La1 0.00247 -0.00201 0.00012
La2 -0.00642 0.00597 0.00332
La3 0.00054 -0.00326 -0.00226
La4 -0.00044 0.00080 0.00017
Ce1 -0.00080 -0.00385 -0.00011
Ce2 0.00075 0.00214 0.00061
Pb1 0.00081 -0.00046 0.00056
Pb2 0.00078 -0.00047 -0.00138
Pb3 -0.00077 -0.00245 0.00342
Pb4 -0.00326 -0.00203 0.00179
Pb5 0.00161 -0.00192 0.00018
Pb6 0.00073 0.00142 0.00251

Br3 moved by 0.00005 0.01500 -0.00002
Zn1 -0.00652 0.00241 0.00351
Zn2 -0.00003 0.00016 -0.00032
Zn3 -0.00033 -0.00171 -0.00055
Zn4 0.00172 -0.00008 0.00240
Zn5 -0.00236 -0.00083 -0.00141
Zn6 0.00153 0.00193 -0.00029
Br1 0.00409 0.00493 -0.00022
Br2 -0.00001 -0.00044 0.00034
Br3 0.02371 -0.05102 -0.01014
Br4 0.00048 0.00099 0.00394
Br5 0.00143 -0.00160 0.00003
Br6 -0.00435 0.00962 0.00305
Br7 0.00011 0.00137 -0.00009
Br8 -0.00083 0.00099 0.00122
Br9 -0.00080 0.00323 0.00046
Br10 -0.00057 0.00092 0.00070
Br11 -0.00028 0.00061 -0.00151
Br12 0.00319 -0.00272 -0.00063
Br13 -0.00027 -0.00085 0.00103
Br14 0.00078 0.00024 0.00064
Br15 -0.00181 0.00052 0.00021
Br16 0.00015 0.00035 0.00077
Br17 -0.00233 -0.00006 -0.00034
Br18 0.00024 0.00062 -0.00119
Br19 -0.00103 0.00043 0.00042
Br20 -0.00103 0.00144 -0.00029
Br21 -0.00103 0.00097 0.00016
Br22 0.00067 0.00118 0.00305
Br23 0.00164 0.00168 0.00005
Br24 0.00138 0.00134 -0.00147
Br25 -0.00012 -0.00185 0.00026
Br26 0.00193 -0.00162 -0.00044
Br27 -0.00033 0.00566 -0.00151
Br28 0.00196 0.00147 -0.00072
Br29 -0.00036 -0.00037 0.00003
Br30 -0.00164 0.00504 -0.00623
Br31 -0.00123 -0.00006 -0.00122
Br32 -0.00031 0.00041 -0.00090
Br33 0.00077 0.00083 -0.00123
Br34 -0.00063 0.00210 0.00004
Br35 -0.00011 0.00029 -0.00025
Br36 0.00058 0.00027 0.00377
Br37 -0.00095 0.00079 0.00114
Br38 -0.00228 0.00199 0.00130
Br39 -0.00155 0.00097 -0.00045
Br40 -0.00348 -0.00268 -0.00017
Br41 0.00007 0.00312 -0.00114
Br42 0.00038 -0.00005 0.00055
La1 0.00118 -0.00391 0.00031
La2 -0.00851 0.02544 0.00237
La3 0.00064 -0.00329 -0.00304
La4 -0.00059 0.00030 0.00046
Ce1 -0.00073 -0.00387 -0.00038
Ce2 0.00078 0.00219 -0.00007
Pb1 0.00077 -0.00104 -0.00017
Pb2 0.00080 -0.00009 -0.00106
Pb3 -0.00043 -0.00524 0.00292
Pb4 -0.00316 -0.00258 0.00220
Pb5 0.00159 -0.00213 0.00000
Pb6 -0.00258 0.00128 0.00009

Br3 moved by -0.00005 -0.01500 0.00002
Zn1 0.00285 -0.00383 -0.00407
Zn2 0.00394 -0.00156 -0.00221
Zn3 -0.00070 -0.00172 -0.00118
Zn4 0.00183 -0.00015 0.00050
Zn5 -0.00259 -0.00130 -0.00166
Zn6 -0.00050 -0.00025 0.00081
Br1 -0.00319 -0.00565 0.00045
Br2 0.00012 0.00079 0.00013
Br3 -0.01909 0.04891 0.00713
Br4 0.00023 -0.00145 -0.00559
Br5 0.00111 0.00034 0.00016
Br6 0.00481 -0.00747 -0.00522
Br7 0.00016 0.00054 0.00008
Br8 -0.00084 0.00124 0.00166
Br9 -0.00013 -0.00157 0.00271
Br10 -0.00076 0.00107 0.00003
Br11 0.00091 -0.00381 0.00161
Br12 0.00310 -0.00235 -0.00048
Br13 -0.00118 -0.00123 0.00029
Br14 0.00135 -0.00037 0.00074
Br15 -0.00149 0.00059 0.00004
Br16 0.00036 0.00066 0.00031
Br17 -0.00232 0.00004 -0.00027
Br18 -0.00025 -0.00026 -0.00090
Br19 -0.00106 0.00039 0.00079
Br20 -0.00099 0.00096 -0.00012
Br21 -0.00063 0.00075 -0.00029
Br22 0.00059 0.00101 0.00312
Br23 0.00126 0.00181 -0.00016
Br24 0.00121 -0.00083 -0.00187
Br25 0.00007 -0.00193 -0.00076
Br26 0.00187 -0.00091 -0.00044
Br27 -0.00630 -0.00402 -0.00067
Br28 0.00063 -0.00060 -0.00125
Br29 0.00017 -0.00090 0.00014
Br30 0.00197 -0.00312 0.00669
Br31 -0.00095 0.00004 -0.00110
Br32 -0.00010 0.00004 -0.00053
Br33 0.00088 0.00110 -0.00062
Br34 -0.00069 0.00231 -0.00049
Br35 -0.00092 -0.00013 -0.00029
Br36 0.00316 0.00159 -0.00170
Br37 -0.00048 0.00025 0.00068
Br38 0.00290 -0.00060 -0.00124
Br39 -0.00098 0.00114 -0.00079
Br40 0.00165 0.00081 -0.00016
Br41 0.00015 0.00230 -0.00073
Br42 0.00030 0.00006 -0.00101
La1 0.00122 0.00034 -0.00065
La2 0.00562 -0.02127 -0.00008
La3 0.00110 -0.00061 0.00290
La4 -0.00148 0.00116 0.00052
Ce1 0.00042 -0.00236 0.00174
Ce2 0.00091 0.00186 -0.00007
Pb1 0.00082 -0.00037 0.00118
Pb2 0.00006 -0.00139 0.00024
Pb3 0.00119 0.00244 0.00128
Pb4 -0.00081 0.00073 -0.00109
Pb5 0.00097 -0.00144 0.00178
Pb6 -0.00143 -0.00179 -0.00004

Br3 moved by 0.00322 0.00563 0.01352
Zn1 -0.03449 0.00621 0.03278
Zn2 0.00175 0.00038 0.00036
Zn3 -0.00026 -0.00148 -0.00066
Zn4 0.00183 -0.00003 0.00153
Zn5 -0.00258 -0.00102 -0.00184
Zn6 0.00253 0.00230 -0.00071
Br1 0.00229 0.00238 -0.00064
Br2 0.00300 0.00047 0.00276
Br3 0.03864 -0.02243 -0.05678
Br4 0.00008 0.00317 0.00544
Br5 -0.00006 -0.00091 -0.00007
Br6 -0.00305 0.00633 0.00093
Br7 0.00012 0.00115 -0.00011
Br8 -0.00091 0.00093 0.00129
Br9 -0.00065 0.00251 0.00049
Br10 -0.00062 0.00097 0.00077
Br11 0.00053 -0.00197 0.00016
Br12 0.00314 -0.00269 -0.00059
Br13 -0.00019 -0.00080 0.00085
Br14 0.00083 0.00016 0.00045
Br15 -0.00166 0.00064 0.00034
Br16 0.00012 0.00025 0.00108
Br17 -0.00237 -0.00011 -0.00020
Br18 0.00014 0.00024 -0.00054
Br19 -0.00152 0.00023 0.00109
Br20 -0.00104 0.00121 -0.00017
Br21 -0.00115 0.00107 0.00026
Br22 0.00065 0.00115 0.00329
Br23 0.00167 0.00179 0.00009
Br24 0.00127 0.00087 -0.00173
Br25 -0.00023 -0.00182 0.00061
Br26 0.00169 -0.00175 -0.00043
Br27 -0.00197 0.00313 -0.00150
Br28 0.00168 0.00104 -0.00105
Br29 -0.00004 -0.00062 0.00013
Br30 0.00155 -0.00277 0.00132
Br31 -0.00113 -0.00006 -0.00108
Br32 -0.00025 0.00035 -0.00114
Br33 0.00089 0.00093 -0.00092
Br34 -0.00059 0.00221 0.00021
Br35 -0.00015 0.00028 -0.00033
Br36 -0.00093 0.00156 0.00946
Br37 -0.00097 0.00076 0.00121
Br38 -0.00104 0.00149 0.00073
Br39 -0.00182 0.00126 -0.00050
Br40 -0.00331 -0.00163 -0.00091
Br41 0.00021 0.00285 -0.00092
Br42 0.00036 0.00015 0.00087
La1 0.00140 -0.00274 0.00041
La2 -0.00247 0.00540 0.00434
La3 0.00115 -0.00404 -0.00194
La4 -0.00073 0.00069 0.00039
Ce1 -0.00083 -0.00422 -0.00064
Ce2 0.00067 0.00189 -0.00150
Pb1 0.00076 -0.00105 -0.00001
Pb2 0.00085 -0.00008 -0.00161
Pb3 -0.00026 -0.00346 0.00320
Pb4 -0.00188 -0.00064 0.00076
Pb5 0.00161 -0.00218 -0.00015
Pb6 -0.00222 0.00008 0.00111

Br3 moved by -0.00322 -0.00563 -0.01352
Zn1 0.03256 -0.00789 -0.03427
Zn2 0.00216 -0.00180 -0.00290
Zn3 -0.00075 -0.00194 -0.00107
Zn4 0.00172 -0.00019 0.00138
Zn5 -0.00236 -0.00111 -0.00122
Zn6 -0.00154 -0.00064 0.00124
Br1 -0.00147 -0.00325 0.00086
Br2 -0.00277 -0.00010 -0.00221
Br3 -0.03659 0.02189 0.05501
Br4 0.00059 -0.00353 -0.00700
Br5 0.00264 -0.00036 0.00025
Br6 0.00348 -0.00416 -0.00306
Br7 0.00014 0.00075 0.00010
Br8 -0.00076 0.00130 0.00160
Br9 -0.00028 -0.00087 0.00270
Br10 -0.00070 0.00101 -0.00005
Br11 0.00007 -0.00116 -0.00013
Br12 0.00315 -0.00239 -0.00053
Br13 -0.00129 -0.00129 0.00045
Br14 0.00130 -0.00030 0.00094
Br15 -0.00162 0.00047 -0.00009
Br16 0.00039 0.00076 0.00000
Br17 -0.00228 0.00009 -0.00040
Br18 -0.00014 0.00010 -0.00154
Br19 -0.00058 0.00058 0.00014
Br20 -0.00098 0.00118 -0.00025
Br21 -0.00050 0.00065 -0.00040
Br22 0.00062 0.00104 0.00288
Br23 0.00124 0.00171 -0.00019
Br24 0.00131 -0.00037 -0.00162
Br25 0.00018 -0.00197 -0.00112
Br26 0.00211 -0.00077 -0.00045
Br27 -0.00458 -0.00138 -0.00067
Br28 0.00090 -0.00018 -0.00093
Br29 -0.00014 -0.00065 0.00003
Br30 -0.00119 0.00468 -0.00077
Br31 -0.00105 0.00004 -0.00123
Br32 -0.00016 0.00010 -0.00028
Br33 0.00076 0.00101 -0.00093
Br34 -0.00073 0.00220 -0.00065
Br35 -0.00089 -0.00013 -0.00020
Br36 0.00473 0.00028 -0.00765
Br37 -0.00046 0.00028 0.00062
Br38 0.00172 -0.00012 -0.00070
Br39 -0.00070 0.00085 -0.00073
Br40 0.00155 -0.00022 0.00057
Br41 0.00001 0.00258 -0.00095
Br42 0.00032 -0.00015 -0.00135
La1 0.00099 -0.00081 -0.00075
La2 0.00023 -0.00263 -0.00226
La3 0.00059 0.00018 0.00180
La4 -0.00135 0.00077 0.00057
Ce1 0.00049 -0.00202 0.00204
Ce2 0.00103 0.00218 0.00136
Pb1 0.00083 -0.00036 0.00102
Pb2 0.00000 -0.00140 0.00079
Pb3 0.00102 0.00069 0.00099
Pb4 -0.00208 -0.00120 0.00033
Pb5 0.00094 -0.00139 0.00196
Pb6 -0.00182 -0.00062 -0.00107

Br4 moved by 0.01500 -0.00002 0.00002
Zn1 -0.00148 -0.00089 -0.00055
Zn2 0.00197 -0.00137 -0.00169
Zn3 -0.00117 -0.00193 -0.00089
Zn4 0.00197 -0.00044 0.00176
Zn5 -0.00233 -0.00160 -0.00198
Zn6 0.00047 0.00075 0.00013
Br1 -0.00012 -0.00025 -0.00079
Br2 0.00231 -0.00060 -0.00079
Br3 0.00112 -0.00016 -0.00147
Br4 -0.02344 -0.00269 -0.00951
Br5 0.00125 -0.00070 -0.00004
Br6 0.00017 0.00125 -0.00106
Br7 0.00049 0.00095 -0.00011
Br8 -0.00068 0.00121 0.00137
Br9 -0.00047 -0.00001 0.00186
Br10 0.00046 0.00049 0.00629
Br11 0.00030 -0.00154 -0.00023
Br12 0.00301 -0.00300 -0.00034
Br13 -0.00072 -0.00077 0.00116
Br14 0.00096 -0.00027 0.00101
Br15 0.00014 0.00063 -0.00031
Br16 0.00128 0.00266 -0.00164
Br17 -0.00206 -0.00012 -0.00037
Br18 0.00016 0.00003 -0.00073
Br19 -0.00014 0.00143 0.00056
Br20 -0.00094 0.00147 -0.00041
Br21 -0.00019 -0.00160 -0.00257
Br22 0.00035 0.00174 0.00330
Br23 0.01019 0.00443 0.00117
Br24 0.00141 0.00020 -0.00176
Br25 0.00001 -0.00167 0.00008
Br26 0.00200 -0.00113 -0.00049
Br27 -0.00332 0.00090 -0.00109
Br28 -0.00013 0.00158 -0.00233
Br29 -0.00026 -0.00079 0.00017
Br30 0.00032 0.00106 0.00217
Br31 -0.00131 0.00024 -0.00106
Br32 -0.00006 0.00032 -0.00077
Br33 0.00095 0.00114 -0.00060
Br34 -0.00069 0.00236 0.00092
Br35 -0.00044 0.00002 -0.00015
Br36 0.00187 0.00098 0.00111
Br37 -0.00040 0.00025 0.00035
Br38 0.00259 -0.00134 0.00095
Br39 -0.00122 0.00104 -0.00064
Br40 0.00017 -0.00010 0.00047
Br41 0.00062 0.00346 -0.00111
Br42 0.00057 -0.00004 -0.00005
La1 0.00089 -0.00096 -0.00039
La2 0.00423 -0.00077 0.00992
La3 0.00047 -0.00180 -0.00029
La4 -0.00084 0.00090 0.00152
Ce1 0.00273 -0.00386 -0.00027
Ce2 -0.00185 0.00360 -0.00116
Pb1 0.00138 -0.00068 -0.00068
Pb2 0.00294 0.00075 -0.00269
Pb3 0.00023 -0.00159 0.00267
Pb4 -0.00176 -0.00055 -0.00005
Pb5 -0.00042 -0.00217 0.00075
Pb6 -0.00353 -0.00046 0.00136

Br4 moved by -0.01500 0.00002 -0.00002
Zn1 -0.00209 -0.00064 -0.00009
Zn2 0.00196 -0.00004 -0.00085
Zn3 0.00015 -0.00149 -0.00085
Zn4 0.00158 0.00021 0.00116
Zn5 -0.00262 -0.00054 -0.00109
Zn6 0.00054 0.00092 0.00041
Br1 0.00092 -0.00062 0.00101
Br2 -0.00210 0.00093 0.00126
Br3 0.00252 -0.00041 -0.00114
Br4 0.02382 0.00221 0.00757
Br5 0.00139 -0.00054 0.00022
Br6 0.00021 0.00097 -0.00106
Br7 -0.00023 0.00095 0.00010
Br8 -0.00099 0.00103 0.00151
Br9 -0.00045 0.00163 0.00134
Br10 -0.00181 0.00151 -0.00550
Br11 0.00030 -0.00160 0.00027
Br12 0.00328 -0.00208 -0.00077
Br13 -0.00074 -0.00131 0.00015
Br14 0.00117 0.00013 0.00039
Br15 -0.00349 0.00047 0.00058
Br16 -0.00077 -0.00165 0.00272
Br17 -0.00258 0.00010 -0.00023
Br18 -0.00017 0.00032 -0.00136
Br19 -0.00195 -0.00063 0.00065
Br20 -0.00107 0.00092 0.00000
Br21 -0.00146 0.00334 0.00247
Br22 0.00092 0.00046 0.00286
Br23 -0.00704 -0.00080 -0.00122
Br24 0.00117 0.00030 -0.00158
Br25 -0.00006 -0.00211 -0.00058
Br26 0.00180 -0.00139 -0.00040
Br27 -0.00321 0.00086 -0.00110
Br28 0.00270 -0.00078 0.00036
Br29 0.00007 -0.00048 0.00000
Br30 0.00005 0.00082 -0.00157
Br31 -0.00087 -0.00026 -0.00126
Br32 -0.00035 0.00014 -0.00066
Br33 0.00070 0.00079 -0.00124
Br34 -0.00063 0.00204 -0.00138
Br35 -0.00060 0.00013 -0.00038
Br36 0.00190 0.00086 0.00088
Br37 -0.00103 0.00079 0.00148
Br38 -0.00197 0.00276 -0.00097
Br39 -0.00131 0.00107 -0.00059
Br40 -0.00197 -0.00173 -0.00081
Br41 -0.00042 0.00196 -0.00076
Br42 0.00011 0.00004 -0.00042
La1 0.00149 -0.00259 0.00005
La2 -0.00628 0.00346 -0.00789
La3 0.00126 -0.00207 0.00015
La4 -0.00123 0.00055 -0.00055
Ce1 -0.00295 -0.00233 0.00170
Ce2 0.00353 0.00046 0.00100
Pb1 0.00020 -0.00073 0.00169
Pb2 -0.00209 -0.00232 0.00196
Pb3 0.00055 -0.00118 0.00151
Pb4 -0.00220 -0.00129 0.00114
Pb5 0.00294 -0.00141 0.00103
Pb6 -0.00049 -0.00011 -0.00133

Br4 moved by 0.00005 0.01500 -0.00002
Zn1 -0.00068 -0.00110 -0.00099
Zn2 0.00199 -0.00119 -0.00164
Zn3 -0.00196 -0.00285 -0.00130
Zn4 0.00188 -0.00185 0.00094
Zn5 -0.00229 -0.00176 -0.00200
Zn6 0.00057 0.00072 0.00009
Br1 0.00128 -0.00050 -0.00042
Br2 -0.00128 0.00016 0.00097
Br3 0.00064 0.00093 0.00214
Br4 -0.00232 -0.03974 0.00824
Br5 0.00121 -0.00077 0.00001
Br6 0.00014 0.00186 -0.00135
Br7 0.00054 0.00097 -0.00007
Br8 -0.00080 0.00139 0.00169
Br9 -0.00057 0.00068 0.00133
Br10 -0.00086 -0.00094 -0.00053
Br11 0.00055 -0.00089 0.00022
Br12 0.00253 -0.00116 -0.00079
Br13 -0.00074 -0.00102 0.00080
Br14 0.00091 -0.00006 0.00043
Br15 -0.00018 -0.00012 0.00036
Br16 0.00181 0.00441 -0.00368
Br17 -0.00205 0.00016 -0.00030
Br18 0.00009 0.00018 -0.00129
Br19 0.00143 0.00283 0.00084
Br20 -0.00094 0.00215 -0.00014
Br21 -0.00413 0.00215 0.00330
Br22 0.00048 0.00209 0.00343
Br23 0.00521 0.00133 0.00027
Br24 0.00165 0.00022 -0.00219
Br25 -0.00004 -0.00154 0.00015
Br26 0.00213 -0.00107 -0.00058
Br27 -0.00341 0.00135 -0.00108
Br28 0.00262 0.01414 -0.00728
Br29 -0.00049 -0.00065 -0.00006
Br30 0.00028 0.00084 -0.00180
Br31 -0.00150 0.00043 -0.00117
Br32 -0.00035 0.00023 -0.00115
Br33 0.00088 0.00118 -0.00102
Br34 -0.00070 0.00222 0.00171
Br35 -0.00050 0.00010 -0.00034
Br36 0.00178 0.00098 0.00139
Br37 -0.00004 0.00000 -0.00049
Br38 -0.00097 0.00149 -0.00052
Br39 -0.00133 0.00094 -0.00051
Br40 -0.00058 -0.00112 0.00036
Br41 0.00116 0.00412 -0.00123
Br42 0.00033 -0.00024 0.00002
La1 0.00139 -0.00264 0.00032
La2 -0.00382 0.00904 -0.00845
La3 0.00043 -0.00158 0.00020
La4 -0.00073 0.00079 0.00313
Ce1 0.00155 0.00690 0.00246
Ce2 0.00115 0.00292 0.00046
Pb1 0.00109 -0.00004 0.00044
Pb2 -0.00018 -0.00201 0.00031
Pb3 -0.00133 -0.00286 0.00450
Pb4 -0.00212 -0.00144 0.00117
Pb5 0.00168 -0.00195 0.00065
Pb6 -0.00248 0.00119 0.00006

Br4 moved by -0.00005 -0.01500 0.00002
Zn1 -0.00291 -0.00044 0.00034
Zn2 0.00195 -0.00023 -0.00091
Zn3 0.00095 -0.00057 -0.00042
Zn4 0.00167 0.00162 0.00198
Zn5 -0.00265 -0.00037 -0.00106
Zn6 0.00043 0.00095 0.00045
Br1 -0.00050 -0.00039 0.00067
Br2 0.00143 0.00021 -0.00049
Br3 0.00302 -0.00152 -0.00482
Br4 0.00288 0.03852 -0.01035
Br5 0.00143 -0.00047 0.00017
Br6 0.00025 0.00037 -0.00077
Br7 -0.00026 0.00093 0.00006
Br8 -0.00087 0.00085 0.00119
Br9 -0.00035 0.00092 0.00188
Br10 -0.00047 0.00293 0.00122
Br11 0.00005 -0.00224 -0.00019
Br12 0.00377 -0.00395 -0.00030
Br13 -0.00071 -0.00106 0.00052
Br14 0.00122 -0.00008 0.00097
Br15 -0.00311 0.00125 -0.00013
Br16 -0.00131 -0.00344 0.00479
Br17 -0.00260 -0.00019 -0.00030
Br18 -0.00009 0.00017 -0.00079
Br19 -0.00360 -0.00210 0.00037
Br20 -0.00108 0.00022 -0.00027
Br21 0.00245 -0.00043 -0.00340
Br22 0.00079 0.00010 0.00273
Br23 -0.00230 0.00215 -0.00038
Br24 0.00094 0.00028 -0.00115
Br25 -0.00001 -0.00225 -0.00066
Br26 0.00167 -0.00146 -0.00030
Br27 -0.00313 0.00041 -0.00111
Br28 -0.00001 -0.01285 0.00512
Br29 0.00030 -0.00062 0.00023
Br30 0.00009 0.00104 0.00242
Br31 -0.00068 -0.00046 -0.00115
Br32 -0.00005 0.00022 -0.00027
Br33 0.00077 0.00076 -0.00081
Br34 -0.00063 0.00220 -0.00212
Br35 -0.00054 0.00005 -0.00019
Br36 0.00199 0.00086 0.00061
Br37 -0.00140 0.00104 0.00233
Br38 0.00166 -0.00013 0.00053
Br39 -0.00120 0.00117 -0.00072
Br40 -0.00121 -0.00069 -0.00067
Br41 -0.00092 0.00132 -0.00065
Br42 0.00035 0.00024 -0.00050
La1 0.00100 -0.00089 -0.00067
La2 0.00162 -0.00643 0.01040
La3 0.00132 -0.00230 -0.00034
La4 -0.00135 0.00066 -0.00219
Ce1 -0.00161 -0.01251 -0.00059
Ce2 0.00054 0.00115 -0.00060
Pb1 0.00050 -0.00135 0.00057
Pb2 0.00099 0.00049 -0.00103
Pb3 0.00208 0.00010 -0.00028
Pb4 -0.00183 -0.00040 -0.00010
Pb5 0.00085 -0.00160 0.00117
Pb6 -0.00155 -0.00176 -0.00004

Br4 moved by 0.00322 0.00563 0.01352
Zn1 0.00055 -0.00162 -0.00257
Zn2 0.00151 -0.00239 -0.00231
Zn3 -0.00103 -0.00186 -0.00009
Zn4 0.00193 -0.00075 0.00281
Zn5 -0.00279 -0.00209 -0.00249
Zn6 0.00115 0.00084 -0.00081
Br1 -0.00294 -0.00180 0.00112
Br2 0.00002 0.00029 -0.00129
Br3 -0.00117 0.00444 0.00487
Br4 -0.01324 -0.00770 -0.05775
Br5 0.00100 -0.00061 0.00019
Br6 -0.00010 0.00194 -0.00050
Br7 0.00028 0.00084 -0.00021
Br8 -0.00061 0.00148 0.00105
Br9 -0.00015 -0.00233 0.00267
Br10 0.00375 -0.00042 0.01215
Br11 0.00028 -0.00176 -0.00107
Br12 0.00342 -0.00304 -0.00081
Br13 -0.00063 -0.00027 0.00215
Br14 0.00099 -0.00047 0.00187
Br15 -0.00183 0.00076 -0.00038
Br16 -0.00092 -0.00222 0.00390
Br17 -0.00198 -0.00014 -0.00072
Br18 0.00002 -0.00024 -0.00021
Br19 0.00003 0.00121 -0.00057
Br20 -0.00087 0.00156 -0.00094
Br21 -0.00639 0.00453 0.00429
Br22 0.00039 0.00229 0.00326
Br23 0.00689 0.00232 -0.00091
Br24 0.00106 0.00012 -0.00120
Br25 -0.00030 -0.00170 0.00030
Br26 0.00154 -0.00129 -0.00004
Br27 -0.00308 0.00090 -0.00118
Br28 0.00046 0.00112 -0.00566
Br29 0.00037 -0.00092 0.00053
Br30 -0.00017 0.00110 0.00675
Br31 -0.00108 0.00008 -0.00064
Br32 0.00006 0.00001 0.00000
Br33 0.00125 0.00147 0.00000
Br34 -0.00069 0.00244 0.00208
Br35 -0.00026 -0.00011 0.00022
Br36 0.00146 0.00113 0.00227
Br37 -0.00108 0.00066 0.00189
Br38 0.00309 -0.00141 -0.00099
Br39 -0.00160 0.00115 -0.00025
Br40 0.00147 0.00134 0.00080
Br41 0.00155 0.00469 -0.00160
Br42 0.00059 -0.00002 0.00013
La1 0.00011 -0.00057 -0.00016
La2 0.00648 -0.00311 0.02016
La3 0.00125 -0.00216 -0.00185
La4 -0.00116 0.00078 -0.00243
Ce1 0.00066 -0.00009 0.00733
Ce2 -0.00139 0.00393 0.00097
Pb1 0.00131 -0.00104 -0.00274
Pb2 0.00152 0.00149 0.00310
Pb3 0.00041 -0.00060 0.00322
Pb4 -0.00134 0.00081 -0.00234
Pb5 0.00209 -0.00260 0.00277
Pb6 -0.00209 -0.00039 0.00190

Br4 moved by -0.00322 -0.00563 -0.01352
Zn1 -0.00417 0.00009 0.00194
Zn2 0.00243 0.00100 -0.00023
Zn3 -0.00002 -0.00158 -0.00165
Zn4 0.00162 0.00050 0.00011
Zn5 -0.00216 -0.00005 -0.00057
Zn6 -0.00015 0.00082 0.00136
Br1 0.00379 0.00094 -0.00088
Br2 0.00009 0.00007 0.00181
Br3 0.00489 -0.00515 -0.00769
Br4 0.01402 0.00611 0.05651
Br5 0.00164 -0.00063 -0.00001
Br6 0.00049 0.00026 -0.00162
Br7 -0.00001 0.00106 0.00020
Br8 -0.00106 0.00075 0.00185
Br9 -0.00078 0.00402 0.00052
Br10 -0.00492 0.00237 -0.01106
Br11 0.00031 -0.00137 0.00112
Br12 0.00285 -0.00201 -0.00030
Br13 -0.00082 -0.00182 -0.00084
Br14 0.00113 0.00033 -0.00048
Br15 -0.00143 0.00035 0.00062
Br16 0.00145 0.00327 -0.00287
Br17 -0.00266 0.00012 0.00012
Br18 -0.00002 0.00059 -0.00189
Br19 -0.00209 -0.00038 0.00179
Br20 -0.00115 0.00084 0.00054
Br21 0.00463 -0.00274 -0.00435
Br22 0.00088 -0.00009 0.00290
Br23 -0.00396 0.00116 0.00079
Br24 0.00153 0.00039 -0.00214
Br25 0.00025 -0.00208 -0.00081
Br26 0.00226 -0.00123 -0.00084
Br27 -0.00345 0.00086 -0.00101
Br28 0.00212 -0.00034 0.00372
Br29 -0.00056 -0.00035 -0.00037
Br30 0.00055 0.00077 -0.00624
Br31 -0.00111 -0.00010 -0.00168
Br32 -0.00047 0.00044 -0.00143
Br33 0.00040 0.00047 -0.00186
Br34 -0.00063 0.00197 -0.00251
Br35 -0.00078 0.00026 -0.00076
Br36 0.00231 0.00071 -0.00029
Br37 -0.00034 0.00037 -0.00009
Br38 -0.00242 0.00279 0.00105
Br39 -0.00092 0.00095 -0.00099
Br40 -0.00330 -0.00320 -0.00113
Br41 -0.00130 0.00077 -0.00028
Br42 0.00009 0.00002 -0.00062
La1 0.00229 -0.00298 -0.00021
La2 -0.00910 0.00634 -0.01951
La3 0.00047 -0.00170 0.00173
La4 -0.00091 0.00066 0.00344
Ce1 -0.00068 -0.00532 -0.00536
Ce2 0.00309 0.00014 -0.00107
Pb1 0.00029 -0.00035 0.00375
Pb2 -0.00078 -0.00314 -0.00373
Pb3 0.00036 -0.00218 0.00094
Pb4 -0.00262 -0.00268 0.00346
Pb5 0.00046 -0.00095 -0.00096
Pb6 -0.00193 -0.00016 -0.00192

Br5 moved by 0.01500 -0.00002 0.00002
Zn1 0.06201 0.02365 -0.00041
Zn2 0.00024 0.00014 -0.00113
Zn3 -0.00080 -0.00178 -0.00123
Zn4 0.00187 -0.00015 0.00178
Zn5 -0.00299 -0.00076 -0.00134
Zn6 0.00232 0.00179 -0.00051
Br1 0.00078 -0.00317 -0.00166
Br2 -0.00054 -0.00076 0.00024
Br3 0.01070 -0.00018 -0.00495
Br4 0.00028 -0.00035 -0.00116
Br5 -0.08781 -0.03310 -0.00070
Br6 0.00229 0.00914 -0.00070
Br7 -0.00048 0.00149 -0.00019
Br8 -0.00038 0.00072 0.00180
Br9 -0.00006 0.00073 0.00151
Br10 -0.00081 0.00095 0.00054
Br11 0.00025 -0.00164 -0.00034
Br12 0.00307 -0.00270 -0.00055
Br13 0.00144 -0.00232 -0.00068
Br14 0.00100 0.00031 0.00034
Br15 -0.00149 0.00052 0.00030
Br16 0.00019 0.00050 0.00053
Br17 -0.00228 -0.00006 -0.00022
Br18 0.00012 0.00023 -0.00063
Br19 -0.00083 0.00040 0.00071
Br20 -0.00096 0.00114 0.00001
Br21 -0.00080 0.00081 0.00004
Br22 0.00065 0.00109 0.00299
Br23 0.00011 0.00230 0.00262
Br24 0.00103 0.00097 -0.00140
Br25 -0.00012 -0.00181 0.00026
Br26 0.00197 -0.00360 0.00165
Br27 -0.00281 0.00106 -0.00115
Br28 0.00158 0.00069 -0.00167
Br29 0.00008 -0.00060 0.00008
Br30 0.00021 0.00064 0.00028
Br31 -0.00047 -0.00001 -0.00181
Br32 0.00071 0.00276 -0.00083
Br33 0.00103 0.00099 -0.00086
Br34 -0.00050 0.00218 -0.00001
Br35 0.00004 0.00017 -0.00024
Br36 0.00509 0.00348 0.00589
Br37 -0.00098 0.00072 0.00103
Br38 0.00145 0.00115 -0.00003
Br39 -0.00206 0.00107 -0.00055
Br40 0.00466 -0.00048 0.00184
Br41 0.00001 0.00292 -0.00097
Br42 0.00043 0.00000 0.00075
La1 0.00050 -0.00265 -0.00018
La2 -0.00368 0.00349 0.00196
La3 0.00130 -0.00345 -0.00202
La4 0.00001 0.00021 0.00156
Ce1 0.00082 -0.00351 0.00041
Ce2 0.00064 0.00253 -0.00135
Pb1 0.00061 -0.00049 0.00079
Pb2 0.00029 -0.00067 -0.00054
Pb3 0.00022 -0.00240 0.00365
Pb4 -0.00226 -0.00077 0.00043
Pb5 0.00111 -0.00211 0.00000
Pb6 0.00201 -0.00145 -0.00398

Br5 moved by -0.01500 0.00002 -0.00002
Zn1 -0.06999 -0.02772 -0.00044
Zn2 0.00369 -0.00152 -0.00141
Zn3 -0.00023 -0.00164 -0.00051
Zn4 0.00168 -0.00007 0.00113
Zn5 -0.00197 -0.00136 -0.00171
Zn6 -0.00130 -0.00014 0.00105
Br1 0.00001 0.00234 0.00191
Br2 0.00069 0.00113 0.00023
Br3 -0.00722 -0.00043 0.00241
Br4 0.00042 -0.00013 -0.00058
Br5 0.09481 0.03458 0.00119
Br6 -0.00191 -0.00697 -0.00142
Br7 0.00075 0.00040 0.00018
Br8 -0.00129 0.00150 0.00110
Br9 -0.00086 0.00090 0.00169
Br10 -0.00051 0.00103 0.00018
Br11 0.00035 -0.00150 0.00038
Br12 0.00322 -0.00238 -0.00057
Br13 -0.00281 0.00018 0.00194
Br14 0.00113 -0.00045 0.00106
Br15 -0.00180 0.00059 -0.00005
Br16 0.00032 0.00051 0.00054
Br17 -0.00237 0.00004 -0.00038
Br18 -0.00012 0.00012 -0.00146
Br19 -0.00126 0.00042 0.00051
Br20 -0.00105 0.00125 -0.00042
Br21 -0.00085 0.00091 -0.00018
Br22 0.00062 0.00110 0.00316
Br23 0.00282 0.00118 -0.00275
Br24 0.00155 -0.00047 -0.00194
Br25 0.00007 -0.00198 -0.00078
Br26 0.00185 0.00108 -0.00254
Br27 -0.00372 0.00070 -0.00104
Br28 0.00101 0.00017 -0.00031
Br29 -0.00027 -0.00067 0.00008
Br30 0.00016 0.00124 0.00029
Br31 -0.00170 -0.00001 -0.00053
Br32 -0.00111 -0.00227 -0.00059
Br33 0.00062 0.00095 -0.00099
Br34 -0.00082 0.00223 -0.00045
Br35 -0.00107 -0.00003 -0.00029
Br36 -0.00141 -0.00169 -0.00399
Br37 -0.00045 0.00031 0.00080
Br38 -0.00080 0.00020 0.00006
Br39 -0.00047 0.00104 -0.00067
Br40 -0.00630 -0.00133 -0.00206
Br41 0.00021 0.00251 -0.00090
Br42 0.00025 0.00000 -0.00124
La1 0.00189 -0.00089 -0.00018
La2 0.00149 -0.00080 0.00009
La3 0.00043 -0.00041 0.00188
La4 -0.00207 0.00124 -0.00059
Ce1 -0.00116 -0.00271 0.00099
Ce2 0.00106 0.00154 0.00123
Pb1 0.00098 -0.00090 0.00024
Pb2 0.00056 -0.00083 -0.00027
Pb3 0.00054 -0.00037 0.00054
Pb4 -0.00171 -0.00109 0.00067
Pb5 0.00144 -0.00145 0.00181
Pb6 -0.00599 0.00080 0.00389

Br5 moved by 0.00005 0.01500 -0.00002
Zn1 0.02355 0.00983 0.00026
Zn2 0.00209 0.00003 -0.00083
Zn3 -0.00041 -0.00171 -0.00037
Zn4 0.00196 -0.00019 0.00172
Zn5 -0.00252 -0.00093 -0.00173
Zn6 0.00092 0.00225 -0.00142
Br1 -0.00399 0.00348 0.00145
Br2 -0.00047 -0.00130 -0.00016
Br3 0.00456 -0.00127 -0.00188
Br4 0.00027 -0.00039 -0.00078
Br5 -0.03243 -0.05324 -0.02287
Br6 0.00520 0.01599 -0.00066
Br7 -0.00040 0.00183 -0.00033
Br8 -0.00125 0.00165 0.00080
Br9 -0.00040 0.00107 0.00140
Br10 -0.00086 0.00092 0.00074
Br11 0.00022 -0.00149 -0.00015
Br12 0.00308 -0.00268 -0.00055
Br13 -0.00160 -0.00086 0.00076
Br14 0.00094 0.00025 0.00031
Br15 -0.00147 0.00046 0.00036
Br16 0.00024 0.00049 0.00066
Br17 -0.00222 -0.00015 -0.00031
Br18 0.00017 0.00038 -0.00063
Br19 -0.00102 0.00036 0.00061
Br20 -0.00109 0.00156 -0.00023
Br21 -0.00089 0.00078 0.00019
Br22 0.00060 0.00114 0.00319
Br23 -0.00048 0.00246 0.00366
Br24 0.00099 0.00139 -0.00130
Br25 -0.00005 -0.00179 0.00042
Br26 0.00002 0.00102 -0.00386
Br27 -0.00314 0.00114 -0.00116
Br28 0.00172 0.00117 -0.00156
Br29 -0.00008 -0.00054 0.00006
Br30 0.00016 0.00077 -0.00012
Br31 -0.00090 0.00000 -0.00139
Br32 0.00087 0.00275 -0.00113
Br33 0.00082 0.00092 -0.00088
Br34 -0.00058 0.00219 0.00017
Br35 0.00009 0.00023 -0.00016
Br36 0.00383 0.00165 0.00358
Br37 -0.00104 0.00094 0.00111
Br38 0.00247 0.00204 0.00000
Br39 -0.00153 0.00324 0.00314
Br40 0.00053 -0.00174 -0.00007
Br41 0.00000 0.00300 -0.00095
Br42 0.00058 -0.00011 0.00097
La1 0.00103 -0.00358 0.00030
La2 -0.00091 0.00331 0.00158
La3 0.00042 -0.00359 -0.00308
La4 -0.00058 0.00028 0.00108
Ce1 0.00111 -0.00371 -0.00014
Ce2 0.00069 0.00289 -0.00139
Pb1 0.00075 -0.00090 0.00026
Pb2 0.00037 -0.00051 -0.00080
Pb3 -0.00027 -0.00482 0.00458
Pb4 -0.00198 -0.00117 0.00075
Pb5 0.00093 -0.00236 -0.00037
Pb6 0.00141 0.01519 0.01717

Br5 moved by -0.00005 -0.01500 0.00002
Zn1 -0.02805 -0.01139 -0.00095
Zn2 0.00185 -0.00144 -0.00170
Zn3 -0.00061 -0.00172 -0.00137
Zn4 0.00160 -0.00004 0.00119
Zn5 -0.00242 -0.00121 -0.00133
Zn6 0.00010 -0.00059 0.00193
Br1 0.00470 -0.00428 -0.00117
Br2 0.00058 0.00165 0.00063
Br3 -0.00085 0.00069 -0.00079
Br4 0.00044 -0.00009 -0.00097
Br5 0.03591 0.05176 0.02245
Br6 -0.00495 -0.01408 -0.00146
Br7 0.00067 0.00007 0.00032
Br8 -0.00041 0.00056 0.00211
Br9 -0.00052 0.00056 0.00180
Br10 -0.00043 0.00106 -0.00002
Br11 0.00038 -0.00164 0.00019
Br12 0.00320 -0.00240 -0.00055
Br13 0.00015 -0.00122 0.00056
Br14 0.00119 -0.00038 0.00107
Br15 -0.00181 0.00066 -0.00012
Br16 0.00027 0.00052 0.00041
Br17 -0.00243 0.00012 -0.00029
Br18 -0.00016 -0.00003 -0.00146
Br19 -0.00106 0.00046 0.00061
Br20 -0.00092 0.00083 -0.00018
Br21 -0.00074 0.00093 -0.00033
Br22 0.00067 0.00105 0.00298
Br23 0.00338 0.00103 -0.00374
Br24 0.00159 -0.00089 -0.00205
Br25 0.00000 -0.00199 -0.00092
Br26 0.00374 -0.00353 0.00291
Br27 -0.00339 0.00063 -0.00103
Br28 0.00085 -0.00030 -0.00041
Br29 -0.00011 -0.00073 0.00011
Br30 0.00022 0.00110 0.00068
Br31 -0.00127 -0.00003 -0.00093
Br32 -0.00123 -0.00220 -0.00029
Br33 0.00083 0.00102 -0.00096
Br34 -0.00074 0.00223 -0.00060
Br35 -0.00114 -0.00008 -0.00037
Br36 -0.00007 0.00022 -0.00157
Br37 -0.00039 0.00009 0.00071
Br38 -0.00178 -0.00066 0.00003
Br39 -0.00100 -0.00115 -0.00446
Br40 -0.00231 -0.00011 -0.00024
Br41 0.00023 0.00244 -0.00092
Br42 0.00010 0.00012 -0.00144
La1 0.00136 0.00003 -0.00065
La2 -0.00127 -0.00056 0.00049
La3 0.00132 -0.00029 0.00295
La4 -0.00148 0.00119 -0.00011
Ce1 -0.00150 -0.00251 0.00153
Ce2 0.00100 0.00122 0.00124
Pb1 0.00083 -0.00051 0.00075
Pb2 0.00049 -0.00097 -0.00002
Pb3 0.00104 0.00206 -0.00041
Pb4 -0.00198 -0.00068 0.00034
Pb5 0.00160 -0.00121 0.00216
Pb6 -0.00525 -0.01534 -0.01636

Br5 moved by 0.00322 0.00563 0.01352
Zn1 0.01654 0.00596 0.00231
Zn2 0.00187 -0.00002 -0.00007
Zn3 -0.00067 -0.00168 -0.00063
Zn4 0.00211 0.00001 0.00154
Zn5 -0.00261 -0.00107 -0.00207
Zn6 0.00159 0.00218 -0.00309
Br1 -0.00307 0.00188 -0.00001
Br2 -0.00088 -0.00059 0.00688
Br3 0.00300 -0.00070 -0.00204
Br4 0.00019 -0.00039 -0.00075
Br5 -0.03164 -0.04875 -0.05651
Br6 0.00332 0.01124 -0.00235
Br7 -0.00053 0.00223 -0.00053
Br8 -0.00066 0.00092 0.00135
Br9 -0.00031 0.00101 0.00111
Br10 -0.00112 0.00100 0.00106
Br11 0.00020 -0.00156 -0.00026
Br12 0.00288 -0.00291 -0.00040
Br13 -0.00127 -0.00088 0.00033
Br14 0.00090 0.00033 0.00002
Br15 -0.00110 0.00052 0.00051
Br16 0.00009 0.00031 0.00110
Br17 -0.00208 -0.00035 -0.00022
Br18 0.00038 0.00017 0.00012
Br19 -0.00093 0.00042 0.00073
Br20 -0.00105 0.00141 -0.00005
Br21 -0.00093 0.00076 0.00039
Br22 0.00056 0.00113 0.00345
Br23 -0.00131 0.00294 0.00539
Br24 0.00112 0.00103 -0.00164
Br25 -0.00008 -0.00156 0.00122
Br26 0.00327 -0.00570 0.00256
Br27 -0.00306 0.00117 -0.00125
Br28 0.00182 0.00114 -0.00166
Br29 0.00007 -0.00066 0.00016
Br30 0.00021 0.00075 -0.00054
Br31 -0.00136 -0.00015 -0.00076
Br32 0.00035 0.00192 -0.00214
Br33 0.00096 0.00095 -0.00079
Br34 -0.00049 0.00227 0.00049
Br35 0.00011 0.00040 -0.00024
Br36 0.00648 0.00370 0.00743
Br37 -0.00113 0.00112 0.00125
Br38 0.00357 0.00260 -0.00002
Br39 -0.00183 0.00593 0.00599
Br40 0.00245 -0.00129 0.00074
Br41 -0.00005 0.00309 -0.00089
Br42 0.00067 -0.00001 0.00168
La1 0.00068 -0.00364 0.00113
La2 -0.00166 0.00297 0.00248
La3 0.00030 -0.00510 -0.00280
La4 0.00050 0.00103 0.00137
Ce1 0.00181 -0.00413 -0.00083
Ce2 0.00016 0.00290 -0.00374
Pb1 0.00089 -0.00118 0.00016
Pb2 0.00042 -0.00028 -0.00140
Pb3 0.00009 -0.00431 0.00487
Pb4 -0.00300 -0.00059 0.00096
Pb5 0.00073 -0.00284 -0.00136
Pb6 0.00256 0.02294 0.03022

Br5 moved by -0.00322 -0.00563 -0.01352
Zn1 -0.02085 -0.00777 -0.00271
Zn2 0.00207 -0.00139 -0.00246
Zn3 -0.00035 -0.00175 -0.00109
Zn4 0.00144 -0.00023 0.00138
Zn5 -0.00233 -0.00107 -0.00100
Zn6 -0.00058 -0.00051 0.00363
Br1 0.00385 -0.00275 0.00023
Br2 0.00099 0.00093 -0.00623
Br3 0.00077 0.00009 -0.00065
Br4 0.00052 -0.00009 -0.00101
Br5 0.03463 0.04617 0.05469
Br6 -0.00293 -0.00901 0.00028
Br7 0.00079 -0.00030 0.00051
Br8 -0.00101 0.00132 0.00152
Br9 -0.00062 0.00062 0.00209
Br10 -0.00022 0.00098 -0.00033
Br11 0.00040 -0.00157 0.00029
Br12 0.00341 -0.00217 -0.00071
Br13 -0.00019 -0.00119 0.00099
Br14 0.00123 -0.00047 0.00137
Br15 -0.00218 0.00059 -0.00026
Br16 0.00042 0.00070 -0.00002
Br17 -0.00256 0.00032 -0.00039
Br18 -0.00038 0.00018 -0.00220
Br19 -0.00115 0.00040 0.00048
Br20 -0.00097 0.00099 -0.00036
Br21 -0.00072 0.00096 -0.00053
Br22 0.00070 0.00106 0.00271
Br23 0.00417 0.00058 -0.00541
Br24 0.00146 -0.00052 -0.00170
Br25 0.00003 -0.00222 -0.00172
Br26 0.00050 0.00324 -0.00347
Br27 -0.00347 0.00060 -0.00095
Br28 0.00077 -0.00027 -0.00033
Br29 -0.00026 -0.00061 0.00000
Br30 0.00017 0.00112 0.00111
Br31 -0.00082 0.00013 -0.00156
Br32 -0.00075 -0.00144 0.00070
Br33 0.00069 0.00098 -0.00105
Br34 -0.00084 0.00214 -0.00094
Br35 -0.00115 -0.00026 -0.00029
Br36 -0.00281 -0.00189 -0.00552
Br37 -0.00030 -0.00009 0.00058
Br38 -0.00284 -0.00120 0.00004
Br39 -0.00067 -0.00403 -0.00750
Br40 -0.00413 -0.00055 -0.00102
Br41 0.00026 0.00235 -0.00099
Br42 0.00001 0.00002 -0.00214
La1 0.00170 0.00006 -0.00147
La2 -0.00055 -0.00020 -0.00040
La3 0.00145 0.00123 0.00262
La4 -0.00257 0.00043 -0.00040
Ce1 -0.00209 -0.00210 0.00221
Ce2 0.00152 0.00118 0.00358
Pb1 0.00069 -0.00023 0.00083
Pb2 0.00043 -0.00121 0.00058
Pb3 0.00068 0.00153 -0.00066
Pb4 -0.00096 -0.00125 0.00012
Pb5 0.00181 -0.00074 0.00314
Pb6 -0.00629 -0.02181 -0.02825

Br6 moved by 0.01500 -0.00002 0.00002
Zn1 0.00344 -0.01633 -0.00023
Zn2 0.00128 -0.00080 -0.00116
Zn3 -0.00068 -0.00165 -0.00145
Zn4 0.00175 -0.00003 0.00146
Zn5 -0.00264 -0.00098 -0.00147
Zn6 0.00205 0.00077 0.00018
Br1 0.00006 -0.00019 0.00016
Br2 0.00003 0.00010 0.00035
Br3 0.00464 -0.00488 -0.00369
Br4 0.00033 -0.00030 -0.00117
Br5 0.00339 0.00443 0.00094
Br6 -0.02530 0.01225 -0.00486
Br7 -0.00087 0.00085 0.00001
Br8 0.00130 0.00135 0.00340
Br9 -0.00042 0.00058 0.00169
Br10 -0.00068 0.00103 0.00037
Br11 0.00044 -0.00148 -0.00081
Br12 0.00314 -0.00254 -0.00054
Br13 -0.00072 -0.00110 0.00059
Br14 0.00460 -0.00196 0.00012
Br15 -0.00163 0.00057 0.00013
Br16 0.00028 0.00054 0.00042
Br17 -0.00236 0.00002 -0.00022
Br18 -0.00005 0.00015 -0.00106
Br19 -0.00087 0.00050 0.00074
Br20 -0.00096 0.00101 -0.00009
Br21 -0.00068 0.00085 -0.00019
Br22 0.00063 0.00106 0.00307
Br23 0.00131 0.00180 0.00009
Br24 0.00053 -0.00116 -0.00257
Br25 -0.00020 -0.00186 -0.00032
Br26 0.00171 -0.00157 -0.00055
Br27 -0.00265 0.00104 -0.00117
Br28 0.00176 0.00083 -0.00185
Br29 0.00020 -0.00048 -0.00003
Br30 0.00019 0.00080 0.00049
Br31 -0.00099 -0.00004 -0.00121
Br32 -0.00014 0.00030 -0.00061
Br33 0.00087 0.00088 -0.00094
Br34 -0.00061 0.00218 -0.00022
Br35 0.00375 0.00099 0.00277
Br36 0.00211 -0.00264 0.00573
Br37 -0.00073 0.00069 0.00084
Br38 0.00057 0.00064 -0.00001
Br39 -0.00087 0.00249 -0.00290
Br40 -0.00056 -0.00086 -0.00017
Br41 0.00004 0.00271 -0.00097
Br42 0.00042 0.00006 -0.00037
La1 0.00074 -0.00161 -0.00091
La2 -0.00161 0.00237 0.00089
La3 0.00384 -0.00097 0.00633
La4 -0.00139 0.00106 0.00104
Ce1 -0.00001 -0.00313 0.00098
Ce2 0.00090 0.00194 -0.00022
Pb1 -0.00081 -0.00052 0.00086
Pb2 0.00032 -0.00088 -0.00030
Pb3 0.00399 0.00435 -0.00185
Pb4 -0.00161 -0.00082 0.00053
Pb5 0.00130 -0.00174 0.00091
Pb6 -0.00188 -0.00070 -0.00095

Br6 moved by -0.01500 0.00002 -0.00002
Zn1 -0.00678 0.01486 -0.00041
Zn2 0.00265 -0.00061 -0.00137
Zn3 -0.00035 -0.00177 -0.00030
Zn4 0.00180 -0.00019 0.00145
Zn5 -0.00231 -0.00115 -0.00159
Zn6 -0.00104 0.00090 0.00035
Br1 0.00074 -0.00069 0.00008
Br2 0.00012 0.00027 0.00015
Br3 -0.00101 0.00432 0.00109
Br4 0.00037 -0.00019 -0.00057
Br5 -0.00079 -0.00565 -0.00076
Br6 0.02522 -0.01008 0.00261
Br7 0.00114 0.00104 -0.00001
Br8 -0.00290 0.00089 -0.00043
Br9 -0.00049 0.00105 0.00151
Br10 -0.00065 0.00096 0.00035
Br11 0.00017 -0.00165 0.00086
Br12 0.00315 -0.00254 -0.00057
Br13 -0.00074 -0.00098 0.00073
Br14 -0.00235 0.00175 0.00125
Br15 -0.00166 0.00055 0.00011
Br16 0.00023 0.00047 0.00065
Br17 -0.00229 -0.00004 -0.00038
Br18 0.00004 0.00021 -0.00103
Br19 -0.00121 0.00032 0.00048
Br20 -0.00106 0.00138 -0.00031
Br21 -0.00096 0.00086 0.00005
Br22 0.00064 0.00113 0.00309
Br23 0.00160 0.00169 -0.00019
Br24 0.00204 0.00168 -0.00078
Br25 0.00015 -0.00193 -0.00019
Br26 0.00209 -0.00096 -0.00033
Br27 -0.00391 0.00072 -0.00101
Br28 0.00084 0.00004 -0.00014
Br29 -0.00039 -0.00080 0.00019
Br30 0.00018 0.00107 0.00008
Br31 -0.00119 0.00001 -0.00111
Br32 -0.00027 0.00015 -0.00082
Br33 0.00078 0.00105 -0.00091
Br34 -0.00071 0.00224 -0.00023
Br35 -0.00489 -0.00088 -0.00339
Br36 0.00168 0.00448 -0.00374
Br37 -0.00071 0.00035 0.00099
Br38 0.00011 0.00073 0.00003
Br39 -0.00167 -0.00037 0.00163
Br40 -0.00122 -0.00097 -0.00015
Br41 0.00017 0.00271 -0.00090
Br42 0.00026 -0.00007 -0.00008
La1 0.00164 -0.00193 0.00056
La2 -0.00057 0.00035 0.00117
La3 -0.00202 -0.00289 -0.00634
La4 -0.00068 0.00040 -0.00006
Ce1 -0.00031 -0.00309 0.00041
Ce2 0.00079 0.00213 0.00007
Pb1 0.00240 -0.00090 0.00016
Pb2 0.00053 -0.00062 -0.00052
Pb3 -0.00313 -0.00715 0.00607
Pb4 -0.00235 -0.00103 0.00056
Pb5 0.00125 -0.00182 0.00089
Pb6 -0.00215 0.00014 0.00098

Br6 moved by 0.00005 0.01500 -0.00002
Zn1 -0.01532 0.04222 -0.00087
Zn2 0.00210 0.00054 -0.00150
Zn3 -0.00050 -0.00141 -0.00091
Zn4 0.00184 0.00002 0.00211
Zn5 -0.00240 -0.00107 -0.00101
Zn6 -0.00195 -0.00107 0.00188
Br1 -0.00007 0.00190 0.00000
Br2 0.00001 0.00007 0.00100
Br3 -0.00417 0.00831 0.00237
Br4 0.00050 0.00050 -0.00028
Br5 0.00951 0.01459 0.00317
Br6 0.01186 -0.09643 0.00076
Br7 -0.00239 0.00147 -0.00021
Br8 -0.00056 0.00078 0.00176
Br9 0.00050 0.00178 0.00191
Br10 -0.00067 0.00109 0.00039
Br11 0.00026 -0.00229 -0.00073
Br12 0.00307 -0.00271 -0.00063
Br13 -0.00074 -0.00156 0.00038
Br14 -0.00115 0.00067 0.00113
Br15 -0.00156 0.00054 0.00020
Br16 0.00028 0.00058 0.00069
Br17 -0.00230 -0.00012 -0.00025
Br18 0.00018 0.00023 -0.00078
Br19 -0.00107 0.00039 0.00070
Br20 -0.00104 0.00094 -0.00039
Br21 -0.00061 0.00097 -0.00035
Br22 0.00058 0.00105 0.00271
Br23 0.00100 0.00213 0.00054
Br24 0.00028 0.01283 0.00521
Br25 0.00015 -0.00187 -0.00100
Br26 0.00211 0.00054 -0.00024
Br27 -0.00314 0.00022 -0.00100
Br28 0.00393 0.00400 -0.00703
Br29 -0.00021 -0.00057 0.00020
Br30 0.00026 0.00172 -0.00010
Br31 -0.00106 0.00022 -0.00125
Br32 0.00008 0.00120 -0.00078
Br33 0.00077 0.00133 -0.00083
Br34 -0.00083 0.00195 -0.00068
Br35 0.00188 -0.00033 0.00096
Br36 -0.00176 0.00770 -0.01060
Br37 -0.00106 0.00054 0.00126
Br38 0.00051 0.00132 0.00010
Br39 -0.00008 0.00078 -0.00273
Br40 -0.00122 -0.00082 -0.00002
Br41 -0.00003 0.00271 -0.00111
Br42 0.00070 -0.00092 0.00094
La1 0.00195 -0.00171 0.00002
La2 -0.00086 -0.00331 0.00038
La3 0.00120 0.00605 0.00268
La4 0.00048 -0.00100 -0.00025
Ce1 0.00063 -0.00415 0.00293
Ce2 0.00085 0.00205 -0.00099
Pb1 0.00026 0.00083 0.00027
Pb2 0.00037 -0.00080 -0.00077
Pb3 0.00154 0.00302 0.00284
Pb4 -0.00271 -0.00267 0.00021
Pb5 0.00135 -0.00160 0.00128
Pb6 -0.00153 -0.00337 -0.00365

Br6 moved by -0.00005 -0.01500 0.00002
Zn1 0.01046 -0.03977 0.00014
Zn2 0.00183 -0.00194 -0.00103
Zn3 -0.00053 -0.00202 -0.00082
Zn4 0.00172 -0.00025 0.00081
Zn5 -0.00255 -0.00105 -0.00205
Zn6 0.00294 0.00276 -0.00134
Br1 0.00088 -0.00280 0.00023
Br2 0.00011 0.00029 -0.00050
Br3 0.00773 -0.00879 -0.00495
Br4 0.00022 -0.00099 -0.00146
Br5 -0.00666 -0.01548 -0.00295
Br6 -0.01004 0.09505 -0.00272
Br7 0.00269 0.00042 0.00021
Br8 -0.00113 0.00145 0.00111
Br9 -0.00143 -0.00016 0.00128
Br10 -0.00060 0.00088 0.00033
Br11 0.00034 -0.00083 0.00073
Br12 0.00320 -0.00238 -0.00046
Br13 -0.00071 -0.00052 0.00092
Br14 0.00329 -0.00080 0.00025
Br15 -0.00172 0.00057 0.00003
Br16 0.00024 0.00043 0.00038
Br17 -0.00234 0.00009 -0.00035
Br18 -0.00015 0.00015 -0.00128
Br19 -0.00102 0.00043 0.00052
Br20 -0.00098 0.00145 -0.00002
Br21 -0.00102 0.00074 0.00022
Br22 0.00069 0.00113 0.00345
Br23 0.00192 0.00136 -0.00064
Br24 0.00232 -0.01277 -0.00882
Br25 -0.00020 -0.00192 0.00049
Br26 0.00169 -0.00308 -0.00064
Br27 -0.00339 0.00156 -0.00119
Br28 -0.00140 -0.00320 0.00517
Br29 0.00003 -0.00069 -0.00003
Br30 0.00011 0.00016 0.00066
Br31 -0.00111 -0.00025 -0.00107
Br32 -0.00049 -0.00074 -0.00064
Br33 0.00088 0.00061 -0.00102
Br34 -0.00048 0.00247 0.00025
Br35 -0.00288 0.00049 -0.00148
Br36 0.00542 -0.00578 0.01243
Br37 -0.00038 0.00051 0.00057
Br38 0.00016 0.00005 -0.00007
Br39 -0.00244 0.00129 0.00149
Br40 -0.00057 -0.00102 -0.00029
Br41 0.00027 0.00273 -0.00077
Br42 -0.00002 0.00089 -0.00138
La1 0.00044 -0.00186 -0.00035
La2 -0.00131 0.00604 0.00169
La3 0.00052 -0.00992 -0.00287
La4 -0.00258 0.00243 0.00124
Ce1 -0.00108 -0.00206 -0.00157
Ce2 0.00083 0.00207 0.00083
Pb1 0.00132 -0.00222 0.00073
Pb2 0.00048 -0.00070 -0.00005
Pb3 -0.00095 -0.00619 0.00162
Pb4 -0.00124 0.00080 0.00090
Pb5 0.00118 -0.00196 0.00050
Pb6 -0.00250 0.00282 0.00364

Br6 moved by 0.00322 0.00563 0.01352
Zn1 -0.00483 0.00738 0.00370
Zn2 0.00187 -0.00073 -0.00015
Zn3 -0.00060 -0.00158 -0.00203
Zn4 0.00131 0.00025 -0.00106
Zn5 -0.00277 -0.00088 -0.00198
Zn6 0.00047 0.00189 0.00002
Br1 0.00040 -0.00054 0.00003
Br2 0.00012 0.00017 0.00097
Br3 -0.00291 0.00568 0.00072
Br4 0.00040 -0.00023 -0.00006
Br5 0.00513 0.00646 -0.00015
Br6 -0.00421 -0.03077 -0.04994
Br7 0.00081 0.00084 0.00000
Br8 0.00144 0.00130 0.00360
Br9 -0.00085 0.00082 0.00104
Br10 -0.00056 0.00103 0.00079
Br11 -0.00076 -0.00296 0.00631
Br12 0.00321 -0.00180 0.00007
Br13 -0.00071 -0.00145 -0.00042
Br14 0.00003 0.00061 -0.00038
Br15 -0.00171 0.00068 0.00042
Br16 0.00015 0.00056 0.00105
Br17 -0.00250 0.00019 0.00010
Br18 0.00107 0.00190 0.00042
Br19 -0.00081 0.00078 0.00119
Br20 -0.00100 0.00065 0.00031
Br21 -0.00115 0.00079 0.00025
Br22 0.00060 0.00089 0.00374
Br23 0.00151 0.00178 0.00072
Br24 0.00046 0.00921 0.00037
Br25 -0.00001 -0.00196 0.00036
Br26 0.00178 -0.00097 -0.00042
Br27 -0.00347 0.00072 -0.00122
Br28 0.00089 -0.00020 0.00040
Br29 -0.00006 -0.00036 0.00004
Br30 0.00034 0.00135 -0.00087
Br31 -0.00116 0.00000 -0.00111
Br32 -0.00026 0.00066 -0.00143
Br33 0.00100 0.00106 -0.00077
Br34 -0.00062 0.00194 0.00017
Br35 0.00585 0.00100 0.00152
Br36 0.00366 -0.00335 0.00298
Br37 -0.00268 0.00177 0.00173
Br38 0.00016 0.00088 0.00031
Br39 -0.00287 -0.00149 0.00093
Br40 -0.00121 -0.00085 -0.00025
Br41 0.00044 0.00210 -0.00052
Br42 0.00136 -0.00229 0.00436
La1 0.00105 -0.00153 0.00081
La2 -0.00013 -0.00058 0.00142
La3 0.00402 0.00451 0.02479
La4 0.00007 -0.00055 0.00093
Ce1 -0.00031 -0.00264 -0.00091
Ce2 0.00016 0.00134 -0.00262
Pb1 -0.00034 0.00033 0.00069
Pb2 0.00089 -0.00112 -0.00201
Pb3 0.00087 0.00214 0.00203
Pb4 -0.00278 -0.00232 0.00148
Pb5 0.00200 -0.00112 -0.00098
Pb6 -0.00223 -0.00139 -0.00154

Br6 moved by -0.00322 -0.00563 -0.01352
Zn1 0.00116 -0.00873 -0.00456
Zn2 0.00206 -0.00067 -0.00240
Zn3 -0.00042 -0.00185 0.00029
Zn4 0.00224 -0.00047 0.00397
Zn5 -0.00218 -0.00125 -0.00107
Zn6 0.00055 -0.00023 0.00052
Br1 0.00040 -0.00032 0.00021
Br2 0.00001 0.00020 -0.00049
Br3 0.00653 -0.00626 -0.00336
Br4 0.00031 -0.00025 -0.00170
Br5 -0.00249 -0.00771 0.00028
Br6 0.00494 0.03339 0.04996
Br7 -0.00057 0.00107 -0.00002
Br8 -0.00302 0.00093 -0.00066
Br9 -0.00007 0.00081 0.00217
Br10 -0.00074 0.00095 -0.00008
Br11 0.00132 -0.00021 -0.00611
Br12 0.00307 -0.00328 -0.00117
Br13 -0.00074 -0.00063 0.00175
Br14 0.00210 -0.00075 0.00179
Br15 -0.00158 0.00043 -0.00019
Br16 0.00036 0.00044 0.00001
Br17 -0.00215 -0.00022 -0.00071
Br18 -0.00108 -0.00158 -0.00252
Br19 -0.00128 0.00004 0.00001
Br20 -0.00101 0.00174 -0.00073
Br21 -0.00048 0.00092 -0.00039
Br22 0.00066 0.00129 0.00242
Br23 0.00140 0.00171 -0.00084
Br24 0.00214 -0.00894 -0.00376
Br25 -0.00004 -0.00182 -0.00087
Br26 0.00202 -0.00156 -0.00046
Br27 -0.00305 0.00105 -0.00097
Br28 0.00171 0.00110 -0.00244
Br29 -0.00013 -0.00091 0.00013
Br30 0.00003 0.00053 0.00145
Br31 -0.00102 -0.00002 -0.00121
Br32 -0.00014 -0.00020 0.00002
Br33 0.00065 0.00087 -0.00108
Br34 -0.00070 0.00248 -0.00061
Br35 -0.00703 -0.00088 -0.00208
Br36 0.00009 0.00523 -0.00094
Br37 0.00129 -0.00076 0.00009
Br38 0.00052 0.00050 -0.00029
Br39 0.00037 0.00364 -0.00217
Br40 -0.00058 -0.00098 -0.00006
Br41 -0.00021 0.00333 -0.00136
Br42 -0.00071 0.00235 -0.00493
La1 0.00135 -0.00202 -0.00117
La2 -0.00206 0.00329 0.00064
La3 -0.00246 -0.00878 -0.02689
La4 -0.00216 0.00202 0.00002
Ce1 -0.00005 -0.00358 0.00235
Ce2 0.00154 0.00275 0.00251
Pb1 0.00194 -0.00174 0.00031
Pb2 -0.00004 -0.00037 0.00121
Pb3 -0.00011 -0.00493 0.00219
Pb4 -0.00117 0.00049 -0.00041
Pb5 0.00052 -0.00246 0.00281
Pb6 -0.00180 0.00084 0.00159

Br7 moved by 0.01500 -0.00002 0.00002
Zn1 -0.00195 0.00049 -0.00044
Zn2 0.00081 -0.00066 -0.00074
Zn3 -0.00036 -0.00396 -0.00173
Zn4 0.00150 -0.00030 0.00435
Zn5 -0.00266 -0.00104 -0.00122
Zn6 0.00067 0.00097 -0.00022
Br1 0.00457 0.00512 0.00199
Br2 -0.00024 -0.00010 0.00063
Br3 0.00224 -0.00032 -0.00142
Br4 0.00071 0.00016 -0.00096
Br5 0.00071 -0.00115 -0.00026
Br6 -0.00081 -0.00141 0.00100
Br7 -0.08612 0.00170 0.00279
Br8 0.00113 0.00476 0.00106
Br9 0.01020 0.00088 0.00011
Br10 -0.00052 0.00107 0.00010
Br11 0.00221 -0.00527 -0.00382
Br12 0.00314 -0.00322 -0.00107
Br13 -0.00058 -0.00099 0.00044
Br14 0.00061 0.00146 -0.00367
Br15 -0.00179 0.00033 0.00030
Br16 0.00030 0.00053 0.00034
Br17 -0.00287 0.00040 0.00006
Br18 0.00007 0.00020 -0.00079
Br19 -0.00048 0.00103 0.00092
Br20 0.00337 0.00364 0.00498
Br21 -0.00016 0.00090 -0.00016
Br22 0.00077 0.00120 0.00263
Br23 0.00099 0.00263 -0.00069
Br24 0.00027 0.00062 -0.00006
Br25 -0.00006 -0.00180 0.00028
Br26 0.00170 -0.00122 -0.00033
Br27 0.00233 0.00319 -0.00111
Br28 0.00328 0.00263 -0.00397
Br29 0.00032 -0.00074 -0.00007
Br30 0.00042 0.00103 0.00037
Br31 -0.00086 -0.00021 -0.00148
Br32 0.00029 -0.00301 -0.00547
Br33 0.00086 0.00092 -0.00102
Br34 -0.00051 0.00242 -0.00071
Br35 0.00014 -0.00004 -0.00013
Br36 0.00189 0.00067 0.00140
Br37 -0.00106 0.00065 0.00074
Br38 0.00666 -0.00498 0.00088
Br39 -0.00147 0.00090 -0.00041
Br40 -0.00057 -0.00060 -0.00024
Br41 0.00020 0.00301 -0.00326
Br42 0.00009 -0.00036 0.00046
La1 0.03148 0.00354 -0.00893
La2 -0.00539 0.00107 0.00244
La3 0.00099 -0.00180 -0.00187
La4 0.00053 0.00042 0.00221
Ce1 -0.00030 -0.00426 0.00287
Ce2 0.00149 0.00188 -0.00016
Pb1 -0.00053 -0.00140 0.00170
Pb2 -0.00013 -0.00091 -0.00050
Pb3 0.02152 -0.00989 0.01317
Pb4 -0.00237 -0.00099 0.00034
Pb5 0.00206 -0.00055 -0.00173
Pb6 0.00127 0.00078 0.00006

Br7 moved by -0.01500 0.00002 -0.00002
Zn1 -0.00165 -0.00204 -0.00019
Zn2 0.00317 -0.00078 -0.00181
Zn3 -0.00064 0.00052 0.00000
Zn4 0.00202 0.00009 -0.00146
Zn5 -0.00229 -0.00109 -0.00183
Zn6 0.00033 0.00069 0.00076
Br1 -0.00378 -0.00609 -0.00180
Br2 0.00039 0.00049 -0.00014
Br3 0.00141 -0.00026 -0.00122
Br4 0.00000 -0.00064 -0.00078
Br5 0.00194 -0.00007 0.00047
Br6 0.00121 0.00366 -0.00313
Br7 0.08570 -0.00084 -0.00095
Br8 -0.00285 -0.00250 0.00184
Br9 -0.01108 0.00069 0.00307
Br10 -0.00079 0.00092 0.00062
Br11 -0.00163 0.00220 0.00390
Br12 0.00315 -0.00185 -0.00004
Br13 -0.00088 -0.00109 0.00086
Br14 0.00149 -0.00158 0.00501
Br15 -0.00151 0.00078 -0.00006
Br16 0.00021 0.00047 0.00073
Br17 -0.00179 -0.00042 -0.00066
Br18 -0.00008 0.00015 -0.00130
Br19 -0.00160 -0.00020 0.00030
Br20 -0.00530 -0.00119 -0.00527
Br21 -0.00149 0.00082 0.00002
Br22 0.00051 0.00099 0.00353
Br23 0.00193 0.00089 0.00055
Br24 0.00233 -0.00012 -0.00329
Br25 0.00001 -0.00199 -0.00079
Br26 0.00210 -0.00131 -0.00056
Br27 -0.00885 -0.00133 -0.00108
Br28 -0.00075 -0.00179 0.00202
Br29 -0.00051 -0.00053 0.00023
Br30 -0.00004 0.00084 0.00019
Br31 -0.00132 0.00019 -0.00084
Br32 -0.00074 0.00344 0.00404
Br33 0.00079 0.00101 -0.00084
Br34 -0.00081 0.00200 0.00026
Br35 -0.00118 0.00019 -0.00041
Br36 0.00188 0.00117 0.00060
Br37 -0.00037 0.00039 0.00108
Br38 -0.00586 0.00622 -0.00082
Br39 -0.00106 0.00121 -0.00082
Br40 -0.00124 -0.00123 -0.00007
Br41 0.00006 0.00242 0.00137
Br42 0.00059 0.00037 -0.00094
La1 -0.02654 -0.00659 0.00759
La2 0.00319 0.00168 -0.00038
La3 0.00075 -0.00207 0.00176
La4 -0.00260 0.00105 -0.00126
Ce1 -0.00008 -0.00196 -0.00148
Ce2 0.00021 0.00218 0.00004
Pb1 0.00212 0.00000 -0.00067
Pb2 0.00098 -0.00059 -0.00032
Pb3 -0.02281 0.00780 -0.00988
Pb4 -0.00160 -0.00085 0.00078
Pb5 0.00052 -0.00301 0.00355
Pb6 -0.00529 -0.00148 -0.00007

Br7 moved by 0.00005 0.01500 -0.00002
Zn1 -0.00206 -0.00169 -0.00038
Zn2 0.00078 -0.00186 -0.00043
Zn3 -0.00089 -0.00165 -0.00214
Zn4 0.00156 0.00026 0.00030
Zn5 -0.00236 -0.00113 -0.00168
Zn6 0.00044 0.00067 0.00026
Br1 0.00544 0.00340 0.00221
Br2 0.00042 0.00101 -0.00067
Br3 0.00184 0.00012 -0.00127
Br4 0.00036 -0.00022 -0.00100
Br5 0.00185 0.00025 0.00098
Br6 0.00009 0.00162 -0.00137
Br7 0.00115 -0.02196 0.00494
Br8 0.00321 0.00611 0.00068
Br9 -0.00077 -0.00095 0.00082
Br10 -0.00044 0.00104 0.00008
Br11 -0.00240 0.00083 0.00149
Br12 0.00327 -0.00227 -0.00044
Br13 -0.00066 -0.00094 0.00039
Br14 0.00133 0.00007 -0.00027
Br15 -0.00184 0.00063 0.00008
Br16 0.00026 0.00051 0.00064
Br17 -0.00255 0.00020 -0.00011
Br18 -0.00005 0.00020 -0.00125
Br19 -0.00094 0.00057 0.00089
Br20 -0.00005 0.00079 0.00081
Br21 -0.00093 0.00087 -0.00011
Br22 0.00071 0.00103 0.00320
Br23 0.00231 0.00461 -0.00299
Br24 0.00148 0.00008 -0.00188
Br25 -0.00003 -0.00196 -0.00036
Br26 0.00195 -0.00127 -0.00042
Br27 -0.00365 0.00090 -0.00114
Br28 0.00137 -0.00035 0.00010
Br29 -0.00016 -0.00079 0.00009
Br30 0.00031 0.00078 0.00050
Br31 -0.00118 0.00010 -0.00096
Br32 -0.00258 0.00142 0.00315
Br33 0.00077 0.00089 -0.00099
Br34 -0.00067 0.00232 -0.00034
Br35 -0.00049 0.00009 -0.00037
Br36 0.00190 0.00110 0.00091
Br37 -0.00075 0.00043 0.00085
Br38 -0.00275 0.00187 0.00027
Br39 -0.00126 0.00121 -0.00061
Br40 -0.00088 0.00034 -0.00002
Br41 0.00018 0.00213 -0.00020
Br42 0.00027 0.00007 -0.00050
La1 0.00940 0.00293 -0.00349
La2 -0.00212 0.00150 0.00083
La3 0.00086 -0.00199 0.00064
La4 -0.00133 0.00151 -0.00043
Ce1 -0.00089 -0.00256 0.00085
Ce2 0.00112 0.00122 0.00059
Pb1 0.00065 -0.00089 0.00114
Pb2 0.00046 -0.00109 -0.00050
Pb3 -0.00871 0.00404 -0.00346
Pb4 -0.00208 -0.00049 0.00080
Pb5 0.00184 -0.00151 0.00168
Pb6 -0.00212 -0.00414 -0.00037

Br7 moved by -0.00005 -0.01500 0.00002
Zn1 -0.00152 0.00017 -0.00026
Zn2 0.00314 0.00048 -0.00210
Zn3 -0.00014 -0.00176 0.00040
Zn4 0.00198 -0.00048 0.00262
Zn5 -0.00259 -0.00100 -0.00137
Zn6 0.00056 0.00099 0.00028
Br1 -0.00476 -0.00436 -0.00203
Br2 -0.00030 -0.00066 0.00121
Br3 0.00181 -0.00071 -0.00136
Br4 0.00035 -0.00026 -0.00074
Br5 0.00076 -0.00151 -0.00083
Br6 0.00028 0.00059 -0.00075
Br7 -0.00071 0.02416 -0.00494
Br8 -0.00476 -0.00372 0.00217
Br9 -0.00016 0.00261 0.00239
Br10 -0.00089 0.00095 0.00065
Br11 0.00293 -0.00392 -0.00144
Br12 0.00302 -0.00281 -0.00068
Br13 -0.00079 -0.00114 0.00093
Br14 0.00080 -0.00021 0.00168
Br15 -0.00145 0.00048 0.00017
Br16 0.00025 0.00049 0.00044
Br17 -0.00209 -0.00023 -0.00050
Br18 0.00005 0.00015 -0.00083
Br19 -0.00114 0.00025 0.00033
Br20 -0.00198 0.00159 -0.00124
Br21 -0.00072 0.00084 -0.00003
Br22 0.00056 0.00116 0.00296
Br23 0.00056 -0.00120 0.00298
Br24 0.00110 0.00043 -0.00146
Br25 -0.00002 -0.00182 -0.00015
Br26 0.00185 -0.00125 -0.00047
Br27 -0.00289 0.00084 -0.00105
Br28 0.00122 0.00122 -0.00209
Br29 -0.00003 -0.00048 0.00008
Br30 0.00006 0.00110 0.00007
Br31 -0.00100 -0.00012 -0.00136
Br32 0.00220 -0.00096 -0.00463
Br33 0.00087 0.00105 -0.00085
Br34 -0.00066 0.00210 -0.00011
Br35 -0.00055 0.00006 -0.00016
Br36 0.00187 0.00073 0.00109
Br37 -0.00068 0.00061 0.00098
Br38 0.00348 -0.00051 -0.00024
Br39 -0.00127 0.00089 -0.00062
Br40 -0.00089 -0.00217 -0.00029
Br41 0.00005 0.00330 -0.00170
Br42 0.00041 -0.00006 0.00003
La1 -0.00711 -0.00662 0.00319
La2 -0.00005 0.00121 0.00123
La3 0.00088 -0.00187 -0.00078
La4 -0.00074 -0.00007 0.00139
Ce1 0.00057 -0.00367 0.00055
Ce2 0.00056 0.00286 -0.00075
Pb1 0.00094 -0.00051 -0.00014
Pb2 0.00039 -0.00040 -0.00031
Pb3 0.00944 -0.00695 0.00765
Pb4 -0.00188 -0.00137 0.00029
Pb5 0.00069 -0.00207 0.00011
Pb6 -0.00190 0.00358 0.00040

Br7 moved by 0.00322 0.00563 0.01352
Zn1 -0.00187 -0.00051 -0.00036
Zn2 0.00078 -0.00061 -0.00072
Zn3 -0.00065 -0.00290 -0.00114
Zn4 0.00216 -0.00078 0.00169
Zn5 -0.00236 -0.00118 -0.00203
Zn6 0.00050 0.00079 -0.00022
Br1 0.00461 0.00388 0.00156
Br2 0.00015 0.00034 -0.00010
Br3 0.00196 -0.00022 -0.00140
Br4 0.00034 -0.00020 -0.00110
Br5 0.00122 -0.00070 0.00000
Br6 -0.00005 0.00057 -0.00065
Br7 -0.01583 -0.00303 -0.02533
Br8 0.00117 0.00325 0.00031
Br9 0.00202 0.00131 0.00156
Br10 -0.00077 0.00097 0.00058
Br11 -0.00167 -0.00085 -0.00108
Br12 0.00312 -0.00255 -0.00063
Br13 -0.00063 -0.00110 0.00055
Br14 0.00045 -0.00026 0.00085
Br15 -0.00160 0.00048 0.00019
Br16 0.00025 0.00050 0.00091
Br17 -0.00251 0.00017 -0.00023
Br18 0.00009 0.00012 -0.00058
Br19 -0.00087 0.00069 0.00075
Br20 0.00313 0.00268 0.00196
Br21 -0.00060 0.00078 -0.00001
Br22 0.00050 0.00113 0.00327
Br23 0.00099 0.00033 0.00099
Br24 0.00147 0.00019 -0.00085
Br25 -0.00002 -0.00180 0.00017
Br26 0.00192 -0.00105 -0.00031
Br27 -0.00201 0.00017 -0.00102
Br28 0.00138 0.00120 -0.00249
Br29 -0.00014 -0.00071 0.00025
Br30 0.00015 0.00103 0.00035
Br31 -0.00124 0.00019 -0.00087
Br32 -0.00310 0.00288 0.00315
Br33 0.00091 0.00117 -0.00062
Br34 -0.00074 0.00203 0.00008
Br35 -0.00044 0.00002 -0.00018
Br36 0.00189 0.00087 0.00115
Br37 -0.00080 0.00045 0.00111
Br38 0.00213 -0.00063 -0.00056
Br39 -0.00127 0.00094 -0.00052
Br40 -0.00069 -0.00048 -0.00021
Br41 -0.00224 0.00319 0.00390
Br42 0.00029 -0.00021 0.00030
La1 -0.00584 -0.00228 0.00450
La2 -0.00253 0.00119 0.00239
La3 0.00078 -0.00149 -0.00101
La4 -0.00102 0.00074 -0.00104
Ce1 0.00070 -0.00274 0.00096
Ce2 0.00087 0.00229 -0.00037
Pb1 0.00086 -0.00031 0.00002
Pb2 0.00037 -0.00077 -0.00080
Pb3 0.01712 -0.00711 0.01214
Pb4 -0.00202 -0.00113 -0.00009
Pb5 0.00087 -0.00097 -0.00069
Pb6 -0.00162 0.00000 0.00153

Br7 moved by -0.00322 -0.00563 -0.01352
Zn1 -0.00172 -0.00102 -0.00028
Zn2 0.00315 -0.00079 -0.00182
Zn3 -0.00037 -0.00054 -0.00059
Zn4 0.00140 0.00054 0.00122
Zn5 -0.00259 -0.00095 -0.00104
Zn6 0.00050 0.00087 0.00076
Br1 -0.00392 -0.00488 -0.00136
Br2 -0.00001 0.00003 0.00059
Br3 0.00170 -0.00037 -0.00123
Br4 0.00037 -0.00028 -0.00065
Br5 0.00141 -0.00054 0.00019
Br6 0.00044 0.00165 -0.00147
Br7 0.01664 0.00494 0.02503
Br8 -0.00284 -0.00102 0.00255
Br9 -0.00295 0.00033 0.00165
Br10 -0.00055 0.00101 0.00015
Br11 0.00226 -0.00227 0.00112
Br12 0.00316 -0.00253 -0.00048
Br13 -0.00082 -0.00098 0.00076
Br14 0.00169 0.00012 0.00055
Br15 -0.00169 0.00063 0.00005
Br16 0.00026 0.00051 0.00016
Br17 -0.00214 -0.00019 -0.00038
Br18 -0.00009 0.00023 -0.00150
Br19 -0.00122 0.00013 0.00046
Br20 -0.00503 -0.00025 -0.00233
Br21 -0.00104 0.00093 -0.00013
Br22 0.00076 0.00105 0.00289
Br23 0.00191 0.00315 -0.00109
Br24 0.00111 0.00031 -0.00253
Br25 -0.00003 -0.00198 -0.00068
Br26 0.00188 -0.00147 -0.00057
Br27 -0.00454 0.00157 -0.00117
Br28 0.00121 -0.00034 0.00051
Br29 -0.00005 -0.00056 -0.00008
Br30 0.00022 0.00085 0.00022
Br31 -0.00094 -0.00021 -0.00145
Br32 0.00278 -0.00248 -0.00464
Br33 0.00074 0.00077 -0.00122
Br34 -0.00058 0.00238 -0.00052
Br35 -0.00060 0.00013 -0.00036
Br36 0.00188 0.00097 0.00085
Br37 -0.00063 0.00059 0.00071
Br38 -0.00145 0.00201 0.00056
Br39 -0.00126 0.00116 -0.00072
Br40 -0.00110 -0.00134 -0.00011
Br41 0.00238 0.00226 -0.00559
Br42 0.00039 0.00022 -0.00077
La1 0.00803 -0.00127 -0.00468
La2 0.00036 0.00152 -0.00033
La3 0.00096 -0.00238 0.00087
La4 -0.00106 0.00071 0.00200
Ce1 -0.00104 -0.00347 0.00044
Ce2 0.00082 0.00179 0.00023
Pb1 0.00073 -0.00109 0.00098
Pb2 0.00048 -0.00072 -0.00001
Pb3 -0.01664 0.00452 -0.00787
Pb4 -0.00194 -0.00072 0.00117
Pb5 0.00166 -0.00260 0.00248
Pb6 -0.00241 -0.00061 -0.00149

Br8 moved by 0.01500 -0.00002 0.00002
Zn1 -0.00244 -0.00068 -0.00022
Zn2 0.03230 0.01578 -0.01928
Zn3 0.01294 -0.00020 0.02162
Zn4 0.00139 -0.00010 0.00140
Zn5 -0.00254 -0.00111 -0.00154
Zn6 0.00045 0.00083 0.00023
Br1 0.00089 -0.00039 0.00014
Br2 0.00184 -0.00290 -0.00145
Br3 0.00211 -0.00029 -0.00146
Br4 0.00050 -0.00021 -0.00068
Br5 0.00177 -0.00103 0.00035
Br6 0.00226 0.00139 0.00076
Br7 0.00213 0.00489 0.00009
Br8 -0.08452 -0.00671 -0.00099
Br9 -0.00034 0.00052 0.00157
Br10 -0.00043 0.00097 0.00030
Br11 0.00129 -0.00140 0.00014
Br12 0.00356 -0.00245 -0.00049
Br13 -0.00018 -0.00080 0.00050
Br14 0.00054 0.00047 0.00157
Br15 -0.00203 0.00045 0.00014
Br16 0.00019 0.00043 0.00070
Br17 -0.00106 -0.00129 -0.00319
Br18 -0.00001 0.00007 -0.00148
Br19 0.00225 0.00237 0.00419
Br20 -0.00081 -0.00240 0.00324
Br21 -0.00082 0.00088 -0.00007
Br22 0.00070 0.00112 0.00306
Br23 0.00147 0.00152 -0.00024
Br24 0.00136 0.00025 -0.00177
Br25 -0.00001 -0.00186 -0.00019
Br26 0.00194 -0.00129 -0.00041
Br27 0.01688 -0.00842 -0.00509
Br28 0.00138 0.00045 -0.00085
Br29 -0.00023 -0.00057 0.00015
Br30 0.00028 0.00097 0.00002
Br31 -0.00110 0.00003 -0.00116
Br32 -0.00049 0.00007 -0.00087
Br33 0.00084 0.00093 -0.00099
Br34 -0.00066 0.00216 -0.00023
Br35 -0.00039 0.00014 -0.00047
Br36 0.00195 0.00089 0.00103
Br37 -0.00083 0.00053 0.00115
Br38 0.00015 0.00100 0.00032
Br39 -0.00126 0.00106 -0.00062
Br40 0.00144 0.00574 -0.00031
Br41 0.00027 0.00271 -0.00090
Br42 0.00025 -0.00014 -0.00008
La1 0.01015 -0.00944 -0.00185
La2 -0.00222 0.00109 0.00108
La3 0.00063 -0.00194 -0.00028
La4 -0.00113 0.00043 0.00029
Ce1 -0.00057 -0.00314 0.00061
Ce2 0.00061 0.00311 0.00087
Pb1 0.00130 -0.00021 0.00048
Pb2 0.00059 -0.00145 -0.00144
Pb3 -0.00296 -0.00041 0.00144
Pb4 -0.00215 -0.00099 0.00101
Pb5 0.00175 -0.00150 0.00053
Pb6 -0.00117 0.00011 -0.00037

Br8 moved by -0.01500 0.00002 -0.00002
Zn1 -0.00113 -0.00087 -0.00042
Zn2 -0.02690 -0.01601 0.01552
Zn3 -0.01408 -0.00320 -0.02282
Zn4 0.00216 -0.00012 0.00150
Zn5 -0.00241 -0.00102 -0.00151
Zn6 0.00056 0.00084 0.00033
Br1 -0.00009 -0.00049 0.00010
Br2 -0.00175 0.00334 0.00201
Br3 0.00153 -0.00029 -0.00116
Br4 0.00020 -0.00028 -0.00107
Br5 0.00086 -0.00019 -0.00017
Br6 -0.00195 0.00083 -0.00296
Br7 -0.00185 -0.00304 -0.00009
Br8 0.08111 0.00802 0.00472
Br9 -0.00060 0.00111 0.00164
Br10 -0.00087 0.00101 0.00042
Br11 -0.00075 -0.00174 -0.00007
Br12 0.00272 -0.00263 -0.00061
Br13 -0.00127 -0.00127 0.00087
Br14 0.00161 -0.00059 -0.00016
Br15 -0.00125 0.00066 0.00010
Br16 0.00032 0.00058 0.00037
Br17 -0.00355 0.00125 0.00255
Br18 0.00002 0.00028 -0.00061
Br19 -0.00428 -0.00152 -0.00294
Br20 -0.00124 0.00482 -0.00366
Br21 -0.00081 0.00084 -0.00007
Br22 0.00056 0.00106 0.00310
Br23 0.00144 0.00197 0.00014
Br24 0.00123 0.00026 -0.00158
Br25 -0.00004 -0.00192 -0.00033
Br26 0.00186 -0.00124 -0.00048
Br27 -0.02286 0.00995 0.00276
Br28 0.00119 0.00042 -0.00111
Br29 0.00004 -0.00070 0.00002
Br30 0.00010 0.00091 0.00055
Br31 -0.00108 -0.00005 -0.00116
Br32 0.00009 0.00039 -0.00056
Br33 0.00080 0.00100 -0.00085
Br34 -0.00066 0.00226 -0.00020
Br35 -0.00066 0.00001 -0.00007
Br36 0.00181 0.00096 0.00096
Br37 -0.00060 0.00051 0.00068
Br38 0.00053 0.00038 -0.00030
Br39 -0.00127 0.00105 -0.00062
Br40 -0.00324 -0.00752 -0.00001
Br41 -0.00004 0.00272 -0.00097
Br42 0.00043 0.00014 -0.00041
La1 -0.00780 0.00573 0.00143
La2 0.00006 0.00163 0.00098
La3 0.00111 -0.00192 0.00017
La4 -0.00095 0.00102 0.00069
Ce1 0.00019 -0.00307 0.00078
Ce2 0.00107 0.00099 -0.00103
Pb1 0.00028 -0.00121 0.00051
Pb2 0.00027 -0.00004 0.00064
Pb3 0.00373 -0.00233 0.00275
Pb4 -0.00181 -0.00086 0.00008
Pb5 0.00077 -0.00208 0.00128
Pb6 -0.00288 -0.00068 0.00039

Br8 moved by 0.00005 0.01500 -0.00002
Zn1 -0.00186 -0.00031 -0.00003
Zn2 0.01013 0.00630 -0.00748
Zn3 -0.00052 0.00284 -0.00311
Zn4 0.00177 0.00028 0.00170
Zn5 -0.00241 -0.00111 -0.00130
Zn6 0.00048 0.00072 0.00060
Br1 0.00063 0.00006 -0.00004
Br2 -0.00290 0.00386 0.00258
Br3 0.00207 -0.00042 -0.00153
Br4 0.00044 0.00003 -0.00060
Br5 0.00093 -0.00006 -0.00028
Br6 0.00042 0.00077 -0.00076
Br7 0.00372 0.00578 -0.00053
Br8 -0.00889 -0.04219 0.00971
Br9 -0.00224 0.00153 0.00226
Br10 -0.00062 0.00113 0.00039
Br11 0.00061 -0.00165 -0.00035
Br12 0.00325 -0.00269 -0.00053
Br13 0.00049 -0.00132 -0.00114
Br14 0.00112 0.00037 0.00429
Br15 -0.00175 0.00081 0.00013
Br16 0.00022 0.00045 0.00087
Br17 -0.00286 -0.00069 0.00078
Br18 0.00006 0.00024 -0.00086
Br19 0.00156 0.00112 0.00280
Br20 -0.00454 0.00790 -0.00690
Br21 -0.00106 0.00104 -0.00014
Br22 0.00060 0.00105 0.00298
Br23 0.00155 0.00215 0.00004
Br24 0.00136 0.00024 -0.00155
Br25 -0.00001 -0.00188 -0.00054
Br26 0.00193 -0.00120 -0.00049
Br27 -0.00565 -0.00218 -0.00015
Br28 0.00128 0.00066 -0.00106
Br29 -0.00022 -0.00063 0.00022
Br30 0.00033 0.00127 -0.00010
Br31 -0.00115 0.00007 -0.00112
Br32 0.00046 0.00126 0.00005
Br33 0.00082 0.00101 -0.00090
Br34 -0.00070 0.00216 -0.00041
Br35 -0.00042 0.00001 -0.00022
Br36 0.00192 0.00088 0.00087
Br37 -0.00081 0.00050 0.00124
Br38 -0.00016 0.00307 -0.00062
Br39 -0.00130 0.00103 -0.00065
Br40 0.00606 0.01227 -0.00029
Br41 0.00017 0.00272 -0.00098
Br42 0.00054 0.00028 -0.00062
La1 -0.00067 0.00369 -0.00062
La2 -0.00321 -0.00111 0.00142
La3 0.00080 -0.00186 -0.00016
La4 -0.00124 0.00039 -0.00036
Ce1 -0.00006 -0.00357 0.00087
Ce2 0.00085 0.00159 -0.00091
Pb1 0.00127 0.00061 0.00063
Pb2 0.00049 -0.00140 -0.00149
Pb3 -0.00049 -0.00101 0.00175
Pb4 -0.00201 -0.00136 0.00037
Pb5 0.00047 -0.00331 0.00202
Pb6 -0.00107 -0.00222 0.00024

Br8 moved by -0.00005 -0.01500 0.00002
Zn1 -0.00173 -0.00123 -0.00062
Zn2 -0.00568 -0.00771 0.00462
Zn3 -0.00057 -0.00631 0.00125
Zn4 0.00178 -0.00051 0.00121
Zn5 -0.00254 -0.00102 -0.00175
Zn6 0.00052 0.00094 -0.00005
Br1 0.00018 -0.00094 0.00028
Br2 0.00293 -0.00343 -0.00201
Br3 0.00158 -0.00017 -0.00110
Br4 0.00026 -0.00051 -0.00114
Br5 0.00170 -0.00116 0.00044
Br6 -0.00004 0.00145 -0.00135
Br7 -0.00356 -0.00405 0.00054
Br8 0.00652 0.04504 -0.00626
Br9 0.00136 0.00010 0.00093
Br10 -0.00069 0.00085 0.00033
Br11 -0.00001 -0.00148 0.00039
Br12 0.00303 -0.00239 -0.00058
Br13 -0.00194 -0.00076 0.00245
Br14 0.00101 -0.00050 -0.00295
Br15 -0.00154 0.00029 0.00011
Br16 0.00029 0.00056 0.00019
Br17 -0.00178 0.00065 -0.00145
Br18 -0.00006 0.00011 -0.00124
Br19 -0.00367 -0.00032 -0.00162
Br20 0.00258 -0.00554 0.00659
Br21 -0.00058 0.00068 0.00000
Br22 0.00067 0.00114 0.00318
Br23 0.00135 0.00134 -0.00014
Br24 0.00122 0.00026 -0.00179
Br25 -0.00004 -0.00190 0.00003
Br26 0.00187 -0.00133 -0.00039
Br27 -0.00098 0.00404 -0.00203
Br28 0.00130 0.00020 -0.00092
Br29 0.00004 -0.00064 -0.00006
Br30 0.00004 0.00061 0.00067
Br31 -0.00103 -0.00010 -0.00120
Br32 -0.00088 -0.00082 -0.00149
Br33 0.00083 0.00093 -0.00095
Br34 -0.00062 0.00226 -0.00003
Br35 -0.00063 0.00014 -0.00031
Br36 0.00185 0.00096 0.00113
Br37 -0.00062 0.00053 0.00058
Br38 0.00084 -0.00171 0.00067
Br39 -0.00123 0.00107 -0.00058
Br40 -0.00770 -0.01383 -0.00003
Br41 0.00006 0.00271 -0.00089
Br42 0.00014 -0.00028 0.00014
La1 0.00339 -0.00801 0.00011
La2 0.00101 0.00383 0.00064
La3 0.00094 -0.00201 0.00004
La4 -0.00083 0.00107 0.00135
Ce1 -0.00030 -0.00265 0.00052
Ce2 0.00083 0.00252 0.00077
Pb1 0.00031 -0.00203 0.00038
Pb2 0.00037 -0.00007 0.00069
Pb3 0.00127 -0.00176 0.00244
Pb4 -0.00195 -0.00050 0.00073
Pb5 0.00208 -0.00025 -0.00023
Pb6 -0.00296 0.00168 -0.00023

Br8 moved by 0.00322 0.00563 0.01352
Zn1 -0.00216 -0.00041 -0.00032
Zn2 0.00515 0.00152 0.00240
Zn3 0.01477 0.00326 0.03256
Zn4 0.00196 0.00048 0.00207
Zn5 -0.00243 -0.00076 -0.00209
Zn6 0.00047 0.00113 -0.00052
Br1 0.00047 -0.00030 -0.00004
Br2 -0.00178 0.00280 0.00052
Br3 0.00191 -0.00054 -0.00148
Br4 0.00036 0.00009 -0.00121
Br5 0.00158 -0.00109 0.00010
Br6 0.00240 0.00133 0.00102
Br7 0.00158 0.00297 -0.00094
Br8 -0.02449 -0.00954 -0.06340
Br9 -0.00153 0.00137 0.00198
Br10 -0.00079 0.00134 0.00083
Br11 0.00018 -0.00188 -0.00082
Br12 0.00326 -0.00252 -0.00048
Br13 -0.00244 -0.00177 0.00436
Br14 0.00080 0.00335 0.00711
Br15 -0.00186 0.00093 0.00004
Br16 0.00028 0.00050 0.00158
Br17 -0.00502 0.00190 0.00772
Br18 0.00012 0.00054 0.00005
Br19 0.00519 0.00344 0.00670
Br20 0.00198 -0.00749 0.00330
Br21 -0.00056 0.00085 0.00000
Br22 0.00067 0.00097 0.00331
Br23 0.00136 0.00201 -0.00031
Br24 0.00141 0.00031 -0.00148
Br25 -0.00003 -0.00191 0.00021
Br26 0.00193 -0.00118 -0.00025
Br27 -0.00715 0.00140 -0.00269
Br28 0.00144 0.00063 -0.00156
Br29 -0.00033 -0.00027 0.00044
Br30 0.00012 0.00090 0.00031
Br31 -0.00118 -0.00001 -0.00091
Br32 0.00020 0.00090 -0.00047
Br33 0.00075 0.00107 -0.00058
Br34 -0.00068 0.00185 0.00049
Br35 -0.00086 0.00017 -0.00005
Br36 0.00189 0.00081 0.00123
Br37 -0.00071 0.00068 0.00184
Br38 0.00022 0.00154 -0.00115
Br39 -0.00108 0.00085 -0.00047
Br40 0.00072 0.00252 -0.00111
Br41 0.00000 0.00258 -0.00097
Br42 0.00025 -0.00021 0.00059
La1 0.00184 -0.00327 0.00482
La2 -0.00135 0.00082 0.00196
La3 0.00075 -0.00219 -0.00167
La4 -0.00175 -0.00035 -0.00148
Ce1 -0.00033 -0.00321 0.00056
Ce2 0.00199 -0.00064 -0.00040
Pb1 0.00142 -0.00105 -0.00199
Pb2 0.00049 -0.00280 -0.00300
Pb3 0.00035 -0.00165 0.00282
Pb4 -0.00168 -0.00114 -0.00036
Pb5 0.00204 -0.00072 0.00007
Pb6 -0.00214 -0.00090 0.00119

Br8 moved by -0.00322 -0.00563 -0.01352
Zn1 -0.00143 -0.00113 -0.00032
Zn2 -0.00128 -0.00298 -0.00485
Zn3 -0.01445 -0.00678 -0.03131
Zn4 0.00159 -0.00070 0.00084
Zn5 -0.00252 -0.00137 -0.00096
Zn6 0.00053 0.00053 0.00106
Br1 0.00034 -0.00058 0.00028
Br2 0.00187 -0.00239 -0.00002
Br3 0.00173 -0.00005 -0.00115
Br4 0.00035 -0.00057 -0.00054
Br5 0.00105 -0.00014 0.00008
Br6 -0.00211 0.00089 -0.00320
Br7 -0.00131 -0.00107 0.00094
Br8 0.02162 0.01213 0.06321
Br9 0.00060 0.00026 0.00122
Br10 -0.00053 0.00065 -0.00010
Br11 0.00042 -0.00126 0.00085
Br12 0.00303 -0.00256 -0.00063
Br13 0.00100 -0.00030 -0.00307
Br14 0.00135 -0.00362 -0.00592
Br15 -0.00143 0.00019 0.00021
Br16 0.00023 0.00050 -0.00051
Br17 0.00032 -0.00191 -0.00815
Br18 -0.00012 -0.00019 -0.00213
Br19 -0.00714 -0.00258 -0.00539
Br20 -0.00397 0.00982 -0.00368
Br21 -0.00109 0.00087 -0.00014
Br22 0.00060 0.00122 0.00285
Br23 0.00154 0.00149 0.00021
Br24 0.00117 0.00020 -0.00186
Br25 -0.00002 -0.00188 -0.00072
Br26 0.00187 -0.00134 -0.00064
Br27 0.00050 0.00043 0.00053
Br28 0.00115 0.00023 -0.00043
Br29 0.00015 -0.00100 -0.00027
Br30 0.00026 0.00098 0.00027
Br31 -0.00100 -0.00002 -0.00141
Br32 -0.00061 -0.00044 -0.00095
Br33 0.00090 0.00086 -0.00127
Br34 -0.00064 0.00256 -0.00094
Br35 -0.00019 -0.00002 -0.00049
Br36 0.00187 0.00103 0.00077
Br37 -0.00072 0.00035 -0.00002
Br38 0.00046 -0.00019 0.00118
Br39 -0.00145 0.00126 -0.00076
Br40 -0.00253 -0.00439 0.00077
Br41 0.00022 0.00285 -0.00090
Br42 0.00043 0.00021 -0.00107
La1 0.00057 -0.00039 -0.00521
La2 -0.00081 0.00191 0.00010
La3 0.00099 -0.00169 0.00154
La4 -0.00032 0.00182 0.00245
Ce1 -0.00001 -0.00301 0.00084
Ce2 -0.00030 0.00471 0.00026
Pb1 0.00016 -0.00037 0.00300
Pb2 0.00037 0.00131 0.00218
Pb3 0.00043 -0.00112 0.00138
Pb4 -0.00228 -0.00071 0.00144
Pb5 0.00050 -0.00285 0.00174
Pb6 -0.00190 0.00034 -0.00116

Br9 moved by 0.01500 -0.00002 0.00002
Zn1 -0.00183 -0.00097 -0.00030
Zn2 0.00168 0.00052 -0.00173
Zn3 -0.00054 -0.00093 -0.00015
Zn4 0.00172 0.00016 0.00060
Zn5 -0.00146 -0.00063 -0.00174
Zn6 0.00036 0.00099 0.00056
Br1 0.00778 -0.00459 0.00270
Br2 0.00022 0.00035 0.00000
Br3 0.00192 -0.00062 -0.00140
Br4 0.00034 -0.00035 -0.00049
Br5 0.00171 -0.00057 0.00014
Br6 0.00023 0.00208 -0.00191
Br7 0.01078 0.00060 0.00037
Br8 -0.00070 -0.00066 0.00098
Br9 -0.04754 0.01105 0.00948
Br10 -0.00072 0.00093 0.00056
Br11 -0.00001 0.00049 0.00300
Br12 0.00311 -0.00211 -0.00025
Br13 -0.00076 -0.00127 0.00101
Br14 0.00224 -0.00139 0.00368
Br15 -0.00151 0.00077 -0.00010
Br16 0.00026 0.00053 0.00079
Br17 -0.00201 -0.00025 -0.00056
Br18 0.00031 0.00082 -0.00178
Br19 -0.00131 0.00009 0.00034
Br20 -0.00101 0.00084 -0.00225
Br21 -0.00115 0.00082 -0.00006
Br22 0.00052 0.00099 0.00316
Br23 0.00165 0.00170 -0.00012
Br24 0.00224 0.00022 -0.00220
Br25 0.00000 -0.00206 -0.00066
Br26 0.00257 -0.00137 -0.00045
Br27 -0.00462 -0.00205 -0.00133
Br28 0.00192 0.00028 0.00314
Br29 -0.00069 -0.00036 0.00066
Br30 -0.00155 0.00045 0.00013
Br31 -0.00141 0.00019 -0.00092
Br32 0.00810 0.00387 0.00169
Br33 -0.00051 -0.00092 -0.00280
Br34 -0.00080 0.00176 0.00007
Br35 -0.00100 0.00100 -0.00108
Br36 0.00190 0.00103 0.00085
Br37 -0.00052 0.00043 0.00109
Br38 0.00253 0.00373 -0.00427
Br39 -0.00111 0.00100 -0.00068
Br40 -0.00117 -0.00159 -0.00023
Br41 0.00028 0.00243 -0.00100
Br42 0.00050 0.00027 -0.00064
La1 0.01677 -0.01052 -0.00857
La2 0.00382 -0.00030 -0.00004
La3 0.00054 -0.00219 0.00032
La4 -0.00213 0.00076 -0.00188
Ce1 -0.00022 -0.00254 0.00011
Ce2 0.00051 0.00195 0.00033
Pb1 0.00184 -0.00002 -0.00071
Pb2 0.00084 -0.00060 -0.00038
Pb3 0.00190 -0.00090 0.00072
Pb4 -0.00030 -0.00068 0.00167
Pb5 0.00069 -0.00191 0.00223
Pb6 -0.00518 -0.00076 0.00031

Br9 moved by -0.01500 0.00002 -0.00002
Zn1 -0.00173 -0.00057 -0.00035
Zn2 0.00223 -0.00194 -0.00081
Zn3 -0.00049 -0.00251 -0.00160
Zn4 0.00183 -0.00038 0.00228
Zn5 -0.00349 -0.00151 -0.00132
Zn6 0.00064 0.00068 -0.00002
Br1 -0.00682 0.00356 -0.00239
Br2 -0.00010 0.00001 0.00051
Br3 0.00171 0.00006 -0.00122
Br4 0.00036 -0.00013 -0.00130
Br5 0.00092 -0.00068 0.00004
Br6 0.00015 0.00016 -0.00022
Br7 -0.01049 0.00127 -0.00036
Br8 -0.00096 0.00294 0.00191
Br9 0.04754 -0.01014 -0.00724
Br10 -0.00058 0.00105 0.00016
Br11 0.00060 -0.00358 -0.00289
Br12 0.00317 -0.00297 -0.00084
Br13 -0.00069 -0.00081 0.00031
Br14 -0.00013 0.00128 -0.00234
Br15 -0.00178 0.00034 0.00033
Br16 0.00025 0.00048 0.00029
Br17 -0.00264 0.00023 -0.00004
Br18 -0.00030 -0.00048 -0.00030
Br19 -0.00077 0.00073 0.00088
Br20 -0.00099 0.00155 0.00187
Br21 -0.00048 0.00089 -0.00008
Br22 0.00075 0.00119 0.00300
Br23 0.00126 0.00178 0.00002
Br24 0.00037 0.00029 -0.00116
Br25 -0.00005 -0.00172 0.00016
Br26 0.00122 -0.00115 -0.00043
Br27 -0.00185 0.00378 -0.00087
Br28 0.00062 0.00058 -0.00514
Br29 0.00051 -0.00091 -0.00048
Br30 0.00190 0.00154 0.00051
Br31 -0.00077 -0.00022 -0.00140
Br32 -0.00876 -0.00353 -0.00317
Br33 0.00216 0.00285 0.00096
Br34 -0.00051 0.00266 -0.00051
Br35 -0.00005 -0.00087 0.00056
Br36 0.00186 0.00082 0.00114
Br37 -0.00091 0.00061 0.00073
Br38 -0.00183 -0.00241 0.00434
Br39 -0.00142 0.00111 -0.00055
Br40 -0.00059 -0.00023 -0.00008
Br41 -0.00005 0.00299 -0.00088
Br42 0.00018 -0.00027 0.00017
La1 -0.01559 0.00764 0.00897
La2 -0.00598 0.00299 0.00215
La3 0.00121 -0.00168 -0.00044
La4 0.00004 0.00070 0.00287
Ce1 -0.00015 -0.00367 0.00131
Ce2 0.00118 0.00215 -0.00049
Pb1 -0.00027 -0.00139 0.00173
Pb2 0.00001 -0.00090 -0.00043
Pb3 -0.00079 -0.00169 0.00358
Pb4 -0.00360 -0.00117 -0.00069
Pb5 0.00185 -0.00165 -0.00045
Pb6 0.00112 0.00023 -0.00030

Br9 moved by 0.00005 0.01500 -0.00002
Zn1 -0.00101 -0.00173 -0.00093
Zn2 0.00405 -0.00396 -0.00012
Zn3 -0.00051 -0.00223 -0.00161
Zn4 0.00181 0.00004 0.00056
Zn5 -0.00292 -0.00144 -0.00194
Zn6 0.00068 0.00054 0.00003
Br1 -0.00546 0.00072 -0.00106
Br2 0.00010 0.00040 -0.00002
Br3 0.00045 0.00210 -0.00013
Br4 -0.00046 -0.00036 -0.00412
Br5 0.00123 -0.00036 0.00022
Br6 -0.00004 0.00207 -0.00140
Br7 0.00027 -0.00083 0.00126
Br8 -0.00113 0.00181 0.00183
Br9 0.00982 -0.06026 -0.00206
Br10 -0.00065 0.00102 -0.00002
Br11 0.00009 -0.00061 0.00153
Br12 0.00316 -0.00227 -0.00035
Br13 -0.00083 -0.00047 0.00025
Br14 0.00005 0.00074 -0.00115
Br15 -0.00165 0.00059 0.00007
Br16 0.00030 0.00059 0.00049
Br17 -0.00252 0.00025 -0.00010
Br18 -0.00025 -0.00032 -0.00062
Br19 -0.00084 0.00084 0.00106
Br20 -0.00084 0.00121 0.00114
Br21 -0.00069 0.00077 -0.00014
Br22 0.00064 0.00107 0.00326
Br23 0.00137 0.00161 -0.00013
Br24 0.00121 0.00000 -0.00188
Br25 -0.00006 -0.00191 -0.00014
Br26 0.00161 -0.00118 -0.00035
Br27 -0.00703 0.01558 0.00178
Br28 0.00121 -0.00123 -0.00071
Br29 0.00031 -0.00096 0.00001
Br30 -0.00061 0.01216 0.00792
Br31 -0.00096 -0.00008 -0.00111
Br32 0.00247 -0.00022 -0.00051
Br33 0.00135 0.00164 -0.00008
Br34 -0.00061 0.00258 -0.00035
Br35 0.00039 0.00311 -0.00339
Br36 0.00166 0.00133 0.00117
Br37 -0.00075 0.00038 0.00068
Br38 0.00320 -0.00104 -0.00198
Br39 -0.00139 0.00133 -0.00065
Br40 0.00026 0.00134 0.00007
Br41 0.00004 0.00256 -0.00074
Br42 0.00031 0.00001 -0.00033
La1 -0.00575 0.00627 0.00292
La2 -0.00232 0.01945 -0.00678
La3 0.00033 -0.00218 0.00063
La4 -0.00084 0.00176 0.00060
Ce1 0.00015 -0.00231 0.00096
Ce2 0.00086 0.00182 0.00002
Pb1 0.00095 -0.00139 0.00162
Pb2 0.00010 -0.00150 -0.00015
Pb3 0.00191 0.00067 0.00222
Pb4 -0.00257 0.00210 0.00125
Pb5 0.00123 -0.00114 0.00085
Pb6 -0.00090 -0.00050 0.00066

Br9 moved by -0.00005 -0.01500 0.00002
Zn1 -0.00260 0.00020 0.00030
Zn2 -0.00009 0.00256 -0.00239
Zn3 -0.00051 -0.00119 -0.00013
Zn4 0.00174 -0.00027 0.00236
Zn5 -0.00203 -0.00069 -0.00111
Zn6 0.00031 0.00112 0.00051
Br1 0.00635 -0.00161 0.00131
Br2 0.00004 -0.00003 0.00052
Br3 0.00322 -0.00271 -0.00253
Br4 0.00118 -0.00012 0.00244
Br5 0.00140 -0.00088 -0.00004
Br6 0.00043 0.00013 -0.00072
Br7 0.00001 0.00273 -0.00127
Br8 -0.00055 0.00040 0.00106
Br9 -0.01084 0.06299 0.00451
Br10 -0.00066 0.00096 0.00075
Br11 0.00051 -0.00253 -0.00150
Br12 0.00312 -0.00281 -0.00076
Br13 -0.00063 -0.00162 0.00105
Br14 0.00207 -0.00087 0.00254
Br15 -0.00164 0.00052 0.00018
Br16 0.00021 0.00042 0.00059
Br17 -0.00213 -0.00028 -0.00050
Br18 0.00025 0.00067 -0.00146
Br19 -0.00125 -0.00002 0.00016
Br20 -0.00118 0.00117 -0.00155
Br21 -0.00096 0.00095 0.00000
Br22 0.00063 0.00111 0.00290
Br23 0.00154 0.00189 0.00003
Br24 0.00137 0.00050 -0.00145
Br25 0.00001 -0.00187 -0.00037
Br26 0.00219 -0.00134 -0.00053
Br27 0.00038 -0.01335 -0.00382
Br28 0.00136 0.00211 -0.00132
Br29 -0.00049 -0.00032 0.00017
Br30 0.00100 -0.01067 -0.00760
Br31 -0.00122 0.00005 -0.00120
Br32 -0.00288 0.00070 -0.00093
Br33 0.00031 0.00031 -0.00175
Br34 -0.00071 0.00184 -0.00009
Br35 -0.00140 -0.00289 0.00277
Br36 0.00211 0.00051 0.00082
Br37 -0.00068 0.00066 0.00115
Br38 -0.00253 0.00244 0.00201
Br39 -0.00114 0.00077 -0.00059
Br40 -0.00208 -0.00318 -0.00039
Br41 0.00019 0.00287 -0.00113
Br42 0.00037 -0.00001 -0.00015
La1 0.00794 -0.00979 -0.00313
La2 0.00031 -0.01802 0.00962
La3 0.00141 -0.00167 -0.00077
La4 -0.00125 -0.00031 0.00036
Ce1 -0.00050 -0.00393 0.00043
Ce2 0.00083 0.00226 -0.00018
Pb1 0.00063 0.00001 -0.00060
Pb2 0.00076 0.00001 -0.00068
Pb3 -0.00104 -0.00341 0.00203
Pb4 -0.00136 -0.00399 -0.00024
Pb5 0.00131 -0.00242 0.00095
Pb6 -0.00314 -0.00007 -0.00063

Br9 moved by 0.00322 0.00563 0.01352
Zn1 -0.00154 -0.00126 0.00029
Zn2 0.00302 -0.00190 -0.00007
Zn3 -0.00038 -0.00226 -0.00140
Zn4 0.00174 -0.00027 0.00018
Zn5 -0.00407 -0.00202 -0.00224
Zn6 0.00060 0.00021 -0.00031
Br1 0.00055 -0.00079 -0.00049
Br2 0.00013 0.00030 0.00037
Br3 0.00215 -0.00047 -0.00176
Br4 0.00027 -0.00056 -0.00091
Br5 0.00129 -0.00069 -0.00024
Br6 0.00019 0.00197 -0.00207
Br7 0.00114 -0.00050 0.00112
Br8 -0.00094 0.00159 0.00163
Br9 0.00072 -0.02309 -0.04047
Br10 -0.00061 0.00061 0.00076
Br11 0.00010 -0.00059 0.00150
Br12 0.00319 -0.00234 -0.00021
Br13 -0.00076 -0.00087 -0.00014
Br14 0.00129 -0.00003 -0.00072
Br15 -0.00170 0.00038 0.00038
Br16 0.00025 0.00036 0.00115
Br17 -0.00254 0.00024 -0.00003
Br18 -0.00051 -0.00108 0.00054
Br19 -0.00092 0.00068 0.00095
Br20 -0.00101 0.00143 0.00055
Br21 -0.00100 0.00076 0.00016
Br22 0.00082 0.00136 0.00391
Br23 0.00162 0.00148 0.00008
Br24 0.00112 -0.00009 -0.00195
Br25 -0.00005 -0.00160 0.00042
Br26 0.00086 -0.00047 -0.00020
Br27 -0.00554 0.00925 -0.00044
Br28 0.00650 -0.00094 0.01078
Br29 0.00123 -0.00103 0.00120
Br30 -0.00076 0.01174 0.00306
Br31 -0.00099 0.00010 -0.00102
Br32 0.00364 0.00111 -0.00135
Br33 0.00316 0.00415 0.00240
Br34 -0.00055 0.00278 0.00032
Br35 -0.00087 -0.00139 0.00079
Br36 0.00163 0.00118 0.00078
Br37 -0.00075 0.00038 0.00104
Br38 -0.00156 -0.00131 0.00210
Br39 -0.00135 0.00112 -0.00063
Br40 -0.00101 -0.00066 -0.00036
Br41 0.00031 0.00299 -0.00043
Br42 0.00023 -0.00034 0.00038
La1 -0.00862 0.00387 0.00785
La2 -0.00115 -0.00105 0.00878
La3 0.00150 -0.00137 0.00024
La4 -0.00166 0.00115 0.00021
Ce1 -0.00058 -0.00213 -0.00192
Ce2 0.00067 0.00231 -0.00140
Pb1 0.00026 -0.00018 0.00065
Pb2 0.00045 -0.00049 -0.00138
Pb3 0.00439 0.00053 0.00560
Pb4 -0.00345 -0.00048 0.00145
Pb5 0.00157 -0.00175 -0.00054
Pb6 -0.00170 -0.00005 0.00107

Br9 moved by -0.00322 -0.00563 -0.01352
Zn1 -0.00205 -0.00028 -0.00094
Zn2 0.00091 0.00049 -0.00249
Zn3 -0.00064 -0.00116 -0.00033
Zn4 0.00181 0.00004 0.00275
Zn5 -0.00084 -0.00010 -0.00082
Zn6 0.00040 0.00147 0.00085
Br1 0.00021 -0.00007 0.00072
Br2 0.00001 0.00007 0.00012
Br3 0.00149 -0.00010 -0.00086
Br4 0.00043 0.00008 -0.00086
Br5 0.00135 -0.00054 0.00043
Br6 0.00019 0.00025 -0.00005
Br7 -0.00083 0.00239 -0.00112
Br8 -0.00072 0.00063 0.00125
Br9 -0.00194 0.02482 0.04388
Br10 -0.00072 0.00137 -0.00004
Br11 0.00050 -0.00254 -0.00147
Br12 0.00310 -0.00273 -0.00091
Br13 -0.00069 -0.00121 0.00146
Br14 0.00085 -0.00011 0.00213
Br15 -0.00159 0.00074 -0.00013
Br16 0.00027 0.00065 -0.00009
Br17 -0.00210 -0.00026 -0.00058
Br18 0.00052 0.00145 -0.00266
Br19 -0.00117 0.00014 0.00026
Br20 -0.00100 0.00095 -0.00097
Br21 -0.00066 0.00096 -0.00030
Br22 0.00045 0.00083 0.00224
Br23 0.00129 0.00201 -0.00018
Br24 0.00147 0.00060 -0.00138
Br25 0.00000 -0.00219 -0.00094
Br26 0.00297 -0.00207 -0.00068
Br27 -0.00104 -0.00736 -0.00174
Br28 -0.00376 0.00176 -0.01241
Br29 -0.00146 -0.00023 -0.00109
Br30 0.00116 -0.01014 -0.00251
Br31 -0.00119 -0.00013 -0.00130
Br32 -0.00408 -0.00066 -0.00004
Br33 -0.00156 -0.00228 -0.00432
Br34 -0.00078 0.00162 -0.00077
Br35 -0.00016 0.00155 -0.00132
Br36 0.00214 0.00066 0.00122
Br37 -0.00068 0.00066 0.00078
Br38 0.00224 0.00267 -0.00210
Br39 -0.00118 0.00098 -0.00060
Br40 -0.00077 -0.00115 0.00005
Br41 -0.00009 0.00244 -0.00145
Br42 0.00045 0.00035 -0.00086
La1 0.01075 -0.00733 -0.00825
La2 -0.00101 0.00374 -0.00680
La3 0.00023 -0.00251 -0.00039
La4 -0.00041 0.00030 0.00074
Ce1 0.00026 -0.00408 0.00334
Ce2 0.00102 0.00175 0.00128
Pb1 0.00134 -0.00123 0.00035
Pb2 0.00040 -0.00100 0.00058
Pb3 -0.00335 -0.00316 -0.00136
Pb4 -0.00033 -0.00144 -0.00065
Pb5 0.00097 -0.00181 0.00236
Pb6 -0.00233 -0.00053 -0.00105

Br10 moved by 0.01500 -0.00002 0.00002
Zn1 -0.00156 -0.00070 -0.00032
Zn2 0.00179 -0.00081 -0.00054
Zn3 -0.00223 -0.00185 0.00001
Zn4 0.00203 0.00093 0.00171
Zn5 -0.00250 -0.00054 -0.00165
Zn6 0.00031 0.00071 0.00013
Br1 0.00001 -0.00042 0.00008
Br2 -0.00009 0.00048 -0.00256
Br3 0.00161 -0.00020 -0.00125
Br4 0.00148 -0.00042 0.00378
Br5 0.00117 -0.00082 -0.00029
Br6 0.00018 0.00108 -0.00093
Br7 0.00027 0.00117 -0.00024
Br8 -0.00061 0.00115 0.00123
Br9 -0.00055 0.00081 0.00169
Br10 -0.04318 0.01027 0.00682
Br11 0.00023 -0.00178 -0.00026
Br12 0.00157 -0.00409 -0.00078
Br13 -0.00089 -0.00242 -0.00121
Br14 0.00170 0.00091 -0.00082
Br15 0.00447 0.00068 0.00036
Br16 0.00060 0.00185 -0.00132
Br17 -0.00103 -0.00259 -0.00104
Br18 0.00242 -0.00119 0.00199
Br19 0.00008 0.00252 0.00299
Br20 -0.00078 0.00136 -0.00052
Br21 0.00546 -0.00225 0.00167
Br22 0.00046 0.00057 0.00321
Br23 0.00404 0.00475 -0.00442
Br24 0.00150 0.00012 -0.00147
Br25 0.00021 -0.00171 -0.00023
Br26 0.00201 -0.00121 -0.00048
Br27 -0.00328 0.00112 -0.00106
Br28 0.00142 0.00035 -0.00040
Br29 -0.00045 0.00025 -0.00076
Br30 0.00003 0.00072 0.00065
Br31 -0.00116 0.00007 -0.00120
Br32 -0.00008 0.00058 -0.00114
Br33 0.00056 0.00066 -0.00093
Br34 -0.00144 0.00108 -0.00053
Br35 -0.00155 0.00026 0.00010
Br36 0.00195 0.00099 0.00109
Br37 0.00017 0.00044 0.00055
Br38 0.00057 0.00073 -0.00019
Br39 -0.00077 0.00104 -0.00046
Br40 -0.00066 -0.00122 -0.00039
Br41 -0.00057 0.00230 -0.00098
Br42 0.00920 0.00399 0.00146
La1 0.00107 -0.00215 0.00058
La2 -0.00104 0.00153 0.00035
La3 -0.00013 -0.00173 -0.00224
La4 -0.00147 0.00056 0.00117
Ce1 0.00454 -0.00578 0.00033
Ce2 0.01494 -0.00438 -0.00779
Pb1 0.00197 -0.00062 0.00213
Pb2 0.00113 -0.00192 -0.00084
Pb3 0.00073 -0.00122 0.00206
Pb4 -0.00115 -0.00031 -0.00015
Pb5 -0.00199 -0.00297 0.00157
Pb6 -0.00271 -0.00074 0.00168

Br10 moved by -0.01500 0.00002 -0.00002
Zn1 -0.00203 -0.00083 -0.00031
Zn2 0.00215 -0.00059 -0.00199
Zn3 0.00122 -0.00157 -0.00174
Zn4 0.00152 -0.00115 0.00119
Zn5 -0.00246 -0.00154 -0.00142
Zn6 0.00069 0.00095 0.00040
Br1 0.00079 -0.00046 0.00016
Br2 0.00021 -0.00011 0.00303
Br3 0.00204 -0.00038 -0.00138
Br4 -0.00075 -0.00006 -0.00552
Br5 0.00146 -0.00042 0.00047
Br6 0.00020 0.00113 -0.00119
Br7 0.00000 0.00073 0.00023
Br8 -0.00107 0.00108 0.00165
Br9 -0.00037 0.00082 0.00151
Br10 0.04095 -0.00771 -0.00534
Br11 0.00037 -0.00136 0.00030
Br12 0.00469 -0.00092 -0.00029
Br13 -0.00057 0.00034 0.00252
Br14 0.00044 -0.00105 0.00221
Br15 -0.00778 0.00048 -0.00014
Br16 -0.00009 -0.00086 0.00243
Br17 -0.00361 0.00254 0.00044
Br18 -0.00236 0.00151 -0.00402
Br19 -0.00218 -0.00175 -0.00183
Br20 -0.00123 0.00102 0.00011
Br21 -0.00725 0.00408 -0.00185
Br22 0.00081 0.00161 0.00295
Br23 -0.00121 -0.00119 0.00428
Br24 0.00108 0.00039 -0.00186
Br25 -0.00026 -0.00207 -0.00028
Br26 0.00179 -0.00132 -0.00040
Br27 -0.00325 0.00064 -0.00114
Br28 0.00118 0.00051 -0.00155
Br29 0.00027 -0.00151 0.00092
Br30 0.00035 0.00116 -0.00007
Br31 -0.00101 -0.00011 -0.00112
Br32 -0.00032 -0.00012 -0.00028
Br33 0.00108 0.00127 -0.00092
Br34 0.00015 0.00322 0.00004
Br35 0.00051 -0.00012 -0.00064
Br36 0.00182 0.00086 0.00091
Br37 -0.00163 0.00059 0.00130
Br38 0.00012 0.00065 0.00021
Br39 -0.00175 0.00106 -0.00077
Br40 -0.00113 -0.00061 0.00007
Br41 0.00076 0.00312 -0.00089
Br42 -0.00826 -0.00384 -0.00187
La1 0.00132 -0.00140 -0.00092
La2 -0.00114 0.00118 0.00169
La3 0.00188 -0.00215 0.00209
La4 -0.00062 0.00090 -0.00022
Ce1 -0.00479 -0.00047 0.00101
Ce2 -0.01228 0.00782 0.00696
Pb1 -0.00042 -0.00079 -0.00105
Pb2 -0.00049 0.00033 -0.00004
Pb3 0.00004 -0.00154 0.00211
Pb4 -0.00280 -0.00153 0.00124
Pb5 0.00457 -0.00061 0.00026
Pb6 -0.00133 0.00016 -0.00166

Br10 moved by 0.00005 0.01500 -0.00002
Zn1 -0.00182 -0.00080 -0.00061
Zn2 0.00203 -0.00062 -0.00190
Zn3 -0.00062 -0.00265 -0.00150
Zn4 0.00162 -0.00491 0.00026
Zn5 -0.00176 -0.00440 -0.00097
Zn6 0.00055 0.00053 0.00004
Br1 0.00060 -0.00052 0.00001
Br2 0.00017 -0.00028 0.00213
Br3 0.00189 -0.00037 -0.00133
Br4 -0.00015 -0.00219 -0.00147
Br5 0.00128 -0.00069 0.00014
Br6 0.00023 0.00121 -0.00108
Br7 0.00021 0.00100 -0.00007
Br8 -0.00086 0.00125 0.00177
Br9 -0.00052 0.00085 0.00117
Br10 0.00814 -0.05999 0.00236
Br11 0.00033 -0.00060 0.00119
Br12 0.00270 0.01184 0.00456
Br13 -0.00067 -0.00072 0.00128
Br14 0.00070 -0.00059 0.00135
Br15 -0.00216 -0.00153 0.00087
Br16 0.00021 0.00129 -0.00068
Br17 -0.00274 0.00124 0.00014
Br18 -0.00213 0.00100 -0.00324
Br19 -0.00056 0.00177 0.00205
Br20 -0.00105 0.00183 -0.00024
Br21 -0.00635 0.00210 -0.00069
Br22 0.00097 0.00343 0.00295
Br23 0.00464 0.00023 -0.00260
Br24 0.00133 0.00013 -0.00199
Br25 -0.00011 -0.00173 -0.00007
Br26 0.00187 -0.00091 -0.00041
Br27 -0.00324 0.00103 -0.00095
Br28 0.00043 0.00118 -0.00550
Br29 0.00070 0.00213 -0.00304
Br30 0.00028 0.00117 -0.00002
Br31 -0.00179 0.00109 -0.00076
Br32 -0.00025 0.00020 -0.00085
Br33 0.00156 0.00213 -0.00072
Br34 -0.00217 0.01578 0.00510
Br35 -0.00014 -0.00010 -0.00035
Br36 0.00188 0.00091 0.00106
Br37 -0.00077 0.00026 0.00064
Br38 0.00020 0.00057 -0.00006
Br39 -0.00137 0.00096 -0.00050
Br40 -0.00096 -0.00098 -0.00004
Br41 0.00130 0.00493 -0.00104
Br42 0.00387 0.00028 0.00054
La1 0.00121 -0.00200 -0.00019
La2 -0.00081 0.00197 0.00167
La3 0.00110 -0.00049 0.00005
La4 -0.00146 0.00021 0.00157
Ce1 -0.00261 0.01800 -0.00765
Ce2 -0.00384 0.00847 0.00147
Pb1 0.00014 0.00152 0.00115
Pb2 0.00038 -0.00004 -0.00056
Pb3 -0.00030 -0.00257 0.00272
Pb4 -0.00176 -0.00204 0.00115
Pb5 0.00243 -0.00155 0.00173
Pb6 -0.00195 0.00079 -0.00007

Br10 moved by -0.00005 -0.01500 0.00002
Zn1 -0.00176 -0.00073 -0.00003
Zn2 0.00191 -0.00079 -0.00063
Zn3 -0.00041 -0.00078 -0.00024
Zn4 0.00193 0.00470 0.00268
Zn5 -0.00319 0.00225 -0.00209
Zn6 0.00045 0.00114 0.00049
Br1 0.00021 -0.00037 0.00022
Br2 -0.00002 0.00065 -0.00162
Br3 0.00176 -0.00022 -0.00131
Br4 0.00087 0.00168 -0.00022
Br5 0.00136 -0.00054 0.00004
Br6 0.00016 0.00100 -0.00105
Br7 0.00006 0.00090 0.00006
Br8 -0.00081 0.00098 0.00111
Br9 -0.00040 0.00078 0.00202
Br10 -0.00935 0.06088 -0.00075
Br11 0.00027 -0.00254 -0.00118
Br12 0.00363 -0.01737 -0.00588
Br13 -0.00078 -0.00138 0.00000
Br14 0.00144 0.00047 0.00002
Br15 -0.00114 0.00265 -0.00061
Br16 0.00030 -0.00027 0.00174
Br17 -0.00191 -0.00124 -0.00074
Br18 0.00215 -0.00066 0.00116
Br19 -0.00152 -0.00094 -0.00083
Br20 -0.00097 0.00056 -0.00017
Br21 0.00460 -0.00037 0.00055
Br22 0.00028 -0.00125 0.00323
Br23 -0.00173 0.00324 0.00250
Br24 0.00125 0.00038 -0.00136
Br25 0.00006 -0.00206 -0.00044
Br26 0.00193 -0.00162 -0.00047
Br27 -0.00329 0.00074 -0.00125
Br28 0.00214 -0.00030 0.00343
Br29 -0.00091 -0.00345 0.00329
Br30 0.00009 0.00071 0.00059
Br31 -0.00040 -0.00110 -0.00155
Br32 -0.00016 0.00025 -0.00058
Br33 0.00010 -0.00017 -0.00112
Br34 0.00081 -0.01093 -0.00536
Br35 -0.00091 0.00026 -0.00019
Br36 0.00189 0.00093 0.00093
Br37 -0.00066 0.00078 0.00118
Br38 0.00048 0.00080 0.00008
Br39 -0.00116 0.00114 -0.00073
Br40 -0.00083 -0.00085 -0.00028
Br41 -0.00106 0.00050 -0.00083
Br42 -0.00318 -0.00029 -0.00099
La1 0.00119 -0.00155 -0.00014
La2 -0.00136 0.00077 0.00039
La3 0.00065 -0.00338 -0.00017
La4 -0.00062 0.00122 -0.00059
Ce1 0.00209 -0.02293 0.00821
Ce2 0.00575 -0.00452 -0.00177
Pb1 0.00142 -0.00290 -0.00005
Pb2 0.00038 -0.00149 -0.00030
Pb3 0.00106 -0.00020 0.00150
Pb4 -0.00220 0.00017 -0.00006
Pb5 0.00014 -0.00200 0.00006
Pb6 -0.00208 -0.00135 0.00009

Br10 moved by 0.00322 0.00563 0.01352
Zn1 -0.00176 -0.00102 -0.00094
Zn2 0.00204 -0.00057 -0.00328
Zn3 -0.00074 -0.00225 -0.00156
Zn4 0.00143 -0.00180 0.00055
Zn5 -0.00159 -0.00366 -0.00019
Zn6 0.00067 0.00034 0.00066
Br1 0.00028 -0.00056 0.00035
Br2 -0.00006 0.00002 0.00141
Br3 0.00161 0.00000 -0.00097
Br4 0.00562 -0.00177 0.01039
Br5 0.00144 -0.00034 0.00055
Br6 0.00021 0.00117 -0.00062
Br7 -0.00005 0.00076 0.00030
Br8 -0.00085 0.00120 0.00199
Br9 -0.00032 0.00048 0.00196
Br10 -0.00075 -0.01849 -0.03997
Br11 0.00033 -0.00121 0.00072
Br12 0.00278 0.00642 0.00205
Br13 -0.00034 0.00137 0.00425
Br14 -0.00007 -0.00199 0.00372
Br15 -0.00200 -0.00085 0.00057
Br16 0.00050 0.00147 -0.00139
Br17 -0.00259 0.00105 0.00003
Br18 0.00063 -0.00032 -0.00215
Br19 -0.00066 0.00137 0.00166
Br20 -0.00099 0.00155 -0.00002
Br21 -0.00090 0.00089 -0.00077
Br22 0.00099 0.00133 0.00207
Br23 -0.00118 -0.00021 0.00231
Br24 0.00118 0.00011 -0.00151
Br25 -0.00002 -0.00193 -0.00082
Br26 0.00191 -0.00128 -0.00053
Br27 -0.00313 0.00073 -0.00071
Br28 0.00127 0.00030 -0.00079
Br29 -0.00058 -0.00228 0.00134
Br30 0.00024 0.00103 0.00114
Br31 -0.00159 0.00061 -0.00109
Br32 -0.00028 -0.00017 -0.00017
Br33 0.00129 0.00169 -0.00101
Br34 -0.00221 0.01364 0.00144
Br35 0.00087 -0.00014 0.00037
Br36 0.00181 0.00104 0.00121
Br37 -0.00099 0.00021 0.00062
Br38 0.00052 0.00036 0.00018
Br39 -0.00159 0.00148 -0.00064
Br40 -0.00081 -0.00025 0.00042
Br41 -0.00011 0.00282 -0.00103
Br42 0.00476 0.00159 -0.00089
La1 0.00089 -0.00113 -0.00199
La2 -0.00162 0.00173 -0.00174
La3 0.00021 -0.00173 -0.00022
La4 -0.00018 0.00136 0.00130
Ce1 -0.00004 -0.00627 0.00874
Ce2 -0.00629 0.00618 0.00764
Pb1 0.00014 -0.00052 -0.00003
Pb2 0.00262 -0.00023 0.00282
Pb3 0.00041 -0.00133 0.00112
Pb4 -0.00243 -0.00053 0.00017
Pb5 0.00160 -0.00137 0.00252
Pb6 -0.00154 -0.00007 -0.00155

Br10 moved by -0.00322 -0.00563 -0.01352
Zn1 -0.00183 -0.00051 0.00030
Zn2 0.00190 -0.00083 0.00070
Zn3 -0.00029 -0.00117 -0.00019
Zn4 0.00211 0.00157 0.00236
Zn5 -0.00335 0.00150 -0.00285
Zn6 0.00034 0.00132 -0.00010
Br1 0.00053 -0.00031 -0.00011
Br2 0.00020 0.00035 -0.00088
Br3 0.00204 -0.00058 -0.00166
Br4 -0.00507 0.00135 -0.01246
Br5 0.00120 -0.00089 -0.00036
Br6 0.00017 0.00105 -0.00150
Br7 0.00031 0.00114 -0.00030
Br8 -0.00082 0.00103 0.00090
Br9 -0.00060 0.00115 0.00124
Br10 -0.00046 0.02046 0.04063
Br11 0.00027 -0.00192 -0.00067
Br12 0.00354 -0.01167 -0.00319
Br13 -0.00111 -0.00339 -0.00286
Br14 0.00218 0.00181 -0.00227
Br15 -0.00131 0.00197 -0.00032
Br16 0.00001 -0.00047 0.00246
Br17 -0.00206 -0.00105 -0.00063
Br18 -0.00063 0.00067 0.00004
Br19 -0.00142 -0.00055 -0.00044
Br20 -0.00102 0.00084 -0.00038
Br21 -0.00071 0.00081 0.00063
Br22 0.00027 0.00085 0.00408
Br23 0.00407 0.00373 -0.00239
Br24 0.00140 0.00040 -0.00184
Br25 -0.00003 -0.00185 0.00030
Br26 0.00188 -0.00124 -0.00035
Br27 -0.00340 0.00103 -0.00148
Br28 0.00133 0.00055 -0.00115
Br29 0.00038 0.00099 -0.00117
Br30 0.00013 0.00085 -0.00058
Br31 -0.00059 -0.00063 -0.00123
Br32 -0.00013 0.00062 -0.00124
Br33 0.00037 0.00025 -0.00083
Br34 0.00086 -0.00895 -0.00186
Br35 -0.00187 0.00029 -0.00087
Br36 0.00196 0.00080 0.00079
Br37 -0.00044 0.00082 0.00120
Br38 0.00016 0.00102 -0.00015
Br39 -0.00094 0.00063 -0.00060
Br40 -0.00098 -0.00157 -0.00073
Br41 0.00032 0.00260 -0.00084
Br42 -0.00404 -0.00157 0.00038
La1 0.00149 -0.00241 0.00161
La2 -0.00057 0.00098 0.00378
La3 0.00152 -0.00214 0.00011
La4 -0.00188 0.00009 -0.00032
Ce1 -0.00028 0.00010 -0.00730
Ce2 0.00827 -0.00226 -0.00779
Pb1 0.00133 -0.00085 0.00123
Pb2 -0.00196 -0.00137 -0.00365
Pb3 0.00036 -0.00143 0.00305
Pb4 -0.00154 -0.00132 0.00092
Pb5 0.00094 -0.00219 -0.00072
Pb6 -0.00248 -0.00050 0.00155

Br11 moved by 0.01500 -0.00002 0.00002
Zn1 -0.00184 -0.00076 -0.00028
Zn2 0.00142 -0.00030 -0.00102
Zn3 -0.00136 -0.00198 -0.00084
Zn4 0.00250 0.00087 0.00186
Zn5 -0.00189 -0.00105 -0.00085
Zn6 0.00047 0.00080 0.00020
Br1 0.00025 -0.00016 0.00011
Br2 0.00113 0.00250 0.00032
Br3 0.00205 -0.00089 -0.00087
Br4 0.00035 0.00001 -0.00099
Br5 0.00127 -0.00069 0.00002
Br6 0.00032 0.00107 -0.00223
Br7 0.00207 -0.00176 -0.00154
Br8 0.00021 0.00143 0.00093
Br9 -0.00076 0.00061 0.00154
Br10 -0.00073 0.00102 0.00040
Br11 -0.01301 -0.00269 -0.00339
Br12 0.00184 -0.00255 -0.00066
Br13 -0.00066 -0.00113 0.00082
Br14 0.00112 0.00001 0.00068
Br15 -0.00149 0.00049 0.00010
Br16 0.00029 0.00050 0.00051
Br17 -0.00164 0.00045 -0.00003
Br18 0.00001 0.00016 -0.00093
Br19 0.00110 -0.00048 -0.00013
Br20 -0.00100 0.00118 -0.00019
Br21 -0.00068 0.00093 -0.00003
Br22 0.00119 0.00231 0.00054
Br23 0.00142 0.00164 -0.00005
Br24 0.00112 0.00030 -0.00121
Br25 0.00004 -0.00186 -0.00017
Br26 0.00191 -0.00123 -0.00043
Br27 0.00128 0.00073 0.00140
Br28 0.00173 0.00308 -0.00097
Br29 -0.00011 -0.00064 0.00009
Br30 0.00019 0.00092 0.00031
Br31 -0.00101 -0.00011 -0.00136
Br32 -0.00017 0.00021 -0.00102
Br33 0.00073 0.00094 -0.00095
Br34 -0.00084 0.00238 -0.00023
Br35 -0.00055 0.00007 -0.00025
Br36 0.00189 0.00093 0.00098
Br37 -0.00069 0.00049 0.00090
Br38 0.00058 0.00060 -0.00001
Br39 -0.00123 0.00104 -0.00062
Br40 -0.00082 -0.00087 -0.00014
Br41 0.00082 -0.00162 0.00193
Br42 0.00039 -0.00005 -0.00016
La1 -0.00014 -0.00248 0.00015
La2 -0.00133 0.00109 0.00067
La3 0.00083 -0.00175 -0.00015
La4 -0.00092 0.00072 0.00064
Ce1 0.00124 -0.00305 0.00119
Ce2 0.00103 0.00192 -0.00028
Pb1 0.00077 -0.00075 0.00045
Pb2 0.00056 -0.00057 -0.00007
Pb3 0.00208 0.00056 0.00358
Pb4 -0.00203 -0.00093 0.00053
Pb5 0.00066 -0.00163 0.00085
Pb6 -0.00196 0.00001 0.00033

Br11 moved by -0.01500 0.00002 -0.00002
Zn1 -0.00175 -0.00078 -0.00035
Zn2 0.00251 -0.00111 -0.00153
Zn3 0.00033 -0.00145 -0.00090
Zn4 0.00108 -0.00092 0.00049
Zn5 -0.00306 -0.00108 -0.00220
Zn6 0.00053 0.00086 0.00034
Br1 0.00055 -0.00071 0.00013
Br2 -0.00099 -0.00208 0.00018
Br3 0.00160 0.00032 -0.00177
Br4 0.00035 -0.00049 -0.00075
Br5 0.00137 -0.00054 0.00016
Br6 0.00005 0.00115 0.00009
Br7 -0.00177 0.00360 0.00151
Br8 -0.00183 0.00082 0.00194
Br9 -0.00015 0.00103 0.00166
Br10 -0.00059 0.00096 0.00033
Br11 0.01368 -0.00083 0.00397
Br12 0.00444 -0.00255 -0.00048
Br13 -0.00079 -0.00095 0.00049
Br14 0.00101 -0.00015 0.00071
Br15 -0.00179 0.00062 0.00015
Br16 0.00022 0.00051 0.00056
Br17 -0.00299 -0.00047 -0.00056
Br18 -0.00001 0.00019 -0.00116
Br19 -0.00327 0.00135 0.00137
Br20 -0.00101 0.00121 -0.00022
Br21 -0.00097 0.00079 -0.00011
Br22 0.00007 -0.00013 0.00562
Br23 0.00148 0.00185 -0.00005
Br24 0.00145 0.00020 -0.00212
Br25 -0.00009 -0.00193 -0.00034
Br26 0.00189 -0.00130 -0.00045
Br27 -0.00793 0.00103 -0.00369
Br28 0.00086 -0.00224 -0.00100
Br29 -0.00008 -0.00063 0.00008
Br30 0.00018 0.00096 0.00026
Br31 -0.00117 0.00008 -0.00096
Br32 -0.00023 0.00025 -0.00041
Br33 0.00092 0.00100 -0.00089
Br34 -0.00048 0.00204 -0.00022
Br35 -0.00049 0.00008 -0.00028
Br36 0.00187 0.00091 0.00101
Br37 -0.00074 0.00055 0.00093
Br38 0.00010 0.00077 0.00003
Br39 -0.00130 0.00106 -0.00062
Br40 -0.00097 -0.00096 -0.00017
Br41 -0.00062 0.00705 -0.00381
Br42 0.00029 0.00006 -0.00032
La1 0.00252 -0.00107 -0.00050
La2 -0.00085 0.00162 0.00140
La3 0.00091 -0.00211 0.00002
La4 -0.00115 0.00073 0.00034
Ce1 -0.00159 -0.00318 0.00021
Ce2 0.00067 0.00216 0.00014
Pb1 0.00082 -0.00065 0.00057
Pb2 0.00029 -0.00092 -0.00075
Pb3 -0.00128 -0.00312 0.00075
Pb4 -0.00194 -0.00092 0.00056
Pb5 0.00189 -0.00194 0.00095
Pb6 -0.00207 -0.00057 -0.00030

Br11 moved by 0.00005 0.01500 -0.00002
Zn1 -0.00200 -0.00084 -0.00006
Zn2 0.00170 -0.00095 -0.00091
Zn3 -0.00050 -0.00068 -0.00045
Zn4 0.00306 0.00711 -0.02493
Zn5 -0.00237 -0.00087 -0.00165
Zn6 0.00048 0.00067 0.00020
Br1 0.00001 0.00148 -0.00020
Br2 0.00295 0.00539 -0.00025
Br3 0.00111 0.00195 -0.00254
Br4 0.00039 0.00043 -0.00138
Br5 0.00125 -0.00054 0.00008
Br6 0.00028 0.00038 -0.00232
Br7 -0.00355 0.00330 0.00066
Br8 -0.00066 0.00103 0.00109
Br9 0.00157 0.00176 0.00180
Br10 -0.00086 0.00196 0.00040
Br11 -0.00077 -0.05960 0.00244
Br12 0.00299 0.00377 0.00656
Br13 -0.00069 -0.00103 0.00059
Br14 0.00100 -0.00024 0.00088
Br15 -0.00172 0.00097 0.00006
Br16 0.00022 0.00048 0.00109
Br17 -0.00201 0.00017 -0.00018
Br18 0.00027 0.00020 -0.00026
Br19 -0.00233 0.00059 0.00100
Br20 -0.00107 0.00067 -0.00043
Br21 -0.00077 0.00096 -0.00020
Br22 0.00088 0.00083 0.00227
Br23 0.00121 0.00233 -0.00003
Br24 -0.00008 0.00056 0.00120
Br25 -0.00011 -0.00188 -0.00026
Br26 0.00189 -0.00111 -0.00035
Br27 -0.00294 0.00006 -0.00085
Br28 0.00299 0.00538 -0.00132
Br29 -0.00014 -0.00073 0.00039
Br30 0.00015 0.00114 0.00044
Br31 -0.00114 0.00002 -0.00108
Br32 0.00002 0.00058 -0.00070
Br33 0.00091 0.00106 -0.00062
Br34 -0.00062 0.00224 -0.00033
Br35 -0.00043 0.00000 -0.00016
Br36 0.00191 0.00093 0.00097
Br37 -0.00089 0.00050 0.00129
Br38 0.00051 0.00085 -0.00014
Br39 -0.00126 0.00108 -0.00064
Br40 -0.00079 -0.00055 -0.00019
Br41 -0.00238 0.00619 -0.00472
Br42 0.00038 0.00017 -0.00017
La1 0.00177 -0.00025 -0.00011
La2 -0.00169 -0.00062 0.00099
La3 0.00084 -0.00117 -0.00050
La4 -0.00018 0.00040 -0.00053
Ce1 -0.00017 -0.00425 0.00234
Ce2 -0.00048 0.00018 -0.00055
Pb1 0.00078 -0.00070 0.00020
Pb2 0.00142 -0.00189 -0.00091
Pb3 0.00215 0.02549 0.02101
Pb4 -0.00230 -0.00119 -0.00049
Pb5 0.00155 -0.00212 0.00105
Pb6 -0.00172 -0.00206 0.00139

Br11 moved by -0.00005 -0.01500 0.00002
Zn1 -0.00159 -0.00071 -0.00058
Zn2 0.00224 -0.00045 -0.00163
Zn3 -0.00052 -0.00274 -0.00129
Zn4 0.00051 -0.00694 0.02783
Zn5 -0.00257 -0.00126 -0.00139
Zn6 0.00052 0.00099 0.00035
Br1 0.00079 -0.00235 0.00044
Br2 -0.00271 -0.00485 0.00076
Br3 0.00251 -0.00247 -0.00014
Br4 0.00033 -0.00092 -0.00036
Br5 0.00139 -0.00069 0.00010
Br6 0.00011 0.00185 0.00017
Br7 0.00389 -0.00146 -0.00070
Br8 -0.00101 0.00120 0.00180
Br9 -0.00249 -0.00013 0.00140
Br10 -0.00043 0.00002 0.00032
Br11 0.00135 0.05704 -0.00119
Br12 0.00328 -0.00888 -0.00760
Br13 -0.00076 -0.00105 0.00072
Br14 0.00113 0.00010 0.00051
Br15 -0.00157 0.00014 0.00018
Br16 0.00029 0.00052 -0.00002
Br17 -0.00264 -0.00021 -0.00043
Br18 -0.00026 0.00015 -0.00183
Br19 0.00023 0.00022 0.00022
Br20 -0.00095 0.00172 0.00002
Br21 -0.00086 0.00076 0.00006
Br22 0.00038 0.00136 0.00386
Br23 0.00169 0.00117 -0.00007
Br24 0.00267 -0.00006 -0.00456
Br25 0.00006 -0.00190 -0.00025
Br26 0.00191 -0.00142 -0.00053
Br27 -0.00359 0.00171 -0.00133
Br28 -0.00049 -0.00468 -0.00063
Br29 -0.00005 -0.00054 -0.00023
Br30 0.00022 0.00074 0.00012
Br31 -0.00103 -0.00006 -0.00124
Br32 -0.00042 -0.00012 -0.00073
Br33 0.00073 0.00087 -0.00124
Br34 -0.00070 0.00219 -0.00012
Br35 -0.00062 0.00014 -0.00038
Br36 0.00185 0.00091 0.00102
Br37 -0.00054 0.00054 0.00053
Br38 0.00017 0.00052 0.00017
Br39 -0.00126 0.00103 -0.00060
Br40 -0.00099 -0.00128 -0.00013
Br41 0.00263 -0.00073 0.00287
Br42 0.00030 -0.00016 -0.00032
La1 0.00062 -0.00331 -0.00025
La2 -0.00049 0.00333 0.00107
La3 0.00090 -0.00270 0.00039
La4 -0.00190 0.00105 0.00151
Ce1 -0.00025 -0.00200 -0.00095
Ce2 0.00219 0.00393 0.00039
Pb1 0.00080 -0.00070 0.00081
Pb2 -0.00057 0.00040 0.00009
Pb3 -0.00146 -0.02922 -0.01799
Pb4 -0.00166 -0.00066 0.00159
Pb5 0.00099 -0.00145 0.00075
Pb6 -0.00231 0.00150 -0.00136

Br11 moved by 0.00322 0.00563 0.01352
Zn1 -0.00213 0.00044 -0.00076
Zn2 0.00123 0.00042 -0.00127
Zn3 -0.00066 -0.00059 0.00100
Zn4 0.00050 -0.01469 0.05955
Zn5 -0.00296 -0.00110 -0.00369
Zn6 0.00065 0.00099 -0.00085
Br1 -0.00015 0.00368 -0.00069
Br2 0.00191 0.00352 -0.00162
Br3 0.00242 -0.00101 -0.00113
Br4 0.00015 0.00025 -0.00221
Br5 0.00096 -0.00076 -0.00006
Br6 -0.00049 0.00019 0.00478
Br7 -0.00431 0.00261 -0.00089
Br8 -0.00046 0.00081 0.00049
Br9 0.00287 0.00248 0.00195
Br10 -0.00099 0.00243 0.00069
Br11 -0.00599 -0.02080 -0.11187
Br12 0.00283 0.01053 0.01322
Br13 -0.00063 -0.00106 0.00132
Br14 0.00091 -0.00031 0.00159
Br15 -0.00181 0.00103 -0.00013
Br16 0.00016 0.00062 0.00163
Br17 -0.00113 0.00049 -0.00035
Br18 0.00056 0.00032 0.00058
Br19 -0.00225 0.00038 0.00049
Br20 -0.00109 0.00075 -0.00125
Br21 -0.00096 0.00067 -0.00008
Br22 0.00064 -0.00040 0.00672
Br23 0.00167 0.00156 -0.00076
Br24 -0.00093 0.00093 0.00322
Br25 0.00010 -0.00193 0.00040
Br26 0.00185 -0.00091 -0.00010
Br27 0.00155 0.00012 0.00105
Br28 0.00195 0.00309 -0.00404
Br29 -0.00022 -0.00072 0.00078
Br30 0.00015 0.00103 0.00098
Br31 -0.00156 0.00044 -0.00039
Br32 0.00018 0.00072 -0.00043
Br33 0.00131 0.00160 0.00030
Br34 -0.00076 0.00159 0.00064
Br35 -0.00001 -0.00005 0.00013
Br36 0.00196 0.00068 0.00154
Br37 -0.00114 0.00061 0.00177
Br38 0.00047 0.00091 -0.00069
Br39 -0.00139 0.00068 -0.00026
Br40 -0.00081 -0.00068 -0.00021
Br41 0.00303 -0.00625 0.00467
Br42 0.00070 -0.00023 0.00068
La1 0.00126 -0.00128 0.00066
La2 -0.00258 -0.00034 0.00256
La3 0.00037 -0.00108 -0.00343
La4 0.00065 -0.00044 -0.00198
Ce1 0.00229 -0.00107 0.00332
Ce2 -0.00205 -0.00087 0.00017
Pb1 0.00096 -0.00034 -0.00138
Pb2 0.00276 -0.00226 -0.00062
Pb3 0.00215 0.01801 0.02240
Pb4 -0.00259 -0.00176 -0.00224
Pb5 0.00002 -0.00138 0.00165
Pb6 -0.00114 -0.00225 0.00245

Br11 moved by -0.00322 -0.00563 -0.01352
Zn1 -0.00145 -0.00199 0.00011
Zn2 0.00271 -0.00183 -0.00128
Zn3 -0.00038 -0.00284 -0.00274
Zn4 0.00290 0.01310 -0.05249
Zn5 -0.00198 -0.00103 0.00067
Zn6 0.00036 0.00068 0.00141
Br1 0.00097 -0.00462 0.00094
Br2 -0.00178 -0.00314 0.00210
Br3 0.00123 0.00041 -0.00149
Br4 0.00057 -0.00073 0.00046
Br5 0.00168 -0.00048 0.00024
Br6 0.00092 0.00206 -0.00711
Br7 0.00462 -0.00071 0.00091
Br8 -0.00122 0.00142 0.00240
Br9 -0.00384 -0.00086 0.00125
Br10 -0.00030 -0.00044 0.00002
Br11 0.00682 0.02042 0.10901
Br12 0.00340 -0.01533 -0.01398
Br13 -0.00082 -0.00102 -0.00001
Br14 0.00123 0.00018 -0.00020
Br15 -0.00148 0.00008 0.00036
Br16 0.00035 0.00038 -0.00056
Br17 -0.00349 -0.00051 -0.00025
Br18 -0.00055 0.00004 -0.00268
Br19 0.00017 0.00043 0.00071
Br20 -0.00092 0.00164 0.00085
Br21 -0.00067 0.00104 -0.00006
Br22 0.00063 0.00258 -0.00056
Br23 0.00124 0.00193 0.00065
Br24 0.00354 -0.00043 -0.00662
Br25 -0.00015 -0.00185 -0.00092
Br26 0.00195 -0.00162 -0.00078
Br27 -0.00822 0.00167 -0.00329
Br28 0.00063 -0.00222 0.00211
Br29 0.00003 -0.00055 -0.00061
Br30 0.00022 0.00084 -0.00041
Br31 -0.00061 -0.00048 -0.00194
Br32 -0.00059 -0.00026 -0.00099
Br33 0.00033 0.00033 -0.00215
Br34 -0.00056 0.00284 -0.00109
Br35 -0.00103 0.00020 -0.00067
Br36 0.00181 0.00117 0.00045
Br37 -0.00028 0.00042 0.00004
Br38 0.00021 0.00046 0.00072
Br39 -0.00114 0.00143 -0.00098
Br40 -0.00098 -0.00116 -0.00010
Br41 -0.00280 0.01167 -0.00655
Br42 -0.00002 0.00023 -0.00117
La1 0.00113 -0.00228 -0.00102
La2 0.00041 0.00308 -0.00052
La3 0.00137 -0.00280 0.00332
La4 -0.00275 0.00191 0.00297
Ce1 -0.00271 -0.00518 -0.00192
Ce2 0.00373 0.00497 -0.00028
Pb1 0.00063 -0.00107 0.00240
Pb2 -0.00189 0.00077 -0.00017
Pb3 -0.00140 -0.02238 -0.01956
Pb4 -0.00136 -0.00008 0.00335
Pb5 0.00252 -0.00220 0.00015
Pb6 -0.00291 0.00171 -0.00245

Br12 moved by 0.01500 -0.00002 0.00002
Zn1 -0.00164 -0.00068 -0.00026
Zn2 0.00178 -0.00073 -0.00138
Zn3 -0.00362 -0.00204 0.00208
Zn4 0.00763 -0.00550 -0.00075
Zn5 -0.00135 -0.00132 -0.00013
Zn6 0.00034 0.00075 0.00026
Br1 0.00013 -0.00037 0.00011
Br2 0.00128 0.00167 -0.00294
Br3 0.00172 -0.00025 -0.00132
Br4 0.00022 -0.00086 -0.00027
Br5 0.00124 -0.00069 -0.00016
Br6 0.00019 0.00104 -0.00095
Br7 0.00013 0.00108 -0.00008
Br8 -0.00042 0.00122 0.00142
Br9 -0.00048 0.00084 0.00165
Br10 -0.00222 0.00053 0.00050
Br11 -0.00100 -0.00166 0.00016
Br12 -0.04096 -0.00686 0.00465
Br13 -0.00071 -0.00105 0.00059
Br14 0.00103 -0.00008 0.00044
Br15 0.00694 -0.00070 0.00095
Br16 0.00162 0.00098 -0.00100
Br17 0.00946 -0.00272 -0.00481
Br18 0.00116 0.00058 0.00122
Br19 0.00422 0.00178 0.00224
Br20 -0.00067 0.00083 -0.00051
Br21 -0.00050 0.00088 0.00007
Br22 0.00295 0.00785 0.00149
Br23 0.00116 0.00282 -0.00055
Br24 0.00151 0.00019 -0.00161
Br25 0.00005 -0.00179 -0.00022
Br26 0.00205 -0.00115 -0.00052
Br27 -0.00325 0.00094 -0.00108
Br28 0.00122 0.00035 -0.00078
Br29 -0.00021 -0.00075 -0.00084
Br30 0.00010 0.00082 0.00055
Br31 -0.00113 0.00001 -0.00139
Br32 -0.00011 0.00046 -0.00123
Br33 0.00090 -0.00094 0.00142
Br34 -0.00085 0.00241 -0.00041
Br35 -0.00072 0.00013 -0.00023
Br36 0.00192 0.00095 0.00101
Br37 -0.00004 0.00022 -0.00031
Br38 0.00045 0.00065 0.00001
Br39 -0.00111 0.00100 -0.00062
Br40 -0.00074 -0.00104 -0.00010
Br41 -0.00020 0.00110 -0.00086
Br42 0.00068 0.00053 0.00014
La1 0.00107 -0.00179 0.00007
La2 -0.00111 0.00137 0.00045
La3 0.00010 -0.00226 -0.00055
La4 -0.00131 0.00075 0.00198
Ce1 0.00176 -0.00386 0.00018
Ce2 0.01240 0.01018 -0.00085
Pb1 0.00102 -0.00059 0.00062
Pb2 -0.00086 0.00002 -0.00131
Pb3 0.00040 -0.00149 0.00195
Pb4 -0.00145 -0.00083 0.00003
Pb5 0.00042 -0.00164 0.00085
Pb6 -0.00259 -0.00132 0.00096

Br12 moved by -0.01500 0.00002 -0.00002
Zn1 -0.00195 -0.00085 -0.00038
Zn2 0.00214 -0.00067 -0.00116
Zn3 0.00261 -0.00136 -0.00379
Zn4 -0.00424 0.00531 0.00365
Zn5 -0.00361 -0.00083 -0.00289
Zn6 0.00067 0.00091 0.00029
Br1 0.00068 -0.00049 0.00013
Br2 -0.00115 -0.00130 0.00340
Br3 0.00194 -0.00034 -0.00132
Br4 0.00049 0.00039 -0.00149
Br5 0.00139 -0.00055 0.00034
Br6 0.00019 0.00117 -0.00116
Br7 0.00013 0.00083 0.00007
Br8 -0.00126 0.00101 0.00146
Br9 -0.00043 0.00080 0.00155
Br10 0.00090 0.00148 0.00023
Br11 0.00160 -0.00137 0.00004
Br12 0.04685 0.00084 -0.00567
Br13 -0.00074 -0.00103 0.00072
Br14 0.00111 -0.00006 0.00096
Br15 -0.01031 0.00183 -0.00074
Br16 -0.00116 0.00001 0.00212
Br17 -0.01375 0.00260 0.00410
Br18 -0.00114 -0.00023 -0.00327
Br19 -0.00642 -0.00098 -0.00111
Br20 -0.00134 0.00155 0.00010
Br21 -0.00114 0.00085 -0.00021
Br22 -0.00164 -0.00567 0.00465
Br23 0.00174 0.00070 0.00044
Br24 0.00106 0.00031 -0.00172
Br25 -0.00010 -0.00199 -0.00029
Br26 0.00174 -0.00138 -0.00036
Br27 -0.00328 0.00082 -0.00111
Br28 0.00136 0.00053 -0.00120
Br29 0.00004 -0.00053 0.00101
Br30 0.00027 0.00105 0.00002
Br31 -0.00104 -0.00005 -0.00093
Br32 -0.00030 0.00000 -0.00020
Br33 0.00073 0.00287 -0.00328
Br34 -0.00047 0.00202 -0.00004
Br35 -0.00032 0.00002 -0.00031
Br36 0.00185 0.00090 0.00099
Br37 -0.00140 0.00082 0.00216
Br38 0.00023 0.00072 0.00001
Br39 -0.00142 0.00110 -0.00061
Br40 -0.00105 -0.00079 -0.00022
Br41 0.00043 0.00436 -0.00101
Br42 0.00001 -0.00052 -0.00060
La1 0.00132 -0.00175 -0.00042
La2 -0.00108 0.00134 0.00162
La3 0.00165 -0.00162 0.00039
La4 -0.00077 0.00071 -0.00103
Ce1 -0.00214 -0.00242 0.00123
Ce2 -0.01003 -0.00538 0.00064
Pb1 0.00056 -0.00082 0.00038
Pb2 0.00145 -0.00133 0.00052
Pb3 0.00037 -0.00133 0.00221
Pb4 -0.00251 -0.00100 0.00108
Pb5 0.00213 -0.00195 0.00095
Pb6 -0.00144 0.00075 -0.00093

Br12 moved by 0.00005 0.01500 -0.00002
Zn1 -0.00172 -0.00030 -0.00027
Zn2 0.00189 -0.00011 -0.00142
Zn3 -0.00045 -0.00155 -0.00117
Zn4 -0.00473 0.04091 0.01749
Zn5 -0.00201 -0.00219 0.00173
Zn6 0.00062 0.00059 0.00052
Br1 0.00011 0.00021 -0.00004
Br2 0.00130 0.00126 -0.00331
Br3 0.00189 -0.00048 -0.00142
Br4 -0.00011 0.00116 -0.00192
Br5 0.00116 -0.00076 -0.00022
Br6 0.00019 0.00094 -0.00018
Br7 -0.00055 0.00122 0.00004
Br8 -0.00075 0.00097 0.00151
Br9 -0.00003 0.00109 0.00160
Br10 -0.00225 0.01586 0.00477
Br11 0.00029 0.00476 0.01165
Br12 -0.00133 -0.09296 -0.02652
Br13 -0.00069 -0.00088 0.00098
Br14 0.00105 -0.00018 0.00116
Br15 -0.00073 0.00201 -0.00150
Br16 0.00059 -0.00064 0.00105
Br17 -0.00529 -0.00165 0.00037
Br18 0.00085 0.00001 0.00130
Br19 -0.00063 -0.00040 0.00043
Br20 -0.00096 0.00130 -0.00018
Br21 -0.00052 0.00211 -0.00019
Br22 0.00695 0.01366 0.00006
Br23 0.00075 0.00392 -0.00051
Br24 0.00099 0.00019 -0.00086
Br25 0.00002 -0.00153 -0.00015
Br26 0.00177 -0.00142 -0.00049
Br27 -0.00296 0.00069 -0.00103
Br28 0.00144 0.00125 -0.00120
Br29 -0.00016 -0.00096 0.00094
Br30 0.00013 0.00076 0.00004
Br31 -0.00069 -0.00036 -0.00164
Br32 -0.00007 0.00043 -0.00086
Br33 -0.00151 0.00328 -0.00628
Br34 -0.00096 0.00405 -0.00055
Br35 -0.00046 0.00006 -0.00005
Br36 0.00186 0.00098 0.00106
Br37 -0.00084 0.00060 0.00181
Br38 0.00039 0.00104 -0.00017
Br39 -0.00127 0.00128 -0.00061
Br40 -0.00078 -0.00108 -0.00023
Br41 0.00011 0.00614 -0.00034
Br42 0.00074 0.00074 0.00024
La1 0.00131 -0.00202 -0.00061
La2 -0.00120 0.00077 0.00219
La3 0.00066 -0.00259 -0.00165
La4 -0.00087 0.00155 0.00002
Ce1 0.00050 -0.00939 0.00159
Ce2 0.00675 0.01343 0.00076
Pb1 0.00095 -0.00143 -0.00084
Pb2 0.00160 0.00322 0.00011
Pb3 0.00029 -0.00475 -0.00015
Pb4 -0.00183 0.00086 0.00078
Pb5 0.00131 -0.00404 0.00093
Pb6 -0.00213 -0.00163 0.00145

Br12 moved by -0.00005 -0.01500 0.00002
Zn1 -0.00187 -0.00124 -0.00037
Zn2 0.00204 -0.00130 -0.00112
Zn3 -0.00059 -0.00189 -0.00057
Zn4 0.00872 -0.04479 -0.01643
Zn5 -0.00295 0.00003 -0.00480
Zn6 0.00038 0.00108 0.00002
Br1 0.00069 -0.00109 0.00028
Br2 -0.00115 -0.00091 0.00380
Br3 0.00176 -0.00011 -0.00121
Br4 0.00079 -0.00162 0.00016
Br5 0.00148 -0.00047 0.00040
Br6 0.00020 0.00127 -0.00195
Br7 0.00082 0.00068 -0.00005
Br8 -0.00092 0.00126 0.00139
Br9 -0.00089 0.00054 0.00160
Br10 0.00090 -0.01336 -0.00386
Br11 0.00031 -0.00791 -0.01171
Br12 0.00688 0.09083 0.02709
Br13 -0.00076 -0.00120 0.00033
Br14 0.00108 0.00004 0.00023
Br15 -0.00251 -0.00089 0.00174
Br16 -0.00007 0.00165 0.00002
Br17 0.00063 0.00164 -0.00097
Br18 -0.00086 0.00033 -0.00339
Br19 -0.00143 0.00124 0.00079
Br20 -0.00106 0.00110 -0.00023
Br21 -0.00114 -0.00040 0.00005
Br22 -0.00588 -0.01176 0.00616
Br23 0.00216 -0.00042 0.00040
Br24 0.00159 0.00032 -0.00249
Br25 -0.00007 -0.00225 -0.00036
Br26 0.00203 -0.00110 -0.00040
Br27 -0.00358 0.00108 -0.00116
Br28 0.00115 -0.00039 -0.00079
Br29 -0.00002 -0.00032 -0.00080
Br30 0.00024 0.00112 0.00053
Br31 -0.00149 0.00034 -0.00067
Br32 -0.00033 0.00003 -0.00057
Br33 0.00321 -0.00137 0.00452
Br34 -0.00036 0.00038 0.00011
Br35 -0.00057 0.00009 -0.00049
Br36 0.00191 0.00086 0.00093
Br37 -0.00059 0.00043 0.00001
Br38 0.00029 0.00033 0.00019
Br39 -0.00126 0.00082 -0.00063
Br40 -0.00101 -0.00075 -0.00008
Br41 0.00012 -0.00078 -0.00155
Br42 -0.00006 -0.00074 -0.00071
La1 0.00109 -0.00153 0.00026
La2 -0.00097 0.00196 -0.00012
La3 0.00107 -0.00127 0.00151
La4 -0.00122 -0.00010 0.00096
Ce1 -0.00080 0.00317 -0.00016
Ce2 -0.00448 -0.00889 -0.00092
Pb1 0.00064 0.00004 0.00184
Pb2 -0.00095 -0.00459 -0.00093
Pb3 0.00047 0.00198 0.00433
Pb4 -0.00212 -0.00272 0.00032
Pb5 0.00124 0.00046 0.00088
Pb6 -0.00190 0.00107 -0.00142

Br12 moved by 0.00322 0.00563 0.01352
Zn1 -0.00185 -0.00040 -0.00064
Zn2 0.00190 -0.00029 -0.00166
Zn3 -0.00127 -0.00198 -0.00023
Zn4 -0.00226 0.03459 0.01595
Zn5 -0.00148 -0.00124 0.00018
Zn6 0.00048 0.00086 0.00030
Br1 0.00038 0.00015 0.00003
Br2 -0.00103 -0.00086 0.00007
Br3 0.00187 -0.00042 -0.00137
Br4 0.00034 -0.00008 -0.00134
Br5 0.00125 -0.00068 0.00007
Br6 0.00020 0.00096 -0.00006
Br7 -0.00059 0.00119 -0.00001
Br8 -0.00065 0.00111 0.00151
Br9 -0.00005 0.00110 0.00182
Br10 -0.00179 0.01122 0.00274
Br11 -0.00005 0.00709 0.01520
Br12 -0.00326 -0.06112 -0.03962
Br13 -0.00070 -0.00090 0.00107
Br14 0.00100 -0.00014 0.00123
Br15 -0.00023 0.00118 -0.00060
Br16 0.00016 0.00012 0.00084
Br17 -0.00278 -0.00117 -0.00133
Br18 0.00127 0.00072 0.00105
Br19 0.00186 0.00045 0.00127
Br20 -0.00093 0.00128 -0.00040
Br21 -0.00070 0.00145 -0.00017
Br22 0.00337 0.00716 0.00081
Br23 0.00106 0.00296 -0.00059
Br24 0.00102 0.00032 -0.00077
Br25 0.00002 -0.00176 -0.00026
Br26 0.00194 -0.00136 -0.00041
Br27 -0.00299 0.00075 -0.00103
Br28 0.00136 0.00100 -0.00143
Br29 -0.00084 -0.00039 0.00274
Br30 0.00008 0.00075 0.00070
Br31 -0.00103 -0.00014 -0.00136
Br32 -0.00018 0.00022 -0.00040
Br33 0.00186 -0.00167 0.00140
Br34 -0.00091 0.00314 -0.00041
Br35 -0.00044 0.00010 -0.00008
Br36 0.00191 0.00091 0.00123
Br37 -0.00062 0.00057 0.00119
Br38 0.00035 0.00084 -0.00015
Br39 -0.00125 0.00114 -0.00056
Br40 -0.00089 -0.00104 -0.00010
Br41 0.00059 0.00348 -0.00068
Br42 0.00061 0.00040 -0.00006
La1 0.00136 -0.00195 -0.00056
La2 -0.00137 0.00106 0.00123
La3 0.00051 -0.00258 -0.00153
La4 -0.00055 0.00108 -0.00022
Ce1 0.00048 -0.00627 0.00202
Ce2 0.00221 0.00665 0.00245
Pb1 0.00101 -0.00123 -0.00062
Pb2 0.00286 0.00041 0.00068
Pb3 0.00019 -0.00512 -0.00020
Pb4 -0.00204 -0.00036 -0.00056
Pb5 0.00112 -0.00287 0.00123
Pb6 -0.00192 -0.00038 0.00040

Br12 moved by -0.00322 -0.00563 -0.01352
Zn1 -0.00174 -0.00114 0.00000
Zn2 0.00203 -0.00112 -0.00088
Zn3 0.00025 -0.00145 -0.00152
Zn4 0.00614 -0.03690 -0.01341
Zn5 -0.00346 -0.00090 -0.00323
Zn6 0.00052 0.00080 0.00025
Br1 0.00043 -0.00104 0.00021
Br2 0.00117 0.00124 0.00042
Br3 0.00178 -0.00016 -0.00126
Br4 0.00037 -0.00042 -0.00040
Br5 0.00138 -0.00056 0.00011
Br6 0.00018 0.00126 -0.00207
Br7 0.00086 0.00071 0.00000
Br8 -0.00102 0.00112 0.00138
Br9 -0.00088 0.00052 0.00138
Br10 0.00048 -0.00898 -0.00199
Br11 0.00068 -0.01042 -0.01552
Br12 0.00922 0.05802 0.03905
Br13 -0.00075 -0.00118 0.00024
Br14 0.00113 0.00000 0.00016
Br15 -0.00302 -0.00007 0.00085
Br16 0.00035 0.00089 0.00022
Br17 -0.00190 0.00115 0.00074
Br18 -0.00123 -0.00035 -0.00311
Br19 -0.00402 0.00037 -0.00009
Br20 -0.00109 0.00111 0.00000
Br21 -0.00093 0.00026 0.00003
Br22 -0.00213 -0.00502 0.00538
Br23 0.00185 0.00053 0.00048
Br24 0.00157 0.00018 -0.00258
Br25 -0.00007 -0.00202 -0.00025
Br26 0.00186 -0.00116 -0.00047
Br27 -0.00355 0.00101 -0.00116
Br28 0.00122 -0.00014 -0.00054
Br29 0.00062 -0.00087 -0.00247
Br30 0.00029 0.00113 -0.00013
Br31 -0.00115 0.00011 -0.00095
Br32 -0.00023 0.00024 -0.00102
Br33 -0.00020 0.00356 -0.00323
Br34 -0.00041 0.00129 -0.00003
Br35 -0.00060 0.00005 -0.00046
Br36 0.00185 0.00094 0.00076
Br37 -0.00081 0.00046 0.00062
Br38 0.00033 0.00053 0.00017
Br39 -0.00128 0.00097 -0.00068
Br40 -0.00089 -0.00079 -0.00021
Br41 -0.00038 0.00197 -0.00120
Br42 0.00007 -0.00040 -0.00043
La1 0.00103 -0.00160 0.00021
La2 -0.00081 0.00166 0.00081
La3 0.00122 -0.00129 0.00140
La4 -0.00152 0.00037 0.00120
Ce1 -0.00087 0.00004 -0.00060
Ce2 -0.00050 -0.00251 -0.00259
Pb1 0.00058 -0.00017 0.00162
Pb2 -0.00201 -0.00190 -0.00147
Pb3 0.00059 0.00239 0.00440
Pb4 -0.00192 -0.00149 0.00166
Pb5 0.00141 -0.00069 0.00057
Pb6 -0.00211 -0.00017 -0.00038

Br13 moved by 0.01500 -0.00002 0.00002
Zn1 -0.00264 -0.00103 -0.00030
Zn2 0.00271 0.00038 -0.00118
Zn3 0.00007 -0.00169 -0.00019
Zn4 0.00174 -0.00014 0.00139
Zn5 -0.00253 -0.00107 -0.00148
Zn6 -0.00005 0.00124 0.00053
Br1 0.00055 -0.00051 0.00010
Br2 0.00010 0.00018 0.00022
Br3 0.00248 0.00017 -0.00105
Br4 0.00036 -0.00026 -0.00076
Br5 0.00340 -0.00148 -0.00063
Br6 0.00020 0.00109 -0.00104
Br7 0.00028 0.00101 0.00004
Br8 -0.00029 0.00232 -0.00109
Br9 -0.00050 0.00072 0.00161
Br10 -0.00083 0.00105 0.00082
Br11 0.00037 -0.00153 0.00010
Br12 0.00315 -0.00250 -0.00055
Br13 -0.01415 -0.00226 -0.00247
Br14 0.00151 0.00262 0.00073
Br15 -0.00166 0.00055 0.00013
Br16 0.00026 0.00049 0.00056
Br17 -0.00224 -0.00011 -0.00050
Br18 0.00003 0.00016 -0.00135
Br19 -0.00114 0.00038 0.00057
Br20 -0.00119 0.00137 -0.00021
Br21 -0.00086 0.00085 -0.00005
Br22 0.00064 0.00111 0.00307
Br23 0.00147 0.00171 -0.00006
Br24 0.00154 0.00016 -0.00169
Br25 0.00004 -0.00198 -0.00009
Br26 0.00198 -0.00121 -0.00043
Br27 -0.00256 -0.00344 0.00178
Br28 0.00134 0.00038 -0.00091
Br29 -0.00024 -0.00036 0.00007
Br30 0.00124 0.00322 0.00036
Br31 -0.00087 -0.00061 -0.00070
Br32 -0.00021 0.00047 -0.00083
Br33 0.00077 0.00089 -0.00099
Br34 -0.00053 0.00215 -0.00136
Br35 0.00148 -0.00267 -0.00181
Br36 0.00296 0.00124 0.00048
Br37 -0.00101 0.00031 0.00086
Br38 0.00027 0.00071 0.00005
Br39 0.00334 0.00090 0.00191
Br40 -0.00218 -0.00096 -0.00031
Br41 0.00014 0.00271 -0.00094
Br42 0.00040 0.00009 -0.00026
La1 0.00261 -0.00170 0.00031
La2 -0.00089 0.00125 0.00082
La3 -0.00048 -0.00264 0.00026
La4 -0.00127 0.00044 0.00012
Ce1 -0.00019 -0.00293 0.00063
Ce2 0.00096 0.00202 0.00009
Pb1 0.00249 0.00129 0.00199
Pb2 0.00038 -0.00075 -0.00041
Pb3 -0.00023 -0.00123 0.00204
Pb4 -0.00192 -0.00064 0.00086
Pb5 0.00124 -0.00183 0.00085
Pb6 -0.00189 -0.00010 0.00034

Br13 moved by -0.01500 0.00002 -0.00002
Zn1 -0.00095 -0.00050 -0.00034
Zn2 0.00126 -0.00161 -0.00193
Zn3 -0.00110 -0.00173 -0.00155
Zn4 0.00181 -0.00009 0.00152
Zn5 -0.00243 -0.00107 -0.00157
Zn6 0.00105 0.00042 0.00001
Br1 0.00025 -0.00037 0.00014
Br2 0.00004 0.00019 0.00028
Br3 0.00118 -0.00074 -0.00157
Br4 0.00034 -0.00022 -0.00098
Br5 -0.00084 0.00029 0.00084
Br6 0.00018 0.00112 -0.00108
Br7 -0.00002 0.00089 -0.00005
Br8 -0.00139 -0.00009 0.00398
Br9 -0.00043 0.00092 0.00159
Br10 -0.00051 0.00094 -0.00007
Br11 0.00023 -0.00160 -0.00006
Br12 0.00313 -0.00257 -0.00057
Br13 0.01276 -0.00020 0.00434
Br14 0.00062 -0.00279 0.00067
Br15 -0.00163 0.00056 0.00012
Br16 0.00025 0.00052 0.00051
Br17 -0.00240 0.00008 -0.00010
Br18 -0.00003 0.00019 -0.00074
Br19 -0.00095 0.00044 0.00064
Br20 -0.00083 0.00102 -0.00020
Br21 -0.00079 0.00086 -0.00009
Br22 0.00062 0.00108 0.00309
Br23 0.00143 0.00178 -0.00004
Br24 0.00105 0.00034 -0.00166
Br25 -0.00009 -0.00180 -0.00042
Br26 0.00182 -0.00131 -0.00046
Br27 -0.00399 0.00521 -0.00398
Br28 0.00125 0.00048 -0.00107
Br29 0.00005 -0.00090 0.00009
Br30 -0.00086 -0.00130 0.00022
Br31 -0.00131 0.00060 -0.00162
Br32 -0.00020 -0.00002 -0.00060
Br33 0.00087 0.00104 -0.00085
Br34 -0.00080 0.00226 0.00089
Br35 -0.00248 0.00276 0.00125
Br36 0.00086 0.00061 0.00150
Br37 -0.00041 0.00073 0.00097
Br38 0.00041 0.00066 -0.00002
Br39 -0.00600 0.00119 -0.00324
Br40 0.00039 -0.00089 -0.00003
Br41 0.00008 0.00272 -0.00094
Br42 0.00028 -0.00008 -0.00022
La1 -0.00023 -0.00185 -0.00065
La2 -0.00128 0.00146 0.00123
La3 0.00221 -0.00123 -0.00039
La4 -0.00081 0.00100 0.00086
Ce1 -0.00013 -0.00328 0.00077
Ce2 0.00074 0.00204 -0.00023
Pb1 -0.00087 -0.00248 -0.00084
Pb2 0.00047 -0.00074 -0.00040
Pb3 0.00100 -0.00154 0.00215
Pb4 -0.00204 -0.00122 0.00023
Pb5 0.00130 -0.00173 0.00095
Pb6 -0.00214 -0.00046 -0.00033

Br13 moved by 0.00005 0.01500 -0.00002
Zn1 -0.00178 0.00026 0.00009
Zn2 0.00339 0.00650 -0.02758
Zn3 -0.00041 -0.00152 -0.00099
Zn4 0.00176 -0.00027 0.00139
Zn5 -0.00268 -0.00113 -0.00127
Zn6 0.00024 0.00058 0.00063
Br1 0.00032 -0.00002 0.00005
Br2 0.00003 0.00016 0.00080
Br3 0.00213 -0.00011 -0.00119
Br4 0.00062 -0.00022 -0.00009
Br5 0.00007 -0.00044 0.00048
Br6 0.00013 0.00059 -0.00128
Br7 0.00018 0.00105 -0.00013
Br8 -0.00060 0.00085 0.00066
Br9 -0.00069 0.00139 0.00161
Br10 -0.00204 0.00133 0.00318
Br11 0.00021 -0.00156 0.00001
Br12 0.00313 -0.00238 -0.00046
Br13 -0.00190 -0.05864 0.00339
Br14 0.00278 0.00493 0.00038
Br15 -0.00169 0.00046 0.00042
Br16 0.00022 0.00070 0.00069
Br17 -0.00238 0.00003 -0.00023
Br18 0.00022 0.00052 -0.00103
Br19 -0.00096 0.00050 0.00091
Br20 -0.00097 0.00122 -0.00031
Br21 -0.00074 0.00079 0.00004
Br22 0.00066 0.00111 0.00305
Br23 0.00127 0.00172 0.00033
Br24 0.00146 0.00042 -0.00182
Br25 0.00001 -0.00188 -0.00032
Br26 0.00200 -0.00090 -0.00047
Br27 -0.00573 0.00432 -0.00487
Br28 0.00133 0.00060 -0.00092
Br29 -0.00049 0.00130 -0.00024
Br30 0.00302 0.00608 -0.00023
Br31 -0.00181 0.00226 -0.00241
Br32 -0.00017 0.00089 -0.00121
Br33 0.00076 0.00104 -0.00093
Br34 -0.00059 0.00147 -0.00145
Br35 -0.00424 0.00246 0.00043
Br36 0.00206 0.00084 0.00065
Br37 0.00128 0.00145 0.00112
Br38 0.00013 0.00164 0.00005
Br39 -0.00093 0.00023 -0.00037
Br40 -0.00105 0.00540 0.00691
Br41 0.00011 0.00275 -0.00096
Br42 0.00027 -0.00017 -0.00006
La1 0.00120 -0.00289 0.00143
La2 -0.00243 -0.00051 0.00058
La3 0.00145 -0.00040 -0.00001
La4 -0.00164 -0.00126 0.00043
Ce1 -0.00019 -0.00237 0.00028
Ce2 0.00170 0.00171 -0.00106
Pb1 0.00260 0.02575 0.01905
Pb2 0.00012 -0.00101 -0.00144
Pb3 0.00066 -0.00172 0.00225
Pb4 -0.00168 -0.00271 0.00192
Pb5 0.00126 -0.00178 0.00060
Pb6 -0.00102 -0.00142 -0.00049

Br13 moved by -0.00005 -0.01500 0.00002
Zn1 -0.00180 -0.00179 -0.00074
Zn2 0.00056 -0.00751 0.02501
Zn3 -0.00061 -0.00190 -0.00072
Zn4 0.00179 0.00005 0.00153
Zn5 -0.00227 -0.00101 -0.00179
Zn6 0.00077 0.00108 -0.00009
Br1 0.00049 -0.00085 0.00019
Br2 0.00011 0.00020 -0.00030
Br3 0.00151 -0.00048 -0.00144
Br4 0.00008 -0.00026 -0.00166
Br5 0.00255 -0.00080 -0.00029
Br6 0.00025 0.00163 -0.00083
Br7 0.00008 0.00085 0.00012
Br8 -0.00108 0.00139 0.00220
Br9 -0.00024 0.00025 0.00160
Br10 0.00072 0.00065 -0.00247
Br11 0.00039 -0.00158 0.00003
Br12 0.00315 -0.00270 -0.00065
Br13 0.00043 0.05712 -0.00087
Br14 -0.00073 -0.00523 0.00103
Br15 -0.00160 0.00065 -0.00018
Br16 0.00029 0.00031 0.00038
Br17 -0.00227 -0.00005 -0.00038
Br18 -0.00022 -0.00016 -0.00106
Br19 -0.00113 0.00031 0.00029
Br20 -0.00104 0.00117 -0.00011
Br21 -0.00092 0.00093 -0.00018
Br22 0.00060 0.00108 0.00311
Br23 0.00164 0.00177 -0.00044
Br24 0.00112 0.00009 -0.00152
Br25 -0.00006 -0.00190 -0.00019
Br26 0.00180 -0.00163 -0.00041
Br27 -0.00078 -0.00254 0.00270
Br28 0.00125 0.00027 -0.00107
Br29 0.00030 -0.00256 0.00040
Br30 -0.00253 -0.00403 0.00081
Br31 -0.00040 -0.00222 0.00004
Br32 -0.00023 -0.00044 -0.00021
Br33 0.00089 0.00090 -0.00091
Br34 -0.00073 0.00295 0.00097
Br35 0.00327 -0.00237 -0.00099
Br36 0.00170 0.00100 0.00135
Br37 -0.00272 -0.00042 0.00071
Br38 0.00055 -0.00027 -0.00003
Br39 -0.00159 0.00188 -0.00085
Br40 -0.00075 -0.00725 -0.00717
Br41 0.00011 0.00269 -0.00092
Br42 0.00041 0.00018 -0.00042
La1 0.00117 -0.00070 -0.00179
La2 0.00026 0.00324 0.00147
La3 0.00029 -0.00347 -0.00013
La4 -0.00044 0.00270 0.00054
Ce1 -0.00013 -0.00385 0.00114
Ce2 -0.00001 0.00236 0.00092
Pb1 -0.00109 -0.02810 -0.01920
Pb2 0.00074 -0.00048 0.00063
Pb3 0.00011 -0.00105 0.00194
Pb4 -0.00228 0.00084 -0.00081
Pb5 0.00128 -0.00179 0.00121
Pb6 -0.00302 0.00085 0.00050

Br13 moved by 0.00322 0.00563 0.01352
Zn1 -0.00193 0.00035 0.00155
Zn2 0.00038 -0.01521 0.05695
Zn3 -0.00099 -0.00175 -0.00303
Zn4 0.00192 0.00004 0.00032
Zn5 -0.00280 0.00013 -0.00197
Zn6 -0.00024 0.00196 0.00027
Br1 0.00021 0.00004 -0.00014
Br2 -0.00003 0.00030 0.00133
Br3 0.00300 0.00021 -0.00137
Br4 0.00091 -0.00011 0.00077
Br5 0.00013 -0.00065 -0.00001
Br6 0.00011 0.00067 -0.00210
Br7 0.00000 0.00076 0.00000
Br8 -0.00081 -0.00034 0.00504
Br9 -0.00024 0.00064 0.00088
Br10 -0.00289 0.00172 0.00520
Br11 0.00043 -0.00161 0.00068
Br12 0.00308 -0.00218 -0.00021
Br13 -0.00681 -0.01986 -0.11072
Br14 0.00174 0.00260 -0.00236
Br15 -0.00177 0.00048 0.00080
Br16 0.00022 0.00060 0.00123
Br17 -0.00279 0.00044 0.00046
Br18 0.00038 0.00065 -0.00075
Br19 -0.00056 0.00104 0.00183
Br20 -0.00110 0.00058 0.00066
Br21 -0.00033 0.00074 0.00032
Br22 0.00071 0.00085 0.00362
Br23 0.00101 0.00183 0.00081
Br24 0.00143 0.00048 -0.00237
Br25 0.00007 -0.00191 0.00041
Br26 0.00199 -0.00102 -0.00050
Br27 -0.00033 -0.00817 0.00459
Br28 0.00165 0.00021 -0.00007
Br29 -0.00065 0.00353 -0.00073
Br30 0.00200 0.00423 -0.00159
Br31 -0.00049 -0.00074 -0.00097
Br32 -0.00042 0.00071 -0.00204
Br33 0.00047 0.00083 -0.00107
Br34 -0.00127 0.00136 0.00543
Br35 -0.00495 0.00174 -0.00113
Br36 0.00226 0.00062 0.00005
Br37 0.00258 0.00216 0.00127
Br38 0.00000 0.00208 0.00037
Br39 0.00359 0.00029 0.00153
Br40 -0.00119 0.01214 0.01354
Br41 -0.00001 0.00234 -0.00057
Br42 0.00019 -0.00025 0.00065
La1 0.00371 0.00035 0.00241
La2 -0.00402 -0.00157 0.00128
La3 0.00094 -0.00145 0.00076
La4 -0.00254 -0.00096 0.00201
Ce1 -0.00069 -0.00230 -0.00265
Ce2 0.00253 0.00087 -0.00250
Pb1 0.00256 0.01818 0.02041
Pb2 -0.00017 -0.00158 -0.00320
Pb3 -0.00085 -0.00097 0.00283
Pb4 -0.00108 -0.00289 0.00297
Pb5 0.00145 -0.00142 -0.00097
Pb6 0.00032 -0.00179 -0.00021

Br13 moved by -0.00322 -0.00563 -0.01352
Zn1 -0.00167 -0.00189 -0.00219
Zn2 0.00337 0.01245 -0.05534
Zn3 -0.00003 -0.00168 0.00132
Zn4 0.00163 -0.00027 0.00260
Zn5 -0.00214 -0.00227 -0.00110
Zn6 0.00125 -0.00029 0.00026
Br1 0.00059 -0.00092 0.00038
Br2 0.00017 0.00007 -0.00084
Br3 0.00067 -0.00079 -0.00125
Br4 -0.00020 -0.00037 -0.00253
Br5 0.00252 -0.00060 0.00018
Br6 0.00027 0.00155 -0.00001
Br7 0.00027 0.00115 -0.00001
Br8 -0.00086 0.00258 -0.00216
Br9 -0.00068 0.00099 0.00232
Br10 0.00159 0.00026 -0.00453
Br11 0.00017 -0.00152 -0.00065
Br12 0.00320 -0.00290 -0.00090
Br13 0.00562 0.02051 0.10911
Br14 0.00039 -0.00273 0.00379
Br15 -0.00152 0.00064 -0.00055
Br16 0.00029 0.00040 -0.00016
Br17 -0.00185 -0.00047 -0.00107
Br18 -0.00038 -0.00031 -0.00134
Br19 -0.00154 -0.00023 -0.00062
Br20 -0.00092 0.00182 -0.00108
Br21 -0.00132 0.00098 -0.00046
Br22 0.00056 0.00134 0.00254
Br23 0.00190 0.00166 -0.00092
Br24 0.00116 0.00003 -0.00097
Br25 -0.00012 -0.00187 -0.00092
Br26 0.00182 -0.00151 -0.00038
Br27 -0.00620 0.00991 -0.00678
Br28 0.00094 0.00066 -0.00193
Br29 0.00047 -0.00487 0.00091
Br30 -0.00162 -0.00233 0.00214
Br31 -0.00169 0.00069 -0.00133
Br32 0.00001 -0.00025 0.00062
Br33 0.00118 0.00111 -0.00077
Br34 0.00000 0.00309 -0.00607
Br35 0.00396 -0.00160 0.00063
Br36 0.00150 0.00122 0.00196
Br37 -0.00406 -0.00114 0.00056
Br38 0.00068 -0.00070 -0.00035
Br39 -0.00626 0.00183 -0.00281
Br40 -0.00065 -0.01370 -0.01352
Br41 0.00024 0.00310 -0.00130
Br42 0.00050 0.00026 -0.00113
La1 -0.00133 -0.00393 -0.00275
La2 0.00183 0.00429 0.00081
La3 0.00080 -0.00244 -0.00091
La4 0.00048 0.00244 -0.00106
Ce1 0.00035 -0.00393 0.00408
Ce2 -0.00086 0.00322 0.00237
Pb1 -0.00100 -0.02116 -0.02073
Pb2 0.00103 0.00011 0.00241
Pb3 0.00163 -0.00181 0.00136
Pb4 -0.00289 0.00106 -0.00190
Pb5 0.00109 -0.00215 0.00278
Pb6 -0.00434 0.00124 0.00025

Br14 moved by 0.01500 -0.00002 0.00002
Zn1 -0.00195 0.00020 -0.00039
Zn2 0.00262 -0.00128 -0.00176
Zn3 -0.00039 -0.00213 -0.00079
Zn4 0.00173 -0.00022 0.00159
Zn5 -0.00195 -0.00214 -0.00185
Zn6 0.00023 0.00076 0.00003
Br1 0.00064 -0.00042 0.00004
Br2 0.00010 0.00026 0.00013
Br3 0.00214 -0.00057 -0.00154
Br4 0.00025 -0.00040 -0.00086
Br5 0.00125 -0.00074 -0.00003
Br6 0.00360 -0.00108 -0.00208
Br7 -0.00031 0.00121 -0.00068
Br8 -0.00137 0.00117 0.00123
Br9 0.00074 -0.00021 0.00199
Br10 -0.00002 0.00062 -0.00087
Br11 0.00036 -0.00163 -0.00014
Br12 0.00310 -0.00255 -0.00061
Br13 -0.00029 0.00072 0.00056
Br14 -0.03068 -0.00338 -0.00154
Br15 -0.00154 0.00051 0.00023
Br16 0.00015 0.00046 0.00142
Br17 -0.00233 0.00003 -0.00029
Br18 0.00024 0.00017 -0.00081
Br19 -0.00095 0.00065 0.00086
Br20 -0.00093 0.00156 0.00078
Br21 -0.00106 0.00079 -0.00003
Br22 0.00055 0.00129 0.00292
Br23 0.00162 0.00172 -0.00020
Br24 0.00998 0.00374 -0.00036
Br25 0.00002 -0.00185 0.00012
Br26 0.00227 -0.00085 -0.00039
Br27 -0.00183 0.00177 0.00051
Br28 0.00144 0.00056 -0.00122
Br29 0.00084 -0.00331 -0.00259
Br30 0.00023 0.00107 -0.00002
Br31 -0.00165 0.00066 -0.00087
Br32 -0.00160 0.00149 -0.00187
Br33 0.00111 0.00140 -0.00059
Br34 -0.00018 0.00492 -0.00192
Br35 0.00155 0.00014 -0.00068
Br36 0.00198 0.00091 0.00114
Br37 -0.00007 0.00048 0.00664
Br38 0.00047 -0.00017 0.00032
Br39 -0.00108 0.00056 -0.00046
Br40 -0.00097 -0.00077 -0.00012
Br41 0.00022 0.00283 -0.00108
Br42 0.00049 -0.00012 0.00005
La1 0.00856 -0.00614 0.01397
La2 -0.00138 0.00198 0.00111
La3 -0.00233 -0.00078 -0.00147
La4 0.00055 -0.00311 -0.00254
Ce1 0.00000 -0.00311 0.00172
Ce2 0.00029 0.00229 -0.00005
Pb1 0.00950 0.00595 -0.00975
Pb2 0.00105 -0.00079 -0.00147
Pb3 -0.00094 -0.00159 0.00313
Pb4 -0.00341 -0.00138 0.00029
Pb5 0.00141 -0.00170 0.00060
Pb6 -0.00206 -0.00045 0.00053

Br14 moved by -0.01500 0.00002 -0.00002
Zn1 -0.00164 -0.00175 -0.00025
Zn2 0.00132 -0.00011 -0.00078
Zn3 -0.00064 -0.00129 -0.00094
Zn4 0.00182 0.00000 0.00132
Zn5 -0.00299 0.00001 -0.00121
Zn6 0.00078 0.00091 0.00051
Br1 0.00017 -0.00046 0.00020
Br2 0.00003 0.00011 0.00037
Br3 0.00151 -0.00001 -0.00109
Br4 0.00046 -0.00009 -0.00089
Br5 0.00139 -0.00049 0.00021
Br6 -0.00334 0.00339 0.00001
Br7 0.00058 0.00068 0.00069
Br8 -0.00030 0.00105 0.00163
Br9 -0.00165 0.00182 0.00123
Br10 -0.00129 0.00136 0.00160
Br11 0.00024 -0.00150 0.00018
Br12 0.00318 -0.00253 -0.00050
Br13 -0.00117 -0.00278 0.00075
Br14 0.03317 0.00304 0.00327
Br15 -0.00175 0.00060 0.00001
Br16 0.00036 0.00055 -0.00036
Br17 -0.00231 -0.00005 -0.00032
Br18 -0.00024 0.00018 -0.00128
Br19 -0.00114 0.00017 0.00035
Br20 -0.00109 0.00082 -0.00121
Br21 -0.00058 0.00093 -0.00011
Br22 0.00072 0.00089 0.00324
Br23 0.00129 0.00177 0.00009
Br24 -0.00768 -0.00339 -0.00303
Br25 -0.00007 -0.00193 -0.00064
Br26 0.00154 -0.00168 -0.00050
Br27 -0.00467 0.00001 -0.00265
Br28 0.00114 0.00030 -0.00076
Br29 -0.00103 0.00202 0.00272
Br30 0.00014 0.00080 0.00060
Br31 -0.00053 -0.00069 -0.00145
Br32 0.00121 -0.00097 0.00042
Br33 0.00054 0.00053 -0.00126
Br34 -0.00114 -0.00050 0.00148
Br35 -0.00255 0.00002 0.00012
Br36 0.00178 0.00093 0.00085
Br37 -0.00134 0.00054 -0.00486
Br38 0.00021 0.00157 -0.00030
Br39 -0.00145 0.00156 -0.00078
Br40 -0.00082 -0.00106 -0.00020
Br41 0.00000 0.00259 -0.00079
Br42 0.00019 0.00013 -0.00054
La1 -0.00634 0.00258 -0.01422
La2 -0.00079 0.00073 0.00095
La3 0.00410 -0.00310 0.00136
La4 -0.00267 0.00455 0.00349
Ce1 -0.00035 -0.00311 -0.00031
Ce2 0.00140 0.00179 -0.00009
Pb1 -0.00783 -0.00711 0.01040
Pb2 -0.00020 -0.00070 0.00066
Pb3 0.00171 -0.00117 0.00105
Pb4 -0.00052 -0.00047 0.00081
Pb5 0.00112 -0.00186 0.00121
Pb6 -0.00198 -0.00013 -0.00050

Br14 moved by 0.00005 0.01500 -0.00002
Zn1 -0.00215 -0.00128 -0.00060
Zn2 0.00139 -0.00134 -0.00374
Zn3 -0.00112 -0.00091 -0.00173
Zn4 0.00172 -0.00020 0.00165
Zn5 -0.00177 -0.00282 -0.00186
Zn6 0.00080 -0.00037 0.00028
Br1 0.00055 -0.00035 0.00007
Br2 0.00029 0.00078 -0.00048
Br3 0.00174 0.00001 -0.00117
Br4 0.00015 -0.00023 -0.00128
Br5 0.00170 -0.00030 0.00031
Br6 -0.00166 0.00184 -0.00017
Br7 0.00167 0.00109 -0.00064
Br8 -0.00032 0.00155 0.00502
Br9 -0.00179 0.00162 0.00164
Br10 0.00033 0.00045 -0.00177
Br11 0.00038 -0.00174 -0.00021
Br12 0.00313 -0.00265 -0.00059
Br13 0.00204 0.00413 0.00085
Br14 -0.00242 -0.03577 0.02227
Br15 -0.00161 0.00062 0.00001
Br16 0.00024 0.00012 0.00193
Br17 -0.00234 -0.00006 -0.00011
Br18 -0.00003 -0.00007 -0.00096
Br19 -0.00104 0.00029 0.00065
Br20 -0.00094 0.00029 -0.00236
Br21 -0.00117 0.00092 -0.00025
Br22 0.00049 0.00138 0.00277
Br23 0.00172 0.00176 -0.00050
Br24 0.00525 0.00046 -0.00098
Br25 -0.00008 -0.00173 -0.00056
Br26 0.00248 -0.00048 -0.00041
Br27 -0.00283 -0.00025 0.00016
Br28 0.00118 0.00053 -0.00145
Br29 -0.00315 0.00065 0.00350
Br30 0.00022 0.00133 0.00036
Br31 -0.00185 0.00104 -0.00073
Br32 0.00092 0.01301 -0.00562
Br33 0.00108 0.00171 -0.00050
Br34 -0.00025 0.00580 -0.00253
Br35 0.00171 -0.00072 0.00041
Br36 0.00190 0.00115 0.00112
Br37 -0.00080 -0.00120 0.00030
Br38 0.00024 0.00152 -0.00045
Br39 -0.00194 0.00198 -0.00083
Br40 -0.00098 -0.00009 0.00016
Br41 0.00027 0.00289 -0.00117
Br42 0.00047 0.00010 -0.00059
La1 -0.00250 0.00721 -0.01165
La2 -0.00074 0.00021 0.00142
La3 0.00096 -0.00123 0.00037
La4 -0.00221 0.00124 -0.00348
Ce1 0.00000 -0.00342 0.00265
Ce2 0.00030 0.00246 0.00060
Pb1 0.00360 0.00314 -0.00431
Pb2 0.00071 -0.00005 -0.00030
Pb3 -0.00032 -0.00026 0.00209
Pb4 -0.00169 -0.00140 -0.00001
Pb5 0.00120 -0.00218 0.00182
Pb6 -0.00311 -0.00215 0.00160

Br14 moved by -0.00005 -0.01500 0.00002
Zn1 -0.00144 -0.00024 -0.00004
Zn2 0.00254 -0.00005 0.00118
Zn3 0.00010 -0.00251 0.00000
Zn4 0.00183 -0.00003 0.00127
Zn5 -0.00318 0.00068 -0.00119
Zn6 0.00021 0.00203 0.00027
Br1 0.00025 -0.00053 0.00017
Br2 -0.00015 -0.00041 0.00099
Br3 0.00191 -0.00060 -0.00146
Br4 0.00055 -0.00025 -0.00047
Br5 0.00094 -0.00094 -0.00013
Br6 0.00202 0.00037 -0.00194
Br7 -0.00138 0.00082 0.00063
Br8 -0.00136 0.00069 -0.00209
Br9 0.00086 0.00001 0.00157
Br10 -0.00164 0.00153 0.00248
Br11 0.00022 -0.00139 0.00024
Br12 0.00315 -0.00243 -0.00052
Br13 -0.00339 -0.00603 0.00045
Br14 0.00438 0.03600 -0.02084
Br15 -0.00168 0.00050 0.00024
Br16 0.00028 0.00090 -0.00088
Br17 -0.00231 0.00004 -0.00049
Br18 0.00003 0.00042 -0.00113
Br19 -0.00105 0.00053 0.00056
Br20 -0.00107 0.00209 0.00195
Br21 -0.00047 0.00080 0.00011
Br22 0.00078 0.00081 0.00339
Br23 0.00118 0.00174 0.00040
Br24 -0.00269 0.00006 -0.00237
Br25 0.00003 -0.00206 0.00004
Br26 0.00131 -0.00204 -0.00047
Br27 -0.00371 0.00200 -0.00235
Br28 0.00141 0.00033 -0.00053
Br29 0.00299 -0.00191 -0.00336
Br30 0.00015 0.00056 0.00021
Br31 -0.00033 -0.00107 -0.00159
Br32 -0.00134 -0.01296 0.00437
Br33 0.00056 0.00023 -0.00134
Br34 -0.00107 -0.00138 0.00208
Br35 -0.00274 0.00086 -0.00094
Br36 0.00187 0.00069 0.00088
Br37 -0.00061 0.00223 0.00158
Br38 0.00044 -0.00011 0.00046
Br39 -0.00061 0.00015 -0.00041
Br40 -0.00081 -0.00174 -0.00047
Br41 -0.00005 0.00254 -0.00070
Br42 0.00021 -0.00009 0.00012
La1 0.00495 -0.01074 0.01151
La2 -0.00143 0.00250 0.00064
La3 0.00078 -0.00264 -0.00051
La4 0.00003 -0.00005 0.00428
Ce1 -0.00034 -0.00281 -0.00126
Ce2 0.00139 0.00161 -0.00075
Pb1 -0.00189 -0.00450 0.00509
Pb2 0.00014 -0.00144 -0.00051
Pb3 0.00108 -0.00250 0.00210
Pb4 -0.00226 -0.00046 0.00109
Pb5 0.00134 -0.00138 -0.00001
Pb6 -0.00091 0.00160 -0.00159

Br14 moved by 0.00322 0.00563 0.01352
Zn1 -0.00174 -0.00072 0.00049
Zn2 0.00158 -0.00358 0.00013
Zn3 -0.00153 -0.00253 -0.00344
Zn4 0.00207 -0.00018 0.00032
Zn5 -0.00294 -0.00009 -0.00204
Zn6 -0.00001 0.00088 -0.00020
Br1 0.00043 -0.00060 0.00000
Br2 -0.00005 0.00035 0.00090
Br3 0.00204 -0.00029 -0.00158
Br4 0.00053 -0.00051 0.00019
Br5 0.00112 -0.00087 -0.00031
Br6 -0.00026 0.00130 -0.00209
Br7 -0.00333 0.00019 0.00106
Br8 0.00002 0.00462 0.00780
Br9 0.00202 -0.00077 0.00030
Br10 -0.00153 0.00132 0.00238
Br11 0.00033 -0.00148 0.00073
Br12 0.00289 -0.00216 -0.00016
Br13 0.00040 0.00093 -0.00225
Br14 -0.00931 0.00547 -0.05612
Br15 -0.00143 0.00035 0.00066
Br16 0.00021 0.00033 0.00232
Br17 -0.00296 0.00068 0.00073
Br18 0.00021 0.00031 -0.00070
Br19 -0.00012 0.00150 0.00192
Br20 -0.00110 0.00201 0.00342
Br21 -0.00040 0.00064 0.00035
Br22 0.00070 0.00091 0.00387
Br23 0.00122 0.00167 0.00048
Br24 0.00613 0.00174 -0.00244
Br25 0.00004 -0.00175 0.00059
Br26 0.00256 -0.00044 -0.00048
Br27 -0.00021 0.00324 0.00043
Br28 0.00154 0.00017 -0.00025
Br29 -0.00492 0.00331 0.00403
Br30 0.00041 0.00115 -0.00093
Br31 -0.00147 0.00077 -0.00110
Br32 -0.00130 -0.00006 -0.00500
Br33 0.00037 0.00083 -0.00100
Br34 -0.00121 -0.00135 0.00244
Br35 -0.00196 0.00078 -0.00139
Br36 0.00203 0.00094 0.00050
Br37 0.00311 0.00018 0.01254
Br38 0.00082 -0.00326 0.00171
Br39 -0.00071 0.00030 -0.00048
Br40 -0.00075 -0.00072 -0.00044
Br41 -0.00014 0.00246 -0.00048
Br42 0.00021 -0.00041 0.00067
La1 0.01061 -0.00756 0.02331
La2 -0.00220 0.00254 0.00135
La3 -0.00112 -0.00062 0.00047
La4 -0.00270 -0.00410 0.00126
Ce1 -0.00027 -0.00269 -0.00214
Ce2 0.00157 0.00132 -0.00182
Pb1 0.00006 -0.00091 0.00832
Pb2 0.00075 -0.00144 -0.00374
Pb3 0.00088 -0.00159 0.00332
Pb4 -0.00134 -0.00200 0.00284
Pb5 0.00159 -0.00086 -0.00146
Pb6 -0.00148 0.00037 0.00021

Br14 moved by -0.00322 -0.00563 -0.01352
Zn1 -0.00185 -0.00080 -0.00112
Zn2 0.00237 0.00217 -0.00261
Zn3 0.00049 -0.00090 0.00168
Zn4 0.00148 -0.00005 0.00259
Zn5 -0.00202 -0.00203 -0.00102
Zn6 0.00101 0.00080 0.00074
Br1 0.00038 -0.00028 0.00024
Br2 0.00018 0.00003 -0.00040
Br3 0.00161 -0.00030 -0.00106
Br4 0.00017 0.00003 -0.00193
Br5 0.00151 -0.00037 0.00049
Br6 0.00066 0.00091 -0.00004
Br7 0.00355 0.00170 -0.00105
Br8 -0.00170 -0.00228 -0.00472
Br9 -0.00292 0.00240 0.00288
Br10 0.00019 0.00067 -0.00163
Br11 0.00028 -0.00165 -0.00069
Br12 0.00339 -0.00291 -0.00095
Br13 -0.00188 -0.00304 0.00355
Br14 0.01098 -0.00492 0.05695
Br15 -0.00186 0.00076 -0.00041
Br16 0.00030 0.00069 -0.00126
Br17 -0.00170 -0.00069 -0.00132
Br18 -0.00021 0.00005 -0.00137
Br19 -0.00196 -0.00067 -0.00071
Br20 -0.00092 0.00039 -0.00380
Br21 -0.00124 0.00108 -0.00048
Br22 0.00057 0.00127 0.00230
Br23 0.00168 0.00183 -0.00058
Br24 -0.00357 -0.00124 -0.00088
Br25 -0.00009 -0.00203 -0.00109
Br26 0.00123 -0.00210 -0.00040
Br27 -0.00625 -0.00143 -0.00259
Br28 0.00105 0.00069 -0.00174
Br29 0.00484 -0.00465 -0.00394
Br30 -0.00004 0.00073 0.00149
Br31 -0.00070 -0.00081 -0.00122
Br32 0.00090 0.00060 0.00352
Br33 0.00128 0.00110 -0.00084
Br34 -0.00012 0.00575 -0.00287
Br35 0.00089 -0.00063 0.00087
Br36 0.00173 0.00090 0.00149
Br37 -0.00468 0.00087 -0.01111
Br38 -0.00013 0.00457 -0.00166
Br39 -0.00181 0.00179 -0.00075
Br40 -0.00104 -0.00111 0.00012
Br41 0.00035 0.00296 -0.00139
Br42 0.00047 0.00041 -0.00113
La1 -0.00780 0.00340 -0.02244
La2 0.00001 0.00019 0.00072
La3 0.00286 -0.00325 -0.00063
La4 0.00053 0.00525 -0.00053
Ce1 -0.00006 -0.00352 0.00350
Ce2 0.00015 0.00273 0.00166
Pb1 0.00171 -0.00031 -0.00758
Pb2 0.00009 -0.00005 0.00293
Pb3 -0.00011 -0.00119 0.00089
Pb4 -0.00262 0.00014 -0.00175
Pb5 0.00096 -0.00270 0.00324
Pb6 -0.00256 -0.00093 -0.00016

Br15 moved by 0.01500 -0.00002 0.00002
Zn1 -0.00208 -0.00090 -0.00037
Zn2 0.00218 -0.00058 -0.00094
Zn3 0.00260 -0.00070 -0.00143
Zn4 0.00155 0.00066 0.00183
Zn5 -0.00292 -0.00089 -0.00160
Zn6 0.00082 0.00111 0.00032
Br1 0.00095 -0.00051 0.00015
Br2 0.00300 0.00082 0.00564
Br3 0.00219 -0.00046 -0.00136
Br4 0.00220 0.00123 -0.00215
Br5 0.00147 -0.00044 0.00058
Br6 0.00020 0.00119 -0.00117
Br7 0.00000 0.00076 0.00017
Br8 -0.00123 0.00101 0.00134
Br9 -0.00033 0.00080 0.00152
Br10 0.00546 0.00049 -0.00125
Br11 0.00045 -0.00165 -0.00018
Br12 0.01177 -0.00173 -0.00143
Br13 -0.00074 -0.00108 0.00055
Br14 0.00117 -0.00004 0.00090
Br15 -0.07938 -0.00079 0.00363
Br16 -0.00220 -0.00206 0.00416
Br17 -0.00296 0.00362 0.00041
Br18 -0.00040 0.00106 -0.00499
Br19 -0.00067 -0.00390 -0.00150
Br20 -0.00134 0.00072 0.00007
Br21 0.00337 0.00583 0.00149
Br22 0.00113 0.00133 0.00293
Br23 0.00891 -0.00418 0.00078
Br24 0.00091 0.00045 -0.00179
Br25 -0.00017 -0.00229 -0.00068
Br26 0.00163 -0.00155 -0.00030
Br27 -0.00335 0.00071 -0.00128
Br28 0.00153 0.00058 -0.00106
Br29 0.00045 -0.00065 0.00025
Br30 0.00034 0.00115 -0.00006
Br31 -0.00089 -0.00028 -0.00105
Br32 -0.00037 -0.00016 0.00000
Br33 0.00100 0.00098 -0.00079
Br34 -0.00037 0.00210 -0.00020
Br35 -0.00011 0.00001 -0.00039
Br36 0.00175 0.00079 0.00081
Br37 -0.00130 0.00092 0.00242
Br38 -0.00002 0.00150 -0.00077
Br39 -0.00159 0.00112 -0.00059
Br40 -0.00102 -0.00098 -0.00086
Br41 0.00058 0.00227 -0.00100
Br42 0.00124 -0.00311 -0.00463
La1 0.00156 -0.00175 -0.00023
La2 -0.00147 0.00112 0.00246
La3 0.00263 -0.00227 0.00135
La4 -0.00101 0.00070 -0.00230
Ce1 -0.00441 -0.00297 0.00210
Ce2 0.03303 0.00754 -0.00640
Pb1 0.00015 -0.00096 0.00045
Pb2 0.01251 -0.00301 0.00521
Pb3 0.00007 -0.00126 0.00215
Pb4 -0.00279 -0.00158 0.00110
Pb5 0.00526 -0.00129 0.00105
Pb6 -0.00094 0.00147 -0.00306

Br15 moved by -0.01500 0.00002 -0.00002
Zn1 -0.00151 -0.00063 -0.00027
Zn2 0.00176 -0.00084 -0.00161
Zn3 -0.00362 -0.00273 -0.00030
Zn4 0.00199 -0.00084 0.00111
Zn5 -0.00203 -0.00124 -0.00146
Zn6 0.00019 0.00055 0.00025
Br1 -0.00014 -0.00037 0.00009
Br2 -0.00291 -0.00047 -0.00524
Br3 0.00146 -0.00013 -0.00128
Br4 -0.00143 -0.00169 0.00038
Br5 0.00117 -0.00079 -0.00040
Br6 0.00018 0.00103 -0.00095
Br7 0.00028 0.00115 -0.00017
Br8 -0.00044 0.00122 0.00154
Br9 -0.00060 0.00082 0.00169
Br10 -0.00680 0.00155 0.00199
Br11 0.00015 -0.00149 0.00020
Br12 -0.00549 -0.00345 0.00030
Br13 -0.00071 -0.00100 0.00078
Br14 0.00096 -0.00010 0.00050
Br15 0.07772 0.00304 -0.00460
Br16 0.00266 0.00303 -0.00305
Br17 -0.00165 -0.00366 -0.00103
Br18 0.00042 -0.00071 0.00294
Br19 -0.00142 0.00465 0.00267
Br20 -0.00068 0.00164 -0.00046
Br21 -0.00500 -0.00403 -0.00158
Br22 0.00014 0.00085 0.00323
Br23 -0.00618 0.00783 -0.00093
Br24 0.00167 0.00006 -0.00155
Br25 0.00012 -0.00153 0.00011
Br26 0.00217 -0.00098 -0.00059
Br27 -0.00319 0.00105 -0.00091
Br28 0.00105 0.00029 -0.00093
Br29 -0.00064 -0.00062 -0.00008
Br30 0.00003 0.00072 0.00063
Br31 -0.00129 0.00025 -0.00127
Br32 -0.00003 0.00062 -0.00141
Br33 0.00065 0.00096 -0.00105
Br34 -0.00095 0.00232 -0.00024
Br35 -0.00093 0.00014 -0.00015
Br36 0.00202 0.00105 0.00118
Br37 -0.00014 0.00012 -0.00059
Br38 0.00067 -0.00016 0.00084
Br39 -0.00094 0.00098 -0.00064
Br40 -0.00078 -0.00084 0.00056
Br41 -0.00035 0.00315 -0.00088
Br42 -0.00053 0.00314 0.00416
La1 0.00082 -0.00178 -0.00014
La2 -0.00067 0.00159 -0.00039
La3 -0.00090 -0.00162 -0.00147
La4 -0.00106 0.00075 0.00324
Ce1 0.00408 -0.00327 -0.00071
Ce2 -0.03401 -0.00425 0.00698
Pb1 0.00145 -0.00045 0.00055
Pb2 -0.01043 0.00097 -0.00551
Pb3 0.00069 -0.00150 0.00204
Pb4 -0.00117 -0.00026 -0.00002
Pb5 -0.00272 -0.00205 0.00082
Pb6 -0.00314 -0.00205 0.00307

Br15 moved by 0.00005 0.01500 -0.00002
Zn1 -0.00182 -0.00077 -0.00074
Zn2 0.00207 -0.00052 -0.00153
Zn3 -0.00004 -0.00432 -0.00264
Zn4 0.00140 -0.00191 0.00126
Zn5 -0.00256 -0.00148 -0.00160
Zn6 0.00045 0.00100 -0.00113
Br1 0.00039 -0.00043 0.00009
Br2 0.00094 -0.00038 0.00196
Br3 0.00184 -0.00033 -0.00121
Br4 0.00043 -0.00092 -0.00039
Br5 0.00128 -0.00072 0.00010
Br6 0.00020 0.00109 -0.00091
Br7 -0.00010 0.00103 -0.00006
Br8 -0.00095 0.00138 0.00177
Br9 -0.00025 0.00085 0.00133
Br10 -0.00054 -0.00111 -0.00037
Br11 0.00024 -0.00115 0.00039
Br12 0.00191 -0.00105 -0.00017
Br13 -0.00073 -0.00114 0.00061
Br14 0.00102 -0.00001 0.00045
Br15 -0.00396 -0.03035 0.00357
Br16 0.00025 0.00101 -0.00070
Br17 0.00022 0.00551 0.00005
Br18 0.00024 0.00015 -0.00271
Br19 -0.00372 0.00414 0.00216
Br20 -0.00076 0.00354 -0.00137
Br21 0.00465 0.00456 0.00173
Br22 0.00068 0.00159 0.00302
Br23 -0.00274 0.00300 0.00004
Br24 0.00131 0.00018 -0.00178
Br25 0.00025 0.00003 0.00349
Br26 0.00196 -0.00061 -0.00006
Br27 -0.00317 0.00116 -0.00107
Br28 0.00131 0.00052 -0.00120
Br29 -0.00016 -0.00062 -0.00007
Br30 0.00023 0.00107 0.00007
Br31 -0.00113 0.00024 -0.00124
Br32 -0.00035 0.00021 -0.00097
Br33 0.00086 0.00106 -0.00099
Br34 -0.00050 0.00225 0.00001
Br35 -0.00063 -0.00008 -0.00026
Br36 0.00195 0.00092 0.00139
Br37 -0.00045 0.00020 0.00055
Br38 0.00131 0.00352 -0.00324
Br39 -0.00118 0.00076 -0.00043
Br40 -0.00100 -0.00123 0.00024
Br41 -0.00024 0.00371 -0.00104
Br42 -0.00231 0.00138 0.00438
La1 0.00149 -0.00271 0.00069
La2 -0.00168 0.00204 0.00136
La3 0.00052 -0.00036 -0.00110
La4 -0.00116 0.00056 0.00180
Ce1 -0.00108 -0.00274 0.00063
Ce2 0.01088 0.01007 -0.00324
Pb1 0.00072 -0.00019 0.00078
Pb2 -0.00517 0.00477 -0.00408
Pb3 0.00041 -0.00187 0.00206
Pb4 -0.00196 -0.00141 0.00115
Pb5 0.00025 -0.00580 -0.00144
Pb6 -0.00131 0.00069 0.00060

Br15 moved by -0.00005 -0.01500 0.00002
Zn1 -0.00177 -0.00077 0.00009
Zn2 0.00186 -0.00089 -0.00102
Zn3 -0.00098 0.00085 0.00090
Zn4 0.00216 0.00165 0.00165
Zn5 -0.00239 -0.00065 -0.00146
Zn6 0.00055 0.00068 0.00163
Br1 0.00042 -0.00045 0.00015
Br2 -0.00079 0.00075 -0.00143
Br3 0.00182 -0.00026 -0.00142
Br4 0.00027 0.00044 -0.00136
Br5 0.00136 -0.00052 0.00008
Br6 0.00018 0.00112 -0.00120
Br7 0.00036 0.00088 0.00005
Br8 -0.00073 0.00086 0.00112
Br9 -0.00067 0.00078 0.00186
Br10 -0.00077 0.00307 0.00109
Br11 0.00036 -0.00198 -0.00035
Br12 0.00438 -0.00398 -0.00094
Br13 -0.00072 -0.00094 0.00071
Br14 0.00111 -0.00013 0.00093
Br15 0.00052 0.03107 -0.00346
Br16 0.00028 0.00000 0.00176
Br17 -0.00497 -0.00569 -0.00062
Br18 -0.00024 0.00020 0.00059
Br19 0.00172 -0.00338 -0.00098
Br20 -0.00125 -0.00110 0.00092
Br21 -0.00618 -0.00276 -0.00182
Br22 0.00058 0.00060 0.00314
Br23 0.00557 0.00050 -0.00015
Br24 0.00127 0.00033 -0.00157
Br25 -0.00029 -0.00375 -0.00388
Br26 0.00184 -0.00190 -0.00081
Br27 -0.00336 0.00061 -0.00112
Br28 0.00128 0.00034 -0.00079
Br29 -0.00003 -0.00065 0.00024
Br30 0.00014 0.00081 0.00050
Br31 -0.00104 -0.00027 -0.00108
Br32 -0.00006 0.00024 -0.00045
Br33 0.00078 0.00088 -0.00085
Br34 -0.00082 0.00216 -0.00045
Br35 -0.00042 0.00023 -0.00027
Br36 0.00182 0.00092 0.00061
Br37 -0.00099 0.00083 0.00126
Br38 -0.00060 -0.00208 0.00317
Br39 -0.00135 0.00133 -0.00080
Br40 -0.00079 -0.00060 -0.00054
Br41 0.00044 0.00173 -0.00083
Br42 0.00295 -0.00138 -0.00480
La1 0.00090 -0.00084 -0.00102
La2 -0.00050 0.00069 0.00070
La3 0.00122 -0.00349 0.00097
La4 -0.00091 0.00088 -0.00082
Ce1 0.00074 -0.00346 0.00077
Ce2 -0.00926 -0.00588 0.00311
Pb1 0.00086 -0.00120 0.00023
Pb2 0.00625 -0.00626 0.00337
Pb3 0.00035 -0.00090 0.00214
Pb4 -0.00200 -0.00045 -0.00005
Pb5 0.00223 0.00243 0.00320
Pb6 -0.00272 -0.00123 -0.00060

Br15 moved by 0.00322 0.00563 0.01352
Zn1 -0.00199 -0.00098 -0.00091
Zn2 0.00204 -0.00126 -0.00170
Zn3 0.00017 -0.00288 -0.00136
Zn4 0.00157 0.00007 0.00201
Zn5 -0.00254 -0.00119 -0.00156
Zn6 0.00054 0.00079 -0.00008
Br1 0.00067 -0.00059 0.00023
Br2 0.00351 0.00084 0.00253
Br3 0.00185 -0.00027 -0.00109
Br4 0.00038 0.00003 -0.00145
Br5 0.00149 -0.00041 0.00046
Br6 0.00021 0.00119 -0.00076
Br7 0.00018 0.00090 0.00006
Br8 -0.00095 0.00120 0.00145
Br9 -0.00054 0.00078 0.00180
Br10 0.00092 0.00075 -0.00015
Br11 0.00029 -0.00148 -0.00010
Br12 0.00528 -0.00326 -0.00088
Br13 -0.00073 -0.00082 0.00117
Br14 0.00117 -0.00014 0.00120
Br15 -0.01565 -0.00835 -0.01883
Br16 -0.00031 -0.00006 0.00121
Br17 -0.00116 0.00255 -0.00073
Br18 -0.00092 -0.00020 -0.00095
Br19 -0.00356 0.00207 0.00054
Br20 -0.00095 0.00187 -0.00063
Br21 0.00377 0.00509 0.00114
Br22 0.00077 0.00119 0.00292
Br23 0.00377 -0.00015 -0.00056
Br24 0.00119 0.00017 -0.00146
Br25 0.00004 -0.00154 0.00037
Br26 0.00186 -0.00122 -0.00030
Br27 -0.00330 0.00094 -0.00108
Br28 0.00128 0.00045 -0.00116
Br29 0.00002 -0.00066 0.00017
Br30 0.00009 0.00075 0.00069
Br31 -0.00107 -0.00003 -0.00110
Br32 -0.00022 0.00001 -0.00019
Br33 0.00087 0.00098 -0.00084
Br34 -0.00064 0.00230 -0.00020
Br35 -0.00061 0.00001 -0.00010
Br36 0.00194 0.00102 0.00140
Br37 -0.00020 0.00041 0.00221
Br38 -0.00019 -0.00092 0.00126
Br39 -0.00125 0.00115 -0.00053
Br40 -0.00176 -0.00032 0.00213
Br41 0.00016 0.00281 -0.00103
Br42 -0.00287 0.00307 0.00394
La1 0.00115 -0.00147 -0.00051
La2 -0.00062 0.00165 0.00094
La3 0.00096 -0.00165 -0.00163
La4 -0.00121 0.00110 -0.00057
Ce1 -0.00187 -0.00282 0.00215
Ce2 -0.00016 0.00262 0.00303
Pb1 0.00058 -0.00096 0.00005
Pb2 0.00898 -0.00328 0.00506
Pb3 0.00034 -0.00134 0.00183
Pb4 -0.00188 -0.00060 0.00003
Pb5 0.00146 -0.00096 0.00254
Pb6 -0.00241 0.00103 -0.00209

Br15 moved by -0.00322 -0.00563 -0.01352
Zn1 -0.00160 -0.00055 0.00028
Zn2 0.00190 -0.00013 -0.00084
Zn3 -0.00120 -0.00054 -0.00038
Zn4 0.00197 -0.00030 0.00089
Zn5 -0.00241 -0.00095 -0.00150
Zn6 0.00047 0.00087 0.00063
Br1 0.00013 -0.00029 0.00001
Br2 -0.00347 -0.00050 -0.00206
Br3 0.00180 -0.00032 -0.00154
Br4 0.00032 -0.00051 -0.00029
Br5 0.00114 -0.00083 -0.00028
Br6 0.00018 0.00102 -0.00136
Br7 0.00008 0.00101 -0.00006
Br8 -0.00073 0.00103 0.00143
Br9 -0.00038 0.00085 0.00140
Br10 -0.00224 0.00122 0.00087
Br11 0.00031 -0.00165 0.00014
Br12 0.00102 -0.00179 -0.00023
Br13 -0.00072 -0.00127 0.00013
Br14 0.00096 0.00000 0.00019
Br15 0.01204 0.00930 0.01919
Br16 0.00082 0.00107 -0.00014
Br17 -0.00351 -0.00258 0.00015
Br18 0.00091 0.00055 -0.00114
Br19 0.00150 -0.00128 0.00067
Br20 -0.00107 0.00052 0.00022
Br21 -0.00531 -0.00326 -0.00125
Br22 0.00050 0.00100 0.00324
Br23 -0.00086 0.00364 0.00047
Br24 0.00140 0.00033 -0.00188
Br25 -0.00009 -0.00225 -0.00088
Br26 0.00194 -0.00130 -0.00059
Br27 -0.00323 0.00082 -0.00111
Br28 0.00130 0.00041 -0.00082
Br29 -0.00020 -0.00061 0.00000
Br30 0.00028 0.00113 -0.00013
Br31 -0.00111 0.00000 -0.00122
Br32 -0.00018 0.00045 -0.00124
Br33 0.00077 0.00096 -0.00101
Br34 -0.00068 0.00211 -0.00025
Br35 -0.00042 0.00014 -0.00044
Br36 0.00183 0.00082 0.00059
Br37 -0.00121 0.00063 -0.00033
Br38 0.00088 0.00231 -0.00124
Br39 -0.00128 0.00095 -0.00070
Br40 0.00001 -0.00153 -0.00254
Br41 0.00006 0.00262 -0.00084
Br42 0.00345 -0.00300 -0.00434
La1 0.00124 -0.00208 0.00016
La2 -0.00157 0.00106 0.00112
La3 0.00078 -0.00221 0.00151
La4 -0.00086 0.00036 0.00155
Ce1 0.00153 -0.00339 -0.00075
Ce2 0.00207 0.00149 -0.00326
Pb1 0.00100 -0.00044 0.00097
Pb2 -0.00804 0.00171 -0.00595
Pb3 0.00042 -0.00143 0.00236
Pb4 -0.00208 -0.00126 0.00107
Pb5 0.00108 -0.00252 -0.00076
Pb6 -0.00162 -0.00160 0.00213

Br16 moved by 0.01500 -0.00002 0.00002
Zn1 -0.00188 -0.00080 -0.00007
Zn2 0.00204 -0.00062 -0.00120
Zn3 0.00000 -0.00169 -0.00149
Zn4 0.00151 0.00026 0.00168
Zn5 -0.00253 -0.00084 -0.00177
Zn6 0.00049 0.00014 0.00038
Br1 0.00056 -0.00040 -0.00004
Br2 0.00012 0.00014 0.00028
Br3 0.00193 -0.00039 -0.00145
Br4 0.00137 0.00129 -0.00305
Br5 0.00126 -0.00063 -0.00007
Br6 0.00022 0.00113 -0.00119
Br7 0.00018 0.00095 -0.00002
Br8 -0.00090 0.00108 0.00151
Br9 -0.00046 0.00086 0.00157
Br10 -0.00033 0.00094 0.00057
Br11 0.00033 -0.00161 -0.00008
Br12 0.00455 -0.00220 -0.00114
Br13 -0.00072 -0.00107 0.00063
Br14 0.00096 -0.00009 0.00068
Br15 -0.00408 0.00055 0.00008
Br16 -0.02066 -0.01480 -0.00047
Br17 0.00092 -0.00009 0.00207
Br18 0.00208 -0.00113 -0.00104
Br19 -0.00169 -0.00011 -0.00009
Br20 -0.00105 0.00114 -0.00012
Br21 -0.00114 0.00122 -0.00006
Br22 0.00244 -0.00192 0.00184
Br23 0.00162 0.00178 -0.00004
Br24 0.00119 0.00033 -0.00183
Br25 0.00105 0.00091 0.00034
Br26 0.00300 -0.00019 -0.00228
Br27 -0.00330 0.00087 -0.00112
Br28 0.00133 0.00065 -0.00122
Br29 0.00271 0.00019 0.00282
Br30 0.00023 0.00097 0.00001
Br31 -0.00093 -0.00186 0.00113
Br32 -0.00006 0.00032 -0.00118
Br33 0.00085 0.00094 -0.00089
Br34 -0.00066 0.00228 -0.00009
Br35 -0.00029 0.00020 -0.00041
Br36 0.00197 0.00107 0.00084
Br37 -0.00245 -0.00036 0.00056
Br38 0.00018 0.00078 0.00008
Br39 -0.00129 0.00106 -0.00064
Br40 -0.00098 -0.00097 -0.00023
Br41 0.00028 0.00279 -0.00094
Br42 0.00038 0.00004 -0.00002
La1 0.00130 -0.00182 -0.00020
La2 -0.00078 0.00123 0.00212
La3 0.00079 -0.00136 0.00046
La4 0.00261 0.00300 0.00855
Ce1 -0.00060 -0.00351 0.00031
Ce2 0.00008 0.00281 -0.00123
Pb1 0.00120 -0.00103 0.00044
Pb2 0.00885 0.01229 -0.00707
Pb3 0.00021 -0.00145 0.00238
Pb4 -0.00356 -0.00055 0.00086
Pb5 0.00160 -0.00244 0.00027
Pb6 -0.00204 -0.00029 0.00028

Br16 moved by -0.01500 0.00002 -0.00002
Zn1 -0.00171 -0.00074 -0.00057
Zn2 0.00189 -0.00078 -0.00134
Zn3 -0.00103 -0.00173 -0.00024
Zn4 0.00205 -0.00047 0.00124
Zn5 -0.00240 -0.00130 -0.00130
Zn6 0.00051 0.00153 0.00015
Br1 0.00025 -0.00048 0.00028
Br2 0.00003 0.00024 0.00021
Br3 0.00172 -0.00019 -0.00118
Br4 -0.00067 -0.00179 0.00132
Br5 0.00138 -0.00060 0.00025
Br6 0.00016 0.00109 -0.00093
Br7 0.00009 0.00095 0.00001
Br8 -0.00077 0.00115 0.00138
Br9 -0.00047 0.00077 0.00163
Br10 -0.00102 0.00104 0.00016
Br11 0.00027 -0.00153 0.00012
Br12 0.00178 -0.00286 0.00000
Br13 -0.00073 -0.00101 0.00068
Br14 0.00117 -0.00005 0.00071
Br15 0.00077 0.00057 0.00016
Br16 0.02148 0.01588 0.00193
Br17 -0.00567 0.00006 -0.00277
Br18 -0.00215 0.00152 -0.00104
Br19 -0.00040 0.00093 0.00131
Br20 -0.00096 0.00125 -0.00029
Br21 -0.00051 0.00050 -0.00008
Br22 -0.00115 0.00403 0.00429
Br23 0.00128 0.00172 -0.00006
Br24 0.00140 0.00017 -0.00152
Br25 -0.00111 -0.00475 -0.00085
Br26 0.00079 -0.00235 0.00144
Br27 -0.00323 0.00090 -0.00107
Br28 0.00126 0.00021 -0.00077
Br29 -0.00284 -0.00143 -0.00258
Br30 0.00014 0.00091 0.00056
Br31 -0.00127 0.00183 -0.00343
Br32 -0.00035 0.00015 -0.00028
Br33 0.00080 0.00100 -0.00095
Br34 -0.00067 0.00213 -0.00036
Br35 -0.00075 -0.00005 -0.00012
Br36 0.00180 0.00077 0.00116
Br37 0.00102 0.00132 0.00124
Br38 0.00050 0.00059 -0.00006
Br39 -0.00123 0.00103 -0.00060
Br40 -0.00080 -0.00086 -0.00009
Br41 -0.00006 0.00264 -0.00093
Br42 0.00030 -0.00003 -0.00046
La1 0.00109 -0.00173 -0.00014
La2 -0.00140 0.00148 -0.00006
La3 0.00093 -0.00250 -0.00060
La4 -0.00478 -0.00162 -0.00776
Ce1 0.00029 -0.00271 0.00108
Ce2 0.00162 0.00124 0.00109
Pb1 0.00040 -0.00037 0.00057
Pb2 -0.00810 -0.01363 0.00614
Pb3 0.00056 -0.00131 0.00182
Pb4 -0.00039 -0.00130 0.00023
Pb5 0.00095 -0.00112 0.00154
Pb6 -0.00200 -0.00028 -0.00025

Br16 moved by 0.00005 0.01500 -0.00002
Zn1 -0.00198 -0.00092 0.00001
Zn2 0.00204 -0.00055 -0.00104
Zn3 -0.00001 -0.00155 -0.00176
Zn4 0.00243 0.00072 0.00108
Zn5 -0.00052 -0.00242 -0.00210
Zn6 0.00048 -0.00076 0.00076
Br1 0.00062 -0.00031 -0.00019
Br2 0.00010 0.00009 0.00014
Br3 0.00200 -0.00045 -0.00158
Br4 0.00254 0.00370 -0.00611
Br5 0.00131 -0.00064 -0.00012
Br6 0.00022 0.00118 -0.00103
Br7 0.00016 0.00096 -0.00003
Br8 -0.00091 0.00106 0.00148
Br9 -0.00044 0.00090 0.00140
Br10 0.00070 0.00177 0.00080
Br11 0.00030 -0.00159 0.00016
Br12 0.00363 -0.00369 -0.00063
Br13 -0.00074 -0.00084 0.00068
Br14 0.00102 -0.00047 0.00066
Br15 -0.00421 0.00107 -0.00010
Br16 -0.01563 -0.06334 0.00114
Br17 -0.00170 -0.00063 0.00012
Br18 -0.00070 0.00013 -0.00074
Br19 -0.00199 -0.00108 0.00056
Br20 -0.00110 0.00108 -0.00015
Br21 -0.00113 0.00171 -0.00017
Br22 -0.00247 0.00480 0.00514
Br23 0.00162 0.00197 -0.00005
Br24 0.00157 -0.00022 -0.00174
Br25 0.00224 0.00315 0.00074
Br26 0.00328 -0.00025 -0.00228
Br27 -0.00333 0.00089 -0.00115
Br28 0.00138 0.00104 -0.00108
Br29 0.00048 -0.00122 0.00088
Br30 0.00014 0.00085 -0.00046
Br31 -0.00432 0.00406 -0.00616
Br32 -0.00009 0.00013 -0.00054
Br33 0.00053 0.00081 -0.00098
Br34 -0.00079 0.00298 -0.00005
Br35 -0.00042 -0.00008 -0.00013
Br36 0.00191 0.00125 0.00080
Br37 -0.00127 0.01218 0.00850
Br38 0.00011 0.00092 0.00006
Br39 -0.00162 0.00224 -0.00073
Br40 -0.00102 -0.00110 -0.00027
Br41 -0.00018 0.00304 -0.00087
Br42 0.00047 0.00039 -0.00020
La1 0.00128 -0.00183 -0.00012
La2 -0.00037 0.00099 0.00378
La3 0.00258 -0.00235 -0.00088
La4 0.00117 0.00982 0.01721
Ce1 -0.00068 -0.00610 -0.00030
Ce2 0.00091 0.00346 -0.00039
Pb1 -0.00011 -0.00127 -0.00032
Pb2 0.01303 0.02979 -0.01540
Pb3 0.00023 -0.00152 0.00227
Pb4 -0.00256 -0.00016 0.00097
Pb5 0.00182 -0.00352 -0.00010
Pb6 -0.00206 -0.00027 0.00059

Br16 moved by -0.00005 -0.01500 0.00002
Zn1 -0.00161 -0.00061 -0.00065
Zn2 0.00190 -0.00085 -0.00150
Zn3 -0.00101 -0.00188 0.00003
Zn4 0.00111 -0.00096 0.00184
Zn5 -0.00443 0.00029 -0.00096
Zn6 0.00052 0.00242 -0.00024
Br1 0.00019 -0.00056 0.00042
Br2 0.00004 0.00028 0.00036
Br3 0.00165 -0.00014 -0.00106
Br4 -0.00181 -0.00414 0.00430
Br5 0.00132 -0.00060 0.00030
Br6 0.00016 0.00103 -0.00109
Br7 0.00010 0.00094 0.00001
Br8 -0.00076 0.00117 0.00140
Br9 -0.00049 0.00073 0.00180
Br10 -0.00200 0.00022 -0.00007
Br11 0.00030 -0.00155 -0.00012
Br12 0.00265 -0.00140 -0.00048
Br13 -0.00071 -0.00124 0.00063
Br14 0.00111 0.00032 0.00072
Br15 0.00091 0.00005 0.00035
Br16 0.01540 0.06322 0.00073
Br17 -0.00294 0.00061 -0.00071
Br18 0.00070 0.00021 -0.00134
Br19 -0.00011 0.00189 0.00067
Br20 -0.00092 0.00131 -0.00026
Br21 -0.00052 0.00001 0.00002
Br22 0.00383 -0.00271 0.00096
Br23 0.00128 0.00153 -0.00005
Br24 0.00103 0.00071 -0.00161
Br25 -0.00240 -0.00711 -0.00126
Br26 0.00051 -0.00226 0.00142
Br27 -0.00321 0.00087 -0.00104
Br28 0.00121 -0.00017 -0.00091
Br29 -0.00071 -0.00007 -0.00071
Br30 0.00024 0.00104 0.00101
Br31 0.00220 -0.00413 0.00397
Br32 -0.00033 0.00034 -0.00094
Br33 0.00112 0.00113 -0.00086
Br34 -0.00053 0.00143 -0.00039
Br35 -0.00062 0.00023 -0.00041
Br36 0.00185 0.00059 0.00119
Br37 -0.00017 -0.01074 -0.00642
Br38 0.00057 0.00045 -0.00005
Br39 -0.00091 -0.00013 -0.00051
Br40 -0.00077 -0.00073 -0.00005
Br41 0.00041 0.00239 -0.00101
Br42 0.00020 -0.00040 -0.00027
La1 0.00111 -0.00171 -0.00020
La2 -0.00180 0.00173 -0.00169
La3 -0.00083 -0.00149 0.00074
La4 -0.00324 -0.00857 -0.01621
Ce1 0.00033 -0.00012 0.00168
Ce2 0.00077 0.00063 0.00023
Pb1 0.00169 -0.00012 0.00132
Pb2 -0.01147 -0.03008 0.01351
Pb3 0.00053 -0.00124 0.00193
Pb4 -0.00139 -0.00172 0.00014
Pb5 0.00072 -0.00004 0.00192
Pb6 -0.00198 -0.00029 -0.00056

Br16 moved by 0.00322 0.00563 0.01352
Zn1 -0.00139 -0.00092 -0.00090
Zn2 0.00195 -0.00065 -0.00261
Zn3 -0.00226 -0.00331 -0.00308
Zn4 0.00200 -0.00080 0.00082
Zn5 -0.00293 -0.00076 0.00121
Zn6 0.00100 0.00178 0.00203
Br1 0.00020 -0.00058 0.00054
Br2 -0.00016 -0.00052 0.00141
Br3 0.00156 -0.00016 -0.00090
Br4 -0.00061 -0.00228 0.00219
Br5 0.00130 -0.00051 0.00049
Br6 0.00011 0.00129 -0.00059
Br7 -0.00002 0.00105 0.00036
Br8 -0.00073 0.00140 0.00236
Br9 -0.00022 0.00081 0.00211
Br10 -0.00178 0.00018 -0.00051
Br11 0.00028 -0.00108 0.00095
Br12 0.00220 -0.00242 -0.00025
Br13 -0.00071 -0.00083 0.00129
Br14 0.00184 0.00106 0.00176
Br15 0.00015 -0.00037 0.00040
Br16 -0.01117 -0.02670 -0.06219
Br17 0.00152 -0.00017 0.00203
Br18 -0.00068 0.00051 -0.00254
Br19 -0.00150 -0.00062 0.00717
Br20 -0.00096 0.00182 0.00027
Br21 -0.00065 0.00040 -0.00019
Br22 -0.00171 0.00398 0.00337
Br23 0.00132 0.00160 0.00023
Br24 -0.00131 0.00192 -0.00059
Br25 0.00113 0.00016 -0.00144
Br26 -0.00017 -0.00383 0.00010
Br27 -0.00310 0.00128 -0.00068
Br28 0.00122 0.00003 -0.00012
Br29 0.00567 0.00085 0.00136
Br30 0.00020 0.00080 0.00116
Br31 0.00197 -0.00475 -0.00011
Br32 0.00157 -0.00169 0.00620
Br33 0.00071 0.00054 -0.00162
Br34 -0.00053 0.00218 -0.00120
Br35 -0.00035 0.00024 -0.00029
Br36 0.00167 0.00073 0.00111
Br37 -0.00145 0.01176 0.00352
Br38 0.00054 0.00052 0.00094
Br39 -0.00171 0.00181 -0.00076
Br40 -0.00071 -0.00121 0.00024
Br41 -0.00026 0.00295 -0.00096
Br42 0.00013 0.00024 -0.00136
La1 0.00038 -0.00316 -0.00310
La2 -0.00166 0.00203 -0.00182
La3 0.00272 -0.00316 0.00065
La4 0.00313 0.01255 0.04100
Ce1 0.00040 -0.00286 0.00119
Ce2 0.00009 0.00322 0.00094
Pb1 -0.00040 -0.00236 0.00126
Pb2 0.00431 0.00819 -0.00256
Pb3 0.00080 -0.00191 0.00017
Pb4 -0.00270 0.00010 0.00068
Pb5 0.00105 -0.00143 0.00112
Pb6 -0.00128 0.00112 -0.00227

Br16 moved by -0.00322 -0.00563 -0.01352
Zn1 -0.00219 -0.00062 0.00026
Zn2 0.00199 -0.00076 0.00007
Zn3 0.00123 -0.00012 0.00134
Zn4 0.00156 0.00056 0.00208
Zn5 -0.00202 -0.00138 -0.00424
Zn6 0.00000 -0.00010 -0.00147
Br1 0.00060 -0.00030 -0.00029
Br2 0.00028 0.00088 -0.00089
Br3 0.00209 -0.00042 -0.00172
Br4 0.00128 0.00173 -0.00384
Br5 0.00134 -0.00072 -0.00031
Br6 0.00027 0.00093 -0.00153
Br7 0.00029 0.00086 -0.00037
Br8 -0.00094 0.00084 0.00053
Br9 -0.00069 0.00082 0.00110
Br10 0.00046 0.00179 0.00122
Br11 0.00032 -0.00205 -0.00090
Br12 0.00405 -0.00265 -0.00084
Br13 -0.00074 -0.00125 0.00002
Br14 0.00031 -0.00118 -0.00036
Br15 -0.00339 0.00148 -0.00015
Br16 0.01147 0.02721 0.06056
Br17 -0.00628 0.00016 -0.00268
Br18 0.00070 -0.00016 0.00043
Br19 -0.00053 0.00150 -0.00614
Br20 -0.00106 0.00057 -0.00067
Br21 -0.00099 0.00131 0.00005
Br22 0.00302 -0.00183 0.00278
Br23 0.00158 0.00189 -0.00033
Br24 0.00385 -0.00138 -0.00275
Br25 -0.00120 -0.00396 0.00093
Br26 0.00394 0.00127 -0.00098
Br27 -0.00343 0.00049 -0.00151
Br28 0.00136 0.00083 -0.00185
Br29 -0.00576 -0.00209 -0.00118
Br30 0.00018 0.00108 -0.00058
Br31 -0.00410 0.00465 -0.00221
Br32 -0.00194 0.00211 -0.00750
Br33 0.00093 0.00140 -0.00023
Br34 -0.00079 0.00224 0.00074
Br35 -0.00069 -0.00009 -0.00025
Br36 0.00209 0.00111 0.00088
Br37 0.00000 -0.01049 -0.00167
Br38 0.00014 0.00085 -0.00090
Br39 -0.00082 0.00030 -0.00048
Br40 -0.00107 -0.00062 -0.00055
Br41 0.00049 0.00249 -0.00091
Br42 0.00055 -0.00024 0.00087
La1 0.00200 -0.00040 0.00273
La2 -0.00054 0.00069 0.00383
La3 -0.00098 -0.00072 -0.00076
La4 -0.00501 -0.01064 -0.03723
Ce1 -0.00075 -0.00333 0.00022
Ce2 0.00160 0.00085 -0.00109
Pb1 0.00198 0.00095 -0.00022
Pb2 -0.00349 -0.00974 0.00161
Pb3 -0.00003 -0.00085 0.00399
Pb4 -0.00127 -0.00195 0.00043
Pb5 0.00148 -0.00212 0.00068
Pb6 -0.00274 -0.00166 0.00225

Br17 moved by 0.01500 -0.00002 0.00002
Zn1 -0.00199 -0.00081 -0.00023
Zn2 0.00120 -0.00142 -0.00034
Zn3 0.04054 -0.01010 -0.04323
Zn4 -0.00044 -0.00175 0.00102
Zn5 -0.00300 -0.00121 -0.00160
Zn6 0.00054 0.00079 -0.00005
Br1 0.00061 -0.00049 0.00011
Br2 0.00026 -0.00320 0.00503
Br3 0.00203 -0.00029 -0.00141
Br4 0.00061 0.00004 -0.00068
Br5 0.00136 -0.00051 0.00030
Br6 0.00016 0.00113 -0.00125
Br7 -0.00041 0.00072 0.00002
Br8 0.00041 0.00057 -0.00156
Br9 -0.00015 0.00062 0.00136
Br10 0.00063 0.00057 -0.00007
Br11 0.00096 -0.00126 0.00102
Br12 0.01454 -0.00546 -0.00251
Br13 -0.00065 -0.00110 0.00014
Br14 0.00106 -0.00008 0.00000
Br15 -0.00231 0.00316 0.00049
Br16 0.00360 0.00112 0.00388
Br17 -0.07508 0.02184 0.05040
Br18 -0.00070 -0.00108 -0.00377
Br19 0.00791 0.00307 -0.00142
Br20 0.00182 -0.00477 -0.00365
Br21 -0.00041 0.00088 -0.00003
Br22 0.00091 0.00133 0.00301
Br23 0.00160 0.00036 0.00090
Br24 0.00108 0.00032 -0.00187
Br25 0.00019 -0.00259 0.00064
Br26 0.00179 -0.00120 -0.00039
Br27 -0.00295 0.00077 -0.00124
Br28 0.00160 0.00035 -0.00079
Br29 0.00026 -0.00063 0.00002
Br30 0.00029 0.00111 -0.00010
Br31 -0.00089 -0.00015 -0.00119
Br32 -0.00042 -0.00018 -0.00048
Br33 0.00146 0.00117 -0.00147
Br34 -0.00056 0.00223 -0.00033
Br35 -0.00030 -0.00002 -0.00045
Br36 0.00188 0.00086 0.00093
Br37 -0.00103 0.00065 0.00104
Br38 0.00027 0.00000 -0.00023
Br39 -0.00133 0.00091 -0.00055
Br40 -0.00094 -0.00051 -0.00024
Br41 0.00140 0.00538 -0.00113
Br42 -0.00021 -0.00073 -0.00019
La1 0.00153 -0.00046 0.00201
La2 -0.00168 0.00129 0.00135
La3 0.00145 -0.00120 0.00073
La4 -0.00093 0.00064 -0.00018
Ce1 -0.00145 -0.00285 0.00042
Ce2 0.00602 -0.00209 -0.00239
Pb1 0.00045 -0.00057 0.00121
Pb2 -0.00232 -0.00243 -0.00291
Pb3 0.00036 -0.00162 0.00203
Pb4 -0.00233 -0.00120 0.00151
Pb5 0.00242 -0.00074 -0.00042
Pb6 -0.00072 0.00083 -0.00124

Br17 moved by -0.01500 0.00002 -0.00002
Zn1 -0.00160 -0.00073 -0.00041
Zn2 0.00275 0.00003 -0.00221
Zn3 -0.03991 0.00599 0.03891
Zn4 0.00399 0.00153 0.00188
Zn5 -0.00194 -0.00092 -0.00145
Zn6 0.00047 0.00088 0.00059
Br1 0.00020 -0.00039 0.00012
Br2 -0.00010 0.00358 -0.00455
Br3 0.00162 -0.00029 -0.00122
Br4 0.00009 -0.00052 -0.00107
Br5 0.00128 -0.00072 -0.00012
Br6 0.00022 0.00109 -0.00087
Br7 0.00068 0.00118 -0.00003
Br8 -0.00209 0.00166 0.00449
Br9 -0.00077 0.00101 0.00184
Br10 -0.00195 0.00141 0.00079
Br11 -0.00038 -0.00189 -0.00101
Br12 -0.00865 0.00053 0.00149
Br13 -0.00081 -0.00098 0.00118
Br14 0.00108 -0.00005 0.00139
Br15 -0.00099 -0.00202 -0.00025
Br16 -0.00299 -0.00011 -0.00270
Br17 0.06889 -0.02139 -0.04855
Br18 0.00072 0.00141 0.00166
Br19 -0.00981 -0.00219 0.00257
Br20 -0.00381 0.00708 0.00320
Br21 -0.00125 0.00084 -0.00011
Br22 0.00036 0.00085 0.00315
Br23 0.00131 0.00314 -0.00101
Br24 0.00150 0.00019 -0.00147
Br25 -0.00024 -0.00120 -0.00115
Br26 0.00201 -0.00133 -0.00049
Br27 -0.00359 0.00100 -0.00095
Br28 0.00099 0.00051 -0.00119
Br29 -0.00045 -0.00064 0.00015
Br30 0.00008 0.00077 0.00067
Br31 -0.00129 0.00012 -0.00112
Br32 0.00002 0.00064 -0.00094
Br33 0.00018 0.00076 -0.00036
Br34 -0.00076 0.00218 -0.00012
Br35 -0.00074 0.00017 -0.00009
Br36 0.00189 0.00098 0.00107
Br37 -0.00040 0.00039 0.00078
Br38 0.00041 0.00137 0.00025
Br39 -0.00120 0.00119 -0.00069
Br40 -0.00085 -0.00133 -0.00007
Br41 -0.00119 -0.00002 -0.00074
Br42 0.00090 0.00074 -0.00029
La1 0.00086 -0.00311 -0.00236
La2 -0.00049 0.00143 0.00072
La3 0.00029 -0.00266 -0.00087
La4 -0.00114 0.00081 0.00115
Ce1 0.00113 -0.00337 0.00098
Ce2 -0.00441 0.00631 0.00231
Pb1 0.00113 -0.00084 -0.00020
Pb2 0.00322 0.00092 0.00209
Pb3 0.00040 -0.00114 0.00216
Pb4 -0.00163 -0.00066 -0.00041
Pb5 0.00012 -0.00283 0.00222
Pb6 -0.00332 -0.00139 0.00126

Br17 moved by 0.00005 0.01500 -0.00002
Zn1 -0.00168 -0.00053 -0.00019
Zn2 0.00298 0.00039 -0.00182
Zn3 -0.00519 0.00165 0.00282
Zn4 -0.00023 0.00071 0.00240
Zn5 -0.00229 -0.00106 -0.00122
Zn6 0.00044 0.00086 0.00120
Br1 0.00013 -0.00017 0.00006
Br2 -0.00185 0.00447 -0.00638
Br3 0.00169 -0.00034 -0.00138
Br4 0.00024 -0.00007 -0.00107
Br5 0.00127 -0.00075 -0.00021
Br6 0.00022 0.00100 -0.00079
Br7 0.00054 0.00116 0.00001
Br8 -0.00212 0.00046 0.00415
Br9 -0.00070 0.00108 0.00182
Br10 -0.00326 0.00225 0.00163
Br11 0.00076 -0.00137 0.00039
Br12 0.00051 -0.00420 -0.00055
Br13 -0.00082 -0.00100 0.00117
Br14 0.00111 -0.00012 0.00147
Br15 0.00205 0.00623 -0.00023
Br16 0.00017 -0.00012 0.00062
Br17 0.01940 -0.05126 -0.00874
Br18 0.00007 0.00152 0.00386
Br19 -0.00087 -0.00056 0.00054
Br20 -0.00556 0.00972 0.00393
Br21 -0.00087 0.00127 -0.00016
Br22 0.00064 0.00099 0.00286
Br23 0.00107 0.00412 -0.00119
Br24 0.00138 0.00018 -0.00135
Br25 -0.00060 0.00027 -0.00176
Br26 0.00194 -0.00144 -0.00052
Br27 -0.00355 0.00079 -0.00093
Br28 0.00102 0.00074 -0.00106
Br29 -0.00025 -0.00067 0.00017
Br30 0.00009 0.00079 0.00051
Br31 -0.00109 -0.00006 -0.00119
Br32 0.00005 0.00067 -0.00085
Br33 0.00084 0.00099 -0.00111
Br34 -0.00068 0.00244 -0.00031
Br35 -0.00072 0.00019 -0.00004
Br36 0.00192 0.00101 0.00096
Br37 -0.00052 0.00045 0.00102
Br38 0.00043 0.00178 0.00021
Br39 -0.00130 0.00146 -0.00082
Br40 -0.00087 -0.00127 -0.00016
Br41 0.00290 0.00726 -0.00133
Br42 0.00099 0.00101 0.00000
La1 0.00096 -0.00313 -0.00315
La2 -0.00064 0.00093 0.00101
La3 0.00030 -0.00269 -0.00110
La4 -0.00111 0.00090 0.00049
Ce1 -0.00013 -0.00521 0.00117
Ce2 -0.00617 0.02611 0.00113
Pb1 0.00110 -0.00104 -0.00038
Pb2 -0.00012 0.00078 -0.00032
Pb3 0.00035 -0.00173 0.00143
Pb4 -0.00162 -0.00028 -0.00010
Pb5 0.00047 -0.00562 0.00172
Pb6 -0.00321 -0.00194 0.00167

Br17 moved by -0.00005 -0.01500 0.00002
Zn1 -0.00191 -0.00101 -0.00045
Zn2 0.00098 -0.00177 -0.00074
Zn3 0.00407 -0.00496 -0.00448
Zn4 0.00376 -0.00094 0.00052
Zn5 -0.00266 -0.00107 -0.00184
Zn6 0.00056 0.00080 -0.00067
Br1 0.00067 -0.00070 0.00018
Br2 0.00196 -0.00406 0.00677
Br3 0.00196 -0.00024 -0.00126
Br4 0.00046 -0.00042 -0.00069
Br5 0.00137 -0.00048 0.00039
Br6 0.00016 0.00121 -0.00132
Br7 -0.00027 0.00075 -0.00002
Br8 0.00042 0.00179 -0.00119
Br9 -0.00023 0.00055 0.00138
Br10 0.00186 -0.00024 -0.00087
Br11 -0.00016 -0.00175 -0.00036
Br12 0.00575 -0.00091 -0.00059
Br13 -0.00063 -0.00108 0.00016
Br14 0.00102 -0.00001 -0.00006
Br15 -0.00524 -0.00496 0.00047
Br16 0.00031 0.00111 0.00042
Br17 -0.02307 0.04967 0.00777
Br18 -0.00008 -0.00115 -0.00585
Br19 -0.00132 0.00135 0.00069
Br20 0.00362 -0.00741 -0.00439
Br21 -0.00080 0.00045 0.00001
Br22 0.00062 0.00120 0.00330
Br23 0.00183 -0.00059 0.00107
Br24 0.00121 0.00032 -0.00199
Br25 0.00058 -0.00411 0.00132
Br26 0.00186 -0.00108 -0.00037
Br27 -0.00299 0.00098 -0.00126
Br28 0.00157 0.00013 -0.00093
Br29 0.00006 -0.00060 0.00000
Br30 0.00029 0.00109 0.00006
Br31 -0.00109 0.00004 -0.00112
Br32 -0.00045 -0.00021 -0.00057
Br33 0.00081 0.00094 -0.00074
Br34 -0.00065 0.00197 -0.00014
Br35 -0.00033 -0.00004 -0.00049
Br36 0.00185 0.00084 0.00104
Br37 -0.00091 0.00058 0.00080
Br38 0.00025 -0.00040 -0.00019
Br39 -0.00122 0.00064 -0.00041
Br40 -0.00092 -0.00057 -0.00016
Br41 -0.00278 -0.00196 -0.00053
Br42 -0.00030 -0.00099 -0.00047
La1 0.00144 -0.00044 0.00280
La2 -0.00153 0.00179 0.00106
La3 0.00143 -0.00118 0.00095
La4 -0.00097 0.00055 0.00050
Ce1 -0.00014 -0.00103 0.00023
Ce2 0.00714 -0.02057 -0.00104
Pb1 0.00049 -0.00036 0.00137
Pb2 0.00099 -0.00222 -0.00047
Pb3 0.00041 -0.00105 0.00276
Pb4 -0.00233 -0.00156 0.00118
Pb5 0.00208 0.00202 0.00009
Pb6 -0.00083 0.00137 -0.00164

Br17 moved by 0.00322 0.00563 0.01352
Zn1 -0.00191 -0.00072 -0.00063
Zn2 0.00398 0.00075 -0.00224
Zn3 -0.03303 0.00517 0.03204
Zn4 0.00156 0.00097 0.00309
Zn5 -0.00223 -0.00084 -0.00133
Zn6 0.00055 0.00091 0.00036
Br1 0.00046 -0.00043 0.00017
Br2 0.00149 -0.00364 0.00146
Br3 0.00179 -0.00034 -0.00124
Br4 0.00031 -0.00012 -0.00131
Br5 0.00138 -0.00066 0.00010
Br6 0.00027 0.00112 -0.00063
Br7 0.00049 0.00116 -0.00007
Br8 -0.00363 0.00177 0.00984
Br9 -0.00071 0.00105 0.00189
Br10 -0.00199 0.00176 0.00106
Br11 0.00085 -0.00132 0.00021
Br12 0.00062 -0.00320 -0.00131
Br13 -0.00093 -0.00096 0.00152
Br14 0.00109 0.00008 0.00178
Br15 0.00025 0.00351 -0.00066
Br16 0.00316 0.00077 0.00298
Br17 0.03420 -0.02204 -0.05593
Br18 -0.00033 0.00381 0.00555
Br19 -0.00239 0.00013 0.00045
Br20 -0.00422 0.00637 0.00179
Br21 -0.00083 0.00105 -0.00017
Br22 0.00057 0.00091 0.00293
Br23 0.00127 0.00343 -0.00118
Br24 0.00133 0.00023 -0.00126
Br25 0.00020 -0.00227 -0.00013
Br26 0.00189 -0.00141 -0.00047
Br27 -0.00382 0.00109 -0.00098
Br28 0.00106 0.00066 -0.00124
Br29 -0.00012 -0.00056 0.00029
Br30 0.00005 0.00069 0.00082
Br31 -0.00113 -0.00011 -0.00106
Br32 -0.00007 0.00030 -0.00022
Br33 0.00036 0.00079 -0.00044
Br34 -0.00069 0.00222 -0.00018
Br35 -0.00084 0.00028 0.00006
Br36 0.00189 0.00098 0.00120
Br37 -0.00050 0.00056 0.00105
Br38 0.00032 0.00130 -0.00005
Br39 -0.00116 0.00120 -0.00060
Br40 -0.00110 -0.00140 -0.00015
Br41 0.00134 0.00486 -0.00131
Br42 0.00072 0.00060 -0.00031
La1 0.00147 -0.00386 -0.00203
La2 -0.00079 0.00132 0.00094
La3 0.00020 -0.00305 -0.00141
La4 -0.00122 0.00058 -0.00093
Ce1 0.00001 -0.00406 0.00127
Ce2 -0.00039 0.00594 0.00330
Pb1 0.00112 -0.00110 -0.00053
Pb2 0.00026 -0.00041 0.00069
Pb3 0.00035 -0.00173 0.00159
Pb4 -0.00156 -0.00027 -0.00065
Pb5 0.00062 -0.00386 0.00199
Pb6 -0.00190 0.00003 0.00023

Br17 moved by -0.00322 -0.00563 -0.01352
Zn1 -0.00168 -0.00082 -0.00001
Zn2 -0.00006 -0.00216 -0.00031
Zn3 0.03365 -0.00874 -0.03463
Zn4 0.00196 -0.00121 -0.00017
Zn5 -0.00271 -0.00129 -0.00172
Zn6 0.00045 0.00075 0.00019
Br1 0.00035 -0.00045 0.00007
Br2 -0.00138 0.00403 -0.00098
Br3 0.00186 -0.00024 -0.00139
Br4 0.00040 -0.00037 -0.00044
Br5 0.00126 -0.00058 0.00009
Br6 0.00012 0.00110 -0.00149
Br7 -0.00023 0.00075 0.00006
Br8 0.00199 0.00045 -0.00713
Br9 -0.00021 0.00058 0.00131
Br10 0.00069 0.00022 -0.00034
Br11 -0.00027 -0.00182 -0.00019
Br12 0.00569 -0.00191 0.00018
Br13 -0.00052 -0.00112 -0.00021
Br14 0.00104 -0.00022 -0.00040
Br15 -0.00352 -0.00239 0.00088
Br16 -0.00256 0.00024 -0.00187
Br17 -0.04043 0.02204 0.05617
Br18 0.00030 -0.00333 -0.00745
Br19 0.00024 0.00066 0.00077
Br20 0.00226 -0.00403 -0.00221
Br21 -0.00081 0.00066 0.00003
Br22 0.00070 0.00127 0.00323
Br23 0.00164 0.00007 0.00106
Br24 0.00125 0.00027 -0.00208
Br25 -0.00025 -0.00151 -0.00039
Br26 0.00191 -0.00111 -0.00041
Br27 -0.00271 0.00068 -0.00120
Br28 0.00153 0.00021 -0.00073
Br29 -0.00007 -0.00072 -0.00013
Br30 0.00032 0.00119 -0.00025
Br31 -0.00105 0.00008 -0.00125
Br32 -0.00034 0.00016 -0.00120
Br33 0.00128 0.00114 -0.00139
Br34 -0.00063 0.00219 -0.00026
Br35 -0.00020 -0.00013 -0.00060
Br36 0.00187 0.00086 0.00080
Br37 -0.00093 0.00048 0.00077
Br38 0.00036 0.00007 0.00007
Br39 -0.00136 0.00091 -0.00063
Br40 -0.00068 -0.00043 -0.00016
Br41 -0.00113 0.00057 -0.00055
Br42 -0.00004 -0.00060 -0.00018
La1 0.00092 0.00033 0.00168
La2 -0.00140 0.00139 0.00111
La3 0.00152 -0.00082 0.00127
La4 -0.00086 0.00087 0.00190
Ce1 -0.00039 -0.00215 0.00014
Ce2 0.00200 -0.00179 -0.00341
Pb1 0.00046 -0.00030 0.00155
Pb2 0.00059 -0.00107 -0.00149
Pb3 0.00042 -0.00103 0.00260
Pb4 -0.00240 -0.00159 0.00173
Pb5 0.00191 0.00030 -0.00018
Pb6 -0.00213 -0.00058 -0.00022

Br18 moved by 0.01500 -0.00002 0.00002
Zn1 -0.00166 -0.00128 -0.00077
Zn2 0.00194 -0.00079 -0.00142
Zn3 -0.00021 -0.00184 -0.00110
Zn4 0.00179 -0.00080 0.00104
Zn5 -0.00312 -0.00128 -0.00154
Zn6 0.00070 0.00052 0.00057
Br1 0.00025 -0.00058 0.00020
Br2 0.00022 0.00032 0.00218
Br3 0.00162 -0.00005 -0.00121
Br4 0.00051 -0.00015 -0.00092
Br5 0.00144 -0.00044 0.00041
Br6 0.00015 0.00127 0.00008
Br7 0.00021 0.00090 0.00011
Br8 -0.00085 0.00118 0.00156
Br9 -0.00017 0.00056 0.00107
Br10 0.00170 -0.00113 0.00138
Br11 0.00031 -0.00129 0.00053
Br12 0.00429 -0.00169 0.00018
Br13 -0.00070 -0.00082 0.00098
Br14 0.00130 -0.00010 0.00089
Br15 -0.00206 0.00080 -0.00091
Br16 0.00241 -0.00022 -0.00045
Br17 -0.00304 0.00008 -0.00051
Br18 -0.02362 -0.00249 -0.00959
Br19 -0.00111 0.00033 0.00047
Br20 -0.00103 0.00134 -0.00020
Br21 -0.00045 0.00086 -0.00017
Br22 0.00079 0.00118 0.00301
Br23 0.00145 0.00095 0.00018
Br24 0.00225 -0.00022 0.00386
Br25 -0.00003 -0.00186 -0.00050
Br26 0.00178 -0.00170 -0.00025
Br27 -0.00322 0.00087 -0.00112
Br28 0.00120 0.00024 -0.00068
Br29 0.00176 -0.00055 -0.00039
Br30 0.00117 0.00301 -0.00180
Br31 -0.00083 -0.00012 -0.00123
Br32 -0.00006 0.00007 -0.00039
Br33 0.00170 0.00197 -0.00098
Br34 -0.00060 0.00248 -0.00042
Br35 -0.00003 -0.00226 -0.00263
Br36 0.00160 0.00158 0.00123
Br37 0.00778 0.00318 0.00210
Br38 0.00046 0.00064 -0.00008
Br39 -0.00079 0.00182 -0.00082
Br40 -0.00080 -0.00079 -0.00020
Br41 0.00006 0.00274 -0.00094
Br42 -0.00105 0.00109 -0.00158
La1 0.00082 -0.00164 -0.00039
La2 -0.00091 0.00153 0.00202
La3 0.00395 -0.00264 -0.00083
La4 -0.00384 0.00226 -0.00070
Ce1 -0.00049 -0.00230 0.00047
Ce2 0.00627 -0.00005 0.00868
Pb1 -0.00086 -0.00106 0.00037
Pb2 -0.00111 -0.00091 0.00093
Pb3 0.00094 -0.00137 0.00094
Pb4 0.00052 0.00052 -0.00162
Pb5 0.00112 -0.00199 0.00147
Pb6 -0.00178 0.00011 -0.00059

Br18 moved by -0.01500 0.00002 -0.00002
Zn1 -0.00193 -0.00026 0.00013
Zn2 0.00200 -0.00062 -0.00112
Zn3 -0.00080 -0.00158 -0.00064
Zn4 0.00175 0.00057 0.00187
Zn5 -0.00183 -0.00085 -0.00152
Zn6 0.00031 0.00115 -0.00002
Br1 0.00056 -0.00029 0.00004
Br2 -0.00008 0.00005 -0.00165
Br3 0.00203 -0.00054 -0.00142
Br4 0.00020 -0.00033 -0.00083
Br5 0.00120 -0.00079 -0.00023
Br6 0.00024 0.00094 -0.00220
Br7 0.00006 0.00101 -0.00012
Br8 -0.00082 0.00106 0.00133
Br9 -0.00076 0.00107 0.00213
Br10 -0.00307 0.00317 -0.00069
Br11 0.00029 -0.00184 -0.00049
Br12 0.00197 -0.00340 -0.00132
Br13 -0.00075 -0.00126 0.00034
Br14 0.00083 -0.00004 0.00051
Br15 -0.00123 0.00032 0.00113
Br16 -0.00183 0.00119 0.00150
Br17 -0.00162 -0.00009 -0.00007
Br18 0.02334 0.00285 0.00732
Br19 -0.00098 0.00049 0.00074
Br20 -0.00099 0.00105 -0.00020
Br21 -0.00120 0.00086 0.00003
Br22 0.00048 0.00100 0.00315
Br23 0.00146 0.00254 -0.00028
Br24 0.00032 0.00073 -0.00715
Br25 -0.00002 -0.00192 -0.00001
Br26 0.00202 -0.00084 -0.00063
Br27 -0.00331 0.00090 -0.00107
Br28 0.00139 0.00062 -0.00130
Br29 -0.00200 -0.00074 0.00058
Br30 -0.00080 -0.00113 0.00237
Br31 -0.00135 0.00009 -0.00109
Br32 -0.00034 0.00038 -0.00103
Br33 -0.00006 -0.00005 -0.00087
Br34 -0.00072 0.00193 -0.00003
Br35 -0.00099 0.00242 0.00212
Br36 0.00216 0.00026 0.00076
Br37 -0.00895 -0.00202 -0.00022
Br38 0.00022 0.00073 0.00011
Br39 -0.00175 0.00027 -0.00042
Br40 -0.00099 -0.00104 -0.00011
Br41 0.00016 0.00269 -0.00094
Br42 0.00171 -0.00115 0.00112
La1 0.00157 -0.00191 0.00004
La2 -0.00127 0.00119 0.00004
La3 -0.00218 -0.00120 0.00073
La4 0.00175 -0.00079 0.00166
Ce1 0.00015 -0.00392 0.00094
Ce2 -0.00445 0.00410 -0.00887
Pb1 0.00242 -0.00036 0.00062
Pb2 0.00197 -0.00059 -0.00173
Pb3 -0.00017 -0.00140 0.00324
Pb4 -0.00448 -0.00245 0.00280
Pb5 0.00144 -0.00157 0.00032
Pb6 -0.00225 -0.00066 0.00061

Br18 moved by 0.00005 0.01500 -0.00002
Zn1 -0.00161 -0.00145 -0.00078
Zn2 0.00204 -0.00081 -0.00146
Zn3 0.00063 -0.00203 -0.00156
Zn4 0.00179 -0.00061 0.00108
Zn5 -0.00390 -0.00220 -0.00196
Zn6 0.00061 -0.00090 -0.00024
Br1 0.00002 -0.00045 -0.00003
Br2 0.00016 0.00007 -0.00196
Br3 0.00142 0.00015 -0.00132
Br4 0.00021 -0.00024 -0.00130
Br5 0.00137 -0.00041 -0.00001
Br6 0.00016 0.00115 0.00088
Br7 0.00015 0.00097 -0.00008
Br8 -0.00094 0.00118 0.00185
Br9 0.00019 0.00032 0.00026
Br10 -0.00199 0.00181 -0.00021
Br11 0.00028 -0.00154 0.00017
Br12 0.00355 -0.00269 0.00001
Br13 -0.00074 -0.00070 0.00105
Br14 0.00106 -0.00031 0.00094
Br15 -0.00077 0.00052 -0.00050
Br16 -0.00106 0.00047 0.00123
Br17 -0.00357 0.00133 0.00335
Br18 -0.00288 -0.03908 0.00770
Br19 -0.00115 0.00026 0.00053
Br20 -0.00107 0.00194 -0.00048
Br21 -0.00043 0.00088 -0.00014
Br22 0.00067 0.00137 0.00332
Br23 0.00134 0.00157 -0.00035
Br24 0.00110 -0.00165 -0.00256
Br25 0.00023 -0.00121 -0.00007
Br26 0.00130 0.00009 -0.00067
Br27 -0.00334 0.00077 -0.00099
Br28 0.00115 0.00044 -0.00124
Br29 0.00138 -0.00133 0.00030
Br30 0.00173 0.00478 -0.00388
Br31 -0.00081 0.00017 -0.00116
Br32 -0.00012 0.00024 -0.00097
Br33 0.00326 0.00335 -0.00069
Br34 -0.00059 0.00315 -0.00016
Br35 -0.00369 0.00125 0.00295
Br36 0.00173 0.00193 0.00134
Br37 0.00297 0.00005 0.00120
Br38 0.00069 0.00066 -0.00050
Br39 -0.00020 0.00251 -0.00092
Br40 -0.00067 -0.00072 -0.00030
Br41 -0.00002 0.00317 -0.00092
Br42 0.00172 0.01346 -0.00627
La1 0.00078 -0.00143 0.00008
La2 -0.00079 0.00142 0.00364
La3 0.00261 0.00793 0.00177
La4 -0.00063 0.00162 0.00108
Ce1 -0.00003 -0.00395 0.00120
Ce2 -0.00187 0.00993 -0.00951
Pb1 0.00119 -0.00085 0.00026
Pb2 -0.00004 0.00073 -0.00034
Pb3 0.00066 -0.00074 0.00203
Pb4 -0.00264 -0.00226 0.00133
Pb5 -0.00043 -0.00325 0.00333
Pb6 -0.00217 -0.00083 0.00064

Br18 moved by -0.00005 -0.01500 0.00002
Zn1 -0.00198 -0.00009 0.00014
Zn2 0.00189 -0.00060 -0.00109
Zn3 -0.00165 -0.00140 -0.00019
Zn4 0.00176 0.00037 0.00183
Zn5 -0.00103 0.00007 -0.00109
Zn6 0.00039 0.00257 0.00079
Br1 0.00080 -0.00043 0.00027
Br2 -0.00002 0.00030 0.00251
Br3 0.00224 -0.00073 -0.00130
Br4 0.00050 -0.00025 -0.00044
Br5 0.00127 -0.00083 0.00020
Br6 0.00022 0.00107 -0.00297
Br7 0.00011 0.00093 0.00007
Br8 -0.00073 0.00105 0.00104
Br9 -0.00112 0.00132 0.00296
Br10 0.00068 0.00016 0.00093
Br11 0.00032 -0.00159 -0.00013
Br12 0.00274 -0.00237 -0.00112
Br13 -0.00071 -0.00138 0.00026
Br14 0.00107 0.00018 0.00045
Br15 -0.00255 0.00058 0.00075
Br16 0.00158 0.00054 -0.00017
Br17 -0.00107 -0.00135 -0.00401
Br18 0.00274 0.03873 -0.01012
Br19 -0.00093 0.00057 0.00069
Br20 -0.00095 0.00045 0.00007
Br21 -0.00121 0.00083 0.00000
Br22 0.00060 0.00082 0.00284
Br23 0.00156 0.00190 0.00025
Br24 0.00147 0.00216 -0.00082
Br25 -0.00028 -0.00257 -0.00045
Br26 0.00252 -0.00264 -0.00020
Br27 -0.00320 0.00100 -0.00120
Br28 0.00144 0.00042 -0.00073
Br29 -0.00157 0.00007 -0.00014
Br30 -0.00136 -0.00294 0.00448
Br31 -0.00137 -0.00019 -0.00116
Br32 -0.00029 0.00022 -0.00045
Br33 -0.00169 -0.00150 -0.00116
Br34 -0.00074 0.00125 -0.00029
Br35 0.00261 -0.00110 -0.00345
Br36 0.00204 -0.00009 0.00065
Br37 -0.00439 0.00097 0.00061
Br38 -0.00001 0.00071 0.00053
Br39 -0.00232 -0.00039 -0.00032
Br40 -0.00113 -0.00111 -0.00001
Br41 0.00024 0.00225 -0.00096
Br42 -0.00101 -0.01303 0.00562
La1 0.00162 -0.00212 -0.00043
La2 -0.00140 0.00130 -0.00161
La3 -0.00060 -0.01122 -0.00144
La4 -0.00145 -0.00018 -0.00010
Ce1 -0.00031 -0.00225 0.00020
Ce2 0.00353 -0.00597 0.00924
Pb1 0.00038 -0.00055 0.00076
Pb2 0.00090 -0.00223 -0.00047
Pb3 0.00010 -0.00202 0.00215
Pb4 -0.00137 0.00038 -0.00014
Pb5 0.00295 -0.00031 -0.00150
Pb6 -0.00186 0.00028 -0.00064

Br18 moved by 0.00322 0.00563 0.01352
Zn1 -0.00211 -0.00179 -0.00128
Zn2 0.00261 -0.00069 -0.00236
Zn3 0.00187 -0.00254 -0.00310
Zn4 0.00132 -0.00179 0.00045
Zn5 -0.00296 -0.00120 -0.00076
Zn6 0.00067 0.00021 0.00162
Br1 0.00088 -0.00072 0.00056
Br2 -0.00028 0.00041 0.00686
Br3 0.00184 -0.00020 -0.00080
Br4 0.00061 -0.00044 -0.00018
Br5 0.00174 -0.00012 0.00103
Br6 0.00015 0.00139 0.00129
Br7 0.00039 0.00076 0.00048
Br8 -0.00127 0.00133 0.00272
Br9 -0.00082 0.00095 0.00257
Br10 0.00203 -0.00114 -0.00053
Br11 0.00040 -0.00079 0.00149
Br12 0.00555 -0.00032 0.00052
Br13 -0.00100 -0.00085 0.00122
Br14 0.00132 -0.00010 0.00108
Br15 -0.00496 -0.00087 0.00123
Br16 0.00020 0.00061 -0.00100
Br17 -0.00537 0.00484 0.00619
Br18 -0.01356 -0.00758 -0.05755
Br19 -0.00136 0.00041 0.00070
Br20 -0.00131 0.00205 0.00035
Br21 -0.00066 0.00075 -0.00027
Br22 0.00085 0.00145 0.00268
Br23 0.00178 -0.00132 0.00094
Br24 0.00531 -0.00110 0.00936
Br25 -0.00004 -0.00209 -0.00134
Br26 0.00217 -0.00177 -0.00069
Br27 -0.00361 0.00098 -0.00073
Br28 0.00123 0.00003 0.00015
Br29 -0.00027 -0.00044 -0.00043
Br30 -0.00098 -0.00176 0.00363
Br31 -0.00075 -0.00014 -0.00157
Br32 -0.00019 -0.00019 0.00015
Br33 0.00184 0.00170 -0.00208
Br34 -0.00052 0.00257 -0.00096
Br35 -0.00590 0.00356 0.00392
Br36 0.00163 0.00213 0.00117
Br37 0.00468 0.00108 0.00002
Br38 0.00011 0.00055 0.00048
Br39 0.00019 0.00310 -0.00130
Br40 -0.00126 -0.00095 0.00025
Br41 0.00030 0.00273 -0.00102
Br42 -0.00050 0.00068 -0.00495
La1 0.00158 -0.00201 -0.00196
La2 -0.00122 0.00142 -0.00186
La3 0.00189 0.00100 0.00681
La4 -0.00338 0.00265 0.00142
Ce1 -0.00127 -0.00192 0.00074
Ce2 0.00842 -0.00231 0.01881
Pb1 0.00160 -0.00153 0.00235
Pb2 0.00034 -0.00083 0.00150
Pb3 0.00086 -0.00172 -0.00110
Pb4 -0.00077 0.00139 0.00391
Pb5 0.00129 -0.00101 0.00207
Pb6 -0.00135 0.00151 -0.00291

Br18 moved by -0.00322 -0.00563 -0.01352
Zn1 -0.00147 0.00024 0.00065
Zn2 0.00131 -0.00072 -0.00018
Zn3 -0.00293 -0.00088 0.00138
Zn4 0.00223 0.00158 0.00245
Zn5 -0.00201 -0.00094 -0.00232
Zn6 0.00034 0.00142 -0.00108
Br1 -0.00008 -0.00016 -0.00033
Br2 0.00043 -0.00004 -0.00643
Br3 0.00181 -0.00038 -0.00184
Br4 0.00008 -0.00004 -0.00157
Br5 0.00090 -0.00111 -0.00086
Br6 0.00023 0.00083 -0.00340
Br7 -0.00012 0.00114 -0.00049
Br8 -0.00040 0.00090 0.00015
Br9 -0.00010 0.00067 0.00061
Br10 -0.00340 0.00314 0.00128
Br11 0.00020 -0.00234 -0.00145
Br12 0.00069 -0.00478 -0.00167
Br13 -0.00045 -0.00123 0.00008
Br14 0.00081 -0.00004 0.00030
Br15 0.00171 0.00199 -0.00098
Br16 0.00028 0.00040 0.00209
Br17 0.00078 -0.00499 -0.00700
Br18 0.01364 0.00684 0.05604
Br19 -0.00072 0.00041 0.00052
Br20 -0.00070 0.00033 -0.00076
Br21 -0.00101 0.00097 0.00013
Br22 0.00041 0.00074 0.00349
Br23 0.00109 0.00489 -0.00106
Br24 -0.00259 0.00157 -0.01237
Br25 -0.00001 -0.00169 0.00084
Br26 0.00161 -0.00073 -0.00019
Br27 -0.00293 0.00078 -0.00146
Br28 0.00136 0.00082 -0.00215
Br29 0.00012 -0.00084 0.00059
Br30 0.00137 0.00368 -0.00311
Br31 -0.00142 0.00012 -0.00074
Br32 -0.00021 0.00065 -0.00159
Br33 -0.00017 0.00024 0.00024
Br34 -0.00080 0.00185 0.00051
Br35 0.00475 -0.00334 -0.00437
Br36 0.00213 -0.00027 0.00083
Br37 -0.00609 -0.00005 0.00178
Br38 0.00057 0.00082 -0.00046
Br39 -0.00269 -0.00097 0.00005
Br40 -0.00053 -0.00088 -0.00056
Br41 -0.00009 0.00270 -0.00084
Br42 0.00116 -0.00074 0.00450
La1 0.00079 -0.00153 0.00162
La2 -0.00095 0.00129 0.00396
La3 0.00015 -0.00408 -0.00637
La4 0.00132 -0.00120 -0.00041
Ce1 0.00104 -0.00432 0.00063
Ce2 -0.00718 0.00687 -0.02036
Pb1 -0.00001 0.00014 -0.00132
Pb2 0.00052 -0.00064 -0.00236
Pb3 -0.00008 -0.00104 0.00528
Pb4 -0.00330 -0.00340 -0.00263
Pb5 0.00127 -0.00256 -0.00029
Pb6 -0.00269 -0.00210 0.00296

Br19 moved by 0.01500 -0.00002 0.00002
Zn1 -0.00232 -0.00046 -0.00013
Zn2 0.00379 0.00026 -0.00206
Zn3 0.06334 0.02258 -0.00119
Zn4 0.00005 0.00071 0.00159
Zn5 -0.00275 -0.00114 -0.00188
Zn6 0.00060 0.00079 0.00060
Br1 0.00058 -0.00040 0.00012
Br2 0.00009 -0.00011 0.00024
Br3 0.00248 -0.00028 -0.00200
Br4 0.00126 0.00229 -0.00096
Br5 0.00153 -0.00060 0.00016
Br6 0.00036 0.00108 -0.00083
Br7 0.00070 0.00105 0.00002
Br8 0.00239 0.00371 0.00637
Br9 -0.00073 0.00102 0.00172
Br10 0.00045 0.00146 0.00032
Br11 0.00253 -0.00289 -0.00133
Br12 0.00853 -0.00214 0.00133
Br13 -0.00082 -0.00095 0.00119
Br14 0.00116 -0.00007 0.00169
Br15 -0.00128 -0.00215 -0.00163
Br16 -0.00038 -0.00043 0.00053
Br17 0.00645 0.00017 -0.00390
Br18 -0.00006 0.00006 -0.00133
Br19 -0.09001 -0.03207 0.00007
Br20 0.00110 0.00927 0.00015
Br21 -0.00143 0.00140 -0.00025
Br22 0.00108 0.00073 0.00341
Br23 0.00185 0.00166 -0.00014
Br24 0.00116 0.00022 -0.00150
Br25 -0.00008 -0.00196 -0.00061
Br26 0.00183 -0.00142 -0.00043
Br27 -0.00408 0.00091 -0.00102
Br28 0.00123 0.00082 -0.00136
Br29 0.00006 -0.00067 0.00026
Br30 0.00012 0.00093 0.00028
Br31 -0.00105 -0.00007 -0.00108
Br32 -0.00008 0.00028 -0.00029
Br33 0.00103 0.00096 -0.00082
Br34 -0.00062 0.00215 -0.00001
Br35 -0.00049 0.00002 -0.00016
Br36 0.00190 0.00091 0.00091
Br37 -0.00208 0.00106 0.00368
Br38 0.00008 0.00141 0.00028
Br39 -0.00136 0.00126 -0.00065
Br40 -0.00081 -0.00329 0.00197
Br41 0.00056 0.00289 -0.00099
Br42 0.00063 0.00027 -0.00094
La1 0.00163 -0.00331 -0.00214
La2 -0.00003 0.00083 0.00211
La3 0.00184 -0.00234 -0.00037
La4 -0.00124 0.00124 -0.00082
Ce1 -0.00086 -0.00399 0.00068
Ce2 -0.00172 0.00415 0.00087
Pb1 0.00061 -0.00103 -0.00040
Pb2 0.00441 -0.00188 -0.00444
Pb3 0.00020 -0.00117 0.00239
Pb4 -0.00212 -0.00085 0.00041
Pb5 0.00110 -0.00280 0.00246
Pb6 -0.00231 -0.00012 -0.00011

Br19 moved by -0.01500 0.00002 -0.00002
Zn1 -0.00128 -0.00107 -0.00050
Zn2 0.00015 -0.00168 -0.00048
Zn3 -0.06878 -0.02853 -0.00074
Zn4 0.00350 -0.00092 0.00133
Zn5 -0.00219 -0.00099 -0.00118
Zn6 0.00040 0.00087 -0.00005
Br1 0.00023 -0.00048 0.00012
Br2 0.00005 0.00048 0.00026
Br3 0.00119 -0.00030 -0.00065
Br4 -0.00055 -0.00273 -0.00078
Br5 0.00111 -0.00064 0.00003
Br6 0.00002 0.00113 -0.00129
Br7 -0.00042 0.00085 -0.00003
Br8 -0.00414 -0.00152 -0.00358
Br9 -0.00020 0.00061 0.00148
Br10 -0.00181 0.00051 0.00041
Br11 -0.00184 -0.00030 0.00132
Br12 -0.00211 -0.00291 -0.00235
Br13 -0.00063 -0.00113 0.00013
Br14 0.00097 -0.00007 -0.00030
Br15 -0.00203 0.00331 0.00189
Br16 0.00090 0.00143 0.00051
Br17 -0.01127 -0.00022 0.00340
Br18 0.00007 0.00029 -0.00075
Br19 0.09230 0.03560 0.00144
Br20 -0.00312 -0.00693 -0.00056
Br21 -0.00022 0.00031 0.00011
Br22 0.00019 0.00145 0.00276
Br23 0.00105 0.00184 0.00004
Br24 0.00143 0.00029 -0.00185
Br25 0.00002 -0.00183 0.00010
Br26 0.00198 -0.00110 -0.00045
Br27 -0.00246 0.00086 -0.00115
Br28 0.00136 0.00004 -0.00062
Br29 -0.00026 -0.00060 -0.00009
Br30 0.00025 0.00095 0.00028
Br31 -0.00113 0.00004 -0.00124
Br32 -0.00033 0.00018 -0.00114
Br33 0.00061 0.00097 -0.00102
Br34 -0.00070 0.00226 -0.00043
Br35 -0.00055 0.00013 -0.00038
Br36 0.00187 0.00093 0.00108
Br37 0.00067 -0.00003 -0.00188
Br38 0.00060 -0.00004 -0.00025
Br39 -0.00117 0.00084 -0.00058
Br40 -0.00096 0.00148 -0.00229
Br41 -0.00034 0.00254 -0.00088
Br42 0.00005 -0.00026 0.00046
La1 0.00076 -0.00023 0.00178
La2 -0.00214 0.00188 -0.00005
La3 -0.00012 -0.00153 0.00025
La4 -0.00083 0.00021 0.00181
Ce1 0.00054 -0.00222 0.00070
Ce2 0.00340 -0.00013 -0.00101
Pb1 0.00098 -0.00037 0.00142
Pb2 -0.00351 0.00030 0.00352
Pb3 0.00056 -0.00158 0.00181
Pb4 -0.00184 -0.00101 0.00068
Pb5 0.00145 -0.00077 -0.00066
Pb6 -0.00173 -0.00044 0.00013

Br19 moved by 0.00005 0.01500 -0.00002
Zn1 -0.00184 -0.00062 -0.00052
Zn2 0.00238 0.00072 -0.00297
Zn3 0.02478 0.00879 -0.00040
Zn4 0.00188 0.00062 0.00190
Zn5 -0.00237 -0.00107 -0.00105
Zn6 0.00069 0.00076 0.00054
Br1 0.00042 -0.00035 0.00010
Br2 0.00004 0.00002 -0.00014
Br3 0.00203 -0.00027 -0.00157
Br4 0.00141 0.00227 -0.00126
Br5 0.00131 -0.00067 0.00013
Br6 0.00028 0.00109 -0.00066
Br7 0.00075 0.00111 0.00010
Br8 0.00111 0.00185 0.00403
Br9 -0.00078 0.00124 0.00180
Br10 0.00148 0.00234 0.00036
Br11 -0.00060 -0.00138 0.00012
Br12 0.00455 -0.00337 -0.00049
Br13 -0.00076 -0.00094 0.00133
Br14 0.00131 -0.00019 0.00190
Br15 -0.00596 0.00436 0.00144
Br16 -0.00028 -0.00099 0.00007
Br17 0.00037 -0.00097 -0.00085
Br18 -0.00008 0.00002 -0.00096
Br19 -0.03480 -0.05212 -0.02229
Br20 0.00402 0.01609 0.00020
Br21 -0.00136 0.00173 -0.00039
Br22 0.00026 0.00158 0.00248
Br23 0.00151 0.00200 -0.00026
Br24 0.00111 0.00018 -0.00130
Br25 -0.00010 -0.00182 -0.00043
Br26 0.00183 -0.00141 -0.00043
Br27 -0.00353 0.00312 0.00273
Br28 0.00117 0.00076 -0.00139
Br29 0.00008 -0.00074 0.00031
Br30 0.00017 0.00092 0.00041
Br31 -0.00099 -0.00015 -0.00117
Br32 -0.00003 0.00044 -0.00029
Br33 0.00085 0.00092 -0.00092
Br34 -0.00075 0.00257 -0.00024
Br35 -0.00057 0.00000 0.00000
Br36 0.00185 0.00096 0.00110
Br37 -0.00266 0.00122 0.00473
Br38 0.00004 0.00183 0.00038
Br39 -0.00137 0.00134 -0.00063
Br40 -0.00281 0.00139 -0.00363
Br41 0.00023 0.00297 -0.00100
Br42 0.00078 0.00075 -0.00082
La1 0.00074 -0.00345 -0.00319
La2 -0.00063 0.00092 0.00163
La3 0.00212 -0.00253 -0.00092
La4 -0.00120 0.00161 -0.00084
Ce1 -0.00033 -0.00489 0.00116
Ce2 0.00103 0.00398 0.00047
Pb1 0.00043 -0.00128 -0.00077
Pb2 0.00390 0.01473 0.01675
Pb3 0.00034 -0.00158 0.00186
Pb4 -0.00204 -0.00070 0.00016
Pb5 0.00060 -0.00519 0.00339
Pb6 -0.00202 -0.00052 0.00022

Br19 moved by -0.00005 -0.01500 0.00002
Zn1 -0.00175 -0.00091 -0.00012
Zn2 0.00156 -0.00213 0.00040
Zn3 -0.02670 -0.01224 -0.00138
Zn4 0.00167 -0.00084 0.00102
Zn5 -0.00258 -0.00106 -0.00201
Zn6 0.00032 0.00091 0.00001
Br1 0.00039 -0.00053 0.00014
Br2 0.00011 0.00034 0.00064
Br3 0.00162 -0.00031 -0.00106
Br4 -0.00066 -0.00266 -0.00048
Br5 0.00132 -0.00057 0.00005
Br6 0.00010 0.00113 -0.00145
Br7 -0.00049 0.00080 -0.00011
Br8 -0.00279 0.00041 -0.00113
Br9 -0.00014 0.00038 0.00140
Br10 -0.00280 -0.00035 0.00036
Br11 0.00121 -0.00175 -0.00008
Br12 0.00175 -0.00172 -0.00063
Br13 -0.00070 -0.00114 -0.00001
Br14 0.00082 0.00005 -0.00050
Br15 0.00257 -0.00317 -0.00115
Br16 0.00078 0.00198 0.00097
Br17 -0.00495 0.00095 0.00021
Br18 0.00008 0.00033 -0.00113
Br19 0.03354 0.05269 0.02291
Br20 -0.00618 -0.01402 -0.00061
Br21 -0.00029 -0.00001 0.00024
Br22 0.00102 0.00059 0.00370
Br23 0.00139 0.00149 0.00015
Br24 0.00147 0.00032 -0.00204
Br25 0.00005 -0.00196 -0.00007
Br26 0.00197 -0.00112 -0.00045
Br27 -0.00301 -0.00138 -0.00500
Br28 0.00142 0.00011 -0.00060
Br29 -0.00027 -0.00054 -0.00014
Br30 0.00020 0.00096 0.00016
Br31 -0.00119 0.00012 -0.00115
Br32 -0.00038 0.00001 -0.00113
Br33 0.00080 0.00102 -0.00093
Br34 -0.00058 0.00185 -0.00020
Br35 -0.00047 0.00015 -0.00053
Br36 0.00192 0.00088 0.00089
Br37 0.00122 -0.00018 -0.00287
Br38 0.00064 -0.00047 -0.00036
Br39 -0.00116 0.00077 -0.00060
Br40 0.00098 -0.00321 0.00324
Br41 -0.00002 0.00246 -0.00087
Br42 -0.00010 -0.00075 0.00036
La1 0.00166 -0.00011 0.00285
La2 -0.00154 0.00182 0.00043
La3 -0.00037 -0.00134 0.00078
La4 -0.00088 -0.00015 0.00180
Ce1 0.00000 -0.00134 0.00024
Ce2 0.00065 0.00013 -0.00061
Pb1 0.00116 -0.00013 0.00177
Pb2 -0.00286 -0.01582 -0.01677
Pb3 0.00042 -0.00120 0.00233
Pb4 -0.00192 -0.00115 0.00094
Pb5 0.00195 0.00162 -0.00161
Pb6 -0.00202 -0.00003 -0.00020

Br19 moved by 0.00322 0.00563 0.01352
Zn1 -0.00193 -0.00077 -0.00086
Zn2 0.00306 0.00064 -0.00465
Zn3 0.01763 0.00487 0.00170
Zn4 0.00167 0.00057 0.00266
Zn5 -0.00263 -0.00103 -0.00129
Zn6 0.00084 0.00095 0.00035
Br1 0.00057 -0.00046 0.00020
Br2 0.00009 0.00000 -0.00057
Br3 0.00154 -0.00044 -0.00089
Br4 0.00090 0.00144 -0.00231
Br5 0.00145 -0.00063 0.00022
Br6 0.00037 0.00118 -0.00033
Br7 0.00077 0.00128 0.00002
Br8 0.00376 0.00392 0.00789
Br9 -0.00088 0.00142 0.00193
Br10 0.00258 0.00290 0.00035
Br11 -0.00025 -0.00141 -0.00031
Br12 0.00636 -0.00294 0.00027
Br13 -0.00079 -0.00070 0.00214
Br14 0.00141 -0.00007 0.00261
Br15 -0.00506 0.00281 0.00002
Br16 -0.00074 -0.00030 0.00727
Br17 -0.00118 -0.00040 -0.00101
Br18 -0.00017 0.00002 -0.00093
Br19 -0.03374 -0.04763 -0.05632
Br20 0.00211 0.01129 -0.00149
Br21 -0.00148 0.00213 -0.00058
Br22 0.00080 0.00091 0.00298
Br23 0.00161 0.00194 -0.00055
Br24 0.00086 0.00028 -0.00098
Br25 -0.00013 -0.00189 -0.00053
Br26 0.00163 -0.00164 -0.00030
Br27 -0.00384 0.00586 0.00561
Br28 0.00113 0.00084 -0.00168
Br29 0.00046 -0.00068 0.00047
Br30 0.00002 0.00074 0.00085
Br31 -0.00085 -0.00035 -0.00107
Br32 0.00018 0.00022 0.00044
Br33 0.00094 0.00098 -0.00080
Br34 -0.00070 0.00243 -0.00007
Br35 -0.00061 -0.00003 0.00020
Br36 0.00181 0.00096 0.00137
Br37 -0.00351 0.00169 0.00650
Br38 0.00017 0.00147 0.00004
Br39 -0.00142 0.00143 -0.00057
Br40 0.00050 -0.00540 0.00287
Br41 0.00032 0.00300 -0.00109
Br42 0.00087 0.00072 -0.00093
La1 0.00062 -0.00495 -0.00289
La2 0.00045 0.00166 0.00193
La3 0.00281 -0.00296 -0.00163
La4 -0.00169 0.00160 -0.00317
Ce1 -0.00068 -0.00495 0.00199
Ce2 0.00030 0.00363 0.00137
Pb1 0.00021 -0.00176 -0.00175
Pb2 0.00507 0.02256 0.02986
Pb3 0.00048 -0.00186 0.00178
Pb4 -0.00200 -0.00045 -0.00045
Pb5 0.00096 -0.00467 0.00367
Pb6 -0.00304 0.00005 0.00045

Br19 moved by -0.00322 -0.00563 -0.01352
Zn1 -0.00166 -0.00077 0.00021
Zn2 0.00087 -0.00204 0.00210
Zn3 -0.01937 -0.00856 -0.00319
Zn4 0.00189 -0.00080 0.00027
Zn5 -0.00232 -0.00110 -0.00175
Zn6 0.00016 0.00071 0.00020
Br1 0.00024 -0.00041 0.00004
Br2 0.00005 0.00036 0.00108
Br3 0.00212 -0.00014 -0.00174
Br4 -0.00019 -0.00190 0.00054
Br5 0.00118 -0.00060 -0.00004
Br6 0.00001 0.00104 -0.00178
Br7 -0.00050 0.00062 -0.00002
Br8 -0.00553 -0.00172 -0.00509
Br9 -0.00004 0.00020 0.00127
Br10 -0.00386 -0.00089 0.00037
Br11 0.00084 -0.00171 0.00036
Br12 0.00002 -0.00215 -0.00135
Br13 -0.00066 -0.00138 -0.00082
Br14 0.00073 -0.00007 -0.00121
Br15 0.00174 -0.00169 0.00022
Br16 0.00121 0.00128 -0.00605
Br17 -0.00335 0.00036 0.00035
Br18 0.00016 0.00032 -0.00117
Br19 0.03199 0.04710 0.05552
Br20 -0.00412 -0.00889 0.00114
Br21 -0.00018 -0.00039 0.00043
Br22 0.00046 0.00128 0.00317
Br23 0.00129 0.00156 0.00045
Br24 0.00172 0.00023 -0.00236
Br25 0.00007 -0.00189 0.00002
Br26 0.00216 -0.00089 -0.00058
Br27 -0.00267 -0.00430 -0.00808
Br28 0.00146 0.00003 -0.00030
Br29 -0.00064 -0.00060 -0.00030
Br30 0.00035 0.00113 -0.00028
Br31 -0.00132 0.00032 -0.00125
Br32 -0.00059 0.00023 -0.00186
Br33 0.00071 0.00095 -0.00105
Br34 -0.00062 0.00200 -0.00038
Br35 -0.00043 0.00018 -0.00074
Br36 0.00196 0.00088 0.00063
Br37 0.00204 -0.00064 -0.00460
Br38 0.00051 -0.00009 -0.00001
Br39 -0.00112 0.00068 -0.00067
Br40 -0.00231 0.00365 -0.00320
Br41 -0.00009 0.00244 -0.00079
Br42 -0.00019 -0.00071 0.00044
La1 0.00178 0.00141 0.00250
La2 -0.00263 0.00106 0.00013
La3 -0.00105 -0.00092 0.00149
La4 -0.00039 -0.00014 0.00412
Ce1 0.00034 -0.00130 -0.00058
Ce2 0.00136 0.00049 -0.00150
Pb1 0.00136 0.00034 0.00275
Pb2 -0.00391 -0.02235 -0.02873
Pb3 0.00028 -0.00091 0.00239
Pb4 -0.00197 -0.00139 0.00154
Pb5 0.00159 0.00109 -0.00186
Pb6 -0.00098 -0.00060 -0.00044

Br20 moved by 0.01500 -0.00002 0.00002
Zn1 -0.00196 -0.00069 -0.00026
Zn2 0.00353 -0.00077 -0.00136
Zn3 0.00474 -0.01724 -0.00077
Zn4 0.00109 -0.00021 0.00156
Zn5 -0.00264 -0.00101 -0.00210
Zn6 0.00047 0.00091 0.00027
Br1 0.00069 -0.00028 0.00001
Br2 0.00007 0.00005 0.00045
Br3 0.00193 -0.00031 -0.00137
Br4 0.00042 -0.00017 -0.00076
Br5 0.00136 -0.00070 0.00008
Br6 0.00024 0.00108 -0.00105
Br7 0.00442 0.00189 0.00304
Br8 -0.00061 -0.00245 0.00620
Br9 -0.00048 0.00099 0.00153
Br10 -0.00043 0.00095 0.00034
Br11 0.00031 -0.00163 -0.00005
Br12 0.00348 -0.00249 -0.00056
Br13 -0.00091 -0.00100 0.00059
Br14 0.00115 -0.00001 0.00056
Br15 -0.00198 0.00080 0.00017
Br16 0.00021 0.00042 0.00064
Br17 0.00049 -0.00461 -0.00263
Br18 -0.00002 0.00011 -0.00135
Br19 0.00105 0.00549 0.00143
Br20 -0.02643 0.01227 -0.00409
Br21 -0.00179 0.00076 -0.00005
Br22 0.00274 0.00132 0.00500
Br23 0.00149 0.00151 0.00004
Br24 0.00128 0.00029 -0.00166
Br25 0.00011 -0.00180 -0.00109
Br26 0.00190 -0.00126 -0.00042
Br27 -0.00286 0.00234 -0.00341
Br28 0.00474 -0.00143 -0.00153
Br29 -0.00008 -0.00062 0.00009
Br30 0.00021 0.00097 0.00017
Br31 -0.00112 0.00002 -0.00108
Br32 -0.00024 0.00020 -0.00072
Br33 0.00099 0.00106 -0.00080
Br34 -0.00061 0.00202 -0.00011
Br35 -0.00038 0.00007 -0.00039
Br36 0.00188 0.00088 0.00099
Br37 -0.00086 0.00057 0.00105
Br38 -0.00042 -0.00075 -0.00088
Br39 -0.00133 0.00105 -0.00065
Br40 -0.00108 -0.00122 -0.00027
Br41 0.00070 0.00287 -0.00101
Br42 0.00081 0.00040 -0.00111
La1 0.00421 -0.00078 0.00627
La2 -0.00145 0.00169 0.00158
La3 0.00101 -0.00195 0.00022
La4 -0.00098 0.00063 0.00033
Ce1 -0.00063 -0.00295 -0.00004
Ce2 0.00032 0.00308 -0.00022
Pb1 0.00082 -0.00065 0.00051
Pb2 0.00055 -0.00116 -0.00138
Pb3 -0.00122 -0.00119 0.00244
Pb4 -0.00209 -0.00106 0.00065
Pb5 0.00483 0.00391 -0.00301
Pb6 -0.00164 -0.00018 0.00000

Br20 moved by -0.01500 0.00002 -0.00002
Zn1 -0.00163 -0.00085 -0.00038
Zn2 0.00042 -0.00063 -0.00119
Zn3 -0.00552 0.01388 -0.00097
Zn4 0.00245 -0.00002 0.00135
Zn5 -0.00231 -0.00112 -0.00097
Zn6 0.00053 0.00075 0.00027
Br1 0.00011 -0.00060 0.00023
Br2 0.00007 0.00031 0.00005
Br3 0.00172 -0.00027 -0.00127
Br4 0.00029 -0.00031 -0.00098
Br5 0.00127 -0.00053 0.00011
Br6 0.00014 0.00114 -0.00106
Br7 -0.00425 -0.00003 -0.00314
Br8 -0.00104 0.00469 -0.00332
Br9 -0.00045 0.00064 0.00168
Br10 -0.00088 0.00103 0.00038
Br11 0.00029 -0.00151 0.00009
Br12 0.00281 -0.00258 -0.00055
Br13 -0.00055 -0.00108 0.00073
Br14 0.00099 -0.00014 0.00085
Br15 -0.00131 0.00031 0.00008
Br16 0.00030 0.00059 0.00043
Br17 -0.00515 0.00462 0.00206
Br18 0.00002 0.00024 -0.00074
Br19 -0.00317 -0.00465 -0.00022
Br20 0.02395 -0.00992 0.00355
Br21 0.00015 0.00095 -0.00008
Br22 -0.00140 0.00088 0.00124
Br23 0.00141 0.00198 -0.00014
Br24 0.00130 0.00022 -0.00168
Br25 -0.00016 -0.00198 0.00058
Br26 0.00190 -0.00126 -0.00046
Br27 -0.00368 -0.00056 0.00119
Br28 -0.00205 0.00222 -0.00048
Br29 -0.00011 -0.00064 0.00008
Br30 0.00016 0.00091 0.00040
Br31 -0.00106 -0.00004 -0.00123
Br32 -0.00016 0.00026 -0.00069
Br33 0.00066 0.00088 -0.00104
Br34 -0.00071 0.00238 -0.00033
Br35 -0.00066 0.00008 -0.00015
Br36 0.00188 0.00096 0.00101
Br37 -0.00057 0.00047 0.00077
Br38 0.00108 0.00214 0.00090
Br39 -0.00120 0.00105 -0.00058
Br40 -0.00071 -0.00061 -0.00005
Br41 -0.00051 0.00255 -0.00086
Br42 -0.00013 -0.00039 0.00063
La1 -0.00173 -0.00275 -0.00648
La2 -0.00072 0.00104 0.00048
La3 0.00073 -0.00192 -0.00035
La4 -0.00110 0.00082 0.00063
Ce1 0.00029 -0.00327 0.00144
Ce2 0.00137 0.00100 0.00008
Pb1 0.00077 -0.00074 0.00049
Pb2 0.00030 -0.00032 0.00057
Pb3 0.00199 -0.00159 0.00175
Pb4 -0.00187 -0.00080 0.00044
Pb5 -0.00219 -0.00751 0.00485
Pb6 -0.00239 -0.00037 0.00002

Br20 moved by 0.00005 0.01500 -0.00002
Zn1 -0.00172 -0.00078 0.00020
Zn2 -0.00048 -0.00260 0.00034
Zn3 -0.01404 0.04126 -0.00140
Zn4 0.00192 0.00113 0.00123
Zn5 -0.00246 -0.00076 -0.00157
Zn6 0.00057 0.00097 0.00091
Br1 0.00029 -0.00037 0.00023
Br2 0.00015 0.00096 -0.00013
Br3 0.00185 -0.00006 -0.00141
Br4 0.00063 0.00073 -0.00094
Br5 0.00126 -0.00026 0.00019
Br6 0.00001 0.00086 -0.00151
Br7 0.00257 0.00056 0.00123
Br8 -0.00447 0.00787 -0.01018
Br9 -0.00082 0.00084 0.00195
Br10 -0.00049 0.00163 0.00045
Br11 0.00028 -0.00209 -0.00026
Br12 0.00278 -0.00244 -0.00043
Br13 -0.00055 -0.00102 -0.00008
Br14 0.00144 -0.00097 0.00189
Br15 -0.00210 0.00287 0.00002
Br16 0.00020 0.00039 0.00129
Br17 -0.00827 0.00861 0.00331
Br18 0.00014 0.00091 -0.00043
Br19 0.00719 0.01563 0.00363
Br20 0.01059 -0.09638 0.00174
Br21 -0.00331 0.00136 -0.00026
Br22 0.00091 0.00076 0.00339
Br23 0.00238 0.00271 0.00024
Br24 0.00127 0.00036 -0.00164
Br25 -0.00005 -0.00260 -0.00100
Br26 0.00184 -0.00143 -0.00053
Br27 -0.00208 0.00060 -0.00321
Br28 -0.00088 0.00118 -0.00059
Br29 -0.00001 -0.00065 0.00017
Br30 0.00021 0.00101 0.00044
Br31 -0.00107 -0.00012 -0.00111
Br32 -0.00003 0.00029 -0.00045
Br33 0.00080 0.00095 -0.00083
Br34 -0.00070 0.00196 -0.00041
Br35 -0.00031 0.00018 -0.00054
Br36 0.00183 0.00088 0.00063
Br37 -0.00118 0.00090 0.00152
Br38 -0.00068 0.01332 0.00684
Br39 -0.00142 0.00104 -0.00079
Br40 -0.00069 0.00088 0.00004
Br41 0.00023 0.00206 -0.00085
Br42 0.00304 0.00357 -0.00637
La1 0.00153 0.00620 0.00256
La2 0.00044 -0.00037 0.00029
La3 0.00167 -0.00298 0.00217
La4 -0.00103 0.00072 -0.00045
Ce1 0.00061 -0.00306 0.00089
Ce2 0.00109 -0.00263 -0.00067
Pb1 0.00088 -0.00053 0.00088
Pb2 0.00090 -0.00382 -0.00408
Pb3 -0.00016 0.00016 0.00186
Pb4 -0.00203 -0.00097 0.00018
Pb5 0.00231 0.00263 0.00175
Pb6 -0.00275 -0.00202 -0.00032

Br20 moved by -0.00005 -0.01500 0.00002
Zn1 -0.00187 -0.00075 -0.00085
Zn2 0.00441 0.00122 -0.00288
Zn3 0.01175 -0.04070 -0.00043
Zn4 0.00163 -0.00135 0.00169
Zn5 -0.00249 -0.00138 -0.00148
Zn6 0.00044 0.00069 -0.00037
Br1 0.00052 -0.00050 0.00001
Br2 -0.00001 -0.00059 0.00062
Br3 0.00180 -0.00053 -0.00122
Br4 0.00007 -0.00120 -0.00081
Br5 0.00137 -0.00098 0.00000
Br6 0.00037 0.00136 -0.00060
Br7 -0.00227 0.00136 -0.00123
Br8 0.00269 -0.00556 0.01289
Br9 -0.00012 0.00080 0.00126
Br10 -0.00084 0.00036 0.00028
Br11 0.00032 -0.00104 0.00029
Br12 0.00350 -0.00265 -0.00069
Br13 -0.00090 -0.00107 0.00140
Br14 0.00070 0.00082 -0.00046
Br15 -0.00118 -0.00178 0.00023
Br16 0.00031 0.00061 -0.00022
Br17 0.00354 -0.00853 -0.00386
Br18 -0.00014 -0.00057 -0.00165
Br19 -0.00907 -0.01447 -0.00238
Br20 -0.01117 0.09518 -0.00199
Br21 0.00169 0.00035 0.00013
Br22 0.00035 0.00143 0.00276
Br23 0.00051 0.00078 -0.00036
Br24 0.00131 0.00014 -0.00170
Br25 0.00001 -0.00117 0.00045
Br26 0.00196 -0.00110 -0.00036
Br27 -0.00445 0.00114 0.00102
Br28 0.00349 -0.00030 -0.00141
Br29 -0.00017 -0.00062 0.00000
Br30 0.00017 0.00087 0.00013
Br31 -0.00111 0.00009 -0.00120
Br32 -0.00037 0.00019 -0.00096
Br33 0.00085 0.00099 -0.00101
Br34 -0.00063 0.00246 -0.00004
Br35 -0.00074 -0.00003 0.00002
Br36 0.00194 0.00097 0.00137
Br37 -0.00025 0.00014 0.00031
Br38 0.00138 -0.01240 -0.00708
Br39 -0.00111 0.00107 -0.00045
Br40 -0.00110 -0.00273 -0.00036
Br41 -0.00001 0.00338 -0.00102
Br42 -0.00241 -0.00363 0.00601
La1 0.00085 -0.00976 -0.00296
La2 -0.00264 0.00308 0.00179
La3 0.00005 -0.00087 -0.00235
La4 -0.00105 0.00073 0.00140
Ce1 -0.00093 -0.00318 0.00052
Ce2 0.00061 0.00672 0.00054
Pb1 0.00072 -0.00087 0.00012
Pb2 -0.00004 0.00234 0.00324
Pb3 0.00092 -0.00292 0.00232
Pb4 -0.00193 -0.00088 0.00090
Pb5 0.00006 -0.00660 0.00033
Pb6 -0.00127 0.00145 0.00036

Br20 moved by 0.00322 0.00563 0.01352
Zn1 -0.00209 -0.00058 -0.00077
Zn2 0.00194 0.00036 -0.00153
Zn3 -0.00352 0.00634 0.00319
Zn4 0.00169 -0.00014 0.00257
Zn5 -0.00257 -0.00093 -0.00268
Zn6 0.00005 0.00120 -0.00225
Br1 0.00044 -0.00016 0.00008
Br2 0.00022 0.00060 -0.00089
Br3 0.00176 -0.00028 -0.00127
Br4 0.00029 0.00019 -0.00159
Br5 0.00150 -0.00052 0.00024
Br6 0.00023 0.00084 -0.00067
Br7 0.00653 0.00190 0.00177
Br8 0.00095 -0.00318 0.00344
Br9 -0.00243 0.00206 0.00240
Br10 -0.00084 0.00119 0.00065
Br11 0.00031 -0.00198 -0.00106
Br12 0.00281 -0.00247 -0.00066
Br13 -0.00071 -0.00111 0.00127
Br14 0.00210 -0.00231 0.00527
Br15 -0.00165 0.00046 0.00004
Br16 0.00030 0.00049 0.00126
Br17 -0.00704 0.00599 0.00171
Br18 0.00005 0.00019 -0.00023
Br19 0.00278 0.00750 0.00034
Br20 -0.00550 -0.03060 -0.04905
Br21 -0.00016 0.00076 -0.00007
Br22 0.00286 0.00127 0.00521
Br23 0.00107 0.00177 -0.00061
Br24 0.00140 0.00029 -0.00124
Br25 -0.00110 -0.00330 0.00604
Br26 0.00198 -0.00051 0.00019
Br27 -0.00489 -0.00168 0.00048
Br28 0.00029 0.00111 -0.00207
Br29 -0.00016 -0.00051 0.00038
Br30 0.00008 0.00100 0.00080
Br31 -0.00126 0.00019 -0.00076
Br32 0.00088 0.00200 0.00075
Br33 0.00105 0.00133 -0.00034
Br34 -0.00066 0.00166 0.00028
Br35 -0.00084 0.00001 0.00005
Br36 0.00185 0.00072 0.00166
Br37 -0.00066 0.00055 0.00169
Br38 -0.00049 0.00965 0.00201
Br39 -0.00093 0.00043 -0.00019
Br40 -0.00102 -0.00063 -0.00014
Br41 -0.00009 0.00255 -0.00107
Br42 -0.00008 -0.00063 0.00117
La1 0.00437 0.00464 0.02471
La2 0.00002 0.00007 0.00148
La3 0.00071 -0.00145 -0.00170
La4 -0.00173 0.00001 -0.00208
Ce1 -0.00029 -0.00288 0.00168
Ce2 0.00182 0.00005 0.00033
Pb1 0.00150 -0.00005 -0.00135
Pb2 0.00020 -0.00187 -0.00196
Pb3 -0.00075 -0.00035 0.00230
Pb4 -0.00152 -0.00130 -0.00104
Pb5 0.00177 0.00175 0.00083
Pb6 -0.00282 -0.00168 0.00096

Br20 moved by -0.00322 -0.00563 -0.01352
Zn1 -0.00149 -0.00095 0.00013
Zn2 0.00202 -0.00177 -0.00102
Zn3 0.00241 -0.00958 -0.00514
Zn4 0.00186 -0.00008 0.00034
Zn5 -0.00238 -0.00120 -0.00038
Zn6 0.00095 0.00047 0.00279
Br1 0.00037 -0.00072 0.00017
Br2 -0.00009 -0.00023 0.00141
Br3 0.00190 -0.00030 -0.00137
Br4 0.00042 -0.00068 -0.00014
Br5 0.00114 -0.00071 -0.00006
Br6 0.00015 0.00138 -0.00145
Br7 -0.00639 -0.00002 -0.00181
Br8 -0.00264 0.00546 -0.00050
Br9 0.00155 -0.00046 0.00079
Br10 -0.00048 0.00079 0.00007
Br11 0.00029 -0.00115 0.00111
Br12 0.00348 -0.00261 -0.00045
Br13 -0.00075 -0.00097 0.00004
Br14 0.00001 0.00222 -0.00397
Br15 -0.00164 0.00067 0.00020
Br16 0.00021 0.00051 -0.00020
Br17 0.00237 -0.00602 -0.00231
Br18 -0.00005 0.00016 -0.00187
Br19 -0.00487 -0.00670 0.00082
Br20 0.00383 0.03340 0.05079
Br21 -0.00151 0.00097 -0.00007
Br22 -0.00151 0.00092 0.00101
Br23 0.00184 0.00173 0.00051
Br24 0.00118 0.00022 -0.00211
Br25 0.00100 -0.00052 -0.00639
Br26 0.00182 -0.00201 -0.00107
Br27 -0.00162 0.00349 -0.00268
Br28 0.00229 -0.00024 0.00011
Br29 -0.00003 -0.00076 -0.00022
Br30 0.00030 0.00088 -0.00024
Br31 -0.00091 -0.00022 -0.00156
Br32 -0.00131 -0.00157 -0.00219
Br33 0.00060 0.00060 -0.00151
Br34 -0.00066 0.00275 -0.00074
Br35 -0.00019 0.00014 -0.00059
Br36 0.00191 0.00112 0.00034
Br37 -0.00077 0.00049 0.00012
Br38 0.00119 -0.00851 -0.00204
Br39 -0.00160 0.00167 -0.00104
Br40 -0.00077 -0.00121 -0.00017
Br41 0.00032 0.00288 -0.00080
Br42 0.00078 0.00067 -0.00171
La1 -0.00216 -0.00860 -0.02703
La2 -0.00221 0.00266 0.00056
La3 0.00104 -0.00243 0.00160
La4 -0.00034 0.00144 0.00309
Ce1 -0.00005 -0.00334 -0.00029
Ce2 -0.00014 0.00403 -0.00048
Pb1 0.00006 -0.00137 0.00239
Pb2 0.00065 0.00039 0.00117
Pb3 0.00153 -0.00243 0.00187
Pb4 -0.00244 -0.00055 0.00215
Pb5 0.00077 -0.00533 0.00099
Pb6 -0.00121 0.00114 -0.00096

Br21 moved by 0.01500 -0.00002 0.00002
Zn1 -0.00197 -0.00074 -0.00001
Zn2 0.00214 -0.00056 -0.00175
Zn3 -0.00067 -0.00046 -0.00099
Zn4 0.00064 -0.00007 0.00200
Zn5 -0.00232 -0.00330 -0.00240
Zn6 0.00021 0.00066 0.00315
Br1 0.00080 -0.00054 -0.00004
Br2 0.00027 0.00026 0.00033
Br3 0.00205 -0.00049 -0.00164
Br4 0.00095 -0.00354 -0.00576
Br5 0.00134 -0.00068 -0.00002
Br6 0.00033 0.00132 -0.00155
Br7 0.00080 0.00084 0.00013
Br8 -0.00083 0.00087 0.00184
Br9 -0.00081 0.00095 0.00144
Br10 0.00577 -0.00457 0.00107
Br11 0.00045 -0.00152 -0.00019
Br12 0.00345 -0.00224 -0.00062
Br13 -0.00076 -0.00095 0.00118
Br14 0.00081 -0.00042 0.00137
Br15 0.00253 0.00591 0.00186
Br16 -0.00006 0.00021 0.00092
Br17 -0.00190 -0.00005 -0.00041
Br18 0.00040 0.00057 -0.00111
Br19 -0.00164 -0.00012 0.00026
Br20 -0.00198 -0.00128 0.00181
Br21 -0.08694 0.00141 0.00342
Br22 0.00273 0.00484 0.00268
Br23 0.01203 0.00157 -0.00159
Br24 0.00143 0.00034 -0.00194
Br25 0.00187 -0.00554 -0.00405
Br26 0.00190 -0.00195 -0.00096
Br27 -0.00347 0.00073 -0.00090
Br28 0.00094 0.00198 -0.00526
Br29 -0.00023 -0.00086 0.00026
Br30 0.00023 0.00097 0.00009
Br31 -0.00163 0.00039 -0.00080
Br32 -0.00012 0.00026 -0.00047
Br33 0.00138 0.00158 -0.00061
Br34 0.00401 0.00472 0.00507
Br35 0.00014 0.00011 -0.00035
Br36 0.00203 0.00102 0.00055
Br37 -0.00118 0.00143 0.00026
Br38 -0.00067 0.00105 0.00165
Br39 -0.00118 0.00135 -0.00285
Br40 -0.00109 -0.00088 -0.00005
Br41 0.00565 0.00496 -0.00093
Br42 0.00230 0.00220 -0.00326
La1 0.00130 -0.00163 -0.00196
La2 0.00049 0.00101 0.00274
La3 0.00072 -0.00309 0.00209
La4 -0.00041 0.00057 0.00039
Ce1 0.03025 0.00215 -0.00816
Ce2 -0.00336 0.00189 0.00128
Pb1 0.00157 0.00054 -0.00208
Pb2 0.00366 0.00032 -0.00039
Pb3 -0.00092 -0.00208 0.00328
Pb4 -0.00252 -0.00108 0.00044
Pb5 0.02154 -0.00999 0.01164
Pb6 -0.00243 -0.00033 -0.00013

Br21 moved by -0.01500 0.00002 -0.00002
Zn1 -0.00162 -0.00079 -0.00063
Zn2 0.00180 -0.00084 -0.00080
Zn3 -0.00036 -0.00298 -0.00075
Zn4 0.00293 -0.00019 0.00092
Zn5 -0.00262 0.00115 -0.00067
Zn6 0.00077 0.00103 -0.00262
Br1 0.00001 -0.00034 0.00027
Br2 -0.00016 0.00011 0.00014
Br3 0.00160 -0.00009 -0.00099
Br4 -0.00034 0.00304 0.00403
Br5 0.00129 -0.00055 0.00019
Br6 0.00005 0.00090 -0.00058
Br7 -0.00053 0.00106 -0.00014
Br8 -0.00084 0.00136 0.00105
Br9 -0.00012 0.00068 0.00176
Br10 -0.00699 0.00644 -0.00027
Br11 0.00015 -0.00161 0.00023
Br12 0.00282 -0.00283 -0.00049
Br13 -0.00069 -0.00113 0.00014
Br14 0.00131 0.00028 0.00002
Br15 -0.00585 -0.00488 -0.00168
Br16 0.00057 0.00082 0.00013
Br17 -0.00275 0.00004 -0.00021
Br18 -0.00038 -0.00022 -0.00100
Br19 -0.00043 0.00096 0.00098
Br20 -0.00002 0.00370 -0.00224
Br21 0.08439 -0.00069 -0.00170
Br22 -0.00150 -0.00259 0.00352
Br23 -0.00925 0.00193 0.00148
Br24 0.00116 0.00017 -0.00141
Br25 -0.00194 0.00183 0.00358
Br26 0.00190 -0.00058 0.00008
Br27 -0.00306 0.00104 -0.00129
Br28 0.00162 -0.00111 0.00322
Br29 0.00004 -0.00041 -0.00009
Br30 0.00015 0.00091 0.00047
Br31 -0.00056 -0.00041 -0.00151
Br32 -0.00029 0.00020 -0.00096
Br33 0.00027 0.00036 -0.00123
Br34 -0.00522 -0.00027 -0.00537
Br35 -0.00118 0.00004 -0.00019
Br36 0.00175 0.00082 0.00144
Br37 -0.00023 -0.00036 0.00153
Br38 0.00136 0.00031 -0.00163
Br39 -0.00131 0.00075 0.00161
Br40 -0.00070 -0.00095 -0.00027
Br41 -0.00550 0.00055 -0.00094
Br42 -0.00169 -0.00223 0.00281
La1 0.00109 -0.00192 0.00162
La2 -0.00267 0.00171 -0.00069
La3 0.00097 -0.00077 -0.00223
La4 -0.00166 0.00085 0.00060
Ce1 -0.02757 -0.00795 0.00837
Ce2 0.00505 0.00215 -0.00134
Pb1 0.00006 -0.00193 0.00310
Pb2 -0.00279 -0.00195 -0.00045
Pb3 0.00168 -0.00069 0.00093
Pb4 -0.00144 -0.00078 0.00064
Pb5 -0.02094 0.00708 -0.01068
Pb6 -0.00161 -0.00023 0.00014

Br21 moved by 0.00005 0.01500 -0.00002
Zn1 -0.00167 -0.00083 -0.00048
Zn2 0.00190 -0.00086 -0.00128
Zn3 -0.00078 -0.00261 -0.00093
Zn4 0.00053 -0.00126 0.00231
Zn5 -0.00286 -0.00099 -0.00281
Zn6 0.00030 0.00119 -0.00086
Br1 0.00034 -0.00059 0.00012
Br2 0.00019 0.00003 0.00045
Br3 0.00173 -0.00018 -0.00111
Br4 -0.00209 0.00104 0.00316
Br5 0.00127 -0.00069 0.00002
Br6 0.00019 0.00122 -0.00118
Br7 0.00017 0.00097 -0.00010
Br8 -0.00082 0.00130 0.00135
Br9 -0.00050 0.00072 0.00154
Br10 -0.00376 0.00221 0.00064
Br11 0.00037 -0.00147 -0.00025
Br12 0.00316 -0.00128 -0.00042
Br13 -0.00073 -0.00111 0.00055
Br14 0.00100 -0.00001 0.00044
Br15 0.00324 0.00418 0.00203
Br16 0.00061 0.00134 -0.00039
Br17 -0.00230 0.00039 -0.00026
Br18 0.00000 0.00020 -0.00117
Br19 -0.00051 0.00126 0.00149
Br20 -0.00111 0.00169 -0.00050
Br21 -0.00001 -0.02238 0.00494
Br22 0.00486 0.00641 0.00230
Br23 0.00127 -0.00002 -0.00085
Br24 0.00150 0.00029 -0.00195
Br25 -0.00268 0.00044 0.00120
Br26 0.00203 -0.00100 -0.00032
Br27 -0.00327 0.00104 -0.00109
Br28 0.00162 0.00060 -0.00203
Br29 -0.00029 -0.00056 0.00004
Br30 0.00019 0.00095 0.00039
Br31 -0.00132 0.00020 -0.00096
Br32 -0.00025 0.00025 -0.00091
Br33 0.00093 0.00112 -0.00064
Br34 0.00033 0.00180 0.00079
Br35 -0.00063 0.00009 -0.00031
Br36 0.00195 0.00086 0.00111
Br37 0.00021 0.00343 -0.00209
Br38 0.00052 0.00051 -0.00019
Br39 -0.00120 0.00049 0.00009
Br40 -0.00084 -0.00092 -0.00013
Br41 -0.00026 0.00266 -0.00099
Br42 0.00040 -0.00078 0.00087
La1 0.00118 -0.00183 0.00051
La2 -0.00139 0.00215 0.00010
La3 0.00015 -0.00138 0.00009
La4 -0.00078 -0.00008 0.00114
Ce1 0.00781 0.00178 -0.00256
Ce2 -0.00016 0.00220 -0.00028
Pb1 0.00137 -0.00043 0.00127
Pb2 0.00029 -0.00458 -0.00078
Pb3 0.00023 -0.00158 0.00274
Pb4 -0.00194 -0.00127 0.00045
Pb5 -0.00757 0.00353 -0.00459
Pb6 -0.00211 0.00015 0.00027

Br21 moved by -0.00005 -0.01500 0.00002
Zn1 -0.00192 -0.00070 -0.00016
Zn2 0.00203 -0.00054 -0.00126
Zn3 -0.00023 -0.00080 -0.00080
Zn4 0.00301 0.00106 0.00061
Zn5 -0.00208 -0.00112 -0.00024
Zn6 0.00070 0.00047 0.00141
Br1 0.00047 -0.00029 0.00012
Br2 -0.00007 0.00034 0.00004
Br3 0.00192 -0.00041 -0.00152
Br4 0.00283 -0.00152 -0.00496
Br5 0.00137 -0.00054 0.00016
Br6 0.00019 0.00100 -0.00094
Br7 0.00010 0.00094 0.00010
Br8 -0.00085 0.00093 0.00153
Br9 -0.00043 0.00090 0.00167
Br10 0.00254 -0.00025 0.00008
Br11 0.00023 -0.00167 0.00029
Br12 0.00313 -0.00380 -0.00068
Br13 -0.00072 -0.00097 0.00076
Br14 0.00114 -0.00013 0.00095
Br15 -0.00665 -0.00314 -0.00186
Br16 -0.00012 -0.00035 0.00150
Br17 -0.00234 -0.00042 -0.00035
Br18 0.00001 0.00015 -0.00091
Br19 -0.00159 -0.00047 -0.00031
Br20 -0.00091 0.00070 0.00009
Br21 -0.00146 0.02438 -0.00508
Br22 -0.00347 -0.00405 0.00382
Br23 0.00163 0.00354 0.00075
Br24 0.00108 0.00021 -0.00139
Br25 0.00257 -0.00418 -0.00169
Br26 0.00177 -0.00154 -0.00056
Br27 -0.00327 0.00072 -0.00110
Br28 0.00097 0.00026 0.00007
Br29 0.00011 -0.00071 0.00013
Br30 0.00019 0.00093 0.00018
Br31 -0.00086 -0.00023 -0.00136
Br32 -0.00015 0.00020 -0.00050
Br33 0.00072 0.00081 -0.00120
Br34 -0.00166 0.00261 -0.00125
Br35 -0.00041 0.00006 -0.00023
Br36 0.00182 0.00099 0.00088
Br37 -0.00167 -0.00248 0.00402
Br38 0.00015 0.00086 0.00022
Br39 -0.00132 0.00161 -0.00134
Br40 -0.00095 -0.00090 -0.00018
Br41 0.00049 0.00275 -0.00088
Br42 0.00028 0.00078 -0.00135
La1 0.00121 -0.00171 -0.00087
La2 -0.00078 0.00056 0.00196
La3 0.00159 -0.00251 -0.00023
La4 -0.00130 0.00155 -0.00019
Ce1 -0.00833 -0.00815 0.00401
Ce2 0.00186 0.00190 0.00013
Pb1 0.00021 -0.00099 -0.00027
Pb2 0.00058 0.00309 -0.00003
Pb3 0.00054 -0.00118 0.00144
Pb4 -0.00202 -0.00058 0.00064
Pb5 0.01006 -0.00725 0.00639
Pb6 -0.00192 -0.00071 -0.00025

Br21 moved by 0.00322 0.00563 0.01352
Zn1 -0.00168 -0.00088 -0.00081
Zn2 0.00196 -0.00074 -0.00175
Zn3 -0.00059 -0.00146 -0.00090
Zn4 0.00058 -0.00003 0.00202
Zn5 -0.00261 -0.00225 -0.00181
Zn6 0.00088 0.00020 0.00049
Br1 0.00035 -0.00051 0.00028
Br2 0.00003 0.00028 0.00030
Br3 0.00167 -0.00009 -0.00102
Br4 -0.00267 0.00254 0.00317
Br5 0.00140 -0.00042 0.00038
Br6 0.00011 0.00094 -0.00075
Br7 0.00021 0.00090 0.00008
Br8 -0.00083 0.00107 0.00159
Br9 -0.00054 0.00074 0.00180
Br10 0.00110 -0.00028 -0.00023
Br11 0.00039 -0.00163 -0.00009
Br12 0.00334 -0.00211 -0.00061
Br13 -0.00072 -0.00095 0.00108
Br14 0.00102 -0.00028 0.00122
Br15 0.00244 0.00462 0.00143
Br16 0.00034 0.00067 0.00018
Br17 -0.00219 0.00006 -0.00038
Br18 -0.00002 0.00020 -0.00126
Br19 -0.00113 0.00034 0.00052
Br20 -0.00124 0.00068 0.00019
Br21 -0.01622 -0.00322 -0.02522
Br22 0.00271 0.00336 0.00193
Br23 0.00387 0.00217 -0.00013
Br24 0.00120 0.00023 -0.00146
Br25 -0.00196 -0.00119 -0.00132
Br26 0.00188 -0.00127 -0.00051
Br27 -0.00327 0.00077 -0.00100
Br28 0.00061 0.00019 -0.00070
Br29 -0.00004 -0.00071 0.00015
Br30 0.00018 0.00093 0.00066
Br31 -0.00127 0.00017 -0.00108
Br32 -0.00010 0.00018 -0.00025
Br33 0.00100 0.00126 -0.00077
Br34 0.00363 0.00373 0.00206
Br35 -0.00029 -0.00001 -0.00020
Br36 0.00176 0.00096 0.00119
Br37 -0.00121 -0.00092 0.00197
Br38 0.00053 0.00062 0.00087
Br39 -0.00353 0.00148 0.00397
Br40 -0.00087 -0.00071 -0.00003
Br41 0.00133 0.00198 -0.00087
Br42 0.00044 0.00079 -0.00175
La1 0.00110 -0.00133 -0.00109
La2 -0.00108 0.00138 -0.00051
La3 0.00171 -0.00157 0.00019
La4 -0.00101 0.00098 0.00019
Ce1 -0.00712 -0.00356 0.00547
Ce2 -0.00055 0.00190 0.00125
Pb1 0.00039 0.00012 -0.00106
Pb2 0.00078 -0.00052 0.00108
Pb3 0.00047 -0.00097 0.00160
Pb4 -0.00203 -0.00096 0.00015
Pb5 0.01743 -0.00736 0.01069
Pb6 -0.00206 -0.00049 -0.00058

Br21 moved by -0.00322 -0.00563 -0.01352
Zn1 -0.00191 -0.00066 0.00017
Zn2 0.00197 -0.00066 -0.00080
Zn3 -0.00044 -0.00196 -0.00083
Zn4 0.00297 -0.00019 0.00089
Zn5 -0.00233 0.00011 -0.00124
Zn6 0.00013 0.00146 0.00005
Br1 0.00046 -0.00037 -0.00004
Br2 0.00009 0.00009 0.00020
Br3 0.00198 -0.00050 -0.00161
Br4 0.00347 -0.00309 -0.00499
Br5 0.00123 -0.00081 -0.00020
Br6 0.00027 0.00128 -0.00136
Br7 0.00006 0.00101 -0.00009
Br8 -0.00084 0.00116 0.00130
Br9 -0.00038 0.00089 0.00140
Br10 -0.00239 0.00227 0.00093
Br11 0.00021 -0.00150 0.00014
Br12 0.00293 -0.00297 -0.00049
Br13 -0.00073 -0.00113 0.00024
Br14 0.00111 0.00014 0.00017
Br15 -0.00583 -0.00362 -0.00123
Br16 0.00018 0.00034 0.00088
Br17 -0.00245 -0.00009 -0.00022
Br18 0.00002 0.00014 -0.00083
Br19 -0.00095 0.00048 0.00069
Br20 -0.00078 0.00172 -0.00060
Br21 0.01509 0.00495 0.02480
Br22 -0.00144 -0.00117 0.00421
Br23 -0.00097 0.00134 0.00003
Br24 0.00138 0.00028 -0.00188
Br25 0.00190 -0.00258 0.00081
Br26 0.00192 -0.00125 -0.00037
Br27 -0.00326 0.00099 -0.00119
Br28 0.00198 0.00067 -0.00127
Br29 -0.00015 -0.00056 0.00002
Br30 0.00019 0.00095 -0.00009
Br31 -0.00091 -0.00020 -0.00124
Br32 -0.00031 0.00028 -0.00117
Br33 0.00065 0.00068 -0.00107
Br34 -0.00483 0.00073 -0.00246
Br35 -0.00074 0.00015 -0.00033
Br36 0.00201 0.00089 0.00081
Br37 -0.00023 0.00195 -0.00015
Br38 0.00013 0.00075 -0.00088
Br39 0.00092 0.00064 -0.00504
Br40 -0.00092 -0.00112 -0.00028
Br41 -0.00112 0.00344 -0.00101
Br42 0.00024 -0.00079 0.00127
La1 0.00129 -0.00222 0.00074
La2 -0.00110 0.00134 0.00256
La3 0.00003 -0.00229 -0.00032
La4 -0.00107 0.00048 0.00078
Ce1 0.00654 -0.00266 -0.00389
Ce2 0.00225 0.00219 -0.00139
Pb1 0.00119 -0.00152 0.00206
Pb2 0.00007 -0.00102 -0.00188
Pb3 0.00031 -0.00179 0.00258
Pb4 -0.00193 -0.00090 0.00094
Pb5 -0.01518 0.00395 -0.00880
Pb6 -0.00197 -0.00007 0.00060

Br22 moved by 0.01500 -0.00002 0.00002
Zn1 -0.00186 -0.00081 -0.00033
Zn2 0.00191 -0.00071 -0.00132
Zn3 -0.00115 -0.00163 -0.00077
Zn4 0.03206 0.01663 -0.01636
Zn5 0.01101 0.00044 0.02110
Zn6 0.00012 0.00085 0.00021
Br1 0.00027 -0.00038 0.00019
Br2 0.00015 0.00021 -0.00001
Br3 0.00182 -0.00025 -0.00132
Br4 0.00007 -0.00039 -0.00102
Br5 0.00134 -0.00065 0.00002
Br6 0.00019 0.00106 -0.00107
Br7 0.00026 0.00102 -0.00021
Br8 -0.00077 0.00109 0.00147
Br9 -0.00057 0.00082 0.00183
Br10 -0.00082 0.00134 0.00066
Br11 0.00085 -0.00132 -0.00018
Br12 0.00543 0.00386 -0.00072
Br13 -0.00072 -0.00101 0.00072
Br14 0.00098 -0.00021 0.00085
Br15 -0.00115 0.00060 0.00013
Br16 0.00204 -0.00262 -0.00118
Br17 -0.00205 0.00000 -0.00044
Br18 0.00015 0.00021 -0.00085
Br19 -0.00061 0.00003 0.00085
Br20 0.00102 0.00146 0.00157
Br21 0.00131 0.00498 0.00000
Br22 -0.08356 -0.00712 0.00040
Br23 0.00154 0.00144 -0.00006
Br24 0.00152 0.00023 -0.00174
Br25 0.00097 -0.00173 -0.00014
Br26 0.00232 -0.00117 -0.00037
Br27 -0.00326 0.00089 -0.00110
Br28 0.00075 0.00096 -0.00009
Br29 -0.00049 -0.00074 0.00010
Br30 0.00012 0.00086 0.00045
Br31 0.00017 -0.00131 -0.00405
Br32 -0.00022 0.00012 -0.00113
Br33 0.00412 0.00294 0.00268
Br34 -0.00041 -0.00150 0.00331
Br35 -0.00052 0.00009 -0.00026
Br36 0.00195 0.00095 0.00098
Br37 -0.00069 0.00030 0.00072
Br38 0.00041 0.00068 -0.00009
Br39 -0.00111 0.00105 -0.00058
Br40 -0.00086 -0.00094 -0.00012
Br41 0.02090 -0.00680 -0.00511
Br42 0.00043 0.00001 -0.00010
La1 0.00095 -0.00179 -0.00038
La2 -0.00118 0.00106 0.00082
La3 0.00046 -0.00197 -0.00015
La4 -0.00129 0.00181 0.00143
Ce1 0.00864 -0.01033 -0.00087
Ce2 -0.00027 0.00179 -0.00002
Pb1 0.00128 -0.00041 0.00013
Pb2 0.00126 -0.00036 -0.00079
Pb3 0.00090 -0.00089 0.00207
Pb4 -0.00181 -0.00164 -0.00049
Pb5 -0.00212 -0.00077 0.00024
Pb6 -0.00218 -0.00035 0.00047

Br22 moved by -0.01500 0.00002 -0.00002
Zn1 -0.00173 -0.00072 -0.00030
Zn2 0.00202 -0.00070 -0.00122
Zn3 0.00014 -0.00181 -0.00096
Zn4 -0.02705 -0.01566 0.01805
Zn5 -0.01607 -0.00255 -0.02362
Zn6 0.00088 0.00082 0.00031
Br1 0.00054 -0.00050 0.00005
Br2 -0.00002 0.00016 0.00051
Br3 0.00184 -0.00033 -0.00131
Br4 0.00064 -0.00009 -0.00073
Br5 0.00130 -0.00059 0.00016
Br6 0.00019 0.00116 -0.00105
Br7 0.00000 0.00088 0.00020
Br8 -0.00091 0.00115 0.00141
Br9 -0.00035 0.00081 0.00137
Br10 -0.00049 0.00065 0.00007
Br11 -0.00025 -0.00181 0.00027
Br12 0.00084 -0.00890 -0.00039
Br13 -0.00074 -0.00107 0.00059
Br14 0.00116 0.00008 0.00053
Br15 -0.00214 0.00051 0.00011
Br16 -0.00156 0.00370 0.00230
Br17 -0.00260 -0.00002 -0.00015
Br18 -0.00015 0.00014 -0.00123
Br19 -0.00149 0.00080 0.00036
Br20 -0.00311 0.00092 -0.00207
Br21 -0.00293 -0.00332 -0.00013
Br22 0.08306 0.00837 0.00660
Br23 0.00135 0.00205 -0.00004
Br24 0.00106 0.00028 -0.00160
Br25 -0.00108 -0.00207 -0.00034
Br26 0.00148 -0.00135 -0.00051
Br27 -0.00327 0.00088 -0.00109
Br28 0.00185 -0.00009 -0.00187
Br29 0.00031 -0.00053 0.00007
Br30 0.00025 0.00102 0.00012
Br31 -0.00232 0.00127 0.00169
Br32 -0.00019 0.00033 -0.00029
Br33 -0.00242 -0.00097 -0.00448
Br34 -0.00094 0.00594 -0.00377
Br35 -0.00052 0.00006 -0.00027
Br36 0.00181 0.00089 0.00101
Br37 -0.00074 0.00074 0.00111
Br38 0.00027 0.00069 0.00011
Br39 -0.00142 0.00105 -0.00065
Br40 -0.00093 -0.00089 -0.00019
Br41 -0.02010 0.01199 0.00309
Br42 0.00024 -0.00001 -0.00037
La1 0.00144 -0.00176 0.00006
La2 -0.00099 0.00166 0.00125
La3 0.00128 -0.00191 0.00001
La4 -0.00080 -0.00034 -0.00048
Ce1 -0.00902 0.00393 0.00221
Ce2 0.00198 0.00231 -0.00013
Pb1 0.00029 -0.00101 0.00089
Pb2 -0.00043 -0.00113 -0.00002
Pb3 -0.00013 -0.00191 0.00211
Pb4 -0.00214 -0.00021 0.00159
Pb5 0.00466 -0.00277 0.00155
Pb6 -0.00185 -0.00021 -0.00044

Br22 moved by 0.00005 0.01500 -0.00002
Zn1 -0.00173 -0.00081 -0.00010
Zn2 0.00194 -0.00081 -0.00095
Zn3 -0.00058 -0.00125 -0.00058
Zn4 0.01004 0.00710 -0.00476
Zn5 -0.00243 0.00344 -0.00371
Zn6 0.00049 0.00122 0.00053
Br1 0.00027 -0.00044 0.00026
Br2 0.00023 0.00052 -0.00013
Br3 0.00176 -0.00021 -0.00127
Br4 0.00098 0.00075 -0.00013
Br5 0.00131 -0.00058 0.00012
Br6 0.00015 0.00106 -0.00126
Br7 0.00024 0.00088 0.00004
Br8 -0.00080 0.00108 0.00131
Br9 -0.00056 0.00079 0.00192
Br10 -0.00118 0.00333 -0.00021
Br11 0.00153 -0.00184 -0.00182
Br12 0.01001 0.01031 -0.00070
Br13 -0.00071 -0.00103 0.00038
Br14 0.00127 0.00021 0.00033
Br15 -0.00140 0.00105 -0.00003
Br16 -0.00276 0.00430 0.00292
Br17 -0.00208 -0.00012 -0.00051
Br18 0.00008 0.00044 -0.00078
Br19 -0.00141 0.00092 0.00027
Br20 -0.00078 0.00086 0.00008
Br21 0.00287 0.00600 -0.00061
Br22 -0.00780 -0.04167 0.01141
Br23 -0.00032 0.00241 0.00059
Br24 0.00132 0.00039 -0.00164
Br25 0.00030 -0.00197 -0.00064
Br26 0.00201 -0.00141 -0.00042
Br27 -0.00330 0.00086 -0.00113
Br28 0.00134 0.00093 0.00274
Br29 -0.00020 -0.00037 0.00009
Br30 0.00015 0.00089 0.00062
Br31 -0.00162 -0.00070 -0.00011
Br32 -0.00014 0.00029 -0.00053
Br33 0.00340 0.00167 0.00124
Br34 -0.00427 0.00909 -0.00694
Br35 -0.00076 0.00026 -0.00034
Br36 0.00185 0.00088 0.00090
Br37 -0.00061 0.00093 0.00101
Br38 0.00041 0.00068 0.00013
Br39 -0.00121 0.00106 -0.00066
Br40 -0.00087 -0.00085 -0.00021
Br41 -0.00247 -0.00034 0.00007
Br42 0.00033 0.00023 -0.00031
La1 0.00113 -0.00169 -0.00027
La2 -0.00129 0.00102 0.00019
La3 0.00100 -0.00240 0.00011
La4 -0.00104 0.00027 -0.00038
Ce1 -0.00144 0.00153 -0.00005
Ce2 -0.00131 -0.00045 0.00034
Pb1 -0.00001 -0.00224 0.00162
Pb2 0.00136 -0.00269 -0.00017
Pb3 0.00085 -0.00005 0.00223
Pb4 -0.00192 -0.00157 -0.00052
Pb5 0.00043 -0.00143 0.00056
Pb6 -0.00205 -0.00072 -0.00016

Br22 moved by -0.00005 -0.01500 0.00002
Zn1 -0.00186 -0.00072 -0.00054
Zn2 0.00199 -0.00059 -0.00159
Zn3 -0.00045 -0.00218 -0.00116
Zn4 -0.00597 -0.00732 0.00735
Zn5 -0.00258 -0.00562 0.00052
Zn6 0.00051 0.00044 0.00002
Br1 0.00053 -0.00044 -0.00002
Br2 -0.00010 -0.00015 0.00063
Br3 0.00189 -0.00038 -0.00136
Br4 -0.00029 -0.00124 -0.00163
Br5 0.00132 -0.00066 0.00006
Br6 0.00023 0.00115 -0.00086
Br7 0.00002 0.00102 -0.00005
Br8 -0.00087 0.00116 0.00157
Br9 -0.00037 0.00083 0.00127
Br10 -0.00012 -0.00136 0.00096
Br11 -0.00093 -0.00129 0.00186
Br12 -0.00358 -0.01513 -0.00041
Br13 -0.00074 -0.00105 0.00094
Br14 0.00087 -0.00035 0.00106
Br15 -0.00188 0.00006 0.00027
Br16 0.00317 -0.00322 -0.00177
Br17 -0.00257 0.00009 -0.00009
Br18 -0.00008 -0.00010 -0.00130
Br19 -0.00069 -0.00008 0.00092
Br20 -0.00123 0.00153 -0.00049
Br21 -0.00461 -0.00447 0.00050
Br22 0.00838 0.04448 -0.00468
Br23 0.00326 0.00108 -0.00071
Br24 0.00126 0.00011 -0.00170
Br25 -0.00035 -0.00181 0.00013
Br26 0.00179 -0.00111 -0.00047
Br27 -0.00323 0.00090 -0.00106
Br28 0.00124 -0.00006 -0.00476
Br29 0.00001 -0.00090 0.00007
Br30 0.00022 0.00099 -0.00006
Br31 -0.00055 0.00065 -0.00227
Br32 -0.00027 0.00017 -0.00090
Br33 -0.00178 0.00025 -0.00312
Br34 0.00301 -0.00471 0.00660
Br35 -0.00027 -0.00011 -0.00020
Br36 0.00192 0.00096 0.00110
Br37 -0.00082 0.00011 0.00082
Br38 0.00027 0.00070 -0.00011
Br39 -0.00131 0.00105 -0.00058
Br40 -0.00092 -0.00098 -0.00011
Br41 0.00259 0.00586 -0.00193
Br42 0.00035 -0.00023 -0.00017
La1 0.00126 -0.00185 -0.00007
La2 -0.00089 0.00170 0.00189
La3 0.00073 -0.00147 -0.00025
La4 -0.00104 0.00121 0.00135
Ce1 0.00141 -0.00852 0.00127
Ce2 0.00297 0.00454 -0.00048
Pb1 0.00161 0.00084 -0.00063
Pb2 -0.00049 0.00123 -0.00065
Pb3 -0.00009 -0.00273 0.00196
Pb4 -0.00204 -0.00026 0.00162
Pb5 0.00213 -0.00215 0.00124
Pb6 -0.00199 0.00016 0.00020

Br22 moved by 0.00322 0.00563 0.01352
Zn1 -0.00175 -0.00046 -0.00088
Zn2 0.00194 -0.00040 -0.00206
Zn3 -0.00087 -0.00136 -0.00087
Zn4 0.00504 0.00213 0.00502
Zn5 0.01300 0.00387 0.03235
Zn6 0.00068 0.00142 0.00089
Br1 0.00016 -0.00007 0.00047
Br2 0.00001 0.00015 0.00027
Br3 0.00174 -0.00028 -0.00107
Br4 0.00073 0.00042 -0.00061
Br5 0.00124 -0.00051 0.00043
Br6 0.00017 0.00075 -0.00033
Br7 -0.00020 0.00105 0.00021
Br8 -0.00083 0.00101 0.00167
Br9 -0.00045 0.00097 0.00252
Br10 -0.00077 0.00182 -0.00078
Br11 -0.00141 -0.00231 0.00375
Br12 0.00474 0.00083 -0.00146
Br13 -0.00073 -0.00105 0.00112
Br14 0.00098 -0.00027 0.00152
Br15 -0.00158 0.00070 -0.00003
Br16 -0.00160 0.00315 0.00082
Br17 -0.00224 -0.00025 -0.00046
Br18 0.00000 0.00050 -0.00139
Br19 -0.00080 -0.00003 0.00061
Br20 0.00117 0.00141 0.00184
Br21 0.00065 0.00303 -0.00103
Br22 -0.02349 -0.00938 -0.06239
Br23 0.00037 0.00229 0.00032
Br24 0.00116 0.00059 -0.00120
Br25 -0.00013 -0.00220 -0.00109
Br26 0.00203 -0.00125 -0.00037
Br27 -0.00309 0.00068 -0.00095
Br28 0.00103 0.00399 0.00569
Br29 -0.00031 -0.00027 -0.00001
Br30 0.00022 0.00094 0.00133
Br31 -0.00377 0.00195 0.00687
Br32 -0.00008 0.00059 0.00038
Br33 0.00701 0.00398 0.00514
Br34 0.00239 -0.00653 0.00342
Br35 -0.00025 0.00006 -0.00019
Br36 0.00192 0.00079 0.00123
Br37 -0.00080 0.00078 0.00065
Br38 0.00046 0.00074 0.00020
Br39 -0.00137 0.00091 -0.00065
Br40 -0.00086 -0.00083 0.00004
Br41 -0.00389 0.00323 -0.00253
Br42 0.00049 0.00021 -0.00081
La1 0.00108 -0.00203 -0.00176
La2 -0.00181 0.00028 -0.00094
La3 0.00071 -0.00203 -0.00020
La4 0.00009 -0.00196 0.00016
Ce1 0.00082 -0.00492 0.00554
Ce2 0.00056 0.00148 0.00086
Pb1 0.00157 0.00036 -0.00033
Pb2 0.00030 -0.00137 0.00076
Pb3 0.00100 -0.00173 -0.00039
Pb4 -0.00192 -0.00298 -0.00201
Pb5 0.00126 -0.00206 0.00162
Pb6 -0.00171 -0.00050 -0.00089

Br22 moved by -0.00322 -0.00563 -0.01352
Zn1 -0.00184 -0.00107 0.00024
Zn2 0.00200 -0.00100 -0.00048
Zn3 -0.00016 -0.00208 -0.00087
Zn4 -0.00157 -0.00242 -0.00201
Zn5 -0.01659 -0.00610 -0.03242
Zn6 0.00033 0.00025 -0.00035
Br1 0.00065 -0.00081 -0.00024
Br2 0.00013 0.00022 0.00024
Br3 0.00192 -0.00030 -0.00156
Br4 -0.00003 -0.00090 -0.00113
Br5 0.00139 -0.00072 -0.00025
Br6 0.00022 0.00147 -0.00179
Br7 0.00047 0.00085 -0.00022
Br8 -0.00085 0.00123 0.00121
Br9 -0.00048 0.00066 0.00068
Br10 -0.00055 0.00016 0.00151
Br11 0.00202 -0.00081 -0.00373
Br12 0.00152 -0.00595 0.00032
Br13 -0.00072 -0.00103 0.00019
Br14 0.00116 0.00013 -0.00013
Br15 -0.00171 0.00041 0.00028
Br16 0.00207 -0.00210 0.00026
Br17 -0.00241 0.00023 -0.00014
Br18 0.00000 -0.00015 -0.00071
Br19 -0.00129 0.00085 0.00061
Br20 -0.00327 0.00098 -0.00231
Br21 -0.00231 -0.00131 0.00090
Br22 0.02356 0.01195 0.06549
Br23 0.00252 0.00121 -0.00042
Br24 0.00142 -0.00008 -0.00214
Br25 0.00008 -0.00159 0.00058
Br26 0.00178 -0.00127 -0.00051
Br27 -0.00345 0.00109 -0.00124
Br28 0.00158 -0.00327 -0.00789
Br29 0.00011 -0.00100 0.00017
Br30 0.00016 0.00094 -0.00076
Br31 0.00153 -0.00197 -0.00901
Br32 -0.00032 -0.00013 -0.00180
Br33 -0.00523 -0.00200 -0.00689
Br34 -0.00369 0.01089 -0.00384
Br35 -0.00079 0.00008 -0.00034
Br36 0.00185 0.00105 0.00077
Br37 -0.00063 0.00026 0.00117
Br38 0.00022 0.00063 -0.00017
Br39 -0.00116 0.00119 -0.00058
Br40 -0.00093 -0.00100 -0.00035
Br41 0.00399 0.00226 0.00069
Br42 0.00018 -0.00020 0.00033
La1 0.00131 -0.00152 0.00141
La2 -0.00036 0.00246 0.00300
La3 0.00103 -0.00184 0.00007
La4 -0.00217 0.00340 0.00082
Ce1 -0.00110 -0.00143 -0.00421
Ce2 0.00115 0.00260 -0.00100
Pb1 0.00002 -0.00177 0.00135
Pb2 0.00054 -0.00011 -0.00157
Pb3 -0.00025 -0.00106 0.00458
Pb4 -0.00203 0.00112 0.00310
Pb5 0.00131 -0.00151 0.00018
Pb6 -0.00232 -0.00006 0.00090

Br23 moved by 0.01500 -0.00002 0.00002
Zn1 -0.00077 -0.00032 -0.00054
Zn2 0.00183 -0.00054 -0.00098
Zn3 -0.00056 -0.00191 -0.00083
Zn4 0.00149 0.00113 0.00100
Zn5 -0.00249 -0.00029 -0.00078
Zn6 0.00044 0.00110 -0.00057
Br1 -0.00020 -0.00016 0.00068
Br2 -0.00175 -0.00032 0.00013
Br3 0.00151 -0.00010 -0.00109
Br4 0.00883 0.00344 0.00151
Br5 -0.00003 -0.00253 -0.00182
Br6 0.00005 0.00065 -0.00077
Br7 -0.00034 0.00181 -0.00075
Br8 -0.00082 0.00122 0.00130
Br9 -0.00027 0.00073 0.00177
Br10 0.00197 0.00414 -0.00445
Br11 0.00027 -0.00180 0.00036
Br12 0.00286 -0.00324 -0.00063
Br13 -0.00071 -0.00122 0.00024
Br14 0.00123 0.00020 0.00029
Br15 0.00597 -0.00370 0.00267
Br16 0.00042 0.00067 0.00029
Br17 -0.00219 -0.00037 -0.00038
Br18 0.00001 0.00007 -0.00064
Br19 -0.00064 0.00047 0.00066
Br20 -0.00097 0.00214 -0.00104
Br21 0.00976 0.00062 0.00021
Br22 0.00073 -0.00067 0.00262
Br23 -0.04675 0.01217 0.00796
Br24 0.00120 0.00019 -0.00147
Br25 -0.00033 0.00015 0.00269
Br26 0.00188 -0.00083 -0.00015
Br27 -0.00312 0.00082 -0.00116
Br28 0.00253 -0.00091 0.00195
Br29 0.00003 -0.00041 -0.00014
Br30 0.00019 0.00097 0.00053
Br31 -0.00078 -0.00024 -0.00142
Br32 0.00011 0.00090 -0.00146
Br33 0.00056 0.00065 -0.00119
Br34 -0.00065 0.00192 -0.00216
Br35 -0.00088 0.00004 -0.00027
Br36 0.00177 0.00083 0.00108
Br37 -0.00051 0.00049 0.00084
Br38 0.00123 0.00065 -0.00049
Br39 -0.00110 0.00077 -0.00068
Br40 -0.00022 -0.00103 -0.00017
Br41 -0.00111 -0.00025 -0.00121
Br42 0.00104 -0.00008 0.00413
La1 0.00090 -0.00202 0.00019
La2 -0.00216 0.00138 -0.00131
La3 0.00087 -0.00137 -0.00067
La4 -0.00138 0.00059 0.00090
Ce1 0.01549 -0.01209 -0.00756
Ce2 0.00584 0.00046 -0.00116
Pb1 0.00022 -0.00080 0.00189
Pb2 -0.00273 -0.00127 -0.00012
Pb3 0.00139 -0.00070 0.00089
Pb4 -0.00156 -0.00079 0.00057
Pb5 0.00270 -0.00134 -0.00044
Pb6 -0.00031 -0.00005 0.00115

Br23 moved by -0.01500 0.00002 -0.00002
Zn1 -0.00283 -0.00122 -0.00011
Zn2 0.00211 -0.00086 -0.00157
Zn3 -0.00042 -0.00154 -0.00093
Zn4 0.00198 -0.00138 0.00192
Zn5 -0.00249 -0.00186 -0.00232
Zn6 0.00057 0.00057 0.00109
Br1 0.00102 -0.00072 -0.00044
Br2 0.00185 0.00083 0.00040
Br3 0.00214 -0.00049 -0.00154
Br4 -0.00850 -0.00402 -0.00329
Br5 0.00268 0.00131 0.00201
Br6 0.00034 0.00157 -0.00135
Br7 0.00059 0.00008 0.00076
Br8 -0.00086 0.00102 0.00159
Br9 -0.00066 0.00090 0.00142
Br10 -0.00341 -0.00212 0.00530
Br11 0.00034 -0.00132 -0.00032
Br12 0.00349 -0.00175 -0.00052
Br13 -0.00075 -0.00085 0.00108
Br14 0.00090 -0.00035 0.00111
Br15 -0.00918 0.00471 -0.00233
Br16 0.00008 0.00034 0.00079
Br17 -0.00252 0.00046 -0.00021
Br18 -0.00003 0.00027 -0.00154
Br19 -0.00145 0.00035 0.00055
Br20 -0.00106 0.00028 0.00062
Br21 -0.01161 0.00111 -0.00027
Br22 0.00055 0.00298 0.00358
Br23 0.05028 -0.00921 -0.00902
Br24 0.00138 0.00032 -0.00188
Br25 0.00026 -0.00388 -0.00313
Br26 0.00192 -0.00169 -0.00072
Br27 -0.00342 0.00094 -0.00103
Br28 0.00003 0.00179 -0.00403
Br29 -0.00022 -0.00087 0.00031
Br30 0.00018 0.00092 0.00003
Br31 -0.00140 0.00023 -0.00089
Br32 -0.00052 -0.00045 0.00005
Br33 0.00111 0.00130 -0.00065
Br34 -0.00067 0.00245 0.00176
Br35 -0.00015 0.00010 -0.00027
Br36 0.00199 0.00101 0.00092
Br37 -0.00093 0.00054 0.00099
Br38 -0.00054 0.00072 0.00050
Br39 -0.00144 0.00133 -0.00055
Br40 -0.00159 -0.00079 -0.00014
Br41 0.00125 0.00561 -0.00068
Br42 -0.00040 0.00012 -0.00459
La1 0.00151 -0.00153 -0.00053
La2 -0.00003 0.00135 0.00342
La3 0.00089 -0.00247 0.00056
La4 -0.00069 0.00085 0.00006
Ce1 -0.01628 0.00643 0.00947
Ce2 -0.00397 0.00313 0.00122
Pb1 0.00136 -0.00058 -0.00091
Pb2 0.00359 -0.00019 -0.00071
Pb3 -0.00066 -0.00208 0.00331
Pb4 -0.00241 -0.00109 0.00053
Pb5 0.00030 -0.00205 0.00240
Pb6 -0.00366 -0.00055 -0.00129

Br23 moved by 0.00005 0.01500 -0.00002
Zn1 -0.00226 -0.00115 -0.00072
Zn2 0.00215 -0.00100 -0.00150
Zn3 0.00029 -0.00266 -0.00148
Zn4 0.00388 -0.00337 0.00262
Zn5 -0.00248 -0.00156 -0.00230
Zn6 0.00055 0.00099 -0.00062
Br1 0.00082 -0.00076 0.00004
Br2 -0.00077 0.01179 0.00796
Br3 0.00195 -0.00036 -0.00128
Br4 0.00297 -0.00064 -0.00067
Br5 0.00188 0.00010 0.00097
Br6 0.00024 0.00149 -0.00120
Br7 0.00102 0.00389 -0.00303
Br8 -0.00106 0.00152 0.00161
Br9 -0.00050 0.00067 0.00137
Br10 0.00229 -0.00047 -0.00191
Br11 0.00020 -0.00099 -0.00041
Br12 0.00421 -0.00036 -0.00038
Br13 -0.00076 -0.00106 0.00077
Br14 0.00104 -0.00006 0.00061
Br15 -0.00760 0.00182 -0.00104
Br16 0.00029 0.00072 0.00027
Br17 -0.00371 0.00236 0.00090
Br18 -0.00080 0.00000 -0.00421
Br19 -0.00113 0.00067 0.00073
Br20 -0.00124 0.00215 -0.00053
Br21 -0.00099 -0.00091 0.00118
Br22 0.00033 0.00175 0.00347
Br23 0.01184 -0.05970 -0.00419
Br24 0.00130 0.00028 -0.00204
Br25 -0.00024 -0.00095 0.00123
Br26 0.00192 -0.00099 -0.00024
Br27 -0.00340 0.00116 -0.00113
Br28 0.00021 0.00128 -0.00286
Br29 -0.00011 -0.00060 0.00003
Br30 0.00023 0.00102 0.00024
Br31 -0.00128 0.00025 -0.00095
Br32 -0.00047 -0.00029 -0.00027
Br33 0.00103 0.00140 -0.00046
Br34 -0.00050 0.00218 0.00104
Br35 -0.00039 -0.00001 -0.00034
Br36 0.00189 0.00090 0.00118
Br37 -0.00081 0.00038 0.00084
Br38 0.00023 0.00043 -0.00019
Br39 -0.00134 0.00090 -0.00042
Br40 -0.00120 -0.00082 -0.00006
Br41 -0.00380 0.01790 0.00204
Br42 0.00028 -0.00168 0.00005
La1 0.00066 -0.00201 0.00052
La2 -0.00088 0.00239 0.00117
La3 0.00121 -0.00114 0.00021
La4 -0.00102 0.00051 0.00057
Ce1 -0.00668 0.00497 0.00371
Ce2 -0.00029 0.01958 -0.00733
Pb1 0.00075 -0.00006 0.00048
Pb2 0.00154 -0.00096 0.00021
Pb3 0.00054 -0.00209 0.00322
Pb4 -0.00230 -0.00168 0.00079
Pb5 0.00292 0.00026 0.00111
Pb6 -0.00265 0.00263 0.00061

Br23 moved by -0.00005 -0.01500 0.00002
Zn1 -0.00134 -0.00039 0.00008
Zn2 0.00178 -0.00041 -0.00104
Zn3 -0.00132 -0.00076 -0.00025
Zn4 -0.00030 0.00315 0.00032
Zn5 -0.00247 -0.00056 -0.00077
Zn6 0.00046 0.00068 0.00117
Br1 0.00000 -0.00012 0.00021
Br2 0.00091 -0.01181 -0.00772
Br3 0.00170 -0.00023 -0.00136
Br4 -0.00229 0.00018 -0.00108
Br5 0.00077 -0.00131 -0.00077
Br6 0.00014 0.00073 -0.00092
Br7 -0.00073 -0.00192 0.00294
Br8 -0.00061 0.00071 0.00127
Br9 -0.00043 0.00095 0.00183
Br10 -0.00364 0.00251 0.00265
Br11 0.00040 -0.00214 0.00044
Br12 0.00207 -0.00471 -0.00074
Br13 -0.00069 -0.00102 0.00055
Br14 0.00109 -0.00008 0.00079
Br15 0.00437 -0.00070 0.00131
Br16 0.00022 0.00028 0.00080
Br17 -0.00092 -0.00238 -0.00153
Br18 0.00081 0.00035 0.00216
Br19 -0.00095 0.00016 0.00048
Br20 -0.00077 0.00022 0.00013
Br21 -0.00070 0.00263 -0.00130
Br22 0.00093 0.00042 0.00269
Br23 -0.00912 0.06437 0.00333
Br24 0.00129 0.00022 -0.00130
Br25 0.00018 -0.00284 -0.00176
Br26 0.00188 -0.00153 -0.00065
Br27 -0.00314 0.00060 -0.00106
Br28 0.00236 -0.00042 0.00086
Br29 -0.00008 -0.00068 0.00014
Br30 0.00014 0.00086 0.00033
Br31 -0.00090 -0.00028 -0.00136
Br32 0.00006 0.00074 -0.00115
Br33 0.00062 0.00054 -0.00138
Br34 -0.00083 0.00222 -0.00150
Br35 -0.00065 0.00016 -0.00020
Br36 0.00188 0.00094 0.00082
Br37 -0.00063 0.00066 0.00099
Br38 0.00044 0.00094 0.00022
Br39 -0.00119 0.00121 -0.00081
Br40 -0.00059 -0.00100 -0.00025
Br41 0.00388 -0.01199 -0.00377
Br42 0.00038 0.00171 -0.00057
La1 0.00173 -0.00152 -0.00088
La2 -0.00131 0.00033 0.00088
La3 0.00052 -0.00275 -0.00034
La4 -0.00106 0.00095 0.00039
Ce1 0.00631 -0.01118 -0.00221
Ce2 0.00220 -0.01694 0.00804
Pb1 0.00084 -0.00135 0.00053
Pb2 -0.00069 -0.00054 -0.00102
Pb3 0.00022 -0.00067 0.00098
Pb4 -0.00166 -0.00017 0.00029
Pb5 -0.00025 -0.00380 0.00076
Pb6 -0.00135 -0.00324 -0.00067

Br23 moved by 0.00322 0.00563 0.01352
Zn1 -0.00339 -0.00171 -0.00104
Zn2 0.00207 -0.00132 -0.00185
Zn3 -0.00027 -0.00220 -0.00024
Zn4 0.00284 -0.00131 0.00264
Zn5 -0.00235 -0.00160 -0.00206
Zn6 0.00047 0.00065 -0.00100
Br1 0.00172 -0.00082 0.00122
Br2 -0.00092 0.01123 0.00323
Br3 0.00192 -0.00018 -0.00118
Br4 0.00426 0.00068 -0.00149
Br5 0.00363 0.00253 0.00341
Br6 0.00030 0.00168 -0.00053
Br7 -0.00020 -0.00045 0.00101
Br8 -0.00109 0.00137 0.00123
Br9 -0.00050 0.00067 0.00173
Br10 -0.00290 -0.00119 0.00269
Br11 0.00026 -0.00139 -0.00077
Br12 0.00303 -0.00228 -0.00075
Br13 -0.00075 -0.00074 0.00133
Br14 0.00096 -0.00041 0.00130
Br15 -0.00153 0.00022 -0.00052
Br16 0.00031 0.00062 0.00065
Br17 -0.00196 -0.00023 -0.00075
Br18 -0.00009 -0.00018 -0.00110
Br19 -0.00108 0.00034 0.00027
Br20 -0.00100 0.00203 -0.00120
Br21 0.00004 -0.00058 0.00100
Br22 0.00054 0.00153 0.00325
Br23 0.00259 -0.02271 -0.04270
Br24 0.00135 -0.00013 -0.00127
Br25 -0.00022 -0.00092 0.00120
Br26 0.00195 -0.00106 -0.00009
Br27 -0.00335 0.00095 -0.00111
Br28 0.00157 0.00045 -0.00236
Br29 -0.00014 -0.00082 0.00034
Br30 0.00018 0.00080 0.00090
Br31 -0.00131 0.00024 -0.00089
Br32 -0.00073 -0.00104 0.00087
Br33 0.00094 0.00123 -0.00059
Br34 -0.00067 0.00244 0.00045
Br35 -0.00070 -0.00003 -0.00004
Br36 0.00207 0.00118 0.00183
Br37 -0.00055 0.00024 0.00104
Br38 0.00018 0.00034 -0.00028
Br39 -0.00106 0.00133 -0.00012
Br40 -0.00194 -0.00012 0.00009
Br41 -0.00222 0.01130 -0.00027
Br42 0.00580 -0.00116 0.01198
La1 0.00182 -0.00121 0.00014
La2 -0.00170 0.00179 0.00077
La3 0.00045 -0.00096 -0.00268
La4 -0.00120 0.00101 -0.00084
Ce1 -0.00964 0.00257 0.00869
Ce2 0.00079 -0.00023 0.00744
Pb1 0.00108 -0.00069 -0.00093
Pb2 0.00077 -0.00050 0.00068
Pb3 -0.00014 -0.00088 0.00225
Pb4 -0.00196 -0.00068 -0.00041
Pb5 0.00520 0.00007 0.00441
Pb6 -0.00352 0.00023 0.00102

Br23 moved by -0.00322 -0.00563 -0.01352
Zn1 -0.00017 0.00019 0.00040
Zn2 0.00186 -0.00007 -0.00069
Zn3 -0.00076 -0.00123 -0.00150
Zn4 0.00071 0.00109 0.00026
Zn5 -0.00260 -0.00053 -0.00099
Zn6 0.00053 0.00101 0.00156
Br1 -0.00095 -0.00005 -0.00104
Br2 0.00108 -0.01114 -0.00276
Br3 0.00173 -0.00040 -0.00145
Br4 -0.00359 -0.00117 -0.00022
Br5 -0.00105 -0.00384 -0.00330
Br6 0.00008 0.00053 -0.00159
Br7 0.00047 0.00237 -0.00101
Br8 -0.00058 0.00086 0.00166
Br9 -0.00043 0.00096 0.00147
Br10 0.00159 0.00316 -0.00199
Br11 0.00034 -0.00174 0.00082
Br12 0.00326 -0.00279 -0.00036
Br13 -0.00071 -0.00134 -0.00002
Br14 0.00117 0.00027 0.00008
Br15 -0.00180 0.00090 0.00076
Br16 0.00020 0.00039 0.00041
Br17 -0.00270 0.00022 0.00016
Br18 0.00008 0.00053 -0.00102
Br19 -0.00101 0.00049 0.00095
Br20 -0.00102 0.00037 0.00079
Br21 -0.00164 0.00229 -0.00113
Br22 0.00074 0.00064 0.00290
Br23 0.00001 0.02631 0.04280
Br24 0.00123 0.00064 -0.00207
Br25 0.00017 -0.00286 -0.00172
Br26 0.00185 -0.00146 -0.00079
Br27 -0.00318 0.00081 -0.00108
Br28 0.00102 0.00041 0.00040
Br29 -0.00005 -0.00045 -0.00018
Br30 0.00020 0.00108 -0.00033
Br31 -0.00087 -0.00026 -0.00144
Br32 0.00034 0.00152 -0.00232
Br33 0.00070 0.00070 -0.00126
Br34 -0.00065 0.00198 -0.00091
Br35 -0.00035 0.00018 -0.00050
Br36 0.00170 0.00065 0.00016
Br37 -0.00088 0.00079 0.00078
Br38 0.00051 0.00103 0.00031
Br39 -0.00147 0.00077 -0.00112
Br40 0.00018 -0.00172 -0.00041
Br41 0.00240 -0.00574 -0.00160
Br42 -0.00496 0.00113 -0.01209
La1 0.00057 -0.00234 -0.00050
La2 -0.00048 0.00093 0.00127
La3 0.00129 -0.00290 0.00256
La4 -0.00087 0.00044 0.00184
Ce1 0.00904 -0.00870 -0.00735
Ce2 0.00092 0.00427 -0.00766
Pb1 0.00050 -0.00071 0.00196
Pb2 0.00009 -0.00100 -0.00149
Pb3 0.00091 -0.00189 0.00193
Pb4 -0.00200 -0.00118 0.00152
Pb5 -0.00239 -0.00350 -0.00256
Pb6 -0.00033 -0.00086 -0.00130

Br24 moved by 0.01500 -0.00002 0.00002
Zn1 -0.00182 -0.00024 -0.00045
Zn2 0.00178 -0.00082 -0.00140
Zn3 -0.00029 -0.00165 -0.00086
Zn4 0.00159 -0.00022 0.00218
Zn5 -0.00420 -0.00120 -0.00065
Zn6 0.00075 0.00186 0.00051
Br1 0.00005 0.00050 -0.00078
Br2 -0.00009 -0.00004 0.00061
Br3 0.00176 -0.00022 -0.00136
Br4 0.00048 0.00011 -0.00131
Br5 0.00105 -0.00093 0.00009
Br6 -0.00055 0.00003 -0.00141
Br7 -0.00090 0.00114 0.00036
Br8 -0.00077 0.00119 0.00153
Br9 0.00046 0.00073 0.00123
Br10 -0.00044 0.00103 0.00017
Br11 0.00014 -0.00294 -0.00184
Br12 0.00337 -0.00284 -0.00079
Br13 -0.00048 -0.00087 0.00068
Br14 0.01003 0.00394 0.00236
Br15 -0.00203 0.00058 0.00009
Br16 0.00015 0.00078 -0.00244
Br17 -0.00253 0.00008 -0.00024
Br18 0.00099 0.00000 0.00321
Br19 -0.00118 0.00023 0.00024
Br20 -0.00102 0.00117 -0.00007
Br21 -0.00070 0.00107 -0.00029
Br22 0.00087 0.00112 0.00287
Br23 0.00137 0.00175 0.00004
Br24 -0.04081 0.00953 0.00510
Br25 -0.00009 -0.00210 -0.00053
Br26 0.00029 -0.00279 -0.00067
Br27 -0.00277 0.00088 -0.00094
Br28 0.00190 0.00139 -0.00248
Br29 0.00612 -0.00056 0.00038
Br30 0.00054 0.00228 -0.00157
Br31 0.00026 -0.00263 -0.00194
Br32 0.00207 -0.00108 0.00237
Br33 0.00195 0.00310 0.00147
Br34 -0.00043 0.00238 -0.00055
Br35 0.00569 -0.00301 0.00151
Br36 0.00170 0.00041 0.00111
Br37 0.00146 0.00339 -0.00292
Br38 0.00056 0.00055 0.00022
Br39 -0.00200 0.00059 -0.00063
Br40 -0.00078 -0.00086 -0.00019
Br41 0.00009 0.00295 -0.00090
Br42 0.00048 -0.00011 0.00035
La1 0.00019 -0.00159 -0.00237
La2 -0.00156 0.00120 0.00173
La3 0.00563 -0.00450 -0.00041
La4 0.01313 -0.00573 -0.00746
Ce1 -0.00027 -0.00347 0.00144
Ce2 0.00089 0.00220 -0.00075
Pb1 -0.00247 -0.00190 0.00119
Pb2 -0.00027 -0.00128 0.00122
Pb3 0.00152 -0.00128 0.00372
Pb4 -0.00131 -0.00203 0.00010
Pb5 0.00162 -0.00162 0.00086
Pb6 -0.00115 0.00034 -0.00069

Br24 moved by -0.01500 0.00002 -0.00002
Zn1 -0.00179 -0.00125 -0.00019
Zn2 0.00216 -0.00058 -0.00115
Zn3 -0.00074 -0.00178 -0.00087
Zn4 0.00195 -0.00001 0.00074
Zn5 -0.00074 -0.00092 -0.00240
Zn6 0.00026 -0.00020 0.00002
Br1 0.00077 -0.00137 0.00101
Br2 0.00023 0.00041 -0.00011
Br3 0.00190 -0.00038 -0.00127
Br4 0.00023 -0.00059 -0.00044
Br5 0.00158 -0.00032 0.00009
Br6 0.00096 0.00208 -0.00074
Br7 0.00116 0.00076 -0.00037
Br8 -0.00090 0.00105 0.00135
Br9 -0.00141 0.00090 0.00199
Br10 -0.00087 0.00095 0.00055
Br11 0.00046 -0.00019 0.00187
Br12 0.00292 -0.00223 -0.00033
Br13 -0.00097 -0.00121 0.00064
Br14 -0.00763 -0.00394 -0.00091
Br15 -0.00127 0.00054 0.00016
Br16 0.00035 0.00024 0.00346
Br17 -0.00211 -0.00010 -0.00036
Br18 -0.00095 0.00036 -0.00529
Br19 -0.00091 0.00059 0.00097
Br20 -0.00100 0.00122 -0.00034
Br21 -0.00096 0.00065 0.00015
Br22 0.00040 0.00107 0.00329
Br23 0.00154 0.00174 -0.00013
Br24 0.04251 -0.00846 -0.00771
Br25 0.00004 -0.00169 0.00002
Br26 0.00348 0.00031 -0.00018
Br27 -0.00376 0.00089 -0.00124
Br28 0.00069 -0.00053 0.00049
Br29 -0.00631 -0.00068 -0.00022
Br30 -0.00017 -0.00042 0.00219
Br31 -0.00242 0.00256 -0.00038
Br32 -0.00243 0.00151 -0.00374
Br33 -0.00031 -0.00121 -0.00337
Br34 -0.00089 0.00202 0.00010
Br35 -0.00684 0.00327 -0.00209
Br36 0.00207 0.00141 0.00088
Br37 -0.00291 -0.00231 0.00469
Br38 0.00012 0.00082 -0.00019
Br39 -0.00055 0.00151 -0.00060
Br40 -0.00101 -0.00097 -0.00012
Br41 0.00013 0.00247 -0.00098
Br42 0.00021 0.00010 -0.00077
La1 0.00222 -0.00196 0.00201
La2 -0.00063 0.00152 0.00031
La3 -0.00390 0.00063 0.00023
La4 -0.01428 0.00661 0.00779
Ce1 -0.00006 -0.00275 -0.00004
Ce2 0.00080 0.00187 0.00059
Pb1 0.00407 0.00049 -0.00016
Pb2 0.00112 -0.00023 -0.00202
Pb3 -0.00079 -0.00149 0.00054
Pb4 -0.00287 0.00006 0.00091
Pb5 0.00094 -0.00193 0.00093
Pb6 -0.00287 -0.00090 0.00071

Br24 moved by 0.00005 0.01500 -0.00002
Zn1 -0.00109 -0.00405 0.00019
Zn2 0.00202 -0.00100 -0.00152
Zn3 -0.00055 -0.00175 -0.00116
Zn4 0.00183 -0.00004 0.00084
Zn5 -0.00258 -0.00201 -0.00215
Zn6 0.00034 -0.00397 -0.00087
Br1 0.00120 0.00236 -0.00304
Br2 0.00016 0.00042 -0.00005
Br3 0.00113 0.00080 -0.00091
Br4 0.00030 -0.00027 -0.00100
Br5 0.00205 0.00053 0.00031
Br6 -0.00123 0.01411 0.00410
Br7 0.00049 0.00078 -0.00009
Br8 -0.00084 0.00111 0.00151
Br9 -0.00049 0.00057 0.00132
Br10 -0.00080 0.00087 0.00028
Br11 0.00035 -0.00127 0.00061
Br12 0.00308 -0.00261 -0.00045
Br13 -0.00082 -0.00087 0.00086
Br14 0.00466 0.00012 0.00144
Br15 -0.00145 0.00048 0.00002
Br16 0.00034 0.00004 0.00253
Br17 -0.00226 -0.00008 -0.00031
Br18 -0.00048 -0.00174 -0.00159
Br19 -0.00108 0.00034 0.00067
Br20 -0.00097 0.00131 -0.00023
Br21 -0.00074 0.00090 -0.00014
Br22 0.00061 0.00123 0.00340
Br23 0.00139 0.00178 -0.00048
Br24 0.01010 -0.06037 0.00049
Br25 0.00000 -0.00094 0.00088
Br26 0.00148 0.01269 0.00458
Br27 -0.00337 0.00078 -0.00097
Br28 0.00096 -0.00006 -0.00038
Br29 -0.00057 -0.00275 0.00084
Br30 0.00015 0.00173 -0.00094
Br31 -0.00152 0.00128 -0.00070
Br32 -0.00219 0.00101 -0.00287
Br33 0.00131 0.00234 0.00053
Br34 -0.00070 0.00284 -0.00027
Br35 -0.00614 0.00128 -0.00090
Br36 0.00219 0.00332 0.00090
Br37 0.00238 -0.00124 -0.00132
Br38 0.00039 0.00057 -0.00032
Br39 0.00004 0.00343 -0.00073
Br40 -0.00092 -0.00056 -0.00012
Br41 0.00012 0.00287 -0.00079
Br42 -0.00053 0.00087 -0.00482
La1 0.00144 -0.00033 -0.00006
La2 -0.00151 0.00083 0.00210
La3 -0.00170 0.01939 -0.00883
La4 -0.00587 0.00745 0.00205
Ce1 -0.00015 -0.00333 0.00071
Ce2 0.00112 0.00263 0.00057
Pb1 0.00199 -0.00045 0.00138
Pb2 0.00049 0.00034 -0.00050
Pb3 -0.00026 0.00087 0.00288
Pb4 -0.00206 -0.00020 0.00038
Pb5 0.00057 -0.00295 0.00156
Pb6 -0.00179 -0.00140 0.00060

Br24 moved by -0.00005 -0.01500 0.00002
Zn1 -0.00249 0.00249 -0.00083
Zn2 0.00192 -0.00040 -0.00103
Zn3 -0.00048 -0.00167 -0.00057
Zn4 0.00172 -0.00019 0.00208
Zn5 -0.00237 -0.00012 -0.00090
Zn6 0.00067 0.00565 0.00143
Br1 -0.00041 -0.00329 0.00336
Br2 -0.00002 -0.00004 0.00055
Br3 0.00251 -0.00137 -0.00171
Br4 0.00040 -0.00021 -0.00074
Br5 0.00060 -0.00175 -0.00012
Br6 0.00159 -0.01148 -0.00603
Br7 -0.00024 0.00113 0.00007
Br8 -0.00083 0.00113 0.00137
Br9 -0.00043 0.00107 0.00187
Br10 -0.00053 0.00111 0.00044
Br11 0.00025 -0.00188 -0.00060
Br12 0.00320 -0.00247 -0.00067
Br13 -0.00064 -0.00121 0.00046
Br14 -0.00252 -0.00028 -0.00003
Br15 -0.00184 0.00063 0.00023
Br16 0.00017 0.00097 -0.00145
Br17 -0.00239 0.00006 -0.00029
Br18 0.00049 0.00206 -0.00045
Br19 -0.00101 0.00048 0.00054
Br20 -0.00104 0.00108 -0.00019
Br21 -0.00091 0.00082 -0.00001
Br22 0.00066 0.00096 0.00276
Br23 0.00151 0.00172 0.00037
Br24 -0.00739 0.05979 -0.00295
Br25 -0.00005 -0.00286 -0.00142
Br26 0.00236 -0.01565 -0.00565
Br27 -0.00316 0.00098 -0.00122
Br28 0.00164 0.00094 -0.00163
Br29 0.00039 0.00149 -0.00067
Br30 0.00023 0.00016 0.00150
Br31 -0.00066 -0.00129 -0.00162
Br32 0.00180 -0.00055 0.00145
Br33 0.00034 -0.00040 -0.00237
Br34 -0.00062 0.00157 -0.00018
Br35 0.00502 -0.00112 0.00036
Br36 0.00157 -0.00148 0.00111
Br37 -0.00380 0.00224 0.00314
Br38 0.00030 0.00081 0.00033
Br39 -0.00255 -0.00132 -0.00050
Br40 -0.00086 -0.00127 -0.00019
Br41 0.00009 0.00257 -0.00108
Br42 0.00119 -0.00084 0.00426
La1 0.00097 -0.00322 -0.00027
La2 -0.00067 0.00187 -0.00004
La3 0.00322 -0.02197 0.00787
La4 0.00401 -0.00608 -0.00123
Ce1 -0.00017 -0.00290 0.00070
Ce2 0.00058 0.00145 -0.00071
Pb1 -0.00039 -0.00094 -0.00038
Pb2 0.00035 -0.00183 -0.00031
Pb3 0.00100 -0.00362 0.00139
Pb4 -0.00200 -0.00169 0.00067
Pb5 0.00196 -0.00062 0.00027
Pb6 -0.00224 0.00082 -0.00058

Br24 moved by 0.00322 0.00563 0.01352
Zn1 -0.00092 -0.00331 0.00101
Zn2 0.00213 -0.00120 -0.00088
Zn3 -0.00049 -0.00197 -0.00149
Zn4 0.00184 0.00003 -0.00055
Zn5 -0.00269 -0.00161 -0.00222
Zn6 0.00015 -0.00084 -0.00061
Br1 -0.00009 -0.00212 0.00140
Br2 0.00012 0.00027 0.00112
Br3 0.00133 0.00032 -0.00125
Br4 0.00028 -0.00064 -0.00033
Br5 0.00178 0.00009 0.00000
Br6 -0.00131 0.01216 0.00041
Br7 0.00152 0.00073 0.00064
Br8 -0.00091 0.00124 0.00165
Br9 -0.00075 0.00051 0.00132
Br10 -0.00048 0.00067 0.00053
Br11 0.00070 0.00088 0.00362
Br12 0.00322 -0.00189 0.00003
Br13 -0.00072 -0.00108 0.00009
Br14 0.00552 0.00148 -0.00002
Br15 -0.00176 0.00043 0.00035
Br16 0.00012 0.00033 0.00180
Br17 -0.00252 0.00027 0.00004
Br18 0.00491 -0.00134 0.00951
Br19 -0.00092 0.00068 0.00107
Br20 -0.00099 0.00126 0.00024
Br21 -0.00100 0.00067 0.00023
Br22 0.00061 0.00118 0.00363
Br23 0.00159 0.00143 0.00030
Br24 0.00158 -0.01894 -0.04114
Br25 0.00000 -0.00154 0.00045
Br26 0.00158 0.00744 0.00213
Br27 -0.00360 0.00131 -0.00112
Br28 0.00019 -0.00149 0.00204
Br29 -0.00047 -0.00204 0.00055
Br30 0.00044 0.00191 -0.00166
Br31 -0.00139 0.00106 -0.00081
Br32 0.00038 -0.00023 -0.00189
Br33 0.00121 0.00194 0.00013
Br34 -0.00064 0.00257 -0.00003
Br35 -0.00050 0.00007 -0.00095
Br36 0.00224 0.00113 -0.00001
Br37 -0.00300 -0.00131 0.00305
Br38 0.00023 0.00054 0.00018
Br39 -0.00149 0.00115 -0.00074
Br40 -0.00088 -0.00094 -0.00025
Br41 0.00025 0.00257 -0.00055
Br42 0.00032 -0.00013 0.00000
La1 0.00053 -0.00157 -0.00032
La2 -0.00022 0.00201 0.00184
La3 0.00088 -0.00516 0.00814
La4 -0.00858 0.00510 0.00830
Ce1 -0.00051 -0.00248 -0.00112
Ce2 0.00032 0.00240 -0.00286
Pb1 0.00109 -0.00030 0.00210
Pb2 0.00092 -0.00049 -0.00198
Pb3 -0.00026 -0.00126 0.00154
Pb4 0.00028 -0.00032 0.00378
Pb5 0.00131 -0.00173 -0.00008
Pb6 -0.00247 0.00012 -0.00036

Br24 moved by -0.00322 -0.00563 -0.01352
Zn1 -0.00266 0.00176 -0.00163
Zn2 0.00181 -0.00021 -0.00165
Zn3 -0.00054 -0.00146 -0.00025
Zn4 0.00171 -0.00025 0.00343
Zn5 -0.00226 -0.00052 -0.00084
Zn6 0.00085 0.00250 0.00116
Br1 0.00089 0.00122 -0.00116
Br2 0.00002 0.00010 -0.00062
Br3 0.00232 -0.00090 -0.00138
Br4 0.00043 0.00016 -0.00141
Br5 0.00086 -0.00132 0.00018
Br6 0.00166 -0.00968 -0.00250
Br7 -0.00122 0.00117 -0.00061
Br8 -0.00076 0.00100 0.00123
Br9 -0.00018 0.00112 0.00187
Br10 -0.00084 0.00132 0.00019
Br11 -0.00009 -0.00396 -0.00351
Br12 0.00307 -0.00318 -0.00114
Br13 -0.00073 -0.00101 0.00121
Br14 -0.00335 -0.00160 0.00138
Br15 -0.00153 0.00068 -0.00010
Br16 0.00038 0.00068 -0.00071
Br17 -0.00212 -0.00029 -0.00064
Br18 -0.00505 0.00174 -0.01190
Br19 -0.00116 0.00015 0.00015
Br20 -0.00103 0.00113 -0.00064
Br21 -0.00065 0.00105 -0.00037
Br22 0.00065 0.00101 0.00254
Br23 0.00131 0.00207 -0.00040
Br24 0.00112 0.01945 0.03770
Br25 -0.00005 -0.00224 -0.00095
Br26 0.00225 -0.01013 -0.00304
Br27 -0.00294 0.00046 -0.00107
Br28 0.00237 0.00231 -0.00396
Br29 0.00026 0.00078 -0.00039
Br30 -0.00006 -0.00003 0.00222
Br31 -0.00080 -0.00108 -0.00150
Br32 -0.00078 0.00068 0.00045
Br33 0.00044 0.00000 -0.00198
Br34 -0.00068 0.00185 -0.00041
Br35 -0.00050 0.00006 0.00042
Br36 0.00153 0.00070 0.00199
Br37 0.00156 0.00236 -0.00120
Br38 0.00045 0.00083 -0.00015
Br39 -0.00105 0.00094 -0.00049
Br40 -0.00091 -0.00089 -0.00007
Br41 -0.00003 0.00286 -0.00132
Br42 0.00037 0.00012 -0.00043
La1 0.00185 -0.00198 0.00000
La2 -0.00195 0.00072 0.00023
La3 0.00084 0.00135 -0.00822
La4 0.00679 -0.00378 -0.00733
Ce1 0.00016 -0.00374 0.00248
Ce2 0.00136 0.00167 0.00271
Pb1 0.00049 -0.00110 -0.00109
Pb2 -0.00006 -0.00100 0.00114
Pb3 0.00092 -0.00147 0.00284
Pb4 -0.00444 -0.00164 -0.00271
Pb5 0.00124 -0.00183 0.00186
Pb6 -0.00157 -0.00068 0.00039

Br25 moved by 0.01500 -0.00002 0.00002
Zn1 -0.00122 -0.00075 0.00035
Zn2 0.00193 -0.00073 -0.00134
Zn3 -0.00056 -0.00171 -0.00083
Zn4 0.00123 0.00028 0.00170
Zn5 -0.00332 -0.00133 -0.00151
Zn6 0.00122 0.00188 0.00042
Br1 0.00039 -0.00045 0.00012
Br2 0.00008 0.00017 0.00027
Br3 0.00190 -0.00039 -0.00152
Br4 0.00038 -0.00026 -0.00118
Br5 0.00122 -0.00064 0.00006
Br6 0.00001 0.00128 -0.00107
Br7 0.00010 0.00095 0.00001
Br8 -0.00082 0.00113 0.00143
Br9 -0.00044 0.00078 0.00159
Br10 -0.00043 0.00090 0.00035
Br11 0.00037 -0.00165 0.00018
Br12 0.00322 -0.00249 -0.00054
Br13 -0.00066 -0.00101 0.00074
Br14 0.00111 -0.00013 0.00078
Br15 -0.00179 0.00083 0.00012
Br16 0.00134 0.00284 0.00060
Br17 -0.00211 -0.00060 0.00014
Br18 -0.00001 0.00043 -0.00117
Br19 -0.00109 0.00034 0.00054
Br20 -0.00087 0.00116 -0.00138
Br21 0.00109 -0.00180 -0.00158
Br22 0.00168 0.00142 0.00257
Br23 0.00116 0.00154 -0.00011
Br24 0.00122 0.00028 -0.00164
Br25 -0.01336 -0.00333 -0.00337
Br26 0.00060 -0.00128 -0.00057
Br27 -0.00323 0.00087 -0.00109
Br28 0.00136 0.00051 -0.00101
Br29 0.00006 -0.00070 0.00006
Br30 0.00022 0.00094 0.00025
Br31 -0.00043 0.00044 -0.00090
Br32 -0.00019 0.00021 -0.00060
Br33 0.00302 0.00005 -0.00168
Br34 -0.00065 0.00219 -0.00021
Br35 -0.00037 0.00014 -0.00022
Br36 0.00242 0.00212 -0.00152
Br37 -0.00075 0.00042 0.00092
Br38 0.00017 0.00074 0.00048
Br39 -0.00054 -0.00330 0.00227
Br40 -0.00088 -0.00088 -0.00015
Br41 0.00457 0.00260 0.00149
Br42 0.00078 0.00273 -0.00022
La1 0.00116 -0.00159 -0.00025
La2 -0.00097 0.00135 0.00118
La3 0.00230 -0.00185 0.00042
La4 -0.00085 0.00062 0.00029
Ce1 -0.00147 -0.00381 0.00102
Ce2 0.00061 0.00175 -0.00044
Pb1 0.00018 -0.00054 0.00046
Pb2 0.00048 -0.00046 -0.00009
Pb3 0.00036 -0.00143 0.00204
Pb4 -0.00185 -0.00074 0.00089
Pb5 0.00297 0.00026 0.00242
Pb6 -0.00206 -0.00029 0.00000

Br25 moved by -0.01500 0.00002 -0.00002
Zn1 -0.00237 -0.00078 -0.00099
Zn2 0.00200 -0.00067 -0.00120
Zn3 -0.00046 -0.00172 -0.00090
Zn4 0.00231 -0.00051 0.00121
Zn5 -0.00163 -0.00079 -0.00155
Zn6 -0.00019 -0.00004 -0.00045
Br1 0.00042 -0.00043 0.00011
Br2 0.00006 0.00021 0.00023
Br3 0.00175 -0.00020 -0.00112
Br4 0.00032 -0.00022 -0.00057
Br5 0.00141 -0.00059 0.00012
Br6 0.00037 0.00094 -0.00105
Br7 0.00017 0.00096 -0.00002
Br8 -0.00085 0.00110 0.00145
Br9 -0.00048 0.00085 0.00162
Br10 -0.00090 0.00108 0.00038
Br11 0.00024 -0.00148 -0.00014
Br12 0.00307 -0.00258 -0.00057
Br13 -0.00079 -0.00108 0.00058
Br14 0.00102 -0.00001 0.00061
Br15 -0.00150 0.00029 0.00013
Br16 -0.00082 -0.00179 0.00047
Br17 -0.00254 0.00059 -0.00075
Br18 0.00000 -0.00008 -0.00092
Br19 -0.00099 0.00049 0.00067
Br20 -0.00115 0.00123 0.00096
Br21 -0.00270 0.00346 0.00141
Br22 -0.00037 0.00078 0.00357
Br23 0.00176 0.00196 0.00001
Br24 0.00136 0.00022 -0.00171
Br25 0.01337 -0.00085 0.00340
Br26 0.00320 -0.00127 -0.00035
Br27 -0.00330 0.00089 -0.00110
Br28 0.00123 0.00035 -0.00098
Br29 -0.00025 -0.00056 0.00011
Br30 0.00015 0.00094 0.00032
Br31 -0.00174 -0.00046 -0.00140
Br32 -0.00021 0.00025 -0.00082
Br33 -0.00146 0.00193 -0.00013
Br34 -0.00067 0.00222 -0.00024
Br35 -0.00067 0.00001 -0.00031
Br36 0.00134 -0.00029 0.00352
Br37 -0.00068 0.00062 0.00091
Br38 0.00050 0.00063 -0.00044
Br39 -0.00201 0.00541 -0.00351
Br40 -0.00091 -0.00095 -0.00017
Br41 -0.00447 0.00282 -0.00346
Br42 -0.00010 -0.00275 -0.00025
La1 0.00123 -0.00195 -0.00009
La2 -0.00120 0.00137 0.00088
La3 -0.00056 -0.00203 -0.00056
La4 -0.00122 0.00083 0.00068
Ce1 0.00114 -0.00240 0.00038
Ce2 0.00108 0.00231 0.00030
Pb1 0.00141 -0.00086 0.00055
Pb2 0.00037 -0.00103 -0.00072
Pb3 0.00041 -0.00134 0.00215
Pb4 -0.00212 -0.00111 0.00020
Pb5 -0.00038 -0.00362 -0.00049
Pb6 -0.00197 -0.00028 0.00002

Br25 moved by 0.00005 0.01500 -0.00002
Zn1 -0.00169 -0.00058 -0.00044
Zn2 0.00195 -0.00086 -0.00134
Zn3 -0.00071 -0.00180 -0.00061
Zn4 0.00151 -0.00035 0.00181
Zn5 -0.00245 -0.00002 -0.00111
Zn6 0.00188 0.00821 -0.02635
Br1 0.00036 -0.00054 0.00043
Br2 0.00004 0.00039 0.00040
Br3 0.00177 -0.00025 -0.00124
Br4 0.00058 0.00012 -0.00087
Br5 0.00140 -0.00052 0.00039
Br6 0.00023 0.00114 -0.00116
Br7 0.00022 0.00088 0.00010
Br8 -0.00081 0.00113 0.00141
Br9 -0.00063 0.00079 0.00198
Br10 -0.00048 0.00116 0.00021
Br11 0.00034 -0.00156 -0.00004
Br12 0.00324 -0.00218 -0.00059
Br13 -0.00082 -0.00103 0.00064
Br14 0.00111 0.00010 0.00077
Br15 -0.00202 0.00245 -0.00018
Br16 0.00315 0.00572 0.00002
Br17 -0.00303 0.00221 -0.00149
Br18 0.00003 0.00085 -0.00155
Br19 -0.00111 0.00048 0.00060
Br20 -0.00091 0.00048 -0.00150
Br21 -0.00446 0.00314 0.00059
Br22 0.00080 0.00101 0.00274
Br23 0.00346 0.00268 0.00015
Br24 0.00109 0.00121 -0.00163
Br25 -0.00141 -0.06019 0.00238
Br26 0.00177 0.00506 0.00667
Br27 -0.00327 0.00091 -0.00112
Br28 0.00123 0.00026 -0.00082
Br29 -0.00018 -0.00022 0.00002
Br30 0.00015 0.00092 0.00084
Br31 -0.00079 0.00017 -0.00104
Br32 0.00007 0.00025 0.00007
Br33 -0.00049 0.00116 -0.00052
Br34 -0.00073 0.00169 -0.00045
Br35 -0.00046 0.00018 -0.00039
Br36 0.00211 0.00066 0.00020
Br37 -0.00095 0.00110 0.00092
Br38 -0.00107 0.00100 0.00291
Br39 -0.00372 0.00450 -0.00439
Br40 -0.00090 -0.00076 -0.00006
Br41 0.00046 0.00189 -0.00068
Br42 0.00208 0.00509 -0.00057
La1 0.00117 -0.00099 -0.00060
La2 -0.00023 0.00103 0.00002
La3 0.00088 -0.00306 0.00157
La4 -0.00237 -0.00114 0.00004
Ce1 0.00041 -0.00159 0.00076
Ce2 0.00024 0.00004 -0.00013
Pb1 0.00107 -0.00105 0.00065
Pb2 0.00071 -0.00252 0.00096
Pb3 0.00037 -0.00138 0.00180
Pb4 -0.00099 -0.00207 0.00005
Pb5 0.00317 0.02516 0.01979
Pb6 -0.00233 -0.00055 -0.00102

Br25 moved by -0.00005 -0.01500 0.00002
Zn1 -0.00189 -0.00096 -0.00018
Zn2 0.00198 -0.00054 -0.00120
Zn3 -0.00031 -0.00164 -0.00112
Zn4 0.00204 0.00013 0.00110
Zn5 -0.00249 -0.00210 -0.00195
Zn6 -0.00087 -0.00614 0.02689
Br1 0.00044 -0.00034 -0.00019
Br2 0.00010 -0.00002 0.00010
Br3 0.00188 -0.00034 -0.00140
Br4 0.00013 -0.00059 -0.00088
Br5 0.00123 -0.00072 -0.00022
Br6 0.00016 0.00108 -0.00096
Br7 0.00004 0.00102 -0.00012
Br8 -0.00087 0.00110 0.00147
Br9 -0.00029 0.00083 0.00122
Br10 -0.00084 0.00083 0.00052
Br11 0.00026 -0.00158 0.00008
Br12 0.00304 -0.00290 -0.00052
Br13 -0.00064 -0.00105 0.00067
Br14 0.00102 -0.00023 0.00062
Br15 -0.00127 -0.00133 0.00043
Br16 -0.00253 -0.00454 0.00106
Br17 -0.00165 -0.00217 0.00084
Br18 -0.00003 -0.00051 -0.00053
Br19 -0.00098 0.00034 0.00062
Br20 -0.00110 0.00191 0.00106
Br21 0.00289 -0.00148 -0.00076
Br22 0.00046 0.00117 0.00343
Br23 -0.00056 0.00081 -0.00026
Br24 0.00150 -0.00071 -0.00171
Br25 0.00135 0.05699 -0.00169
Br26 0.00203 -0.00761 -0.00750
Br27 -0.00327 0.00085 -0.00108
Br28 0.00136 0.00060 -0.00116
Br29 -0.00001 -0.00105 0.00015
Br30 0.00023 0.00096 -0.00027
Br31 -0.00139 -0.00020 -0.00128
Br32 -0.00047 0.00021 -0.00150
Br33 0.00212 0.00077 -0.00132
Br34 -0.00060 0.00272 0.00000
Br35 -0.00057 -0.00002 -0.00014
Br36 0.00165 0.00119 0.00176
Br37 -0.00049 -0.00005 0.00091
Br38 0.00175 0.00037 -0.00291
Br39 0.00122 -0.00237 0.00317
Br40 -0.00089 -0.00107 -0.00025
Br41 -0.00023 0.00354 -0.00118
Br42 -0.00148 -0.00525 0.00011
La1 0.00123 -0.00255 0.00027
La2 -0.00195 0.00170 0.00205
La3 0.00083 -0.00084 -0.00171
La4 0.00031 0.00260 0.00092
Ce1 -0.00074 -0.00464 0.00063
Ce2 0.00145 0.00404 -0.00001
Pb1 0.00053 -0.00037 0.00035
Pb2 0.00015 0.00102 -0.00177
Pb3 0.00039 -0.00139 0.00240
Pb4 -0.00298 0.00022 0.00103
Pb5 -0.00071 -0.02969 -0.01916
Pb6 -0.00170 -0.00001 0.00105

Br25 moved by 0.00322 0.00563 0.01352
Zn1 -0.00227 -0.00080 -0.00247
Zn2 0.00211 -0.00055 -0.00240
Zn3 -0.00084 -0.00052 -0.00131
Zn4 0.00105 0.00100 0.00146
Zn5 -0.00260 0.00006 0.00034
Zn6 -0.00098 -0.01397 0.05844
Br1 0.00028 -0.00052 0.00081
Br2 0.00002 0.00028 0.00093
Br3 0.00135 0.00016 -0.00055
Br4 0.00074 0.00025 -0.00060
Br5 0.00180 0.00001 0.00130
Br6 0.00010 0.00049 -0.00020
Br7 0.00064 0.00083 0.00039
Br8 -0.00076 0.00087 0.00199
Br9 -0.00089 0.00091 0.00246
Br10 -0.00049 0.00120 -0.00034
Br11 0.00040 -0.00159 0.00068
Br12 0.00322 -0.00231 -0.00060
Br13 -0.00060 -0.00108 0.00132
Br14 0.00143 -0.00029 0.00161
Br15 -0.00216 0.00462 -0.00067
Br16 0.00210 0.00383 -0.00135
Br17 -0.00173 -0.00071 -0.00012
Br18 -0.00020 0.00066 -0.00237
Br19 -0.00140 0.00026 0.00046
Br20 -0.00169 0.00029 0.00563
Br21 -0.00520 0.00247 -0.00091
Br22 0.00100 0.00078 0.00214
Br23 0.00476 0.00338 0.00029
Br24 0.00095 0.00166 -0.00132
Br25 -0.00616 -0.02109 -0.11217
Br26 0.00164 0.01188 0.01338
Br27 -0.00339 0.00051 -0.00074
Br28 0.00114 0.00019 -0.00011
Br29 -0.00028 -0.00015 -0.00018
Br30 0.00009 0.00106 0.00138
Br31 0.00007 0.00047 -0.00122
Br32 0.00035 0.00036 0.00093
Br33 -0.00040 0.00094 -0.00104
Br34 -0.00075 0.00178 -0.00126
Br35 -0.00066 -0.00011 -0.00027
Br36 0.00192 -0.00054 0.00458
Br37 -0.00050 0.00036 0.00020
Br38 -0.00193 0.00138 0.00496
Br39 0.00164 -0.00795 0.00501
Br40 -0.00095 -0.00056 0.00018
Br41 0.00486 0.00200 0.00113
Br42 0.00102 0.00270 -0.00335
La1 0.00069 -0.00092 -0.00352
La2 0.00061 0.00018 -0.00143
La3 0.00338 0.00015 0.00254
La4 -0.00397 -0.00220 0.00076
Ce1 -0.00018 -0.00260 0.00153
Ce2 -0.00065 0.00039 0.00144
Pb1 -0.00044 -0.00030 0.00126
Pb2 0.00128 -0.00270 0.00201
Pb3 0.00054 -0.00102 0.00023
Pb4 0.00035 -0.00245 0.00035
Pb5 0.00312 0.01771 0.02117
Pb6 -0.00263 -0.00111 -0.00276

Br25 moved by -0.00322 -0.00563 -0.01352
Zn1 -0.00131 -0.00074 0.00186
Zn2 0.00182 -0.00085 -0.00013
Zn3 -0.00018 -0.00292 -0.00044
Zn4 0.00251 -0.00123 0.00144
Zn5 -0.00235 -0.00220 -0.00340
Zn6 0.00180 0.01426 -0.05376
Br1 0.00053 -0.00036 -0.00057
Br2 0.00010 0.00008 -0.00043
Br3 0.00230 -0.00075 -0.00209
Br4 -0.00004 -0.00073 -0.00114
Br5 0.00083 -0.00125 -0.00113
Br6 0.00028 0.00173 -0.00193
Br7 -0.00038 0.00108 -0.00040
Br8 -0.00091 0.00136 0.00090
Br9 -0.00003 0.00072 0.00074
Br10 -0.00080 0.00078 0.00107
Br11 0.00020 -0.00154 -0.00064
Br12 0.00306 -0.00278 -0.00050
Br13 -0.00086 -0.00100 -0.00001
Br14 0.00070 0.00015 -0.00023
Br15 -0.00112 -0.00357 0.00092
Br16 -0.00158 -0.00281 0.00240
Br17 -0.00292 0.00067 -0.00047
Br18 0.00021 -0.00031 0.00028
Br19 -0.00069 0.00056 0.00076
Br20 -0.00028 0.00213 -0.00624
Br21 0.00361 -0.00076 0.00080
Br22 0.00025 0.00140 0.00404
Br23 -0.00189 0.00010 -0.00039
Br24 0.00163 -0.00114 -0.00202
Br25 0.00636 0.02008 0.10876
Br26 0.00212 -0.01412 -0.01393
Br27 -0.00314 0.00126 -0.00145
Br28 0.00144 0.00068 -0.00187
Br29 0.00009 -0.00112 0.00034
Br30 0.00029 0.00082 -0.00082
Br31 -0.00223 -0.00049 -0.00109
Br32 -0.00076 0.00010 -0.00236
Br33 0.00206 0.00099 -0.00082
Br34 -0.00057 0.00265 0.00082
Br35 -0.00038 0.00027 -0.00027
Br36 0.00185 0.00238 -0.00259
Br37 -0.00094 0.00068 0.00163
Br38 0.00263 -0.00001 -0.00499
Br39 -0.00417 0.01003 -0.00625
Br40 -0.00084 -0.00127 -0.00050
Br41 -0.00476 0.00345 -0.00306
Br42 -0.00034 -0.00269 0.00291
La1 0.00171 -0.00264 0.00320
La2 -0.00280 0.00255 0.00351
La3 -0.00166 -0.00406 -0.00267
La4 0.00189 0.00365 0.00025
Ce1 -0.00021 -0.00363 -0.00014
Ce2 0.00236 0.00373 -0.00161
Pb1 0.00203 -0.00111 -0.00026
Pb2 -0.00044 0.00122 -0.00285
Pb3 0.00022 -0.00175 0.00397
Pb4 -0.00430 0.00060 0.00076
Pb5 -0.00062 -0.02288 -0.02072
Pb6 -0.00140 0.00057 0.00280

Br26 moved by 0.01500 -0.00002 0.00002
Zn1 -0.00068 -0.00103 0.00108
Zn2 0.00180 -0.00079 -0.00128
Zn3 -0.00036 -0.00162 -0.00081
Zn4 0.00159 -0.00014 0.00133
Zn5 -0.00558 -0.00141 0.00134
Zn6 0.00616 -0.00463 -0.00190
Br1 0.00028 -0.00055 -0.00079
Br2 -0.00002 0.00006 0.00052
Br3 0.00178 -0.00027 -0.00155
Br4 0.00045 -0.00001 -0.00139
Br5 0.00137 -0.00249 0.00239
Br6 0.00000 0.00133 -0.00124
Br7 -0.00007 0.00100 0.00004
Br8 -0.00080 0.00114 0.00146
Br9 0.00021 0.00052 0.00040
Br10 -0.00055 0.00096 0.00036
Br11 0.00031 -0.00157 -0.00004
Br12 0.00330 -0.00267 -0.00050
Br13 -0.00065 -0.00094 0.00069
Br14 0.00143 0.00052 0.00111
Br15 -0.00192 0.00062 0.00012
Br16 0.00136 0.00188 -0.00259
Br17 -0.00243 0.00003 -0.00030
Br18 -0.00012 -0.00043 -0.00045
Br19 -0.00112 0.00034 0.00036
Br20 -0.00101 0.00113 -0.00009
Br21 -0.00083 0.00099 -0.00014
Br22 0.00106 0.00120 0.00307
Br23 0.00143 0.00177 0.00000
Br24 -0.00031 -0.00018 -0.00149
Br25 -0.00132 -0.00197 -0.00008
Br26 -0.04191 -0.00627 0.00446
Br27 -0.00311 0.00084 -0.00110
Br28 0.00126 0.00042 -0.00124
Br29 0.00860 -0.00193 0.00097
Br30 0.00155 0.00143 -0.00127
Br31 0.01014 -0.00267 -0.00547
Br32 0.00090 0.00055 0.00158
Br33 0.00614 0.00236 0.00076
Br34 -0.00034 0.00188 -0.00052
Br35 -0.00018 0.00009 -0.00012
Br36 0.00425 0.00775 -0.00063
Br37 -0.00101 0.00169 0.00035
Br38 0.00056 0.00062 0.00009
Br39 -0.00155 -0.00057 -0.00055
Br40 -0.00074 -0.00080 -0.00024
Br41 0.00013 0.00277 -0.00091
Br42 0.00027 -0.00008 -0.00003
La1 0.00041 -0.00211 -0.00069
La2 -0.00138 0.00140 0.00253
La3 0.00278 -0.00270 -0.00058
La4 0.01099 0.00944 -0.00031
Ce1 -0.00029 -0.00314 0.00093
Ce2 0.00083 0.00205 -0.00065
Pb1 -0.00009 -0.00056 0.00048
Pb2 -0.00017 -0.00178 0.00056
Pb3 0.00061 -0.00127 0.00220
Pb4 -0.00327 -0.00016 -0.00044
Pb5 0.00129 -0.00190 0.00074
Pb6 -0.00146 -0.00016 -0.00052

Br26 moved by -0.01500 0.00002 -0.00002
Zn1 -0.00292 -0.00052 -0.00169
Zn2 0.00213 -0.00062 -0.00126
Zn3 -0.00067 -0.00180 -0.00093
Zn4 0.00195 -0.00008 0.00159
Zn5 0.00065 -0.00070 -0.00437
Zn6 -0.00532 0.00633 0.00243
Br1 0.00053 -0.00033 0.00103
Br2 0.00015 0.00030 -0.00002
Br3 0.00188 -0.00032 -0.00108
Br4 0.00026 -0.00047 -0.00035
Br5 0.00125 0.00125 -0.00223
Br6 0.00038 0.00091 -0.00088
Br7 0.00033 0.00090 -0.00005
Br8 -0.00087 0.00109 0.00143
Br9 -0.00114 0.00111 0.00283
Br10 -0.00076 0.00102 0.00036
Br11 0.00029 -0.00156 0.00008
Br12 0.00298 -0.00241 -0.00061
Br13 -0.00081 -0.00114 0.00063
Br14 0.00070 -0.00064 0.00030
Br15 -0.00137 0.00050 0.00012
Br16 -0.00085 -0.00087 0.00363
Br17 -0.00221 -0.00005 -0.00030
Br18 0.00013 0.00080 -0.00164
Br19 -0.00097 0.00048 0.00085
Br20 -0.00101 0.00126 -0.00031
Br21 -0.00082 0.00073 0.00001
Br22 0.00021 0.00098 0.00309
Br23 0.00147 0.00173 -0.00011
Br24 0.00288 0.00071 -0.00185
Br25 0.00128 -0.00172 -0.00027
Br26 0.04536 0.00279 -0.00527
Br27 -0.00342 0.00093 -0.00109
Br28 0.00133 0.00044 -0.00073
Br29 -0.00887 0.00068 -0.00083
Br30 -0.00122 0.00043 0.00189
Br31 -0.01198 0.00255 0.00305
Br32 -0.00129 -0.00009 -0.00296
Br33 -0.00461 -0.00044 -0.00269
Br34 -0.00098 0.00252 0.00007
Br35 -0.00085 0.00007 -0.00041
Br36 -0.00044 -0.00592 0.00261
Br37 -0.00044 -0.00062 0.00146
Br38 0.00011 0.00075 -0.00005
Br39 -0.00098 0.00271 -0.00068
Br40 -0.00105 -0.00103 -0.00007
Br41 0.00010 0.00265 -0.00096
Br42 0.00042 0.00009 -0.00045
La1 0.00198 -0.00145 0.00031
La2 -0.00081 0.00133 -0.00050
La3 -0.00106 -0.00124 0.00045
La4 -0.01240 -0.00727 0.00121
Ce1 -0.00007 -0.00308 0.00046
Ce2 0.00086 0.00202 0.00051
Pb1 0.00168 -0.00087 0.00053
Pb2 0.00102 0.00027 -0.00136
Pb3 0.00015 -0.00150 0.00197
Pb4 -0.00096 -0.00151 0.00155
Pb5 0.00125 -0.00172 0.00103
Pb6 -0.00256 -0.00038 0.00055

Br26 moved by 0.00005 0.01500 -0.00002
Zn1 -0.00131 -0.00186 0.00297
Zn2 0.00208 -0.00095 -0.00102
Zn3 -0.00044 -0.00124 -0.00082
Zn4 0.00170 0.00048 0.00131
Zn5 -0.00245 -0.00091 -0.00179
Zn6 -0.00606 0.04174 0.01638
Br1 0.00034 -0.00076 0.00095
Br2 0.00001 0.00000 0.00001
Br3 0.00223 -0.00065 -0.00181
Br4 0.00049 -0.00004 -0.00103
Br5 -0.00099 0.00164 -0.00521
Br6 -0.00011 0.00293 -0.00141
Br7 0.00018 0.00094 0.00022
Br8 -0.00086 0.00118 0.00151
Br9 -0.00057 0.00089 0.00247
Br10 -0.00061 0.00134 0.00018
Br11 0.00034 -0.00141 0.00034
Br12 0.00326 -0.00270 -0.00063
Br13 -0.00068 -0.00067 0.00076
Br14 0.00148 0.00071 0.00120
Br15 -0.00193 0.00120 -0.00003
Br16 0.00135 0.00150 -0.00299
Br17 -0.00226 -0.00019 -0.00041
Br18 -0.00043 0.00154 -0.00209
Br19 -0.00121 0.00026 0.00029
Br20 -0.00101 0.00103 0.00069
Br21 -0.00151 0.00113 -0.00003
Br22 0.00073 0.00094 0.00313
Br23 0.00188 0.00201 -0.00005
Br24 -0.00026 0.01467 0.00262
Br25 -0.00004 0.00445 0.01146
Br26 -0.00326 -0.09189 -0.02647
Br27 -0.00327 0.00111 -0.00108
Br28 0.00128 0.00032 -0.00054
Br29 0.00073 0.00091 -0.00158
Br30 0.00052 -0.00021 0.00082
Br31 -0.00383 -0.00174 -0.00056
Br32 0.00062 0.00002 0.00171
Br33 0.00126 0.00016 -0.00109
Br34 -0.00061 0.00231 -0.00021
Br35 -0.00019 0.00132 -0.00039
Br36 0.00842 0.01377 -0.00214
Br37 -0.00139 0.00277 0.00040
Br38 0.00003 0.00062 0.00085
Br39 -0.00132 0.00466 -0.00003
Br40 -0.00102 -0.00108 -0.00020
Br41 0.00042 0.00252 -0.00088
Br42 0.00049 0.00084 -0.00041
La1 0.00097 -0.00245 -0.00178
La2 -0.00094 0.00218 0.00056
La3 0.00150 -0.00844 0.00080
La4 0.00549 0.01273 0.00134
Ce1 -0.00006 -0.00334 0.00027
Ce2 0.00072 0.00144 0.00108
Pb1 0.00080 -0.00299 0.00053
Pb2 0.00029 -0.00208 0.00104
Pb3 0.00053 -0.00211 0.00077
Pb4 -0.00087 0.00305 0.00115
Pb5 0.00119 -0.00515 -0.00137
Pb6 -0.00185 0.00151 0.00023

Br26 moved by -0.00005 -0.01500 0.00002
Zn1 -0.00229 0.00029 -0.00362
Zn2 0.00185 -0.00046 -0.00152
Zn3 -0.00059 -0.00219 -0.00092
Zn4 0.00185 -0.00071 0.00160
Zn5 -0.00251 -0.00124 -0.00128
Zn6 0.00751 -0.04373 -0.01771
Br1 0.00047 -0.00012 -0.00073
Br2 0.00013 0.00037 0.00049
Br3 0.00142 0.00007 -0.00082
Br4 0.00022 -0.00044 -0.00072
Br5 0.00368 -0.00290 0.00548
Br6 0.00049 -0.00070 -0.00070
Br7 0.00009 0.00096 -0.00023
Br8 -0.00081 0.00105 0.00138
Br9 -0.00035 0.00073 0.00072
Br10 -0.00072 0.00064 0.00054
Br11 0.00026 -0.00172 -0.00030
Br12 0.00302 -0.00238 -0.00049
Br13 -0.00078 -0.00141 0.00055
Br14 0.00065 -0.00085 0.00020
Br15 -0.00136 -0.00009 0.00028
Br16 -0.00084 -0.00051 0.00404
Br17 -0.00239 0.00017 -0.00020
Br18 0.00042 -0.00118 -0.00001
Br19 -0.00088 0.00056 0.00092
Br20 -0.00100 0.00136 -0.00110
Br21 -0.00014 0.00059 -0.00011
Br22 0.00054 0.00124 0.00303
Br23 0.00102 0.00148 -0.00006
Br24 0.00282 -0.01367 -0.00578
Br25 -0.00001 -0.00824 -0.01206
Br26 0.00631 0.09233 0.02729
Br27 -0.00326 0.00065 -0.00111
Br28 0.00130 0.00054 -0.00144
Br29 -0.00086 -0.00217 0.00173
Br30 -0.00013 0.00209 -0.00026
Br31 0.00164 0.00172 -0.00175
Br32 -0.00103 0.00043 -0.00312
Br33 0.00042 0.00179 -0.00074
Br34 -0.00071 0.00211 -0.00024
Br35 -0.00085 -0.00118 -0.00015
Br36 -0.00486 -0.01222 0.00420
Br37 -0.00004 -0.00174 0.00142
Br38 0.00065 0.00075 -0.00082
Br39 -0.00119 -0.00262 -0.00123
Br40 -0.00076 -0.00075 -0.00011
Br41 -0.00020 0.00291 -0.00100
Br42 0.00019 -0.00083 -0.00008
La1 0.00142 -0.00109 0.00143
La2 -0.00125 0.00054 0.00152
La3 0.00024 0.00457 -0.00091
La4 -0.00698 -0.01079 -0.00039
Ce1 -0.00027 -0.00289 0.00112
Ce2 0.00097 0.00263 -0.00121
Pb1 0.00078 0.00158 0.00048
Pb2 0.00056 0.00059 -0.00185
Pb3 0.00024 -0.00064 0.00340
Pb4 -0.00329 -0.00478 -0.00006
Pb5 0.00136 0.00158 0.00317
Pb6 -0.00217 -0.00208 -0.00020

Br26 moved by 0.00322 0.00563 0.01352
Zn1 -0.00080 -0.00092 0.00140
Zn2 0.00194 -0.00067 -0.00124
Zn3 -0.00056 -0.00134 -0.00118
Zn4 0.00171 0.00030 0.00106
Zn5 -0.00326 -0.00134 -0.00087
Zn6 -0.00356 0.03556 0.01488
Br1 -0.00032 -0.00020 0.00269
Br2 -0.00004 -0.00001 0.00066
Br3 0.00189 -0.00042 -0.00153
Br4 0.00038 -0.00025 -0.00058
Br5 0.00234 -0.00324 0.00243
Br6 -0.00006 0.00202 -0.00126
Br7 0.00021 0.00098 0.00019
Br8 -0.00080 0.00110 0.00168
Br9 -0.00037 0.00087 0.00187
Br10 -0.00064 0.00114 0.00020
Br11 0.00032 -0.00143 0.00043
Br12 0.00315 -0.00267 -0.00050
Br13 -0.00068 -0.00091 0.00065
Br14 0.00135 0.00037 0.00090
Br15 -0.00168 0.00115 0.00004
Br16 -0.00077 -0.00048 0.00018
Br17 -0.00228 -0.00014 -0.00035
Br18 -0.00001 0.00034 -0.00150
Br19 -0.00111 0.00035 0.00058
Br20 -0.00100 0.00104 0.00081
Br21 -0.00154 0.00110 -0.00007
Br22 0.00082 0.00108 0.00315
Br23 0.00186 0.00203 0.00017
Br24 0.00015 0.01022 0.00068
Br25 -0.00040 0.00678 0.01502
Br26 -0.00497 -0.06013 -0.03924
Br27 -0.00325 0.00097 -0.00104
Br28 0.00123 0.00036 -0.00046
Br29 0.00125 0.00004 -0.00063
Br30 0.00009 0.00056 0.00059
Br31 -0.00146 -0.00122 -0.00217
Br32 0.00095 0.00069 0.00133
Br33 0.00381 0.00103 -0.00022
Br34 -0.00058 0.00230 -0.00042
Br35 -0.00041 0.00066 -0.00036
Br36 0.00472 0.00712 -0.00138
Br37 -0.00109 0.00181 0.00032
Br38 0.00006 0.00076 0.00093
Br39 -0.00081 0.00190 -0.00036
Br40 -0.00086 -0.00101 -0.00013
Br41 0.00039 0.00259 -0.00087
Br42 0.00042 0.00058 -0.00068
La1 0.00082 -0.00242 -0.00165
La2 -0.00061 0.00171 0.00032
La3 0.00157 -0.00523 0.00123
La4 0.00075 0.00566 0.00291
Ce1 -0.00002 -0.00328 0.00032
Ce2 0.00056 0.00174 0.00012
Pb1 0.00064 -0.00181 0.00084
Pb2 0.00051 -0.00086 -0.00001
Pb3 0.00060 -0.00191 0.00099
Pb4 0.00044 0.00021 0.00168
Pb5 0.00107 -0.00553 -0.00141
Pb6 -0.00207 0.00029 -0.00111

Br26 moved by -0.00322 -0.00563 -0.01352
Zn1 -0.00279 -0.00063 -0.00204
Zn2 0.00199 -0.00073 -0.00130
Zn3 -0.00046 -0.00209 -0.00055
Zn4 0.00184 -0.00053 0.00185
Zn5 -0.00169 -0.00079 -0.00219
Zn6 0.00489 -0.03599 -0.01471
Br1 0.00110 -0.00066 -0.00235
Br2 0.00017 0.00038 -0.00016
Br3 0.00176 -0.00017 -0.00111
Br4 0.00032 -0.00024 -0.00117
Br5 0.00031 0.00196 -0.00222
Br6 0.00044 0.00021 -0.00086
Br7 0.00006 0.00092 -0.00020
Br8 -0.00087 0.00113 0.00121
Br9 -0.00055 0.00076 0.00131
Br10 -0.00067 0.00084 0.00052
Br11 0.00028 -0.00171 -0.00039
Br12 0.00314 -0.00241 -0.00061
Br13 -0.00078 -0.00117 0.00066
Br14 0.00078 -0.00051 0.00048
Br15 -0.00161 -0.00004 0.00021
Br16 0.00129 0.00149 0.00089
Br17 -0.00237 0.00011 -0.00025
Br18 0.00002 0.00000 -0.00058
Br19 -0.00097 0.00047 0.00064
Br20 -0.00102 0.00135 -0.00122
Br21 -0.00010 0.00062 -0.00007
Br22 0.00044 0.00110 0.00302
Br23 0.00104 0.00146 -0.00028
Br24 0.00242 -0.00946 -0.00399
Br25 0.00038 -0.01075 -0.01589
Br26 0.00845 0.05961 0.03892
Br27 -0.00328 0.00080 -0.00116
Br28 0.00135 0.00050 -0.00151
Br29 -0.00140 -0.00132 0.00081
Br30 0.00029 0.00132 -0.00004
Br31 -0.00075 0.00120 -0.00013
Br32 -0.00132 -0.00022 -0.00273
Br33 -0.00224 0.00091 -0.00166
Br34 -0.00074 0.00212 -0.00002
Br35 -0.00064 -0.00052 -0.00017
Br36 -0.00098 -0.00531 0.00340
Br37 -0.00034 -0.00077 0.00150
Br38 0.00062 0.00061 -0.00091
Br39 -0.00173 0.00022 -0.00088
Br40 -0.00093 -0.00081 -0.00019
Br41 -0.00017 0.00285 -0.00100
Br42 0.00026 -0.00058 0.00020
La1 0.00156 -0.00114 0.00131
La2 -0.00156 0.00101 0.00175
La3 0.00016 0.00134 -0.00135
La4 -0.00280 -0.00416 -0.00195
Ce1 -0.00033 -0.00294 0.00108
Ce2 0.00113 0.00234 -0.00028
Pb1 0.00095 0.00040 0.00017
Pb2 0.00035 -0.00062 -0.00082
Pb3 0.00017 -0.00085 0.00320
Pb4 -0.00440 -0.00206 -0.00056
Pb5 0.00147 0.00200 0.00322
Pb6 -0.00196 -0.00084 0.00113

Br27 moved by 0.01500 -0.00002 0.00002
Zn1 -0.00283 -0.00107 0.00025
Zn2 0.02924 -0.03290 0.00521
Zn3 0.00149 -0.00138 0.00232
Zn4 0.00200 0.00015 -0.00004
Zn5 -0.00238 -0.00095 -0.00180
Zn6 0.00028 0.00080 0.00045
Br1 0.00088 -0.00079 0.00022
Br2 0.00024 -0.00009 -0.00007
Br3 0.00317 0.00270 -0.00143
Br4 0.00030 -0.00038 -0.00060
Br5 0.00177 -0.00049 0.00016
Br6 0.00083 0.00124 -0.00150
Br7 0.00578 0.00055 0.00024
Br8 0.01879 -0.00123 -0.00645
Br9 -0.00186 -0.00290 0.00097
Br10 -0.00068 0.00102 0.00051
Br11 0.00498 -0.00124 0.00430
Br12 0.00316 -0.00222 -0.00038
Br13 0.00001 -0.00352 0.00484
Br14 0.00247 0.00037 0.00350
Br15 -0.00172 0.00065 0.00006
Br16 0.00022 0.00044 0.00075
Br17 -0.00200 -0.00029 -0.00088
Br18 0.00004 0.00010 -0.00140
Br19 -0.00186 0.00013 0.00023
Br20 -0.00059 0.00238 -0.00260
Br21 -0.00103 0.00086 -0.00002
Br22 0.00064 0.00106 0.00330
Br23 0.00161 0.00161 -0.00013
Br24 0.00179 0.00014 -0.00212
Br25 0.00001 -0.00189 -0.00040
Br26 0.00205 -0.00127 -0.00046
Br27 -0.08065 0.02264 -0.00415
Br28 0.00146 -0.00022 -0.00014
Br29 -0.00042 -0.00055 0.00014
Br30 0.00016 0.00058 -0.00006
Br31 -0.00115 -0.00006 -0.00101
Br32 0.00028 0.00131 0.00033
Br33 0.00073 0.00086 -0.00102
Br34 -0.00073 0.00206 0.00023
Br35 -0.00048 0.00014 -0.00282
Br36 0.00204 0.00097 0.00082
Br37 -0.00056 0.00044 0.00113
Br38 -0.00037 0.00196 -0.00060
Br39 -0.00104 0.00114 -0.00068
Br40 -0.00118 -0.00101 0.00044
Br41 0.00033 0.00232 -0.00071
Br42 0.00045 0.00016 -0.00061
La1 0.02149 0.01061 -0.00130
La2 0.00028 0.00151 0.00025
La3 -0.00024 -0.00204 0.00068
La4 -0.00150 0.00047 -0.00033
Ce1 -0.00034 -0.00284 -0.00023
Ce2 0.00059 0.00227 0.00041
Pb1 0.00231 -0.00127 -0.00068
Pb2 0.00057 -0.00082 -0.00070
Pb3 -0.00482 0.00091 0.00089
Pb4 -0.00212 -0.00073 0.00126
Pb5 0.00091 -0.00223 0.00146
Pb6 -0.00279 -0.00018 -0.00001

Br27 moved by -0.01500 0.00002 -0.00002
Zn1 -0.00076 -0.00048 -0.00088
Zn2 -0.02611 0.03328 -0.00817
Zn3 -0.00256 -0.00204 -0.00402
Zn4 0.00157 -0.00037 0.00292
Zn5 -0.00257 -0.00118 -0.00127
Zn6 0.00072 0.00087 0.00010
Br1 -0.00006 -0.00010 0.00003
Br2 -0.00010 0.00046 0.00057
Br3 0.00048 -0.00324 -0.00120
Br4 0.00041 -0.00011 -0.00115
Br5 0.00087 -0.00074 0.00002
Br6 -0.00042 0.00099 -0.00064
Br7 -0.00540 0.00135 -0.00024
Br8 -0.02099 0.00358 0.00950
Br9 0.00091 0.00453 0.00222
Br10 -0.00064 0.00097 0.00022
Br11 -0.00423 -0.00188 -0.00411
Br12 0.00312 -0.00285 -0.00073
Br13 -0.00143 0.00145 -0.00345
Br14 -0.00036 -0.00052 -0.00214
Br15 -0.00156 0.00046 0.00018
Br16 0.00029 0.00056 0.00032
Br17 -0.00264 0.00027 0.00027
Br18 -0.00004 0.00024 -0.00069
Br19 -0.00023 0.00065 0.00092
Br20 -0.00141 0.00002 0.00220
Br21 -0.00062 0.00086 -0.00011
Br22 0.00063 0.00113 0.00287
Br23 0.00130 0.00188 0.00003
Br24 0.00080 0.00036 -0.00124
Br25 -0.00006 -0.00189 -0.00011
Br26 0.00175 -0.00126 -0.00042
Br27 0.07598 -0.02181 0.00204
Br28 0.00113 0.00106 -0.00182
Br29 0.00023 -0.00072 0.00003
Br30 0.00022 0.00129 0.00062
Br31 -0.00102 0.00003 -0.00130
Br32 -0.00069 -0.00087 -0.00177
Br33 0.00092 0.00107 -0.00082
Br34 -0.00060 0.00235 -0.00066
Br35 -0.00060 0.00002 0.00228
Br36 0.00173 0.00087 0.00117
Br37 -0.00087 0.00059 0.00069
Br38 0.00106 -0.00061 0.00063
Br39 -0.00148 0.00097 -0.00055
Br40 -0.00060 -0.00088 -0.00076
Br41 -0.00011 0.00310 -0.00116
Br42 0.00023 -0.00016 0.00012
La1 -0.01985 -0.01508 0.00105
La2 -0.00242 0.00123 0.00181
La3 0.00197 -0.00183 -0.00080
La4 -0.00058 0.00098 0.00132
Ce1 0.00000 -0.00336 0.00160
Ce2 0.00109 0.00180 -0.00056
Pb1 -0.00073 -0.00017 0.00165
Pb2 0.00030 -0.00066 -0.00010
Pb3 0.00551 -0.00365 0.00327
Pb4 -0.00184 -0.00112 -0.00016
Pb5 0.00162 -0.00134 0.00035
Pb6 -0.00127 -0.00037 0.00003

Br27 moved by 0.00005 0.01500 -0.00002
Zn1 -0.00253 -0.00019 0.00052
Zn2 -0.02045 0.03573 -0.00855
Zn3 -0.00091 0.00023 -0.00292
Zn4 0.00173 0.00021 0.00183
Zn5 -0.00260 -0.00139 -0.00108
Zn6 0.00052 0.00029 0.00068
Br1 -0.00004 0.00057 -0.00009
Br2 0.00015 0.00051 0.00036
Br3 0.00473 0.00461 -0.00150
Br4 0.00037 0.00023 -0.00104
Br5 0.00150 -0.00036 0.00026
Br6 0.00035 0.00044 -0.00100
Br7 0.00239 0.00097 -0.00132
Br8 -0.00993 -0.00198 0.00541
Br9 -0.00333 0.01503 0.00538
Br10 -0.00042 0.00113 0.00008
Br11 0.00015 -0.00239 -0.00047
Br12 0.00321 -0.00273 -0.00064
Br13 -0.00506 0.00240 -0.00982
Br14 0.00194 -0.00118 0.00355
Br15 -0.00182 0.00083 0.00012
Br16 0.00024 0.00052 0.00097
Br17 -0.00244 -0.00011 -0.00001
Br18 -0.00002 0.00006 -0.00088
Br19 -0.00103 0.00267 0.00531
Br20 0.00045 0.00094 -0.00331
Br21 -0.00098 0.00102 -0.00022
Br22 0.00064 0.00107 0.00286
Br23 0.00139 0.00203 -0.00007
Br24 0.00129 0.00015 -0.00116
Br25 -0.00003 -0.00186 -0.00068
Br26 0.00185 -0.00103 -0.00043
Br27 0.02001 -0.07767 0.00572
Br28 0.00084 0.00129 -0.00205
Br29 -0.00003 -0.00093 0.00030
Br30 0.00020 0.00212 0.00062
Br31 -0.00123 0.00040 -0.00114
Br32 0.00058 0.00172 0.00076
Br33 0.00103 0.00125 -0.00069
Br34 -0.00067 0.00219 -0.00090
Br35 -0.00022 -0.00049 0.00040
Br36 0.00188 0.00092 0.00084
Br37 -0.00100 0.00036 0.00136
Br38 -0.00011 0.00305 -0.00076
Br39 -0.00166 0.00106 -0.00073
Br40 -0.00253 0.00273 -0.00034
Br41 0.00020 0.00273 -0.00110
Br42 0.00046 0.00018 -0.00062
La1 0.00896 0.01314 -0.00041
La2 -0.00108 -0.00371 0.00204
La3 0.00081 -0.00133 -0.00004
La4 -0.00111 0.00043 -0.00096
Ce1 0.00003 -0.00373 0.00212
Ce2 0.00093 0.00182 -0.00032
Pb1 0.00121 0.00290 0.00207
Pb2 0.00018 -0.00174 -0.00136
Pb3 0.00280 -0.00056 0.00204
Pb4 -0.00167 -0.00143 -0.00107
Pb5 0.00108 -0.00264 0.00201
Pb6 -0.00117 -0.00246 0.00009

Br27 moved by -0.00005 -0.01500 0.00002
Zn1 -0.00106 -0.00133 -0.00116
Zn2 0.02220 -0.03483 0.00544
Zn3 -0.00011 -0.00365 0.00121
Zn4 0.00182 -0.00044 0.00110
Zn5 -0.00234 -0.00074 -0.00197
Zn6 0.00048 0.00138 -0.00013
Br1 0.00084 -0.00144 0.00032
Br2 -0.00001 -0.00015 0.00015
Br3 -0.00099 -0.00507 -0.00113
Br4 0.00034 -0.00071 -0.00069
Br5 0.00114 -0.00088 -0.00008
Br6 0.00003 0.00178 -0.00112
Br7 -0.00217 0.00093 0.00133
Br8 0.00830 0.00419 -0.00255
Br9 0.00247 -0.01389 -0.00235
Br10 -0.00090 0.00085 0.00065
Br11 0.00042 -0.00074 0.00047
Br12 0.00308 -0.00235 -0.00048
Br13 0.00355 -0.00446 0.01103
Br14 0.00020 0.00106 -0.00217
Br15 -0.00147 0.00028 0.00013
Br16 0.00027 0.00049 0.00010
Br17 -0.00221 0.00008 -0.00059
Br18 0.00001 0.00029 -0.00121
Br19 -0.00107 -0.00183 -0.00404
Br20 -0.00247 0.00148 0.00292
Br21 -0.00067 0.00070 0.00008
Br22 0.00063 0.00111 0.00330
Br23 0.00151 0.00147 -0.00002
Br24 0.00130 0.00036 -0.00219
Br25 -0.00002 -0.00192 0.00018
Br26 0.00195 -0.00150 -0.00045
Br27 -0.02367 0.07815 -0.00721
Br28 0.00176 -0.00045 0.00009
Br29 -0.00016 -0.00034 -0.00013
Br30 0.00017 -0.00026 -0.00006
Br31 -0.00095 -0.00043 -0.00118
Br32 -0.00099 -0.00127 -0.00220
Br33 0.00062 0.00068 -0.00116
Br34 -0.00065 0.00223 0.00045
Br35 -0.00083 0.00065 -0.00090
Br36 0.00189 0.00092 0.00115
Br37 -0.00043 0.00067 0.00046
Br38 0.00079 -0.00168 0.00079
Br39 -0.00087 0.00104 -0.00050
Br40 0.00069 -0.00447 0.00004
Br41 0.00002 0.00271 -0.00077
Br42 0.00022 -0.00018 0.00015
La1 -0.00730 -0.01739 0.00011
La2 -0.00111 0.00644 0.00000
La3 0.00094 -0.00254 -0.00011
La4 -0.00096 0.00101 0.00194
Ce1 -0.00036 -0.00249 -0.00073
Ce2 0.00077 0.00226 0.00017
Pb1 0.00035 -0.00430 -0.00108
Pb2 0.00068 0.00025 0.00055
Pb3 -0.00198 -0.00229 0.00216
Pb4 -0.00230 -0.00043 0.00219
Pb5 0.00146 -0.00092 -0.00022
Pb6 -0.00285 0.00191 -0.00007

Br27 moved by 0.00322 0.00563 0.01352
Zn1 -0.00214 -0.00066 0.00016
Zn2 0.00480 -0.00216 -0.00085
Zn3 0.00030 -0.00145 -0.00119
Zn4 0.00192 0.00016 0.00102
Zn5 -0.00252 -0.00097 -0.00178
Zn6 0.00039 0.00088 0.00011
Br1 0.00029 -0.00024 0.00002
Br2 0.00013 0.00030 0.00017
Br3 0.00302 0.00179 -0.00163
Br4 0.00035 -0.00008 -0.00097
Br5 0.00143 -0.00055 0.00006
Br6 0.00031 0.00097 -0.00127
Br7 0.00217 0.00083 -0.00035
Br8 -0.00352 0.00030 0.00010
Br9 -0.00204 0.00791 0.00256
Br10 -0.00054 0.00119 0.00061
Br11 0.00357 -0.00160 0.00230
Br12 0.00319 -0.00249 -0.00051
Br13 0.00039 -0.00368 0.00412
Br14 0.00309 0.00072 0.00306
Br15 -0.00190 0.00071 0.00015
Br16 0.00022 0.00044 0.00119
Br17 -0.00243 0.00004 -0.00024
Br18 -0.00002 0.00021 -0.00072
Br19 -0.00116 0.00478 0.00780
Br20 -0.00246 -0.00056 0.00099
Br21 -0.00075 0.00093 -0.00006
Br22 0.00063 0.00105 0.00320
Br23 0.00141 0.00180 -0.00007
Br24 0.00153 0.00030 -0.00167
Br25 -0.00002 -0.00190 -0.00008
Br26 0.00191 -0.00117 -0.00039
Br27 -0.01467 -0.01764 -0.02172
Br28 0.00129 0.00045 -0.00104
Br29 -0.00011 -0.00055 0.00018
Br30 0.00017 0.00121 0.00024
Br31 -0.00109 -0.00006 -0.00104
Br32 0.00001 0.00075 -0.00045
Br33 0.00085 0.00104 -0.00079
Br34 -0.00071 0.00202 0.00011
Br35 -0.00241 0.00056 0.00421
Br36 0.00195 0.00090 0.00088
Br37 -0.00085 0.00062 0.00158
Br38 0.00001 0.00175 -0.00049
Br39 -0.00116 0.00093 -0.00059
Br40 -0.00150 0.00096 -0.00007
Br41 0.00013 0.00253 -0.00086
Br42 0.00028 -0.00010 0.00011
La1 0.00816 0.00612 0.00272
La2 -0.00092 -0.00018 0.00171
La3 0.00129 -0.00162 -0.00031
La4 -0.00136 0.00023 -0.00050
Ce1 -0.00022 -0.00321 0.00054
Ce2 0.00097 0.00188 -0.00040
Pb1 0.00101 -0.00054 -0.00089
Pb2 0.00015 -0.00190 -0.00194
Pb3 -0.00053 -0.00038 0.00190
Pb4 -0.00184 -0.00118 0.00013
Pb5 0.00140 -0.00143 0.00066
Pb6 -0.00184 -0.00093 0.00031

Br27 moved by -0.00322 -0.00563 -0.01352
Zn1 -0.00145 -0.00088 -0.00080
Zn2 -0.00060 0.00040 -0.00161
Zn3 -0.00133 -0.00197 -0.00052
Zn4 0.00163 -0.00039 0.00190
Zn5 -0.00243 -0.00116 -0.00128
Zn6 0.00061 0.00079 0.00044
Br1 0.00052 -0.00064 0.00022
Br2 0.00001 0.00006 0.00032
Br3 0.00064 -0.00236 -0.00101
Br4 0.00036 -0.00040 -0.00078
Br5 0.00121 -0.00068 0.00013
Br6 0.00007 0.00125 -0.00084
Br7 -0.00190 0.00107 0.00034
Br8 0.00192 0.00193 0.00275
Br9 0.00114 -0.00642 0.00063
Br10 -0.00077 0.00080 0.00012
Br11 -0.00288 -0.00154 -0.00221
Br12 0.00310 -0.00259 -0.00060
Br13 -0.00185 0.00163 -0.00280
Br14 -0.00102 -0.00088 -0.00171
Br15 -0.00139 0.00041 0.00009
Br16 0.00029 0.00056 -0.00011
Br17 -0.00222 -0.00007 -0.00037
Br18 0.00002 0.00014 -0.00136
Br19 -0.00094 -0.00379 -0.00633
Br20 0.00043 0.00293 -0.00138
Br21 -0.00090 0.00079 -0.00008
Br22 0.00063 0.00114 0.00296
Br23 0.00150 0.00170 -0.00004
Br24 0.00105 0.00020 -0.00167
Br25 -0.00003 -0.00189 -0.00043
Br26 0.00189 -0.00136 -0.00050
Br27 0.00783 0.01984 0.01929
Br28 0.00130 0.00042 -0.00094
Br29 -0.00007 -0.00072 -0.00001
Br30 0.00021 0.00067 0.00032
Br31 -0.00109 0.00003 -0.00128
Br32 -0.00042 -0.00028 -0.00096
Br33 0.00080 0.00090 -0.00105
Br34 -0.00062 0.00240 -0.00055
Br35 0.00144 -0.00043 -0.00490
Br36 0.00182 0.00094 0.00112
Br37 -0.00059 0.00042 0.00025
Br38 0.00067 -0.00038 0.00052
Br39 -0.00137 0.00118 -0.00064
Br40 -0.00029 -0.00278 -0.00023
Br41 0.00009 0.00290 -0.00101
Br42 0.00040 0.00011 -0.00058
La1 -0.00584 -0.00976 -0.00297
La2 -0.00126 0.00290 0.00035
La3 0.00045 -0.00226 0.00017
La4 -0.00072 0.00123 0.00146
Ce1 -0.00012 -0.00302 0.00085
Ce2 0.00072 0.00220 0.00026
Pb1 0.00056 -0.00087 0.00188
Pb2 0.00069 0.00039 0.00110
Pb3 0.00126 -0.00237 0.00228
Pb4 -0.00212 -0.00068 0.00096
Pb5 0.00114 -0.00214 0.00114
Pb6 -0.00219 0.00037 -0.00028

Br28 moved by 0.01500 -0.00002 0.00002
Zn1 -0.00128 -0.00181 -0.00063
Zn2 0.00171 -0.00079 -0.00150
Zn3 -0.00067 -0.00077 -0.00093
Zn4 0.00242 -0.00070 0.00099
Zn5 -0.00234 -0.00148 -0.00146
Zn6 0.00046 0.00073 0.00040
Br1 0.00133 -0.00310 -0.00256
Br2 0.00011 0.00032 -0.00005
Br3 0.00127 0.00037 -0.00103
Br4 -0.00104 0.00108 -0.00202
Br5 0.00160 -0.00019 0.00042
Br6 0.00066 0.00375 -0.00273
Br7 0.00216 0.00103 -0.00044
Br8 -0.00074 0.00111 0.00158
Br9 0.00020 0.00074 0.00716
Br10 -0.00054 0.00014 0.00066
Br11 0.00073 0.00017 -0.00009
Br12 0.00307 -0.00240 -0.00052
Br13 -0.00068 -0.00100 0.00102
Br14 0.00121 -0.00018 0.00098
Br15 -0.00140 0.00057 0.00005
Br16 0.00029 0.00059 0.00041
Br17 -0.00202 -0.00029 -0.00052
Br18 -0.00009 0.00003 -0.00102
Br19 -0.00111 0.00029 0.00049
Br20 0.00232 -0.00096 -0.00119
Br21 -0.00117 0.00118 -0.00088
Br22 0.00008 0.00114 0.00288
Br23 0.00272 0.00064 0.00041
Br24 0.00189 -0.00009 -0.00287
Br25 0.00004 -0.00196 -0.00041
Br26 0.00186 -0.00127 -0.00049
Br27 -0.00311 0.00042 -0.00095
Br28 -0.03095 -0.00289 -0.00363
Br29 0.00000 -0.00068 0.00019
Br30 0.00008 0.00089 0.00117
Br31 -0.00110 0.00003 -0.00114
Br32 0.00003 0.00022 -0.00049
Br33 0.00092 0.00121 -0.00067
Br34 -0.00058 0.00259 0.00073
Br35 -0.00076 0.00001 -0.00023
Br36 0.00180 0.00112 0.00085
Br37 -0.00056 0.00049 0.00077
Br38 0.00904 0.00416 0.00132
Br39 -0.00115 0.00116 -0.00075
Br40 -0.00053 -0.00050 -0.00010
Br41 0.00168 0.00365 0.00082
Br42 0.00049 0.00013 -0.00047
La1 -0.00187 -0.00065 -0.00151
La2 0.00044 -0.00241 -0.00198
La3 0.00105 -0.00194 0.00092
La4 -0.00157 0.00095 0.00052
Ce1 0.00747 -0.00764 0.01512
Ce2 0.00056 0.00266 -0.00001
Pb1 0.00094 -0.00062 0.00021
Pb2 0.00037 -0.00092 0.00011
Pb3 0.00913 0.00532 -0.00811
Pb4 -0.00138 -0.00097 -0.00049
Pb5 -0.00007 -0.00197 0.00192
Pb6 -0.00343 -0.00072 -0.00023

Br28 moved by -0.01500 0.00002 -0.00002
Zn1 -0.00230 0.00028 0.00000
Zn2 0.00223 -0.00062 -0.00103
Zn3 -0.00037 -0.00267 -0.00080
Zn4 0.00114 0.00048 0.00193
Zn5 -0.00260 -0.00065 -0.00159
Zn6 0.00055 0.00093 0.00015
Br1 -0.00053 0.00221 0.00276
Br2 0.00003 0.00005 0.00056
Br3 0.00238 -0.00096 -0.00160
Br4 0.00177 -0.00150 0.00025
Br5 0.00103 -0.00105 -0.00024
Br6 -0.00027 -0.00154 0.00061
Br7 -0.00186 0.00089 0.00040
Br8 -0.00093 0.00113 0.00130
Br9 -0.00110 0.00087 -0.00400
Br10 -0.00079 0.00187 0.00006
Br11 -0.00013 -0.00328 0.00012
Br12 0.00322 -0.00268 -0.00060
Br13 -0.00077 -0.00108 0.00028
Br14 0.00092 0.00005 0.00041
Br15 -0.00189 0.00054 0.00020
Br16 0.00022 0.00042 0.00066
Br17 -0.00263 0.00027 -0.00008
Br18 0.00009 0.00032 -0.00106
Br19 -0.00098 0.00054 0.00072
Br20 -0.00446 0.00344 0.00082
Br21 -0.00048 0.00053 0.00076
Br22 0.00118 0.00104 0.00326
Br23 0.00020 0.00283 -0.00049
Br24 0.00069 0.00059 -0.00047
Br25 -0.00009 -0.00182 -0.00010
Br26 0.00194 -0.00126 -0.00039
Br27 -0.00343 0.00135 -0.00124
Br28 0.03390 0.00355 0.00197
Br29 -0.00019 -0.00059 -0.00003
Br30 0.00029 0.00099 -0.00060
Br31 -0.00107 -0.00006 -0.00118
Br32 -0.00044 0.00023 -0.00094
Br33 0.00073 0.00072 -0.00118
Br34 -0.00074 0.00181 -0.00120
Br35 -0.00028 0.00014 -0.00031
Br36 0.00197 0.00073 0.00115
Br37 -0.00087 0.00054 0.00105
Br38 -0.00865 -0.00294 -0.00135
Br39 -0.00137 0.00094 -0.00048
Br40 -0.00126 -0.00133 -0.00021
Br41 -0.00143 0.00179 -0.00264
Br42 0.00019 -0.00012 -0.00001
La1 0.00429 -0.00291 0.00118
La2 -0.00267 0.00512 0.00402
La3 0.00069 -0.00192 -0.00105
La4 -0.00050 0.00050 0.00046
Ce1 -0.00797 0.00140 -0.01362
Ce2 0.00114 0.00140 -0.00014
Pb1 0.00064 -0.00079 0.00081
Pb2 0.00047 -0.00057 -0.00092
Pb3 -0.00828 -0.00785 0.01195
Pb4 -0.00258 -0.00088 0.00159
Pb5 0.00262 -0.00159 -0.00013
Pb6 -0.00057 0.00017 0.00026

Br28 moved by 0.00005 0.01500 -0.00002
Zn1 -0.00109 -0.00253 -0.00064
Zn2 0.00225 -0.00188 -0.00125
Zn3 -0.00088 -0.00223 -0.00115
Zn4 0.00122 -0.00072 -0.00099
Zn5 -0.00309 -0.00022 -0.00239
Zn6 0.00044 0.00075 0.00047
Br1 -0.00262 0.00084 0.00352
Br2 0.00011 0.00056 0.00033
Br3 0.00108 0.00074 -0.00089
Br4 0.00154 0.01305 -0.00588
Br5 0.00158 0.00012 0.00051
Br6 0.00059 0.00473 -0.00339
Br7 0.00236 0.00016 0.00066
Br8 -0.00082 0.00134 0.00157
Br9 -0.00061 -0.00086 0.00086
Br10 -0.00074 0.00176 -0.00008
Br11 0.00302 0.00355 0.00024
Br12 0.00306 -0.00172 -0.00025
Br13 -0.00078 -0.00088 0.00035
Br14 0.00119 0.00003 0.00034
Br15 -0.00150 0.00065 0.00007
Br16 0.00048 0.00111 -0.00021
Br17 -0.00241 0.00029 -0.00016
Br18 -0.00019 0.00018 -0.00145
Br19 -0.00065 0.00073 0.00083
Br20 -0.00283 0.00193 0.00067
Br21 0.00073 0.00103 -0.00078
Br22 0.00115 0.00159 0.00678
Br23 0.00009 0.00260 -0.00005
Br24 0.00226 -0.00026 -0.00381
Br25 0.00006 -0.00206 -0.00048
Br26 0.00189 -0.00137 -0.00047
Br27 -0.00391 0.00177 -0.00129
Br28 -0.00221 -0.03612 0.02083
Br29 -0.00007 -0.00057 -0.00004
Br30 0.00017 0.00055 0.00166
Br31 -0.00109 -0.00008 -0.00097
Br32 -0.00024 -0.00002 -0.00063
Br33 0.00082 0.00084 -0.00089
Br34 -0.00058 0.00124 -0.00246
Br35 -0.00088 0.00014 -0.00045
Br36 0.00174 0.00121 0.00068
Br37 -0.00044 0.00053 0.00045
Br38 0.00427 0.00088 0.00070
Br39 -0.00111 0.00123 -0.00085
Br40 -0.00033 -0.00015 -0.00013
Br41 0.00063 0.00165 0.00035
Br42 0.00023 0.00010 -0.00070
La1 0.00128 -0.00111 0.00024
La2 -0.00225 0.00198 -0.00289
La3 0.00104 -0.00226 0.00193
La4 -0.00158 0.00115 0.00120
Ce1 -0.00395 0.00616 -0.01080
Ce2 0.00116 0.00089 0.00031
Pb1 0.00072 -0.00113 0.00144
Pb2 -0.00069 -0.00264 0.00121
Pb3 0.00323 0.00239 -0.00279
Pb4 -0.00171 -0.00023 0.00068
Pb5 0.00055 -0.00067 0.00088
Pb6 -0.00173 -0.00073 -0.00055

Br28 moved by -0.00005 -0.01500 0.00002
Zn1 -0.00250 0.00099 0.00001
Zn2 0.00169 0.00048 -0.00128
Zn3 -0.00015 -0.00119 -0.00059
Zn4 0.00232 0.00052 0.00388
Zn5 -0.00186 -0.00191 -0.00066
Zn6 0.00056 0.00091 0.00008
Br1 0.00345 -0.00172 -0.00332
Br2 0.00004 -0.00019 0.00017
Br3 0.00258 -0.00133 -0.00174
Br4 -0.00086 -0.01395 0.00431
Br5 0.00106 -0.00136 -0.00032
Br6 -0.00021 -0.00250 0.00126
Br7 -0.00208 0.00174 -0.00066
Br8 -0.00085 0.00089 0.00132
Br9 -0.00030 0.00248 0.00239
Br10 -0.00059 0.00027 0.00079
Br11 -0.00232 -0.00650 -0.00021
Br12 0.00323 -0.00336 -0.00086
Br13 -0.00068 -0.00121 0.00096
Br14 0.00094 -0.00017 0.00105
Br15 -0.00179 0.00046 0.00017
Br16 0.00003 -0.00011 0.00129
Br17 -0.00224 -0.00031 -0.00044
Br18 0.00019 0.00016 -0.00065
Br19 -0.00143 0.00009 0.00038
Br20 0.00079 0.00045 -0.00107
Br21 -0.00237 0.00069 0.00064
Br22 0.00011 0.00060 -0.00058
Br23 0.00280 0.00090 -0.00004
Br24 0.00033 0.00076 0.00045
Br25 -0.00011 -0.00172 -0.00004
Br26 0.00191 -0.00115 -0.00041
Br27 -0.00264 0.00002 -0.00091
Br28 0.00462 0.03738 -0.02279
Br29 -0.00012 -0.00070 0.00020
Br30 0.00021 0.00133 -0.00111
Br31 -0.00109 0.00005 -0.00135
Br32 -0.00017 0.00048 -0.00079
Br33 0.00083 0.00109 -0.00096
Br34 -0.00074 0.00317 0.00201
Br35 -0.00016 0.00001 -0.00009
Br36 0.00203 0.00064 0.00131
Br37 -0.00099 0.00051 0.00137
Br38 -0.00361 0.00050 -0.00068
Br39 -0.00142 0.00088 -0.00039
Br40 -0.00147 -0.00168 -0.00018
Br41 -0.00042 0.00376 -0.00223
Br42 0.00045 -0.00009 0.00022
La1 0.00111 -0.00244 -0.00059
La2 -0.00003 0.00047 0.00479
La3 0.00070 -0.00162 -0.00205
La4 -0.00050 0.00030 -0.00022
Ce1 0.00369 -0.01238 0.01242
Ce2 0.00053 0.00316 -0.00046
Pb1 0.00086 -0.00027 -0.00042
Pb2 0.00155 0.00116 -0.00205
Pb3 -0.00234 -0.00511 0.00675
Pb4 -0.00225 -0.00162 0.00042
Pb5 0.00199 -0.00290 0.00092
Pb6 -0.00229 0.00016 0.00056

Br28 moved by 0.00322 0.00563 0.01352
Zn1 -0.00227 0.00022 -0.00083
Zn2 0.00146 -0.00064 -0.00176
Zn3 -0.00046 -0.00165 -0.00006
Zn4 0.00139 -0.00294 0.00288
Zn5 -0.00348 -0.00188 -0.00407
Zn6 0.00079 0.00077 -0.00085
Br1 -0.00439 0.00350 0.00407
Br2 0.00029 0.00039 -0.00094
Br3 0.00146 0.00047 -0.00126
Br4 -0.00072 -0.00043 -0.00513
Br5 0.00086 -0.00076 0.00001
Br6 -0.00035 -0.00247 0.00162
Br7 -0.00131 0.00166 -0.00111
Br8 -0.00069 0.00113 0.00095
Br9 0.00327 0.00045 0.01291
Br10 -0.00015 -0.00297 0.00201
Br11 0.00140 0.00036 -0.00288
Br12 0.00329 -0.00239 -0.00085
Br13 -0.00067 -0.00090 0.00151
Br14 0.00093 -0.00047 0.00160
Br15 -0.00160 0.00041 0.00000
Br16 0.00014 0.00068 0.00117
Br17 -0.00211 -0.00002 -0.00057
Br18 0.00019 -0.00009 -0.00001
Br19 -0.00124 0.00015 0.00020
Br20 -0.00143 0.00137 -0.00122
Br21 -0.00418 0.00006 0.00108
Br22 0.00151 0.00474 0.00972
Br23 0.00389 0.00016 -0.00129
Br24 0.00043 0.00056 0.00036
Br25 0.00001 -0.00181 0.00044
Br26 0.00166 -0.00090 -0.00005
Br27 -0.00271 0.00014 -0.00096
Br28 -0.00956 0.00587 -0.05858
Br29 0.00011 -0.00085 0.00062
Br30 0.00014 0.00076 0.00206
Br31 -0.00173 0.00068 -0.00012
Br32 0.00000 0.00036 -0.00038
Br33 0.00173 0.00205 0.00038
Br34 -0.00073 0.00306 0.00341
Br35 -0.00008 -0.00015 0.00015
Br36 0.00196 0.00074 0.00178
Br37 -0.00094 0.00044 0.00145
Br38 0.00519 0.00218 -0.00075
Br39 -0.00151 0.00081 -0.00017
Br40 -0.00024 -0.00010 -0.00019
Br41 0.00331 0.00505 0.00080
Br42 0.00059 -0.00024 0.00049
La1 -0.00073 -0.00050 0.00034
La2 -0.00275 -0.00337 0.00179
La3 0.00075 -0.00150 -0.00291
La4 -0.00031 0.00002 -0.00128
Ce1 0.00940 -0.00899 0.02468
Ce2 -0.00028 0.00322 0.00027
Pb1 0.00111 0.00023 -0.00187
Pb2 0.00098 -0.00010 -0.00019
Pb3 -0.00027 -0.00162 0.00984
Pb4 -0.00170 -0.00160 -0.00272
Pb5 0.00173 -0.00199 0.00213
Pb6 -0.00139 -0.00134 0.00230

Br28 moved by -0.00322 -0.00563 -0.01352
Zn1 -0.00133 -0.00175 0.00019
Zn2 0.00247 -0.00075 -0.00079
Zn3 -0.00057 -0.00176 -0.00167
Zn4 0.00216 0.00271 0.00009
Zn5 -0.00148 -0.00025 0.00099
Zn6 0.00021 0.00089 0.00139
Br1 0.00530 -0.00444 -0.00390
Br2 -0.00015 -0.00002 0.00144
Br3 0.00220 -0.00107 -0.00137
Br4 0.00142 0.00004 0.00332
Br5 0.00177 -0.00047 0.00017
Br6 0.00073 0.00467 -0.00372
Br7 0.00155 0.00024 0.00111
Br8 -0.00099 0.00110 0.00193
Br9 -0.00433 0.00119 -0.01009
Br10 -0.00118 0.00489 -0.00126
Br11 -0.00082 -0.00353 0.00290
Br12 0.00300 -0.00269 -0.00027
Br13 -0.00079 -0.00118 -0.00019
Br14 0.00120 0.00033 -0.00019
Br15 -0.00169 0.00070 0.00025
Br16 0.00037 0.00033 -0.00010
Br17 -0.00254 0.00000 -0.00004
Br18 -0.00019 0.00043 -0.00208
Br19 -0.00085 0.00067 0.00101
Br20 -0.00057 0.00101 0.00080
Br21 0.00248 0.00165 -0.00121
Br22 -0.00024 -0.00243 -0.00335
Br23 -0.00098 0.00334 0.00117
Br24 0.00214 -0.00005 -0.00368
Br25 -0.00006 -0.00197 -0.00095
Br26 0.00214 -0.00162 -0.00083
Br27 -0.00381 0.00162 -0.00123
Br28 0.01167 -0.00431 0.05596
Br29 -0.00031 -0.00042 -0.00045
Br30 0.00023 0.00113 -0.00150
Br31 -0.00046 -0.00070 -0.00219
Br32 -0.00041 0.00010 -0.00103
Br33 -0.00008 -0.00011 -0.00222
Br34 -0.00060 0.00136 -0.00384
Br35 -0.00095 0.00030 -0.00069
Br36 0.00181 0.00110 0.00022
Br37 -0.00049 0.00060 0.00038
Br38 -0.00453 -0.00081 0.00079
Br39 -0.00102 0.00129 -0.00106
Br40 -0.00156 -0.00174 -0.00011
Br41 -0.00302 0.00042 -0.00263
Br42 0.00009 0.00026 -0.00097
La1 0.00313 -0.00305 -0.00072
La2 0.00047 0.00579 0.00004
La3 0.00098 -0.00236 0.00276
La4 -0.00175 0.00142 0.00224
Ce1 -0.00923 0.00213 -0.02201
Ce2 0.00197 0.00083 -0.00040
Pb1 0.00048 -0.00163 0.00286
Pb2 -0.00013 -0.00139 -0.00061
Pb3 0.00122 -0.00097 -0.00592
Pb4 -0.00228 -0.00025 0.00382
Pb5 0.00083 -0.00159 -0.00030
Pb6 -0.00265 0.00077 -0.00229

Br29 moved by 0.01500 -0.00002 0.00002
Zn1 -0.00224 -0.00059 -0.00041
Zn2 0.00228 -0.00043 -0.00122
Zn3 -0.00081 -0.00185 -0.00091
Zn4 0.00199 0.00000 0.00179
Zn5 0.00065 -0.00004 -0.00209
Zn6 0.00026 0.00167 0.00068
Br1 0.00095 -0.00046 0.00029
Br2 0.00023 0.00040 -0.00009
Br3 0.00202 -0.00056 -0.00120
Br4 0.00018 -0.00064 -0.00015
Br5 0.00150 -0.00060 0.00023
Br6 0.00048 0.00099 -0.00104
Br7 0.00055 0.00089 -0.00013
Br8 -0.00097 0.00099 0.00126
Br9 -0.00107 0.00122 0.00307
Br10 -0.00104 0.00177 -0.00039
Br11 0.00029 -0.00161 -0.00009
Br12 0.00301 -0.00260 -0.00130
Br13 -0.00088 -0.00145 0.00019
Br14 0.00202 -0.00313 -0.00365
Br15 -0.00110 0.00049 0.00014
Br16 0.00301 0.00109 0.00591
Br17 -0.00197 -0.00017 -0.00035
Br18 0.00191 0.00165 -0.00234
Br19 -0.00088 0.00059 0.00111
Br20 -0.00100 0.00128 -0.00032
Br21 -0.00095 0.00066 0.00010
Br22 0.00024 0.00099 0.00298
Br23 0.00157 0.00174 -0.00012
Br24 0.00750 -0.00022 -0.00333
Br25 0.00013 -0.00198 -0.00047
Br26 0.01064 -0.00055 -0.00139
Br27 -0.00359 0.00095 -0.00107
Br28 0.00139 0.00045 -0.00079
Br29 -0.07717 -0.00150 0.00304
Br30 -0.00234 -0.00167 0.00398
Br31 -0.00183 0.00360 -0.00043
Br32 -0.00072 0.00110 -0.00464
Br33 0.00113 -0.00334 -0.00304
Br34 -0.00100 0.00171 0.00006
Br35 0.00366 0.00520 0.00138
Br36 0.00238 0.00114 0.00086
Br37 0.00650 -0.00533 0.00181
Br38 -0.00004 0.00089 -0.00012
Br39 -0.00079 0.00060 -0.00067
Br40 -0.00117 -0.00121 -0.00001
Br41 0.00002 0.00254 -0.00113
Br42 0.00057 0.00015 -0.00033
La1 0.00295 -0.00209 0.00127
La2 -0.00105 0.00131 -0.00179
La3 -0.00333 -0.00181 0.00131
La4 0.03013 0.00587 -0.00571
Ce1 0.00022 -0.00309 0.00064
Ce2 0.00050 0.00178 0.00137
Pb1 0.00485 -0.00013 0.00071
Pb2 0.00149 0.00100 -0.00351
Pb3 -0.00025 -0.00163 0.00202
Pb4 0.01088 -0.00345 0.00645
Pb5 0.00096 -0.00165 0.00098
Pb6 -0.00284 -0.00094 0.00055

Br29 moved by -0.01500 0.00002 -0.00002
Zn1 -0.00135 -0.00094 -0.00023
Zn2 0.00165 -0.00098 -0.00130
Zn3 -0.00021 -0.00158 -0.00082
Zn4 0.00156 -0.00025 0.00111
Zn5 -0.00560 -0.00210 -0.00096
Zn6 0.00074 0.00004 -0.00012
Br1 -0.00014 -0.00042 -0.00005
Br2 -0.00009 -0.00003 0.00061
Br3 0.00163 -0.00003 -0.00143
Br4 0.00052 0.00016 -0.00159
Br5 0.00114 -0.00063 -0.00004
Br6 -0.00010 0.00123 -0.00108
Br7 -0.00028 0.00102 0.00012
Br8 -0.00071 0.00125 0.00162
Br9 0.00014 0.00041 0.00013
Br10 -0.00030 0.00018 0.00116
Br11 0.00032 -0.00152 0.00014
Br12 0.00326 -0.00246 0.00020
Br13 -0.00058 -0.00066 0.00106
Br14 0.00014 0.00302 0.00505
Br15 -0.00219 0.00062 0.00010
Br16 -0.00254 -0.00010 -0.00495
Br17 -0.00268 0.00015 -0.00025
Br18 -0.00185 -0.00128 0.00022
Br19 -0.00120 0.00023 0.00011
Br20 -0.00102 0.00112 -0.00009
Br21 -0.00069 0.00106 -0.00024
Br22 0.00103 0.00120 0.00318
Br23 0.00131 0.00176 0.00003
Br24 -0.00495 0.00078 0.00002
Br25 -0.00018 -0.00181 -0.00005
Br26 -0.00684 -0.00208 0.00048
Br27 -0.00294 0.00082 -0.00112
Br28 0.00119 0.00041 -0.00118
Br29 0.07848 0.00135 -0.00409
Br30 0.00266 0.00351 -0.00337
Br31 -0.00030 -0.00364 -0.00191
Br32 0.00034 -0.00065 0.00326
Br33 0.00051 0.00521 0.00116
Br34 -0.00032 0.00267 -0.00049
Br35 -0.00470 -0.00496 -0.00187
Br36 0.00139 0.00069 0.00114
Br37 -0.00810 0.00651 -0.00004
Br38 0.00072 0.00049 0.00014
Br39 -0.00173 0.00149 -0.00056
Br40 -0.00062 -0.00063 -0.00030
Br41 0.00019 0.00289 -0.00074
Br42 0.00010 -0.00014 -0.00015
La1 -0.00056 -0.00148 -0.00160
La2 -0.00112 0.00141 0.00382
La3 0.00509 -0.00208 -0.00145
La4 -0.03478 -0.00517 0.00739
Ce1 -0.00056 -0.00312 0.00071
Ce2 0.00125 0.00227 -0.00152
Pb1 -0.00327 -0.00105 0.00037
Pb2 -0.00069 -0.00250 0.00268
Pb3 0.00103 -0.00115 0.00215
Pb4 -0.01358 0.00103 -0.00483
Pb5 0.00159 -0.00191 0.00083
Pb6 -0.00120 0.00039 -0.00055

Br29 moved by 0.00005 0.01500 -0.00002
Zn1 -0.00187 -0.00120 -0.00039
Zn2 0.00193 -0.00053 -0.00271
Zn3 -0.00054 -0.00172 -0.00128
Zn4 0.00188 0.00007 0.00119
Zn5 -0.00204 -0.00370 -0.00330
Zn6 0.00016 -0.00101 0.00006
Br1 0.00033 -0.00042 -0.00004
Br2 0.00011 0.00031 0.00005
Br3 0.00178 -0.00003 -0.00140
Br4 0.00020 -0.00026 -0.00115
Br5 0.00135 -0.00052 0.00002
Br6 0.00035 0.00117 -0.00081
Br7 0.00003 0.00080 0.00000
Br8 -0.00078 0.00112 0.00183
Br9 -0.00019 0.00050 0.00122
Br10 0.00025 0.00381 -0.00288
Br11 0.00029 -0.00167 -0.00003
Br12 0.00303 -0.00286 -0.00013
Br13 -0.00046 0.00092 0.00451
Br14 -0.00162 0.00121 0.00522
Br15 -0.00166 0.00057 0.00010
Br16 0.00107 -0.00007 0.00225
Br17 -0.00231 -0.00004 -0.00020
Br18 0.00010 -0.00052 -0.00056
Br19 -0.00108 0.00031 0.00062
Br20 -0.00100 0.00118 -0.00006
Br21 -0.00105 0.00093 -0.00013
Br22 0.00052 0.00136 0.00340
Br23 0.00168 0.00178 -0.00033
Br24 0.00137 -0.00188 -0.00237
Br25 -0.00010 -0.00147 0.00012
Br26 0.00063 0.00031 -0.00002
Br27 -0.00318 0.00058 -0.00090
Br28 0.00125 0.00049 -0.00124
Br29 -0.00193 -0.03126 0.00335
Br30 0.00022 0.00148 -0.00101
Br31 0.00131 0.00522 -0.00081
Br32 -0.00004 0.00017 -0.00228
Br33 -0.00180 0.00474 0.00063
Br34 -0.00039 0.00459 -0.00143
Br35 0.00517 0.00398 0.00169
Br36 0.00194 0.00143 0.00093
Br37 -0.00480 0.00167 0.00099
Br38 0.00036 0.00061 -0.00010
Br39 -0.00162 0.00207 -0.00073
Br40 -0.00083 -0.00024 0.00023
Br41 0.00020 0.00300 -0.00091
Br42 0.00036 0.00010 -0.00046
La1 0.00084 -0.00021 -0.00118
La2 -0.00121 0.00119 0.00240
La3 -0.00012 -0.00157 -0.00009
La4 0.00878 0.00853 -0.00266
Ce1 0.00015 -0.00404 0.00160
Ce2 0.00026 0.00271 0.00023
Pb1 -0.00024 -0.00467 -0.00187
Pb2 0.00113 0.00025 0.00020
Pb3 0.00031 -0.00086 0.00237
Pb4 -0.00780 0.00462 -0.00320
Pb5 0.00130 -0.00228 0.00086
Pb6 -0.00199 -0.00075 0.00061

Br29 moved by -0.00005 -0.01500 0.00002
Zn1 -0.00172 -0.00034 -0.00026
Zn2 0.00201 -0.00087 0.00013
Zn3 -0.00049 -0.00171 -0.00046
Zn4 0.00168 -0.00030 0.00172
Zn5 -0.00290 0.00152 0.00024
Zn6 0.00086 0.00264 0.00048
Br1 0.00047 -0.00045 0.00028
Br2 0.00002 0.00006 0.00046
Br3 0.00187 -0.00056 -0.00123
Br4 0.00051 -0.00023 -0.00060
Br5 0.00128 -0.00071 0.00016
Br6 0.00003 0.00105 -0.00130
Br7 0.00023 0.00110 -0.00001
Br8 -0.00090 0.00112 0.00106
Br9 -0.00074 0.00113 0.00196
Br10 -0.00153 -0.00177 0.00351
Br11 0.00031 -0.00147 0.00007
Br12 0.00325 -0.00222 -0.00097
Br13 -0.00099 -0.00294 -0.00307
Br14 0.00371 -0.00135 -0.00376
Br15 -0.00163 0.00054 0.00015
Br16 -0.00055 0.00108 -0.00115
Br17 -0.00233 0.00002 -0.00040
Br18 -0.00010 0.00086 -0.00153
Br19 -0.00101 0.00051 0.00060
Br20 -0.00102 0.00121 -0.00035
Br21 -0.00060 0.00079 -0.00001
Br22 0.00074 0.00083 0.00276
Br23 0.00123 0.00171 0.00022
Br24 0.00122 0.00236 -0.00097
Br25 0.00004 -0.00231 -0.00063
Br26 0.00318 -0.00279 -0.00085
Br27 -0.00335 0.00117 -0.00129
Br28 0.00134 0.00037 -0.00074
Br29 0.00156 0.02959 -0.00332
Br30 0.00018 0.00040 0.00157
Br31 -0.00359 -0.00539 -0.00149
Br32 -0.00037 0.00029 0.00083
Br33 0.00354 -0.00287 -0.00251
Br34 -0.00092 -0.00012 0.00094
Br35 -0.00608 -0.00375 -0.00217
Br36 0.00183 0.00042 0.00106
Br37 0.00330 -0.00063 0.00082
Br38 0.00032 0.00076 0.00012
Br39 -0.00093 0.00005 -0.00050
Br40 -0.00096 -0.00157 -0.00053
Br41 0.00002 0.00244 -0.00096
Br42 0.00032 -0.00009 -0.00002
La1 0.00154 -0.00332 0.00084
La2 -0.00097 0.00152 -0.00033
La3 0.00185 -0.00228 -0.00004
La4 -0.01092 -0.00696 0.00364
Ce1 -0.00049 -0.00219 -0.00018
Ce2 0.00143 0.00138 -0.00037
Pb1 0.00176 0.00348 0.00283
Pb2 -0.00028 -0.00171 -0.00103
Pb3 0.00046 -0.00189 0.00182
Pb4 0.00408 -0.00649 0.00439
Pb5 0.00124 -0.00129 0.00094
Pb6 -0.00204 0.00018 -0.00059

Br29 moved by 0.00322 0.00563 0.01352
Zn1 -0.00186 -0.00090 -0.00036
Zn2 0.00201 -0.00074 -0.00163
Zn3 -0.00070 -0.00193 -0.00146
Zn4 0.00185 -0.00069 0.00103
Zn5 -0.00180 -0.00222 -0.00202
Zn6 0.00031 0.00103 0.00084
Br1 0.00052 -0.00046 0.00021
Br2 -0.00003 0.00000 0.00065
Br3 0.00184 -0.00030 -0.00125
Br4 0.00034 -0.00046 -0.00034
Br5 0.00137 -0.00060 0.00018
Br6 0.00022 0.00121 -0.00102
Br7 0.00005 0.00088 0.00017
Br8 -0.00078 0.00121 0.00184
Br9 0.00003 0.00071 0.00285
Br10 -0.00116 -0.00063 0.00162
Br11 0.00030 -0.00133 0.00055
Br12 0.00226 -0.00189 0.00186
Br13 -0.00067 -0.00069 0.00129
Br14 -0.00217 0.00289 0.00475
Br15 -0.00139 0.00041 0.00023
Br16 0.00354 0.00111 0.00272
Br17 -0.00230 0.00002 -0.00008
Br18 0.00000 0.00042 -0.00162
Br19 -0.00087 0.00061 0.00098
Br20 -0.00099 0.00128 0.00009
Br21 -0.00078 0.00081 -0.00001
Br22 0.00052 0.00118 0.00309
Br23 0.00137 0.00171 0.00015
Br24 0.00292 0.00002 -0.00217
Br25 -0.00004 -0.00181 -0.00038
Br26 0.00410 -0.00200 -0.00077
Br27 -0.00326 0.00098 -0.00101
Br28 0.00140 0.00035 -0.00049
Br29 -0.01426 -0.00949 -0.01905
Br30 -0.00039 0.00037 0.00097
Br31 0.00002 0.00243 -0.00157
Br32 -0.00104 -0.00009 -0.00076
Br33 -0.00169 0.00262 -0.00102
Br34 -0.00059 0.00288 -0.00066
Br35 0.00425 0.00457 0.00108
Br36 0.00203 0.00101 0.00084
Br37 0.00161 -0.00139 0.00044
Br38 0.00023 0.00061 0.00022
Br39 -0.00121 0.00115 -0.00071
Br40 -0.00094 -0.00087 -0.00001
Br41 0.00007 0.00278 -0.00092
Br42 0.00033 0.00003 -0.00042
La1 0.00130 -0.00150 -0.00171
La2 -0.00126 0.00172 -0.00004
La3 -0.00087 -0.00165 0.00142
La4 -0.00236 0.00123 0.00357
Ce1 -0.00022 -0.00280 0.00036
Ce2 0.00132 0.00234 -0.00017
Pb1 0.00100 0.00028 0.00220
Pb2 0.00003 0.00056 -0.00251
Pb3 0.00018 -0.00164 0.00161
Pb4 0.00701 -0.00362 0.00620
Pb5 0.00123 -0.00173 0.00065
Pb6 -0.00193 0.00002 -0.00050

Br29 moved by -0.00322 -0.00563 -0.01352
Zn1 -0.00173 -0.00064 -0.00028
Zn2 0.00193 -0.00067 -0.00091
Zn3 -0.00032 -0.00149 -0.00027
Zn4 0.00170 0.00048 0.00188
Zn5 -0.00315 0.00009 -0.00105
Zn6 0.00069 0.00063 -0.00031
Br1 0.00029 -0.00041 0.00003
Br2 0.00017 0.00037 -0.00015
Br3 0.00181 -0.00028 -0.00138
Br4 0.00037 -0.00002 -0.00141
Br5 0.00127 -0.00063 0.00000
Br6 0.00017 0.00101 -0.00109
Br7 0.00022 0.00102 -0.00018
Br8 -0.00089 0.00102 0.00104
Br9 -0.00094 0.00092 0.00040
Br10 -0.00015 0.00263 -0.00090
Br11 0.00030 -0.00180 -0.00052
Br12 0.00406 -0.00320 -0.00308
Br13 -0.00079 -0.00139 0.00002
Br14 0.00422 -0.00297 -0.00329
Br15 -0.00190 0.00070 0.00002
Br16 -0.00313 -0.00013 -0.00168
Br17 -0.00235 -0.00004 -0.00052
Br18 0.00000 -0.00008 -0.00047
Br19 -0.00122 0.00020 0.00023
Br20 -0.00102 0.00111 -0.00050
Br21 -0.00087 0.00091 -0.00013
Br22 0.00074 0.00101 0.00308
Br23 0.00154 0.00178 -0.00026
Br24 -0.00033 0.00047 -0.00117
Br25 -0.00001 -0.00197 -0.00012
Br26 -0.00029 -0.00050 -0.00011
Br27 -0.00328 0.00078 -0.00118
Br28 0.00119 0.00051 -0.00150
Br29 0.01374 0.00805 0.01934
Br30 0.00077 0.00151 -0.00041
Br31 -0.00221 -0.00246 -0.00072
Br32 0.00062 0.00054 -0.00067
Br33 0.00336 -0.00071 -0.00083
Br34 -0.00073 0.00153 0.00021
Br35 -0.00517 -0.00430 -0.00158
Br36 0.00174 0.00083 0.00115
Br37 -0.00304 0.00242 0.00140
Br38 0.00044 0.00076 -0.00020
Br39 -0.00132 0.00095 -0.00052
Br40 -0.00085 -0.00096 -0.00030
Br41 0.00015 0.00265 -0.00095
Br42 0.00035 -0.00002 -0.00005
La1 0.00109 -0.00205 0.00138
La2 -0.00091 0.00100 0.00211
La3 0.00259 -0.00221 -0.00156
La4 0.00051 0.00027 -0.00268
Ce1 -0.00011 -0.00343 0.00104
Ce2 0.00036 0.00173 0.00003
Pb1 0.00058 -0.00160 -0.00121
Pb2 0.00083 -0.00205 0.00170
Pb3 0.00058 -0.00113 0.00259
Pb4 -0.01087 0.00168 -0.00519
Pb5 0.00131 -0.00183 0.00115
Pb6 -0.00211 -0.00059 0.00053

Br30 moved by 0.01500 -0.00002 0.00002
Zn1 -0.00185 -0.00054 -0.00056
Zn2 0.00196 -0.00139 -0.00116
Zn3 -0.00060 -0.00174 -0.00062
Zn4 0.00185 -0.00003 0.00153
Zn5 -0.00194 -0.00104 -0.00215
Zn6 0.00024 0.00120 0.00049
Br1 0.00319 0.00037 0.00284
Br2 0.00011 0.00022 -0.00003
Br3 0.00197 -0.00211 0.00094
Br4 0.00049 -0.00014 -0.00135
Br5 0.00134 -0.00065 0.00012
Br6 0.00019 0.00118 -0.00092
Br7 0.00036 0.00108 -0.00015
Br8 -0.00075 0.00126 0.00128
Br9 -0.00218 -0.00003 0.00125
Br10 -0.00082 0.00109 0.00042
Br11 0.00031 -0.00160 -0.00001
Br12 0.00306 -0.00259 -0.00063
Br13 0.00032 0.00170 0.00125
Br14 0.00111 -0.00004 0.00092
Br15 -0.00149 0.00060 -0.00003
Br16 0.00030 0.00046 0.00056
Br17 -0.00222 -0.00011 -0.00043
Br18 0.00098 0.00170 -0.00320
Br19 -0.00111 0.00040 0.00045
Br20 -0.00098 0.00121 -0.00034
Br21 -0.00079 0.00086 -0.00009
Br22 0.00057 0.00106 0.00314
Br23 0.00145 0.00179 -0.00008
Br24 0.00163 0.00021 -0.00147
Br25 0.00001 -0.00193 -0.00036
Br26 0.00331 -0.00094 -0.00103
Br27 -0.00330 0.00089 -0.00111
Br28 0.00119 0.00041 -0.00101
Br29 -0.00260 -0.00061 0.00002
Br30 -0.02093 -0.01434 -0.00056
Br31 0.00224 -0.00008 0.00130
Br32 0.00193 -0.00110 -0.00072
Br33 0.00018 0.00044 -0.00163
Br34 -0.00071 0.00216 -0.00014
Br35 -0.00083 0.00043 -0.00026
Br36 0.00373 -0.00214 -0.00027
Br37 -0.00055 0.00055 0.00092
Br38 0.00024 0.00077 -0.00015
Br39 -0.00110 0.00113 -0.00063
Br40 0.00022 0.00016 -0.00200
Br41 0.00007 0.00270 -0.00096
Br42 0.00038 0.00023 -0.00046
La1 0.00112 -0.00119 0.00035
La2 0.00251 0.00362 0.00908
La3 0.00044 -0.00235 -0.00045
La4 -0.00180 0.00152 -0.00066
Ce1 -0.00005 -0.00315 0.00068
Ce2 0.00116 0.00191 0.00103
Pb1 0.00111 -0.00137 -0.00011
Pb2 0.00040 -0.00075 -0.00014
Pb3 0.00078 -0.00171 0.00203
Pb4 0.00663 0.01219 -0.00623
Pb5 0.00110 -0.00186 0.00118
Pb6 -0.00360 0.00009 0.00033

Br30 moved by -0.01500 0.00002 -0.00002
Zn1 -0.00172 -0.00100 -0.00008
Zn2 0.00197 -0.00001 -0.00138
Zn3 -0.00043 -0.00168 -0.00112
Zn4 0.00170 -0.00019 0.00138
Zn5 -0.00301 -0.00108 -0.00090
Zn6 0.00077 0.00047 0.00006
Br1 -0.00233 -0.00121 -0.00254
Br2 0.00003 0.00015 0.00053
Br3 0.00166 0.00152 -0.00356
Br4 0.00021 -0.00033 -0.00043
Br5 0.00129 -0.00059 0.00006
Br6 0.00019 0.00103 -0.00119
Br7 -0.00010 0.00083 0.00014
Br8 -0.00092 0.00097 0.00160
Br9 0.00126 0.00159 0.00192
Br10 -0.00050 0.00090 0.00030
Br11 0.00029 -0.00153 0.00004
Br12 0.00323 -0.00248 -0.00049
Br13 -0.00178 -0.00383 0.00006
Br14 0.00102 -0.00010 0.00047
Br15 -0.00180 0.00051 0.00029
Br16 0.00021 0.00056 0.00051
Br17 -0.00243 0.00009 -0.00017
Br18 -0.00099 -0.00136 0.00113
Br19 -0.00098 0.00043 0.00077
Br20 -0.00104 0.00117 -0.00007
Br21 -0.00087 0.00086 -0.00006
Br22 0.00070 0.00113 0.00301
Br23 0.00144 0.00170 -0.00002
Br24 0.00093 0.00029 -0.00188
Br25 -0.00006 -0.00185 -0.00016
Br26 0.00054 -0.00157 0.00012
Br27 -0.00323 0.00086 -0.00108
Br28 0.00140 0.00045 -0.00098
Br29 0.00239 -0.00065 0.00014
Br30 0.02162 0.01629 0.00153
Br31 -0.00453 0.00005 -0.00372
Br32 -0.00240 0.00161 -0.00069
Br33 0.00147 0.00150 -0.00021
Br34 -0.00061 0.00226 -0.00031
Br35 -0.00020 -0.00028 -0.00028
Br36 0.00006 0.00390 0.00223
Br37 -0.00088 0.00049 0.00090
Br38 0.00045 0.00060 0.00017
Br39 -0.00144 0.00097 -0.00061
Br40 -0.00201 -0.00201 0.00173
Br41 0.00014 0.00273 -0.00091
Br42 0.00030 -0.00022 -0.00001
La1 0.00125 -0.00236 -0.00071
La2 -0.00478 -0.00097 -0.00721
La3 0.00130 -0.00152 0.00032
La4 -0.00027 -0.00008 0.00164
Ce1 -0.00026 -0.00307 0.00073
Ce2 0.00054 0.00216 -0.00117
Pb1 0.00047 -0.00003 0.00113
Pb2 0.00044 -0.00075 -0.00067
Pb3 -0.00001 -0.00106 0.00216
Pb4 -0.01069 -0.01389 0.00721
Pb5 0.00145 -0.00171 0.00062
Pb6 -0.00043 -0.00064 -0.00031

Br30 moved by 0.00005 0.01500 -0.00002
Zn1 0.00017 -0.00212 -0.00088
Zn2 0.00195 -0.00230 -0.00079
Zn3 -0.00070 -0.00187 -0.00054
Zn4 0.00184 0.00004 0.00168
Zn5 -0.00195 -0.00091 -0.00242
Zn6 0.00117 0.00168 -0.00011
Br1 0.00096 -0.00102 0.00090
Br2 0.00002 0.00009 -0.00050
Br3 -0.00138 0.00377 -0.00631
Br4 0.00046 -0.00033 -0.00072
Br5 0.00102 -0.00078 0.00003
Br6 0.00006 0.00189 -0.00089
Br7 0.00023 0.00079 0.00014
Br8 -0.00081 0.00145 0.00125
Br9 -0.00101 0.01243 0.00923
Br10 -0.00088 0.00123 0.00041
Br11 0.00028 -0.00137 0.00005
Br12 0.00302 -0.00272 -0.00067
Br13 0.00149 0.00393 0.00165
Br14 0.00120 0.00031 0.00074
Br15 -0.00143 0.00069 -0.00020
Br16 0.00029 0.00041 0.00041
Br17 -0.00215 -0.00017 -0.00056
Br18 0.00210 0.00405 -0.00621
Br19 -0.00105 0.00039 0.00040
Br20 -0.00098 0.00127 -0.00017
Br21 -0.00079 0.00087 -0.00009
Br22 0.00055 0.00104 0.00312
Br23 0.00148 0.00183 -0.00025
Br24 0.00265 0.00104 -0.00124
Br25 -0.00003 -0.00191 -0.00012
Br26 0.00241 -0.00242 -0.00050
Br27 -0.00362 0.00207 -0.00121
Br28 0.00124 0.00003 -0.00103
Br29 -0.00270 -0.00008 -0.00016
Br30 -0.01568 -0.06271 0.00094
Br31 -0.00045 -0.00065 -0.00072
Br32 -0.00091 0.00019 -0.00040
Br33 -0.00014 -0.00054 -0.00096
Br34 -0.00075 0.00210 -0.00017
Br35 -0.00081 0.00091 -0.00036
Br36 -0.00129 0.00466 0.00310
Br37 -0.00055 0.00074 0.00091
Br38 0.00063 0.00021 -0.00006
Br39 -0.00154 0.00138 -0.00055
Br40 0.00050 0.00011 -0.00200
Br41 0.00005 0.00273 -0.00100
Br42 0.00042 0.00061 -0.00032
La1 0.00290 -0.00219 -0.00099
La2 0.00110 0.01040 0.01773
La3 0.00033 -0.00493 -0.00105
La4 -0.00100 0.00216 0.00017
Ce1 -0.00008 -0.00316 0.00076
Ce2 0.00156 0.00168 0.00268
Pb1 0.00133 -0.00244 -0.00049
Pb2 0.00038 -0.00074 0.00018
Pb3 -0.00052 -0.00195 0.00127
Pb4 0.01085 0.02959 -0.01462
Pb5 0.00112 -0.00192 0.00108
Pb6 -0.00260 0.00048 0.00044

Br30 moved by -0.00005 -0.01500 0.00002
Zn1 -0.00376 0.00058 0.00023
Zn2 0.00199 0.00089 -0.00177
Zn3 -0.00033 -0.00156 -0.00120
Zn4 0.00171 -0.00026 0.00123
Zn5 -0.00299 -0.00123 -0.00063
Zn6 -0.00018 -0.00003 0.00066
Br1 -0.00019 0.00013 -0.00066
Br2 0.00012 0.00028 0.00099
Br3 0.00510 -0.00441 0.00380
Br4 0.00023 -0.00014 -0.00109
Br5 0.00162 -0.00045 0.00016
Br6 0.00033 0.00033 -0.00122
Br7 0.00004 0.00111 -0.00015
Br8 -0.00087 0.00079 0.00164
Br9 0.00008 -0.01040 -0.00577
Br10 -0.00045 0.00076 0.00031
Br11 0.00032 -0.00177 -0.00001
Br12 0.00326 -0.00236 -0.00045
Br13 -0.00305 -0.00619 -0.00035
Br14 0.00093 -0.00046 0.00066
Br15 -0.00186 0.00043 0.00044
Br16 0.00023 0.00060 0.00066
Br17 -0.00250 0.00014 -0.00004
Br18 -0.00208 -0.00366 0.00406
Br19 -0.00104 0.00043 0.00081
Br20 -0.00104 0.00112 -0.00024
Br21 -0.00085 0.00085 -0.00005
Br22 0.00071 0.00115 0.00304
Br23 0.00142 0.00167 0.00014
Br24 -0.00006 -0.00053 -0.00210
Br25 -0.00002 -0.00187 -0.00040
Br26 0.00140 -0.00012 -0.00038
Br27 -0.00292 -0.00031 -0.00098
Br28 0.00134 0.00082 -0.00096
Br29 0.00250 -0.00118 0.00032
Br30 0.01530 0.06347 0.00043
Br31 -0.00172 0.00063 -0.00158
Br32 0.00051 0.00026 -0.00102
Br33 0.00177 0.00247 -0.00087
Br34 -0.00057 0.00232 -0.00028
Br35 -0.00023 -0.00076 -0.00017
Br36 0.00516 -0.00291 -0.00116
Br37 -0.00088 0.00029 0.00091
Br38 0.00008 0.00114 0.00007
Br39 -0.00098 0.00072 -0.00068
Br40 -0.00229 -0.00191 0.00171
Br41 0.00017 0.00270 -0.00088
Br42 0.00026 -0.00060 -0.00017
La1 -0.00050 -0.00133 0.00064
La2 -0.00327 -0.00788 -0.01565
La3 0.00139 0.00107 0.00090
La4 -0.00108 -0.00070 0.00079
Ce1 -0.00024 -0.00305 0.00066
Ce2 0.00014 0.00240 -0.00279
Pb1 0.00025 0.00105 0.00151
Pb2 0.00046 -0.00076 -0.00098
Pb3 0.00128 -0.00079 0.00291
Pb4 -0.01411 -0.03025 0.01464
Pb5 0.00141 -0.00164 0.00074
Pb6 -0.00143 -0.00106 -0.00041

Br30 moved by 0.00322 0.00563 0.01352
Zn1 -0.00225 -0.00046 0.00241
Zn2 0.00246 0.00024 0.00049
Zn3 -0.00011 -0.00186 -0.00145
Zn4 0.00175 -0.00006 0.00011
Zn5 -0.00421 -0.00267 -0.00373
Zn6 0.00073 0.00015 -0.00036
Br1 0.00615 0.00102 0.00141
Br2 0.00008 0.00005 0.00114
Br3 0.00487 -0.00501 -0.00027
Br4 0.00212 -0.00218 0.00605
Br5 0.00121 -0.00105 -0.00061
Br6 0.00033 0.00107 -0.00203
Br7 0.00030 0.00111 -0.00002
Br8 -0.00105 0.00092 0.00156
Br9 -0.00120 0.01205 0.00427
Br10 -0.00045 0.00082 0.00130
Br11 0.00032 -0.00136 0.00066
Br12 0.00332 -0.00283 -0.00017
Br13 0.00041 0.00096 -0.00052
Br14 0.00085 0.00015 -0.00042
Br15 -0.00185 0.00042 0.00054
Br16 0.00003 -0.00021 0.00171
Br17 -0.00259 0.00012 0.00011
Br18 -0.00092 -0.00184 0.00200
Br19 -0.00106 0.00051 0.00101
Br20 -0.00109 0.00137 0.00027
Br21 -0.00098 0.00096 0.00030
Br22 0.00074 0.00137 0.00399
Br23 0.00168 0.00175 0.00045
Br24 0.00017 -0.00056 -0.00255
Br25 -0.00005 -0.00140 0.00067
Br26 0.00095 -0.00113 -0.00013
Br27 -0.00371 0.00164 -0.00124
Br28 0.00206 0.00154 0.00007
Br29 0.00174 -0.00160 0.00038
Br30 -0.01113 -0.02615 -0.06260
Br31 0.00287 -0.00017 0.00125
Br32 -0.00091 0.00058 -0.00222
Br33 0.00036 -0.00003 0.00566
Br34 -0.00061 0.00283 0.00025
Br35 -0.00035 -0.00038 -0.00039
Br36 -0.00051 0.00381 0.00130
Br37 -0.00085 0.00036 0.00120
Br38 -0.00227 0.00235 0.00111
Br39 -0.00163 0.00129 -0.00064
Br40 -0.00296 -0.00348 0.00039
Br41 0.00027 0.00311 -0.00052
Br42 0.00026 -0.00041 0.00064
La1 0.00306 -0.00299 0.00053
La2 0.00303 0.01315 0.04148
La3 0.00140 -0.00167 0.00043
La4 -0.00179 0.00194 0.00151
Ce1 -0.00098 -0.00446 -0.00221
Ce2 0.00029 0.00270 -0.00291
Pb1 0.00058 -0.00032 0.00072
Pb2 0.00117 0.00067 -0.00270
Pb3 -0.00081 -0.00304 0.00282
Pb4 0.00182 0.00788 -0.00160
Pb5 0.00171 -0.00231 -0.00103
Pb6 -0.00273 0.00075 0.00012

Br30 moved by -0.00322 -0.00563 -0.01352
Zn1 -0.00134 -0.00109 -0.00303
Zn2 0.00147 -0.00164 -0.00300
Zn3 -0.00091 -0.00157 -0.00029
Zn4 0.00180 -0.00017 0.00280
Zn5 -0.00074 0.00054 0.00067
Zn6 0.00028 0.00151 0.00090
Br1 -0.00524 -0.00187 -0.00116
Br2 0.00006 0.00032 -0.00062
Br3 -0.00117 0.00435 -0.00237
Br4 -0.00138 0.00166 -0.00767
Br5 0.00143 -0.00019 0.00078
Br6 0.00006 0.00114 -0.00010
Br7 -0.00003 0.00079 0.00001
Br8 -0.00063 0.00131 0.00133
Br9 0.00026 -0.01018 -0.00104
Br10 -0.00086 0.00116 -0.00056
Br11 0.00029 -0.00178 -0.00062
Br12 0.00296 -0.00224 -0.00094
Br13 -0.00188 -0.00307 0.00184
Br14 0.00128 -0.00029 0.00180
Br15 -0.00145 0.00069 -0.00029
Br16 0.00048 0.00121 -0.00062
Br17 -0.00206 -0.00013 -0.00071
Br18 0.00089 0.00212 -0.00399
Br19 -0.00103 0.00031 0.00020
Br20 -0.00093 0.00102 -0.00067
Br21 -0.00067 0.00076 -0.00043
Br22 0.00053 0.00082 0.00217
Br23 0.00122 0.00175 -0.00055
Br24 0.00240 0.00106 -0.00080
Br25 0.00000 -0.00238 -0.00117
Br26 0.00283 -0.00138 -0.00074
Br27 -0.00283 0.00013 -0.00095
Br28 0.00054 -0.00066 -0.00204
Br29 -0.00187 0.00032 -0.00020
Br30 0.01131 0.02753 0.06047
Br31 -0.00517 0.00016 -0.00362
Br32 0.00051 -0.00013 0.00077
Br33 0.00135 0.00203 -0.00770
Br34 -0.00071 0.00159 -0.00068
Br35 -0.00069 0.00052 -0.00015
Br36 0.00431 -0.00201 0.00069
Br37 -0.00059 0.00067 0.00063
Br38 0.00290 -0.00095 -0.00108
Br39 -0.00090 0.00081 -0.00059
Br40 0.00114 0.00161 -0.00070
Br41 -0.00005 0.00232 -0.00135
Br42 0.00042 0.00040 -0.00111
La1 -0.00066 -0.00056 -0.00085
La2 -0.00501 -0.00997 -0.03663
La3 0.00035 -0.00217 -0.00056
La4 -0.00029 -0.00050 -0.00054
Ce1 0.00062 -0.00177 0.00356
Ce2 0.00139 0.00138 0.00270
Pb1 0.00100 -0.00107 0.00028
Pb2 -0.00030 -0.00214 0.00185
Pb3 0.00157 0.00026 0.00139
Pb4 -0.00582 -0.00979 0.00256
Pb5 0.00084 -0.00126 0.00281
Pb6 -0.00130 -0.00130 -0.00008

Br31 moved by 0.01500 -0.00002 0.00002
Zn1 -0.00232 -0.00091 -0.00039
Zn2 0.00200 -0.00075 -0.00159
Zn3 -0.00071 -0.00175 -0.00078
Zn4 0.00102 -0.00084 0.00240
Zn5 0.03855 -0.00979 -0.04405
Zn6 -0.00165 -0.00078 -0.00018
Br1 0.00076 -0.00043 0.00006
Br2 0.00017 0.00036 -0.00014
Br3 0.00203 -0.00043 -0.00135
Br4 0.00013 -0.00065 -0.00063
Br5 0.00193 -0.00044 -0.00042
Br6 0.00029 0.00113 -0.00117
Br7 0.00036 0.00086 -0.00019
Br8 -0.00084 0.00105 0.00137
Br9 -0.00078 0.00095 0.00173
Br10 -0.00074 0.00030 0.00011
Br11 0.00038 -0.00162 -0.00050
Br12 0.00309 -0.00214 -0.00064
Br13 -0.00051 -0.00175 0.00157
Br14 0.00050 -0.00083 0.00072
Br15 -0.00144 0.00051 0.00012
Br16 0.00043 -0.00276 0.00523
Br17 -0.00212 -0.00001 -0.00040
Br18 0.00026 0.00045 -0.00085
Br19 -0.00100 0.00051 0.00081
Br20 -0.00104 0.00121 -0.00040
Br21 -0.00135 0.00063 -0.00005
Br22 0.00187 0.00055 0.00010
Br23 0.00176 0.00155 -0.00029
Br24 0.00264 -0.00019 -0.00215
Br25 0.00062 -0.00160 0.00073
Br26 0.01277 -0.00397 -0.00227
Br27 -0.00333 0.00074 -0.00102
Br28 0.00128 0.00043 -0.00169
Br29 -0.00087 0.00182 0.00048
Br30 0.00362 0.00157 0.00373
Br31 -0.07356 0.02205 0.04960
Br32 -0.00087 -0.00097 -0.00344
Br33 0.00991 0.00369 -0.00298
Br34 0.00209 -0.00363 -0.00367
Br35 -0.00011 0.00009 -0.00023
Br36 0.00217 0.00117 0.00092
Br37 -0.00062 -0.00086 0.00183
Br38 0.00013 0.00075 -0.00019
Br39 0.00008 0.00385 -0.00081
Br40 -0.00101 -0.00085 -0.00011
Br41 0.00042 0.00260 -0.00108
Br42 0.00066 -0.00008 -0.00003
La1 0.00178 -0.00104 0.00064
La2 -0.00097 0.00126 0.00035
La3 -0.00039 -0.00168 -0.00036
La4 0.00420 -0.00368 -0.00173
Ce1 0.00018 -0.00185 0.00286
Ce2 0.00026 0.00196 0.00024
Pb1 0.00193 0.00036 -0.00082
Pb2 0.00172 0.00037 -0.00166
Pb3 0.00004 -0.00125 0.00281
Pb4 -0.00467 -0.00268 -0.00196
Pb5 0.00124 -0.00201 0.00085
Pb6 -0.00238 -0.00056 0.00098

Br31 moved by -0.01500 0.00002 -0.00002
Zn1 -0.00127 -0.00062 -0.00024
Zn2 0.00193 -0.00066 -0.00095
Zn3 -0.00032 -0.00167 -0.00096
Zn4 0.00255 0.00062 0.00051
Zn5 -0.04187 0.00697 0.03841
Zn6 0.00266 0.00245 0.00072
Br1 0.00004 -0.00045 0.00018
Br2 -0.00004 0.00001 0.00064
Br3 0.00162 -0.00015 -0.00128
Br4 0.00057 0.00017 -0.00111
Br5 0.00069 -0.00080 0.00063
Br6 0.00009 0.00108 -0.00095
Br7 -0.00009 0.00104 0.00018
Br8 -0.00083 0.00118 0.00151
Br9 -0.00014 0.00068 0.00147
Br10 -0.00058 0.00169 0.00061
Br11 0.00022 -0.00151 0.00054
Br12 0.00319 -0.00294 -0.00047
Br13 -0.00094 -0.00033 -0.00025
Br14 0.00163 0.00069 0.00067
Br15 -0.00185 0.00060 0.00013
Br16 0.00010 0.00378 -0.00418
Br17 -0.00252 -0.00001 -0.00021
Br18 -0.00026 -0.00010 -0.00124
Br19 -0.00109 0.00031 0.00040
Br20 -0.00098 0.00118 -0.00001
Br21 -0.00029 0.00109 -0.00009
Br22 -0.00062 0.00163 0.00611
Br23 0.00114 0.00194 0.00019
Br24 -0.00005 0.00069 -0.00121
Br25 -0.00069 -0.00219 -0.00126
Br26 -0.00935 0.00159 0.00147
Br27 -0.00320 0.00102 -0.00116
Br28 0.00130 0.00044 -0.00029
Br29 0.00067 -0.00307 -0.00032
Br30 -0.00314 0.00031 -0.00306
Br31 0.06982 -0.02158 -0.04946
Br32 0.00049 0.00142 0.00199
Br33 -0.00807 -0.00170 0.00107
Br34 -0.00339 0.00797 0.00318
Br35 -0.00093 0.00006 -0.00031
Br36 0.00159 0.00067 0.00107
Br37 -0.00082 0.00190 -0.00001
Br38 0.00055 0.00062 0.00022
Br39 -0.00262 -0.00181 -0.00042
Br40 -0.00078 -0.00098 -0.00021
Br41 -0.00021 0.00283 -0.00079
Br42 0.00002 0.00009 -0.00045
La1 0.00061 -0.00251 -0.00099
La2 -0.00120 0.00145 0.00171
La3 0.00213 -0.00218 0.00023
La4 -0.00634 0.00529 0.00277
Ce1 -0.00051 -0.00438 -0.00146
Ce2 0.00143 0.00212 -0.00038
Pb1 -0.00035 -0.00176 0.00183
Pb2 -0.00087 -0.00186 0.00084
Pb3 0.00073 -0.00152 0.00138
Pb4 0.00076 0.00080 0.00305
Pb5 0.00130 -0.00155 0.00096
Pb6 -0.00166 0.00000 -0.00096

Br31 moved by 0.00005 0.01500 -0.00002
Zn1 -0.00161 -0.00076 -0.00001
Zn2 0.00191 -0.00067 -0.00032
Zn3 -0.00039 -0.00147 -0.00074
Zn4 0.00281 0.00100 0.00089
Zn5 -0.00729 0.00221 0.00239
Zn6 -0.00147 0.00171 0.00122
Br1 0.00024 -0.00047 0.00020
Br2 -0.00004 0.00003 0.00048
Br3 0.00182 -0.00034 -0.00135
Br4 0.00060 0.00020 -0.00102
Br5 0.00132 -0.00060 -0.00008
Br6 0.00017 0.00135 -0.00114
Br7 -0.00007 0.00106 0.00022
Br8 -0.00080 0.00120 0.00141
Br9 -0.00026 0.00075 0.00171
Br10 -0.00056 0.00209 0.00057
Br11 0.00020 -0.00152 0.00054
Br12 0.00317 -0.00290 -0.00055
Br13 -0.00131 0.00117 -0.00089
Br14 0.00174 0.00099 0.00097
Br15 -0.00191 0.00081 0.00006
Br16 -0.00159 0.00461 -0.00599
Br17 -0.00246 -0.00006 -0.00036
Br18 -0.00011 0.00035 -0.00124
Br19 -0.00110 0.00028 0.00030
Br20 -0.00098 0.00109 0.00006
Br21 -0.00042 0.00107 -0.00005
Br22 -0.00067 0.00043 0.00586
Br23 0.00122 0.00201 0.00017
Br24 -0.00133 0.00156 -0.00040
Br25 0.00043 -0.00171 0.00010
Br26 -0.00068 -0.00302 -0.00045
Br27 -0.00331 0.00129 -0.00130
Br28 0.00134 0.00037 -0.00021
Br29 0.00358 0.00474 -0.00028
Br30 0.00011 0.00030 0.00038
Br31 0.02083 -0.05048 -0.01006
Br32 -0.00009 0.00145 0.00408
Br33 0.00091 -0.00003 -0.00098
Br34 -0.00511 0.01058 0.00389
Br35 -0.00054 0.00049 -0.00035
Br36 0.00189 0.00080 0.00078
Br37 -0.00105 0.00291 -0.00022
Br38 0.00043 0.00061 0.00035
Br39 0.00166 0.00579 -0.00103
Br40 -0.00085 -0.00110 -0.00023
Br41 -0.00018 0.00263 -0.00077
Br42 0.00005 0.00030 -0.00030
La1 0.00062 -0.00254 -0.00124
La2 -0.00117 0.00153 0.00103
La3 0.00086 -0.00407 0.00042
La4 -0.00840 0.02458 0.00181
Ce1 -0.00043 -0.00443 -0.00224
Ce2 0.00129 0.00163 -0.00009
Pb1 -0.00002 -0.00456 0.00133
Pb2 -0.00076 -0.00241 0.00126
Pb3 0.00069 -0.00173 0.00120
Pb4 -0.00254 0.00065 0.00064
Pb5 0.00125 -0.00212 0.00023
Pb6 -0.00164 0.00037 -0.00064

Br31 moved by -0.00005 -0.01500 0.00002
Zn1 -0.00198 -0.00078 -0.00063
Zn2 0.00203 -0.00074 -0.00222
Zn3 -0.00063 -0.00195 -0.00100
Zn4 0.00077 -0.00120 0.00200
Zn5 0.00226 -0.00422 -0.00538
Zn6 0.00246 -0.00004 -0.00067
Br1 0.00056 -0.00041 0.00004
Br2 0.00016 0.00033 0.00003
Br3 0.00183 -0.00024 -0.00128
Br4 0.00011 -0.00068 -0.00072
Br5 0.00131 -0.00063 0.00026
Br6 0.00021 0.00087 -0.00098
Br7 0.00033 0.00084 -0.00023
Br8 -0.00088 0.00103 0.00148
Br9 -0.00066 0.00088 0.00149
Br10 -0.00074 -0.00010 0.00015
Br11 0.00040 -0.00161 -0.00049
Br12 0.00311 -0.00219 -0.00055
Br13 -0.00011 -0.00332 0.00228
Br14 0.00040 -0.00112 0.00043
Br15 -0.00138 0.00030 0.00018
Br16 0.00206 -0.00356 0.00695
Br17 -0.00219 0.00004 -0.00024
Br18 0.00011 -0.00001 -0.00085
Br19 -0.00099 0.00054 0.00091
Br20 -0.00104 0.00130 -0.00047
Br21 -0.00122 0.00065 -0.00009
Br22 0.00191 0.00178 0.00038
Br23 0.00168 0.00148 -0.00027
Br24 0.00385 -0.00103 -0.00292
Br25 -0.00048 -0.00207 -0.00061
Br26 0.00445 0.00045 -0.00044
Br27 -0.00322 0.00047 -0.00088
Br28 0.00125 0.00049 -0.00175
Br29 -0.00367 -0.00586 0.00043
Br30 0.00023 0.00157 0.00016
Br31 -0.02205 0.04895 0.00736
Br32 -0.00031 -0.00098 -0.00541
Br33 0.00064 0.00194 -0.00085
Br34 0.00386 -0.00624 -0.00438
Br35 -0.00050 -0.00034 -0.00018
Br36 0.00188 0.00104 0.00122
Br37 -0.00038 -0.00185 0.00202
Br38 0.00025 0.00076 -0.00032
Br39 -0.00428 -0.00381 -0.00019
Br40 -0.00094 -0.00073 -0.00008
Br41 0.00040 0.00280 -0.00110
Br42 0.00063 -0.00029 -0.00018
La1 0.00176 -0.00102 0.00087
La2 -0.00101 0.00119 0.00105
La3 0.00089 0.00018 -0.00055
La4 0.00561 -0.02168 -0.00061
Ce1 0.00007 -0.00183 0.00363
Ce2 0.00041 0.00245 -0.00006
Pb1 0.00160 0.00313 -0.00031
Pb2 0.00161 0.00092 -0.00206
Pb3 0.00008 -0.00104 0.00297
Pb4 -0.00141 -0.00245 0.00048
Pb5 0.00129 -0.00145 0.00157
Pb6 -0.00238 -0.00092 0.00066

Br31 moved by 0.00322 0.00563 0.01352
Zn1 -0.00155 -0.00053 -0.00012
Zn2 0.00202 -0.00062 -0.00119
Zn3 -0.00062 -0.00166 -0.00118
Zn4 0.00379 0.00135 0.00048
Zn5 -0.03514 0.00609 0.03176
Zn6 0.00029 0.00192 0.00190
Br1 0.00038 -0.00036 0.00033
Br2 -0.00006 -0.00007 0.00079
Br3 0.00178 -0.00039 -0.00122
Br4 0.00049 -0.00017 -0.00037
Br5 0.00087 -0.00078 0.00055
Br6 0.00016 0.00112 -0.00102
Br7 -0.00019 0.00116 0.00032
Br8 -0.00083 0.00118 0.00165
Br9 -0.00024 0.00086 0.00174
Br10 -0.00069 0.00162 0.00032
Br11 0.00010 -0.00149 0.00089
Br12 0.00293 -0.00302 -0.00055
Br13 -0.00050 -0.00145 0.00080
Br14 0.00146 0.00055 0.00064
Br15 -0.00160 0.00057 0.00017
Br16 0.00164 -0.00322 0.00156
Br17 -0.00236 -0.00006 -0.00023
Br18 -0.00005 0.00030 -0.00147
Br19 -0.00098 0.00037 0.00061
Br20 -0.00093 0.00120 0.00022
Br21 -0.00046 0.00107 -0.00013
Br22 -0.00216 0.00172 0.01153
Br23 0.00120 0.00199 0.00024
Br24 -0.00010 0.00106 -0.00096
Br25 0.00050 -0.00165 -0.00008
Br26 -0.00053 -0.00197 -0.00119
Br27 -0.00316 0.00102 -0.00108
Br28 0.00132 0.00058 0.00011
Br29 0.00178 0.00219 -0.00068
Br30 0.00319 0.00122 0.00281
Br31 0.03560 -0.02211 -0.05684
Br32 -0.00051 0.00363 0.00558
Br33 -0.00061 0.00066 -0.00108
Br34 -0.00386 0.00734 0.00179
Br35 -0.00053 0.00028 -0.00037
Br36 0.00181 0.00074 0.00084
Br37 -0.00090 0.00220 -0.00020
Br38 0.00038 0.00067 0.00043
Br39 0.00003 0.00328 -0.00103
Br40 -0.00090 -0.00106 -0.00019
Br41 -0.00046 0.00292 -0.00082
Br42 0.00010 0.00023 -0.00049
La1 0.00054 -0.00289 -0.00152
La2 -0.00127 0.00121 -0.00041
La3 0.00108 -0.00291 0.00052
La4 -0.00238 0.00466 0.00381
Ce1 0.00012 -0.00515 -0.00116
Ce2 0.00116 0.00199 -0.00016
Pb1 0.00015 -0.00279 0.00162
Pb2 0.00053 -0.00046 -0.00018
Pb3 0.00071 -0.00178 0.00104
Pb4 -0.00217 -0.00056 0.00168
Pb5 0.00124 -0.00213 0.00039
Pb6 -0.00159 0.00037 -0.00120

Br31 moved by -0.00322 -0.00563 -0.01352
Zn1 -0.00203 -0.00100 -0.00051
Zn2 0.00191 -0.00079 -0.00134
Zn3 -0.00041 -0.00177 -0.00056
Zn4 -0.00026 -0.00159 0.00243
Zn5 0.03187 -0.00838 -0.03569
Zn6 0.00068 -0.00027 -0.00135
Br1 0.00043 -0.00052 -0.00009
Br2 0.00020 0.00043 -0.00028
Br3 0.00187 -0.00019 -0.00141
Br4 0.00022 -0.00031 -0.00137
Br5 0.00176 -0.00046 -0.00036
Br6 0.00022 0.00110 -0.00110
Br7 0.00045 0.00075 -0.00033
Br8 -0.00085 0.00106 0.00124
Br9 -0.00068 0.00077 0.00146
Br10 -0.00063 0.00037 0.00041
Br11 0.00050 -0.00164 -0.00085
Br12 0.00335 -0.00206 -0.00056
Br13 -0.00096 -0.00063 0.00051
Br14 0.00067 -0.00069 0.00075
Br15 -0.00169 0.00054 0.00007
Br16 -0.00114 0.00425 -0.00051
Br17 -0.00228 0.00004 -0.00038
Br18 0.00005 0.00005 -0.00061
Br19 -0.00111 0.00045 0.00060
Br20 -0.00108 0.00119 -0.00063
Br21 -0.00118 0.00065 -0.00001
Br22 0.00346 0.00046 -0.00555
Br23 0.00171 0.00150 -0.00034
Br24 0.00268 -0.00056 -0.00238
Br25 -0.00057 -0.00213 -0.00044
Br26 0.00436 -0.00058 0.00028
Br27 -0.00337 0.00074 -0.00111
Br28 0.00126 0.00029 -0.00209
Br29 -0.00196 -0.00345 0.00083
Br30 -0.00273 0.00066 -0.00220
Br31 -0.03940 0.02213 0.05540
Br32 0.00007 -0.00304 -0.00683
Br33 0.00220 0.00125 -0.00076
Br34 0.00258 -0.00297 -0.00224
Br35 -0.00051 -0.00013 -0.00016
Br36 0.00196 0.00111 0.00115
Br37 -0.00053 -0.00115 0.00202
Br38 0.00030 0.00070 -0.00040
Br39 -0.00257 -0.00119 -0.00020
Br40 -0.00089 -0.00077 -0.00013
Br41 0.00069 0.00251 -0.00105
Br42 0.00058 -0.00023 0.00002
La1 0.00184 -0.00067 0.00117
La2 -0.00090 0.00150 0.00247
La3 0.00066 -0.00096 -0.00065
La4 0.00024 -0.00316 -0.00282
Ce1 -0.00047 -0.00105 0.00255
Ce2 0.00053 0.00209 0.00001
Pb1 0.00143 0.00139 -0.00061
Pb2 0.00033 -0.00102 -0.00064
Pb3 0.00006 -0.00098 0.00315
Pb4 -0.00179 -0.00127 -0.00057
Pb5 0.00130 -0.00144 0.00141
Pb6 -0.00244 -0.00093 0.00121

Br32 moved by 0.01500 -0.00002 0.00002
Zn1 -0.00245 -0.00099 -0.00034
Zn2 0.00216 -0.00101 -0.00096
Zn3 -0.00037 -0.00223 -0.00132
Zn4 0.00174 -0.00020 0.00131
Zn5 -0.00218 -0.00119 -0.00176
Zn6 0.00051 0.00016 -0.00015
Br1 0.00227 -0.00036 -0.00035
Br2 0.00107 0.00230 -0.00189
Br3 0.00209 -0.00040 -0.00138
Br4 0.00050 -0.00039 -0.00055
Br5 0.00222 0.00041 0.00005
Br6 0.00026 0.00139 -0.00126
Br7 0.00066 -0.00143 -0.00238
Br8 -0.00112 0.00178 0.00168
Br9 0.00810 0.00352 0.00280
Br10 -0.00053 0.00094 0.00027
Br11 0.00033 -0.00134 0.00035
Br12 0.00324 -0.00241 -0.00060
Br13 -0.00073 -0.00102 0.00040
Br14 -0.00035 0.00101 -0.00064
Br15 -0.00181 0.00041 0.00020
Br16 0.00039 0.00063 0.00243
Br17 -0.00254 0.00024 -0.00020
Br18 0.00015 0.00026 -0.00110
Br19 -0.00092 0.00059 0.00093
Br20 -0.00105 0.00137 0.00095
Br21 -0.00073 0.00080 0.00005
Br22 0.00062 0.00115 0.00319
Br23 0.00176 0.00148 -0.00060
Br24 0.00351 -0.00173 -0.00075
Br25 -0.00001 -0.00162 0.00025
Br26 0.00299 -0.00044 0.00020
Br27 -0.00279 0.00166 -0.00130
Br28 0.00153 0.00040 -0.00080
Br29 -0.00063 -0.00046 -0.00079
Br30 0.00239 0.00020 -0.00074
Br31 -0.00178 0.00011 -0.00135
Br32 -0.02353 -0.00247 -0.00926
Br33 0.00075 0.00089 -0.00105
Br34 -0.00068 0.00234 -0.00022
Br35 -0.00017 0.00008 -0.00037
Br36 0.00204 0.00101 0.00093
Br37 -0.00072 -0.00031 0.00117
Br38 0.00130 0.00023 0.00576
Br39 -0.00132 0.00107 -0.00061
Br40 -0.00101 -0.00139 0.00005
Br41 0.00016 0.00270 -0.00096
Br42 0.00023 -0.00020 0.00008
La1 0.00436 -0.00242 -0.00091
La2 -0.00399 0.00294 -0.00020
La3 0.00056 -0.00112 -0.00028
La4 0.00426 -0.00138 0.00912
Ce1 -0.00058 -0.00297 0.00048
Ce2 0.00105 0.00221 0.00095
Pb1 0.00065 -0.00089 0.00107
Pb2 0.00065 -0.00037 -0.00101
Pb3 -0.00129 -0.00175 0.00194
Pb4 -0.00350 -0.00111 0.00189
Pb5 0.00185 -0.00177 -0.00028
Pb6 0.00044 0.00108 -0.00212

Br32 moved by -0.01500 0.00002 -0.00002
Zn1 -0.00114 -0.00055 -0.00030
Zn2 0.00177 -0.00039 -0.00158
Zn3 -0.00065 -0.00119 -0.00042
Zn4 0.00181 -0.00002 0.00160
Zn5 -0.00276 -0.00094 -0.00130
Zn6 0.00049 0.00151 0.00069
Br1 -0.00152 -0.00053 0.00061
Br2 -0.00094 -0.00194 0.00240
Br3 0.00156 -0.00019 -0.00125
Br4 0.00020 -0.00009 -0.00120
Br5 0.00041 -0.00167 0.00013
Br6 0.00013 0.00083 -0.00086
Br7 -0.00037 0.00335 0.00240
Br8 -0.00055 0.00045 0.00120
Br9 -0.00876 -0.00177 0.00045
Br10 -0.00079 0.00104 0.00045
Br11 0.00027 -0.00179 -0.00030
Br12 0.00305 -0.00267 -0.00051
Br13 -0.00072 -0.00107 0.00091
Br14 0.00246 -0.00121 0.00206
Br15 -0.00148 0.00070 0.00005
Br16 0.00011 0.00038 -0.00133
Br17 -0.00210 -0.00026 -0.00040
Br18 -0.00015 0.00009 -0.00099
Br19 -0.00117 0.00024 0.00028
Br20 -0.00096 0.00102 -0.00136
Br21 -0.00091 0.00091 -0.00019
Br22 0.00065 0.00103 0.00297
Br23 0.00114 0.00202 0.00050
Br24 -0.00098 0.00228 -0.00264
Br25 -0.00004 -0.00216 -0.00076
Br26 0.00080 -0.00209 -0.00111
Br27 -0.00375 0.00010 -0.00089
Br28 0.00106 0.00046 -0.00118
Br29 0.00044 -0.00080 0.00094
Br30 -0.00194 0.00164 0.00128
Br31 -0.00041 -0.00012 -0.00094
Br32 0.02284 0.00293 0.00764
Br33 0.00089 0.00105 -0.00079
Br34 -0.00065 0.00207 -0.00023
Br35 -0.00087 0.00007 -0.00016
Br36 0.00173 0.00083 0.00107
Br37 -0.00071 0.00133 0.00066
Br38 -0.00064 0.00115 -0.00568
Br39 -0.00121 0.00103 -0.00062
Br40 -0.00078 -0.00045 -0.00036
Br41 0.00006 0.00273 -0.00091
Br42 0.00044 0.00020 -0.00055
La1 -0.00194 -0.00109 0.00060
La2 0.00180 -0.00021 0.00225
La3 0.00117 -0.00275 0.00016
La4 -0.00621 0.00281 -0.00818
Ce1 0.00024 -0.00326 0.00091
Ce2 0.00064 0.00186 -0.00109
Pb1 0.00095 -0.00051 -0.00007
Pb2 0.00021 -0.00111 0.00019
Pb3 0.00203 -0.00103 0.00223
Pb4 -0.00046 -0.00075 -0.00079
Pb5 0.00070 -0.00180 0.00208
Pb6 -0.00447 -0.00172 0.00223

Br32 moved by 0.00005 0.01500 -0.00002
Zn1 -0.00323 -0.00191 -0.00076
Zn2 0.00209 -0.00247 -0.00178
Zn3 -0.00034 -0.00242 -0.00134
Zn4 0.00185 -0.00023 0.00126
Zn5 -0.00135 -0.00140 -0.00221
Zn6 0.00052 0.00035 -0.00010
Br1 0.00189 -0.00114 0.00034
Br2 0.00160 0.00403 -0.00391
Br3 0.00210 -0.00011 -0.00132
Br4 0.00045 -0.00024 -0.00114
Br5 0.00380 0.00180 0.00033
Br6 0.00026 0.00207 -0.00100
Br7 -0.00310 0.00214 0.00324
Br8 -0.00100 0.00216 0.00179
Br9 0.00327 0.00034 0.00190
Br10 -0.00028 0.00096 -0.00015
Br11 0.00028 -0.00122 0.00042
Br12 0.00336 -0.00235 -0.00069
Br13 -0.00048 -0.00037 0.00085
Br14 0.00234 0.01312 -0.00546
Br15 -0.00203 0.00054 -0.00004
Br16 0.00035 0.00040 -0.00153
Br17 -0.00273 0.00043 -0.00031
Br18 -0.00014 0.00019 -0.00148
Br19 -0.00099 0.00062 0.00050
Br20 -0.00104 0.00125 0.00178
Br21 -0.00077 0.00087 -0.00014
Br22 0.00053 0.00115 0.00347
Br23 0.00213 0.00122 -0.00141
Br24 0.00001 0.00102 -0.00219
Br25 -0.00004 -0.00187 -0.00011
Br26 0.00223 -0.00146 0.00008
Br27 -0.00217 0.00238 -0.00141
Br28 0.00128 0.00018 -0.00073
Br29 0.00077 -0.00071 -0.00044
Br30 -0.00115 0.00091 0.00100
Br31 -0.00228 0.00120 0.00228
Br32 -0.00312 -0.03877 0.00782
Br33 0.00071 0.00082 -0.00100
Br34 -0.00071 0.00295 -0.00050
Br35 -0.00012 0.00009 -0.00033
Br36 0.00192 0.00119 0.00124
Br37 -0.00083 0.00039 0.00063
Br38 0.00018 -0.00129 -0.00084
Br39 -0.00140 0.00152 -0.00060
Br40 -0.00152 0.00051 -0.00041
Br41 0.00005 0.00260 -0.00084
Br42 0.00019 0.00000 -0.00050
La1 0.00302 0.00838 0.00184
La2 -0.00064 0.00228 0.00166
La3 0.00107 -0.00280 0.00043
La4 -0.00375 0.00844 -0.00897
Ce1 -0.00068 -0.00274 0.00096
Ce2 0.00117 0.00213 0.00254
Pb1 -0.00090 -0.00216 0.00288
Pb2 0.00028 -0.00126 0.00022
Pb3 0.00079 -0.00155 0.00185
Pb4 -0.00243 0.00056 0.00060
Pb5 0.00154 -0.00113 0.00083
Pb6 -0.00278 -0.00164 0.00090

Br32 moved by -0.00005 -0.01500 0.00002
Zn1 -0.00033 0.00038 0.00013
Zn2 0.00185 0.00107 -0.00075
Zn3 -0.00069 -0.00102 -0.00040
Zn4 0.00171 0.00000 0.00164
Zn5 -0.00359 -0.00074 -0.00086
Zn6 0.00048 0.00130 0.00064
Br1 -0.00109 0.00027 -0.00012
Br2 -0.00149 -0.00370 0.00445
Br3 0.00154 -0.00048 -0.00132
Br4 0.00026 -0.00025 -0.00061
Br5 -0.00125 -0.00314 -0.00015
Br6 0.00012 0.00013 -0.00112
Br7 0.00333 -0.00024 -0.00321
Br8 -0.00067 0.00007 0.00110
Br9 -0.00418 0.00127 0.00129
Br10 -0.00100 0.00102 0.00087
Br11 0.00032 -0.00192 -0.00039
Br12 0.00291 -0.00274 -0.00040
Br13 -0.00097 -0.00170 0.00045
Br14 -0.00018 -0.01284 0.00668
Br15 -0.00125 0.00057 0.00027
Br16 0.00016 0.00061 0.00265
Br17 -0.00191 -0.00046 -0.00029
Br18 0.00016 0.00016 -0.00060
Br19 -0.00109 0.00020 0.00072
Br20 -0.00098 0.00114 -0.00215
Br21 -0.00084 0.00083 0.00001
Br22 0.00074 0.00103 0.00269
Br23 0.00078 0.00227 0.00132
Br24 0.00258 -0.00054 -0.00116
Br25 -0.00001 -0.00191 -0.00040
Br26 0.00158 -0.00105 -0.00096
Br27 -0.00435 -0.00060 -0.00079
Br28 0.00130 0.00068 -0.00124
Br29 -0.00098 -0.00058 0.00062
Br30 0.00154 0.00098 -0.00045
Br31 0.00011 -0.00123 -0.00465
Br32 0.00256 0.03851 -0.00959
Br33 0.00094 0.00112 -0.00084
Br34 -0.00061 0.00148 0.00006
Br35 -0.00091 0.00005 -0.00020
Br36 0.00185 0.00065 0.00075
Br37 -0.00060 0.00061 0.00120
Br38 0.00049 0.00266 0.00083
Br39 -0.00112 0.00058 -0.00064
Br40 -0.00025 -0.00237 0.00012
Br41 0.00018 0.00283 -0.00104
Br42 0.00049 -0.00001 0.00002
La1 -0.00035 -0.01133 -0.00172
La2 -0.00154 0.00042 0.00041
La3 0.00066 -0.00106 -0.00056
La4 0.00165 -0.00709 0.00981
Ce1 0.00026 -0.00347 0.00045
Ce2 0.00052 0.00199 -0.00272
Pb1 0.00247 0.00077 -0.00185
Pb2 0.00058 -0.00022 -0.00105
Pb3 -0.00003 -0.00121 0.00235
Pb4 -0.00152 -0.00242 0.00049
Pb5 0.00098 -0.00243 0.00096
Pb6 -0.00130 0.00106 -0.00077

Br32 moved by 0.00322 0.00563 0.01352
Zn1 -0.00230 -0.00092 0.00045
Zn2 0.00213 -0.00134 0.00009
Zn3 -0.00082 -0.00274 -0.00182
Zn4 0.00241 -0.00011 0.00038
Zn5 -0.00013 -0.00192 -0.00379
Zn6 0.00005 -0.00086 -0.00076
Br1 0.00024 -0.00024 -0.00040
Br2 -0.00108 -0.00247 0.00354
Br3 0.00217 -0.00042 -0.00173
Br4 0.00037 -0.00067 -0.00002
Br5 0.00237 0.00016 -0.00107
Br6 0.00033 0.00147 -0.00180
Br7 -0.00531 0.00446 0.00418
Br8 -0.00110 0.00235 0.00161
Br9 0.00495 0.00138 0.00070
Br10 -0.00089 0.00085 0.00083
Br11 0.00003 -0.00137 0.00058
Br12 0.00279 -0.00257 -0.00015
Br13 -0.00074 -0.00124 -0.00044
Br14 0.00020 0.00051 -0.00400
Br15 -0.00120 0.00028 0.00056
Br16 -0.00009 0.00067 0.00700
Br17 -0.00232 0.00008 0.00021
Br18 0.00026 -0.00004 -0.00033
Br19 -0.00062 0.00091 0.00153
Br20 -0.00105 0.00148 0.00216
Br21 -0.00057 0.00067 0.00041
Br22 0.00021 0.00130 0.00435
Br23 0.00110 0.00189 0.00090
Br24 0.00403 -0.00184 -0.00266
Br25 0.00007 -0.00112 0.00123
Br26 0.00428 0.00099 0.00052
Br27 -0.00179 0.00295 -0.00178
Br28 0.00155 0.00040 -0.00061
Br29 -0.00342 -0.00201 0.00108
Br30 0.00012 0.00105 -0.00126
Br31 -0.00410 0.00470 0.00501
Br32 -0.01371 -0.00762 -0.05688
Br33 0.00051 0.00098 -0.00082
Br34 -0.00095 0.00303 0.00034
Br35 -0.00038 -0.00003 -0.00047
Br36 0.00211 0.00129 0.00060
Br37 -0.00041 -0.00261 0.00197
Br38 0.00449 -0.00067 0.01140
Br39 -0.00108 0.00108 -0.00070
Br40 -0.00062 -0.00142 -0.00041
Br41 -0.00023 0.00282 -0.00056
Br42 0.00027 -0.00041 0.00093
La1 0.00231 0.00148 0.00693
La2 -0.00346 0.00331 0.00200
La3 -0.00021 -0.00073 -0.00005
La4 0.00638 -0.00365 0.01921
Ce1 0.00021 -0.00333 -0.00107
Ce2 0.00071 0.00209 -0.00293
Pb1 0.00082 0.00009 0.00163
Pb2 0.00108 0.00099 -0.00330
Pb3 0.00120 -0.00221 0.00395
Pb4 -0.00206 -0.00102 0.00241
Pb5 0.00179 -0.00212 -0.00233
Pb6 -0.00088 0.00196 0.00344

Br32 moved by -0.00322 -0.00563 -0.01352
Zn1 -0.00132 -0.00063 -0.00110
Zn2 0.00180 -0.00009 -0.00263
Zn3 -0.00020 -0.00069 0.00009
Zn4 0.00113 -0.00012 0.00254
Zn5 -0.00485 -0.00021 0.00074
Zn6 0.00096 0.00254 0.00130
Br1 0.00060 -0.00064 0.00063
Br2 0.00123 0.00288 -0.00308
Br3 0.00149 -0.00017 -0.00090
Br4 0.00034 0.00018 -0.00174
Br5 0.00029 -0.00139 0.00125
Br6 0.00005 0.00075 -0.00031
Br7 0.00547 -0.00248 -0.00411
Br8 -0.00058 -0.00010 0.00128
Br9 -0.00584 0.00024 0.00248
Br10 -0.00042 0.00113 -0.00011
Br11 0.00057 -0.00176 -0.00055
Br12 0.00350 -0.00251 -0.00096
Br13 -0.00072 -0.00084 0.00176
Br14 0.00192 -0.00072 0.00542
Br15 -0.00210 0.00083 -0.00032
Br16 0.00061 0.00032 -0.00599
Br17 -0.00233 -0.00010 -0.00082
Br18 -0.00026 0.00039 -0.00176
Br19 -0.00147 -0.00009 -0.00033
Br20 -0.00097 0.00091 -0.00256
Br21 -0.00107 0.00105 -0.00055
Br22 0.00106 0.00088 0.00180
Br23 0.00182 0.00160 -0.00102
Br24 -0.00147 0.00235 -0.00065
Br25 -0.00012 -0.00267 -0.00174
Br26 -0.00053 -0.00355 -0.00142
Br27 -0.00472 -0.00116 -0.00042
Br28 0.00104 0.00046 -0.00138
Br29 0.00328 0.00075 -0.00092
Br30 0.00023 0.00083 0.00184
Br31 0.00199 -0.00486 -0.00751
Br32 0.01338 0.00698 0.05597
Br33 0.00115 0.00096 -0.00102
Br34 -0.00037 0.00137 -0.00079
Br35 -0.00066 0.00018 -0.00006
Br36 0.00166 0.00055 0.00140
Br37 -0.00103 0.00371 -0.00017
Br38 -0.00367 0.00200 -0.01102
Br39 -0.00145 0.00102 -0.00053
Br40 -0.00118 -0.00038 0.00009
Br41 0.00045 0.00261 -0.00131
Br42 0.00041 0.00041 -0.00141
La1 0.00039 -0.00423 -0.00670
La2 0.00129 -0.00060 0.00010
La3 0.00196 -0.00315 -0.00011
La4 -0.00889 0.00562 -0.01964
Ce1 -0.00058 -0.00288 0.00248
Ce2 0.00099 0.00198 0.00283
Pb1 0.00076 -0.00150 -0.00065
Pb2 -0.00023 -0.00250 0.00251
Pb3 -0.00043 -0.00054 0.00025
Pb4 -0.00189 -0.00082 -0.00136
Pb5 0.00077 -0.00144 0.00413
Pb6 -0.00327 -0.00268 -0.00325

Br33 moved by 0.01500 -0.00002 0.00002
Zn1 -0.00207 -0.00084 -0.00068
Zn2 0.00206 -0.00074 -0.00094
Zn3 -0.00103 -0.00140 -0.00068
Zn4 0.00360 0.00086 0.00068
Zn5 0.06099 0.02327 -0.00171
Zn6 -0.00121 0.00167 0.00041
Br1 0.00056 -0.00047 0.00029
Br2 0.00001 0.00018 0.00024
Br3 0.00187 -0.00035 -0.00123
Br4 0.00047 -0.00019 -0.00045
Br5 0.00152 -0.00062 0.00020
Br6 0.00024 0.00105 -0.00085
Br7 0.00017 0.00090 0.00011
Br8 -0.00081 0.00111 0.00135
Br9 -0.00179 0.00134 0.00430
Br10 -0.00092 0.00172 0.00063
Br11 0.00020 -0.00148 0.00055
Br12 0.00323 -0.00490 0.00155
Br13 -0.00078 -0.00111 0.00030
Br14 0.00135 0.00019 0.00002
Br15 -0.00147 0.00060 0.00012
Br16 0.00028 0.00021 0.00053
Br17 -0.00168 0.00000 -0.00098
Br18 0.00088 0.00266 -0.00117
Br19 -0.00083 0.00043 0.00067
Br20 -0.00084 0.00117 0.00002
Br21 -0.00027 0.00096 -0.00005
Br22 0.00386 0.00366 0.00797
Br23 0.00118 0.00196 0.00006
Br24 0.00241 0.00072 -0.00172
Br25 0.00226 -0.00324 -0.00163
Br26 0.00734 -0.00084 0.00151
Br27 -0.00336 0.00109 -0.00113
Br28 0.00139 0.00042 -0.00001
Br29 0.00021 -0.00329 -0.00167
Br30 -0.00045 -0.00001 0.00028
Br31 0.00781 0.00008 -0.00485
Br32 -0.00027 0.00012 -0.00100
Br33 -0.08796 -0.03142 -0.00158
Br34 0.00145 0.01019 0.00016
Br35 -0.00113 0.00061 -0.00045
Br36 0.00233 0.00054 0.00134
Br37 -0.00033 0.00043 0.00082
Br38 0.00021 0.00065 0.00019
Br39 -0.00081 0.00122 -0.00067
Br40 -0.00097 -0.00107 -0.00015
Br41 -0.00071 0.00275 -0.00085
Br42 0.00027 0.00039 -0.00060
La1 0.00216 -0.00216 -0.00048
La2 -0.00129 0.00186 -0.00027
La3 0.00018 -0.00281 -0.00006
La4 -0.00361 0.00287 0.00142
Ce1 0.00027 -0.00460 -0.00125
Ce2 0.00189 0.00152 0.00101
Pb1 0.00063 -0.00171 0.00206
Pb2 0.00014 -0.00059 -0.00052
Pb3 0.00021 -0.00171 0.00119
Pb4 0.00203 -0.00207 -0.00342
Pb5 0.00110 -0.00156 0.00120
Pb6 -0.00215 -0.00021 -0.00013

Br33 moved by -0.01500 0.00002 -0.00002
Zn1 -0.00151 -0.00070 0.00003
Zn2 0.00187 -0.00066 -0.00159
Zn3 0.00000 -0.00202 -0.00105
Zn4 -0.00004 -0.00109 0.00223
Zn5 -0.07032 -0.02793 -0.00155
Zn6 0.00222 0.00001 0.00014
Br1 0.00024 -0.00040 -0.00006
Br2 0.00014 0.00019 0.00026
Br3 0.00178 -0.00024 -0.00140
Br4 0.00023 -0.00029 -0.00130
Br5 0.00111 -0.00061 -0.00001
Br6 0.00015 0.00116 -0.00127
Br7 0.00010 0.00100 -0.00012
Br8 -0.00086 0.00112 0.00153
Br9 0.00088 0.00028 -0.00113
Br10 -0.00041 0.00027 0.00009
Br11 0.00040 -0.00166 -0.00051
Br12 0.00307 -0.00016 -0.00268
Br13 -0.00068 -0.00097 0.00101
Br14 0.00078 -0.00033 0.00137
Br15 -0.00182 0.00052 0.00013
Br16 0.00023 0.00080 0.00054
Br17 -0.00296 -0.00002 0.00035
Br18 -0.00088 -0.00228 -0.00091
Br19 -0.00125 0.00039 0.00054
Br20 -0.00118 0.00122 -0.00043
Br21 -0.00138 0.00076 -0.00009
Br22 -0.00267 -0.00152 -0.00190
Br23 0.00172 0.00154 -0.00016
Br24 0.00014 -0.00023 -0.00162
Br25 -0.00222 -0.00061 0.00107
Br26 -0.00340 -0.00166 -0.00230
Br27 -0.00317 0.00067 -0.00106
Br28 0.00120 0.00044 -0.00198
Br29 -0.00042 0.00206 0.00185
Br30 0.00084 0.00189 0.00026
Br31 -0.01016 -0.00013 0.00263
Br32 -0.00013 0.00034 -0.00042
Br33 0.09395 0.03607 0.00004
Br34 -0.00277 -0.00583 -0.00061
Br35 0.00009 -0.00047 -0.00008
Br36 0.00143 0.00129 0.00066
Br37 -0.00111 0.00060 0.00101
Br38 0.00047 0.00072 -0.00017
Br39 -0.00172 0.00088 -0.00056
Br40 -0.00082 -0.00075 -0.00017
Br41 0.00092 0.00268 -0.00101
Br42 0.00040 -0.00038 0.00012
La1 0.00023 -0.00138 0.00014
La2 -0.00088 0.00085 0.00235
La3 0.00156 -0.00105 -0.00008
La4 0.00152 -0.00146 -0.00045
Ce1 -0.00057 -0.00161 0.00264
Ce2 -0.00019 0.00255 -0.00115
Pb1 0.00095 0.00031 -0.00105
Pb2 0.00071 -0.00090 -0.00029
Pb3 0.00056 -0.00106 0.00301
Pb4 -0.00594 0.00012 0.00440
Pb5 0.00145 -0.00199 0.00061
Pb6 -0.00188 -0.00036 0.00015

Br33 moved by 0.00005 0.01500 -0.00002
Zn1 -0.00169 -0.00077 0.00018
Zn2 0.00215 -0.00078 -0.00101
Zn3 -0.00056 -0.00157 -0.00107
Zn4 0.00219 0.00132 -0.00025
Zn5 0.02273 0.00949 -0.00101
Zn6 0.00062 0.00157 0.00072
Br1 0.00058 -0.00054 0.00035
Br2 0.00005 0.00016 0.00036
Br3 0.00193 -0.00043 -0.00133
Br4 0.00053 -0.00003 -0.00045
Br5 0.00134 -0.00067 0.00009
Br6 0.00011 0.00147 -0.00108
Br7 0.00008 0.00087 0.00026
Br8 -0.00087 0.00116 0.00155
Br9 -0.00236 0.00149 0.00535
Br10 -0.00095 0.00214 0.00075
Br11 0.00027 -0.00147 0.00070
Br12 0.00122 -0.00021 -0.00401
Br13 -0.00080 -0.00097 0.00049
Br14 0.00150 0.00067 0.00013
Br15 -0.00163 0.00065 0.00009
Br16 0.00022 0.00034 0.00013
Br17 -0.00212 0.00001 -0.00055
Br18 0.00105 0.00265 -0.00148
Br19 -0.00105 0.00036 0.00065
Br20 -0.00092 0.00117 0.00019
Br21 -0.00020 0.00101 0.00004
Br22 0.00259 0.00182 0.00566
Br23 0.00113 0.00218 0.00014
Br24 0.00346 0.00162 -0.00168
Br25 -0.00095 -0.00170 -0.00014
Br26 0.00332 -0.00209 -0.00036
Br27 -0.00337 0.00117 -0.00111
Br28 0.00153 0.00030 0.00021
Br29 -0.00441 0.00321 0.00137
Br30 -0.00035 -0.00058 -0.00013
Br31 0.00167 -0.00101 -0.00175
Br32 -0.00028 0.00007 -0.00062
Br33 -0.03283 -0.05170 -0.02398
Br34 0.00436 0.01702 0.00023
Br35 -0.00105 0.00095 -0.00059
Br36 0.00148 0.00144 0.00036
Br37 -0.00066 0.00077 0.00071
Br38 0.00016 0.00062 0.00038
Br39 -0.00114 0.00131 -0.00069
Br40 -0.00096 -0.00106 -0.00015
Br41 -0.00015 0.00495 0.00290
Br42 0.00021 0.00032 -0.00063
La1 0.00243 -0.00236 -0.00104
La2 -0.00125 0.00223 -0.00031
La3 0.00070 -0.00374 0.00042
La4 -0.00089 0.00268 0.00104
Ce1 -0.00067 -0.00475 -0.00232
Ce2 0.00130 0.00158 0.00056
Pb1 0.00014 -0.00412 0.00299
Pb2 0.00042 -0.00099 -0.00020
Pb3 0.00002 -0.00196 0.00081
Pb4 0.00146 0.01474 0.01786
Pb5 0.00123 -0.00198 0.00066
Pb6 -0.00208 -0.00006 -0.00038

Br33 moved by -0.00005 -0.01500 0.00002
Zn1 -0.00189 -0.00077 -0.00082
Zn2 0.00179 -0.00063 -0.00153
Zn3 -0.00047 -0.00186 -0.00067
Zn4 0.00137 -0.00155 0.00313
Zn5 -0.02859 -0.01165 -0.00209
Zn6 0.00038 0.00010 -0.00017
Br1 0.00022 -0.00034 -0.00011
Br2 0.00008 0.00020 0.00014
Br3 0.00172 -0.00016 -0.00130
Br4 0.00018 -0.00045 -0.00130
Br5 0.00130 -0.00057 0.00009
Br6 0.00028 0.00075 -0.00104
Br7 0.00018 0.00103 -0.00027
Br8 -0.00080 0.00108 0.00134
Br9 0.00142 0.00014 -0.00212
Br10 -0.00036 -0.00016 -0.00003
Br11 0.00033 -0.00166 -0.00065
Br12 0.00502 -0.00486 0.00283
Br13 -0.00065 -0.00111 0.00083
Br14 0.00062 -0.00081 0.00127
Br15 -0.00165 0.00046 0.00015
Br16 0.00029 0.00067 0.00094
Br17 -0.00253 -0.00004 -0.00005
Br18 -0.00100 -0.00221 -0.00061
Br19 -0.00104 0.00046 0.00057
Br20 -0.00110 0.00122 -0.00060
Br21 -0.00144 0.00070 -0.00018
Br22 -0.00133 0.00039 0.00052
Br23 0.00178 0.00131 -0.00024
Br24 -0.00086 -0.00111 -0.00166
Br25 0.00091 -0.00208 -0.00037
Br26 0.00049 -0.00046 -0.00052
Br27 -0.00316 0.00060 -0.00108
Br28 0.00105 0.00056 -0.00218
Br29 0.00413 -0.00440 -0.00116
Br30 0.00072 0.00244 0.00067
Br31 -0.00379 0.00098 -0.00061
Br32 -0.00012 0.00038 -0.00080
Br33 0.03532 0.05339 0.02154
Br34 -0.00581 -0.01292 -0.00068
Br35 0.00002 -0.00079 0.00006
Br36 0.00230 0.00038 0.00165
Br37 -0.00077 0.00027 0.00111
Br38 0.00052 0.00075 -0.00036
Br39 -0.00139 0.00080 -0.00055
Br40 -0.00082 -0.00077 -0.00017
Br41 0.00037 0.00046 -0.00486
Br42 0.00046 -0.00031 0.00015
La1 -0.00003 -0.00119 0.00068
La2 -0.00093 0.00050 0.00237
La3 0.00103 -0.00014 -0.00056
La4 -0.00120 -0.00120 -0.00006
Ce1 0.00032 -0.00148 0.00373
Ce2 0.00040 0.00252 -0.00070
Pb1 0.00145 0.00272 -0.00199
Pb2 0.00042 -0.00049 -0.00061
Pb3 0.00074 -0.00081 0.00336
Pb4 -0.00523 -0.01618 -0.01597
Pb5 0.00130 -0.00159 0.00114
Pb6 -0.00196 -0.00050 0.00040

Br33 moved by 0.00322 0.00563 0.01352
Zn1 -0.00195 -0.00073 -0.00009
Zn2 0.00231 -0.00058 -0.00119
Zn3 -0.00064 -0.00171 -0.00141
Zn4 0.00285 0.00124 -0.00194
Zn5 0.01566 0.00558 0.00106
Zn6 0.00040 0.00152 0.00148
Br1 0.00096 -0.00048 0.00051
Br2 -0.00010 -0.00001 0.00080
Br3 0.00206 -0.00063 -0.00123
Br4 0.00073 -0.00025 0.00028
Br5 0.00143 -0.00060 0.00021
Br6 0.00015 0.00132 -0.00090
Br7 0.00004 0.00085 0.00047
Br8 -0.00091 0.00116 0.00182
Br9 -0.00318 0.00195 0.00707
Br10 -0.00083 0.00176 0.00040
Br11 0.00024 -0.00123 0.00150
Br12 0.00454 -0.00700 0.00244
Br13 -0.00083 -0.00104 0.00038
Br14 0.00160 0.00064 0.00002
Br15 -0.00149 0.00053 0.00019
Br16 0.00028 0.00032 -0.00030
Br17 -0.00261 -0.00017 0.00013
Br18 0.00053 0.00184 -0.00248
Br19 -0.00091 0.00040 0.00074
Br20 -0.00083 0.00126 0.00052
Br21 -0.00019 0.00119 -0.00004
Br22 0.00524 0.00386 0.00949
Br23 0.00104 0.00236 0.00027
Br24 0.00455 0.00218 -0.00169
Br25 -0.00060 -0.00173 -0.00059
Br26 0.00519 -0.00165 0.00043
Br27 -0.00342 0.00125 -0.00105
Br28 0.00163 0.00042 0.00091
Br29 -0.00353 0.00165 -0.00006
Br30 -0.00082 0.00013 0.00706
Br31 0.00009 -0.00043 -0.00190
Br32 -0.00037 0.00007 -0.00058
Br33 -0.03190 -0.04725 -0.05784
Br34 0.00249 0.01231 -0.00148
Br35 -0.00118 0.00133 -0.00079
Br36 0.00205 0.00073 0.00091
Br37 -0.00056 0.00071 0.00041
Br38 -0.00009 0.00071 0.00070
Br39 -0.00105 0.00134 -0.00077
Br40 -0.00116 -0.00129 -0.00001
Br41 -0.00046 0.00768 0.00578
Br42 0.00017 0.00041 -0.00093
La1 0.00311 -0.00278 -0.00174
La2 -0.00174 0.00222 -0.00263
La3 0.00036 -0.00381 0.00125
La4 -0.00162 0.00233 0.00194
Ce1 -0.00077 -0.00622 -0.00203
Ce2 0.00238 0.00233 0.00084
Pb1 0.00050 -0.00361 0.00329
Pb2 -0.00060 -0.00043 0.00003
Pb3 -0.00018 -0.00244 -0.00017
Pb4 0.00262 0.02254 0.03090
Pb5 0.00138 -0.00226 0.00058
Pb6 -0.00203 0.00018 -0.00099

Br33 moved by -0.00322 -0.00563 -0.01352
Zn1 -0.00163 -0.00080 -0.00054
Zn2 0.00163 -0.00083 -0.00134
Zn3 -0.00038 -0.00172 -0.00034
Zn4 0.00070 -0.00147 0.00484
Zn5 -0.02132 -0.00798 -0.00387
Zn6 0.00061 0.00014 -0.00093
Br1 -0.00015 -0.00040 -0.00027
Br2 0.00023 0.00038 -0.00030
Br3 0.00160 0.00004 -0.00141
Br4 -0.00003 -0.00024 -0.00202
Br5 0.00121 -0.00064 -0.00004
Br6 0.00023 0.00091 -0.00122
Br7 0.00023 0.00105 -0.00047
Br8 -0.00076 0.00108 0.00107
Br9 0.00221 -0.00031 -0.00379
Br10 -0.00049 0.00023 0.00032
Br11 0.00036 -0.00190 -0.00146
Br12 0.00172 0.00200 -0.00357
Br13 -0.00063 -0.00104 0.00092
Br14 0.00054 -0.00078 0.00136
Br15 -0.00180 0.00058 0.00005
Br16 0.00023 0.00068 0.00137
Br17 -0.00203 0.00014 -0.00073
Br18 -0.00052 -0.00146 0.00038
Br19 -0.00118 0.00042 0.00048
Br20 -0.00119 0.00113 -0.00092
Br21 -0.00145 0.00053 -0.00009
Br22 -0.00407 -0.00170 -0.00342
Br23 0.00187 0.00112 -0.00037
Br24 -0.00192 -0.00165 -0.00166
Br25 0.00054 -0.00204 0.00009
Br26 -0.00128 -0.00089 -0.00127
Br27 -0.00312 0.00052 -0.00114
Br28 0.00095 0.00044 -0.00288
Br29 0.00332 -0.00291 0.00021
Br30 0.00116 0.00172 -0.00634
Br31 -0.00215 0.00038 -0.00047
Br32 -0.00004 0.00038 -0.00085
Br33 0.03390 0.04784 0.05398
Br34 -0.00381 -0.00789 0.00109
Br35 0.00014 -0.00117 0.00025
Br36 0.00171 0.00112 0.00107
Br37 -0.00087 0.00033 0.00141
Br38 0.00077 0.00066 -0.00067
Br39 -0.00147 0.00078 -0.00047
Br40 -0.00063 -0.00055 -0.00030
Br41 0.00071 -0.00245 -0.00794
Br42 0.00050 -0.00040 0.00045
La1 -0.00070 -0.00078 0.00138
La2 -0.00045 0.00051 0.00468
La3 0.00137 -0.00009 -0.00138
La4 -0.00048 -0.00083 -0.00095
Ce1 0.00043 0.00000 0.00338
Ce2 -0.00068 0.00176 -0.00098
Pb1 0.00110 0.00219 -0.00226
Pb2 0.00146 -0.00106 -0.00085
Pb3 0.00094 -0.00035 0.00435
Pb4 -0.00627 -0.02268 -0.02787
Pb5 0.00115 -0.00131 0.00120
Pb6 -0.00201 -0.00074 0.00101

Br34 moved by 0.01500 -0.00002 0.00002
Zn1 -0.00196 -0.00071 -0.00087
Zn2 0.00194 -0.00062 -0.00129
Zn3 -0.00068 -0.00163 -0.00081
Zn4 0.00334 -0.00020 0.00136
Zn5 0.00281 -0.01666 -0.00153
Zn6 -0.00017 0.00074 0.00037
Br1 0.00041 -0.00043 0.00013
Br2 0.00010 0.00022 0.00014
Br3 0.00180 -0.00026 -0.00124
Br4 0.00032 -0.00027 -0.00088
Br5 0.00148 -0.00053 0.00021
Br6 0.00024 0.00093 -0.00095
Br7 0.00028 0.00095 -0.00013
Br8 -0.00084 0.00108 0.00144
Br9 -0.00061 0.00086 0.00174
Br10 -0.00147 -0.00049 -0.00054
Br11 0.00012 -0.00153 -0.00006
Br12 0.00296 -0.00284 -0.00067
Br13 -0.00059 -0.00098 -0.00009
Br14 0.00154 0.00033 -0.00018
Br15 -0.00135 0.00072 0.00001
Br16 0.00026 0.00037 0.00073
Br17 -0.00222 -0.00003 -0.00035
Br18 0.00006 0.00025 -0.00094
Br19 -0.00100 0.00033 0.00059
Br20 -0.00095 0.00116 -0.00020
Br21 0.00373 0.00183 0.00307
Br22 0.00091 -0.00255 0.00793
Br23 0.00144 0.00192 -0.00013
Br24 0.00152 0.00021 -0.00169
Br25 -0.00002 -0.00195 -0.00033
Br26 0.00222 -0.00121 -0.00045
Br27 -0.00333 0.00087 -0.00113
Br28 0.00138 0.00050 -0.00111
Br29 -0.00043 -0.00038 0.00013
Br30 0.00014 0.00085 0.00039
Br31 0.00165 -0.00450 -0.00349
Br32 -0.00022 0.00017 -0.00101
Br33 0.00291 0.00603 -0.00006
Br34 -0.02660 0.01343 -0.00416
Br35 -0.00152 -0.00002 -0.00026
Br36 0.00389 0.00114 0.00284
Br37 -0.00068 0.00028 0.00100
Br38 0.00033 0.00072 0.00003
Br39 -0.00067 0.00121 -0.00069
Br40 -0.00090 -0.00091 -0.00013
Br41 0.00058 0.00429 -0.00337
Br42 0.00403 -0.00194 -0.00082
La1 0.00133 -0.00178 0.00011
La2 -0.00103 0.00126 0.00088
La3 0.00042 -0.00177 -0.00082
La4 -0.00156 0.00172 0.00034
Ce1 0.00292 -0.00225 0.00727
Ce2 0.00047 0.00234 0.00047
Pb1 0.00440 0.00506 -0.00345
Pb2 0.00081 -0.00065 -0.00042
Pb3 0.00041 -0.00133 0.00211
Pb4 -0.00185 -0.00135 -0.00043
Pb5 -0.00037 -0.00157 0.00127
Pb6 -0.00212 -0.00041 0.00012

Br34 moved by -0.01500 0.00002 -0.00002
Zn1 -0.00163 -0.00082 0.00022
Zn2 0.00200 -0.00078 -0.00125
Zn3 -0.00035 -0.00180 -0.00093
Zn4 0.00022 -0.00002 0.00154
Zn5 -0.00751 0.01460 -0.00152
Zn6 0.00117 0.00092 0.00018
Br1 0.00039 -0.00045 0.00011
Br2 0.00004 0.00015 0.00036
Br3 0.00185 -0.00032 -0.00139
Br4 0.00039 -0.00021 -0.00086
Br5 0.00116 -0.00070 -0.00003
Br6 0.00014 0.00128 -0.00116
Br7 -0.00001 0.00096 0.00012
Br8 -0.00083 0.00116 0.00145
Br9 -0.00032 0.00076 0.00146
Br10 0.00012 0.00250 0.00127
Br11 0.00048 -0.00161 0.00010
Br12 0.00333 -0.00224 -0.00045
Br13 -0.00086 -0.00111 0.00141
Br14 0.00059 -0.00047 0.00156
Br15 -0.00194 0.00039 0.00023
Br16 0.00025 0.00064 0.00034
Br17 -0.00242 0.00001 -0.00025
Br18 -0.00006 0.00010 -0.00115
Br19 -0.00109 0.00050 0.00062
Br20 -0.00106 0.00123 -0.00021
Br21 -0.00549 -0.00015 -0.00330
Br22 0.00038 0.00475 -0.00178
Br23 0.00145 0.00158 0.00003
Br24 0.00106 0.00029 -0.00165
Br25 -0.00003 -0.00183 -0.00018
Br26 0.00158 -0.00131 -0.00043
Br27 -0.00321 0.00089 -0.00106
Br28 0.00121 0.00035 -0.00086
Br29 0.00024 -0.00090 0.00004
Br30 0.00024 0.00103 0.00018
Br31 -0.00384 0.00451 0.00120
Br32 -0.00019 0.00028 -0.00042
Br33 -0.00130 -0.00408 -0.00179
Br34 0.02481 -0.00906 0.00359
Br35 0.00049 0.00016 -0.00027
Br36 -0.00006 0.00071 -0.00077
Br37 -0.00075 0.00075 0.00082
Br38 0.00035 0.00065 -0.00001
Br39 -0.00188 0.00089 -0.00053
Br40 -0.00089 -0.00092 -0.00018
Br41 -0.00037 0.00116 0.00147
Br42 -0.00323 0.00187 0.00031
La1 0.00106 -0.00176 -0.00046
La2 -0.00115 0.00145 0.00118
La3 0.00131 -0.00209 0.00068
La4 -0.00052 -0.00026 0.00063
Ce1 -0.00313 -0.00396 -0.00575
Ce2 0.00122 0.00173 -0.00060
Pb1 -0.00272 -0.00649 0.00450
Pb2 0.00004 -0.00083 -0.00040
Pb3 0.00036 -0.00143 0.00208
Pb4 -0.00211 -0.00049 0.00152
Pb5 0.00292 -0.00201 0.00054
Pb6 -0.00191 -0.00016 -0.00010

Br34 moved by 0.00005 0.01500 -0.00002
Zn1 -0.00178 -0.00046 -0.00037
Zn2 0.00202 -0.00056 -0.00066
Zn3 -0.00044 -0.00173 -0.00035
Zn4 -0.00065 -0.00205 0.00305
Zn5 -0.01611 0.04204 -0.00175
Zn6 0.00062 0.00205 0.00005
Br1 0.00048 -0.00045 0.00020
Br2 0.00008 0.00025 0.00039
Br3 0.00184 -0.00040 -0.00127
Br4 0.00052 -0.00022 -0.00065
Br5 0.00129 -0.00064 0.00018
Br6 0.00016 0.00085 -0.00124
Br7 0.00034 0.00106 -0.00029
Br8 -0.00088 0.00107 0.00108
Br9 -0.00091 0.00119 0.00220
Br10 -0.00168 0.01412 0.00743
Br11 0.00047 -0.00154 -0.00072
Br12 0.00333 -0.00072 -0.00033
Br13 -0.00077 -0.00177 -0.00001
Br14 0.00376 0.00348 -0.00533
Br15 -0.00175 0.00061 0.00022
Br16 0.00033 0.00128 0.00016
Br17 -0.00230 0.00022 -0.00039
Br18 0.00029 0.00113 -0.00111
Br19 -0.00109 0.00077 0.00071
Br20 -0.00119 0.00094 -0.00066
Br21 0.00170 0.00045 0.00120
Br22 -0.00312 0.00803 -0.00865
Br23 0.00116 0.00174 0.00027
Br24 0.00147 0.00089 -0.00158
Br25 -0.00004 -0.00241 -0.00052
Br26 0.00158 -0.00116 -0.00031
Br27 -0.00341 0.00087 -0.00126
Br28 0.00168 -0.00054 0.00028
Br29 -0.00057 0.00172 -0.00004
Br30 0.00013 0.00082 0.00103
Br31 -0.00691 0.00845 0.00244
Br32 -0.00007 0.00096 -0.00013
Br33 0.00896 0.01610 0.00217
Br34 0.01109 -0.09620 0.00162
Br35 -0.00303 0.00057 -0.00048
Br36 0.00216 0.00060 0.00132
Br37 0.00022 0.00147 0.00122
Br38 0.00032 0.00080 0.00004
Br39 -0.00114 0.00039 -0.00053
Br40 -0.00096 -0.00107 -0.00023
Br41 0.00144 0.00256 -0.00321
Br42 -0.00196 0.00074 0.00018
La1 0.00198 -0.00279 0.00204
La2 -0.00109 0.00132 0.00011
La3 0.00160 -0.00186 0.00013
La4 -0.00082 -0.00389 -0.00016
Ce1 -0.00006 0.00497 0.00316
Ce2 0.00239 0.00042 -0.00080
Pb1 0.00200 0.00377 0.00122
Pb2 -0.00032 -0.00247 -0.00076
Pb3 0.00050 -0.00119 0.00246
Pb4 -0.00149 -0.00400 -0.00309
Pb5 0.00070 -0.00024 0.00066
Pb6 -0.00207 -0.00032 -0.00034

Br34 moved by -0.00005 -0.01500 0.00002
Zn1 -0.00180 -0.00108 -0.00026
Zn2 0.00192 -0.00085 -0.00188
Zn3 -0.00058 -0.00169 -0.00138
Zn4 0.00419 0.00185 -0.00014
Zn5 0.00988 -0.04019 -0.00137
Zn6 0.00038 -0.00038 0.00051
Br1 0.00033 -0.00043 0.00004
Br2 0.00005 0.00012 0.00011
Br3 0.00181 -0.00019 -0.00136
Br4 0.00020 -0.00024 -0.00108
Br5 0.00134 -0.00060 0.00000
Br6 0.00022 0.00137 -0.00087
Br7 -0.00008 0.00084 0.00028
Br8 -0.00079 0.00117 0.00181
Br9 -0.00001 0.00044 0.00101
Br10 0.00040 -0.01259 -0.00698
Br11 0.00013 -0.00160 0.00077
Br12 0.00294 -0.00438 -0.00078
Br13 -0.00067 -0.00030 0.00129
Br14 -0.00168 -0.00368 0.00684
Br15 -0.00154 0.00051 0.00002
Br16 0.00018 -0.00027 0.00090
Br17 -0.00235 -0.00025 -0.00021
Br18 -0.00028 -0.00077 -0.00098
Br19 -0.00099 0.00005 0.00051
Br20 -0.00083 0.00145 0.00026
Br21 -0.00330 0.00128 -0.00133
Br22 0.00428 -0.00576 0.01464
Br23 0.00172 0.00177 -0.00037
Br24 0.00111 -0.00038 -0.00176
Br25 -0.00001 -0.00138 0.00001
Br26 0.00221 -0.00137 -0.00057
Br27 -0.00312 0.00090 -0.00093
Br28 0.00091 0.00139 -0.00222
Br29 0.00038 -0.00301 0.00021
Br30 0.00024 0.00105 -0.00046
Br31 0.00465 -0.00838 -0.00471
Br32 -0.00034 -0.00051 -0.00129
Br33 -0.00711 -0.01382 -0.00398
Br34 -0.01097 0.09704 -0.00192
Br35 0.00203 -0.00044 -0.00005
Br36 0.00159 0.00124 0.00067
Br37 -0.00167 -0.00044 0.00059
Br38 0.00036 0.00057 -0.00001
Br39 -0.00139 0.00172 -0.00071
Br40 -0.00083 -0.00076 -0.00008
Br41 -0.00121 0.00285 0.00132
Br42 0.00265 -0.00072 -0.00068
La1 0.00040 -0.00075 -0.00244
La2 -0.00110 0.00139 0.00193
La3 0.00013 -0.00203 -0.00025
La4 -0.00125 0.00536 0.00114
Ce1 -0.00030 -0.01121 -0.00182
Ce2 -0.00072 0.00365 0.00068
Pb1 -0.00059 -0.00558 0.00007
Pb2 0.00118 0.00098 -0.00004
Pb3 0.00028 -0.00158 0.00171
Pb4 -0.00246 0.00215 0.00415
Pb5 0.00184 -0.00333 0.00113
Pb6 -0.00196 -0.00023 0.00035

Br34 moved by 0.00322 0.00563 0.01352
Zn1 -0.00189 -0.00063 -0.00147
Zn2 0.00152 -0.00034 -0.00377
Zn3 -0.00081 -0.00152 -0.00132
Zn4 0.00174 0.00092 0.00123
Zn5 -0.00561 0.00737 0.00261
Zn6 0.00041 0.00080 0.00138
Br1 0.00033 -0.00031 0.00042
Br2 -0.00003 0.00025 0.00075
Br3 0.00165 -0.00009 -0.00092
Br4 0.00142 0.00147 0.00053
Br5 0.00154 -0.00026 0.00067
Br6 0.00019 0.00056 -0.00054
Br7 -0.00020 0.00089 0.00031
Br8 -0.00087 0.00092 0.00210
Br9 -0.00040 0.00085 0.00238
Br10 -0.00149 0.01030 0.00261
Br11 0.00032 -0.00164 0.00063
Br12 0.00302 -0.00221 -0.00053
Br13 -0.00176 -0.00240 0.00678
Br14 0.00066 -0.00069 0.00208
Br15 -0.00161 0.00082 0.00008
Br16 0.00040 0.00092 -0.00061
Br17 -0.00239 0.00000 -0.00025
Br18 -0.00007 0.00060 -0.00176
Br19 -0.00087 0.00051 0.00076
Br20 -0.00097 0.00093 0.00018
Br21 0.00571 0.00181 0.00183
Br22 0.00246 -0.00317 0.00519
Br23 -0.00042 0.00293 0.00067
Br24 0.00112 0.00044 -0.00137
Br25 -0.00002 -0.00230 -0.00133
Br26 0.00159 -0.00120 -0.00054
Br27 -0.00293 0.00026 -0.00067
Br28 0.00231 -0.00191 0.00366
Br29 -0.00009 -0.00075 0.00000
Br30 0.00023 0.00093 0.00101
Br31 -0.00578 0.00593 0.00088
Br32 -0.00015 0.00024 0.00010
Br33 0.00464 0.00807 -0.00115
Br34 -0.00525 -0.02997 -0.04903
Br35 0.00015 -0.00003 -0.00026
Br36 0.00405 0.00109 0.00309
Br37 -0.00110 0.00053 0.00035
Br38 0.00045 0.00072 0.00044
Br39 -0.00146 0.00089 -0.00074
Br40 -0.00082 -0.00018 0.00047
Br41 -0.00155 0.00008 0.00081
Br42 -0.00070 0.00068 -0.00133
La1 0.00103 -0.00130 -0.00180
La2 -0.00179 0.00063 -0.00154
La3 0.00073 -0.00170 0.00092
La4 -0.00007 -0.00121 0.00087
Ce1 0.00306 0.00316 0.02496
Ce2 0.00197 0.00078 0.00037
Pb1 0.00128 0.00280 0.00050
Pb2 -0.00039 -0.00215 0.00054
Pb3 0.00112 -0.00070 0.00021
Pb4 -0.00221 -0.00205 -0.00101
Pb5 0.00012 -0.00074 0.00114
Pb6 -0.00156 -0.00065 -0.00155

Br34 moved by -0.00322 -0.00563 -0.01352
Zn1 -0.00170 -0.00091 0.00083
Zn2 0.00241 -0.00106 0.00123
Zn3 -0.00022 -0.00190 -0.00042
Zn4 0.00182 -0.00115 0.00167
Zn5 0.00057 -0.00930 -0.00589
Zn6 0.00059 0.00086 -0.00084
Br1 0.00048 -0.00057 -0.00019
Br2 0.00018 0.00013 -0.00025
Br3 0.00200 -0.00050 -0.00172
Br4 -0.00075 -0.00199 -0.00230
Br5 0.00109 -0.00098 -0.00049
Br6 0.00019 0.00166 -0.00159
Br7 0.00047 0.00101 -0.00032
Br8 -0.00081 0.00131 0.00079
Br9 -0.00052 0.00078 0.00080
Br10 0.00014 -0.00854 -0.00193
Br11 0.00028 -0.00149 -0.00059
Br12 0.00327 -0.00287 -0.00059
Br13 0.00027 0.00028 -0.00530
Br14 0.00150 0.00058 -0.00075
Br15 -0.00169 0.00029 0.00018
Br16 0.00010 0.00009 0.00170
Br17 -0.00226 -0.00002 -0.00035
Br18 0.00005 -0.00025 -0.00032
Br19 -0.00122 0.00031 0.00046
Br20 -0.00105 0.00146 -0.00059
Br21 -0.00753 -0.00011 -0.00200
Br22 -0.00122 0.00540 0.00102
Br23 0.00334 0.00056 -0.00077
Br24 0.00147 0.00006 -0.00198
Br25 -0.00003 -0.00148 0.00083
Br26 0.00221 -0.00132 -0.00034
Br27 -0.00360 0.00150 -0.00152
Br28 0.00026 0.00282 -0.00576
Br29 -0.00009 -0.00050 0.00017
Br30 0.00014 0.00095 -0.00046
Br31 0.00357 -0.00596 -0.00319
Br32 -0.00025 0.00022 -0.00154
Br33 -0.00300 -0.00615 -0.00075
Br34 0.00428 0.03477 0.05074
Br35 -0.00122 0.00019 -0.00028
Br36 -0.00020 0.00075 -0.00105
Br37 -0.00032 0.00051 0.00148
Br38 0.00022 0.00065 -0.00042
Br39 -0.00105 0.00121 -0.00049
Br40 -0.00097 -0.00165 -0.00078
Br41 0.00178 0.00539 -0.00270
Br42 0.00138 -0.00067 0.00088
La1 0.00137 -0.00226 0.00148
La2 -0.00038 0.00209 0.00364
La3 0.00101 -0.00217 -0.00105
La4 -0.00202 0.00266 0.00011
Ce1 -0.00347 -0.00980 -0.02552
Ce2 -0.00028 0.00326 -0.00052
Pb1 0.00029 -0.00423 0.00054
Pb2 0.00125 0.00068 -0.00138
Pb3 -0.00038 -0.00209 0.00402
Pb4 -0.00175 0.00020 0.00213
Pb5 0.00245 -0.00284 0.00065
Pb6 -0.00248 0.00009 0.00159

Br35 moved by 0.01500 -0.00002 0.00002
Zn1 -0.00165 -0.00300 -0.00119
Zn2 0.00169 -0.00088 0.00163
Zn3 -0.00069 -0.00170 -0.00057
Zn4 0.00195 0.00002 0.00096
Zn5 -0.00263 0.00019 -0.00165
Zn6 -0.00065 0.00086 0.00081
Br1 0.00027 -0.00067 0.00031
Br2 0.00010 0.00021 0.00005
Br3 0.00128 0.00011 -0.00095
Br4 0.00044 -0.00022 -0.00061
Br5 0.00187 0.00000 0.00040
Br6 0.00456 0.00351 0.00413
Br7 0.00079 0.00098 -0.00008
Br8 -0.00070 0.00122 0.00100
Br9 -0.00093 0.00172 0.00094
Br10 -0.00168 0.00137 0.00196
Br11 0.00027 -0.00147 0.00056
Br12 0.00295 -0.00249 -0.00044
Br13 0.00125 -0.00477 -0.00317
Br14 0.00310 0.00214 -0.00228
Br15 -0.00124 0.00045 -0.00004
Br16 0.00048 0.00060 0.00063
Br17 -0.00210 -0.00021 -0.00063
Br18 0.00047 -0.00299 -0.00575
Br19 -0.00101 0.00036 0.00051
Br20 -0.00086 0.00141 -0.00069
Br21 -0.00015 0.00074 0.00007
Br22 0.00064 0.00085 0.00348
Br23 0.00110 0.00187 -0.00022
Br24 0.00762 -0.00542 -0.00081
Br25 0.00012 -0.00184 -0.00047
Br26 0.00223 -0.00094 -0.00053
Br27 -0.00319 0.00118 -0.00337
Br28 0.00105 0.00008 -0.00030
Br29 0.00408 0.00493 0.00195
Br30 -0.00012 0.00066 0.00066
Br31 -0.00068 -0.00004 -0.00126
Br32 0.00015 0.00062 -0.00080
Br33 0.00022 0.00044 -0.00128
Br34 -0.00166 -0.00030 0.00183
Br35 -0.08684 0.00073 0.00238
Br36 0.00387 0.00459 0.00062
Br37 0.00993 0.00057 -0.00063
Br38 0.00048 0.00077 -0.00026
Br39 0.00430 0.00339 -0.00065
Br40 -0.00089 -0.00160 -0.00067
Br41 -0.00010 0.00257 -0.00073
Br42 -0.00010 0.00157 -0.00466
La1 0.00105 -0.00292 0.00198
La2 -0.00045 0.00121 0.00093
La3 0.03129 0.00335 -0.00873
La4 -0.00535 0.00042 0.00191
Ce1 -0.00009 -0.00298 -0.00111
Ce2 0.00241 0.00172 0.00166
Pb1 0.02192 -0.00921 0.01168
Pb2 0.00003 -0.00081 -0.00062
Pb3 0.00117 -0.00015 -0.00051
Pb4 0.00130 0.00013 0.00061
Pb5 -0.00007 -0.00249 0.00212
Pb6 -0.00257 -0.00044 -0.00008

Br35 moved by -0.01500 0.00002 -0.00002
Zn1 -0.00192 0.00145 0.00056
Zn2 0.00222 -0.00050 -0.00418
Zn3 -0.00033 -0.00173 -0.00117
Zn4 0.00161 -0.00025 0.00195
Zn5 -0.00233 -0.00233 -0.00140
Zn6 0.00170 0.00078 -0.00026
Br1 0.00053 -0.00021 -0.00007
Br2 0.00002 0.00016 0.00045
Br3 0.00236 -0.00070 -0.00168
Br4 0.00027 -0.00026 -0.00114
Br5 0.00076 -0.00123 -0.00022
Br6 -0.00408 -0.00124 -0.00612
Br7 -0.00053 0.00092 0.00007
Br8 -0.00097 0.00101 0.00189
Br9 0.00003 -0.00005 0.00223
Br10 0.00039 0.00060 -0.00125
Br11 0.00034 -0.00166 -0.00052
Br12 0.00333 -0.00260 -0.00066
Br13 -0.00272 0.00276 0.00453
Br14 -0.00102 -0.00230 0.00371
Br15 -0.00205 0.00066 0.00027
Br16 0.00003 0.00041 0.00044
Br17 -0.00255 0.00018 0.00002
Br18 -0.00050 0.00332 0.00366
Br19 -0.00108 0.00046 0.00069
Br20 -0.00115 0.00098 0.00028
Br21 -0.00147 0.00097 -0.00021
Br22 0.00063 0.00134 0.00268
Br23 0.00181 0.00162 0.00011
Br24 -0.00491 0.00579 -0.00250
Br25 -0.00018 -0.00195 -0.00005
Br26 0.00156 -0.00159 -0.00035
Br27 -0.00330 0.00058 0.00117
Br28 0.00153 0.00079 -0.00168
Br29 -0.00428 -0.00630 -0.00183
Br30 0.00051 0.00124 -0.00011
Br31 -0.00150 0.00001 -0.00106
Br32 -0.00055 -0.00017 -0.00062
Br33 0.00144 0.00151 -0.00055
Br34 0.00036 0.00475 -0.00229
Br35 0.08511 -0.00162 -0.00107
Br36 -0.00015 -0.00273 0.00139
Br37 -0.01132 0.00040 0.00242
Br38 0.00021 0.00061 0.00028
Br39 -0.00681 -0.00119 -0.00059
Br40 -0.00089 -0.00023 0.00036
Br41 0.00033 0.00287 -0.00115
Br42 0.00075 -0.00156 0.00413
La1 0.00129 -0.00063 -0.00233
La2 -0.00172 0.00148 0.00115
La3 -0.02700 -0.00673 0.00761
La4 0.00326 0.00107 -0.00094
Ce1 -0.00031 -0.00324 0.00253
Ce2 -0.00072 0.00239 -0.00182
Pb1 -0.02239 0.00848 -0.01157
Pb2 0.00081 -0.00067 -0.00017
Pb3 -0.00036 -0.00261 0.00472
Pb4 -0.00525 -0.00212 0.00045
Pb5 0.00260 -0.00108 -0.00030
Pb6 -0.00146 -0.00013 0.00011

Br35 moved by 0.00005 0.01500 -0.00002
Zn1 -0.00217 -0.00070 -0.00159
Zn2 0.00176 -0.00034 -0.00242
Zn3 -0.00039 -0.00177 -0.00103
Zn4 0.00171 -0.00027 0.00145
Zn5 -0.00274 -0.00197 -0.00159
Zn6 -0.00069 -0.00032 0.00112
Br1 0.00020 -0.00036 0.00007
Br2 0.00007 0.00020 0.00036
Br3 0.00160 -0.00009 -0.00112
Br4 0.00030 -0.00022 -0.00108
Br5 0.00142 -0.00046 0.00037
Br6 0.00113 0.00070 -0.00006
Br7 0.00002 0.00097 -0.00005
Br8 -0.00077 0.00105 0.00156
Br9 0.00046 0.00377 -0.00146
Br10 -0.00048 0.00081 0.00016
Br11 0.00030 -0.00164 -0.00008
Br12 0.00319 -0.00255 -0.00053
Br13 -0.00347 0.00139 0.00214
Br14 0.00113 -0.00085 0.00179
Br15 -0.00171 0.00040 0.00013
Br16 0.00038 0.00035 0.00075
Br17 -0.00241 0.00010 -0.00010
Br18 -0.00232 0.00135 0.00280
Br19 -0.00109 0.00033 0.00054
Br20 -0.00101 0.00130 -0.00033
Br21 -0.00079 0.00087 -0.00017
Br22 0.00065 0.00128 0.00299
Br23 0.00142 0.00166 -0.00012
Br24 -0.00180 0.00144 -0.00142
Br25 0.00004 -0.00179 -0.00052
Br26 0.00192 -0.00001 -0.00031
Br27 -0.00320 0.00031 -0.00035
Br28 0.00122 0.00050 -0.00125
Br29 0.00493 0.00319 0.00216
Br30 0.00054 0.00176 -0.00062
Br31 -0.00107 0.00040 -0.00111
Br32 -0.00020 0.00025 -0.00084
Br33 0.00136 0.00182 -0.00004
Br34 -0.00076 0.00270 -0.00053
Br35 0.00040 -0.02298 0.00481
Br36 0.00597 0.00599 0.00023
Br37 -0.00102 -0.00124 0.00014
Br38 0.00055 0.00073 -0.00027
Br39 -0.00164 0.00106 -0.00066
Br40 -0.00077 -0.00065 -0.00003
Br41 0.00011 0.00288 -0.00093
Br42 0.00062 0.00016 -0.00121
La1 0.00047 -0.00121 -0.00001
La2 -0.00084 0.00054 0.00168
La3 0.00907 0.00273 -0.00336
La4 -0.00207 0.00086 0.00029
Ce1 -0.00018 -0.00316 0.00139
Ce2 0.00055 0.00282 -0.00099
Pb1 -0.00826 0.00468 -0.00507
Pb2 0.00033 -0.00031 -0.00015
Pb3 0.00095 -0.00111 0.00287
Pb4 -0.00208 -0.00476 0.00017
Pb5 0.00113 -0.00197 0.00154
Pb6 -0.00198 -0.00062 -0.00008

Br35 moved by -0.00005 -0.01500 0.00002
Zn1 -0.00142 -0.00082 0.00095
Zn2 0.00217 -0.00106 -0.00011
Zn3 -0.00063 -0.00165 -0.00071
Zn4 0.00184 0.00005 0.00147
Zn5 -0.00220 -0.00015 -0.00146
Zn6 0.00168 0.00200 -0.00057
Br1 0.00061 -0.00051 0.00017
Br2 0.00007 0.00017 0.00015
Br3 0.00205 -0.00051 -0.00151
Br4 0.00041 -0.00026 -0.00066
Br5 0.00122 -0.00078 -0.00019
Br6 -0.00076 0.00151 -0.00208
Br7 0.00024 0.00094 0.00004
Br8 -0.00091 0.00118 0.00133
Br9 -0.00142 -0.00223 0.00476
Br10 -0.00085 0.00117 0.00057
Br11 0.00031 -0.00150 0.00012
Br12 0.00309 -0.00252 -0.00058
Br13 0.00194 -0.00343 -0.00081
Br14 0.00100 0.00072 -0.00040
Br15 -0.00158 0.00071 0.00012
Br16 0.00013 0.00066 0.00032
Br17 -0.00223 -0.00012 -0.00051
Br18 0.00235 -0.00100 -0.00494
Br19 -0.00099 0.00049 0.00068
Br20 -0.00100 0.00109 -0.00008
Br21 -0.00086 0.00084 0.00003
Br22 0.00062 0.00091 0.00317
Br23 0.00148 0.00184 0.00002
Br24 0.00444 -0.00095 -0.00192
Br25 -0.00009 -0.00199 0.00001
Br26 0.00190 -0.00252 -0.00057
Br27 -0.00332 0.00145 -0.00186
Br28 0.00136 0.00037 -0.00073
Br29 -0.00525 -0.00455 -0.00206
Br30 -0.00018 0.00010 0.00122
Br31 -0.00111 -0.00043 -0.00121
Br32 -0.00021 0.00020 -0.00058
Br33 0.00027 0.00009 -0.00183
Br34 -0.00057 0.00171 0.00008
Br35 -0.00127 0.02342 -0.00535
Br36 -0.00209 -0.00398 0.00173
Br37 -0.00042 0.00230 0.00169
Br38 0.00013 0.00065 0.00029
Br39 -0.00089 0.00102 -0.00057
Br40 -0.00102 -0.00119 -0.00028
Br41 0.00011 0.00255 -0.00094
Br42 0.00006 -0.00015 0.00075
La1 0.00193 -0.00235 -0.00034
La2 -0.00135 0.00219 0.00037
La3 -0.00744 -0.00674 0.00328
La4 0.00000 0.00058 0.00068
Ce1 -0.00014 -0.00305 0.00000
Ce2 0.00115 0.00124 0.00084
Pb1 0.00981 -0.00623 0.00608
Pb2 0.00053 -0.00119 -0.00067
Pb3 -0.00020 -0.00167 0.00132
Pb4 -0.00186 0.00291 0.00093
Pb5 0.00142 -0.00159 0.00025
Pb6 -0.00205 0.00006 0.00010

Br35 moved by 0.00322 0.00563 0.01352
Zn1 -0.00193 -0.00195 -0.00060
Zn2 0.00235 -0.00136 -0.00104
Zn3 -0.00040 -0.00183 -0.00136
Zn4 0.00177 -0.00015 0.00097
Zn5 -0.00255 -0.00081 -0.00156
Zn6 -0.00070 0.00092 0.00083
Br1 0.00046 -0.00051 0.00019
Br2 0.00007 0.00018 0.00063
Br3 0.00164 -0.00011 -0.00124
Br4 0.00045 -0.00029 -0.00040
Br5 0.00150 -0.00033 0.00024
Br6 0.00431 0.00257 0.00112
Br7 0.00036 0.00087 0.00006
Br8 -0.00096 0.00115 0.00164
Br9 -0.00096 -0.00065 0.00268
Br10 -0.00049 0.00094 0.00118
Br11 0.00031 -0.00147 0.00045
Br12 0.00316 -0.00233 -0.00043
Br13 -0.00270 -0.00029 -0.00043
Br14 0.00117 0.00072 -0.00083
Br15 -0.00169 0.00048 0.00029
Br16 0.00022 0.00060 0.00060
Br17 -0.00247 0.00019 -0.00001
Br18 -0.00288 0.00281 0.00282
Br19 -0.00095 0.00061 0.00091
Br20 -0.00109 0.00103 0.00010
Br21 -0.00074 0.00080 0.00002
Br22 0.00064 0.00105 0.00323
Br23 0.00136 0.00168 0.00015
Br24 0.00308 -0.00106 -0.00224
Br25 0.00007 -0.00196 -0.00036
Br26 0.00210 -0.00083 -0.00049
Br27 -0.00558 0.00134 0.00365
Br28 0.00125 0.00021 -0.00046
Br29 0.00412 0.00369 0.00152
Br30 0.00027 0.00110 -0.00007
Br31 -0.00096 0.00006 -0.00124
Br32 -0.00022 0.00026 -0.00094
Br33 0.00073 0.00089 -0.00102
Br34 -0.00091 0.00166 0.00019
Br35 -0.01666 -0.00385 -0.02565
Br36 0.00392 0.00310 -0.00014
Br37 0.00179 0.00102 0.00086
Br38 0.00024 0.00066 0.00023
Br39 -0.00001 0.00035 -0.00054
Br40 -0.00091 -0.00092 -0.00022
Br41 0.00010 0.00260 -0.00083
Br42 -0.00029 -0.00019 -0.00009
La1 0.00206 -0.00140 0.00008
La2 -0.00106 0.00162 0.00073
La3 -0.00615 -0.00244 0.00460
La4 -0.00249 0.00055 0.00185
Ce1 -0.00025 -0.00268 -0.00024
Ce2 0.00086 0.00206 -0.00160
Pb1 0.01761 -0.00646 0.01069
Pb2 0.00039 -0.00096 -0.00104
Pb3 -0.00002 -0.00056 0.00051
Pb4 -0.00158 -0.00068 0.00206
Pb5 0.00134 -0.00139 0.00042
Pb6 -0.00207 -0.00031 -0.00039

Br35 moved by -0.00322 -0.00563 -0.01352
Zn1 -0.00165 0.00041 -0.00003
Zn2 0.00159 -0.00006 -0.00150
Zn3 -0.00063 -0.00160 -0.00038
Zn4 0.00178 -0.00007 0.00194
Zn5 -0.00240 -0.00132 -0.00149
Zn6 0.00169 0.00074 -0.00029
Br1 0.00035 -0.00036 0.00005
Br2 0.00007 0.00019 -0.00012
Br3 0.00201 -0.00048 -0.00140
Br4 0.00025 -0.00019 -0.00134
Br5 0.00114 -0.00090 -0.00006
Br6 -0.00381 -0.00032 -0.00319
Br7 -0.00009 0.00103 -0.00007
Br8 -0.00071 0.00108 0.00125
Br9 0.00003 0.00227 0.00052
Br10 -0.00085 0.00105 -0.00049
Br11 0.00029 -0.00166 -0.00041
Br12 0.00313 -0.00274 -0.00069
Br13 0.00124 -0.00178 0.00174
Br14 0.00096 -0.00086 0.00222
Br15 -0.00160 0.00063 -0.00004
Br16 0.00029 0.00041 0.00047
Br17 -0.00218 -0.00021 -0.00059
Br18 0.00296 -0.00252 -0.00498
Br19 -0.00113 0.00021 0.00031
Br20 -0.00093 0.00136 -0.00051
Br21 -0.00091 0.00091 -0.00016
Br22 0.00063 0.00114 0.00293
Br23 0.00154 0.00182 -0.00025
Br24 -0.00050 0.00158 -0.00112
Br25 -0.00012 -0.00183 -0.00015
Br26 0.00169 -0.00169 -0.00039
Br27 -0.00103 0.00044 -0.00566
Br28 0.00134 0.00064 -0.00152
Br29 -0.00443 -0.00508 -0.00139
Br30 0.00011 0.00078 0.00063
Br31 -0.00122 -0.00009 -0.00108
Br32 -0.00019 0.00019 -0.00049
Br33 0.00092 0.00105 -0.00082
Br34 -0.00041 0.00275 -0.00064
Br35 0.01617 0.00400 0.02483
Br36 -0.00015 -0.00126 0.00212
Br37 -0.00323 0.00003 0.00098
Br38 0.00043 0.00071 -0.00020
Br39 -0.00253 0.00174 -0.00069
Br40 -0.00088 -0.00090 -0.00009
Br41 0.00012 0.00282 -0.00104
Br42 0.00097 0.00020 -0.00038
La1 0.00034 -0.00214 -0.00043
La2 -0.00112 0.00110 0.00133
La3 0.00768 -0.00144 -0.00457
La4 0.00043 0.00090 -0.00087
Ce1 -0.00008 -0.00354 0.00163
Ce2 0.00083 0.00201 0.00144
Pb1 -0.01633 0.00524 -0.00960
Pb2 0.00047 -0.00054 0.00022
Pb3 0.00078 -0.00220 0.00367
Pb4 -0.00238 -0.00123 -0.00096
Pb5 0.00121 -0.00217 0.00137
Pb6 -0.00196 -0.00025 0.00041

Br36 moved by 0.01500 -0.00002 0.00002
Zn1 0.01171 0.00072 0.02224
Zn2 0.00159 -0.00069 -0.00133
Zn3 -0.00058 -0.00175 -0.00088
Zn4 0.00172 -0.00012 0.00141
Zn5 -0.00312 -0.00098 -0.00143
Zn6 0.03094 0.01739 -0.01780
Br1 0.00001 -0.00055 0.00014
Br2 0.00000 0.00010 0.00041
Br3 0.00309 -0.00159 -0.00422
Br4 0.00034 -0.00034 -0.00130
Br5 0.00460 0.00134 0.00368
Br6 0.00039 -0.00249 0.00238
Br7 0.00013 0.00097 0.00000
Br8 -0.00077 0.00115 0.00143
Br9 -0.00044 0.00059 0.00141
Br10 -0.00058 0.00098 0.00026
Br11 0.00031 -0.00154 0.00008
Br12 0.00318 -0.00257 -0.00052
Br13 0.00029 -0.00087 0.00077
Br14 0.00116 -0.00006 0.00084
Br15 -0.00178 0.00062 0.00019
Br16 0.00034 0.00053 0.00027
Br17 -0.00233 0.00003 -0.00030
Br18 -0.00027 0.00002 -0.00120
Br19 -0.00102 0.00038 0.00054
Br20 -0.00101 0.00114 -0.00021
Br21 -0.00069 0.00093 -0.00027
Br22 0.00070 0.00106 0.00311
Br23 0.00135 0.00175 0.00017
Br24 0.00110 0.00056 -0.00136
Br25 0.00051 -0.00166 -0.00041
Br26 0.00423 0.00537 -0.00060
Br27 -0.00311 0.00088 -0.00106
Br28 0.00121 0.00029 -0.00083
Br29 0.00040 -0.00059 0.00010
Br30 0.00201 -0.00225 -0.00146
Br31 -0.00080 -0.00001 -0.00131
Br32 -0.00005 0.00026 -0.00052
Br33 0.00127 0.00057 -0.00067
Br34 0.00128 0.00248 0.00151
Br35 0.00149 0.00406 -0.00016
Br36 -0.08191 -0.00688 -0.00128
Br37 -0.00059 0.00023 0.00088
Br38 0.00057 0.00066 -0.00005
Br39 0.01885 -0.00821 -0.00465
Br40 -0.00047 -0.00082 -0.00008
Br41 0.00012 0.00272 -0.00094
Br42 -0.00021 0.00054 0.00064
La1 0.00079 -0.00180 -0.00026
La2 -0.00134 0.00244 0.00198
La3 0.00985 -0.00964 -0.00176
La4 -0.00217 0.00046 0.00054
Ce1 -0.00043 -0.00312 0.00050
Ce2 0.00075 0.00175 -0.00028
Pb1 -0.00254 0.00028 -0.00015
Pb2 0.00026 -0.00082 0.00006
Pb3 0.00086 -0.00109 0.00172
Pb4 -0.00113 -0.00053 0.00016
Pb5 0.00178 -0.00128 0.00087
Pb6 -0.00185 -0.00099 -0.00102

Br36 moved by -0.01500 0.00002 -0.00002
Zn1 -0.01541 -0.00223 -0.02235
Zn2 0.00235 -0.00071 -0.00123
Zn3 -0.00045 -0.00167 -0.00085
Zn4 0.00184 -0.00011 0.00151
Zn5 -0.00180 -0.00116 -0.00163
Zn6 -0.02847 -0.01455 0.01712
Br1 0.00081 -0.00033 0.00010
Br2 0.00012 0.00026 0.00009
Br3 0.00059 0.00099 0.00155
Br4 0.00037 -0.00014 -0.00045
Br5 -0.00191 -0.00255 -0.00346
Br6 -0.00004 0.00474 -0.00451
Br7 0.00013 0.00094 -0.00001
Br8 -0.00091 0.00109 0.00146
Br9 -0.00048 0.00104 0.00180
Br10 -0.00070 0.00099 0.00045
Br11 0.00029 -0.00160 -0.00005
Br12 0.00310 -0.00252 -0.00058
Br13 -0.00181 -0.00122 0.00058
Br14 0.00096 -0.00008 0.00056
Br15 -0.00151 0.00049 0.00004
Br16 0.00017 0.00047 0.00080
Br17 -0.00231 -0.00005 -0.00030
Br18 0.00029 0.00034 -0.00089
Br19 -0.00106 0.00044 0.00068
Br20 -0.00101 0.00125 -0.00019
Br21 -0.00095 0.00079 0.00013
Br22 0.00056 0.00112 0.00304
Br23 0.00157 0.00173 -0.00029
Br24 0.00148 -0.00005 -0.00198
Br25 -0.00056 -0.00212 -0.00005
Br26 -0.00044 -0.00785 -0.00028
Br27 -0.00342 0.00088 -0.00113
Br28 0.00138 0.00058 -0.00115
Br29 -0.00059 -0.00069 0.00007
Br30 -0.00167 0.00422 0.00208
Br31 -0.00138 -0.00002 -0.00101
Br32 -0.00036 0.00019 -0.00091
Br33 0.00037 0.00138 -0.00118
Br34 -0.00267 0.00193 -0.00203
Br35 -0.00252 -0.00397 -0.00037
Br36 0.08393 0.00779 0.00412
Br37 -0.00086 0.00081 0.00095
Br38 0.00010 0.00071 0.00008
Br39 -0.02082 0.01008 0.00327
Br40 -0.00132 -0.00101 -0.00023
Br41 0.00012 0.00271 -0.00094
Br42 0.00090 -0.00052 -0.00111
La1 0.00161 -0.00174 -0.00010
La2 -0.00085 0.00028 0.00006
La3 -0.00815 0.00559 0.00156
La4 0.00011 0.00100 0.00043
Ce1 0.00002 -0.00309 0.00093
Ce2 0.00094 0.00236 0.00014
Pb1 0.00413 -0.00165 0.00115
Pb2 0.00060 -0.00067 -0.00088
Pb3 -0.00011 -0.00169 0.00247
Pb4 -0.00284 -0.00133 0.00093
Pb5 0.00075 -0.00230 0.00091
Pb6 -0.00218 0.00044 0.00105

Br36 moved by 0.00005 0.01500 -0.00002
Zn1 -0.00180 0.00375 -0.00258
Zn2 0.00196 -0.00031 -0.00103
Zn3 -0.00045 -0.00176 -0.00065
Zn4 0.00175 -0.00022 0.00178
Zn5 -0.00254 -0.00061 -0.00124
Zn6 0.00873 0.00786 -0.00599
Br1 0.00030 -0.00018 0.00013
Br2 0.00003 0.00013 0.00058
Br3 0.00129 -0.00097 -0.00025
Br4 0.00041 -0.00018 -0.00069
Br5 0.00390 0.00008 0.00227
Br6 -0.00333 0.00784 -0.00773
Br7 -0.00011 0.00114 -0.00007
Br8 -0.00087 0.00108 0.00135
Br9 -0.00036 0.00122 0.00169
Br10 -0.00060 0.00098 0.00048
Br11 0.00031 -0.00155 -0.00026
Br12 0.00317 -0.00248 -0.00061
Br13 -0.00041 -0.00112 0.00029
Br14 0.00105 0.00016 0.00063
Br15 -0.00177 0.00056 0.00026
Br16 0.00040 0.00083 0.00015
Br17 -0.00239 0.00007 -0.00026
Br18 0.00065 0.00117 -0.00030
Br19 -0.00105 0.00045 0.00063
Br20 -0.00105 0.00115 -0.00040
Br21 -0.00072 0.00079 -0.00003
Br22 0.00066 0.00106 0.00295
Br23 0.00136 0.00173 0.00027
Br24 0.00079 0.00264 -0.00230
Br25 0.00119 -0.00216 -0.00205
Br26 0.00885 0.01187 -0.00059
Br27 -0.00322 0.00089 -0.00113
Br28 0.00149 0.00071 -0.00136
Br29 0.00013 -0.00014 -0.00008
Br30 -0.00288 0.00476 0.00268
Br31 -0.00084 -0.00014 -0.00137
Br32 -0.00011 0.00050 -0.00044
Br33 0.00045 0.00150 -0.00128
Br34 -0.00045 0.00189 0.00006
Br35 0.00311 0.00497 -0.00078
Br36 -0.00614 -0.04267 0.00918
Br37 -0.00250 0.00123 0.00158
Br38 0.00037 0.00082 0.00004
Br39 -0.00360 -0.00201 0.00032
Br40 -0.00078 -0.00106 -0.00013
Br41 0.00008 0.00270 -0.00097
Br42 0.00039 0.00044 0.00344
La1 0.00133 -0.00224 0.00000
La2 -0.00110 0.00090 0.00018
La3 -0.00103 0.00365 -0.00050
La4 -0.00316 -0.00173 0.00088
Ce1 -0.00023 -0.00304 0.00061
Ce2 0.00065 0.00171 -0.00091
Pb1 -0.00007 -0.00033 0.00015
Pb2 0.00040 -0.00118 -0.00058
Pb3 -0.00042 -0.00292 0.00321
Pb4 -0.00103 -0.00285 0.00079
Pb5 0.00175 -0.00046 0.00103
Pb6 -0.00195 -0.00093 -0.00106

Br36 moved by -0.00005 -0.01500 0.00002
Zn1 -0.00185 -0.00533 0.00181
Zn2 0.00198 -0.00110 -0.00151
Zn3 -0.00058 -0.00167 -0.00109
Zn4 0.00180 0.00000 0.00113
Zn5 -0.00241 -0.00153 -0.00182
Zn6 -0.00721 -0.00619 0.00621
Br1 0.00051 -0.00071 0.00011
Br2 0.00010 0.00024 -0.00009
Br3 0.00237 0.00036 -0.00244
Br4 0.00029 -0.00031 -0.00107
Br5 -0.00128 -0.00134 -0.00212
Br6 0.00377 -0.00565 0.00571
Br7 0.00038 0.00076 0.00007
Br8 -0.00080 0.00116 0.00154
Br9 -0.00057 0.00041 0.00151
Br10 -0.00072 0.00100 0.00024
Br11 0.00029 -0.00158 0.00030
Br12 0.00312 -0.00260 -0.00051
Br13 -0.00105 -0.00096 0.00103
Br14 0.00108 -0.00029 0.00077
Br15 -0.00152 0.00055 -0.00002
Br16 0.00011 0.00017 0.00092
Br17 -0.00226 -0.00010 -0.00035
Br18 -0.00066 -0.00084 -0.00181
Br19 -0.00104 0.00037 0.00058
Br20 -0.00097 0.00124 -0.00001
Br21 -0.00092 0.00092 -0.00011
Br22 0.00060 0.00113 0.00321
Br23 0.00155 0.00176 -0.00038
Br24 0.00179 -0.00215 -0.00102
Br25 -0.00124 -0.00162 0.00154
Br26 -0.00489 -0.01413 -0.00030
Br27 -0.00332 0.00088 -0.00106
Br28 0.00110 0.00015 -0.00062
Br29 -0.00032 -0.00114 0.00025
Br30 0.00315 -0.00281 -0.00204
Br31 -0.00134 0.00011 -0.00095
Br32 -0.00029 -0.00005 -0.00098
Br33 0.00119 0.00045 -0.00058
Br34 -0.00088 0.00253 -0.00050
Br35 -0.00425 -0.00500 0.00026
Br36 0.00921 0.04513 -0.00662
Br37 0.00110 -0.00020 0.00023
Br38 0.00031 0.00055 -0.00002
Br39 0.00097 0.00421 -0.00154
Br40 -0.00101 -0.00077 -0.00018
Br41 0.00014 0.00274 -0.00090
Br42 0.00029 -0.00044 -0.00397
La1 0.00106 -0.00131 -0.00035
La2 -0.00109 0.00184 0.00188
La3 0.00310 -0.00830 0.00020
La4 0.00106 0.00319 0.00009
Ce1 -0.00010 -0.00318 0.00079
Ce2 0.00104 0.00237 0.00079
Pb1 0.00168 -0.00109 0.00086
Pb2 0.00045 -0.00031 -0.00022
Pb3 0.00119 0.00015 0.00097
Pb4 -0.00292 0.00103 0.00030
Pb5 0.00078 -0.00312 0.00077
Pb6 -0.00208 0.00039 0.00109

Br36 moved by 0.00322 0.00563 0.01352
Zn1 0.01366 0.00412 0.03333
Zn2 0.00214 -0.00011 -0.00065
Zn3 -0.00046 -0.00140 -0.00143
Zn4 0.00174 0.00019 0.00066
Zn5 -0.00284 -0.00072 -0.00154
Zn6 0.00367 0.00301 0.00394
Br1 0.00019 -0.00007 0.00003
Br2 0.00010 0.00018 0.00129
Br3 -0.00089 0.00167 0.00675
Br4 0.00048 0.00011 0.00022
Br5 0.00750 0.00240 0.00618
Br6 0.00316 -0.00755 0.00244
Br7 0.00040 0.00094 0.00007
Br8 -0.00080 0.00099 0.00167
Br9 -0.00055 0.00107 0.00134
Br10 -0.00054 0.00105 0.00055
Br11 0.00030 -0.00158 0.00049
Br12 0.00317 -0.00246 -0.00036
Br13 -0.00085 -0.00135 -0.00018
Br14 0.00121 0.00013 0.00013
Br15 -0.00188 0.00093 0.00048
Br16 0.00019 0.00046 0.00056
Br17 -0.00241 -0.00001 -0.00005
Br18 0.00040 0.00083 -0.00080
Br19 -0.00112 0.00052 0.00095
Br20 -0.00103 0.00083 0.00052
Br21 -0.00116 0.00095 0.00015
Br22 0.00065 0.00098 0.00331
Br23 0.00147 0.00191 0.00086
Br24 0.00117 0.00112 -0.00283
Br25 -0.00173 -0.00263 0.00343
Br26 0.00351 0.00215 -0.00139
Br27 -0.00337 0.00074 -0.00113
Br28 0.00121 0.00023 -0.00017
Br29 -0.00003 -0.00050 -0.00007
Br30 -0.00170 0.00362 0.00057
Br31 -0.00100 -0.00026 -0.00132
Br32 -0.00020 0.00056 -0.00105
Br33 0.00109 0.00050 -0.00091
Br34 0.00142 0.00243 0.00179
Br35 0.00094 0.00213 -0.00120
Br36 -0.02165 -0.00990 -0.06422
Br37 -0.00178 0.00107 0.00130
Br38 0.00020 0.00103 0.00049
Br39 -0.00513 0.00156 -0.00220
Br40 -0.00076 -0.00090 -0.00008
Br41 0.00030 0.00251 -0.00079
Br42 0.00005 0.00351 0.00635
La1 0.00104 -0.00187 -0.00031
La2 0.00004 -0.00134 0.00070
La3 0.00149 -0.00336 0.00493
La4 -0.00130 0.00019 0.00142
Ce1 -0.00030 -0.00336 -0.00087
Ce2 0.00013 0.00097 -0.00204
Pb1 0.00075 -0.00096 0.00121
Pb2 0.00073 -0.00096 -0.00132
Pb3 0.00115 -0.00032 0.00126
Pb4 -0.00210 -0.00153 0.00171
Pb5 0.00191 -0.00211 -0.00161
Pb6 -0.00195 -0.00233 -0.00256

Br36 moved by -0.00322 -0.00563 -0.01352
Zn1 -0.01588 -0.00576 -0.03098
Zn2 0.00179 -0.00129 -0.00189
Zn3 -0.00056 -0.00202 -0.00030
Zn4 0.00181 -0.00041 0.00225
Zn5 -0.00210 -0.00141 -0.00153
Zn6 -0.00273 -0.00140 -0.00330
Br1 0.00061 -0.00081 0.00021
Br2 0.00003 0.00019 -0.00079
Br3 0.00449 -0.00224 -0.00920
Br4 0.00023 -0.00060 -0.00196
Br5 -0.00474 -0.00359 -0.00590
Br6 -0.00275 0.00971 -0.00453
Br7 -0.00014 0.00096 -0.00008
Br8 -0.00087 0.00124 0.00121
Br9 -0.00037 0.00056 0.00186
Br10 -0.00076 0.00093 0.00017
Br11 0.00030 -0.00155 -0.00045
Br12 0.00311 -0.00262 -0.00074
Br13 -0.00061 -0.00074 0.00149
Br14 0.00092 -0.00026 0.00126
Br15 -0.00140 0.00018 -0.00025
Br16 0.00032 0.00055 0.00052
Br17 -0.00223 -0.00002 -0.00055
Br18 -0.00039 -0.00048 -0.00128
Br19 -0.00097 0.00031 0.00026
Br20 -0.00098 0.00156 -0.00093
Br21 -0.00048 0.00076 -0.00029
Br22 0.00062 0.00120 0.00285
Br23 0.00144 0.00158 -0.00097
Br24 0.00142 -0.00063 -0.00051
Br25 0.00169 -0.00114 -0.00396
Br26 0.00027 -0.00472 0.00048
Br27 -0.00316 0.00102 -0.00106
Br28 0.00137 0.00064 -0.00181
Br29 -0.00016 -0.00077 0.00024
Br30 0.00203 -0.00170 0.00001
Br31 -0.00118 0.00023 -0.00099
Br32 -0.00021 -0.00010 -0.00038
Br33 0.00056 0.00144 -0.00094
Br34 -0.00283 0.00198 -0.00230
Br35 -0.00199 -0.00198 0.00068
Br36 0.02421 0.01212 0.06314
Br37 0.00035 -0.00004 0.00052
Br38 0.00047 0.00035 -0.00046
Br39 0.00248 0.00060 0.00100
Br40 -0.00102 -0.00093 -0.00023
Br41 -0.00007 0.00292 -0.00109
Br42 0.00065 -0.00364 -0.00705
La1 0.00136 -0.00168 -0.00003
La2 -0.00221 0.00404 0.00136
La3 0.00026 -0.00062 -0.00511
La4 -0.00076 0.00127 -0.00045
Ce1 -0.00008 -0.00286 0.00228
Ce2 0.00157 0.00315 0.00190
Pb1 0.00085 -0.00044 -0.00019
Pb2 0.00012 -0.00053 0.00050
Pb3 -0.00039 -0.00245 0.00293
Pb4 -0.00187 -0.00031 -0.00062
Pb5 0.00061 -0.00147 0.00341
Pb6 -0.00208 0.00176 0.00258

Br37 moved by 0.01500 -0.00002 0.00002
Zn1 -0.00183 0.00001 0.00041
Zn2 0.00192 -0.00043 -0.00211
Zn3 0.00053 -0.00126 -0.00109
Zn4 0.00164 0.00005 0.00174
Zn5 -0.00251 -0.00126 -0.00151
Zn6 0.00021 0.00206 -0.00018
Br1 0.00053 -0.00022 -0.00009
Br2 0.00008 0.00021 0.00051
Br3 0.00214 -0.00053 -0.00157
Br4 0.00067 0.00044 -0.00163
Br5 0.00106 -0.00094 -0.00018
Br6 0.00019 0.00077 -0.00310
Br7 -0.00021 0.00092 0.00000
Br8 -0.00095 0.00102 0.00152
Br9 -0.00027 0.00078 0.00153
Br10 0.00024 0.00093 -0.00014
Br11 0.00032 -0.00174 -0.00039
Br12 0.00382 -0.00266 -0.00056
Br13 -0.00103 0.00099 0.00361
Br14 0.00168 -0.00016 0.00491
Br15 -0.00222 0.00083 0.00072
Br16 -0.00149 0.00001 0.00040
Br17 -0.00264 0.00018 -0.00006
Br18 0.00824 0.00377 0.00138
Br19 -0.00241 -0.00152 -0.00133
Br20 -0.00116 0.00074 0.00009
Br21 -0.00131 0.00179 -0.00088
Br22 0.00065 0.00120 0.00294
Br23 0.00166 0.00166 0.00012
Br24 0.00349 0.00330 -0.00597
Br25 -0.00006 -0.00212 0.00009
Br26 0.00163 -0.00194 -0.00051
Br27 -0.00311 0.00059 -0.00116
Br28 0.00145 0.00070 -0.00139
Br29 0.00728 -0.00478 0.00266
Br30 0.00035 0.00110 0.00003
Br31 -0.00100 -0.00034 -0.00125
Br32 -0.00021 0.00011 -0.00033
Br33 0.00121 0.00102 -0.00087
Br34 -0.00063 0.00316 -0.00107
Br35 0.01012 -0.00028 0.00014
Br36 0.00202 -0.00086 0.00053
Br37 -0.04776 0.01091 0.00891
Br38 0.00024 0.00063 0.00022
Br39 -0.00261 -0.00186 -0.00085
Br40 -0.00092 -0.00048 0.00013
Br41 0.00026 0.00266 -0.00100
Br42 0.00152 -0.00135 0.00277
La1 0.00121 -0.00122 -0.00076
La2 -0.00142 0.00123 0.00145
La3 0.01639 -0.01067 -0.00855
La4 0.00390 -0.00098 -0.00058
Ce1 -0.00048 -0.00335 0.00107
Ce2 -0.00025 0.00207 -0.00245
Pb1 0.00228 -0.00020 -0.00086
Pb2 0.00214 -0.00054 0.00061
Pb3 -0.00019 -0.00151 0.00343
Pb4 -0.00512 -0.00140 0.00083
Pb5 0.00232 -0.00109 -0.00033
Pb6 -0.00160 -0.00014 0.00004

Br37 moved by -0.01500 0.00002 -0.00002
Zn1 -0.00177 -0.00156 -0.00106
Zn2 0.00202 -0.00096 -0.00045
Zn3 -0.00156 -0.00217 -0.00066
Zn4 0.00191 -0.00028 0.00116
Zn5 -0.00241 -0.00088 -0.00156
Zn6 0.00077 -0.00040 0.00073
Br1 0.00027 -0.00065 0.00033
Br2 0.00006 0.00016 -0.00001
Br3 0.00151 -0.00005 -0.00105
Br4 0.00003 -0.00093 -0.00010
Br5 0.00158 -0.00030 0.00036
Br6 0.00021 0.00145 0.00102
Br7 0.00048 0.00098 -0.00001
Br8 -0.00072 0.00121 0.00137
Br9 -0.00066 0.00085 0.00167
Br10 -0.00155 0.00105 0.00085
Br11 0.00028 -0.00139 0.00043
Br12 0.00245 -0.00241 -0.00055
Br13 -0.00043 -0.00302 -0.00222
Br14 0.00041 0.00002 -0.00353
Br15 -0.00106 0.00028 -0.00046
Br16 0.00197 0.00111 0.00075
Br17 -0.00200 -0.00021 -0.00054
Br18 -0.00850 -0.00354 -0.00353
Br19 0.00033 0.00234 0.00255
Br20 -0.00086 0.00166 -0.00050
Br21 -0.00035 -0.00008 0.00075
Br22 0.00061 0.00099 0.00323
Br23 0.00124 0.00184 -0.00022
Br24 -0.00089 -0.00285 0.00268
Br25 0.00001 -0.00165 -0.00060
Br26 0.00220 -0.00058 -0.00037
Br27 -0.00343 0.00116 -0.00103
Br28 0.00113 0.00016 -0.00059
Br29 -0.00731 0.00336 -0.00242
Br30 0.00002 0.00077 0.00054
Br31 -0.00121 0.00035 -0.00106
Br32 -0.00020 0.00034 -0.00114
Br33 0.00043 0.00091 -0.00098
Br34 -0.00070 0.00128 0.00060
Br35 -0.01113 0.00039 -0.00065
Br36 0.00175 0.00274 0.00147
Br37 0.04724 -0.01060 -0.00804
Br38 0.00043 0.00074 -0.00020
Br39 0.00014 0.00392 -0.00039
Br40 -0.00087 -0.00134 -0.00044
Br41 -0.00005 0.00278 -0.00087
Br42 -0.00086 0.00139 -0.00330
La1 0.00119 -0.00232 0.00043
La2 -0.00076 0.00148 0.00060
La3 -0.01585 0.00748 0.00917
La4 -0.00595 0.00241 0.00160
Ce1 0.00017 -0.00287 0.00033
Ce2 0.00193 0.00200 0.00234
Pb1 -0.00036 -0.00101 0.00199
Pb2 -0.00123 -0.00095 -0.00154
Pb3 0.00095 -0.00125 0.00075
Pb4 0.00115 -0.00043 0.00025
Pb5 0.00020 -0.00248 0.00215
Pb6 -0.00243 -0.00044 -0.00002

Br37 moved by 0.00005 0.01500 -0.00002
Zn1 -0.00179 -0.00128 -0.00106
Zn2 0.00201 -0.00055 -0.00217
Zn3 -0.00097 -0.00209 -0.00128
Zn4 0.00196 -0.00041 0.00122
Zn5 -0.00169 -0.00202 -0.00214
Zn6 0.00257 -0.00240 0.00141
Br1 0.00039 -0.00040 0.00007
Br2 0.00011 0.00026 0.00021
Br3 0.00163 -0.00002 -0.00112
Br4 0.00008 -0.00076 -0.00043
Br5 0.00152 -0.00019 0.00054
Br6 0.00036 0.00112 0.00028
Br7 0.00026 0.00086 -0.00007
Br8 -0.00083 0.00110 0.00163
Br9 -0.00055 0.00067 0.00152
Br10 -0.00073 0.00074 0.00015
Br11 0.00027 -0.00159 0.00014
Br12 0.00284 -0.00245 -0.00046
Br13 -0.00094 -0.00010 0.00215
Br14 0.00102 -0.00178 0.00101
Br15 -0.00125 0.00024 0.00004
Br16 -0.00057 0.01177 0.00817
Br17 -0.00220 -0.00007 -0.00026
Br18 0.00263 -0.00027 -0.00083
Br19 -0.00050 0.00111 0.00148
Br20 -0.00096 0.00157 -0.00034
Br21 0.00009 0.00385 -0.00315
Br22 0.00041 0.00151 0.00325
Br23 0.00142 0.00161 -0.00029
Br24 0.00415 -0.00147 -0.00367
Br25 -0.00013 -0.00132 -0.00066
Br26 0.00304 0.00098 -0.00022
Br27 -0.00334 0.00073 -0.00090
Br28 0.00127 0.00044 -0.00107
Br29 -0.00594 0.00052 -0.00109
Br30 0.00022 0.00116 0.00002
Br31 -0.00246 0.00236 0.00002
Br32 -0.00101 0.00012 -0.00394
Br33 0.00074 0.00122 -0.00080
Br34 -0.00089 0.00316 -0.00055
Br35 -0.00040 -0.00169 0.00100
Br36 0.00159 0.00162 0.00138
Br37 0.00973 -0.06005 -0.00318
Br38 0.00034 0.00071 -0.00036
Br39 -0.00498 0.01557 0.00226
Br40 -0.00087 -0.00064 0.00005
Br41 -0.00002 0.00299 -0.00096
Br42 -0.00069 0.00084 -0.00209
La1 0.00153 -0.00097 0.00009
La2 -0.00107 0.00114 0.00112
La3 -0.00611 0.00609 0.00307
La4 -0.00227 0.01850 -0.00715
Ce1 -0.00073 -0.00334 0.00137
Ce2 0.00105 0.00305 0.00003
Pb1 0.00229 0.00136 0.00064
Pb2 -0.00022 0.00232 0.00042
Pb3 0.00034 -0.00074 0.00204
Pb4 -0.00087 -0.00115 0.00118
Pb5 0.00142 -0.00249 0.00202
Pb6 -0.00234 -0.00102 0.00026

Br37 moved by -0.00005 -0.01500 0.00002
Zn1 -0.00180 -0.00025 0.00042
Zn2 0.00193 -0.00085 -0.00037
Zn3 -0.00006 -0.00134 -0.00046
Zn4 0.00159 0.00018 0.00170
Zn5 -0.00328 -0.00010 -0.00091
Zn6 -0.00154 0.00408 -0.00084
Br1 0.00041 -0.00047 0.00017
Br2 0.00002 0.00010 0.00030
Br3 0.00202 -0.00056 -0.00151
Br4 0.00062 0.00027 -0.00131
Br5 0.00111 -0.00104 -0.00035
Br6 0.00002 0.00109 -0.00241
Br7 0.00000 0.00104 0.00007
Br8 -0.00085 0.00113 0.00126
Br9 -0.00037 0.00096 0.00168
Br10 -0.00059 0.00125 0.00058
Br11 0.00033 -0.00155 -0.00010
Br12 0.00343 -0.00262 -0.00065
Br13 -0.00052 -0.00199 -0.00085
Br14 0.00110 0.00165 0.00033
Br15 -0.00203 0.00087 0.00021
Br16 0.00110 -0.01115 -0.00734
Br17 -0.00245 0.00005 -0.00034
Br18 -0.00263 0.00064 -0.00127
Br19 -0.00158 -0.00026 -0.00024
Br20 -0.00106 0.00082 -0.00007
Br21 -0.00171 -0.00206 0.00293
Br22 0.00086 0.00068 0.00291
Br23 0.00148 0.00189 0.00019
Br24 -0.00158 0.00201 0.00033
Br25 0.00007 -0.00247 0.00013
Br26 0.00073 -0.00352 -0.00066
Br27 -0.00319 0.00104 -0.00129
Br28 0.00132 0.00042 -0.00090
Br29 0.00584 -0.00179 0.00127
Br30 0.00016 0.00072 0.00056
Br31 0.00030 -0.00241 -0.00236
Br32 0.00062 0.00034 0.00259
Br33 0.00091 0.00071 -0.00105
Br34 -0.00043 0.00124 0.00011
Br35 -0.00063 0.00184 -0.00153
Br36 0.00217 0.00020 0.00061
Br37 -0.01126 0.06217 0.00426
Br38 0.00034 0.00066 0.00039
Br39 0.00233 -0.01301 -0.00334
Br40 -0.00092 -0.00119 -0.00036
Br41 0.00024 0.00244 -0.00091
Br42 0.00136 -0.00083 0.00162
La1 0.00086 -0.00260 -0.00044
La2 -0.00111 0.00158 0.00092
La3 0.00765 -0.00993 -0.00307
La4 0.00037 -0.01831 0.00888
Ce1 0.00038 -0.00287 0.00001
Ce2 0.00064 0.00101 -0.00020
Pb1 -0.00060 -0.00273 0.00044
Pb2 0.00110 -0.00385 -0.00131
Pb3 0.00042 -0.00203 0.00214
Pb4 -0.00309 -0.00071 -0.00009
Pb5 0.00112 -0.00105 -0.00022
Pb6 -0.00169 0.00047 -0.00026

Br37 moved by 0.00322 0.00563 0.01352
Zn1 -0.00167 -0.00132 -0.00086
Zn2 0.00194 -0.00087 -0.00256
Zn3 -0.00214 -0.00268 -0.00158
Zn4 0.00188 -0.00075 0.00088
Zn5 -0.00222 -0.00155 -0.00091
Zn6 0.00156 -0.00036 0.00148
Br1 0.00035 -0.00062 0.00037
Br2 0.00005 0.00004 0.00087
Br3 0.00160 -0.00004 -0.00104
Br4 -0.00019 -0.00155 0.00075
Br5 0.00144 -0.00035 0.00043
Br6 0.00019 0.00135 -0.00029
Br7 -0.00005 0.00085 0.00023
Br8 -0.00065 0.00139 0.00228
Br9 -0.00029 0.00054 0.00174
Br10 -0.00081 0.00064 0.00006
Br11 0.00028 -0.00127 0.00070
Br12 0.00207 -0.00173 -0.00030
Br13 -0.00092 -0.00007 0.00213
Br14 0.00643 -0.00134 0.01275
Br15 -0.00028 0.00018 0.00126
Br16 -0.00071 0.01128 0.00327
Br17 -0.00223 0.00010 -0.00017
Br18 0.00381 0.00104 -0.00166
Br19 0.00135 0.00364 0.00401
Br20 -0.00090 0.00178 0.00034
Br21 -0.00115 -0.00058 0.00096
Br22 0.00038 0.00135 0.00286
Br23 0.00142 0.00160 0.00007
Br24 -0.00060 -0.00175 0.00042
Br25 -0.00006 -0.00172 -0.00104
Br26 0.00178 -0.00101 -0.00065
Br27 -0.00307 0.00117 -0.00059
Br28 0.00119 0.00008 -0.00037
Br29 0.00006 -0.00099 -0.00053
Br30 0.00024 0.00106 0.00041
Br31 -0.00076 -0.00020 -0.00161
Br32 -0.00029 -0.00010 -0.00074
Br33 0.00079 0.00089 -0.00126
Br34 -0.00066 0.00305 -0.00122
Br35 0.00044 -0.00136 0.00085
Br36 0.00177 0.00141 0.00119
Br37 0.00064 -0.02355 -0.04187
Br38 0.00040 0.00030 0.00041
Br39 -0.00350 0.00935 0.00005
Br40 -0.00085 -0.00072 0.00020
Br41 0.00003 0.00279 -0.00095
Br42 0.00056 0.00006 -0.00170
La1 0.00077 -0.00084 -0.00280
La2 -0.00126 0.00165 -0.00033
La3 -0.00899 0.00371 0.00798
La4 -0.00110 -0.00163 0.00823
Ce1 0.00043 -0.00255 0.00103
Ce2 0.00020 0.00249 -0.00034
Pb1 0.00474 0.00119 0.00403
Pb2 -0.00119 -0.00017 0.00081
Pb3 0.00068 -0.00135 0.00065
Pb4 -0.00166 -0.00068 0.00161
Pb5 0.00072 -0.00128 0.00107
Pb6 -0.00199 -0.00002 -0.00097

Br37 moved by -0.00322 -0.00563 -0.01352
Zn1 -0.00193 -0.00021 0.00023
Zn2 0.00199 -0.00054 0.00003
Zn3 0.00115 -0.00073 -0.00015
Zn4 0.00168 0.00054 0.00204
Zn5 -0.00273 -0.00058 -0.00216
Zn6 -0.00055 0.00202 -0.00095
Br1 0.00046 -0.00026 -0.00014
Br2 0.00008 0.00033 -0.00037
Br3 0.00205 -0.00055 -0.00160
Br4 0.00091 0.00109 -0.00253
Br5 0.00119 -0.00089 -0.00026
Br6 0.00020 0.00087 -0.00184
Br7 0.00031 0.00105 -0.00024
Br8 -0.00103 0.00084 0.00060
Br9 -0.00063 0.00109 0.00146
Br10 -0.00049 0.00135 0.00066
Br11 0.00032 -0.00187 -0.00067
Br12 0.00423 -0.00337 -0.00081
Br13 -0.00054 -0.00201 -0.00082
Br14 -0.00414 0.00116 -0.01099
Br15 -0.00304 0.00094 -0.00108
Br16 0.00125 -0.01056 -0.00222
Br17 -0.00242 -0.00012 -0.00044
Br18 -0.00384 -0.00070 -0.00040
Br19 -0.00349 -0.00289 -0.00287
Br20 -0.00113 0.00060 -0.00074
Br21 -0.00048 0.00230 -0.00110
Br22 0.00089 0.00083 0.00331
Br23 0.00149 0.00189 -0.00017
Br24 0.00319 0.00224 -0.00378
Br25 0.00001 -0.00206 0.00054
Br26 0.00203 -0.00150 -0.00023
Br27 -0.00347 0.00059 -0.00160
Br28 0.00140 0.00078 -0.00161
Br29 -0.00029 -0.00027 0.00069
Br30 0.00013 0.00082 0.00015
Br31 -0.00143 0.00019 -0.00070
Br32 -0.00013 0.00055 -0.00071
Br33 0.00086 0.00105 -0.00058
Br34 -0.00067 0.00137 0.00078
Br35 -0.00143 0.00150 -0.00138
Br36 0.00200 0.00042 0.00081
Br37 -0.00238 0.02469 0.04391
Br38 0.00028 0.00107 -0.00039
Br39 0.00093 -0.00711 -0.00128
Br40 -0.00094 -0.00111 -0.00051
Br41 0.00020 0.00264 -0.00092
Br42 0.00012 -0.00006 0.00124
La1 0.00162 -0.00270 0.00247
La2 -0.00091 0.00106 0.00241
La3 0.01046 -0.00749 -0.00816
La4 -0.00095 0.00305 -0.00734
Ce1 -0.00080 -0.00368 0.00036
Ce2 0.00149 0.00160 0.00017
Pb1 -0.00289 -0.00245 -0.00297
Pb2 0.00223 -0.00139 -0.00194
Pb3 0.00008 -0.00142 0.00356
Pb4 -0.00230 -0.00118 -0.00051
Pb5 0.00182 -0.00229 0.00072
Pb6 -0.00204 -0.00055 0.00101

Br38 moved by 0.01500 -0.00002 0.00002
Zn1 -0.00351 -0.00090 0.00056
Zn2 0.00221 0.00033 -0.00104
Zn3 -0.00053 -0.00118 -0.00100
Zn4 0.00159 -0.00022 0.00133
Zn5 -0.00225 -0.00100 -0.00152
Zn6 0.00032 0.00072 0.00102
Br1 0.00662 -0.00037 0.00043
Br2 0.00041 0.00150 -0.00158
Br3 0.00317 -0.00291 -0.00209
Br4 0.00266 -0.00158 0.00222
Br5 0.00243 0.00148 0.00246
Br6 0.00042 0.00128 -0.00138
Br7 0.00634 -0.00213 0.00177
Br8 -0.00102 0.00061 0.00156
Br9 0.00171 0.00369 -0.00223
Br10 -0.00043 0.00085 0.00057
Br11 0.00054 -0.00139 0.00004
Br12 0.00325 -0.00249 -0.00059
Br13 -0.00079 -0.00125 0.00039
Br14 0.00120 -0.00018 0.00127
Br15 -0.00198 0.00150 -0.00079
Br16 0.00009 0.00027 0.00090
Br17 -0.00239 0.00007 -0.00035
Br18 0.00012 0.00053 -0.00148
Br19 -0.00131 0.00010 0.00060
Br20 -0.00175 0.00011 -0.00055
Br21 -0.00184 0.00105 0.00032
Br22 0.00070 0.00116 0.00317
Br23 0.00232 0.00164 -0.00039
Br24 0.00151 0.00030 -0.00187
Br25 -0.00019 -0.00330 -0.00216
Br26 0.00213 -0.00157 -0.00068
Br27 -0.00399 0.00042 -0.00110
Br28 0.01027 0.00441 0.00069
Br29 -0.00048 -0.00061 0.00005
Br30 0.00009 0.00122 -0.00269
Br31 -0.00130 0.00008 -0.00110
Br32 0.00079 0.00008 0.00367
Br33 0.00069 0.00079 -0.00129
Br34 -0.00067 0.00219 -0.00008
Br35 -0.00039 0.00029 -0.00049
Br36 0.00212 0.00095 0.00078
Br37 -0.00081 0.00052 0.00100
Br38 -0.04181 0.01010 0.00676
Br39 -0.00128 0.00129 -0.00058
Br40 -0.00249 -0.00242 -0.00038
Br41 0.00062 0.00271 -0.00077
Br42 0.00098 0.00100 -0.00179
La1 0.00600 -0.00439 -0.00049
La2 0.01306 -0.00511 -0.00698
La3 0.00076 -0.00231 0.00070
La4 -0.00099 0.00089 -0.00016
Ce1 -0.00119 -0.00291 -0.00152
Ce2 0.00039 0.00190 0.00061
Pb1 0.00114 -0.00054 0.00047
Pb2 0.00130 -0.00011 -0.00112
Pb3 -0.00287 -0.00258 0.00278
Pb4 -0.00267 -0.00146 0.00217
Pb5 0.00238 -0.00170 0.00247
Pb6 -0.00140 -0.00138 -0.00046

Br38 moved by -0.01500 0.00002 -0.00002
Zn1 -0.00007 -0.00062 -0.00119
Zn2 0.00172 -0.00173 -0.00152
Zn3 -0.00051 -0.00220 -0.00074
Zn4 0.00197 0.00000 0.00158
Zn5 -0.00270 -0.00112 -0.00153
Zn6 0.00068 0.00094 -0.00046
Br1 -0.00582 -0.00048 -0.00020
Br2 -0.00028 -0.00115 0.00213
Br3 0.00050 0.00228 -0.00055
Br4 -0.00190 0.00106 -0.00391
Br5 0.00019 -0.00277 -0.00233
Br6 -0.00004 0.00093 -0.00074
Br7 -0.00619 0.00414 -0.00183
Br8 -0.00065 0.00161 0.00133
Br9 -0.00265 -0.00202 0.00539
Br10 -0.00089 0.00113 0.00016
Br11 0.00006 -0.00173 0.00000
Br12 0.00303 -0.00259 -0.00052
Br13 -0.00066 -0.00083 0.00093
Br14 0.00094 0.00003 0.00017
Br15 -0.00129 -0.00038 0.00102
Br16 0.00042 0.00073 0.00018
Br17 -0.00225 -0.00010 -0.00026
Br18 -0.00012 -0.00017 -0.00062
Br19 -0.00078 0.00071 0.00061
Br20 -0.00024 0.00218 0.00011
Br21 0.00019 0.00067 -0.00046
Br22 0.00056 0.00103 0.00299
Br23 0.00055 0.00185 0.00031
Br24 0.00108 0.00021 -0.00148
Br25 0.00014 -0.00048 0.00164
Br26 0.00168 -0.00095 -0.00020
Br27 -0.00256 0.00133 -0.00108
Br28 -0.00742 -0.00342 -0.00262
Br29 0.00028 -0.00066 0.00012
Br30 0.00028 0.00067 0.00322
Br31 -0.00088 -0.00010 -0.00122
Br32 -0.00116 0.00038 -0.00509
Br33 0.00096 0.00115 -0.00056
Br34 -0.00065 0.00222 -0.00036
Br35 -0.00066 -0.00014 -0.00004
Br36 0.00165 0.00089 0.00121
Br37 -0.00062 0.00051 0.00082
Br38 0.04160 -0.00816 -0.00600
Br39 -0.00124 0.00081 -0.00065
Br40 0.00068 0.00064 0.00010
Br41 -0.00039 0.00272 -0.00110
Br42 -0.00030 -0.00099 0.00131
La1 -0.00361 0.00084 0.00010
La2 -0.01432 0.00726 0.00840
La3 0.00097 -0.00156 -0.00082
La4 -0.00109 0.00056 0.00111
Ce1 0.00087 -0.00332 0.00290
Ce2 0.00128 0.00218 -0.00078
Pb1 0.00046 -0.00085 0.00053
Pb2 -0.00044 -0.00137 0.00031
Pb3 0.00365 -0.00020 0.00143
Pb4 -0.00129 -0.00041 -0.00106
Pb5 0.00012 -0.00187 -0.00060
Pb6 -0.00285 0.00070 0.00041

Br38 moved by 0.00005 0.01500 -0.00002
Zn1 -0.00189 -0.00171 -0.00094
Zn2 0.00182 -0.00548 -0.00238
Zn3 0.00019 -0.00501 -0.00036
Zn4 0.00183 -0.00041 0.00121
Zn5 -0.00251 -0.00111 -0.00182
Zn6 0.00056 0.00091 -0.00034
Br1 -0.00008 -0.00254 0.00087
Br2 0.00003 0.00097 -0.00096
Br3 0.00139 0.00100 -0.00086
Br4 -0.00167 0.00057 -0.00304
Br5 0.00180 0.00074 0.00153
Br6 0.00015 0.00175 -0.00111
Br7 -0.00548 0.00215 -0.00063
Br8 -0.00053 0.00350 0.00134
Br9 0.00263 -0.00094 -0.00063
Br10 -0.00062 0.00088 0.00003
Br11 0.00021 -0.00140 0.00023
Br12 0.00311 -0.00218 -0.00052
Br13 -0.00070 -0.00009 0.00178
Br14 0.00020 0.00075 -0.00382
Br15 -0.00082 0.00333 -0.00299
Br16 0.00035 0.00074 0.00023
Br17 -0.00302 0.00109 0.00010
Br18 -0.00005 0.00015 -0.00118
Br19 -0.00031 0.00156 0.00083
Br20 -0.00246 0.01426 0.00494
Br21 -0.00047 0.00068 -0.00016
Br22 0.00063 0.00108 0.00315
Br23 0.00142 0.00150 -0.00032
Br24 0.00115 0.00013 -0.00175
Br25 0.00002 -0.00159 0.00034
Br26 0.00184 -0.00133 -0.00033
Br27 -0.00197 0.00324 -0.00121
Br28 0.00488 0.00061 -0.00024
Br29 0.00010 -0.00071 -0.00002
Br30 0.00027 0.00048 0.00228
Br31 -0.00102 -0.00009 -0.00117
Br32 -0.00066 -0.00176 -0.00124
Br33 0.00079 0.00090 -0.00086
Br34 -0.00063 0.00232 -0.00025
Br35 -0.00044 0.00012 -0.00034
Br36 0.00186 0.00106 0.00132
Br37 -0.00078 0.00054 0.00049
Br38 0.00929 -0.05943 0.00194
Br39 -0.00124 0.00120 -0.00047
Br40 -0.00130 0.01284 0.00482
Br41 0.00001 0.00261 -0.00081
Br42 -0.00002 -0.00051 0.00041
La1 -0.00137 0.01929 -0.00888
La2 -0.00598 0.00811 0.00262
La3 0.00088 -0.00216 -0.00005
La4 -0.00076 0.00134 0.00112
Ce1 0.00008 -0.00167 0.00080
Ce2 0.00041 0.00151 0.00098
Pb1 0.00011 -0.00185 0.00115
Pb2 0.00063 -0.00187 0.00018
Pb3 0.00158 -0.00115 0.00295
Pb4 -0.00191 0.00015 0.00044
Pb5 0.00061 0.00050 0.00175
Pb6 -0.00213 0.00044 -0.00017

Br38 moved by -0.00005 -0.01500 0.00002
Zn1 -0.00169 0.00017 0.00030
Zn2 0.00212 0.00409 -0.00013
Zn3 -0.00121 0.00156 -0.00138
Zn4 0.00172 0.00019 0.00170
Zn5 -0.00244 -0.00102 -0.00124
Zn6 0.00044 0.00075 0.00090
Br1 0.00089 0.00166 -0.00063
Br2 0.00011 -0.00059 0.00145
Br3 0.00225 -0.00157 -0.00177
Br4 0.00240 -0.00105 0.00130
Br5 0.00084 -0.00197 -0.00135
Br6 0.00023 0.00047 -0.00101
Br7 0.00567 -0.00024 0.00062
Br8 -0.00115 -0.00127 0.00156
Br9 -0.00354 0.00254 0.00383
Br10 -0.00071 0.00111 0.00069
Br11 0.00039 -0.00173 -0.00018
Br12 0.00318 -0.00289 -0.00059
Br13 -0.00075 -0.00200 -0.00049
Br14 0.00192 -0.00087 0.00513
Br15 -0.00249 -0.00227 0.00332
Br16 0.00016 0.00027 0.00084
Br17 -0.00164 -0.00110 -0.00069
Br18 0.00004 0.00020 -0.00091
Br19 -0.00177 -0.00072 0.00040
Br20 0.00041 -0.01145 -0.00517
Br21 -0.00120 0.00104 0.00001
Br22 0.00064 0.00110 0.00301
Br23 0.00149 0.00200 0.00022
Br24 0.00143 0.00037 -0.00159
Br25 -0.00008 -0.00221 -0.00088
Br26 0.00196 -0.00120 -0.00056
Br27 -0.00454 -0.00147 -0.00098
Br28 -0.00228 0.00023 -0.00173
Br29 -0.00029 -0.00056 0.00019
Br30 0.00011 0.00140 -0.00171
Br31 -0.00116 0.00006 -0.00115
Br32 0.00027 0.00219 -0.00014
Br33 0.00086 0.00104 -0.00099
Br34 -0.00070 0.00210 -0.00021
Br35 -0.00060 0.00003 -0.00020
Br36 0.00191 0.00078 0.00067
Br37 -0.00066 0.00049 0.00133
Br38 -0.00848 0.05972 -0.00103
Br39 -0.00129 0.00091 -0.00076
Br40 -0.00045 -0.01511 -0.00532
Br41 0.00021 0.00281 -0.00106
Br42 0.00070 0.00053 -0.00091
La1 0.00355 -0.02157 0.00771
La2 0.00401 -0.00547 -0.00072
La3 0.00086 -0.00172 -0.00006
La4 -0.00130 0.00013 -0.00015
Ce1 -0.00038 -0.00455 0.00061
Ce2 0.00128 0.00254 -0.00112
Pb1 0.00147 0.00045 -0.00011
Pb2 0.00022 0.00037 -0.00100
Pb3 -0.00080 -0.00161 0.00123
Pb4 -0.00205 -0.00200 0.00065
Pb5 0.00191 -0.00404 0.00014
Pb6 -0.00200 -0.00105 0.00015

Br38 moved by 0.00322 0.00563 0.01352
Zn1 -0.00201 -0.00131 -0.00102
Zn2 0.00162 -0.00237 -0.00215
Zn3 0.00035 -0.00425 0.00047
Zn4 0.00194 -0.00061 0.00184
Zn5 -0.00245 -0.00132 -0.00216
Zn6 0.00057 0.00097 -0.00175
Br1 0.00000 -0.00183 0.00058
Br2 0.00031 0.00113 -0.00166
Br3 0.00152 0.00079 -0.00097
Br4 0.00094 -0.00070 -0.00207
Br5 0.00170 0.00033 0.00113
Br6 0.00020 0.00146 -0.00087
Br7 0.00016 0.00095 -0.00069
Br8 -0.00048 0.00132 0.00043
Br9 -0.00273 -0.00100 0.00373
Br10 -0.00078 0.00085 0.00052
Br11 0.00030 -0.00161 -0.00055
Br12 0.00316 -0.00256 -0.00065
Br13 -0.00070 -0.00069 0.00136
Br14 0.00105 -0.00020 0.00095
Br15 -0.00214 -0.00108 0.00137
Br16 0.00032 0.00060 0.00138
Br17 -0.00282 0.00060 -0.00024
Br18 -0.00008 -0.00023 -0.00050
Br19 -0.00058 0.00112 0.00051
Br20 -0.00252 0.01222 0.00123
Br21 0.00059 0.00064 0.00060
Br22 0.00056 0.00121 0.00329
Br23 0.00118 0.00145 -0.00034
Br24 0.00146 -0.00008 -0.00150
Br25 0.00038 0.00058 0.00339
Br26 0.00198 -0.00060 0.00015
Br27 -0.00349 0.00097 -0.00122
Br28 0.00575 0.00197 -0.00169
Br29 -0.00022 -0.00076 0.00032
Br30 0.00005 0.00077 0.00157
Br31 -0.00129 0.00028 -0.00081
Br32 0.00490 -0.00128 0.01016
Br33 0.00094 0.00124 -0.00046
Br34 -0.00064 0.00227 0.00022
Br35 -0.00071 -0.00012 0.00004
Br36 0.00186 0.00101 0.00156
Br37 -0.00057 0.00019 0.00128
Br38 0.00065 -0.01851 -0.04016
Br39 -0.00112 0.00090 -0.00023
Br40 -0.00120 0.00769 0.00242
Br41 -0.00023 0.00316 -0.00096
Br42 -0.00082 -0.00197 0.00289
La1 0.00121 -0.00499 0.00808
La2 -0.00872 0.00576 0.00889
La3 0.00055 -0.00127 -0.00192
La4 -0.00158 0.00108 -0.00228
Ce1 -0.00084 -0.00291 0.00057
Ce2 0.00172 0.00266 0.00075
Pb1 0.00084 -0.00064 -0.00048
Pb2 -0.00003 -0.00036 -0.00076
Pb3 0.00069 -0.00098 0.00369
Pb4 -0.00149 -0.00067 -0.00103
Pb5 0.00056 -0.00158 0.00053
Pb6 0.00020 0.00031 0.00325

Br38 moved by -0.00322 -0.00563 -0.01352
Zn1 -0.00158 -0.00023 0.00037
Zn2 0.00231 0.00096 -0.00039
Zn3 -0.00137 0.00080 -0.00218
Zn4 0.00162 0.00038 0.00108
Zn5 -0.00250 -0.00081 -0.00090
Zn6 0.00043 0.00070 0.00226
Br1 0.00080 0.00096 -0.00034
Br2 -0.00019 -0.00077 0.00215
Br3 0.00212 -0.00136 -0.00166
Br4 -0.00023 0.00021 0.00031
Br5 0.00094 -0.00157 -0.00095
Br6 0.00018 0.00075 -0.00124
Br7 0.00015 0.00094 0.00068
Br8 -0.00119 0.00090 0.00244
Br9 0.00180 0.00265 -0.00050
Br10 -0.00052 0.00113 0.00020
Br11 0.00030 -0.00153 0.00058
Br12 0.00312 -0.00253 -0.00045
Br13 -0.00075 -0.00139 -0.00004
Br14 0.00109 0.00005 0.00049
Br15 -0.00115 0.00218 -0.00114
Br16 0.00020 0.00041 -0.00032
Br17 -0.00183 -0.00062 -0.00036
Br18 0.00009 0.00057 -0.00158
Br19 -0.00150 -0.00029 0.00070
Br20 0.00047 -0.00956 -0.00162
Br21 -0.00218 0.00106 -0.00071
Br22 0.00071 0.00097 0.00287
Br23 0.00173 0.00204 0.00023
Br24 0.00112 0.00058 -0.00184
Br25 -0.00042 -0.00431 -0.00383
Br26 0.00181 -0.00192 -0.00102
Br27 -0.00305 0.00078 -0.00097
Br28 -0.00312 -0.00108 -0.00032
Br29 0.00003 -0.00051 -0.00014
Br30 0.00032 0.00111 -0.00098
Br31 -0.00088 -0.00031 -0.00150
Br32 -0.00545 0.00179 -0.01190
Br33 0.00071 0.00070 -0.00138
Br34 -0.00068 0.00215 -0.00066
Br35 -0.00034 0.00026 -0.00057
Br36 0.00190 0.00083 0.00045
Br37 -0.00086 0.00085 0.00055
Br38 0.00014 0.01987 0.04010
Br39 -0.00140 0.00120 -0.00100
Br40 -0.00056 -0.00969 -0.00276
Br41 0.00045 0.00229 -0.00092
Br42 0.00147 0.00193 -0.00330
La1 0.00117 0.00151 -0.00837
La2 0.00683 -0.00318 -0.00684
La3 0.00118 -0.00259 0.00175
La4 -0.00051 0.00037 0.00323
Ce1 0.00043 -0.00332 0.00086
Ce2 -0.00002 0.00145 -0.00088
Pb1 0.00075 -0.00076 0.00147
Pb2 0.00088 -0.00113 -0.00005
Pb3 0.00007 -0.00178 0.00050
Pb4 -0.00246 -0.00118 0.00209
Pb5 0.00185 -0.00195 0.00147
Pb6 -0.00442 -0.00098 -0.00324

Br39 moved by 0.01500 -0.00002 0.00002
Zn1 0.00020 -0.00044 0.00287
Zn2 0.00219 -0.00044 -0.00277
Zn3 -0.00042 -0.00159 -0.00113
Zn4 0.00155 -0.00015 0.00163
Zn5 -0.00351 -0.00137 -0.00096
Zn6 0.02800 -0.03160 0.00676
Br1 0.00032 -0.00035 0.00006
Br2 0.00003 0.00013 0.00046
Br3 0.00215 -0.00058 -0.00190
Br4 0.00040 -0.00031 -0.00123
Br5 0.00052 -0.00089 -0.00029
Br6 0.00060 0.00229 -0.00344
Br7 -0.00007 0.00095 0.00004
Br8 -0.00083 0.00108 0.00166
Br9 -0.00031 0.00068 0.00152
Br10 -0.00017 0.00088 -0.00008
Br11 0.00033 -0.00157 -0.00013
Br12 0.00329 -0.00255 -0.00058
Br13 0.00402 -0.00072 0.00496
Br14 0.00125 -0.00074 0.00155
Br15 -0.00197 0.00065 0.00018
Br16 0.00022 0.00015 0.00020
Br17 -0.00239 -0.00005 -0.00016
Br18 0.00047 0.00123 -0.00002
Br19 -0.00114 0.00031 0.00051
Br20 -0.00107 0.00104 0.00025
Br21 -0.00078 0.00092 -0.00258
Br22 0.00079 0.00114 0.00290
Br23 0.00162 0.00167 0.00016
Br24 0.00058 0.00153 -0.00228
Br25 0.00073 -0.00436 0.00388
Br26 0.00162 -0.00136 0.00016
Br27 -0.00304 0.00048 -0.00086
Br28 0.00140 0.00059 -0.00136
Br29 0.00038 -0.00100 0.00018
Br30 0.00036 0.00065 -0.00004
Br31 0.00026 0.00297 -0.00127
Br32 -0.00026 0.00009 -0.00044
Br33 0.00128 0.00109 -0.00085
Br34 -0.00004 0.00233 -0.00066
Br35 0.00509 -0.00032 -0.00001
Br36 0.02147 -0.00138 -0.00688
Br37 -0.00211 -0.00315 0.00029
Br38 0.00032 0.00071 0.00017
Br39 -0.07903 0.02290 -0.00384
Br40 -0.00088 -0.00060 0.00002
Br41 0.00034 0.00281 -0.00101
Br42 0.00178 0.00046 0.00262
La1 0.00102 -0.00150 -0.00110
La2 -0.00134 0.00160 0.00152
La3 0.02123 0.01055 -0.00118
La4 0.00033 0.00088 -0.00029
Ce1 -0.00127 -0.00321 0.00145
Ce2 0.00038 0.00179 -0.00089
Pb1 -0.00439 0.00158 -0.00069
Pb2 0.00029 -0.00055 0.00031
Pb3 0.00002 -0.00183 0.00265
Pb4 -0.00275 -0.00082 0.00052
Pb5 0.00279 -0.00234 -0.00029
Pb6 -0.00187 -0.00036 -0.00028

Br39 moved by -0.01500 0.00002 -0.00002
Zn1 -0.00383 -0.00109 -0.00347
Zn2 0.00175 -0.00096 0.00019
Zn3 -0.00061 -0.00183 -0.00061
Zn4 0.00199 -0.00007 0.00128
Zn5 -0.00144 -0.00078 -0.00210
Zn6 -0.02781 0.03506 -0.00664
Br1 0.00049 -0.00053 0.00018
Br2 0.00010 0.00024 0.00004
Br3 0.00151 -0.00001 -0.00074
Br4 0.00030 -0.00017 -0.00052
Br5 0.00211 -0.00038 0.00041
Br6 -0.00020 -0.00006 0.00132
Br7 0.00034 0.00095 -0.00005
Br8 -0.00084 0.00115 0.00123
Br9 -0.00061 0.00094 0.00168
Br10 -0.00116 0.00110 0.00079
Br11 0.00027 -0.00157 0.00017
Br12 0.00299 -0.00253 -0.00054
Br13 -0.00532 -0.00135 -0.00349
Br14 0.00088 0.00059 -0.00013
Br15 -0.00132 0.00047 0.00007
Br16 0.00029 0.00085 0.00087
Br17 -0.00226 0.00003 -0.00044
Br18 -0.00048 -0.00089 -0.00209
Br19 -0.00095 0.00051 0.00071
Br20 -0.00094 0.00135 -0.00065
Br21 -0.00090 0.00080 0.00243
Br22 0.00048 0.00105 0.00326
Br23 0.00129 0.00183 -0.00027
Br24 0.00202 -0.00105 -0.00105
Br25 -0.00074 0.00059 -0.00432
Br26 0.00219 -0.00123 -0.00105
Br27 -0.00349 0.00127 -0.00132
Br28 0.00119 0.00027 -0.00063
Br29 -0.00056 -0.00030 -0.00001
Br30 0.00002 0.00123 0.00061
Br31 -0.00244 -0.00294 -0.00104
Br32 -0.00015 0.00036 -0.00098
Br33 0.00037 0.00084 -0.00099
Br34 -0.00126 0.00209 0.00018
Br35 -0.00601 0.00046 -0.00051
Br36 -0.01823 0.00334 0.00905
Br37 0.00065 0.00419 0.00152
Br38 0.00036 0.00066 -0.00014
Br39 0.07838 -0.02174 0.00269
Br40 -0.00091 -0.00122 -0.00033
Br41 -0.00011 0.00262 -0.00087
Br42 -0.00112 -0.00046 -0.00312
La1 0.00137 -0.00203 0.00073
La2 -0.00084 0.00112 0.00054
La3 -0.02025 -0.01535 0.00115
La4 -0.00237 0.00060 0.00126
Ce1 0.00094 -0.00301 -0.00003
Ce2 0.00130 0.00228 0.00076
Pb1 0.00590 -0.00296 0.00167
Pb2 0.00057 -0.00094 -0.00112
Pb3 0.00074 -0.00094 0.00154
Pb4 -0.00124 -0.00101 0.00057
Pb5 -0.00024 -0.00127 0.00206
Pb6 -0.00215 -0.00019 0.00032

Br39 moved by 0.00005 0.01500 -0.00002
Zn1 -0.00220 0.00116 -0.00236
Zn2 0.00192 -0.00038 -0.00089
Zn3 -0.00064 -0.00204 -0.00043
Zn4 0.00179 -0.00065 0.00186
Zn5 -0.00320 -0.00048 -0.00069
Zn6 -0.02209 0.03741 -0.00701
Br1 0.00023 -0.00016 0.00011
Br2 0.00006 0.00020 0.00068
Br3 0.00171 -0.00038 -0.00103
Br4 0.00034 -0.00036 -0.00071
Br5 0.00133 0.00159 0.00470
Br6 0.00163 0.00086 -0.00414
Br7 -0.00002 0.00112 -0.00016
Br8 -0.00083 0.00110 0.00122
Br9 -0.00052 0.00109 0.00158
Br10 -0.00068 0.00090 0.00087
Br11 0.00029 -0.00154 -0.00040
Br12 0.00310 -0.00231 -0.00055
Br13 -0.00088 -0.00186 0.00017
Br14 0.00058 0.00084 -0.00038
Br15 -0.00158 0.00027 0.00034
Br16 0.00027 0.00168 0.00086
Br17 -0.00246 0.00039 -0.00028
Br18 0.00077 0.00163 0.00042
Br19 -0.00084 0.00069 0.00085
Br20 -0.00101 0.00118 -0.00088
Br21 -0.00054 0.00030 0.00056
Br22 0.00063 0.00110 0.00293
Br23 0.00117 0.00160 0.00039
Br24 0.00083 0.00263 -0.00244
Br25 -0.00438 0.00156 -0.01067
Br26 0.00024 0.00242 -0.00063
Br27 -0.00318 0.00089 -0.00126
Br28 0.00141 0.00061 -0.00136
Br29 -0.00053 0.00038 -0.00012
Br30 0.00026 0.00126 0.00040
Br31 0.00180 0.00485 -0.00135
Br32 -0.00018 0.00069 -0.00087
Br33 0.00100 0.00122 -0.00076
Br34 -0.00051 0.00154 -0.00016
Br35 0.00177 0.00008 -0.00158
Br36 -0.00718 -0.00218 0.00495
Br37 -0.00356 0.01456 0.00468
Br38 0.00058 0.00083 -0.00027
Br39 0.02212 -0.07753 0.00627
Br40 -0.00083 -0.00111 -0.00024
Br41 -0.00028 0.00271 -0.00105
Br42 0.00123 -0.00113 0.00266
La1 0.00139 -0.00240 0.00125
La2 -0.00101 0.00113 0.00078
La3 0.00869 0.01306 -0.00029
La4 -0.00104 -0.00432 0.00148
Ce1 -0.00020 -0.00253 0.00073
Ce2 0.00077 0.00175 -0.00151
Pb1 0.00320 0.00010 0.00043
Pb2 0.00075 -0.00126 -0.00204
Pb3 0.00020 -0.00225 0.00319
Pb4 -0.00112 -0.00310 0.00062
Pb5 0.00172 0.00183 0.00246
Pb6 -0.00226 -0.00126 -0.00093

Br39 moved by -0.00005 -0.01500 0.00002
Zn1 -0.00139 -0.00270 0.00175
Zn2 0.00201 -0.00103 -0.00163
Zn3 -0.00038 -0.00139 -0.00131
Zn4 0.00176 0.00043 0.00105
Zn5 -0.00174 -0.00164 -0.00236
Zn6 0.02090 -0.03344 0.00698
Br1 0.00058 -0.00072 0.00013
Br2 0.00008 0.00017 -0.00018
Br3 0.00194 -0.00020 -0.00161
Br4 0.00037 -0.00012 -0.00104
Br5 0.00130 -0.00281 -0.00447
Br6 -0.00125 0.00137 0.00204
Br7 0.00029 0.00079 0.00015
Br8 -0.00084 0.00114 0.00166
Br9 -0.00040 0.00054 0.00163
Br10 -0.00065 0.00109 -0.00015
Br11 0.00031 -0.00159 0.00044
Br12 0.00319 -0.00277 -0.00057
Br13 -0.00061 -0.00021 0.00110
Br14 0.00157 -0.00099 0.00179
Br15 -0.00171 0.00084 -0.00009
Br16 0.00024 -0.00069 0.00019
Br17 -0.00219 -0.00042 -0.00033
Br18 -0.00078 -0.00128 -0.00252
Br19 -0.00125 0.00012 0.00036
Br20 -0.00101 0.00121 0.00048
Br21 -0.00113 0.00142 -0.00066
Br22 0.00064 0.00108 0.00323
Br23 0.00174 0.00190 -0.00049
Br24 0.00175 -0.00213 -0.00090
Br25 0.00428 -0.00531 0.01006
Br26 0.00351 -0.00486 -0.00024
Br27 -0.00335 0.00088 -0.00093
Br28 0.00118 0.00025 -0.00062
Br29 0.00035 -0.00164 0.00029
Br30 0.00011 0.00061 0.00018
Br31 -0.00389 -0.00475 -0.00097
Br32 -0.00022 -0.00024 -0.00054
Br33 0.00065 0.00071 -0.00109
Br34 -0.00082 0.00287 -0.00028
Br35 -0.00286 0.00007 0.00106
Br36 0.01098 0.00399 -0.00298
Br37 0.00219 -0.01401 -0.00303
Br38 0.00010 0.00054 0.00030
Br39 -0.02176 0.07834 -0.00681
Br40 -0.00096 -0.00072 -0.00008
Br41 0.00049 0.00271 -0.00082
Br42 -0.00054 0.00116 -0.00314
La1 0.00100 -0.00115 -0.00161
La2 -0.00117 0.00159 0.00128
La3 -0.00769 -0.01764 0.00019
La4 -0.00104 0.00579 -0.00053
Ce1 -0.00010 -0.00369 0.00065
Ce2 0.00093 0.00232 0.00137
Pb1 -0.00156 -0.00159 0.00060
Pb2 0.00010 -0.00024 0.00125
Pb3 0.00057 -0.00053 0.00099
Pb4 -0.00283 0.00126 0.00047
Pb5 0.00081 -0.00540 -0.00068
Pb6 -0.00178 0.00070 0.00095

Br39 moved by 0.00322 0.00563 0.01352
Zn1 -0.00098 -0.00051 -0.00067
Zn2 0.00211 -0.00043 -0.00170
Zn3 -0.00056 -0.00161 -0.00112
Zn4 0.00166 -0.00006 0.00129
Zn5 -0.00281 -0.00095 -0.00105
Zn6 0.00334 -0.00063 0.00070
Br1 0.00015 -0.00028 0.00015
Br2 0.00003 0.00012 0.00090
Br3 0.00172 -0.00024 -0.00125
Br4 0.00033 -0.00021 -0.00055
Br5 0.00120 0.00367 0.00717
Br6 -0.00124 -0.00064 0.00011
Br7 0.00021 0.00102 0.00000
Br8 -0.00084 0.00107 0.00156
Br9 -0.00051 0.00087 0.00158
Br10 -0.00042 0.00104 0.00037
Br11 0.00030 -0.00157 0.00019
Br12 0.00315 -0.00244 -0.00050
Br13 0.00259 -0.00107 0.00294
Br14 0.00106 -0.00006 0.00065
Br15 -0.00166 0.00064 0.00022
Br16 0.00024 0.00077 0.00049
Br17 -0.00233 -0.00005 -0.00018
Br18 0.00021 0.00068 -0.00079
Br19 -0.00102 0.00048 0.00074
Br20 -0.00105 0.00100 0.00013
Br21 -0.00268 0.00131 0.00426
Br22 0.00070 0.00107 0.00296
Br23 0.00132 0.00185 0.00060
Br24 0.00096 0.00132 -0.00217
Br25 0.00110 -0.00453 0.00316
Br26 0.00129 0.00064 -0.00036
Br27 -0.00325 0.00070 -0.00102
Br28 0.00123 0.00033 -0.00065
Br29 -0.00021 -0.00043 -0.00001
Br30 0.00024 0.00106 0.00021
Br31 0.00010 0.00206 -0.00148
Br32 -0.00020 0.00039 -0.00081
Br33 0.00094 0.00103 -0.00096
Br34 -0.00055 0.00206 -0.00043
Br35 0.00150 -0.00005 -0.00062
Br36 -0.00083 0.00010 -0.00033
Br37 -0.00228 0.00756 0.00188
Br38 0.00046 0.00088 0.00026
Br39 -0.01286 -0.01739 -0.02102
Br40 -0.00085 -0.00087 -0.00011
Br41 0.00022 0.00259 -0.00091
Br42 0.00243 0.00081 0.00216
La1 0.00114 -0.00187 -0.00033
La2 -0.00096 0.00120 0.00070
La3 0.00787 0.00601 0.00285
La4 -0.00087 -0.00082 0.00117
Ce1 0.00026 -0.00280 0.00047
Ce2 0.00052 0.00154 -0.00106
Pb1 -0.00011 0.00029 0.00032
Pb2 0.00057 -0.00100 -0.00083
Pb3 0.00051 -0.00103 0.00185
Pb4 -0.00179 -0.00158 0.00084
Pb5 0.00150 -0.00161 -0.00050
Pb6 -0.00228 -0.00144 -0.00151

Br39 moved by -0.00322 -0.00563 -0.01352
Zn1 -0.00261 -0.00103 0.00005
Zn2 0.00183 -0.00097 -0.00084
Zn3 -0.00047 -0.00181 -0.00062
Zn4 0.00189 -0.00016 0.00162
Zn5 -0.00214 -0.00118 -0.00201
Zn6 -0.00207 0.00195 -0.00008
Br1 0.00065 -0.00059 0.00009
Br2 0.00010 0.00024 -0.00039
Br3 0.00193 -0.00035 -0.00138
Br4 0.00037 -0.00028 -0.00120
Br5 0.00142 -0.00474 -0.00674
Br6 0.00161 0.00284 -0.00221
Br7 0.00005 0.00089 -0.00001
Br8 -0.00084 0.00116 0.00132
Br9 -0.00042 0.00076 0.00162
Br10 -0.00091 0.00095 0.00036
Br11 0.00030 -0.00156 -0.00015
Br12 0.00313 -0.00263 -0.00061
Br13 -0.00395 -0.00101 -0.00157
Br14 0.00107 -0.00008 0.00074
Br15 -0.00162 0.00048 0.00003
Br16 0.00027 0.00023 0.00058
Br17 -0.00232 0.00003 -0.00042
Br18 -0.00021 -0.00033 -0.00129
Br19 -0.00107 0.00034 0.00047
Br20 -0.00096 0.00139 -0.00054
Br21 0.00110 0.00039 -0.00456
Br22 0.00057 0.00112 0.00320
Br23 0.00158 0.00165 -0.00070
Br24 0.00163 -0.00082 -0.00117
Br25 -0.00115 0.00077 -0.00367
Br26 0.00251 -0.00315 -0.00052
Br27 -0.00329 0.00107 -0.00117
Br28 0.00135 0.00054 -0.00133
Br29 0.00002 -0.00084 0.00018
Br30 0.00013 0.00082 0.00036
Br31 -0.00226 -0.00206 -0.00085
Br32 -0.00020 0.00006 -0.00062
Br33 0.00071 0.00091 -0.00089
Br34 -0.00078 0.00235 -0.00001
Br35 -0.00254 0.00020 0.00008
Br36 0.00467 0.00173 0.00229
Br37 0.00087 -0.00667 -0.00007
Br38 0.00023 0.00050 -0.00024
Br39 0.01003 0.01993 0.01953
Br40 -0.00094 -0.00096 -0.00021
Br41 0.00000 0.00284 -0.00096
Br42 -0.00181 -0.00083 -0.00269
La1 0.00125 -0.00168 -0.00002
La2 -0.00122 0.00152 0.00136
La3 -0.00620 -0.00997 -0.00289
La4 -0.00120 0.00227 -0.00020
Ce1 -0.00058 -0.00343 0.00092
Ce2 0.00117 0.00254 0.00091
Pb1 0.00166 -0.00167 0.00069
Pb2 0.00028 -0.00049 0.00001
Pb3 0.00026 -0.00174 0.00234
Pb4 -0.00217 -0.00027 0.00025
Pb5 0.00103 -0.00197 0.00229
Pb6 -0.00176 0.00085 0.00151

Br40 moved by 0.01500 -0.00002 0.00002
Zn1 -0.00492 -0.00112 0.00256
Zn2 0.00764 -0.00626 -0.00349
Zn3 0.00060 -0.00198 0.00054
Zn4 0.00161 -0.00020 0.00144
Zn5 -0.00232 -0.00098 -0.00147
Zn6 0.00032 0.00081 0.00015
Br1 0.00908 -0.00173 0.00103
Br2 0.00137 0.00067 -0.00126
Br3 0.01319 -0.00295 -0.00564
Br4 0.00143 0.00008 0.00140
Br5 0.00674 0.00078 0.00181
Br6 0.00052 0.00077 -0.00135
Br7 0.00047 0.00096 0.00014
Br8 0.00152 0.00797 -0.00018
Br9 -0.00076 0.00200 0.00104
Br10 -0.00043 0.00093 0.00044
Br11 0.00038 -0.00146 0.00006
Br12 0.00330 -0.00242 -0.00064
Br13 -0.00201 -0.00114 0.00080
Br14 0.00099 -0.00015 0.00091
Br15 -0.00176 0.00045 -0.00078
Br16 0.00017 0.00038 0.00081
Br17 -0.00237 0.00002 -0.00054
Br18 0.00009 0.00040 -0.00156
Br19 -0.00098 -0.00149 0.00294
Br20 -0.00120 0.00141 -0.00039
Br21 -0.00101 0.00091 -0.00002
Br22 0.00067 0.00112 0.00310
Br23 0.00213 0.00144 -0.00125
Br24 0.00140 0.00022 -0.00167
Br25 -0.00001 -0.00190 -0.00031
Br26 0.00205 -0.00139 -0.00038
Br27 -0.00356 -0.00072 -0.00102
Br28 0.00166 0.00101 -0.00058
Br29 -0.00037 -0.00057 0.00007
Br30 0.00130 0.00233 -0.00285
Br31 -0.00120 0.00003 -0.00116
Br32 -0.00032 -0.00041 -0.00012
Br33 0.00075 0.00090 -0.00117
Br34 -0.00066 0.00214 -0.00011
Br35 -0.00052 0.00020 -0.00034
Br36 0.00231 0.00103 0.00099
Br37 -0.00074 0.00054 0.00096
Br38 -0.00125 0.00027 0.00021
Br39 -0.00124 0.00111 -0.00060
Br40 -0.04501 -0.00587 0.00470
Br41 0.00026 0.00266 -0.00094
Br42 0.00030 -0.00001 -0.00049
La1 0.00311 -0.00253 -0.00069
La2 0.01106 0.01016 0.00022
La3 0.00074 -0.00196 0.00016
La4 -0.00105 0.00074 -0.00010
Ce1 -0.00096 -0.00344 0.00018
Ce2 0.00056 0.00207 0.00142
Pb1 0.00081 -0.00081 0.00035
Pb2 0.00098 -0.00062 -0.00094
Pb3 -0.00050 -0.00125 0.00206
Pb4 -0.00257 -0.00196 0.00152
Pb5 0.00150 -0.00167 0.00101
Pb6 -0.00332 0.00048 -0.00098

Br40 moved by -0.01500 0.00002 -0.00002
Zn1 0.00135 -0.00039 -0.00318
Zn2 -0.00387 0.00488 0.00094
Zn3 -0.00164 -0.00146 -0.00224
Zn4 0.00195 -0.00003 0.00147
Zn5 -0.00263 -0.00115 -0.00159
Zn6 0.00068 0.00086 0.00040
Br1 -0.00835 0.00087 -0.00082
Br2 -0.00128 -0.00032 0.00180
Br3 -0.00919 0.00227 0.00290
Br4 -0.00070 -0.00056 -0.00311
Br5 -0.00422 -0.00203 -0.00171
Br6 -0.00014 0.00143 -0.00077
Br7 -0.00020 0.00096 -0.00015
Br8 -0.00315 -0.00574 0.00305
Br9 -0.00018 -0.00033 0.00215
Br10 -0.00088 0.00105 0.00030
Br11 0.00022 -0.00166 -0.00001
Br12 0.00298 -0.00266 -0.00046
Br13 0.00056 -0.00085 0.00067
Br14 0.00114 0.00002 0.00048
Br15 -0.00152 0.00066 0.00102
Br16 0.00035 0.00063 0.00026
Br17 -0.00227 -0.00005 -0.00007
Br18 -0.00009 -0.00005 -0.00052
Br19 -0.00113 0.00231 -0.00175
Br20 -0.00082 0.00100 -0.00003
Br21 -0.00062 0.00080 -0.00011
Br22 0.00060 0.00106 0.00307
Br23 0.00077 0.00205 0.00117
Br24 0.00118 0.00028 -0.00168
Br25 -0.00004 -0.00188 -0.00020
Br26 0.00175 -0.00113 -0.00050
Br27 -0.00297 0.00252 -0.00116
Br28 0.00093 -0.00013 -0.00138
Br29 0.00018 -0.00069 0.00009
Br30 -0.00093 -0.00044 0.00338
Br31 -0.00098 -0.00006 -0.00116
Br32 -0.00008 0.00087 -0.00132
Br33 0.00090 0.00104 -0.00068
Br34 -0.00066 0.00227 -0.00032
Br35 -0.00053 -0.00005 -0.00019
Br36 0.00146 0.00081 0.00099
Br37 -0.00068 0.00050 0.00086
Br38 0.00191 0.00113 -0.00017
Br39 -0.00128 0.00099 -0.00064
Br40 0.04286 0.00308 -0.00495
Br41 -0.00004 0.00277 -0.00093
Br42 0.00038 0.00001 0.00002
La1 -0.00073 -0.00107 0.00035
La2 -0.01257 -0.00672 0.00177
La3 0.00099 -0.00191 -0.00030
La4 -0.00104 0.00071 0.00108
Ce1 0.00059 -0.00279 0.00119
Ce2 0.00112 0.00204 -0.00159
Pb1 0.00077 -0.00064 0.00062
Pb2 -0.00012 -0.00085 0.00014
Pb3 0.00127 -0.00155 0.00212
Pb4 -0.00139 0.00010 -0.00041
Pb5 0.00103 -0.00190 0.00078
Pb6 -0.00099 -0.00085 0.00104

Br40 moved by 0.00005 0.01500 -0.00002
Zn1 -0.00177 -0.00061 -0.00059
Zn2 -0.00465 0.04016 0.01485
Zn3 -0.00003 -0.00280 0.00242
Zn4 0.00189 -0.00036 0.00171
Zn5 -0.00240 -0.00060 -0.00148
Zn6 0.00042 0.00143 0.00012
Br1 0.00124 0.00108 -0.00154
Br2 0.00038 -0.00096 0.00078
Br3 -0.00097 -0.00203 -0.00071
Br4 0.00117 -0.00046 0.00155
Br5 0.00177 -0.00142 -0.00007
Br6 0.00025 0.00121 -0.00104
Br7 0.00045 0.00220 -0.00013
Br8 0.00573 0.01402 -0.00171
Br9 -0.00114 0.00308 0.00109
Br10 -0.00096 0.00093 0.00119
Br11 0.00035 -0.00120 0.00013
Br12 0.00301 -0.00270 -0.00060
Br13 -0.00077 0.00528 0.01229
Br14 0.00121 0.00076 0.00053
Br15 -0.00171 0.00024 0.00092
Br16 0.00020 0.00032 0.00030
Br17 -0.00192 -0.00036 -0.00079
Br18 0.00013 0.00037 -0.00119
Br19 -0.00340 0.00269 -0.00476
Br20 -0.00131 0.00301 -0.00056
Br21 -0.00078 0.00085 0.00015
Br22 0.00061 0.00116 0.00315
Br23 0.00134 0.00183 0.00082
Br24 0.00134 0.00061 -0.00186
Br25 0.00001 -0.00174 0.00007
Br26 0.00202 -0.00143 -0.00051
Br27 -0.00333 0.00444 -0.00052
Br28 0.00171 0.00120 -0.00049
Br29 -0.00038 0.00003 -0.00008
Br30 0.00129 0.00194 -0.00324
Br31 -0.00103 -0.00020 -0.00126
Br32 -0.00068 0.00168 -0.00179
Br33 0.00066 0.00082 -0.00124
Br34 -0.00066 0.00205 0.00065
Br35 -0.00121 0.00035 -0.00023
Br36 0.00198 0.00078 0.00105
Br37 -0.00028 0.00079 0.00091
Br38 -0.00119 0.01491 0.00428
Br39 -0.00095 0.00086 -0.00055
Br40 -0.00600 -0.09143 -0.02598
Br41 0.00011 0.00295 -0.00092
Br42 0.00033 -0.00011 0.00022
La1 0.00182 -0.00828 0.00067
La2 0.00552 0.01341 0.00191
La3 0.00097 -0.00218 -0.00050
La4 -0.00116 0.00013 0.00165
Ce1 -0.00041 -0.00377 -0.00090
Ce2 0.00100 0.00285 -0.00053
Pb1 0.00071 -0.00407 -0.00176
Pb2 0.00060 0.00106 -0.00019
Pb3 0.00039 -0.00366 0.00212
Pb4 -0.00210 -0.00226 0.00199
Pb5 0.00143 -0.00251 -0.00042
Pb6 -0.00089 0.00367 0.00062

Br40 moved by -0.00005 -0.01500 0.00002
Zn1 -0.00183 -0.00094 -0.00006
Zn2 0.00904 -0.04522 -0.01925
Zn3 -0.00101 -0.00066 -0.00417
Zn4 0.00166 0.00013 0.00120
Zn5 -0.00255 -0.00153 -0.00158
Zn6 0.00058 0.00024 0.00042
Br1 -0.00037 -0.00195 0.00177
Br2 -0.00023 0.00132 -0.00029
Br3 0.00461 0.00145 -0.00192
Br4 -0.00046 -0.00004 -0.00329
Br5 0.00090 0.00020 0.00026
Br6 0.00014 0.00101 -0.00108
Br7 -0.00019 -0.00031 0.00012
Br8 -0.00760 -0.01208 0.00465
Br9 0.00022 -0.00145 0.00211
Br10 -0.00036 0.00106 -0.00046
Br11 0.00025 -0.00193 -0.00008
Br12 0.00327 -0.00237 -0.00051
Br13 -0.00067 -0.00738 -0.01107
Br14 0.00092 -0.00089 0.00085
Br15 -0.00157 0.00087 -0.00070
Br16 0.00031 0.00069 0.00077
Br17 -0.00273 0.00035 0.00019
Br18 -0.00013 -0.00002 -0.00090
Br19 0.00136 -0.00190 0.00606
Br20 -0.00071 -0.00061 0.00016
Br21 -0.00087 0.00087 -0.00029
Br22 0.00066 0.00103 0.00301
Br23 0.00157 0.00166 -0.00093
Br24 0.00124 -0.00010 -0.00149
Br25 -0.00006 -0.00205 -0.00057
Br26 0.00178 -0.00110 -0.00037
Br27 -0.00320 -0.00275 -0.00169
Br28 0.00088 -0.00033 -0.00149
Br29 0.00020 -0.00130 0.00024
Br30 -0.00091 -0.00008 0.00379
Br31 -0.00115 0.00017 -0.00106
Br32 0.00025 -0.00121 0.00035
Br33 0.00098 0.00111 -0.00061
Br34 -0.00067 0.00236 -0.00110
Br35 0.00017 -0.00020 -0.00031
Br36 0.00179 0.00107 0.00095
Br37 -0.00115 0.00025 0.00091
Br38 0.00185 -0.01305 -0.00407
Br39 -0.00158 0.00125 -0.00068
Br40 0.00346 0.09258 0.02737
Br41 0.00011 0.00248 -0.00095
Br42 0.00035 0.00011 -0.00070
La1 0.00057 0.00474 -0.00098
La2 -0.00712 -0.01020 0.00013
La3 0.00076 -0.00169 0.00037
La4 -0.00092 0.00133 -0.00067
Ce1 0.00006 -0.00244 0.00230
Ce2 0.00067 0.00122 0.00040
Pb1 0.00087 0.00266 0.00277
Pb2 0.00026 -0.00256 -0.00062
Pb3 0.00037 0.00089 0.00207
Pb4 -0.00186 0.00041 -0.00090
Pb5 0.00112 -0.00104 0.00221
Pb6 -0.00334 -0.00411 -0.00059

Br40 moved by 0.00322 0.00563 0.01352
Zn1 -0.00258 -0.00105 0.00032
Zn2 -0.00215 0.03388 0.01328
Zn3 0.00049 -0.00186 0.00086
Zn4 0.00176 -0.00008 0.00149
Zn5 -0.00252 -0.00070 -0.00184
Zn6 0.00044 0.00125 -0.00012
Br1 0.00171 0.00024 -0.00061
Br2 -0.00005 -0.00020 0.00056
Br3 0.00143 -0.00150 -0.00233
Br4 0.00149 0.00022 0.00116
Br5 0.00437 -0.00056 0.00082
Br6 0.00027 0.00120 -0.00126
Br7 0.00024 0.00155 -0.00010
Br8 0.00202 0.00735 -0.00094
Br9 -0.00084 0.00212 0.00101
Br10 -0.00090 0.00106 0.00126
Br11 0.00035 -0.00143 0.00001
Br12 0.00317 -0.00265 -0.00051
Br13 -0.00113 0.00758 0.01580
Br14 0.00114 0.00050 0.00027
Br15 -0.00235 0.00078 0.00261
Br16 0.00015 0.00031 0.00095
Br17 -0.00225 -0.00014 -0.00051
Br18 0.00004 0.00017 -0.00074
Br19 0.00000 -0.00225 0.00296
Br20 -0.00126 0.00210 -0.00041
Br21 -0.00073 0.00088 0.00012
Br22 0.00066 0.00107 0.00331
Br23 0.00155 0.00179 0.00023
Br24 0.00130 0.00041 -0.00183
Br25 0.00000 -0.00175 0.00016
Br26 0.00190 -0.00139 -0.00039
Br27 -0.00282 0.00173 -0.00084
Br28 0.00157 0.00087 -0.00077
Br29 -0.00013 -0.00003 0.00000
Br30 -0.00084 -0.00005 -0.00007
Br31 -0.00105 -0.00014 -0.00121
Br32 -0.00022 0.00039 -0.00117
Br33 0.00076 0.00091 -0.00095
Br34 -0.00064 0.00207 0.00078
Br35 -0.00124 0.00032 -0.00027
Br36 0.00207 0.00091 0.00107
Br37 -0.00030 0.00081 0.00114
Br38 -0.00079 0.01055 0.00237
Br39 -0.00098 0.00092 -0.00055
Br40 -0.00785 -0.05955 -0.03868
Br41 0.00013 0.00280 -0.00088
Br42 0.00028 -0.00008 0.00029
La1 0.00190 -0.00507 0.00111
La2 0.00080 0.00638 0.00343
La3 0.00102 -0.00212 -0.00046
La4 -0.00132 0.00042 0.00068
Ce1 -0.00060 -0.00374 -0.00077
Ce2 0.00133 0.00242 -0.00078
Pb1 0.00060 -0.00444 -0.00181
Pb2 0.00038 -0.00017 -0.00153
Pb3 0.00024 -0.00249 0.00242
Pb4 -0.00190 -0.00104 0.00094
Pb5 0.00148 -0.00231 -0.00022
Pb6 0.00040 0.00087 0.00113

Br40 moved by -0.00322 -0.00563 -0.01352
Zn1 -0.00101 -0.00048 -0.00097
Zn2 0.00642 -0.03738 -0.01620
Zn3 -0.00151 -0.00157 -0.00259
Zn4 0.00180 -0.00014 0.00143
Zn5 -0.00242 -0.00143 -0.00121
Zn6 0.00057 0.00041 0.00066
Br1 -0.00087 -0.00112 0.00086
Br2 0.00018 0.00057 -0.00008
Br3 0.00219 0.00092 -0.00029
Br4 -0.00074 -0.00068 -0.00288
Br5 -0.00181 -0.00069 -0.00067
Br6 0.00011 0.00102 -0.00086
Br7 0.00002 0.00035 0.00009
Br8 -0.00372 -0.00515 0.00386
Br9 -0.00008 -0.00049 0.00219
Br10 -0.00038 0.00092 -0.00055
Br11 0.00025 -0.00170 0.00002
Br12 0.00310 -0.00244 -0.00059
Br13 -0.00029 -0.00984 -0.01485
Br14 0.00099 -0.00064 0.00112
Br15 -0.00096 0.00035 -0.00228
Br16 0.00036 0.00070 0.00012
Br17 -0.00239 0.00012 -0.00009
Br18 -0.00003 0.00018 -0.00134
Br19 -0.00207 0.00303 -0.00173
Br20 -0.00076 0.00030 0.00000
Br21 -0.00090 0.00083 -0.00026
Br22 0.00060 0.00111 0.00285
Br23 0.00137 0.00169 -0.00035
Br24 0.00128 0.00009 -0.00151
Br25 -0.00005 -0.00203 -0.00067
Br26 0.00190 -0.00113 -0.00049
Br27 -0.00373 0.00006 -0.00136
Br28 0.00101 0.00000 -0.00121
Br29 -0.00006 -0.00124 0.00017
Br30 0.00123 0.00194 0.00063
Br31 -0.00113 0.00011 -0.00111
Br32 -0.00018 0.00005 -0.00024
Br33 0.00089 0.00103 -0.00089
Br34 -0.00068 0.00235 -0.00122
Br35 0.00021 -0.00017 -0.00026
Br36 0.00169 0.00093 0.00093
Br37 -0.00113 0.00023 0.00068
Br38 0.00145 -0.00892 -0.00232
Br39 -0.00154 0.00118 -0.00068
Br40 0.00573 0.05972 0.03892
Br41 0.00010 0.00263 -0.00100
Br42 0.00040 0.00008 -0.00077
La1 0.00049 0.00151 -0.00143
La2 -0.00295 -0.00362 -0.00139
La3 0.00071 -0.00176 0.00032
La4 -0.00075 0.00104 0.00028
Ce1 0.00020 -0.00248 0.00218
Ce2 0.00036 0.00170 0.00065
Pb1 0.00099 0.00307 0.00282
Pb2 0.00047 -0.00131 0.00072
Pb3 0.00053 -0.00028 0.00176
Pb4 -0.00206 -0.00080 0.00014
Pb5 0.00105 -0.00125 0.00201
Pb6 -0.00444 -0.00143 -0.00107

Br41 moved by 0.01500 -0.00002 0.00002
Zn1 -0.00170 -0.00065 -0.00059
Zn2 0.00175 -0.00074 -0.00110
Zn3 -0.00154 -0.00201 -0.00030
Zn4 0.02858 -0.03204 0.00769
Zn5 -0.00043 -0.00076 0.00171
Zn6 0.00072 0.00109 -0.00121
Br1 0.00007 -0.00035 0.00017
Br2 0.00001 -0.00020 -0.00010
Br3 0.00176 -0.00033 -0.00117
Br4 0.00086 0.00080 0.00015
Br5 0.00122 -0.00073 -0.00001
Br6 0.00013 0.00096 -0.00061
Br7 0.00018 0.00102 -0.00260
Br8 -0.00068 0.00117 0.00126
Br9 -0.00029 0.00074 0.00181
Br10 -0.00128 0.00215 -0.00021
Br11 0.00104 -0.00408 0.00419
Br12 0.00283 -0.00259 0.00008
Br13 -0.00069 -0.00104 0.00051
Br14 0.00118 0.00009 0.00033
Br15 -0.00117 0.00020 0.00019
Br16 0.00043 0.00021 0.00021
Br17 -0.00103 0.00284 -0.00043
Br18 -0.00003 0.00004 -0.00076
Br19 -0.00059 0.00053 0.00067
Br20 -0.00039 0.00132 -0.00064
Br21 0.00479 0.00045 0.00016
Br22 0.02088 -0.00144 -0.00500
Br23 0.00018 -0.00209 -0.00075
Br24 0.00127 0.00027 -0.00152
Br25 0.00456 -0.00154 0.00394
Br26 0.00192 -0.00095 -0.00026
Br27 -0.00304 0.00097 -0.00116
Br28 0.00282 0.00096 0.00192
Br29 -0.00017 -0.00054 0.00002
Br30 0.00015 0.00088 0.00050
Br31 -0.00077 -0.00030 -0.00175
Br32 -0.00016 0.00016 -0.00107
Br33 0.00001 0.00070 -0.00130
Br34 -0.00017 0.00352 -0.00271
Br35 -0.00073 0.00007 -0.00022
Br36 0.00189 0.00089 0.00122
Br37 -0.00056 0.00038 0.00083
Br38 0.00084 0.00058 -0.00044
Br39 -0.00104 0.00066 -0.00039
Br40 -0.00074 -0.00092 -0.00018
Br41 -0.07704 0.02493 -0.00363
Br42 0.00051 -0.00069 0.00063
La1 0.00009 -0.00188 0.00057
La2 -0.00155 0.00110 0.00021
La3 0.00069 -0.00167 -0.00101
La4 -0.00130 0.00098 0.00098
Ce1 0.01947 0.00894 -0.00025
Ce2 0.00217 0.00228 -0.00086
Pb1 0.00043 -0.00117 0.00105
Pb2 -0.00033 -0.00063 -0.00042
Pb3 0.00190 -0.00195 0.00090
Pb4 -0.00184 -0.00099 0.00026
Pb5 -0.00391 0.00046 -0.00027
Pb6 -0.00216 -0.00007 0.00075

Br41 moved by -0.01500 0.00002 -0.00002
Zn1 -0.00189 -0.00089 -0.00006
Zn2 0.00219 -0.00067 -0.00144
Zn3 0.00051 -0.00144 -0.00143
Zn4 -0.02581 0.03357 -0.00518
Zn5 -0.00456 -0.00137 -0.00473
Zn6 0.00030 0.00058 0.00171
Br1 0.00073 -0.00052 0.00007
Br2 0.00011 0.00056 0.00060
Br3 0.00189 -0.00026 -0.00146
Br4 -0.00018 -0.00129 -0.00190
Br5 0.00142 -0.00051 0.00020
Br6 0.00026 0.00126 -0.00150
Br7 0.00005 0.00089 0.00259
Br8 -0.00099 0.00107 0.00162
Br9 -0.00062 0.00089 0.00138
Br10 -0.00002 -0.00019 0.00094
Br11 -0.00040 0.00095 -0.00408
Br12 0.00347 -0.00256 -0.00119
Br13 -0.00076 -0.00104 0.00080
Br14 0.00096 -0.00022 0.00106
Br15 -0.00211 0.00089 0.00005
Br16 0.00008 0.00080 0.00086
Br17 -0.00362 -0.00281 -0.00017
Br18 0.00003 0.00030 -0.00133
Br19 -0.00149 0.00029 0.00054
Br20 -0.00160 0.00108 0.00020
Br21 -0.00634 0.00126 -0.00027
Br22 -0.02015 0.00377 0.01135
Br23 0.00265 0.00561 0.00063
Br24 0.00130 0.00023 -0.00182
Br25 -0.00447 -0.00223 -0.00430
Br26 0.00188 -0.00157 -0.00061
Br27 -0.00349 0.00080 -0.00103
Br28 -0.00027 -0.00010 -0.00394
Br29 -0.00001 -0.00073 0.00014
Br30 0.00022 0.00100 0.00007
Br31 -0.00140 0.00028 -0.00057
Br32 -0.00025 0.00030 -0.00035
Br33 0.00164 0.00120 -0.00061
Br34 -0.00114 0.00089 0.00227
Br35 -0.00031 0.00007 -0.00031
Br36 0.00188 0.00095 0.00078
Br37 -0.00087 0.00065 0.00099
Br38 -0.00016 0.00079 0.00045
Br39 -0.00149 0.00143 -0.00084
Br40 -0.00105 -0.00091 -0.00014
Br41 0.07910 -0.02041 0.00180
Br42 0.00017 0.00067 -0.00109
La1 0.00230 -0.00167 -0.00089
La2 -0.00063 0.00162 0.00187
La3 0.00105 -0.00220 0.00085
La4 -0.00078 0.00047 -0.00001
Ce1 -0.02046 -0.01610 0.00172
Ce2 -0.00044 0.00182 0.00073
Pb1 0.00114 -0.00024 -0.00004
Pb2 0.00115 -0.00084 -0.00040
Pb3 -0.00113 -0.00086 0.00325
Pb4 -0.00211 -0.00084 0.00085
Pb5 0.00640 -0.00400 0.00205
Pb6 -0.00187 -0.00049 -0.00073

Br41 moved by 0.00005 0.01500 -0.00002
Zn1 -0.00193 -0.00109 0.00012
Zn2 0.00199 -0.00124 -0.00087
Zn3 -0.00124 -0.00115 -0.00004
Zn4 -0.02055 0.03689 -0.00571
Zn5 -0.00288 0.00088 -0.00356
Zn6 0.00046 0.00116 0.00064
Br1 0.00048 -0.00073 0.00033
Br2 0.00008 0.00138 0.00060
Br3 0.00169 0.00011 -0.00130
Br4 0.00110 0.00116 0.00054
Br5 0.00152 -0.00033 0.00033
Br6 0.00019 0.00110 -0.00174
Br7 0.00042 0.00037 0.00069
Br8 -0.00084 0.00112 0.00129
Br9 -0.00075 0.00066 0.00204
Br10 -0.00105 0.00321 -0.00034
Br11 -0.00404 0.00191 -0.01038
Br12 0.00149 0.00096 -0.00076
Br13 -0.00074 -0.00101 0.00023
Br14 0.00119 0.00011 0.00032
Br15 -0.00208 0.00155 -0.00009
Br16 0.00033 0.00082 0.00064
Br17 0.00043 0.00466 -0.00049
Br18 0.00003 0.00063 -0.00122
Br19 -0.00087 0.00066 0.00077
Br20 -0.00085 0.00053 -0.00015
Br21 0.00137 0.00081 -0.00137
Br22 -0.00868 -0.00199 0.00709
Br23 -0.00145 0.01643 0.00378
Br24 0.00153 0.00040 -0.00195
Br25 -0.00014 -0.00271 -0.00070
Br26 0.00196 -0.00146 -0.00052
Br27 -0.00366 0.00089 -0.00121
Br28 0.00222 -0.00061 0.00181
Br29 -0.00027 -0.00035 0.00008
Br30 0.00017 0.00095 0.00072
Br31 -0.00120 -0.00010 -0.00087
Br32 -0.00022 0.00011 -0.00054
Br33 0.00085 0.00322 0.00377
Br34 0.00092 0.00207 -0.00347
Br35 -0.00068 0.00024 -0.00042
Br36 0.00189 0.00090 0.00078
Br37 -0.00077 0.00079 0.00089
Br38 0.00033 0.00059 0.00054
Br39 -0.00117 0.00106 -0.00078
Br40 -0.00094 -0.00069 -0.00015
Br41 0.02384 -0.07664 0.00563
Br42 -0.00013 0.00089 -0.00132
La1 0.00115 -0.00117 -0.00014
La2 -0.00116 0.00106 -0.00039
La3 0.00106 -0.00256 0.00135
La4 -0.00096 0.00050 0.00024
Ce1 0.00721 0.01188 0.00055
Ce2 0.00087 -0.00288 0.00099
Pb1 0.00061 -0.00159 0.00161
Pb2 0.00128 -0.00290 -0.00034
Pb3 0.00079 0.00220 0.00367
Pb4 -0.00223 -0.00192 -0.00040
Pb5 0.00372 -0.00094 0.00082
Pb6 -0.00170 -0.00078 -0.00163

Br41 moved by -0.00005 -0.01500 0.00002
Zn1 -0.00166 -0.00044 -0.00076
Zn2 0.00195 -0.00016 -0.00167
Zn3 0.00021 -0.00226 -0.00169
Zn4 0.02192 -0.03477 0.00806
Zn5 -0.00207 -0.00301 0.00053
Zn6 0.00054 0.00050 -0.00007
Br1 0.00033 -0.00015 -0.00009
Br2 0.00005 -0.00103 -0.00012
Br3 0.00196 -0.00070 -0.00133
Br4 -0.00039 -0.00165 -0.00230
Br5 0.00111 -0.00090 -0.00015
Br6 0.00019 0.00111 -0.00038
Br7 -0.00017 0.00154 -0.00066
Br8 -0.00083 0.00111 0.00160
Br9 -0.00018 0.00097 0.00116
Br10 -0.00025 -0.00123 0.00107
Br11 0.00459 -0.00501 0.01031
Br12 0.00474 -0.00596 -0.00033
Br13 -0.00072 -0.00107 0.00109
Br14 0.00094 -0.00025 0.00108
Br15 -0.00121 -0.00044 0.00033
Br16 0.00018 0.00018 0.00043
Br17 -0.00499 -0.00456 -0.00012
Br18 -0.00002 -0.00029 -0.00086
Br19 -0.00122 0.00016 0.00044
Br20 -0.00117 0.00186 -0.00025
Br21 -0.00306 0.00091 0.00124
Br22 0.00998 0.00414 -0.00095
Br23 0.00442 -0.01345 -0.00406
Br24 0.00105 0.00010 -0.00138
Br25 0.00005 -0.00107 0.00015
Br26 0.00184 -0.00107 -0.00037
Br27 -0.00287 0.00087 -0.00098
Br28 0.00037 0.00150 -0.00379
Br29 0.00008 -0.00092 0.00009
Br30 0.00020 0.00093 -0.00015
Br31 -0.00097 0.00007 -0.00145
Br32 -0.00019 0.00035 -0.00088
Br33 0.00079 -0.00127 -0.00556
Br34 -0.00224 0.00237 0.00304
Br35 -0.00037 -0.00009 -0.00012
Br36 0.00188 0.00094 0.00122
Br37 -0.00066 0.00024 0.00094
Br38 0.00035 0.00079 -0.00052
Br39 -0.00136 0.00105 -0.00045
Br40 -0.00084 -0.00114 -0.00016
Br41 -0.02073 0.08080 -0.00681
Br42 0.00083 -0.00091 0.00086
La1 0.00125 -0.00238 -0.00022
La2 -0.00101 0.00164 0.00246
La3 0.00067 -0.00131 -0.00150
La4 -0.00112 0.00096 0.00073
Ce1 -0.00832 -0.01883 0.00088
Ce2 0.00081 0.00699 -0.00115
Pb1 0.00098 0.00018 -0.00060
Pb2 -0.00041 0.00142 -0.00048
Pb3 -0.00004 -0.00497 0.00051
Pb4 -0.00173 0.00007 0.00149
Pb5 -0.00112 -0.00270 0.00099
Pb6 -0.00234 0.00021 0.00168

Br41 moved by 0.00322 0.00563 0.01352
Zn1 -0.00184 -0.00067 -0.00057
Zn2 0.00186 -0.00066 -0.00144
Zn3 -0.00085 -0.00161 -0.00039
Zn4 0.00436 -0.00118 0.00181
Zn5 -0.00166 -0.00080 -0.00184
Zn6 0.00064 0.00111 -0.00016
Br1 0.00039 -0.00036 0.00022
Br2 0.00004 0.00046 0.00021
Br3 0.00182 -0.00034 -0.00120
Br4 0.00059 0.00025 -0.00063
Br5 0.00135 -0.00055 0.00022
Br6 0.00015 0.00092 -0.00073
Br7 -0.00180 0.00143 0.00457
Br8 -0.00077 0.00109 0.00132
Br9 -0.00059 0.00092 0.00227
Br10 -0.00097 0.00198 -0.00008
Br11 0.00141 -0.00421 0.00344
Br12 0.00252 -0.00070 -0.00047
Br13 -0.00072 -0.00104 0.00084
Br14 0.00100 -0.00018 0.00105
Br15 -0.00176 0.00076 0.00001
Br16 0.00031 0.00062 0.00046
Br17 -0.00120 0.00197 -0.00060
Br18 0.00001 0.00034 -0.00115
Br19 -0.00093 0.00047 0.00057
Br20 -0.00089 0.00105 -0.00042
Br21 0.00121 0.00070 -0.00043
Br22 -0.00215 0.00029 0.00172
Br23 -0.00014 0.00909 0.00090
Br24 0.00142 0.00045 -0.00143
Br25 0.00318 -0.00191 0.00196
Br26 0.00195 -0.00121 -0.00039
Br27 -0.00316 0.00075 -0.00106
Br28 0.00350 0.00129 0.00152
Br29 -0.00035 -0.00049 0.00011
Br30 0.00015 0.00088 0.00094
Br31 -0.00120 0.00005 -0.00110
Br32 -0.00022 0.00026 -0.00039
Br33 0.00072 0.00535 0.00627
Br34 -0.00216 0.00039 0.00114
Br35 -0.00043 0.00014 -0.00026
Br36 0.00188 0.00088 0.00112
Br37 -0.00076 0.00057 0.00089
Br38 0.00059 0.00074 0.00001
Br39 -0.00125 0.00087 -0.00055
Br40 -0.00088 -0.00082 -0.00010
Br41 -0.01072 -0.01622 -0.02196
Br42 0.00034 0.00001 -0.00029
La1 0.00163 -0.00145 -0.00042
La2 -0.00141 0.00084 0.00004
La3 0.00081 -0.00203 -0.00021
La4 -0.00091 0.00057 0.00015
Ce1 0.00656 0.00473 0.00369
Ce2 0.00101 0.00056 0.00063
Pb1 0.00093 -0.00034 0.00025
Pb2 0.00061 -0.00140 -0.00011
Pb3 0.00059 -0.00121 0.00070
Pb4 -0.00225 -0.00209 -0.00098
Pb5 0.00038 -0.00079 0.00071
Pb6 -0.00187 -0.00053 -0.00040

Br41 moved by -0.00322 -0.00563 -0.01352
Zn1 -0.00175 -0.00087 -0.00007
Zn2 0.00208 -0.00075 -0.00110
Zn3 -0.00017 -0.00182 -0.00134
Zn4 -0.00055 0.00060 0.00117
Zn5 -0.00329 -0.00133 -0.00120
Zn6 0.00037 0.00056 0.00071
Br1 0.00042 -0.00052 0.00002
Br2 0.00009 -0.00009 0.00029
Br3 0.00183 -0.00025 -0.00143
Br4 0.00011 -0.00072 -0.00111
Br5 0.00129 -0.00069 -0.00004
Br6 0.00024 0.00130 -0.00139
Br7 0.00214 0.00046 -0.00474
Br8 -0.00090 0.00114 0.00156
Br9 -0.00034 0.00071 0.00094
Br10 -0.00034 0.00001 0.00079
Br11 -0.00081 0.00110 -0.00339
Br12 0.00376 -0.00438 -0.00063
Br13 -0.00073 -0.00104 0.00048
Br14 0.00113 0.00004 0.00034
Br15 -0.00153 0.00035 0.00023
Br16 0.00020 0.00038 0.00061
Br17 -0.00344 -0.00198 -0.00002
Br18 -0.00001 0.00001 -0.00094
Br19 -0.00115 0.00035 0.00064
Br20 -0.00113 0.00134 0.00002
Br21 -0.00285 0.00102 0.00029
Br22 0.00349 0.00188 0.00441
Br23 0.00306 -0.00574 -0.00101
Br24 0.00117 0.00006 -0.00192
Br25 -0.00314 -0.00187 -0.00242
Br26 0.00185 -0.00131 -0.00049
Br27 -0.00337 0.00101 -0.00112
Br28 -0.00098 -0.00046 -0.00356
Br29 0.00016 -0.00078 0.00005
Br30 0.00022 0.00100 -0.00037
Br31 -0.00098 -0.00008 -0.00123
Br32 -0.00018 0.00019 -0.00104
Br33 0.00091 -0.00324 -0.00786
Br34 0.00082 0.00400 -0.00158
Br35 -0.00061 0.00001 -0.00028
Br36 0.00188 0.00097 0.00087
Br37 -0.00067 0.00047 0.00093
Br38 0.00009 0.00063 0.00001
Br39 -0.00128 0.00123 -0.00069
Br40 -0.00091 -0.00101 -0.00021
Br41 0.01065 0.02211 0.01984
Br42 0.00034 0.00000 -0.00019
La1 0.00077 -0.00210 0.00007
La2 -0.00077 0.00188 0.00202
La3 0.00093 -0.00184 0.00008
La4 -0.00117 0.00088 0.00082
Ce1 -0.00697 -0.01105 -0.00216
Ce2 0.00069 0.00352 -0.00077
Pb1 0.00066 -0.00106 0.00077
Pb2 0.00024 -0.00009 -0.00071
Pb3 0.00016 -0.00158 0.00347
Pb4 -0.00171 0.00022 0.00205
Pb5 0.00212 -0.00276 0.00109
Pb6 -0.00216 -0.00003 0.00042

Br42 moved by 0.01500 -0.00002 0.00002
Zn1 -0.00166 -0.00118 -0.00023
Zn2 0.00192 -0.00081 -0.00114
Zn3 0.00000 -0.00278 -0.00118
Zn4 0.00152 -0.00019 0.00122
Zn5 -0.00263 -0.00008 -0.00160
Zn6 0.00117 0.00025 -0.00021
Br1 0.00051 -0.00049 0.00023
Br2 -0.00003 0.00013 0.00110
Br3 0.00182 -0.00025 -0.00131
Br4 0.00059 -0.00025 -0.00065
Br5 0.00141 -0.00038 0.00034
Br6 0.00028 0.00147 -0.00008
Br7 -0.00012 0.00088 0.00003
Br8 -0.00092 0.00132 0.00128
Br9 -0.00030 0.00079 0.00145
Br10 0.00793 0.00441 0.00168
Br11 0.00035 -0.00153 0.00039
Br12 0.00348 -0.00214 -0.00050
Br13 -0.00066 -0.00111 0.00050
Br14 0.00122 0.00006 0.00046
Br15 -0.00077 -0.00209 -0.00251
Br16 0.00030 0.00064 0.00023
Br17 -0.00288 0.00064 -0.00001
Br18 -0.00137 0.00155 -0.00222
Br19 -0.00076 0.00085 0.00094
Br20 -0.00053 0.00390 -0.00191
Br21 0.00118 0.00092 -0.00047
Br22 0.00073 0.00108 0.00323
Br23 0.00218 0.00170 0.00576
Br24 0.00142 -0.00061 -0.00137
Br25 0.00041 -0.00011 -0.00035
Br26 0.00182 -0.00112 -0.00040
Br27 -0.00316 0.00100 -0.00123
Br28 0.00144 0.00032 -0.00071
Br29 0.00015 -0.00062 0.00001
Br30 0.00023 0.00102 0.00015
Br31 -0.00078 -0.00030 -0.00138
Br32 -0.00031 0.00007 -0.00070
Br33 0.00076 0.00085 -0.00104
Br34 0.00290 -0.00007 -0.00126
Br35 -0.00095 0.00035 -0.00097
Br36 0.00133 0.00097 0.00077
Br37 0.00049 -0.00052 0.00131
Br38 0.00098 0.00032 -0.00125
Br39 0.00021 0.00195 0.00104
Br40 -0.00093 -0.00092 -0.00021
Br41 0.00028 0.00224 -0.00078
Br42 -0.03166 -0.00286 -0.00252
La1 0.00139 -0.00178 0.00085
La2 -0.00164 0.00160 0.00107
La3 0.00832 -0.00651 0.01451
La4 -0.00133 0.00135 0.00056
Ce1 -0.00318 -0.00204 -0.00057
Ce2 0.00215 -0.00215 -0.00337
Pb1 -0.00055 -0.00092 0.00154
Pb2 -0.00097 -0.00120 -0.00064
Pb3 0.00053 -0.00130 0.00180
Pb4 -0.00204 -0.00111 0.00108
Pb5 0.01014 0.00511 -0.00973
Pb6 -0.00140 -0.00032 -0.00104

Br42 moved by -0.01500 0.00002 -0.00002
Zn1 -0.00192 -0.00035 -0.00040
Zn2 0.00201 -0.00059 -0.00140
Zn3 -0.00103 -0.00064 -0.00055
Zn4 0.00204 -0.00004 0.00169
Zn5 -0.00233 -0.00207 -0.00146
Zn6 -0.00016 0.00142 0.00076
Br1 0.00030 -0.00039 0.00001
Br2 0.00017 0.00023 -0.00060
Br3 0.00183 -0.00034 -0.00133
Br4 0.00012 -0.00023 -0.00110
Br5 0.00123 -0.00086 -0.00016
Br6 0.00011 0.00074 -0.00206
Br7 0.00038 0.00102 -0.00004
Br8 -0.00075 0.00092 0.00160
Br9 -0.00062 0.00084 0.00174
Br10 -0.00953 -0.00258 -0.00101
Br11 0.00025 -0.00161 -0.00036
Br12 0.00281 -0.00293 -0.00062
Br13 -0.00079 -0.00098 0.00082
Br14 0.00091 -0.00020 0.00093
Br15 -0.00253 0.00318 0.00273
Br16 0.00021 0.00037 0.00084
Br17 -0.00177 -0.00066 -0.00059
Br18 0.00138 -0.00113 0.00011
Br19 -0.00133 -0.00003 0.00027
Br20 -0.00148 -0.00151 0.00150
Br21 -0.00279 0.00081 0.00031
Br22 0.00054 0.00111 0.00293
Br23 0.00074 0.00178 -0.00591
Br24 0.00116 0.00113 -0.00198
Br25 -0.00047 -0.00365 -0.00016
Br26 0.00197 -0.00141 -0.00048
Br27 -0.00338 0.00076 -0.00096
Br28 0.00114 0.00055 -0.00128
Br29 -0.00033 -0.00065 0.00016
Br30 0.00015 0.00086 0.00041
Br31 -0.00141 0.00028 -0.00093
Br32 -0.00010 0.00038 -0.00072
Br33 0.00089 0.00109 -0.00080
Br34 -0.00436 0.00457 0.00086
Br35 -0.00008 -0.00021 0.00045
Br36 0.00244 0.00086 0.00120
Br37 -0.00190 0.00154 0.00054
Br38 -0.00030 0.00105 0.00127
Br39 -0.00270 0.00017 -0.00223
Br40 -0.00085 -0.00091 -0.00010
Br41 -0.00006 0.00320 -0.00110
Br42 0.03272 0.00265 0.00239
La1 0.00100 -0.00176 -0.00119
La2 -0.00053 0.00112 0.00099
La3 -0.00676 0.00262 -0.01455
La4 -0.00074 0.00010 0.00040
Ce1 0.00288 -0.00419 0.00199
Ce2 -0.00051 0.00621 0.00321
Pb1 0.00213 -0.00048 -0.00053
Pb2 0.00185 -0.00028 -0.00017
Pb3 0.00023 -0.00147 0.00240
Pb4 -0.00193 -0.00076 0.00002
Pb5 -0.00751 -0.00844 0.01117
Pb6 -0.00264 -0.00024 0.00107

Br42 moved by 0.00005 0.01500 -0.00002
Zn1 -0.00241 0.00005 -0.00118
Zn2 0.00190 -0.00079 -0.00106
Zn3 0.00018 -0.00348 -0.00118
Zn4 0.00206 -0.00130 0.00147
Zn5 -0.00283 -0.00157 -0.00182
Zn6 -0.00008 0.00020 -0.00224
Br1 0.00043 -0.00038 0.00000
Br2 0.00007 -0.00020 0.00154
Br3 0.00182 -0.00035 -0.00112
Br4 0.00032 -0.00048 -0.00079
Br5 0.00131 -0.00074 0.00012
Br6 0.00026 0.00020 -0.00328
Br7 -0.00023 0.00102 -0.00019
Br8 -0.00098 0.00140 0.00112
Br9 -0.00019 0.00082 0.00115
Br10 0.00327 0.00128 0.00107
Br11 0.00025 -0.00141 -0.00029
Br12 0.00366 -0.00180 -0.00054
Br13 -0.00064 -0.00122 0.00042
Br14 0.00095 0.00003 0.00022
Br15 -0.00475 0.00194 0.00363
Br16 0.00029 0.00090 0.00062
Br17 -0.00305 0.00099 0.00013
Br18 0.00113 0.01322 -0.00596
Br19 -0.00078 0.00116 0.00103
Br20 -0.00061 0.00481 -0.00254
Br21 0.00141 0.00006 0.00061
Br22 0.00064 0.00131 0.00321
Br23 0.00138 0.00004 -0.00056
Br24 0.00119 0.00113 -0.00215
Br25 0.00277 0.00337 -0.00007
Br26 0.00182 -0.00043 -0.00012
Br27 -0.00311 0.00106 -0.00133
Br28 0.00143 0.00053 -0.00134
Br29 0.00005 -0.00054 0.00003
Br30 0.00041 0.00154 -0.00047
Br31 -0.00117 0.00029 -0.00101
Br32 -0.00040 0.00024 -0.00113
Br33 0.00121 0.00129 -0.00070
Br34 -0.00257 0.00294 0.00067
Br35 0.00106 0.00023 -0.00093
Br36 0.00240 0.00136 0.00466
Br37 -0.00208 0.00136 0.00096
Br38 0.00135 0.00016 -0.00219
Br39 -0.00081 -0.00011 0.00066
Br40 -0.00090 -0.00103 -0.00019
Br41 -0.00056 0.00363 -0.00115
Br42 -0.00271 -0.03557 0.02244
La1 0.00138 -0.00210 0.00184
La2 -0.00165 0.00179 0.00174
La3 -0.00301 0.00718 -0.01201
La4 -0.00069 -0.00045 0.00087
Ce1 -0.00018 -0.00243 0.00108
Ce2 -0.00055 0.00168 -0.00444
Pb1 0.00007 0.00042 0.00048
Pb2 0.00072 -0.00122 -0.00098
Pb3 0.00032 -0.00180 0.00303
Pb4 -0.00308 -0.00283 0.00214
Pb5 0.00425 0.00218 -0.00418
Pb6 -0.00173 0.00038 0.00013

Br42 moved by -0.00005 -0.01500 0.00002
Zn1 -0.00118 -0.00158 0.00055
Zn2 0.00203 -0.00062 -0.00147
Zn3 -0.00121 0.00005 -0.00055
Zn4 0.00150 0.00107 0.00145
Zn5 -0.00212 -0.00055 -0.00124
Zn6 0.00109 0.00149 0.00276
Br1 0.00037 -0.00050 0.00024
Br2 0.00007 0.00058 -0.00106
Br3 0.00184 -0.00024 -0.00151
Br4 0.00038 0.00000 -0.00096
Br5 0.00132 -0.00050 0.00005
Br6 0.00012 0.00202 0.00116
Br7 0.00049 0.00089 0.00018
Br8 -0.00069 0.00083 0.00176
Br9 -0.00074 0.00081 0.00205
Br10 -0.00462 0.00072 -0.00035
Br11 0.00035 -0.00173 0.00033
Br12 0.00261 -0.00328 -0.00057
Br13 -0.00081 -0.00087 0.00089
Br14 0.00119 -0.00016 0.00116
Br15 0.00149 -0.00082 -0.00341
Br16 0.00022 0.00011 0.00045
Br17 -0.00159 -0.00102 -0.00073
Br18 -0.00116 -0.01328 0.00404
Br19 -0.00131 -0.00034 0.00018
Br20 -0.00141 -0.00241 0.00212
Br21 -0.00305 0.00165 -0.00074
Br22 0.00062 0.00087 0.00295
Br23 0.00154 0.00345 0.00051
Br24 0.00139 -0.00059 -0.00121
Br25 -0.00272 -0.00697 -0.00045
Br26 0.00198 -0.00210 -0.00075
Br27 -0.00343 0.00070 -0.00087
Br28 0.00116 0.00034 -0.00065
Br29 -0.00024 -0.00073 0.00013
Br30 -0.00004 0.00033 0.00104
Br31 -0.00101 -0.00031 -0.00130
Br32 0.00000 0.00022 -0.00030
Br33 0.00044 0.00065 -0.00115
Br34 0.00122 0.00147 -0.00111
Br35 -0.00209 -0.00008 0.00039
Br36 0.00136 0.00049 -0.00262
Br37 0.00065 -0.00032 0.00087
Br38 -0.00066 0.00121 0.00220
Br39 -0.00172 0.00219 -0.00190
Br40 -0.00088 -0.00080 -0.00012
Br41 0.00077 0.00182 -0.00074
Br42 0.00319 0.03592 -0.02291
La1 0.00102 -0.00145 -0.00218
La2 -0.00053 0.00093 0.00032
La3 0.00481 -0.01103 0.01209
La4 -0.00138 0.00189 0.00010
Ce1 -0.00012 -0.00379 0.00031
Ce2 0.00215 0.00214 0.00415
Pb1 0.00151 -0.00183 0.00053
Pb2 0.00014 -0.00028 0.00017
Pb3 0.00045 -0.00098 0.00117
Pb4 -0.00087 0.00098 -0.00107
Pb5 -0.00157 -0.00570 0.00574
Pb6 -0.00230 -0.00095 -0.00010

Br42 moved by 0.00322 0.00563 0.01352
Zn1 -0.00282 -0.00157 -0.00291
Zn2 0.00226 -0.00076 -0.00241
Zn3 -0.00100 -0.00069 -0.00138
Zn4 0.00127 -0.00003 0.00098
Zn5 -0.00242 -0.00099 -0.00071
Zn6 0.00012 -0.00208 0.00171
Br1 0.00062 -0.00065 0.00066
Br2 0.00004 0.00000 0.00191
Br3 0.00118 0.00041 -0.00027
Br4 0.00056 -0.00010 -0.00055
Br5 0.00224 0.00047 0.00141
Br6 0.00010 0.00190 0.00257
Br7 0.00058 0.00072 0.00042
Br8 -0.00076 0.00093 0.00223
Br9 -0.00069 0.00073 0.00214
Br10 0.00420 0.00252 -0.00036
Br11 0.00036 -0.00143 0.00087
Br12 0.00373 -0.00176 -0.00060
Br13 -0.00070 -0.00096 0.00137
Br14 0.00132 -0.00032 0.00144
Br15 -0.00653 0.00463 0.00419
Br16 0.00048 0.00071 -0.00068
Br17 -0.00266 0.00070 -0.00024
Br18 -0.00108 0.00013 -0.00541
Br19 -0.00151 0.00026 0.00052
Br20 -0.00156 -0.00245 0.00251
Br21 -0.00230 0.00158 -0.00117
Br22 0.00078 0.00110 0.00259
Br23 0.00544 0.00138 0.01178
Br24 0.00178 -0.00374 0.00003
Br25 0.00110 0.00010 -0.00322
Br26 0.00204 -0.00107 -0.00074
Br27 -0.00352 0.00063 -0.00064
Br28 0.00116 0.00003 -0.00009
Br29 -0.00007 -0.00079 -0.00004
Br30 0.00008 0.00112 0.00093
Br31 -0.00086 -0.00002 -0.00143
Br32 -0.00002 -0.00004 0.00034
Br33 0.00063 0.00071 -0.00133
Br34 -0.00109 0.00238 -0.00127
Br35 -0.00401 -0.00068 0.00079
Br36 0.00275 0.00449 0.00755
Br37 0.00177 -0.00108 -0.00042
Br38 -0.00055 0.00101 0.00211
Br39 0.00185 0.00344 0.00096
Br40 -0.00114 -0.00054 0.00024
Br41 0.00068 0.00196 -0.00080
Br42 -0.00997 0.00667 -0.05763
La1 0.00108 -0.00133 -0.00306
La2 -0.00035 0.00063 -0.00075
La3 0.01052 -0.00807 0.02402
La4 -0.00215 0.00191 0.00083
Ce1 -0.00205 -0.00186 0.00128
Ce2 -0.00117 -0.00362 -0.00001
Pb1 0.00129 -0.00091 0.00177
Pb2 0.00106 -0.00182 0.00191
Pb3 0.00069 -0.00044 -0.00027
Pb4 -0.00145 -0.00029 0.00078
Pb5 0.00042 -0.00214 0.00885
Pb6 -0.00172 -0.00101 -0.00330

Br42 moved by -0.00322 -0.00563 -0.01352
Zn1 -0.00078 0.00003 0.00225
Zn2 0.00167 -0.00064 -0.00013
Zn3 -0.00004 -0.00272 -0.00036
Zn4 0.00228 -0.00018 0.00192
Zn5 -0.00253 -0.00112 -0.00234
Zn6 0.00090 0.00374 -0.00110
Br1 0.00018 -0.00023 -0.00042
Br2 0.00010 0.00038 -0.00142
Br3 0.00247 -0.00099 -0.00235
Br4 0.00015 -0.00038 -0.00118
Br5 0.00041 -0.00170 -0.00122
Br6 0.00028 0.00033 -0.00466
Br7 -0.00030 0.00118 -0.00043
Br8 -0.00091 0.00131 0.00066
Br9 -0.00023 0.00089 0.00106
Br10 -0.00553 -0.00054 0.00110
Br11 0.00024 -0.00171 -0.00082
Br12 0.00254 -0.00333 -0.00051
Br13 -0.00075 -0.00113 -0.00005
Br14 0.00081 0.00019 -0.00005
Br15 0.00336 -0.00359 -0.00402
Br16 0.00003 0.00029 0.00174
Br17 -0.00197 -0.00075 -0.00036
Br18 0.00108 0.00031 0.00326
Br19 -0.00057 0.00056 0.00069
Br20 -0.00046 0.00482 -0.00291
Br21 0.00063 0.00014 0.00104
Br22 0.00049 0.00108 0.00357
Br23 -0.00268 0.00213 -0.01228
Br24 0.00081 0.00418 -0.00335
Br25 -0.00118 -0.00392 0.00269
Br26 0.00176 -0.00146 -0.00015
Br27 -0.00302 0.00113 -0.00155
Br28 0.00142 0.00083 -0.00188
Br29 -0.00012 -0.00048 0.00020
Br30 0.00030 0.00077 -0.00036
Br31 -0.00131 -0.00002 -0.00089
Br32 -0.00039 0.00049 -0.00176
Br33 0.00102 0.00122 -0.00052
Br34 -0.00021 0.00203 0.00081
Br35 0.00293 0.00083 -0.00132
Br36 0.00102 -0.00254 -0.00535
Br37 -0.00319 0.00211 0.00222
Br38 0.00122 0.00036 -0.00206
Br39 -0.00430 -0.00129 -0.00215
Br40 -0.00065 -0.00129 -0.00055
Br41 -0.00045 0.00346 -0.00107
Br42 0.01017 -0.00602 0.05655
La1 0.00131 -0.00221 0.00269
La2 -0.00181 0.00208 0.00280
La3 -0.00835 0.00356 -0.02292
La4 0.00007 -0.00044 0.00016
Ce1 0.00172 -0.00437 0.00008
Ce2 0.00277 0.00745 -0.00033
Pb1 0.00030 -0.00050 -0.00073
Pb2 -0.00022 0.00032 -0.00273
Pb3 0.00009 -0.00232 0.00444
Pb4 -0.00251 -0.00157 0.00034
Pb5 0.00231 -0.00123 -0.00733
Pb6 -0.00233 0.00044 0.00332

La1 moved by 0.01500 -0.00002 0.00002
Zn1 -0.00008 -0.00164 -0.00082
Zn2 -0.00963 0.00497 -0.00139
Zn3 -0.00369 0.00010 -0.00402
Zn4 0.00258 -0.00056 0.00090
Zn5 -0.00325 -0.00149 -0.00138
Zn6 0.00088 0.00081 0.00057
Br1 -0.00381 -0.00140 -0.00040
Br2 -0.00037 -0.00035 0.00116
Br3 0.00056 -0.00030 -0.00078
Br4 0.00006 -0.00004 -0.00210
Br5 0.00062 -0.00078 -0.00023
Br6 -0.00026 0.00186 -0.00142
Br7 0.02789 0.00883 -0.01747
Br8 0.00812 -0.00086 0.00090
Br9 0.01638 -0.00644 -0.01051
Br10 -0.00076 0.00100 0.00004
Br11 -0.00102 -0.00100 0.00015
Br12 0.00302 -0.00243 -0.00039
Br13 0.00070 -0.00102 0.00311
Br14 0.00859 -0.00381 0.01067
Br15 -0.00127 0.00085 -0.00014
Br16 0.00036 0.00059 -0.00042
Br17 -0.00200 -0.00025 0.00003
Br18 -0.00037 -0.00025 -0.00034
Br19 -0.00060 -0.00005 0.00005
Br20 0.00194 0.00151 0.00257
Br21 -0.00070 0.00084 -0.00019
Br22 0.00039 0.00102 0.00303
Br23 0.00115 0.00122 0.00093
Br24 0.00027 0.00049 -0.00225
Br25 -0.00006 -0.00192 -0.00079
Br26 0.00111 -0.00149 -0.00057
Br27 0.01780 0.00931 -0.00163
Br28 -0.00182 0.00055 -0.00248
Br29 0.00167 -0.00100 -0.00007
Br30 0.00012 0.00265 0.00166
Br31 -0.00050 -0.00059 -0.00178
Br32 0.00292 0.00184 -0.00112
Br33 0.00179 0.00220 0.00045
Br34 -0.00052 0.00301 -0.00078
Br35 -0.00063 -0.00066 0.00102
Br36 0.00147 0.00105 0.00086
Br37 -0.00071 0.00085 0.00029
Br38 0.00515 -0.00182 -0.00006
Br39 -0.00144 0.00125 -0.00072
Br40 0.00103 -0.00029 -0.00009
Br41 -0.00099 0.00267 -0.00019
Br42 0.00053 0.00018 -0.00048
La1 -0.09831 -0.00345 0.00922
La2 0.00139 -0.00703 0.00502
La3 0.00295 -0.00235 0.00078
La4 -0.00017 0.00147 0.00585
Ce1 0.00183 -0.00316 0.00241
Ce2 0.00021 0.00231 -0.00125
Pb1 -0.00332 -0.00365 0.00250
Pb2 0.00049 -0.00063 0.00077
Pb3 0.02472 -0.00270 0.00760
Pb4 -0.00008 -0.00259 -0.00643
Pb5 -0.00057 -0.00211 0.00135
Pb6 -0.00175 0.00466 -0.00119

La1 moved by -0.01500 0.00002 -0.00002
Zn1 -0.00350 0.00012 0.00018
Zn2 0.01349 -0.00634 -0.00116
Zn3 0.00267 -0.00359 0.00226
Zn4 0.00096 0.00034 0.00204
Zn5 -0.00170 -0.00064 -0.00167
Zn6 0.00012 0.00085 -0.00004
Br1 0.00462 0.00055 0.00064
Br2 0.00049 0.00072 -0.00066
Br3 0.00309 -0.00028 -0.00185
Br4 0.00066 -0.00043 0.00035
Br5 0.00200 -0.00046 0.00042
Br6 0.00064 0.00034 -0.00068
Br7 -0.03017 -0.00742 0.01850
Br8 -0.00984 0.00328 0.00202
Br9 -0.01600 0.00742 0.01292
Br10 -0.00053 0.00098 0.00067
Br11 0.00163 -0.00215 -0.00014
Br12 0.00326 -0.00265 -0.00071
Br13 -0.00214 -0.00106 -0.00178
Br14 -0.00632 0.00373 -0.00943
Br15 -0.00202 0.00026 0.00039
Br16 0.00015 0.00042 0.00149
Br17 -0.00267 0.00024 -0.00062
Br18 0.00038 0.00060 -0.00174
Br19 -0.00147 0.00088 0.00116
Br20 -0.00401 0.00087 -0.00305
Br21 -0.00092 0.00087 0.00005
Br22 0.00088 0.00116 0.00312
Br23 0.00175 0.00229 -0.00105
Br24 0.00230 0.00002 -0.00107
Br25 0.00001 -0.00186 0.00030
Br26 0.00268 -0.00104 -0.00031
Br27 -0.02353 -0.00676 -0.00062
Br28 0.00435 0.00036 0.00043
Br29 -0.00185 -0.00028 0.00024
Br30 0.00025 -0.00075 -0.00108
Br31 -0.00167 0.00056 -0.00054
Br32 -0.00339 -0.00147 -0.00037
Br33 -0.00014 -0.00026 -0.00229
Br34 -0.00080 0.00142 0.00033
Br35 -0.00040 0.00079 -0.00154
Br36 0.00229 0.00078 0.00114
Br37 -0.00073 0.00019 0.00153
Br38 -0.00446 0.00322 0.00004
Br39 -0.00109 0.00086 -0.00051
Br40 -0.00281 -0.00155 -0.00022
Br41 0.00122 0.00276 -0.00170
Br42 0.00014 -0.00018 0.00002
La1 0.10132 0.00015 -0.00947
La2 -0.00362 0.00966 -0.00290
La3 -0.00119 -0.00152 -0.00094
La4 -0.00188 -0.00001 -0.00484
Ce1 -0.00223 -0.00309 -0.00096
Ce2 0.00151 0.00177 0.00110
Pb1 0.00485 0.00222 -0.00146
Pb2 0.00036 -0.00086 -0.00157
Pb3 -0.02406 -0.00004 -0.00343
Pb4 -0.00386 0.00074 0.00749
Pb5 0.00315 -0.00143 0.00041
Pb6 -0.00223 -0.00526 0.00120

La1 moved by 0.00005 0.01500 -0.00002
Zn1 -0.00097 0.00071 -0.00063
Zn2 0.00378 0.01425 -0.00514
Zn3 0.00229 -0.00055 0.01009
Zn4 0.00177 -0.00083 0.00226
Zn5 -0.00301 -0.00025 -0.00065
Zn6 0.00059 0.00222 0.00045
Br1 0.00051 -0.00010 0.00025
Br2 -0.00036 -0.00279 0.00187
Br3 0.00206 -0.00241 -0.00156
Br4 0.00116 -0.00112 0.00063
Br5 0.00043 -0.00242 -0.00100
Br6 0.00036 0.00120 -0.00086
Br7 0.00527 0.00578 -0.00384
Br8 -0.00858 0.00741 -0.00074
Br9 -0.00933 0.00883 0.00649
Br10 -0.00104 0.00077 0.00125
Br11 -0.00041 -0.00002 0.00011
Br12 0.00312 -0.00278 -0.00064
Br13 -0.00065 -0.00213 0.00349
Br14 -0.00330 0.00891 -0.00825
Br15 -0.00163 -0.00038 0.00084
Br16 0.00021 0.00044 -0.00095
Br17 -0.00100 -0.00136 -0.00239
Br18 0.00013 0.00052 -0.00148
Br19 -0.00258 -0.00126 -0.00187
Br20 -0.00002 0.00917 0.00359
Br21 -0.00068 0.00080 0.00042
Br22 0.00062 0.00117 0.00277
Br23 0.00120 0.00150 0.00074
Br24 0.00148 0.00170 -0.00209
Br25 0.00016 -0.00112 0.00033
Br26 0.00157 -0.00194 -0.00079
Br27 0.01010 0.01650 -0.00173
Br28 0.00240 0.00109 -0.00012
Br29 -0.00039 0.00092 -0.00019
Br30 0.00077 0.00051 -0.00101
Br31 -0.00035 -0.00078 -0.00224
Br32 -0.00096 0.00976 -0.00172
Br33 0.00044 0.00039 -0.00169
Br34 -0.00067 0.00119 0.00074
Br35 -0.00166 0.00064 0.00019
Br36 0.00185 0.00046 0.00110
Br37 -0.00017 0.00133 0.00146
Br38 -0.00210 0.02046 -0.01108
Br39 -0.00100 0.00042 -0.00052
Br40 -0.00163 -0.00743 -0.00091
Br41 0.00000 0.00332 -0.00079
Br42 0.00033 -0.00032 0.00039
La1 -0.00145 -0.09108 0.01105
La2 -0.00871 0.01106 0.00281
La3 0.00085 -0.00216 -0.00136
La4 0.00003 -0.00590 0.00848
Ce1 -0.00057 -0.00332 -0.00154
Ce2 0.00079 0.00397 -0.00054
Pb1 0.00266 0.00041 -0.00478
Pb2 0.00039 0.00122 0.00072
Pb3 0.00360 -0.00829 0.00258
Pb4 -0.00264 -0.00107 0.00416
Pb5 0.00155 -0.00621 -0.00342
Pb6 0.00339 0.00898 -0.00272

La1 moved by -0.00005 -0.01500 0.00002
Zn1 -0.00262 -0.00226 -0.00002
Zn2 0.00021 -0.01554 0.00254
Zn3 -0.00328 -0.00294 -0.01170
Zn4 0.00178 0.00059 0.00065
Zn5 -0.00193 -0.00188 -0.00242
Zn6 0.00041 -0.00056 0.00009
Br1 0.00031 -0.00080 0.00000
Br2 0.00050 0.00317 -0.00139
Br3 0.00159 0.00184 -0.00107
Br4 -0.00046 0.00063 -0.00239
Br5 0.00221 0.00119 0.00119
Br6 0.00003 0.00104 -0.00126
Br7 -0.00509 -0.00378 0.00380
Br8 0.00651 -0.00432 0.00375
Br9 0.00867 -0.00726 -0.00343
Br10 -0.00028 0.00121 -0.00053
Br11 0.00101 -0.00310 -0.00006
Br12 0.00316 -0.00229 -0.00047
Br13 -0.00080 0.00006 -0.00214
Br14 0.00537 -0.00905 0.00932
Br15 -0.00166 0.00149 -0.00060
Br16 0.00030 0.00057 0.00203
Br17 -0.00364 0.00134 0.00177
Br18 -0.00014 -0.00017 -0.00061
Br19 0.00049 0.00207 0.00306
Br20 -0.00200 -0.00679 -0.00392
Br21 -0.00097 0.00092 -0.00056
Br22 0.00064 0.00101 0.00339
Br23 0.00171 0.00199 -0.00085
Br24 0.00111 -0.00120 -0.00125
Br25 -0.00021 -0.00268 -0.00084
Br26 0.00224 -0.00059 -0.00009
Br27 -0.01579 -0.01399 -0.00051
Br28 0.00016 -0.00024 -0.00185
Br29 0.00020 -0.00220 0.00036
Br30 -0.00040 0.00136 0.00159
Br31 -0.00183 0.00075 -0.00007
Br32 0.00030 -0.00996 -0.00012
Br33 0.00121 0.00154 -0.00016
Br34 -0.00065 0.00323 -0.00119
Br35 0.00063 -0.00050 -0.00071
Br36 0.00192 0.00139 0.00090
Br37 -0.00127 -0.00030 0.00034
Br38 0.00301 -0.02039 0.01197
Br39 -0.00153 0.00168 -0.00071
Br40 -0.00017 0.00559 0.00061
Br41 0.00022 0.00211 -0.00107
Br42 0.00035 0.00033 -0.00087
La1 0.00315 0.08789 -0.01162
La2 0.00666 -0.00838 -0.00078
La3 0.00091 -0.00172 0.00123
La4 -0.00212 0.00739 -0.00755
Ce1 0.00024 -0.00288 0.00293
Ce2 0.00090 0.00012 0.00041
Pb1 -0.00113 -0.00187 0.00582
Pb2 0.00046 -0.00270 -0.00151
Pb3 -0.00275 0.00547 0.00164
Pb4 -0.00132 -0.00076 -0.00304
Pb5 0.00099 0.00271 0.00526
Pb6 -0.00751 -0.00959 0.00275

La1 moved by 0.00322 0.00563 0.01352
Zn1 -0.00091 -0.00103 -0.00099
Zn2 0.00244 0.00492 -0.00696
Zn3 -0.00247 0.01128 0.00212
Zn4 0.00167 0.00042 0.00188
Zn5 -0.00255 -0.00100 0.00131
Zn6 0.00125 0.00107 0.00331
Br1 0.00079 -0.00055 0.00126
Br2 -0.00054 -0.00191 0.00200
Br3 0.00138 -0.00066 -0.00084
Br4 0.00040 -0.00008 -0.00067
Br5 0.00084 -0.00090 0.00072
Br6 -0.00051 0.00147 0.00001
Br7 0.00089 0.00153 0.00228
Br8 -0.00328 0.00265 0.00602
Br9 -0.00820 0.00509 0.00975
Br10 -0.00016 0.00089 -0.00132
Br11 0.00004 -0.00080 0.00084
Br12 0.00333 -0.00300 -0.00082
Br13 0.00003 0.00000 0.00410
Br14 0.01344 -0.00759 0.02305
Br15 -0.00160 0.00103 -0.00030
Br16 0.00024 0.00053 -0.00315
Br17 0.00022 -0.00328 -0.00222
Br18 -0.00022 0.00044 -0.00290
Br19 -0.00331 -0.00305 -0.00158
Br20 0.00585 0.00695 0.02630
Br21 -0.00237 0.00146 -0.00071
Br22 0.00038 0.00102 0.00145
Br23 0.00162 0.00217 0.00044
Br24 -0.00082 0.00094 -0.00169
Br25 -0.00003 -0.00200 -0.00333
Br26 0.00116 -0.00301 -0.00137
Br27 0.00501 0.00819 0.00171
Br28 -0.00017 0.00109 -0.00032
Br29 0.00146 -0.00104 -0.00152
Br30 0.00087 0.00041 0.00096
Br31 0.00005 -0.00138 -0.00282
Br32 -0.00061 0.00554 0.00493
Br33 0.00060 0.00024 -0.00210
Br34 -0.00038 0.00401 -0.00252
Br35 0.00096 0.00028 -0.00009
Br36 0.00171 0.00093 0.00081
Br37 -0.00104 0.00113 -0.00162
Br38 0.00011 0.00033 0.00709
Br39 -0.00202 0.00215 -0.00110
Br40 -0.00123 -0.00248 0.00064
Br41 0.00049 0.00296 -0.00113
Br42 0.00131 0.00173 -0.00392
La1 -0.01232 -0.02606 -0.08662
La2 0.00000 0.00443 -0.00575
La3 0.00282 -0.00415 0.00297
La4 0.00357 0.00332 0.01428
Ce1 0.00088 -0.00433 0.00348
Ce2 -0.00073 0.00355 0.00115
Pb1 -0.00564 -0.00802 0.00873
Pb2 0.00060 0.00028 0.00428
Pb3 0.00047 -0.00342 -0.00326
Pb4 -0.00347 0.00068 0.00302
Pb5 -0.00200 -0.00982 0.00834
Pb6 -0.00033 0.00449 -0.00762

La1 moved by -0.00322 -0.00563 -0.01352
Zn1 -0.00268 -0.00050 0.00036
Zn2 0.00153 -0.00636 0.00443
Zn3 0.00139 -0.01452 -0.00388
Zn4 0.00188 -0.00064 0.00101
Zn5 -0.00239 -0.00114 -0.00436
Zn6 -0.00024 0.00060 -0.00276
Br1 0.00003 -0.00034 -0.00102
Br2 0.00068 0.00229 -0.00149
Br3 0.00228 0.00007 -0.00180
Br4 0.00032 -0.00040 -0.00105
Br5 0.00180 -0.00034 -0.00055
Br6 0.00090 0.00075 -0.00214
Br7 -0.00047 0.00041 -0.00238
Br8 0.00153 -0.00024 -0.00306
Br9 0.00749 -0.00354 -0.00654
Br10 -0.00118 0.00110 0.00205
Br11 0.00056 -0.00232 -0.00078
Br12 0.00296 -0.00207 -0.00029
Br13 -0.00149 -0.00209 -0.00280
Br14 -0.01181 0.00819 -0.02307
Br15 -0.00170 0.00007 0.00057
Br16 0.00027 0.00047 0.00423
Br17 -0.00485 0.00322 0.00161
Br18 0.00022 -0.00009 0.00081
Br19 0.00120 0.00384 0.00279
Br20 -0.00760 -0.00419 -0.02467
Br21 0.00070 0.00026 0.00057
Br22 0.00088 0.00117 0.00471
Br23 0.00128 0.00133 -0.00053
Br24 0.00342 -0.00044 -0.00166
Br25 -0.00002 -0.00178 0.00282
Br26 0.00265 0.00049 0.00049
Br27 -0.01140 -0.00624 -0.00401
Br28 0.00273 -0.00022 -0.00166
Br29 -0.00166 -0.00022 0.00169
Br30 -0.00050 0.00147 -0.00041
Br31 -0.00223 0.00136 0.00051
Br32 -0.00010 -0.00582 -0.00693
Br33 0.00104 0.00170 0.00024
Br34 -0.00095 0.00040 0.00208
Br35 -0.00201 -0.00013 -0.00045
Br36 0.00206 0.00091 0.00117
Br37 -0.00040 -0.00010 0.00343
Br38 0.00057 0.00097 -0.00704
Br39 -0.00050 -0.00004 -0.00014
Br40 -0.00056 0.00065 -0.00096
Br41 -0.00028 0.00246 -0.00073
Br42 -0.00062 -0.00171 0.00342
La1 0.01488 0.02184 0.08631
La2 -0.00221 -0.00165 0.00783
La3 -0.00108 0.00029 -0.00308
La4 -0.00568 -0.00189 -0.01339
Ce1 -0.00118 -0.00191 -0.00212
Ce2 0.00243 0.00052 -0.00132
Pb1 0.00723 0.00665 -0.00775
Pb2 0.00025 -0.00174 -0.00509
Pb3 0.00035 0.00063 0.00746
Pb4 -0.00049 -0.00252 -0.00188
Pb5 0.00452 0.00616 -0.00652
Pb6 -0.00371 -0.00505 0.00770

La2 moved by 0.01500 -0.00002 0.00002
Zn1 0.00228 -0.00321 -0.00455
Zn2 -0.00047 0.00795 0.00315
Zn3 -0.00029 -0.00224 -0.00209
Zn4 0.00189 -0.00009 0.00252
Zn5 -0.00222 -0.00098 -0.00093
Zn6 0.00094 0.00062 -0.00073
Br1 0.03415 0.00964 -0.01358
Br2 -0.00067 0.00023 -0.00043
Br3 0.00716 -0.00753 -0.00115
Br4 0.00555 -0.00299 0.00773
Br5 -0.00126 -0.00042 0.00002
Br6 -0.00033 0.00134 0.00004
Br7 -0.00416 -0.00008 -0.00016
Br8 -0.00198 -0.00099 0.00229
Br9 0.00443 -0.00057 0.00097
Br10 -0.00061 0.00127 -0.00035
Br11 0.00007 -0.00217 -0.00133
Br12 0.00313 -0.00265 -0.00082
Br13 -0.00053 -0.00238 -0.00206
Br14 0.00077 0.00028 -0.00060
Br15 -0.00204 -0.00003 0.00098
Br16 0.00057 0.00121 -0.00045
Br17 -0.00292 0.00044 -0.00001
Br18 0.00018 0.00049 -0.00138
Br19 0.00000 0.00086 0.00187
Br20 -0.00137 0.00273 0.00048
Br21 0.00076 0.00055 -0.00031
Br22 0.00054 0.00089 0.00238
Br23 0.00040 0.00196 -0.00058
Br24 0.00083 -0.00017 -0.00043
Br25 0.00009 -0.00103 0.00125
Br26 0.00162 -0.00110 0.00009
Br27 -0.00193 0.00091 -0.00123
Br28 0.00288 -0.00067 -0.00266
Br29 -0.00007 -0.00075 -0.00007
Br30 0.00388 0.00317 0.00305
Br31 -0.00098 -0.00009 -0.00136
Br32 -0.00308 0.00066 -0.00282
Br33 0.00062 0.00080 -0.00154
Br34 -0.00060 0.00221 -0.00102
Br35 0.00012 0.00033 -0.00050
Br36 0.00164 0.00092 0.00230
Br37 -0.00105 0.00054 0.00079
Br38 0.01354 -0.00410 -0.00942
Br39 -0.00151 0.00114 -0.00045
Br40 0.01052 0.00500 -0.00345
Br41 -0.00035 0.00264 -0.00115
Br42 -0.00022 -0.00055 0.00093
La1 0.00373 -0.00943 0.00362
La2 -0.09597 0.00309 0.01055
La3 0.00024 -0.00198 -0.00162
La4 0.00096 0.00072 0.00239
Ce1 0.00070 -0.00204 0.00519
Ce2 0.00283 0.00163 0.00131
Pb1 0.00060 0.00016 0.00197
Pb2 -0.00220 -0.00323 0.00085
Pb3 0.00016 0.00646 0.00211
Pb4 -0.00423 -0.00176 0.00111
Pb5 0.00315 -0.00276 -0.00492
Pb6 0.02013 -0.00484 0.00420

La2 moved by -0.01500 0.00002 -0.00002
Zn1 -0.00593 0.00164 0.00392
Zn2 0.00440 -0.00944 -0.00573
Zn3 -0.00073 -0.00118 0.00036
Zn4 0.00166 -0.00015 0.00040
Zn5 -0.00272 -0.00114 -0.00211
Zn6 0.00006 0.00103 0.00127
Br1 -0.03075 -0.00978 0.01308
Br2 0.00081 0.00015 0.00091
Br3 -0.00342 0.00669 -0.00155
Br4 -0.00496 0.00251 -0.00940
Br5 0.00391 -0.00079 0.00018
Br6 0.00072 0.00086 -0.00216
Br7 0.00442 0.00196 0.00015
Br8 0.00031 0.00322 0.00059
Br9 -0.00537 0.00217 0.00228
Br10 -0.00069 0.00072 0.00108
Br11 0.00054 -0.00097 0.00136
Br12 0.00315 -0.00242 -0.00028
Br13 -0.00093 0.00031 0.00340
Br14 0.00136 -0.00042 0.00200
Br15 -0.00126 0.00115 -0.00076
Br16 -0.00006 -0.00022 0.00154
Br17 -0.00173 -0.00045 -0.00060
Br18 -0.00016 -0.00012 -0.00072
Br19 -0.00210 -0.00004 -0.00067
Br20 -0.00064 -0.00035 -0.00089
Br21 -0.00240 0.00117 0.00017
Br22 0.00073 0.00130 0.00378
Br23 0.00251 0.00153 0.00045
Br24 0.00176 0.00066 -0.00290
Br25 -0.00014 -0.00275 -0.00176
Br26 0.00219 -0.00142 -0.00097
Br27 -0.00462 0.00087 -0.00096
Br28 -0.00024 0.00157 0.00071
Br29 -0.00014 -0.00051 0.00024
Br30 -0.00343 -0.00120 -0.00238
Br31 -0.00121 0.00007 -0.00095
Br32 0.00272 -0.00025 0.00146
Br33 0.00103 0.00113 -0.00033
Br34 -0.00072 0.00221 0.00059
Br35 -0.00115 -0.00018 -0.00004
Br36 0.00213 0.00092 -0.00032
Br37 -0.00038 0.00049 0.00104
Br38 -0.01385 0.00603 0.01013
Br39 -0.00101 0.00097 -0.00078
Br40 -0.01311 -0.00751 0.00323
Br41 0.00058 0.00279 -0.00072
Br42 0.00090 0.00056 -0.00141
La1 -0.00128 0.00596 -0.00403
La2 0.09290 -0.00076 -0.00873
La3 0.00148 -0.00189 0.00148
La4 -0.00302 0.00073 -0.00149
Ce1 -0.00110 -0.00420 -0.00384
Ce2 -0.00113 0.00242 -0.00146
Pb1 0.00100 -0.00156 -0.00097
Pb2 0.00310 0.00177 -0.00168
Pb3 0.00055 -0.00913 0.00210
Pb4 0.00020 -0.00016 0.00005
Pb5 -0.00062 -0.00080 0.00675
Pb6 -0.02407 0.00423 -0.00415

La2 moved by 0.00005 0.01500 -0.00002
Zn1 -0.01195 0.00322 0.01023
Zn2 0.00339 0.00886 0.00076
Zn3 0.00013 0.00092 -0.00155
Zn4 0.00205 0.00130 0.00180
Zn5 -0.00239 -0.00120 -0.00040
Zn6 -0.00072 -0.00048 0.00154
Br1 0.00608 0.00725 -0.00390
Br2 0.00084 0.00159 0.00079
Br3 -0.00229 0.02225 -0.00561
Br4 -0.00172 0.00757 -0.00877
Br5 0.00343 0.00130 0.00053
Br6 0.00119 -0.00357 -0.00149
Br7 -0.00020 0.00111 -0.00018
Br8 -0.00111 -0.00137 0.00193
Br9 -0.00214 0.02022 -0.00889
Br10 -0.00047 0.00159 0.00050
Br11 0.00003 -0.00355 -0.00100
Br12 0.00316 -0.00314 -0.00065
Br13 -0.00083 -0.00292 -0.00179
Br14 0.00169 -0.00122 0.00233
Br15 -0.00189 0.00123 0.00023
Br16 0.00013 0.00013 0.00147
Br17 -0.00240 -0.00044 -0.00015
Br18 0.00017 0.00024 -0.00103
Br19 -0.00157 -0.00004 0.00125
Br20 -0.00069 -0.00052 -0.00100
Br21 -0.00116 0.00166 -0.00030
Br22 0.00033 0.00075 0.00209
Br23 0.00148 0.00277 -0.00001
Br24 0.00112 -0.00026 -0.00070
Br25 -0.00003 -0.00222 -0.00142
Br26 0.00193 -0.00044 -0.00041
Br27 -0.00312 -0.00419 -0.00072
Br28 -0.00243 0.00134 -0.00544
Br29 -0.00014 -0.00080 0.00057
Br30 0.00250 0.01016 0.00871
Br31 -0.00118 0.00016 -0.00137
Br32 0.00137 0.00116 0.00069
Br33 0.00133 0.00184 -0.00046
Br34 -0.00075 0.00217 -0.00099
Br35 -0.00065 -0.00075 0.00040
Br36 0.00296 0.00044 -0.00202
Br37 -0.00085 0.00030 0.00136
Br38 -0.00593 0.00755 0.00364
Br39 -0.00103 0.00082 -0.00075
Br40 0.00728 0.01063 -0.00153
Br41 -0.00015 0.00243 -0.00134
Br42 0.00058 0.00043 -0.00126
La1 -0.00720 0.00796 0.00117
La2 0.00047 -0.08628 0.00983
La3 0.00113 0.00000 0.00069
La4 -0.00143 0.00036 -0.00179
Ce1 0.00049 -0.00982 0.00610
Ce2 0.00086 0.00171 -0.00143
Pb1 0.00069 0.00163 0.00099
Pb2 0.00085 -0.00011 -0.00298
Pb3 0.00744 0.00743 0.00010
Pb4 -0.00237 -0.00686 -0.00340
Pb5 0.00047 -0.00179 0.00465
Pb6 0.00320 -0.01052 0.00039

La2 moved by -0.00005 -0.01500 0.00002
Zn1 0.00848 -0.00482 -0.01099
Zn2 0.00047 -0.01030 -0.00331
Zn3 -0.00116 -0.00435 -0.00018
Zn4 0.00151 -0.00152 0.00113
Zn5 -0.00256 -0.00093 -0.00264
Zn6 0.00173 0.00216 -0.00100
Br1 -0.00511 -0.00818 0.00415
Br2 -0.00073 -0.00124 -0.00030
Br3 0.00667 -0.02443 0.00281
Br4 0.00245 -0.00790 0.00715
Br5 -0.00084 -0.00255 -0.00035
Br6 -0.00081 0.00579 -0.00062
Br7 0.00045 0.00082 0.00017
Br8 -0.00056 0.00359 0.00095
Br9 0.00103 -0.01725 0.01131
Br10 -0.00082 0.00039 0.00025
Br11 0.00057 0.00042 0.00103
Br12 0.00312 -0.00195 -0.00046
Br13 -0.00062 0.00084 0.00312
Br14 0.00045 0.00108 -0.00092
Br15 -0.00140 -0.00012 0.00000
Br16 0.00038 0.00087 -0.00039
Br17 -0.00224 0.00041 -0.00046
Br18 -0.00016 0.00012 -0.00106
Br19 -0.00052 0.00086 -0.00005
Br20 -0.00133 0.00292 0.00059
Br21 -0.00048 0.00006 0.00016
Br22 0.00093 0.00143 0.00407
Br23 0.00143 0.00072 -0.00009
Br24 0.00145 0.00078 -0.00264
Br25 -0.00002 -0.00156 0.00092
Br26 0.00187 -0.00209 -0.00048
Br27 -0.00339 0.00596 -0.00147
Br28 0.00507 -0.00018 0.00358
Br29 -0.00005 -0.00047 -0.00039
Br30 -0.00209 -0.00809 -0.00814
Br31 -0.00100 -0.00019 -0.00095
Br32 -0.00176 -0.00069 -0.00211
Br33 0.00032 0.00011 -0.00140
Br34 -0.00056 0.00224 0.00055
Br35 -0.00039 0.00090 -0.00093
Br36 0.00080 0.00140 0.00405
Br37 -0.00059 0.00074 0.00047
Br38 0.00632 -0.00604 -0.00344
Br39 -0.00150 0.00128 -0.00048
Br40 -0.00972 -0.01296 0.00125
Br41 0.00037 0.00301 -0.00054
Br42 0.00010 -0.00043 0.00079
La1 0.00946 -0.01148 -0.00147
La2 -0.00246 0.08908 -0.00718
La3 0.00061 -0.00389 -0.00085
La4 -0.00065 0.00108 0.00275
Ce1 -0.00088 0.00353 -0.00469
Ce2 0.00082 0.00240 0.00129
Pb1 0.00089 -0.00304 0.00000
Pb2 0.00003 -0.00133 0.00214
Pb3 -0.00658 -0.01016 0.00408
Pb4 -0.00160 0.00490 0.00448
Pb5 0.00207 -0.00179 -0.00287
Pb6 -0.00728 0.01003 -0.00038

La2 moved by 0.00322 0.00563 0.01352
Zn1 -0.00616 0.00232 0.00237
Zn2 0.00359 0.00373 -0.00149
Zn3 -0.00158 -0.00065 -0.00217
Zn4 0.00200 0.00075 0.00171
Zn5 -0.00081 0.00061 0.00237
Zn6 -0.00064 0.00111 0.00277
Br1 0.00354 0.00172 0.00145
Br2 -0.00084 0.00044 0.00170
Br3 -0.00070 0.00799 0.00046
Br4 0.00892 -0.00668 0.02024
Br5 0.00241 0.00063 0.00127
Br6 0.00033 -0.00120 -0.00033
Br7 0.00037 0.00061 0.00103
Br8 -0.00114 0.00008 0.00259
Br9 -0.00102 0.00021 0.00878
Br10 -0.00119 0.00186 -0.00259
Br11 -0.00018 -0.00247 0.00099
Br12 0.00262 -0.00173 -0.00075
Br13 -0.00091 -0.00243 -0.00041
Br14 0.00131 -0.00007 0.00117
Br15 -0.00053 0.00097 -0.00016
Br16 0.00127 0.00297 -0.00342
Br17 -0.00220 -0.00009 -0.00031
Br18 0.00099 0.00260 -0.00520
Br19 -0.00004 0.00088 0.00157
Br20 -0.00047 0.00020 0.00028
Br21 0.00094 0.00024 -0.00177
Br22 0.00031 0.00015 0.00096
Br23 -0.00091 0.00232 0.00006
Br24 0.00176 0.00093 -0.00079
Br25 0.00013 -0.00275 -0.00249
Br26 0.00321 -0.00136 -0.00117
Br27 -0.00363 -0.00010 -0.00052
Br28 -0.00247 -0.00287 0.00004
Br29 -0.00262 0.00051 -0.00076
Br30 0.00901 0.01963 0.03367
Br31 -0.00170 0.00002 -0.00257
Br32 -0.00133 0.00123 0.00033
Br33 -0.00021 0.00005 -0.00376
Br34 -0.00082 0.00138 -0.00290
Br35 -0.00053 0.00041 -0.00060
Br36 0.00309 -0.00002 -0.00009
Br37 -0.00045 0.00053 -0.00045
Br38 -0.00612 0.00376 0.00817
Br39 -0.00079 0.00076 -0.00098
Br40 0.00406 0.00560 0.00088
Br41 -0.00084 0.00130 -0.00140
Br42 0.00035 0.00069 -0.00242
La1 0.00221 0.00181 -0.00718
La2 -0.01186 -0.02320 -0.08657
La3 -0.00022 -0.00165 0.00161
La4 0.00046 -0.00064 0.00343
Ce1 0.00518 0.00174 0.01340
Ce2 0.00292 -0.00023 0.00296
Pb1 0.00091 0.00008 0.00379
Pb2 -0.00439 -0.00844 0.00708
Pb3 0.00288 0.00264 -0.00610
Pb4 -0.00787 -0.01519 0.01235
Pb5 -0.00037 -0.00007 0.00427
Pb6 0.00077 -0.00364 -0.00440

La2 moved by -0.00322 -0.00563 -0.01352
Zn1 0.00256 -0.00386 -0.00295
Zn2 0.00034 -0.00511 -0.00100
Zn3 0.00056 -0.00277 0.00042
Zn4 0.00155 -0.00097 0.00119
Zn5 -0.00414 -0.00275 -0.00544
Zn6 0.00164 0.00055 -0.00223
Br1 -0.00286 -0.00263 -0.00119
Br2 0.00097 -0.00008 -0.00117
Br3 0.00448 -0.00874 -0.00310
Br4 -0.00774 0.00568 -0.02039
Br5 0.00022 -0.00188 -0.00110
Br6 0.00006 0.00340 -0.00180
Br7 -0.00011 0.00130 -0.00104
Br8 -0.00054 0.00214 0.00030
Br9 0.00011 0.00146 -0.00557
Br10 -0.00013 0.00014 0.00333
Br11 0.00078 -0.00066 -0.00093
Br12 0.00366 -0.00334 -0.00036
Br13 -0.00054 0.00035 0.00170
Br14 0.00082 -0.00006 0.00020
Br15 -0.00275 0.00014 0.00042
Br16 -0.00076 -0.00196 0.00449
Br17 -0.00245 0.00008 -0.00028
Br18 -0.00101 -0.00228 0.00315
Br19 -0.00204 -0.00005 -0.00035
Br20 -0.00154 0.00219 -0.00067
Br21 -0.00258 0.00147 0.00162
Br22 0.00096 0.00203 0.00521
Br23 0.00379 0.00118 -0.00015
Br24 0.00081 -0.00043 -0.00257
Br25 -0.00018 -0.00103 0.00199
Br26 0.00058 -0.00117 0.00029
Br27 -0.00291 0.00187 -0.00167
Br28 0.00512 0.00394 -0.00177
Br29 0.00245 -0.00179 0.00093
Br30 -0.00893 -0.01831 -0.03591
Br31 -0.00047 -0.00005 0.00026
Br32 0.00094 -0.00079 -0.00177
Br33 0.00186 0.00189 0.00190
Br34 -0.00050 0.00304 0.00244
Br35 -0.00051 -0.00026 0.00005
Br36 0.00066 0.00187 0.00207
Br37 -0.00098 0.00051 0.00227
Br38 0.00653 -0.00227 -0.00808
Br39 -0.00174 0.00135 -0.00026
Br40 -0.00597 -0.00755 -0.00113
Br41 0.00105 0.00412 -0.00047
Br42 0.00033 -0.00068 0.00195
La1 0.00023 -0.00540 0.00682
La2 0.00970 0.02685 0.08950
La3 0.00196 -0.00222 -0.00172
La4 -0.00255 0.00211 -0.00243
Ce1 -0.00546 -0.00794 -0.01194
Ce2 -0.00122 0.00427 -0.00314
Pb1 0.00068 -0.00149 -0.00277
Pb2 0.00524 0.00693 -0.00788
Pb3 -0.00210 -0.00544 0.01021
Pb4 0.00397 0.01351 -0.01136
Pb5 0.00291 -0.00350 -0.00251
Pb6 -0.00483 0.00312 0.00439

La3 moved by 0.01500 -0.00002 0.00002
Zn1 -0.00498 0.00105 -0.00347
Zn2 0.00277 -0.00113 -0.00182
Zn3 -0.00130 -0.00215 -0.00071
Zn4 0.00216 -0.00014 0.00176
Zn5 -0.00077 -0.00193 -0.00204
Zn6 -0.01113 0.00649 0.00015
Br1 0.00077 -0.00015 -0.00014
Br2 0.00018 0.00027 -0.00071
Br3 0.00215 -0.00052 -0.00098
Br4 -0.00004 -0.00068 -0.00016
Br5 0.00176 -0.00107 -0.00046
Br6 0.00310 0.00143 0.00170
Br7 0.00026 0.00094 -0.00013
Br8 -0.00107 0.00105 0.00139
Br9 -0.00080 0.00029 0.00260
Br10 -0.00168 0.00122 -0.00021
Br11 0.00026 -0.00160 -0.00052
Br12 0.00236 -0.00274 -0.00068
Br13 -0.00206 -0.00047 0.00080
Br14 -0.00218 0.00006 -0.00083
Br15 0.00013 0.00019 -0.00004
Br16 0.00018 0.00222 0.00191
Br17 -0.00174 -0.00058 -0.00094
Br18 0.00303 0.00171 -0.00150
Br19 -0.00006 0.00166 0.00200
Br20 -0.00086 0.00202 -0.00078
Br21 -0.00094 0.00014 0.00119
Br22 0.00022 0.00123 0.00295
Br23 0.00144 0.00209 -0.00066
Br24 0.00606 -0.00225 -0.00174
Br25 0.00141 -0.00187 0.00220
Br26 0.00382 -0.00063 -0.00037
Br27 -0.00437 0.00082 -0.00035
Br28 0.00148 0.00060 -0.00123
Br29 -0.00430 -0.00160 -0.00043
Br30 -0.00025 0.00042 0.00119
Br31 -0.00235 -0.00002 -0.00062
Br32 -0.00050 0.00044 -0.00193
Br33 0.00013 0.00081 -0.00124
Br34 -0.00111 0.00294 -0.00058
Br35 0.02736 0.00795 -0.01774
Br36 0.01086 -0.00109 0.00044
Br37 0.01606 -0.00677 -0.01122
Br38 0.00024 0.00070 -0.00033
Br39 0.01987 0.00954 -0.00115
Br40 -0.00102 -0.00081 0.00000
Br41 -0.00007 0.00291 -0.00104
Br42 0.00796 -0.00392 0.01004
La1 0.00326 -0.00182 0.00155
La2 -0.00170 0.00161 -0.00013
La3 -0.09863 -0.00335 0.00919
La4 0.00145 -0.00762 0.00447
Ce1 0.00191 -0.00351 0.00153
Ce2 0.00172 0.00275 0.00531
Pb1 0.02514 -0.00198 0.00599
Pb2 0.00236 -0.00243 -0.00748
Pb3 -0.00144 -0.00172 0.00254
Pb4 -0.00173 0.00398 -0.00066
Pb5 -0.00283 -0.00477 0.00296
Pb6 -0.00196 -0.00017 0.00118

La3 moved by -0.01500 0.00002 -0.00002
Zn1 0.00139 -0.00265 0.00282
Zn2 0.00115 -0.00027 -0.00069
Zn3 0.00027 -0.00127 -0.00102
Zn4 0.00139 -0.00008 0.00115
Zn5 -0.00418 -0.00018 -0.00102
Zn6 0.01206 -0.00480 0.00039
Br1 0.00003 -0.00074 0.00039
Br2 -0.00004 0.00010 0.00121
Br3 0.00149 -0.00005 -0.00164
Br4 0.00075 0.00020 -0.00158
Br5 0.00089 -0.00015 0.00063
Br6 -0.00277 0.00078 -0.00389
Br7 0.00002 0.00096 0.00012
Br8 -0.00059 0.00119 0.00149
Br9 -0.00013 0.00136 0.00059
Br10 0.00034 0.00077 0.00095
Br11 0.00034 -0.00153 0.00057
Br12 0.00391 -0.00233 -0.00043
Br13 0.00062 -0.00163 0.00049
Br14 0.00425 -0.00015 0.00214
Br15 -0.00340 0.00091 0.00029
Br16 0.00032 -0.00119 -0.00082
Br17 -0.00290 0.00055 0.00033
Br18 -0.00310 -0.00145 -0.00066
Br19 -0.00202 -0.00083 -0.00078
Br20 -0.00115 0.00038 0.00035
Br21 -0.00070 0.00157 -0.00132
Br22 0.00104 0.00096 0.00322
Br23 0.00145 0.00141 0.00055
Br24 -0.00347 0.00278 -0.00165
Br25 -0.00145 -0.00192 -0.00269
Br26 -0.00002 -0.00190 -0.00051
Br27 -0.00216 0.00094 -0.00185
Br28 0.00111 0.00025 -0.00073
Br29 0.00412 0.00035 0.00059
Br30 0.00062 0.00147 -0.00061
Br31 0.00017 0.00000 -0.00170
Br32 0.00010 0.00003 0.00050
Br33 0.00151 0.00113 -0.00060
Br34 -0.00022 0.00146 0.00014
Br35 -0.03096 -0.00830 0.01824
Br36 -0.00715 0.00312 0.00159
Br37 -0.01620 0.00716 0.01224
Br38 0.00044 0.00067 0.00034
Br39 -0.02160 -0.00664 -0.00014
Br40 -0.00077 -0.00102 -0.00032
Br41 0.00029 0.00252 -0.00083
Br42 -0.00714 0.00398 -0.01067
La1 -0.00088 -0.00175 -0.00183
La2 -0.00046 0.00110 0.00219
La3 0.10100 -0.00026 -0.00922
La4 -0.00358 0.00898 -0.00343
Ce1 -0.00222 -0.00270 -0.00016
Ce2 0.00000 0.00132 -0.00541
Pb1 -0.02365 0.00060 -0.00499
Pb2 -0.00149 0.00093 0.00663
Pb3 0.00225 -0.00102 0.00161
Pb4 -0.00218 -0.00587 0.00173
Pb5 0.00532 0.00117 -0.00112
Pb6 -0.00208 -0.00039 -0.00115

La3 moved by 0.00005 0.01500 -0.00002
Zn1 0.00101 0.00033 0.01065
Zn2 0.00197 -0.00142 -0.00046
Zn3 -0.00105 -0.00089 0.00000
Zn4 0.00187 0.00128 0.00162
Zn5 -0.00166 0.00040 -0.00183
Zn6 0.00229 0.01579 -0.00356
Br1 0.00043 -0.00139 0.00085
Br2 0.00003 0.00012 -0.00128
Br3 0.00314 -0.00164 -0.00341
Br4 0.00049 0.00012 -0.00131
Br5 -0.00020 -0.00227 -0.00238
Br6 0.00115 0.00908 0.00277
Br7 0.00027 0.00089 0.00048
Br8 -0.00085 0.00119 0.00114
Br9 -0.00071 0.00055 0.00240
Br10 -0.00045 0.00243 -0.00007
Br11 0.00048 -0.00080 0.00061
Br12 0.00282 -0.00320 -0.00092
Br13 -0.00144 0.00050 0.00074
Br14 0.00221 0.00062 0.00158
Br15 -0.00197 0.00212 -0.00014
Br16 0.00082 0.00007 -0.00076
Br17 -0.00159 -0.00077 -0.00139
Br18 -0.00081 0.00944 -0.00226
Br19 -0.00145 -0.00018 -0.00017
Br20 -0.00103 0.00015 0.00078
Br21 -0.00198 0.00143 0.00038
Br22 0.00060 0.00063 0.00318
Br23 0.00201 0.00255 0.00055
Br24 -0.00110 0.02027 -0.01288
Br25 0.00006 -0.00300 0.00254
Br26 0.00116 -0.00777 -0.00119
Br27 -0.00338 0.00148 -0.00096
Br28 0.00128 0.00011 -0.00038
Br29 0.00003 -0.00029 0.00021
Br30 -0.00023 -0.00205 0.00190
Br31 -0.00085 -0.00213 -0.00141
Br32 0.00060 -0.00064 0.00079
Br33 -0.00006 -0.00083 -0.00202
Br34 -0.00050 0.00230 -0.00004
Br35 0.00460 0.00487 -0.00408
Br36 -0.00589 0.00734 -0.00115
Br37 -0.00958 0.00851 0.00580
Br38 -0.00004 0.00047 0.00092
Br39 0.01221 0.01676 -0.00125
Br40 -0.00092 -0.00115 -0.00025
Br41 0.00038 0.00209 -0.00084
Br42 -0.00423 0.00911 -0.00956
La1 0.00079 -0.00199 -0.00244
La2 -0.00114 0.00331 0.00056
La3 -0.00153 -0.09155 0.01181
La4 -0.00866 0.01042 0.00228
Ce1 -0.00015 -0.00333 -0.00058
Ce2 0.00186 -0.00462 0.00788
Pb1 0.00397 -0.00758 0.00100
Pb2 -0.00026 -0.00087 0.00326
Pb3 0.00064 -0.00578 -0.00222
Pb4 0.00340 0.00835 -0.00210
Pb5 0.00320 -0.00059 -0.00449
Pb6 -0.00208 0.00165 0.00112

La3 moved by -0.00005 -0.01500 0.00002
Zn1 -0.00456 -0.00193 -0.01117
Zn2 0.00197 0.00000 -0.00208
Zn3 0.00003 -0.00254 -0.00175
Zn4 0.00169 -0.00151 0.00128
Zn5 -0.00329 -0.00255 -0.00123
Zn6 -0.00123 -0.01401 0.00404
Br1 0.00038 0.00051 -0.00062
Br2 0.00010 0.00025 0.00180
Br3 0.00051 0.00106 0.00076
Br4 0.00021 -0.00059 -0.00044
Br5 0.00283 0.00103 0.00254
Br6 -0.00078 -0.00688 -0.00480
Br7 -0.00001 0.00101 -0.00049
Br8 -0.00083 0.00104 0.00175
Br9 -0.00020 0.00107 0.00080
Br10 -0.00087 -0.00045 0.00079
Br11 0.00012 -0.00234 -0.00057
Br12 0.00347 -0.00187 -0.00019
Br13 -0.00002 -0.00257 0.00059
Br14 -0.00010 -0.00078 -0.00018
Br15 -0.00133 -0.00101 0.00039
Br16 -0.00032 0.00093 0.00185
Br17 -0.00306 0.00076 0.00080
Br18 0.00057 -0.00971 -0.00022
Br19 -0.00065 0.00100 0.00138
Br20 -0.00099 0.00225 -0.00119
Br21 0.00033 0.00029 -0.00050
Br22 0.00067 0.00156 0.00299
Br23 0.00087 0.00095 -0.00068
Br24 0.00391 -0.02108 0.01041
Br25 -0.00011 -0.00078 -0.00302
Br26 0.00263 0.00524 0.00032
Br27 -0.00316 0.00028 -0.00122
Br28 0.00130 0.00075 -0.00161
Br29 -0.00021 -0.00100 -0.00004
Br30 0.00061 0.00394 -0.00135
Br31 -0.00133 0.00212 -0.00091
Br32 -0.00102 0.00110 -0.00222
Br33 0.00171 0.00277 0.00019
Br34 -0.00082 0.00213 -0.00040
Br35 -0.00572 -0.00463 0.00351
Br36 0.00926 -0.00464 0.00328
Br37 0.00841 -0.00753 -0.00413
Br38 0.00072 0.00090 -0.00090
Br39 -0.01389 -0.01391 -0.00004
Br40 -0.00087 -0.00067 -0.00007
Br41 -0.00016 0.00335 -0.00103
Br42 0.00485 -0.00910 0.00876
La1 0.00161 -0.00154 0.00209
La2 -0.00105 -0.00058 0.00152
La3 0.00257 0.08802 -0.01217
La4 0.00672 -0.00900 -0.00135
Ce1 -0.00016 -0.00291 0.00194
Ce2 -0.00016 0.00870 -0.00810
Pb1 -0.00229 0.00613 0.00003
Pb2 0.00112 -0.00060 -0.00404
Pb3 0.00013 0.00307 0.00643
Pb4 -0.00744 -0.01024 0.00320
Pb5 -0.00071 -0.00303 0.00632
Pb6 -0.00195 -0.00220 -0.00108

La3 moved by 0.00322 0.00563 0.01352
Zn1 -0.00375 0.01219 0.00271
Zn2 0.00187 -0.00016 -0.00085
Zn3 -0.00059 -0.00165 0.00198
Zn4 0.00252 0.00011 0.00448
Zn5 -0.00160 -0.00135 -0.00222
Zn6 0.00095 0.00644 -0.00545
Br1 0.00044 0.00004 -0.00031
Br2 0.00006 0.00023 -0.00343
Br3 0.00437 -0.00355 -0.00326
Br4 0.00013 0.00004 -0.00273
Br5 -0.00093 -0.00407 -0.00211
Br6 0.00700 0.00687 0.02543
Br7 -0.00143 0.00157 -0.00066
Br8 -0.00110 0.00104 -0.00020
Br9 -0.00028 0.00123 0.00209
Br10 -0.00274 0.00168 0.00033
Br11 0.00029 -0.00169 -0.00306
Br12 0.00243 -0.00425 -0.00150
Br13 -0.00099 -0.00028 0.00147
Br14 -0.00048 0.00063 0.00140
Br15 -0.00013 0.00013 -0.00148
Br16 0.00093 -0.00003 0.00122
Br17 -0.00120 -0.00135 -0.00197
Br18 -0.00047 0.00521 0.00435
Br19 -0.00127 -0.00032 -0.00057
Br20 -0.00072 0.00300 -0.00251
Br21 0.00066 0.00106 0.00009
Br22 0.00046 0.00111 0.00290
Br23 0.00111 0.00236 -0.00255
Br24 0.00105 -0.00006 0.00534
Br25 0.00075 -0.00083 0.00319
Br26 0.00156 -0.00280 0.00037
Br27 -0.00287 0.00112 -0.00129
Br28 0.00224 0.00214 -0.00462
Br29 0.00030 -0.00074 0.00123
Br30 -0.00042 -0.00117 0.00203
Br31 -0.00153 -0.00037 -0.00067
Br32 -0.00015 0.00039 -0.00051
Br33 0.00035 0.00070 -0.00028
Br34 -0.00137 0.00257 0.00083
Br35 0.00034 0.00065 0.00200
Br36 -0.00058 0.00251 0.00558
Br37 -0.00854 0.00482 0.00909
Br38 0.00086 0.00061 -0.00172
Br39 0.00708 0.00842 0.00220
Br40 -0.00072 -0.00137 -0.00043
Br41 -0.00066 0.00381 -0.00141
Br42 0.01304 -0.00792 0.02271
La1 0.00225 -0.00304 0.00266
La2 -0.00264 0.00286 0.00230
La3 -0.01267 -0.02570 -0.08688
La4 0.00006 0.00378 -0.00628
Ce1 0.00173 -0.00526 0.00366
Ce2 0.00541 0.00454 0.01372
Pb1 0.00087 -0.00272 -0.00488
Pb2 -0.00109 0.00086 0.00209
Pb3 -0.00285 -0.00945 0.00952
Pb4 -0.00034 0.00385 -0.00706
Pb5 -0.00517 -0.00915 0.00921
Pb6 -0.00185 0.00071 0.00470

La3 moved by -0.00322 -0.00563 -0.01352
Zn1 0.00011 -0.01354 -0.00337
Zn2 0.00207 -0.00124 -0.00171
Zn3 -0.00043 -0.00177 -0.00371
Zn4 0.00103 -0.00034 -0.00156
Zn5 -0.00335 -0.00078 -0.00083
Zn6 0.00009 -0.00481 0.00601
Br1 0.00036 -0.00093 0.00056
Br2 0.00008 0.00014 0.00395
Br3 -0.00070 0.00293 0.00061
Br4 0.00057 -0.00052 0.00098
Br5 0.00355 0.00280 0.00229
Br6 -0.00635 -0.00430 -0.02550
Br7 0.00168 0.00034 0.00066
Br8 -0.00058 0.00119 0.00308
Br9 -0.00064 0.00039 0.00112
Br10 0.00143 0.00029 0.00039
Br11 0.00031 -0.00144 0.00311
Br12 0.00386 -0.00082 0.00038
Br13 -0.00047 -0.00179 -0.00013
Br14 0.00258 -0.00075 0.00000
Br15 -0.00318 0.00098 0.00174
Br16 -0.00042 0.00104 -0.00017
Br17 -0.00345 0.00133 0.00137
Br18 0.00017 -0.00558 -0.00702
Br19 -0.00083 0.00113 0.00177
Br20 -0.00130 -0.00062 0.00210
Br21 -0.00232 0.00066 -0.00023
Br22 0.00081 0.00108 0.00326
Br23 0.00179 0.00112 0.00243
Br24 0.00153 0.00049 -0.00866
Br25 -0.00081 -0.00296 -0.00372
Br26 0.00223 0.00027 -0.00125
Br27 -0.00366 0.00064 -0.00089
Br28 0.00036 -0.00126 0.00261
Br29 -0.00048 -0.00054 -0.00106
Br30 0.00079 0.00306 -0.00146
Br31 -0.00064 0.00035 -0.00165
Br32 -0.00024 0.00006 -0.00090
Br33 0.00130 0.00124 -0.00157
Br34 0.00005 0.00184 -0.00130
Br35 -0.00123 -0.00047 -0.00263
Br36 0.00428 -0.00049 -0.00351
Br37 0.00733 -0.00386 -0.00725
Br38 -0.00018 0.00077 0.00175
Br39 -0.00946 -0.00613 -0.00354
Br40 -0.00106 -0.00045 0.00012
Br41 0.00088 0.00162 -0.00047
Br42 -0.01287 0.00868 -0.02462
La1 0.00015 -0.00052 -0.00302
La2 0.00046 -0.00011 -0.00025
La3 0.01458 0.02113 0.08679
La4 -0.00217 -0.00227 0.00727
Ce1 -0.00204 -0.00096 -0.00225
Ce2 -0.00375 -0.00049 -0.01394
Pb1 0.00076 0.00129 0.00591
Pb2 0.00194 -0.00235 -0.00286
Pb3 0.00359 0.00659 -0.00531
Pb4 -0.00363 -0.00570 0.00821
Pb5 0.00772 0.00560 -0.00744
Pb6 -0.00219 -0.00125 -0.00468

La4 moved by 0.01500 -0.00002 0.00002
Zn1 -0.00157 -0.00129 -0.00154
Zn2 0.00207 -0.00068 -0.00019
Zn3 -0.00025 -0.00164 -0.00028
Zn4 0.00221 -0.00033 0.00045
Zn5 0.00162 -0.00350 -0.00578
Zn6 -0.00190 0.00950 0.00470
Br1 0.00003 -0.00103 0.00100
Br2 0.00037 0.00087 -0.00073
Br3 0.00123 0.00015 -0.00102
Br4 0.00056 0.00008 -0.00120
Br5 0.00235 -0.00017 0.00135
Br6 -0.00016 0.00263 -0.00038
Br7 0.00169 0.00065 -0.00023
Br8 -0.00093 0.00092 0.00075
Br9 -0.00154 0.00102 0.00108
Br10 -0.00109 0.00057 0.00159
Br11 0.00042 -0.00071 0.00152
Br12 0.00287 -0.00236 -0.00003
Br13 -0.00096 -0.00164 -0.00071
Br14 0.00271 -0.00119 -0.00099
Br15 -0.00164 0.00044 -0.00002
Br16 0.00400 0.00275 0.00334
Br17 -0.00222 -0.00007 -0.00049
Br18 -0.00277 0.00056 -0.00312
Br19 -0.00126 0.00024 -0.00001
Br20 -0.00095 0.00120 -0.00099
Br21 -0.00020 0.00112 -0.00030
Br22 0.00039 0.00110 0.00440
Br23 0.00110 0.00177 -0.00016
Br24 0.01450 -0.00448 -0.01103
Br25 0.00016 -0.00323 -0.00297
Br26 0.01319 0.00457 -0.00378
Br27 -0.00373 0.00080 -0.00131
Br28 0.00076 -0.00010 0.00015
Br29 0.03367 0.00946 -0.01366
Br30 -0.00058 0.00099 -0.00040
Br31 0.00422 -0.00719 -0.00096
Br32 0.00497 -0.00250 0.00772
Br33 -0.00174 0.00114 -0.00100
Br34 -0.00118 0.00242 0.00089
Br35 -0.00482 -0.00096 -0.00044
Br36 0.00074 -0.00118 0.00185
Br37 0.00420 -0.00087 0.00028
Br38 0.00039 0.00095 -0.00071
Br39 0.00008 0.00106 -0.00075
Br40 -0.00090 -0.00103 -0.00042
Br41 -0.00014 0.00280 -0.00076
Br42 0.00005 0.00035 -0.00153
La1 0.00204 -0.00068 0.00430
La2 0.00089 0.00096 0.00242
La3 0.00341 -0.00960 0.00374
La4 -0.09591 0.00233 0.01008
Ce1 -0.00080 -0.00316 -0.00089
Ce2 0.00281 0.00202 0.00181
Pb1 0.00056 0.00721 0.00053
Pb2 -0.00186 -0.00158 0.00017
Pb3 0.00223 -0.00236 -0.00367
Pb4 0.02015 -0.00549 0.00476
Pb5 0.00108 -0.00092 0.00237
Pb6 -0.00465 -0.00272 0.00125

La4 moved by -0.01500 0.00002 -0.00002
Zn1 -0.00202 -0.00024 0.00090
Zn2 0.00186 -0.00073 -0.00234
Zn3 -0.00076 -0.00178 -0.00145
Zn4 0.00133 0.00010 0.00246
Zn5 -0.00663 0.00133 0.00274
Zn6 0.00290 -0.00792 -0.00420
Br1 0.00077 0.00016 -0.00077
Br2 -0.00024 -0.00052 0.00125
Br3 0.00242 -0.00074 -0.00162
Br4 0.00016 -0.00055 -0.00056
Br5 0.00027 -0.00107 -0.00118
Br6 0.00055 -0.00044 -0.00175
Br7 -0.00144 0.00126 0.00022
Br8 -0.00075 0.00132 0.00213
Br9 0.00063 0.00061 0.00211
Br10 -0.00023 0.00140 -0.00085
Br11 0.00019 -0.00243 -0.00148
Br12 0.00342 -0.00271 -0.00108
Br13 -0.00049 -0.00044 0.00201
Br14 -0.00052 0.00108 0.00240
Br15 -0.00168 0.00068 0.00027
Br16 -0.00342 -0.00165 -0.00217
Br17 -0.00244 0.00006 -0.00010
Br18 0.00282 -0.00026 0.00110
Br19 -0.00084 0.00057 0.00121
Br20 -0.00107 0.00119 0.00059
Br21 -0.00145 0.00060 0.00015
Br22 0.00088 0.00109 0.00176
Br23 0.00179 0.00173 0.00006
Br24 -0.01292 0.00555 0.00837
Br25 -0.00022 -0.00054 0.00249
Br26 -0.01019 -0.00778 0.00299
Br27 -0.00280 0.00096 -0.00088
Br28 0.00183 0.00097 -0.00214
Br29 -0.03128 -0.00998 0.01308
Br30 0.00096 0.00091 0.00094
Br31 -0.00631 0.00690 -0.00142
Br32 -0.00549 0.00296 -0.00907
Br33 0.00340 0.00082 -0.00083
Br34 -0.00014 0.00197 -0.00134
Br35 0.00378 0.00108 -0.00010
Br36 0.00303 0.00302 0.00015
Br37 -0.00565 0.00188 0.00160
Br38 0.00029 0.00042 0.00074
Br39 -0.00262 0.00106 -0.00048
Br40 -0.00089 -0.00080 0.00011
Br41 0.00036 0.00263 -0.00110
Br42 0.00063 -0.00035 0.00107
La1 0.00033 -0.00288 -0.00466
La2 -0.00308 0.00176 -0.00032
La3 -0.00162 0.00581 -0.00393
La4 0.09296 -0.00127 -0.00934
Ce1 0.00047 -0.00306 0.00226
Ce2 -0.00109 0.00203 -0.00203
Pb1 0.00097 -0.00853 0.00050
Pb2 0.00264 0.00002 -0.00091
Pb3 -0.00147 -0.00041 0.00789
Pb4 -0.02402 0.00359 -0.00364
Pb5 0.00147 -0.00266 -0.00058
Pb6 0.00065 0.00219 -0.00124

La4 moved by 0.00005 0.01500 -0.00002
Zn1 -0.00117 0.00186 -0.00099
Zn2 0.00224 0.00073 -0.00092
Zn3 -0.00043 -0.00186 0.00027
Zn4 0.00057 -0.00143 0.00272
Zn5 -0.01261 0.00294 0.00907
Zn6 0.00192 0.01038 0.00230
Br1 0.00016 0.00024 0.00023
Br2 -0.00006 -0.00019 0.00118
Br3 0.00175 -0.00072 -0.00117
Br4 0.00053 -0.00018 -0.00087
Br5 0.00080 -0.00107 0.00073
Br6 0.00052 -0.00060 -0.00185
Br7 -0.00018 0.00174 -0.00024
Br8 -0.00114 0.00078 0.00045
Br9 -0.00043 0.00185 0.00164
Br10 -0.00082 0.00049 0.00132
Br11 0.00029 -0.00189 -0.00113
Br12 0.00316 -0.00172 -0.00050
Br13 -0.00101 -0.00302 -0.00035
Br14 -0.00271 0.00073 -0.00381
Br15 -0.00167 0.00040 0.00060
Br16 0.00259 0.00978 0.00898
Br17 -0.00242 0.00016 -0.00051
Br18 0.00153 0.00108 0.00035
Br19 -0.00052 0.00129 0.00108
Br20 -0.00110 0.00119 -0.00097
Br21 -0.00095 0.00004 0.00058
Br22 0.00171 0.00062 0.00007
Br23 0.00132 0.00153 0.00039
Br24 -0.00496 0.00709 0.00193
Br25 -0.00013 -0.00376 -0.00270
Br26 0.00999 0.01024 -0.00187
Br27 -0.00352 0.00060 -0.00148
Br28 0.00152 0.00085 -0.00198
Br29 0.00563 0.00710 -0.00396
Br30 0.00098 0.00236 0.00084
Br31 -0.00516 0.02231 -0.00549
Br32 -0.00225 0.00806 -0.00852
Br33 0.00296 0.00289 -0.00049
Br34 0.00032 -0.00242 -0.00066
Br35 -0.00087 0.00022 -0.00045
Br36 0.00161 -0.00156 0.00149
Br37 -0.00245 0.01959 -0.00937
Br38 0.00051 0.00129 0.00013
Br39 -0.00112 -0.00400 -0.00025
Br40 -0.00088 -0.00152 -0.00025
Br41 0.00036 0.00248 -0.00107
Br42 0.00096 -0.00117 0.00140
La1 0.00191 -0.00846 0.00532
La2 -0.00110 0.00101 -0.00035
La3 -0.00748 0.00779 0.00125
La4 0.00039 -0.08629 0.00916
Ce1 0.00007 -0.00124 0.00145
Ce2 0.00045 0.00170 -0.00233
Pb1 0.00787 0.00809 -0.00155
Pb2 0.00004 -0.00671 -0.00443
Pb3 -0.00039 -0.00141 0.00580
Pb4 0.00325 -0.01120 0.00093
Pb5 0.00118 0.00056 0.00139
Pb6 -0.00159 0.00036 -0.00253

La4 moved by -0.00005 -0.01500 0.00002
Zn1 -0.00243 -0.00340 0.00036
Zn2 0.00169 -0.00213 -0.00160
Zn3 -0.00060 -0.00156 -0.00199
Zn4 0.00300 0.00122 0.00018
Zn5 0.00778 -0.00514 -0.01224
Zn6 -0.00098 -0.00874 -0.00177
Br1 0.00065 -0.00112 0.00000
Br2 0.00019 0.00054 -0.00067
Br3 0.00190 0.00014 -0.00147
Br4 0.00018 -0.00030 -0.00088
Br5 0.00184 -0.00017 -0.00056
Br6 -0.00013 0.00282 -0.00027
Br7 0.00044 0.00017 0.00023
Br8 -0.00054 0.00146 0.00243
Br9 -0.00049 -0.00022 0.00157
Br10 -0.00048 0.00151 -0.00060
Br11 0.00031 -0.00124 0.00118
Br12 0.00312 -0.00337 -0.00060
Br13 -0.00045 0.00094 0.00165
Br14 0.00490 -0.00057 0.00531
Br15 -0.00162 0.00072 -0.00036
Br16 -0.00204 -0.00858 -0.00790
Br17 -0.00224 -0.00019 -0.00010
Br18 -0.00151 -0.00072 -0.00243
Br19 -0.00156 -0.00046 0.00012
Br20 -0.00092 0.00120 0.00056
Br21 -0.00068 0.00167 -0.00072
Br22 -0.00045 0.00156 0.00613
Br23 0.00159 0.00197 -0.00050
Br24 0.00725 -0.00645 -0.00510
Br25 0.00008 -0.00001 0.00221
Br26 -0.00684 -0.01326 0.00102
Br27 -0.00302 0.00117 -0.00072
Br28 0.00107 0.00001 0.00002
Br29 -0.00566 -0.00842 0.00413
Br30 -0.00062 -0.00049 -0.00028
Br31 0.00370 -0.02392 0.00300
Br32 0.00188 -0.00746 0.00723
Br33 -0.00136 -0.00097 -0.00136
Br34 -0.00164 0.00684 0.00023
Br35 -0.00018 -0.00005 -0.00009
Br36 0.00216 0.00338 0.00050
Br37 0.00083 -0.01722 0.01042
Br38 0.00018 0.00009 -0.00008
Br39 -0.00139 0.00611 -0.00098
Br40 -0.00091 -0.00031 -0.00007
Br41 -0.00014 0.00295 -0.00080
Br42 -0.00028 0.00117 -0.00187
La1 0.00047 0.00483 -0.00565
La2 -0.00110 0.00172 0.00241
La3 0.00909 -0.01163 -0.00134
La4 -0.00228 0.08784 -0.00761
Ce1 -0.00045 -0.00500 -0.00007
Ce2 0.00123 0.00239 0.00218
Pb1 -0.00619 -0.00946 0.00256
Pb2 0.00080 0.00512 0.00360
Pb3 0.00116 -0.00138 -0.00164
Pb4 -0.00726 0.00943 0.00015
Pb5 0.00135 -0.00414 0.00038
Pb6 -0.00242 -0.00086 0.00254

La4 moved by 0.00322 0.00563 0.01352
Zn1 -0.00287 0.00029 -0.00161
Zn2 0.00219 0.00016 -0.00102
Zn3 0.00116 -0.00006 0.00303
Zn4 0.00065 0.00017 0.00394
Zn5 -0.00682 0.00203 0.00117
Zn6 0.00212 0.00524 0.00003
Br1 0.00152 -0.00003 -0.00018
Br2 0.00107 0.00263 -0.00366
Br3 0.00196 -0.00039 -0.00134
Br4 0.00140 0.00223 -0.00508
Br5 0.00232 -0.00015 0.00104
Br6 0.00073 0.00012 -0.00058
Br7 0.00193 0.00035 -0.00169
Br8 -0.00115 0.00017 -0.00068
Br9 -0.00284 0.00137 0.00171
Br10 -0.00018 0.00168 0.00123
Br11 0.00046 -0.00242 -0.00222
Br12 0.00444 -0.00262 -0.00128
Br13 -0.00122 -0.00195 0.00164
Br14 -0.00272 -0.00346 0.00175
Br15 -0.00413 0.00165 -0.00069
Br16 0.00910 0.01923 0.03398
Br17 -0.00293 0.00003 -0.00169
Br18 -0.00108 0.00113 -0.00003
Br19 -0.00207 -0.00049 -0.00222
Br20 -0.00116 0.00036 -0.00287
Br21 -0.00083 0.00120 -0.00040
Br22 0.00184 0.00014 0.00201
Br23 0.00171 0.00174 -0.00137
Br24 -0.00509 0.00330 0.00644
Br25 -0.00020 -0.00328 -0.00131
Br26 0.00681 0.00520 0.00059
Br27 -0.00421 -0.00055 -0.00154
Br28 0.00129 0.00111 -0.00315
Br29 0.00297 0.00152 0.00143
Br30 -0.00073 0.00121 0.00175
Br31 -0.00359 0.00819 0.00063
Br32 0.00814 -0.00617 0.02002
Br33 0.00193 0.00222 0.00025
Br34 -0.00053 -0.00008 0.00049
Br35 -0.00029 -0.00027 0.00076
Br36 0.00158 -0.00011 0.00214
Br37 -0.00128 -0.00004 0.00809
Br38 -0.00016 0.00154 -0.00295
Br39 -0.00162 0.00006 -0.00004
Br40 -0.00142 -0.00012 -0.00035
Br41 0.00060 0.00243 -0.00130
Br42 0.00058 -0.00001 0.00026
La1 0.00648 0.00320 0.01256
La2 0.00108 -0.00091 0.00416
La3 0.00189 0.00167 -0.00707
La4 -0.01178 -0.02374 -0.08680
Ce1 -0.00128 -0.00283 0.00235
Ce2 0.00234 0.00070 0.00282
Pb1 0.00332 0.00329 -0.00771
Pb2 -0.00554 -0.01507 0.01138
Pb3 -0.00124 0.00033 0.00543
Pb4 0.00078 -0.00430 -0.00385
Pb5 0.00139 -0.00097 0.00416
Pb6 -0.00681 -0.00788 0.00745

La4 moved by -0.00322 -0.00563 -0.01352
Zn1 -0.00072 -0.00183 0.00095
Zn2 0.00175 -0.00156 -0.00154
Zn3 -0.00218 -0.00337 -0.00477
Zn4 0.00291 -0.00040 -0.00103
Zn5 0.00187 -0.00416 -0.00416
Zn6 -0.00112 -0.00355 0.00056
Br1 -0.00071 -0.00085 0.00042
Br2 -0.00094 -0.00226 0.00416
Br3 0.00169 -0.00020 -0.00128
Br4 -0.00071 -0.00274 0.00337
Br5 0.00033 -0.00108 -0.00085
Br6 -0.00034 0.00210 -0.00152
Br7 -0.00164 0.00154 0.00167
Br8 -0.00052 0.00206 0.00357
Br9 0.00189 0.00026 0.00151
Br10 -0.00114 0.00030 -0.00052
Br11 0.00014 -0.00070 0.00226
Br12 0.00183 -0.00246 0.00017
Br13 -0.00024 -0.00012 -0.00030
Br14 0.00492 0.00352 -0.00010
Br15 0.00086 -0.00055 0.00093
Br16 -0.00889 -0.01879 -0.03573
Br17 -0.00171 -0.00005 0.00110
Br18 0.00111 -0.00080 -0.00207
Br19 -0.00001 0.00131 0.00342
Br20 -0.00085 0.00204 0.00246
Br21 -0.00081 0.00052 0.00025
Br22 -0.00059 0.00206 0.00415
Br23 0.00119 0.00175 0.00126
Br24 0.00741 -0.00268 -0.00972
Br25 0.00015 -0.00050 0.00077
Br26 -0.00312 -0.00784 -0.00141
Br27 -0.00233 0.00231 -0.00064
Br28 0.00129 -0.00025 0.00118
Br29 -0.00329 -0.00283 -0.00124
Br30 0.00108 0.00067 -0.00116
Br31 0.00155 -0.00838 -0.00296
Br32 -0.00808 0.00611 -0.01987
Br33 -0.00028 -0.00029 -0.00211
Br34 -0.00078 0.00448 -0.00095
Br35 -0.00076 0.00043 -0.00130
Br36 0.00218 0.00194 -0.00014
Br37 -0.00014 0.00112 -0.00625
Br38 0.00084 -0.00016 0.00299
Br39 -0.00091 0.00205 -0.00119
Br40 -0.00037 -0.00171 0.00005
Br41 -0.00038 0.00301 -0.00057
Br42 0.00010 0.00003 -0.00075
La1 -0.00405 -0.00673 -0.01283
La2 -0.00325 0.00363 -0.00213
La3 -0.00011 -0.00558 0.00692
La4 0.00973 0.02612 0.08866
Ce1 0.00093 -0.00339 -0.00094
Ce2 -0.00065 0.00338 -0.00295
Pb1 -0.00171 -0.00472 0.00864
Pb2 0.00646 0.01374 -0.01229
Pb3 0.00201 -0.00310 -0.00128
Pb4 -0.00478 0.00248 0.00491
Pb5 0.00115 -0.00261 -0.00235
Pb6 0.00276 0.00731 -0.00741

Ce1 moved by 0.01500 -0.00002 0.00002
Zn1 -0.00260 -0.00123 -0.00015
Zn2 0.00236 -0.00073 -0.00096
Zn3 0.00125 -0.00259 -0.00141
Zn4 -0.00998 0.00555 0.00140
Zn5 -0.00576 0.00083 -0.00487
Zn6 0.00133 0.00039 -0.00028
Br1 0.00224 -0.00082 -0.00002
Br2 -0.00001 0.00199 0.00158
Br3 0.00243 -0.00088 -0.00195
Br4 0.00288 0.00125 -0.00146
Br5 0.00233 0.00068 0.00153
Br6 0.00034 0.00197 -0.00165
Br7 0.00003 0.00021 0.00130
Br8 -0.00125 0.00125 0.00132
Br9 -0.00048 0.00115 0.00095
Br10 0.00376 -0.00135 0.00054
Br11 0.00173 -0.00154 0.00247
Br12 0.00512 -0.00184 -0.00053
Br13 -0.00076 -0.00106 0.00010
Br14 0.00125 0.00009 0.00048
Br15 -0.00599 -0.00031 -0.00038
Br16 -0.00020 0.00000 0.00148
Br17 -0.00365 0.00005 0.00024
Br18 -0.00034 0.00033 -0.00239
Br19 -0.00177 0.00025 0.00029
Br20 -0.00148 0.00196 -0.00056
Br21 0.02638 0.00869 -0.01720
Br22 0.00947 -0.00012 0.00272
Br23 0.01767 -0.00493 -0.01176
Br24 0.00118 0.00026 -0.00202
Br25 -0.00135 -0.00133 -0.00014
Br26 0.00177 -0.00116 -0.00028
Br27 -0.00345 0.00109 -0.00120
Br28 0.00909 -0.00344 0.00887
Br29 0.00029 -0.00032 -0.00019
Br30 0.00030 0.00103 -0.00070
Br31 -0.00076 -0.00025 -0.00080
Br32 -0.00061 -0.00023 0.00001
Br33 0.00128 0.00050 -0.00148
Br34 0.00225 0.00217 0.00254
Br35 -0.00040 0.00006 -0.00040
Br36 0.00164 0.00085 0.00094
Br37 -0.00106 -0.00003 0.00193
Br38 -0.00072 0.00092 -0.00058
Br39 -0.00238 0.00100 0.00015
Br40 -0.00172 -0.00114 -0.00029
Br41 0.02013 0.01066 -0.00148
Br42 -0.00275 -0.00001 -0.00162
La1 0.00327 -0.00219 0.00066
La2 -0.00019 0.00210 0.00652
La3 0.00296 -0.00194 0.00160
La4 -0.00167 0.00098 -0.00071
Ce1 -0.09656 -0.00494 0.00917
Ce2 0.00335 -0.00652 0.00432
Pb1 -0.00107 -0.00108 0.00100
Pb2 0.00071 0.00417 -0.00167
Pb3 -0.00383 -0.00446 0.00417
Pb4 -0.00193 -0.00083 0.00175
Pb5 0.02595 -0.00316 0.00643
Pb6 -0.00006 -0.00204 -0.00731

Ce1 moved by -0.01500 0.00002 -0.00002
Zn1 -0.00100 -0.00032 -0.00047
Zn2 0.00159 -0.00067 -0.00159
Zn3 -0.00224 -0.00084 -0.00035
Zn4 0.01328 -0.00572 0.00153
Zn5 0.00075 -0.00301 0.00166
Zn6 -0.00031 0.00128 0.00085
Br1 -0.00138 -0.00007 0.00026
Br2 0.00015 -0.00154 -0.00111
Br3 0.00124 0.00028 -0.00069
Br4 -0.00259 -0.00182 -0.00031
Br5 0.00033 -0.00188 -0.00131
Br6 0.00005 0.00027 -0.00050
Br7 0.00024 0.00167 -0.00127
Br8 -0.00043 0.00098 0.00157
Br9 -0.00046 0.00048 0.00221
Br10 -0.00544 0.00344 0.00033
Br11 -0.00111 -0.00159 -0.00239
Br12 0.00123 -0.00319 -0.00064
Br13 -0.00070 -0.00101 0.00122
Br14 0.00086 -0.00025 0.00094
Br15 0.00260 0.00148 0.00065
Br16 0.00070 0.00103 -0.00039
Br17 -0.00104 -0.00001 -0.00085
Br18 0.00029 0.00001 0.00018
Br19 -0.00034 0.00057 0.00093
Br20 -0.00055 0.00042 0.00017
Br21 -0.03127 -0.00731 0.01830
Br22 -0.00824 0.00269 0.00351
Br23 -0.01415 0.00812 0.01098
Br24 0.00140 0.00025 -0.00135
Br25 0.00129 -0.00247 -0.00040
Br26 0.00203 -0.00137 -0.00060
Br27 -0.00309 0.00068 -0.00099
Br28 -0.00637 0.00432 -0.01125
Br29 -0.00048 -0.00096 0.00037
Br30 0.00008 0.00085 0.00124
Br31 -0.00144 0.00024 -0.00148
Br32 0.00019 0.00067 -0.00142
Br33 0.00041 0.00146 -0.00036
Br34 -0.00372 0.00205 -0.00315
Br35 -0.00062 0.00009 -0.00015
Br36 0.00213 0.00098 0.00105
Br37 -0.00040 0.00107 -0.00010
Br38 0.00135 0.00045 0.00062
Br39 -0.00016 0.00110 -0.00138
Br40 -0.00010 -0.00069 -0.00003
Br41 -0.01957 -0.00459 -0.00052
Br42 0.00334 0.00006 0.00106
La1 -0.00083 -0.00136 -0.00102
La2 -0.00196 0.00066 -0.00434
La3 -0.00120 -0.00193 -0.00163
La4 -0.00038 0.00046 0.00167
Ce1 0.09940 -0.00119 -0.00798
Ce2 -0.00162 0.01008 -0.00411
Pb1 0.00269 -0.00030 -0.00003
Pb2 0.00022 -0.00568 0.00079
Pb3 0.00447 0.00159 0.00010
Pb4 -0.00206 -0.00105 -0.00062
Pb5 -0.02310 -0.00040 -0.00456
Pb6 -0.00392 0.00141 0.00714

Ce1 moved by 0.00005 0.01500 -0.00002
Zn1 -0.00233 0.00005 0.00055
Zn2 0.00206 0.00067 -0.00108
Zn3 0.00029 -0.00025 -0.00115
Zn4 0.00374 0.01466 -0.00231
Zn5 0.00034 0.00008 0.00937
Zn6 0.00050 0.00014 0.00103
Br1 0.00009 0.00111 -0.00015
Br2 0.00063 -0.00021 -0.00098
Br3 0.00256 -0.00105 -0.00240
Br4 -0.00051 0.00914 -0.00206
Br5 0.00092 -0.00121 -0.00068
Br6 0.00017 0.00007 -0.00010
Br7 -0.00102 0.00151 0.00045
Br8 -0.00087 0.00066 0.00153
Br9 0.00010 0.00162 0.00220
Br10 -0.00311 0.02079 -0.01066
Br11 0.00037 -0.00268 0.00277
Br12 0.00241 -0.00882 -0.00126
Br13 -0.00055 -0.00031 0.00121
Br14 0.00106 -0.00037 0.00128
Br15 -0.00150 0.00090 0.00024
Br16 -0.00015 -0.00248 0.00213
Br17 -0.00208 -0.00209 -0.00055
Br18 0.00082 -0.00067 0.00044
Br19 -0.00193 -0.00136 -0.00047
Br20 -0.00084 0.00127 -0.00002
Br21 0.00429 0.00588 -0.00391
Br22 -0.00664 0.00656 0.00079
Br23 -0.00766 0.00982 0.00489
Br24 0.00093 0.00003 -0.00080
Br25 -0.00073 -0.00036 -0.00015
Br26 0.00187 -0.00149 -0.00052
Br27 -0.00301 0.00026 -0.00100
Br28 -0.00323 0.00971 -0.01010
Br29 -0.00008 -0.00156 0.00081
Br30 0.00015 0.00088 -0.00117
Br31 0.00018 -0.00132 -0.00319
Br32 -0.00006 0.00059 -0.00115
Br33 -0.00067 -0.00066 -0.00335
Br34 0.00020 0.01030 0.00342
Br35 -0.00039 0.00002 0.00020
Br36 0.00187 0.00099 0.00070
Br37 -0.00096 0.00028 0.00169
Br38 0.00055 0.00212 -0.00041
Br39 -0.00137 0.00163 -0.00048
Br40 -0.00122 -0.00158 -0.00050
Br41 0.01315 0.01843 -0.00158
Br42 0.00140 0.00067 0.00061
La1 0.00118 -0.00199 -0.00142
La2 -0.00004 -0.00530 0.00891
La3 0.00048 -0.00214 -0.00227
La4 -0.00109 0.00261 0.00002
Ce1 -0.00284 -0.09197 0.01232
Ce2 -0.00632 0.01124 0.00162
Pb1 0.00103 -0.00505 -0.00369
Pb2 0.00578 0.00838 -0.00315
Pb3 0.00227 -0.00016 -0.00316
Pb4 -0.00202 0.00099 0.00160
Pb5 0.00450 -0.00857 0.00139
Pb6 -0.00267 -0.00039 0.00366

Ce1 moved by -0.00005 -0.01500 0.00002
Zn1 -0.00126 -0.00159 -0.00120
Zn2 0.00188 -0.00207 -0.00147
Zn3 -0.00132 -0.00318 -0.00060
Zn4 -0.00014 -0.01477 0.00517
Zn5 -0.00525 -0.00228 -0.01231
Zn6 0.00050 0.00151 -0.00049
Br1 0.00071 -0.00199 0.00039
Br2 -0.00050 0.00057 0.00149
Br3 0.00109 0.00046 -0.00023
Br4 0.00094 -0.01027 -0.00010
Br5 0.00172 -0.00003 0.00086
Br6 0.00021 0.00216 -0.00202
Br7 0.00129 0.00040 -0.00045
Br8 -0.00080 0.00158 0.00136
Br9 -0.00103 0.00000 0.00097
Br10 0.00203 -0.02011 0.01226
Br11 0.00023 -0.00044 -0.00270
Br12 0.00387 0.00375 0.00015
Br13 -0.00090 -0.00179 0.00010
Br14 0.00107 0.00023 0.00010
Br15 -0.00178 0.00019 0.00002
Br16 0.00066 0.00350 -0.00108
Br17 -0.00258 0.00209 -0.00005
Br18 -0.00083 0.00102 -0.00254
Br19 -0.00015 0.00218 0.00169
Br20 -0.00117 0.00114 -0.00039
Br21 -0.00604 -0.00405 0.00374
Br22 0.00753 -0.00351 0.00550
Br23 0.01079 -0.00636 -0.00515
Br24 0.00166 0.00047 -0.00255
Br25 0.00068 -0.00341 -0.00036
Br26 0.00193 -0.00103 -0.00036
Br27 -0.00353 0.00151 -0.00119
Br28 0.00575 -0.00884 0.00780
Br29 -0.00011 0.00029 -0.00065
Br30 0.00023 0.00100 0.00174
Br31 -0.00235 0.00130 0.00086
Br32 -0.00035 -0.00013 -0.00028
Br33 0.00231 0.00260 0.00148
Br34 -0.00153 -0.00589 -0.00375
Br35 -0.00065 0.00013 -0.00074
Br36 0.00189 0.00085 0.00130
Br37 -0.00047 0.00075 0.00013
Br38 0.00013 -0.00075 0.00043
Br39 -0.00116 0.00047 -0.00075
Br40 -0.00057 -0.00025 0.00019
Br41 -0.01210 -0.01226 -0.00033
Br42 -0.00074 -0.00068 -0.00107
La1 0.00123 -0.00156 0.00108
La2 -0.00215 0.00805 -0.00689
La3 0.00127 -0.00171 0.00213
La4 -0.00099 -0.00115 0.00097
Ce1 0.00188 0.08608 -0.01123
Ce2 0.00814 -0.00724 -0.00178
Pb1 0.00054 0.00371 0.00472
Pb2 -0.00501 -0.00992 0.00235
Pb3 -0.00156 -0.00266 0.00737
Pb4 -0.00194 -0.00284 -0.00049
Pb5 -0.00186 0.00495 0.00045
Pb6 -0.00135 -0.00015 -0.00362

Ce1 moved by 0.00322 0.00563 0.01352
Zn1 -0.00188 -0.00072 0.00253
Zn2 0.00271 -0.00048 0.00180
Zn3 0.00038 -0.00198 -0.00154
Zn4 0.00228 0.00552 -0.00421
Zn5 -0.00443 0.01203 0.00148
Zn6 0.00041 0.00137 0.00067
Br1 0.00197 -0.00087 -0.00149
Br2 0.00076 -0.00030 0.00093
Br3 0.00297 -0.00166 -0.00299
Br4 -0.00043 0.00466 0.00420
Br5 0.00112 -0.00132 -0.00105
Br6 0.00048 0.00295 -0.00338
Br7 0.00165 0.00113 0.00018
Br8 -0.00101 0.00113 0.00126
Br9 -0.00080 0.00143 -0.00094
Br10 -0.00108 0.00106 0.00707
Br11 0.00106 -0.00050 0.00348
Br12 0.00283 -0.00395 0.00024
Br13 -0.00072 -0.00116 -0.00248
Br14 0.00204 0.00164 -0.00294
Br15 -0.00125 0.00043 0.00128
Br16 -0.00034 -0.00163 0.00229
Br17 -0.00276 -0.00035 0.00017
Br18 0.00000 0.00032 -0.00085
Br19 -0.00154 0.00013 0.00125
Br20 -0.00172 0.00155 0.00087
Br21 -0.00011 0.00154 0.00241
Br22 -0.00160 0.00214 0.00747
Br23 -0.00624 0.00613 0.00818
Br24 0.00180 0.00017 -0.00339
Br25 -0.00029 -0.00113 0.00056
Br26 0.00207 -0.00171 -0.00071
Br27 -0.00403 0.00199 -0.00158
Br28 0.01388 -0.00702 0.02144
Br29 -0.00005 -0.00011 -0.00036
Br30 0.00018 0.00097 -0.00339
Br31 0.00143 -0.00326 -0.00308
Br32 -0.00043 0.00050 -0.00256
Br33 -0.00142 -0.00250 -0.00312
Br34 0.00619 0.00766 0.02538
Br35 -0.00210 0.00069 -0.00093
Br36 0.00163 0.00085 -0.00064
Br37 -0.00055 0.00094 0.00142
Br38 -0.00181 0.00137 0.00001
Br39 -0.00087 0.00129 -0.00080
Br40 -0.00165 -0.00267 -0.00109
Br41 0.00823 0.01013 0.00167
Br42 -0.00110 0.00063 0.00052
La1 0.00314 -0.00397 0.00285
La2 0.00356 0.00388 0.01491
La3 0.00194 -0.00317 0.00273
La4 -0.00262 0.00221 0.00174
Ce1 -0.01363 -0.02680 -0.08418
Ce2 0.00215 0.00485 -0.00666
Pb1 -0.00249 -0.00879 0.00798
Pb2 0.00211 0.00402 -0.00813
Pb3 -0.00615 -0.00883 0.01039
Pb4 -0.00178 0.00007 0.00522
Pb5 0.00141 -0.00378 -0.00443
Pb6 -0.00349 0.00128 0.00237

Ce1 moved by -0.00322 -0.00563 -0.01352
Zn1 -0.00170 -0.00081 -0.00315
Zn2 0.00122 -0.00093 -0.00432
Zn3 -0.00140 -0.00145 -0.00020
Zn4 0.00124 -0.00577 0.00714
Zn5 -0.00060 -0.01395 -0.00462
Zn6 0.00061 0.00030 -0.00016
Br1 -0.00117 -0.00001 0.00174
Br2 -0.00058 0.00072 -0.00047
Br3 0.00068 0.00108 0.00036
Br4 0.00073 -0.00589 -0.00653
Br5 0.00152 0.00009 0.00123
Br6 -0.00010 -0.00072 0.00125
Br7 -0.00138 0.00077 -0.00019
Br8 -0.00066 0.00110 0.00162
Br9 -0.00013 0.00020 0.00411
Br10 -0.00043 0.00095 -0.00630
Br11 -0.00047 -0.00264 -0.00345
Br12 0.00350 -0.00108 -0.00143
Br13 -0.00073 -0.00092 0.00378
Br14 0.00010 -0.00176 0.00430
Br15 -0.00206 0.00068 -0.00096
Br16 0.00085 0.00265 -0.00121
Br17 -0.00189 0.00036 -0.00078
Br18 -0.00006 -0.00001 -0.00128
Br19 -0.00055 0.00069 -0.00004
Br20 -0.00029 0.00084 -0.00129
Br21 -0.00157 0.00028 -0.00258
Br22 0.00279 0.00030 -0.00125
Br23 0.00917 -0.00256 -0.00824
Br24 0.00078 0.00033 0.00004
Br25 0.00022 -0.00264 -0.00105
Br26 0.00173 -0.00081 -0.00017
Br27 -0.00250 -0.00022 -0.00061
Br28 -0.01181 0.00863 -0.02503
Br29 -0.00014 -0.00116 0.00054
Br30 0.00020 0.00090 0.00396
Br31 -0.00359 0.00320 0.00075
Br32 0.00002 -0.00004 0.00113
Br33 0.00306 0.00441 0.00127
Br34 -0.00729 -0.00295 -0.02390
Br35 0.00105 -0.00053 0.00039
Br36 0.00213 0.00099 0.00263
Br37 -0.00089 0.00009 0.00042
Br38 0.00250 -0.00001 0.00000
Br39 -0.00166 0.00081 -0.00042
Br40 -0.00014 0.00084 0.00077
Br41 -0.00799 -0.00452 -0.00372
Br42 0.00173 -0.00058 -0.00098
La1 -0.00074 0.00042 -0.00316
La2 -0.00576 -0.00116 -0.01287
La3 -0.00017 -0.00069 -0.00285
La4 0.00054 -0.00073 -0.00078
Ce1 0.01428 0.01973 0.08585
Ce2 -0.00044 -0.00100 0.00669
Pb1 0.00404 0.00729 -0.00692
Pb2 -0.00127 -0.00550 0.00734
Pb3 0.00688 0.00604 -0.00619
Pb4 -0.00219 -0.00192 -0.00410
Pb5 0.00132 0.00018 0.00625
Pb6 -0.00053 -0.00188 -0.00234

Ce2 moved by 0.01500 -0.00002 0.00002
Zn1 -0.00151 -0.00069 0.00028
Zn2 0.00240 -0.00092 -0.00227
Zn3 0.00357 -0.00416 -0.00512
Zn4 -0.00075 0.00845 0.00588
Zn5 -0.00226 -0.00161 -0.00276
Zn6 0.00061 0.00086 0.00136
Br1 0.00040 -0.00056 -0.00003
Br2 0.00401 0.00253 0.00331
Br3 0.00192 -0.00036 -0.00151
Br4 -0.00234 0.00004 -0.00282
Br5 0.00111 -0.00078 -0.00056
Br6 0.00025 0.00111 -0.00184
Br7 0.00078 0.00123 -0.00025
Br8 -0.00107 0.00113 0.00276
Br9 -0.00080 0.00083 0.00148
Br10 0.01240 -0.00355 -0.00858
Br11 0.00048 -0.00290 -0.00265
Br12 0.01398 0.00271 -0.00401
Br13 -0.00061 -0.00018 0.00215
Br14 0.00051 -0.00061 0.00183
Br15 0.03319 0.01089 -0.01359
Br16 -0.00051 0.00058 -0.00017
Br17 0.00291 -0.00681 -0.00010
Br18 0.00528 -0.00256 0.00752
Br19 -0.00361 0.00063 0.00055
Br20 -0.00153 0.00144 0.00091
Br21 -0.00507 -0.00013 -0.00020
Br22 -0.00050 -0.00102 0.00392
Br23 0.00632 0.00048 -0.00071
Br24 0.00134 0.00052 -0.00237
Br25 -0.00026 -0.00250 -0.00162
Br26 0.00189 -0.00138 -0.00071
Br27 -0.00351 0.00096 -0.00093
Br28 0.00101 0.00074 -0.00231
Br29 -0.00046 -0.00121 0.00094
Br30 0.00050 0.00165 -0.00070
Br31 -0.00168 0.00043 -0.00086
Br32 0.00001 0.00056 -0.00106
Br33 0.00187 0.00142 0.00033
Br34 -0.00104 0.00375 0.00045
Br35 0.00104 -0.00024 -0.00050
Br36 0.00179 0.00072 0.00030
Br37 -0.00181 0.00072 0.00037
Br38 -0.00010 0.00025 0.00127
Br39 -0.00172 0.00097 -0.00083
Br40 -0.00117 -0.00075 0.00038
Br41 0.00139 0.00275 -0.00108
Br42 0.00171 -0.00132 -0.00213
La1 0.00055 -0.00183 -0.00174
La2 0.00091 0.00138 0.00283
La3 0.00172 -0.00089 0.00438
La4 0.00090 0.00033 0.00188
Ce1 0.00248 -0.01035 0.00449
Ce2 -0.09418 0.00336 0.00904
Pb1 0.00264 -0.00165 -0.00529
Pb2 0.02241 -0.00528 0.00376
Pb3 0.00020 -0.00055 0.00354
Pb4 -0.00459 -0.00340 0.00181
Pb5 0.00097 0.00599 0.00091
Pb6 -0.00437 -0.00124 0.00066

Ce2 moved by -0.01500 0.00002 -0.00002
Zn1 -0.00207 -0.00084 -0.00091
Zn2 0.00153 -0.00050 -0.00027
Zn3 -0.00465 0.00070 0.00340
Zn4 0.00428 -0.00875 -0.00301
Zn5 -0.00269 -0.00051 -0.00031
Zn6 0.00039 0.00080 -0.00081
Br1 0.00039 -0.00032 0.00027
Br2 -0.00378 -0.00206 -0.00270
Br3 0.00172 -0.00022 -0.00112
Br4 0.00306 -0.00057 0.00114
Br5 0.00153 -0.00046 0.00073
Br6 0.00013 0.00110 -0.00028
Br7 -0.00051 0.00068 0.00024
Br8 -0.00059 0.00111 0.00012
Br9 -0.00013 0.00079 0.00173
Br10 -0.01481 0.00615 0.01000
Br11 0.00012 -0.00022 0.00272
Br12 -0.00848 -0.00844 0.00296
Br13 -0.00084 -0.00190 -0.00084
Br14 0.00162 0.00048 -0.00045
Br15 -0.03385 -0.00900 0.01311
Br16 0.00103 0.00044 0.00121
Br17 -0.00749 0.00656 -0.00056
Br18 -0.00543 0.00291 -0.00957
Br19 0.00152 0.00023 0.00068
Br20 -0.00048 0.00093 -0.00132
Br21 0.00335 0.00185 0.00007
Br22 0.00177 0.00323 0.00225
Br23 -0.00352 0.00304 0.00067
Br24 0.00125 -0.00002 -0.00097
Br25 0.00021 -0.00129 0.00110
Br26 0.00191 -0.00114 -0.00018
Br27 -0.00302 0.00080 -0.00126
Br28 0.00158 0.00011 0.00031
Br29 0.00027 -0.00005 -0.00078
Br30 -0.00013 0.00022 0.00128
Br31 -0.00050 -0.00046 -0.00146
Br32 -0.00041 -0.00009 -0.00038
Br33 -0.00023 0.00052 -0.00219
Br34 -0.00029 0.00063 -0.00092
Br35 -0.00209 0.00039 -0.00004
Br36 0.00198 0.00112 0.00169
Br37 0.00038 0.00031 0.00144
Br38 0.00079 0.00111 -0.00123
Br39 -0.00080 0.00113 -0.00040
Br40 -0.00061 -0.00108 -0.00069
Br41 -0.00122 0.00269 -0.00079
Br42 -0.00097 0.00138 0.00169
La1 0.00183 -0.00171 0.00139
La2 -0.00307 0.00135 -0.00081
La3 -0.00001 -0.00298 -0.00453
La4 -0.00299 0.00112 -0.00087
Ce1 -0.00253 0.00416 -0.00317
Ce2 0.09498 0.00010 -0.00937
Pb1 -0.00107 0.00025 0.00632
Pb2 -0.02146 0.00375 -0.00455
Pb3 0.00057 -0.00224 0.00064
Pb4 0.00066 0.00158 -0.00072
Pb5 0.00155 -0.00947 0.00092
Pb6 0.00028 0.00061 -0.00058

Ce2 moved by 0.00005 0.01500 -0.00002
Zn1 -0.00171 -0.00092 0.00080
Zn2 0.00075 -0.00202 0.00001
Zn3 -0.01073 0.00215 0.00981
Zn4 0.00312 0.00949 0.00353
Zn5 -0.00187 0.00158 -0.00223
Zn6 0.00079 0.00227 0.00061
Br1 0.00038 -0.00061 0.00060
Br2 0.00239 0.00957 0.00915
Br3 0.00174 -0.00012 -0.00153
Br4 0.00185 0.00066 0.00051
Br5 0.00183 0.00025 0.00059
Br6 0.00010 0.00111 -0.00181
Br7 -0.00002 0.00012 0.00067
Br8 0.00023 0.00064 -0.00159
Br9 -0.00058 0.00059 0.00203
Br10 -0.00669 0.00721 0.00381
Br11 0.00019 -0.00346 -0.00243
Br12 0.01058 0.00807 -0.00194
Br13 -0.00074 -0.00138 -0.00053
Br14 0.00131 0.00037 -0.00032
Br15 0.00473 0.00829 -0.00412
Br16 0.00103 0.00192 0.00110
Br17 -0.00597 0.02221 -0.00491
Br18 -0.00206 0.00823 -0.00891
Br19 0.00107 0.00231 0.00103
Br20 0.00003 -0.00352 -0.00071
Br21 -0.00115 0.00106 -0.00018
Br22 0.00036 -0.00138 0.00357
Br23 0.00016 0.02052 -0.01012
Br24 0.00146 0.00085 -0.00155
Br25 -0.00032 -0.00389 -0.00124
Br26 0.00191 -0.00187 -0.00053
Br27 -0.00303 0.00066 -0.00123
Br28 0.00192 -0.00073 0.00059
Br29 -0.00034 0.00004 0.00020
Br30 0.00006 0.00057 0.00120
Br31 -0.00116 -0.00044 -0.00100
Br32 -0.00004 0.00028 -0.00070
Br33 0.00032 0.00049 -0.00028
Br34 -0.00037 0.00048 -0.00103
Br35 -0.00086 0.00087 -0.00049
Br36 0.00158 0.00058 -0.00001
Br37 -0.00068 0.00155 0.00097
Br38 0.00019 0.00017 0.00096
Br39 -0.00152 0.00077 -0.00099
Br40 -0.00087 -0.00010 -0.00012
Br41 0.00017 -0.00231 -0.00062
Br42 -0.00389 -0.00034 -0.00551
La1 0.00147 0.00016 0.00064
La2 -0.00151 0.00102 -0.00121
La3 0.00159 -0.00869 0.00539
La4 -0.00103 0.00039 -0.00090
Ce1 -0.00780 0.00620 0.00201
Ce2 0.00143 -0.08169 0.00932
Pb1 -0.00001 -0.00073 0.00432
Pb2 0.00555 -0.01097 -0.00007
Pb3 0.00027 0.00095 0.00258
Pb4 -0.00157 -0.00028 -0.00199
Pb5 0.00831 0.00688 -0.00119
Pb6 -0.00235 -0.00608 -0.00402

Ce2 moved by -0.00005 -0.01500 0.00002
Zn1 -0.00188 -0.00061 -0.00142
Zn2 0.00320 0.00063 -0.00256
Zn3 0.00984 -0.00566 -0.01168
Zn4 0.00026 -0.00977 -0.00062
Zn5 -0.00312 -0.00370 -0.00090
Zn6 0.00022 -0.00061 -0.00004
Br1 0.00044 -0.00027 -0.00036
Br2 -0.00223 -0.00893 -0.00874
Br3 0.00190 -0.00046 -0.00111
Br4 -0.00134 -0.00113 -0.00224
Br5 0.00083 -0.00146 -0.00040
Br6 0.00029 0.00111 -0.00031
Br7 0.00029 0.00178 -0.00066
Br8 -0.00192 0.00160 0.00452
Br9 -0.00035 0.00105 0.00115
Br10 0.00494 -0.00498 -0.00282
Br11 0.00043 0.00035 0.00251
Br12 -0.00480 -0.01351 0.00079
Br13 -0.00072 -0.00070 0.00184
Br14 0.00082 -0.00051 0.00173
Br15 -0.00790 -0.00717 0.00439
Br16 -0.00054 -0.00092 -0.00004
Br17 0.00202 -0.02374 0.00409
Br18 0.00204 -0.00776 0.00684
Br19 -0.00321 -0.00150 0.00018
Br20 -0.00205 0.00592 0.00031
Br21 -0.00088 0.00078 0.00017
Br22 0.00093 0.00369 0.00260
Br23 0.00206 -0.01531 0.00926
Br24 0.00113 -0.00034 -0.00178
Br25 0.00025 0.00013 0.00071
Br26 0.00189 -0.00066 -0.00035
Br27 -0.00351 0.00111 -0.00095
Br28 0.00066 0.00157 -0.00273
Br29 0.00015 -0.00131 -0.00005
Br30 0.00031 0.00131 -0.00064
Br31 -0.00102 0.00042 -0.00131
Br32 -0.00037 0.00018 -0.00073
Br33 0.00135 0.00145 -0.00158
Br34 -0.00100 0.00382 0.00051
Br35 -0.00018 -0.00072 -0.00005
Br36 0.00218 0.00125 0.00199
Br37 -0.00075 -0.00052 0.00086
Br38 0.00048 0.00122 -0.00093
Br39 -0.00102 0.00134 -0.00023
Br40 -0.00093 -0.00173 -0.00019
Br41 -0.00020 0.00771 -0.00132
Br42 0.00462 0.00063 0.00513
La1 0.00094 -0.00373 -0.00100
La2 -0.00066 0.00171 0.00332
La3 0.00016 0.00477 -0.00549
La4 -0.00105 0.00108 0.00189
Ce1 0.00884 -0.01257 -0.00071
Ce2 0.00034 0.08522 -0.00845
Pb1 0.00159 -0.00069 -0.00335
Pb2 -0.00475 0.00958 -0.00079
Pb3 0.00045 -0.00378 0.00162
Pb4 -0.00237 -0.00154 0.00308
Pb5 -0.00545 -0.01044 0.00304
Pb6 -0.00169 0.00536 0.00396

Ce2 moved by 0.00322 0.00563 0.01352
Zn1 -0.00010 0.00089 0.00358
Zn2 0.00083 -0.00043 0.00120
Zn3 -0.00486 0.00134 0.00181
Zn4 0.00337 0.00424 0.00125
Zn5 -0.00356 -0.00003 -0.00283
Zn6 0.00074 0.00171 0.00053
Br1 -0.00214 0.00069 -0.00072
Br2 0.00935 0.01901 0.03403
Br3 0.00120 -0.00024 -0.00272
Br4 -0.00064 0.00063 0.00027
Br5 0.00030 -0.00152 -0.00277
Br6 0.00004 0.00028 -0.00371
Br7 0.00013 0.00131 -0.00034
Br8 0.00037 0.00018 0.00036
Br9 -0.00020 0.00082 0.00026
Br10 -0.00677 0.00394 0.00838
Br11 0.00011 -0.00298 -0.00104
Br12 0.00779 0.00352 0.00047
Br13 -0.00056 -0.00188 -0.00156
Br14 0.00106 0.00058 -0.00144
Br15 0.00169 0.00279 0.00153
Br16 -0.00067 0.00077 0.00199
Br17 -0.00482 0.00821 0.00144
Br18 0.00843 -0.00617 0.01973
Br19 0.00006 0.00166 0.00178
Br20 -0.00087 -0.00107 0.00050
Br21 -0.00067 0.00054 0.00096
Br22 0.00033 0.00009 0.00422
Br23 0.00088 0.00151 0.00681
Br24 0.00077 0.00111 -0.00467
Br25 -0.00053 -0.00282 0.00073
Br26 0.00137 -0.00047 -0.00064
Br27 -0.00279 0.00059 -0.00145
Br28 0.00153 0.00042 -0.00052
Br29 0.00104 -0.00024 -0.00020
Br30 0.00121 0.00342 -0.00367
Br31 -0.00097 -0.00009 -0.00117
Br32 0.00083 0.00267 -0.00486
Br33 0.00184 0.00146 0.00004
Br34 -0.00016 0.00123 0.00024
Br35 0.00127 -0.00053 -0.00196
Br36 0.00156 -0.00002 -0.00114
Br37 -0.00312 0.00106 0.00103
Br38 0.00082 0.00135 0.00089
Br39 -0.00222 -0.00037 -0.00107
Br40 0.00041 -0.00100 -0.00089
Br41 -0.00031 0.00181 -0.00036
Br42 -0.00393 -0.00421 -0.00004
La1 0.00009 -0.00149 0.00148
La2 0.00041 0.00002 0.00387
La3 0.00619 0.00300 0.01268
La4 0.00112 -0.00154 0.00358
Ce1 0.00134 0.00027 -0.00621
Ce2 -0.01051 -0.02128 -0.08653
Pb1 -0.00080 0.00100 0.00376
Pb2 0.00317 -0.00407 -0.00477
Pb3 0.00052 -0.00058 0.00534
Pb4 -0.00682 -0.00865 0.00803
Pb5 0.00380 0.00215 -0.00727
Pb6 -0.00796 -0.01460 0.01175

Ce2 moved by -0.00322 -0.00563 -0.01352
Zn1 -0.00348 -0.00242 -0.00422
Zn2 0.00310 -0.00098 -0.00374
Zn3 0.00383 -0.00478 -0.00348
Zn4 0.00013 -0.00444 0.00171
Zn5 -0.00141 -0.00209 -0.00028
Zn6 0.00028 -0.00004 -0.00001
Br1 0.00298 -0.00158 0.00096
Br2 -0.00951 -0.01918 -0.03643
Br3 0.00246 -0.00035 0.00009
Br4 0.00129 -0.00113 -0.00202
Br5 0.00234 0.00029 0.00294
Br6 0.00035 0.00194 0.00158
Br7 0.00014 0.00060 0.00033
Br8 -0.00206 0.00206 0.00251
Br9 -0.00072 0.00080 0.00292
Br10 0.00509 -0.00179 -0.00754
Br11 0.00050 -0.00015 0.00106
Br12 -0.00156 -0.00867 -0.00159
Br13 -0.00089 -0.00020 0.00287
Br14 0.00107 -0.00073 0.00284
Br15 -0.00515 -0.00170 -0.00121
Br16 0.00116 0.00023 -0.00089
Br17 0.00029 -0.00838 -0.00207
Br18 -0.00800 0.00599 -0.02026
Br19 -0.00215 -0.00084 -0.00058
Br20 -0.00115 0.00344 -0.00093
Br21 -0.00114 0.00122 -0.00106
Br22 0.00093 0.00213 0.00196
Br23 0.00187 0.00213 -0.00688
Br24 0.00182 -0.00060 0.00134
Br25 0.00046 -0.00096 -0.00122
Br26 0.00242 -0.00205 -0.00024
Br27 -0.00374 0.00117 -0.00074
Br28 0.00106 0.00044 -0.00154
Br29 -0.00122 -0.00103 0.00038
Br30 -0.00083 -0.00153 0.00423
Br31 -0.00122 0.00007 -0.00113
Br32 -0.00125 -0.00224 0.00347
Br33 -0.00017 0.00049 -0.00187
Br34 -0.00118 0.00314 -0.00071
Br35 -0.00229 0.00067 0.00141
Br36 0.00220 0.00185 0.00313
Br37 0.00166 -0.00002 0.00080
Br38 -0.00015 0.00002 -0.00088
Br39 -0.00032 0.00247 -0.00016
Br40 -0.00221 -0.00083 0.00058
Br41 0.00042 0.00360 -0.00152
Br42 0.00465 0.00438 -0.00022
La1 0.00230 -0.00207 -0.00179
La2 -0.00259 0.00273 -0.00177
La3 -0.00440 -0.00684 -0.01272
La4 -0.00319 0.00298 -0.00263
Ce1 -0.00102 -0.00660 0.00752
Ce2 0.01226 0.02615 0.08749
Pb1 0.00238 -0.00241 -0.00279
Pb2 -0.00235 0.00262 0.00391
Pb3 0.00023 -0.00221 -0.00113
Pb4 0.00285 0.00677 -0.00691
Pb5 -0.00115 -0.00575 0.00901
Pb6 0.00399 0.01417 -0.01185

Pb1 moved by 0.01500 -0.00002 0.00002
Zn1 -0.00102 -0.00034 -0.00005
Zn2 0.00164 -0.00089 -0.00085
Zn3 -0.00047 -0.00175 -0.00129
Zn4 0.00200 0.00005 0.00108
Zn5 -0.00413 0.00281 -0.00082
Zn6 0.00535 -0.00330 0.00066
Br1 0.00009 -0.00040 0.00014
Br2 -0.00011 0.00004 0.00081
Br3 0.00181 -0.00032 -0.00134
Br4 0.00094 0.00005 -0.00058
Br5 0.00113 -0.00066 0.00026
Br6 -0.00141 0.00058 -0.00173
Br7 -0.00119 0.00081 0.00044
Br8 -0.00033 0.00159 0.00183
Br9 0.00059 0.00098 0.00068
Br10 0.00056 0.00033 -0.00034
Br11 0.00027 -0.00158 0.00021
Br12 0.00337 -0.00238 -0.00043
Br13 0.00095 0.00073 0.00150
Br14 0.00965 0.00252 -0.00324
Br15 -0.00229 0.00049 0.00008
Br16 0.00065 -0.00039 -0.00050
Br17 -0.00266 0.00029 0.00002
Br18 -0.00163 0.00060 0.00008
Br19 -0.00122 0.00005 0.00017
Br20 -0.00099 0.00127 0.00055
Br21 -0.00008 0.00143 -0.00093
Br22 0.00112 0.00029 0.00415
Br23 0.00089 0.00170 0.00042
Br24 -0.00197 0.00146 -0.00107
Br25 -0.00064 -0.00162 -0.00158
Br26 0.00102 -0.00126 -0.00041
Br27 -0.00174 0.00129 -0.00139
Br28 0.00144 0.00037 -0.00066
Br29 0.00396 -0.00165 -0.00022
Br30 0.00051 0.00149 -0.00026
Br31 0.00004 -0.00081 -0.00180
Br32 -0.00036 -0.00145 0.00006
Br33 0.00067 0.00033 -0.00093
Br34 0.00290 0.00355 -0.00111
Br35 0.02272 -0.00938 0.01760
Br36 -0.00145 0.00005 0.00209
Br37 0.00044 0.00189 0.00417
Br38 0.00067 0.00001 0.00026
Br39 -0.00640 0.00342 -0.00136
Br40 -0.00087 -0.00097 -0.00032
Br41 -0.00024 0.00254 -0.00063
Br42 -0.00100 -0.00071 0.00094
La1 -0.00287 0.00012 -0.00710
La2 -0.00130 0.00125 0.00125
La3 0.02527 0.00109 -0.00707
La4 -0.00122 0.00771 0.00040
Ce1 -0.00204 -0.00286 -0.00249
Ce2 0.00268 0.00127 -0.00195
Pb1 -0.05296 -0.00419 -0.00421
Pb2 -0.00185 -0.00024 0.00317
Pb3 0.00192 -0.00203 0.00329
Pb4 -0.00216 -0.00450 0.00051
Pb5 0.00283 -0.00089 0.00071
Pb6 -0.00147 0.00013 -0.00083

Pb1 moved by -0.01500 0.00002 -0.00002
Zn1 -0.00256 -0.00118 -0.00056
Zn2 0.00229 -0.00047 -0.00182
Zn3 -0.00056 -0.00167 -0.00045
Zn4 0.00155 -0.00028 0.00183
Zn5 -0.00079 -0.00500 -0.00223
Zn6 -0.00440 0.00505 -0.00014
Br1 0.00072 -0.00047 0.00010
Br2 0.00025 0.00033 -0.00030
Br3 0.00185 -0.00027 -0.00129
Br4 -0.00024 -0.00054 -0.00117
Br5 0.00150 -0.00058 -0.00009
Br6 0.00180 0.00164 -0.00040
Br7 0.00146 0.00109 -0.00045
Br8 -0.00134 0.00064 0.00107
Br9 -0.00151 0.00066 0.00251
Br10 -0.00184 0.00163 0.00101
Br11 0.00033 -0.00156 -0.00018
Br12 0.00291 -0.00269 -0.00068
Br13 -0.00242 -0.00292 -0.00013
Br14 -0.00766 -0.00287 0.00493
Br15 -0.00099 0.00063 0.00017
Br16 -0.00015 0.00141 0.00158
Br17 -0.00199 -0.00032 -0.00062
Br18 0.00164 -0.00023 -0.00215
Br19 -0.00086 0.00078 0.00105
Br20 -0.00103 0.00111 -0.00096
Br21 -0.00158 0.00028 0.00080
Br22 0.00014 0.00190 0.00200
Br23 0.00203 0.00179 -0.00053
Br24 0.00456 -0.00095 -0.00229
Br25 0.00059 -0.00217 0.00110
Br26 0.00278 -0.00128 -0.00048
Br27 -0.00478 0.00045 -0.00080
Br28 0.00114 0.00050 -0.00133
Br29 -0.00416 0.00038 0.00040
Br30 -0.00013 0.00041 0.00082
Br31 -0.00224 0.00080 -0.00051
Br32 -0.00005 0.00191 -0.00149
Br33 0.00099 0.00163 -0.00090
Br34 -0.00421 0.00100 0.00055
Br35 -0.02157 0.00885 -0.01716
Br36 0.00523 0.00178 -0.00012
Br37 -0.00219 -0.00100 -0.00247
Br38 0.00000 0.00137 -0.00024
Br39 0.00389 -0.00136 0.00015
Br40 -0.00092 -0.00082 0.00005
Br41 0.00047 0.00290 -0.00125
Br42 0.00168 0.00071 -0.00139
La1 0.00525 -0.00366 0.00676
La2 -0.00090 0.00145 0.00081
La3 -0.02357 -0.00501 0.00698
La4 -0.00081 -0.00632 0.00061
Ce1 0.00173 -0.00336 0.00395
Ce2 -0.00102 0.00282 0.00179
Pb1 0.05276 0.00385 0.00414
Pb2 0.00273 -0.00126 -0.00403
Pb3 -0.00116 -0.00074 0.00092
Pb4 -0.00183 0.00261 0.00058
Pb5 -0.00028 -0.00267 0.00107
Pb6 -0.00255 -0.00069 0.00086

Pb1 moved by 0.00005 0.01500 -0.00002
Zn1 -0.00151 -0.00231 0.00052
Zn2 0.00219 -0.00533 0.01233
Zn3 -0.00029 -0.00146 -0.00023
Zn4 0.00222 0.00170 0.00115
Zn5 -0.00392 0.00844 -0.00110
Zn6 -0.00042 0.00473 -0.00015
Br1 0.00053 -0.00093 0.00035
Br2 0.00000 0.00005 -0.00026
Br3 0.00158 -0.00063 -0.00150
Br4 0.00038 0.00042 -0.00153
Br5 0.00152 -0.00081 -0.00040
Br6 0.00038 0.00264 -0.00059
Br7 -0.00058 0.00076 0.00068
Br8 -0.00033 0.00244 0.00040
Br9 0.00023 0.00011 0.00231
Br10 -0.00056 0.00320 -0.00044
Br11 0.00025 -0.00156 0.00044
Br12 0.00326 -0.00327 -0.00087
Br13 0.00123 0.02642 0.01134
Br14 0.00754 0.00366 -0.00261
Br15 -0.00190 0.00106 -0.00032
Br16 -0.00006 -0.00008 -0.00098
Br17 -0.00219 -0.00035 -0.00063
Br18 -0.00036 0.00002 -0.00182
Br19 -0.00138 -0.00016 -0.00024
Br20 -0.00097 0.00137 0.00045
Br21 0.00042 0.00114 0.00043
Br22 0.00093 -0.00046 0.00485
Br23 0.00134 0.00240 -0.00028
Br24 0.00009 0.00049 -0.00105
Br25 0.00013 -0.00223 0.00029
Br26 0.00205 -0.00354 -0.00075
Br27 -0.00380 0.00449 -0.00228
Br28 0.00138 0.00000 0.00021
Br29 0.00039 -0.00480 0.00268
Br30 -0.00048 -0.00080 0.00158
Br31 -0.00002 -0.00387 -0.00212
Br32 -0.00040 -0.00125 0.00082
Br33 -0.00020 -0.00245 -0.00248
Br34 0.00525 0.00709 0.00022
Br35 -0.00916 0.00557 -0.00687
Br36 0.00284 0.00129 0.00032
Br37 -0.00036 0.00253 0.00197
Br38 0.00049 -0.00047 0.00053
Br39 0.00099 0.00192 -0.00042
Br40 -0.00098 -0.00428 -0.00289
Br41 -0.00036 0.00183 -0.00005
Br42 0.00012 0.00113 -0.00089
La1 -0.00176 -0.00062 -0.00815
La2 -0.00023 0.00369 0.00073
La3 -0.00041 -0.00880 0.00088
La4 0.00676 0.00951 -0.00056
Ce1 -0.00056 -0.00752 -0.00630
Ce2 -0.00010 0.00202 0.00204
Pb1 -0.00355 -0.04634 -0.00165
Pb2 0.00065 -0.00057 0.00370
Pb3 0.00128 -0.00177 0.00045
Pb4 -0.00773 0.00511 -0.00165
Pb5 0.00063 -0.00217 0.00030
Pb6 -0.00251 0.00162 0.00013

Pb1 moved by -0.00005 -0.01500 0.00002
Zn1 -0.00207 0.00076 -0.00115
Zn2 0.00175 0.00391 -0.01481
Zn3 -0.00073 -0.00197 -0.00150
Zn4 0.00133 -0.00191 0.00175
Zn5 -0.00103 -0.01054 -0.00198
Zn6 0.00142 -0.00307 0.00069
Br1 0.00028 0.00005 -0.00011
Br2 0.00014 0.00032 0.00076
Br3 0.00206 0.00004 -0.00113
Br4 0.00032 -0.00090 -0.00022
Br5 0.00112 -0.00042 0.00058
Br6 0.00001 -0.00041 -0.00152
Br7 0.00084 0.00114 -0.00068
Br8 -0.00134 -0.00020 0.00248
Br9 -0.00114 0.00151 0.00089
Br10 -0.00073 -0.00122 0.00109
Br11 0.00035 -0.00157 -0.00039
Br12 0.00302 -0.00181 -0.00024
Br13 -0.00260 -0.02741 -0.00891
Br14 -0.00562 -0.00395 0.00439
Br15 -0.00139 0.00005 0.00056
Br16 0.00059 0.00107 0.00207
Br17 -0.00246 0.00033 0.00003
Br18 0.00035 0.00031 -0.00027
Br19 -0.00071 0.00099 0.00146
Br20 -0.00105 0.00102 -0.00085
Br21 -0.00206 0.00058 -0.00057
Br22 0.00033 0.00264 0.00133
Br23 0.00156 0.00110 0.00017
Br24 0.00251 -0.00001 -0.00230
Br25 -0.00018 -0.00155 -0.00080
Br26 0.00175 0.00102 -0.00013
Br27 -0.00274 -0.00271 0.00009
Br28 0.00121 0.00086 -0.00218
Br29 -0.00054 0.00334 -0.00258
Br30 0.00086 0.00268 -0.00103
Br31 -0.00214 0.00384 -0.00020
Br32 0.00000 0.00169 -0.00226
Br33 0.00184 0.00440 0.00063
Br34 -0.00634 -0.00223 -0.00093
Br35 0.00836 -0.00534 0.00638
Br36 0.00093 0.00056 0.00167
Br37 -0.00118 -0.00158 -0.00018
Br38 0.00019 0.00184 -0.00050
Br39 -0.00352 0.00023 -0.00081
Br40 -0.00081 0.00245 0.00258
Br41 0.00057 0.00360 -0.00181
Br42 0.00056 -0.00111 0.00040
La1 0.00412 -0.00292 0.00775
La2 -0.00195 -0.00097 0.00135
La3 0.00205 0.00487 -0.00097
La4 -0.00900 -0.00804 0.00158
Ce1 0.00022 0.00124 0.00765
Ce2 0.00177 0.00208 -0.00217
Pb1 0.00499 0.04376 0.00149
Pb2 0.00020 -0.00089 -0.00452
Pb3 -0.00051 -0.00099 0.00372
Pb4 0.00388 -0.00697 0.00280
Pb5 0.00191 -0.00141 0.00150
Pb6 -0.00152 -0.00218 -0.00010

Pb1 moved by 0.00322 0.00563 0.01352
Zn1 -0.00170 -0.00083 -0.00072
Zn2 0.00208 -0.00192 0.01361
Zn3 0.00033 -0.00123 0.00189
Zn4 0.00164 0.00043 0.00341
Zn5 -0.00119 -0.00288 -0.00242
Zn6 0.00184 0.00163 -0.00081
Br1 0.00045 -0.00065 -0.00005
Br2 0.00026 0.00026 -0.00181
Br3 0.00168 -0.00103 -0.00164
Br4 -0.00057 0.00001 -0.00401
Br5 0.00161 -0.00092 -0.00035
Br6 0.00024 0.00137 -0.00082
Br7 0.00065 0.00142 -0.00063
Br8 -0.00054 0.00183 -0.00141
Br9 -0.00107 0.00159 0.00166
Br10 0.00109 0.00218 -0.00134
Br11 0.00022 -0.00184 -0.00154
Br12 0.00334 -0.00398 -0.00129
Br13 0.00166 0.02762 0.01845
Br14 -0.00379 -0.00235 0.01049
Br15 -0.00192 0.00098 -0.00061
Br16 0.00016 -0.00064 0.00079
Br17 -0.00171 -0.00087 -0.00122
Br18 -0.00060 -0.00001 0.00085
Br19 -0.00202 -0.00102 -0.00138
Br20 -0.00097 0.00162 -0.00181
Br21 -0.00252 0.00178 -0.00136
Br22 0.00051 0.00136 0.00278
Br23 0.00255 0.00194 -0.00176
Br24 0.00076 0.00139 -0.00019
Br25 -0.00014 -0.00183 0.00037
Br26 0.00174 -0.00209 -0.00022
Br27 -0.00419 0.00376 -0.00334
Br28 0.00109 0.00109 -0.00311
Br29 0.00108 -0.00451 0.00354
Br30 -0.00056 -0.00050 0.00138
Br31 -0.00164 -0.00089 -0.00057
Br32 0.00021 0.00144 0.00016
Br33 0.00181 0.00179 -0.00001
Br34 -0.00133 0.00477 0.00041
Br35 0.01163 -0.00497 0.01073
Br36 0.00094 0.00056 0.00195
Br37 -0.00164 0.00166 0.00574
Br38 0.00045 0.00067 -0.00095
Br39 -0.00258 0.00182 -0.00061
Br40 -0.00105 -0.00423 -0.00265
Br41 0.00036 0.00334 -0.00133
Br42 0.00090 0.00025 0.00079
La1 0.00097 -0.00571 0.00513
La2 0.00051 0.00267 0.00373
La3 0.01052 -0.00344 -0.00792
La4 0.00191 0.00365 -0.00731
Ce1 -0.00025 -0.00843 0.00625
Ce2 -0.00431 0.00525 0.00339
Pb1 -0.01591 -0.02061 -0.05145
Pb2 0.00251 0.00256 0.00474
Pb3 0.00089 -0.00222 0.00364
Pb4 -0.00538 -0.00027 -0.00431
Pb5 0.00240 -0.00320 0.00248
Pb6 -0.00340 0.00043 0.00255

Pb1 moved by -0.00322 -0.00563 -0.01352
Zn1 -0.00189 -0.00072 0.00007
Zn2 0.00185 0.00056 -0.01607
Zn3 -0.00136 -0.00220 -0.00363
Zn4 0.00191 -0.00067 -0.00051
Zn5 -0.00374 0.00070 -0.00065
Zn6 -0.00083 0.00001 0.00137
Br1 0.00036 -0.00023 0.00029
Br2 -0.00012 0.00011 0.00233
Br3 0.00197 0.00045 -0.00099
Br4 0.00129 -0.00049 0.00229
Br5 0.00104 -0.00031 0.00054
Br6 0.00015 0.00086 -0.00129
Br7 -0.00039 0.00047 0.00062
Br8 -0.00112 0.00041 0.00429
Br9 0.00015 0.00003 0.00154
Br10 -0.00236 -0.00027 0.00191
Br11 0.00038 -0.00129 0.00159
Br12 0.00294 -0.00108 0.00018
Br13 -0.00306 -0.02793 -0.01566
Br14 0.00578 0.00202 -0.00887
Br15 -0.00137 0.00013 0.00086
Br16 0.00035 0.00166 0.00026
Br17 -0.00294 0.00085 0.00062
Br18 0.00060 0.00037 -0.00296
Br19 -0.00006 0.00185 0.00261
Br20 -0.00104 0.00078 0.00141
Br21 0.00089 -0.00008 0.00123
Br22 0.00075 0.00084 0.00336
Br23 0.00035 0.00154 0.00167
Br24 0.00184 -0.00089 -0.00317
Br25 0.00009 -0.00196 -0.00090
Br26 0.00206 -0.00043 -0.00066
Br27 -0.00235 -0.00197 0.00113
Br28 0.00149 -0.00023 0.00114
Br29 -0.00129 0.00322 -0.00341
Br30 0.00093 0.00237 -0.00081
Br31 -0.00054 0.00086 -0.00174
Br32 -0.00062 -0.00100 -0.00158
Br33 -0.00016 0.00016 -0.00184
Br34 -0.00003 -0.00036 -0.00089
Br35 -0.01214 0.00492 -0.01123
Br36 0.00282 0.00128 0.00005
Br37 0.00008 -0.00070 -0.00402
Br38 0.00023 0.00069 0.00098
Br39 0.00004 0.00030 -0.00063
Br40 -0.00074 0.00242 0.00236
Br41 -0.00013 0.00209 -0.00055
Br42 -0.00023 -0.00025 -0.00130
La1 0.00138 0.00216 -0.00555
La2 -0.00269 0.00006 -0.00168
La3 -0.00890 -0.00042 0.00788
La4 -0.00397 -0.00221 0.00834
Ce1 -0.00008 0.00232 -0.00486
Ce2 0.00607 -0.00121 -0.00357
Pb1 0.01722 0.01793 0.05095
Pb2 -0.00170 -0.00409 -0.00560
Pb3 -0.00012 -0.00054 0.00053
Pb4 0.00143 -0.00157 0.00541
Pb5 0.00012 -0.00035 -0.00068
Pb6 -0.00063 -0.00098 -0.00255

Pb2 moved by 0.01500 -0.00002 0.00002
Zn1 -0.00137 -0.00071 -0.00078
Zn2 0.00196 -0.00045 -0.00082
Zn3 0.00020 0.00009 0.00097
Zn4 0.00098 -0.00784 -0.00216
Zn5 -0.00380 -0.00068 -0.00039
Zn6 0.00094 0.00112 -0.00022
Br1 -0.00042 -0.00041 0.00041
Br2 -0.00155 -0.00042 0.00008
Br3 0.00147 0.00008 -0.00092
Br4 0.00287 -0.00082 0.00005
Br5 0.00118 -0.00067 0.00014
Br6 0.00008 0.00105 -0.00049
Br7 -0.00042 0.00099 0.00005
Br8 -0.00068 0.00117 0.00144
Br9 -0.00005 0.00048 0.00167
Br10 0.00023 0.00103 0.00276
Br11 0.00043 -0.00056 0.00217
Br12 0.00212 -0.00131 0.00190
Br13 -0.00077 -0.00136 0.00012
Br14 0.00169 0.00021 0.00079
Br15 0.00911 -0.00490 0.00897
Br16 0.00871 0.01252 -0.00209
Br17 -0.00511 -0.00054 0.00042
Br18 -0.00154 -0.00029 -0.00060
Br19 0.00289 0.00377 0.00325
Br20 -0.00089 0.00165 -0.00067
Br21 0.00240 0.00072 -0.00038
Br22 0.00149 0.00203 0.00236
Br23 -0.00171 0.00287 0.00061
Br24 0.00059 0.00033 -0.00099
Br25 0.00003 -0.00161 0.00057
Br26 0.00130 -0.00139 -0.00015
Br27 -0.00313 0.00062 -0.00133
Br28 0.00124 -0.00068 0.00010
Br29 0.00101 0.00007 -0.00092
Br30 0.00017 0.00090 0.00111
Br31 0.00021 -0.00120 -0.00086
Br32 0.00002 0.00008 0.00003
Br33 0.00054 0.00097 -0.00201
Br34 -0.00028 0.00145 -0.00091
Br35 -0.00091 -0.00003 -0.00018
Br36 0.00171 0.00089 0.00138
Br37 0.00095 -0.00014 -0.00106
Br38 0.00121 0.00088 -0.00078
Br39 -0.00141 0.00138 -0.00056
Br40 -0.00035 -0.00074 -0.00041
Br41 -0.00063 0.00357 -0.00091
Br42 -0.00108 0.00030 0.00068
La1 0.00126 -0.00180 0.00002
La2 -0.00373 0.00176 -0.00384
La3 0.00281 -0.00263 -0.00191
La4 -0.00330 0.00035 -0.00551
Ce1 0.00004 0.00230 0.00023
Ce2 0.02284 0.00725 -0.00440
Pb1 -0.00151 -0.00046 0.00331
Pb2 -0.04101 -0.01114 -0.00129
Pb3 0.00092 -0.00188 0.00062
Pb4 -0.00051 -0.00021 0.00077
Pb5 0.00111 -0.00744 -0.00035
Pb6 -0.00054 -0.00057 0.00092

Pb2 moved by -0.01500 0.00002 -0.00002
Zn1 -0.00221 -0.00083 0.00014
Zn2 0.00198 -0.00097 -0.00169
Zn3 -0.00110 -0.00349 -0.00274
Zn4 0.00255 0.00749 0.00501
Zn5 -0.00117 -0.00144 -0.00266
Zn6 0.00007 0.00056 0.00077
Br1 0.00123 -0.00047 -0.00016
Br2 0.00168 0.00078 0.00045
Br3 0.00218 -0.00066 -0.00171
Br4 -0.00214 0.00036 -0.00180
Br5 0.00145 -0.00056 0.00005
Br6 0.00030 0.00116 -0.00162
Br7 0.00068 0.00091 -0.00006
Br8 -0.00100 0.00105 0.00143
Br9 -0.00087 0.00114 0.00153
Br10 -0.00137 0.00103 -0.00196
Br11 0.00017 -0.00256 -0.00209
Br12 0.00443 -0.00387 -0.00298
Br13 -0.00068 -0.00073 0.00118
Br14 0.00045 -0.00035 0.00060
Br15 -0.01382 0.00661 -0.00929
Br16 -0.00823 -0.01178 0.00345
Br17 0.00043 0.00055 -0.00099
Br18 0.00154 0.00064 -0.00152
Br19 -0.00503 -0.00296 -0.00203
Br20 -0.00114 0.00071 0.00027
Br21 -0.00404 0.00101 0.00023
Br22 -0.00020 0.00018 0.00379
Br23 0.00460 0.00062 -0.00070
Br24 0.00198 0.00018 -0.00234
Br25 -0.00008 -0.00218 -0.00109
Br26 0.00248 -0.00114 -0.00072
Br27 -0.00340 0.00112 -0.00088
Br28 0.00134 0.00154 -0.00207
Br29 -0.00117 -0.00133 0.00107
Br30 0.00021 0.00098 -0.00054
Br31 -0.00236 0.00116 -0.00146
Br32 -0.00042 0.00037 -0.00143
Br33 0.00111 0.00097 0.00014
Br34 -0.00104 0.00295 0.00046
Br35 -0.00013 0.00017 -0.00036
Br36 0.00205 0.00095 0.00061
Br37 -0.00242 0.00121 0.00297
Br38 -0.00053 0.00047 0.00081
Br39 -0.00113 0.00073 -0.00067
Br40 -0.00144 -0.00107 0.00010
Br41 0.00085 0.00187 -0.00097
Br42 0.00175 -0.00030 -0.00117
La1 0.00113 -0.00173 -0.00037
La2 0.00154 0.00095 0.00587
La3 -0.00102 -0.00125 0.00179
La4 0.00118 0.00110 0.00634
Ce1 -0.00041 -0.00846 0.00113
Ce2 -0.02107 -0.00313 0.00421
Pb1 0.00306 -0.00094 -0.00225
Pb2 0.04284 0.00927 0.00081
Pb3 -0.00016 -0.00090 0.00355
Pb4 -0.00344 -0.00165 0.00035
Pb5 0.00145 0.00392 0.00216
Pb6 -0.00348 0.00001 -0.00092

Pb2 moved by 0.00005 0.01500 -0.00002
Zn1 -0.00158 -0.00071 -0.00039
Zn2 0.00205 -0.00205 0.00091
Zn3 0.00756 0.00399 0.00131
Zn4 0.00071 0.00403 0.00246
Zn5 -0.00401 0.00161 -0.00166
Zn6 0.00050 0.00274 0.00045
Br1 -0.00027 -0.00090 0.00082
Br2 0.00045 0.00097 0.00095
Br3 0.00154 0.00036 -0.00079
Br4 0.00194 -0.00145 0.00179
Br5 0.00140 -0.00039 0.00049
Br6 0.00006 0.00106 -0.00142
Br7 -0.00003 0.00061 0.00015
Br8 -0.00154 0.00045 -0.00039
Br9 -0.00031 0.00005 0.00217
Br10 -0.00176 0.00175 0.00097
Br11 0.00048 -0.00271 -0.00121
Br12 0.00388 0.00131 -0.00106
Br13 -0.00073 -0.00131 -0.00017
Br14 0.00103 0.00062 -0.00035
Br15 -0.00373 0.00609 -0.00450
Br16 0.01296 0.02979 -0.00457
Br17 -0.00400 0.00149 -0.00016
Br18 -0.00016 0.00165 -0.00173
Br19 -0.00223 0.01543 0.01890
Br20 -0.00143 -0.00189 -0.00007
Br21 0.00033 -0.00300 0.00155
Br22 0.00101 -0.00087 0.00310
Br23 0.00089 0.00155 0.00044
Br24 0.00076 0.00134 -0.00171
Br25 0.00026 -0.00367 -0.00176
Br26 0.00087 -0.00260 0.00023
Br27 -0.00335 -0.00011 -0.00194
Br28 0.00111 -0.00147 0.00057
Br29 0.00166 0.00033 0.00071
Br30 0.00018 0.00095 0.00184
Br31 0.00004 -0.00169 -0.00042
Br32 0.00017 -0.00029 0.00135
Br33 0.00097 0.00072 -0.00051
Br34 -0.00057 0.00048 -0.00110
Br35 -0.00059 0.00051 -0.00066
Br36 0.00181 0.00049 0.00096
Br37 -0.00052 0.00360 0.00027
Br38 0.00097 -0.00043 0.00076
Br39 -0.00107 0.00055 -0.00073
Br40 -0.00077 0.00089 -0.00030
Br41 0.00020 0.00055 -0.00078
Br42 -0.00013 -0.00046 -0.00111
La1 0.00131 0.00019 0.00009
La2 -0.00359 0.00197 -0.00719
La3 -0.00079 -0.00208 0.00215
La4 -0.00184 -0.00519 -0.01287
Ce1 0.00483 0.00606 0.00097
Ce2 -0.00359 -0.00817 0.00155
Pb1 0.00128 -0.00056 0.00402
Pb2 -0.00957 -0.05537 -0.00159
Pb3 0.00081 0.00054 0.00196
Pb4 -0.00226 -0.00107 -0.00049
Pb5 -0.00233 0.00415 -0.00004
Pb6 -0.00128 -0.00045 -0.00222

Pb2 moved by -0.00005 -0.01500 0.00002
Zn1 -0.00201 -0.00082 -0.00025
Zn2 0.00189 0.00063 -0.00344
Zn3 -0.00857 -0.00741 -0.00308
Zn4 0.00287 -0.00423 0.00045
Zn5 -0.00093 -0.00373 -0.00138
Zn6 0.00050 -0.00107 0.00010
Br1 0.00108 0.00002 -0.00058
Br2 -0.00031 -0.00060 -0.00045
Br3 0.00210 -0.00095 -0.00184
Br4 -0.00115 0.00106 -0.00365
Br5 0.00124 -0.00085 -0.00031
Br6 0.00032 0.00116 -0.00070
Br7 0.00029 0.00130 -0.00015
Br8 -0.00014 0.00178 0.00327
Br9 -0.00061 0.00157 0.00104
Br10 0.00049 0.00029 -0.00023
Br11 0.00012 -0.00043 0.00125
Br12 0.00252 -0.00650 -0.00007
Br13 -0.00072 -0.00077 0.00148
Br14 0.00110 -0.00076 0.00174
Br15 0.00015 -0.00491 0.00465
Br16 -0.01316 -0.03010 0.00668
Br17 -0.00064 -0.00152 -0.00044
Br18 0.00016 -0.00131 -0.00035
Br19 -0.00008 -0.01516 -0.01860
Br20 -0.00059 0.00426 -0.00033
Br21 -0.00196 0.00467 -0.00166
Br22 0.00024 0.00305 0.00306
Br23 0.00199 0.00196 -0.00054
Br24 0.00182 -0.00083 -0.00163
Br25 -0.00031 -0.00012 0.00124
Br26 0.00293 0.00007 -0.00111
Br27 -0.00319 0.00187 -0.00026
Br28 0.00147 0.00233 -0.00254
Br29 -0.00185 -0.00161 -0.00054
Br30 0.00019 0.00093 -0.00127
Br31 -0.00221 0.00166 -0.00190
Br32 -0.00057 0.00075 -0.00278
Br33 0.00067 0.00122 -0.00134
Br34 -0.00076 0.00394 0.00064
Br35 -0.00045 -0.00036 0.00013
Br36 0.00196 0.00135 0.00103
Br37 -0.00095 -0.00256 0.00160
Br38 -0.00029 0.00181 -0.00073
Br39 -0.00146 0.00156 -0.00051
Br40 -0.00101 -0.00272 -0.00001
Br41 0.00001 0.00487 -0.00109
Br42 0.00081 0.00048 0.00063
La1 0.00108 -0.00373 -0.00045
La2 0.00141 0.00075 0.00923
La3 0.00255 -0.00181 -0.00229
La4 -0.00023 0.00666 0.01385
Ce1 -0.00504 -0.01226 0.00039
Ce2 0.00534 0.01226 -0.00171
Pb1 0.00030 -0.00086 -0.00300
Pb2 0.01131 0.05567 0.00089
Pb3 -0.00004 -0.00330 0.00222
Pb4 -0.00171 -0.00077 0.00158
Pb5 0.00478 -0.00774 0.00180
Pb6 -0.00275 -0.00012 0.00225

Pb2 moved by 0.00322 0.00563 0.01352
Zn1 -0.00240 0.00000 0.00148
Zn2 0.00218 -0.00098 0.00336
Zn3 0.01313 0.00649 -0.00009
Zn4 0.00101 0.00028 -0.00030
Zn5 -0.00241 -0.00088 -0.00279
Zn6 -0.00055 0.00121 -0.00030
Br1 0.00048 -0.00007 -0.00041
Br2 0.00016 0.00072 0.00039
Br3 0.00252 -0.00056 -0.00220
Br4 -0.00062 -0.00019 0.00397
Br5 0.00120 -0.00090 -0.00057
Br6 0.00022 0.00075 -0.00257
Br7 -0.00013 0.00075 -0.00028
Br8 -0.00200 -0.00010 -0.00121
Br9 -0.00029 0.00070 0.00074
Br10 -0.00123 0.00120 0.00449
Br11 0.00070 -0.00223 -0.00011
Br12 0.00234 -0.00033 0.00084
Br13 -0.00074 -0.00215 -0.00218
Br14 0.00023 0.00034 -0.00283
Br15 0.00479 -0.00192 0.00612
Br16 0.00101 0.00141 0.00261
Br17 -0.00578 0.00051 0.00149
Br18 0.00081 0.00069 0.00043
Br19 -0.00437 0.02114 0.03099
Br20 -0.00202 -0.00315 -0.00023
Br21 0.00031 -0.00095 0.00209
Br22 0.00061 0.00077 0.00409
Br23 0.00082 0.00248 0.00107
Br24 0.00241 0.00059 -0.00342
Br25 0.00038 -0.00127 0.00121
Br26 0.00225 -0.00049 -0.00047
Br27 -0.00354 -0.00041 -0.00256
Br28 0.00168 0.00095 -0.00069
Br29 -0.00199 0.00045 -0.00158
Br30 0.00043 0.00146 -0.00151
Br31 -0.00151 0.00060 -0.00094
Br32 -0.00055 0.00057 -0.00279
Br33 0.00072 0.00106 -0.00060
Br34 -0.00056 0.00107 0.00040
Br35 -0.00084 0.00045 -0.00108
Br36 0.00225 0.00058 0.00013
Br37 0.00064 0.00238 0.00120
Br38 0.00012 0.00085 -0.00030
Br39 -0.00058 -0.00057 -0.00060
Br40 -0.00121 -0.00001 -0.00135
Br41 -0.00002 0.00215 -0.00060
Br42 -0.00035 -0.00063 0.00222
La1 0.00231 -0.00005 0.00399
La2 -0.00145 -0.00062 0.00510
La3 -0.00575 0.00120 0.00300
La4 -0.00137 -0.00525 0.00740
Ce1 0.00065 -0.00101 -0.00570
Ce2 0.00762 -0.00036 -0.00575
Pb1 0.00376 0.00313 0.00529
Pb2 -0.01307 -0.02426 -0.05214
Pb3 -0.00011 -0.00065 0.00442
Pb4 -0.00093 -0.00288 0.00209
Pb5 -0.00010 -0.00270 -0.00374
Pb6 -0.00124 -0.00134 0.00125

Pb2 moved by -0.00322 -0.00563 -0.01352
Zn1 -0.00118 -0.00153 -0.00212
Zn2 0.00176 -0.00043 -0.00590
Zn3 -0.01425 -0.00999 -0.00168
Zn4 0.00255 -0.00046 0.00324
Zn5 -0.00255 -0.00124 -0.00027
Zn6 0.00155 0.00048 0.00083
Br1 0.00032 -0.00081 0.00065
Br2 -0.00003 -0.00035 0.00010
Br3 0.00113 -0.00003 -0.00043
Br4 0.00136 -0.00022 -0.00579
Br5 0.00144 -0.00034 0.00074
Br6 0.00016 0.00147 0.00045
Br7 0.00040 0.00116 0.00027
Br8 0.00033 0.00234 0.00409
Br9 -0.00063 0.00093 0.00246
Br10 0.00002 0.00086 -0.00370
Br11 -0.00010 -0.00090 0.00014
Br12 0.00397 -0.00477 -0.00197
Br13 -0.00071 0.00006 0.00349
Br14 0.00190 -0.00048 0.00420
Br15 -0.00827 0.00313 -0.00587
Br16 -0.00045 -0.00029 -0.00150
Br17 0.00117 -0.00054 -0.00211
Br18 -0.00080 -0.00033 -0.00249
Br19 0.00194 -0.02213 -0.03193
Br20 0.00001 0.00556 -0.00017
Br21 -0.00195 0.00267 -0.00222
Br22 0.00066 0.00140 0.00207
Br23 0.00206 0.00103 -0.00116
Br24 0.00017 -0.00007 0.00007
Br25 -0.00043 -0.00252 -0.00171
Br26 0.00154 -0.00204 -0.00040
Br27 -0.00299 0.00217 0.00036
Br28 0.00090 -0.00008 -0.00129
Br29 0.00179 -0.00169 0.00172
Br30 -0.00005 0.00042 0.00207
Br31 -0.00066 -0.00064 -0.00137
Br32 0.00015 -0.00011 0.00137
Br33 0.00093 0.00088 -0.00123
Br34 -0.00076 0.00333 -0.00084
Br35 -0.00021 -0.00030 0.00054
Br36 0.00152 0.00125 0.00187
Br37 -0.00218 -0.00121 0.00093
Br38 0.00056 0.00053 0.00032
Br39 -0.00194 0.00265 -0.00063
Br40 -0.00057 -0.00183 0.00105
Br41 0.00025 0.00328 -0.00128
Br42 0.00103 0.00063 -0.00268
La1 0.00009 -0.00352 -0.00433
La2 -0.00070 0.00335 -0.00300
La3 0.00741 -0.00504 -0.00311
La4 -0.00073 0.00658 -0.00650
Ce1 -0.00101 -0.00521 0.00706
Ce2 -0.00589 0.00443 0.00557
Pb1 -0.00213 -0.00449 -0.00425
Pb2 0.01440 0.02424 0.05319
Pb3 0.00087 -0.00212 -0.00022
Pb4 -0.00301 0.00101 -0.00100
Pb5 0.00263 -0.00090 0.00553
Pb6 -0.00280 0.00078 -0.00121

Pb3 moved by 0.01500 -0.00002 0.00002
Zn1 -0.00346 0.00313 0.00036
Zn2 0.00681 -0.00486 -0.00089
Zn3 0.00026 -0.00128 -0.00060
Zn4 0.00145 -0.00027 0.00189
Zn5 -0.00243 -0.00112 -0.00194
Zn6 0.00073 0.00099 -0.00010
Br1 0.00443 -0.00141 -0.00017
Br2 0.00040 0.00074 -0.00030
Br3 0.00296 -0.00109 -0.00196
Br4 0.00019 -0.00194 -0.00010
Br5 0.00117 -0.00125 0.00009
Br6 0.00375 0.00240 -0.00193
Br7 0.02339 -0.00855 0.01777
Br8 -0.00418 0.00024 0.00254
Br9 0.00072 0.00221 0.00490
Br10 -0.00032 0.00032 0.00060
Br11 0.00198 0.00016 0.00087
Br12 0.00316 -0.00261 -0.00073
Br13 -0.00133 -0.00077 -0.00067
Br14 -0.00026 -0.00077 0.00187
Br15 -0.00195 0.00059 0.00014
Br16 0.00008 0.00036 0.00110
Br17 -0.00234 -0.00004 -0.00033
Br18 0.00055 0.00045 -0.00077
Br19 -0.00123 0.00036 0.00078
Br20 -0.00261 0.00066 -0.00087
Br21 -0.00214 0.00071 0.00039
Br22 0.00115 0.00156 0.00346
Br23 0.00246 0.00191 -0.00095
Br24 0.00247 -0.00039 -0.00237
Br25 -0.00005 -0.00190 -0.00007
Br26 0.00213 -0.00112 -0.00032
Br27 -0.00842 0.00327 -0.00185
Br28 0.00992 0.00306 -0.00487
Br29 -0.00073 -0.00070 0.00005
Br30 0.00058 0.00005 -0.00075
Br31 -0.00143 0.00029 -0.00084
Br32 -0.00186 0.00065 0.00043
Br33 0.00065 0.00061 -0.00135
Br34 -0.00064 0.00231 0.00055
Br35 0.00023 0.00064 -0.00113
Br36 0.00236 0.00012 0.00206
Br37 -0.00128 0.00048 0.00139
Br38 -0.00291 0.00190 0.00062
Br39 -0.00162 0.00088 -0.00032
Br40 -0.00178 -0.00090 -0.00012
Br41 0.00163 0.00310 -0.00123
Br42 0.00049 -0.00006 0.00007
La1 0.02559 0.00130 -0.00719
La2 -0.00126 0.00832 0.00092
La3 -0.00095 -0.00167 -0.00325
La4 0.00079 -0.00005 -0.00144
Ce1 -0.00425 -0.00120 -0.00628
Ce2 0.00066 0.00193 0.00017
Pb1 0.00234 0.00019 0.00032
Pb2 0.00097 -0.00033 -0.00125
Pb3 -0.05339 -0.00486 -0.00255
Pb4 -0.00422 -0.00043 0.00404
Pb5 0.00281 -0.00244 0.00212
Pb6 -0.00220 -0.00390 -0.00003

Pb3 moved by -0.01500 0.00002 -0.00002
Zn1 -0.00011 -0.00471 -0.00100
Zn2 -0.00294 0.00355 -0.00167
Zn3 -0.00128 -0.00213 -0.00110
Zn4 0.00209 0.00009 0.00089
Zn5 -0.00252 -0.00101 -0.00113
Zn6 0.00028 0.00067 0.00065
Br1 -0.00364 0.00054 0.00042
Br2 -0.00025 -0.00036 0.00079
Br3 0.00067 0.00052 -0.00067
Br4 0.00052 0.00146 -0.00166
Br5 0.00149 0.00004 0.00011
Br6 -0.00335 -0.00005 -0.00030
Br7 -0.02093 0.00976 -0.01682
Br8 0.00252 0.00198 0.00032
Br9 -0.00196 -0.00073 -0.00183
Br10 -0.00100 0.00167 0.00013
Br11 -0.00139 -0.00340 -0.00077
Br12 0.00313 -0.00243 -0.00035
Br13 -0.00011 -0.00132 0.00202
Br14 0.00240 0.00062 -0.00045
Br15 -0.00134 0.00052 0.00010
Br16 0.00043 0.00065 -0.00003
Br17 -0.00230 0.00002 -0.00028
Br18 -0.00056 -0.00011 -0.00131
Br19 -0.00087 0.00045 0.00042
Br20 0.00060 0.00173 0.00045
Br21 0.00048 0.00101 -0.00053
Br22 0.00012 0.00062 0.00272
Br23 0.00044 0.00159 0.00084
Br24 0.00015 0.00088 -0.00103
Br25 0.00000 -0.00188 -0.00044
Br26 0.00167 -0.00141 -0.00056
Br27 0.00191 -0.00154 -0.00032
Br28 -0.00746 -0.00242 0.00318
Br29 0.00054 -0.00056 0.00013
Br30 -0.00021 0.00185 0.00133
Br31 -0.00075 -0.00032 -0.00147
Br32 0.00146 -0.00018 -0.00183
Br33 0.00100 0.00133 -0.00049
Br34 -0.00068 0.00210 -0.00099
Br35 -0.00129 -0.00050 0.00060
Br36 0.00140 0.00172 -0.00008
Br37 -0.00014 0.00056 0.00043
Br38 0.00360 -0.00052 -0.00061
Br39 -0.00091 0.00123 -0.00092
Br40 -0.00001 -0.00094 -0.00020
Br41 -0.00139 0.00230 -0.00064
Br42 0.00019 0.00007 -0.00056
La1 -0.02324 -0.00489 0.00689
La2 -0.00087 -0.00566 0.00118
La3 0.00272 -0.00219 0.00318
La4 -0.00290 0.00151 0.00239
Ce1 0.00392 -0.00501 0.00767
Ce2 0.00102 0.00213 -0.00032
Pb1 -0.00075 -0.00159 0.00067
Pb2 -0.00011 -0.00117 0.00044
Pb3 0.05237 0.00316 0.00567
Pb4 0.00029 -0.00143 -0.00300
Pb5 -0.00027 -0.00114 -0.00030
Pb6 -0.00186 0.00330 0.00005

Pb3 moved by 0.00005 0.01500 -0.00002
Zn1 -0.00326 0.00879 0.00008
Zn2 0.00105 0.00320 -0.00170
Zn3 -0.00024 -0.00327 -0.00002
Zn4 0.00205 -0.00475 0.01510
Zn5 -0.00225 -0.00083 -0.00089
Zn6 0.00096 0.00262 -0.00005
Br1 0.00092 -0.00468 0.00268
Br2 -0.00061 -0.00154 0.00152
Br3 0.00290 -0.00414 -0.00228
Br4 0.00015 -0.00174 0.00066
Br5 0.00029 -0.00406 -0.00147
Br6 0.00608 0.00592 -0.00056
Br7 -0.00851 0.00648 -0.00659
Br8 0.00012 0.00149 0.00077
Br9 -0.00011 0.00282 0.00269
Br10 -0.00048 -0.00020 0.00087
Br11 0.00221 0.02633 0.01111
Br12 0.00306 -0.00591 -0.00328
Br13 -0.00057 -0.00137 0.00122
Br14 0.00085 0.00106 0.00005
Br15 -0.00153 0.00007 0.00034
Br16 0.00019 0.00036 0.00003
Br17 -0.00256 -0.00035 -0.00049
Br18 0.00003 0.00082 -0.00169
Br19 -0.00083 0.00022 0.00011
Br20 -0.00080 0.00274 0.00027
Br21 -0.00153 0.00066 0.00064
Br22 0.00115 0.00243 0.00204
Br23 0.00214 0.00103 0.00063
Br24 0.00142 0.00249 -0.00256
Br25 -0.00007 -0.00188 0.00017
Br26 0.00201 -0.00200 -0.00075
Br27 -0.00100 0.00177 -0.00090
Br28 0.00782 0.00409 -0.00430
Br29 -0.00034 -0.00012 -0.00036
Br30 -0.00012 0.00035 -0.00122
Br31 -0.00096 -0.00036 -0.00149
Br32 -0.00057 0.00005 -0.00148
Br33 0.00050 0.00040 -0.00176
Br34 -0.00061 0.00241 0.00046
Br35 0.00072 0.00036 0.00023
Br36 0.00218 -0.00062 0.00277
Br37 -0.00085 0.00116 0.00071
Br38 -0.00086 0.00091 0.00064
Br39 -0.00172 0.00019 0.00024
Br40 -0.00075 -0.00318 -0.00047
Br41 -0.00042 0.00631 -0.00210
Br42 0.00042 -0.00041 0.00096
La1 -0.00012 -0.00866 0.00077
La2 0.00664 0.01016 0.00003
La3 0.00051 -0.00639 -0.00708
La4 -0.00202 0.00072 0.00263
Ce1 -0.00322 -0.00184 -0.00734
Ce2 0.00169 0.00438 -0.00033
Pb1 0.00015 -0.00109 -0.00012
Pb2 -0.00006 0.00118 -0.00028
Pb3 -0.00395 -0.04738 -0.00052
Pb4 -0.00174 -0.00075 0.00460
Pb5 0.00218 -0.00217 -0.00075
Pb6 -0.00772 0.00575 -0.00218

Pb3 moved by -0.00005 -0.01500 0.00002
Zn1 -0.00033 -0.01028 -0.00075
Zn2 0.00288 -0.00461 -0.00084
Zn3 -0.00079 -0.00017 -0.00170
Zn4 0.00151 0.00452 -0.01212
Zn5 -0.00270 -0.00130 -0.00217
Zn6 0.00005 -0.00095 0.00058
Br1 -0.00008 0.00362 -0.00250
Br2 0.00074 0.00191 -0.00104
Br3 0.00077 0.00355 -0.00036
Br4 0.00056 0.00123 -0.00243
Br5 0.00233 0.00283 0.00166
Br6 -0.00547 -0.00325 -0.00183
Br7 0.00902 -0.00450 0.00662
Br8 -0.00179 0.00075 0.00211
Br9 -0.00091 -0.00127 0.00047
Br10 -0.00081 0.00217 -0.00015
Br11 -0.00153 -0.02836 -0.00994
Br12 0.00322 0.00083 0.00219
Br13 -0.00088 -0.00070 0.00009
Br14 0.00128 -0.00118 0.00132
Br15 -0.00176 0.00104 -0.00010
Br16 0.00033 0.00064 0.00104
Br17 -0.00209 0.00033 -0.00011
Br18 -0.00002 -0.00046 -0.00041
Br19 -0.00125 0.00060 0.00110
Br20 -0.00120 -0.00033 -0.00066
Br21 -0.00012 0.00106 -0.00077
Br22 0.00012 -0.00024 0.00412
Br23 0.00077 0.00245 -0.00075
Br24 0.00120 -0.00199 -0.00086
Br25 0.00002 -0.00190 -0.00067
Br26 0.00178 -0.00053 -0.00013
Br27 -0.00553 0.00004 -0.00130
Br28 -0.00545 -0.00338 0.00272
Br29 0.00015 -0.00115 0.00052
Br30 0.00051 0.00151 0.00181
Br31 -0.00122 0.00033 -0.00083
Br32 0.00015 0.00038 0.00005
Br33 0.00115 0.00154 -0.00008
Br34 -0.00071 0.00201 -0.00090
Br35 -0.00176 -0.00020 -0.00076
Br36 0.00159 0.00246 -0.00076
Br37 -0.00058 -0.00012 0.00111
Br38 0.00155 0.00043 -0.00062
Br39 -0.00082 0.00191 -0.00147
Br40 -0.00104 0.00137 0.00016
Br41 0.00064 -0.00086 0.00022
Br42 0.00026 0.00041 -0.00143
La1 0.00242 0.00506 -0.00107
La2 -0.00898 -0.00743 0.00208
La3 0.00122 0.00246 0.00690
La4 -0.00008 0.00075 -0.00164
Ce1 0.00281 -0.00436 0.00869
Ce2 0.00000 -0.00029 0.00021
Pb1 0.00143 -0.00032 0.00113
Pb2 0.00091 -0.00267 -0.00053
Pb3 0.00457 0.04341 0.00351
Pb4 -0.00222 -0.00108 -0.00351
Pb5 0.00036 -0.00138 0.00253
Pb6 0.00380 -0.00632 0.00225

Pb3 moved by 0.00322 0.00563 0.01352
Zn1 -0.00051 -0.00256 -0.00117
Zn2 0.00333 0.00006 -0.00234
Zn3 -0.00042 -0.00180 -0.00129
Zn4 0.00195 -0.00133 0.01636
Zn5 -0.00162 -0.00058 0.00123
Zn6 0.00037 0.00137 0.00222
Br1 0.00161 -0.00433 0.00355
Br2 -0.00070 -0.00125 0.00133
Br3 0.00127 -0.00116 -0.00073
Br4 0.00077 0.00099 -0.00001
Br5 0.00231 0.00020 0.00100
Br6 -0.00047 0.00366 -0.00047
Br7 0.01219 -0.00406 0.01085
Br8 -0.00179 0.00076 0.00242
Br9 -0.00138 0.00195 0.00643
Br10 -0.00053 0.00094 -0.00058
Br11 0.00268 0.02760 0.01825
Br12 0.00299 -0.00584 -0.00303
Br13 -0.00085 -0.00097 0.00127
Br14 0.00164 0.00019 0.00169
Br15 -0.00161 0.00034 -0.00006
Br16 0.00045 0.00057 -0.00156
Br17 -0.00248 -0.00075 -0.00062
Br18 -0.00090 0.00042 -0.00414
Br19 -0.00074 0.00012 0.00017
Br20 -0.00096 0.00146 0.00006
Br21 -0.00029 0.00132 -0.00068
Br22 0.00093 0.00182 0.00023
Br23 0.00085 0.00252 0.00001
Br24 0.00304 0.00159 -0.00348
Br25 -0.00010 -0.00216 -0.00180
Br26 0.00209 -0.00268 -0.00117
Br27 -0.00459 0.00168 -0.00110
Br28 -0.00350 -0.00192 0.00876
Br29 -0.00037 -0.00021 -0.00067
Br30 0.00009 -0.00020 0.00052
Br31 -0.00047 -0.00087 -0.00209
Br32 -0.00083 0.00003 0.00120
Br33 -0.00015 -0.00047 -0.00291
Br34 -0.00062 0.00264 -0.00184
Br35 -0.00224 0.00099 -0.00156
Br36 0.00176 0.00119 0.00070
Br37 0.00032 0.00069 -0.00077
Br38 -0.00019 0.00180 0.00150
Br39 -0.00101 0.00168 -0.00101
Br40 -0.00106 -0.00174 0.00006
Br41 -0.00081 0.00559 -0.00317
Br42 0.00014 0.00067 -0.00236
La1 0.01085 -0.00329 -0.00800
La2 0.00182 0.00434 -0.00676
La3 0.00075 -0.00738 0.00556
La4 -0.00618 0.00391 0.00405
Ce1 -0.00044 -0.00697 0.00594
Ce2 0.00242 0.00335 0.00261
Pb1 0.00194 -0.00212 0.00215
Pb2 -0.00096 -0.00004 0.00213
Pb3 -0.01626 -0.02183 -0.05014
Pb4 0.00010 0.00234 0.00568
Pb5 0.00178 -0.00261 0.00241
Pb6 -0.00539 0.00037 -0.00485

Pb3 moved by -0.00322 -0.00563 -0.01352
Zn1 -0.00306 0.00098 0.00052
Zn2 0.00062 -0.00149 -0.00019
Zn3 -0.00061 -0.00164 -0.00046
Zn4 0.00161 0.00115 -0.01337
Zn5 -0.00333 -0.00156 -0.00429
Zn6 0.00063 0.00028 -0.00168
Br1 -0.00082 0.00343 -0.00335
Br2 0.00082 0.00161 -0.00083
Br3 0.00238 0.00058 -0.00190
Br4 -0.00006 -0.00148 -0.00174
Br5 0.00033 -0.00143 -0.00081
Br6 0.00082 -0.00144 -0.00168
Br7 -0.01140 0.00577 -0.01083
Br8 0.00011 0.00147 0.00047
Br9 0.00033 -0.00041 -0.00333
Br10 -0.00077 0.00103 0.00131
Br11 -0.00202 -0.02894 -0.01671
Br12 0.00329 0.00078 0.00195
Br13 -0.00060 -0.00111 0.00003
Br14 0.00049 -0.00033 -0.00032
Br15 -0.00167 0.00077 0.00030
Br16 0.00006 0.00044 0.00265
Br17 -0.00217 0.00072 0.00002
Br18 0.00091 -0.00008 0.00208
Br19 -0.00134 0.00070 0.00104
Br20 -0.00104 0.00094 -0.00046
Br21 -0.00135 0.00039 0.00055
Br22 0.00034 0.00037 0.00593
Br23 0.00207 0.00096 -0.00011
Br24 -0.00041 -0.00115 -0.00002
Br25 0.00005 -0.00161 0.00130
Br26 0.00171 0.00018 0.00029
Br27 -0.00195 0.00010 -0.00109
Br28 0.00595 0.00260 -0.01051
Br29 0.00019 -0.00106 0.00084
Br30 0.00028 0.00209 0.00003
Br31 -0.00171 0.00086 -0.00023
Br32 0.00042 0.00042 -0.00265
Br33 0.00181 0.00242 0.00108
Br34 -0.00070 0.00178 0.00141
Br35 0.00122 -0.00086 0.00105
Br36 0.00200 0.00067 0.00128
Br37 -0.00176 0.00033 0.00261
Br38 0.00089 -0.00044 -0.00149
Br39 -0.00152 0.00042 -0.00023
Br40 -0.00073 -0.00008 -0.00037
Br41 0.00103 -0.00013 0.00128
Br42 0.00054 -0.00067 0.00190
La1 -0.00857 -0.00024 0.00774
La2 -0.00399 -0.00164 0.00888
La3 0.00100 0.00362 -0.00570
La4 0.00418 -0.00250 -0.00311
Ce1 0.00002 0.00075 -0.00462
Ce2 -0.00074 0.00075 -0.00277
Pb1 -0.00037 0.00074 -0.00114
Pb2 0.00182 -0.00144 -0.00296
Pb3 0.01676 0.01776 0.05281
Pb4 -0.00410 -0.00424 -0.00463
Pb5 0.00077 -0.00095 -0.00064
Pb6 0.00137 -0.00091 0.00488

Pb4 moved by 0.01500 -0.00002 0.00002
Zn1 -0.00312 -0.00041 0.00081
Zn2 0.00240 -0.00042 -0.00178
Zn3 -0.00009 -0.00165 -0.00132
Zn4 0.00177 0.00016 0.00192
Zn5 -0.00181 0.00071 0.00031
Zn6 -0.00030 -0.00692 -0.00336
Br1 0.00150 0.00025 -0.00087
Br2 0.00005 0.00016 0.00110
Br3 0.00311 -0.00147 -0.00102
Br4 0.00057 -0.00039 -0.00015
Br5 0.00104 -0.00062 -0.00098
Br6 0.00057 0.00036 -0.00173
Br7 -0.00025 0.00085 0.00008
Br8 -0.00101 0.00109 0.00182
Br9 0.00117 0.00021 -0.00021
Br10 0.00016 0.00121 -0.00041
Br11 0.00026 -0.00189 -0.00053
Br12 0.00367 -0.00239 -0.00081
Br13 -0.00067 -0.00074 0.00152
Br14 -0.00039 0.00022 0.00163
Br15 -0.00246 0.00058 0.00042
Br16 -0.00133 -0.00008 0.00037
Br17 -0.00267 0.00035 0.00009
Br18 0.00249 -0.00045 0.00003
Br19 -0.00118 0.00035 0.00065
Br20 -0.00112 0.00114 0.00036
Br21 -0.00137 0.00090 -0.00002
Br22 0.00079 0.00115 0.00307
Br23 0.00188 0.00143 0.00000
Br24 0.00216 0.00026 0.00081
Br25 0.00011 -0.00088 0.00190
Br26 0.00088 -0.00010 0.00202
Br27 -0.00341 0.00120 -0.00104
Br28 0.00189 0.00070 -0.00093
Br29 0.01140 -0.00631 0.00931
Br30 0.00882 0.01318 -0.00256
Br31 -0.00382 -0.00056 -0.00047
Br32 -0.00172 -0.00022 -0.00027
Br33 0.00478 0.00430 0.00168
Br34 -0.00053 0.00267 -0.00071
Br35 0.00276 -0.00003 -0.00056
Br36 0.00275 0.00187 0.00027
Br37 -0.00386 0.00164 0.00155
Br38 -0.00036 0.00076 0.00068
Br39 -0.00202 0.00192 -0.00059
Br40 -0.00149 -0.00103 0.00013
Br41 0.00024 0.00246 -0.00117
Br42 0.00029 -0.00110 0.00083
La1 0.00311 -0.00244 -0.00199
La2 -0.00331 0.00098 -0.00488
La3 0.00108 0.00349 -0.00058
La4 0.02112 0.00595 -0.00388
Ce1 -0.00008 -0.00315 0.00092
Ce2 -0.00177 0.00243 -0.00495
Pb1 0.00063 -0.00650 -0.00082
Pb2 0.00190 -0.00102 0.00051
Pb3 -0.00189 -0.00113 0.00488
Pb4 -0.04457 -0.01113 -0.00079
Pb5 0.00180 -0.00229 -0.00056
Pb6 -0.00055 0.00044 0.00023

Pb4 moved by -0.01500 0.00002 -0.00002
Zn1 -0.00049 -0.00112 -0.00144
Zn2 0.00154 -0.00097 -0.00076
Zn3 -0.00094 -0.00178 -0.00042
Zn4 0.00179 -0.00039 0.00102
Zn5 -0.00302 -0.00282 -0.00341
Zn6 0.00128 0.00846 0.00385
Br1 -0.00066 -0.00112 0.00110
Br2 0.00009 0.00021 -0.00060
Br3 0.00056 0.00087 -0.00162
Br4 0.00014 -0.00010 -0.00157
Br5 0.00159 -0.00062 0.00115
Br6 -0.00018 0.00184 -0.00040
Br7 0.00051 0.00105 -0.00009
Br8 -0.00067 0.00114 0.00106
Br9 -0.00213 0.00145 0.00351
Br10 -0.00148 0.00077 0.00114
Br11 0.00034 -0.00125 0.00055
Br12 0.00261 -0.00267 -0.00030
Br13 -0.00079 -0.00135 -0.00022
Br14 0.00251 -0.00037 -0.00025
Br15 -0.00083 0.00054 -0.00017
Br16 0.00184 0.00108 0.00072
Br17 -0.00198 -0.00037 -0.00069
Br18 -0.00248 0.00083 -0.00212
Br19 -0.00091 0.00048 0.00057
Br20 -0.00090 0.00125 -0.00076
Br21 -0.00028 0.00082 -0.00012
Br22 0.00046 0.00103 0.00308
Br23 0.00103 0.00206 -0.00010
Br24 0.00060 0.00032 -0.00408
Br25 -0.00016 -0.00288 -0.00237
Br26 0.00319 -0.00252 -0.00288
Br27 -0.00313 0.00057 -0.00115
Br28 0.00070 0.00016 -0.00105
Br29 -0.01304 0.00566 -0.00973
Br30 -0.00848 -0.01157 0.00343
Br31 0.00161 0.00056 -0.00182
Br32 0.00131 0.00068 -0.00119
Br33 -0.00318 -0.00237 -0.00352
Br34 -0.00080 0.00171 0.00026
Br35 -0.00379 0.00019 0.00001
Br36 0.00104 -0.00001 0.00171
Br37 0.00241 -0.00061 0.00028
Br38 0.00102 0.00061 -0.00065
Br39 -0.00051 0.00020 -0.00065
Br40 -0.00032 -0.00081 -0.00043
Br41 -0.00003 0.00296 -0.00072
Br42 0.00040 0.00110 -0.00129
La1 -0.00066 -0.00111 0.00165
La2 0.00110 0.00174 0.00680
La3 0.00063 -0.00731 0.00042
La4 -0.02311 -0.00444 0.00481
Ce1 -0.00025 -0.00306 0.00047
Ce2 0.00345 0.00164 0.00478
Pb1 0.00097 0.00514 0.00183
Pb2 -0.00104 -0.00046 -0.00135
Pb3 0.00262 -0.00164 -0.00064
Pb4 0.04161 0.00888 0.00222
Pb5 0.00074 -0.00128 0.00234
Pb6 -0.00347 -0.00100 -0.00019

Pb4 moved by 0.00005 0.01500 -0.00002
Zn1 -0.00334 0.00188 -0.00050
Zn2 0.00197 0.00119 -0.00108
Zn3 -0.00030 -0.00166 -0.00094
Zn4 0.00187 -0.00147 0.00366
Zn5 0.00562 0.00467 0.00065
Zn6 -0.00059 0.00497 0.00129
Br1 0.00216 0.00051 0.00075
Br2 0.00006 0.00020 0.00185
Br3 0.00294 -0.00196 -0.00058
Br4 0.00072 -0.00076 0.00120
Br5 0.00147 -0.00086 0.00052
Br6 0.00029 -0.00063 -0.00193
Br7 0.00006 0.00139 -0.00040
Br8 -0.00091 0.00069 0.00140
Br9 -0.00023 0.00385 0.00082
Br10 -0.00005 -0.00012 0.00111
Br11 0.00030 -0.00183 -0.00080
Br12 0.00323 -0.00075 -0.00069
Br13 -0.00043 -0.00282 -0.00086
Br14 0.00061 -0.00053 -0.00019
Br15 -0.00231 0.00008 0.00085
Br16 0.00062 0.00128 0.00125
Br17 -0.00260 0.00064 0.00024
Br18 0.00153 -0.00110 0.00175
Br19 -0.00096 0.00064 0.00101
Br20 -0.00114 0.00115 -0.00056
Br21 -0.00098 0.00052 0.00008
Br22 -0.00008 0.00044 0.00125
Br23 0.00159 0.00099 0.00051
Br24 0.00028 0.00103 -0.00099
Br25 0.00016 -0.00304 -0.00150
Br26 0.00264 0.00259 -0.00097
Br27 -0.00307 0.00039 -0.00121
Br28 0.00126 0.00113 -0.00201
Br29 -0.00243 0.00494 -0.00467
Br30 0.01297 0.03022 -0.00498
Br31 -0.00282 0.00154 -0.00100
Br32 -0.00038 0.00171 -0.00140
Br33 -0.00036 0.01617 0.01747
Br34 -0.00109 -0.00087 -0.00008
Br35 0.00062 -0.00378 0.00138
Br36 0.00227 -0.00102 0.00103
Br37 -0.00123 0.00031 0.00140
Br38 -0.00019 0.00176 -0.00002
Br39 -0.00118 -0.00113 -0.00045
Br40 -0.00193 -0.00225 0.00051
Br41 0.00004 0.00172 -0.00179
Br42 0.00016 -0.00191 0.00132
La1 -0.00045 -0.00194 0.00205
La2 -0.00189 -0.00452 -0.01228
La3 0.00587 0.00738 0.00018
La4 -0.00550 -0.00955 0.00209
Ce1 -0.00005 -0.00119 0.00097
Ce2 -0.00165 0.00267 -0.00831
Pb1 -0.00280 0.00532 -0.00047
Pb2 0.00116 -0.00091 -0.00266
Pb3 0.00087 -0.00123 0.00557
Pb4 -0.01178 -0.05586 -0.00057
Pb5 0.00169 0.00014 0.00078
Pb6 -0.00229 -0.00041 -0.00105

Pb4 moved by -0.00005 -0.01500 0.00002
Zn1 -0.00024 -0.00342 -0.00012
Zn2 0.00197 -0.00260 -0.00145
Zn3 -0.00073 -0.00177 -0.00080
Zn4 0.00169 0.00124 -0.00074
Zn5 -0.01055 -0.00680 -0.00374
Zn6 0.00163 -0.00328 -0.00075
Br1 -0.00135 -0.00140 -0.00051
Br2 0.00008 0.00017 -0.00134
Br3 0.00072 0.00137 -0.00206
Br4 -0.00001 0.00028 -0.00295
Br5 0.00116 -0.00038 -0.00034
Br6 0.00009 0.00285 -0.00020
Br7 0.00020 0.00052 0.00039
Br8 -0.00076 0.00155 0.00148
Br9 -0.00073 -0.00222 0.00243
Br10 -0.00126 0.00210 -0.00039
Br11 0.00031 -0.00130 0.00083
Br12 0.00305 -0.00433 -0.00041
Br13 -0.00101 0.00074 0.00217
Br14 0.00152 0.00040 0.00158
Br15 -0.00098 0.00103 -0.00060
Br16 -0.00012 -0.00027 -0.00019
Br17 -0.00205 -0.00065 -0.00083
Br18 -0.00145 0.00154 -0.00395
Br19 -0.00113 0.00018 0.00020
Br20 -0.00088 0.00124 0.00016
Br21 -0.00067 0.00120 -0.00022
Br22 0.00134 0.00175 0.00490
Br23 0.00131 0.00250 -0.00061
Br24 0.00236 -0.00047 -0.00234
Br25 -0.00021 -0.00074 0.00099
Br26 0.00128 -0.00523 0.00007
Br27 -0.00346 0.00139 -0.00098
Br28 0.00133 -0.00026 0.00003
Br29 0.00194 -0.00614 0.00473
Br30 -0.01331 -0.02965 0.00658
Br31 0.00066 -0.00157 -0.00132
Br32 -0.00002 -0.00126 -0.00002
Br33 0.00179 -0.01479 -0.02023
Br34 -0.00023 0.00527 -0.00036
Br35 -0.00164 0.00388 -0.00188
Br36 0.00147 0.00286 0.00096
Br37 -0.00023 0.00074 0.00043
Br38 0.00087 -0.00039 0.00005
Br39 -0.00136 0.00323 -0.00078
Br40 0.00014 0.00042 -0.00082
Br41 0.00018 0.00371 -0.00009
Br42 0.00052 0.00191 -0.00178
La1 0.00286 -0.00162 -0.00240
La2 -0.00029 0.00726 0.01434
La3 -0.00401 -0.01122 -0.00035
La4 0.00348 0.01101 -0.00113
Ce1 -0.00029 -0.00501 0.00043
Ce2 0.00333 0.00141 0.00814
Pb1 0.00429 -0.00674 0.00144
Pb2 -0.00030 -0.00059 0.00186
Pb3 -0.00011 -0.00156 -0.00137
Pb4 0.00872 0.05580 0.00178
Pb5 0.00085 -0.00370 0.00101
Pb6 -0.00175 -0.00015 0.00107

Pb4 moved by 0.00322 0.00563 0.01352
Zn1 -0.00173 -0.00059 -0.00158
Zn2 0.00092 -0.00033 -0.00184
Zn3 -0.00112 -0.00095 0.00093
Zn4 0.00200 -0.00040 0.00610
Zn5 0.01113 0.00712 -0.00073
Zn6 -0.00029 0.00118 -0.00151
Br1 -0.00148 0.00063 -0.00154
Br2 0.00031 0.00071 -0.00154
Br3 0.00140 0.00032 -0.00110
Br4 0.00000 0.00011 -0.00296
Br5 0.00121 -0.00053 0.00040
Br6 0.00030 -0.00002 -0.00045
Br7 -0.00017 0.00133 -0.00081
Br8 -0.00048 0.00078 0.00057
Br9 0.00100 0.00255 0.00157
Br10 -0.00089 0.00117 0.00003
Br11 0.00028 -0.00268 -0.00281
Br12 0.00282 -0.00163 -0.00175
Br13 -0.00032 -0.00041 0.00213
Br14 0.00035 -0.00068 0.00313
Br15 -0.00156 0.00092 -0.00041
Br16 0.00034 0.00105 0.00066
Br17 -0.00164 -0.00028 -0.00117
Br18 -0.00089 0.00025 0.00369
Br19 -0.00116 0.00013 -0.00005
Br20 -0.00098 0.00084 -0.00171
Br21 -0.00109 0.00066 -0.00035
Br22 -0.00053 -0.00010 0.00046
Br23 0.00162 0.00162 -0.00089
Br24 0.00075 0.00044 0.00253
Br25 0.00038 -0.00255 -0.00037
Br26 0.00102 0.00101 0.00098
Br27 -0.00258 -0.00073 -0.00107
Br28 0.00048 0.00087 -0.00447
Br29 0.00666 -0.00320 0.00627
Br30 0.00091 0.00172 0.00235
Br31 -0.00457 0.00053 0.00066
Br32 0.00062 0.00074 0.00072
Br33 -0.00243 0.02190 0.02951
Br34 -0.00167 -0.00209 -0.00028
Br35 0.00068 -0.00173 0.00193
Br36 0.00187 0.00061 0.00201
Br37 -0.00132 0.00125 0.00199
Br38 0.00146 0.00101 -0.00173
Br39 -0.00142 0.00049 -0.00028
Br40 -0.00054 -0.00014 -0.00019
Br41 -0.00016 0.00143 -0.00241
Br42 0.00074 0.00050 0.00007
La1 -0.00534 0.00132 0.00286
La2 -0.00142 -0.00454 0.00797
La3 0.00170 0.00032 -0.00647
La4 0.00581 -0.00171 -0.00528
Ce1 0.00096 -0.00146 0.00484
Ce2 0.00049 0.00010 0.00394
Pb1 -0.00061 -0.00170 -0.00416
Pb2 0.00119 -0.00180 0.00084
Pb3 0.00328 0.00240 0.00689
Pb4 -0.01606 -0.02445 -0.05092
Pb5 0.00077 -0.00106 0.00322
Pb6 -0.00098 -0.00223 0.00158

Pb4 moved by -0.00322 -0.00563 -0.01352
Zn1 -0.00187 -0.00093 0.00094
Zn2 0.00301 -0.00105 -0.00072
Zn3 0.00009 -0.00247 -0.00266
Zn4 0.00155 0.00017 -0.00318
Zn5 -0.01617 -0.00932 -0.00236
Zn6 0.00131 0.00053 0.00209
Br1 0.00227 -0.00148 0.00175
Br2 -0.00017 -0.00034 0.00204
Br3 0.00226 -0.00091 -0.00151
Br4 0.00070 -0.00058 0.00121
Br5 0.00143 -0.00071 -0.00021
Br6 0.00009 0.00222 -0.00166
Br7 0.00044 0.00058 0.00080
Br8 -0.00119 0.00145 0.00231
Br9 -0.00202 -0.00080 0.00192
Br10 -0.00044 0.00082 0.00069
Br11 0.00032 -0.00046 0.00284
Br12 0.00347 -0.00346 0.00064
Br13 -0.00113 -0.00167 -0.00081
Br14 0.00179 0.00053 -0.00172
Br15 -0.00173 0.00019 0.00065
Br16 0.00017 -0.00004 0.00039
Br17 -0.00301 0.00025 0.00057
Br18 0.00092 0.00017 -0.00584
Br19 -0.00092 0.00069 0.00126
Br20 -0.00104 0.00155 0.00129
Br21 -0.00057 0.00107 0.00020
Br22 0.00180 0.00229 0.00570
Br23 0.00128 0.00188 0.00079
Br24 0.00194 0.00014 -0.00580
Br25 -0.00044 -0.00123 -0.00015
Br26 0.00280 -0.00355 -0.00188
Br27 -0.00394 0.00247 -0.00112
Br28 0.00211 0.00000 0.00247
Br29 -0.00704 0.00204 -0.00609
Br30 -0.00048 0.00027 -0.00174
Br31 0.00243 -0.00057 -0.00300
Br32 -0.00101 -0.00028 -0.00212
Br33 0.00374 -0.02178 -0.03350
Br34 0.00036 0.00653 -0.00017
Br35 -0.00171 0.00188 -0.00245
Br36 0.00190 0.00122 -0.00002
Br37 -0.00013 -0.00021 -0.00016
Br38 -0.00077 0.00037 0.00174
Br39 -0.00111 0.00161 -0.00095
Br40 -0.00126 -0.00169 -0.00011
Br41 0.00037 0.00399 0.00052
Br42 -0.00006 -0.00048 -0.00056
La1 0.00765 -0.00483 -0.00319
La2 -0.00079 0.00713 -0.00597
La3 0.00003 -0.00418 0.00631
La4 -0.00784 0.00314 0.00621
Ce1 -0.00127 -0.00477 -0.00344
Ce2 0.00123 0.00398 -0.00405
Pb1 0.00219 0.00027 0.00516
Pb2 -0.00035 0.00031 -0.00164
Pb3 -0.00247 -0.00513 -0.00266
Pb4 0.01258 0.02408 0.05390
Pb5 0.00178 -0.00251 -0.00141
Pb6 -0.00303 0.00164 -0.00157

Pb5 moved by 0.01500 -0.00002 0.00002
Zn1 -0.00177 -0.00082 -0.00076
Zn2 0.00219 -0.00055 -0.00166
Zn3 -0.00218 0.00221 -0.00018
Zn4 0.00657 -0.00432 0.00182
Zn5 -0.00171 -0.00065 -0.00129
Zn6 0.00018 0.00062 0.00071
Br1 -0.00023 -0.00051 0.00009
Br2 0.00048 -0.00070 -0.00078
Br3 0.00148 0.00002 -0.00099
Br4 -0.00133 0.00018 0.00027
Br5 0.00116 -0.00096 -0.00032
Br6 0.00021 0.00119 -0.00029
Br7 0.00089 0.00152 -0.00087
Br8 -0.00036 0.00032 0.00251
Br9 -0.00103 0.00077 0.00209
Br10 -0.00395 0.00216 0.00103
Br11 -0.00031 -0.00129 -0.00132
Br12 0.00229 -0.00250 -0.00053
Br13 -0.00076 -0.00105 0.00086
Br14 0.00121 -0.00014 0.00103
Br15 0.00233 -0.00044 -0.00019
Br16 0.00058 0.00106 -0.00002
Br17 -0.00119 -0.00080 -0.00094
Br18 -0.00017 -0.00151 -0.00030
Br19 -0.00121 -0.00024 0.00059
Br20 0.00250 0.00236 -0.00101
Br21 0.02149 -0.00836 0.01716
Br22 -0.00275 0.00025 0.00421
Br23 0.00253 0.00326 0.00316
Br24 0.00163 -0.00044 -0.00142
Br25 0.00164 -0.00003 0.00066
Br26 0.00192 -0.00133 -0.00061
Br27 -0.00362 0.00070 -0.00080
Br28 -0.00004 -0.00029 0.00014
Br29 -0.00041 -0.00060 0.00010
Br30 0.00001 0.00080 0.00086
Br31 -0.00111 -0.00004 -0.00118
Br32 0.00037 0.00051 -0.00040
Br33 0.00065 0.00093 -0.00075
Br34 -0.00231 0.00164 -0.00090
Br35 -0.00185 -0.00007 0.00018
Br36 0.00239 0.00140 0.00139
Br37 0.00034 0.00067 -0.00001
Br38 0.00149 0.00002 -0.00074
Br39 0.00026 0.00148 -0.00090
Br40 -0.00067 -0.00076 -0.00003
Br41 -0.00504 0.00512 -0.00168
Br42 0.00908 0.00276 -0.00440
La1 -0.00064 -0.00149 -0.00341
La2 0.00077 0.00056 -0.00091
La3 -0.00319 0.00002 -0.00703
La4 -0.00124 0.00063 0.00071
Ce1 0.02429 -0.00003 -0.00633
Ce2 0.00058 0.00884 -0.00010
Pb1 0.00234 -0.00135 0.00169
Pb2 0.00024 -0.00433 -0.00041
Pb3 0.00192 -0.00048 0.00191
Pb4 -0.00144 -0.00051 -0.00031
Pb5 -0.05123 -0.00560 -0.00286
Pb6 -0.00427 0.00019 0.00347

Pb5 moved by -0.01500 0.00002 -0.00002
Zn1 -0.00183 -0.00072 0.00011
Zn2 0.00174 -0.00086 -0.00088
Zn3 0.00118 -0.00569 -0.00156
Zn4 -0.00308 0.00419 0.00107
Zn5 -0.00324 -0.00147 -0.00174
Zn6 0.00082 0.00110 -0.00030
Br1 0.00104 -0.00037 0.00016
Br2 -0.00035 0.00108 0.00129
Br3 0.00217 -0.00060 -0.00164
Br4 0.00203 -0.00065 -0.00199
Br5 0.00149 -0.00027 0.00051
Br6 0.00017 0.00102 -0.00183
Br7 -0.00064 0.00037 0.00087
Br8 -0.00132 0.00192 0.00037
Br9 0.00012 0.00086 0.00111
Br10 0.00263 -0.00016 -0.00031
Br11 0.00092 -0.00185 0.00139
Br12 0.00400 -0.00259 -0.00058
Br13 -0.00070 -0.00104 0.00045
Br14 0.00092 0.00000 0.00035
Br15 -0.00564 0.00156 0.00044
Br16 -0.00007 -0.00004 0.00108
Br17 -0.00348 0.00079 0.00035
Br18 0.00017 0.00186 -0.00180
Br19 -0.00086 0.00109 0.00064
Br20 -0.00450 0.00016 0.00049
Br21 -0.02101 0.00942 -0.01636
Br22 0.00403 0.00193 0.00194
Br23 0.00003 0.00011 -0.00338
Br24 0.00095 0.00095 -0.00192
Br25 -0.00171 -0.00386 -0.00111
Br26 0.00188 -0.00116 -0.00023
Br27 -0.00291 0.00107 -0.00140
Br28 0.00263 0.00114 -0.00209
Br29 0.00022 -0.00066 0.00006
Br30 0.00036 0.00108 -0.00029
Br31 -0.00106 0.00001 -0.00114
Br32 -0.00078 -0.00006 -0.00102
Br33 0.00099 0.00100 -0.00111
Br34 0.00099 0.00277 0.00044
Br35 0.00081 0.00022 -0.00072
Br36 0.00137 0.00044 0.00061
Br37 -0.00177 0.00038 0.00182
Br38 -0.00078 0.00133 0.00070
Br39 -0.00277 0.00060 -0.00033
Br40 -0.00112 -0.00107 -0.00028
Br41 0.00525 0.00026 -0.00018
Br42 -0.00854 -0.00298 0.00424
La1 0.00306 -0.00205 0.00312
La2 -0.00298 0.00216 0.00295
La3 0.00492 -0.00388 0.00689
La4 -0.00085 0.00080 0.00026
Ce1 -0.02456 -0.00625 0.00774
Ce2 0.00117 -0.00484 0.00001
Pb1 -0.00076 -0.00006 -0.00066
Pb2 0.00058 0.00279 -0.00041
Pb3 -0.00116 -0.00228 0.00225
Pb4 -0.00250 -0.00134 0.00140
Pb5 0.05204 0.00309 0.00362
Pb6 0.00027 -0.00076 -0.00351

Pb5 moved by 0.00005 0.01500 -0.00002
Zn1 -0.00158 -0.00052 0.00030
Zn2 0.00242 0.00108 -0.00160
Zn3 -0.00198 0.00780 -0.00046
Zn4 0.00087 0.00377 0.00105
Zn5 -0.00220 -0.00264 -0.00070
Zn6 0.00072 -0.00385 0.01387
Br1 0.00016 0.00007 -0.00032
Br2 -0.00025 -0.00041 -0.00123
Br3 0.00195 -0.00064 -0.00164
Br4 -0.00004 -0.00042 -0.00163
Br5 0.00099 -0.00119 -0.00075
Br6 0.00023 0.00129 -0.00039
Br7 0.00137 0.00124 0.00049
Br8 -0.00055 -0.00042 0.00321
Br9 -0.00059 0.00146 0.00140
Br10 -0.00185 0.00121 0.00100
Br11 0.00045 -0.00190 0.00057
Br12 0.00329 -0.00478 -0.00086
Br13 -0.00078 -0.00103 0.00108
Br14 0.00114 -0.00047 0.00188
Br15 -0.00124 -0.00364 0.00258
Br16 -0.00041 -0.00123 0.00179
Br17 -0.00127 -0.00384 -0.00127
Br18 -0.00022 -0.00131 0.00047
Br19 -0.00207 -0.00299 -0.00094
Br20 0.00484 0.00602 0.00031
Br21 -0.00916 0.00629 -0.00651
Br22 0.00162 0.00145 0.00239
Br23 0.00176 0.00374 0.00098
Br24 0.00145 -0.00092 -0.00116
Br25 0.00199 0.02607 0.01090
Br26 0.00181 -0.00463 -0.00318
Br27 -0.00372 0.00002 -0.00024
Br28 0.00110 0.00155 -0.00164
Br29 0.00003 -0.00113 0.00031
Br30 0.00012 0.00080 -0.00022
Br31 -0.00133 -0.00034 -0.00135
Br32 -0.00018 0.00088 -0.00137
Br33 0.00104 0.00078 -0.00142
Br34 -0.00044 0.00376 0.00025
Br35 -0.00124 -0.00012 0.00042
Br36 0.00240 0.00225 -0.00003
Br37 -0.00002 -0.00021 0.00160
Br38 0.00045 0.00295 -0.00079
Br39 -0.00179 0.00467 -0.00180
Br40 -0.00078 -0.00166 -0.00046
Br41 0.00232 0.00361 -0.00074
Br42 0.00706 0.00386 -0.00382
La1 0.00085 -0.00627 -0.00715
La2 -0.00207 0.00137 0.00316
La3 -0.00212 -0.00069 -0.00812
La4 -0.00017 0.00307 0.00022
Ce1 -0.00152 -0.00988 0.00166
Ce2 0.00851 0.01068 -0.00109
Pb1 0.00169 -0.00109 -0.00113
Pb2 -0.00518 0.00520 -0.00251
Pb3 -0.00026 -0.00178 0.00149
Pb4 -0.00248 0.00100 0.00067
Pb5 -0.00339 -0.04785 -0.00165
Pb6 -0.00178 -0.00010 0.00410

Pb5 moved by -0.00005 -0.01500 0.00002
Zn1 -0.00201 -0.00102 -0.00094
Zn2 0.00152 -0.00248 -0.00096
Zn3 0.00096 -0.01119 -0.00130
Zn4 0.00267 -0.00400 0.00186
Zn5 -0.00275 0.00049 -0.00235
Zn6 0.00029 0.00550 -0.01326
Br1 0.00066 -0.00095 0.00056
Br2 0.00040 0.00077 0.00175
Br3 0.00170 0.00004 -0.00099
Br4 0.00073 -0.00008 -0.00013
Br5 0.00164 -0.00004 0.00093
Br6 0.00015 0.00093 -0.00172
Br7 -0.00110 0.00067 -0.00050
Br8 -0.00113 0.00265 -0.00030
Br9 -0.00033 0.00017 0.00180
Br10 0.00054 0.00074 -0.00028
Br11 0.00015 -0.00123 -0.00053
Br12 0.00299 -0.00028 -0.00025
Br13 -0.00068 -0.00105 0.00024
Br14 0.00099 0.00033 -0.00048
Br15 -0.00201 0.00458 -0.00240
Br16 0.00092 0.00224 -0.00074
Br17 -0.00336 0.00382 0.00066
Br18 0.00022 0.00164 -0.00258
Br19 -0.00003 0.00382 0.00215
Br20 -0.00663 -0.00318 -0.00099
Br21 0.00775 -0.00449 0.00641
Br22 -0.00035 0.00074 0.00377
Br23 0.00104 -0.00033 -0.00112
Br24 0.00114 0.00142 -0.00218
Br25 -0.00196 -0.02876 -0.01028
Br26 0.00199 0.00211 0.00230
Br27 -0.00282 0.00174 -0.00195
Br28 0.00149 -0.00068 -0.00036
Br29 -0.00022 -0.00014 -0.00015
Br30 0.00026 0.00108 0.00079
Br31 -0.00086 0.00032 -0.00097
Br32 -0.00023 -0.00042 -0.00006
Br33 0.00061 0.00116 -0.00043
Br34 -0.00087 0.00067 -0.00069
Br35 0.00019 0.00026 -0.00095
Br36 0.00137 -0.00041 0.00202
Br37 -0.00141 0.00124 0.00021
Br38 0.00027 -0.00158 0.00074
Br39 -0.00075 -0.00255 0.00056
Br40 -0.00101 -0.00018 0.00015
Br41 -0.00210 0.00186 -0.00114
Br42 -0.00660 -0.00401 0.00375
La1 0.00154 0.00265 0.00675
La2 -0.00014 0.00137 -0.00109
La3 0.00382 -0.00316 0.00793
La4 -0.00191 -0.00162 0.00077
Ce1 0.00110 0.00360 -0.00022
Ce2 -0.00698 -0.00659 0.00099
Pb1 -0.00010 -0.00031 0.00212
Pb2 0.00615 -0.00670 0.00175
Pb3 0.00103 -0.00100 0.00270
Pb4 -0.00148 -0.00285 0.00043
Pb5 0.00579 0.04307 0.00225
Pb6 -0.00225 -0.00043 -0.00408

Pb5 moved by 0.00322 0.00563 0.01352
Zn1 -0.00095 -0.00029 0.00244
Zn2 0.00183 -0.00017 0.00068
Zn3 0.00076 -0.00352 -0.00171
Zn4 0.00311 0.00064 0.00039
Zn5 -0.00239 -0.00117 -0.00196
Zn6 0.00063 -0.00041 0.01519
Br1 0.00013 -0.00003 -0.00062
Br2 -0.00003 -0.00097 0.00051
Br3 0.00245 -0.00115 -0.00224
Br4 -0.00028 -0.00045 0.00107
Br5 0.00035 -0.00204 -0.00189
Br6 0.00022 0.00155 -0.00268
Br7 -0.00161 0.00188 -0.00131
Br8 -0.00096 0.00139 0.00114
Br9 0.00057 0.00099 -0.00008
Br10 -0.00121 0.00207 0.00191
Br11 0.00018 -0.00149 0.00063
Br12 0.00297 -0.00335 -0.00033
Br13 -0.00080 -0.00131 -0.00089
Br14 0.00086 0.00058 -0.00141
Br15 -0.00056 -0.00330 0.00347
Br16 -0.00050 -0.00094 0.00163
Br17 -0.00288 -0.00088 0.00026
Br18 0.00040 0.00143 -0.00016
Br19 -0.00005 0.00124 0.00151
Br20 -0.00167 0.00381 0.00036
Br21 0.01082 -0.00408 0.01051
Br22 -0.00032 0.00074 0.00405
Br23 0.00052 0.00297 0.00471
Br24 0.00140 0.00024 -0.00263
Br25 0.00243 0.02731 0.01798
Br26 0.00174 -0.00459 -0.00293
Br27 -0.00301 0.00152 -0.00149
Br28 0.00185 0.00068 0.00000
Br29 -0.00005 -0.00085 -0.00008
Br30 0.00038 0.00100 -0.00182
Br31 -0.00124 -0.00074 -0.00148
Br32 -0.00113 0.00047 -0.00383
Br33 0.00114 0.00068 -0.00135
Br34 -0.00060 0.00246 0.00007
Br35 0.00002 0.00055 -0.00089
Br36 0.00217 0.00164 -0.00186
Br37 -0.00134 0.00129 0.00100
Br38 0.00203 0.00208 -0.00161
Br39 -0.00219 0.00393 -0.00286
Br40 -0.00070 -0.00233 -0.00088
Br41 -0.00120 0.00350 -0.00093
Br42 -0.00473 -0.00243 0.00971
La1 0.00108 -0.00724 0.00548
La2 -0.00627 0.00458 0.00462
La3 0.00068 -0.00592 0.00532
La4 0.00057 0.00205 0.00317
Ce1 0.00941 -0.00457 -0.00703
Ce2 0.00370 0.00485 -0.00778
Pb1 0.00130 -0.00152 0.00197
Pb2 -0.00286 -0.00009 -0.00523
Pb3 0.00154 -0.00281 0.00372
Pb4 -0.00336 -0.00021 0.00307
Pb5 -0.01444 -0.02228 -0.05169
Pb6 0.00011 0.00300 0.00509

Pb5 moved by -0.00322 -0.00563 -0.01352
Zn1 -0.00265 -0.00125 -0.00308
Zn2 0.00210 -0.00126 -0.00323
Zn3 -0.00177 0.00004 -0.00003
Zn4 0.00045 -0.00090 0.00254
Zn5 -0.00255 -0.00098 -0.00110
Zn6 0.00038 0.00211 -0.01456
Br1 0.00068 -0.00086 0.00087
Br2 0.00015 0.00134 -0.00002
Br3 0.00120 0.00058 -0.00039
Br4 0.00099 -0.00003 -0.00283
Br5 0.00230 0.00082 0.00208
Br6 0.00016 0.00068 0.00057
Br7 0.00189 0.00000 0.00132
Br8 -0.00071 0.00086 0.00172
Br9 -0.00151 0.00063 0.00330
Br10 -0.00006 -0.00011 -0.00120
Br11 0.00042 -0.00164 -0.00061
Br12 0.00330 -0.00173 -0.00076
Br13 -0.00066 -0.00076 0.00222
Br14 0.00128 -0.00073 0.00281
Br15 -0.00274 0.00439 -0.00328
Br16 0.00101 0.00194 -0.00056
Br17 -0.00177 0.00086 -0.00086
Br18 -0.00039 -0.00109 -0.00192
Br19 -0.00203 -0.00041 -0.00030
Br20 -0.00038 -0.00142 -0.00080
Br21 -0.01195 0.00560 -0.01063
Br22 0.00157 0.00144 0.00212
Br23 0.00226 0.00044 -0.00491
Br24 0.00119 0.00026 -0.00070
Br25 -0.00241 -0.02929 -0.01699
Br26 0.00206 0.00208 0.00207
Br27 -0.00352 0.00024 -0.00070
Br28 0.00072 0.00018 -0.00200
Br29 -0.00014 -0.00042 0.00025
Br30 -0.00001 0.00087 0.00240
Br31 -0.00094 0.00072 -0.00084
Br32 0.00073 -0.00002 0.00243
Br33 0.00052 0.00126 -0.00049
Br34 -0.00071 0.00197 -0.00049
Br35 -0.00107 -0.00040 0.00036
Br36 0.00160 0.00021 0.00385
Br37 -0.00008 -0.00026 0.00082
Br38 -0.00130 -0.00078 0.00147
Br39 -0.00034 -0.00180 0.00161
Br40 -0.00109 0.00053 0.00058
Br41 0.00142 0.00195 -0.00095
Br42 0.00527 0.00223 -0.00996
La1 0.00132 0.00380 -0.00583
La2 0.00416 -0.00191 -0.00259
La3 0.00101 0.00205 -0.00553
La4 -0.00265 -0.00059 -0.00222
Ce1 -0.00990 -0.00163 0.00852
Ce2 -0.00200 -0.00076 0.00768
Pb1 0.00030 0.00012 -0.00099
Pb2 0.00373 -0.00139 0.00443
Pb3 -0.00079 0.00006 0.00047
Pb4 -0.00059 -0.00164 -0.00200
Pb5 0.01672 0.01740 0.05198
Pb6 -0.00418 -0.00361 -0.00511

Pb6 moved by 0.01500 -0.00002 0.00002
Zn1 -0.00115 0.00101 0.00152
Zn2 0.00119 -0.00845 -0.00489
Zn3 -0.00184 -0.00135 0.00028
Zn4 0.00221 0.00017 0.00095
Zn5 -0.00205 -0.00100 -0.00199
Zn6 0.00049 0.00109 0.00071
Br1 0.01199 -0.00618 0.00943
Br2 0.00872 0.01239 -0.00251
Br3 -0.00092 -0.00085 -0.00063
Br4 -0.00117 -0.00070 -0.00042
Br5 0.00529 0.00270 0.00267
Br6 0.00032 0.00158 -0.00153
Br7 0.00342 0.00084 -0.00030
Br8 0.00003 0.00207 0.00071
Br9 -0.00362 0.00194 0.00223
Br10 -0.00136 0.00106 0.00103
Br11 0.00035 -0.00128 0.00086
Br12 0.00256 -0.00265 -0.00026
Br13 -0.00060 -0.00003 0.00281
Br14 0.00102 -0.00117 0.00177
Br15 -0.00054 0.00126 -0.00088
Br16 0.00024 0.00047 0.00136
Br17 -0.00102 -0.00121 0.00001
Br18 0.00023 0.00002 -0.00029
Br19 -0.00133 0.00041 -0.00048
Br20 -0.00063 0.00044 -0.00088
Br21 -0.00124 0.00076 0.00001
Br22 0.00047 0.00107 0.00347
Br23 0.00311 0.00110 -0.00189
Br24 0.00216 0.00047 -0.00247
Br25 -0.00007 -0.00221 -0.00080
Br26 0.00245 -0.00110 -0.00070
Br27 -0.00403 0.00173 -0.00107
Br28 -0.00014 0.00071 -0.00008
Br29 -0.00092 -0.00060 0.00037
Br30 -0.00140 0.00035 0.00012
Br31 -0.00145 0.00036 -0.00076
Br32 0.00225 -0.00050 0.00034
Br33 0.00069 0.00091 -0.00088
Br34 -0.00077 0.00215 0.00033
Br35 -0.00107 0.00012 -0.00021
Br36 0.00204 0.00098 0.00100
Br37 -0.00030 0.00019 0.00097
Br38 0.00115 0.00066 0.00247
Br39 -0.00113 0.00080 -0.00084
Br40 -0.00193 0.00026 0.00230
Br41 -0.00003 0.00304 -0.00088
Br42 0.00096 0.00028 -0.00017
La1 0.00142 0.00369 -0.00065
La2 0.02109 0.00656 -0.00331
La3 0.00093 -0.00199 0.00014
La4 -0.00368 0.00114 -0.00436
Ce1 0.00177 -0.00378 -0.00111
Ce2 -0.00149 0.00167 -0.00601
Pb1 0.00133 -0.00121 -0.00095
Pb2 0.00190 -0.00002 -0.00018
Pb3 0.00022 -0.00713 0.00079
Pb4 -0.00052 -0.00120 0.00145
Pb5 -0.00101 -0.00153 0.00373
Pb6 -0.04460 -0.01030 -0.00146

Pb6 moved by -0.01500 0.00002 -0.00002
Zn1 -0.00231 -0.00252 -0.00220
Zn2 0.00272 0.00692 0.00229
Zn3 0.00079 -0.00206 -0.00201
Zn4 0.00135 -0.00038 0.00196
Zn5 -0.00290 -0.00112 -0.00107
Zn6 0.00052 0.00056 -0.00015
Br1 -0.01263 0.00593 -0.00979
Br2 -0.00861 -0.01229 0.00331
Br3 0.00454 0.00029 -0.00197
Br4 0.00187 0.00022 -0.00136
Br5 -0.00271 -0.00394 -0.00248
Br6 0.00005 0.00061 -0.00058
Br7 -0.00314 0.00107 0.00028
Br8 -0.00168 0.00018 0.00216
Br9 0.00268 -0.00031 0.00098
Br10 0.00002 0.00093 -0.00029
Br11 0.00024 -0.00187 -0.00084
Br12 0.00371 -0.00244 -0.00084
Br13 -0.00085 -0.00204 -0.00146
Br14 0.00111 0.00102 -0.00036
Br15 -0.00272 -0.00013 0.00111
Br16 0.00027 0.00054 -0.00028
Br17 -0.00361 0.00117 -0.00062
Br18 -0.00023 0.00033 -0.00178
Br19 -0.00076 0.00041 0.00167
Br20 -0.00138 0.00193 0.00046
Br21 -0.00042 0.00095 -0.00016
Br22 0.00080 0.00112 0.00269
Br23 -0.00024 0.00243 0.00188
Br24 0.00043 0.00002 -0.00086
Br25 0.00002 -0.00157 0.00028
Br26 0.00135 -0.00141 -0.00019
Br27 -0.00251 0.00004 -0.00112
Br28 0.00272 0.00013 -0.00192
Br29 0.00073 -0.00067 -0.00020
Br30 0.00176 0.00152 0.00047
Br31 -0.00073 -0.00038 -0.00156
Br32 -0.00264 0.00098 -0.00177
Br33 0.00096 0.00103 -0.00096
Br34 -0.00056 0.00226 -0.00078
Br35 0.00003 0.00003 -0.00032
Br36 0.00171 0.00086 0.00099
Br37 -0.00113 0.00084 0.00085
Br38 -0.00029 0.00078 -0.00237
Br39 -0.00140 0.00129 -0.00040
Br40 0.00041 -0.00219 -0.00259
Br41 0.00025 0.00239 -0.00099
Br42 -0.00027 -0.00027 -0.00031
La1 0.00094 -0.00717 0.00027
La2 -0.02317 -0.00379 0.00533
La3 0.00081 -0.00186 -0.00027
La4 0.00160 0.00031 0.00530
Ce1 -0.00204 -0.00245 0.00251
Ce2 0.00314 0.00239 0.00573
Pb1 0.00025 -0.00020 0.00195
Pb2 -0.00104 -0.00147 -0.00061
Pb3 0.00056 0.00441 0.00340
Pb4 -0.00343 -0.00065 -0.00038
Pb5 0.00352 -0.00204 -0.00189
Pb6 0.04159 0.00934 0.00184

Pb6 moved by 0.00005 0.01500 -0.00002
Zn1 0.00629 0.00494 0.00186
Zn2 0.00088 0.00343 -0.00025
Zn3 -0.00205 0.00094 -0.00104
Zn4 0.00178 0.00180 0.00166
Zn5 -0.00225 -0.00101 -0.00159
Zn6 0.00058 -0.00051 0.00244
Br1 -0.00199 0.00518 -0.00467
Br2 0.01285 0.02926 -0.00485
Br3 0.00011 0.00124 -0.00117
Br4 0.00018 0.00123 -0.00157
Br5 0.00010 0.01439 0.01831
Br6 -0.00024 -0.00199 -0.00090
Br7 0.00128 -0.00293 0.00169
Br8 -0.00045 -0.00083 0.00147
Br9 -0.00098 0.00062 0.00208
Br10 -0.00110 0.00206 0.00027
Br11 0.00059 -0.00335 -0.00150
Br12 0.00210 -0.00389 0.00015
Br13 -0.00055 -0.00218 -0.00058
Br14 0.00090 -0.00195 0.00224
Br15 0.00012 0.00151 0.00076
Br16 0.00025 0.00052 0.00208
Br17 -0.00121 -0.00168 0.00046
Br18 0.00039 -0.00038 0.00110
Br19 -0.00089 0.00016 0.00103
Br20 -0.00092 -0.00054 -0.00108
Br21 -0.00087 0.00129 -0.00046
Br22 0.00056 0.00066 0.00304
Br23 0.00168 0.00468 -0.00072
Br24 0.00191 -0.00086 -0.00091
Br25 -0.00003 -0.00216 -0.00107
Br26 0.00202 0.00053 -0.00058
Br27 -0.00318 -0.00130 -0.00093
Br28 0.00084 -0.00001 -0.00186
Br29 -0.00076 -0.00110 0.00078
Br30 0.00054 0.00170 0.00101
Br31 -0.00137 0.00064 -0.00063
Br32 0.00124 -0.00109 0.00204
Br33 0.00090 0.00119 -0.00052
Br34 -0.00079 0.00216 -0.00058
Br35 -0.00068 -0.00027 -0.00012
Br36 0.00118 0.00026 -0.00083
Br37 -0.00056 -0.00023 0.00148
Br38 -0.00067 0.00147 0.00068
Br39 -0.00135 0.00007 -0.00146
Br40 -0.00016 0.00292 -0.00067
Br41 0.00032 0.00223 -0.00107
Br42 0.00030 0.00066 -0.00131
La1 0.00623 0.00753 0.00006
La2 -0.00554 -0.00887 0.00262
La3 0.00098 0.00000 0.00018
La4 -0.00350 0.00134 -0.00765
Ce1 -0.00189 -0.00324 0.00289
Ce2 -0.00007 -0.00370 -0.01341
Pb1 0.00121 0.00120 0.00039
Pb2 0.00014 -0.00090 -0.00145
Pb3 -0.00325 0.00464 0.00112
Pb4 -0.00125 -0.00106 -0.00171
Pb5 0.00172 -0.00163 0.00440
Pb6 -0.01163 -0.05477 -0.00112

Pb6 moved by -0.00005 -0.01500 0.00002
Zn1 -0.00986 -0.00647 -0.00253
Zn2 0.00309 -0.00481 -0.00229
Zn3 0.00103 -0.00437 -0.00068
Zn4 0.00177 -0.00202 0.00126
Zn5 -0.00269 -0.00113 -0.00146
Zn6 0.00042 0.00217 -0.00188
Br1 0.00250 -0.00599 0.00480
Br2 -0.01344 -0.03019 0.00637
Br3 0.00355 -0.00184 -0.00147
Br4 0.00053 -0.00172 -0.00017
Br5 0.00232 -0.01618 -0.01904
Br6 0.00062 0.00419 -0.00121
Br7 -0.00100 0.00479 -0.00166
Br8 -0.00124 0.00306 0.00142
Br9 0.00004 0.00104 0.00113
Br10 -0.00021 -0.00008 0.00046
Br11 0.00002 0.00021 0.00153
Br12 0.00418 -0.00119 -0.00125
Br13 -0.00091 0.00009 0.00190
Br14 0.00123 0.00181 -0.00084
Br15 -0.00341 -0.00041 -0.00052
Br16 0.00026 0.00049 -0.00100
Br17 -0.00343 0.00165 -0.00107
Br18 -0.00039 0.00073 -0.00319
Br19 -0.00120 0.00065 0.00018
Br20 -0.00111 0.00293 0.00066
Br21 -0.00077 0.00043 0.00032
Br22 0.00070 0.00153 0.00312
Br23 0.00120 -0.00119 0.00066
Br24 0.00067 0.00136 -0.00243
Br25 -0.00002 -0.00162 0.00056
Br26 0.00179 -0.00306 -0.00029
Br27 -0.00336 0.00306 -0.00126
Br28 0.00175 0.00088 -0.00012
Br29 0.00057 -0.00017 -0.00061
Br30 -0.00017 0.00018 -0.00045
Br31 -0.00081 -0.00066 -0.00168
Br32 -0.00157 0.00163 -0.00357
Br33 0.00075 0.00074 -0.00133
Br34 -0.00054 0.00226 0.00013
Br35 -0.00036 0.00042 -0.00042
Br36 0.00259 0.00157 0.00282
Br37 -0.00087 0.00126 0.00035
Br38 0.00140 -0.00003 -0.00064
Br39 -0.00118 0.00203 0.00022
Br40 -0.00151 -0.00486 0.00034
Br41 -0.00009 0.00321 -0.00081
Br42 0.00038 -0.00066 0.00083
La1 -0.00372 -0.01105 -0.00045
La2 0.00342 0.01161 -0.00058
La3 0.00076 -0.00386 -0.00032
La4 0.00142 0.00011 0.00860
Ce1 0.00154 -0.00299 -0.00150
Ce2 0.00177 0.00781 0.01328
Pb1 0.00038 -0.00259 0.00062
Pb2 0.00071 -0.00058 0.00063
Pb3 0.00392 -0.00742 0.00303
Pb4 -0.00271 -0.00080 0.00281
Pb5 0.00081 -0.00196 -0.00259
Pb6 0.00849 0.05599 0.00127

Pb6 moved by 0.00322 0.00563 0.01352
Zn1 0.01179 0.00740 0.00052
Zn2 0.00118 -0.00032 -0.00300
Zn3 -0.00044 -0.00154 -0.00216
Zn4 0.00074 0.00027 0.00088
Zn5 -0.00306 -0.00030 0.00028
Zn6 0.00071 0.00055 0.00487
Br1 0.00729 -0.00307 0.00643
Br2 0.00083 0.00113 0.00230
Br3 -0.00164 0.00023 0.00047
Br4 0.00118 0.00027 0.00057
Br5 -0.00198 0.02011 0.03036
Br6 -0.00081 -0.00322 -0.00109
Br7 0.00132 -0.00087 0.00221
Br8 -0.00085 0.00080 0.00246
Br9 -0.00106 0.00156 0.00267
Br10 0.00057 0.00133 -0.00142
Br11 0.00071 -0.00093 0.00151
Br12 0.00347 -0.00179 -0.00056
Br13 -0.00033 -0.00170 0.00052
Br14 0.00146 0.00043 0.00098
Br15 -0.00351 0.00163 -0.00156
Br16 0.00049 0.00101 -0.00125
Br17 -0.00275 0.00060 -0.00007
Br18 -0.00032 0.00052 -0.00312
Br19 -0.00115 0.00050 0.00093
Br20 -0.00091 0.00007 0.00042
Br21 -0.00105 0.00123 -0.00085
Br22 0.00099 0.00075 0.00222
Br23 0.00294 0.00334 0.00010
Br24 0.00108 0.00042 -0.00200
Br25 -0.00004 -0.00300 -0.00308
Br26 0.00158 -0.00037 -0.00163
Br27 -0.00341 0.00031 -0.00076
Br28 0.00059 -0.00017 0.00145
Br29 -0.00002 -0.00027 -0.00045
Br30 0.00028 0.00148 0.00039
Br31 -0.00040 -0.00029 -0.00204
Br32 -0.00111 0.00035 0.00403
Br33 0.00070 0.00068 -0.00159
Br34 -0.00063 0.00187 -0.00170
Br35 -0.00078 -0.00013 -0.00055
Br36 0.00072 -0.00028 -0.00164
Br37 -0.00055 0.00041 0.00004
Br38 -0.00024 0.00085 0.00421
Br39 -0.00154 -0.00022 -0.00207
Br40 -0.00179 0.00135 0.00125
Br41 0.00083 0.00110 -0.00092
Br42 -0.00049 0.00041 -0.00377
La1 0.00204 0.00042 -0.00657
La2 0.00574 -0.00108 -0.00474
La3 0.00197 -0.00024 0.00410
La4 -0.00141 -0.00123 0.00454
Ce1 -0.00694 0.00003 0.00366
Ce2 0.00053 -0.00379 0.00675
Pb1 0.00030 0.00001 0.00285
Pb2 0.00147 -0.00268 0.00112
Pb3 -0.00103 -0.00236 -0.00258
Pb4 -0.00121 -0.00199 0.00183
Pb5 0.00412 0.00204 0.00565
Pb6 -0.01616 -0.02362 -0.05142

Pb6 moved by -0.00322 -0.00563 -0.01352
Zn1 -0.01547 -0.00901 -0.00119
Zn2 0.00276 -0.00104 0.00050
Zn3 -0.00060 -0.00187 0.00042
Zn4 0.00281 -0.00047 0.00202
Zn5 -0.00188 -0.00183 -0.00333
Zn6 0.00030 0.00110 -0.00432
Br1 -0.00669 0.00230 -0.00618
Br2 -0.00065 -0.00065 -0.00176
Br3 0.00533 -0.00082 -0.00312
Br4 -0.00046 -0.00074 -0.00230
Br5 0.00427 -0.02315 -0.03232
Br6 0.00120 0.00545 -0.00103
Br7 -0.00105 0.00277 -0.00220
Br8 -0.00082 0.00143 0.00042
Br9 0.00012 0.00008 0.00054
Br10 -0.00185 0.00066 0.00213
Br11 -0.00010 -0.00220 -0.00146
Br12 0.00279 -0.00330 -0.00052
Br13 -0.00113 -0.00038 0.00078
Br14 0.00067 -0.00056 0.00041
Br15 0.00021 -0.00049 0.00177
Br16 0.00002 -0.00001 0.00231
Br17 -0.00189 -0.00063 -0.00052
Br18 0.00034 -0.00016 0.00103
Br19 -0.00094 0.00032 0.00029
Br20 -0.00111 0.00230 -0.00082
Br21 -0.00059 0.00049 0.00071
Br22 0.00028 0.00142 0.00394
Br23 -0.00013 0.00027 0.00009
Br24 0.00151 0.00009 -0.00134
Br25 -0.00001 -0.00079 0.00255
Br26 0.00222 -0.00217 0.00076
Br27 -0.00312 0.00145 -0.00143
Br28 0.00200 0.00103 -0.00341
Br29 -0.00017 -0.00100 0.00062
Br30 0.00010 0.00040 0.00017
Br31 -0.00178 0.00025 -0.00028
Br32 0.00073 0.00017 -0.00552
Br33 0.00095 0.00125 -0.00026
Br34 -0.00069 0.00255 0.00125
Br35 -0.00026 0.00028 0.00001
Br36 0.00304 0.00212 0.00363
Br37 -0.00089 0.00063 0.00178
Br38 0.00102 0.00059 -0.00412
Br39 -0.00100 0.00232 0.00083
Br40 0.00003 -0.00320 -0.00158
Br41 -0.00059 0.00431 -0.00095
Br42 0.00116 -0.00040 0.00327
La1 0.00035 -0.00396 0.00619
La2 -0.00788 0.00377 0.00675
La3 -0.00023 -0.00364 -0.00423
La4 -0.00065 0.00269 -0.00353
Ce1 0.00647 -0.00621 -0.00223
Ce2 0.00113 0.00777 -0.00696
Pb1 0.00128 -0.00142 -0.00182
Pb2 -0.00059 0.00117 -0.00194
Pb3 0.00179 -0.00043 0.00676
Pb4 -0.00276 0.00014 -0.00072
Pb5 -0.00154 -0.00556 -0.00381
Pb6 0.01261 0.02453 0.05332
```

### The modes' shifts

Each relaxed mode's eigenvector was applied to the two cells' dynamical matrices, which gives its frequency in each to first order and keeps the modes paired. The bulk modulus from the two cells is 0.6125/0.02400 = 25.5 GPa. For the highest mode the slope is (250.05 − 245.19)/0.6125 = 7.92 cm⁻¹ per GPa, and its Grüneisen parameter, the modulus times the slope over the frequency, is 25.5 × 7.92/247.7 = 0.82. An error bar is half the difference between the slopes from squeezing and from stretching, so it holds both the noise and the curvature.

| cm⁻¹ | Symmetry | Squeezed | Stretched | Slope (cm⁻¹ per GPa) | Grüneisen parameter | Kinetic energy and motion |
| --- | --- | --- | --- | --- | --- | --- |
| 20.72 | A | 21.36 | 20.25 | 1.81 ± 0.23 | 2.23 | Pb 55%, Br 33% |
| 20.81 | A | 21.45 | 20.37 | 1.76 ± 0.25 | 2.16 | Pb 55%, Br 33% |
| 28.55 | A | 29.15 | 28.04 | 1.81 ± 0.10 | 1.62 | Pb 45%, Br 39% |
| 28.59 | A | 29.18 | 28.10 | 1.76 ± 0.09 | 1.57 | Pb 45%, Br 40% |
| 30.20 | A | 30.84 | 29.64 | 1.95 ± 0.10 | 1.65 | Br 63%, Pb 23% |
| 30.30 | A | 30.87 | 29.76 | 1.83 ± 0.01 | 1.54 | Br 64%, Pb 21% |
| 30.62 | A | 31.43 | 29.93 | 2.45 ± 0.12 | 2.05 | Pb 52%, Br 37% |
| 31.20 | A | 32.31 | 30.26 | 3.35 ± 0.18 | 2.74 | Br 42%, Pb 39% |
| 33.27 | A | 34.12 | 32.60 | 2.48 ± 0.22 | 1.90 | Br 43%, Pb 33% |
| 33.54 | A | 34.24 | 32.94 | 2.12 ± 0.08 | 1.61 | Br 44%, Pb 34% |
| 34.22 | A | 35.12 | 33.40 | 2.81 ± 0.04 | 2.09 | Pb 43%, Br 41% |
| 34.65 | A | 35.58 | 33.76 | 2.97 ± 0.02 | 2.19 | Br 41%, Pb 41% |
| 36.91 | A | 37.69 | 36.20 | 2.43 ± 0.05 | 1.68 | Br 44%, Pb 37% |
| 36.99 | A | 37.78 | 36.30 | 2.42 ± 0.08 | 1.67 | Br 43%, Pb 38% |
| 37.95 | A | 38.93 | 37.03 | 3.10 ± 0.02 | 2.09 | Br 51%, Pb 44% |
| 38.99 | A | 39.38 | 38.63 | 1.22 ± 0.04 | 0.80 | Br 53%, Pb 24%, Zn 16% |
| 39.67 | A | 40.65 | 38.84 | 2.96 ± 0.14 | 1.90 | Br 41%, Pb 40% |
| 39.84 | A | 40.76 | 39.01 | 2.85 ± 0.06 | 1.82 | Br 41%, Pb 40% |
| 41.67 | A | 42.60 | 40.83 | 2.89 ± 0.06 | 1.77 | Pb 45%, Br 41% |
| 42.60 | A | 42.99 | 42.27 | 1.17 ± 0.08 | 0.70 | Br 47%, Pb 28%, Zn 19% |
| 42.78 | A | 43.16 | 42.47 | 1.13 ± 0.07 | 0.67 | Br 47%, Pb 28%, Zn 19% |
| 43.14 | A | 43.57 | 42.75 | 1.34 ± 0.05 | 0.79 | Br 74% |
| 44.89 | A | 45.63 | 44.20 | 2.33 ± 0.01 | 1.32 | Br 81% |
| 45.09 | A | 45.77 | 44.42 | 2.20 ± 0.07 | 1.25 | Br 77% |
| 45.34 | A | 45.87 | 44.82 | 1.73 ± 0.03 | 0.97 | Br 64%, Pb 22% |
| 47.55 | A | 48.58 | 46.57 | 3.28 ± 0.01 | 1.76 | Br 68%, Pb 18% |
| 47.58 | A | 48.61 | 46.62 | 3.25 ± 0.03 | 1.75 | Br 67%, Pb 19% |
| 47.74 | A | 48.76 | 46.72 | 3.33 ± 0.11 | 1.78 | Br 68%, Pb 18% |
| 49.07 | A | 49.83 | 48.36 | 2.41 ± 0.01 | 1.25 | Br 65%, Pb 19% |
| 49.30 | A | 49.96 | 48.70 | 2.06 ± 0.05 | 1.07 | Br 57%, Zn 23%, Pb 16% |
| 49.41 | A | 50.11 | 48.76 | 2.21 ± 0.01 | 1.14 | Br 57%, Zn 23%, Pb 16% |
| 49.73 | A | 50.44 | 49.11 | 2.17 ± 0.07 | 1.11 | Br 64%, Pb 17% |
| 51.26 | A | 52.27 | 50.34 | 3.15 ± 0.05 | 1.57 | Br 68% |
| 51.50 | A | 52.51 | 50.59 | 3.13 ± 0.07 | 1.55 | Br 68% |
| 52.23 | A | 53.17 | 51.37 | 2.93 ± 0.03 | 1.43 | Br 65% |
| 52.34 | A | 53.40 | 51.36 | 3.34 ± 0.03 | 1.63 | Br 78% |
| 52.48 | A | 53.59 | 51.45 | 3.49 ± 0.03 | 1.70 | Br 78% |
| 54.04 | A | 54.77 | 53.38 | 2.27 ± 0.06 | 1.07 | Br 56%, Pb 25% |
| 54.97 | A | 56.04 | 53.99 | 3.35 ± 0.04 | 1.55 | Br 64%, Pb 19% |
| 55.20 | A | 56.27 | 54.25 | 3.30 ± 0.09 | 1.53 | Br 65%, Pb 18% |
| 56.67 | A | 57.91 | 55.52 | 3.89 ± 0.02 | 1.75 | Br 68%, Pb 21% |
| 56.85 | A | 58.08 | 55.68 | 3.93 ± 0.03 | 1.77 | Br 67%, Pb 21% |
| 58.16 | A | 59.13 | 57.25 | 3.06 ± 0.01 | 1.34 | Br 62%, Pb 20% |
| 58.34 | A | 59.31 | 57.42 | 3.09 ± 0.01 | 1.35 | Br 68% |
| 58.40 | A | 59.37 | 57.46 | 3.11 ± 0.05 | 1.36 | Br 66% |
| 59.88 | A | 60.92 | 58.90 | 3.30 ± 0.02 | 1.41 | Br 70%, La 18% |
| 60.02 | A | 61.07 | 59.08 | 3.24 ± 0.07 | 1.38 | Br 70% |
| 61.17 | A | 62.01 | 60.37 | 2.67 ± 0.03 | 1.11 | Br 73% |
| 61.25 | A | 62.08 | 60.49 | 2.60 ± 0.02 | 1.08 | Br 71% |
| 61.65 | A | 62.51 | 60.87 | 2.68 ± 0.04 | 1.11 | Br 73% |
| 63.58 | A | 64.69 | 62.54 | 3.51 ± 0.01 | 1.41 | Br 75% |
| 63.78 | A | 64.78 | 62.83 | 3.18 ± 0.02 | 1.27 | Br 77% |
| 63.99 | A | 65.12 | 62.93 | 3.59 ± 0.01 | 1.43 | Br 74% |
| 65.26 | A | 66.13 | 64.42 | 2.78 ± 0.03 | 1.09 | Br 73%, Zn 16% |
| 65.48 | A | 66.54 | 64.46 | 3.39 ± 0.04 | 1.32 | Br 76% |
| 65.57 | A | 66.59 | 64.59 | 3.27 ± 0.03 | 1.27 | Br 76% |
| 67.19 | A | 68.23 | 66.22 | 3.27 ± 0.01 | 1.24 | Br 79% |
| 67.96 | A | 69.08 | 66.88 | 3.59 ± 0.05 | 1.35 | Br 75% |
| 68.02 | A | 69.16 | 66.95 | 3.62 ± 0.02 | 1.36 | Br 76% |
| 70.99 | A | 72.57 | 69.49 | 5.03 ± 0.03 | 1.81 | Br 78% |
| 71.30 | A | 72.21 | 70.41 | 2.94 ± 0.05 | 1.05 | Br 83% |
| 71.38 | A | 72.34 | 70.43 | 3.11 ± 0.10 | 1.11 | Br 84% |
| 72.29 | A | 73.45 | 71.22 | 3.63 ± 0.03 | 1.28 | Br 81% |
| 72.41 | A | 73.50 | 71.39 | 3.45 ± 0.02 | 1.21 | Br 84% |
| 72.57 | A | 73.68 | 71.54 | 3.49 ± 0.01 | 1.23 | Br 80% |
| 76.40 | A | 77.60 | 75.24 | 3.85 ± 0.06 | 1.29 | Br 74% |
| 77.35 | A | 78.52 | 76.25 | 3.71 ± 0.02 | 1.22 | Br 73% |
| 77.51 | A | 78.64 | 76.41 | 3.65 ± 0.08 | 1.20 | Br 72% |
| 78.77 | A | 79.94 | 77.66 | 3.72 ± 0.02 | 1.21 | Br 83% |
| 79.98 | A | 81.04 | 78.97 | 3.38 ± 0.04 | 1.08 | Br 77% |
| 80.11 | A | 81.22 | 79.04 | 3.55 ± 0.05 | 1.13 | Br 77% |
| 81.19 | A | 82.10 | 80.29 | 2.96 ± 0.10 | 0.93 | Br 72% |
| 82.67 | A | 83.81 | 81.58 | 3.65 ± 0.04 | 1.13 | Br 90% |
| 82.79 | A | 83.90 | 81.71 | 3.57 ± 0.08 | 1.10 | Br 90% |
| 83.68 | A | 85.21 | 82.22 | 4.88 ± 0.04 | 1.49 | Br 84% |
| 83.78 | A | 85.25 | 82.33 | 4.76 ± 0.12 | 1.45 | Br 86% |
| 83.96 | A | 85.41 | 82.53 | 4.70 ± 0.12 | 1.43 | Br 85% |
| 84.71 | A | 85.92 | 83.53 | 3.91 ± 0.09 | 1.18 | Br 81% |
| 85.19 | A | 87.11 | 83.34 | 6.17 ± 0.09 | 1.85 | Br 87% |
| 85.36 | A | 87.34 | 83.43 | 6.38 ± 0.13 | 1.91 | Br 86% |
| 88.73 | A | 90.55 | 86.98 | 5.83 ± 0.05 | 1.68 | Br 79%; bends Zn₂Br₇ groups |
| 88.87 | A | 90.31 | 87.47 | 4.65 ± 0.07 | 1.33 | Br 78% |
| 88.98 | A | 90.45 | 87.55 | 4.75 ± 0.10 | 1.36 | Br 78% |
| 89.58 | A | 91.26 | 87.90 | 5.48 ± 0.16 | 1.56 | Br 87%; stretches Pb–Br |
| 90.56 | A | 91.93 | 89.25 | 4.39 ± 0.03 | 1.24 | Br 70%, Zn 20%; bends Zn₂Br₇ groups |
| 90.92 | A | 92.40 | 89.51 | 4.73 ± 0.04 | 1.33 | Br 72%, Zn 18% |
| 91.45 | A | 93.09 | 89.81 | 5.36 ± 0.19 | 1.50 | Br 81% |
| 91.63 | A | 93.22 | 90.09 | 5.12 ± 0.08 | 1.42 | Br 80% |
| 91.78 | A | 93.25 | 90.37 | 4.71 ± 0.06 | 1.31 | Br 79% |
| 93.40 | A | 95.01 | 91.85 | 5.16 ± 0.08 | 1.41 | Br 69% |
| 95.63 | A | 96.89 | 94.40 | 4.06 ± 0.09 | 1.08 | Br 76% |
| 96.10 | A | 97.32 | 94.92 | 3.92 ± 0.07 | 1.04 | Br 86% |
| 96.23 | A | 97.45 | 95.04 | 3.93 ± 0.08 | 1.04 | Br 87% |
| 99.61 | A | 101.48 | 97.80 | 6.02 ± 0.11 | 1.54 | Br 77%; stretches Pb–Br |
| 99.69 | A | 101.29 | 98.13 | 5.16 ± 0.10 | 1.32 | Br 79% |
| 100.03 | A | 101.59 | 98.53 | 5.00 ± 0.08 | 1.27 | Br 79% |
| 100.84 | A | 102.32 | 99.40 | 4.78 ± 0.09 | 1.21 | Br 94% |
| 101.97 | A | 103.87 | 100.12 | 6.13 ± 0.11 | 1.53 | Br 83%; stretches Pb–Br |
| 102.06 | A | 103.92 | 100.22 | 6.04 ± 0.18 | 1.51 | Br 84%; stretches Pb–Br |
| 105.28 | A | 107.03 | 103.55 | 5.68 ± 0.14 | 1.38 | Br 90% |
| 106.42 | A | 108.08 | 104.81 | 5.34 ± 0.10 | 1.28 | Br 84% |
| 106.73 | A | 108.39 | 105.11 | 5.36 ± 0.09 | 1.28 | Br 83% |
| 108.89 | A | 110.27 | 107.55 | 4.44 ± 0.07 | 1.04 | Br 85% |
| 109.14 | A | 110.54 | 107.77 | 4.53 ± 0.10 | 1.06 | Br 86% |
| 109.33 | A | 110.84 | 107.85 | 4.87 ± 0.11 | 1.14 | Br 86% |
| 110.95 | A | 112.50 | 109.43 | 5.03 ± 0.10 | 1.16 | Br 86% |
| 110.97 | A | 112.52 | 109.45 | 5.00 ± 0.13 | 1.15 | Br 85% |
| 111.27 | A | 112.98 | 109.60 | 5.52 ± 0.12 | 1.27 | Br 86% |
| 112.36 | A | 113.95 | 110.79 | 5.16 ± 0.14 | 1.17 | Br 86% |
| 112.59 | A | 114.20 | 111.02 | 5.20 ± 0.11 | 1.18 | Br 86% |
| 113.00 | A | 114.44 | 111.60 | 4.63 ± 0.09 | 1.05 | Br 74% |
| 115.42 | A | 117.18 | 113.69 | 5.70 ± 0.14 | 1.26 | Br 91% |
| 117.34 | A | 118.69 | 115.92 | 4.52 ± 0.27 | 0.98 | Br 84% |
| 117.49 | A | 118.92 | 116.09 | 4.62 ± 0.10 | 1.00 | Br 83% |
| 121.18 | A | 122.66 | 119.61 | 4.98 ± 0.29 | 1.05 | Br 83% |
| 121.45 | A | 122.98 | 119.91 | 5.02 ± 0.17 | 1.05 | Br 83% |
| 122.23 | A | 123.60 | 120.75 | 4.65 ± 0.32 | 0.97 | Br 81%; stretches Pb–Br |
| 124.41 | A | 126.03 | 122.77 | 5.32 ± 0.20 | 1.09 | Br 82% |
| 125.88 | A | 127.35 | 124.42 | 4.79 ± 0.15 | 0.97 | Br 77% |
| 126.53 | A | 127.82 | 125.23 | 4.23 ± 0.14 | 0.85 | Br 77%; stretches Pb–Br |
| 126.56 | A | 127.83 | 125.31 | 4.12 ± 0.11 | 0.83 | Br 77%; stretches Pb–Br |
| 127.68 | A | 129.17 | 126.19 | 4.86 ± 0.16 | 0.97 | Br 76% |
| 128.19 | A | 129.55 | 126.84 | 4.41 ± 0.14 | 0.88 | Br 80% |
| 128.44 | A | 129.83 | 127.06 | 4.51 ± 0.14 | 0.90 | Br 78% |
| 129.36 | A | 131.16 | 127.58 | 5.83 ± 0.14 | 1.15 | Br 83% |
| 131.36 | A | 132.75 | 129.96 | 4.56 ± 0.19 | 0.89 | Br 82% |
| 131.64 | A | 133.05 | 130.22 | 4.62 ± 0.17 | 0.90 | Br 81% |
| 133.76 | A | 135.44 | 131.99 | 5.63 ± 0.34 | 1.07 | Br 65%; stretches Ce–Br |
| 134.03 | A | 135.87 | 132.18 | 6.02 ± 0.22 | 1.15 | Br 66%, La 25% |
| 135.81 | A | 137.53 | 134.05 | 5.69 ± 0.24 | 1.07 | Br 76% |
| 135.87 | A | 137.58 | 134.15 | 5.60 ± 0.21 | 1.05 | Br 76% |
| 136.21 | A | 137.88 | 134.53 | 5.46 ± 0.19 | 1.02 | Br 76% |
| 139.49 | A | 141.09 | 137.81 | 5.35 ± 0.29 | 0.98 | Br 74% |
| 139.73 | A | 141.37 | 138.11 | 5.32 ± 0.13 | 0.97 | Br 74% |
| 139.90 | A | 141.56 | 138.23 | 5.43 ± 0.18 | 0.99 | Br 74% |
| 143.67 | A | 145.30 | 142.03 | 5.34 ± 0.18 | 0.95 | Br 72% |
| 143.73 | A | 145.28 | 142.20 | 5.03 ± 0.13 | 0.89 | Br 73% |
| 143.89 | A | 145.39 | 142.40 | 4.88 ± 0.13 | 0.87 | Br 75% |
| 146.98 | A | 148.75 | 145.10 | 5.95 ± 0.37 | 1.03 | Br 69%, La 17% |
| 148.02 | A | 149.71 | 146.31 | 5.55 ± 0.21 | 0.96 | Br 71%, La 18% |
| 148.29 | A | 149.94 | 146.54 | 5.55 ± 0.34 | 0.95 | Br 71% |
| 150.28 | A | 151.99 | 148.52 | 5.66 ± 0.25 | 0.96 | Br 69% |
| 150.55 | A | 152.21 | 148.88 | 5.44 ± 0.19 | 0.92 | Br 69%, La 17% |
| 150.92 | A | 152.43 | 149.39 | 4.96 ± 0.19 | 0.84 | Br 68% |
| 151.92 | A | 153.94 | 149.90 | 6.60 ± 0.20 | 1.11 | Br 55%, La 30% |
| 153.93 | A | 155.53 | 152.31 | 5.25 ± 0.19 | 0.87 | Br 72% |
| 154.17 | A | 155.77 | 152.57 | 5.23 ± 0.17 | 0.87 | Br 73% |
| 154.74 | A | 156.31 | 153.16 | 5.13 ± 0.18 | 0.85 | Br 71% |
| 157.92 | A | 159.40 | 156.45 | 4.81 ± 0.15 | 0.78 | Br 90% |
| 158.95 | A | 160.43 | 157.47 | 4.83 ± 0.15 | 0.78 | Br 81% |
| 159.27 | A | 160.78 | 157.78 | 4.90 ± 0.13 | 0.78 | Br 80% |
| 161.88 | A | 163.88 | 159.87 | 6.55 ± 0.22 | 1.03 | Br 74% |
| 162.10 | A | 164.03 | 160.16 | 6.32 ± 0.21 | 0.99 | Br 73% |
| 162.15 | A | 164.05 | 160.25 | 6.20 ± 0.19 | 0.98 | Br 73%, La 21% |
| 164.60 | A | 165.58 | 163.63 | 3.18 ± 0.07 | 0.49 | Br 69%, Zn 28%; stretches Zn–Br |
| 166.14 | A | 167.89 | 164.42 | 5.66 ± 0.15 | 0.87 | Br 58%, Ce 19%, La 15%; stretches Ce–Br |
| 166.71 | A | 168.48 | 164.95 | 5.77 ± 0.17 | 0.88 | Br 58%, La 31% |
| 171.93 | A | 173.14 | 170.75 | 3.90 ± 0.07 | 0.58 | Br 69%; stretches Zn–Br symmetrically |
| 172.23 | A | 173.46 | 171.02 | 3.99 ± 0.10 | 0.59 | Br 69%; stretches Zn–Br symmetrically |
| 176.06 | A | 177.33 | 174.82 | 4.09 ± 0.10 | 0.59 | Br 93%; stretches Zn–Br |
| 176.22 | A | 177.49 | 174.97 | 4.11 ± 0.10 | 0.60 | Br 93%; stretches Zn–Br |
| 177.66 | A | 179.02 | 176.33 | 4.39 ± 0.10 | 0.63 | Br 92%; stretches Zn–Br |
| 184.53 | A | 185.78 | 183.29 | 4.07 ± 0.14 | 0.56 | Br 75%, Zn 19%; stretches Zn–Br |
| 184.87 | A | 186.00 | 183.75 | 3.68 ± 0.12 | 0.51 | Br 69%, Zn 24%; stretches Zn–Br |
| 185.06 | A | 186.24 | 183.90 | 3.82 ± 0.12 | 0.53 | Br 70%, Zn 23%; stretches Zn–Br |
| 202.30 | A | 203.30 | 201.26 | 3.35 ± 0.17 | 0.42 | Br 53%, Zn 46%; stretches Zn–Br |
| 202.66 | A | 203.69 | 201.61 | 3.40 ± 0.17 | 0.43 | Br 52%, Zn 47%; stretches Zn–Br |
| 204.10 | A | 205.10 | 203.09 | 3.28 ± 0.14 | 0.41 | Br 52%, Zn 47%; stretches Zn–Br |
| 214.23 | A | 215.40 | 213.05 | 3.84 ± 0.13 | 0.46 | Zn 55%, Br 43%; stretches Zn–Br out of phase |
| 214.38 | A | 215.54 | 213.21 | 3.81 ± 0.13 | 0.45 | Zn 55%, Br 43%; stretches Zn–Br out of phase |
| 216.13 | A | 217.51 | 214.74 | 4.52 ± 0.15 | 0.53 | Zn 55%, Br 44%; stretches Zn–Br out of phase |
| 228.77 | A | 230.89 | 226.64 | 6.94 ± 0.27 | 0.77 | Zn 58%, Br 42%; stretches Zn–Br |
| 234.28 | A | 236.47 | 232.07 | 7.19 ± 0.27 | 0.78 | Zn 57%, Br 42%; stretches Zn–Br |
| 234.64 | A | 236.84 | 232.41 | 7.24 ± 0.27 | 0.79 | Zn 57%, Br 42%; stretches Zn–Br |
| 245.57 | A | 247.96 | 243.11 | 7.91 ± 0.38 | 0.82 | Zn 62%, Br 37%; stretches Zn–Br out of phase |
| 247.42 | A | 249.82 | 244.95 | 7.96 ± 0.37 | 0.82 | Zn 62%, Br 38%; stretches Zn–Br out of phase |
| 247.65 | A | 250.05 | 245.19 | 7.92 ± 0.36 | 0.82 | Zn 62%, Br 38%; stretches Zn–Br out of phase |

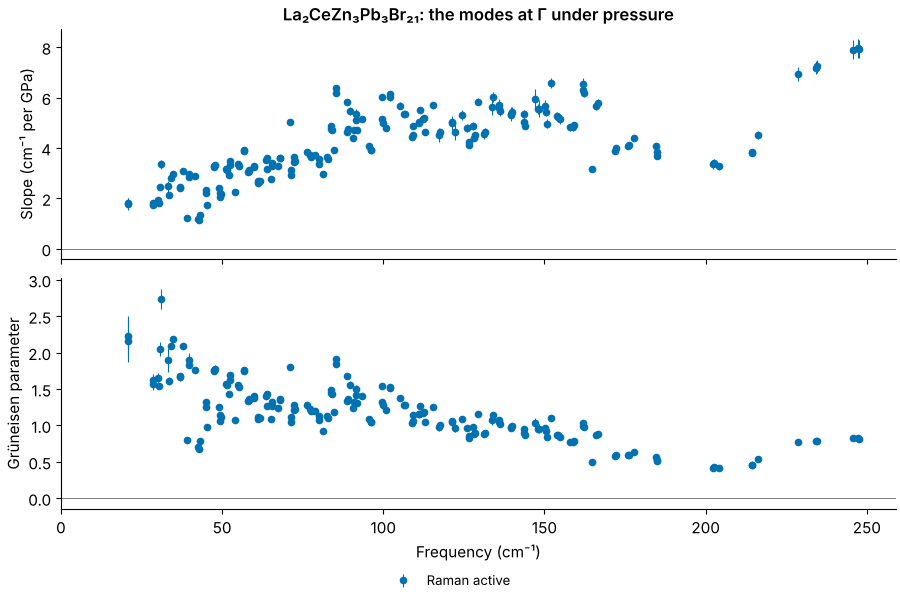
The slope with pressure (top) and the Grüneisen parameter (bottom) of each mode at Γ of polymorph F1 of La2CeZn3Pb3Br21. An error bar is half the difference between the slopes from squeezing and from stretching.

The error bars are numerical, and rounded up. They leave out the functional's own error, which is usually the larger, and all effects of temperature.

```
Our DFT code, r²SCAN+rVV10+U with spin, the forces in the squeezed cell: 60 atoms (P1 at rest), 3×2×2 k-points, 500 eV, 33 s (median of 361 runs) on one NVIDIA GB200 GPU
Our DFT code, r²SCAN+rVV10+U with spin, the forces in the stretched cell: 60 atoms (P1 at rest), 3×2×2 k-points, 500 eV, 31 s (median of 361 runs) on one NVIDIA GB200 GPU
```

## The linear electro-optic effect: polymorph F1 of La2CeZn3Pb3Br21

The state of this polymorph that was run is F1-1.

The modes are from r²SCAN+rVV10 with a Hubbard U of 3.99 eV on Ce, and the response to a field from HSE06, in our DFT code. The log of the vibrations tells of the spins and the U.

A field changes the inverse of ε∞ by r times the field, which is the linear electro-optic effect. In a field too fast for the crystal to change its shape, r has two parts. The electrons' is −4d/n⁴ along a principal axis, from the second-harmonic tensor d that was calculated for the second harmonics, in HSE06. In pm/V, with the light's pairs xx, yy, zz, yz, xz and xy as rows and the field along x, y and z as columns, it is:

```
-0.190   0.066  -0.016
-0.151  -0.069   0.116
 0.220  -0.239   0.593
 0.026   0.113  -0.242
-0.024   0.023   0.240
 0.064  -0.153   0.020
```

The ions' part comes from modes that both carry a dipole p and have a Raman tensor R. A field E moves the mode by p·E/ω², which changes ε∞ by 4πR/V times that. The dipoles and tensors are those calculated for the infrared and Raman spectra. The tensors are from frozen modes in HSE06, in version 0.2.0. Each mode gives the following to r₃₃, the largest entry of the whole, and to its own largest entry, in pm/V:

| cm⁻¹ | Symmetry | Size of p (e/√amu) | Size of R (Å²/√amu) | To r₃₃ | Its largest |
| --- | --- | --- | --- | --- | --- |
| 20.7 | A | 0.0071 | 0.038 | 0.0001 | 0.0045 |
| 20.8 | A | 0.0029 | 0.018 | -0.0001 | 0.0005 |
| 28.5 | A | 0.0059 | 0.040 | -0.0005 | 0.0018 |
| 28.6 | A | 0.0049 | 0.053 | 0.0000 | 0.0030 |
| 30.2 | A | 0.0358 | 0.267 | -0.0115 | 0.0644 |
| 30.3 | A | 0.0503 | 0.188 | -0.0045 | 0.0772 |
| 30.6 | A | 0.1997 | 0.810 | -0.0463 | 1.2781 |
| 31.2 | A | 0.3185 | 0.706 | 0.0532 | 0.8820 |
| 33.3 | A | 0.0064 | 0.081 | 0.0018 | 0.0023 |
| 33.5 | A | 0.0039 | 0.037 | -0.0001 | 0.0006 |
| 34.2 | A | 0.0105 | 0.077 | 0.0005 | 0.0035 |
| 34.6 | A | 0.0039 | 0.022 | 0.0000 | 0.0004 |
| 36.9 | A | 0.0064 | 0.061 | -0.0011 | 0.0017 |
| 37.0 | A | 0.0042 | 0.073 | 0.0002 | 0.0010 |
| 37.9 | A | 0.0873 | 0.963 | -0.1248 | 0.3998 |
| 39.0 | A | 0.1221 | 0.660 | 0.0328 | 0.3126 |
| 39.7 | A | 0.0136 | 0.070 | 0.0014 | 0.0035 |
| 39.8 | A | 0.0044 | 0.043 | -0.0001 | 0.0005 |
| 41.7 | A | 0.1418 | 1.180 | 0.0355 | 0.7635 |
| 42.6 | A | 0.0206 | 0.138 | -0.0029 | 0.0103 |
| 42.8 | A | 0.0115 | 0.087 | -0.0005 | 0.0039 |
| 43.1 | A | 0.1081 | 0.685 | -0.0895 | 0.2368 |
| 44.9 | A | 0.0212 | 0.211 | -0.0006 | 0.0157 |
| 45.1 | A | 0.0532 | 0.537 | -0.0046 | 0.0906 |
| 45.3 | A | 0.0883 | 1.101 | -0.0074 | 0.3491 |
| 47.5 | A | 0.0758 | 0.320 | -0.0002 | 0.0438 |
| 47.6 | A | 0.0330 | 0.109 | -0.0007 | 0.0064 |
| 47.7 | A | 0.0587 | 0.254 | 0.0012 | 0.0275 |
| 49.1 | A | 0.2103 | 0.947 | 0.1482 | 0.3252 |
| 49.3 | A | 0.0549 | 0.151 | 0.0154 | 0.0246 |
| 49.4 | A | 0.0219 | 0.153 | -0.0010 | 0.0108 |
| 49.7 | A | 0.2633 | 0.519 | 0.2518 | 0.3860 |
| 51.3 | A | 0.0114 | 0.069 | 0.0005 | 0.0016 |
| 51.5 | A | 0.0097 | 0.134 | -0.0004 | 0.0048 |
| 52.2 | A | 0.1267 | 1.355 | 0.0705 | 0.4404 |
| 52.3 | A | 0.0423 | 0.356 | 0.0056 | 0.0413 |
| 52.5 | A | 0.0286 | 0.088 | 0.0015 | 0.0038 |
| 54.0 | A | 0.2706 | 0.890 | -0.0250 | 0.3200 |
| 55.0 | A | 0.0215 | 0.052 | 0.0002 | 0.0016 |
| 55.2 | A | 0.0061 | 0.046 | -0.0001 | 0.0006 |
| 56.7 | A | 0.0110 | 0.083 | -0.0006 | 0.0025 |
| 56.9 | A | 0.0080 | 0.026 | 0.0003 | 0.0003 |
| 58.2 | A | 0.4448 | 0.888 | 0.7447 | 0.7447 |
| 58.3 | A | 0.1845 | 0.396 | 0.1323 | 0.1323 |
| 58.4 | A | 0.2531 | 0.536 | 0.2241 | 0.2280 |
| 59.9 | A | 0.0431 | 0.099 | 0.0047 | 0.0048 |
| 60.0 | A | 0.0307 | 0.120 | 0.0010 | 0.0042 |
| 61.2 | A | 0.0285 | 0.082 | -0.0002 | 0.0048 |
| 61.3 | A | 0.4496 | 1.038 | -0.0363 | 0.5323 |
| 61.7 | A | 0.0446 | 0.116 | -0.0008 | 0.0051 |
| 63.6 | A | 0.1695 | 0.525 | 0.0174 | 0.1375 |
| 63.8 | A | 0.0724 | 0.258 | 0.0024 | 0.0211 |
| 64.0 | A | 0.1725 | 0.471 | 0.0211 | 0.0990 |
| 65.3 | A | 0.1728 | 0.981 | 0.1897 | 0.1897 |
| 65.5 | A | 0.0149 | 0.097 | 0.0020 | 0.0020 |
| 65.6 | A | 0.0262 | 0.078 | 0.0002 | 0.0026 |
| 67.2 | A | 0.2861 | 0.834 | -0.0612 | 0.2188 |
| 68.0 | A | 0.0209 | 0.034 | 0.0000 | 0.0009 |
| 68.0 | A | 0.1037 | 0.317 | -0.0039 | 0.0308 |
| 71.0 | A | 0.2115 | 0.955 | -0.0275 | 0.1726 |
| 71.3 | A | 0.0186 | 0.079 | 0.0002 | 0.0014 |
| 71.4 | A | 0.0215 | 0.066 | -0.0001 | 0.0018 |
| 72.3 | A | 0.1004 | 0.252 | 0.0012 | 0.0320 |
| 72.4 | A | 0.1711 | 0.525 | 0.0064 | 0.1123 |
| 72.6 | A | 0.0636 | 0.235 | -0.0010 | 0.0168 |
| 76.4 | A | 0.2438 | 0.620 | 0.0385 | 0.1075 |
| 77.4 | A | 0.0123 | 0.079 | -0.0004 | 0.0006 |
| 77.5 | A | 0.0082 | 0.119 | 0.0000 | 0.0010 |
| 78.8 | A | 0.0268 | 1.753 | 0.0021 | 0.0321 |
| 80.0 | A | 0.0088 | 0.128 | 0.0000 | 0.0006 |
| 80.1 | A | 0.0190 | 0.086 | -0.0001 | 0.0012 |
| 81.2 | A | 0.4181 | 1.148 | 0.0121 | 0.4447 |
| 82.7 | A | 0.0170 | 0.097 | 0.0001 | 0.0008 |
| 82.8 | A | 0.0293 | 0.051 | 0.0000 | 0.0012 |
| 83.7 | A | 0.1953 | 0.816 | -0.0642 | 0.0922 |
| 83.8 | A | 0.0349 | 0.146 | -0.0027 | 0.0029 |
| 84.0 | A | 0.1211 | 0.473 | -0.0249 | 0.0358 |
| 84.7 | A | 0.2871 | 1.049 | 0.0617 | 0.2794 |
| 85.2 | A | 0.0177 | 0.101 | -0.0001 | 0.0016 |
| 85.4 | A | 0.0145 | 0.145 | -0.0002 | 0.0013 |
| 88.7 | A | 0.3275 | 1.292 | 0.1391 | 0.2746 |
| 88.9 | A | 0.0396 | 0.290 | -0.0011 | 0.0050 |
| 89.0 | A | 0.0724 | 0.400 | 0.0017 | 0.0207 |
| 89.6 | A | 0.2580 | 1.892 | 0.0307 | 0.2078 |
| 90.6 | A | 0.0254 | 0.098 | 0.0010 | 0.0011 |
| 90.9 | A | 0.0294 | 0.264 | -0.0002 | 0.0036 |
| 91.5 | A | 0.0523 | 0.349 | 0.0054 | 0.0085 |
| 91.6 | A | 0.0156 | 0.221 | 0.0020 | 0.0020 |
| 91.8 | A | 0.0968 | 1.216 | 0.0503 | 0.0682 |
| 93.4 | A | 0.5123 | 1.053 | 0.3021 | 0.4263 |
| 95.6 | A | 0.4103 | 1.444 | 0.1618 | 0.3542 |
| 96.1 | A | 0.0876 | 0.279 | 0.0040 | 0.0157 |
| 96.2 | A | 0.0810 | 0.267 | 0.0032 | 0.0141 |
| 99.6 | A | 0.2059 | 1.093 | -0.0013 | 0.1111 |
| 99.7 | A | 0.0874 | 0.430 | 0.0003 | 0.0225 |
| 100.0 | A | 0.0499 | 0.181 | 0.0025 | 0.0037 |
| 100.8 | A | 0.3314 | 1.436 | -0.0214 | 0.2733 |
| 102.0 | A | 0.0057 | 0.061 | 0.0001 | 0.0002 |
| 102.1 | A | 0.0161 | 0.138 | -0.0003 | 0.0011 |
| 105.3 | A | 0.4409 | 1.173 | -0.1043 | 0.1771 |
| 106.4 | A | 0.0120 | 0.073 | 0.0000 | 0.0005 |
| 106.7 | A | 0.0389 | 0.122 | -0.0006 | 0.0024 |
| 108.9 | A | 0.1509 | 0.592 | 0.0170 | 0.0469 |
| 109.1 | A | 0.1313 | 0.628 | 0.0017 | 0.0399 |
| 109.3 | A | 0.0474 | 0.247 | -0.0029 | 0.0050 |
| 110.9 | A | 0.0784 | 0.749 | 0.0140 | 0.0201 |
| 111.0 | A | 0.0946 | 0.824 | 0.0166 | 0.0352 |
| 111.3 | A | 0.0277 | 0.198 | 0.0007 | 0.0020 |
| 112.4 | A | 0.0106 | 0.082 | 0.0001 | 0.0006 |
| 112.6 | A | 0.0189 | 0.078 | -0.0003 | 0.0009 |
| 113.0 | A | 0.1453 | 1.537 | 0.0034 | 0.0875 |
| 115.4 | A | 0.1026 | 2.619 | -0.0237 | 0.1178 |
| 117.3 | A | 0.0279 | 0.191 | 0.0013 | 0.0029 |
| 117.5 | A | 0.0097 | 0.089 | 0.0003 | 0.0004 |
| 121.2 | A | 0.0640 | 0.179 | 0.0028 | 0.0062 |
| 121.4 | A | 0.0618 | 0.110 | 0.0021 | 0.0024 |
| 122.2 | A | 0.7165 | 1.154 | 0.2639 | 0.3015 |
| 124.4 | A | 0.4134 | 1.912 | 0.0297 | 0.2646 |
| 125.9 | A | 0.5369 | 2.502 | -0.5280 | 0.5280 |
| 126.5 | A | 0.0801 | 0.297 | 0.0035 | 0.0088 |
| 126.6 | A | 0.0653 | 0.174 | 0.0043 | 0.0043 |
| 127.7 | A | 0.8218 | 1.433 | 0.1525 | 0.3288 |
| 128.2 | A | 0.1301 | 0.141 | 0.0026 | 0.0055 |
| 128.4 | A | 0.0532 | 0.208 | 0.0014 | 0.0032 |
| 129.4 | A | 0.3636 | 1.864 | 0.0267 | 0.2142 |
| 131.4 | A | 0.0288 | 0.114 | -0.0002 | 0.0010 |
| 131.6 | A | 0.0270 | 0.075 | 0.0000 | 0.0006 |
| 133.8 | A | 0.0436 | 0.376 | -0.0020 | 0.0066 |
| 134.0 | A | 0.0023 | 0.076 | 0.0000 | 0.0001 |
| 135.8 | A | 0.1605 | 0.577 | -0.0124 | 0.0234 |
| 135.9 | A | 0.2596 | 0.986 | -0.0396 | 0.0635 |
| 136.2 | A | 0.2615 | 0.974 | -0.0410 | 0.0652 |
| 139.5 | A | 0.3560 | 1.661 | 0.0318 | 0.1962 |
| 139.7 | A | 0.0689 | 0.325 | 0.0015 | 0.0076 |
| 139.9 | A | 0.3278 | 1.621 | 0.0246 | 0.1706 |
| 143.7 | A | 0.2540 | 1.844 | -0.0586 | 0.1656 |
| 143.7 | A | 0.1525 | 1.091 | -0.0178 | 0.0612 |
| 143.9 | A | 0.0610 | 0.546 | -0.0043 | 0.0104 |
| 147.0 | A | 0.5959 | 1.316 | 0.1213 | 0.2064 |
| 148.0 | A | 0.0454 | 0.095 | 0.0009 | 0.0009 |
| 148.3 | A | 0.0446 | 0.220 | -0.0010 | 0.0019 |
| 150.3 | A | 0.1563 | 0.218 | 0.0092 | 0.0092 |
| 150.6 | A | 0.1560 | 0.442 | -0.0033 | 0.0102 |
| 150.9 | A | 0.3891 | 0.880 | -0.0335 | 0.0413 |
| 151.9 | A | 0.9887 | 0.849 | 0.1661 | 0.1661 |
| 153.9 | A | 0.0463 | 0.480 | -0.0013 | 0.0066 |
| 154.2 | A | 0.0963 | 0.520 | 0.0013 | 0.0138 |
| 154.7 | A | 0.2500 | 2.397 | -0.0381 | 0.1719 |
| 157.9 | A | 0.6275 | 0.747 | -0.0044 | 0.1356 |
| 158.9 | A | 0.0810 | 0.121 | -0.0001 | 0.0024 |
| 159.3 | A | 0.1005 | 0.142 | 0.0006 | 0.0037 |
| 161.9 | A | 0.1643 | 1.663 | 0.0160 | 0.0577 |
| 162.1 | A | 0.0406 | 0.301 | -0.0001 | 0.0034 |
| 162.1 | A | 0.0364 | 0.203 | 0.0002 | 0.0018 |
| 164.6 | A | 0.4433 | 1.501 | -0.0264 | 0.1102 |
| 166.1 | A | 0.0318 | 0.111 | -0.0001 | 0.0008 |
| 166.7 | A | 0.0090 | 0.100 | 0.0000 | 0.0002 |
| 171.9 | A | 0.0071 | 0.073 | 0.0000 | 0.0001 |
| 172.2 | A | 0.0076 | 0.087 | 0.0001 | 0.0002 |
| 176.1 | A | 0.0130 | 0.070 | 0.0000 | 0.0002 |
| 176.2 | A | 0.0041 | 0.135 | 0.0000 | 0.0001 |
| 177.7 | A | 0.1160 | 2.106 | 0.0016 | 0.0593 |
| 184.5 | A | 0.2696 | 1.369 | 0.0550 | 0.0550 |
| 184.9 | A | 0.0071 | 0.049 | 0.0000 | 0.0000 |
| 185.1 | A | 0.0697 | 0.356 | 0.0038 | 0.0038 |
| 202.3 | A | 0.0577 | 0.095 | 0.0004 | 0.0005 |
| 202.7 | A | 0.0102 | 0.027 | 0.0000 | 0.0000 |
| 204.1 | A | 0.5179 | 1.055 | 0.0274 | 0.0596 |
| 214.2 | A | 0.0039 | 0.040 | 0.0000 | 0.0000 |
| 214.4 | A | 0.0124 | 0.032 | 0.0000 | 0.0000 |
| 216.1 | A | 0.6880 | 1.003 | -0.0423 | 0.0638 |
| 228.8 | A | 0.5369 | 1.318 | -0.0686 | 0.0810 |
| 234.3 | A | 0.0077 | 0.032 | 0.0000 | 0.0000 |
| 234.6 | A | 0.0213 | 0.051 | -0.0001 | 0.0001 |
| 245.6 | A | 0.4986 | 0.869 | -0.0030 | 0.0459 |
| 247.4 | A | 0.0093 | 0.056 | 0.0000 | 0.0001 |
| 247.7 | A | 0.0343 | 0.093 | 0.0000 | 0.0004 |

Together with the electrons' part, the tensor at zero strain is:

```
 0.082  -1.416  -0.064
-0.351  -1.177   1.413
-0.057  -2.245   2.757
-0.118   2.308  -1.463
 1.160  -0.115   0.334
-0.261  -0.441   0.570
```

So r₃₃ is 0.593 from the electrons plus 2.165 from the ions, or 2.757 pm/V. The estimate for d gives an error of 0.006, an error of 0.934 Å² in each atom's Raman slopes 0.221, the tests of the frequencies 0.003 and the error of ε∞ 0.083, which is 0.236 in quadrature. A slow field also strains the crystal, which adds a part that isn't included. The light's frequency is taken as zero.

The entries depend on the axes, which are the Cartesian ones of the relaxed cell. Over all directions the largest coefficient is 5.50, with the light polarised along (0.04, 0.59, -0.80) and the field along (-0.03, -0.74, 0.67).

### A check with other Raman tensors

The tensors above were kept so that r agrees with the Raman spectrum. Averaged over the symmetry, they are these slopes of the cell's polarisability in Å², for a shift of one atom of each site along each axis, as xx, yy, zz, yz, xz and xy:

```
Zn1 x 1.298 1.298 -2.192 -0.924 -0.764 -0.826
Zn1 y -0.222 -0.841 2.555 -2.177 -0.108 0.609
Zn1 z -0.275 -0.620 -1.762 0.174 0.166 0.505
Zn2 x -0.143 1.499 0.651 0.914 0.910 1.062
Zn2 y -0.002 0.842 0.141 -0.869 0.678 0.006
Zn2 z -2.363 0.903 2.958 1.339 0.487 0.626
Zn3 x 1.294 1.304 -2.260 -0.952 -0.746 -0.863
Zn3 y -0.228 -0.812 2.556 -2.153 -0.111 0.590
Zn3 z -0.246 -0.651 -1.715 0.174 0.213 0.515
Zn4 x -0.155 1.570 0.705 0.929 0.944 1.078
Zn4 y 0.061 0.850 0.183 -0.861 0.656 0.004
Zn4 z -2.433 0.863 2.947 1.354 0.540 0.630
Zn5 x 1.303 1.336 -2.248 -0.913 -0.746 -0.843
Zn5 y -0.210 -0.865 2.624 -2.248 -0.078 0.599
Zn5 z -0.171 -0.527 -1.744 0.174 0.148 0.510
Zn6 x -0.152 1.466 0.667 0.894 0.897 1.050
Zn6 y 0.000 0.823 0.129 -0.878 0.640 0.007
Zn6 z -2.408 0.928 2.895 1.313 0.451 0.635
Br1 x -2.189 1.665 0.729 -0.657 2.047 -4.141
Br1 y -2.901 7.897 0.199 -0.173 -0.266 -0.603
Br1 z 0.873 -2.187 -4.415 0.918 -0.545 0.445
Br2 x -3.605 -2.133 -0.851 -1.045 -0.332 -3.612
Br2 y -2.795 -10.398 -2.450 -1.253 0.082 -1.349
Br2 z -1.173 -2.935 4.659 -0.062 -0.322 -0.495
Br3 x -6.619 -3.265 0.262 -0.205 2.511 -0.048
Br3 y -1.903 -0.314 -1.983 2.349 0.113 -3.667
Br3 z 3.561 2.727 3.926 0.568 -0.900 -0.869
Br4 x 2.558 -0.641 -2.204 3.620 2.171 -0.557
Br4 y -1.862 -1.520 -3.369 2.360 3.203 -0.735
Br4 z 2.586 3.567 -2.136 -0.973 -2.355 3.462
Br5 x 5.070 1.554 2.784 1.888 -1.183 -0.608
Br5 y -1.946 -2.575 -0.355 -0.479 0.290 0.772
Br5 z -2.586 -2.791 -6.749 0.218 1.900 0.086
Br6 x 3.487 -0.262 0.177 2.061 0.726 -0.369
Br6 y -0.871 -2.272 -4.766 3.780 1.071 -0.443
Br6 z 1.836 5.294 0.378 -5.536 -0.187 1.375
Br7 x 5.120 1.663 0.945 0.112 -2.356 3.192
Br7 y 1.813 -5.297 -0.841 1.069 -0.498 1.364
Br7 z -1.136 2.599 4.969 -1.003 1.651 -0.618
Br8 x -6.054 -4.594 -3.363 -0.854 -1.414 0.107
Br8 y 0.849 -1.755 -0.384 -0.979 -0.374 -1.492
Br8 z -2.539 -0.839 -1.440 -0.952 -1.661 -0.342
Br9 x -0.747 0.908 4.048 1.145 3.645 4.180
Br9 y 4.353 0.309 -1.366 1.135 0.208 0.859
Br9 z 1.886 0.159 -8.509 -2.563 2.579 0.098
Br10 x 0.757 -0.943 -4.321 0.041 -2.531 -3.959
Br10 y -4.468 -1.211 1.732 -2.435 0.311 -1.591
Br10 z -0.417 -1.125 10.095 2.180 -2.501 0.073
Br11 x 0.078 1.783 0.243 -0.196 -0.633 3.134
Br11 y 4.091 9.599 2.912 -1.328 -0.044 1.494
Br11 z 1.841 -0.921 -1.539 0.685 -0.401 0.277
Br12 x -3.888 -0.420 0.098 -0.913 0.468 6.774
Br12 y 6.868 5.538 -0.381 1.650 -1.287 0.356
Br12 z 0.599 1.731 1.883 -0.949 0.373 -1.150
Br13 x 0.102 1.779 0.239 -0.209 -0.657 3.109
Br13 y 4.045 9.490 2.874 -1.416 -0.060 1.489
Br13 z 1.723 -1.016 -1.666 0.625 -0.384 0.300
Br14 x -5.630 -1.713 0.510 -2.781 -1.408 -0.179
Br14 y 0.920 -2.140 -0.343 0.155 -2.173 -0.912
Br14 z -2.415 -0.423 4.272 -1.011 2.232 -2.662
Br15 x -1.707 1.832 1.046 -0.604 2.111 -4.332
Br15 y -2.984 7.925 0.212 -0.193 -0.226 -0.473
Br15 z 0.915 -2.108 -4.227 0.908 -0.448 0.455
Br16 x -3.672 -2.108 -0.844 -0.955 -0.291 -3.637
Br16 y -2.954 -10.470 -2.399 -1.129 0.111 -1.295
Br16 z -1.144 -2.916 4.708 0.133 -0.393 -0.491
Br17 x -6.518 -3.271 0.278 -0.204 2.472 -0.070
Br17 y -1.873 -0.327 -1.983 2.353 0.062 -3.694
Br17 z 3.556 2.778 3.836 0.442 -0.895 -0.899
Br18 x 2.667 -0.692 -2.321 3.575 2.267 -0.511
Br18 y -1.842 -1.695 -3.649 2.569 3.141 -0.793
Br18 z 2.659 3.709 -1.795 -1.193 -2.368 3.372
Br19 x 5.055 1.589 2.828 1.910 -1.211 -0.613
Br19 y -1.963 -2.594 -0.318 -0.498 0.301 0.775
Br19 z -2.639 -2.804 -6.714 0.219 1.890 0.067
Br20 x 3.498 -0.258 0.184 2.030 0.753 -0.388
Br20 y -0.888 -2.313 -4.789 3.759 1.064 -0.435
Br20 z 1.827 5.346 0.479 -5.542 -0.215 1.354
Br21 x 4.692 1.550 0.745 0.091 -2.463 3.163
Br21 y 1.758 -5.318 -0.769 1.086 -0.454 1.242
Br21 z -1.201 2.535 4.890 -0.998 1.673 -0.610
Br22 x -6.028 -4.667 -3.346 -0.833 -1.374 0.090
Br22 y 0.818 -1.905 -0.444 -0.989 -0.322 -1.442
Br22 z -2.542 -0.910 -1.492 -0.919 -1.608 -0.288
Br23 x -1.059 0.994 4.269 1.126 3.691 4.185
Br23 y 4.445 0.107 -1.638 1.150 0.187 1.020
Br23 z 2.078 0.263 -8.447 -2.654 2.495 0.024
Br24 x 0.543 -1.130 -4.272 -0.166 -2.456 -3.721
Br24 y -4.173 -1.279 1.352 -2.450 0.234 -1.709
Br24 z -0.416 -1.023 10.116 2.107 -2.558 -0.010
Br25 x 0.110 1.783 0.244 -0.218 -0.608 3.136
Br25 y 4.125 9.591 2.892 -1.363 -0.065 1.493
Br25 z 1.806 -0.971 -1.579 0.696 -0.358 0.300
Br26 x -4.034 -0.597 0.139 -0.952 0.518 6.814
Br26 y 6.838 5.222 -0.413 1.618 -1.243 0.302
Br26 z 0.659 1.694 1.962 -0.867 0.330 -1.132
Br27 x 10.937 3.311 2.585 -0.587 1.272 -5.086
Br27 y -4.986 -3.018 1.113 1.585 0.074 2.044
Br27 z 1.282 0.490 1.742 0.991 1.232 0.308
Br28 x -5.728 -1.666 0.534 -2.849 -1.413 -0.151
Br28 y 0.862 -2.035 -0.215 0.009 -2.180 -0.912
Br28 z -2.545 -0.522 3.965 -0.933 2.278 -2.622
Br29 x -2.088 1.714 0.750 -0.641 2.011 -4.190
Br29 y -2.979 7.934 0.160 -0.163 -0.236 -0.590
Br29 z 0.896 -2.170 -4.383 0.909 -0.539 0.441
Br30 x -3.656 -2.111 -0.865 -0.968 -0.255 -3.627
Br30 y -2.927 -10.453 -2.433 -1.080 0.107 -1.285
Br30 z -1.127 -2.776 4.812 0.119 -0.417 -0.465
Br31 x -6.546 -3.274 0.292 -0.217 2.502 -0.016
Br31 y -1.885 -0.283 -2.011 2.368 0.111 -3.679
Br31 z 3.545 2.730 3.906 0.576 -0.899 -0.896
Br32 x 2.601 -0.676 -2.314 3.581 2.177 -0.541
Br32 y -1.938 -1.552 -3.598 2.425 3.166 -0.815
Br32 z 2.533 3.463 -2.112 -1.065 -2.383 3.371
Br33 x 5.004 1.543 2.741 1.901 -1.202 -0.636
Br33 y -1.997 -2.595 -0.383 -0.503 0.268 0.762
Br33 z -2.642 -2.848 -6.731 0.217 1.863 0.062
Br34 x 3.284 -0.181 0.162 2.138 0.792 -0.351
Br34 y -0.979 -2.198 -4.876 3.840 1.147 -0.362
Br34 z 1.840 5.148 0.266 -5.387 -0.257 1.371
Br35 x 5.112 1.638 0.934 0.124 -2.401 3.212
Br35 y 1.807 -5.243 -0.867 1.080 -0.478 1.369
Br35 z -1.136 2.609 4.995 -0.993 1.657 -0.632
Br36 x -6.062 -4.628 -3.367 -0.846 -1.400 0.103
Br36 y 0.852 -1.714 -0.425 -0.999 -0.373 -1.536
Br36 z -2.488 -0.848 -1.507 -0.982 -1.644 -0.358
Br37 x -0.784 0.895 4.008 1.142 3.646 4.180
Br37 y 4.373 0.303 -1.379 1.153 0.184 0.864
Br37 z 1.934 0.188 -8.384 -2.574 2.550 0.070
Br38 x 0.568 -1.108 -4.268 -0.170 -2.422 -3.713
Br38 y -4.187 -1.262 1.382 -2.463 0.267 -1.736
Br38 z -0.414 -1.015 10.045 2.109 -2.550 0.019
Br39 x 10.949 3.338 2.569 -0.575 1.221 -5.089
Br39 y -4.972 -3.005 1.117 1.553 0.073 2.038
Br39 z 1.242 0.473 1.788 0.975 1.251 0.315
Br40 x -4.093 -0.633 0.132 -0.958 0.557 6.831
Br40 y 6.859 5.221 -0.400 1.629 -1.270 0.305
Br40 z 0.695 1.702 1.881 -0.842 0.305 -1.151
Br41 x 10.680 3.279 2.591 -0.485 1.266 -5.180
Br41 y -5.315 -3.233 1.110 1.500 0.216 2.081
Br41 z 1.327 0.491 1.685 1.119 1.232 0.403
Br42 x -5.708 -1.757 0.380 -2.751 -1.377 -0.220
Br42 y 0.803 -2.259 -0.536 0.161 -2.155 -0.917
Br42 z -2.442 -0.450 4.173 -1.061 2.270 -2.691
La1 x 1.046 0.721 -2.107 -1.138 0.649 -2.207
La1 y -1.976 -1.774 3.768 0.606 0.251 2.253
La1 z 0.194 -1.229 1.828 0.625 -1.345 2.723
La2 x -2.031 -2.969 0.818 1.099 0.327 0.864
La2 y 1.964 2.475 -1.506 0.293 -0.814 -0.677
La2 z 1.282 1.618 -0.925 0.487 0.390 -2.315
La3 x 1.092 0.758 -2.061 -1.123 0.687 -2.200
La3 y -2.061 -1.892 3.700 0.654 0.322 2.228
La3 z 0.154 -1.134 2.008 0.605 -1.407 2.765
La4 x -2.034 -2.979 0.811 1.110 0.358 0.899
La4 y 1.913 2.467 -1.541 0.288 -0.790 -0.645
La4 z 1.237 1.806 -0.827 0.505 0.352 -2.240
Ce1 x 2.149 0.571 -2.340 -1.495 0.502 -1.922
Ce1 y -1.452 -1.624 3.381 0.825 -0.122 2.048
Ce1 z -0.329 -1.032 2.453 0.074 -1.303 2.446
Ce2 x -2.734 -3.295 0.804 1.116 0.411 1.123
Ce2 y 1.960 2.633 -1.175 0.274 -0.753 -0.913
Ce2 z 1.602 1.675 -1.115 1.123 0.025 -2.217
Pb1 x -12.064 -2.298 2.154 -0.660 -2.558 -2.721
Pb1 y 0.721 -3.720 -0.579 -5.418 0.128 -3.643
Pb1 z -3.068 -6.236 -15.673 0.407 -1.392 -1.586
Pb2 x 12.595 5.015 -1.137 -0.751 -1.695 4.861
Pb2 y 2.543 10.680 6.551 0.077 -0.862 5.578
Pb2 z 0.106 0.043 6.107 4.396 0.806 0.225
Pb3 x -12.075 -2.321 2.055 -0.612 -2.619 -2.728
Pb3 y 0.642 -3.734 -0.793 -5.468 0.188 -3.639
Pb3 z -3.178 -6.320 -15.627 0.260 -1.470 -1.555
Pb4 x 12.876 5.223 -0.888 -0.746 -1.643 4.740
Pb4 y 2.469 10.748 6.789 0.025 -0.864 5.559
Pb4 z 0.223 0.013 6.117 4.518 0.893 0.147
Pb5 x -11.715 -2.134 2.370 -0.682 -2.640 -2.717
Pb5 y 0.643 -3.701 -0.664 -5.493 0.148 -3.696
Pb5 z -3.152 -6.382 -15.735 0.378 -1.360 -1.609
Pb6 x 12.994 5.142 -0.911 -0.711 -1.710 4.683
Pb6 y 2.344 10.541 6.592 0.080 -0.796 5.567
Pb6 z 0.128 0.186 6.202 4.444 0.832 0.130
```

With them the tensor at zero strain, in pm/V, is:

```
-0.012  -1.192  -0.083
-0.469  -1.245   1.427
-0.057  -2.337   2.890
-0.144   2.350  -1.475
 1.091  -0.118   0.376
-0.077  -0.526   0.539
```

So they differ from the spectrum's by 9.9% in root mean square, have an estimated error of 18.3% of their largest entry, and give r₃₃ = 2.89, which is 4.8% from the first value; the whole tensor moves by 7.5% in root mean square, and its largest over all directions becomes 5.66.

The error bars are numerical, and rounded up. They leave out the functional's own error, which is usually the larger, and all effects of temperature.

For polymorph F1 of La2CeZn3Pb3Br21, the program warns that its third-order run isn't converged in its k-points, as a finer mesh didn't fit in the GPU's memory, and that the Raman and second-harmonic tensors of that run may each be off by about 18%; the program warns that it left out part of an open shell's relaxation, as too slow or unstable, so its third-order tensors aren't the fully static ones, and may be far off; the program warns that a resonance of an open shell makes its tensors uncertain, by about 22%.

## Optical properties of La2CeZn3Pb3Br21 in polymorph F1

Values are for ordering F1-1 (P1) alone. It stands for 99% of this polymorph's weight at 300 K, which includes any orderings that have no DFT of their own.

#### Set-up

The cell has 60 atoms, and these vectors in Å, which fix the axes x, y and z and all fractional coordinates: a₁ = (10.5064, 0.0000, 0.0000); a₂ = (0.0601, 12.2026, 0.0000); a₃ = (3.3616, 5.9402, 14.1913). The ground state is that of r²SCAN+rVV10 in VASP, at 600 eV on a 2×2×2 mesh, with 530 valence electrons. A Hubbard U − J of 7.1 eV on the f shell of Ce is added, as calculated in VASP for this composition, from linear response, and the structure is kept as it was relaxed, without a U and with the relaxation's own spins. The spins are parallel, as in the relaxation, which need not be the lowest order.

```
       N       E                     dE             d eps       ncg     rms          rms(c)
DAV:   1     0.744732680619E+04    0.74473E+04   -0.21796E+05 15765   0.325E+03
DAV:   2     0.208632611571E+04   -0.53610E+04   -0.47285E+04 13350   0.865E+02
DAV:   3    -0.317442037901E+03   -0.24038E+04   -0.22229E+04 16125   0.479E+02
DAV:   4    -0.112302320983E+04   -0.80558E+03   -0.72463E+03 20700   0.299E+02
DAV:   5    -0.127926572522E+04   -0.15624E+03   -0.14954E+03 20730   0.154E+02
DAV:   6    -0.130597168164E+04   -0.26706E+02   -0.26067E+02 21120   0.564E+01    0.583E+01
DAV:   7    -0.119375767039E+04    0.11221E+03   -0.92983E+01 18015   0.809E+01    0.407E+01
DAV:   8    -0.119532449943E+04   -0.15668E+01   -0.33518E+01 20955   0.286E+01    0.302E+01
DAV:   9    -0.119795218587E+04   -0.26277E+01   -0.14694E+01 20895   0.162E+01    0.170E+01
DAV:  10    -0.119893916075E+04   -0.98697E+00   -0.33309E+00 20580   0.959E+00    0.101E+01
DAV:  11    -0.119953659503E+04   -0.59743E+00   -0.89503E-01 20580   0.489E+00    0.414E+00
DAV:  12    -0.119973494682E+04   -0.19835E+00   -0.33577E-01 20820   0.319E+00    0.226E+00
DAV:  13    -0.119976199971E+04   -0.27053E-01   -0.12201E-01 20970   0.159E+00    0.242E+00
DAV:  14    -0.119975946272E+04    0.25370E-02   -0.34028E-02 20625   0.806E-01    0.276E+00
DAV:  15    -0.119983614377E+04   -0.76681E-01   -0.27302E-02 20850   0.122E+00    0.129E+00
DAV:  16    -0.119987448213E+04   -0.38338E-01   -0.42735E-02 20880   0.965E-01    0.728E-01
DAV:  17    -0.119988123022E+04   -0.67481E-02   -0.18459E-02 20565   0.496E-01    0.754E-01
DAV:  18    -0.119988615020E+04   -0.49200E-02   -0.41655E-03 20565   0.258E-01    0.702E-01
DAV:  19    -0.119989780886E+04   -0.11659E-01   -0.60388E-03 19005   0.344E-01    0.494E-01
DAV:  20    -0.119991193261E+04   -0.14124E-01   -0.96009E-03 20505   0.384E-01    0.316E-01
DAV:  21    -0.119991911045E+04   -0.71778E-02   -0.56877E-03 18825   0.227E-01    0.297E-01
DAV:  22    -0.119992104107E+04   -0.19306E-02   -0.15326E-03 12705   0.116E-01    0.296E-01
DAV:  23    -0.119992096509E+04    0.75975E-04   -0.39354E-04 11445   0.640E-02    0.297E-01
DAV:  24    -0.119992084401E+04    0.12109E-03   -0.82677E-05 10635   0.350E-02    0.299E-01
DAV:  25    -0.119993126140E+04   -0.10417E-01   -0.33177E-03 16470   0.255E-01    0.287E-01
DAV:  26    -0.119996088143E+04   -0.29620E-01   -0.31911E-02 19785   0.701E-01    0.282E-01
DAV:  27    -0.119996247161E+04   -0.15902E-02   -0.82488E-03 18660   0.187E-01    0.324E-01
DAV:  28    -0.119996819625E+04   -0.57246E-02   -0.19330E-03 15315   0.145E-01    0.323E-01
DAV:  29    -0.119997567426E+04   -0.74780E-02   -0.24239E-03 17250   0.182E-01    0.332E-01
DAV:  30    -0.120000185608E+04   -0.26182E-01   -0.26324E-02 19140   0.605E-01    0.375E-01
DAV:  31    -0.120001194705E+04   -0.10091E-01   -0.12329E-02 19995   0.270E-01    0.445E-01
DAV:  32    -0.120001158914E+04    0.35791E-03   -0.14220E-03 12495   0.127E-01    0.469E-01
DAV:  33    -0.120001025879E+04    0.13304E-02   -0.35277E-04 11925   0.546E-02    0.468E-01
DAV:  34    -0.119999826107E+04    0.11998E-01   -0.56445E-03 17220   0.275E-01    0.480E-01
DAV:  35    -0.119999148207E+04    0.67790E-02   -0.38770E-03 16830   0.172E-01    0.465E-01
DAV:  36    -0.119998334740E+04    0.81347E-02   -0.34161E-03 16170   0.185E-01    0.464E-01
DAV:  37    -0.119994879852E+04    0.34549E-01   -0.36699E-02 18555   0.721E-01    0.593E-01
DAV:  38    -0.119997602919E+04   -0.27231E-01   -0.20910E-02 18210   0.656E-01    0.403E-01
DAV:  39    -0.119997505937E+04    0.96982E-03   -0.23283E-03 15495   0.133E-01    0.425E-01
DAV:  40    -0.119999459317E+04   -0.19534E-01   -0.16329E-02 16830   0.481E-01    0.381E-01
DAV:  41    -0.119996350578E+04    0.31087E-01   -0.29991E-02 16995   0.723E-01    0.523E-01
DAV:  42    -0.119996581813E+04   -0.23124E-02   -0.41219E-03 16860   0.140E-01    0.463E-01
DAV:  43    -0.119995684084E+04    0.89773E-02   -0.40169E-03 15930   0.223E-01    0.497E-01
DAV:  44    -0.119994266362E+04    0.14177E-01   -0.11108E-02 17745   0.336E-01    0.545E-01
DAV:  45    -0.119995494806E+04   -0.12284E-01   -0.76358E-03 17160   0.410E-01    0.558E-01
DAV:  46    -0.119996961386E+04   -0.14666E-01   -0.20372E-02 19455   0.387E-01    0.601E-01
DAV:  47    -0.119997237062E+04   -0.27568E-02   -0.61788E-03 17970   0.182E-01    0.660E-01
DAV:  48    -0.119997315011E+04   -0.77949E-03   -0.10222E-03 12555   0.805E-02    0.666E-01
DAV:  49    -0.119997346480E+04   -0.31469E-03   -0.12795E-04  9810   0.377E-02    0.668E-01
DAV:  50    -0.119997055604E+04    0.29088E-02   -0.30860E-04 10335   0.823E-02    0.674E-01
DAV:  51    -0.119998273658E+04   -0.12181E-01   -0.75177E-03 16575   0.347E-01    0.702E-01
DAV:  52    -0.119997777671E+04    0.49599E-02   -0.18161E-03 16275   0.180E-01    0.766E-01
DAV:  53    -0.119997793630E+04   -0.15959E-03   -0.12182E-03 11640   0.677E-02    0.761E-01
DAV:  54    -0.119997047389E+04    0.74624E-02   -0.19274E-03 13470   0.180E-01    0.768E-01
DAV:  55    -0.119997057965E+04   -0.10577E-03   -0.47479E-04 11250   0.538E-02    0.764E-01
DAV:  56    -0.119996645446E+04    0.41252E-02   -0.74033E-04 12465   0.114E-01    0.754E-01
DAV:  57    -0.119997649039E+04   -0.10036E-01   -0.28043E-03 12000   0.233E-01    0.743E-01
DAV:  58    -0.119997308779E+04    0.34026E-02   -0.60906E-04 10365   0.115E-01    0.747E-01
DAV:  59    -0.119996914716E+04    0.39406E-02   -0.36127E-03 10485   0.147E-01    0.758E-01
DAV:  60    -0.119996983299E+04   -0.68584E-03   -0.24268E-03 11535   0.889E-02    0.749E-01
DAV:  61    -0.119997691362E+04   -0.70806E-02   -0.28194E-03 11910   0.177E-01    0.732E-01
DAV:  62    -0.119998125866E+04   -0.43450E-02   -0.82465E-03 15855   0.205E-01    0.721E-01
DAV:  63    -0.119998222547E+04   -0.96681E-03   -0.46423E-03 11940   0.106E-01    0.727E-01
DAV:  64    -0.119998222819E+04   -0.27166E-05   -0.14197E-04  9975   0.407E-02
   1 F= -.11999822E+04 E0= -.11999822E+04  d E =-.481810E-47  mag=     2.0004
```

Its density was then held while many empty bands were found on other meshes. ε₂ is the sum of the squared dipoles of all the vertical transitions at each energy, broadened by Gaussians of 0.1 eV, since tetrahedra need too much memory in so large a cell. This treats electrons and holes as independent, so it has no excitons, no local fields and no transitions that need a phonon. These are the optical run's main settings.

```
ENCUT = 600
NBANDS = 759
ISMEAR = 0
SIGMA = 0.1
ISPIN = 2
LDAU = True
LDAUL = -1 -1 -1 3 -1
LDAUU = 0.0 0.0 0.0 7.1 0.0
METAGGA = R2SCAN
LUSE_VDW = True
BPARAM = 11.95
CPARAM = 0.0093
ICHARG = 11
LOPTICS = True
OMEGAMAX = 120
NEDOS = 12001
CSHIFT = 1e-06
```

#### Convergence

On the 1×1×1 mesh VASP's real part begins with the static tensor:

```
  frequency dependent      REAL DIELECTRIC FUNCTION (independent particle, no local field effects) density-density
     E(ev)        X           Y           Z
    0.000000    4.581982    4.663045    4.618857
```

On the 2×2×1 mesh VASP's real part begins with the static tensor:

```
  frequency dependent      REAL DIELECTRIC FUNCTION (independent particle, no local field effects) density-density
     E(ev)        X           Y           Z
    0.000000    4.542583    4.659154    4.632640
```

| Mesh | Distinct points | Bands | Complete to (eV) | Least direct gap (eV) | ε₁(0) along x | Along y | Along z | Mean |
| --- | --- | --- | --- | --- | --- | --- | --- | --- |
| 1×1×1 | 1 | 780 | 23.24 | 3.587 | 4.582 | 4.663 | 4.618 | 4.621 |
| 2×2×1 | 4 | 780 | 23.19 | 3.575 | 4.542 | 4.659 | 4.632 | 4.611 |

A run is complete up to its top band's lowest level, measured from the valence top. VASP rounds the number of bands up to suit its processors, so two meshes can have unlike numbers. The finer mesh is the one used from here on. As a check, the static limit was also summed directly from the dipoles at the mesh's points, as ε = 1 + (8π e²/V) Σ w r²/ΔE, where r² is the squared dipole as a mean over x, y and z, with e² = 14.400 eV Å, V = 1819.40 Å³ and w each point's weight with its spins. That gives 4.611, against 4.611 from VASP. Up to 21 eV, where both runs are complete, this sum is 4.536 on the coarser mesh and 4.526 on the finer. The table shows how this sum and the oscillator strengths build up with the transitions' energy.

| Up to (eV) | ε₁(0) so far | Electrons' worth of strength |
| --- | --- | --- |
| 4 | 1.052 | 1.03 |
| 5 | 1.697 | 18.91 |
| 6 | 2.421 | 47.44 |
| 7 | 2.906 | 74.25 |
| 8 | 3.201 | 95.94 |
| 9 | 3.442 | 118.88 |
| 10 | 3.672 | 146.33 |
| 11 | 3.885 | 177.23 |
| 12 | 4.075 | 210.35 |
| 14 | 4.296 | 258.75 |
| 16 | 4.395 | 287.81 |
| 18 | 4.454 | 310.17 |
| 20 | 4.498 | 331.17 |
| 22 | 4.557 | 365.30 |
| 24 | 4.585 | 384.45 |
| 26 | 4.593 | 391.22 |
| 28 | 4.597 | 395.38 |
| 30 | 4.600 | 398.37 |
| all | 4.611 | 415.94 |

A complete set of bands would give about the cell's 530 electrons, so 114 are missing, all in transitions above 23.19 eV. One electron's strength at the energy ΔE adds (4π e² ħ²/mV)/ΔE² = 0.76 eV²/ΔE² to the static permittivity. So the permittivity here is too low, by at most 114 × 0.76/23.19² = 0.16, and by less as far as those transitions lie higher.

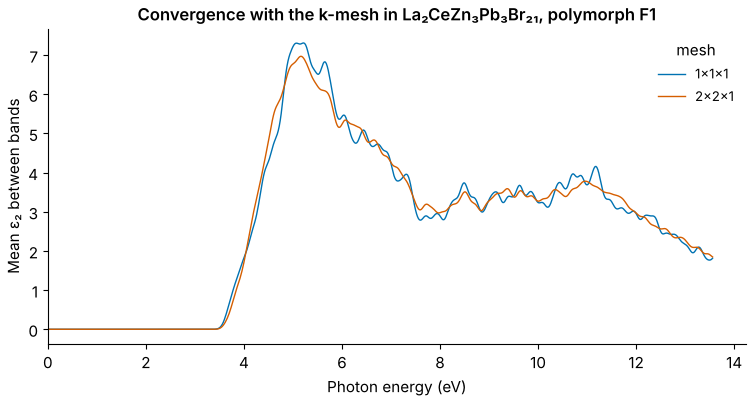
The mean ε₂ of transitions between bands on each k-mesh, as calculated, with no shift and no further smoothing.

#### The gap

The band edges were sought on the finer mesh and in a further run at the held density, at Γ and at the points where the band edges lay without a U. These are VASP's levels in eV round the gap, where the edges and the least direct gap lie.

```
 spin component 1
 k-point     1 :       0.0000    0.5000    0.0000
  band No.  band energies     occupation
    265       0.7733      1.00000
    266       0.7757      1.00000
    267       4.3508      0.00000
    268       4.3708      0.00000
```

So r²SCAN+rVV10+U has the valence top at (0, 0.5, 0), spin 1 and the conduction bottom at (0, 0.5, 0), spin 1, and its gap is 4.3508 − 0.7757 = 3.575 eV. The least direct gap is 3.575 eV, at (0, 0.5, 0), spin 1.

A semilocal functional tends to make gaps too narrow, so the levels were calculated again in the hybrid HSE06, with no U. A gap needs fewer k-points than a spectrum does. It was run at 500 eV on a 2×1×1 mesh, with the points where the band edges lay without a U added at no weight where the mesh lacks them. r²SCAN+U was run first with the same settings and no rVV10, to give the starting orbitals and a gap to compare with.

```
 spin component 1
 k-point     1 :       0.0000    0.0000    0.0000
  band No.  band energies     occupation
    265       0.7013      1.00000
    266       0.7778      1.00000
    267       4.3592      0.00000
    268       4.3647      0.00000
 k-point     2 :       0.5000    0.0000    0.0000
  band No.  band energies     occupation
    265       0.7175      1.00000
    266       0.7189      1.00000
    267       4.3601      0.00000
    268       4.3705      0.00000
 k-point     3 :       0.3333    0.5000    0.0000
  band No.  band energies     occupation
    265       0.7445      1.00000
    266       0.7764      1.00000
    267       4.3577      0.00000
    268       4.3746      0.00000
 spin component 2
 k-point     1 :       0.0000    0.0000    0.0000
  band No.  band energies     occupation
    263       0.7007      1.00000
    264       0.7772      1.00000
    265       4.3606      0.00000
    266       4.3651      0.00000
 k-point     2 :       0.5000    0.0000    0.0000
  band No.  band energies     occupation
    263       0.7169      1.00000
    264       0.7184      1.00000
    265       4.3605      0.00000
    266       4.3720      0.00000
 k-point     3 :       0.3333    0.5000    0.0000
  band No.  band energies     occupation
    263       0.7437      1.00000
    264       0.7756      1.00000
    265       4.3584      0.00000
    266       4.3755      0.00000
```

Its gap is 4.3577 − 0.7778 = 3.580 eV, and its least direct gap among these few points 3.581 eV. The hybrid then took these settings and cycles.

```
ENCUT = 500
NBANDS = 360
ISPIN = 2
GGA = PE
LHFCALC = True
HFSCREEN = 0.20787
PRECFOCK = Fast
```

```
       N       E                     dE             d eps       ncg     rms          rms(c)
DAV:   1    -0.253275998414E+03   -0.25328E+03   -0.20298E+01  7050   0.419E+01    0.437E+00
DAV:   2    -0.253429058557E+03   -0.15306E+00   -0.32345E+00  8490   0.798E+00    0.364E+00
DAV:   3    -0.253284868363E+03    0.14419E+00   -0.29535E-01  7710   0.290E+00    0.264E+00
DAV:   4    -0.253232931811E+03    0.51937E-01   -0.10714E-01  7950   0.188E+00    0.197E+00
DAV:   5    -0.253217700197E+03    0.15232E-01   -0.56537E-02  6750   0.941E-01    0.129E+00
DAV:   6    -0.253212363969E+03    0.53362E-02   -0.13442E-02  6300   0.518E-01    0.105E+00
DAV:   7    -0.253210424349E+03    0.19396E-02   -0.39693E-03  5250   0.376E-01    0.784E-01
DAV:   8    -0.253209842868E+03    0.58148E-03   -0.26148E-03  5040   0.246E-01
   1 F= -.25320984E+03 E0= -.25320984E+03  d E =-.142751E-28  mag=     2.0000
```

These are its levels at every point that was run.

```
 spin component 1
 k-point     1 :       0.0000    0.0000    0.0000
  band No.  band energies     occupation
    265       0.3357      1.00000
    266       0.4015      1.00000
    267       4.6852      0.00000
    268       4.7172      0.00000
 k-point     2 :       0.5000    0.0000    0.0000
  band No.  band energies     occupation
    265       0.3161      1.00000
    266       0.3797      1.00000
    267       4.7066      0.00000
    268       4.7371      0.00000
 k-point     3 :       0.3333    0.5000    0.0000
  band No.  band energies     occupation
    265       0.3850      1.00000
    266       0.4094      1.00000
    267       4.7067      0.00000
    268       4.7340      0.00000
 spin component 2
 k-point     1 :       0.0000    0.0000    0.0000
  band No.  band energies     occupation
    263       0.2907      1.00000
    264       0.3366      1.00000
    265       4.7479      0.00000
    266       4.7541      0.00000
 k-point     2 :       0.5000    0.0000    0.0000
  band No.  band energies     occupation
    263       0.3145      1.00000
    264       0.3164      1.00000
    265       4.7708      0.00000
    266       4.7934      0.00000
 k-point     3 :       0.3333    0.5000    0.0000
  band No.  band energies     occupation
    263       0.3318      1.00000
    264       0.4036      1.00000
    265       4.7785      0.00000
    266       4.8191      0.00000
```

The valence top lies at (0.333, 0.5, 0) in spin 1 and the conduction bottom at Γ in spin 1, so the gap is 4.6852 − 0.4094 = 4.276 eV. Among these points the least direct gap is 4.284 eV, at Γ. At the same settings the hybrid thus changes the gap by +0.696 eV. Those settings, with no rVV10, a lower cutoff and fewer points, take the gap from r²SCAN+rVV10+U's 3.575 to 3.580 eV, which no error bar here covers. Against the gap of the spectrum's own bands, HSE06's lies 4.2758 − 3.5751 = 0.7007 eV higher. Moving all their empty levels up by that puts their least direct gap at 3.575 + 0.701 = 4.28 eV.

These are the gaps within each spin, from the levels of those two runs.

| Spin | r²SCAN+U (eV) | HSE06 (eV) | Change |
| --- | --- | --- | --- |
| 1 | 3.580 | 4.276 | +0.696 |
| 2 | 3.582 | 4.344 | +0.762 |

For an error bar both were run again on a 1×1×1 mesh. First r²SCAN+U, then HSE06:

```
 spin component 1
 k-point     2 :       0.3333    0.5000    0.0000
  band No.  band energies     occupation
    265       0.7473      1.00000
    266       0.7809      1.00000
    267       4.3595      0.00000
    268       4.3770      0.00000
 spin component 1
 k-point     1 :       0.0000    0.0000    0.0000
  band No.  band energies     occupation
    265       0.7027      1.00000
    266       0.7807      1.00000
    267       4.3593      0.00000
    268       4.3680      0.00000
```

```
 spin component 1
 k-point     2 :       0.3333    0.5000    0.0000
  band No.  band energies     occupation
    265       0.3456      1.00000
    266       0.4283      1.00000
    267       4.7149      0.00000
    268       4.7618      0.00000
 spin component 1
 k-point     1 :       0.0000    0.0000    0.0000
  band No.  band energies     occupation
    265       0.2991      1.00000
    266       0.3455      1.00000
    267       4.6910      0.00000
    268       4.7352      0.00000
```

Here the gaps are 4.3593 − 0.7809 = 3.578 eV and 4.6910 − 0.4283 = 4.263 eV, so the hybrid's change is +0.684 eV. HSE06's gaps on the two meshes differ by |4.2758 − 4.2627| = 0.0131 eV.

Heavy atoms' orbitals make up part of the band edges, so r²SCAN+U was also run with spinors and spin–orbit coupling, self-consistently on a 1×1×1 mesh with the points where the band edges lay without a U added, and with the spins along z. These are the edges without the coupling, and then with it, where each level holds one electron.

```
 spin component 1
 k-point     2 :       0.3333    0.5000    0.0000
  band No.  band energies     occupation
    265       0.7457      1.00000
    266       0.7794      1.00000
    267       4.3603      0.00000
    268       4.3776      0.00000
```

```
 k-point     1 :       0.0000    0.0000    0.0000
  band No.  band energies     occupation
    527       0.7465      1.00000
    528       0.7470      1.00000
    529       0.8637      1.00000
    530       0.8643      1.00000
    531       4.0371      0.00000
    532       4.0473      0.00000
    533       4.0744      0.00000
    534       4.0756      0.00000
 k-point     2 :       0.3333    0.5000    0.0000
  band No.  band energies     occupation
    527       0.7404      1.00000
    528       0.8263      1.00000
    529       0.8408      1.00000
    530       0.8520      1.00000
    531       3.9980      0.00000
    532       4.0724      0.00000
    533       4.0862      0.00000
    534       4.1048      0.00000
```

The gap goes from 4.3603 − 0.7794 = 3.581 eV to 3.9980 − 0.8643 = 3.134 eV, a change of -0.447 eV. Added to HSE06's gap, that gives 3.83 eV. The spectrum below leaves the coupling out.

#### Which transitions are allowed

A transition's oscillator strength along an axis is f = ΔE |r|² / (ħ²/2m), with r the dipole between its two states, read from VASP's file WAVEDER. It is added up over degenerate levels, for one spin. ħ²/2m is 3.810 eV Å². Here and below, physical constants are CODATA's. V1 is the highest filled band and C1 the lowest empty one. Here a transition counts as allowed if f reaches 0.05 along some axis, as forbidden if it stays under 0.001, and as weak in between. These are the lowest at the points of the further run, among those from at most the 11 highest filled bands to at most the 7 lowest empty ones, with r²SCAN+rVV10+U's own energies.

At (0, 0.5, 0):

| ΔE (eV) | Spin | From | To | r² along x, y, z (Å²) | f along x | f along y | f along z | Kind |
| --- | --- | --- | --- | --- | --- | --- | --- | --- |
| 3.575 | 1 | V1 (Br p 90%) | C1 (La f 83%) | 0.0002, 0.0002, 0.0000 | 0.0002 | 0.0002 | 0.0000 | forbidden |
| 3.577 | 1 | V2 (Br p 90%) | C1 (La f 83%) | 0.0030, 0.0000, 0.0007 | 0.0028 | 0.0000 | 0.0006 | weak |
| 3.577 | 2 | V1 (Br p 90%) | C1 (La f 84%) | 0.0008, 0.0003, 0.0001 | 0.0007 | 0.0003 | 0.0001 | forbidden |
| 3.579 | 2 | V2 (Br p 90%) | C1 (La f 84%) | 0.0033, 0.0000, 0.0007 | 0.0031 | 0.0000 | 0.0007 | weak |
| 3.595 | 1 | V1 (Br p 90%) | C2 (La f 91%) | 0.0174, 0.0009, 0.0018 | 0.0164 | 0.0009 | 0.0017 | weak |
| 3.598 | 1 | V2 (Br p 90%) | C2 (La f 91%) | 0.0000, 0.0028, 0.0049 | 0.0001 | 0.0026 | 0.0046 | weak |
| 3.598 | 2 | V1 (Br p 90%) | C2 (La f 92%) | 0.0143, 0.0017, 0.0043 | 0.0135 | 0.0016 | 0.0040 | weak |
| 3.600 | 2 | V2 (Br p 90%) | C2 (La f 92%) | 0.0021, 0.0014, 0.0033 | 0.0020 | 0.0013 | 0.0031 | weak |
| 3.619 | 1 | V1 (Br p 90%) | C3+4 (La f 94%) | 0.0010, 0.0011, 0.0056 | 0.0009 | 0.0010 | 0.0054 | weak |
| 3.621 | 2 | V1 (Br p 90%) | C3+4 (La f 94%) | 0.0001, 0.0011, 0.0048 | 0.0001 | 0.0011 | 0.0046 | weak |
| 3.622 | 1 | V2 (Br p 90%) | C3+4 (La f 94%) | 0.0117, 0.0007, 0.0004 | 0.0111 | 0.0006 | 0.0003 | weak |
| 3.623 | 2 | V2 (Br p 90%) | C3+4 (La f 94%) | 0.0110, 0.0004, 0.0016 | 0.0104 | 0.0004 | 0.0015 | weak |

At (0.333, 0.5, 0):

| ΔE (eV) | Spin | From | To | r² along x, y, z (Å²) | f along x | f along y | f along z | Kind |
| --- | --- | --- | --- | --- | --- | --- | --- | --- |
| 3.584 | 1 | V1 (Br p 86%) | C1 (La f 84%) | 0.0017, 0.0009, 0.0001 | 0.0016 | 0.0008 | 0.0001 | weak |
| 3.587 | 2 | V1 (Br p 86% and Pb s 10%) | C1 (La f 85%) | 0.0017, 0.0009, 0.0003 | 0.0016 | 0.0008 | 0.0003 | weak |
| 3.605 | 1 | V1 (Br p 86%) | C2 (La f 90%) | 0.0027, 0.0052, 0.0006 | 0.0026 | 0.0049 | 0.0006 | weak |
| 3.610 | 2 | V1 (Br p 86% and Pb s 10%) | C2 (La f 92%) | 0.0022, 0.0046, 0.0020 | 0.0021 | 0.0043 | 0.0019 | weak |
| 3.619 | 1 | V2 (Br p 90%) | C1 (La f 84%) | 0.0002, 0.0004, 0.0001 | 0.0002 | 0.0004 | 0.0001 | forbidden |
| 3.621 | 1 | V1 (Br p 86%) | C3 (La f 95%) | 0.0030, 0.0003, 0.0014 | 0.0029 | 0.0003 | 0.0014 | weak |
| 3.621 | 2 | V2 (Br p 90%) | C1 (La f 85%) | 0.0004, 0.0006, 0.0000 | 0.0004 | 0.0006 | 0.0000 | forbidden |
| 3.622 | 2 | V1 (Br p 86% and Pb s 10%) | C3 (La f 95%) | 0.0028, 0.0003, 0.0016 | 0.0027 | 0.0003 | 0.0016 | weak |
| 3.629 | 1 | V1 (Br p 86%) | C4 (La f 94%) | 0.0003, 0.0001, 0.0035 | 0.0003 | 0.0001 | 0.0033 | weak |
| 3.630 | 2 | V1 (Br p 86% and Pb s 10%) | C4 (La f 94%) | 0.0004, 0.0001, 0.0036 | 0.0004 | 0.0001 | 0.0035 | weak |
| 3.634 | 1 | V1 (Br p 86%) | C5 (La f 94%) | 0.0038, 0.0000, 0.0032 | 0.0037 | 0.0000 | 0.0031 | weak |
| 3.635 | 2 | V1 (Br p 86% and Pb s 10%) | C5 (La f 94%) | 0.0040, 0.0000, 0.0038 | 0.0039 | 0.0000 | 0.0036 | weak |

At Γ:

| ΔE (eV) | Spin | From | To | r² along x, y, z (Å²) | f along x | f along y | f along z | Kind |
| --- | --- | --- | --- | --- | --- | --- | --- | --- |
| 3.587 | 1 | V1 (Br p 95%) | C1 (La f 85%) | 0.0171, 0.0154, 0.0047 | 0.0161 | 0.0145 | 0.0044 | weak |
| 3.592 | 2 | V1 (Br p 95%) | C1 (La f 89%) | 0.0134, 0.0126, 0.0029 | 0.0126 | 0.0119 | 0.0027 | weak |
| 3.593 | 1 | V1 (Br p 95%) | C2 (La f 86%) | 0.0015, 0.0005, 0.0002 | 0.0014 | 0.0005 | 0.0002 | weak |
| 3.595 | 2 | V1 (Br p 95%) | C2 (La f 87%) | 0.0057, 0.0035, 0.0009 | 0.0054 | 0.0033 | 0.0008 | weak |
| 3.622 | 1 | V1 (Br p 95%) | C3 (La f 90%) | 0.0007, 0.0007, 0.0000 | 0.0007 | 0.0007 | 0.0000 | forbidden |
| 3.629 | 1 | V1 (Br p 95%) | C4 (La f 96%) | 0.0019, 0.0015, 0.0002 | 0.0018 | 0.0014 | 0.0002 | weak |
| 3.630 | 2 | V1 (Br p 95%) | C3+4 (La f 95%) | 0.0029, 0.0019, 0.0002 | 0.0028 | 0.0018 | 0.0002 | weak |
| 3.634 | 1 | V1 (Br p 95%) | C5 (La f 90%) | 0.0099, 0.0018, 0.0000 | 0.0095 | 0.0018 | 0.0000 | weak |
| 3.636 | 2 | V1 (Br p 95%) | C5 (La f 90%) | 0.0078, 0.0015, 0.0000 | 0.0075 | 0.0014 | 0.0000 | weak |
| 3.641 | 1 | V1 (Br p 95%) | C6 (La f 95%) | 0.0002, 0.0010, 0.0003 | 0.0002 | 0.0010 | 0.0003 | forbidden |
| 3.643 | 2 | V1 (Br p 95%) | C6 (La f 95%) | 0.0001, 0.0012, 0.0003 | 0.0001 | 0.0011 | 0.0003 | weak |
| 3.647 | 1 | V1 (Br p 95%) | C7 (La f 93%) | 0.0011, 0.0002, 0.0007 | 0.0010 | 0.0002 | 0.0006 | weak |

The lowest transition, at (0, 0.5, 0), goes from Br p 90% to La f 83%. It is forbidden. None of the transitions listed is allowed.

#### The spectrum

These are rows of VASP's imaginary part, every 0.1 eV and then every 0.5, on the 2×2×1 mesh, from just under the gap, before any shift.

```
  frequency dependent IMAGINARY DIELECTRIC FUNCTION (independent particle, no local field effects) density-density
     E(ev)      X         Y         Z
    3.300000    0.000009    0.000005    0.000003
    3.400000    0.001219    0.000715    0.000488
    3.500000    0.029530    0.018221    0.015143
    3.600000    0.177994    0.125466    0.111222
    3.700000    0.497018    0.370924    0.344914
    3.800000    0.949965    0.704986    0.825443
    3.900000    1.252762    1.060758    1.357163
    4.000000    1.794333    1.558350    1.778366
    4.100000    2.420165    2.332529    2.325026
    4.200000    2.809209    3.200934    2.986571
    4.300000    3.259711    4.085672    3.392438
    4.400000    3.815866    4.963547    3.750984
    4.500000    4.592425    5.471917    4.281386
    4.600000    5.444069    5.927537    4.989305
    4.700000    5.747476    6.339352    5.234548
    4.800000    6.016067    6.703305    5.598293
    4.900000    6.475719    6.964313    6.280162
    5.000000    6.546044    6.884764    6.865858
    5.100000    6.558896    6.972218    7.175409
    5.200000    6.913079    6.879544    7.081129
    5.300000    6.478862    6.249154    7.442468
    5.400000    5.976189    5.902808    7.350187
    5.500000    6.036135    5.859529    6.731314
    5.600000    6.125696    5.588401    6.587601
    5.700000    6.045909    5.548794    6.539968
    5.800000    5.678516    5.337364    6.116495
    5.900000    5.234919    5.116486    5.301895
    6.000000    4.898400    5.537834    5.240470
    6.100000    4.700447    5.720568    5.557340
    6.200000    4.565797    5.591715    5.575621
    6.300000    4.502293    5.395872    5.693256
    6.400000    4.403852    5.343504    5.524984
    6.500000    4.170185    5.380437    4.899587
    6.600000    4.197325    5.441407    4.802793
    6.700000    4.200472    5.328994    4.837260
    6.800000    4.251762    4.863946    4.472270
    6.900000    4.151097    4.664411    4.420143
    7.000000    3.925714    4.457232    4.379161
    7.100000    3.950502    4.157191    4.326672
    7.200000    3.867893    4.067359    4.095530
    7.300000    3.642606    4.034315    3.745215
    7.400000    3.275836    3.821465    3.565193
    7.500000    2.919588    3.440854    3.317123
    7.600000    2.713193    3.296205    3.152870
    7.700000    3.062845    3.335416    3.157397
    7.800000    3.140803    3.195409    3.062536
    7.900000    3.068979    3.055283    2.954395
    8.000000    3.128711    3.014811    2.803144
    8.100000    2.998162    3.199806    2.865412
    8.200000    2.987930    3.385254    3.017653
    8.300000    3.289617    3.310290    3.001840
    8.400000    3.457088    3.344162    3.148060
    8.500000    3.684077    3.526670    3.304161
    8.600000    3.594114    3.113464    3.341531
    8.700000    3.692310    3.015302    2.923291
    8.800000    3.368996    3.083248    2.695310
    8.900000    3.188795    3.062046    3.053200
    9.000000    3.582395    3.020255    3.255322
    9.100000    3.835139    2.923265    3.452329
    9.200000    3.882860    2.998933    3.531387
    9.300000    3.602564    3.150431    3.810377
    9.400000    3.373473    3.315903    4.022254
    9.500000    3.093052    3.191590    3.896092
    9.600000    3.269602    3.227243    3.968539
    9.700000    3.359735    3.166387    3.889629
    9.800000    3.487946    3.109237    3.571764
    9.900000    3.477879    3.314332    3.358727
   10.000000    3.353661    3.154387    3.289867
   10.100000    3.348167    3.087889    3.560423
   10.200000    3.486104    3.039823    3.573886
   10.300000    3.720102    3.148686    3.716036
   10.400000    3.558515    3.401947    3.661092
   10.500000    3.383126    3.406252    3.515397
   10.600000    3.273412    3.433039    3.556291
   10.700000    3.537740    3.595581    3.587123
   10.800000    3.689437    3.512866    3.667571
   10.900000    3.838670    3.651916    3.756275
   11.000000    3.992379    3.692305    3.618613
   11.100000    3.881443    3.814275    3.403327
   11.200000    3.773202    3.813176    3.327959
   11.300000    3.645068    3.729249    3.257341
   11.400000    3.435010    3.542833    3.489992
   11.500000    3.443496    3.608178    3.327368
   11.600000    3.522802    3.561426    3.161743
   11.700000    3.473443    3.396093    3.214599
   11.800000    3.265545    3.291295    3.051029
   11.900000    3.039108    3.235142    2.900303
   12.000000    2.959064    3.148106    2.807355
   12.100000    2.779718    3.121963    2.722096
   12.200000    2.757533    3.064579    2.677567
   12.300000    2.764735    2.772438    2.534806
   12.400000    2.779841    2.522045    2.585908
   12.500000    2.559838    2.522060    2.582339
   12.600000    2.575723    2.636610    2.505740
   12.700000    2.467306    2.543783    2.311824
   12.800000    2.279842    2.367755    2.349843
   12.900000    2.280737    2.398082    2.375116
   13.000000    2.301006    2.280626    2.275921
   13.100000    2.182860    2.047641    2.156085
   13.200000    2.104267    2.084867    2.064360
   13.300000    2.020406    2.142970    1.992183
   13.400000    1.978301    2.006260    1.825369
   13.500000    2.054435    1.884159    1.775701
   14.000000    1.503453    1.483707    1.586683
   14.500000    1.343244    1.287729    1.375472
   15.000000    1.186270    1.105784    1.105048
   15.500000    1.044564    1.024151    0.982126
   16.000000    0.926202    0.871820    0.903917
   16.500000    0.781216    0.762333    0.789295
   17.000000    0.797498    0.765763    0.764463
   17.500000    0.817273    0.715040    0.758772
   18.000000    0.841992    0.695532    0.761166
   18.500000    0.711430    0.624319    0.691572
   19.000000    0.647278    0.663275    0.641029
   19.500000    0.616616    0.629157    0.560213
   20.000000    0.823044    0.643248    0.707106
   20.500000    1.000607    0.884550    0.957547
   21.000000    1.007728    0.855979    0.916548
   21.500000    0.953572    1.190757    0.978863
   22.000000    0.807191    1.248659    0.788872
   22.500000    0.854383    0.605770    0.955938
   23.000000    0.388235    0.476757    0.398756
```

Every transition under 30 eV was moved up by the 0.701 eV that brings the gap to HSE06's, with its dipole kept, and ε₁ was found again. That takes the mean static permittivity from 4.61 to 4.28, with principal values from 4.17 to 4.35.

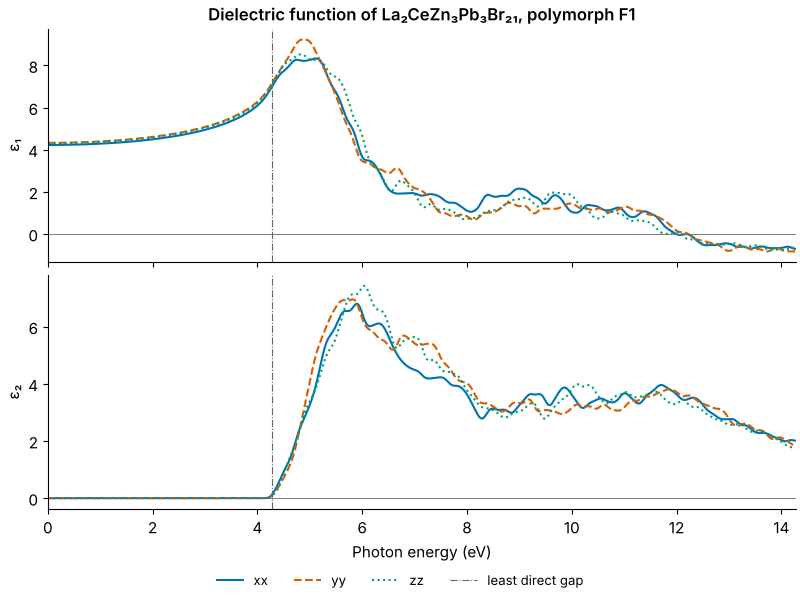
The real (top) and imaginary (bottom) diagonal parts of the dielectric tensor from independent transitions in r²SCAN+rVV10+U, moved up by 0.70 eV to HSE06's gap, smoothed by 0.05 eV.

The table gives the tensor that results, in the axes above, each value as a mean over 0.02 eV. The complex index is n + ik = √ε, the absorption coefficient is α = 4πk/λ, and the reflectance face on is |(√ε − 1)/(√ε + 1)|². In the table n, k and α are those of the mean of the tensor's diagonal, and R is the mean over its three principal polarisations.

| Energy (eV) | ε₁ xx | ε₁ yy | ε₁ zz | ε₁ xy | ε₁ xz | ε₁ yz | ε₂ xx | ε₂ yy | ε₂ zz | ε₂ xy | ε₂ xz | ε₂ yz | n | k | α (1/µm) | R (%) |
| --- | --- | --- | --- | --- | --- | --- | --- | --- | --- | --- | --- | --- | --- | --- | --- | --- |
| 0.0 | 4.22 | 4.32 | 4.30 | 0.04 | -0.07 | 0.00 | 0.00 | 0.00 | 0.00 | 0.00 | 0.00 | 0.00 | 2.069 | 0.000 | 0.00 | 12.1 |
| 0.5 | 4.24 | 4.34 | 4.32 | 0.04 | -0.07 | 0.00 | 0.00 | 0.00 | 0.00 | 0.00 | 0.00 | 0.00 | 2.073 | 0.000 | 0.00 | 12.2 |
| 1.0 | 4.28 | 4.39 | 4.36 | 0.04 | -0.07 | 0.00 | 0.00 | 0.00 | 0.00 | 0.00 | 0.00 | 0.00 | 2.084 | 0.000 | 0.00 | 12.4 |
| 1.5 | 4.36 | 4.47 | 4.45 | 0.04 | -0.07 | 0.00 | 0.00 | 0.00 | 0.00 | 0.00 | 0.00 | 0.00 | 2.104 | 0.000 | 0.00 | 12.7 |
| 2.0 | 4.49 | 4.60 | 4.58 | 0.04 | -0.08 | 0.01 | 0.00 | 0.00 | 0.00 | 0.00 | 0.00 | 0.00 | 2.135 | 0.000 | 0.00 | 13.1 |
| 2.5 | 4.67 | 4.80 | 4.76 | 0.05 | -0.09 | 0.01 | 0.00 | 0.00 | 0.00 | 0.00 | 0.00 | 0.00 | 2.178 | 0.000 | 0.00 | 13.7 |
| 3.0 | 4.94 | 5.08 | 5.04 | 0.05 | -0.10 | 0.01 | 0.00 | 0.00 | 0.00 | 0.00 | 0.00 | 0.00 | 2.240 | 0.000 | 0.00 | 14.6 |
| 3.3 | 5.16 | 5.31 | 5.27 | 0.06 | -0.10 | 0.01 | 0.00 | 0.00 | 0.00 | 0.00 | 0.00 | 0.00 | 2.291 | 0.000 | 0.00 | 15.4 |
| 3.4 | 5.25 | 5.41 | 5.36 | 0.06 | -0.11 | 0.01 | 0.00 | 0.00 | 0.00 | 0.00 | 0.00 | 0.00 | 2.310 | 0.000 | 0.00 | 15.7 |
| 3.5 | 5.35 | 5.51 | 5.46 | 0.06 | -0.11 | 0.01 | 0.00 | 0.00 | 0.00 | 0.00 | 0.00 | 0.00 | 2.332 | 0.000 | 0.00 | 16.0 |
| 3.6 | 5.46 | 5.63 | 5.57 | 0.07 | -0.12 | 0.01 | 0.00 | 0.00 | 0.00 | 0.00 | 0.00 | 0.00 | 2.356 | 0.000 | 0.00 | 16.3 |
| 3.7 | 5.59 | 5.76 | 5.70 | 0.07 | -0.12 | 0.02 | 0.00 | 0.00 | 0.00 | 0.00 | 0.00 | 0.00 | 2.383 | 0.000 | 0.00 | 16.7 |
| 3.8 | 5.73 | 5.90 | 5.84 | 0.08 | -0.13 | 0.02 | 0.00 | 0.00 | 0.00 | 0.00 | 0.00 | 0.00 | 2.413 | 0.000 | 0.00 | 17.1 |
| 3.9 | 5.89 | 6.07 | 6.00 | 0.08 | -0.14 | 0.02 | 0.00 | 0.00 | 0.00 | 0.00 | 0.00 | 0.00 | 2.447 | 0.000 | 0.00 | 17.6 |
| 4.0 | 6.09 | 6.27 | 6.20 | 0.09 | -0.15 | 0.02 | 0.00 | 0.00 | 0.00 | 0.00 | 0.00 | 0.00 | 2.487 | 0.000 | 0.00 | 18.2 |
| 4.1 | 6.33 | 6.52 | 6.43 | 0.09 | -0.16 | 0.03 | 0.00 | 0.00 | 0.00 | 0.00 | 0.00 | 0.00 | 2.535 | 0.000 | 0.00 | 18.9 |
| 4.2 | 6.66 | 6.84 | 6.74 | 0.09 | -0.18 | 0.04 | 0.00 | 0.00 | 0.00 | 0.00 | 0.00 | 0.00 | 2.598 | 0.000 | 0.00 | 19.7 |
| 4.3 | 7.09 | 7.25 | 7.15 | 0.13 | -0.21 | 0.04 | 0.18 | 0.13 | 0.11 | -0.04 | -0.02 | 0.06 | 2.676 | 0.026 | 1.13 | 20.8 |
| 4.4 | 7.50 | 7.66 | 7.62 | 0.20 | -0.24 | -0.05 | 0.50 | 0.37 | 0.35 | 0.01 | -0.06 | 0.07 | 2.756 | 0.074 | 3.28 | 21.9 |
| 4.5 | 7.73 | 8.04 | 8.04 | 0.17 | -0.21 | -0.09 | 0.95 | 0.70 | 0.82 | 0.08 | -0.14 | -0.04 | 2.821 | 0.146 | 6.64 | 22.8 |
| 4.6 | 7.95 | 8.40 | 8.21 | 0.13 | -0.14 | 0.00 | 1.25 | 1.06 | 1.35 | 0.07 | -0.13 | -0.10 | 2.869 | 0.212 | 9.89 | 23.6 |
| 4.7 | 8.27 | 8.86 | 8.36 | 0.14 | -0.12 | 0.01 | 1.79 | 1.55 | 1.77 | 0.03 | -0.09 | -0.08 | 2.930 | 0.291 | 13.84 | 24.5 |
| 4.8 | 8.25 | 9.22 | 8.55 | 0.26 | -0.16 | 0.06 | 2.42 | 2.34 | 2.32 | -0.02 | -0.04 | -0.24 | 2.972 | 0.397 | 19.32 | 25.4 |
| 4.9 | 8.20 | 9.24 | 8.49 | 0.49 | -0.23 | 0.43 | 2.81 | 3.21 | 3.00 | 0.20 | -0.13 | -0.17 | 2.983 | 0.504 | 25.01 | 25.9 |
| 5.0 | 8.26 | 9.18 | 8.25 | 0.28 | -0.14 | 0.47 | 3.25 | 4.07 | 3.39 | 0.58 | -0.08 | 0.30 | 2.986 | 0.598 | 30.29 | 26.4 |
| 5.1 | 8.34 | 8.73 | 8.28 | -0.04 | -0.30 | 0.10 | 3.80 | 4.93 | 3.75 | 0.59 | -0.11 | 0.54 | 2.989 | 0.696 | 35.97 | 27.1 |
| 5.2 | 8.29 | 8.19 | 8.23 | -0.30 | -0.23 | -0.30 | 4.61 | 5.48 | 4.30 | 0.47 | -0.27 | 0.43 | 2.981 | 0.804 | 42.40 | 27.8 |
| 5.3 | 7.73 | 7.71 | 7.98 | -0.34 | -0.13 | -0.45 | 5.43 | 5.94 | 4.97 | 0.27 | -0.27 | -0.06 | 2.943 | 0.925 | 49.69 | 28.3 |
| 5.4 | 7.09 | 7.17 | 7.52 | -0.40 | -0.07 | 0.01 | 5.72 | 6.36 | 5.24 | 0.15 | -0.22 | -0.26 | 2.876 | 1.004 | 54.95 | 28.3 |
| 5.5 | 6.75 | 6.54 | 7.49 | -0.44 | -0.15 | 0.06 | 6.01 | 6.70 | 5.58 | 0.03 | -0.18 | 0.03 | 2.842 | 1.073 | 59.80 | 28.6 |
| 5.6 | 6.20 | 5.88 | 7.21 | -0.52 | -0.11 | -0.03 | 6.48 | 6.94 | 6.25 | -0.36 | -0.29 | 0.00 | 2.793 | 1.173 | 66.59 | 29.2 |
| 5.7 | 5.44 | 5.18 | 6.65 | 0.02 | -0.05 | -0.05 | 6.56 | 6.89 | 6.87 | -0.62 | -0.25 | -0.05 | 2.706 | 1.252 | 72.31 | 29.3 |
| 5.8 | 5.11 | 4.73 | 5.74 | 0.40 | -0.03 | 0.06 | 6.56 | 6.97 | 7.19 | -0.28 | -0.31 | -0.21 | 2.630 | 1.313 | 77.19 | 29.4 |
| 5.9 | 4.42 | 3.86 | 5.22 | 0.32 | 0.08 | 0.36 | 6.91 | 6.88 | 7.06 | 0.09 | -0.23 | -0.06 | 2.527 | 1.375 | 82.21 | 29.6 |
| 6.0 | 3.55 | 3.40 | 4.73 | 0.03 | 0.01 | 0.23 | 6.48 | 6.25 | 7.44 | 0.15 | -0.21 | 0.28 | 2.415 | 1.392 | 84.65 | 28.9 |
| 6.1 | 3.50 | 3.40 | 3.67 | -0.03 | 0.08 | -0.01 | 5.98 | 5.91 | 7.37 | -0.11 | -0.25 | 0.19 | 2.329 | 1.378 | 85.18 | 28.1 |
| 6.2 | 3.41 | 3.24 | 3.20 | 0.18 | 0.19 | 0.07 | 6.04 | 5.86 | 6.74 | -0.13 | -0.23 | 0.08 | 2.270 | 1.368 | 85.99 | 27.7 |
| 6.3 | 3.08 | 3.08 | 3.08 | 0.22 | 0.27 | 0.16 | 6.13 | 5.59 | 6.59 | -0.03 | 0.03 | 0.15 | 2.227 | 1.370 | 87.51 | 27.5 |
| 6.4 | 2.54 | 3.03 | 2.63 | 0.27 | 0.04 | 0.09 | 6.05 | 5.55 | 6.54 | -0.03 | 0.13 | 0.32 | 2.164 | 1.397 | 90.61 | 27.6 |
| 6.5 | 2.10 | 2.82 | 2.03 | 0.36 | -0.05 | -0.07 | 5.66 | 5.34 | 6.13 | 0.12 | 0.08 | 0.22 | 2.059 | 1.386 | 91.33 | 27.1 |
| 6.6 | 1.94 | 3.05 | 2.05 | 0.32 | -0.11 | 0.02 | 5.25 | 5.11 | 5.30 | 0.31 | 0.05 | 0.18 | 2.008 | 1.299 | 86.93 | 25.3 |
| 6.7 | 1.90 | 3.18 | 2.58 | 0.06 | -0.15 | 0.02 | 4.91 | 5.55 | 5.25 | 0.43 | 0.02 | 0.25 | 2.046 | 1.279 | 86.85 | 25.1 |
| 6.8 | 1.92 | 2.64 | 2.45 | -0.09 | -0.17 | 0.01 | 4.70 | 5.73 | 5.56 | 0.19 | 0.01 | 0.29 | 2.019 | 1.319 | 90.94 | 25.6 |
| 6.9 | 1.94 | 2.36 | 2.24 | 0.06 | -0.28 | 0.01 | 4.56 | 5.58 | 5.57 | 0.07 | 0.01 | 0.41 | 1.981 | 1.322 | 92.43 | 25.4 |
| 7.0 | 1.93 | 2.14 | 1.96 | 0.19 | -0.37 | -0.24 | 4.48 | 5.39 | 5.67 | 0.14 | -0.15 | 0.60 | 1.945 | 1.332 | 94.48 | 25.5 |
| 7.1 | 1.81 | 2.11 | 1.41 | 0.20 | -0.34 | -0.59 | 4.41 | 5.35 | 5.54 | 0.29 | -0.28 | 0.39 | 1.894 | 1.346 | 96.83 | 25.7 |
| 7.2 | 1.83 | 1.94 | 1.20 | 0.14 | -0.29 | -0.57 | 4.19 | 5.38 | 4.91 | 0.41 | -0.41 | 0.05 | 1.838 | 1.313 | 95.82 | 24.9 |
| 7.3 | 1.90 | 1.67 | 1.49 | -0.08 | -0.12 | -0.38 | 4.19 | 5.43 | 4.79 | 0.52 | -0.49 | -0.08 | 1.841 | 1.305 | 96.54 | 24.5 |
| 7.4 | 1.86 | 1.23 | 1.22 | -0.26 | -0.01 | -0.31 | 4.20 | 5.33 | 4.85 | 0.35 | -0.43 | 0.03 | 1.794 | 1.336 | 100.19 | 25.1 |
| 7.5 | 1.74 | 0.96 | 1.12 | -0.28 | -0.01 | -0.41 | 4.24 | 4.88 | 4.48 | 0.23 | -0.42 | -0.01 | 1.729 | 1.311 | 99.63 | 24.7 |
| 7.6 | 1.52 | 1.01 | 1.22 | -0.26 | 0.13 | -0.36 | 4.16 | 4.67 | 4.43 | 0.08 | -0.52 | -0.12 | 1.709 | 1.293 | 99.61 | 24.2 |
| 7.7 | 1.47 | 0.81 | 1.08 | -0.10 | 0.35 | -0.32 | 3.93 | 4.47 | 4.38 | 0.02 | -0.35 | -0.10 | 1.662 | 1.281 | 99.98 | 24.0 |
| 7.8 | 1.47 | 0.86 | 0.97 | -0.03 | 0.31 | -0.38 | 3.95 | 4.16 | 4.33 | 0.11 | -0.08 | -0.16 | 1.641 | 1.263 | 99.87 | 23.6 |
| 7.9 | 1.26 | 0.93 | 0.67 | -0.01 | 0.05 | -0.30 | 3.86 | 4.06 | 4.09 | 0.16 | 0.04 | -0.30 | 1.593 | 1.257 | 100.68 | 23.4 |
| 8.0 | 1.08 | 0.84 | 0.73 | 0.00 | -0.10 | -0.13 | 3.65 | 4.05 | 3.75 | 0.29 | -0.20 | -0.28 | 1.549 | 1.231 | 99.84 | 22.7 |
| 8.1 | 1.03 | 0.65 | 0.73 | -0.21 | 0.04 | -0.12 | 3.29 | 3.82 | 3.56 | 0.40 | -0.30 | -0.18 | 1.491 | 1.192 | 97.87 | 21.7 |
| 8.2 | 1.17 | 0.69 | 0.80 | -0.40 | 0.13 | -0.13 | 2.92 | 3.44 | 3.32 | 0.21 | -0.27 | -0.14 | 1.455 | 1.108 | 92.12 | 19.9 |
| 8.3 | 1.64 | 0.96 | 0.98 | -0.32 | 0.13 | -0.23 | 2.71 | 3.29 | 3.14 | 0.03 | -0.19 | -0.13 | 1.495 | 1.020 | 85.82 | 18.0 |
| 8.4 | 1.91 | 1.01 | 1.09 | -0.18 | 0.11 | -0.24 | 3.06 | 3.33 | 3.16 | 0.01 | -0.18 | -0.28 | 1.547 | 1.029 | 87.57 | 18.3 |
| 8.5 | 1.74 | 1.03 | 1.12 | -0.18 | 0.08 | -0.14 | 3.15 | 3.20 | 3.07 | 0.15 | -0.16 | -0.32 | 1.532 | 1.025 | 88.33 | 18.0 |
| 8.6 | 1.78 | 1.11 | 1.14 | -0.33 | 0.02 | -0.05 | 3.07 | 3.07 | 2.96 | 0.08 | -0.21 | -0.32 | 1.526 | 0.994 | 86.60 | 17.4 |
| 8.7 | 1.82 | 1.36 | 1.34 | -0.25 | 0.05 | -0.03 | 3.12 | 3.01 | 2.80 | -0.07 | -0.30 | -0.22 | 1.556 | 0.957 | 84.37 | 16.5 |
| 8.8 | 1.79 | 1.50 | 1.57 | -0.13 | 0.16 | -0.10 | 3.00 | 3.19 | 2.85 | 0.01 | -0.35 | -0.30 | 1.588 | 0.949 | 84.63 | 16.4 |
| 8.9 | 2.09 | 1.42 | 1.62 | -0.25 | 0.24 | 0.08 | 3.00 | 3.38 | 3.01 | 0.07 | -0.27 | -0.35 | 1.624 | 0.964 | 86.95 | 17.0 |
| 9.0 | 2.15 | 1.28 | 1.65 | -0.27 | 0.21 | 0.09 | 3.28 | 3.31 | 3.01 | -0.04 | -0.24 | -0.19 | 1.630 | 0.981 | 89.51 | 17.5 |
| 9.1 | 2.14 | 1.38 | 1.72 | -0.24 | 0.26 | 0.06 | 3.45 | 3.34 | 3.14 | -0.02 | -0.30 | -0.18 | 1.657 | 0.999 | 92.14 | 17.9 |
| 9.2 | 1.92 | 1.12 | 1.66 | -0.32 | 0.40 | 0.01 | 3.68 | 3.53 | 3.31 | -0.11 | -0.23 | -0.12 | 1.644 | 1.067 | 99.46 | 19.4 |
| 9.3 | 1.75 | 0.90 | 1.35 | -0.22 | 0.36 | -0.08 | 3.59 | 3.11 | 3.34 | -0.23 | -0.07 | -0.26 | 1.571 | 1.065 | 100.40 | 19.1 |
| 9.4 | 1.61 | 1.21 | 1.26 | -0.12 | 0.29 | 0.08 | 3.69 | 3.02 | 2.92 | -0.21 | -0.09 | -0.32 | 1.557 | 1.032 | 98.34 | 18.1 |
| 9.5 | 1.35 | 1.18 | 1.70 | -0.10 | 0.32 | 0.11 | 3.38 | 3.10 | 2.71 | -0.23 | -0.06 | -0.21 | 1.546 | 0.990 | 95.33 | 17.3 |
| 9.6 | 1.75 | 1.20 | 1.99 | 0.05 | 0.32 | 0.04 | 3.19 | 3.06 | 3.05 | -0.24 | -0.04 | -0.27 | 1.606 | 0.966 | 93.97 | 17.0 |
| 9.7 | 1.86 | 1.17 | 1.94 | 0.09 | 0.34 | 0.15 | 3.57 | 3.02 | 3.25 | -0.05 | 0.02 | -0.38 | 1.633 | 1.004 | 98.67 | 17.8 |
| 9.8 | 1.67 | 1.28 | 1.93 | 0.01 | 0.27 | 0.34 | 3.83 | 2.92 | 3.44 | -0.06 | 0.08 | -0.30 | 1.642 | 1.035 | 102.83 | 18.5 |
| 9.9 | 1.25 | 1.41 | 1.86 | 0.05 | 0.25 | 0.38 | 3.89 | 2.99 | 3.53 | 0.02 | 0.05 | -0.12 | 1.627 | 1.067 | 107.08 | 19.2 |
| 10.0 | 1.02 | 1.47 | 1.88 | -0.08 | 0.25 | 0.29 | 3.60 | 3.14 | 3.82 | 0.05 | 0.08 | -0.01 | 1.623 | 1.085 | 109.95 | 19.6 |
| 10.1 | 0.98 | 1.30 | 1.49 | -0.11 | 0.23 | 0.22 | 3.37 | 3.32 | 4.03 | -0.04 | 0.12 | 0.00 | 1.588 | 1.126 | 115.23 | 20.3 |
| 10.2 | 1.17 | 1.18 | 1.26 | -0.06 | 0.16 | 0.19 | 3.09 | 3.19 | 3.88 | -0.09 | 0.18 | -0.03 | 1.548 | 1.093 | 112.98 | 19.4 |
| 10.3 | 1.41 | 1.22 | 1.20 | -0.03 | 0.03 | 0.19 | 3.28 | 3.23 | 3.96 | -0.07 | 0.06 | -0.03 | 1.580 | 1.105 | 115.36 | 19.7 |
| 10.4 | 1.33 | 1.09 | 0.79 | 0.01 | 0.25 | 0.24 | 3.37 | 3.17 | 3.90 | -0.08 | -0.02 | -0.06 | 1.535 | 1.133 | 119.48 | 20.4 |
| 10.5 | 1.30 | 1.24 | 0.72 | 0.04 | 0.21 | 0.32 | 3.48 | 3.11 | 3.57 | -0.03 | 0.27 | -0.01 | 1.524 | 1.111 | 118.26 | 20.0 |
| 10.6 | 1.13 | 1.15 | 0.76 | 0.04 | -0.04 | 0.33 | 3.48 | 3.32 | 3.36 | 0.06 | 0.16 | 0.18 | 1.508 | 1.123 | 120.60 | 20.3 |
| 10.7 | 1.10 | 0.98 | 1.06 | -0.07 | 0.06 | 0.16 | 3.36 | 3.16 | 3.29 | 0.13 | 0.06 | 0.24 | 1.497 | 1.093 | 118.50 | 19.4 |
| 10.8 | 1.18 | 1.08 | 1.06 | -0.17 | 0.01 | 0.07 | 3.34 | 3.08 | 3.57 | 0.07 | 0.14 | 0.24 | 1.518 | 1.096 | 119.98 | 19.5 |
| 10.9 | 1.29 | 1.15 | 0.95 | -0.24 | -0.09 | -0.07 | 3.48 | 3.04 | 3.58 | -0.06 | 0.03 | 0.16 | 1.529 | 1.100 | 121.52 | 19.6 |
| 11.0 | 1.06 | 1.30 | 0.89 | -0.08 | -0.04 | -0.03 | 3.73 | 3.15 | 3.71 | -0.18 | -0.09 | -0.01 | 1.546 | 1.142 | 127.35 | 20.6 |
| 11.1 | 0.80 | 1.26 | 0.61 | 0.00 | 0.04 | 0.10 | 3.57 | 3.39 | 3.66 | -0.05 | -0.11 | -0.01 | 1.507 | 1.175 | 132.18 | 21.4 |
| 11.2 | 0.77 | 1.07 | 0.63 | -0.11 | 0.13 | 0.12 | 3.38 | 3.41 | 3.51 | -0.01 | -0.13 | 0.07 | 1.476 | 1.164 | 132.11 | 21.2 |
| 11.3 | 0.98 | 1.13 | 0.65 | -0.11 | 0.17 | 0.11 | 3.27 | 3.43 | 3.55 | -0.11 | -0.02 | 0.13 | 1.492 | 1.144 | 130.98 | 20.7 |
| 11.4 | 1.10 | 0.97 | 0.58 | -0.10 | 0.11 | 0.04 | 3.53 | 3.59 | 3.59 | -0.12 | -0.05 | 0.18 | 1.511 | 1.182 | 136.56 | 21.6 |
| 11.5 | 0.96 | 0.90 | 0.55 | -0.02 | 0.21 | -0.05 | 3.69 | 3.52 | 3.67 | -0.24 | -0.13 | 0.14 | 1.503 | 1.207 | 140.64 | 22.1 |
| 11.6 | 0.87 | 0.87 | 0.29 | 0.17 | 0.38 | -0.08 | 3.84 | 3.66 | 3.76 | -0.11 | 0.01 | 0.05 | 1.498 | 1.252 | 147.24 | 23.5 |
| 11.7 | 0.57 | 0.72 | 0.06 | 0.06 | 0.29 | 0.00 | 3.99 | 3.70 | 3.63 | 0.09 | 0.26 | -0.01 | 1.458 | 1.294 | 153.43 | 24.7 |
| 11.8 | 0.28 | 0.60 | -0.02 | -0.10 | 0.08 | 0.03 | 3.88 | 3.80 | 3.39 | 0.02 | 0.24 | 0.05 | 1.412 | 1.307 | 156.34 | 25.1 |
| 11.9 | 0.14 | 0.35 | 0.03 | -0.09 | 0.04 | 0.03 | 3.77 | 3.81 | 3.32 | -0.07 | 0.19 | 0.05 | 1.381 | 1.316 | 158.75 | 25.4 |
| 12.0 | -0.04 | 0.13 | 0.09 | -0.03 | -0.04 | 0.02 | 3.64 | 3.73 | 3.25 | -0.13 | 0.13 | 0.14 | 1.343 | 1.319 | 160.45 | 25.7 |
| 12.1 | -0.06 | 0.07 | 0.03 | 0.04 | 0.01 | -0.18 | 3.43 | 3.54 | 3.49 | -0.06 | 0.07 | 0.12 | 1.323 | 1.318 | 161.61 | 25.8 |
| 12.2 | 0.01 | 0.05 | -0.31 | -0.06 | -0.05 | -0.15 | 3.44 | 3.60 | 3.33 | -0.04 | 0.07 | -0.19 | 1.300 | 1.330 | 164.49 | 26.5 |
| 12.3 | -0.12 | -0.19 | -0.23 | 0.03 | 0.01 | 0.17 | 3.53 | 3.56 | 3.17 | -0.15 | -0.07 | -0.15 | 1.274 | 1.342 | 167.34 | 26.9 |
| 12.4 | -0.35 | -0.28 | -0.34 | 0.12 | 0.12 | 0.14 | 3.48 | 3.39 | 3.21 | 0.03 | 0.01 | 0.11 | 1.236 | 1.360 | 170.88 | 27.9 |
| 12.5 | -0.54 | -0.34 | -0.49 | -0.11 | 0.07 | -0.02 | 3.27 | 3.31 | 3.05 | 0.08 | 0.07 | 0.10 | 1.181 | 1.359 | 172.23 | 28.5 |
| 12.6 | -0.54 | -0.39 | -0.48 | -0.12 | 0.05 | -0.03 | 3.04 | 3.24 | 2.91 | -0.14 | 0.03 | 0.06 | 1.146 | 1.336 | 170.57 | 28.3 |
| 12.7 | -0.53 | -0.47 | -0.51 | 0.04 | 0.08 | -0.06 | 2.95 | 3.15 | 2.81 | -0.15 | 0.01 | 0.02 | 1.120 | 1.326 | 170.69 | 28.4 |
| 12.8 | -0.53 | -0.51 | -0.47 | 0.07 | 0.14 | -0.02 | 2.79 | 3.13 | 2.72 | -0.03 | 0.07 | -0.04 | 1.101 | 1.308 | 169.75 | 28.2 |
| 12.9 | -0.45 | -0.73 | -0.54 | -0.04 | 0.04 | 0.02 | 2.76 | 3.06 | 2.68 | 0.00 | 0.15 | 0.00 | 1.077 | 1.316 | 172.07 | 28.7 |
| 13.0 | -0.45 | -0.84 | -0.48 | -0.02 | -0.02 | 0.00 | 2.76 | 2.77 | 2.53 | -0.12 | 0.04 | -0.01 | 1.040 | 1.292 | 170.25 | 28.7 |
| 13.1 | -0.57 | -0.72 | -0.44 | 0.06 | 0.07 | 0.04 | 2.78 | 2.52 | 2.58 | -0.08 | 0.01 | -0.02 | 1.029 | 1.278 | 169.68 | 28.4 |
| 13.2 | -0.64 | -0.54 | -0.52 | 0.07 | 0.08 | 0.05 | 2.57 | 2.53 | 2.59 | -0.02 | 0.07 | 0.04 | 1.015 | 1.263 | 168.98 | 28.3 |
| 13.3 | -0.59 | -0.59 | -0.64 | 0.02 | 0.04 | 0.00 | 2.57 | 2.63 | 2.50 | 0.01 | 0.09 | 0.07 | 1.007 | 1.274 | 171.79 | 28.8 |
| 13.4 | -0.72 | -0.75 | -0.60 | 0.00 | 0.02 | -0.06 | 2.46 | 2.54 | 2.31 | 0.00 | 0.05 | 0.04 | 0.960 | 1.270 | 172.53 | 29.6 |
| 13.5 | -0.66 | -0.73 | -0.51 | -0.02 | 0.02 | -0.06 | 2.29 | 2.37 | 2.35 | -0.01 | 0.01 | -0.02 | 0.945 | 1.236 | 169.09 | 28.8 |
| 13.6 | -0.58 | -0.72 | -0.62 | -0.04 | 0.11 | -0.01 | 2.28 | 2.39 | 2.37 | -0.02 | -0.02 | -0.04 | 0.947 | 1.240 | 170.89 | 28.9 |
| 13.7 | -0.63 | -0.86 | -0.71 | -0.04 | 0.17 | -0.01 | 2.29 | 2.28 | 2.28 | -0.06 | 0.09 | -0.02 | 0.912 | 1.251 | 173.73 | 30.3 |
| 13.8 | -0.69 | -0.79 | -0.74 | -0.03 | 0.10 | -0.01 | 2.19 | 2.05 | 2.16 | -0.07 | 0.18 | -0.07 | 0.871 | 1.225 | 171.28 | 30.5 |
| 13.9 | -0.67 | -0.64 | -0.74 | -0.03 | 0.00 | 0.09 | 2.11 | 2.09 | 2.07 | -0.10 | 0.17 | -0.06 | 0.871 | 1.201 | 169.21 | 29.6 |
| 14.0 | -0.69 | -0.77 | -0.78 | 0.03 | -0.02 | 0.09 | 2.02 | 2.14 | 1.99 | -0.16 | 0.10 | 0.04 | 0.847 | 1.210 | 171.76 | 30.6 |
| 14.1 | -0.59 | -0.82 | -0.74 | 0.16 | 0.00 | 0.02 | 1.98 | 2.00 | 1.82 | -0.08 | 0.11 | 0.06 | 0.819 | 1.179 | 168.51 | 30.3 |
| 14.2 | -0.67 | -0.85 | -0.67 | 0.09 | -0.02 | 0.00 | 2.05 | 1.89 | 1.78 | 0.05 | 0.08 | 0.01 | 0.810 | 1.177 | 169.39 | 30.6 |
| 14.5 | -0.78 | -0.79 | -0.67 | 0.02 | -0.06 | -0.05 | 1.64 | 1.61 | 1.62 | -0.04 | 0.10 | 0.07 | 0.721 | 1.125 | 165.36 | 31.8 |
| 15.0 | -0.56 | -0.59 | -0.56 | 0.03 | -0.08 | 0.03 | 1.34 | 1.45 | 1.42 | -0.02 | 0.05 | 0.01 | 0.687 | 1.021 | 155.22 | 29.3 |
| 15.5 | -0.41 | -0.50 | -0.53 | -0.03 | 0.00 | -0.02 | 1.14 | 1.11 | 1.15 | -0.04 | 0.00 | 0.04 | 0.612 | 0.924 | 145.11 | 29.1 |
| 16.0 | -0.30 | -0.35 | -0.34 | 0.08 | -0.01 | 0.04 | 1.03 | 0.98 | 1.05 | 0.01 | 0.00 | -0.04 | 0.609 | 0.838 | 135.84 | 26.0 |
| 16.5 | -0.24 | -0.27 | -0.23 | 0.01 | 0.00 | -0.01 | 0.94 | 0.89 | 0.94 | -0.01 | 0.04 | -0.01 | 0.597 | 0.775 | 129.53 | 24.3 |
| 17.0 | -0.20 | -0.14 | -0.14 | 0.00 | -0.01 | -0.02 | 0.89 | 0.76 | 0.83 | 0.04 | 0.03 | 0.06 | 0.584 | 0.707 | 121.79 | 22.4 |
| 17.5 | 0.07 | 0.03 | 0.01 | 0.03 | -0.02 | -0.03 | 0.76 | 0.70 | 0.76 | 0.03 | -0.01 | -0.02 | 0.623 | 0.594 | 105.35 | 16.6 |
| 18.0 | 0.10 | 0.05 | 0.12 | -0.02 | -0.05 | -0.04 | 0.81 | 0.76 | 0.77 | 0.03 | -0.01 | -0.01 | 0.662 | 0.588 | 107.33 | 14.9 |
| 18.5 | 0.15 | 0.13 | 0.16 | 0.01 | 0.06 | 0.00 | 0.80 | 0.68 | 0.80 | 0.01 | 0.01 | -0.04 | 0.678 | 0.561 | 105.20 | 13.5 |
| 19.0 | 0.12 | 0.19 | 0.15 | -0.02 | 0.02 | 0.00 | 0.75 | 0.64 | 0.69 | 0.02 | -0.01 | -0.02 | 0.658 | 0.529 | 101.78 | 13.1 |
| 19.5 | 0.24 | 0.28 | 0.22 | -0.01 | -0.01 | 0.02 | 0.62 | 0.65 | 0.67 | -0.01 | 0.03 | 0.00 | 0.684 | 0.470 | 92.96 | 10.5 |
| 20.0 | 0.35 | 0.31 | 0.30 | -0.02 | 0.00 | -0.01 | 0.58 | 0.64 | 0.60 | 0.01 | 0.00 | 0.03 | 0.710 | 0.427 | 86.64 | 8.6 |
| 20.5 | 0.50 | 0.43 | 0.47 | -0.01 | 0.05 | -0.01 | 0.71 | 0.65 | 0.67 | 0.01 | 0.00 | -0.04 | 0.802 | 0.421 | 87.47 | 6.4 |
| 21.0 | 0.43 | 0.58 | 0.52 | 0.02 | 0.05 | 0.05 | 1.04 | 0.80 | 0.92 | -0.01 | 0.06 | -0.06 | 0.884 | 0.520 | 110.78 | 7.5 |
| 21.5 | 0.20 | 0.39 | 0.28 | -0.01 | -0.06 | 0.00 | 0.92 | 0.87 | 0.89 | 0.00 | 0.07 | -0.01 | 0.784 | 0.569 | 124.02 | 10.6 |
| 22.0 | 0.14 | 0.46 | 0.20 | -0.05 | -0.06 | 0.07 | 0.94 | 1.10 | 1.02 | -0.02 | 0.03 | 0.00 | 0.813 | 0.628 | 140.00 | 12.1 |
| 22.5 | -0.01 | 0.07 | -0.05 | -0.05 | 0.01 | 0.02 | 0.87 | 1.26 | 0.96 | -0.07 | -0.04 | 0.15 | 0.720 | 0.716 | 163.34 | 17.5 |
| 23.0 | -0.03 | -0.36 | 0.04 | 0.08 | -0.04 | -0.15 | 0.71 | 0.73 | 0.72 | 0.02 | -0.01 | 0.03 | 0.555 | 0.649 | 151.36 | 22.2 |
| 23.5 | -0.26 | -0.20 | -0.26 | -0.01 | 0.01 | 0.03 | 0.57 | 0.52 | 0.49 | -0.01 | 0.04 | 0.02 | 0.414 | 0.638 | 152.07 | 31.4 |

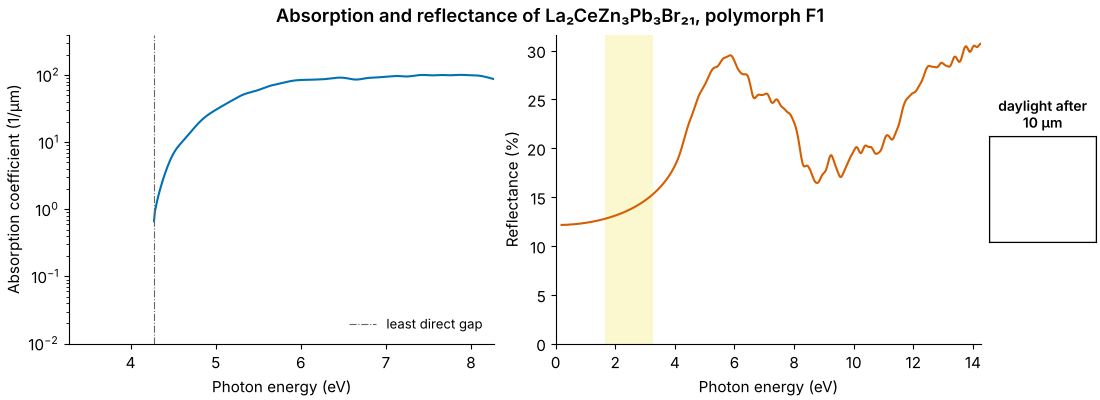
The absorption coefficient of the mean permittivity (left), and the reflectance face on as a mean over polarisations, smoothed by 0.05 eV (middle), moved up by 0.70 eV to HSE06's gap. Yellow marks the visible range. The square is the colour of daylight after 10 µm of the crystal, with no loss to reflection.

Daylight that has passed 10 µm of the crystal has the CIELAB coordinates L* 100, a* 0, b* 0, which is colourless. With no shift it has L* 100, a* 0, b* 0, which is colourless. Daylight and the eye are the CIE's standards, D65 and the observer of 1931. Excitons, which are left out, absorb below the gap, and so could colour it.

These are the most prominent peaks of the mean ε₂ between bands below 14 eV, after smoothing by 0.1 eV. The shares are those of the transitions within 0.25 eV of each, by the shells on which they start and end.

| Energy (eV) | ε₂ | Largest shares |
| --- | --- | --- |
| 5.84 | 6.86 | Br p → La f 21%, Br p → Pb p 20% and Br p → La d 12% |
| 11.68 | 3.73 | Br p → Br d 30% and Br p → Br p 20% |

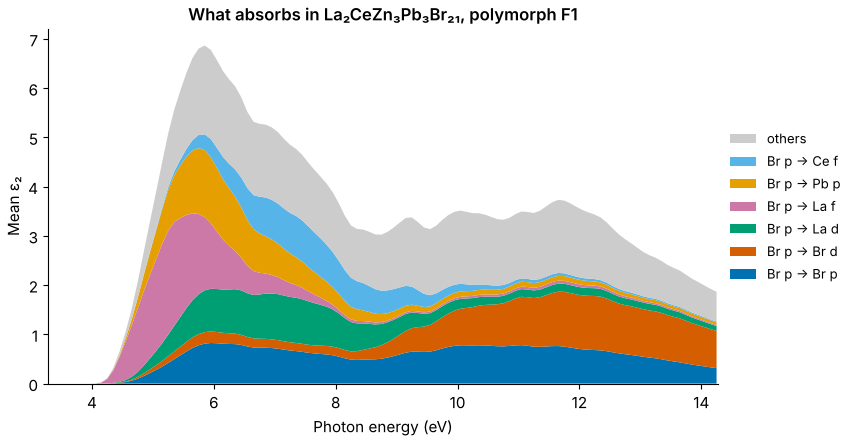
The mean ε₂, moved up by 0.70 eV to HSE06's gap, smoothed by 0.1 eV and split by the shells on which its transitions start and end. The shares are those at the coarser mesh's points, by the states' weights in the atoms' spheres.

#### Energy loss and films

A fast electron loses energy in proportion to −Im(1/ε), which peaks at a plasmon, where ε₁ passes through zero. A peak at which ε₁ stays far from zero comes from transitions between bands, and the main plasmon can lie above the range shown. Local fields, which are left out, move such peaks, and transitions above 30 eV count here only by their static part. The curve is highest near the end of its range, and isn't reliable there, since local fields can damp such a rise strongly and the calculated bands are running out.

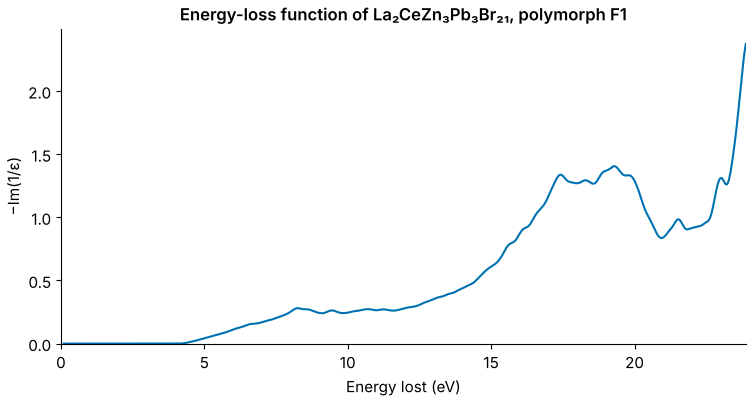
The loss function of the mean permittivity, as fast electrons would see it at small angles, moved up by 0.70 eV to HSE06's gap, smoothed by 0.1 eV.

| Peak (eV) | −Im(1/ε) | ε₁ there | ε₂ there |
| --- | --- | --- | --- |
| 19.30 | 1.41 | 0.19 | 0.65 |

A free-standing film of thickness d passes the share |(1 − r²) e^(iδ) / (1 − r² e^(2iδ))|² of the light, with r = (√ε − 1)/(√ε + 1) and δ = 2π √ε d/λ. The table gives it in %, for the mean permittivity.

| Wavelength (nm) | 50 nm | 200 nm | 1000 nm |
| --- | --- | --- | --- |
| 193 | 0.8 | 0.0 | 0.0 |
| 248 | 12.3 | 0.1 | 0.0 |
| 355 | 58.7 | 56.5 | 87.5 |
| 405 | 55.9 | 74.9 | 91.7 |
| 486 | 58.0 | 79.1 | 99.8 |
| 589 | 63.3 | 59.2 | 71.1 |
| 656 | 66.8 | 69.3 | 59.4 |
| 1064 | 82.1 | 79.8 | 96.9 |
| 1550 | 90.4 | 61.4 | 68.9 |
| 2500 | 96.0 | 68.0 | 67.2 |

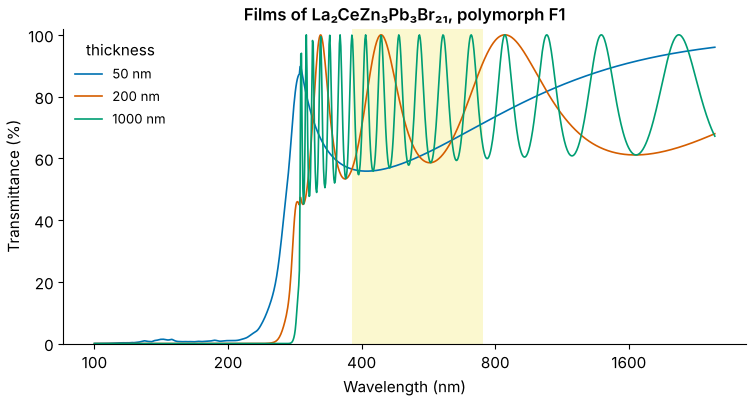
The transmittance of free-standing films of fine grains, with their interference fringes, moved up by 0.70 eV to HSE06's gap. Yellow marks the visible range.

#### Refractive index

Under the gap the principal indices are the roots of the tensor's eigenvalues, and the birefringence is the greatest less the least. The lattice's part, which lowers the index in the infrared, is left out.

| Wavelength (nm) | Least | Middle | Greatest | Mean | Birefringence |
| --- | --- | --- | --- | --- | --- |
| 355 | 2.293 | 2.344 | 2.354 | 2.330 | 0.061 |
| 405 | 2.215 | 2.262 | 2.271 | 2.249 | 0.056 |
| 486 | 2.152 | 2.195 | 2.203 | 2.183 | 0.051 |
| 589 | 2.113 | 2.153 | 2.161 | 2.142 | 0.048 |
| 656 | 2.098 | 2.137 | 2.145 | 2.127 | 0.047 |
| 1064 | 2.063 | 2.100 | 2.107 | 2.090 | 0.045 |
| 1550 | 2.052 | 2.088 | 2.096 | 2.079 | 0.044 |
| 2500 | 2.046 | 2.082 | 2.090 | 2.073 | 0.043 |
| 5000 | 2.043 | 2.079 | 2.087 | 2.070 | 0.043 |

The Abbe number is (n₅₈₉ − 1)/(n₄₈₆ − n₆₅₆) = 1.1423/0.05649 = 20. Infrared phonons and excitons, which are missing, would both lower it.

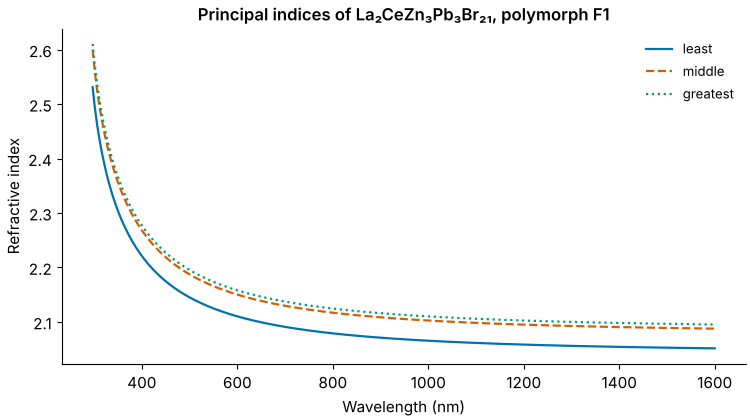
The three principal refractive indices where the crystal doesn't absorb by direct transitions, moved up by 0.70 eV to HSE06's gap. The lattice's part is left out.

Up to 3.21 eV the mean permittivity fits Sellmeier's form n² = 2.1565 + 2.1246 λ²/(λ² − 0.04401), with λ in µm, and misses by 4.5e-04 as a root mean square. From it come the group index, n − λ dn/dλ, and the dispersion of the group velocity, λ³/(2πc²) d²n/dλ². The lattice's part, which turns the dispersion negative in the infrared, is left out.

| Wavelength (nm) | Index | Group index | Dispersion (fs²/mm) |
| --- | --- | --- | --- |
| 405 | 2.249 | 2.723 | 1445 |
| 486 | 2.183 | 2.457 | 893 |
| 589 | 2.142 | 2.307 | 603 |
| 656 | 2.127 | 2.254 | 500 |
| 1064 | 2.090 | 2.133 | 253 |
| 1550 | 2.079 | 2.098 | 163 |
| 2500 | 2.073 | 2.080 | 98 |

#### Error bars

Each value was found again from the coarser mesh's spectrum, and with the gap raised by its own error bar. Its error bar is the root of the sum of the two changes' squares. That covers the sampling of the Brillouin zone alone, and not along a₃, where both meshes have the same count. The last column has each value with r²SCAN+rVV10+U's own gap, and so shows how much it hangs on the functional. Neither covers excitons, local fields or the lattice's motion.

|  | Finer mesh | Coarser mesh | Gap raised by its error bar | ± | With no shift |
| --- | --- | --- | --- | --- | --- |
| Mean electronic permittivity after the shift | 4.281 | 4.289 | 4.275 | 0.010 | 4.611 |
| Least principal permittivity | 4.172 | 4.205 | 4.167 | 0.033 | 4.487 |
| Greatest principal permittivity | 4.350 | 4.345 | 4.345 | 0.008 | 4.690 |
| Mean index at 589 nm | 2.1423 | 2.1446 | 2.1406 | 0.0029 | 2.2529 |
| Birefringence at 589 nm without local fields | 0.0480 | 0.0377 | 0.0479 | 0.0103 | 0.0547 |
| Abbe number | 20.2 | 20.2 | 20.3 | 0.1 | 14.4 |
| Energy at which absorption first reaches 1 per µm (eV) | 4.291 | 4.276 | 4.304 | 0.020 | 3.604 |
| Absorption 0.5 eV above the least direct gap (1/µm) | 17.91 | 17.50 | 17.97 | 0.42 | 15.18 |
| Absorption 1 eV above the least direct gap (1/µm) | 47.94 | 41.95 | 48.06 | 6.00 | 41.33 |
| Reflectance at 589 nm (%) | 13.22 | 13.25 | 13.19 | 0.04 | 14.83 |

The error bar of HSE06's gaps is the 0.0131 eV between its two meshes, and covers the mesh alone.

#### Limits

The filling of the f shell comes from one start, and other fillings weren't searched here.

The shift rests on HSE06. Another hybrid can give another gap, which the error bars don't cover.

Local fields differ between the axes, so they can change the birefringence by far more than its error bar here. A self-consistent response to a field includes them, and this spectrum doesn't.

Gaussians at a few k-points give the absorption just above the edge as separate bumps, and what they spill under the least direct gap is cut from ε₂ but kept in ε₁. So the onset and any thin film's efficiency are rough.

Transitions within an open shell (d–d or f–f), which are weak but can set a crystal's colour, aren't described by independent electrons. Nor are the multiplets and the pull of a hole left in such a shell, so an edge that starts on one is rough.

```

mean index at 589 nm: 2.153, not 2.142 (0.5% more)
local fields are still left out, and the other values, tables and pictures keep the first bands
```

Not in the ±: with an open f shell, so large a change of the gap by spin–orbit coupling may partly be a change of that shell's filling, which wasn't tested.

Further known sources of error: the limited number of empty bands.
